# Simulated properties of CaAlSClO, polymorph S2 (part 2 of 4)

The nominal charges in CaAlSClO are Ca +2, Al +3, S -2, Cl -1 and O -2. A structure search gave the polymorphs and their orderings their names. “The learned potential” is the interatomic potential of that search. PET-MAD and PET-OMat are open learned potentials, and are named wherever they're used. Our DFT code, like VASP, is a plane-wave DFT code. These logs supplement a report on the compound, whose other calculations supply the inputs that aren't derived here.

S2, an ordered state, as relaxed in r²SCAN+rVV10 with no U, in fractional coordinates:
P1; a 7.382, b 11.366, c 15.669, α 96.8, β 97.9, γ 102.2
Ca 0.226 0.719 0.311
Ca 0.139 0.225 0.733
Ca 0.858 0.704 0.499
Ca 0.018 0.361 0.489
Ca 0.944 0.200 0.237
Ca 0.242 0.587 0.737
Ca 0.394 0.113 0.284
Ca 0.651 0.347 0.678
Ca 0.629 0.484 0.250
Ca 0.932 0.870 0.749
Ca 0.739 0.845 0.251
Ca 0.486 0.955 0.705
Al 0.005 0.908 0.055
Al 0.925 0.111 0.937
Al 0.951 0.631 0.053
Al 0.971 0.387 0.937
Al 0.671 0.241 0.031
Al 0.583 0.447 0.938
Al 0.625 0.969 0.041
Al 0.633 0.721 0.939
Al 0.336 0.572 0.047
Al 0.245 0.773 0.953
Al 0.293 0.297 0.048
Al 0.297 0.045 0.946
S 0.823 0.087 0.798
S 0.058 0.984 0.192
S 0.977 0.405 0.800
S 0.903 0.661 0.187
S 0.452 0.421 0.803
S 0.811 0.355 0.149
S 0.575 0.766 0.807
S 0.603 0.023 0.174
S 0.046 0.710 0.836
S 0.421 0.653 0.182
S 0.274 0.048 0.809
S 0.295 0.305 0.187
Cl 0.697 0.852 0.597
Cl 0.004 0.858 0.397
Cl 0.176 0.212 0.391
Cl 0.016 0.552 0.394
Cl 0.868 0.205 0.590
Cl 0.861 0.514 0.596
Cl 0.343 0.456 0.596
Cl 0.503 0.925 0.364
Cl 0.377 0.141 0.622
Cl 0.530 0.609 0.393
Cl 0.168 0.785 0.629
Cl 0.710 0.282 0.358
O 0.731 0.344 0.954
O 0.754 0.857 0.015
O 0.090 0.774 0.033
O 0.069 0.264 0.975
O 0.408 0.681 0.977
O 0.420 0.190 0.007
O 0.740 0.101 0.000
O 0.732 0.599 0.975
O 0.071 0.016 0.981
O 0.083 0.524 0.013
O 0.414 0.436 0.013
O 0.394 0.924 0.979
Ca has 6 or 7 S/Cl at 2.61–3.22 Å (uncounted ones from 3.27); Al has 4 S/O at 1.77–2.19 Å.
By those neighbours, the Ca polyhedra share corners, edges and faces with one another and form sheets; the Al polyhedra share corners with one another and form sheets. All the bonds between cations and anions together form a three-dimensional network.

A calculation below may use another cell or other axes, or relax the structure again.

## The vibrations under pressure: polymorph S2 of CaAlSClO

The modes are from r²SCAN+rVV10, in our DFT code.

Pressure shortens bonds and usually raises their frequencies, and a mode that falls instead may point to a coming distortion. The elastic constants and the atoms' shifts under strain, from strained cells, gave the cell and the atoms for a small pressure of each sign. Each of those cells then had its force constants calculated as the relaxed one had, by displacements of 0.015 Å in r²SCAN+rVV10, in our DFT code.

### The squeezed cell

Its vectors, as rows in Å, are:

```
 7.3608   0.0016  -0.0006
-2.3971  11.0755   0.0107
-2.1431  -2.3491  15.2554
```

It returned this stress in GPa, positive in tension:

```
-0.4463  -0.0010  -0.0032
-0.0010  -0.4461   0.0012
-0.0032   0.0012  -0.4449
```

So its pressure is +0.4460 GPa from the relaxed cell's -0.0002, at a volume -1.20% from it. The largest force left on an atom is 5.7 meV/Å. Its displaced cells returned these forces in eV/Å, with the shifts in Å:

```
at rest
O1 -0.00283 0.00057 0.00156
O2 0.00006 -0.00060 -0.00013
O3 0.00310 0.00236 -0.00413
O4 0.00202 0.00181 -0.00022
O5 -0.00298 0.00023 -0.00112
O6 -0.00030 -0.00084 -0.00003
O7 -0.00152 0.00250 0.00259
O8 -0.00029 -0.00072 -0.00176
O9 -0.00014 -0.00025 0.00003
O10 -0.00091 -0.00025 0.00032
O11 0.00110 -0.00075 0.00002
O12 -0.00174 0.00122 0.00020
Al1 -0.00292 0.00076 0.00074
Al2 -0.00236 -0.00032 -0.00056
Al3 -0.00065 -0.00082 0.00002
Al4 0.00167 -0.00107 0.00139
Al5 0.00139 -0.00043 -0.00306
Al6 0.00117 -0.00066 0.00297
Al7 0.00353 -0.00183 -0.00020
Al8 0.00103 0.00323 0.00082
Al9 0.00047 0.00112 -0.00083
Al10 0.00141 -0.00320 0.00194
Al11 -0.00119 0.00018 -0.00100
Al12 0.00061 0.00026 0.00112
S1 -0.00021 0.00116 0.00024
S2 -0.00008 -0.00046 -0.00037
S3 -0.00003 -0.00046 0.00040
S4 0.00052 0.00025 -0.00061
S5 -0.00083 0.00000 -0.00088
S6 -0.00004 -0.00134 -0.00022
S7 -0.00081 -0.00163 0.00087
S8 -0.00032 -0.00111 0.00033
S9 0.00109 -0.00035 -0.00032
S10 0.00022 -0.00077 0.00038
S11 -0.00014 -0.00009 0.00064
S12 -0.00050 0.00051 0.00059
Cl1 0.00200 -0.00069 0.00094
Cl2 -0.00069 -0.00116 0.00188
Cl3 -0.00244 0.00148 -0.00033
Cl4 0.00039 0.00001 0.00320
Cl5 0.00047 0.00132 -0.00173
Cl6 0.00038 -0.00082 -0.00199
Cl7 -0.00192 0.00034 -0.00029
Cl8 -0.00008 0.00020 -0.00284
Cl9 0.00055 0.00047 0.00059
Cl10 0.00154 -0.00059 -0.00040
Cl11 -0.00100 -0.00098 0.00099
Cl12 0.00128 0.00122 -0.00122
Ca1 -0.00020 0.00114 -0.00141
Ca2 -0.00063 -0.00112 0.00032
Ca3 -0.00004 0.00205 -0.00274
Ca4 -0.00043 -0.00109 0.00177
Ca5 0.00168 -0.00124 0.00074
Ca6 0.00346 0.00050 0.00242
Ca7 -0.00051 -0.00135 -0.00089
Ca8 -0.00121 -0.00192 0.00045
Ca9 -0.00253 0.00092 -0.00225
Ca10 0.00004 0.00021 -0.00006
Ca11 0.00074 0.00171 -0.00013
Ca12 0.00057 0.00120 0.00119

O1 moved by 0.01500 0.00000 0.00000
O1 -0.37823 0.01990 0.02717
O2 0.00012 -0.00189 -0.00029
O3 0.00213 0.00358 -0.00384
O4 0.03678 -0.00987 0.00708
O5 -0.00015 -0.00044 -0.00136
O6 0.01770 0.01724 -0.00650
O7 -0.00656 -0.00379 0.00574
O8 -0.00396 -0.00914 -0.00254
O9 0.00265 -0.00157 0.00123
O10 0.01435 0.01447 0.00859
O11 0.02597 -0.00895 -0.00829
O12 -0.00193 0.00238 0.00066
Al1 -0.00260 0.00097 0.00012
Al2 -0.00372 0.01306 0.00114
Al3 0.00759 -0.00508 -0.00081
Al4 0.15534 0.03538 -0.01851
Al5 0.04183 0.01228 -0.01869
Al6 0.11268 -0.07080 0.01490
Al7 0.00520 -0.00069 -0.00093
Al8 -0.00035 0.00655 0.00035
Al9 -0.01114 0.00670 -0.00036
Al10 -0.00013 -0.00447 0.00165
Al11 -0.02006 -0.00435 -0.00319
Al12 -0.00276 -0.00582 -0.00358
S1 0.00030 -0.00188 -0.00280
S2 -0.00013 -0.00031 -0.00009
S3 0.01014 0.00601 -0.01528
S4 -0.00008 0.00033 -0.00064
S5 0.00833 -0.00852 0.01395
S6 -0.00934 0.00057 0.00076
S7 -0.00082 -0.00305 0.00143
S8 -0.00069 -0.00094 0.00034
S9 0.00121 0.00027 -0.00010
S10 0.00139 -0.00122 0.00024
S11 0.00097 0.00066 0.00208
S12 0.00067 0.00085 0.00019
Cl1 0.00202 -0.00099 0.00065
Cl2 -0.00064 -0.00113 0.00176
Cl3 -0.00241 0.00153 -0.00053
Cl4 0.00054 0.00000 0.00302
Cl5 0.00055 0.00122 -0.00254
Cl6 0.00017 -0.00035 -0.00281
Cl7 -0.00119 0.00013 0.00142
Cl8 -0.00009 0.00018 -0.00294
Cl9 0.00036 0.00075 0.00077
Cl10 0.00142 -0.00064 -0.00044
Cl11 -0.00091 -0.00099 0.00100
Cl12 0.00132 0.00109 -0.00107
Ca1 -0.00024 0.00117 -0.00127
Ca2 -0.00573 -0.00106 0.00044
Ca3 -0.00015 0.00193 -0.00237
Ca4 -0.00125 -0.00144 0.00215
Ca5 0.00131 -0.00146 0.00041
Ca6 -0.00108 0.00029 0.00249
Ca7 -0.00037 -0.00144 -0.00058
Ca8 0.00398 -0.00222 0.00039
Ca9 -0.00239 0.00086 -0.00119
Ca10 -0.00060 0.00091 -0.00006
Ca11 0.00082 0.00159 0.00005
Ca12 0.00183 0.00173 0.00139

O1 moved by -0.01500 0.00000 0.00000
O1 0.36295 -0.03249 -0.01899
O2 -0.00001 0.00070 0.00003
O3 0.00404 0.00117 -0.00441
O4 -0.03197 0.01315 -0.00741
O5 -0.00579 0.00095 -0.00088
O6 -0.01837 -0.01927 0.00658
O7 0.00342 0.00891 -0.00058
O8 0.00346 0.00756 -0.00095
O9 -0.00295 0.00101 -0.00116
O10 -0.01610 -0.01471 -0.00784
O11 -0.02419 0.00771 0.00853
O12 -0.00152 0.00006 -0.00025
Al1 -0.00321 0.00056 0.00134
Al2 -0.00088 -0.01350 -0.00225
Al3 -0.00879 0.00345 0.00083
Al4 -0.13685 -0.03221 0.01855
Al5 -0.03854 -0.01277 0.01213
Al6 -0.11684 0.07732 -0.01057
Al7 0.00182 -0.00302 0.00052
Al8 0.00237 -0.00008 0.00126
Al9 0.01207 -0.00457 -0.00136
Al10 0.00294 -0.00195 0.00223
Al11 0.01766 0.00479 0.00101
Al12 0.00395 0.00638 0.00584
S1 -0.00075 0.00419 0.00326
S2 -0.00003 -0.00060 -0.00064
S3 -0.01018 -0.00687 0.01594
S4 0.00110 0.00016 -0.00057
S5 -0.00996 0.00858 -0.01582
S6 0.00924 -0.00315 -0.00163
S7 -0.00080 -0.00021 0.00031
S8 0.00006 -0.00127 0.00032
S9 0.00097 -0.00096 -0.00054
S10 -0.00094 -0.00029 0.00056
S11 -0.00124 -0.00084 -0.00080
S12 -0.00167 0.00015 0.00105
Cl1 0.00199 -0.00039 0.00123
Cl2 -0.00074 -0.00119 0.00199
Cl3 -0.00249 0.00143 -0.00013
Cl4 0.00025 0.00001 0.00337
Cl5 0.00039 0.00143 -0.00094
Cl6 0.00060 -0.00129 -0.00118
Cl7 -0.00266 0.00055 -0.00201
Cl8 -0.00006 0.00023 -0.00274
Cl9 0.00074 0.00019 0.00040
Cl10 0.00166 -0.00055 -0.00036
Cl11 -0.00109 -0.00097 0.00097
Cl12 0.00125 0.00137 -0.00140
Ca1 -0.00015 0.00112 -0.00154
Ca2 0.00446 -0.00118 0.00022
Ca3 0.00006 0.00218 -0.00309
Ca4 0.00039 -0.00073 0.00142
Ca5 0.00210 -0.00107 0.00110
Ca6 0.00799 0.00071 0.00235
Ca7 -0.00067 -0.00126 -0.00119
Ca8 -0.00639 -0.00160 0.00051
Ca9 -0.00273 0.00103 -0.00330
Ca10 0.00067 -0.00049 -0.00005
Ca11 0.00066 0.00181 -0.00030
Ca12 -0.00070 0.00068 0.00100

O1 moved by -0.00317 0.01466 0.00001
O1 0.10811 -0.28835 0.11337
O2 -0.00118 0.00761 0.00183
O3 0.00393 0.00653 -0.00307
O4 -0.01991 0.00003 -0.00306
O5 -0.00528 0.00381 -0.00103
O6 0.01260 0.00416 -0.00500
O7 -0.00502 0.02861 -0.00652
O8 -0.00999 0.03238 0.00064
O9 -0.00124 0.00392 0.00021
O10 0.01145 0.00358 0.00592
O11 -0.01000 -0.00621 0.00569
O12 -0.00032 0.00635 0.00134
Al1 -0.00244 -0.00476 0.00089
Al2 0.00895 -0.00960 -0.00704
Al3 -0.00754 -0.00856 -0.01224
Al4 0.00518 0.04026 -0.00553
Al5 0.00805 0.08549 -0.05412
Al6 -0.10111 0.12289 -0.01886
Al7 0.00050 -0.01298 0.00267
Al8 0.00639 -0.00847 0.00372
Al9 -0.00025 -0.00102 -0.00528
Al10 0.00114 -0.00826 0.00146
Al11 0.00080 0.01281 0.00332
Al12 -0.00122 -0.00663 -0.00335
S1 -0.00239 0.00398 0.00640
S2 -0.00030 0.00061 -0.00077
S3 0.00401 -0.00427 -0.00372
S4 0.00054 -0.00015 0.00225
S5 -0.00953 0.00109 -0.01188
S6 0.00326 -0.00833 -0.01053
S7 -0.00082 0.00142 -0.00036
S8 0.00014 0.00045 -0.00171
S9 0.00097 0.00161 -0.00077
S10 0.00063 -0.00028 0.00277
S11 0.00005 0.00055 0.00331
S12 -0.00073 -0.00079 -0.00087
Cl1 0.00189 -0.00015 0.00128
Cl2 -0.00074 -0.00089 0.00182
Cl3 -0.00231 0.00134 -0.00111
Cl4 0.00034 -0.00025 0.00276
Cl5 0.00049 0.00063 -0.00233
Cl6 0.00051 -0.00041 -0.00269
Cl7 -0.00233 0.00058 -0.00231
Cl8 0.00000 0.00081 -0.00314
Cl9 0.00070 -0.00080 0.00052
Cl10 0.00169 -0.00083 -0.00062
Cl11 -0.00110 -0.00024 0.00092
Cl12 0.00118 0.00127 -0.00233
Ca1 -0.00024 0.00081 -0.00195
Ca2 0.00098 0.00475 0.00008
Ca3 0.00005 0.00157 -0.00225
Ca4 0.00010 -0.00052 0.00364
Ca5 0.00261 -0.00270 0.00305
Ca6 0.00484 -0.00287 0.00344
Ca7 -0.00095 -0.00169 0.00026
Ca8 -0.00262 -0.00003 0.00288
Ca9 -0.00373 0.00373 -0.00171
Ca10 0.00033 -0.00296 -0.00005
Ca11 0.00098 -0.00010 -0.00005
Ca12 -0.00012 -0.00052 -0.00025

O1 moved by 0.00317 -0.01466 -0.00001
O1 -0.10015 0.28745 -0.11412
O2 0.00130 -0.00880 -0.00208
O3 0.00229 -0.00180 -0.00518
O4 0.02422 0.00367 0.00267
O5 -0.00074 -0.00335 -0.00120
O6 -0.01328 -0.00580 0.00501
O7 0.00205 -0.02426 0.01198
O8 0.00915 -0.03299 -0.00407
O9 0.00099 -0.00442 -0.00017
O10 -0.01321 -0.00417 -0.00526
O11 0.01212 0.00466 -0.00562
O12 -0.00319 -0.00392 -0.00095
Al1 -0.00343 0.00628 0.00056
Al2 -0.01387 0.00903 0.00600
Al3 0.00606 0.00691 0.01215
Al4 -0.00300 -0.04301 0.00849
Al5 -0.00736 -0.09115 0.05350
Al6 0.09340 -0.11693 0.02289
Al7 0.00662 0.00939 -0.00313
Al8 -0.00425 0.01486 -0.00200
Al9 0.00126 0.00327 0.00360
Al10 0.00169 0.00187 0.00245
Al11 -0.00317 -0.01244 -0.00534
Al12 0.00247 0.00713 0.00559
S1 0.00199 -0.00167 -0.00598
S2 0.00015 -0.00152 0.00005
S3 -0.00417 0.00325 0.00463
S4 0.00051 0.00063 -0.00343
S5 0.00782 -0.00118 0.01004
S6 -0.00337 0.00580 0.00974
S7 -0.00081 -0.00468 0.00206
S8 -0.00079 -0.00267 0.00241
S9 0.00122 -0.00232 0.00012
S10 -0.00019 -0.00126 -0.00200
S11 -0.00033 -0.00073 -0.00203
S12 -0.00028 0.00181 0.00207
Cl1 0.00212 -0.00123 0.00060
Cl2 -0.00064 -0.00144 0.00194
Cl3 -0.00258 0.00163 0.00046
Cl4 0.00044 0.00026 0.00363
Cl5 0.00045 0.00203 -0.00114
Cl6 0.00026 -0.00124 -0.00128
Cl7 -0.00152 0.00010 0.00172
Cl8 -0.00015 -0.00041 -0.00253
Cl9 0.00040 0.00176 0.00065
Cl10 0.00138 -0.00036 -0.00018
Cl11 -0.00091 -0.00173 0.00105
Cl12 0.00139 0.00119 -0.00012
Ca1 -0.00016 0.00148 -0.00087
Ca2 -0.00222 -0.00704 0.00055
Ca3 -0.00014 0.00255 -0.00322
Ca4 -0.00096 -0.00166 -0.00009
Ca5 0.00078 0.00016 -0.00157
Ca6 0.00209 0.00391 0.00141
Ca7 -0.00007 -0.00103 -0.00204
Ca8 0.00019 -0.00382 -0.00200
Ca9 -0.00136 -0.00183 -0.00278
Ca10 -0.00026 0.00338 -0.00005
Ca11 0.00050 0.00351 -0.00021
Ca12 0.00126 0.00292 0.00265

O1 moved by -0.00206 -0.00226 0.01468
O1 0.06697 0.16416 -0.21423
O2 0.00024 -0.00334 -0.00309
O3 0.00374 0.00177 -0.00717
O4 0.00082 0.00379 -0.00881
O5 -0.00223 0.00057 -0.00430
O6 -0.01096 -0.01062 -0.00320
O7 0.00204 -0.00570 -0.00128
O8 0.00038 -0.00406 -0.00998
O9 -0.00054 -0.00104 -0.00339
O10 -0.00134 0.00040 -0.00674
O11 -0.00675 0.00581 -0.00400
O12 -0.00310 -0.00120 -0.00306
Al1 -0.00333 0.00207 0.00419
Al2 -0.00410 -0.00204 0.00862
Al3 -0.00070 -0.00322 0.00708
Al4 -0.03889 -0.02284 0.03857
Al5 -0.02654 -0.08621 0.10012
Al6 0.01035 -0.02530 0.03785
Al7 0.00417 0.00244 0.00261
Al8 0.00054 0.00614 0.00528
Al9 0.00205 -0.00225 0.00285
Al10 0.00218 -0.00163 0.00672
Al11 0.00479 -0.00120 0.00287
Al12 0.00205 0.00499 0.00958
S1 -0.00124 0.00407 -0.00063
S2 0.00040 -0.00153 -0.00137
S3 -0.01447 -0.00645 0.01481
S4 0.00078 0.00218 -0.00142
S5 0.01031 -0.00704 0.00681
S6 0.00198 -0.00885 0.04157
S7 -0.00116 -0.00282 -0.00060
S8 -0.00049 -0.00332 -0.00015
S9 0.00129 -0.00181 -0.00265
S10 -0.00037 0.00000 -0.00056
S11 -0.00054 0.00058 -0.00234
S12 -0.00072 0.00015 0.00068
Cl1 0.00178 -0.00032 0.00208
Cl2 -0.00081 -0.00137 0.00308
Cl3 -0.00242 0.00168 0.00196
Cl4 0.00029 0.00027 0.00528
Cl5 0.00032 0.00154 0.00075
Cl6 0.00029 -0.00199 0.00044
Cl7 -0.00148 0.00013 0.00270
Cl8 -0.00011 -0.00009 -0.00204
Cl9 0.00054 0.00172 0.00154
Cl10 0.00151 -0.00006 0.00128
Cl11 -0.00065 -0.00130 0.00191
Cl12 0.00102 0.00040 0.00236
Ca1 -0.00043 0.00075 -0.00287
Ca2 0.00046 -0.00710 -0.00170
Ca3 0.00006 0.00234 -0.00613
Ca4 -0.00109 -0.00133 -0.00374
Ca5 -0.00164 0.00465 -0.00264
Ca6 0.00339 0.00712 0.00080
Ca7 0.00009 0.00009 -0.00259
Ca8 -0.00187 -0.00263 -0.00564
Ca9 0.00197 -0.00378 -0.00658
Ca10 0.00036 0.00008 -0.00062
Ca11 0.00075 0.00210 -0.00125
Ca12 0.00009 0.00050 0.00034

O1 moved by 0.00206 0.00226 -0.01468
O1 -0.07209 -0.15374 0.20973
O2 -0.00012 0.00212 0.00281
O3 0.00246 0.00293 -0.00111
O4 0.00312 -0.00011 0.00834
O5 -0.00373 -0.00012 0.00207
O6 0.01029 0.00886 0.00308
O7 -0.00507 0.01070 0.00641
O8 -0.00091 0.00244 0.00651
O9 0.00025 0.00054 0.00344
O10 -0.00063 -0.00101 0.00731
O11 0.00890 -0.00725 0.00401
O12 -0.00038 0.00363 0.00345
Al1 -0.00250 -0.00054 -0.00268
Al2 -0.00063 0.00136 -0.00974
Al3 -0.00060 0.00166 -0.00694
Al4 0.04323 0.02084 -0.03516
Al5 0.02716 0.07690 -0.10046
Al6 -0.00737 0.02316 -0.03133
Al7 0.00287 -0.00610 -0.00299
Al8 0.00149 0.00038 -0.00367
Al9 -0.00106 0.00451 -0.00448
Al10 0.00063 -0.00475 -0.00284
Al11 -0.00712 0.00154 -0.00479
Al12 -0.00083 -0.00448 -0.00733
S1 0.00082 -0.00175 0.00112
S2 -0.00054 0.00060 0.00062
S3 0.01465 0.00564 -0.01421
S4 0.00026 -0.00168 0.00017
S5 -0.01212 0.00711 -0.00863
S6 -0.00196 0.00606 -0.04103
S7 -0.00046 -0.00045 0.00235
S8 -0.00014 0.00108 0.00079
S9 0.00089 0.00111 0.00203
S10 0.00080 -0.00153 0.00129
S11 0.00027 -0.00076 0.00363
S12 -0.00028 0.00087 0.00048
Cl1 0.00222 -0.00105 -0.00019
Cl2 -0.00057 -0.00095 0.00067
Cl3 -0.00246 0.00129 -0.00261
Cl4 0.00049 -0.00025 0.00112
Cl5 0.00061 0.00111 -0.00422
Cl6 0.00048 0.00035 -0.00441
Cl7 -0.00236 0.00055 -0.00327
Cl8 -0.00004 0.00049 -0.00363
Cl9 0.00056 -0.00078 -0.00036
Cl10 0.00157 -0.00112 -0.00207
Cl11 -0.00135 -0.00067 0.00007
Cl12 0.00154 0.00204 -0.00478
Ca1 0.00003 0.00153 0.00006
Ca2 -0.00173 0.00486 0.00232
Ca3 -0.00014 0.00176 0.00065
Ca4 0.00022 -0.00085 0.00726
Ca5 0.00497 -0.00708 0.00412
Ca6 0.00351 -0.00613 0.00403
Ca7 -0.00111 -0.00277 0.00082
Ca8 -0.00052 -0.00121 0.00655
Ca9 -0.00698 0.00558 0.00206
Ca10 -0.00029 0.00033 0.00050
Ca11 0.00074 0.00132 0.00101
Ca12 0.00104 0.00191 0.00203

O2 moved by 0.01500 0.00000 0.00000
O1 -0.00276 -0.00068 0.00156
O2 -0.35624 0.01991 -0.05233
O3 0.03674 -0.00995 -0.00495
O4 0.00082 0.00332 -0.00052
O5 0.01540 0.01927 0.00286
O6 0.00291 -0.00108 0.00013
O7 -0.00552 -0.00660 0.00273
O8 -0.00543 -0.00852 -0.00508
O9 0.02066 0.02072 -0.00720
O10 0.00193 -0.00167 -0.00088
O11 0.00062 0.00052 -0.00050
O12 0.02664 -0.00803 0.00577
Al1 0.12770 0.02731 0.03774
Al2 0.00682 -0.00595 0.00149
Al3 -0.00068 0.01246 -0.00186
Al4 0.00184 -0.00097 0.00198
Al5 -0.00006 0.00283 -0.00274
Al6 0.00319 0.00057 0.00392
Al7 0.10991 -0.06844 -0.01912
Al8 0.04187 0.01807 0.01756
Al9 -0.00296 -0.00421 0.00455
Al10 -0.01921 -0.00803 0.00625
Al11 -0.00245 -0.00134 -0.00085
Al12 -0.01270 0.00650 0.00114
S1 -0.00110 0.00117 -0.00038
S2 0.00360 0.00556 0.01243
S3 0.00008 -0.00049 0.00021
S4 -0.00015 -0.00195 0.00223
S5 -0.00117 0.00033 -0.00097
S6 -0.00011 -0.00250 -0.00079
S7 -0.00376 -0.00031 0.00794
S8 0.00347 -0.00811 -0.01084
S9 0.00416 -0.00083 -0.00230
S10 0.00121 -0.00010 -0.00101
S11 0.00148 -0.00070 0.00047
S12 0.00001 0.00117 0.00054
Cl1 0.00171 -0.00088 0.00141
Cl2 -0.00095 -0.00156 0.00248
Cl3 -0.00260 0.00208 0.00027
Cl4 0.00039 -0.00028 0.00359
Cl5 0.00045 0.00131 -0.00168
Cl6 0.00031 -0.00085 -0.00189
Cl7 -0.00180 0.00050 -0.00009
Cl8 0.00055 0.00066 -0.00314
Cl9 0.00055 0.00045 0.00065
Cl10 0.00145 -0.00058 -0.00038
Cl11 -0.00079 -0.00091 0.00102
Cl12 0.00140 0.00080 -0.00165
Ca1 -0.00166 0.00155 -0.00214
Ca2 -0.00079 -0.00111 0.00028
Ca3 0.00028 0.00215 -0.00335
Ca4 -0.00014 -0.00110 0.00146
Ca5 0.00534 -0.00210 0.00118
Ca6 0.00188 0.00001 0.00184
Ca7 -0.00548 -0.00225 -0.00052
Ca8 -0.00102 -0.00205 0.00035
Ca9 -0.00198 0.00157 -0.00235
Ca10 0.00119 0.00047 0.00119
Ca11 0.00483 0.00065 0.00171
Ca12 0.00013 0.00227 0.00053

O2 moved by -0.01500 0.00000 0.00000
O1 -0.00289 0.00183 0.00155
O2 0.34881 -0.03283 0.04401
O3 -0.02987 0.01435 -0.00323
O4 0.00320 0.00033 0.00008
O5 -0.02146 -0.01917 -0.00522
O6 -0.00347 -0.00054 -0.00019
O7 0.00255 0.01146 0.00242
O8 0.00476 0.00722 0.00159
O9 -0.02077 -0.02081 0.00715
O10 -0.00377 0.00113 0.00151
O11 0.00161 -0.00202 0.00055
O12 -0.03065 0.01076 -0.00552
Al1 -0.12120 -0.02169 -0.03099
Al2 -0.01141 0.00531 -0.00257
Al3 -0.00051 -0.01393 0.00191
Al4 0.00152 -0.00118 0.00082
Al5 0.00280 -0.00369 -0.00338
Al6 -0.00090 -0.00194 0.00202
Al7 -0.10855 0.07198 0.02110
Al8 -0.03928 -0.01145 -0.01572
Al9 0.00386 0.00648 -0.00623
Al10 0.02200 0.00174 -0.00219
Al11 0.00007 0.00168 -0.00116
Al12 0.01391 -0.00609 0.00116
S1 0.00065 0.00114 0.00085
S2 -0.00381 -0.00647 -0.01311
S3 -0.00015 -0.00044 0.00059
S4 0.00116 0.00245 -0.00345
S5 -0.00049 -0.00031 -0.00079
S6 0.00003 -0.00018 0.00034
S7 0.00226 -0.00290 -0.00603
S8 -0.00407 0.00593 0.01156
S9 -0.00198 0.00012 0.00160
S10 -0.00076 -0.00144 0.00177
S11 -0.00175 0.00053 0.00077
S12 -0.00101 -0.00015 0.00065
Cl1 0.00229 -0.00050 0.00048
Cl2 -0.00043 -0.00077 0.00127
Cl3 -0.00229 0.00089 -0.00092
Cl4 0.00039 0.00029 0.00281
Cl5 0.00049 0.00134 -0.00179
Cl6 0.00046 -0.00079 -0.00209
Cl7 -0.00204 0.00018 -0.00050
Cl8 -0.00071 -0.00026 -0.00253
Cl9 0.00055 0.00049 0.00053
Cl10 0.00163 -0.00060 -0.00041
Cl11 -0.00120 -0.00106 0.00096
Cl12 0.00117 0.00164 -0.00079
Ca1 0.00126 0.00073 -0.00068
Ca2 -0.00046 -0.00115 0.00035
Ca3 -0.00037 0.00195 -0.00213
Ca4 -0.00073 -0.00108 0.00207
Ca5 -0.00198 -0.00038 0.00031
Ca6 0.00499 0.00096 0.00301
Ca7 0.00446 -0.00044 -0.00125
Ca8 -0.00138 -0.00179 0.00055
Ca9 -0.00308 0.00027 -0.00216
Ca10 -0.00108 -0.00005 -0.00129
Ca11 -0.00336 0.00276 -0.00194
Ca12 0.00098 0.00018 0.00185

O2 moved by -0.00317 0.01466 0.00001
O1 -0.00411 0.00877 -0.00013
O2 0.10684 -0.28995 -0.10985
O3 -0.01792 0.00102 -0.00562
O4 0.00316 0.00668 -0.00109
O5 0.01148 0.00606 0.00234
O6 -0.00213 0.00307 0.00004
O7 -0.01113 0.03741 0.00150
O8 -0.00337 0.02912 0.00574
O9 0.01576 0.00550 -0.00500
O10 -0.00186 0.00385 -0.00010
O11 0.00261 0.00464 -0.00153
O12 -0.01411 -0.00460 -0.00413
Al1 -0.00430 0.04073 0.01029
Al2 -0.01062 -0.01023 0.00995
Al3 0.00913 -0.01000 0.00842
Al4 0.00254 -0.00696 0.00137
Al5 0.00629 -0.01254 -0.00524
Al6 -0.00240 -0.01249 0.00015
Al7 -0.09334 0.11743 0.03098
Al8 0.00651 0.08166 0.04359
Al9 -0.00103 -0.00545 0.00433
Al10 0.00340 0.00985 -0.00132
Al11 -0.00144 -0.00514 -0.00076
Al12 -0.00010 -0.00169 0.00624
S1 0.00005 0.00109 -0.00320
S2 0.00501 -0.00300 0.00541
S3 0.00005 0.00071 0.00070
S4 -0.00062 0.00235 -0.00712
S5 -0.00032 0.00205 0.00115
S6 -0.00086 0.00199 0.00089
S7 0.00173 -0.00608 0.00674
S8 -0.00614 0.00166 0.00977
S9 0.00054 -0.00207 0.00181
S10 0.00033 -0.00062 -0.00253
S11 0.00012 -0.00032 -0.00204
S12 -0.00023 0.00244 0.00052
Cl1 0.00194 -0.00112 0.00142
Cl2 -0.00064 -0.00207 0.00220
Cl3 -0.00292 0.00210 0.00071
Cl4 0.00041 0.00060 0.00284
Cl5 0.00044 0.00162 -0.00147
Cl6 0.00034 -0.00062 -0.00154
Cl7 -0.00181 0.00069 0.00049
Cl8 -0.00013 -0.00149 -0.00198
Cl9 0.00062 0.00081 0.00064
Cl10 0.00143 -0.00046 -0.00060
Cl11 -0.00069 -0.00147 0.00162
Cl12 0.00162 0.00234 -0.00020
Ca1 0.00054 0.00322 0.00023
Ca2 -0.00116 -0.00297 0.00023
Ca3 -0.00010 0.00236 -0.00340
Ca4 -0.00058 -0.00214 0.00042
Ca5 0.00057 -0.00392 -0.00110
Ca6 0.00302 -0.00082 0.00074
Ca7 0.00080 -0.00317 -0.00350
Ca8 -0.00074 -0.00283 -0.00046
Ca9 -0.00277 -0.00205 -0.00213
Ca10 0.00047 0.00330 -0.00015
Ca11 -0.00049 0.00732 0.00117
Ca12 0.00029 0.00386 0.00148

O2 moved by 0.00317 -0.01466 -0.00001
O1 -0.00154 -0.00763 0.00324
O2 -0.09394 0.28641 0.11211
O3 0.02434 0.00378 -0.00261
O4 0.00091 -0.00306 0.00066
O5 -0.01756 -0.00558 -0.00464
O6 0.00147 -0.00475 -0.00010
O7 0.00782 -0.03154 0.00364
O8 0.00289 -0.03128 -0.00948
O9 -0.01595 -0.00612 0.00503
O10 0.00006 -0.00434 0.00074
O11 -0.00043 -0.00615 0.00160
O12 0.01056 0.00698 0.00452
Al1 -0.00259 -0.03963 -0.00919
Al2 0.00572 0.00958 -0.01096
Al3 -0.01061 0.00840 -0.00848
Al4 0.00075 0.00482 0.00143
Al5 -0.00344 0.01161 -0.00096
Al6 0.00481 0.01124 0.00584
Al7 0.09095 -0.11406 -0.02840
Al8 -0.00647 -0.07954 -0.04690
Al9 0.00199 0.00767 -0.00601
Al10 -0.00057 -0.01625 0.00522
Al11 -0.00093 0.00551 -0.00127
Al12 0.00141 0.00223 -0.00401
S1 -0.00047 0.00121 0.00365
S2 -0.00521 0.00196 -0.00624
S3 -0.00011 -0.00162 0.00009
S4 0.00167 -0.00185 0.00595
S5 -0.00136 -0.00204 -0.00295
S6 0.00077 -0.00466 -0.00129
S7 -0.00330 0.00291 -0.00486
S8 0.00546 -0.00393 -0.00904
S9 0.00164 0.00138 -0.00246
S10 0.00011 -0.00090 0.00330
S11 -0.00040 0.00013 0.00332
S12 -0.00078 -0.00144 0.00068
Cl1 0.00206 -0.00026 0.00047
Cl2 -0.00074 -0.00024 0.00155
Cl3 -0.00196 0.00086 -0.00137
Cl4 0.00038 -0.00059 0.00356
Cl5 0.00050 0.00103 -0.00201
Cl6 0.00043 -0.00101 -0.00244
Cl7 -0.00204 0.00000 -0.00109
Cl8 -0.00002 0.00190 -0.00369
Cl9 0.00048 0.00013 0.00053
Cl10 0.00164 -0.00072 -0.00019
Cl11 -0.00131 -0.00049 0.00036
Cl12 0.00094 0.00010 -0.00224
Ca1 -0.00094 -0.00095 -0.00304
Ca2 -0.00010 0.00073 0.00041
Ca3 0.00001 0.00174 -0.00208
Ca4 -0.00029 -0.00004 0.00312
Ca5 0.00277 0.00148 0.00256
Ca6 0.00387 0.00177 0.00411
Ca7 -0.00180 0.00050 0.00174
Ca8 -0.00167 -0.00101 0.00138
Ca9 -0.00228 0.00390 -0.00239
Ca10 -0.00038 -0.00286 0.00003
Ca11 0.00196 -0.00394 -0.00139
Ca12 0.00084 -0.00142 0.00091

O2 moved by -0.00206 -0.00226 0.01468
O1 -0.00280 0.00144 -0.00085
O2 -0.00198 -0.08026 -0.15178
O3 0.00350 0.00329 -0.01262
O4 0.00148 0.00057 -0.00279
O5 -0.00142 0.00262 -0.00891
O6 -0.00149 -0.00232 -0.00335
O7 0.00214 -0.00281 -0.00572
O8 -0.00145 0.00424 -0.00700
O9 -0.01015 -0.00899 -0.00496
O10 -0.00104 -0.00040 -0.00269
O11 0.00208 -0.00002 -0.00299
O12 0.00064 -0.00064 -0.00595
Al1 0.01106 0.00699 0.04141
Al2 -0.00268 0.00633 0.00238
Al3 -0.00134 -0.00016 0.00828
Al4 0.00176 -0.00096 0.00455
Al5 0.00079 -0.00049 0.00236
Al6 0.00044 -0.00262 0.00578
Al7 -0.02371 0.02078 0.04081
Al8 0.00957 0.03742 0.06539
Al9 0.00065 0.00052 0.00510
Al10 0.00061 -0.00383 0.00865
Al11 -0.00093 0.00054 0.00418
Al12 0.00329 0.00209 0.00376
S1 -0.00053 -0.00057 0.00014
S2 0.01059 0.00661 0.01099
S3 0.00024 -0.00004 -0.00033
S4 0.00241 -0.00288 0.00036
S5 -0.00101 0.00138 -0.00144
S6 -0.00015 -0.00076 -0.00287
S7 0.00689 0.00434 0.02120
S8 -0.00818 0.00759 0.00736
S9 -0.00008 0.00031 -0.00122
S10 -0.00055 -0.00220 -0.00114
S11 -0.00016 -0.00101 0.00006
S12 -0.00032 0.00219 -0.00151
Cl1 0.00123 -0.00087 0.00327
Cl2 -0.00080 -0.00214 0.00388
Cl3 -0.00333 0.00277 0.00188
Cl4 0.00028 -0.00020 0.00458
Cl5 0.00037 0.00100 -0.00044
Cl6 0.00027 -0.00063 -0.00062
Cl7 -0.00163 0.00123 0.00141
Cl8 0.00005 -0.00082 -0.00140
Cl9 0.00067 0.00008 0.00144
Cl10 0.00184 -0.00058 0.00076
Cl11 0.00025 -0.00106 0.00296
Cl12 0.00198 0.00267 0.00049
Ca1 -0.00069 0.00246 -0.00329
Ca2 -0.00064 -0.00073 -0.00084
Ca3 0.00015 0.00201 -0.00670
Ca4 -0.00056 -0.00180 -0.00190
Ca5 0.00140 -0.00571 -0.00009
Ca6 0.00064 -0.00365 0.00053
Ca7 -0.00040 -0.00413 -0.00472
Ca8 -0.00086 -0.00218 -0.00097
Ca9 -0.00229 0.00115 -0.00297
Ca10 0.00271 0.00234 -0.00247
Ca11 0.00186 0.00551 -0.00769
Ca12 -0.00065 0.00500 -0.00176

O2 moved by 0.00206 0.00226 -0.01468
O1 -0.00285 -0.00031 0.00397
O2 0.00328 0.08211 0.15406
O3 0.00260 0.00149 0.00437
O4 0.00256 0.00303 0.00236
O5 -0.00447 -0.00209 0.00673
O6 0.00090 0.00063 0.00327
O7 -0.00515 0.00767 0.01092
O8 0.00086 -0.00562 0.00355
O9 0.00985 0.00849 0.00511
O10 -0.00078 -0.00009 0.00332
O11 0.00013 -0.00147 0.00303
O12 -0.00407 0.00305 0.00639
Al1 -0.01728 -0.00554 -0.04040
Al2 -0.00203 -0.00696 -0.00357
Al3 0.00002 -0.00152 -0.00819
Al4 0.00158 -0.00119 -0.00179
Al5 0.00196 -0.00034 -0.00844
Al6 0.00187 0.00128 0.00014
Al7 0.03103 -0.02455 -0.04185
Al8 -0.00850 -0.03394 -0.06517
Al9 0.00029 0.00168 -0.00672
Al10 0.00220 -0.00257 -0.00485
Al11 -0.00145 -0.00018 -0.00616
Al12 -0.00205 -0.00154 -0.00155
S1 0.00011 0.00289 0.00036
S2 -0.01059 -0.00743 -0.01158
S3 -0.00031 -0.00089 0.00115
S4 -0.00135 0.00335 -0.00157
S5 -0.00065 -0.00138 -0.00031
S6 0.00006 -0.00192 0.00241
S7 -0.00864 -0.00769 -0.01985
S8 0.00742 -0.00969 -0.00661
S9 0.00229 -0.00101 0.00060
S10 0.00098 0.00066 0.00188
S11 -0.00012 0.00083 0.00126
S12 -0.00069 -0.00117 0.00268
Cl1 0.00277 -0.00050 -0.00139
Cl2 -0.00057 -0.00018 -0.00013
Cl3 -0.00156 0.00019 -0.00253
Cl4 0.00051 0.00022 0.00181
Cl5 0.00057 0.00165 -0.00303
Cl6 0.00049 -0.00102 -0.00335
Cl7 -0.00222 -0.00055 -0.00200
Cl8 -0.00020 0.00122 -0.00427
Cl9 0.00043 0.00087 -0.00027
Cl10 0.00123 -0.00060 -0.00156
Cl11 -0.00226 -0.00090 -0.00099
Cl12 0.00058 -0.00022 -0.00292
Ca1 0.00029 -0.00018 0.00048
Ca2 -0.00062 -0.00151 0.00147
Ca3 -0.00024 0.00210 0.00123
Ca4 -0.00031 -0.00037 0.00544
Ca5 0.00195 0.00323 0.00159
Ca6 0.00629 0.00466 0.00431
Ca7 -0.00061 0.00144 0.00295
Ca8 -0.00155 -0.00165 0.00187
Ca9 -0.00276 0.00070 -0.00153
Ca10 -0.00265 -0.00193 0.00236
Ca11 -0.00036 -0.00207 0.00734
Ca12 0.00180 -0.00262 0.00414

O3 moved by 0.01500 0.00000 0.00000
O1 -0.00377 0.00119 0.00217
O2 0.03302 -0.01480 0.00275
O3 -0.27344 0.02247 0.12585
O4 0.00225 0.00054 0.00025
O5 0.02195 -0.00639 -0.00937
O6 -0.00063 0.00068 0.00104
O7 0.00082 0.00184 0.00381
O8 0.01387 0.01381 0.00666
O9 -0.00501 -0.00369 0.00255
O10 -0.00495 -0.01203 -0.00080
O11 0.00325 -0.00164 0.00022
O12 0.01653 0.02189 -0.00648
Al1 0.08257 -0.07022 -0.02010
Al2 -0.00276 0.00152 -0.00220
Al3 0.05224 0.03818 -0.01352
Al4 0.00346 0.00104 0.00262
Al5 0.00043 -0.00111 -0.00448
Al6 -0.00178 -0.00499 0.00091
Al7 -0.01184 0.00157 -0.00384
Al8 -0.01734 -0.00256 -0.00766
Al9 -0.00551 0.01298 -0.00544
Al10 0.08912 0.00545 -0.05956
Al11 -0.00099 0.00078 -0.00256
Al12 0.00727 -0.00689 0.00222
S1 -0.00038 0.00127 0.00072
S2 -0.00037 -0.00606 -0.00596
S3 -0.00017 -0.00108 0.00002
S4 0.00429 0.00884 -0.01285
S5 -0.00009 0.00027 -0.00016
S6 0.00003 -0.00085 0.00073
S7 0.00047 -0.00103 0.00133
S8 0.00156 -0.00092 0.00166
S9 -0.00484 0.00067 -0.00804
S10 0.00398 -0.00346 0.00586
S11 -0.00084 0.00095 -0.00021
S12 -0.00066 -0.00032 0.00143
Cl1 0.00202 -0.00073 0.00032
Cl2 -0.00056 -0.00108 0.00092
Cl3 -0.00227 0.00097 -0.00103
Cl4 0.00026 0.00060 0.00191
Cl5 0.00053 0.00139 -0.00216
Cl6 0.00050 -0.00089 -0.00266
Cl7 -0.00199 0.00021 -0.00068
Cl8 -0.00027 0.00023 -0.00290
Cl9 0.00060 0.00061 0.00028
Cl10 0.00175 -0.00071 -0.00012
Cl11 -0.00088 -0.00092 0.00025
Cl12 0.00123 0.00117 -0.00142
Ca1 0.00316 0.00140 -0.00088
Ca2 -0.00064 -0.00142 0.00077
Ca3 -0.00042 0.00192 -0.00130
Ca4 -0.00064 -0.00120 0.00288
Ca5 0.00059 -0.00028 0.00066
Ca6 0.00215 0.00130 0.00411
Ca7 0.00117 -0.00071 -0.00043
Ca8 -0.00094 -0.00181 0.00090
Ca9 -0.00535 0.00021 -0.00222
Ca10 0.00093 -0.00118 0.00056
Ca11 -0.00297 0.00205 0.00075
Ca12 0.00031 0.00102 0.00184

O3 moved by -0.01500 0.00000 0.00000
O1 -0.00187 -0.00007 0.00094
O2 -0.03360 0.01403 -0.00309
O3 0.27591 -0.02226 -0.12868
O4 0.00180 0.00308 -0.00069
O5 -0.02746 0.00665 0.00687
O6 0.00002 -0.00234 -0.00111
O7 -0.00385 0.00321 0.00138
O8 -0.01453 -0.01554 -0.01027
O9 0.00477 0.00312 -0.00248
O10 0.00303 0.01155 0.00145
O11 -0.00106 0.00010 -0.00015
O12 -0.01986 -0.01908 0.00667
Al1 -0.09026 0.07679 0.02273
Al2 -0.00200 -0.00217 0.00109
Al3 -0.05347 -0.04166 0.01387
Al4 -0.00015 -0.00321 0.00014
Al5 0.00235 0.00023 -0.00166
Al6 0.00411 0.00372 0.00505
Al7 0.01889 -0.00534 0.00336
Al8 0.01940 0.00906 0.00947
Al9 0.00646 -0.01054 0.00370
Al10 -0.08068 -0.01086 0.05676
Al11 -0.00137 -0.00041 0.00056
Al12 -0.00596 0.00736 0.00004
S1 -0.00005 0.00105 -0.00025
S2 0.00032 0.00509 0.00518
S3 0.00010 0.00017 0.00079
S4 -0.00316 -0.00837 0.01168
S5 -0.00158 -0.00027 -0.00163
S6 -0.00011 -0.00182 -0.00116
S7 -0.00208 -0.00222 0.00034
S8 -0.00220 -0.00129 -0.00096
S9 0.00692 -0.00135 0.00771
S10 -0.00353 0.00190 -0.00505
S11 0.00054 -0.00113 0.00148
S12 -0.00034 0.00134 -0.00025
Cl1 0.00199 -0.00064 0.00156
Cl2 -0.00082 -0.00124 0.00283
Cl3 -0.00262 0.00199 0.00038
Cl4 0.00052 -0.00058 0.00449
Cl5 0.00041 0.00126 -0.00131
Cl6 0.00026 -0.00074 -0.00131
Cl7 -0.00186 0.00047 0.00009
Cl8 0.00012 0.00016 -0.00277
Cl9 0.00051 0.00034 0.00089
Cl10 0.00133 -0.00047 -0.00067
Cl11 -0.00114 -0.00106 0.00173
Cl12 0.00134 0.00128 -0.00101
Ca1 -0.00355 0.00087 -0.00193
Ca2 -0.00061 -0.00083 -0.00014
Ca3 0.00033 0.00219 -0.00418
Ca4 -0.00022 -0.00098 0.00066
Ca5 0.00276 -0.00218 0.00082
Ca6 0.00481 -0.00033 0.00074
Ca7 -0.00216 -0.00198 -0.00134
Ca8 -0.00148 -0.00203 0.00000
Ca9 0.00028 0.00162 -0.00228
Ca10 -0.00089 0.00164 -0.00068
Ca11 0.00442 0.00137 -0.00103
Ca12 0.00083 0.00138 0.00055

O3 moved by -0.00317 0.01466 0.00001
O1 -0.00147 0.00485 0.00169
O2 -0.01893 -0.00154 -0.00215
O3 0.09153 -0.35967 -0.03387
O4 0.00074 0.01082 0.00046
O5 -0.01633 -0.00529 0.00549
O6 0.00103 0.00421 0.00086
O7 -0.00236 0.00763 0.00276
O8 0.01118 0.00332 0.00396
O9 -0.00587 0.02408 -0.00987
O10 -0.00803 0.03641 0.00782
O11 -0.00083 0.00379 -0.00005
O12 0.01407 0.00812 -0.00673
Al1 -0.09654 0.15651 0.02780
Al2 0.00334 -0.00935 0.00437
Al3 0.02319 0.10746 -0.01110
Al4 -0.00033 -0.01248 -0.00804
Al5 0.00069 -0.00643 -0.00350
Al6 0.00020 -0.00613 -0.00023
Al7 0.00312 -0.00521 -0.00455
Al8 0.00443 0.01873 0.00230
Al9 0.01518 -0.00410 0.00233
Al10 -0.01201 0.03574 0.00850
Al11 -0.00028 -0.00703 -0.00061
Al12 -0.00542 -0.00890 0.00767
S1 -0.00080 0.00198 -0.00177
S2 -0.00736 0.00715 0.01485
S3 -0.00002 0.00017 0.00318
S4 0.00821 0.00199 -0.01138
S5 -0.00052 0.00091 0.00104
S6 -0.00038 0.00150 -0.00079
S7 -0.00114 -0.00378 0.00045
S8 -0.00098 -0.00047 0.00242
S9 0.00384 -0.00962 0.00390
S10 -0.00338 -0.00024 -0.00500
S11 0.00027 0.00061 -0.00229
S12 0.00026 0.00363 0.00011
Cl1 0.00221 -0.00097 0.00068
Cl2 -0.00065 -0.00254 0.00182
Cl3 -0.00286 0.00269 0.00103
Cl4 0.00036 0.00070 0.00236
Cl5 0.00039 0.00167 -0.00152
Cl6 0.00033 -0.00080 -0.00191
Cl7 -0.00182 0.00042 0.00000
Cl8 0.00012 -0.00134 -0.00257
Cl9 0.00062 0.00101 0.00044
Cl10 0.00139 -0.00044 -0.00155
Cl11 -0.00128 -0.00148 0.00116
Cl12 0.00140 0.00229 -0.00085
Ca1 -0.00002 0.00358 0.00128
Ca2 -0.00048 -0.00310 0.00028
Ca3 0.00009 0.00268 -0.00209
Ca4 -0.00012 -0.00221 0.00119
Ca5 0.00324 -0.00616 0.00075
Ca6 0.00365 0.00108 0.00170
Ca7 -0.00285 -0.00372 -0.00363
Ca8 -0.00130 -0.00266 -0.00037
Ca9 -0.00292 -0.00331 -0.00146
Ca10 -0.00024 0.00176 0.00151
Ca11 0.00208 0.00943 -0.00047
Ca12 0.00036 0.00205 0.00217

O3 moved by 0.00317 -0.01466 -0.00001
O1 -0.00422 -0.00372 0.00141
O2 0.01891 0.00026 0.00185
O3 -0.06887 0.36080 0.01882
O4 0.00330 -0.00721 -0.00092
O5 0.01044 0.00586 -0.00778
O6 -0.00159 -0.00587 -0.00093
O7 -0.00073 -0.00264 0.00243
O8 -0.01180 -0.00466 -0.00748
O9 0.00544 -0.02403 0.00972
O10 0.00638 -0.03792 -0.00734
O11 0.00308 -0.00527 0.00009
O12 -0.01738 -0.00579 0.00707
Al1 0.08046 -0.14236 -0.02272
Al2 -0.00796 0.00866 -0.00540
Al3 -0.02951 -0.11789 0.01312
Al4 0.00371 0.01039 0.01095
Al5 0.00209 0.00557 -0.00264
Al6 0.00214 0.00476 0.00620
Al7 0.00399 0.00158 0.00417
Al8 -0.00240 -0.01224 -0.00062
Al9 -0.01449 0.00632 -0.00402
Al10 0.01393 -0.04213 -0.00364
Al11 -0.00214 0.00738 -0.00140
Al12 0.00648 0.00940 -0.00534
S1 0.00036 0.00033 0.00221
S2 0.00715 -0.00807 -0.01543
S3 -0.00005 -0.00108 -0.00242
S4 -0.00718 -0.00140 0.01014
S5 -0.00116 -0.00089 -0.00281
S6 0.00029 -0.00418 0.00036
S7 -0.00047 0.00051 0.00127
S8 0.00034 -0.00176 -0.00176
S9 -0.00174 0.00896 -0.00413
S10 0.00385 -0.00127 0.00580
S11 -0.00053 -0.00081 0.00354
S12 -0.00126 -0.00261 0.00108
Cl1 0.00180 -0.00041 0.00121
Cl2 -0.00073 0.00021 0.00195
Cl3 -0.00203 0.00028 -0.00167
Cl4 0.00042 -0.00068 0.00403
Cl5 0.00054 0.00099 -0.00195
Cl6 0.00044 -0.00083 -0.00205
Cl7 -0.00203 0.00027 -0.00058
Cl8 -0.00027 0.00174 -0.00310
Cl9 0.00048 -0.00006 0.00073
Cl10 0.00169 -0.00074 0.00076
Cl11 -0.00073 -0.00050 0.00084
Cl12 0.00117 0.00016 -0.00158
Ca1 -0.00037 -0.00130 -0.00409
Ca2 -0.00078 0.00085 0.00035
Ca3 -0.00018 0.00143 -0.00341
Ca4 -0.00074 0.00003 0.00233
Ca5 0.00013 0.00368 0.00072
Ca6 0.00332 -0.00014 0.00312
Ca7 0.00182 0.00102 0.00184
Ca8 -0.00111 -0.00118 0.00127
Ca9 -0.00214 0.00513 -0.00306
Ca10 0.00028 -0.00126 -0.00163
Ca11 -0.00059 -0.00600 0.00022
Ca12 0.00078 0.00038 0.00022

O3 moved by -0.00206 -0.00226 0.01468
O1 -0.00260 0.00093 -0.00138
O2 -0.00343 0.00026 -0.00920
O3 0.15772 0.05543 -0.21581
O4 0.00175 0.00013 -0.00295
O5 -0.01078 0.00554 -0.00553
O6 -0.00102 -0.00354 -0.00340
O7 -0.00146 0.00118 -0.00103
O8 -0.00143 0.00157 -0.00900
O9 0.00421 -0.00868 -0.00292
O10 0.00023 -0.00100 -0.00773
O11 0.00185 -0.00045 -0.00351
O12 -0.01470 -0.01031 -0.00270
Al1 -0.02491 0.01327 0.03567
Al2 -0.00488 0.00194 0.00179
Al3 -0.02507 -0.03999 0.03780
Al4 0.00136 -0.00081 0.00645
Al5 0.00219 0.00107 0.00231
Al6 0.00143 -0.00130 0.00693
Al7 0.00927 -0.00088 0.00919
Al8 0.00223 0.00259 0.00729
Al9 -0.00134 -0.00080 0.00973
Al10 -0.07081 -0.01946 0.09931
Al11 -0.00113 0.00140 0.00415
Al12 0.00070 0.00739 0.00315
S1 0.00032 0.00021 -0.00038
S2 -0.00558 0.01073 0.00704
S3 0.00012 0.00136 -0.00064
S4 -0.01189 -0.01333 0.01634
S5 -0.00137 0.00070 -0.00192
S6 -0.00007 -0.00259 -0.00301
S7 -0.00080 -0.00202 0.00049
S8 -0.00121 -0.00079 -0.00297
S9 -0.00482 0.00189 0.03815
S10 0.00200 -0.00296 -0.00062
S11 -0.00032 -0.00215 0.00086
S12 -0.00050 0.00064 -0.00141
Cl1 0.00200 -0.00049 0.00310
Cl2 -0.00090 -0.00140 0.00442
Cl3 -0.00282 0.00244 0.00152
Cl4 0.00040 -0.00116 0.00592
Cl5 0.00032 0.00111 -0.00045
Cl6 0.00026 -0.00046 0.00026
Cl7 -0.00193 0.00098 0.00148
Cl8 0.00011 0.00080 -0.00191
Cl9 0.00051 0.00019 0.00147
Cl10 0.00176 -0.00061 0.00149
Cl11 -0.00125 -0.00181 0.00428
Cl12 0.00159 0.00129 -0.00021
Ca1 -0.00280 0.00118 -0.00627
Ca2 -0.00062 -0.00072 -0.00097
Ca3 -0.00025 0.00212 -0.00796
Ca4 -0.00014 -0.00111 -0.00195
Ca5 0.00307 -0.00331 0.00050
Ca6 0.00805 -0.00366 -0.00137
Ca7 -0.00271 -0.00299 -0.00271
Ca8 -0.00149 -0.00244 -0.00107
Ca9 -0.00053 0.00536 -0.00353
Ca10 -0.00319 0.00620 -0.00395
Ca11 0.00415 -0.00113 -0.00206
Ca12 0.00113 0.00246 -0.00056

O3 moved by 0.00206 0.00226 -0.01468
O1 -0.00305 0.00023 0.00451
O2 0.00375 -0.00156 0.00892
O3 -0.16022 -0.04956 0.21541
O4 0.00230 0.00350 0.00253
O5 0.00485 -0.00510 0.00335
O6 0.00042 0.00188 0.00333
O7 -0.00158 0.00380 0.00622
O8 0.00098 -0.00287 0.00556
O9 -0.00452 0.00821 0.00302
O10 -0.00210 0.00062 0.00840
O11 0.00036 -0.00103 0.00356
O12 0.01137 0.01281 0.00315
Al1 0.01979 -0.01246 -0.03485
Al2 0.00016 -0.00256 -0.00293
Al3 0.02327 0.03699 -0.03829
Al4 0.00197 -0.00137 -0.00374
Al5 0.00058 -0.00193 -0.00843
Al6 0.00088 -0.00009 -0.00103
Al7 -0.00227 -0.00272 -0.00958
Al8 -0.00025 0.00388 -0.00576
Al9 0.00232 0.00304 -0.01137
Al10 0.08192 0.01401 -0.10158
Al11 -0.00125 -0.00106 -0.00614
Al12 0.00054 -0.00689 -0.00093
S1 -0.00075 0.00212 0.00088
S2 0.00540 -0.01154 -0.00773
S3 -0.00019 -0.00229 0.00148
S4 0.01273 0.01361 -0.01731
S5 -0.00029 -0.00069 0.00018
S6 -0.00001 -0.00009 0.00256
S7 -0.00081 -0.00125 0.00128
S8 0.00058 -0.00145 0.00361
S9 0.00707 -0.00271 -0.03968
S10 -0.00155 0.00142 0.00137
S11 0.00004 0.00198 0.00044
S12 -0.00051 0.00037 0.00258
Cl1 0.00200 -0.00088 -0.00122
Cl2 -0.00048 -0.00092 -0.00067
Cl3 -0.00206 0.00052 -0.00218
Cl4 0.00039 0.00117 0.00047
Cl5 0.00062 0.00153 -0.00302
Cl6 0.00051 -0.00119 -0.00424
Cl7 -0.00191 -0.00030 -0.00208
Cl8 -0.00027 -0.00040 -0.00377
Cl9 0.00059 0.00076 -0.00029
Cl10 0.00131 -0.00057 -0.00229
Cl11 -0.00075 -0.00015 -0.00232
Cl12 0.00098 0.00115 -0.00223
Ca1 0.00239 0.00109 0.00346
Ca2 -0.00064 -0.00153 0.00160
Ca3 0.00017 0.00199 0.00250
Ca4 -0.00073 -0.00106 0.00550
Ca5 0.00029 0.00085 0.00099
Ca6 -0.00118 0.00468 0.00622
Ca7 0.00169 0.00030 0.00095
Ca8 -0.00092 -0.00138 0.00197
Ca9 -0.00452 -0.00351 -0.00096
Ca10 0.00329 -0.00584 0.00385
Ca11 -0.00267 0.00452 0.00182
Ca12 0.00000 -0.00007 0.00294

O4 moved by 0.01500 0.00000 0.00000
O1 0.03118 -0.01435 0.00282
O2 -0.00112 0.00029 -0.00071
O3 0.00333 0.00111 -0.00458
O4 -0.26785 -0.00475 -0.13406
O5 -0.00358 0.00178 -0.00220
O6 0.03106 -0.00939 0.00555
O7 0.01713 0.02271 -0.00355
O8 0.00208 -0.00136 -0.00283
O9 -0.00426 -0.01145 -0.00028
O10 -0.00570 -0.00516 -0.00228
O11 0.01969 0.02009 0.00406
O12 0.00060 0.00079 -0.00017
Al1 -0.00117 0.00288 -0.00030
Al2 0.04541 0.03179 0.01796
Al3 -0.00159 0.00125 0.00141
Al4 0.06156 -0.03909 0.02241
Al5 -0.02454 -0.00689 0.00548
Al6 -0.01371 0.00347 0.00827
Al7 0.00041 -0.00730 0.00320
Al8 0.00038 0.00257 0.00190
Al9 0.00770 -0.00591 -0.00171
Al10 0.00188 -0.00264 0.00309
Al11 0.09889 0.00906 0.05844
Al12 -0.00417 0.01199 0.00676
S1 -0.00145 0.00791 0.00900
S2 -0.00061 -0.00107 -0.00040
S3 -0.00279 -0.00357 0.00446
S4 0.00073 -0.00006 -0.00100
S5 0.00088 -0.00003 -0.00179
S6 0.00460 -0.00230 -0.00548
S7 -0.00058 -0.00103 0.00034
S8 0.00065 -0.00098 -0.00087
S9 0.00096 -0.00081 -0.00120
S10 -0.00041 0.00039 0.00120
S11 0.00092 -0.00190 -0.00323
S12 0.00113 0.00023 0.00982
Cl1 0.00185 -0.00008 0.00174
Cl2 -0.00074 -0.00128 0.00218
Cl3 -0.00294 0.00132 0.00050
Cl4 0.00029 -0.00002 0.00347
Cl5 0.00033 0.00106 -0.00103
Cl6 0.00043 -0.00111 -0.00136
Cl7 -0.00200 0.00036 0.00001
Cl8 0.00004 0.00017 -0.00267
Cl9 0.00081 0.00061 0.00063
Cl10 0.00176 -0.00037 0.00007
Cl11 -0.00093 -0.00107 0.00105
Cl12 0.00190 0.00138 -0.00099
Ca1 0.00021 0.00108 -0.00188
Ca2 0.00178 -0.00148 0.00233
Ca3 0.00008 0.00200 -0.00364
Ca4 -0.00011 -0.00115 0.00060
Ca5 0.00412 -0.00116 0.00151
Ca6 0.00422 0.00131 0.00229
Ca7 -0.00153 0.00045 -0.00185
Ca8 -0.00249 -0.00158 -0.00052
Ca9 -0.00521 0.00008 -0.00286
Ca10 0.00197 -0.00093 0.00043
Ca11 0.00063 0.00162 -0.00036
Ca12 -0.00212 0.00053 0.00077

O4 moved by -0.01500 0.00000 0.00000
O1 -0.03757 0.01593 0.00017
O2 0.00125 -0.00150 0.00044
O3 0.00287 0.00362 -0.00370
O4 0.26534 0.00488 0.12796
O5 -0.00240 -0.00130 -0.00005
O6 -0.03105 0.00745 -0.00542
O7 -0.02032 -0.01816 0.00881
O8 -0.00265 -0.00002 -0.00068
O9 0.00389 0.01100 0.00031
O10 0.00392 0.00456 0.00288
O11 -0.01730 -0.02121 -0.00385
O12 -0.00411 0.00161 0.00055
Al1 -0.00469 -0.00139 0.00182
Al2 -0.04980 -0.03345 -0.01940
Al3 0.00023 -0.00289 -0.00136
Al4 -0.05929 0.04007 -0.02087
Al5 0.02740 0.00607 -0.01177
Al6 0.01605 -0.00490 -0.00226
Al7 0.00663 0.00369 -0.00361
Al8 0.00168 0.00388 -0.00024
Al9 -0.00667 0.00810 0.00004
Al10 0.00095 -0.00375 0.00082
Al11 -0.09411 -0.00749 -0.05352
Al12 0.00546 -0.01130 -0.00443
S1 0.00112 -0.00556 -0.00848
S2 0.00046 0.00015 -0.00034
S3 0.00280 0.00259 -0.00357
S4 0.00031 0.00056 -0.00022
S5 -0.00256 0.00006 -0.00003
S6 -0.00468 -0.00037 0.00512
S7 -0.00103 -0.00222 0.00138
S8 -0.00129 -0.00125 0.00155
S9 0.00122 0.00011 0.00055
S10 0.00084 -0.00192 -0.00043
S11 -0.00121 0.00170 0.00448
S12 -0.00222 0.00078 -0.00865
Cl1 0.00215 -0.00129 0.00015
Cl2 -0.00064 -0.00105 0.00158
Cl3 -0.00195 0.00164 -0.00115
Cl4 0.00049 0.00003 0.00293
Cl5 0.00060 0.00159 -0.00243
Cl6 0.00034 -0.00053 -0.00260
Cl7 -0.00185 0.00032 -0.00060
Cl8 -0.00019 0.00023 -0.00300
Cl9 0.00030 0.00034 0.00054
Cl10 0.00132 -0.00081 -0.00086
Cl11 -0.00107 -0.00090 0.00092
Cl12 0.00066 0.00107 -0.00144
Ca1 -0.00061 0.00120 -0.00094
Ca2 -0.00300 -0.00077 -0.00171
Ca3 -0.00016 0.00211 -0.00185
Ca4 -0.00076 -0.00102 0.00293
Ca5 -0.00078 -0.00131 -0.00003
Ca6 0.00272 -0.00031 0.00255
Ca7 0.00051 -0.00316 0.00007
Ca8 0.00004 -0.00226 0.00142
Ca9 0.00018 0.00177 -0.00167
Ca10 -0.00188 0.00133 -0.00054
Ca11 0.00085 0.00180 0.00010
Ca12 0.00324 0.00186 0.00162

O4 moved by -0.00317 0.01466 0.00001
O1 -0.02142 -0.00051 0.00098
O2 0.00175 0.00439 -0.00023
O3 0.00180 0.01138 -0.00454
O4 0.05995 -0.32581 0.01381
O5 -0.00154 0.00547 -0.00242
O6 -0.01792 -0.00642 -0.00546
O7 0.01356 0.00917 -0.00090
O8 -0.00121 0.00421 -0.00240
O9 -0.00742 0.03605 -0.00286
O10 -0.00792 0.02803 0.00834
O11 0.01828 0.00644 0.00487
O12 -0.00312 0.00625 0.00036
Al1 -0.00517 -0.01141 0.00985
Al2 0.01650 0.10908 0.02152
Al3 0.00636 -0.00972 -0.00490
Al4 -0.05362 0.10916 -0.02772
Al5 0.00557 0.01733 -0.00350
Al6 0.00096 -0.00377 0.00763
Al7 0.00213 -0.00828 0.00401
Al8 0.00063 -0.00285 0.00126
Al9 -0.00643 -0.00872 -0.00661
Al10 0.00181 -0.01089 0.00194
Al11 -0.01384 0.04048 -0.00577
Al12 0.01389 -0.00512 -0.00396
S1 0.00503 0.00339 0.01149
S2 0.00013 0.00048 -0.00317
S3 -0.00341 0.00409 -0.01457
S4 -0.00014 0.00130 0.00103
S5 -0.00117 0.00001 -0.00311
S6 -0.00154 -0.00412 0.00197
S7 -0.00032 0.00085 0.00055
S8 -0.00003 -0.00069 -0.00202
S9 0.00026 0.00275 0.00004
S10 0.00089 0.00074 0.00324
S11 -0.00214 0.00068 0.00503
S12 -0.00173 -0.00538 -0.00172
Cl1 0.00151 0.00015 0.00196
Cl2 -0.00071 -0.00075 0.00194
Cl3 -0.00222 0.00120 -0.00067
Cl4 0.00038 0.00007 0.00324
Cl5 0.00062 0.00012 -0.00209
Cl6 0.00038 0.00020 -0.00337
Cl7 -0.00208 0.00044 -0.00101
Cl8 -0.00006 0.00075 -0.00294
Cl9 0.00060 -0.00123 0.00103
Cl10 0.00157 -0.00059 -0.00006
Cl11 -0.00070 0.00014 0.00155
Cl12 0.00107 0.00078 -0.00129
Ca1 0.00004 0.00033 -0.00232
Ca2 -0.00156 0.00553 0.00019
Ca3 0.00008 0.00084 -0.00315
Ca4 -0.00061 -0.00049 0.00262
Ca5 0.00079 0.00053 0.00195
Ca6 0.00201 -0.00344 0.00304
Ca7 -0.00032 -0.00059 0.00029
Ca8 0.00086 0.00082 0.00313
Ca9 -0.00182 0.00189 -0.00337
Ca10 0.00058 -0.00345 -0.00157
Ca11 0.00035 -0.00053 -0.00005
Ca12 -0.00021 -0.00071 -0.00111

O4 moved by 0.00317 -0.01466 -0.00001
O1 0.01560 0.00159 0.00213
O2 -0.00167 -0.00560 -0.00002
O3 0.00439 -0.00665 -0.00370
O4 -0.04336 0.32877 -0.00504
O5 -0.00439 -0.00499 0.00019
O6 0.01739 0.00488 0.00543
O7 -0.01670 -0.00410 0.00608
O8 0.00059 -0.00565 -0.00111
O9 0.00730 -0.03749 0.00295
O10 0.00594 -0.02789 -0.00754
O11 -0.01591 -0.00804 -0.00479
O12 -0.00032 -0.00379 0.00005
Al1 -0.00061 0.01300 -0.00849
Al2 -0.02558 -0.11839 -0.02635
Al3 -0.00756 0.00805 0.00489
Al4 0.05002 -0.10185 0.02599
Al5 -0.00282 -0.01816 -0.00268
Al6 0.00143 0.00248 -0.00170
Al7 0.00494 0.00458 -0.00443
Al8 0.00143 0.00932 0.00040
Al9 0.00721 0.01096 0.00488
Al10 0.00097 0.00447 0.00198
Al11 0.01051 -0.04010 0.00301
Al12 -0.01289 0.00560 0.00622
S1 -0.00546 -0.00099 -0.01100
S2 -0.00028 -0.00138 0.00247
S3 0.00333 -0.00502 0.01526
S4 0.00115 -0.00081 -0.00222
S5 -0.00050 -0.00001 0.00136
S6 0.00148 0.00143 -0.00243
S7 -0.00130 -0.00411 0.00117
S8 -0.00061 -0.00152 0.00269
S9 0.00192 -0.00345 -0.00070
S10 -0.00043 -0.00228 -0.00246
S11 0.00188 -0.00085 -0.00377
S12 0.00064 0.00642 0.00275
Cl1 0.00249 -0.00152 -0.00008
Cl2 -0.00066 -0.00158 0.00181
Cl3 -0.00266 0.00177 0.00001
Cl4 0.00040 -0.00006 0.00316
Cl5 0.00031 0.00253 -0.00139
Cl6 0.00039 -0.00184 -0.00061
Cl7 -0.00176 0.00024 0.00042
Cl8 -0.00010 -0.00035 -0.00274
Cl9 0.00050 0.00218 0.00014
Cl10 0.00150 -0.00060 -0.00074
Cl11 -0.00131 -0.00210 0.00041
Cl12 0.00149 0.00167 -0.00116
Ca1 -0.00045 0.00195 -0.00050
Ca2 0.00030 -0.00777 0.00042
Ca3 -0.00017 0.00327 -0.00231
Ca4 -0.00026 -0.00168 0.00094
Ca5 0.00254 -0.00304 -0.00046
Ca6 0.00490 0.00444 0.00181
Ca7 -0.00069 -0.00216 -0.00206
Ca8 -0.00327 -0.00466 -0.00223
Ca9 -0.00321 0.00001 -0.00112
Ca10 -0.00050 0.00385 0.00148
Ca11 0.00114 0.00393 -0.00020
Ca12 0.00133 0.00311 0.00350

O4 moved by -0.00206 -0.00226 0.01468
O1 0.00134 0.00194 -0.00634
O2 -0.00030 -0.00245 -0.00278
O3 0.00372 0.00198 -0.00655
O4 -0.08991 0.03374 -0.16157
O5 -0.00265 0.00089 -0.00395
O6 0.00329 -0.00220 -0.00633
O7 -0.00909 -0.00563 -0.00314
O8 -0.00082 -0.00091 -0.00480
O9 0.00221 -0.00730 -0.00763
O10 -0.00205 0.00329 -0.00501
O11 0.00353 0.00181 -0.00813
O12 -0.00297 -0.00041 -0.00296
Al1 -0.00286 0.00310 0.00301
Al2 0.00420 0.01009 0.04046
Al3 0.00011 -0.00158 0.00343
Al4 0.02170 -0.03694 0.04789
Al5 0.00555 -0.00254 0.00403
Al6 0.00005 -0.00047 0.00961
Al7 0.00428 0.00165 0.00192
Al8 0.00115 0.00387 0.00558
Al9 -0.00003 -0.00129 0.00293
Al10 0.00169 -0.00238 0.00669
Al11 0.04114 0.00026 0.06502
Al12 0.00032 0.00054 0.01037
S1 0.00595 0.01269 0.01135
S2 -0.00026 -0.00200 -0.00080
S3 0.00476 -0.01008 0.01251
S4 0.00083 0.00094 -0.00123
S5 -0.00146 -0.00073 -0.00250
S6 -0.00388 0.00012 0.00146
S7 -0.00072 -0.00065 -0.00117
S8 -0.00024 -0.00233 -0.00034
S9 0.00084 -0.00105 -0.00305
S10 0.00006 0.00039 -0.00032
S11 -0.00157 0.00172 -0.00103
S12 0.00810 0.00101 0.01579
Cl1 0.00143 0.00044 0.00286
Cl2 -0.00080 -0.00149 0.00309
Cl3 -0.00321 0.00139 0.00204
Cl4 0.00024 0.00013 0.00466
Cl5 0.00020 0.00087 0.00053
Cl6 0.00031 -0.00179 0.00044
Cl7 -0.00164 0.00033 0.00108
Cl8 0.00005 -0.00026 -0.00202
Cl9 0.00082 0.00062 0.00153
Cl10 0.00175 0.00019 0.00133
Cl11 -0.00055 -0.00048 0.00204
Cl12 0.00255 0.00112 0.00107
Ca1 0.00004 0.00095 -0.00278
Ca2 0.00290 -0.00164 -0.00533
Ca3 -0.00002 0.00198 -0.00618
Ca4 -0.00015 -0.00133 -0.00271
Ca5 0.00395 0.00150 -0.00222
Ca6 0.00522 0.00306 0.00143
Ca7 -0.00149 0.00234 -0.00344
Ca8 -0.00388 -0.00224 -0.00302
Ca9 -0.00440 -0.00357 -0.00449
Ca10 0.00153 -0.00261 -0.00033
Ca11 0.00073 0.00212 -0.00119
Ca12 -0.00163 -0.00068 -0.00089

O4 moved by 0.00206 0.00226 -0.01468
O1 -0.00686 -0.00089 0.00950
O2 0.00041 0.00126 0.00251
O3 0.00248 0.00275 -0.00172
O4 0.09172 -0.03248 0.15926
O5 -0.00332 -0.00043 0.00172
O6 -0.00395 0.00055 0.00618
O7 0.00605 0.01068 0.00823
O8 0.00024 -0.00054 0.00130
O9 -0.00250 0.00688 0.00761
O10 0.00024 -0.00387 0.00561
O11 -0.00139 -0.00339 0.00812
O12 -0.00051 0.00287 0.00336
Al1 -0.00299 -0.00160 -0.00147
Al2 -0.00870 -0.01014 -0.04105
Al3 -0.00145 -0.00003 -0.00335
Al4 -0.01929 0.03597 -0.04489
Al5 -0.00278 0.00170 -0.01006
Al6 0.00227 -0.00081 -0.00372
Al7 0.00276 -0.00535 -0.00229
Al8 0.00090 0.00260 -0.00396
Al9 0.00097 0.00355 -0.00457
Al10 0.00112 -0.00403 -0.00282
Al11 -0.04049 0.00068 -0.06574
Al12 0.00094 -0.00006 -0.00817
S1 -0.00648 -0.01051 -0.01101
S2 0.00011 0.00107 0.00004
S3 -0.00491 0.00935 -0.01188
S4 0.00020 -0.00044 0.00000
S5 -0.00020 0.00074 0.00076
S6 0.00373 -0.00278 -0.00189
S7 -0.00089 -0.00261 0.00291
S8 -0.00039 0.00010 0.00097
S9 0.00134 0.00035 0.00243
S10 0.00038 -0.00192 0.00105
S11 0.00130 -0.00191 0.00232
S12 -0.00896 0.00003 -0.01434
Cl1 0.00258 -0.00181 -0.00098
Cl2 -0.00058 -0.00084 0.00066
Cl3 -0.00168 0.00157 -0.00269
Cl4 0.00055 -0.00011 0.00173
Cl5 0.00074 0.00177 -0.00400
Cl6 0.00045 0.00015 -0.00442
Cl7 -0.00221 0.00035 -0.00167
Cl8 -0.00020 0.00066 -0.00365
Cl9 0.00028 0.00033 -0.00036
Cl10 0.00132 -0.00137 -0.00212
Cl11 -0.00146 -0.00148 -0.00006
Cl12 0.00002 0.00132 -0.00350
Ca1 -0.00044 0.00133 -0.00003
Ca2 -0.00418 -0.00060 0.00603
Ca3 -0.00007 0.00212 0.00071
Ca4 -0.00072 -0.00085 0.00624
Ca5 -0.00057 -0.00396 0.00370
Ca6 0.00169 -0.00208 0.00340
Ca7 0.00046 -0.00501 0.00167
Ca8 0.00148 -0.00159 0.00392
Ca9 -0.00067 0.00539 -0.00001
Ca10 -0.00145 0.00302 0.00021
Ca11 0.00076 0.00129 0.00094
Ca12 0.00276 0.00309 0.00327

O5 moved by 0.01500 0.00000 0.00000
O1 -0.00002 -0.00117 0.00246
O2 0.01856 0.01841 0.00696
O3 0.02759 -0.00586 -0.00986
O4 0.00144 0.00314 0.00025
O5 -0.36397 0.00793 0.04240
O6 -0.00018 -0.00220 -0.00002
O7 -0.00263 0.00386 0.00281
O8 0.04152 -0.01536 0.00137
O9 0.00284 -0.00059 -0.00013
O10 0.01998 0.01887 -0.00326
O11 -0.00444 -0.00871 0.00339
O12 -0.00568 -0.00842 0.00064
Al1 -0.01535 0.00631 -0.00014
Al2 -0.00356 -0.00152 -0.00095
Al3 -0.02160 -0.00476 -0.00451
Al4 -0.00168 -0.00700 -0.00419
Al5 0.00148 -0.00026 -0.00412
Al6 0.00041 0.01385 0.00618
Al7 0.01275 -0.00748 -0.00117
Al8 0.11835 0.02992 -0.02983
Al9 0.04450 0.02306 -0.02183
Al10 0.11506 -0.06558 0.01966
Al11 0.00063 0.00160 -0.00184
Al12 -0.00090 0.00354 0.00029
S1 0.00055 0.00180 0.00029
S2 0.00119 -0.00080 -0.00011
S3 0.00019 0.00054 0.00181
S4 0.00215 0.00051 -0.00001
S5 -0.00100 -0.00274 -0.00430
S6 0.00042 -0.00096 -0.00003
S7 0.00308 0.00606 -0.01158
S8 -0.00116 -0.00088 0.00066
S9 0.01230 -0.00772 0.01337
S10 -0.00567 0.00077 -0.00263
S11 -0.00034 -0.00104 0.00142
S12 -0.00062 0.00059 0.00085
Cl1 0.00283 -0.00048 0.00030
Cl2 -0.00073 -0.00117 0.00180
Cl3 -0.00246 0.00146 -0.00045
Cl4 0.00036 0.00002 0.00313
Cl5 0.00046 0.00145 -0.00177
Cl6 0.00041 -0.00061 -0.00178
Cl7 -0.00221 0.00039 -0.00070
Cl8 0.00000 0.00007 -0.00296
Cl9 0.00046 0.00037 0.00040
Cl10 0.00148 -0.00047 -0.00119
Cl11 -0.00179 -0.00130 0.00128
Cl12 0.00125 0.00131 -0.00132
Ca1 -0.00087 0.00114 -0.00077
Ca2 0.00032 -0.00064 0.00043
Ca3 -0.00016 0.00238 -0.00239
Ca4 -0.00016 -0.00117 0.00206
Ca5 0.00173 -0.00133 0.00079
Ca6 0.00842 0.00021 0.00104
Ca7 -0.00053 -0.00136 -0.00077
Ca8 -0.00265 -0.00210 0.00097
Ca9 -0.00195 0.00023 -0.00247
Ca10 -0.00372 0.00231 -0.00128
Ca11 0.00131 0.00231 -0.00087
Ca12 0.00205 -0.00069 0.00217

O5 moved by -0.01500 0.00000 0.00000
O1 -0.00565 0.00225 0.00066
O2 -0.01830 -0.01927 -0.00714
O3 -0.02181 0.01083 0.00173
O4 0.00262 0.00048 -0.00068
O5 0.35266 -0.01970 -0.03700
O6 -0.00042 0.00055 -0.00004
O7 -0.00043 0.00115 0.00238
O8 -0.04117 0.01350 -0.00489
O9 -0.00309 0.00013 0.00017
O10 -0.02194 -0.01981 0.00401
O11 0.00656 0.00736 -0.00338
O12 0.00229 0.01073 -0.00022
Al1 0.00951 -0.00488 0.00158
Al2 -0.00115 0.00086 -0.00015
Al3 0.02028 0.00320 0.00439
Al4 0.00497 0.00491 0.00700
Al5 0.00132 -0.00060 -0.00203
Al6 0.00205 -0.01499 -0.00023
Al7 -0.00559 0.00381 0.00075
Al8 -0.10479 -0.01909 0.02680
Al9 -0.04293 -0.02059 0.01995
Al10 -0.11958 0.06674 -0.01828
Al11 -0.00306 -0.00130 -0.00016
Al12 0.00209 -0.00303 0.00194
S1 -0.00098 0.00052 0.00019
S2 -0.00134 -0.00010 -0.00059
S3 -0.00025 -0.00147 -0.00101
S4 -0.00112 -0.00002 -0.00115
S5 -0.00070 0.00275 0.00254
S6 -0.00051 -0.00172 -0.00040
S7 -0.00477 -0.00931 0.01327
S8 0.00051 -0.00135 0.00000
S9 -0.01019 0.00707 -0.01418
S10 0.00617 -0.00224 0.00316
S11 0.00006 0.00086 -0.00013
S12 -0.00038 0.00045 0.00033
Cl1 0.00117 -0.00090 0.00158
Cl2 -0.00064 -0.00115 0.00195
Cl3 -0.00242 0.00151 -0.00020
Cl4 0.00043 0.00000 0.00326
Cl5 0.00048 0.00120 -0.00170
Cl6 0.00036 -0.00103 -0.00220
Cl7 -0.00163 0.00029 0.00010
Cl8 -0.00015 0.00032 -0.00272
Cl9 0.00064 0.00057 0.00077
Cl10 0.00159 -0.00071 0.00036
Cl11 -0.00021 -0.00066 0.00069
Cl12 0.00132 0.00114 -0.00111
Ca1 0.00042 0.00115 -0.00202
Ca2 -0.00158 -0.00160 0.00021
Ca3 0.00009 0.00173 -0.00307
Ca4 -0.00070 -0.00101 0.00148
Ca5 0.00162 -0.00116 0.00069
Ca6 -0.00152 0.00079 0.00378
Ca7 -0.00050 -0.00134 -0.00101
Ca8 0.00025 -0.00173 -0.00006
Ca9 -0.00306 0.00160 -0.00204
Ca10 0.00381 -0.00189 0.00118
Ca11 0.00021 0.00113 0.00062
Ca12 -0.00092 0.00310 0.00022

O5 moved by -0.00317 0.01466 0.00001
O1 -0.00409 0.00437 0.00213
O2 0.01500 0.00525 0.00488
O3 -0.00855 -0.00285 0.00043
O4 0.00363 0.00707 0.00140
O5 0.09269 -0.29602 0.12252
O6 -0.00144 0.00791 0.00200
O7 -0.00033 0.00766 0.00337
O8 -0.02501 -0.00244 -0.00182
O9 -0.00194 0.00368 -0.00029
O10 0.01307 0.00418 -0.00315
O11 -0.00228 0.02843 -0.00770
O12 -0.01294 0.03887 -0.00111
Al1 -0.00378 -0.00168 -0.00437
Al2 -0.00269 -0.00560 -0.00075
Al3 0.00175 0.01204 0.00480
Al4 0.00025 -0.00711 -0.00422
Al5 0.00220 -0.00677 -0.00339
Al6 0.01226 -0.00972 -0.00541
Al7 -0.00494 -0.01381 -0.01004
Al8 0.00357 0.04355 -0.00833
Al9 0.01424 0.10329 -0.05715
Al10 -0.09293 0.10075 -0.02408
Al11 -0.00445 -0.01187 0.00123
Al12 0.00609 -0.01126 0.00373
S1 -0.00023 0.00295 0.00034
S2 0.00012 0.00018 0.00214
S3 0.00029 -0.00062 0.00301
S4 0.00028 -0.00135 -0.00132
S5 -0.00232 0.00237 0.00568
S6 -0.00059 0.00054 -0.00107
S7 0.00522 -0.00136 -0.00874
S8 -0.00003 0.00022 0.00412
S9 -0.00495 -0.00141 -0.00653
S10 0.00296 -0.00427 -0.00892
S11 -0.00086 0.00259 -0.00112
S12 0.00000 0.00286 -0.00112
Cl1 0.00232 -0.00046 -0.00054
Cl2 -0.00050 -0.00144 0.00133
Cl3 -0.00246 0.00176 -0.00042
Cl4 0.00059 0.00016 0.00262
Cl5 0.00035 0.00166 -0.00165
Cl6 0.00034 -0.00147 -0.00229
Cl7 -0.00161 -0.00027 -0.00011
Cl8 -0.00014 -0.00070 -0.00300
Cl9 0.00055 0.00164 0.00052
Cl10 0.00105 -0.00054 -0.00178
Cl11 -0.00119 -0.00111 -0.00008
Cl12 0.00122 0.00170 -0.00132
Ca1 -0.00159 0.00217 0.00040
Ca2 -0.00117 -0.00400 -0.00006
Ca3 0.00011 0.00281 -0.00087
Ca4 -0.00057 -0.00120 0.00220
Ca5 0.00108 -0.00334 0.00082
Ca6 0.00245 0.00581 0.00225
Ca7 0.00000 -0.00259 -0.00160
Ca8 -0.00029 -0.00209 -0.00111
Ca9 -0.00162 -0.00011 -0.00047
Ca10 -0.00065 -0.00280 0.00153
Ca11 0.00158 0.00482 -0.00043
Ca12 0.00086 -0.00098 0.00290

O5 moved by 0.00317 -0.01466 -0.00001
O1 -0.00154 -0.00322 0.00097
O2 -0.01478 -0.00655 -0.00515
O3 0.01466 0.00753 -0.00870
O4 0.00038 -0.00347 -0.00185
O5 -0.08613 0.29728 -0.12869
O6 0.00085 -0.00958 -0.00207
O7 -0.00268 -0.00267 0.00182
O8 0.02468 0.00113 -0.00169
O9 0.00160 -0.00419 0.00033
O10 -0.01502 -0.00467 0.00384
O11 0.00459 -0.03065 0.00800
O12 0.00914 -0.03543 0.00150
Al1 -0.00198 0.00323 0.00587
Al2 -0.00202 0.00498 -0.00032
Al3 -0.00303 -0.01368 -0.00475
Al4 0.00312 0.00496 0.00702
Al5 0.00053 0.00591 -0.00275
Al6 -0.01014 0.00843 0.01146
Al7 0.01179 0.01011 0.00955
Al8 -0.00232 -0.03757 0.01027
Al9 -0.01607 -0.10678 0.06130
Al10 0.08703 -0.10190 0.02561
Al11 0.00213 0.01231 -0.00327
Al12 -0.00479 0.01171 -0.00141
S1 -0.00020 -0.00065 0.00012
S2 -0.00027 -0.00111 -0.00288
S3 -0.00037 -0.00030 -0.00222
S4 0.00075 0.00185 0.00011
S5 0.00067 -0.00236 -0.00749
S6 0.00051 -0.00322 0.00065
S7 -0.00684 -0.00202 0.01052
S8 -0.00059 -0.00245 -0.00343
S9 0.00716 0.00061 0.00590
S10 -0.00251 0.00285 0.00956
S11 0.00056 -0.00277 0.00236
S12 -0.00102 -0.00185 0.00234
Cl1 0.00168 -0.00092 0.00243
Cl2 -0.00087 -0.00089 0.00243
Cl3 -0.00243 0.00120 -0.00022
Cl4 0.00020 -0.00014 0.00377
Cl5 0.00059 0.00099 -0.00183
Cl6 0.00042 -0.00017 -0.00168
Cl7 -0.00224 0.00095 -0.00048
Cl8 -0.00001 0.00109 -0.00266
Cl9 0.00055 -0.00069 0.00066
Cl10 0.00202 -0.00064 0.00097
Cl11 -0.00081 -0.00086 0.00206
Cl12 0.00135 0.00075 -0.00111
Ca1 0.00117 0.00012 -0.00320
Ca2 -0.00008 0.00175 0.00070
Ca3 -0.00019 0.00129 -0.00461
Ca4 -0.00030 -0.00099 0.00133
Ca5 0.00228 0.00087 0.00066
Ca6 0.00445 -0.00486 0.00255
Ca7 -0.00102 -0.00009 -0.00019
Ca8 -0.00212 -0.00174 0.00201
Ca9 -0.00342 0.00193 -0.00407
Ca10 0.00076 0.00325 -0.00165
Ca11 -0.00009 -0.00138 0.00018
Ca12 0.00025 0.00342 -0.00051

O5 moved by -0.00206 -0.00226 0.01468
O1 -0.00334 0.00032 -0.00190
O2 -0.00151 -0.00043 -0.00872
O3 -0.00729 0.00954 -0.00868
O4 0.00082 -0.00076 -0.00376
O5 0.08259 0.18209 -0.20962
O6 -0.00011 -0.00400 -0.00301
O7 -0.00090 0.00138 -0.00036
O8 -0.00420 0.00253 -0.01223
O9 0.00040 0.00001 -0.00326
O10 -0.01325 -0.01046 -0.00513
O11 0.00512 -0.01046 -0.00459
O12 -0.00001 -0.00335 -0.00755
Al1 -0.00053 -0.00316 0.00482
Al2 -0.00198 0.00164 0.00455
Al3 0.00669 -0.00161 0.00537
Al4 0.00270 0.00291 0.01083
Al5 0.00108 0.00139 0.00071
Al6 -0.00049 -0.00375 0.01246
Al7 0.00341 -0.00266 0.00711
Al8 -0.04877 -0.02249 0.05177
Al9 -0.03283 -0.08852 0.09564
Al10 0.02129 -0.03251 0.04396
Al11 -0.00026 0.00491 0.00159
Al12 0.00002 0.00300 0.00539
S1 -0.00074 -0.00117 -0.00152
S2 -0.00028 0.00015 -0.00134
S3 0.00037 0.00016 -0.00197
S4 0.00035 0.00039 -0.00117
S5 -0.00231 0.00366 -0.00062
S6 0.00028 -0.00256 -0.00147
S7 -0.01288 -0.01462 0.01925
S8 -0.00021 -0.00007 -0.00120
S9 0.01070 -0.00467 0.00264
S10 -0.00230 -0.00813 0.02668
S11 -0.00001 -0.00161 -0.00105
S12 -0.00080 -0.00141 0.00024
Cl1 0.00106 -0.00090 0.00440
Cl2 -0.00101 -0.00114 0.00376
Cl3 -0.00273 0.00171 0.00087
Cl4 0.00001 -0.00073 0.00497
Cl5 0.00038 0.00100 -0.00068
Cl6 0.00028 -0.00072 -0.00039
Cl7 -0.00173 0.00095 0.00139
Cl8 -0.00016 0.00160 -0.00160
Cl9 0.00068 0.00015 0.00142
Cl10 0.00308 -0.00107 0.00416
Cl11 -0.00019 -0.00091 0.00311
Cl12 0.00169 0.00109 -0.00020
Ca1 0.00414 -0.00042 -0.00673
Ca2 -0.00126 -0.00092 -0.00062
Ca3 -0.00057 0.00115 -0.00794
Ca4 -0.00060 -0.00093 -0.00150
Ca5 0.00179 -0.00085 -0.00003
Ca6 0.00107 -0.00403 -0.00468
Ca7 -0.00036 -0.00157 -0.00188
Ca8 -0.00034 -0.00209 -0.00111
Ca9 -0.00594 0.00521 -0.00398
Ca10 0.00361 0.00476 -0.00209
Ca11 -0.00238 -0.00264 -0.00265
Ca12 -0.00137 0.00567 -0.00189

O5 moved by 0.00206 0.00226 -0.01468
O1 -0.00231 0.00082 0.00501
O2 0.00145 -0.00092 0.00841
O3 0.01344 -0.00476 0.00036
O4 0.00322 0.00438 0.00333
O5 -0.08939 -0.17348 0.20183
O6 -0.00048 0.00231 0.00293
O7 -0.00215 0.00359 0.00553
O8 0.00346 -0.00388 0.00871
O9 -0.00068 -0.00054 0.00332
O10 0.01138 0.00989 0.00567
O11 -0.00291 0.00900 0.00456
O12 -0.00342 0.00558 0.00802
Al1 -0.00527 0.00470 -0.00328
Al2 -0.00273 -0.00226 -0.00568
Al3 -0.00795 -0.00003 -0.00523
Al4 0.00064 -0.00507 -0.00806
Al5 0.00170 -0.00224 -0.00682
Al6 0.00281 0.00238 -0.00654
Al7 0.00366 -0.00091 -0.00744
Al8 0.05393 0.02984 -0.05027
Al9 0.03131 0.08237 -0.09244
Al10 -0.01809 0.02561 -0.03939
Al11 -0.00215 -0.00456 -0.00356
Al12 0.00117 -0.00244 -0.00318
S1 0.00032 0.00350 0.00201
S2 0.00013 -0.00107 0.00057
S3 -0.00044 -0.00107 0.00279
S4 0.00069 0.00011 -0.00008
S5 0.00065 -0.00367 -0.00114
S6 -0.00036 -0.00013 0.00101
S7 0.01152 0.01162 -0.01787
S8 -0.00042 -0.00216 0.00182
S9 -0.00862 0.00396 -0.00323
S10 0.00270 0.00645 -0.02538
S11 -0.00027 0.00143 0.00236
S12 -0.00021 0.00242 0.00093
Cl1 0.00294 -0.00047 -0.00252
Cl2 -0.00037 -0.00118 0.00000
Cl3 -0.00216 0.00125 -0.00153
Cl4 0.00077 0.00074 0.00143
Cl5 0.00056 0.00165 -0.00278
Cl6 0.00049 -0.00092 -0.00358
Cl7 -0.00212 -0.00028 -0.00198
Cl8 0.00001 -0.00118 -0.00407
Cl9 0.00042 0.00080 -0.00024
Cl10 0.00000 -0.00012 -0.00493
Cl11 -0.00181 -0.00105 -0.00113
Cl12 0.00087 0.00135 -0.00224
Ca1 -0.00450 0.00268 0.00390
Ca2 0.00000 -0.00133 0.00124
Ca3 0.00047 0.00296 0.00245
Ca4 -0.00027 -0.00124 0.00503
Ca5 0.00157 -0.00161 0.00153
Ca6 0.00588 0.00505 0.00958
Ca7 -0.00066 -0.00112 0.00012
Ca8 -0.00207 -0.00174 0.00201
Ca9 0.00087 -0.00333 -0.00052
Ca10 -0.00356 -0.00434 0.00196
Ca11 0.00384 0.00601 0.00240
Ca12 0.00252 -0.00329 0.00428

O6 moved by 0.01500 0.00000 0.00000
O1 0.01527 0.01787 -0.00417
O2 0.00324 -0.00177 -0.00108
O3 0.00279 0.00364 -0.00472
O4 0.03279 -0.00937 0.00603
O5 -0.00287 -0.00091 -0.00109
O6 -0.37933 -0.01481 -0.01590
O7 0.03800 -0.01078 -0.00028
O8 -0.00147 0.00067 -0.00198
O9 0.02041 0.01978 0.00359
O10 0.00206 -0.00068 0.00004
O11 -0.00293 -0.00981 -0.00028
O12 -0.00729 -0.00511 -0.00218
Al1 -0.00606 -0.00527 0.00639
Al2 -0.02438 -0.00567 0.00080
Al3 -0.00198 -0.00274 0.00079
Al4 -0.01114 0.00534 0.00004
Al5 0.15770 0.03623 0.02250
Al6 0.01024 -0.00636 0.00346
Al7 0.00290 0.01199 -0.00320
Al8 0.00127 0.00321 0.00160
Al9 -0.00134 0.00394 -0.00014
Al10 0.00313 -0.00211 0.00273
Al11 0.09583 -0.05304 -0.03053
Al12 0.04475 0.02759 0.02021
S1 0.00160 0.00139 0.00032
S2 0.00116 0.00029 -0.00138
S3 0.00132 -0.00085 0.00033
S4 0.00036 0.00165 -0.00038
S5 -0.00189 0.00012 -0.00125
S6 0.00638 0.00403 0.01042
S7 -0.00079 -0.00147 0.00042
S8 0.00011 -0.00405 0.00442
S9 0.00070 -0.00001 -0.00035
S10 0.00022 -0.00185 -0.00012
S11 -0.00553 0.00189 0.00378
S12 0.00271 -0.00469 -0.01310
Cl1 0.00186 -0.00059 0.00112
Cl2 -0.00065 -0.00113 0.00213
Cl3 -0.00194 0.00185 -0.00058
Cl4 0.00041 0.00007 0.00359
Cl5 0.00050 0.00128 -0.00165
Cl6 0.00037 -0.00082 -0.00186
Cl7 -0.00187 0.00032 -0.00033
Cl8 -0.00042 -0.00003 -0.00237
Cl9 0.00048 0.00016 0.00084
Cl10 0.00135 -0.00084 -0.00040
Cl11 -0.00092 -0.00070 0.00130
Cl12 0.00074 0.00121 -0.00069
Ca1 -0.00064 0.00127 -0.00164
Ca2 -0.00092 -0.00061 -0.00082
Ca3 0.00009 0.00204 -0.00308
Ca4 -0.00076 -0.00089 0.00157
Ca5 -0.00303 -0.00036 -0.00146
Ca6 0.00367 0.00027 0.00241
Ca7 0.00169 -0.00347 -0.00066
Ca8 -0.00122 -0.00186 0.00066
Ca9 0.00229 0.00134 -0.00344
Ca10 -0.00049 -0.00011 -0.00088
Ca11 0.00015 0.00243 -0.00060
Ca12 0.00135 0.00092 0.00107

O6 moved by -0.01500 0.00000 0.00000
O1 -0.02081 -0.01643 0.00719
O2 -0.00315 0.00052 0.00081
O3 0.00343 0.00109 -0.00355
O4 -0.02932 0.01333 -0.00660
O5 -0.00310 0.00139 -0.00115
O6 0.36778 0.00122 0.00841
O7 -0.04021 0.01538 0.00544
O8 0.00087 -0.00208 -0.00154
O9 -0.02082 -0.02073 -0.00363
O10 -0.00386 0.00022 0.00061
O11 0.00520 0.00820 0.00030
O12 0.00373 0.00768 0.00260
Al1 0.00020 0.00684 -0.00494
Al2 0.01965 0.00511 -0.00175
Al3 0.00068 0.00109 -0.00075
Al4 0.01447 -0.00760 0.00279
Al5 -0.13988 -0.03175 -0.02495
Al6 -0.00780 0.00502 0.00250
Al7 0.00428 -0.01548 0.00277
Al8 0.00081 0.00326 0.00006
Al9 0.00224 -0.00170 -0.00153
Al10 -0.00036 -0.00435 0.00116
Al11 -0.10350 0.05960 0.03199
Al12 -0.04281 -0.02685 -0.01779
S1 -0.00202 0.00091 0.00009
S2 -0.00131 -0.00121 0.00065
S3 -0.00139 -0.00006 0.00044
S4 0.00068 -0.00115 -0.00084
S5 0.00021 -0.00012 -0.00051
S6 -0.00645 -0.00663 -0.01075
S7 -0.00084 -0.00179 0.00131
S8 -0.00079 0.00182 -0.00375
S9 0.00149 -0.00067 -0.00029
S10 0.00023 0.00032 0.00087
S11 0.00533 -0.00198 -0.00229
S12 -0.00364 0.00572 0.01433
Cl1 0.00214 -0.00078 0.00076
Cl2 -0.00073 -0.00119 0.00163
Cl3 -0.00294 0.00112 -0.00007
Cl4 0.00037 -0.00005 0.00281
Cl5 0.00044 0.00137 -0.00182
Cl6 0.00039 -0.00082 -0.00212
Cl7 -0.00197 0.00036 -0.00026
Cl8 0.00027 0.00043 -0.00330
Cl9 0.00062 0.00077 0.00034
Cl10 0.00173 -0.00034 -0.00039
Cl11 -0.00108 -0.00126 0.00069
Cl12 0.00183 0.00123 -0.00174
Ca1 0.00024 0.00101 -0.00118
Ca2 -0.00038 -0.00160 0.00145
Ca3 -0.00018 0.00207 -0.00240
Ca4 -0.00011 -0.00128 0.00196
Ca5 0.00638 -0.00212 0.00293
Ca6 0.00324 0.00071 0.00243
Ca7 -0.00271 0.00077 -0.00111
Ca8 -0.00118 -0.00197 0.00025
Ca9 -0.00733 0.00051 -0.00107
Ca10 0.00053 0.00051 0.00078
Ca11 0.00133 0.00097 0.00034
Ca12 -0.00016 0.00148 0.00131

O6 moved by -0.00317 0.01466 0.00001
O1 0.01123 0.00573 -0.00311
O2 -0.00087 0.00350 -0.00085
O3 0.00462 0.00745 -0.00568
O4 -0.01281 -0.00325 -0.00523
O5 -0.00435 0.00893 -0.00317
O6 0.07715 -0.30840 -0.13780
O7 -0.02600 0.00035 0.00274
O8 0.00088 0.00452 -0.00265
O9 0.01370 0.00522 0.00291
O10 -0.00297 0.00372 0.00052
O11 -0.01006 0.03704 0.00326
O12 -0.00406 0.02739 0.00532
Al1 -0.00461 -0.00544 0.00681
Al2 0.00039 0.01415 -0.00380
Al3 -0.00106 -0.00625 -0.00009
Al4 0.00060 -0.00433 0.00609
Al5 0.00473 0.04071 0.00567
Al6 -0.00665 -0.01282 0.01337
Al7 0.01414 -0.01036 0.00763
Al8 0.00165 -0.00292 0.00121
Al9 0.00639 -0.01076 -0.00350
Al10 -0.00186 -0.01515 0.00049
Al11 -0.08130 0.09845 0.03907
Al12 0.01815 0.11784 0.05874
S1 0.00007 -0.00077 0.00091
S2 -0.00038 -0.00106 -0.00295
S3 0.00037 0.00000 -0.00235
S4 0.00061 0.00174 -0.00043
S5 -0.00078 0.00088 -0.00481
S6 0.00611 -0.00339 0.00515
S7 -0.00090 0.00009 0.00137
S8 -0.00305 0.00076 -0.00753
S9 0.00127 0.00182 0.00068
S10 -0.00031 0.00219 0.00241
S11 0.00346 -0.00004 0.01242
S12 -0.00508 -0.00222 0.01039
Cl1 0.00178 -0.00035 0.00177
Cl2 -0.00082 -0.00080 0.00200
Cl3 -0.00255 0.00073 0.00051
Cl4 0.00025 0.00032 0.00383
Cl5 0.00054 0.00074 -0.00135
Cl6 0.00039 -0.00046 -0.00183
Cl7 -0.00207 0.00051 -0.00048
Cl8 0.00033 0.00087 -0.00317
Cl9 0.00015 -0.00095 0.00136
Cl10 0.00166 -0.00002 0.00048
Cl11 -0.00088 -0.00009 0.00190
Cl12 0.00147 0.00043 -0.00067
Ca1 0.00014 -0.00021 -0.00232
Ca2 -0.00138 0.00313 0.00075
Ca3 -0.00023 0.00109 -0.00412
Ca4 -0.00025 -0.00087 0.00074
Ca5 0.00386 0.00464 0.00063
Ca6 0.00403 -0.00193 0.00213
Ca7 -0.00237 0.00244 0.00013
Ca8 -0.00141 -0.00071 0.00145
Ca9 -0.00317 -0.00138 -0.00487
Ca10 -0.00140 -0.00148 -0.00145
Ca11 0.00112 -0.00132 0.00025
Ca12 0.00238 0.00037 -0.00092

O6 moved by 0.00317 -0.01466 -0.00001
O1 -0.01680 -0.00470 0.00621
O2 0.00101 -0.00469 0.00059
O3 0.00154 -0.00274 -0.00257
O4 0.01677 0.00681 0.00480
O5 -0.00161 -0.00847 0.00093
O6 -0.06533 0.30978 0.14051
O7 0.02322 0.00474 0.00243
O8 -0.00143 -0.00595 -0.00086
O9 -0.01410 -0.00571 -0.00292
O10 0.00110 -0.00423 0.00012
O11 0.01197 -0.03755 -0.00313
O12 0.00063 -0.02560 -0.00510
Al1 -0.00119 0.00695 -0.00534
Al2 -0.00507 -0.01480 0.00269
Al3 -0.00025 0.00464 0.00010
Al4 0.00281 0.00222 -0.00332
Al5 -0.00312 -0.04215 -0.01203
Al6 0.00880 0.01147 -0.00732
Al7 -0.00731 0.00673 -0.00814
Al8 0.00038 0.00939 0.00046
Al9 -0.00537 0.01294 0.00176
Al10 0.00475 0.00884 0.00344
Al11 0.07128 -0.09308 -0.03723
Al12 -0.02026 -0.12511 -0.06273
S1 -0.00050 0.00309 -0.00044
S2 0.00022 0.00015 0.00222
S3 -0.00045 -0.00092 0.00315
S4 0.00043 -0.00126 -0.00077
S5 -0.00088 -0.00088 0.00302
S6 -0.00621 0.00065 -0.00562
S7 -0.00071 -0.00334 0.00034
S8 0.00243 -0.00297 0.00826
S9 0.00090 -0.00252 -0.00134
S10 0.00074 -0.00372 -0.00161
S11 -0.00375 -0.00002 -0.01106
S12 0.00410 0.00314 -0.00924
Cl1 0.00222 -0.00103 0.00012
Cl2 -0.00055 -0.00153 0.00176
Cl3 -0.00234 0.00224 -0.00116
Cl4 0.00054 -0.00031 0.00256
Cl5 0.00039 0.00191 -0.00212
Cl6 0.00038 -0.00118 -0.00215
Cl7 -0.00178 0.00017 -0.00012
Cl8 -0.00048 -0.00047 -0.00250
Cl9 0.00095 0.00189 -0.00018
Cl10 0.00142 -0.00117 -0.00128
Cl11 -0.00113 -0.00186 0.00008
Cl12 0.00109 0.00202 -0.00178
Ca1 -0.00053 0.00249 -0.00050
Ca2 0.00011 -0.00536 -0.00012
Ca3 0.00014 0.00302 -0.00136
Ca4 -0.00062 -0.00130 0.00281
Ca5 -0.00050 -0.00716 0.00087
Ca6 0.00289 0.00293 0.00273
Ca7 0.00135 -0.00516 -0.00190
Ca8 -0.00100 -0.00311 -0.00054
Ca9 -0.00189 0.00327 0.00036
Ca10 0.00145 0.00187 0.00135
Ca11 0.00036 0.00473 -0.00050
Ca12 -0.00122 0.00202 0.00331

O6 moved by -0.00206 -0.00226 0.01468
O1 -0.01441 -0.00951 -0.00176
O2 -0.00018 -0.00092 -0.00313
O3 0.00397 0.00249 -0.00684
O4 0.00442 0.00021 -0.00666
O5 -0.00278 0.00113 -0.00346
O6 0.04175 -0.09307 -0.14920
O7 -0.00768 0.00629 -0.00541
O8 -0.00067 -0.00168 -0.00431
O9 -0.00173 0.00012 -0.00814
O10 -0.00178 -0.00114 -0.00302
O11 0.00376 -0.00219 -0.00796
O12 -0.00251 0.00352 -0.00533
Al1 -0.00252 0.00104 0.00582
Al2 -0.00162 -0.00145 0.00353
Al3 -0.00058 -0.00128 0.00467
Al4 0.00530 0.00069 0.00432
Al5 0.00194 0.00208 0.02968
Al6 -0.00055 0.00645 0.00706
Al7 0.00215 -0.00267 0.00838
Al8 0.00107 0.00347 0.00418
Al9 0.00021 0.00033 0.00336
Al10 0.00121 -0.00429 0.00529
Al11 -0.04160 0.03030 0.04802
Al12 0.00944 0.04333 0.05994
S1 0.00039 0.00115 -0.00046
S2 -0.00012 -0.00180 -0.00193
S3 -0.00016 -0.00100 0.00044
S4 0.00071 0.00121 -0.00166
S5 -0.00073 -0.00185 -0.00055
S6 0.00658 0.00203 0.00100
S7 -0.00080 -0.00085 -0.00040
S8 0.00253 -0.00507 0.00105
S9 0.00092 0.00068 -0.00178
S10 0.00015 0.00002 -0.00109
S11 0.00445 0.01064 0.02003
S12 -0.01001 0.00725 0.01533
Cl1 0.00160 -0.00004 0.00258
Cl2 -0.00067 -0.00142 0.00301
Cl3 -0.00296 0.00117 0.00189
Cl4 0.00020 0.00033 0.00450
Cl5 0.00049 0.00074 -0.00018
Cl6 0.00029 -0.00088 -0.00086
Cl7 -0.00157 0.00038 0.00105
Cl8 -0.00015 -0.00032 -0.00202
Cl9 -0.00002 -0.00069 0.00212
Cl10 0.00181 0.00017 0.00102
Cl11 -0.00068 0.00059 0.00294
Cl12 0.00193 0.00134 0.00046
Ca1 0.00003 0.00073 -0.00248
Ca2 -0.00292 0.00242 -0.00240
Ca3 -0.00036 0.00141 -0.00606
Ca4 -0.00039 -0.00125 -0.00188
Ca5 0.00340 0.00219 -0.00076
Ca6 0.00319 0.00046 0.00158
Ca7 -0.00084 0.00154 -0.00392
Ca8 -0.00057 -0.00095 -0.00120
Ca9 -0.00399 -0.00290 -0.00434
Ca10 -0.00289 -0.00291 -0.00090
Ca11 0.00029 0.00278 -0.00112
Ca12 0.00426 -0.00051 -0.00210

O6 moved by 0.00206 0.00226 -0.01468
O1 0.00885 0.01072 0.00492
O2 0.00030 -0.00026 0.00286
O3 0.00223 0.00224 -0.00143
O4 -0.00032 0.00338 0.00627
O5 -0.00319 -0.00067 0.00123
O6 -0.03959 0.09230 0.14967
O7 0.00455 -0.00128 0.01066
O8 0.00008 0.00024 0.00081
O9 0.00150 -0.00058 0.00821
O10 -0.00003 0.00063 0.00365
O11 -0.00152 0.00058 0.00799
O12 -0.00097 -0.00101 0.00577
Al1 -0.00331 0.00045 -0.00429
Al2 -0.00308 0.00083 -0.00471
Al3 -0.00073 -0.00035 -0.00462
Al4 -0.00197 -0.00279 -0.00157
Al5 -0.00041 -0.00328 -0.03612
Al6 0.00289 -0.00779 -0.00118
Al7 0.00491 -0.00103 -0.00874
Al8 0.00100 0.00299 -0.00257
Al9 0.00070 0.00193 -0.00500
Al10 0.00159 -0.00214 -0.00142
Al11 0.03831 -0.02888 -0.05044
Al12 -0.00879 -0.04445 -0.05761
S1 -0.00082 0.00117 0.00097
S2 -0.00004 0.00087 0.00117
S3 0.00009 0.00008 0.00038
S4 0.00033 -0.00071 0.00044
S5 -0.00094 0.00188 -0.00121
S6 -0.00661 -0.00466 -0.00146
S7 -0.00082 -0.00241 0.00215
S8 -0.00313 0.00280 -0.00038
S9 0.00126 -0.00138 0.00116
S10 0.00030 -0.00155 0.00183
S11 -0.00481 -0.01100 -0.01910
S12 0.00880 -0.00610 -0.01388
Cl1 0.00241 -0.00134 -0.00070
Cl2 -0.00071 -0.00090 0.00074
Cl3 -0.00192 0.00179 -0.00254
Cl4 0.00059 -0.00032 0.00189
Cl5 0.00045 0.00191 -0.00329
Cl6 0.00047 -0.00076 -0.00311
Cl7 -0.00228 0.00030 -0.00164
Cl8 0.00000 0.00072 -0.00365
Cl9 0.00112 0.00164 -0.00095
Cl10 0.00127 -0.00135 -0.00182
Cl11 -0.00132 -0.00257 -0.00097
Cl12 0.00064 0.00110 -0.00290
Ca1 -0.00043 0.00155 -0.00033
Ca2 0.00168 -0.00469 0.00304
Ca3 0.00027 0.00270 0.00059
Ca4 -0.00048 -0.00092 0.00542
Ca5 -0.00002 -0.00466 0.00227
Ca6 0.00373 0.00054 0.00326
Ca7 -0.00018 -0.00422 0.00215
Ca8 -0.00184 -0.00288 0.00209
Ca9 -0.00108 0.00475 -0.00015
Ca10 0.00298 0.00334 0.00077
Ca11 0.00119 0.00064 0.00087
Ca12 -0.00315 0.00292 0.00449

O7 moved by 0.01500 0.00000 0.00000
O1 -0.00780 -0.00416 0.00378
O2 -0.00403 -0.01113 0.00141
O3 0.00542 0.00201 -0.00379
O4 0.02084 0.02154 -0.00237
O5 -0.00408 0.00119 -0.00048
O6 0.03838 -0.01729 -0.00332
O7 -0.32497 -0.00682 0.15995
O8 -0.00001 -0.00197 -0.00137
O9 0.03317 -0.00966 -0.00417
O10 -0.00158 0.00109 0.00155
O11 0.00369 -0.00176 0.00099
O12 0.01671 0.02081 0.00451
Al1 -0.00690 0.01116 -0.00654
Al2 0.13965 0.01957 -0.07817
Al3 -0.00037 -0.00016 -0.00137
Al4 0.00850 -0.00766 0.00198
Al5 0.06803 -0.05289 -0.02380
Al6 0.00032 0.00169 0.00145
Al7 0.05296 0.03712 -0.02222
Al8 0.00282 0.00515 0.00173
Al9 -0.00029 0.00054 -0.00197
Al10 -0.00197 -0.00905 -0.00073
Al11 -0.01636 0.00477 -0.00365
Al12 -0.02620 -0.00738 -0.00599
S1 0.00115 0.00168 -0.01055
S2 0.00046 -0.00145 0.00347
S3 -0.00051 0.00076 -0.00023
S4 0.00042 -0.00058 -0.00018
S5 -0.00057 -0.00009 -0.00021
S6 -0.00295 -0.00352 -0.00210
S7 -0.00149 -0.00229 0.00121
S8 -0.00097 0.00584 -0.01215
S9 0.00212 -0.00021 0.00059
S10 0.00033 -0.00030 0.00078
S11 0.00301 0.00020 0.00335
S12 0.00119 0.00032 0.00076
Cl1 0.00223 -0.00129 0.00009
Cl2 -0.00083 -0.00117 0.00158
Cl3 -0.00235 0.00145 -0.00081
Cl4 0.00045 -0.00004 0.00280
Cl5 0.00064 0.00200 -0.00271
Cl6 0.00041 -0.00065 -0.00238
Cl7 -0.00196 0.00036 -0.00054
Cl8 0.00069 0.00115 -0.00411
Cl9 0.00028 0.00053 0.00031
Cl10 0.00143 -0.00060 -0.00075
Cl11 -0.00116 -0.00111 0.00073
Cl12 0.00126 0.00082 -0.00190
Ca1 -0.00062 0.00098 -0.00128
Ca2 -0.00273 -0.00187 0.00091
Ca3 -0.00020 0.00218 -0.00175
Ca4 -0.00041 -0.00127 0.00297
Ca5 0.00435 -0.00137 -0.00075
Ca6 0.00332 0.00033 0.00262
Ca7 -0.00351 -0.00079 0.00042
Ca8 -0.00058 -0.00259 0.00097
Ca9 -0.00318 0.00137 -0.00165
Ca10 -0.00161 0.00203 0.00085
Ca11 0.00313 0.00003 0.00022
Ca12 0.00283 0.00245 0.00195

O7 moved by -0.01500 0.00000 0.00000
O1 0.00218 0.00522 -0.00063
O2 0.00404 0.00999 -0.00166
O3 0.00075 0.00267 -0.00445
O4 -0.01661 -0.01754 0.00181
O5 -0.00187 -0.00074 -0.00175
O6 -0.03983 0.01614 0.00333
O7 0.31173 0.00693 -0.14762
O8 -0.00057 0.00053 -0.00213
O9 -0.03277 0.00885 0.00407
O10 -0.00026 -0.00158 -0.00090
O11 -0.00146 0.00033 -0.00093
O12 -0.02031 -0.01878 -0.00416
Al1 0.00115 -0.00947 0.00791
Al2 -0.13378 -0.01790 0.06866
Al3 -0.00091 -0.00146 0.00139
Al4 -0.00507 0.00546 0.00081
Al5 -0.06616 0.05554 0.01874
Al6 0.00195 -0.00303 0.00449
Al7 -0.04548 -0.04189 0.02221
Al8 -0.00079 0.00128 -0.00013
Al9 0.00124 0.00167 0.00027
Al10 0.00477 0.00270 0.00462
Al11 0.01397 -0.00452 0.00154
Al12 0.02750 0.00797 0.00838
S1 -0.00170 0.00064 0.01107
S2 -0.00062 0.00051 -0.00418
S3 0.00043 -0.00168 0.00102
S4 0.00061 0.00105 -0.00103
S5 -0.00109 0.00010 -0.00155
S6 0.00296 0.00076 0.00157
S7 -0.00013 -0.00097 0.00053
S8 0.00046 -0.00807 0.01280
S9 0.00006 -0.00050 -0.00125
S10 0.00011 -0.00122 -0.00001
S11 -0.00329 -0.00038 -0.00213
S12 -0.00220 0.00071 0.00048
Cl1 0.00178 -0.00008 0.00179
Cl2 -0.00055 -0.00116 0.00217
Cl3 -0.00253 0.00151 0.00015
Cl4 0.00034 0.00005 0.00359
Cl5 0.00030 0.00064 -0.00076
Cl6 0.00036 -0.00099 -0.00160
Cl7 -0.00188 0.00032 -0.00005
Cl8 -0.00084 -0.00074 -0.00158
Cl9 0.00082 0.00042 0.00086
Cl10 0.00164 -0.00058 -0.00005
Cl11 -0.00084 -0.00085 0.00124
Cl12 0.00131 0.00162 -0.00054
Ca1 0.00022 0.00129 -0.00154
Ca2 0.00149 -0.00037 -0.00026
Ca3 0.00011 0.00193 -0.00372
Ca4 -0.00045 -0.00091 0.00058
Ca5 -0.00095 -0.00111 0.00226
Ca6 0.00359 0.00067 0.00223
Ca7 0.00246 -0.00188 -0.00218
Ca8 -0.00183 -0.00124 -0.00006
Ca9 -0.00191 0.00048 -0.00285
Ca10 0.00171 -0.00162 -0.00094
Ca11 -0.00164 0.00336 -0.00046
Ca12 -0.00171 -0.00004 0.00044

O7 moved by -0.00317 0.01466 0.00001
O1 -0.00805 0.02695 -0.00417
O2 -0.00784 0.03376 -0.00188
O3 0.00195 0.00743 -0.00485
O4 0.01812 0.00860 -0.00344
O5 -0.00144 0.00548 -0.00134
O6 -0.02145 -0.00229 0.00188
O7 0.06672 -0.36310 -0.00024
O8 -0.00162 0.00849 -0.00109
O9 -0.01921 -0.00520 0.00480
O10 0.00053 0.00482 0.00128
O11 0.00017 0.00406 0.00070
O12 0.01316 0.00863 0.00284
Al1 0.00943 -0.00305 0.00802
Al2 -0.01381 0.03769 0.00301
Al3 -0.00003 -0.00870 0.00082
Al4 -0.00532 -0.01035 0.00657
Al5 -0.07022 0.14022 0.02923
Al6 0.00796 -0.01037 0.00597
Al7 0.02741 0.11722 -0.03094
Al8 -0.00102 -0.00917 -0.00782
Al9 -0.00011 -0.00485 -0.00085
Al10 -0.00035 -0.01037 -0.00099
Al11 -0.00104 -0.00197 -0.00726
Al12 0.00416 0.01800 0.00048
S1 0.00034 -0.00512 -0.00038
S2 -0.00161 -0.00096 -0.00486
S3 0.00072 0.00069 -0.00258
S4 0.00032 0.00409 -0.00113
S5 -0.00185 0.00162 -0.00289
S6 -0.00473 0.00672 0.01468
S7 -0.00029 -0.00047 0.00420
S8 0.00576 -0.00318 -0.01055
S9 0.00125 0.00076 0.00159
S10 0.00015 0.00129 0.00049
S11 -0.00045 -0.00252 0.00097
S12 -0.00089 -0.00095 0.00337
Cl1 0.00189 -0.00089 0.00107
Cl2 -0.00071 -0.00058 0.00152
Cl3 -0.00196 0.00076 -0.00040
Cl4 0.00039 0.00045 0.00365
Cl5 0.00046 0.00101 -0.00174
Cl6 0.00037 -0.00048 -0.00203
Cl7 -0.00201 0.00059 -0.00046
Cl8 0.00016 0.00112 -0.00379
Cl9 0.00057 0.00002 0.00058
Cl10 0.00131 0.00002 0.00014
Cl11 -0.00084 -0.00100 0.00128
Cl12 0.00101 -0.00010 -0.00069
Ca1 -0.00044 -0.00053 -0.00155
Ca2 -0.00055 -0.00002 0.00132
Ca3 -0.00007 0.00127 -0.00311
Ca4 -0.00059 -0.00085 0.00154
Ca5 0.00109 0.00599 -0.00095
Ca6 0.00322 -0.00204 0.00182
Ca7 -0.00165 0.00245 0.00090
Ca8 -0.00115 -0.00166 0.00150
Ca9 0.00038 -0.00180 -0.00497
Ca10 0.00056 0.00152 -0.00154
Ca11 0.00128 -0.00148 0.00162
Ca12 0.00042 0.00236 0.00057

O7 moved by 0.00317 -0.01466 -0.00001
O1 0.00226 -0.02521 0.00717
O2 0.00812 -0.03584 0.00170
O3 0.00428 -0.00269 -0.00343
O4 -0.01388 -0.00505 0.00299
O5 -0.00455 -0.00502 -0.00091
O6 0.02067 0.00056 -0.00195
O7 -0.05505 0.36513 -0.00473
O8 0.00103 -0.00993 -0.00243
O9 0.01902 0.00482 -0.00476
O10 -0.00232 -0.00532 -0.00064
O11 0.00201 -0.00556 -0.00064
O12 -0.01675 -0.00613 -0.00244
Al1 -0.01545 0.00452 -0.00657
Al2 0.00761 -0.03842 -0.00315
Al3 -0.00131 0.00707 -0.00081
Al4 0.00850 0.00819 -0.00375
Al5 0.06468 -0.12918 -0.03082
Al6 -0.00553 0.00900 0.00000
Al7 -0.02507 -0.12968 0.03483
Al8 0.00312 0.01571 0.00957
Al9 0.00105 0.00709 -0.00084
Al10 0.00317 0.00394 0.00490
Al11 -0.00129 0.00235 0.00527
Al12 -0.00294 -0.01747 0.00181
S1 -0.00088 0.00742 0.00107
S2 0.00147 0.00006 0.00414
S3 -0.00078 -0.00163 0.00337
S4 0.00071 -0.00360 -0.00007
S5 0.00016 -0.00161 0.00109
S6 0.00465 -0.00931 -0.01495
S7 -0.00133 -0.00277 -0.00251
S8 -0.00638 0.00105 0.01114
S9 0.00093 -0.00145 -0.00224
S10 0.00029 -0.00281 0.00028
S11 0.00016 0.00235 0.00031
S12 -0.00012 0.00196 -0.00219
Cl1 0.00211 -0.00047 0.00083
Cl2 -0.00067 -0.00174 0.00224
Cl3 -0.00293 0.00221 -0.00025
Cl4 0.00040 -0.00043 0.00275
Cl5 0.00048 0.00163 -0.00172
Cl6 0.00040 -0.00116 -0.00194
Cl7 -0.00184 0.00009 -0.00014
Cl8 -0.00030 -0.00071 -0.00190
Cl9 0.00053 0.00091 0.00059
Cl10 0.00176 -0.00120 -0.00093
Cl11 -0.00117 -0.00096 0.00070
Cl12 0.00156 0.00253 -0.00174
Ca1 0.00003 0.00279 -0.00128
Ca2 -0.00068 -0.00217 -0.00069
Ca3 -0.00001 0.00283 -0.00238
Ca4 -0.00028 -0.00132 0.00199
Ca5 0.00227 -0.00843 0.00246
Ca6 0.00370 0.00302 0.00303
Ca7 0.00061 -0.00513 -0.00267
Ca8 -0.00127 -0.00216 -0.00059
Ca9 -0.00542 0.00364 0.00046
Ca10 -0.00047 -0.00116 0.00143
Ca11 0.00022 0.00487 -0.00189
Ca12 0.00069 0.00001 0.00180

O7 moved by -0.00206 -0.00226 0.01468
O1 0.00190 -0.01123 -0.00265
O2 0.00211 -0.00515 -0.00860
O3 0.00407 0.00207 -0.00748
O4 -0.00966 -0.00738 -0.00659
O5 -0.00283 0.00009 -0.00398
O6 -0.00641 0.00175 -0.00831
O7 0.19042 0.09639 -0.20232
O8 -0.00065 -0.00291 -0.00474
O9 -0.00705 0.00524 -0.00727
O10 -0.00106 -0.00245 -0.00342
O11 0.00081 -0.00146 -0.00351
O12 -0.00534 0.00053 -0.00827
Al1 -0.00617 -0.00062 0.00948
Al2 -0.09190 -0.02206 0.08437
Al3 -0.00122 -0.00021 0.00539
Al4 0.00280 0.00569 0.00456
Al5 -0.02361 0.02221 0.03892
Al6 -0.00196 0.00192 0.00635
Al7 -0.03134 -0.07464 0.05951
Al8 0.00150 0.00450 0.00691
Al9 0.00081 0.00221 0.00370
Al10 0.00215 -0.00236 0.00653
Al11 0.00412 -0.00022 0.00739
Al12 0.00249 -0.00112 0.00979
S1 -0.01141 0.00058 0.02265
S2 0.00164 -0.00147 -0.00080
S3 -0.00027 -0.00253 0.00067
S4 0.00086 0.00124 -0.00167
S5 -0.00076 -0.00091 -0.00150
S6 -0.00380 0.00767 0.00296
S7 -0.00042 0.00032 -0.00092
S8 -0.01066 -0.01341 0.02163
S9 0.00036 0.00014 -0.00246
S10 -0.00009 -0.00201 -0.00130
S11 -0.00049 0.00087 -0.00039
S12 -0.00084 0.00153 -0.00181
Cl1 0.00143 0.00085 0.00350
Cl2 -0.00068 -0.00185 0.00358
Cl3 -0.00298 0.00219 0.00169
Cl4 0.00029 -0.00006 0.00452
Cl5 0.00027 -0.00032 0.00090
Cl6 0.00027 -0.00119 -0.00075
Cl7 -0.00166 0.00031 0.00089
Cl8 -0.00096 -0.00180 0.00021
Cl9 0.00075 0.00001 0.00179
Cl10 0.00174 -0.00047 0.00089
Cl11 -0.00057 -0.00017 0.00231
Cl12 0.00167 0.00226 0.00076
Ca1 0.00009 0.00261 -0.00258
Ca2 0.00248 0.00273 -0.00142
Ca3 0.00029 0.00188 -0.00636
Ca4 -0.00041 -0.00083 -0.00217
Ca5 -0.00202 -0.00398 -0.00505
Ca6 0.00334 0.00085 0.00149
Ca7 0.00347 -0.00461 -0.00519
Ca8 -0.00183 -0.00010 -0.00150
Ca9 -0.00067 0.00000 -0.00415
Ca10 0.00212 -0.00526 -0.00108
Ca11 -0.00193 0.00626 -0.00224
Ca12 -0.00261 -0.00209 -0.00291

O7 moved by 0.00206 0.00226 -0.01468
O1 -0.00758 0.01239 0.00581
O2 -0.00203 0.00405 0.00830
O3 0.00213 0.00267 -0.00080
O4 0.01374 0.01096 0.00626
O5 -0.00314 0.00039 0.00175
O6 0.00600 -0.00349 0.00815
O7 -0.20013 -0.08823 0.21112
O8 0.00007 0.00148 0.00124
O9 0.00668 -0.00571 0.00741
O10 -0.00076 0.00194 0.00405
O11 0.00140 -0.00006 0.00356
O12 0.00199 0.00206 0.00866
Al1 0.00035 0.00214 -0.00792
Al2 0.09496 0.02254 -0.08874
Al3 -0.00008 -0.00143 -0.00534
Al4 0.00053 -0.00783 -0.00182
Al5 0.02670 -0.02330 -0.04571
Al6 0.00427 -0.00322 -0.00043
Al7 0.03691 0.06691 -0.05959
Al8 0.00055 0.00194 -0.00533
Al9 0.00012 0.00003 -0.00535
Al10 0.00065 -0.00411 -0.00267
Al11 -0.00652 0.00064 -0.00933
Al12 -0.00132 0.00163 -0.00764
S1 0.01118 0.00177 -0.02262
S2 -0.00178 0.00053 0.00005
S3 0.00020 0.00161 0.00015
S4 0.00018 -0.00075 0.00044
S5 -0.00090 0.00092 -0.00024
S6 0.00372 -0.01025 -0.00343
S7 -0.00120 -0.00359 0.00268
S8 0.00976 0.01090 -0.02052
S9 0.00183 -0.00083 0.00184
S10 0.00053 0.00047 0.00204
S11 0.00021 -0.00105 0.00171
S12 -0.00016 -0.00051 0.00297
Cl1 0.00258 -0.00223 -0.00163
Cl2 -0.00069 -0.00048 0.00017
Cl3 -0.00191 0.00078 -0.00234
Cl4 0.00049 0.00008 0.00187
Cl5 0.00067 0.00298 -0.00438
Cl6 0.00049 -0.00046 -0.00322
Cl7 -0.00218 0.00037 -0.00148
Cl8 0.00080 0.00219 -0.00588
Cl9 0.00035 0.00094 -0.00062
Cl10 0.00134 -0.00071 -0.00169
Cl11 -0.00143 -0.00180 -0.00033
Cl12 0.00089 0.00019 -0.00320
Ca1 -0.00048 -0.00032 -0.00022
Ca2 -0.00376 -0.00500 0.00205
Ca3 -0.00038 0.00224 0.00089
Ca4 -0.00045 -0.00135 0.00571
Ca5 0.00535 0.00146 0.00649
Ca6 0.00358 0.00015 0.00334
Ca7 -0.00447 0.00189 0.00341
Ca8 -0.00057 -0.00375 0.00240
Ca9 -0.00439 0.00185 -0.00035
Ca10 -0.00207 0.00572 0.00096
Ca11 0.00339 -0.00282 0.00199
Ca12 0.00378 0.00451 0.00530

O8 moved by 0.01500 0.00000 0.00000
O1 -0.00658 -0.00999 0.00005
O2 -0.00502 -0.00495 -0.00271
O3 0.01736 0.01733 -0.00101
O4 0.00438 0.00138 -0.00050
O5 0.03791 -0.01600 -0.00175
O6 -0.00146 0.00009 -0.00044
O7 -0.00124 0.00120 0.00206
O8 -0.26758 0.00369 -0.12927
O9 -0.00061 0.00096 -0.00100
O10 0.02987 -0.00815 0.00606
O11 0.01777 0.01775 -0.00749
O12 0.00075 -0.00005 -0.00063
Al1 0.00325 -0.00544 0.00077
Al2 -0.00228 0.00005 0.00080
Al3 0.08535 0.00567 0.05697
Al4 -0.00406 0.00953 0.00812
Al5 0.00340 0.00157 -0.00371
Al6 0.05141 0.03403 0.02389
Al7 0.00287 0.00058 0.00150
Al8 0.06691 -0.04369 0.02373
Al9 -0.02232 -0.00616 0.00783
Al10 -0.01394 0.00116 0.00378
Al11 -0.00391 -0.00509 0.00145
Al12 -0.00021 -0.00041 0.00205
S1 -0.00040 0.00071 -0.00040
S2 -0.00063 0.00059 0.00006
S3 0.00143 -0.00128 -0.00258
S4 -0.00122 0.00122 0.00756
S5 0.00045 0.00794 0.00917
S6 -0.00058 -0.00224 0.00004
S7 -0.00017 -0.00605 0.00522
S8 -0.00039 -0.00126 -0.00023
S9 0.00667 0.00245 -0.00459
S10 0.00197 -0.00069 -0.00169
S11 0.00012 0.00060 0.00014
S12 -0.00020 0.00120 -0.00049
Cl1 0.00159 -0.00069 0.00151
Cl2 -0.00078 -0.00097 0.00284
Cl3 -0.00244 0.00168 0.00007
Cl4 0.00046 -0.00046 0.00402
Cl5 0.00044 0.00121 -0.00146
Cl6 0.00022 -0.00109 -0.00169
Cl7 -0.00140 0.00003 0.00088
Cl8 -0.00007 0.00039 -0.00265
Cl9 0.00048 0.00110 0.00113
Cl10 0.00143 -0.00064 -0.00010
Cl11 -0.00052 -0.00080 0.00098
Cl12 0.00130 0.00115 -0.00084
Ca1 -0.00206 0.00106 -0.00250
Ca2 -0.00298 -0.00227 -0.00010
Ca3 0.00029 0.00218 -0.00386
Ca4 -0.00083 -0.00095 0.00064
Ca5 0.00136 -0.00124 0.00032
Ca6 -0.00006 0.00164 0.00167
Ca7 -0.00060 -0.00176 -0.00124
Ca8 0.00163 -0.00191 -0.00086
Ca9 -0.00094 0.00198 -0.00231
Ca10 0.00194 -0.00046 0.00039
Ca11 0.00238 0.00061 -0.00012
Ca12 0.00007 0.00199 0.00045

O8 moved by -0.01500 0.00000 0.00000
O1 0.00084 0.01117 0.00303
O2 0.00517 0.00364 0.00240
O3 -0.01104 -0.01232 -0.00711
O4 -0.00035 0.00220 0.00004
O5 -0.04478 0.01695 -0.00048
O6 0.00088 -0.00177 0.00037
O7 -0.00180 0.00379 0.00311
O8 0.26228 -0.00851 0.12085
O9 0.00031 -0.00146 0.00104
O10 -0.03110 0.00737 -0.00523
O11 -0.01564 -0.01959 0.00762
O12 -0.00422 0.00254 0.00101
Al1 -0.00899 0.00692 0.00071
Al2 -0.00241 -0.00068 -0.00190
Al3 -0.08075 -0.00636 -0.05047
Al4 0.00745 -0.01150 -0.00523
Al5 -0.00065 -0.00245 -0.00238
Al6 -0.04885 -0.03673 -0.01840
Al7 0.00412 -0.00425 -0.00190
Al8 -0.06603 0.05377 -0.02349
Al9 0.02325 0.00844 -0.00964
Al10 0.01677 -0.00765 0.00021
Al11 0.00152 0.00549 -0.00345
Al12 0.00143 0.00091 0.00021
S1 -0.00004 0.00160 0.00088
S2 0.00047 -0.00151 -0.00080
S3 -0.00149 0.00035 0.00335
S4 0.00216 -0.00073 -0.00885
S5 -0.00203 -0.00793 -0.01094
S6 0.00049 -0.00045 -0.00049
S7 -0.00140 0.00278 -0.00348
S8 -0.00024 -0.00096 0.00088
S9 -0.00451 -0.00312 0.00388
S10 -0.00152 -0.00083 0.00250
S11 -0.00040 -0.00077 0.00113
S12 -0.00080 -0.00019 0.00169
Cl1 0.00241 -0.00068 0.00038
Cl2 -0.00060 -0.00135 0.00091
Cl3 -0.00245 0.00129 -0.00072
Cl4 0.00032 0.00048 0.00237
Cl5 0.00050 0.00144 -0.00201
Cl6 0.00054 -0.00055 -0.00228
Cl7 -0.00245 0.00064 -0.00146
Cl8 -0.00008 0.00001 -0.00302
Cl9 0.00062 -0.00016 0.00004
Cl10 0.00164 -0.00054 -0.00068
Cl11 -0.00148 -0.00116 0.00099
Cl12 0.00126 0.00130 -0.00159
Ca1 0.00169 0.00122 -0.00032
Ca2 0.00171 0.00001 0.00073
Ca3 -0.00038 0.00193 -0.00162
Ca4 -0.00004 -0.00123 0.00289
Ca5 0.00200 -0.00124 0.00116
Ca6 0.00695 -0.00065 0.00319
Ca7 -0.00042 -0.00093 -0.00054
Ca8 -0.00402 -0.00193 0.00175
Ca9 -0.00413 -0.00014 -0.00221
Ca10 -0.00185 0.00088 -0.00050
Ca11 -0.00092 0.00281 -0.00013
Ca12 0.00106 0.00042 0.00193

O8 moved by -0.00317 0.01466 0.00001
O1 -0.01014 0.03332 0.00219
O2 -0.00665 0.02918 0.00874
O3 0.01450 0.00628 0.00057
O4 0.00088 0.00669 0.00030
O5 -0.02591 -0.00116 -0.00051
O6 0.00128 0.00449 0.00014
O7 -0.00281 0.01172 0.00172
O8 0.06844 -0.33431 0.01078
O9 0.00126 0.00474 -0.00106
O10 -0.01832 -0.00535 -0.00526
O11 0.01667 0.00668 -0.00492
O12 -0.00288 0.00601 0.00003
Al1 -0.01010 -0.00803 -0.00556
Al2 -0.00137 -0.00762 -0.00094
Al3 -0.01211 0.03930 -0.00491
Al4 0.01580 -0.00495 -0.00377
Al5 -0.00032 -0.01282 0.00523
Al6 0.02060 0.10782 0.02443
Al7 0.01035 -0.01191 -0.00394
Al8 -0.06576 0.12620 -0.02935
Al9 0.00378 0.01889 -0.00157
Al10 0.00256 -0.00574 0.00476
Al11 -0.00230 -0.00680 0.00232
Al12 0.00013 -0.00572 0.00084
S1 -0.00005 0.00390 0.00109
S2 0.00046 0.00106 0.00265
S3 -0.00158 -0.00097 0.00413
S4 0.00125 -0.00509 -0.00036
S5 0.00476 0.00084 0.00841
S6 -0.00057 0.00060 -0.00428
S7 -0.00466 0.00351 -0.00878
S8 -0.00117 0.00101 0.00243
S9 0.00383 -0.00004 -0.00447
S10 -0.00012 -0.00326 0.00029
S11 -0.00042 0.00221 0.00071
S12 -0.00033 0.00193 -0.00132
Cl1 0.00231 -0.00037 0.00002
Cl2 -0.00065 -0.00135 0.00159
Cl3 -0.00261 0.00185 -0.00030
Cl4 0.00048 -0.00043 0.00326
Cl5 0.00043 0.00158 -0.00123
Cl6 0.00030 -0.00169 -0.00184
Cl7 -0.00155 -0.00056 0.00056
Cl8 -0.00008 0.00013 -0.00276
Cl9 0.00033 0.00172 0.00075
Cl10 0.00156 -0.00091 -0.00064
Cl11 -0.00151 -0.00092 -0.00007
Cl12 0.00139 0.00164 -0.00150
Ca1 -0.00013 0.00133 -0.00137
Ca2 -0.00115 -0.00429 -0.00057
Ca3 0.00000 0.00283 -0.00185
Ca4 -0.00053 -0.00083 0.00155
Ca5 0.00198 -0.00393 0.00128
Ca6 0.00342 0.00728 0.00397
Ca7 -0.00044 -0.00298 -0.00146
Ca8 -0.00040 -0.00218 -0.00200
Ca9 -0.00313 0.00241 -0.00041
Ca10 -0.00115 -0.00295 0.00136
Ca11 0.00082 0.00266 -0.00168
Ca12 0.00130 -0.00261 0.00253

O8 moved by 0.00317 -0.01466 -0.00001
O1 0.00463 -0.03300 0.00084
O2 0.00660 -0.02969 -0.00881
O3 -0.00819 -0.00164 -0.00879
O4 0.00320 -0.00306 -0.00072
O5 0.01977 0.00154 -0.00171
O6 -0.00190 -0.00616 -0.00019
O7 -0.00025 -0.00672 0.00348
O8 -0.05553 0.33096 -0.00512
O9 -0.00150 -0.00523 0.00111
O10 0.01657 0.00496 0.00594
O11 -0.01457 -0.00809 0.00498
O12 -0.00064 -0.00358 0.00036
Al1 0.00410 0.00955 0.00697
Al2 -0.00338 0.00698 -0.00015
Al3 0.00999 -0.04090 0.00417
Al4 -0.01266 0.00276 0.00656
Al5 0.00313 0.01202 -0.01148
Al6 -0.02278 -0.11739 -0.02202
Al7 -0.00319 0.00820 0.00350
Al8 0.06013 -0.10958 0.02634
Al9 -0.00289 -0.01664 -0.00013
Al10 0.00031 -0.00063 -0.00087
Al11 -0.00007 0.00712 -0.00433
Al12 0.00109 0.00624 0.00142
S1 -0.00037 -0.00158 -0.00063
S2 -0.00059 -0.00199 -0.00336
S3 0.00153 0.00006 -0.00335
S4 -0.00029 0.00556 -0.00109
S5 -0.00642 -0.00075 -0.01016
S6 0.00049 -0.00327 0.00389
S7 0.00300 -0.00674 0.01040
S8 0.00052 -0.00324 -0.00174
S9 -0.00168 -0.00070 0.00385
S10 0.00057 0.00173 0.00047
S11 0.00014 -0.00239 0.00057
S12 -0.00068 -0.00090 0.00252
Cl1 0.00169 -0.00100 0.00186
Cl2 -0.00073 -0.00098 0.00214
Cl3 -0.00228 0.00112 -0.00035
Cl4 0.00031 0.00046 0.00312
Cl5 0.00051 0.00107 -0.00225
Cl6 0.00046 0.00006 -0.00214
Cl7 -0.00229 0.00124 -0.00115
Cl8 -0.00007 0.00025 -0.00291
Cl9 0.00077 -0.00076 0.00042
Cl10 0.00151 -0.00027 -0.00016
Cl11 -0.00050 -0.00105 0.00204
Cl12 0.00117 0.00081 -0.00093
Ca1 -0.00023 0.00096 -0.00141
Ca2 -0.00013 0.00203 0.00121
Ca3 -0.00009 0.00128 -0.00360
Ca4 -0.00034 -0.00135 0.00199
Ca5 0.00137 0.00146 0.00019
Ca6 0.00350 -0.00628 0.00088
Ca7 -0.00058 0.00028 -0.00033
Ca8 -0.00200 -0.00166 0.00290
Ca9 -0.00193 -0.00061 -0.00410
Ca10 0.00120 0.00337 -0.00147
Ca11 0.00064 0.00080 0.00142
Ca12 -0.00016 0.00501 -0.00013

O8 moved by -0.00206 -0.00226 0.01468
O1 -0.00185 -0.00049 -0.00633
O2 -0.00131 0.00247 -0.00574
O3 0.00721 0.00674 -0.01036
O4 0.00074 0.00026 -0.00358
O5 -0.00334 0.00381 -0.01104
O6 -0.00056 -0.00275 -0.00273
O7 -0.00100 0.00205 -0.00001
O8 -0.08867 0.02999 -0.16636
O9 0.00033 0.00024 -0.00294
O10 0.00388 -0.00173 -0.00524
O11 -0.00748 -0.01028 -0.00443
O12 -0.00225 0.00060 -0.00333
Al1 -0.00295 -0.00207 0.00502
Al2 -0.00259 0.00054 0.00396
Al3 0.04106 -0.00099 0.06881
Al4 0.00275 -0.00149 0.01043
Al5 0.00159 0.00142 0.00123
Al6 0.00775 0.00655 0.04313
Al7 0.00451 -0.00165 0.00337
Al8 0.02430 -0.03400 0.04561
Al9 0.00508 -0.00162 0.00400
Al10 0.00087 -0.00347 0.01134
Al11 -0.00039 0.00406 0.00095
Al12 0.00054 0.00144 0.00572
S1 -0.00035 0.00045 -0.00142
S2 0.00006 0.00085 -0.00108
S3 0.00016 0.00048 -0.00119
S4 0.00718 0.00340 0.02013
S5 0.00636 0.01112 0.00908
S6 0.00038 -0.00344 -0.00103
S7 0.00273 -0.00888 0.00568
S8 -0.00056 -0.00094 -0.00086
S9 -0.00430 -0.00371 0.00009
S10 -0.00050 -0.00053 0.00018
S11 0.00005 -0.00037 -0.00101
S12 -0.00073 -0.00031 0.00035
Cl1 0.00143 -0.00052 0.00276
Cl2 -0.00113 -0.00075 0.00460
Cl3 -0.00265 0.00181 0.00095
Cl4 0.00027 -0.00131 0.00575
Cl5 0.00043 0.00115 -0.00036
Cl6 0.00015 -0.00125 -0.00040
Cl7 -0.00142 0.00026 0.00198
Cl8 0.00004 0.00115 -0.00205
Cl9 0.00044 0.00113 0.00164
Cl10 0.00192 -0.00073 0.00128
Cl11 -0.00021 -0.00110 0.00287
Cl12 0.00154 0.00107 -0.00015
Ca1 -0.00337 0.00026 -0.00537
Ca2 -0.00269 -0.00356 -0.00096
Ca3 0.00015 0.00219 -0.00703
Ca4 -0.00084 -0.00067 -0.00179
Ca5 0.00155 -0.00076 -0.00031
Ca6 0.00151 0.00014 -0.00005
Ca7 -0.00064 -0.00171 -0.00189
Ca8 0.00118 -0.00245 -0.00278
Ca9 -0.00056 0.00423 -0.00469
Ca10 0.00069 0.00245 -0.00174
Ca11 0.00328 -0.00207 -0.00184
Ca12 0.00020 0.00331 -0.00083

O8 moved by 0.00206 0.00226 -0.01468
O1 -0.00382 0.00175 0.00941
O2 0.00144 -0.00375 0.00543
O3 -0.00103 -0.00205 0.00204
O4 0.00330 0.00337 0.00315
O5 -0.00244 -0.00343 0.00883
O6 -0.00004 0.00109 0.00266
O7 -0.00205 0.00294 0.00518
O8 0.08509 -0.03373 0.16018
O9 -0.00061 -0.00075 0.00299
O10 -0.00576 0.00125 0.00580
O11 0.00965 0.00879 0.00440
O12 -0.00123 0.00183 0.00374
Al1 -0.00287 0.00361 -0.00350
Al2 -0.00212 -0.00118 -0.00508
Al3 -0.03888 -0.00003 -0.06691
Al4 0.00063 -0.00067 -0.00769
Al5 0.00117 -0.00230 -0.00730
Al6 -0.00518 -0.00722 -0.03668
Al7 0.00252 -0.00199 -0.00375
Al8 -0.02309 0.04147 -0.04366
Al9 -0.00411 0.00386 -0.00556
Al10 0.00193 -0.00289 -0.00750
Al11 -0.00200 -0.00374 -0.00292
Al12 0.00068 -0.00093 -0.00349
S1 -0.00008 0.00187 0.00191
S2 -0.00021 -0.00177 0.00032
S3 -0.00023 -0.00140 0.00201
S4 -0.00604 -0.00284 -0.02097
S5 -0.00812 -0.01122 -0.01094
S6 -0.00046 0.00075 0.00058
S7 -0.00440 0.00573 -0.00402
S8 -0.00007 -0.00129 0.00150
S9 0.00654 0.00303 -0.00073
S10 0.00093 -0.00101 0.00055
S11 -0.00033 0.00019 0.00230
S12 -0.00028 0.00133 0.00082
Cl1 0.00257 -0.00085 -0.00088
Cl2 -0.00025 -0.00157 -0.00083
Cl3 -0.00224 0.00115 -0.00160
Cl4 0.00052 0.00132 0.00066
Cl5 0.00051 0.00150 -0.00310
Cl6 0.00062 -0.00040 -0.00357
Cl7 -0.00242 0.00042 -0.00257
Cl8 -0.00019 -0.00075 -0.00362
Cl9 0.00066 -0.00018 -0.00046
Cl10 0.00116 -0.00046 -0.00207
Cl11 -0.00179 -0.00087 -0.00089
Cl12 0.00103 0.00137 -0.00229
Ca1 0.00295 0.00201 0.00256
Ca2 0.00143 0.00131 0.00158
Ca3 -0.00024 0.00192 0.00155
Ca4 -0.00003 -0.00150 0.00532
Ca5 0.00181 -0.00171 0.00180
Ca6 0.00541 0.00086 0.00489
Ca7 -0.00038 -0.00098 0.00012
Ca8 -0.00359 -0.00138 0.00367
Ca9 -0.00448 -0.00236 0.00018
Ca10 -0.00062 -0.00204 0.00163
Ca11 -0.00177 0.00545 0.00159
Ca12 0.00093 -0.00091 0.00321

O9 moved by 0.01500 0.00000 0.00000
O1 -0.00001 0.00006 0.00146
O2 0.02071 0.01990 -0.00420
O3 -0.00183 -0.00443 -0.00142
O4 -0.00202 -0.00665 0.00034
O5 -0.00003 -0.00096 -0.00033
O6 0.02039 0.01802 0.00412
O7 0.03112 -0.00975 -0.00166
O8 -0.00074 0.00059 -0.00113
O9 -0.35852 0.00311 0.03765
O10 -0.00080 -0.00155 0.00017
O11 -0.00001 0.00062 0.00027
O12 0.03430 -0.01129 0.00144
Al1 0.03766 0.01583 -0.01319
Al2 0.08303 -0.04852 0.02487
Al3 0.00143 0.00059 -0.00062
Al4 0.00021 0.00178 0.00074
Al5 -0.01194 0.00624 -0.00216
Al6 -0.00002 -0.00198 0.00274
Al7 -0.01910 -0.00769 -0.00170
Al8 -0.00207 -0.00246 -0.00514
Al9 0.00058 0.00127 -0.00142
Al10 0.00134 0.00987 0.00432
Al11 0.00762 -0.00598 -0.00269
Al12 0.14997 0.02754 -0.03618
S1 0.00176 -0.00273 0.01085
S2 -0.00429 0.00062 -0.00456
S3 -0.00022 -0.00184 0.00087
S4 0.00015 0.00044 -0.00045
S5 -0.00072 0.00053 -0.00086
S6 0.00144 -0.00197 -0.00034
S7 0.00061 -0.00117 0.00184
S8 0.00194 -0.00096 0.00043
S9 0.00044 -0.00227 -0.00236
S10 0.00038 -0.00062 0.00064
S11 0.00520 0.00341 -0.01297
S12 -0.00140 0.00060 0.00146
Cl1 0.00203 -0.00048 0.00092
Cl2 -0.00058 -0.00089 0.00147
Cl3 -0.00239 0.00128 -0.00056
Cl4 0.00040 0.00003 0.00308
Cl5 0.00019 0.00085 -0.00134
Cl6 0.00039 -0.00099 -0.00212
Cl7 -0.00199 0.00034 -0.00045
Cl8 -0.00025 0.00030 -0.00303
Cl9 0.00145 0.00148 -0.00060
Cl10 0.00152 -0.00056 -0.00046
Cl11 -0.00094 -0.00140 0.00045
Cl12 0.00122 0.00114 -0.00132
Ca1 0.00003 0.00069 -0.00122
Ca2 0.00308 -0.00241 0.00088
Ca3 0.00017 0.00197 -0.00227
Ca4 -0.00034 -0.00086 0.00199
Ca5 0.00137 -0.00055 0.00201
Ca6 0.00280 0.00091 0.00273
Ca7 0.00018 -0.00049 -0.00086
Ca8 -0.00207 -0.00153 0.00013
Ca9 -0.00284 0.00083 -0.00221
Ca10 0.00413 -0.00064 -0.00042
Ca11 0.00013 0.00149 0.00062
Ca12 -0.00428 0.00131 0.00170

O9 moved by -0.01500 0.00000 0.00000
O1 -0.00561 0.00112 0.00164
O2 -0.02072 -0.02153 0.00404
O3 0.00795 0.00925 -0.00686
O4 0.00613 0.01016 -0.00074
O5 -0.00596 0.00138 -0.00190
O6 -0.02083 -0.01934 -0.00413
O7 -0.03482 0.01510 0.00693
O8 0.00018 -0.00203 -0.00237
O9 0.34717 -0.01347 -0.02890
O10 -0.00102 0.00106 0.00047
O11 0.00220 -0.00210 -0.00021
O12 -0.03704 0.01337 -0.00108
Al1 -0.04295 -0.01409 0.01448
Al2 -0.09166 0.05326 -0.02904
Al3 -0.00278 -0.00227 0.00066
Al4 0.00308 -0.00392 0.00204
Al5 0.01469 -0.00722 -0.00402
Al6 0.00236 0.00063 0.00321
Al7 0.02613 0.00412 0.00115
Al8 0.00409 0.00895 0.00680
Al9 0.00039 0.00097 -0.00027
Al10 0.00159 -0.01610 -0.00042
Al11 -0.00989 0.00634 0.00066
Al12 -0.13455 -0.02294 0.03321
S1 -0.00215 0.00506 -0.01040
S2 0.00421 -0.00150 0.00366
S3 0.00015 0.00092 -0.00007
S4 0.00089 0.00007 -0.00077
S5 -0.00095 -0.00052 -0.00090
S6 -0.00152 -0.00068 -0.00007
S7 -0.00222 -0.00210 -0.00013
S8 -0.00257 -0.00128 0.00029
S9 0.00171 0.00158 0.00174
S10 0.00006 -0.00091 0.00012
S11 -0.00552 -0.00356 0.01414
S12 0.00038 0.00040 -0.00027
Cl1 0.00198 -0.00089 0.00096
Cl2 -0.00080 -0.00143 0.00227
Cl3 -0.00249 0.00168 -0.00009
Cl4 0.00039 -0.00001 0.00332
Cl5 0.00074 0.00180 -0.00213
Cl6 0.00037 -0.00065 -0.00185
Cl7 -0.00186 0.00034 -0.00014
Cl8 0.00010 0.00010 -0.00264
Cl9 -0.00035 -0.00054 0.00178
Cl10 0.00155 -0.00062 -0.00034
Cl11 -0.00106 -0.00056 0.00152
Cl12 0.00134 0.00131 -0.00112
Ca1 -0.00042 0.00157 -0.00159
Ca2 -0.00433 0.00016 -0.00024
Ca3 -0.00026 0.00213 -0.00320
Ca4 -0.00053 -0.00132 0.00155
Ca5 0.00196 -0.00190 -0.00054
Ca6 0.00413 0.00009 0.00211
Ca7 -0.00116 -0.00218 -0.00091
Ca8 -0.00035 -0.00230 0.00078
Ca9 -0.00221 0.00101 -0.00230
Ca10 -0.00406 0.00106 0.00029
Ca11 0.00131 0.00192 -0.00089
Ca12 0.00541 0.00108 0.00069

O9 moved by -0.00317 0.01466 0.00001
O1 -0.00470 0.00458 0.00120
O2 0.01589 0.00523 -0.00354
O3 0.00083 0.02685 -0.00991
O4 -0.00823 0.03845 -0.00371
O5 -0.00395 0.00435 -0.00048
O6 0.01519 0.00492 0.00373
O7 -0.01760 -0.00188 0.00661
O8 0.00098 0.00424 -0.00043
O9 0.08815 -0.26651 0.12114
O10 -0.00223 0.00812 0.00263
O11 0.00248 0.00438 0.00081
O12 -0.02513 -0.00035 0.00140
Al1 0.00187 0.08152 -0.04109
Al2 -0.07341 0.09765 -0.03917
Al3 -0.00404 -0.01242 0.00117
Al4 0.00731 -0.01317 0.00490
Al5 0.00049 -0.00406 -0.00774
Al6 0.00086 -0.00601 0.00309
Al7 0.00647 0.01360 0.00216
Al8 -0.00054 -0.00290 -0.00519
Al9 0.00125 -0.00516 -0.00109
Al10 0.01038 -0.01210 -0.00520
Al11 -0.00978 -0.01189 -0.01202
Al12 -0.00497 0.03948 -0.00729
S1 -0.00425 0.00054 -0.00885
S2 0.00293 -0.00287 -0.00850
S3 -0.00033 0.00282 -0.00166
S4 0.00129 0.00226 -0.00251
S5 -0.00086 0.00161 -0.00099
S6 -0.00002 -0.00046 0.00263
S7 -0.00063 -0.00262 0.00399
S8 -0.00009 -0.00367 -0.00037
S9 -0.00101 0.00288 0.00677
S10 -0.00007 0.00083 -0.00001
S11 0.00445 -0.00549 -0.00340
S12 0.00023 0.00073 0.00482
Cl1 0.00252 -0.00155 0.00035
Cl2 -0.00059 -0.00068 0.00101
Cl3 -0.00228 0.00073 -0.00089
Cl4 0.00040 0.00042 0.00289
Cl5 0.00063 0.00201 -0.00267
Cl6 0.00040 -0.00033 -0.00211
Cl7 -0.00210 0.00076 -0.00031
Cl8 -0.00012 0.00015 -0.00320
Cl9 0.00034 0.00090 -0.00001
Cl10 0.00144 -0.00029 -0.00062
Cl11 -0.00129 -0.00192 0.00096
Cl12 0.00130 0.00079 -0.00128
Ca1 0.00021 0.00043 -0.00038
Ca2 -0.00181 -0.00308 0.00206
Ca3 -0.00032 0.00188 -0.00198
Ca4 -0.00065 -0.00159 0.00247
Ca5 0.00165 0.00225 -0.00058
Ca6 0.00465 -0.00179 0.00098
Ca7 0.00029 0.00118 0.00014
Ca8 -0.00079 -0.00333 0.00118
Ca9 -0.00285 -0.00134 -0.00278
Ca10 -0.00093 0.00559 -0.00307
Ca11 -0.00054 0.00067 0.00118
Ca12 0.00126 0.00470 0.00271

O9 moved by 0.00317 -0.01466 -0.00001
O1 -0.00100 -0.00345 0.00191
O2 -0.01591 -0.00641 0.00334
O3 0.00543 -0.02270 0.00186
O4 0.01201 -0.03390 0.00319
O5 -0.00199 -0.00387 -0.00177
O6 -0.01569 -0.00668 -0.00377
O7 0.01445 0.00680 -0.00144
O8 -0.00158 -0.00568 -0.00310
O9 -0.07758 0.26544 -0.12251
O10 0.00041 -0.00862 -0.00200
O11 -0.00024 -0.00587 -0.00076
O12 0.02193 0.00287 -0.00101
Al1 -0.00972 -0.08496 0.04762
Al2 0.06145 -0.09268 0.03390
Al3 0.00281 0.01087 -0.00115
Al4 -0.00389 0.01096 -0.00205
Al5 0.00236 0.00323 0.00161
Al6 0.00147 0.00470 0.00288
Al7 0.00060 -0.01726 -0.00257
Al8 0.00262 0.00935 0.00685
Al9 -0.00035 0.00740 -0.00060
Al10 -0.00775 0.00575 0.00919
Al11 0.00721 0.01221 0.00991
Al12 0.00492 -0.03933 0.00993
S1 0.00382 0.00171 0.00930
S2 -0.00307 0.00204 0.00767
S3 0.00025 -0.00373 0.00242
S4 -0.00027 -0.00176 0.00132
S5 -0.00081 -0.00162 -0.00079
S6 -0.00007 -0.00222 -0.00306
S7 -0.00098 -0.00063 -0.00227
S8 -0.00054 0.00144 0.00103
S9 0.00320 -0.00361 -0.00749
S10 0.00052 -0.00236 0.00079
S11 -0.00481 0.00524 0.00480
S12 -0.00122 0.00028 -0.00361
Cl1 0.00148 0.00019 0.00154
Cl2 -0.00078 -0.00164 0.00274
Cl3 -0.00261 0.00223 0.00024
Cl4 0.00039 -0.00040 0.00351
Cl5 0.00031 0.00064 -0.00080
Cl6 0.00036 -0.00131 -0.00187
Cl7 -0.00174 -0.00008 -0.00028
Cl8 -0.00003 0.00026 -0.00247
Cl9 0.00075 0.00003 0.00120
Cl10 0.00164 -0.00089 -0.00017
Cl11 -0.00071 -0.00004 0.00102
Cl12 0.00127 0.00165 -0.00115
Ca1 -0.00061 0.00184 -0.00244
Ca2 0.00053 0.00088 -0.00142
Ca3 0.00023 0.00222 -0.00350
Ca4 -0.00022 -0.00058 0.00107
Ca5 0.00170 -0.00470 0.00206
Ca6 0.00225 0.00278 0.00387
Ca7 -0.00130 -0.00386 -0.00191
Ca8 -0.00162 -0.00048 -0.00027
Ca9 -0.00220 0.00319 -0.00174
Ca10 0.00099 -0.00522 0.00293
Ca11 0.00200 0.00272 -0.00144
Ca12 -0.00009 -0.00234 -0.00035

O9 moved by -0.00206 -0.00226 0.01468
O1 -0.00185 0.00047 -0.00155
O2 -0.01296 -0.01158 -0.00599
O3 0.00676 -0.00958 -0.00777
O4 0.00401 -0.00539 -0.00784
O5 -0.00349 -0.00054 -0.00471
O6 -0.00274 -0.00129 -0.00843
O7 -0.00865 0.00919 -0.00464
O8 -0.00141 -0.00301 -0.00537
O9 0.07976 0.17154 -0.20650
O10 -0.00050 -0.00364 -0.00307
O11 0.00143 -0.00162 -0.00287
O12 -0.00219 0.00308 -0.00922
Al1 -0.02428 -0.06583 0.08076
Al2 0.02294 -0.04156 0.05324
Al3 0.00051 0.00453 0.00333
Al4 0.00039 0.00235 0.00550
Al5 0.00314 -0.00279 0.00127
Al6 0.00140 0.00102 0.00743
Al7 0.01001 -0.00431 0.00446
Al8 0.00220 0.00726 0.01097
Al9 0.00010 0.00278 0.00260
Al10 -0.00073 -0.00336 0.01240
Al11 -0.00067 -0.00166 0.00749
Al12 -0.05924 -0.02620 0.05800
S1 0.00729 -0.00346 0.00883
S2 -0.00501 -0.00649 0.02160
S3 -0.00004 -0.00174 -0.00074
S4 0.00036 -0.00177 -0.00066
S5 -0.00111 -0.00144 -0.00249
S6 -0.00062 -0.00086 -0.00232
S7 -0.00076 0.00029 -0.00267
S8 -0.00151 -0.00024 -0.00050
S9 -0.00068 0.00265 -0.00251
S10 0.00014 -0.00168 -0.00054
S11 -0.01525 -0.00300 0.01606
S12 0.00036 0.00297 -0.00049
Cl1 0.00107 0.00060 0.00333
Cl2 -0.00108 -0.00298 0.00481
Cl3 -0.00312 0.00292 0.00227
Cl4 0.00027 -0.00038 0.00449
Cl5 0.00023 0.00003 0.00050
Cl6 0.00028 -0.00109 -0.00082
Cl7 -0.00165 0.00024 0.00079
Cl8 0.00028 -0.00028 -0.00154
Cl9 0.00035 -0.00152 0.00351
Cl10 0.00180 -0.00056 0.00086
Cl11 -0.00037 0.00052 0.00284
Cl12 0.00183 0.00201 0.00023
Ca1 -0.00098 0.00320 -0.00343
Ca2 -0.00126 0.00443 -0.00219
Ca3 0.00019 0.00218 -0.00681
Ca4 -0.00004 -0.00090 -0.00203
Ca5 0.00414 -0.00627 -0.00097
Ca6 0.00395 0.00044 0.00163
Ca7 -0.00404 -0.00468 -0.00515
Ca8 -0.00127 0.00080 -0.00092
Ca9 -0.00279 0.00107 -0.00324
Ca10 -0.00148 -0.00592 -0.00575
Ca11 0.00427 0.00526 -0.00190
Ca12 0.00227 -0.00418 -0.00361

O9 moved by 0.00206 0.00226 -0.01468
O1 -0.00380 0.00064 0.00467
O2 0.01304 0.01033 0.00560
O3 -0.00054 0.01428 -0.00056
O4 0.00007 0.00882 0.00751
O5 -0.00248 0.00101 0.00248
O6 0.00196 -0.00054 0.00834
O7 0.00569 -0.00422 0.00974
O8 0.00083 0.00157 0.00186
O9 -0.07975 -0.16608 0.20157
O10 -0.00132 0.00311 0.00369
O11 0.00077 0.00009 0.00291
O12 -0.00145 -0.00056 0.00959
Al1 0.01657 0.06009 -0.07465
Al2 -0.02888 0.04189 -0.05419
Al3 -0.00183 -0.00616 -0.00326
Al4 0.00291 -0.00445 -0.00275
Al5 -0.00033 0.00199 -0.00735
Al6 0.00093 -0.00232 -0.00151
Al7 -0.00291 0.00062 -0.00476
Al8 -0.00014 -0.00082 -0.00935
Al9 0.00084 -0.00054 -0.00424
Al10 0.00353 -0.00311 -0.00850
Al11 -0.00170 0.00211 -0.00938
Al12 0.06333 0.02729 -0.05562
S1 -0.00785 0.00586 -0.00846
S2 0.00480 0.00544 -0.02191
S3 -0.00003 0.00082 0.00157
S4 0.00067 0.00226 -0.00058
S5 -0.00056 0.00145 0.00074
S6 0.00053 -0.00183 0.00184
S7 -0.00086 -0.00355 0.00442
S8 0.00088 -0.00198 0.00111
S9 0.00286 -0.00335 0.00189
S10 0.00030 0.00014 0.00128
S11 0.01527 0.00293 -0.01509
S12 -0.00136 -0.00193 0.00165
Cl1 0.00293 -0.00197 -0.00144
Cl2 -0.00030 0.00064 -0.00105
Cl3 -0.00177 0.00005 -0.00291
Cl4 0.00051 0.00039 0.00190
Cl5 0.00070 0.00262 -0.00397
Cl6 0.00048 -0.00056 -0.00315
Cl7 -0.00219 0.00044 -0.00137
Cl8 -0.00043 0.00068 -0.00413
Cl9 0.00075 0.00247 -0.00234
Cl10 0.00127 -0.00063 -0.00165
Cl11 -0.00163 -0.00249 -0.00086
Cl12 0.00074 0.00044 -0.00266
Ca1 0.00057 -0.00090 0.00062
Ca2 0.00002 -0.00670 0.00282
Ca3 -0.00027 0.00193 0.00133
Ca4 -0.00082 -0.00129 0.00556
Ca5 -0.00076 0.00375 0.00247
Ca6 0.00297 0.00056 0.00320
Ca7 0.00298 0.00196 0.00337
Ca8 -0.00114 -0.00465 0.00181
Ca9 -0.00226 0.00078 -0.00126
Ca10 0.00157 0.00638 0.00569
Ca11 -0.00277 -0.00183 0.00166
Ca12 -0.00115 0.00660 0.00599

O10 moved by 0.01500 0.00000 0.00000
O1 0.01237 0.01632 0.00571
O2 0.00292 -0.00094 0.00009
O3 -0.00085 -0.00592 -0.00478
O4 -0.00284 -0.00624 -0.00330
O5 0.01805 0.01933 -0.00788
O6 0.00266 -0.00230 -0.00074
O7 -0.00218 0.00381 0.00254
O8 0.02992 -0.01182 0.00563
O9 -0.00003 -0.00157 0.00025
O10 -0.34460 0.00514 -0.02729
O11 0.03690 -0.01296 -0.00286
O12 -0.00289 0.00265 0.00011
Al1 -0.00451 0.00362 0.00095
Al2 -0.00031 0.00128 0.00010
Al3 0.08915 -0.04812 -0.02143
Al4 0.04290 0.01132 0.01479
Al5 -0.00208 -0.00569 0.00016
Al6 -0.01988 -0.00630 0.00652
Al7 0.00241 -0.00339 -0.00024
Al8 -0.01180 0.00919 0.00081
Al9 0.13651 0.02656 0.02947
Al10 0.01093 -0.00986 0.00321
Al11 -0.00234 0.01378 -0.00413
Al12 0.00069 0.00050 0.00168
S1 -0.00051 0.00117 0.00009
S2 0.00000 -0.00128 -0.00090
S3 -0.00510 -0.00023 0.00064
S4 0.00558 -0.00366 -0.01009
S5 0.00103 0.00014 -0.00103
S6 0.00290 0.00251 -0.00393
S7 0.00025 -0.00155 0.00022
S8 0.00002 -0.00019 0.00032
S9 -0.00049 -0.00077 0.00021
S10 0.00660 0.00561 0.01358
S11 -0.00009 -0.00011 0.00044
S12 -0.00025 -0.00171 0.00270
Cl1 0.00206 -0.00062 0.00101
Cl2 -0.00062 -0.00142 0.00131
Cl3 -0.00267 0.00140 -0.00026
Cl4 0.00026 0.00008 0.00287
Cl5 0.00056 0.00136 -0.00165
Cl6 0.00048 -0.00080 -0.00198
Cl7 -0.00208 0.00032 -0.00023
Cl8 -0.00018 0.00074 -0.00249
Cl9 0.00047 0.00042 0.00063
Cl10 0.00204 -0.00096 0.00075
Cl11 -0.00100 -0.00102 0.00116
Cl12 0.00158 0.00137 -0.00154
Ca1 0.00412 0.00108 -0.00220
Ca2 -0.00056 -0.00131 0.00063
Ca3 -0.00062 0.00183 -0.00289
Ca4 -0.00032 -0.00114 0.00176
Ca5 0.00313 -0.00185 0.00132
Ca6 0.00387 0.00053 0.00306
Ca7 -0.00064 -0.00099 -0.00101
Ca8 -0.00123 -0.00184 0.00017
Ca9 -0.00692 0.00195 -0.00241
Ca10 -0.00037 0.00035 -0.00028
Ca11 -0.00309 0.00110 -0.00047
Ca12 0.00070 0.00115 0.00110

O10 moved by -0.01500 0.00000 0.00000
O1 -0.01808 -0.01550 -0.00274
O2 -0.00278 -0.00021 -0.00034
O3 0.00713 0.01053 -0.00352
O4 0.00679 0.01000 0.00290
O5 -0.02386 -0.01851 0.00557
O6 -0.00327 0.00058 0.00066
O7 -0.00085 0.00118 0.00263
O8 -0.03105 0.01071 -0.00931
O9 -0.00025 0.00108 -0.00021
O10 0.33389 -0.01637 0.01958
O11 -0.03397 0.01112 0.00292
O12 -0.00061 -0.00019 0.00028
Al1 -0.00137 -0.00209 0.00055
Al2 -0.00444 -0.00196 -0.00121
Al3 -0.09581 0.05236 0.02468
Al4 -0.03909 -0.01304 -0.01158
Al5 0.00482 0.00487 -0.00632
Al6 0.02220 0.00506 -0.00041
Al7 0.00465 -0.00030 -0.00016
Al8 0.01385 -0.00283 0.00088
Al9 -0.12223 -0.02016 -0.02654
Al10 -0.00799 0.00346 0.00071
Al11 0.00007 -0.01325 0.00214
Al12 0.00056 0.00001 0.00058
S1 0.00009 0.00117 0.00039
S2 -0.00015 0.00035 0.00015
S3 0.00503 -0.00063 0.00036
S4 -0.00453 0.00418 0.00894
S5 -0.00271 -0.00015 -0.00079
S6 -0.00295 -0.00520 0.00350
S7 -0.00186 -0.00168 0.00147
S8 -0.00066 -0.00204 0.00034
S9 0.00267 0.00004 -0.00083
S10 -0.00619 -0.00711 -0.01273
S11 -0.00019 -0.00007 0.00084
S12 -0.00076 0.00271 -0.00151
Cl1 0.00195 -0.00075 0.00088
Cl2 -0.00076 -0.00091 0.00245
Cl3 -0.00222 0.00157 -0.00039
Cl4 0.00053 -0.00007 0.00353
Cl5 0.00037 0.00129 -0.00180
Cl6 0.00029 -0.00085 -0.00198
Cl7 -0.00176 0.00036 -0.00036
Cl8 0.00003 -0.00033 -0.00318
Cl9 0.00063 0.00053 0.00055
Cl10 0.00104 -0.00023 -0.00154
Cl11 -0.00100 -0.00094 0.00082
Cl12 0.00099 0.00108 -0.00089
Ca1 -0.00451 0.00119 -0.00062
Ca2 -0.00065 -0.00095 0.00000
Ca3 0.00054 0.00228 -0.00260
Ca4 -0.00054 -0.00104 0.00176
Ca5 0.00023 -0.00063 0.00017
Ca6 0.00308 0.00048 0.00178
Ca7 -0.00038 -0.00170 -0.00077
Ca8 -0.00123 -0.00199 0.00072
Ca9 0.00187 -0.00010 -0.00212
Ca10 0.00044 0.00007 0.00017
Ca11 0.00457 0.00231 0.00021
Ca12 0.00044 0.00125 0.00129

O10 moved by -0.00317 0.01466 0.00001
O1 0.00818 0.00418 0.00441
O2 -0.00194 0.00327 0.00006
O3 -0.00773 0.03927 -0.00102
O4 -0.00166 0.03012 0.00737
O5 0.01152 0.00469 -0.00590
O6 -0.00135 0.00335 -0.00023
O7 -0.00009 0.00757 0.00142
O8 -0.01436 -0.00516 -0.00694
O9 -0.00144 0.00812 -0.00234
O10 0.08653 -0.26187 -0.11898
O11 -0.02157 -0.00232 0.00019
O12 -0.00021 0.00628 -0.00054
Al1 0.00327 -0.01081 -0.00092
Al2 -0.00542 -0.01176 -0.00327
Al3 -0.07184 0.08870 0.03399
Al4 0.00490 0.08195 0.05011
Al5 0.00026 -0.00654 0.00063
Al6 0.00397 0.01320 -0.00012
Al7 0.00314 -0.00709 -0.00041
Al8 0.00033 0.00012 0.00557
Al9 -0.00134 0.04160 0.00819
Al10 -0.00686 -0.01605 0.01278
Al11 0.00876 -0.00885 0.00683
Al12 0.00132 -0.00602 0.00106
S1 0.00026 0.00352 0.00234
S2 -0.00068 0.00243 0.00168
S3 0.00147 -0.00131 0.01032
S4 -0.00417 0.00042 0.00676
S5 -0.00094 -0.00215 -0.00014
S6 0.00280 0.00045 -0.00543
S7 -0.00084 -0.00063 -0.00143
S8 -0.00059 0.00097 0.00045
S9 0.00066 0.00228 -0.00717
S10 0.00518 -0.00397 0.00510
S11 -0.00048 0.00176 0.00102
S12 -0.00132 0.00208 -0.00350
Cl1 0.00178 -0.00028 0.00109
Cl2 -0.00077 -0.00098 0.00289
Cl3 -0.00251 0.00191 -0.00035
Cl4 0.00037 -0.00096 0.00389
Cl5 0.00030 0.00150 -0.00074
Cl6 0.00039 -0.00185 -0.00120
Cl7 -0.00173 -0.00010 0.00012
Cl8 -0.00016 0.00098 -0.00257
Cl9 0.00060 0.00102 0.00084
Cl10 0.00177 -0.00125 0.00052
Cl11 -0.00079 -0.00071 0.00069
Cl12 0.00125 0.00138 -0.00165
Ca1 -0.00086 0.00107 -0.00385
Ca2 0.00088 -0.00264 -0.00118
Ca3 0.00001 0.00269 -0.00371
Ca4 -0.00024 -0.00032 0.00105
Ca5 0.00183 -0.00420 0.00184
Ca6 0.00324 0.00438 0.00334
Ca7 -0.00056 -0.00376 -0.00094
Ca8 -0.00273 -0.00194 -0.00131
Ca9 -0.00260 0.00657 -0.00096
Ca10 0.00074 -0.00256 0.00050
Ca11 0.00172 -0.00108 -0.00111
Ca12 0.00036 -0.00060 0.00081

O10 moved by 0.00317 -0.01466 -0.00001
O1 -0.01392 -0.00302 -0.00135
O2 0.00200 -0.00448 -0.00033
O3 0.01365 -0.03356 -0.00711
O4 0.00582 -0.02719 -0.00804
O5 -0.01741 -0.00434 0.00364
O6 0.00079 -0.00501 0.00018
O7 -0.00299 -0.00259 0.00377
O8 0.01369 0.00367 0.00342
O9 0.00116 -0.00863 0.00238
O10 -0.07809 0.26174 0.12206
O11 0.02401 0.00090 -0.00013
O12 -0.00323 -0.00383 0.00093
Al1 -0.00902 0.01228 0.00235
Al2 0.00078 0.01120 0.00221
Al3 0.06347 -0.08576 -0.03057
Al4 -0.00342 -0.08885 -0.05272
Al5 0.00253 0.00566 -0.00679
Al6 -0.00163 -0.01453 0.00607
Al7 0.00391 0.00344 -0.00002
Al8 0.00180 0.00637 -0.00394
Al9 0.00123 -0.03977 -0.01017
Al10 0.00949 0.00959 -0.00876
Al11 -0.01133 0.00923 -0.00891
Al12 -0.00014 0.00653 0.00120
S1 -0.00070 -0.00120 -0.00189
S2 0.00051 -0.00334 -0.00238
S3 -0.00155 0.00048 -0.00944
S4 0.00519 0.00004 -0.00795
S5 -0.00073 0.00216 -0.00163
S6 -0.00289 -0.00309 0.00500
S7 -0.00078 -0.00263 0.00316
S8 -0.00004 -0.00320 0.00022
S9 0.00153 -0.00297 0.00648
S10 -0.00479 0.00234 -0.00443
S11 0.00020 -0.00194 0.00025
S12 0.00033 -0.00106 0.00472
Cl1 0.00222 -0.00110 0.00078
Cl2 -0.00060 -0.00135 0.00086
Cl3 -0.00238 0.00105 -0.00030
Cl4 0.00042 0.00098 0.00251
Cl5 0.00064 0.00115 -0.00272
Cl6 0.00037 0.00021 -0.00277
Cl7 -0.00211 0.00078 -0.00071
Cl8 0.00001 -0.00059 -0.00311
Cl9 0.00050 -0.00007 0.00033
Cl10 0.00130 0.00008 -0.00132
Cl11 -0.00121 -0.00126 0.00128
Cl12 0.00131 0.00107 -0.00078
Ca1 0.00044 0.00122 0.00106
Ca2 -0.00212 0.00037 0.00183
Ca3 -0.00010 0.00142 -0.00176
Ca4 -0.00062 -0.00186 0.00249
Ca5 0.00154 0.00172 -0.00035
Ca6 0.00368 -0.00337 0.00150
Ca7 -0.00047 0.00107 -0.00085
Ca8 0.00030 -0.00190 0.00221
Ca9 -0.00244 -0.00475 -0.00354
Ca10 -0.00066 0.00298 -0.00061
Ca11 -0.00022 0.00453 0.00086
Ca12 0.00078 0.00301 0.00159

O10 moved by -0.00206 -0.00226 0.01468
O1 0.00094 0.00466 -0.00435
O2 -0.00129 -0.00181 -0.00347
O3 0.00435 0.00543 -0.01161
O4 0.00089 0.00622 -0.00537
O5 -0.01234 -0.00794 -0.00575
O6 -0.00092 -0.00108 -0.00324
O7 -0.00043 0.00272 -0.00060
O8 0.00224 -0.00254 -0.00763
O9 -0.00011 0.00097 -0.00269
O10 0.02244 -0.08593 -0.16290
O11 -0.00224 0.00176 -0.00863
O12 -0.00234 0.00008 -0.00255
Al1 -0.00260 -0.00074 0.00512
Al2 -0.00309 -0.00209 0.00250
Al3 -0.03253 0.02471 0.04569
Al4 0.00719 0.03751 0.06865
Al5 0.00197 -0.00080 0.00564
Al6 0.00037 -0.00087 0.00727
Al7 0.00366 -0.00130 0.00431
Al8 0.00348 0.00511 0.00316
Al9 0.00753 0.00524 0.03806
Al10 0.00045 0.00356 0.00828
Al11 -0.00163 0.00049 0.00661
Al12 0.00084 0.00071 0.00436
S1 -0.00003 0.00223 -0.00056
S2 0.00026 0.00031 -0.00172
S3 0.00132 0.00625 0.01877
S4 -0.00581 0.00500 0.00545
S5 -0.00120 -0.00002 -0.00158
S6 -0.00353 -0.00642 -0.00030
S7 -0.00101 -0.00223 0.00059
S8 -0.00041 -0.00084 -0.00137
S9 0.00186 -0.00433 0.00111
S10 0.01048 0.00542 0.00928
S11 -0.00048 0.00001 -0.00035
S12 -0.00056 -0.00092 -0.00036
Cl1 0.00179 -0.00030 0.00239
Cl2 -0.00075 -0.00103 0.00400
Cl3 -0.00272 0.00177 0.00096
Cl4 0.00017 -0.00091 0.00508
Cl5 0.00013 0.00174 0.00097
Cl6 0.00031 -0.00200 0.00024
Cl7 -0.00169 0.00020 0.00125
Cl8 -0.00031 0.00131 -0.00186
Cl9 0.00058 0.00122 0.00135
Cl10 0.00195 -0.00097 0.00196
Cl11 -0.00078 -0.00115 0.00237
Cl12 0.00163 0.00102 0.00016
Ca1 0.00025 0.00037 -0.00593
Ca2 0.00205 -0.00432 -0.00107
Ca3 -0.00029 0.00255 -0.00671
Ca4 -0.00029 -0.00045 -0.00207
Ca5 0.00111 -0.00017 -0.00058
Ca6 0.00567 0.00317 -0.00019
Ca7 -0.00037 -0.00154 -0.00191
Ca8 -0.00438 -0.00236 -0.00314
Ca9 -0.00228 0.00451 -0.00429
Ca10 -0.00044 0.00099 -0.00136
Ca11 0.00046 -0.00304 -0.00155
Ca12 0.00050 0.00087 0.00005

O10 moved by 0.00206 0.00226 -0.01468
O1 -0.00656 -0.00351 0.00751
O2 0.00141 0.00060 0.00320
O3 0.00190 -0.00085 0.00329
O4 0.00315 -0.00253 0.00500
O5 0.00638 0.00842 0.00360
O6 0.00032 -0.00057 0.00317
O7 -0.00261 0.00228 0.00578
O8 -0.00276 0.00108 0.00416
O9 -0.00017 -0.00148 0.00275
O10 -0.02175 0.08789 0.16586
O11 0.00435 -0.00323 0.00874
O12 -0.00114 0.00236 0.00296
Al1 -0.00326 0.00229 -0.00361
Al2 -0.00164 0.00143 -0.00363
Al3 0.03043 -0.02548 -0.04595
Al4 -0.00475 -0.04280 -0.06740
Al5 0.00081 -0.00009 -0.01173
Al6 0.00197 -0.00045 -0.00140
Al7 0.00339 -0.00236 -0.00470
Al8 -0.00140 0.00140 -0.00156
Al9 -0.00736 -0.00318 -0.04021
Al10 0.00236 -0.00994 -0.00447
Al11 -0.00075 -0.00017 -0.00856
Al12 0.00038 -0.00020 -0.00214
S1 -0.00040 0.00009 0.00106
S2 -0.00041 -0.00124 0.00096
S3 -0.00142 -0.00729 -0.01831
S4 0.00672 -0.00442 -0.00658
S5 -0.00047 0.00003 -0.00015
S6 0.00341 0.00370 -0.00014
S7 -0.00061 -0.00104 0.00116
S8 -0.00023 -0.00138 0.00202
S9 0.00032 0.00368 -0.00177
S10 -0.00993 -0.00688 -0.00845
S11 0.00020 -0.00019 0.00165
S12 -0.00044 0.00193 0.00153
Cl1 0.00221 -0.00107 -0.00051
Cl2 -0.00062 -0.00129 -0.00025
Cl3 -0.00217 0.00119 -0.00162
Cl4 0.00062 0.00092 0.00131
Cl5 0.00081 0.00091 -0.00445
Cl6 0.00046 0.00036 -0.00422
Cl7 -0.00215 0.00048 -0.00184
Cl8 0.00016 -0.00091 -0.00382
Cl9 0.00052 -0.00028 -0.00017
Cl10 0.00113 -0.00021 -0.00276
Cl11 -0.00122 -0.00081 -0.00039
Cl12 0.00093 0.00142 -0.00260
Ca1 -0.00065 0.00190 0.00312
Ca2 -0.00333 0.00210 0.00170
Ca3 0.00021 0.00156 0.00123
Ca4 -0.00058 -0.00173 0.00562
Ca5 0.00225 -0.00231 0.00208
Ca6 0.00123 -0.00220 0.00503
Ca7 -0.00065 -0.00116 0.00014
Ca8 0.00199 -0.00147 0.00405
Ca9 -0.00276 -0.00266 -0.00021
Ca10 0.00052 -0.00058 0.00124
Ca11 0.00102 0.00645 0.00131
Ca12 0.00063 0.00153 0.00233

O11 moved by 0.01500 0.00000 0.00000
O1 0.02249 -0.00542 -0.00393
O2 -0.00045 0.00086 0.00102
O3 0.00526 0.00086 -0.00330
O4 0.02044 0.02309 0.00815
O5 -0.00846 -0.00452 0.00150
O6 -0.00441 -0.01296 0.00023
O7 0.00104 0.00210 0.00260
O8 0.01649 0.01908 -0.00522
O9 -0.00124 0.00089 0.00039
O10 0.03416 -0.01568 -0.00047
O11 -0.26049 0.00465 0.12367
O12 -0.00160 -0.00005 0.00062
Al1 -0.00382 0.00019 -0.00025
Al2 -0.00549 -0.00622 -0.00335
Al3 -0.01600 0.00334 -0.00261
Al4 -0.02161 -0.00724 -0.00922
Al5 -0.00466 0.01095 -0.00756
Al6 0.08786 0.01188 -0.05072
Al7 0.00371 -0.00136 -0.00133
Al8 0.00780 -0.00333 0.00141
Al9 0.07298 -0.05095 -0.02460
Al10 0.00070 -0.00057 -0.00005
Al11 0.04573 0.02971 -0.01743
Al12 0.00274 0.00229 0.00200
S1 0.00042 0.00170 0.00149
S2 0.00034 -0.00002 -0.00002
S3 0.00161 -0.00019 0.00272
S4 0.00163 0.00061 0.00048
S5 -0.00202 0.00078 -0.00953
S6 0.00505 -0.00471 0.00542
S7 -0.00121 -0.00064 0.00068
S8 -0.00053 -0.00174 0.00105
S9 0.00171 -0.00042 0.00031
S10 -0.00168 -0.00543 -0.00486
S11 -0.00053 -0.00049 0.00056
S12 -0.00178 0.00690 -0.00614
Cl1 0.00207 -0.00069 0.00067
Cl2 -0.00072 -0.00106 0.00158
Cl3 -0.00185 0.00150 -0.00104
Cl4 0.00043 0.00020 0.00300
Cl5 0.00049 0.00130 -0.00197
Cl6 0.00045 -0.00068 -0.00225
Cl7 -0.00239 0.00056 -0.00181
Cl8 -0.00007 -0.00006 -0.00324
Cl9 0.00065 0.00005 0.00023
Cl10 0.00125 -0.00046 -0.00114
Cl11 -0.00116 -0.00093 0.00070
Cl12 0.00067 0.00104 -0.00139
Ca1 -0.00185 0.00105 -0.00034
Ca2 0.00113 0.00004 0.00042
Ca3 0.00022 0.00196 -0.00190
Ca4 -0.00022 -0.00079 0.00281
Ca5 -0.00056 -0.00041 0.00032
Ca6 0.00511 -0.00056 0.00245
Ca7 0.00040 -0.00266 -0.00014
Ca8 -0.00334 -0.00155 0.00176
Ca9 0.00065 0.00059 -0.00422
Ca10 0.00015 0.00000 0.00015
Ca11 0.00207 0.00253 0.00007
Ca12 0.00023 0.00111 0.00150

O11 moved by -0.01500 0.00000 0.00000
O1 -0.02767 0.00636 0.00683
O2 0.00054 -0.00204 -0.00128
O3 0.00095 0.00393 -0.00496
O4 -0.01654 -0.01988 -0.00870
O5 0.00254 0.00488 -0.00370
O6 0.00371 0.01132 -0.00028
O7 -0.00411 0.00286 0.00260
O8 -0.01693 -0.02014 0.00156
O9 0.00097 -0.00141 -0.00033
O10 -0.03671 0.01562 0.00113
O11 0.25799 -0.01091 -0.11879
O12 -0.00187 0.00249 -0.00022
Al1 -0.00201 0.00131 0.00172
Al2 0.00076 0.00562 0.00224
Al3 0.01469 -0.00507 0.00255
Al4 0.02497 0.00515 0.01214
Al5 0.00745 -0.01160 0.00133
Al6 -0.07943 -0.01158 0.05042
Al7 0.00336 -0.00229 0.00092
Al8 -0.00565 0.00974 0.00024
Al9 -0.07351 0.05723 0.02436
Al10 0.00205 -0.00585 0.00394
Al11 -0.04787 -0.03048 0.01579
Al12 -0.00154 -0.00181 0.00021
S1 -0.00085 0.00061 -0.00103
S2 -0.00048 -0.00089 -0.00072
S3 -0.00166 -0.00073 -0.00197
S4 -0.00060 -0.00009 -0.00166
S5 0.00023 -0.00078 0.00785
S6 -0.00510 0.00200 -0.00578
S7 -0.00042 -0.00262 0.00105
S8 -0.00011 -0.00049 -0.00039
S9 0.00048 -0.00026 -0.00095
S10 0.00221 0.00384 0.00555
S11 0.00025 0.00031 0.00073
S12 0.00085 -0.00584 0.00729
Cl1 0.00194 -0.00069 0.00120
Cl2 -0.00066 -0.00127 0.00217
Cl3 -0.00303 0.00147 0.00038
Cl4 0.00035 -0.00018 0.00340
Cl5 0.00045 0.00135 -0.00150
Cl6 0.00031 -0.00096 -0.00172
Cl7 -0.00144 0.00012 0.00122
Cl8 -0.00008 0.00045 -0.00244
Cl9 0.00045 0.00090 0.00094
Cl10 0.00182 -0.00072 0.00034
Cl11 -0.00085 -0.00103 0.00127
Cl12 0.00189 0.00140 -0.00105
Ca1 0.00143 0.00123 -0.00246
Ca2 -0.00241 -0.00229 0.00021
Ca3 -0.00031 0.00215 -0.00357
Ca4 -0.00065 -0.00138 0.00073
Ca5 0.00389 -0.00206 0.00116
Ca6 0.00178 0.00156 0.00240
Ca7 -0.00140 -0.00005 -0.00162
Ca8 0.00096 -0.00229 -0.00086
Ca9 -0.00565 0.00125 -0.00027
Ca10 -0.00007 0.00041 -0.00026
Ca11 -0.00056 0.00088 -0.00032
Ca12 0.00091 0.00129 0.00090

O11 moved by -0.00317 0.01466 0.00001
O1 -0.01625 -0.00533 0.00693
O2 0.00141 0.00475 0.00139
O3 0.00178 0.00703 -0.00347
O4 0.01825 0.00892 0.00521
O5 -0.00975 0.02940 -0.00828
O6 -0.00816 0.03662 0.00271
O7 -0.00307 0.00717 0.00244
O8 0.01449 0.00642 -0.00627
O9 0.00141 0.00492 0.00011
O10 -0.02025 -0.00113 0.00067
O11 0.07075 -0.35002 -0.01575
O12 -0.00284 0.01081 0.00100
Al1 -0.00334 -0.00528 0.00022
Al2 -0.00348 -0.00694 -0.00476
Al3 -0.00045 -0.00281 -0.00609
Al4 0.00540 0.01605 0.00278
Al5 0.01589 -0.00466 0.00068
Al6 -0.00622 0.03996 0.00377
Al7 0.00443 -0.00942 -0.00043
Al8 -0.00563 -0.00635 0.00695
Al9 -0.07340 0.13416 0.03129
Al10 0.00899 -0.01289 0.00520
Al11 0.01722 0.10426 -0.01973
Al12 -0.00197 -0.01272 -0.00700
S1 0.00017 0.00236 0.00257
S2 0.00018 0.00197 0.00008
S3 -0.00066 -0.00248 0.00068
S4 0.00025 -0.00023 0.00144
S5 0.00050 -0.00641 -0.00196
S6 -0.00374 -0.00149 -0.00502
S7 -0.00027 0.00040 -0.00195
S8 -0.00076 0.00175 -0.00017
S9 0.00012 0.00128 -0.00267
S10 -0.00400 0.00545 0.01496
S11 -0.00009 0.00165 0.00364
S12 0.00304 0.00435 -0.00979
Cl1 0.00191 -0.00031 0.00106
Cl2 -0.00089 -0.00083 0.00235
Cl3 -0.00209 0.00189 -0.00163
Cl4 0.00025 -0.00099 0.00339
Cl5 0.00058 0.00116 -0.00186
Cl6 0.00049 -0.00110 -0.00208
Cl7 -0.00193 0.00012 -0.00040
Cl8 -0.00024 0.00199 -0.00239
Cl9 0.00045 0.00015 0.00064
Cl10 0.00217 -0.00153 0.00056
Cl11 -0.00096 -0.00056 0.00099
Cl12 0.00104 0.00114 -0.00208
Ca1 0.00219 0.00097 -0.00445
Ca2 -0.00050 0.00015 -0.00094
Ca3 -0.00029 0.00220 -0.00314
Ca4 -0.00055 -0.00019 0.00268
Ca5 -0.00004 -0.00418 0.00203
Ca6 0.00326 0.00159 0.00429
Ca7 0.00058 -0.00467 0.00056
Ca8 -0.00139 -0.00158 0.00056
Ca9 -0.00343 0.00796 -0.00103
Ca10 -0.00042 -0.00222 0.00002
Ca11 -0.00120 -0.00214 -0.00111
Ca12 0.00107 -0.00048 0.00056

O11 moved by 0.00317 -0.01466 -0.00001
O1 0.01066 0.00657 -0.00387
O2 -0.00127 -0.00595 -0.00166
O3 0.00439 -0.00231 -0.00479
O4 -0.01430 -0.00520 -0.00565
O5 0.00364 -0.02827 0.00590
O6 0.00774 -0.03929 -0.00282
O7 0.00007 -0.00217 0.00273
O8 -0.01491 -0.00795 0.00273
O9 -0.00172 -0.00543 -0.00007
O10 0.01828 0.00057 -0.00005
O11 -0.05459 0.34669 0.00693
O12 -0.00065 -0.00837 -0.00062
Al1 -0.00248 0.00681 0.00125
Al2 -0.00123 0.00627 0.00367
Al3 -0.00081 0.00120 0.00616
Al4 -0.00210 -0.01818 0.00003
Al5 -0.01335 0.00377 -0.00682
Al6 0.00770 -0.04147 0.00297
Al7 0.00258 0.00576 0.00000
Al8 0.00754 0.01282 -0.00525
Al9 0.06590 -0.12120 -0.02838
Al10 -0.00607 0.00645 -0.00127
Al11 -0.02391 -0.11234 0.02101
Al12 0.00324 0.01330 0.00934
S1 -0.00060 -0.00003 -0.00209
S2 -0.00032 -0.00289 -0.00081
S3 0.00060 0.00156 0.00012
S4 0.00078 0.00072 -0.00266
S5 -0.00225 0.00639 0.00041
S6 0.00367 -0.00115 0.00459
S7 -0.00134 -0.00367 0.00365
S8 0.00013 -0.00398 0.00084
S9 0.00205 -0.00198 0.00200
S10 0.00443 -0.00697 -0.01408
S11 -0.00020 -0.00182 -0.00240
S12 -0.00407 -0.00328 0.01101
Cl1 0.00209 -0.00107 0.00082
Cl2 -0.00049 -0.00149 0.00141
Cl3 -0.00280 0.00108 0.00098
Cl4 0.00053 0.00100 0.00301
Cl5 0.00035 0.00149 -0.00161
Cl6 0.00027 -0.00055 -0.00188
Cl7 -0.00190 0.00055 -0.00016
Cl8 0.00008 -0.00159 -0.00327
Cl9 0.00065 0.00081 0.00054
Cl10 0.00091 0.00034 -0.00135
Cl11 -0.00104 -0.00141 0.00098
Cl12 0.00153 0.00131 -0.00035
Ca1 -0.00259 0.00130 0.00163
Ca2 -0.00077 -0.00244 0.00157
Ca3 0.00021 0.00192 -0.00234
Ca4 -0.00032 -0.00198 0.00085
Ca5 0.00339 0.00170 -0.00055
Ca6 0.00363 -0.00055 0.00056
Ca7 -0.00159 0.00196 -0.00235
Ca8 -0.00098 -0.00227 0.00031
Ca9 -0.00162 -0.00610 -0.00345
Ca10 0.00050 0.00264 -0.00012
Ca11 0.00267 0.00555 0.00085
Ca12 0.00006 0.00287 0.00183

O11 moved by -0.00206 -0.00226 0.01468
O1 -0.01323 0.00636 -0.00290
O2 -0.00058 -0.00335 -0.00391
O3 0.00312 0.00187 -0.00789
O4 0.00032 0.00283 -0.00917
O5 0.00229 -0.01056 -0.00564
O6 0.00131 -0.00141 -0.00803
O7 -0.00078 0.00273 -0.00066
O8 -0.01275 -0.01171 -0.00690
O9 0.00005 -0.00040 -0.00278
O10 -0.00670 0.00206 -0.00879
O11 0.15084 0.06673 -0.19009
O12 -0.00202 -0.00098 -0.00240
Al1 -0.00258 0.00210 0.00597
Al2 -0.00174 -0.00031 0.00324
Al3 0.00523 -0.00159 0.00961
Al4 0.00348 -0.00165 0.00939
Al5 0.00022 -0.00313 0.00759
Al6 -0.05756 -0.01954 0.08178
Al7 0.00338 -0.00039 0.00501
Al8 0.00138 0.01075 0.00288
Al9 -0.02731 0.02010 0.04423
Al10 -0.00158 -0.00098 0.00512
Al11 -0.02885 -0.05006 0.04884
Al12 0.00041 0.00134 0.00532
S1 -0.00033 0.00153 -0.00098
S2 -0.00054 -0.00221 -0.00233
S3 0.00059 -0.00002 0.00010
S4 0.00082 0.00053 -0.00306
S5 -0.00886 -0.00103 0.02208
S6 0.00281 -0.00331 -0.00213
S7 -0.00099 -0.00383 0.00102
S8 0.00002 -0.00154 -0.00185
S9 0.00142 -0.00131 -0.00124
S10 -0.00385 0.01053 0.00904
S11 -0.00015 0.00070 -0.00068
S12 -0.00524 -0.01400 0.01369
Cl1 0.00170 -0.00044 0.00224
Cl2 -0.00084 -0.00142 0.00312
Cl3 -0.00348 0.00144 0.00264
Cl4 0.00019 -0.00033 0.00476
Cl5 0.00007 0.00143 0.00011
Cl6 0.00001 -0.00171 -0.00016
Cl7 -0.00038 -0.00013 0.00386
Cl8 0.00000 0.00067 -0.00162
Cl9 0.00049 0.00199 0.00183
Cl10 0.00206 -0.00038 0.00172
Cl11 -0.00056 -0.00114 0.00208
Cl12 0.00223 0.00135 0.00050
Ca1 0.00245 0.00125 -0.00449
Ca2 -0.00342 -0.00534 -0.00215
Ca3 -0.00041 0.00233 -0.00626
Ca4 -0.00090 -0.00174 -0.00308
Ca5 0.00534 0.00102 -0.00039
Ca6 0.00046 0.00434 0.00027
Ca7 -0.00233 0.00201 -0.00328
Ca8 0.00277 -0.00349 -0.00448
Ca9 -0.00692 -0.00053 -0.00869
Ca10 0.00015 0.00073 -0.00097
Ca11 -0.00143 0.00024 -0.00121
Ca12 0.00074 0.00105 0.00011

O11 moved by 0.00206 0.00226 -0.01468
O1 0.00763 -0.00525 0.00607
O2 0.00069 0.00215 0.00364
O3 0.00309 0.00285 -0.00038
O4 0.00389 0.00096 0.00878
O5 -0.00827 0.01101 0.00348
O6 -0.00195 -0.00012 0.00798
O7 -0.00227 0.00228 0.00584
O8 0.01226 0.01028 0.00349
O9 -0.00032 -0.00009 0.00283
O10 0.00508 -0.00264 0.00935
O11 -0.15540 -0.06705 0.19568
O12 -0.00146 0.00343 0.00281
Al1 -0.00325 -0.00057 -0.00446
Al2 -0.00298 -0.00038 -0.00439
Al3 -0.00657 0.00001 -0.00952
Al4 -0.00021 -0.00049 -0.00672
Al5 0.00258 0.00228 -0.01371
Al6 0.06717 0.01964 -0.08066
Al7 0.00368 -0.00328 -0.00540
Al8 0.00069 -0.00429 -0.00128
Al9 0.02839 -0.01787 -0.04650
Al10 0.00437 -0.00540 -0.00125
Al11 0.02546 0.04767 -0.05082
Al12 0.00080 -0.00086 -0.00313
S1 -0.00009 0.00080 0.00148
S2 0.00038 0.00128 0.00158
S3 -0.00066 -0.00091 0.00074
S4 0.00022 -0.00004 0.00182
S5 0.00732 0.00108 -0.02432
S6 -0.00288 0.00064 0.00166
S7 -0.00063 0.00057 0.00073
S8 -0.00066 -0.00069 0.00249
S9 0.00077 0.00062 0.00062
S10 0.00427 -0.01192 -0.00822
S11 -0.00013 -0.00088 0.00198
S12 0.00413 0.01477 -0.01227
Cl1 0.00230 -0.00093 -0.00035
Cl2 -0.00053 -0.00090 0.00063
Cl3 -0.00141 0.00153 -0.00329
Cl4 0.00060 0.00035 0.00163
Cl5 0.00087 0.00122 -0.00358
Cl6 0.00076 0.00007 -0.00382
Cl7 -0.00348 0.00082 -0.00447
Cl8 -0.00015 -0.00028 -0.00405
Cl9 0.00061 -0.00105 -0.00066
Cl10 0.00101 -0.00079 -0.00252
Cl11 -0.00144 -0.00082 -0.00010
Cl12 0.00033 0.00109 -0.00294
Ca1 -0.00284 0.00103 0.00169
Ca2 0.00219 0.00313 0.00278
Ca3 0.00033 0.00177 0.00079
Ca4 0.00004 -0.00044 0.00662
Ca5 -0.00196 -0.00349 0.00189
Ca6 0.00648 -0.00338 0.00457
Ca7 0.00130 -0.00468 0.00152
Ca8 -0.00521 -0.00034 0.00539
Ca9 0.00183 0.00235 0.00412
Ca10 -0.00007 -0.00031 0.00085
Ca11 0.00291 0.00318 0.00096
Ca12 0.00039 0.00135 0.00227

O12 moved by 0.01500 0.00000 0.00000
O1 -0.00304 0.00200 0.00036
O2 0.02898 -0.00714 0.00541
O3 0.02125 0.02221 -0.01174
O4 0.00439 0.00092 -0.00129
O5 -0.00702 -0.01189 -0.00182
O6 -0.00580 -0.00447 -0.00216
O7 0.01707 0.02199 0.00448
O8 0.00219 -0.00134 -0.00203
O9 0.03516 -0.01636 0.00212
O10 -0.00205 0.00104 -0.00026
O11 0.00124 -0.00183 -0.00041
O12 -0.33401 -0.00717 -0.15120
Al1 -0.02654 -0.00506 0.00853
Al2 -0.01733 0.00441 0.00174
Al3 -0.00431 -0.00683 0.00199
Al4 0.00068 -0.00199 0.00305
Al5 0.00754 -0.00740 -0.00313
Al6 0.00109 -0.00037 0.00430
Al7 0.14230 0.02603 0.07800
Al8 -0.00468 0.01393 0.00713
Al9 0.00283 0.00294 -0.00187
Al10 0.05318 0.03994 0.01865
Al11 -0.00137 0.00241 0.00084
Al12 0.08079 -0.06802 0.02996
S1 0.00150 0.00111 -0.00024
S2 0.00214 -0.00046 -0.00196
S3 -0.00021 0.00088 0.00004
S4 0.00168 0.00084 -0.00191
S5 -0.00096 -0.00071 -0.00149
S6 -0.00066 0.00011 0.00009
S7 0.00191 -0.00412 -0.00602
S8 -0.00026 0.00206 0.01182
S9 0.00346 0.00607 0.00805
S10 -0.00026 -0.00125 0.00041
S11 -0.00115 -0.00478 0.00624
S12 -0.00052 0.00061 -0.00021
Cl1 0.00223 -0.00040 0.00129
Cl2 -0.00060 -0.00133 0.00224
Cl3 -0.00258 0.00165 0.00023
Cl4 0.00035 0.00009 0.00349
Cl5 0.00049 0.00123 -0.00119
Cl6 0.00036 -0.00071 -0.00135
Cl7 -0.00197 0.00029 0.00002
Cl8 -0.00051 -0.00058 -0.00207
Cl9 0.00014 -0.00004 0.00151
Cl10 0.00166 -0.00060 -0.00008
Cl11 -0.00125 -0.00086 0.00176
Cl12 0.00137 0.00195 -0.00036
Ca1 0.00028 0.00151 -0.00146
Ca2 -0.00150 -0.00011 -0.00029
Ca3 -0.00031 0.00215 -0.00373
Ca4 -0.00047 -0.00126 0.00060
Ca5 -0.00036 -0.00232 -0.00021
Ca6 0.00700 0.00035 0.00145
Ca7 0.00198 -0.00209 -0.00210
Ca8 -0.00145 -0.00170 0.00003
Ca9 -0.00240 0.00044 -0.00257
Ca10 -0.00324 0.00084 -0.00224
Ca11 -0.00089 0.00368 -0.00156
Ca12 0.00248 -0.00045 0.00108

O12 moved by -0.01500 0.00000 0.00000
O1 -0.00263 -0.00085 0.00275
O2 -0.02830 0.00572 -0.00548
O3 -0.01515 -0.01787 0.00361
O4 -0.00033 0.00276 0.00085
O5 0.00095 0.01241 -0.00044
O6 0.00522 0.00270 0.00206
O7 -0.01995 -0.01663 0.00081
O8 -0.00279 -0.00012 -0.00150
O9 -0.03619 0.01636 -0.00211
O10 0.00024 -0.00156 0.00088
O11 0.00097 0.00034 0.00045
O12 0.32130 0.00355 0.14491
Al1 0.02073 0.00663 -0.00720
Al2 0.01260 -0.00515 -0.00273
Al3 0.00300 0.00524 -0.00194
Al4 0.00265 -0.00017 -0.00025
Al5 -0.00467 0.00648 -0.00302
Al6 0.00126 -0.00095 0.00166
Al7 -0.12496 -0.02663 -0.07016
Al8 0.00678 -0.00728 -0.00536
Al9 -0.00191 -0.00073 0.00024
Al10 -0.05010 -0.04794 -0.01515
Al11 -0.00107 -0.00207 -0.00282
Al12 -0.08078 0.07292 -0.02921
S1 -0.00192 0.00122 0.00067
S2 -0.00229 -0.00045 0.00127
S3 0.00014 -0.00179 0.00076
S4 -0.00065 -0.00035 0.00071
S5 -0.00071 0.00072 -0.00027
S6 0.00057 -0.00279 -0.00052
S7 -0.00354 0.00084 0.00770
S8 -0.00051 -0.00431 -0.01126
S9 -0.00124 -0.00683 -0.00874
S10 0.00071 -0.00028 0.00034
S11 0.00099 0.00454 -0.00488
S12 -0.00047 0.00041 0.00139
Cl1 0.00178 -0.00097 0.00060
Cl2 -0.00078 -0.00100 0.00152
Cl3 -0.00231 0.00132 -0.00088
Cl4 0.00043 -0.00008 0.00292
Cl5 0.00045 0.00142 -0.00227
Cl6 0.00040 -0.00093 -0.00262
Cl7 -0.00187 0.00039 -0.00061
Cl8 0.00036 0.00098 -0.00361
Cl9 0.00095 0.00098 -0.00033
Cl10 0.00142 -0.00058 -0.00072
Cl11 -0.00075 -0.00111 0.00022
Cl12 0.00120 0.00049 -0.00208
Ca1 -0.00069 0.00077 -0.00136
Ca2 0.00023 -0.00212 0.00092
Ca3 0.00023 0.00196 -0.00175
Ca4 -0.00040 -0.00091 0.00293
Ca5 0.00374 -0.00015 0.00168
Ca6 -0.00008 0.00063 0.00338
Ca7 -0.00302 -0.00061 0.00032
Ca8 -0.00095 -0.00213 0.00087
Ca9 -0.00265 0.00141 -0.00194
Ca10 0.00330 -0.00042 0.00214
Ca11 0.00239 -0.00028 0.00129
Ca12 -0.00132 0.00286 0.00130

O12 moved by -0.00317 0.01466 0.00001
O1 -0.00163 0.00566 0.00038
O2 -0.01514 -0.00696 -0.00560
O3 0.01921 0.00946 -0.00949
O4 0.00110 0.00694 -0.00093
O5 -0.01140 0.03743 -0.00136
O6 -0.00546 0.02537 0.00570
O7 0.01400 0.00994 0.00594
O8 -0.00206 0.00394 -0.00179
O9 -0.01982 -0.00104 -0.00096
O10 0.00070 0.00482 0.00032
O11 -0.00017 0.00880 -0.00081
O12 0.07063 -0.38810 0.02775
Al1 0.00033 0.01805 0.00058
Al2 -0.00267 -0.00338 0.00554
Al3 -0.00208 -0.00774 0.00359
Al4 0.00112 -0.00721 0.00161
Al5 -0.00563 -0.01053 -0.00763
Al6 0.00231 -0.00841 0.00276
Al7 -0.00045 0.03756 0.00047
Al8 0.01398 0.00033 -0.00475
Al9 -0.00193 -0.01149 0.00812
Al10 0.02956 0.11837 0.01960
Al11 0.00521 -0.00935 -0.00572
Al12 -0.08996 0.16113 -0.04176
S1 -0.00124 0.00059 -0.00208
S2 -0.00015 -0.00268 -0.00093
S3 -0.00013 0.00169 0.00041
S4 0.00113 0.00130 -0.00298
S5 -0.00107 0.00286 0.00004
S6 0.00035 0.00055 0.00194
S7 -0.00407 -0.00317 0.00844
S8 0.00267 -0.00720 0.00493
S9 0.00694 0.00026 0.00767
S10 0.00005 0.00033 -0.00284
S11 -0.00640 0.00460 -0.01545
S12 -0.00089 0.00168 0.00274
Cl1 0.00218 -0.00151 0.00116
Cl2 -0.00062 -0.00148 0.00182
Cl3 -0.00254 0.00150 -0.00009
Cl4 0.00038 0.00034 0.00312
Cl5 0.00030 0.00188 -0.00207
Cl6 0.00029 -0.00043 -0.00152
Cl7 -0.00196 0.00096 0.00021
Cl8 -0.00032 -0.00067 -0.00262
Cl9 0.00131 0.00166 -0.00049
Cl10 0.00138 -0.00038 -0.00071
Cl11 -0.00101 -0.00226 0.00123
Cl12 0.00135 0.00135 -0.00101
Ca1 -0.00043 0.00167 -0.00020
Ca2 0.00087 -0.00549 0.00115
Ca3 0.00007 0.00232 -0.00295
Ca4 -0.00046 -0.00197 0.00137
Ca5 0.00159 -0.00108 -0.00044
Ca6 0.00388 -0.00210 -0.00047
Ca7 -0.00020 -0.00099 -0.00173
Ca8 -0.00132 -0.00376 -0.00004
Ca9 -0.00217 -0.00144 -0.00262
Ca10 0.00221 0.00775 -0.00052
Ca11 0.00060 0.00403 0.00104
Ca12 -0.00227 0.00571 0.00287

O12 moved by 0.00317 -0.01466 -0.00001
O1 -0.00399 -0.00451 0.00273
O2 0.01532 0.00586 0.00536
O3 -0.01311 -0.00464 0.00125
O4 0.00291 -0.00332 0.00049
O5 0.00565 -0.03796 -0.00090
O6 0.00473 -0.02643 -0.00568
O7 -0.01686 -0.00502 -0.00073
O8 0.00153 -0.00536 -0.00171
O9 0.01937 0.00048 0.00101
O10 -0.00256 -0.00533 0.00032
O11 0.00237 -0.01031 0.00088
O12 -0.05751 0.38820 -0.01782
Al1 -0.00617 -0.01650 0.00087
Al2 -0.00200 0.00276 -0.00665
Al3 0.00077 0.00607 -0.00356
Al4 0.00222 0.00506 0.00119
Al5 0.00823 0.00965 0.00144
Al6 -0.00002 0.00709 0.00321
Al7 0.00605 -0.04158 -0.00188
Al8 -0.01211 0.00608 0.00644
Al9 0.00292 0.01379 -0.00990
Al10 -0.03203 -0.13430 -0.01862
Al11 -0.00749 0.00966 0.00366
Al12 0.08159 -0.14805 0.03870
S1 0.00081 0.00173 0.00256
S2 -0.00001 0.00176 0.00019
S3 0.00006 -0.00260 0.00038
S4 -0.00009 -0.00079 0.00176
S5 -0.00060 -0.00285 -0.00182
S6 -0.00042 -0.00324 -0.00235
S7 0.00247 -0.00005 -0.00672
S8 -0.00340 0.00487 -0.00452
S9 -0.00478 -0.00092 -0.00832
S10 0.00039 -0.00185 0.00364
S11 0.00611 -0.00481 0.01661
S12 -0.00012 -0.00067 -0.00152
Cl1 0.00183 0.00013 0.00072
Cl2 -0.00076 -0.00084 0.00193
Cl3 -0.00235 0.00146 -0.00056
Cl4 0.00040 -0.00033 0.00328
Cl5 0.00064 0.00077 -0.00140
Cl6 0.00047 -0.00121 -0.00245
Cl7 -0.00189 -0.00028 -0.00080
Cl8 0.00018 0.00109 -0.00306
Cl9 -0.00021 -0.00072 0.00167
Cl10 0.00170 -0.00080 -0.00008
Cl11 -0.00099 0.00030 0.00074
Cl12 0.00122 0.00108 -0.00144
Ca1 0.00004 0.00060 -0.00263
Ca2 -0.00212 0.00324 -0.00051
Ca3 -0.00016 0.00178 -0.00252
Ca4 -0.00040 -0.00020 0.00218
Ca5 0.00181 -0.00134 0.00193
Ca6 0.00305 0.00307 0.00532
Ca7 -0.00086 -0.00168 -0.00002
Ca8 -0.00109 -0.00008 0.00096
Ca9 -0.00288 0.00329 -0.00190
Ca10 -0.00213 -0.00731 0.00041
Ca11 0.00089 -0.00067 -0.00129
Ca12 0.00340 -0.00330 -0.00048

O12 moved by -0.00206 -0.00226 0.01468
O1 -0.00253 0.00078 -0.00106
O2 0.00303 -0.00164 -0.00612
O3 -0.00898 -0.01047 -0.00714
O4 0.00141 0.00125 -0.00312
O5 -0.00057 -0.00467 -0.00890
O6 -0.00091 0.00047 -0.00572
O7 -0.00283 0.00160 -0.00557
O8 -0.00125 -0.00166 -0.00540
O9 -0.00190 0.00410 -0.00918
O10 -0.00104 -0.00200 -0.00247
O11 0.00169 -0.00113 -0.00218
O12 -0.10159 0.05220 -0.15223
Al1 0.00318 -0.00204 0.00506
Al2 -0.00235 -0.00079 0.00497
Al3 0.00065 0.00375 0.00275
Al4 0.00156 -0.00043 0.00582
Al5 0.00066 -0.00112 0.00219
Al6 0.00087 -0.00012 0.00716
Al7 0.05679 0.00623 0.06263
Al8 0.00042 0.00228 0.01092
Al9 0.00037 0.00317 0.00162
Al10 0.00485 -0.00152 0.03335
Al11 -0.00053 0.00021 0.00269
Al12 0.03055 -0.05089 0.04740
S1 0.00059 0.00066 -0.00141
S2 0.00019 -0.00040 -0.00060
S3 0.00013 0.00016 -0.00090
S4 0.00046 -0.00066 -0.00042
S5 -0.00106 -0.00040 -0.00241
S6 -0.00012 -0.00030 -0.00205
S7 -0.00413 0.00170 0.00297
S8 0.01023 0.00662 0.02241
S9 0.00492 0.00538 0.00108
S10 0.00024 -0.00209 -0.00003
S11 0.00853 -0.01191 0.01363
S12 -0.00036 0.00144 -0.00070
Cl1 0.00166 -0.00037 0.00277
Cl2 -0.00062 -0.00179 0.00346
Cl3 -0.00277 0.00213 0.00140
Cl4 0.00031 -0.00008 0.00430
Cl5 0.00061 0.00085 -0.00032
Cl6 0.00026 -0.00069 -0.00077
Cl7 -0.00171 0.00062 0.00083
Cl8 -0.00073 -0.00101 -0.00129
Cl9 -0.00020 -0.00070 0.00231
Cl10 0.00184 -0.00057 0.00075
Cl11 -0.00060 -0.00029 0.00271
Cl12 0.00155 0.00271 0.00062
Ca1 0.00019 0.00224 -0.00288
Ca2 -0.00258 0.00234 -0.00115
Ca3 -0.00015 0.00196 -0.00612
Ca4 -0.00061 -0.00142 -0.00153
Ca5 -0.00109 -0.00505 0.00000
Ca6 0.00390 -0.00147 0.00084
Ca7 0.00294 -0.00335 -0.00472
Ca8 -0.00093 -0.00138 -0.00054
Ca9 -0.00261 0.00086 -0.00303
Ca10 -0.00167 0.00000 -0.00191
Ca11 -0.00111 0.00591 -0.00235
Ca12 0.00293 0.00086 -0.00251

O12 moved by 0.00206 0.00226 -0.01468
O1 -0.00312 0.00034 0.00418
O2 -0.00297 0.00046 0.00579
O3 0.01506 0.01512 -0.00119
O4 0.00263 0.00235 0.00269
O5 -0.00540 0.00523 0.00662
O6 0.00033 -0.00219 0.00563
O7 -0.00026 0.00333 0.01073
O8 0.00066 0.00023 0.00189
O9 0.00172 -0.00466 0.00925
O10 -0.00077 0.00150 0.00310
O11 0.00052 -0.00036 0.00222
O12 0.09641 -0.05244 0.15157
Al1 -0.00897 0.00356 -0.00349
Al2 -0.00235 0.00019 -0.00615
Al3 -0.00196 -0.00540 -0.00269
Al4 0.00177 -0.00171 -0.00305
Al5 0.00212 0.00029 -0.00829
Al6 0.00146 -0.00121 -0.00123
Al7 -0.04769 -0.00926 -0.06301
Al8 0.00167 0.00417 -0.00932
Al9 0.00055 -0.00096 -0.00324
Al10 -0.00159 -0.00377 -0.02913
Al11 -0.00188 0.00017 -0.00465
Al12 -0.03009 0.05217 -0.04443
S1 -0.00102 0.00166 0.00191
S2 -0.00034 -0.00053 -0.00016
S3 -0.00020 -0.00108 0.00172
S4 0.00058 0.00115 -0.00081
S5 -0.00061 0.00042 0.00066
S6 0.00003 -0.00238 0.00159
S7 0.00256 -0.00500 -0.00126
S8 -0.01070 -0.00870 -0.02137
S9 -0.00278 -0.00614 -0.00172
S10 0.00020 0.00055 0.00077
S11 -0.00895 0.01196 -0.01259
S12 -0.00064 -0.00041 0.00186
Cl1 0.00234 -0.00100 -0.00089
Cl2 -0.00075 -0.00053 0.00030
Cl3 -0.00211 0.00084 -0.00204
Cl4 0.00047 0.00009 0.00209
Cl5 0.00033 0.00180 -0.00315
Cl6 0.00050 -0.00095 -0.00320
Cl7 -0.00214 0.00006 -0.00142
Cl8 0.00057 0.00141 -0.00438
Cl9 0.00130 0.00165 -0.00114
Cl10 0.00124 -0.00061 -0.00155
Cl11 -0.00140 -0.00168 -0.00074
Cl12 0.00101 -0.00025 -0.00306
Ca1 -0.00059 0.00004 0.00007
Ca2 0.00133 -0.00460 0.00178
Ca3 0.00006 0.00215 0.00064
Ca4 -0.00026 -0.00077 0.00506
Ca5 0.00443 0.00256 0.00150
Ca6 0.00302 0.00245 0.00399
Ca7 -0.00393 0.00064 0.00294
Ca8 -0.00149 -0.00246 0.00143
Ca9 -0.00244 0.00098 -0.00147
Ca10 0.00175 0.00044 0.00179
Ca11 0.00258 -0.00248 0.00210
Ca12 -0.00181 0.00156 0.00490

Al1 moved by 0.01500 0.00000 0.00000
O1 -0.00252 0.00113 0.00127
O2 0.11816 0.02349 0.03323
O3 0.09053 -0.07195 -0.02651
O4 0.00377 -0.00011 -0.00020
O5 -0.01542 -0.00338 -0.00100
O6 -0.00339 -0.00328 -0.00044
O7 -0.00557 0.01426 0.00055
O8 0.00581 -0.00665 -0.00185
O9 0.03993 0.01432 -0.01288
O10 -0.00248 0.00564 0.00135
O11 0.00021 -0.00139 0.00015
O12 -0.02550 -0.00058 0.00291
Al1 -0.31526 0.04899 0.01608
Al2 -0.01576 -0.00597 0.00454
Al3 -0.01943 -0.01629 0.00350
Al4 -0.00011 -0.00235 0.00026
Al5 0.00560 -0.00409 -0.00386
Al6 0.00243 0.00107 0.00347
Al7 0.06398 -0.02502 -0.00039
Al8 0.01235 0.03293 0.02597
Al9 0.00571 0.00094 -0.00149
Al10 0.03243 -0.01874 -0.02284
Al11 -0.00081 0.00249 0.00040
Al12 0.01289 0.01645 -0.01323
S1 0.00162 0.00126 0.00086
S2 0.01553 -0.00163 -0.00606
S3 -0.00004 0.00001 0.00089
S4 0.00459 -0.00026 -0.00156
S5 -0.00103 -0.00058 -0.00115
S6 -0.00026 -0.00072 0.00011
S7 -0.00331 -0.00259 -0.00657
S8 -0.00583 0.00129 0.00458
S9 0.00082 0.00066 0.00686
S10 -0.00161 -0.00055 -0.00021
S11 -0.00070 -0.00085 0.00248
S12 -0.00050 0.00088 -0.00052
Cl1 0.00225 -0.00049 0.00093
Cl2 -0.00086 -0.00125 0.00204
Cl3 -0.00294 0.00158 -0.00019
Cl4 0.00037 0.00004 0.00336
Cl5 0.00044 0.00129 -0.00147
Cl6 0.00036 -0.00079 -0.00168
Cl7 -0.00197 0.00024 -0.00024
Cl8 0.00029 -0.00038 -0.00249
Cl9 0.00045 0.00039 0.00085
Cl10 0.00159 -0.00063 -0.00056
Cl11 -0.00146 -0.00101 0.00133
Cl12 0.00171 0.00180 -0.00082
Ca1 -0.00056 0.00130 -0.00076
Ca2 -0.00068 -0.00073 -0.00009
Ca3 -0.00014 0.00223 -0.00294
Ca4 -0.00042 -0.00113 0.00136
Ca5 0.00146 -0.00127 -0.00087
Ca6 0.00599 0.00099 0.00195
Ca7 -0.00007 -0.00216 -0.00013
Ca8 -0.00154 -0.00180 0.00021
Ca9 -0.00198 0.00046 -0.00219
Ca10 -0.00235 0.00040 -0.00117
Ca11 0.00175 0.00248 -0.00648
Ca12 0.00147 -0.00035 0.00128

Al1 moved by -0.01500 0.00000 0.00000
O1 -0.00314 -0.00002 0.00186
O2 -0.13074 -0.02864 -0.03882
O3 -0.08230 0.07141 0.01696
O4 0.00024 0.00379 -0.00023
O5 0.00945 0.00385 -0.00123
O6 0.00288 0.00159 0.00039
O7 0.00248 -0.00945 0.00468
O8 -0.00643 0.00524 -0.00166
O9 -0.04069 -0.01500 0.01300
O10 0.00067 -0.00624 -0.00072
O11 0.00201 -0.00011 -0.00009
O12 0.02177 0.00300 -0.00231
Al1 0.32146 -0.03752 -0.00630
Al2 0.01135 0.00524 -0.00563
Al3 0.01820 0.01491 -0.00350
Al4 0.00347 0.00022 0.00253
Al5 -0.00285 0.00333 -0.00227
Al6 -0.00011 -0.00239 0.00247
Al7 -0.05758 0.02152 -0.00014
Al8 -0.01038 -0.02656 -0.02444
Al9 -0.00483 0.00129 -0.00020
Al10 -0.02959 0.01184 0.02643
Al11 -0.00162 -0.00215 -0.00242
Al12 -0.01196 -0.01564 0.01523
S1 -0.00208 0.00107 -0.00040
S2 -0.01562 0.00035 0.00409
S3 -0.00003 -0.00093 -0.00009
S4 -0.00359 0.00075 0.00036
S5 -0.00063 0.00059 -0.00061
S6 0.00018 -0.00198 -0.00056
S7 0.00170 -0.00066 0.00833
S8 0.00518 -0.00358 -0.00406
S9 0.00139 -0.00135 -0.00752
S10 0.00206 -0.00095 0.00097
S11 0.00047 0.00066 -0.00120
S12 -0.00049 0.00014 0.00172
Cl1 0.00175 -0.00089 0.00095
Cl2 -0.00052 -0.00108 0.00172
Cl3 -0.00195 0.00139 -0.00046
Cl4 0.00042 -0.00003 0.00304
Cl5 0.00049 0.00136 -0.00200
Cl6 0.00040 -0.00085 -0.00230
Cl7 -0.00188 0.00044 -0.00035
Cl8 -0.00043 0.00080 -0.00320
Cl9 0.00065 0.00056 0.00032
Cl10 0.00149 -0.00055 -0.00024
Cl11 -0.00054 -0.00096 0.00064
Cl12 0.00085 0.00064 -0.00163
Ca1 0.00014 0.00098 -0.00205
Ca2 -0.00058 -0.00152 0.00073
Ca3 0.00005 0.00188 -0.00253
Ca4 -0.00044 -0.00104 0.00218
Ca5 0.00197 -0.00118 0.00237
Ca6 0.00091 0.00000 0.00290
Ca7 -0.00103 -0.00052 -0.00161
Ca8 -0.00087 -0.00204 0.00069
Ca9 -0.00307 0.00139 -0.00231
Ca10 0.00244 0.00002 0.00109
Ca11 -0.00023 0.00087 0.00630
Ca12 -0.00033 0.00277 0.00110

Al1 moved by -0.00317 0.01466 0.00001
O1 -0.00269 -0.00504 0.00212
O2 -0.00176 0.03943 0.00907
O3 -0.08207 0.14491 0.02200
O4 0.00373 -0.00952 0.00064
O5 0.00512 -0.00031 -0.00449
O6 -0.00553 -0.00778 -0.00161
O7 0.00948 -0.00163 0.00285
O8 -0.00758 -0.00955 -0.00694
O9 0.00691 0.08561 -0.04718
O10 0.00220 -0.01249 -0.00269
O11 0.00075 -0.00678 0.00032
O12 -0.00246 0.01765 -0.00148
Al1 0.09996 -0.34043 -0.02008
Al2 -0.01832 0.02704 -0.02227
Al3 0.00521 0.05291 -0.00388
Al4 0.00067 0.00839 0.00323
Al5 0.00151 0.00811 0.00015
Al6 0.00247 0.00759 0.00508
Al7 -0.01721 -0.01587 -0.00446
Al8 0.01147 0.00091 0.00970
Al9 -0.00500 0.00964 -0.00189
Al10 -0.02972 -0.01056 0.03147
Al11 0.00079 0.01184 0.00098
Al12 0.02943 0.00035 -0.01022
S1 0.00169 -0.00007 0.00619
S2 -0.00412 0.01986 0.03371
S3 -0.00003 -0.00265 -0.00007
S4 -0.00325 -0.00470 0.01178
S5 -0.00108 -0.00199 -0.00231
S6 0.00051 -0.00461 -0.00190
S7 -0.00074 0.00073 -0.00136
S8 0.00084 0.00111 0.00006
S9 0.00148 0.00177 -0.01127
S10 0.00198 -0.00233 0.00378
S11 -0.00372 0.00027 0.00645
S12 -0.00172 -0.00319 -0.00154
Cl1 0.00162 0.00001 0.00111
Cl2 -0.00043 0.00106 0.00114
Cl3 -0.00199 0.00096 -0.00091
Cl4 0.00044 -0.00088 0.00445
Cl5 0.00046 0.00066 -0.00151
Cl6 0.00038 -0.00120 -0.00231
Cl7 -0.00186 -0.00013 -0.00079
Cl8 -0.00068 0.00189 -0.00315
Cl9 0.00050 -0.00029 0.00113
Cl10 0.00171 -0.00074 0.00049
Cl11 -0.00072 0.00014 0.00046
Cl12 0.00085 0.00032 -0.00174
Ca1 -0.00125 -0.00209 -0.00540
Ca2 -0.00040 0.00177 -0.00033
Ca3 0.00003 0.00106 -0.00299
Ca4 -0.00054 0.00043 0.00229
Ca5 -0.00068 0.00262 0.00438
Ca6 0.00205 0.00207 0.00421
Ca7 0.00210 0.00122 0.00225
Ca8 -0.00135 -0.00023 0.00089
Ca9 -0.00077 0.00633 -0.00270
Ca10 0.00082 -0.00573 -0.00167
Ca11 -0.00019 -0.00587 -0.00306
Ca12 0.00072 -0.00192 -0.00021

Al1 moved by 0.00317 -0.01466 -0.00001
O1 -0.00296 0.00616 0.00101
O2 0.00302 -0.04027 -0.00900
O3 0.09849 -0.15319 -0.03407
O4 0.00030 0.01314 -0.00103
O5 -0.01108 0.00071 0.00225
O6 0.00496 0.00613 0.00157
O7 -0.01238 0.00659 0.00238
O8 0.00709 0.00813 0.00349
O9 -0.00527 -0.08100 0.04217
O10 -0.00405 0.01191 0.00335
O11 0.00146 0.00528 -0.00025
O12 -0.00104 -0.01519 0.00187
Al1 -0.11966 0.35062 0.03105
Al2 0.01369 -0.02750 0.02076
Al3 -0.00629 -0.05529 0.00378
Al4 0.00267 -0.01052 -0.00047
Al5 0.00121 -0.00891 -0.00627
Al6 -0.00016 -0.00893 0.00082
Al7 0.02420 0.01185 0.00403
Al8 -0.00948 0.00580 -0.00804
Al9 0.00591 -0.00734 0.00017
Al10 0.03267 0.00418 -0.02762
Al11 -0.00316 -0.01145 -0.00300
Al12 -0.02827 0.00007 0.01241
S1 -0.00213 0.00240 -0.00570
S2 0.00417 -0.02132 -0.03476
S3 -0.00004 0.00173 0.00089
S4 0.00435 0.00532 -0.01317
S5 -0.00059 0.00200 0.00056
S6 -0.00059 0.00196 0.00145
S7 -0.00089 -0.00400 0.00303
S8 -0.00148 -0.00330 0.00062
S9 0.00068 -0.00247 0.01068
S10 -0.00154 0.00079 -0.00300
S11 0.00346 -0.00044 -0.00519
S12 0.00071 0.00422 0.00270
Cl1 0.00238 -0.00138 0.00076
Cl2 -0.00095 -0.00340 0.00260
Cl3 -0.00290 0.00202 0.00027
Cl4 0.00034 0.00091 0.00192
Cl5 0.00048 0.00199 -0.00196
Cl6 0.00038 -0.00044 -0.00167
Cl7 -0.00198 0.00081 0.00019
Cl8 0.00053 -0.00150 -0.00252
Cl9 0.00060 0.00124 0.00004
Cl10 0.00137 -0.00044 -0.00130
Cl11 -0.00129 -0.00211 0.00151
Cl12 0.00172 0.00214 -0.00070
Ca1 0.00090 0.00440 0.00264
Ca2 -0.00085 -0.00403 0.00097
Ca3 -0.00012 0.00305 -0.00246
Ca4 -0.00032 -0.00262 0.00126
Ca5 0.00404 -0.00514 -0.00283
Ca6 0.00488 -0.00106 0.00064
Ca7 -0.00314 -0.00394 -0.00403
Ca8 -0.00106 -0.00361 0.00001
Ca9 -0.00432 -0.00453 -0.00179
Ca10 -0.00075 0.00615 0.00159
Ca11 0.00166 0.00937 0.00278
Ca12 0.00042 0.00432 0.00261

Al1 moved by -0.00206 -0.00226 0.01468
O1 -0.00350 0.00136 0.00488
O2 0.01315 0.00592 0.04087
O3 -0.01897 0.01267 0.03108
O4 0.00041 0.01287 0.00313
O5 -0.00296 -0.00441 0.00247
O6 0.00660 0.00794 0.00724
O7 -0.00961 0.00692 0.01149
O8 -0.00018 -0.00466 0.00235
O9 -0.02058 -0.05944 0.07520
O10 -0.00092 -0.00103 0.00475
O11 0.00035 -0.00045 0.00493
O12 0.01004 0.00054 0.00556
Al1 0.04442 0.01766 -0.31891
Al2 0.01842 -0.02776 0.00989
Al3 0.00546 0.00132 -0.01735
Al4 0.00336 -0.00379 -0.00147
Al5 -0.00001 -0.00464 -0.01361
Al6 0.00204 -0.00006 -0.00022
Al7 0.00189 -0.00543 -0.02648
Al8 0.00960 0.01336 0.00206
Al9 -0.00061 0.00355 -0.01018
Al10 -0.01601 0.01286 0.00414
Al11 -0.00269 -0.00699 -0.01494
Al12 -0.03051 -0.01594 0.01030
S1 -0.00260 0.00352 -0.00479
S2 -0.00692 0.03285 0.15302
S3 -0.00021 -0.00074 -0.00006
S4 -0.00021 0.00636 0.00130
S5 -0.00060 -0.00017 -0.00081
S6 0.00102 -0.00113 0.00587
S7 -0.00202 -0.00271 -0.00051
S8 0.00225 -0.00152 0.00888
S9 0.00451 -0.00442 -0.00452
S10 0.00101 0.00046 0.00517
S11 0.00273 0.00180 -0.00487
S12 -0.00210 -0.00416 0.00663
Cl1 0.00264 -0.00143 -0.00226
Cl2 -0.00024 0.00137 -0.00196
Cl3 -0.00109 -0.00137 -0.00465
Cl4 0.00057 0.00056 0.00134
Cl5 0.00075 0.00214 -0.00441
Cl6 0.00057 -0.00072 -0.00426
Cl7 -0.00224 -0.00025 -0.00271
Cl8 -0.00127 0.00131 -0.00460
Cl9 0.00061 0.00129 -0.00158
Cl10 0.00127 -0.00044 -0.00154
Cl11 -0.00167 -0.00146 -0.00196
Cl12 0.00035 -0.00061 -0.00302
Ca1 0.00229 -0.00359 0.00156
Ca2 -0.00079 -0.00341 0.00343
Ca3 -0.00045 0.00120 0.00302
Ca4 -0.00117 -0.00017 0.00746
Ca5 -0.00477 0.01024 0.00100
Ca6 0.00209 0.00258 0.00617
Ca7 0.00891 0.00633 0.00655
Ca8 -0.00102 -0.00262 0.00340
Ca9 -0.00330 0.00035 -0.00167
Ca10 0.00066 0.00037 0.00780
Ca11 -0.00916 -0.00611 0.00456
Ca12 0.00042 0.00195 0.00584

Al1 moved by 0.00206 0.00226 -0.01468
O1 -0.00216 -0.00023 -0.00177
O2 -0.01241 -0.00690 -0.04060
O3 0.02456 -0.00713 -0.03869
O4 0.00361 -0.00921 -0.00356
O5 -0.00301 0.00483 -0.00476
O6 -0.00719 -0.00960 -0.00730
O7 0.00654 -0.00185 -0.00633
O8 -0.00042 0.00313 -0.00589
O9 0.02211 0.06614 -0.07999
O10 -0.00089 0.00043 -0.00413
O11 0.00186 -0.00107 -0.00487
O12 -0.01362 0.00196 -0.00526
Al1 -0.05211 -0.02837 0.31378
Al2 -0.02313 0.02730 -0.01097
Al3 -0.00671 -0.00264 0.01723
Al4 -0.00002 0.00166 0.00430
Al5 0.00279 0.00375 0.00745
Al6 0.00031 -0.00123 0.00619
Al7 0.00544 0.00164 0.02601
Al8 -0.00757 -0.00686 -0.00019
Al9 0.00151 -0.00125 0.00846
Al10 0.01896 -0.01942 0.00005
Al11 0.00030 0.00732 0.01290
Al12 0.03186 0.01664 -0.00804
S1 0.00217 -0.00121 0.00526
S2 0.00653 -0.03039 -0.14378
S3 0.00014 -0.00016 0.00085
S4 0.00124 -0.00576 -0.00251
S5 -0.00107 0.00018 -0.00097
S6 -0.00111 -0.00153 -0.00629
S7 0.00041 -0.00053 0.00220
S8 -0.00286 -0.00070 -0.00817
S9 -0.00242 0.00380 0.00392
S10 -0.00055 -0.00199 -0.00437
S11 -0.00300 -0.00200 0.00612
S12 0.00108 0.00514 -0.00543
Cl1 0.00136 0.00005 0.00414
Cl2 -0.00113 -0.00370 0.00571
Cl3 -0.00380 0.00437 0.00402
Cl4 0.00022 -0.00054 0.00505
Cl5 0.00019 0.00051 0.00094
Cl6 0.00019 -0.00092 0.00029
Cl7 -0.00161 0.00093 0.00213
Cl8 0.00111 -0.00092 -0.00107
Cl9 0.00049 -0.00035 0.00276
Cl10 0.00181 -0.00074 0.00075
Cl11 -0.00033 -0.00051 0.00394
Cl12 0.00221 0.00306 0.00059
Ca1 -0.00266 0.00585 -0.00435
Ca2 -0.00047 0.00116 -0.00279
Ca3 0.00036 0.00291 -0.00849
Ca4 0.00031 -0.00202 -0.00392
Ca5 0.00812 -0.01270 0.00052
Ca6 0.00485 -0.00160 -0.00135
Ca7 -0.00992 -0.00900 -0.00827
Ca8 -0.00139 -0.00122 -0.00250
Ca9 -0.00177 0.00148 -0.00283
Ca10 -0.00060 0.00007 -0.00797
Ca11 0.01055 0.00951 -0.00476
Ca12 0.00071 0.00046 -0.00346

Al2 moved by 0.01500 0.00000 0.00000
O1 -0.00426 0.01185 0.00132
O2 0.00915 -0.00699 -0.00018
O3 0.00272 0.00803 -0.00588
O4 0.04952 0.03408 0.01819
O5 -0.00418 -0.00037 -0.00100
O6 -0.02234 -0.00283 -0.00275
O7 0.12979 0.02009 -0.06661
O8 -0.00023 0.00031 -0.00183
O9 0.08933 -0.05298 0.03268
O10 0.00114 -0.00295 -0.00055
O11 -0.00198 -0.00257 -0.00007
O12 -0.01667 -0.00233 -0.00249
Al1 -0.01645 -0.01850 0.01704
Al2 -0.35331 0.01296 0.00256
Al3 -0.00378 -0.00292 0.00105
Al4 -0.01529 -0.00055 -0.00346
Al5 0.03587 -0.02987 -0.02359
Al6 0.00697 -0.00306 0.00374
Al7 0.02142 0.03092 -0.01626
Al8 0.00119 0.00521 0.00179
Al9 0.00168 0.00268 0.00018
Al10 0.00633 -0.00461 0.00178
Al11 0.01496 0.01517 0.01375
Al12 0.06293 -0.00957 0.00258
S1 0.01935 -0.00100 0.02636
S2 0.00247 0.00023 -0.00480
S3 0.00164 -0.00020 0.00218
S4 0.00094 0.00120 -0.00087
S5 -0.00164 -0.00034 -0.00109
S6 -0.00179 0.00288 0.00437
S7 -0.00133 -0.00281 -0.00020
S8 -0.00345 -0.00389 0.00680
S9 0.00028 0.00116 0.00144
S10 -0.00004 -0.00127 -0.00019
S11 -0.00867 0.00159 0.01017
S12 -0.00174 -0.00016 -0.00288
Cl1 0.00180 -0.00130 0.00054
Cl2 -0.00057 -0.00100 0.00183
Cl3 -0.00225 0.00143 -0.00032
Cl4 0.00040 0.00013 0.00339
Cl5 0.00050 0.00215 -0.00218
Cl6 0.00039 -0.00073 -0.00167
Cl7 -0.00185 0.00032 -0.00020
Cl8 -0.00044 -0.00028 -0.00224
Cl9 0.00039 -0.00039 0.00156
Cl10 0.00151 -0.00063 -0.00037
Cl11 -0.00073 -0.00041 0.00167
Cl12 0.00104 0.00137 -0.00089
Ca1 -0.00010 0.00119 -0.00130
Ca2 -0.00397 -0.00082 -0.00405
Ca3 -0.00048 0.00212 -0.00301
Ca4 -0.00074 -0.00132 0.00156
Ca5 -0.00133 -0.00108 -0.00229
Ca6 0.00458 0.00041 0.00216
Ca7 0.00182 -0.00225 -0.00101
Ca8 -0.00090 -0.00215 0.00048
Ca9 -0.00069 0.00078 -0.00278
Ca10 -0.00418 0.00075 -0.00545
Ca11 -0.00069 0.00249 -0.00068
Ca12 0.00600 0.00066 0.00196

Al2 moved by -0.01500 0.00000 0.00000
O1 -0.00141 -0.01088 0.00177
O2 -0.00908 0.00579 -0.00011
O3 0.00349 -0.00336 -0.00239
O4 -0.04569 -0.02947 -0.01815
O5 -0.00178 0.00085 -0.00125
O6 0.02169 0.00111 0.00256
O7 -0.14364 -0.01734 0.08022
O8 -0.00036 -0.00177 -0.00170
O9 -0.08535 0.04715 -0.02942
O10 -0.00299 0.00250 0.00119
O11 0.00427 0.00109 0.00010
O12 0.01325 0.00483 0.00282
Al1 0.01066 0.02013 -0.01562
Al2 0.35476 -0.00660 -0.01747
Al3 0.00251 0.00130 -0.00099
Al4 0.01886 -0.00182 0.00629
Al5 -0.03327 0.02915 0.01793
Al6 -0.00470 0.00180 0.00223
Al7 -0.01443 -0.03464 0.01609
Al8 0.00088 0.00127 -0.00013
Al9 -0.00077 -0.00047 -0.00184
Al10 -0.00356 -0.00181 0.00215
Al11 -0.01754 -0.01459 -0.01562
Al12 -0.06097 0.00955 -0.00004
S1 -0.01944 0.00325 -0.02526
S2 -0.00262 -0.00116 0.00408
S3 -0.00172 -0.00070 -0.00141
S4 0.00009 -0.00071 -0.00034
S5 -0.00002 0.00033 -0.00067
S6 0.00170 -0.00556 -0.00484
S7 -0.00031 -0.00045 0.00193
S8 0.00281 0.00164 -0.00611
S9 0.00191 -0.00184 -0.00209
S10 0.00048 -0.00026 0.00095
S11 0.00821 -0.00166 -0.00865
S12 0.00076 0.00117 0.00408
Cl1 0.00220 -0.00008 0.00135
Cl2 -0.00080 -0.00133 0.00193
Cl3 -0.00263 0.00153 -0.00032
Cl4 0.00039 -0.00011 0.00301
Cl5 0.00044 0.00050 -0.00129
Cl6 0.00037 -0.00090 -0.00230
Cl7 -0.00199 0.00036 -0.00039
Cl8 0.00028 0.00067 -0.00342
Cl9 0.00069 0.00132 -0.00036
Cl10 0.00157 -0.00055 -0.00042
Cl11 -0.00127 -0.00153 0.00032
Cl12 0.00153 0.00108 -0.00155
Ca1 -0.00029 0.00109 -0.00152
Ca2 0.00263 -0.00135 0.00465
Ca3 0.00039 0.00198 -0.00248
Ca4 -0.00013 -0.00086 0.00196
Ca5 0.00470 -0.00141 0.00376
Ca6 0.00233 0.00058 0.00268
Ca7 -0.00284 -0.00045 -0.00077
Ca8 -0.00149 -0.00168 0.00042
Ca9 -0.00437 0.00106 -0.00173
Ca10 0.00416 -0.00035 0.00535
Ca11 0.00217 0.00093 0.00042
Ca12 -0.00474 0.00173 0.00037

Al2 moved by -0.00317 0.01466 0.00001
O1 0.01057 -0.00842 0.00071
O2 -0.00732 -0.01030 0.00397
O3 0.00497 -0.00748 -0.00259
O4 0.02601 0.12022 0.03105
O5 -0.00388 -0.00518 -0.00022
O6 -0.00094 0.01295 0.00071
O7 -0.01151 0.04066 0.00453
O8 0.00006 -0.00817 -0.00195
O9 -0.06468 0.09181 -0.03999
O10 0.00022 -0.01081 -0.00276
O11 -0.00397 -0.00819 -0.00195
O12 0.00612 -0.00013 0.00060
Al1 -0.00538 0.03089 -0.02680
Al2 0.07527 -0.30615 0.01178
Al3 -0.00180 0.00801 0.00096
Al4 -0.00815 0.04902 -0.00645
Al5 -0.02147 -0.00765 0.01265
Al6 -0.00168 0.00748 -0.00041
Al7 0.01506 -0.00695 -0.01068
Al8 0.00293 0.01425 0.00407
Al9 0.00167 0.00984 0.00091
Al10 -0.00133 0.00430 0.00340
Al11 0.02600 -0.00293 0.01944
Al12 -0.03593 -0.01550 0.00771
S1 -0.00517 0.01805 -0.01099
S2 -0.00084 -0.00059 0.00768
S3 0.00069 -0.00414 0.00869
S4 0.00047 -0.00180 -0.00034
S5 -0.00046 -0.00161 0.00159
S6 0.00164 -0.00077 -0.00436
S7 -0.00233 -0.00369 -0.00245
S8 -0.00058 0.00093 0.00163
S9 0.00249 -0.00359 -0.00337
S10 0.00016 -0.00274 -0.00052
S11 0.00323 0.00380 -0.00512
S12 -0.00246 0.00278 -0.00537
Cl1 0.00193 0.00014 0.00127
Cl2 -0.00079 -0.00179 0.00235
Cl3 -0.00256 0.00222 -0.00032
Cl4 0.00038 -0.00032 0.00309
Cl5 0.00068 0.00217 -0.00200
Cl6 0.00037 -0.00148 -0.00146
Cl7 -0.00177 0.00004 0.00000
Cl8 0.00001 0.00000 -0.00267
Cl9 0.00047 0.00161 -0.00010
Cl10 0.00157 -0.00098 -0.00071
Cl11 -0.00115 -0.00115 0.00038
Cl12 0.00114 0.00189 -0.00167
Ca1 -0.00069 0.00231 -0.00142
Ca2 0.00142 -0.00393 -0.00411
Ca3 0.00038 0.00284 -0.00253
Ca4 -0.00024 -0.00133 0.00176
Ca5 0.00195 -0.00566 0.00170
Ca6 0.00409 0.00462 0.00309
Ca7 -0.00126 -0.00447 -0.00197
Ca8 -0.00202 -0.00373 -0.00144
Ca9 -0.00241 0.00299 -0.00088
Ca10 0.00019 0.00087 0.01001
Ca11 0.00205 0.00364 -0.00112
Ca12 -0.00141 0.00133 0.00295

Al2 moved by 0.00317 -0.01466 -0.00001
O1 -0.01600 0.00941 0.00234
O2 0.00754 0.00918 -0.00436
O3 0.00119 0.01216 -0.00569
O4 -0.01773 -0.10761 -0.02774
O5 -0.00206 0.00565 -0.00203
O6 0.00029 -0.01455 -0.00078
O7 0.00988 -0.03546 -0.00018
O8 -0.00063 0.00672 -0.00157
O9 0.07180 -0.09818 0.04444
O10 -0.00208 0.01032 0.00337
O11 0.00628 0.00675 0.00198
O12 -0.00955 0.00246 -0.00023
Al1 -0.00015 -0.02945 0.02858
Al2 -0.09372 0.30169 -0.02171
Al3 0.00051 -0.00963 -0.00087
Al4 0.01166 -0.05035 0.00935
Al5 0.02407 0.00645 -0.01856
Al6 0.00387 -0.00874 0.00635
Al7 -0.00813 0.00361 0.01030
Al8 -0.00091 -0.00787 -0.00246
Al9 -0.00072 -0.00764 -0.00256
Al10 0.00415 -0.01063 0.00054
Al11 -0.02841 0.00325 -0.02145
Al12 0.03716 0.01612 -0.00538
S1 0.00504 -0.01591 0.01256
S2 0.00068 -0.00035 -0.00842
S3 -0.00078 0.00319 -0.00782
S4 0.00057 0.00230 -0.00089
S5 -0.00120 0.00162 -0.00333
S6 -0.00172 -0.00186 0.00390
S7 0.00075 0.00044 0.00423
S8 -0.00007 -0.00320 -0.00093
S9 -0.00033 0.00289 0.00273
S10 0.00028 0.00121 0.00127
S11 -0.00352 -0.00402 0.00638
S12 0.00145 -0.00176 0.00657
Cl1 0.00208 -0.00153 0.00061
Cl2 -0.00059 -0.00053 0.00141
Cl3 -0.00233 0.00075 -0.00033
Cl4 0.00041 0.00034 0.00331
Cl5 0.00026 0.00049 -0.00148
Cl6 0.00039 -0.00016 -0.00250
Cl7 -0.00208 0.00064 -0.00058
Cl8 -0.00016 0.00039 -0.00300
Cl9 0.00063 -0.00066 0.00127
Cl10 0.00151 -0.00020 -0.00008
Cl11 -0.00085 -0.00083 0.00160
Cl12 0.00142 0.00056 -0.00076
Ca1 0.00029 -0.00002 -0.00139
Ca2 -0.00268 0.00162 0.00474
Ca3 -0.00046 0.00128 -0.00296
Ca4 -0.00063 -0.00085 0.00176
Ca5 0.00142 0.00317 -0.00025
Ca6 0.00283 -0.00362 0.00173
Ca7 0.00024 0.00177 0.00018
Ca8 -0.00040 -0.00012 0.00231
Ca9 -0.00264 -0.00115 -0.00363
Ca10 -0.00009 -0.00042 -0.01024
Ca11 -0.00058 -0.00021 0.00087
Ca12 0.00256 0.00112 -0.00055

Al2 moved by -0.00206 -0.00226 0.01468
O1 -0.00301 -0.00614 0.01018
O2 0.00163 0.01290 0.00419
O3 0.00126 0.00743 -0.00123
O4 0.00868 0.00630 0.03952
O5 -0.00303 0.00086 0.00373
O6 0.00481 -0.00558 0.00415
O7 -0.09872 -0.01964 0.09095
O8 0.00097 0.00015 0.00297
O9 0.02241 -0.03776 0.05388
O10 -0.00081 -0.00074 0.00370
O11 -0.00028 -0.00407 0.00305
O12 0.00181 0.00857 0.00745
Al1 0.00486 -0.02116 0.01014
Al2 0.05959 0.06553 -0.33734
Al3 -0.00099 -0.00228 -0.00358
Al4 0.00040 -0.00260 -0.01620
Al5 -0.02150 0.02655 0.00041
Al6 0.00034 0.00108 -0.00580
Al7 -0.01589 -0.02804 0.01007
Al8 -0.00085 -0.00130 -0.01330
Al9 0.00038 0.00231 -0.00378
Al10 0.00171 -0.00912 -0.00801
Al11 0.00581 0.01310 -0.00017
Al12 0.00255 0.00671 -0.02860
S1 0.02576 -0.01026 0.14210
S2 -0.00148 0.00159 -0.00547
S3 0.00095 0.00427 0.00446
S4 0.00042 0.00019 -0.00113
S5 -0.00005 0.00121 0.00312
S6 0.00250 -0.00606 -0.00399
S7 -0.00192 -0.00689 0.00728
S8 0.00201 0.00065 -0.00497
S9 0.00224 -0.00076 0.00615
S10 0.00049 -0.00078 0.00049
S11 0.00422 -0.00377 0.00801
S12 -0.00181 -0.00181 -0.00183
Cl1 0.00348 -0.00375 -0.00353
Cl2 -0.00042 -0.00027 -0.00086
Cl3 -0.00176 0.00077 -0.00349
Cl4 0.00060 0.00011 0.00108
Cl5 0.00081 0.00401 -0.00536
Cl6 0.00055 -0.00048 -0.00334
Cl7 -0.00219 0.00055 -0.00136
Cl8 -0.00002 0.00103 -0.00498
Cl9 -0.00067 0.00200 -0.00131
Cl10 0.00119 -0.00118 -0.00278
Cl11 -0.00205 -0.00316 -0.00096
Cl12 0.00056 0.00068 -0.00401
Ca1 -0.00006 0.00030 0.00156
Ca2 -0.00872 -0.01072 0.00539
Ca3 -0.00077 0.00317 0.00290
Ca4 -0.00080 -0.00199 0.00726
Ca5 0.00149 -0.00021 0.00839
Ca6 0.00362 0.00049 0.00269
Ca7 -0.00037 -0.00050 0.00405
Ca8 0.00034 -0.00730 0.00266
Ca9 -0.00315 0.00288 0.00108
Ca10 -0.00674 0.01419 0.00220
Ca11 0.00039 -0.00076 0.00308
Ca12 0.00924 0.00955 0.00898

Al2 moved by 0.00206 0.00226 -0.01468
O1 -0.00272 0.00734 -0.00707
O2 -0.00153 -0.01408 -0.00441
O3 0.00493 -0.00275 -0.00701
O4 -0.00497 -0.00347 -0.04049
O5 -0.00293 -0.00040 -0.00598
O6 -0.00538 0.00396 -0.00420
O7 0.08814 0.02349 -0.08237
O8 -0.00155 -0.00157 -0.00649
O9 -0.02164 0.03629 -0.05391
O10 -0.00103 0.00029 -0.00305
O11 0.00254 0.00263 -0.00297
O12 -0.00524 -0.00619 -0.00708
Al1 -0.01052 0.02253 -0.00880
Al2 -0.05425 -0.06325 0.34426
Al3 -0.00029 0.00065 0.00360
Al4 0.00298 0.00021 0.01913
Al5 0.02413 -0.02740 -0.00670
Al6 0.00200 -0.00245 0.01179
Al7 0.02271 0.02432 -0.01054
Al8 0.00291 0.00777 0.01496
Al9 0.00055 -0.00011 0.00208
Al10 0.00109 0.00277 0.01194
Al11 -0.00822 -0.01273 -0.00206
Al12 -0.00160 -0.00614 0.03102
S1 -0.02891 0.01275 -0.15207
S2 0.00130 -0.00248 0.00470
S3 -0.00103 -0.00524 -0.00370
S4 0.00062 0.00031 -0.00008
S5 -0.00162 -0.00121 -0.00491
S6 -0.00255 0.00337 0.00356
S7 0.00031 0.00368 -0.00558
S8 -0.00262 -0.00288 0.00566
S9 -0.00005 0.00006 -0.00682
S10 -0.00005 -0.00075 0.00028
S11 -0.00460 0.00363 -0.00674
S12 0.00078 0.00280 0.00303
Cl1 0.00052 0.00237 0.00541
Cl2 -0.00096 -0.00205 0.00461
Cl3 -0.00312 0.00219 0.00283
Cl4 0.00019 -0.00009 0.00532
Cl5 0.00014 -0.00135 0.00188
Cl6 0.00022 -0.00116 -0.00063
Cl7 -0.00165 0.00013 0.00076
Cl8 -0.00013 -0.00063 -0.00069
Cl9 0.00177 -0.00106 0.00249
Cl10 0.00189 0.00000 0.00199
Cl11 0.00004 0.00120 0.00294
Cl12 0.00201 0.00177 0.00157
Ca1 -0.00033 0.00197 -0.00437
Ca2 0.00751 0.00855 -0.00484
Ca3 0.00068 0.00094 -0.00838
Ca4 -0.00007 -0.00018 -0.00372
Ca5 0.00184 -0.00225 -0.00684
Ca6 0.00330 0.00050 0.00216
Ca7 -0.00064 -0.00218 -0.00582
Ca8 -0.00275 0.00347 -0.00177
Ca9 -0.00190 -0.00102 -0.00559
Ca10 0.00682 -0.01385 -0.00232
Ca11 0.00108 0.00417 -0.00334
Ca12 -0.00810 -0.00716 -0.00668

Al3 moved by 0.01500 0.00000 0.00000
O1 0.00535 -0.00462 0.00186
O2 -0.00004 0.00942 0.00072
O3 0.05604 0.04165 -0.01573
O4 0.00112 0.00871 0.00152
O5 -0.02393 -0.00187 0.00316
O6 -0.00163 -0.00153 -0.00025
O7 -0.00125 0.00319 0.00216
O8 0.07973 0.00545 0.04862
O9 0.00195 -0.00328 0.00104
O10 0.09441 -0.05228 -0.02810
O11 -0.01420 -0.00386 0.00344
O12 -0.00536 -0.00102 0.00067
Al1 -0.02163 0.00247 0.00457
Al2 -0.00549 -0.00217 -0.00164
Al3 -0.31965 0.01196 0.03012
Al4 -0.01113 -0.02261 -0.01803
Al5 0.00203 0.00130 -0.00291
Al6 0.01777 0.02993 0.01701
Al7 0.00896 -0.00382 -0.00069
Al8 0.02839 -0.02159 0.01832
Al9 0.06006 -0.00357 -0.00095
Al10 0.01992 0.01340 -0.01603
Al11 0.00413 -0.00150 -0.00008
Al12 0.00200 0.00215 -0.00007
S1 0.00039 0.00164 0.00085
S2 0.00195 -0.00036 -0.00264
S3 0.00063 0.00088 0.00626
S4 0.02715 -0.00029 -0.04084
S5 -0.00371 -0.00342 -0.00593
S6 0.00165 -0.00310 -0.00011
S7 -0.00262 0.00101 -0.00212
S8 -0.00112 -0.00145 0.00032
S9 0.00265 -0.00138 0.00558
S10 -0.00946 -0.00171 -0.00864
S11 -0.00052 -0.00049 0.00136
S12 -0.00103 0.00144 -0.00055
Cl1 0.00210 -0.00056 0.00114
Cl2 -0.00125 -0.00050 0.00323
Cl3 -0.00228 0.00140 -0.00055
Cl4 0.00044 -0.00111 0.00500
Cl5 0.00035 0.00140 -0.00124
Cl6 0.00033 -0.00102 -0.00140
Cl7 -0.00203 0.00042 -0.00055
Cl8 0.00024 0.00056 -0.00313
Cl9 0.00059 0.00032 0.00058
Cl10 0.00148 -0.00047 -0.00145
Cl11 -0.00132 -0.00108 0.00147
Cl12 0.00103 0.00101 -0.00137
Ca1 -0.00695 0.00011 -0.00035
Ca2 0.00106 -0.00078 0.00000
Ca3 0.00070 0.00236 -0.00357
Ca4 -0.00025 -0.00032 0.00138
Ca5 0.00106 -0.00085 0.00080
Ca6 0.00618 0.00050 0.00159
Ca7 -0.00029 -0.00158 -0.00021
Ca8 -0.00328 -0.00180 0.00055
Ca9 0.00270 0.00158 -0.00333
Ca10 -0.00120 0.00062 -0.00074
Ca11 0.00626 0.00082 -0.00137
Ca12 0.00082 0.00035 0.00120

Al3 moved by -0.01500 0.00000 0.00000
O1 -0.01103 0.00575 0.00126
O2 0.00013 -0.01074 -0.00097
O3 -0.04968 -0.03510 0.00700
O4 0.00294 -0.00513 -0.00195
O5 0.01795 0.00230 -0.00528
O6 0.00103 -0.00013 0.00019
O7 -0.00180 0.00177 0.00303
O8 -0.08637 -0.00780 -0.05849
O9 -0.00226 0.00282 -0.00100
O10 -0.09056 0.04604 0.02544
O11 0.01649 0.00242 -0.00333
O12 0.00196 0.00348 -0.00027
Al1 0.01601 -0.00117 -0.00313
Al2 0.00080 0.00154 0.00053
Al3 0.31784 -0.00840 -0.01946
Al4 0.01446 0.02054 0.02086
Al5 0.00076 -0.00214 -0.00323
Al6 -0.01546 -0.03131 -0.01130
Al7 -0.00196 0.00022 0.00028
Al8 -0.02638 0.02812 -0.01706
Al9 -0.05852 0.00540 -0.00096
Al10 -0.01723 -0.01953 0.01980
Al11 -0.00655 0.00183 -0.00194
Al12 -0.00079 -0.00166 0.00231
S1 -0.00082 0.00067 -0.00037
S2 -0.00212 -0.00055 0.00193
S3 -0.00070 -0.00180 -0.00546
S4 -0.02583 0.00077 0.04002
S5 0.00203 0.00340 0.00414
S6 -0.00175 0.00042 -0.00032
S7 0.00099 -0.00426 0.00387
S8 0.00049 -0.00079 0.00033
S9 -0.00045 0.00066 -0.00624
S10 0.00971 0.00020 0.00918
S11 0.00024 0.00031 -0.00008
S12 0.00003 -0.00040 0.00174
Cl1 0.00190 -0.00082 0.00074
Cl2 -0.00013 -0.00181 0.00053
Cl3 -0.00260 0.00157 -0.00010
Cl4 0.00036 0.00112 0.00140
Cl5 0.00059 0.00125 -0.00223
Cl6 0.00043 -0.00062 -0.00258
Cl7 -0.00182 0.00026 -0.00005
Cl8 -0.00040 -0.00018 -0.00255
Cl9 0.00051 0.00062 0.00059
Cl10 0.00158 -0.00070 0.00062
Cl11 -0.00068 -0.00088 0.00050
Cl12 0.00154 0.00143 -0.00107
Ca1 0.00647 0.00218 -0.00241
Ca2 -0.00232 -0.00146 0.00064
Ca3 -0.00078 0.00175 -0.00189
Ca4 -0.00062 -0.00186 0.00217
Ca5 0.00229 -0.00163 0.00069
Ca6 0.00072 0.00049 0.00325
Ca7 -0.00074 -0.00111 -0.00157
Ca8 0.00087 -0.00204 0.00036
Ca9 -0.00768 0.00021 -0.00115
Ca10 0.00128 -0.00020 0.00064
Ca11 -0.00471 0.00264 0.00116
Ca12 0.00031 0.00206 0.00119

Al3 moved by -0.00317 0.01466 0.00001
O1 -0.00869 -0.00697 -0.00280
O2 0.01307 -0.00919 0.00123
O3 0.03338 0.11991 -0.01703
O4 0.00422 -0.00812 -0.00236
O5 -0.00247 0.01273 -0.00149
O6 -0.00186 -0.00653 -0.00159
O7 -0.00095 -0.00539 0.00221
O8 -0.01152 0.03929 -0.00598
O9 0.00080 -0.01095 0.00361
O10 -0.06599 0.08436 0.03421
O11 0.00848 -0.00127 -0.00106
O12 -0.00681 -0.00645 0.00259
Al1 -0.01407 0.05157 0.00754
Al2 -0.00374 0.00846 -0.00081
Al3 0.06979 -0.29326 -0.02900
Al4 -0.00380 0.02819 0.03057
Al5 0.00357 0.01107 -0.00174
Al6 0.01134 -0.00706 0.01424
Al7 0.00098 0.00677 0.00386
Al8 -0.01597 -0.00267 -0.01414
Al9 -0.03209 -0.01702 -0.00729
Al10 0.02764 -0.00662 -0.02104
Al11 -0.00398 0.00730 -0.00260
Al12 0.00196 0.00898 -0.00049
S1 -0.00001 -0.00078 -0.00015
S2 0.00195 -0.00537 -0.00769
S3 0.00044 -0.00072 -0.00751
S4 -0.00419 0.01189 0.00513
S5 -0.00086 0.00181 -0.00182
S6 -0.00181 -0.00800 0.00542
S7 -0.00021 -0.00093 0.00278
S8 0.00021 -0.00414 -0.00200
S9 -0.00060 0.00183 0.00855
S10 0.00306 0.00484 0.00506
S11 -0.00011 -0.00192 0.00141
S12 -0.00035 -0.00191 0.00299
Cl1 0.00206 -0.00084 0.00129
Cl2 -0.00058 -0.00071 0.00232
Cl3 -0.00212 0.00079 -0.00042
Cl4 0.00006 0.00109 0.00207
Cl5 0.00061 0.00106 -0.00231
Cl6 0.00045 -0.00004 -0.00218
Cl7 -0.00211 0.00075 -0.00041
Cl8 -0.00040 0.00041 -0.00294
Cl9 0.00051 -0.00013 0.00061
Cl10 0.00163 -0.00039 0.00023
Cl11 -0.00106 -0.00120 0.00176
Cl12 0.00114 0.00059 -0.00033
Ca1 0.00179 0.00056 -0.00104
Ca2 -0.00176 0.00081 0.00093
Ca3 -0.00046 0.00165 -0.00311
Ca4 -0.00074 -0.00166 0.00182
Ca5 -0.00047 0.00445 -0.00101
Ca6 0.00408 -0.00340 0.00187
Ca7 0.00066 0.00161 0.00029
Ca8 -0.00012 -0.00184 0.00185
Ca9 -0.00244 -0.00225 -0.00573
Ca10 -0.00079 0.00268 -0.00170
Ca11 -0.00156 -0.00006 0.00246
Ca12 0.00083 0.00242 0.00079

Al3 moved by 0.00317 -0.01466 -0.00001
O1 0.00311 0.00813 0.00602
O2 -0.01276 0.00788 -0.00143
O3 -0.02233 -0.10609 0.00678
O4 -0.00022 0.01170 0.00195
O5 -0.00354 -0.01219 -0.00074
O6 0.00131 0.00487 0.00156
O7 -0.00210 0.01040 0.00300
O8 0.01178 -0.04065 0.00309
O9 -0.00112 0.01046 -0.00354
O10 0.07143 -0.08964 -0.03718
O11 -0.00622 -0.00035 0.00115
O12 0.00343 0.00896 -0.00218
Al1 0.00847 -0.04925 -0.00610
Al2 -0.00094 -0.00909 -0.00034
Al3 -0.08501 0.28641 0.03556
Al4 0.00746 -0.03039 -0.02810
Al5 -0.00086 -0.01204 -0.00449
Al6 -0.00911 0.00607 -0.00832
Al7 0.00595 -0.01039 -0.00426
Al8 0.01794 0.00879 0.01560
Al9 0.03300 0.01933 0.00553
Al10 -0.02483 0.00016 0.02496
Al11 0.00159 -0.00686 0.00055
Al12 -0.00073 -0.00851 0.00270
S1 -0.00043 0.00311 0.00065
S2 -0.00211 0.00446 0.00691
S3 -0.00053 -0.00021 0.00831
S4 0.00565 -0.01141 -0.00732
S5 -0.00082 -0.00185 0.00001
S6 0.00181 0.00554 -0.00599
S7 -0.00141 -0.00229 -0.00105
S8 -0.00083 0.00195 0.00264
S9 0.00277 -0.00249 -0.00918
S10 -0.00262 -0.00640 -0.00429
S11 -0.00017 0.00174 -0.00011
S12 -0.00066 0.00291 -0.00180
Cl1 0.00194 -0.00053 0.00059
Cl2 -0.00080 -0.00160 0.00145
Cl3 -0.00277 0.00217 -0.00025
Cl4 0.00073 -0.00109 0.00433
Cl5 0.00033 0.00159 -0.00116
Cl6 0.00032 -0.00160 -0.00180
Cl7 -0.00174 -0.00007 -0.00019
Cl8 0.00025 0.00001 -0.00274
Cl9 0.00059 0.00107 0.00056
Cl10 0.00145 -0.00080 -0.00102
Cl11 -0.00094 -0.00076 0.00021
Cl12 0.00143 0.00185 -0.00214
Ca1 -0.00222 0.00172 -0.00180
Ca2 0.00051 -0.00304 -0.00030
Ca3 0.00037 0.00246 -0.00237
Ca4 -0.00012 -0.00051 0.00175
Ca5 0.00387 -0.00697 0.00254
Ca6 0.00283 0.00439 0.00299
Ca7 -0.00168 -0.00432 -0.00204
Ca8 -0.00230 -0.00198 -0.00094
Ca9 -0.00266 0.00421 0.00126
Ca10 0.00087 -0.00228 0.00159
Ca11 0.00306 0.00339 -0.00269
Ca12 0.00030 -0.00003 0.00160

Al3 moved by -0.00206 -0.00226 0.01468
O1 -0.00411 -0.00981 0.00716
O2 -0.00379 0.00709 0.00872
O3 -0.02335 -0.03603 0.03373
O4 0.00320 -0.00249 0.00268
O5 -0.00387 0.00253 0.00348
O6 0.00093 0.00022 0.00501
O7 -0.00302 0.00412 0.00799
O8 0.03825 -0.00153 0.06517
O9 -0.00128 0.00296 0.00265
O10 -0.02827 0.02169 0.04638
O11 0.00008 -0.00686 0.00781
O12 0.00161 0.00681 0.00333
Al1 0.00549 -0.01053 -0.01826
Al2 -0.00060 -0.00021 -0.00359
Al3 0.06920 0.01523 -0.30442
Al4 -0.00357 0.01957 0.00735
Al5 0.00038 0.00049 -0.01777
Al6 0.01316 0.02021 0.00552
Al7 0.00352 -0.00594 -0.00984
Al8 0.01940 -0.01491 0.00647
Al9 -0.01057 0.00037 -0.02772
Al10 -0.01716 -0.02073 0.00816
Al11 -0.00309 0.00417 -0.01055
Al12 0.00001 -0.00368 -0.00192
S1 -0.00060 0.00131 0.00037
S2 -0.00200 -0.00314 0.00577
S3 0.00071 -0.00242 -0.00308
S4 -0.04804 -0.00008 0.14303
S5 -0.00195 -0.00252 -0.00472
S6 -0.00031 0.00448 0.00545
S7 -0.00176 0.00111 -0.00222
S8 0.00017 -0.00110 0.00497
S9 0.00284 0.00440 -0.00780
S10 0.00200 0.00096 0.00884
S11 0.00009 0.00106 0.00077
S12 0.00028 0.00101 0.00453
Cl1 0.00259 -0.00125 -0.00226
Cl2 -0.00005 -0.00212 -0.00298
Cl3 -0.00239 0.00120 -0.00152
Cl4 0.00067 0.00267 -0.00167
Cl5 0.00070 0.00159 -0.00417
Cl6 0.00067 -0.00005 -0.00501
Cl7 -0.00240 0.00021 -0.00320
Cl8 -0.00002 -0.00224 -0.00391
Cl9 0.00063 0.00013 -0.00089
Cl10 0.00120 -0.00032 -0.00297
Cl11 -0.00157 -0.00074 -0.00263
Cl12 0.00106 0.00199 -0.00235
Ca1 0.00876 0.00396 0.00938
Ca2 -0.00059 0.00042 0.00288
Ca3 -0.00048 0.00177 0.00503
Ca4 -0.00016 -0.00265 0.00708
Ca5 0.00252 -0.00255 0.00186
Ca6 0.00194 0.00176 0.00756
Ca7 -0.00064 -0.00036 -0.00083
Ca8 -0.00132 -0.00147 0.00467
Ca9 -0.00972 -0.00974 0.00116
Ca10 0.00130 -0.00337 0.00396
Ca11 -0.00728 0.01326 0.00294
Ca12 0.00056 0.00012 0.00439

Al3 moved by 0.00206 0.00226 -0.01468
O1 -0.00155 0.01088 -0.00408
O2 0.00385 -0.00823 -0.00901
O3 0.03001 0.04193 -0.04151
O4 0.00085 0.00603 -0.00314
O5 -0.00212 -0.00200 -0.00576
O6 -0.00152 -0.00190 -0.00507
O7 -0.00004 0.00088 -0.00280
O8 -0.04220 -0.00045 -0.07060
O9 0.00099 -0.00342 -0.00264
O10 0.02710 -0.02295 -0.04547
O11 0.00218 0.00531 -0.00775
O12 -0.00506 -0.00432 -0.00299
Al1 -0.01124 0.01178 0.01973
Al2 -0.00410 -0.00041 0.00252
Al3 -0.06400 -0.01709 0.29450
Al4 0.00696 -0.02177 -0.00436
Al5 0.00239 -0.00132 0.01158
Al6 -0.01084 -0.02146 0.00056
Al7 0.00354 0.00225 0.00941
Al8 -0.01748 0.02130 -0.00467
Al9 0.01127 0.00187 0.02598
Al10 0.02016 0.01451 -0.00399
Al11 0.00068 -0.00376 0.00851
Al12 0.00121 0.00418 0.00422
S1 0.00017 0.00100 0.00009
S2 0.00183 0.00218 -0.00647
S3 -0.00079 0.00153 0.00387
S4 0.04500 0.00105 -0.13390
S5 0.00028 0.00251 0.00290
S6 0.00024 -0.00707 -0.00585
S7 0.00014 -0.00436 0.00392
S8 -0.00081 -0.00112 -0.00430
S9 -0.00073 -0.00524 0.00729
S10 -0.00153 -0.00249 -0.00802
S11 -0.00038 -0.00127 0.00050
S12 -0.00128 0.00000 -0.00333
Cl1 0.00142 -0.00013 0.00415
Cl2 -0.00132 -0.00019 0.00676
Cl3 -0.00250 0.00177 0.00088
Cl4 0.00012 -0.00266 0.00807
Cl5 0.00024 0.00106 0.00070
Cl6 0.00010 -0.00159 0.00104
Cl7 -0.00145 0.00048 0.00261
Cl8 -0.00014 0.00263 -0.00177
Cl9 0.00047 0.00081 0.00206
Cl10 0.00187 -0.00086 0.00218
Cl11 -0.00044 -0.00123 0.00462
Cl12 0.00151 0.00046 -0.00008
Ca1 -0.00914 -0.00166 -0.01211
Ca2 -0.00066 -0.00266 -0.00224
Ca3 0.00039 0.00235 -0.01053
Ca4 -0.00071 0.00047 -0.00354
Ca5 0.00085 0.00007 -0.00037
Ca6 0.00502 -0.00082 -0.00274
Ca7 -0.00039 -0.00233 -0.00095
Ca8 -0.00110 -0.00237 -0.00376
Ca9 0.00462 0.01157 -0.00562
Ca10 -0.00127 0.00384 -0.00410
Ca11 0.00874 -0.00983 -0.00313
Ca12 0.00058 0.00230 -0.00201

Al4 moved by 0.01500 0.00000 0.00000
O1 0.13549 0.03383 -0.01298
O2 0.00021 0.00033 0.00012
O3 0.00489 0.00071 -0.00446
O4 0.06302 -0.03967 0.02373
O5 -0.00627 -0.00197 -0.00088
O6 -0.01310 -0.00474 0.00129
O7 0.00524 -0.00310 0.00384
O8 -0.00604 0.01248 0.00055
O9 -0.00157 0.00512 -0.00063
O10 0.03984 0.01266 0.01405
O11 -0.02232 -0.00195 -0.00166
O12 -0.00272 0.00044 -0.00017
Al1 -0.00469 -0.00064 0.00199
Al2 -0.01940 -0.01401 -0.00637
Al3 -0.01328 -0.00936 -0.00845
Al4 -0.30523 -0.00628 -0.00141
Al5 0.01366 0.03279 -0.03106
Al6 0.06063 -0.02266 0.00365
Al7 0.00483 -0.00012 -0.00040
Al8 0.00584 -0.00119 0.00255
Al9 0.01108 0.01713 0.01317
Al10 0.00176 -0.00112 0.00156
Al11 0.02677 -0.01214 0.01902
Al12 0.00531 0.00096 0.00165
S1 0.00297 0.00182 0.00161
S2 0.00036 -0.00036 -0.00079
S3 0.01731 0.00478 -0.01569
S4 0.00169 0.00071 -0.00039
S5 -0.00730 0.00207 -0.00560
S6 0.00065 -0.00274 0.01029
S7 -0.00106 -0.00082 0.00032
S8 -0.00061 -0.00187 0.00068
S9 0.00151 -0.00092 -0.00013
S10 -0.00012 -0.00156 -0.00097
S11 -0.00135 -0.00007 0.00095
S12 -0.00218 0.00131 -0.00346
Cl1 0.00198 -0.00062 0.00096
Cl2 -0.00073 -0.00115 0.00198
Cl3 -0.00220 0.00152 -0.00020
Cl4 0.00034 0.00011 0.00363
Cl5 0.00004 0.00142 -0.00101
Cl6 0.00019 -0.00147 -0.00077
Cl7 -0.00166 0.00033 -0.00088
Cl8 -0.00012 0.00011 -0.00279
Cl9 0.00081 0.00078 0.00054
Cl10 0.00146 -0.00050 -0.00033
Cl11 -0.00107 -0.00094 0.00095
Cl12 0.00084 0.00092 -0.00042
Ca1 -0.00070 0.00103 -0.00129
Ca2 0.00249 -0.00132 -0.00418
Ca3 0.00004 0.00231 -0.00310
Ca4 -0.00015 -0.00096 0.00116
Ca5 -0.00063 0.00039 0.00010
Ca6 0.00586 0.00022 0.00138
Ca7 0.00015 -0.00177 -0.00078
Ca8 -0.00445 -0.00339 0.00156
Ca9 0.00022 -0.00012 -0.00301
Ca10 -0.00001 0.00021 -0.00023
Ca11 0.00097 0.00204 -0.00031
Ca12 0.00050 0.00100 0.00148

Al4 moved by -0.01500 0.00000 0.00000
O1 -0.15671 -0.03793 0.01899
O2 -0.00011 -0.00156 -0.00040
O3 0.00127 0.00407 -0.00381
O4 -0.05782 0.04006 -0.02283
O5 0.00039 0.00240 -0.00137
O6 0.01250 0.00307 -0.00134
O7 -0.00833 0.00811 0.00134
O8 0.00547 -0.01414 -0.00410
O9 0.00130 -0.00571 0.00068
O10 -0.04215 -0.01354 -0.01369
O11 0.02427 0.00045 0.00150
O12 -0.00075 0.00200 0.00056
Al1 -0.00111 0.00218 -0.00052
Al2 0.01474 0.01361 0.00531
Al3 0.01231 0.00767 0.00852
Al4 0.32490 0.01354 -0.00100
Al5 -0.01101 -0.03383 0.02505
Al6 -0.05888 0.02139 0.00228
Al7 0.00222 -0.00353 0.00000
Al8 -0.00381 0.00777 -0.00094
Al9 -0.01043 -0.01461 -0.01459
Al10 0.00099 -0.00531 0.00234
Al11 -0.02920 0.01207 -0.02076
Al12 -0.00414 -0.00045 0.00061
S1 -0.00341 0.00048 -0.00116
S2 -0.00051 -0.00056 0.00005
S3 -0.01779 -0.00599 0.01742
S4 -0.00068 -0.00021 -0.00082
S5 0.00565 -0.00208 0.00397
S6 -0.00076 0.00009 -0.01082
S7 -0.00055 -0.00247 0.00143
S8 -0.00003 -0.00036 -0.00003
S9 0.00068 0.00024 -0.00052
S10 0.00060 0.00003 0.00173
S11 0.00108 -0.00009 0.00033
S12 0.00120 -0.00027 0.00465
Cl1 0.00202 -0.00076 0.00092
Cl2 -0.00065 -0.00117 0.00177
Cl3 -0.00269 0.00144 -0.00045
Cl4 0.00045 -0.00010 0.00277
Cl5 0.00090 0.00122 -0.00247
Cl6 0.00057 -0.00017 -0.00322
Cl7 -0.00217 0.00034 0.00031
Cl8 -0.00004 0.00029 -0.00288
Cl9 0.00028 0.00018 0.00064
Cl10 0.00161 -0.00068 -0.00046
Cl11 -0.00093 -0.00102 0.00102
Cl12 0.00173 0.00152 -0.00202
Ca1 0.00030 0.00125 -0.00152
Ca2 -0.00381 -0.00097 0.00476
Ca3 -0.00013 0.00180 -0.00238
Ca4 -0.00073 -0.00122 0.00238
Ca5 0.00400 -0.00288 0.00139
Ca6 0.00099 0.00080 0.00345
Ca7 -0.00117 -0.00092 -0.00099
Ca8 0.00211 -0.00046 -0.00070
Ca9 -0.00528 0.00197 -0.00148
Ca10 0.00008 0.00021 0.00012
Ca11 0.00051 0.00137 0.00006
Ca12 0.00064 0.00141 0.00091

Al4 moved by -0.00317 0.01466 0.00001
O1 -0.00018 0.04200 -0.00476
O2 0.00013 -0.00668 -0.00097
O3 0.00479 -0.00827 -0.00521
O4 -0.04610 0.10246 -0.02975
O5 -0.00809 -0.00659 0.00086
O6 0.00873 -0.00195 0.00202
O7 -0.00933 -0.00697 0.00651
O8 0.01131 -0.00519 -0.00148
O9 0.00294 -0.01289 0.00217
O10 0.00323 0.08739 0.05548
O11 -0.00004 0.01532 0.00138
O12 -0.00242 -0.00495 -0.00019
Al1 -0.00379 0.01025 -0.00099
Al2 0.00196 0.05203 0.00710
Al3 -0.01903 0.02580 0.02354
Al4 0.05369 -0.30383 0.00347
Al5 0.01578 -0.00070 -0.01231
Al6 -0.01662 -0.01554 0.00525
Al7 0.00491 0.00655 -0.00242
Al8 0.00009 0.01198 -0.00296
Al9 0.02959 0.00253 0.01073
Al10 0.00353 0.00893 0.00046
Al11 -0.03175 -0.00943 -0.02648
Al12 -0.00414 0.00871 0.00323
S1 -0.00137 -0.00511 -0.01138
S2 -0.00007 -0.00258 0.00009
S3 0.00105 0.01975 -0.02926
S4 0.00279 -0.00057 -0.00546
S5 -0.00063 0.00296 -0.00123
S6 -0.00158 0.00228 0.00346
S7 -0.00115 -0.00487 0.00304
S8 -0.00043 -0.00287 0.00169
S9 0.00188 -0.00439 0.00314
S10 -0.00318 -0.00195 -0.00520
S11 0.00110 -0.00212 -0.00223
S12 0.00208 0.00175 0.00760
Cl1 0.00253 -0.00176 -0.00009
Cl2 -0.00062 -0.00150 0.00134
Cl3 -0.00273 0.00140 0.00043
Cl4 0.00048 0.00051 0.00301
Cl5 0.00034 0.00285 -0.00027
Cl6 0.00020 -0.00096 -0.00199
Cl7 -0.00195 0.00035 0.00026
Cl8 0.00002 -0.00076 -0.00288
Cl9 0.00030 0.00172 0.00023
Cl10 0.00130 -0.00009 -0.00091
Cl11 -0.00128 -0.00208 0.00094
Cl12 0.00167 0.00128 -0.00040
Ca1 -0.00029 0.00170 0.00061
Ca2 -0.00094 -0.00740 0.00620
Ca3 -0.00030 0.00254 -0.00222
Ca4 -0.00041 -0.00155 0.00051
Ca5 0.00258 0.00009 -0.00133
Ca6 0.00500 0.00257 -0.00030
Ca7 -0.00079 0.00029 -0.00198
Ca8 -0.00332 -0.00335 -0.00127
Ca9 -0.00287 -0.00372 -0.00269
Ca10 -0.00187 0.00589 -0.00023
Ca11 0.00077 0.00474 0.00038
Ca12 0.00254 0.00402 0.00368

Al4 moved by 0.00317 -0.01466 -0.00001
O1 -0.00428 -0.04039 0.00776
O2 -0.00001 0.00546 0.00068
O3 0.00139 0.01301 -0.00311
O4 0.05699 -0.10868 0.03392
O5 0.00215 0.00708 -0.00314
O6 -0.00933 0.00020 -0.00210
O7 0.00636 0.01197 -0.00139
O8 -0.01170 0.00371 -0.00208
O9 -0.00325 0.01232 -0.00216
O10 -0.00329 -0.08301 -0.04945
O11 0.00224 -0.01679 -0.00131
O12 -0.00106 0.00738 0.00057
Al1 -0.00203 -0.00871 0.00251
Al2 -0.00648 -0.05343 -0.00803
Al3 0.01778 -0.02727 -0.02303
Al4 -0.06056 0.30738 -0.01187
Al5 -0.01313 0.00009 0.00617
Al6 0.01891 0.01384 0.00072
Al7 0.00213 -0.01022 0.00207
Al8 0.00191 -0.00544 0.00458
Al9 -0.02871 -0.00041 -0.01233
Al10 -0.00068 -0.01530 0.00349
Al11 0.02946 0.00979 0.02455
Al12 0.00535 -0.00814 -0.00093
S1 0.00094 0.00757 0.01202
S2 -0.00008 0.00165 -0.00085
S3 -0.00102 -0.02121 0.03051
S4 -0.00176 0.00108 0.00423
S5 -0.00105 -0.00291 -0.00055
S6 0.00151 -0.00498 -0.00385
S7 -0.00045 0.00164 -0.00130
S8 -0.00020 0.00063 -0.00105
S9 0.00028 0.00367 -0.00375
S10 0.00365 0.00044 0.00599
S11 -0.00139 0.00192 0.00351
S12 -0.00310 -0.00074 -0.00641
Cl1 0.00147 0.00040 0.00200
Cl2 -0.00076 -0.00083 0.00242
Cl3 -0.00216 0.00156 -0.00107
Cl4 0.00030 -0.00049 0.00339
Cl5 0.00060 -0.00022 -0.00320
Cl6 0.00056 -0.00066 -0.00200
Cl7 -0.00190 0.00034 -0.00086
Cl8 -0.00017 0.00116 -0.00279
Cl9 0.00081 -0.00080 0.00095
Cl10 0.00178 -0.00108 0.00012
Cl11 -0.00072 0.00012 0.00106
Cl12 0.00089 0.00116 -0.00203
Ca1 -0.00010 0.00057 -0.00343
Ca2 -0.00030 0.00524 -0.00559
Ca3 0.00021 0.00155 -0.00328
Ca4 -0.00045 -0.00063 0.00303
Ca5 0.00078 -0.00254 0.00282
Ca6 0.00192 -0.00166 0.00511
Ca7 -0.00023 -0.00298 0.00021
Ca8 0.00093 -0.00046 0.00220
Ca9 -0.00218 0.00556 -0.00183
Ca10 0.00197 -0.00549 0.00011
Ca11 0.00070 -0.00134 -0.00063
Ca12 -0.00145 -0.00163 -0.00134

Al4 moved by -0.00206 -0.00226 0.01468
O1 -0.04646 -0.02292 0.03755
O2 0.00058 0.00027 0.00322
O3 0.00373 -0.00493 -0.00007
O4 0.02130 -0.03047 0.04657
O5 -0.00709 -0.00514 0.00615
O6 -0.00084 0.00439 0.00290
O7 -0.00091 0.01018 0.00588
O8 0.00543 -0.00602 0.00721
O9 -0.00101 0.00407 0.00436
O10 0.00496 0.04010 0.06886
O11 -0.00520 -0.00390 0.00658
O12 0.00015 0.00286 0.00506
Al1 -0.00358 0.00115 -0.00202
Al2 -0.00486 -0.01489 -0.02043
Al3 -0.01465 0.02184 0.00487
Al4 0.04480 0.05298 -0.30109
Al5 -0.01578 -0.01832 0.00098
Al6 -0.00684 0.00923 -0.02209
Al7 0.00228 -0.00525 -0.00306
Al8 0.00111 0.00509 -0.00903
Al9 0.02015 0.01319 0.00003
Al10 0.00025 0.00052 -0.01059
Al11 0.01656 -0.00705 0.00543
Al12 0.00155 -0.00530 -0.00868
S1 0.00048 -0.00254 0.00623
S2 -0.00022 -0.00014 -0.00052
S3 -0.01865 -0.04067 0.14084
S4 0.00168 -0.00205 -0.00344
S5 0.00286 -0.00067 0.00792
S6 0.00460 0.00083 -0.00765
S7 -0.00025 -0.00147 0.00465
S8 -0.00007 0.00032 0.00038
S9 0.00104 0.00330 0.00639
S10 -0.00117 -0.00303 -0.00295
S11 0.00051 -0.00064 0.00585
S12 -0.00141 0.00253 -0.00326
Cl1 0.00211 -0.00111 -0.00027
Cl2 -0.00047 -0.00082 -0.00048
Cl3 -0.00178 0.00098 -0.00360
Cl4 0.00069 0.00070 0.00027
Cl5 0.00117 0.00033 -0.00691
Cl6 0.00062 0.00206 -0.00689
Cl7 -0.00218 0.00070 -0.00267
Cl8 -0.00001 0.00002 -0.00432
Cl9 0.00049 -0.00210 -0.00046
Cl10 0.00112 -0.00083 -0.00333
Cl11 -0.00128 -0.00022 0.00010
Cl12 0.00057 0.00145 -0.00497
Ca1 -0.00042 0.00145 0.00257
Ca2 -0.01029 0.01049 0.00444
Ca3 0.00017 0.00046 0.00247
Ca4 -0.00093 -0.00141 0.00970
Ca5 0.00273 -0.00499 0.00538
Ca6 -0.00361 -0.01096 0.00550
Ca7 -0.00049 -0.00267 0.00249
Ca8 0.00875 0.00074 0.01095
Ca9 -0.00389 0.00305 0.00283
Ca10 -0.00010 -0.00013 0.00050
Ca11 0.00084 0.00290 0.00230
Ca12 0.00114 0.00255 0.00132

Al4 moved by 0.00206 0.00226 -0.01468
O1 0.04001 0.02390 -0.03508
O2 -0.00048 -0.00146 -0.00348
O3 0.00244 0.00973 -0.00819
O4 -0.01640 0.03308 -0.04718
O5 0.00115 0.00565 -0.00841
O6 0.00028 -0.00611 -0.00289
O7 -0.00216 -0.00522 -0.00064
O8 -0.00606 0.00467 -0.01071
O9 0.00073 -0.00466 -0.00430
O10 -0.00593 -0.03756 -0.06663
O11 0.00744 0.00242 -0.00644
O12 -0.00363 -0.00042 -0.00467
Al1 -0.00224 0.00037 0.00346
Al2 0.00018 0.01452 0.01935
Al3 0.01342 -0.02338 -0.00497
Al4 -0.04422 -0.06044 0.31546
Al5 0.01832 0.01735 -0.00742
Al6 0.00939 -0.01068 0.02812
Al7 0.00478 0.00160 0.00262
Al8 0.00096 0.00133 0.01071
Al9 -0.01928 -0.01097 -0.00185
Al10 0.00256 -0.00697 0.01455
Al11 -0.01886 0.00737 -0.00767
Al12 -0.00036 0.00587 0.01095
S1 -0.00091 0.00490 -0.00581
S2 0.00007 -0.00077 -0.00020
S3 0.02018 0.04302 -0.15155
S4 -0.00065 0.00252 0.00224
S5 -0.00459 0.00069 -0.00975
S6 -0.00450 -0.00345 0.00707
S7 -0.00136 -0.00178 -0.00293
S8 -0.00056 -0.00252 0.00029
S9 0.00114 -0.00406 -0.00708
S10 0.00163 0.00150 0.00376
S11 -0.00079 0.00046 -0.00459
S12 0.00040 -0.00150 0.00447
Cl1 0.00189 -0.00026 0.00215
Cl2 -0.00091 -0.00150 0.00423
Cl3 -0.00311 0.00199 0.00294
Cl4 0.00010 -0.00069 0.00612
Cl5 -0.00024 0.00231 0.00344
Cl6 0.00012 -0.00368 0.00289
Cl7 -0.00166 -0.00002 0.00208
Cl8 -0.00015 0.00039 -0.00135
Cl9 0.00061 0.00306 0.00163
Cl10 0.00196 -0.00036 0.00253
Cl11 -0.00072 -0.00175 0.00187
Cl12 0.00200 0.00100 0.00251
Ca1 0.00003 0.00083 -0.00539
Ca2 0.00909 -0.01277 -0.00384
Ca3 -0.00025 0.00365 -0.00794
Ca4 0.00007 -0.00076 -0.00613
Ca5 0.00067 0.00245 -0.00386
Ca6 0.01056 0.01199 -0.00072
Ca7 -0.00054 -0.00005 -0.00426
Ca8 -0.01118 -0.00457 -0.01013
Ca9 -0.00121 -0.00114 -0.00731
Ca10 0.00017 0.00056 -0.00061
Ca11 0.00064 0.00051 -0.00255
Ca12 -0.00001 -0.00015 0.00107

Al5 moved by 0.01500 0.00000 0.00000
O1 0.03710 0.01701 -0.01752
O2 -0.00136 0.00403 -0.00021
O3 0.00214 0.00144 -0.00359
O4 -0.02413 0.00047 0.00028
O5 -0.00291 0.00109 -0.00129
O6 0.14076 0.03276 0.02574
O7 0.06608 -0.05364 -0.02263
O8 0.00172 -0.00202 -0.00145
O9 -0.01346 -0.00409 -0.00067
O10 -0.00431 -0.00218 0.00013
O11 -0.00495 0.01278 0.00007
O12 0.00435 -0.00454 -0.00058
Al1 0.00129 0.00183 0.00006
Al2 0.03225 -0.01641 -0.02162
Al3 -0.00004 0.00158 -0.00055
Al4 0.01387 0.01659 -0.01175
Al5 -0.32749 -0.00328 -0.02254
Al6 -0.01204 -0.01370 0.01256
Al7 -0.01355 -0.01488 0.00647
Al8 -0.00056 0.00203 -0.00039
Al9 0.00544 -0.00347 -0.00267
Al10 0.00292 -0.00123 0.00204
Al11 0.05873 -0.02122 -0.00921
Al12 0.01434 0.03615 0.02359
S1 -0.00240 0.00228 0.00525
S2 -0.00108 -0.00071 -0.00094
S3 -0.00041 -0.00124 0.00165
S4 0.00029 -0.00149 -0.00119
S5 0.00090 0.00050 -0.00117
S6 0.02525 0.01669 0.03779
S7 -0.00046 -0.00134 0.00126
S8 0.00438 -0.00173 -0.00050
S9 0.00086 -0.00098 -0.00047
S10 0.00012 -0.00007 0.00151
S11 -0.00153 -0.00309 -0.00757
S12 -0.00460 0.00169 0.00736
Cl1 0.00201 -0.00057 0.00094
Cl2 -0.00062 -0.00124 0.00174
Cl3 -0.00287 0.00128 -0.00009
Cl4 0.00019 -0.00006 0.00292
Cl5 0.00035 0.00124 -0.00166
Cl6 0.00039 -0.00094 -0.00201
Cl7 -0.00205 0.00036 -0.00041
Cl8 -0.00011 0.00016 -0.00290
Cl9 0.00091 0.00094 0.00021
Cl10 0.00188 -0.00079 -0.00077
Cl11 -0.00100 -0.00149 0.00053
Cl12 0.00177 0.00199 -0.00233
Ca1 0.00044 0.00111 -0.00129
Ca2 0.00166 -0.00224 0.00100
Ca3 0.00010 0.00225 -0.00236
Ca4 0.00004 -0.00116 0.00197
Ca5 0.00560 -0.00231 0.00734
Ca6 0.00365 0.00088 0.00249
Ca7 -0.00109 0.00001 -0.00247
Ca8 -0.00197 -0.00193 0.00021
Ca9 -0.00678 0.00103 -0.00216
Ca10 0.00208 0.00034 0.00030
Ca11 0.00007 0.00222 -0.00001
Ca12 -0.00210 0.00132 0.00153

Al5 moved by -0.01500 0.00000 0.00000
O1 -0.04327 -0.01618 0.02093
O2 0.00150 -0.00531 -0.00004
O3 0.00406 0.00329 -0.00468
O4 0.02781 0.00312 -0.00053
O5 -0.00307 -0.00066 -0.00094
O6 -0.15682 -0.03974 -0.02967
O7 -0.06811 0.05504 0.02665
O8 -0.00233 0.00063 -0.00205
O9 0.01316 0.00359 0.00072
O10 0.00259 0.00164 0.00051
O11 0.00715 -0.01451 -0.00002
O12 -0.00787 0.00700 0.00098
Al1 -0.00716 -0.00031 0.00140
Al2 -0.03688 0.01520 0.02014
Al3 -0.00131 -0.00323 0.00058
Al4 -0.01081 -0.01836 0.01425
Al5 0.34688 0.01222 0.02193
Al6 0.01475 0.01231 -0.00665
Al7 0.02066 0.01147 -0.00694
Al8 0.00265 0.00445 0.00205
Al9 -0.00455 0.00582 0.00104
Al10 -0.00012 -0.00517 0.00185
Al11 -0.06173 0.02164 0.00737
Al12 -0.01324 -0.03578 -0.02144
S1 0.00201 0.00006 -0.00476
S2 0.00094 -0.00019 0.00020
S3 0.00039 0.00030 -0.00084
S4 0.00074 0.00199 -0.00002
S5 -0.00261 -0.00049 -0.00060
S6 -0.02606 -0.01962 -0.03859
S7 -0.00116 -0.00192 0.00047
S8 -0.00503 -0.00051 0.00119
S9 0.00133 0.00028 -0.00017
S10 0.00032 -0.00149 -0.00077
S11 0.00126 0.00293 0.00889
S12 0.00362 -0.00067 -0.00629
Cl1 0.00199 -0.00081 0.00095
Cl2 -0.00076 -0.00108 0.00202
Cl3 -0.00201 0.00169 -0.00057
Cl4 0.00060 0.00007 0.00349
Cl5 0.00059 0.00141 -0.00182
Cl6 0.00037 -0.00070 -0.00197
Cl7 -0.00179 0.00032 -0.00018
Cl8 -0.00004 0.00024 -0.00277
Cl9 0.00019 0.00001 0.00097
Cl10 0.00119 -0.00040 -0.00003
Cl11 -0.00101 -0.00047 0.00145
Cl12 0.00078 0.00045 -0.00011
Ca1 -0.00084 0.00117 -0.00152
Ca2 -0.00292 0.00000 -0.00039
Ca3 -0.00018 0.00186 -0.00312
Ca4 -0.00091 -0.00102 0.00157
Ca5 -0.00231 -0.00019 -0.00580
Ca6 0.00327 0.00011 0.00235
Ca7 0.00010 -0.00275 0.00071
Ca8 -0.00045 -0.00190 0.00070
Ca9 0.00180 0.00084 -0.00233
Ca10 -0.00201 0.00007 -0.00040
Ca11 0.00140 0.00120 -0.00025
Ca12 0.00324 0.00108 0.00086

Al5 moved by -0.00317 0.01466 0.00001
O1 0.00185 0.09046 -0.06260
O2 0.00354 -0.01300 -0.00147
O3 0.00265 -0.00359 -0.00378
O4 0.00119 0.01848 -0.00078
O5 -0.00283 -0.00627 -0.00020
O6 0.00204 0.04035 0.00906
O7 -0.06472 0.13106 0.03977
O8 0.00124 -0.01244 -0.00151
O9 0.00925 -0.00170 -0.00162
O10 -0.00532 -0.00705 -0.00182
O11 0.01351 -0.00550 -0.00140
O12 -0.00977 -0.00912 -0.00304
Al1 -0.00744 0.00829 -0.00266
Al2 -0.03848 -0.01026 0.02467
Al3 0.00090 0.01060 0.00310
Al4 0.03157 0.00183 -0.00811
Al5 0.05911 -0.36663 -0.04349
Al6 -0.01847 0.03543 -0.01970
Al7 0.00869 0.05060 -0.01046
Al8 0.00017 0.01346 0.00235
Al9 -0.00029 0.01022 0.00248
Al10 0.00301 0.00584 0.00370
Al11 -0.01818 -0.01548 -0.00405
Al12 0.01594 0.00134 0.00965
S1 0.00192 0.00347 -0.00728
S2 0.00114 -0.00064 0.00325
S3 -0.00336 -0.00110 0.00577
S4 0.00044 -0.00176 -0.00234
S5 0.00205 -0.00203 0.00489
S6 0.01380 0.04806 0.06567
S7 -0.00114 -0.00435 -0.00011
S8 -0.00183 -0.00610 0.01383
S9 0.00119 -0.00258 -0.00117
S10 0.00031 -0.00394 -0.00166
S11 -0.00108 0.00090 -0.00271
S12 -0.00048 0.00465 0.00037
Cl1 0.00230 -0.00125 0.00022
Cl2 -0.00046 -0.00197 0.00219
Cl3 -0.00321 0.00234 -0.00033
Cl4 0.00049 -0.00059 0.00245
Cl5 0.00040 0.00233 -0.00194
Cl6 0.00039 -0.00134 -0.00175
Cl7 -0.00173 0.00013 0.00049
Cl8 -0.00078 -0.00138 -0.00125
Cl9 0.00054 0.00178 0.00036
Cl10 0.00173 -0.00128 -0.00113
Cl11 -0.00114 -0.00173 0.00052
Cl12 0.00209 0.00336 -0.00256
Ca1 0.00019 0.00358 -0.00060
Ca2 -0.00140 -0.00624 0.00009
Ca3 -0.00021 0.00350 -0.00203
Ca4 -0.00034 -0.00171 0.00211
Ca5 0.00088 -0.01201 -0.00466
Ca6 0.00313 0.00410 0.00238
Ca7 0.00210 -0.00604 -0.00441
Ca8 -0.00081 -0.00335 -0.00186
Ca9 -0.00579 0.00480 0.00221
Ca10 -0.00042 0.00238 0.00098
Ca11 -0.00123 0.00702 -0.00146
Ca12 0.00118 0.00208 0.00337

Al5 moved by 0.00317 -0.01466 -0.00001
O1 -0.00561 -0.08447 0.06040
O2 -0.00345 0.01174 0.00125
O3 0.00355 0.00831 -0.00448
O4 0.00286 -0.01483 0.00034
O5 -0.00313 0.00672 -0.00201
O6 -0.00138 -0.04155 -0.00894
O7 0.06993 -0.13839 -0.03934
O8 -0.00184 0.01098 -0.00197
O9 -0.00954 0.00112 0.00169
O10 0.00354 0.00656 0.00247
O11 -0.01108 0.00392 0.00146
O12 0.00637 0.01156 0.00349
Al1 0.00160 -0.00672 0.00409
Al2 0.03386 0.00965 -0.02583
Al3 -0.00219 -0.01221 -0.00306
Al4 -0.02828 -0.00408 0.01081
Al5 -0.06872 0.37333 0.04689
Al6 0.02078 -0.03634 0.02505
Al7 -0.00144 -0.05500 0.00993
Al8 0.00190 -0.00697 -0.00074
Al9 0.00116 -0.00789 -0.00411
Al10 -0.00022 -0.01226 0.00015
Al11 0.01579 0.01544 0.00200
Al12 -0.01484 -0.00057 -0.00740
S1 -0.00236 -0.00115 0.00776
S2 -0.00131 -0.00028 -0.00398
S3 0.00332 0.00019 -0.00500
S4 0.00059 0.00225 0.00112
S5 -0.00373 0.00205 -0.00663
S6 -0.01324 -0.05090 -0.06482
S7 -0.00048 0.00108 0.00186
S8 0.00120 0.00400 -0.01335
S9 0.00100 0.00188 0.00055
S10 0.00014 0.00242 0.00240
S11 0.00080 -0.00112 0.00395
S12 -0.00054 -0.00362 0.00085
Cl1 0.00170 -0.00012 0.00166
Cl2 -0.00091 -0.00035 0.00155
Cl3 -0.00167 0.00061 -0.00033
Cl4 0.00030 0.00062 0.00395
Cl5 0.00053 0.00032 -0.00153
Cl6 0.00037 -0.00029 -0.00223
Cl7 -0.00211 0.00055 -0.00108
Cl8 0.00064 0.00179 -0.00445
Cl9 0.00056 -0.00083 0.00081
Cl10 0.00134 0.00011 0.00033
Cl11 -0.00086 -0.00024 0.00145
Cl12 0.00047 -0.00093 0.00011
Ca1 -0.00060 -0.00133 -0.00220
Ca2 0.00014 0.00399 0.00056
Ca3 0.00013 0.00060 -0.00343
Ca4 -0.00052 -0.00046 0.00144
Ca5 0.00249 0.00962 0.00614
Ca6 0.00378 -0.00312 0.00246
Ca7 -0.00316 0.00339 0.00267
Ca8 -0.00159 -0.00049 0.00277
Ca9 0.00076 -0.00299 -0.00670
Ca10 0.00051 -0.00195 -0.00109
Ca11 0.00275 -0.00366 0.00123
Ca12 -0.00005 0.00034 -0.00097

Al5 moved by -0.00206 -0.00226 0.01468
O1 -0.02427 -0.06882 0.10065
O2 0.00008 -0.00160 0.00523
O3 0.00195 0.00270 0.00079
O4 0.01497 0.00091 0.00821
O5 -0.00405 0.00054 0.00231
O6 -0.00202 0.00079 0.03233
O7 -0.02351 0.01661 0.04428
O8 -0.00153 0.00955 0.00360
O9 0.00159 -0.00391 0.00413
O10 0.00353 0.00552 0.01050
O11 -0.00414 0.00051 0.01071
O12 -0.00160 -0.00081 0.00537
Al1 -0.00373 0.00250 -0.00883
Al2 -0.02294 0.01505 0.00167
Al3 -0.00085 -0.00156 -0.01480
Al4 -0.03245 -0.01961 0.00308
Al5 0.02413 0.00113 -0.30496
Al6 0.02696 -0.03203 0.00350
Al7 0.01103 -0.00162 -0.02012
Al8 0.00246 0.00031 -0.00244
Al9 -0.00001 -0.00060 -0.00996
Al10 0.00161 -0.00335 -0.00261
Al11 -0.01151 0.00146 -0.02403
Al12 0.00738 0.00663 -0.00475
S1 0.00143 -0.00188 -0.00338
S2 -0.00087 0.00065 0.00304
S3 0.00305 0.00179 -0.00484
S4 0.00029 -0.00543 0.00087
S5 -0.00423 0.00336 -0.00560
S6 0.03682 0.06802 0.13217
S7 -0.00097 -0.00155 0.00149
S8 -0.00241 0.00745 0.00162
S9 0.00131 -0.00015 0.00121
S10 0.00101 -0.00058 0.00395
S11 -0.00135 -0.00183 0.00018
S12 0.00039 0.00143 0.00404
Cl1 0.00254 -0.00162 -0.00145
Cl2 -0.00069 -0.00086 0.00012
Cl3 -0.00263 0.00126 -0.00331
Cl4 0.00051 -0.00037 0.00082
Cl5 0.00064 0.00195 -0.00462
Cl6 0.00060 -0.00010 -0.00437
Cl7 -0.00260 0.00038 -0.00317
Cl8 0.00029 0.00097 -0.00434
Cl9 0.00057 0.00028 -0.00109
Cl10 0.00174 -0.00152 -0.00266
Cl11 -0.00154 -0.00152 -0.00085
Cl12 0.00110 0.00135 -0.00499
Ca1 0.00039 0.00158 0.00041
Ca2 -0.00077 -0.00062 0.00381
Ca3 -0.00018 0.00242 0.00204
Ca4 0.00018 -0.00095 0.00798
Ca5 0.00932 -0.00952 0.01077
Ca6 0.00398 -0.00215 0.00466
Ca7 -0.00286 -0.00319 0.00258
Ca8 -0.00147 -0.00254 0.00576
Ca9 -0.00921 0.00752 0.00517
Ca10 -0.00011 0.00254 0.00168
Ca11 0.00160 0.00013 0.00159
Ca12 0.00103 0.00304 0.00482

Al5 moved by 0.00206 0.00226 -0.01468
O1 0.02074 0.07839 -0.10360
O2 0.00004 0.00033 -0.00546
O3 0.00424 0.00202 -0.00905
O4 -0.01101 0.00278 -0.00873
O5 -0.00193 -0.00007 -0.00454
O6 0.00273 -0.00197 -0.03208
O7 0.02025 -0.01128 -0.03857
O8 0.00094 -0.01095 -0.00711
O9 -0.00186 0.00333 -0.00411
O10 -0.00536 -0.00602 -0.00984
O11 0.00630 -0.00191 -0.01066
O12 -0.00190 0.00316 -0.00497
Al1 -0.00213 -0.00093 0.01024
Al2 0.01832 -0.01586 -0.00251
Al3 -0.00047 -0.00008 0.01482
Al4 0.03591 0.01765 -0.00026
Al5 -0.02739 -0.01634 0.29857
Al6 -0.02465 0.03086 0.00257
Al7 -0.00392 -0.00178 0.01943
Al8 -0.00039 0.00616 0.00411
Al9 0.00097 0.00280 0.00825
Al10 0.00122 -0.00302 0.00651
Al11 0.00934 -0.00118 0.02182
Al12 -0.00610 -0.00600 0.00723
S1 -0.00190 0.00424 0.00387
S2 0.00071 -0.00157 -0.00375
S3 -0.00311 -0.00272 0.00562
S4 0.00073 0.00593 -0.00209
S5 0.00257 -0.00338 0.00382
S6 -0.03456 -0.06631 -0.12718
S7 -0.00064 -0.00170 0.00022
S8 0.00173 -0.00947 -0.00098
S9 0.00087 -0.00055 -0.00187
S10 -0.00057 -0.00093 -0.00317
S11 0.00110 0.00167 0.00107
S12 -0.00137 -0.00042 -0.00282
Cl1 0.00146 0.00025 0.00333
Cl2 -0.00069 -0.00145 0.00363
Cl3 -0.00225 0.00170 0.00265
Cl4 0.00027 0.00039 0.00559
Cl5 0.00030 0.00070 0.00114
Cl6 0.00016 -0.00154 0.00039
Cl7 -0.00125 0.00029 0.00258
Cl8 -0.00043 -0.00056 -0.00134
Cl9 0.00053 0.00067 0.00226
Cl10 0.00134 0.00034 0.00186
Cl11 -0.00046 -0.00044 0.00282
Cl12 0.00147 0.00109 0.00254
Ca1 -0.00080 0.00067 -0.00322
Ca2 -0.00049 -0.00161 -0.00318
Ca3 0.00009 0.00168 -0.00751
Ca4 -0.00105 -0.00122 -0.00444
Ca5 -0.00587 0.00709 -0.00921
Ca6 0.00293 0.00314 0.00019
Ca7 0.00180 0.00051 -0.00432
Ca8 -0.00094 -0.00128 -0.00486
Ca9 0.00420 -0.00566 -0.00968
Ca10 0.00019 -0.00215 -0.00178
Ca11 -0.00008 0.00324 -0.00183
Ca12 0.00010 -0.00065 -0.00245

Al6 moved by 0.01500 0.00000 0.00000
O1 0.11536 -0.07793 0.01612
O2 0.00209 -0.00382 -0.00108
O3 0.00019 0.00074 -0.00452
O4 -0.01281 -0.00162 -0.00399
O5 -0.00381 0.01143 -0.00119
O6 0.00871 -0.00679 -0.00144
O7 -0.00234 0.00920 0.00034
O8 0.04982 0.03290 0.01727
O9 -0.00133 -0.00082 0.00000
O10 -0.02198 -0.00196 -0.00377
O11 0.08162 0.00950 -0.04714
O12 -0.00182 0.00238 0.00006
Al1 -0.00165 0.00238 0.00206
Al2 0.00345 -0.00189 -0.00081
Al3 0.01588 0.01334 0.01684
Al4 0.06171 -0.00656 0.00074
Al5 -0.01203 -0.02336 0.01782
Al6 -0.33438 0.04358 -0.02480
Al7 0.00040 -0.00391 0.00094
Al8 -0.01742 0.00434 -0.00453
Al9 0.03165 -0.02397 -0.02023
Al10 0.00769 -0.00559 0.00349
Al11 0.01334 0.03083 -0.01263
Al12 0.00092 0.00190 0.00184
S1 -0.00130 0.00233 0.00186
S2 -0.00047 -0.00108 -0.00113
S3 -0.00767 -0.00085 0.00765
S4 0.00030 -0.00051 -0.00445
S5 0.02560 -0.00214 0.04380
S6 0.00155 -0.00053 -0.00849
S7 0.00065 -0.00088 0.00195
S8 0.00035 -0.00061 -0.00042
S9 -0.00071 -0.00088 -0.00005
S10 -0.00173 0.00275 0.00528
S11 -0.00019 -0.00106 0.00049
S12 -0.00212 -0.00361 0.00523
Cl1 0.00203 -0.00052 0.00127
Cl2 -0.00069 -0.00122 0.00161
Cl3 -0.00275 0.00125 -0.00037
Cl4 0.00025 0.00009 0.00277
Cl5 0.00084 0.00117 -0.00145
Cl6 0.00076 -0.00053 -0.00191
Cl7 -0.00351 0.00064 -0.00191
Cl8 -0.00004 0.00044 -0.00275
Cl9 0.00061 -0.00088 0.00011
Cl10 0.00183 -0.00060 -0.00016
Cl11 -0.00101 -0.00094 0.00130
Cl12 0.00160 0.00143 -0.00188
Ca1 0.00164 0.00120 -0.00164
Ca2 0.00438 -0.00010 0.00190
Ca3 -0.00027 0.00178 -0.00279
Ca4 0.00036 -0.00092 0.00230
Ca5 0.00398 -0.00197 0.00183
Ca6 0.00773 -0.00058 0.00344
Ca7 -0.00123 -0.00042 -0.00089
Ca8 -0.00694 -0.00080 0.00012
Ca9 -0.00627 0.00149 -0.00389
Ca10 0.00010 0.00012 -0.00063
Ca11 -0.00077 0.00130 0.00011
Ca12 -0.00019 0.00140 0.00037

Al6 moved by -0.01500 0.00000 0.00000
O1 -0.11417 0.07132 -0.01129
O2 -0.00201 0.00267 0.00081
O3 0.00608 0.00400 -0.00376
O4 0.01694 0.00529 0.00353
O5 -0.00216 -0.01113 -0.00107
O6 -0.00933 0.00512 0.00137
O7 -0.00070 -0.00426 0.00485
O8 -0.05043 -0.03307 -0.02019
O9 0.00105 0.00032 0.00003
O10 0.02010 0.00140 0.00430
O11 -0.08567 -0.01260 0.05339
O12 -0.00166 0.00003 0.00033
Al1 -0.00420 -0.00087 -0.00057
Al2 -0.00821 0.00125 -0.00028
Al3 -0.01736 -0.01474 -0.01667
Al4 -0.05779 0.00394 0.00214
Al5 0.01475 0.02261 -0.02404
Al6 0.33531 -0.03636 0.02159
Al7 0.00668 0.00026 -0.00134
Al8 0.01970 0.00190 0.00619
Al9 -0.03082 0.02629 0.01901
Al10 -0.00494 -0.00075 0.00041
Al11 -0.01576 -0.03053 0.01083
Al12 0.00031 -0.00136 0.00042
S1 0.00087 0.00000 -0.00139
S2 0.00032 0.00016 0.00039
S3 0.00749 -0.00003 -0.00668
S4 0.00075 0.00100 0.00326
S5 -0.02673 0.00209 -0.04558
S6 -0.00163 -0.00213 0.00803
S7 -0.00228 -0.00237 -0.00023
S8 -0.00099 -0.00162 0.00108
S9 0.00290 0.00016 -0.00059
S10 0.00216 -0.00428 -0.00455
S11 -0.00010 0.00087 0.00079
S12 0.00111 0.00460 -0.00402
Cl1 0.00198 -0.00085 0.00062
Cl2 -0.00069 -0.00110 0.00215
Cl3 -0.00214 0.00172 -0.00028
Cl4 0.00053 -0.00007 0.00363
Cl5 0.00009 0.00149 -0.00200
Cl6 0.00000 -0.00112 -0.00205
Cl7 -0.00034 0.00005 0.00130
Cl8 -0.00011 -0.00004 -0.00292
Cl9 0.00050 0.00182 0.00107
Cl10 0.00125 -0.00058 -0.00063
Cl11 -0.00100 -0.00102 0.00068
Cl12 0.00096 0.00102 -0.00055
Ca1 -0.00205 0.00107 -0.00117
Ca2 -0.00558 -0.00218 -0.00130
Ca3 0.00018 0.00234 -0.00270
Ca4 -0.00122 -0.00125 0.00122
Ca5 -0.00061 -0.00050 -0.00035
Ca6 -0.00076 0.00161 0.00137
Ca7 0.00021 -0.00227 -0.00089
Ca8 0.00446 -0.00305 0.00075
Ca9 0.00122 0.00035 -0.00063
Ca10 -0.00002 0.00030 0.00051
Ca11 0.00226 0.00211 -0.00036
Ca12 0.00132 0.00101 0.00201

Al6 moved by -0.00317 0.01466 0.00001
O1 -0.09440 0.11679 -0.01858
O2 0.00083 -0.01150 -0.00350
O3 -0.00049 -0.00363 -0.00624
O4 0.00930 0.00025 0.00098
O5 0.01141 -0.00825 -0.00314
O6 -0.00770 -0.01284 0.00448
O7 0.00093 -0.00813 0.00454
O8 0.02595 0.11667 0.02635
O9 -0.00115 -0.00576 0.00066
O10 -0.00204 0.01280 0.00213
O11 -0.00477 0.04023 -0.00089
O12 -0.00143 -0.00672 -0.00037
Al1 -0.00150 0.00903 0.00262
Al2 -0.00597 0.00765 0.00210
Al3 0.02576 -0.00390 0.02145
Al4 -0.03249 -0.01930 0.00548
Al5 -0.00827 0.03741 -0.03536
Al6 0.10280 -0.33669 0.00765
Al7 0.00239 0.00774 0.00048
Al8 -0.00859 0.05545 -0.00645
Al9 -0.01839 -0.00886 0.01486
Al10 -0.00252 0.00443 -0.00045
Al11 0.00915 -0.00367 -0.01260
Al12 0.00257 0.01214 0.00522
S1 0.00047 -0.00155 -0.00291
S2 -0.00004 -0.00243 -0.00142
S3 0.00402 0.00334 -0.00543
S4 -0.00064 0.00117 -0.00791
S5 -0.00786 0.01680 -0.01136
S6 0.00089 -0.00131 0.01105
S7 0.00040 -0.00637 0.00679
S8 0.00003 -0.00358 0.00053
S9 0.00029 -0.00225 0.00304
S10 0.00075 0.00086 -0.00167
S11 -0.00046 -0.00288 -0.00216
S12 -0.00043 0.00136 0.00240
Cl1 0.00195 -0.00116 0.00114
Cl2 -0.00055 -0.00140 0.00142
Cl3 -0.00230 0.00127 0.00012
Cl4 0.00040 0.00086 0.00302
Cl5 0.00045 0.00135 -0.00186
Cl6 0.00018 -0.00040 -0.00201
Cl7 -0.00198 0.00031 -0.00096
Cl8 -0.00015 -0.00048 -0.00279
Cl9 0.00038 0.00129 0.00088
Cl10 0.00129 -0.00009 -0.00048
Cl11 -0.00084 -0.00136 0.00135
Cl12 0.00114 0.00094 -0.00023
Ca1 0.00053 0.00130 -0.00007
Ca2 -0.00264 -0.00204 0.00263
Ca3 -0.00010 0.00162 -0.00285
Ca4 -0.00059 -0.00160 0.00122
Ca5 0.00054 0.00182 -0.00091
Ca6 0.00301 -0.00309 -0.00080
Ca7 -0.00020 0.00011 -0.00134
Ca8 0.00122 -0.00225 0.00171
Ca9 -0.00132 -0.00351 -0.00346
Ca10 0.00085 0.00414 -0.00069
Ca11 -0.00012 0.00368 0.00081
Ca12 0.00005 0.00422 0.00175

Al6 moved by 0.00317 -0.01466 -0.00001
O1 0.09902 -0.12327 0.02381
O2 -0.00077 0.01032 0.00321
O3 0.00678 0.00841 -0.00204
O4 -0.00518 0.00325 -0.00142
O5 -0.01714 0.00858 0.00083
O6 0.00723 0.01132 -0.00467
O7 -0.00403 0.01309 0.00063
O8 -0.02212 -0.10955 -0.02633
O9 0.00090 0.00526 -0.00061
O10 0.00016 -0.01324 -0.00150
O11 0.00782 -0.04149 0.00031
O12 -0.00204 0.00915 0.00076
Al1 -0.00433 -0.00753 -0.00111
Al2 0.00125 -0.00820 -0.00319
Al3 -0.02710 0.00223 -0.02145
Al4 0.03583 0.01718 -0.00264
Al5 0.01149 -0.03860 0.02965
Al6 -0.11706 0.33393 -0.00842
Al7 0.00469 -0.01139 -0.00084
Al8 0.01084 -0.04812 0.00818
Al9 0.01924 0.01072 -0.01635
Al10 0.00518 -0.01078 0.00432
Al11 -0.01167 0.00435 0.01065
Al12 -0.00140 -0.01174 -0.00304
S1 -0.00091 0.00385 0.00338
S2 -0.00012 0.00151 0.00067
S3 -0.00410 -0.00428 0.00622
S4 0.00167 -0.00067 0.00670
S5 0.00670 -0.01703 0.01082
S6 -0.00099 -0.00138 -0.01154
S7 -0.00202 0.00308 -0.00501
S8 -0.00067 0.00135 0.00010
S9 0.00190 0.00156 -0.00367
S10 -0.00032 -0.00235 0.00244
S11 0.00020 0.00272 0.00348
S12 -0.00057 -0.00039 -0.00119
Cl1 0.00205 -0.00021 0.00076
Cl2 -0.00083 -0.00092 0.00234
Cl3 -0.00258 0.00170 -0.00077
Cl4 0.00039 -0.00084 0.00338
Cl5 0.00049 0.00129 -0.00161
Cl6 0.00059 -0.00123 -0.00196
Cl7 -0.00187 0.00039 0.00035
Cl8 0.00000 0.00088 -0.00288
Cl9 0.00072 -0.00036 0.00030
Cl10 0.00179 -0.00109 -0.00031
Cl11 -0.00116 -0.00060 0.00064
Cl12 0.00142 0.00150 -0.00221
Ca1 -0.00093 0.00097 -0.00275
Ca2 0.00137 -0.00015 -0.00200
Ca3 0.00002 0.00248 -0.00264
Ca4 -0.00027 -0.00057 0.00232
Ca5 0.00283 -0.00429 0.00240
Ca6 0.00390 0.00403 0.00562
Ca7 -0.00083 -0.00280 -0.00043
Ca8 -0.00364 -0.00156 -0.00079
Ca9 -0.00374 0.00536 -0.00107
Ca10 -0.00077 -0.00372 0.00057
Ca11 0.00160 -0.00028 -0.00106
Ca12 0.00108 -0.00180 0.00060

Al6 moved by -0.00206 -0.00226 0.01468
O1 0.00460 -0.02310 0.03572
O2 0.00051 -0.00098 0.00310
O3 0.00215 -0.00007 -0.00060
O4 0.00863 0.00839 0.00852
O5 -0.00194 -0.00813 0.00795
O6 -0.00022 0.01251 0.00533
O7 -0.00326 0.00563 0.00629
O8 0.00799 0.00350 0.03781
O9 -0.00001 0.00074 0.00437
O10 0.00626 -0.00433 0.00519
O11 -0.06529 -0.02001 0.08386
O12 -0.00048 0.00231 0.00470
Al1 -0.00287 0.00143 -0.00258
Al2 -0.00207 -0.00446 -0.01009
Al3 0.00629 0.01157 0.00037
Al4 -0.00269 0.00508 -0.02367
Al5 0.01467 -0.02282 -0.00312
Al6 0.02492 0.04856 -0.31339
Al7 0.00344 -0.00344 -0.00385
Al8 0.00011 -0.00018 -0.01746
Al9 -0.02448 0.02919 0.00618
Al10 -0.00058 -0.00160 -0.00676
Al11 -0.01874 -0.02883 0.00706
Al12 -0.00067 -0.00500 -0.01042
S1 -0.00038 0.00064 0.00468
S2 -0.00022 -0.00009 0.00008
S3 -0.00170 -0.00298 0.00665
S4 -0.00009 -0.00179 -0.00250
S5 0.03962 -0.00588 0.14580
S6 -0.00415 0.00321 -0.00422
S7 -0.00013 0.00213 0.00426
S8 -0.00029 -0.00013 0.00068
S9 0.00056 0.00065 0.00475
S10 0.00217 -0.00498 -0.00503
S11 -0.00016 -0.00247 0.00526
S12 0.00067 0.00447 -0.00456
Cl1 0.00235 -0.00095 -0.00023
Cl2 -0.00045 -0.00093 -0.00035
Cl3 -0.00186 0.00100 -0.00368
Cl4 0.00055 0.00077 0.00054
Cl5 0.00077 0.00113 -0.00452
Cl6 0.00108 0.00092 -0.00463
Cl7 -0.00358 0.00102 -0.00535
Cl8 -0.00001 -0.00024 -0.00433
Cl9 0.00097 -0.00315 -0.00155
Cl10 0.00110 -0.00070 -0.00324
Cl11 -0.00164 -0.00041 -0.00003
Cl12 0.00058 0.00124 -0.00415
Ca1 -0.00093 0.00134 0.00285
Ca2 0.00681 0.00962 0.00393
Ca3 0.00020 0.00113 0.00201
Ca4 0.00074 -0.00076 0.00882
Ca5 0.00165 -0.00418 0.00415
Ca6 0.01099 -0.01043 0.00532
Ca7 -0.00026 -0.00261 0.00228
Ca8 -0.00981 0.00043 0.01210
Ca9 -0.00247 0.00163 0.00556
Ca10 -0.00015 -0.00009 0.00027
Ca11 0.00129 0.00332 0.00230
Ca12 -0.00008 0.00224 0.00149

Al6 moved by 0.00206 0.00226 -0.01468
O1 -0.01105 0.02497 -0.03323
O2 -0.00041 -0.00014 -0.00334
O3 0.00408 0.00485 -0.00764
O4 -0.00451 -0.00481 -0.00895
O5 -0.00411 0.00866 -0.01017
O6 -0.00039 -0.01416 -0.00533
O7 0.00020 -0.00068 -0.00106
O8 -0.00896 -0.00573 -0.04186
O9 -0.00027 -0.00125 -0.00432
O10 -0.00803 0.00386 -0.00452
O11 0.06025 0.01711 -0.07879
O12 -0.00301 0.00015 -0.00430
Al1 -0.00297 0.00006 0.00403
Al2 -0.00267 0.00388 0.00900
Al3 -0.00761 -0.01318 -0.00057
Al4 0.00577 -0.00722 0.02662
Al5 -0.01175 0.02183 -0.00332
Al6 -0.00961 -0.04814 0.32556
Al7 0.00363 -0.00023 0.00342
Al8 0.00200 0.00638 0.01925
Al9 0.02522 -0.02693 -0.00795
Al10 0.00341 -0.00484 0.01070
Al11 0.01613 0.02914 -0.00908
Al12 0.00190 0.00552 0.01266
S1 -0.00004 0.00168 -0.00423
S2 0.00007 -0.00082 -0.00081
S3 0.00165 0.00208 -0.00587
S4 0.00110 0.00226 0.00130
S5 -0.04527 0.00575 -0.15732
S6 0.00397 -0.00578 0.00373
S7 -0.00149 -0.00541 -0.00256
S8 -0.00035 -0.00208 0.00000
S9 0.00162 -0.00135 -0.00542
S10 -0.00170 0.00344 0.00581
S11 -0.00012 0.00230 -0.00399
S12 -0.00167 -0.00346 0.00578
Cl1 0.00165 -0.00042 0.00211
Cl2 -0.00092 -0.00139 0.00410
Cl3 -0.00303 0.00196 0.00302
Cl4 0.00023 -0.00076 0.00585
Cl5 0.00016 0.00152 0.00106
Cl6 -0.00032 -0.00257 0.00066
Cl7 -0.00026 -0.00031 0.00470
Cl8 -0.00014 0.00064 -0.00134
Cl9 0.00014 0.00411 0.00273
Cl10 0.00198 -0.00048 0.00244
Cl11 -0.00037 -0.00155 0.00200
Cl12 0.00199 0.00121 0.00171
Ca1 0.00054 0.00094 -0.00566
Ca2 -0.00809 -0.01189 -0.00333
Ca3 -0.00028 0.00298 -0.00748
Ca4 -0.00159 -0.00141 -0.00527
Ca5 0.00172 0.00167 -0.00265
Ca6 -0.00410 0.01146 -0.00051
Ca7 -0.00076 -0.00009 -0.00406
Ca8 0.00740 -0.00428 -0.01129
Ca9 -0.00261 0.00023 -0.01002
Ca10 0.00023 0.00051 -0.00038
Ca11 0.00019 0.00010 -0.00256
Ca12 0.00121 0.00017 0.00090

Al7 moved by 0.01500 0.00000 0.00000
O1 -0.00115 -0.00217 0.00203
O2 0.11231 -0.07475 -0.02490
O3 -0.01223 -0.00138 -0.00095
O4 -0.00105 -0.00030 -0.00019
O5 0.00617 -0.00634 -0.00096
O6 -0.00100 0.00991 0.00013
O7 0.04756 0.04051 -0.01986
O8 -0.00091 0.00604 0.00022
O9 -0.02279 -0.00217 0.00321
O10 -0.00203 -0.00089 0.00020
O11 0.00128 0.00022 0.00005
O12 0.12666 0.02529 0.07224
Al1 0.05820 -0.00754 0.00619
Al2 0.01548 0.01557 -0.01540
Al3 0.00478 -0.00219 0.00056
Al4 0.00296 0.00063 0.00056
Al5 -0.01561 0.00094 0.00238
Al6 -0.00195 -0.00251 0.00214
Al7 -0.38038 0.02580 0.00554
Al8 -0.01301 -0.01848 -0.01838
Al9 0.00081 0.00290 -0.00168
Al10 0.02012 0.03106 0.01414
Al11 0.00433 -0.00205 -0.00220
Al12 0.03825 -0.02842 0.02330
S1 -0.00177 0.00062 0.00392
S2 -0.00641 -0.00204 -0.01088
S3 -0.00019 -0.00116 0.00090
S4 -0.00010 0.00143 -0.00232
S5 -0.00040 0.00047 -0.00045
S6 0.00164 -0.00158 -0.00232
S7 0.00297 -0.00104 0.00525
S8 0.02573 -0.00853 -0.04136
S9 -0.00234 -0.00296 -0.00358
S10 0.00059 -0.00176 0.00072
S11 -0.00316 0.00315 -0.00493
S12 -0.00133 0.00021 0.00093
Cl1 0.00188 -0.00067 0.00104
Cl2 -0.00029 -0.00087 0.00143
Cl3 -0.00196 0.00102 -0.00068
Cl4 0.00042 0.00023 0.00292
Cl5 0.00040 0.00120 -0.00158
Cl6 0.00043 -0.00086 -0.00207
Cl7 -0.00190 0.00042 -0.00023
Cl8 -0.00150 -0.00060 -0.00246
Cl9 0.00091 0.00080 0.00026
Cl10 0.00160 -0.00062 -0.00037
Cl11 -0.00074 -0.00118 0.00078
Cl12 0.00093 0.00213 -0.00067
Ca1 0.00113 0.00092 -0.00071
Ca2 0.00073 -0.00195 0.00046
Ca3 -0.00006 0.00190 -0.00253
Ca4 -0.00081 -0.00121 0.00163
Ca5 -0.00256 -0.00130 0.00446
Ca6 0.00213 0.00051 0.00292
Ca7 0.00553 -0.00036 -0.00221
Ca8 -0.00132 -0.00188 0.00020
Ca9 -0.00342 0.00051 -0.00182
Ca10 0.00245 -0.00034 -0.00012
Ca11 -0.00456 0.00395 0.00347
Ca12 -0.00149 0.00178 0.00155

Al7 moved by -0.01500 0.00000 0.00000
O1 -0.00453 0.00335 0.00108
O2 -0.10615 0.06637 0.02211
O3 0.01851 0.00618 -0.00726
O4 0.00517 0.00392 -0.00022
O5 -0.01217 0.00681 -0.00126
O6 0.00038 -0.01173 -0.00019
O7 -0.05088 -0.03446 0.02451
O8 0.00034 -0.00754 -0.00373
O9 0.02245 0.00161 -0.00305
O10 0.00021 0.00039 0.00044
O11 0.00093 -0.00174 0.00001
O12 -0.14060 -0.02582 -0.08006
Al1 -0.06335 0.00854 -0.00478
Al2 -0.02038 -0.01595 0.01415
Al3 -0.00613 0.00054 -0.00054
Al4 0.00035 -0.00279 0.00221
Al5 0.01860 -0.00203 -0.00855
Al6 0.00432 0.00120 0.00379
Al7 0.39149 -0.01997 0.00636
Al8 0.01506 0.02507 0.02011
Al9 0.00014 -0.00065 0.00000
Al10 -0.01739 -0.03756 -0.01048
Al11 -0.00677 0.00248 0.00020
Al12 -0.03725 0.02907 -0.02158
S1 0.00137 0.00169 -0.00347
S2 0.00611 0.00113 0.00992
S3 0.00012 0.00024 -0.00010
S4 0.00114 -0.00091 0.00111
S5 -0.00128 -0.00046 -0.00131
S6 -0.00174 -0.00107 0.00191
S7 -0.00459 -0.00222 -0.00353
S8 -0.02586 0.00626 0.04189
S9 0.00451 0.00225 0.00293
S10 -0.00016 0.00023 0.00005
S11 0.00287 -0.00333 0.00624
S12 0.00032 0.00078 0.00025
Cl1 0.00213 -0.00071 0.00083
Cl2 -0.00108 -0.00143 0.00231
Cl3 -0.00293 0.00193 0.00002
Cl4 0.00036 -0.00021 0.00347
Cl5 0.00054 0.00145 -0.00190
Cl6 0.00034 -0.00078 -0.00191
Cl7 -0.00195 0.00026 -0.00037
Cl8 0.00133 0.00099 -0.00320
Cl9 0.00019 0.00015 0.00091
Cl10 0.00147 -0.00056 -0.00043
Cl11 -0.00127 -0.00079 0.00119
Cl12 0.00164 0.00032 -0.00177
Ca1 -0.00152 0.00133 -0.00210
Ca2 -0.00200 -0.00029 0.00017
Ca3 -0.00003 0.00220 -0.00293
Ca4 -0.00006 -0.00096 0.00192
Ca5 0.00585 -0.00112 -0.00298
Ca6 0.00478 0.00048 0.00194
Ca7 -0.00645 -0.00230 0.00047
Ca8 -0.00109 -0.00196 0.00071
Ca9 -0.00163 0.00133 -0.00269
Ca10 -0.00238 0.00075 0.00000
Ca11 0.00596 -0.00056 -0.00375
Ca12 0.00264 0.00062 0.00085

Al7 moved by -0.00317 0.01466 0.00001
O1 -0.00206 -0.00978 0.00421
O2 -0.08691 0.11155 0.03182
O3 0.00975 0.00044 -0.00379
O4 -0.00264 -0.00530 0.00136
O5 -0.01038 -0.01147 -0.00476
O6 0.01338 -0.00882 0.00016
O7 0.02898 0.13094 -0.03979
O8 0.00218 -0.01172 -0.00313
O9 -0.00116 0.01437 -0.00172
O10 -0.00217 -0.00571 -0.00019
O11 0.00153 -0.00845 0.00038
O12 -0.00355 0.04117 0.00289
Al1 -0.03851 -0.01628 -0.01010
Al2 0.02585 -0.00201 -0.01879
Al3 -0.00378 0.00767 -0.00323
Al4 0.00306 0.00730 -0.00029
Al5 -0.00778 0.04965 0.00165
Al6 -0.00020 0.00886 0.00264
Al7 0.09937 -0.34673 -0.01753
Al8 -0.00482 0.03864 0.03196
Al9 0.00255 0.01255 -0.00493
Al10 0.01435 -0.00539 0.01202
Al11 -0.00405 0.00758 0.00363
Al12 -0.02296 -0.01004 -0.01419
S1 -0.00234 0.00254 0.00724
S2 0.00213 0.00485 0.00578
S3 -0.00042 -0.00223 0.00140
S4 0.00112 -0.00274 0.00275
S5 -0.00054 -0.00240 -0.00118
S6 0.00141 -0.00690 -0.00619
S7 -0.00216 -0.00089 -0.00866
S8 -0.01357 0.01731 0.03042
S9 0.00103 0.00060 -0.00262
S10 -0.00041 -0.00320 0.00382
S11 0.00051 0.00223 0.00273
S12 -0.00037 -0.00026 -0.00191
Cl1 0.00204 0.00011 0.00065
Cl2 -0.00086 -0.00099 0.00206
Cl3 -0.00265 0.00181 -0.00061
Cl4 0.00039 -0.00049 0.00326
Cl5 0.00044 0.00085 -0.00144
Cl6 0.00041 -0.00118 -0.00218
Cl7 -0.00195 -0.00018 -0.00071
Cl8 0.00105 0.00214 -0.00459
Cl9 0.00052 0.00033 0.00069
Cl10 0.00178 -0.00087 -0.00016
Cl11 -0.00131 -0.00038 0.00055
Cl12 0.00142 0.00154 -0.00140
Ca1 -0.00037 0.00026 -0.00321
Ca2 0.00029 0.00065 -0.00035
Ca3 0.00002 0.00204 -0.00238
Ca4 -0.00022 -0.00036 0.00228
Ca5 0.00414 -0.00170 0.00684
Ca6 0.00455 0.00312 0.00415
Ca7 -0.00302 -0.00090 0.00052
Ca8 -0.00168 -0.00087 0.00040
Ca9 -0.00394 0.00444 -0.00111
Ca10 -0.00096 -0.00414 0.00103
Ca11 0.00294 -0.00063 -0.00884
Ca12 0.00059 -0.00250 0.00066

Al7 moved by 0.00317 -0.01466 -0.00001
O1 -0.00363 0.01093 -0.00107
O2 0.09670 -0.12008 -0.03533
O3 -0.00350 0.00417 -0.00444
O4 0.00678 0.00898 -0.00177
O5 0.00453 0.01207 0.00264
O6 -0.01376 0.00703 -0.00019
O7 -0.02744 -0.11684 0.04069
O8 -0.00281 0.01025 -0.00037
O9 0.00082 -0.01480 0.00177
O10 0.00038 0.00521 0.00084
O11 0.00068 0.00695 -0.00033
O12 0.00144 -0.03830 -0.00165
Al1 0.03269 0.01788 0.01150
Al2 -0.03061 0.00133 0.01771
Al3 0.00248 -0.00922 0.00324
Al4 0.00028 -0.00947 0.00304
Al5 0.01075 -0.04972 -0.00793
Al6 0.00256 -0.01017 0.00327
Al7 -0.10875 0.34081 0.02502
Al8 0.00728 -0.03240 -0.03070
Al9 -0.00166 -0.01042 0.00331
Al10 -0.01171 -0.00070 -0.00817
Al11 0.00155 -0.00717 -0.00558
Al12 0.02403 0.01017 0.01626
S1 0.00190 -0.00022 -0.00677
S2 -0.00229 -0.00580 -0.00650
S3 0.00035 0.00130 -0.00058
S4 -0.00010 0.00322 -0.00397
S5 -0.00113 0.00241 -0.00056
S6 -0.00151 0.00422 0.00572
S7 0.00053 -0.00239 0.01042
S8 0.01328 -0.01999 -0.03048
S9 0.00115 -0.00134 0.00196
S10 0.00088 0.00169 -0.00312
S11 -0.00080 -0.00237 -0.00146
S12 -0.00062 0.00130 0.00307
Cl1 0.00196 -0.00148 0.00123
Cl2 -0.00052 -0.00134 0.00169
Cl3 -0.00224 0.00116 -0.00004
Cl4 0.00040 0.00051 0.00313
Cl5 0.00049 0.00180 -0.00203
Cl6 0.00035 -0.00046 -0.00180
Cl7 -0.00189 0.00086 0.00012
Cl8 -0.00120 -0.00176 -0.00108
Cl9 0.00058 0.00062 0.00048
Cl10 0.00130 -0.00031 -0.00065
Cl11 -0.00069 -0.00159 0.00142
Cl12 0.00115 0.00092 -0.00104
Ca1 -0.00004 0.00204 0.00043
Ca2 -0.00155 -0.00291 0.00099
Ca3 -0.00010 0.00207 -0.00309
Ca4 -0.00065 -0.00182 0.00126
Ca5 -0.00078 -0.00083 -0.00533
Ca6 0.00236 -0.00211 0.00069
Ca7 0.00202 -0.00183 -0.00229
Ca8 -0.00072 -0.00297 0.00050
Ca9 -0.00111 -0.00260 -0.00337
Ca10 0.00104 0.00456 -0.00113
Ca11 -0.00143 0.00409 0.00867
Ca12 0.00054 0.00491 0.00174

Al7 moved by -0.00206 -0.00226 0.01468
O1 -0.00395 0.00541 0.00418
O2 -0.02423 0.01905 0.04151
O3 0.00118 -0.00187 0.00340
O4 0.00663 0.00824 0.00286
O5 -0.00434 -0.00690 0.00501
O6 -0.00521 0.00584 0.00918
O7 -0.03527 -0.05870 0.06301
O8 0.00110 -0.00358 0.00138
O9 0.00245 -0.00008 0.00447
O10 -0.00056 0.00048 0.00489
O11 -0.00009 -0.00019 0.00495
O12 0.04743 0.00729 0.06249
Al1 -0.00803 0.00052 -0.02551
Al2 -0.02551 -0.01658 0.01078
Al3 -0.00158 0.00211 -0.00868
Al4 0.00104 -0.00495 -0.00141
Al5 0.01231 -0.01722 -0.02495
Al6 0.00304 -0.00090 -0.00016
Al7 0.05510 0.02316 -0.33285
Al8 -0.00398 0.02211 0.00169
Al9 0.00077 0.00215 -0.01139
Al10 0.00990 0.01318 -0.00125
Al11 -0.00158 -0.00250 -0.01284
Al12 0.02154 -0.01383 0.00302
S1 0.00120 0.00299 -0.00472
S2 -0.00299 0.00129 0.00505
S3 -0.00011 0.00007 0.00002
S4 -0.00062 0.00141 0.00343
S5 -0.00085 -0.00038 -0.00096
S6 -0.00125 -0.00298 0.00843
S7 -0.00032 -0.00516 -0.00415
S8 -0.05066 0.01829 0.16493
S9 0.00045 -0.00218 -0.00114
S10 0.00086 0.00333 0.00394
S11 -0.00182 0.00143 -0.00318
S12 -0.00033 -0.00241 0.00578
Cl1 0.00269 -0.00125 -0.00226
Cl2 -0.00118 0.00027 -0.00066
Cl3 -0.00134 0.00001 -0.00337
Cl4 0.00050 -0.00010 0.00200
Cl5 0.00058 0.00219 -0.00444
Cl6 0.00055 -0.00083 -0.00402
Cl7 -0.00239 -0.00024 -0.00254
Cl8 0.00122 0.00340 -0.00658
Cl9 0.00066 0.00118 -0.00131
Cl10 0.00107 -0.00039 -0.00164
Cl11 -0.00182 -0.00158 -0.00147
Cl12 0.00049 -0.00242 -0.00468
Ca1 -0.00169 -0.00223 -0.00058
Ca2 -0.00091 -0.00360 0.00320
Ca3 -0.00010 0.00175 0.00236
Ca4 0.00002 0.00001 0.00752
Ca5 0.01041 0.00973 0.00249
Ca6 0.00452 0.00259 0.00540
Ca7 -0.01079 0.00451 0.00930
Ca8 -0.00135 -0.00252 0.00334
Ca9 -0.00156 0.00174 -0.00238
Ca10 -0.00102 0.00107 0.00344
Ca11 0.00861 -0.01214 0.00852
Ca12 0.00111 0.00097 0.00709

Al7 moved by 0.00206 0.00226 -0.01468
O1 -0.00171 -0.00422 -0.00109
O2 0.02396 -0.02004 -0.04111
O3 0.00505 0.00654 -0.01164
O4 -0.00255 -0.00457 -0.00332
O5 -0.00164 0.00727 -0.00729
O6 0.00458 -0.00744 -0.00925
O7 0.03367 0.06758 -0.05834
O8 -0.00167 0.00208 -0.00492
O9 -0.00276 -0.00035 -0.00447
O10 -0.00126 -0.00100 -0.00425
O11 0.00230 -0.00131 -0.00489
O12 -0.05277 -0.00534 -0.06210
Al1 0.00192 0.00103 0.02687
Al2 0.02096 0.01615 -0.01174
Al3 0.00026 -0.00368 0.00868
Al4 0.00229 0.00279 0.00422
Al5 -0.00950 0.01615 0.01880
Al6 -0.00069 -0.00041 0.00614
Al7 -0.04352 -0.03287 0.32033
Al8 0.00606 -0.01567 0.00026
Al9 0.00018 0.00012 0.00966
Al10 -0.00703 -0.01946 0.00529
Al11 -0.00080 0.00283 0.01079
Al12 -0.02040 0.01424 -0.00054
S1 -0.00165 -0.00070 0.00520
S2 0.00280 -0.00221 -0.00574
S3 0.00004 -0.00100 0.00077
S4 0.00165 -0.00092 -0.00462
S5 -0.00082 0.00039 -0.00082
S6 0.00116 0.00029 -0.00882
S7 -0.00132 0.00200 0.00594
S8 0.04639 -0.01819 -0.15311
S9 0.00172 0.00147 0.00044
S10 -0.00042 -0.00482 -0.00316
S11 0.00156 -0.00161 0.00443
S12 -0.00068 0.00342 -0.00457
Cl1 0.00131 -0.00012 0.00415
Cl2 -0.00021 -0.00259 0.00441
Cl3 -0.00355 0.00296 0.00272
Cl4 0.00028 0.00011 0.00440
Cl5 0.00036 0.00045 0.00097
Cl6 0.00021 -0.00081 0.00005
Cl7 -0.00145 0.00093 0.00195
Cl8 -0.00137 -0.00302 0.00090
Cl9 0.00045 -0.00024 0.00248
Cl10 0.00201 -0.00079 0.00085
Cl11 -0.00018 -0.00038 0.00344
Cl12 0.00208 0.00488 0.00225
Ca1 0.00128 0.00451 -0.00223
Ca2 -0.00034 0.00137 -0.00257
Ca3 0.00002 0.00235 -0.00785
Ca4 -0.00089 -0.00218 -0.00399
Ca5 -0.00703 -0.01217 -0.00100
Ca6 0.00236 -0.00162 -0.00055
Ca7 0.00977 -0.00718 -0.01098
Ca8 -0.00106 -0.00131 -0.00243
Ca9 -0.00348 0.00011 -0.00213
Ca10 0.00113 -0.00066 -0.00355
Ca11 -0.00707 0.01546 -0.00866
Ca12 0.00001 0.00145 -0.00474

Al8 moved by 0.01500 0.00000 0.00000
O1 -0.00417 0.00568 0.00166
O2 0.04038 0.01474 0.01714
O3 -0.01531 0.00189 -0.00560
O4 0.00138 0.00126 -0.00027
O5 0.10266 0.02536 -0.03145
O6 -0.00007 -0.00015 0.00013
O7 0.00026 0.00079 0.00305
O8 0.06681 -0.05253 0.02488
O9 -0.00317 -0.00255 0.00042
O10 -0.01373 -0.00379 0.00046
O11 0.00780 -0.00603 0.00050
O12 -0.00749 0.01322 0.00059
Al1 0.00831 0.01403 0.01323
Al2 -0.00223 0.00167 -0.00213
Al3 0.02669 -0.01245 0.02105
Al4 0.00646 -0.00096 0.00219
Al5 -0.00021 -0.00165 -0.00203
Al6 -0.01736 -0.01445 -0.00270
Al7 -0.01033 -0.01109 -0.00870
Al8 -0.26618 0.02610 -0.03483
Al9 0.01100 0.03122 -0.02347
Al10 0.05926 -0.02179 0.00827
Al11 -0.00003 0.00180 -0.00134
Al12 0.00534 -0.00319 0.00247
S1 0.00014 0.00198 0.00104
S2 -0.00045 -0.00135 -0.00193
S3 -0.00096 -0.00008 0.00046
S4 -0.00024 0.00060 -0.00586
S5 0.00277 -0.00063 -0.00034
S6 0.00006 -0.00110 -0.00072
S7 0.01375 -0.00498 0.01273
S8 0.00148 -0.00124 0.00002
S9 -0.01336 0.00090 0.00004
S10 -0.00035 -0.00226 0.00813
S11 -0.00065 0.00011 0.00022
S12 -0.00069 -0.00022 0.00084
Cl1 0.00261 -0.00015 -0.00024
Cl2 -0.00060 -0.00114 0.00152
Cl3 -0.00241 0.00134 -0.00052
Cl4 0.00032 0.00009 0.00290
Cl5 0.00052 0.00139 -0.00174
Cl6 0.00054 -0.00080 -0.00192
Cl7 -0.00219 0.00024 -0.00018
Cl8 -0.00020 0.00053 -0.00284
Cl9 0.00053 0.00047 0.00048
Cl10 0.00192 -0.00079 0.00034
Cl11 -0.00055 -0.00138 0.00188
Cl12 0.00130 0.00116 -0.00135
Ca1 0.00219 0.00082 -0.00176
Ca2 -0.00037 -0.00148 0.00034
Ca3 -0.00093 0.00211 -0.00259
Ca4 -0.00041 -0.00111 0.00195
Ca5 0.00167 -0.00091 0.00102
Ca6 0.00712 -0.00001 0.00749
Ca7 -0.00018 -0.00110 -0.00056
Ca8 -0.00151 -0.00220 0.00032
Ca9 -0.00444 0.00145 -0.00202
Ca10 -0.00329 0.00115 -0.00288
Ca11 -0.00152 0.00092 0.00024
Ca12 0.00231 0.00062 0.00192

Al8 moved by -0.01500 0.00000 0.00000
O1 -0.00146 -0.00462 0.00143
O2 -0.04076 -0.01605 -0.01743
O3 0.02142 0.00285 -0.00282
O4 0.00268 0.00236 -0.00017
O5 -0.12048 -0.02913 0.03392
O6 -0.00054 -0.00155 -0.00022
O7 -0.00335 0.00425 0.00211
O8 -0.06614 0.04732 -0.02683
O9 0.00299 0.00202 -0.00040
O10 0.01191 0.00327 0.00016
O11 -0.00564 0.00455 -0.00046
O12 0.00398 -0.01099 -0.00025
Al1 -0.01443 -0.01230 -0.01156
Al2 -0.00253 -0.00233 0.00105
Al3 -0.02808 0.01044 -0.02078
Al4 -0.00318 -0.00119 0.00064
Al5 0.00301 0.00081 -0.00411
Al6 0.01975 0.01343 0.00873
Al7 0.01774 0.00733 0.00832
Al8 0.28031 -0.01098 0.02879
Al9 -0.01015 -0.02909 0.02191
Al10 -0.05702 0.01546 -0.00411
Al11 -0.00236 -0.00143 -0.00064
Al12 -0.00416 0.00382 -0.00023
S1 -0.00055 0.00035 -0.00057
S2 0.00035 0.00044 0.00122
S3 0.00090 -0.00081 0.00034
S4 0.00131 -0.00009 0.00467
S5 -0.00447 0.00061 -0.00147
S6 -0.00015 -0.00158 0.00028
S7 -0.01530 0.00137 -0.01023
S8 -0.00215 -0.00098 0.00065
S9 0.01525 -0.00164 -0.00044
S10 0.00079 0.00074 -0.00740
S11 0.00037 -0.00032 0.00108
S12 -0.00031 0.00124 0.00034
Cl1 0.00141 -0.00122 0.00213
Cl2 -0.00078 -0.00118 0.00224
Cl3 -0.00248 0.00163 -0.00013
Cl4 0.00046 -0.00008 0.00350
Cl5 0.00041 0.00126 -0.00173
Cl6 0.00023 -0.00083 -0.00204
Cl7 -0.00166 0.00044 -0.00040
Cl8 0.00005 -0.00013 -0.00283
Cl9 0.00057 0.00048 0.00069
Cl10 0.00116 -0.00039 -0.00113
Cl11 -0.00148 -0.00059 0.00013
Cl12 0.00127 0.00129 -0.00108
Ca1 -0.00260 0.00146 -0.00106
Ca2 -0.00088 -0.00076 0.00029
Ca3 0.00083 0.00200 -0.00291
Ca4 -0.00046 -0.00107 0.00158
Ca5 0.00169 -0.00156 0.00046
Ca6 -0.00008 0.00094 -0.00276
Ca7 -0.00085 -0.00160 -0.00122
Ca8 -0.00092 -0.00164 0.00058
Ca9 -0.00060 0.00039 -0.00249
Ca10 0.00328 -0.00062 0.00270
Ca11 0.00301 0.00249 -0.00052
Ca12 -0.00114 0.00176 0.00047

Al8 moved by -0.00317 0.01466 0.00001
O1 0.00069 -0.01151 0.00315
O2 0.00685 0.08210 0.04926
O3 0.00128 0.01674 -0.00308
O4 0.00152 -0.00430 -0.00062
O5 -0.00224 0.04041 -0.01002
O6 -0.00037 -0.00715 -0.00079
O7 -0.00002 -0.00919 0.00217
O8 -0.05827 0.11217 -0.03264
O9 -0.00505 -0.00710 0.00205
O10 0.00768 -0.00140 0.00267
O11 -0.00667 -0.01060 0.00481
O12 0.00994 -0.00200 0.00052
Al1 0.02375 0.00179 0.01293
Al2 -0.00045 0.01076 -0.00272
Al3 -0.03068 -0.00938 -0.02755
Al4 -0.00374 0.00669 0.00370
Al5 0.00054 0.00980 -0.00482
Al6 0.00636 0.05391 0.00917
Al7 -0.01480 0.03120 0.02250
Al8 0.07168 -0.32255 0.03217
Al9 0.01210 0.00122 -0.01010
Al10 -0.01402 -0.01868 0.00572
Al11 0.00003 0.00883 -0.00312
Al12 -0.00004 0.00827 -0.00197
S1 -0.00080 -0.00209 0.00179
S2 -0.00298 -0.00181 -0.00622
S3 0.00056 -0.00108 -0.00222
S4 0.00132 0.00290 0.00690
S5 -0.00402 -0.00717 -0.01338
S6 0.00067 -0.00417 0.00126
S7 -0.00777 0.03224 -0.04355
S8 0.00187 -0.00410 -0.00522
S9 0.00237 0.00451 -0.00229
S10 -0.00011 0.00104 0.00343
S11 0.00018 -0.00265 0.00227
S12 -0.00093 -0.00184 0.00192
Cl1 0.00130 -0.00136 0.00254
Cl2 -0.00092 -0.00049 0.00244
Cl3 -0.00213 0.00091 -0.00086
Cl4 0.00027 -0.00022 0.00386
Cl5 0.00057 0.00085 -0.00234
Cl6 0.00054 0.00011 -0.00226
Cl7 -0.00237 0.00170 -0.00129
Cl8 0.00002 0.00125 -0.00306
Cl9 0.00079 -0.00142 0.00011
Cl10 0.00175 -0.00045 0.00042
Cl11 -0.00001 -0.00076 0.00174
Cl12 0.00109 0.00037 -0.00153
Ca1 -0.00084 -0.00032 -0.00316
Ca2 0.00178 0.00384 0.00141
Ca3 0.00026 0.00091 -0.00433
Ca4 -0.00035 -0.00075 0.00229
Ca5 0.00191 0.00194 0.00116
Ca6 0.00143 -0.00817 0.00456
Ca7 -0.00088 0.00046 0.00078
Ca8 -0.00360 -0.00126 0.00433
Ca9 -0.00199 0.00247 -0.00396
Ca10 0.00480 0.00201 -0.00178
Ca11 0.00099 -0.00288 0.00226
Ca12 -0.00087 0.00553 -0.00144

Al8 moved by 0.00317 -0.01466 -0.00001
O1 -0.00637 0.01260 -0.00009
O2 -0.00490 -0.07884 -0.04469
O3 0.00490 -0.01198 -0.00518
O4 0.00253 0.00791 0.00018
O5 -0.00278 -0.03954 0.00754
O6 -0.00022 0.00546 0.00070
O7 -0.00305 0.01416 0.00297
O8 0.06529 -0.12414 0.03398
O9 0.00480 0.00661 -0.00203
O10 -0.00950 0.00082 -0.00205
O11 0.00895 0.00910 -0.00483
O12 -0.01323 0.00440 -0.00015
Al1 -0.02964 -0.00034 -0.01138
Al2 -0.00424 -0.01137 0.00162
Al3 0.02946 0.00773 0.02765
Al4 0.00707 -0.00878 -0.00086
Al5 0.00224 -0.01064 -0.00127
Al6 -0.00384 -0.05604 -0.00301
Al7 0.02187 -0.03454 -0.02236
Al8 -0.08043 0.33534 -0.03984
Al9 -0.01124 0.00126 0.00841
Al10 0.01685 0.01192 -0.00180
Al11 -0.00243 -0.00849 0.00116
Al12 0.00120 -0.00768 0.00418
S1 0.00038 0.00443 -0.00129
S2 0.00285 0.00091 0.00551
S3 -0.00063 0.00016 0.00302
S4 -0.00029 -0.00241 -0.00812
S5 0.00241 0.00734 0.01178
S6 -0.00076 0.00149 -0.00172
S7 0.00623 -0.03560 0.04429
S8 -0.00252 0.00188 0.00586
S9 -0.00021 -0.00520 0.00162
S10 0.00056 -0.00259 -0.00262
S11 -0.00045 0.00248 -0.00097
S12 -0.00008 0.00286 -0.00075
Cl1 0.00271 0.00000 -0.00067
Cl2 -0.00046 -0.00183 0.00132
Cl3 -0.00276 0.00206 0.00021
Cl4 0.00051 0.00023 0.00254
Cl5 0.00037 0.00180 -0.00111
Cl6 0.00022 -0.00176 -0.00170
Cl7 -0.00147 -0.00103 0.00072
Cl8 -0.00017 -0.00085 -0.00261
Cl9 0.00030 0.00239 0.00107
Cl10 0.00133 -0.00074 -0.00121
Cl11 -0.00200 -0.00121 0.00023
Cl12 0.00148 0.00208 -0.00091
Ca1 0.00044 0.00260 0.00033
Ca2 -0.00309 -0.00612 -0.00080
Ca3 -0.00035 0.00321 -0.00115
Ca4 -0.00052 -0.00142 0.00123
Ca5 0.00145 -0.00442 0.00033
Ca6 0.00546 0.00925 0.00033
Ca7 -0.00015 -0.00316 -0.00256
Ca8 0.00124 -0.00257 -0.00348
Ca9 -0.00307 -0.00061 -0.00055
Ca10 -0.00474 -0.00163 0.00166
Ca11 0.00049 0.00628 -0.00253
Ca12 0.00202 -0.00318 0.00381

Al8 moved by -0.00206 -0.00226 0.01468
O1 -0.00358 0.00428 0.00612
O2 0.00897 0.03449 0.06551
O3 -0.00188 -0.00012 0.00126
O4 0.00326 0.00350 0.00487
O5 -0.05103 -0.02633 0.05071
O6 0.00042 0.00056 0.00361
O7 -0.00116 -0.00390 0.00751
O8 0.02137 -0.03371 0.04322
O9 -0.00469 -0.00609 0.00784
O10 -0.00008 0.00524 0.00303
O11 0.00173 0.00789 0.00233
O12 0.00354 -0.00461 0.01039
Al1 0.01569 0.01258 0.00350
Al2 -0.00174 0.00111 -0.01339
Al3 0.01670 -0.00873 0.00690
Al4 0.00337 -0.00566 -0.00923
Al5 0.00060 -0.00050 -0.00623
Al6 -0.00169 -0.01508 -0.01737
Al7 -0.01007 0.02199 0.00000
Al8 0.00603 0.07765 -0.28990
Al9 -0.01455 -0.01803 0.00945
Al10 -0.01165 0.00876 -0.02721
Al11 -0.00272 -0.00355 -0.00355
Al12 0.00063 0.00164 -0.00990
S1 0.00185 0.00636 0.00418
S2 -0.00159 -0.00255 -0.00379
S3 -0.00090 -0.00092 0.00489
S4 -0.00095 0.00180 -0.00622
S5 0.00001 -0.00438 0.00411
S6 -0.00016 -0.00070 0.00028
S7 0.01244 -0.04795 0.12170
S8 0.00138 -0.00390 -0.00228
S9 0.00716 -0.00300 0.00954
S10 0.00203 0.00065 -0.00524
S11 -0.00124 0.00199 0.00553
S12 -0.00038 0.00110 0.00053
Cl1 0.00352 -0.00028 -0.00323
Cl2 -0.00034 -0.00061 -0.00133
Cl3 -0.00186 0.00067 -0.00273
Cl4 0.00070 0.00072 0.00043
Cl5 0.00050 0.00178 -0.00299
Cl6 0.00052 -0.00143 -0.00391
Cl7 -0.00227 -0.00138 -0.00270
Cl8 -0.00003 -0.00006 -0.00470
Cl9 0.00003 0.00162 -0.00034
Cl10 0.00069 -0.00066 -0.00360
Cl11 -0.00359 -0.00100 -0.00239
Cl12 0.00068 0.00068 -0.00323
Ca1 -0.00040 0.00144 0.00396
Ca2 0.00004 -0.00196 0.00124
Ca3 -0.00018 0.00298 0.00430
Ca4 -0.00001 -0.00056 0.00677
Ca5 0.00193 -0.00003 0.00287
Ca6 0.01277 0.01155 0.00688
Ca7 -0.00062 -0.00022 0.00235
Ca8 -0.00253 -0.00114 0.00159
Ca9 -0.00244 -0.00142 0.00095
Ca10 -0.00903 -0.00615 0.00290
Ca11 0.00073 0.00311 0.00635
Ca12 0.00407 -0.00950 0.00784

Al8 moved by 0.00206 0.00226 -0.01468
O1 -0.00206 -0.00322 -0.00302
O2 -0.00801 -0.03297 -0.06430
O3 0.00808 0.00487 -0.00948
O4 0.00079 0.00012 -0.00531
O5 0.04230 0.02595 -0.05266
O6 -0.00103 -0.00222 -0.00368
O7 -0.00191 0.00894 -0.00233
O8 -0.02127 0.03145 -0.04697
O9 0.00443 0.00562 -0.00782
O10 -0.00172 -0.00581 -0.00236
O11 0.00046 -0.00941 -0.00226
O12 -0.00707 0.00709 -0.01001
Al1 -0.02156 -0.01105 -0.00211
Al2 -0.00298 -0.00177 0.01233
Al3 -0.01790 0.00704 -0.00707
Al4 -0.00007 0.00356 0.01205
Al5 0.00218 -0.00036 0.00007
Al6 0.00406 0.01402 0.02335
Al7 0.01720 -0.02561 -0.00053
Al8 -0.00097 -0.07663 0.29950
Al9 0.01525 0.02014 -0.01124
Al10 0.01464 -0.01522 0.03118
Al11 0.00034 0.00391 0.00154
Al12 0.00059 -0.00115 0.01218
S1 -0.00229 -0.00408 -0.00371
S2 0.00145 0.00163 0.00309
S3 0.00084 0.00000 -0.00410
S4 0.00195 -0.00128 0.00498
S5 -0.00167 0.00444 -0.00593
S6 0.00007 -0.00198 -0.00070
S7 -0.01579 0.04894 -0.12893
S8 -0.00202 0.00166 0.00296
S9 -0.00508 0.00229 -0.01023
S10 -0.00154 -0.00216 0.00598
S11 0.00096 -0.00218 -0.00426
S12 -0.00062 -0.00008 0.00066
Cl1 0.00050 -0.00109 0.00509
Cl2 -0.00104 -0.00172 0.00508
Cl3 -0.00303 0.00229 0.00208
Cl4 0.00008 -0.00070 0.00596
Cl5 0.00044 0.00087 -0.00048
Cl6 0.00024 -0.00021 -0.00006
Cl7 -0.00158 0.00207 0.00212
Cl8 -0.00012 0.00045 -0.00097
Cl9 0.00106 -0.00067 0.00151
Cl10 0.00238 -0.00052 0.00280
Cl11 0.00157 -0.00097 0.00436
Cl12 0.00189 0.00177 0.00080
Ca1 0.00000 0.00086 -0.00674
Ca2 -0.00130 -0.00028 -0.00062
Ca3 0.00009 0.00114 -0.00976
Ca4 -0.00086 -0.00162 -0.00323
Ca5 0.00144 -0.00245 -0.00139
Ca6 -0.00590 -0.01060 -0.00207
Ca7 -0.00040 -0.00247 -0.00413
Ca8 0.00012 -0.00270 -0.00070
Ca9 -0.00261 0.00324 -0.00546
Ca10 0.00914 0.00662 -0.00305
Ca11 0.00076 0.00034 -0.00657
Ca12 -0.00293 0.01189 -0.00551

Al9 moved by 0.01500 0.00000 0.00000
O1 -0.01443 -0.00272 0.00101
O2 -0.00331 -0.00290 -0.00078
O3 -0.00288 0.01614 -0.00469
O4 0.00919 -0.00360 -0.00055
O5 0.04040 0.02516 -0.02388
O6 -0.00208 0.00474 0.00033
O7 -0.00228 0.00173 0.00272
O8 -0.02320 -0.00225 -0.00040
O9 -0.00005 0.00057 -0.00020
O10 0.12159 0.02440 0.02789
O11 0.07514 -0.05810 -0.02742
O12 0.00061 -0.00072 0.00014
Al1 0.00233 -0.00362 -0.00027
Al2 -0.00113 0.00118 -0.00024
Al3 0.05833 -0.02124 -0.00594
Al4 0.01238 0.03100 0.02793
Al5 0.00635 -0.00009 -0.00283
Al6 0.03241 -0.01336 -0.02010
Al7 0.00383 0.00039 0.00048
Al8 0.01147 0.01760 -0.01082
Al9 -0.30013 0.02002 0.00978
Al10 -0.01369 -0.01686 0.01257
Al11 -0.01822 -0.01474 0.00411
Al12 -0.00124 -0.00125 0.00001
S1 -0.00044 0.00056 -0.00002
S2 -0.00042 0.00038 0.00041
S3 0.00014 -0.00220 -0.00701
S4 -0.00416 0.00132 0.00224
S5 -0.00210 0.00092 0.00471
S6 -0.00342 -0.00210 0.00010
S7 -0.00125 -0.00295 0.00253
S8 -0.00046 -0.00145 -0.00018
S9 0.00223 0.00079 -0.00193
S10 0.01541 0.00073 0.00753
S11 0.00022 0.00016 0.00104
S12 0.00160 0.00203 -0.00135
Cl1 0.00188 -0.00077 0.00094
Cl2 -0.00018 -0.00127 0.00206
Cl3 -0.00232 0.00159 -0.00045
Cl4 0.00065 0.00025 0.00310
Cl5 0.00052 0.00115 -0.00227
Cl6 0.00030 -0.00062 -0.00234
Cl7 -0.00162 0.00028 0.00018
Cl8 -0.00035 -0.00032 -0.00317
Cl9 0.00050 0.00055 0.00069
Cl10 0.00082 -0.00085 -0.00021
Cl11 -0.00084 -0.00087 0.00085
Cl12 0.00126 0.00114 -0.00107
Ca1 -0.00183 0.00104 -0.00144
Ca2 -0.00271 -0.00084 0.00008
Ca3 0.00003 0.00197 -0.00265
Ca4 -0.00076 -0.00126 0.00197
Ca5 0.00103 -0.00113 0.00042
Ca6 0.00109 0.00005 0.00207
Ca7 -0.00055 -0.00144 -0.00097
Ca8 0.00125 -0.00200 0.00055
Ca9 -0.00034 0.00079 0.00241
Ca10 0.00067 0.00015 0.00014
Ca11 0.00216 0.00113 0.00110
Ca12 0.00058 0.00163 0.00101

Al9 moved by -0.01500 0.00000 0.00000
O1 0.00877 0.00384 0.00210
O2 0.00351 0.00167 0.00053
O3 0.00908 -0.01163 -0.00355
O4 -0.00518 0.00724 0.00012
O5 -0.04702 -0.02479 0.02166
O6 0.00150 -0.00650 -0.00040
O7 -0.00075 0.00326 0.00247
O8 0.02238 0.00078 -0.00292
O9 -0.00024 -0.00110 0.00027
O10 -0.13715 -0.02899 -0.03196
O11 -0.07135 0.05244 0.02593
O12 -0.00413 0.00322 0.00026
Al1 -0.00821 0.00525 0.00177
Al2 -0.00358 -0.00181 -0.00088
Al3 -0.06026 0.01970 0.00600
Al4 -0.00913 -0.03326 -0.02527
Al5 -0.00363 -0.00077 -0.00334
Al6 -0.03006 0.01158 0.02572
Al7 0.00317 -0.00407 -0.00090
Al8 -0.00969 -0.01089 0.01227
Al9 0.31499 -0.00879 -0.00360
Al10 0.01688 0.01039 -0.00870
Al11 0.01588 0.01535 -0.00615
Al12 0.00249 0.00178 0.00224
S1 0.00001 0.00177 0.00050
S2 0.00027 -0.00133 -0.00117
S3 -0.00021 0.00129 0.00784
S4 0.00519 -0.00086 -0.00358
S5 0.00046 -0.00089 -0.00648
S6 0.00335 -0.00054 -0.00054
S7 -0.00033 -0.00030 -0.00083
S8 -0.00016 -0.00077 0.00084
S9 -0.00010 -0.00150 0.00131
S10 -0.01521 -0.00264 -0.00798
S11 -0.00050 -0.00035 0.00024
S12 -0.00261 -0.00104 0.00257
Cl1 0.00213 -0.00060 0.00094
Cl2 -0.00120 -0.00106 0.00168
Cl3 -0.00256 0.00137 -0.00020
Cl4 0.00013 -0.00023 0.00329
Cl5 0.00042 0.00151 -0.00120
Cl6 0.00046 -0.00102 -0.00163
Cl7 -0.00222 0.00040 -0.00077
Cl8 0.00019 0.00072 -0.00250
Cl9 0.00060 0.00040 0.00048
Cl10 0.00227 -0.00034 -0.00057
Cl11 -0.00117 -0.00110 0.00112
Cl12 0.00131 0.00130 -0.00137
Ca1 0.00150 0.00125 -0.00134
Ca2 0.00146 -0.00141 0.00056
Ca3 -0.00012 0.00213 -0.00282
Ca4 -0.00010 -0.00092 0.00157
Ca5 0.00234 -0.00135 0.00107
Ca6 0.00584 0.00095 0.00280
Ca7 -0.00047 -0.00124 -0.00081
Ca8 -0.00367 -0.00184 0.00035
Ca9 -0.00477 0.00101 -0.00687
Ca10 -0.00060 0.00027 -0.00025
Ca11 -0.00075 0.00231 -0.00134
Ca12 0.00056 0.00078 0.00138

Al9 moved by -0.00317 0.01466 0.00001
O1 0.00515 0.00027 -0.00108
O2 -0.00442 -0.00779 -0.00247
O3 0.01599 -0.00334 -0.00471
O4 -0.00630 -0.00836 -0.00523
O5 0.01039 0.10753 -0.06452
O6 0.00282 -0.01332 -0.00223
O7 -0.00191 -0.00344 0.00265
O8 -0.00260 0.01585 -0.00326
O9 -0.00001 -0.00669 0.00081
O10 -0.00488 0.03990 0.00860
O11 -0.06320 0.12162 0.03282
O12 -0.00046 -0.01062 0.00066
Al1 -0.00424 0.01020 0.00464
Al2 -0.00109 0.00843 0.00218
Al3 -0.01759 -0.01580 -0.00306
Al4 0.01487 -0.00291 0.01075
Al5 -0.00423 0.00760 -0.00424
Al6 -0.02998 -0.01313 0.03005
Al7 0.00520 0.00957 0.00272
Al8 0.02822 0.00655 -0.01071
Al9 0.07345 -0.35122 -0.00578
Al10 -0.02017 0.03271 -0.02357
Al11 0.00192 0.05426 -0.00738
Al12 -0.00021 0.01028 0.00291
S1 -0.00063 -0.00114 -0.00150
S2 -0.00034 -0.00357 -0.00278
S3 -0.00055 0.00100 -0.00260
S4 0.00087 0.00264 -0.00066
S5 0.00032 0.00308 -0.00805
S6 0.00189 -0.00272 0.00326
S7 -0.00294 -0.00450 0.00698
S8 -0.00003 -0.00461 -0.00157
S9 0.00502 -0.00186 0.00555
S10 -0.00139 0.02341 0.03917
S11 0.00017 -0.00255 -0.00008
S12 -0.00086 -0.00661 0.01061
Cl1 0.00201 -0.00117 0.00136
Cl2 -0.00062 -0.00139 0.00163
Cl3 -0.00276 0.00099 0.00066
Cl4 0.00041 0.00093 0.00308
Cl5 0.00055 0.00119 -0.00199
Cl6 0.00036 0.00011 -0.00219
Cl7 -0.00233 0.00111 -0.00097
Cl8 0.00005 -0.00061 -0.00266
Cl9 0.00062 -0.00031 0.00047
Cl10 0.00058 0.00061 -0.00313
Cl11 -0.00104 -0.00121 0.00144
Cl12 0.00160 0.00119 -0.00048
Ca1 -0.00241 0.00252 0.00133
Ca2 -0.00032 0.00056 0.00185
Ca3 0.00057 0.00170 -0.00253
Ca4 -0.00021 -0.00202 0.00139
Ca5 0.00390 0.00256 -0.00041
Ca6 0.00414 -0.00410 -0.00087
Ca7 -0.00196 0.00282 -0.00170
Ca8 -0.00187 -0.00175 0.00202
Ca9 -0.00223 -0.00652 -0.00962
Ca10 0.00059 0.00336 -0.00090
Ca11 0.00211 0.00497 0.00250
Ca12 0.00001 0.00379 0.00083

Al9 moved by 0.00317 -0.01466 -0.00001
O1 -0.01078 0.00079 0.00419
O2 0.00457 0.00661 0.00224
O3 -0.00953 0.00798 -0.00353
O4 0.01043 0.01199 0.00486
O5 -0.01375 -0.10121 0.05649
O6 -0.00345 0.01157 0.00220
O7 -0.00113 0.00842 0.00254
O8 0.00201 -0.01725 -0.00026
O9 -0.00027 0.00616 -0.00073
O10 0.00422 -0.04007 -0.00771
O11 0.07379 -0.13423 -0.03750
O12 -0.00304 0.01304 -0.00022
Al1 -0.00167 -0.00858 -0.00312
Al2 -0.00365 -0.00909 -0.00333
Al3 0.01625 0.01379 0.00308
Al4 -0.01163 0.00103 -0.00796
Al5 0.00698 -0.00840 -0.00193
Al6 0.03238 0.01183 -0.02414
Al7 0.00187 -0.01320 -0.00313
Al8 -0.02621 -0.00015 0.01226
Al9 -0.08515 0.35934 0.01550
Al10 0.02293 -0.03869 0.02681
Al11 -0.00408 -0.05467 0.00523
Al12 0.00144 -0.00974 -0.00070
S1 0.00021 0.00346 0.00200
S2 0.00021 0.00267 0.00202
S3 0.00048 -0.00194 0.00336
S4 0.00016 -0.00211 -0.00055
S5 -0.00200 -0.00308 0.00629
S6 -0.00198 0.00003 -0.00368
S7 0.00135 0.00127 -0.00529
S8 -0.00061 0.00238 0.00222
S9 -0.00284 0.00118 -0.00615
S10 0.00200 -0.02546 -0.03867
S11 -0.00045 0.00236 0.00138
S12 -0.00017 0.00775 -0.00954
Cl1 0.00200 -0.00020 0.00052
Cl2 -0.00075 -0.00093 0.00212
Cl3 -0.00211 0.00197 -0.00134
Cl4 0.00037 -0.00093 0.00332
Cl5 0.00039 0.00146 -0.00149
Cl6 0.00041 -0.00175 -0.00179
Cl7 -0.00152 -0.00043 0.00037
Cl8 -0.00021 0.00104 -0.00301
Cl9 0.00048 0.00125 0.00070
Cl10 0.00250 -0.00181 0.00235
Cl11 -0.00097 -0.00075 0.00053
Cl12 0.00096 0.00125 -0.00196
Ca1 0.00203 -0.00026 -0.00416
Ca2 -0.00095 -0.00278 -0.00122
Ca3 -0.00066 0.00241 -0.00295
Ca4 -0.00066 -0.00015 0.00217
Ca5 -0.00058 -0.00504 0.00191
Ca6 0.00278 0.00509 0.00573
Ca7 0.00096 -0.00556 -0.00004
Ca8 -0.00054 -0.00208 -0.00111
Ca9 -0.00278 0.00843 0.00515
Ca10 -0.00053 -0.00295 0.00079
Ca11 -0.00064 -0.00162 -0.00274
Ca12 0.00113 -0.00140 0.00156

Al9 moved by -0.00206 -0.00226 0.01468
O1 -0.00159 -0.00320 0.00510
O2 0.00661 0.00722 0.00797
O3 -0.00235 0.00312 0.00632
O4 0.00122 -0.00169 0.00332
O5 -0.03153 -0.07983 0.09091
O6 0.00021 -0.00241 0.00414
O7 -0.00243 0.00329 0.00690
O8 0.01245 -0.00186 0.00437
O9 -0.00074 0.00022 0.00323
O10 0.00561 0.00427 0.03954
O11 -0.02482 0.01360 0.04520
O12 -0.00338 0.01219 0.00378
Al1 -0.00424 -0.00111 -0.00929
Al2 -0.00177 0.00005 -0.00351
Al3 -0.00802 -0.00149 -0.02640
Al4 0.01137 0.00826 0.00062
Al5 -0.00043 0.00122 -0.01187
Al6 -0.01847 0.01476 0.00894
Al7 0.00238 -0.00827 -0.01209
Al8 -0.02713 -0.01371 0.00962
Al9 0.04488 0.03816 -0.33961
Al10 0.02695 -0.03370 0.00525
Al11 0.00551 0.00223 -0.01919
Al12 0.00218 -0.00262 -0.00133
S1 -0.00033 0.00135 0.00052
S2 -0.00019 -0.00071 0.00376
S3 -0.00185 -0.00185 -0.00212
S4 -0.00127 0.00028 0.00613
S5 0.00097 -0.00323 -0.00575
S6 -0.00017 -0.00040 0.00555
S7 0.00081 0.00238 -0.00465
S8 -0.00079 -0.00343 0.00499
S9 -0.00325 0.00303 -0.00430
S10 0.00559 0.03797 0.15014
S11 -0.00019 0.00048 0.00056
S12 -0.00108 0.00551 0.00317
Cl1 0.00262 -0.00119 -0.00227
Cl2 -0.00041 -0.00119 -0.00071
Cl3 -0.00197 0.00120 -0.00168
Cl4 0.00110 0.00164 0.00068
Cl5 0.00074 0.00151 -0.00402
Cl6 0.00054 0.00005 -0.00468
Cl7 -0.00246 0.00030 -0.00318
Cl8 0.00032 -0.00332 -0.00516
Cl9 0.00060 -0.00009 -0.00093
Cl10 -0.00017 0.00009 -0.00551
Cl11 -0.00174 -0.00099 -0.00173
Cl12 0.00053 0.00163 -0.00227
Ca1 -0.00928 0.00279 0.00978
Ca2 -0.00005 0.00073 0.00308
Ca3 0.00110 0.00227 0.00403
Ca4 -0.00022 -0.00185 0.00662
Ca5 0.00073 -0.00153 0.00102
Ca6 0.00409 0.00038 0.00988
Ca7 -0.00080 -0.00075 -0.00024
Ca8 -0.00193 -0.00156 0.00487
Ca9 0.00645 -0.00958 0.00197
Ca10 -0.00031 -0.00216 0.00298
Ca11 0.00896 0.01150 0.00307
Ca12 0.00085 0.00007 0.00444

Al9 moved by 0.00206 0.00226 -0.01468
O1 -0.00406 0.00429 -0.00203
O2 -0.00649 -0.00841 -0.00823
O3 0.00850 0.00169 -0.01458
O4 0.00280 0.00522 -0.00378
O5 0.02797 0.08857 -0.09821
O6 -0.00080 0.00066 -0.00420
O7 -0.00062 0.00169 -0.00171
O8 -0.01312 0.00048 -0.00797
O9 0.00046 -0.00073 -0.00319
O10 -0.00651 -0.00448 -0.03840
O11 0.02693 -0.01495 -0.04463
O12 -0.00011 -0.00972 -0.00338
Al1 -0.00158 0.00260 0.01074
Al2 -0.00293 -0.00065 0.00243
Al3 0.00692 -0.00022 0.02629
Al4 -0.00806 -0.01038 0.00240
Al5 0.00317 -0.00203 0.00569
Al6 0.02097 -0.01627 -0.00277
Al7 0.00466 0.00458 0.01165
Al8 0.02928 0.02034 -0.00796
Al9 -0.04849 -0.04875 0.33237
Al10 -0.02415 0.02746 -0.00122
Al11 -0.00788 -0.00160 0.01702
Al12 -0.00095 0.00314 0.00360
S1 -0.00010 0.00097 -0.00005
S2 0.00004 -0.00020 -0.00448
S3 0.00182 0.00095 0.00292
S4 0.00227 0.00022 -0.00731
S5 -0.00268 0.00328 0.00401
S6 0.00009 -0.00228 -0.00594
S7 -0.00241 -0.00564 0.00634
S8 0.00015 0.00119 -0.00432
S9 0.00545 -0.00375 0.00366
S10 -0.00416 -0.03589 -0.14005
S11 -0.00009 -0.00066 0.00071
S12 0.00006 -0.00441 -0.00197
Cl1 0.00139 -0.00018 0.00415
Cl2 -0.00097 -0.00113 0.00447
Cl3 -0.00292 0.00177 0.00103
Cl4 -0.00031 -0.00163 0.00571
Cl5 0.00019 0.00114 0.00055
Cl6 0.00022 -0.00169 0.00071
Cl7 -0.00138 0.00038 0.00259
Cl8 -0.00048 0.00373 -0.00050
Cl9 0.00050 0.00105 0.00210
Cl10 0.00325 -0.00129 0.00472
Cl11 -0.00027 -0.00098 0.00370
Cl12 0.00204 0.00082 -0.00017
Ca1 0.00889 -0.00048 -0.01252
Ca2 -0.00121 -0.00300 -0.00245
Ca3 -0.00119 0.00185 -0.00950
Ca4 -0.00065 -0.00032 -0.00308
Ca5 0.00261 -0.00095 0.00047
Ca6 0.00283 0.00064 -0.00508
Ca7 -0.00021 -0.00196 -0.00152
Ca8 -0.00047 -0.00227 -0.00399
Ca9 -0.01142 0.01139 -0.00644
Ca10 0.00038 0.00258 -0.00309
Ca11 -0.00747 -0.00806 -0.00327
Ca12 0.00029 0.00233 -0.00205

Al10 moved by 0.01500 0.00000 0.00000
O1 -0.00436 -0.00005 0.00203
O2 -0.02057 -0.00305 -0.00426
O3 0.08517 0.00707 -0.06621
O4 0.00249 0.00232 0.00021
O5 0.11821 -0.07019 0.02659
O6 0.00143 -0.00382 -0.00045
O7 -0.00485 -0.00003 0.00248
O8 -0.01560 -0.00286 -0.00480
O9 -0.00028 0.00894 -0.00075
O10 0.00853 -0.00659 -0.00031
O11 0.00043 0.00678 -0.00195
O12 0.04986 0.04461 0.01757
Al1 0.02804 -0.02437 -0.01643
Al2 0.00256 -0.00203 0.00019
Al3 0.01790 0.03000 -0.01156
Al4 0.00206 0.00118 0.00063
Al5 0.00290 0.00154 -0.00234
Al6 0.00746 -0.00323 0.00144
Al7 0.02221 0.01568 0.01381
Al8 0.05947 -0.00017 -0.00490
Al9 -0.01485 -0.02418 0.01916
Al10 -0.37334 0.01138 -0.05562
Al11 -0.00450 -0.00199 0.00001
Al12 -0.01728 0.00171 -0.00396
S1 -0.00137 0.00060 0.00040
S2 -0.00282 0.00263 0.00365
S3 0.00059 -0.00338 0.00055
S4 -0.00285 -0.00241 0.00395
S5 -0.00159 0.00160 0.00164
S6 -0.00046 -0.00192 -0.00084
S7 -0.01000 -0.00520 0.01292
S8 -0.00155 -0.00247 -0.00405
S9 0.06128 0.01963 0.07812
S10 0.00230 0.00012 -0.00598
S11 0.00248 0.00013 0.00289
S12 -0.00008 0.00122 -0.00007
Cl1 0.00090 -0.00099 0.00139
Cl2 -0.00078 -0.00114 0.00192
Cl3 -0.00239 0.00168 -0.00029
Cl4 0.00054 -0.00015 0.00321
Cl5 0.00051 0.00112 -0.00177
Cl6 0.00021 -0.00134 -0.00286
Cl7 -0.00140 0.00010 -0.00040
Cl8 0.00019 0.00027 -0.00313
Cl9 0.00057 0.00037 0.00082
Cl10 0.00110 -0.00048 -0.00116
Cl11 0.00031 0.00034 -0.00082
Cl12 0.00122 0.00098 -0.00157
Ca1 -0.00232 0.00154 -0.00145
Ca2 -0.00176 -0.00074 0.00014
Ca3 0.00091 0.00186 -0.00209
Ca4 -0.00064 -0.00070 0.00215
Ca5 0.00286 -0.00175 0.00118
Ca6 -0.00607 0.00128 -0.00033
Ca7 -0.00226 -0.00173 -0.00065
Ca8 0.00021 -0.00132 0.00020
Ca9 -0.00106 0.00129 -0.00174
Ca10 0.00755 -0.00414 0.00368
Ca11 0.00352 0.00140 0.00097
Ca12 -0.00092 0.00307 -0.00122

Al10 moved by -0.01500 0.00000 0.00000
O1 -0.00129 0.00119 0.00107
O2 0.02065 0.00179 0.00390
O3 -0.08463 -0.00328 0.06433
O4 0.00156 0.00127 -0.00066
O5 -0.11644 0.06317 -0.02614
O6 -0.00206 0.00220 0.00038
O7 0.00188 0.00503 0.00268
O8 0.01510 0.00147 0.00126
O9 -0.00003 -0.00956 0.00078
O10 -0.01039 0.00606 0.00093
O11 0.00178 -0.00833 0.00199
O12 -0.05342 -0.04064 -0.01664
Al1 -0.03398 0.02602 0.01834
Al2 -0.00732 0.00144 -0.00129
Al3 -0.01925 -0.03174 0.01184
Al4 0.00129 -0.00330 0.00218
Al5 -0.00015 -0.00242 -0.00377
Al6 -0.00517 0.00191 0.00454
Al7 -0.01532 -0.01907 -0.01412
Al8 -0.05680 0.00624 0.00661
Al9 0.01572 0.02655 -0.02092
Al10 0.37448 -0.00994 0.05170
Al11 0.00215 0.00236 -0.00200
Al12 0.01873 -0.00145 0.00627
S1 0.00093 0.00169 0.00008
S2 0.00267 -0.00355 -0.00440
S3 -0.00066 0.00246 0.00024
S4 0.00386 0.00288 -0.00514
S5 -0.00008 -0.00158 -0.00341
S6 0.00038 -0.00076 0.00040
S7 0.00823 0.00191 -0.01096
S8 0.00094 0.00024 0.00474
S9 -0.05965 -0.02097 -0.08147
S10 -0.00186 -0.00164 0.00674
S11 -0.00278 -0.00030 -0.00165
S12 -0.00093 -0.00021 0.00125
Cl1 0.00309 -0.00039 0.00052
Cl2 -0.00060 -0.00118 0.00185
Cl3 -0.00249 0.00129 -0.00035
Cl4 0.00025 0.00016 0.00319
Cl5 0.00043 0.00153 -0.00170
Cl6 0.00056 -0.00030 -0.00112
Cl7 -0.00245 0.00059 -0.00018
Cl8 -0.00035 0.00013 -0.00254
Cl9 0.00054 0.00057 0.00036
Cl10 0.00198 -0.00070 0.00037
Cl11 -0.00230 -0.00231 0.00281
Cl12 0.00135 0.00147 -0.00086
Ca1 0.00192 0.00074 -0.00138
Ca2 0.00051 -0.00150 0.00049
Ca3 -0.00100 0.00224 -0.00341
Ca4 -0.00023 -0.00147 0.00138
Ca5 0.00050 -0.00072 0.00031
Ca6 0.01292 -0.00033 0.00520
Ca7 0.00125 -0.00096 -0.00114
Ca8 -0.00262 -0.00251 0.00070
Ca9 -0.00399 0.00056 -0.00277
Ca10 -0.00741 0.00458 -0.00381
Ca11 -0.00204 0.00201 -0.00123
Ca12 0.00202 -0.00061 0.00358

Al10 moved by -0.00317 0.01466 0.00001
O1 -0.00371 -0.00463 0.00202
O2 -0.00038 0.01196 0.00129
O3 -0.00651 0.04198 0.00002
O4 0.00247 -0.00586 -0.00057
O5 -0.08805 0.09891 -0.03006
O6 0.00041 -0.01194 -0.00268
O7 -0.00650 -0.00534 0.00138
O8 0.00731 -0.00194 -0.00105
O9 0.01267 -0.00844 0.00089
O10 -0.00934 -0.01304 0.00402
O11 0.00380 -0.01147 0.00161
O12 0.03293 0.13276 0.02616
Al1 -0.02451 -0.00467 0.01690
Al2 -0.00483 0.00725 -0.00576
Al3 0.01140 -0.00709 -0.01278
Al4 0.00360 0.01094 0.00745
Al5 0.00299 0.00860 -0.00165
Al6 -0.00254 0.00701 0.00568
Al7 0.03309 -0.00061 0.01859
Al8 -0.02947 -0.01530 0.00849
Al9 -0.00937 0.03915 -0.03218
Al10 0.08277 -0.34098 -0.01698
Al11 -0.00260 0.00975 -0.00029
Al12 -0.01040 0.05181 -0.00800
S1 0.00051 0.00107 0.00280
S2 0.00042 0.00073 -0.00226
S3 -0.00100 -0.00047 -0.00256
S4 0.00086 0.00170 0.00010
S5 0.00001 -0.00276 -0.00401
S6 -0.00003 -0.00395 -0.00034
S7 -0.00021 0.00551 -0.00313
S8 -0.00266 -0.00202 -0.00782
S9 0.00451 0.01660 0.01510
S10 0.00053 -0.00099 0.00939
S11 0.00195 -0.00387 0.00886
S12 -0.00067 -0.00182 0.00054
Cl1 0.00176 -0.00017 0.00076
Cl2 -0.00081 -0.00060 0.00182
Cl3 -0.00229 0.00113 -0.00078
Cl4 0.00028 -0.00032 0.00336
Cl5 0.00065 0.00085 -0.00180
Cl6 0.00045 -0.00073 -0.00207
Cl7 -0.00206 0.00015 -0.00083
Cl8 0.00012 0.00158 -0.00317
Cl9 0.00011 -0.00064 0.00127
Cl10 0.00195 -0.00083 0.00067
Cl11 -0.00070 -0.00003 0.00069
Cl12 0.00124 0.00041 -0.00168
Ca1 0.00119 -0.00025 -0.00311
Ca2 -0.00145 0.00281 -0.00011
Ca3 -0.00036 0.00171 -0.00289
Ca4 -0.00029 -0.00035 0.00230
Ca5 0.00258 0.00102 0.00151
Ca6 0.00456 0.00106 0.00942
Ca7 -0.00162 -0.00029 0.00100
Ca8 -0.00139 -0.00087 0.00163
Ca9 -0.00370 0.00330 -0.00283
Ca10 -0.00257 -0.00314 -0.00295
Ca11 0.00012 -0.00286 -0.00039
Ca12 0.00277 -0.00140 -0.00109

Al10 moved by 0.00317 -0.01466 -0.00001
O1 -0.00190 0.00577 0.00109
O2 0.00044 -0.01310 -0.00156
O3 0.01359 -0.03716 -0.00909
O4 0.00158 0.00949 0.00014
O5 0.09092 -0.10396 0.03036
O6 -0.00105 0.01029 0.00259
O7 0.00355 0.01039 0.00378
O8 -0.00780 0.00038 -0.00248
O9 -0.01277 0.00784 -0.00087
O10 0.00768 0.01275 -0.00352
O11 -0.00165 0.00995 -0.00157
O12 -0.03123 -0.12046 -0.02278
Al1 0.01854 0.00586 -0.01522
Al2 0.00000 -0.00784 0.00461
Al3 -0.01289 0.00581 0.01290
Al4 -0.00033 -0.01322 -0.00478
Al5 -0.00021 -0.00950 -0.00446
Al6 0.00487 -0.00825 0.00028
Al7 -0.02607 -0.00308 -0.01902
Al8 0.03151 0.02182 -0.00679
Al9 0.01081 -0.03722 0.03099
Al10 -0.09617 0.32911 0.01449
Al11 0.00025 -0.00939 -0.00167
Al12 0.01185 -0.05050 0.01030
S1 -0.00092 0.00127 -0.00230
S2 -0.00058 -0.00161 0.00153
S3 0.00094 -0.00043 0.00342
S4 0.00016 -0.00124 -0.00129
S5 -0.00169 0.00275 0.00225
S6 -0.00005 0.00129 -0.00013
S7 -0.00139 -0.00876 0.00482
S8 0.00202 -0.00020 0.00848
S9 -0.00163 -0.01685 -0.01462
S10 -0.00011 -0.00056 -0.00867
S11 -0.00223 0.00366 -0.00752
S12 -0.00034 0.00284 0.00062
Cl1 0.00224 -0.00120 0.00113
Cl2 -0.00057 -0.00172 0.00194
Cl3 -0.00260 0.00184 0.00013
Cl4 0.00051 0.00033 0.00304
Cl5 0.00028 0.00180 -0.00166
Cl6 0.00032 -0.00092 -0.00191
Cl7 -0.00178 0.00052 0.00024
Cl8 -0.00027 -0.00118 -0.00250
Cl9 0.00098 0.00158 -0.00009
Cl10 0.00112 -0.00035 -0.00147
Cl11 -0.00130 -0.00192 0.00127
Cl12 0.00133 0.00203 -0.00075
Ca1 -0.00159 0.00254 0.00030
Ca2 0.00019 -0.00505 0.00072
Ca3 0.00028 0.00240 -0.00258
Ca4 -0.00058 -0.00182 0.00123
Ca5 0.00078 -0.00352 -0.00001
Ca6 0.00236 0.00000 -0.00462
Ca7 0.00060 -0.00242 -0.00278
Ca8 -0.00103 -0.00295 -0.00075
Ca9 -0.00134 -0.00144 -0.00167
Ca10 0.00264 0.00347 0.00283
Ca11 0.00136 0.00627 0.00012
Ca12 -0.00162 0.00376 0.00346

Al10 moved by -0.00206 -0.00226 0.01468
O1 -0.00270 0.00091 0.00605
O2 0.00779 -0.00449 0.00730
O3 -0.07090 -0.01140 0.10097
O4 0.00298 0.00313 0.00471
O5 0.00916 -0.02476 0.03984
O6 0.00006 0.00012 0.00371
O7 -0.00277 0.00065 0.00649
O8 0.00295 0.00301 0.00880
O9 0.00021 -0.00725 0.00976
O10 0.00000 0.01388 0.00814
O11 -0.00115 0.00240 0.00348
O12 0.00078 -0.00349 0.03041
Al1 -0.02908 0.03025 0.00358
Al2 -0.00300 0.00021 -0.00963
Al3 -0.02335 -0.03195 0.00346
Al4 0.00092 -0.00490 -0.01229
Al5 0.00097 -0.00037 -0.00769
Al6 0.00215 -0.00344 -0.00600
Al7 0.00776 0.00772 -0.00521
Al8 0.00177 0.01172 -0.02681
Al9 0.01515 -0.02351 0.00165
Al10 0.00605 0.02185 -0.29957
Al11 -0.00131 -0.00173 -0.00477
Al12 0.00092 -0.00519 -0.01474
S1 -0.00043 0.00304 0.00344
S2 0.00216 -0.00438 -0.00499
S3 0.00008 -0.00457 0.00364
S4 0.00319 0.00297 -0.00603
S5 -0.00021 -0.00082 0.00288
S6 0.00011 -0.00076 0.00122
S7 0.00297 -0.00097 0.00099
S8 -0.00029 -0.00351 0.00046
S9 0.07060 0.03001 0.12467
S10 -0.00255 0.00232 -0.00384
S11 0.00018 0.00425 0.00386
S12 -0.00054 0.00083 0.00125
Cl1 0.00185 -0.00069 -0.00247
Cl2 -0.00048 -0.00055 -0.00105
Cl3 -0.00190 0.00058 -0.00262
Cl4 0.00065 0.00073 0.00068
Cl5 0.00055 0.00156 -0.00317
Cl6 0.00051 -0.00144 -0.00446
Cl7 -0.00176 -0.00085 -0.00250
Cl8 -0.00008 -0.00012 -0.00448
Cl9 0.00055 0.00105 -0.00039
Cl10 0.00081 -0.00055 -0.00346
Cl11 -0.00133 -0.00051 -0.00286
Cl12 0.00075 0.00073 -0.00301
Ca1 -0.00060 0.00074 0.00408
Ca2 -0.00062 -0.00185 0.00166
Ca3 0.00043 0.00234 0.00376
Ca4 -0.00055 -0.00054 0.00647
Ca5 0.00150 0.00064 0.00231
Ca6 -0.00239 0.01014 0.01274
Ca7 0.00002 0.00022 0.00231
Ca8 -0.00070 -0.00084 0.00203
Ca9 -0.00201 -0.00195 0.00013
Ca10 0.00346 -0.01057 0.00720
Ca11 0.00076 0.00290 0.00352
Ca12 -0.00002 -0.00288 0.00435

Al10 moved by 0.00206 0.00226 -0.01468
O1 -0.00294 0.00023 -0.00294
O2 -0.00761 0.00332 -0.00757
O3 0.06880 0.01520 -0.10281
O4 0.00105 0.00051 -0.00515
O5 -0.01560 0.02561 -0.04265
O6 -0.00067 -0.00172 -0.00377
O7 -0.00023 0.00440 -0.00130
O8 -0.00343 -0.00447 -0.01233
O9 -0.00056 0.00681 -0.00972
O10 -0.00185 -0.01434 -0.00741
O11 0.00336 -0.00396 -0.00340
O12 -0.00486 0.00473 -0.03034
Al1 0.02309 -0.02869 -0.00221
Al2 -0.00171 -0.00087 0.00859
Al3 0.02180 0.03024 -0.00344
Al4 0.00242 0.00276 0.01507
Al5 0.00179 -0.00052 0.00153
Al6 0.00014 0.00216 0.01198
Al7 -0.00083 -0.01143 0.00459
Al8 0.00004 -0.00530 0.02872
Al9 -0.01400 0.02558 -0.00358
Al10 0.01147 -0.02412 0.30314
Al11 -0.00105 0.00209 0.00275
Al12 0.00037 0.00545 0.01718
S1 -0.00001 -0.00073 -0.00298
S2 -0.00229 0.00346 0.00427
S3 -0.00015 0.00368 -0.00284
S4 -0.00216 -0.00249 0.00486
S5 -0.00146 0.00083 -0.00467
S6 -0.00019 -0.00191 -0.00165
S7 -0.00482 -0.00228 0.00077
S8 -0.00036 0.00126 0.00024
S9 -0.07306 -0.03265 -0.13047
S10 0.00293 -0.00379 0.00457
S11 -0.00045 -0.00447 -0.00262
S12 -0.00046 0.00019 -0.00005
Cl1 0.00215 -0.00069 0.00436
Cl2 -0.00090 -0.00177 0.00480
Cl3 -0.00299 0.00238 0.00197
Cl4 0.00014 -0.00071 0.00572
Cl5 0.00039 0.00109 -0.00029
Cl6 0.00026 -0.00020 0.00048
Cl7 -0.00208 0.00154 0.00191
Cl8 -0.00007 0.00052 -0.00119
Cl9 0.00055 -0.00011 0.00156
Cl10 0.00226 -0.00062 0.00266
Cl11 -0.00067 -0.00145 0.00485
Cl12 0.00182 0.00171 0.00058
Ca1 0.00018 0.00153 -0.00688
Ca2 -0.00064 -0.00039 -0.00103
Ca3 -0.00051 0.00176 -0.00924
Ca4 -0.00032 -0.00163 -0.00293
Ca5 0.00186 -0.00311 -0.00083
Ca6 0.00928 -0.00925 -0.00799
Ca7 -0.00104 -0.00290 -0.00409
Ca8 -0.00170 -0.00299 -0.00112
Ca9 -0.00302 0.00377 -0.00464
Ca10 -0.00336 0.01098 -0.00733
Ca11 0.00074 0.00052 -0.00377
Ca12 0.00116 0.00532 -0.00199

Al11 moved by 0.01500 0.00000 0.00000
O1 -0.02170 -0.00150 0.00473
O2 -0.00120 -0.00113 -0.00012
O3 0.00328 0.00334 -0.00389
O4 0.09485 0.00959 0.05289
O5 -0.00115 -0.00271 -0.00035
O6 0.10219 -0.06031 -0.03735
O7 -0.01665 -0.00063 0.00544
O8 -0.00297 -0.00244 -0.00157
O9 0.00859 -0.00705 0.00074
O10 -0.00214 0.00969 0.00125
O11 0.04785 0.03095 -0.01660
O12 -0.00189 0.00766 0.00186
Al1 -0.00251 0.00288 -0.00041
Al2 0.01388 0.03099 0.01361
Al3 0.00466 -0.00247 -0.00143
Al4 0.02962 -0.02632 0.01933
Al5 0.06193 -0.00500 -0.00611
Al6 0.01562 0.01324 -0.01071
Al7 0.00906 -0.00350 -0.00009
Al8 0.00219 0.00473 -0.00036
Al9 -0.01646 0.00039 0.00349
Al10 -0.00190 -0.00537 0.00101
Al11 -0.31380 0.02445 0.01235
Al12 -0.01443 -0.02219 -0.01486
S1 -0.00233 -0.00261 -0.00543
S2 -0.00066 -0.00127 0.00015
S3 -0.00154 0.00253 -0.00469
S4 0.00017 -0.00026 -0.00088
S5 -0.00121 -0.00060 0.00281
S6 -0.01187 -0.00081 -0.00550
S7 -0.00107 -0.00232 0.00165
S8 -0.00144 0.00024 -0.00168
S9 0.00157 0.00016 0.00013
S10 0.00185 -0.00101 -0.00133
S11 0.00222 0.00141 0.00629
S12 0.01712 0.00444 -0.01876
Cl1 0.00210 -0.00100 0.00070
Cl2 -0.00066 -0.00118 0.00170
Cl3 -0.00280 0.00159 -0.00066
Cl4 0.00056 0.00012 0.00289
Cl5 0.00056 0.00140 -0.00207
Cl6 0.00034 -0.00050 -0.00241
Cl7 -0.00171 0.00035 0.00010
Cl8 0.00023 -0.00009 -0.00311
Cl9 0.00023 0.00028 0.00078
Cl10 0.00148 -0.00029 -0.00047
Cl11 -0.00104 -0.00079 0.00116
Cl12 0.00270 0.00102 -0.00089
Ca1 -0.00022 0.00114 -0.00091
Ca2 -0.00371 -0.00065 0.00189
Ca3 -0.00033 0.00189 -0.00254
Ca4 -0.00079 -0.00144 0.00189
Ca5 0.00460 -0.00221 -0.00066
Ca6 0.00211 -0.00006 0.00225
Ca7 -0.00167 0.00132 -0.00038
Ca8 0.00072 -0.00191 0.00067
Ca9 -0.00504 -0.00011 0.00294
Ca10 -0.00139 0.00083 0.00001
Ca11 0.00134 0.00140 0.00039
Ca12 0.00266 0.00173 0.00107

Al11 moved by -0.01500 0.00000 0.00000
O1 0.01602 0.00261 -0.00151
O2 0.00132 -0.00006 -0.00013
O3 0.00291 0.00136 -0.00436
O4 -0.09816 -0.00718 -0.06030
O5 -0.00485 0.00323 -0.00189
O6 -0.09714 0.05253 0.03371
O7 0.01368 0.00568 -0.00019
O8 0.00247 0.00102 -0.00192
O9 -0.00891 0.00654 -0.00068
O10 0.00028 -0.01033 -0.00058
O11 -0.04575 -0.03136 0.01615
O12 -0.00159 -0.00526 -0.00146
Al1 -0.00331 -0.00134 0.00188
Al2 -0.01861 -0.03168 -0.01495
Al3 -0.00602 0.00092 0.00145
Al4 -0.02635 0.02422 -0.01693
Al5 -0.05852 0.00369 -0.00039
Al6 -0.01349 -0.01438 0.01658
Al7 -0.00204 -0.00018 -0.00035
Al8 -0.00015 0.00171 0.00199
Al9 0.01764 0.00161 -0.00521
Al10 0.00475 -0.00102 0.00287
Al11 0.31252 -0.01745 -0.00154
Al12 0.01565 0.02284 0.01717
S1 0.00190 0.00490 0.00588
S2 0.00049 0.00034 -0.00089
S3 0.00146 -0.00344 0.00552
S4 0.00087 0.00071 -0.00035
S5 -0.00044 0.00061 -0.00460
S6 0.01167 -0.00184 0.00485
S7 -0.00054 -0.00094 0.00008
S8 0.00081 -0.00243 0.00234
S9 0.00061 -0.00086 -0.00076
S10 -0.00142 -0.00049 0.00212
S11 -0.00250 -0.00159 -0.00502
S12 -0.01777 -0.00340 0.01911
Cl1 0.00190 -0.00038 0.00118
Cl2 -0.00072 -0.00114 0.00205
Cl3 -0.00210 0.00137 0.00001
Cl4 0.00023 -0.00011 0.00349
Cl5 0.00038 0.00125 -0.00140
Cl6 0.00042 -0.00114 -0.00158
Cl7 -0.00214 0.00033 -0.00070
Cl8 -0.00038 0.00049 -0.00257
Cl9 0.00087 0.00066 0.00039
Cl10 0.00161 -0.00089 -0.00034
Cl11 -0.00096 -0.00118 0.00081
Cl12 -0.00012 0.00144 -0.00157
Ca1 -0.00016 0.00115 -0.00189
Ca2 0.00246 -0.00160 -0.00123
Ca3 0.00024 0.00222 -0.00292
Ca4 -0.00007 -0.00075 0.00167
Ca5 -0.00115 -0.00037 0.00224
Ca6 0.00481 0.00105 0.00260
Ca7 0.00061 -0.00400 -0.00140
Ca8 -0.00314 -0.00193 0.00024
Ca9 -0.00014 0.00201 -0.00739
Ca10 0.00147 -0.00041 -0.00012
Ca11 0.00014 0.00201 -0.00064
Ca12 -0.00153 0.00068 0.00133

Al11 moved by -0.00317 0.01466 0.00001
O1 -0.00333 0.01270 0.00070
O2 -0.00113 -0.00612 -0.00084
O3 0.00365 -0.00492 -0.00396
O4 -0.00978 0.04212 -0.00439
O5 -0.00198 -0.01092 0.00185
O6 -0.07264 0.09231 0.04030
O7 0.00625 0.00192 0.00204
O8 -0.00484 -0.00840 0.00014
O9 -0.00794 -0.01210 -0.00483
O10 0.01266 -0.00860 0.00140
O11 0.02273 0.11171 -0.02518
O12 0.00046 -0.00919 -0.00121
Al1 -0.00076 0.01241 -0.00395
Al2 0.00870 -0.00671 0.01136
Al3 -0.00347 0.00628 0.00510
Al4 -0.01610 -0.00807 -0.01325
Al5 -0.03232 -0.01946 -0.00722
Al6 0.02805 -0.00110 -0.01848
Al7 0.00014 0.00546 -0.00217
Al8 0.00237 0.01190 -0.00106
Al9 -0.01054 0.05293 0.00591
Al10 -0.00001 0.00637 0.00132
Al11 0.07876 -0.30654 -0.00219
Al12 -0.00510 0.03556 0.02909
S1 -0.00049 0.00271 -0.00086
S2 -0.00035 -0.00193 0.00244
S3 0.00083 0.00063 0.00266
S4 0.00069 -0.00039 -0.00275
S5 -0.00258 0.00099 0.00639
S6 0.00195 0.00439 0.00142
S7 -0.00102 -0.00386 0.00166
S8 0.00091 -0.00342 0.00351
S9 0.00169 -0.00283 0.00008
S10 0.00101 -0.00589 -0.00779
S11 -0.00050 -0.00201 -0.00779
S12 0.00046 0.02006 -0.01020
Cl1 0.00214 -0.00098 0.00059
Cl2 -0.00056 -0.00161 0.00171
Cl3 -0.00224 0.00151 -0.00026
Cl4 0.00043 0.00041 0.00311
Cl5 0.00029 0.00179 -0.00153
Cl6 0.00025 -0.00116 -0.00163
Cl7 -0.00152 0.00022 0.00072
Cl8 -0.00022 -0.00083 -0.00292
Cl9 0.00079 0.00178 0.00024
Cl10 0.00135 0.00005 -0.00092
Cl11 -0.00104 -0.00181 0.00054
Cl12 0.00128 0.00153 -0.00088
Ca1 -0.00156 0.00165 0.00081
Ca2 -0.00031 -0.00538 0.00033
Ca3 0.00011 0.00252 -0.00240
Ca4 -0.00058 -0.00152 0.00095
Ca5 0.00184 -0.00131 -0.00114
Ca6 0.00272 0.00246 0.00144
Ca7 0.00029 -0.00194 -0.00372
Ca8 -0.00051 -0.00327 -0.00118
Ca9 -0.00172 -0.00268 0.00291
Ca10 0.00130 0.00245 0.00107
Ca11 0.00202 0.00574 0.00010
Ca12 -0.00100 0.00242 0.00275

Al11 moved by 0.00317 -0.01466 -0.00001
O1 -0.00237 -0.01150 0.00241
O2 0.00128 0.00493 0.00058
O3 0.00256 0.00965 -0.00431
O4 0.01479 -0.03842 0.00459
O5 -0.00403 0.01140 -0.00406
O6 0.07974 -0.09926 -0.04434
O7 -0.00924 0.00295 0.00317
O8 0.00435 0.00702 -0.00364
O9 0.00780 0.01174 0.00503
O10 -0.01428 0.00799 -0.00070
O11 -0.01633 -0.10445 0.02190
O12 -0.00399 0.01161 0.00162
Al1 -0.00512 -0.01099 0.00551
Al2 -0.01354 0.00642 -0.01251
Al3 0.00204 -0.00787 -0.00502
Al4 0.01936 0.00560 0.01587
Al5 0.03506 0.01868 0.00102
Al6 -0.02573 -0.00024 0.02443
Al7 0.00692 -0.00905 0.00173
Al8 -0.00030 -0.00547 0.00268
Al9 0.01166 -0.04987 -0.00770
Al10 0.00284 -0.01277 0.00254
Al11 -0.09473 0.30240 0.00847
Al12 0.00670 -0.03525 -0.02725
S1 0.00006 -0.00044 0.00130
S2 0.00021 0.00100 -0.00322
S3 -0.00091 -0.00152 -0.00187
S4 0.00036 0.00090 0.00152
S5 0.00091 -0.00097 -0.00816
S6 -0.00202 -0.00705 -0.00184
S7 -0.00059 0.00060 0.00009
S8 -0.00156 0.00118 -0.00286
S9 0.00049 0.00214 -0.00069
S10 -0.00058 0.00431 0.00849
S11 0.00020 0.00181 0.00909
S12 -0.00127 -0.01881 0.01028
Cl1 0.00187 -0.00040 0.00129
Cl2 -0.00082 -0.00071 0.00203
Cl3 -0.00265 0.00144 -0.00038
Cl4 0.00035 -0.00039 0.00328
Cl5 0.00064 0.00086 -0.00194
Cl6 0.00051 -0.00048 -0.00235
Cl7 -0.00233 0.00046 -0.00131
Cl8 0.00007 0.00122 -0.00277
Cl9 0.00031 -0.00084 0.00094
Cl10 0.00173 -0.00122 0.00012
Cl11 -0.00097 -0.00015 0.00143
Cl12 0.00129 0.00091 -0.00155
Ca1 0.00114 0.00062 -0.00359
Ca2 -0.00095 0.00313 0.00034
Ca3 -0.00020 0.00158 -0.00307
Ca4 -0.00029 -0.00066 0.00259
Ca5 0.00154 -0.00110 0.00262
Ca6 0.00420 -0.00148 0.00340
Ca7 -0.00131 -0.00071 0.00198
Ca8 -0.00190 -0.00057 0.00209
Ca9 -0.00332 0.00445 -0.00742
Ca10 -0.00123 -0.00202 -0.00120
Ca11 -0.00053 -0.00232 -0.00033
Ca12 0.00214 0.00000 -0.00036

Al11 moved by -0.00206 -0.00226 0.01468
O1 -0.00162 0.00296 0.00528
O2 0.00061 0.00062 0.00522
O3 0.00145 0.00338 0.00074
O4 0.04087 0.00132 0.06443
O5 -0.00428 0.00456 0.00107
O6 -0.03573 0.02509 0.04947
O7 -0.00265 -0.00374 0.00916
O8 0.00330 0.00463 0.00078
O9 -0.00206 -0.00864 0.00711
O10 -0.00588 0.00656 0.00826
O11 -0.02563 -0.04538 0.05022
O12 -0.00026 -0.00262 0.00339
Al1 -0.00193 0.00092 -0.01175
Al2 0.00753 0.01896 0.00184
Al3 -0.00023 -0.00300 -0.01015
Al4 0.01906 -0.01709 0.00661
Al5 -0.01188 -0.00153 -0.02674
Al6 -0.01686 -0.01698 0.01295
Al7 0.00192 0.00173 -0.01126
Al8 0.00028 -0.00058 -0.00161
Al9 0.01012 -0.01203 -0.02084
Al10 0.00318 -0.00339 -0.00128
Al11 0.04699 0.04011 -0.34070
Al12 -0.00145 0.02134 0.00468
S1 -0.00152 -0.00100 -0.00322
S2 0.00173 0.00535 0.00378
S3 -0.00136 0.00136 -0.00437
S4 -0.00046 0.00003 0.00328
S5 0.00035 0.00252 -0.00629
S6 0.00050 -0.00116 0.01090
S7 -0.00075 -0.00123 0.00097
S8 -0.00104 0.00081 0.00670
S9 0.00097 -0.00019 0.00030
S10 -0.00070 -0.00283 0.00700
S11 0.00087 -0.00297 -0.00297
S12 -0.02575 -0.01596 0.16242
Cl1 0.00262 -0.00157 -0.00150
Cl2 -0.00067 -0.00070 0.00074
Cl3 -0.00084 0.00207 -0.00476
Cl4 0.00058 -0.00082 0.00140
Cl5 0.00078 0.00197 -0.00486
Cl6 0.00067 -0.00025 -0.00457
Cl7 -0.00279 0.00022 -0.00354
Cl8 -0.00076 0.00168 -0.00347
Cl9 0.00066 0.00049 -0.00136
Cl10 0.00120 -0.00256 -0.00272
Cl11 -0.00162 -0.00170 -0.00108
Cl12 -0.00148 0.00115 -0.00452
Ca1 -0.00079 0.00204 -0.00097
Ca2 -0.00006 -0.00075 0.00684
Ca3 0.00038 0.00277 0.00218
Ca4 -0.00068 -0.00001 0.00891
Ca5 -0.01023 -0.00811 0.00296
Ca6 0.00394 -0.00144 0.00530
Ca7 0.00420 -0.01314 0.00538
Ca8 -0.00168 -0.00182 0.00540
Ca9 0.00794 0.01375 0.00176
Ca10 0.00049 0.00187 0.00208
Ca11 0.00033 0.00053 0.00030
Ca12 0.00013 0.00243 0.00469

Al11 moved by 0.00206 0.00226 -0.01468
O1 -0.00407 -0.00178 -0.00220
O2 -0.00050 -0.00183 -0.00547
O3 0.00474 0.00135 -0.00900
O4 -0.03959 0.00183 -0.06615
O5 -0.00169 -0.00405 -0.00332
O6 0.03584 -0.02758 -0.04916
O7 -0.00035 0.00869 -0.00396
O8 -0.00384 -0.00603 -0.00431
O9 0.00176 0.00806 -0.00709
O10 0.00401 -0.00701 -0.00763
O11 0.02881 0.04639 -0.05034
O12 -0.00321 0.00500 -0.00301
Al1 -0.00388 0.00063 0.01316
Al2 -0.01225 -0.01957 -0.00282
Al3 -0.00107 0.00135 0.01015
Al4 -0.01584 0.01490 -0.00371
Al5 0.01446 0.00065 0.02062
Al6 0.01936 0.01586 -0.00688
Al7 0.00511 -0.00534 0.01081
Al8 0.00177 0.00703 0.00328
Al9 -0.00915 0.01404 0.01914
Al10 -0.00035 -0.00300 0.00519
Al11 -0.04645 -0.03962 0.32712
Al12 0.00270 -0.02085 -0.00223
S1 0.00109 0.00331 0.00366
S2 -0.00186 -0.00622 -0.00450
S3 0.00132 -0.00228 0.00517
S4 0.00149 0.00047 -0.00448
S5 -0.00205 -0.00256 0.00455
S6 -0.00053 -0.00151 -0.01126
S7 -0.00087 -0.00204 0.00075
S8 0.00040 -0.00303 -0.00601
S9 0.00121 -0.00051 -0.00095
S10 0.00114 0.00126 -0.00621
S11 -0.00116 0.00283 0.00424
S12 0.02306 0.01567 -0.14916
Cl1 0.00138 0.00020 0.00338
Cl2 -0.00071 -0.00162 0.00302
Cl3 -0.00407 0.00087 0.00414
Cl4 0.00020 0.00084 0.00500
Cl5 0.00016 0.00068 0.00140
Cl6 0.00009 -0.00139 0.00059
Cl7 -0.00105 0.00046 0.00296
Cl8 0.00061 -0.00128 -0.00220
Cl9 0.00044 0.00046 0.00253
Cl10 0.00188 0.00137 0.00192
Cl11 -0.00038 -0.00026 0.00306
Cl12 0.00403 0.00130 0.00208
Ca1 0.00039 0.00024 -0.00184
Ca2 -0.00122 -0.00151 -0.00626
Ca3 -0.00047 0.00134 -0.00765
Ca4 -0.00018 -0.00217 -0.00538
Ca5 0.01354 0.00560 -0.00143
Ca6 0.00296 0.00246 -0.00046
Ca7 -0.00522 0.01041 -0.00708
Ca8 -0.00072 -0.00203 -0.00452
Ca9 -0.01294 -0.01184 -0.00624
Ca10 -0.00043 -0.00145 -0.00218
Ca11 0.00115 0.00288 -0.00055
Ca12 0.00102 -0.00003 -0.00230

Al12 moved by 0.01500 0.00000 0.00000
O1 -0.00614 -0.00207 0.00215
O2 -0.01325 -0.00425 0.00015
O3 0.00969 -0.00229 -0.00384
O4 -0.00281 0.01437 0.00072
O5 -0.00446 0.00543 -0.00111
O6 0.04312 0.02819 0.01989
O7 -0.02857 0.00029 0.00033
O8 -0.00110 -0.00139 -0.00204
O9 0.13482 0.02357 -0.03608
O10 -0.00085 0.00049 0.00067
O11 0.00323 -0.00292 -0.00022
O12 0.07974 -0.07120 0.03253
Al1 0.00946 0.03294 -0.02435
Al2 0.05926 -0.02422 0.00654
Al3 0.00074 0.00087 -0.00014
Al4 0.00638 -0.00485 0.00243
Al5 0.01504 0.01848 0.00876
Al6 0.00145 0.00143 0.00204
Al7 0.04134 -0.01802 0.02430
Al8 0.00576 0.00362 0.00159
Al9 -0.00138 -0.00012 0.00030
Al10 -0.01656 -0.01833 -0.00263
Al11 -0.01606 -0.00915 -0.00666
Al12 -0.32985 0.03048 -0.01610
S1 -0.00365 0.00249 -0.00533
S2 -0.00203 -0.00184 0.00689
S3 -0.00008 -0.00011 -0.00025
S4 0.00027 -0.00046 -0.00054
S5 -0.00073 -0.00009 -0.00021
S6 -0.00074 -0.00250 -0.00154
S7 -0.00254 -0.00140 0.00239
S8 -0.00245 -0.00086 -0.00617
S9 0.00489 -0.00152 -0.00069
S10 0.00039 -0.00056 -0.00013
S11 0.01412 -0.00007 -0.00754
S12 0.00156 0.00133 0.00023
Cl1 0.00236 -0.00105 0.00066
Cl2 -0.00083 -0.00153 0.00214
Cl3 -0.00253 0.00178 -0.00032
Cl4 0.00042 -0.00008 0.00309
Cl5 0.00072 0.00153 -0.00196
Cl6 0.00036 -0.00077 -0.00210
Cl7 -0.00188 0.00040 -0.00022
Cl8 0.00036 0.00052 -0.00323
Cl9 0.00000 0.00094 -0.00033
Cl10 0.00148 -0.00062 -0.00057
Cl11 -0.00119 -0.00095 0.00093
Cl12 0.00137 0.00104 -0.00155
Ca1 -0.00069 0.00149 -0.00138
Ca2 -0.00183 -0.00026 0.00132
Ca3 -0.00002 0.00223 -0.00263
Ca4 -0.00032 -0.00122 0.00200
Ca5 0.00392 -0.00202 0.00101
Ca6 0.00238 0.00021 0.00238
Ca7 -0.00314 -0.00171 -0.00071
Ca8 -0.00071 -0.00257 0.00052
Ca9 -0.00285 0.00112 -0.00184
Ca10 0.00003 0.00131 0.00654
Ca11 0.00288 0.00139 0.00025
Ca12 0.00175 0.00311 -0.00038

Al12 moved by -0.01500 0.00000 0.00000
O1 0.00057 0.00317 0.00095
O2 0.01336 0.00305 -0.00043
O3 -0.00354 0.00703 -0.00443
O4 0.00682 -0.01095 -0.00118
O5 -0.00148 -0.00505 -0.00114
O6 -0.04443 -0.02996 -0.01998
O7 0.02515 0.00463 0.00465
O8 0.00054 -0.00005 -0.00147
O9 -0.14971 -0.02805 0.04144
O10 -0.00098 -0.00103 -0.00005
O11 -0.00106 0.00149 0.00026
O12 -0.08183 0.06912 -0.03051
Al1 -0.01538 -0.03152 0.02595
Al2 -0.06465 0.02378 -0.00773
Al3 -0.00205 -0.00249 0.00019
Al4 -0.00308 0.00281 0.00033
Al5 -0.01255 -0.01897 -0.01466
Al6 0.00084 -0.00278 0.00393
Al7 -0.03416 0.01377 -0.02425
Al8 -0.00374 0.00283 0.00009
Al9 0.00235 0.00237 -0.00199
Al10 0.01944 0.01220 0.00657
Al11 0.01402 0.00941 0.00465
Al12 0.34622 -0.02086 0.00954
S1 0.00323 -0.00018 0.00593
S2 0.00188 0.00093 -0.00766
S3 0.00001 -0.00083 0.00107
S4 0.00076 0.00095 -0.00068
S5 -0.00093 0.00010 -0.00156
S6 0.00071 -0.00019 0.00109
S7 0.00093 -0.00183 -0.00066
S8 0.00185 -0.00134 0.00681
S9 -0.00275 0.00081 0.00003
S10 0.00005 -0.00097 0.00090
S11 -0.01468 -0.00039 0.01023
S12 -0.00259 -0.00031 0.00098
Cl1 0.00163 -0.00031 0.00123
Cl2 -0.00055 -0.00079 0.00162
Cl3 -0.00236 0.00119 -0.00033
Cl4 0.00037 0.00009 0.00331
Cl5 0.00022 0.00111 -0.00150
Cl6 0.00040 -0.00087 -0.00187
Cl7 -0.00197 0.00028 -0.00037
Cl8 -0.00051 -0.00012 -0.00245
Cl9 0.00112 0.00001 0.00150
Cl10 0.00160 -0.00056 -0.00022
Cl11 -0.00081 -0.00102 0.00103
Cl12 0.00119 0.00141 -0.00088
Ca1 0.00030 0.00079 -0.00143
Ca2 0.00064 -0.00199 -0.00069
Ca3 -0.00006 0.00187 -0.00284
Ca4 -0.00054 -0.00095 0.00153
Ca5 -0.00056 -0.00044 0.00050
Ca6 0.00453 0.00079 0.00246
Ca7 0.00212 -0.00098 -0.00107
Ca8 -0.00172 -0.00125 0.00037
Ca9 -0.00221 0.00072 -0.00268
Ca10 0.00010 -0.00093 -0.00670
Ca11 -0.00140 0.00202 -0.00050
Ca12 -0.00068 -0.00073 0.00273

Al12 moved by -0.00317 0.01466 0.00001
O1 -0.00807 -0.00705 0.00406
O2 0.00903 -0.00049 0.00238
O3 -0.00522 -0.00730 0.00029
O4 0.01453 -0.00380 0.00103
O5 0.00053 -0.01170 0.00037
O6 0.01871 0.12423 0.06617
O7 -0.00335 0.01909 0.00311
O8 -0.00075 -0.00670 -0.00155
O9 -0.00497 0.03920 -0.00826
O10 -0.00068 -0.00664 -0.00024
O11 0.00265 -0.01287 -0.00050
O12 -0.08302 0.14927 -0.04339
Al1 0.01009 -0.00239 -0.00745
Al2 -0.02484 -0.01327 0.00028
Al3 0.00090 0.00797 -0.00217
Al4 0.00132 0.00836 -0.00301
Al5 0.03363 0.00413 0.00707
Al6 0.00270 0.01120 0.00004
Al7 -0.03251 -0.01462 -0.02576
Al8 -0.00342 0.01040 0.00271
Al9 -0.00062 0.01108 -0.00266
Al10 0.00685 0.05113 0.00584
Al11 -0.02001 0.03294 0.02314
Al12 0.09005 -0.38410 0.00912
S1 0.00063 0.00339 0.00153
S2 -0.00028 0.00129 0.00192
S3 0.00004 -0.00366 0.00265
S4 0.00005 -0.00173 0.00086
S5 -0.00067 -0.00309 0.00103
S6 -0.00335 -0.00252 -0.00512
S7 0.00078 -0.00191 -0.00398
S8 0.00114 0.00386 0.00821
S9 -0.00175 -0.00578 -0.00901
S10 0.00053 -0.00314 0.00104
S11 -0.00280 0.01733 -0.02451
S12 0.00149 -0.00025 -0.00683
Cl1 0.00158 -0.00001 0.00083
Cl2 -0.00066 -0.00136 0.00219
Cl3 -0.00241 0.00203 -0.00060
Cl4 0.00047 -0.00033 0.00304
Cl5 0.00047 0.00117 -0.00160
Cl6 0.00047 -0.00120 -0.00241
Cl7 -0.00172 -0.00019 -0.00048
Cl8 -0.00033 -0.00004 -0.00243
Cl9 0.00074 0.00021 0.00026
Cl10 0.00162 -0.00106 -0.00058
Cl11 -0.00092 0.00084 0.00124
Cl12 0.00111 0.00197 -0.00147
Ca1 -0.00021 0.00198 -0.00185
Ca2 -0.00143 0.00098 -0.00341
Ca3 -0.00013 0.00221 -0.00253
Ca4 -0.00053 -0.00076 0.00221
Ca5 0.00003 -0.00592 0.00166
Ca6 0.00163 0.00402 0.00519
Ca7 0.00099 -0.00457 -0.00135
Ca8 -0.00082 -0.00107 -0.00004
Ca9 -0.00229 0.00395 -0.00064
Ca10 -0.00060 -0.00600 0.00427
Ca11 0.00034 0.00324 -0.00132
Ca12 0.00325 -0.00191 0.00140

Al12 moved by 0.00317 -0.01466 -0.00001
O1 0.00244 0.00819 -0.00097
O2 -0.00891 -0.00079 -0.00267
O3 0.01149 0.01203 -0.00861
O4 -0.01028 0.00735 -0.00149
O5 -0.00653 0.01209 -0.00265
O6 -0.01607 -0.11794 -0.05992
O7 0.00030 -0.01405 0.00208
O8 0.00019 0.00526 -0.00198
O9 0.00602 -0.03937 0.00800
O10 -0.00114 0.00612 0.00085
O11 -0.00046 0.01136 0.00051
O12 0.08914 -0.15979 0.04929
Al1 -0.01599 0.00417 0.00892
Al2 0.02003 0.01223 -0.00136
Al3 -0.00223 -0.00962 0.00227
Al4 0.00195 -0.01042 0.00577
Al5 -0.03088 -0.00507 -0.01310
Al6 -0.00036 -0.01250 0.00593
Al7 0.03961 0.01101 0.02539
Al8 0.00545 -0.00388 -0.00100
Al9 0.00157 -0.00883 0.00102
Al10 -0.00382 -0.05828 -0.00174
Al11 0.01768 -0.03228 -0.02464
Al12 -0.10344 0.39027 -0.02022
S1 -0.00107 -0.00103 -0.00107
S2 0.00013 -0.00224 -0.00261
S3 -0.00011 0.00278 -0.00182
S4 0.00099 0.00223 -0.00210
S5 -0.00101 0.00309 -0.00277
S6 0.00330 -0.00013 0.00469
S7 -0.00241 -0.00136 0.00571
S8 -0.00180 -0.00610 -0.00757
S9 0.00397 0.00516 0.00847
S10 -0.00009 0.00160 -0.00030
S11 0.00263 -0.01806 0.02687
S12 -0.00251 0.00128 0.00799
Cl1 0.00242 -0.00137 0.00106
Cl2 -0.00072 -0.00097 0.00158
Cl3 -0.00248 0.00094 -0.00004
Cl4 0.00031 0.00035 0.00336
Cl5 0.00047 0.00149 -0.00186
Cl6 0.00029 -0.00044 -0.00155
Cl7 -0.00213 0.00087 -0.00010
Cl8 0.00018 0.00043 -0.00324
Cl9 0.00037 0.00076 0.00090
Cl10 0.00146 -0.00012 -0.00021
Cl11 -0.00109 -0.00282 0.00074
Cl12 0.00145 0.00048 -0.00096
Ca1 -0.00020 0.00031 -0.00096
Ca2 0.00018 -0.00328 0.00400
Ca3 0.00004 0.00190 -0.00296
Ca4 -0.00034 -0.00142 0.00132
Ca5 0.00333 0.00343 -0.00019
Ca6 0.00532 -0.00304 -0.00039
Ca7 -0.00201 0.00187 -0.00044
Ca8 -0.00160 -0.00279 0.00091
Ca9 -0.00275 -0.00211 -0.00387
Ca10 0.00067 0.00652 -0.00436
Ca11 0.00115 0.00019 0.00106
Ca12 -0.00213 0.00437 0.00100

Al12 moved by -0.00206 -0.00226 0.01468
O1 -0.00604 -0.00327 0.00802
O2 0.00094 0.00510 0.00290
O3 0.00432 0.01138 -0.00162
O4 0.00638 -0.00337 0.00886
O5 -0.00408 0.00353 0.00319
O6 0.00841 0.04101 0.05817
O7 -0.00368 -0.00187 0.01029
O8 0.00083 0.00022 0.00297
O9 -0.05871 -0.02701 0.05745
O10 -0.00042 0.00065 0.00368
O11 0.00137 -0.00647 0.00326
O12 0.02703 -0.04497 0.04637
Al1 -0.02111 -0.01865 0.01122
Al2 -0.00804 0.01255 -0.03040
Al3 -0.00230 -0.00431 -0.00314
Al4 0.00142 0.00032 -0.00750
Al5 0.01605 0.00895 -0.00752
Al6 0.00157 0.00143 -0.00717
Al7 0.02466 -0.00766 0.00270
Al8 0.00221 -0.00070 -0.01085
Al9 -0.00013 0.00137 -0.00314
Al10 -0.00133 -0.01914 -0.01611
Al11 -0.01137 0.02157 0.00125
Al12 0.03114 0.06652 -0.34171
S1 -0.00267 0.00083 0.00801
S2 0.00147 0.00070 -0.00490
S3 -0.00108 0.00045 0.00413
S4 0.00058 0.00090 -0.00124
S5 -0.00024 0.00340 0.00284
S6 -0.00101 -0.00320 -0.00093
S7 -0.00082 -0.00462 0.00751
S8 -0.00305 -0.00004 -0.00522
S9 0.00214 -0.00354 0.00687
S10 0.00039 -0.00049 0.00014
S11 -0.01279 -0.03328 0.17906
S12 -0.00021 -0.00209 -0.00252
Cl1 0.00308 -0.00221 -0.00210
Cl2 -0.00063 -0.00024 -0.00092
Cl3 -0.00182 0.00079 -0.00340
Cl4 0.00058 0.00005 0.00121
Cl5 -0.00013 0.00262 -0.00416
Cl6 0.00045 -0.00091 -0.00317
Cl7 -0.00230 0.00059 -0.00141
Cl8 0.00021 0.00106 -0.00490
Cl9 0.00201 0.00378 -0.00326
Cl10 0.00106 -0.00102 -0.00258
Cl11 -0.00170 -0.00475 -0.00253
Cl12 0.00057 0.00040 -0.00366
Ca1 -0.00039 0.00027 0.00154
Ca2 0.00722 -0.01417 0.00560
Ca3 0.00044 0.00306 0.00294
Ca4 -0.00045 -0.00140 0.00675
Ca5 0.00167 0.00086 0.00389
Ca6 0.00360 0.00139 0.00219
Ca7 -0.00085 -0.00052 0.00518
Ca8 -0.00261 -0.00532 0.00101
Ca9 -0.00205 0.00230 0.00046
Ca10 0.01037 0.01119 0.00243
Ca11 0.00084 -0.00154 0.00303
Ca12 -0.01101 0.00757 0.01090

Al12 moved by 0.00206 0.00226 -0.01468
O1 0.00041 0.00445 -0.00493
O2 -0.00081 -0.00636 -0.00311
O3 0.00186 -0.00667 -0.00661
O4 -0.00239 0.00706 -0.00930
O5 -0.00188 -0.00314 -0.00542
O6 -0.00855 -0.04123 -0.05835
O7 0.00069 0.00690 -0.00507
O8 -0.00140 -0.00165 -0.00649
O9 0.05574 0.02589 -0.05740
O10 -0.00141 -0.00115 -0.00303
O11 0.00081 0.00504 -0.00320
O12 -0.02991 0.04677 -0.04669
Al1 0.01499 0.02001 -0.00988
Al2 0.00356 -0.01328 0.02943
Al3 0.00099 0.00267 0.00316
Al4 0.00192 -0.00250 0.01031
Al5 -0.01339 -0.00988 0.00125
Al6 0.00075 -0.00279 0.01316
Al7 -0.01755 0.00398 -0.00343
Al8 -0.00018 0.00720 0.01255
Al9 0.00108 0.00086 0.00143
Al10 0.00420 0.01300 0.01998
Al11 0.00907 -0.02117 -0.00345
Al12 -0.02874 -0.06871 0.35930
S1 0.00228 0.00149 -0.00757
S2 -0.00158 -0.00161 0.00415
S3 0.00102 -0.00138 -0.00334
S4 0.00045 -0.00039 0.00003
S5 -0.00143 -0.00342 -0.00462
S6 0.00095 0.00053 0.00054
S7 -0.00080 0.00138 -0.00582
S8 0.00234 -0.00216 0.00586
S9 0.00004 0.00284 -0.00758
S10 0.00006 -0.00103 0.00064
S11 0.01296 0.03554 -0.19153
S12 -0.00080 0.00307 0.00372
Cl1 0.00092 0.00084 0.00398
Cl2 -0.00075 -0.00208 0.00467
Cl3 -0.00306 0.00217 0.00274
Cl4 0.00021 -0.00003 0.00519
Cl5 0.00108 0.00002 0.00069
Cl6 0.00032 -0.00072 -0.00081
Cl7 -0.00154 0.00009 0.00082
Cl8 -0.00036 -0.00065 -0.00078
Cl9 -0.00088 -0.00279 0.00440
Cl10 0.00201 -0.00016 0.00179
Cl11 -0.00030 0.00280 0.00452
Cl12 0.00199 0.00204 0.00123
Ca1 -0.00001 0.00200 -0.00436
Ca2 -0.00850 0.01197 -0.00503
Ca3 -0.00053 0.00104 -0.00842
Ca4 -0.00042 -0.00078 -0.00320
Ca5 0.00169 -0.00329 -0.00241
Ca6 0.00331 -0.00039 0.00266
Ca7 -0.00018 -0.00216 -0.00691
Ca8 0.00019 0.00149 -0.00012
Ca9 -0.00299 -0.00045 -0.00497
Ca10 -0.01034 -0.01082 -0.00254
Ca11 0.00064 0.00491 -0.00328
Ca12 0.01216 -0.00518 -0.00860

S1 moved by 0.01500 0.00000 0.00000
O1 -0.00230 -0.00156 0.00026
O2 -0.00081 -0.00052 -0.00058
O3 0.00293 0.00174 -0.00371
O4 0.00069 0.00687 0.00672
O5 -0.00222 0.00039 -0.00153
O6 0.00151 -0.00016 0.00095
O7 -0.00004 0.00344 -0.00863
O8 -0.00047 -0.00059 -0.00189
O9 0.00177 -0.00397 0.00746
O10 -0.00121 0.00017 0.00053
O11 0.00174 -0.00023 0.00007
O12 -0.00003 0.00054 0.00117
Al1 -0.00106 0.00310 -0.00105
Al2 0.01682 -0.00132 0.02965
Al3 -0.00005 -0.00047 -0.00023
Al4 0.00485 -0.00153 0.00247
Al5 -0.00084 0.00131 -0.00141
Al6 0.00008 -0.00019 0.00271
Al7 0.00194 -0.00436 0.00066
Al8 0.00137 0.00269 0.00289
Al9 0.00024 0.00064 -0.00105
Al10 0.00026 -0.00272 0.00164
Al11 -0.00329 -0.00055 -0.00273
Al12 -0.00280 0.00039 -0.00191
S1 -0.09379 -0.01223 -0.04119
S2 -0.00041 -0.00059 0.00031
S3 -0.00257 -0.00012 -0.00009
S4 0.00045 0.00016 -0.00045
S5 0.00008 0.00124 -0.00024
S6 0.00004 -0.00160 -0.00051
S7 -0.00039 0.00344 -0.00032
S8 0.00004 -0.00080 -0.00012
S9 0.00212 -0.00142 0.00037
S10 0.00025 -0.00065 0.00056
S11 0.02890 -0.00335 0.00016
S12 -0.00029 0.00051 0.00130
Cl1 0.00045 0.00026 0.00145
Cl2 -0.00073 -0.00123 0.00210
Cl3 -0.00248 0.00149 -0.00014
Cl4 0.00036 0.00004 0.00331
Cl5 -0.00061 0.00094 -0.00185
Cl6 0.00041 -0.00062 -0.00207
Cl7 -0.00184 0.00044 -0.00038
Cl8 -0.00004 0.00021 -0.00277
Cl9 0.00309 -0.00077 0.00080
Cl10 0.00159 -0.00050 -0.00019
Cl11 0.00138 0.00032 0.00117
Cl12 0.00135 0.00123 -0.00113
Ca1 -0.00020 0.00113 -0.00167
Ca2 0.01347 0.00677 -0.00266
Ca3 0.00007 0.00176 -0.00320
Ca4 -0.00045 -0.00108 0.00169
Ca5 0.00199 -0.00123 0.00081
Ca6 0.00242 -0.00015 0.00260
Ca7 -0.00076 -0.00118 -0.00113
Ca8 -0.00147 0.00063 -0.00037
Ca9 -0.00271 0.00081 -0.00244
Ca10 0.01280 -0.01382 -0.00346
Ca11 0.00090 0.00169 -0.00028
Ca12 0.01749 0.01519 0.01751

S1 moved by -0.01500 0.00000 0.00000
O1 -0.00334 0.00269 0.00288
O2 0.00093 -0.00066 0.00030
O3 0.00326 0.00300 -0.00456
O4 0.00325 -0.00329 -0.00718
O5 -0.00375 0.00008 -0.00070
O6 -0.00211 -0.00152 -0.00101
O7 -0.00290 0.00155 0.01375
O8 -0.00011 -0.00085 -0.00161
O9 -0.00214 0.00345 -0.00740
O10 -0.00061 -0.00069 0.00010
O11 0.00046 -0.00128 -0.00002
O12 -0.00345 0.00190 -0.00075
Al1 -0.00477 -0.00161 0.00257
Al2 -0.02197 0.00079 -0.03121
Al3 -0.00126 -0.00116 0.00028
Al4 -0.00153 -0.00054 0.00030
Al5 0.00358 -0.00212 -0.00471
Al6 0.00225 -0.00113 0.00321
Al7 0.00508 0.00066 -0.00104
Al8 0.00069 0.00375 -0.00126
Al9 0.00070 0.00160 -0.00061
Al10 0.00256 -0.00369 0.00224
Al11 0.00094 0.00092 0.00076
Al12 0.00408 0.00014 0.00407
S1 0.09338 0.01518 0.04362
S2 0.00026 -0.00033 -0.00106
S3 0.00249 -0.00089 0.00094
S4 0.00059 0.00034 -0.00078
S5 -0.00175 -0.00122 -0.00150
S6 -0.00013 -0.00109 0.00005
S7 -0.00117 -0.00667 0.00208
S8 -0.00067 -0.00142 0.00076
S9 0.00006 0.00073 -0.00100
S10 0.00019 -0.00088 0.00019
S11 -0.02883 0.00308 0.00116
S12 -0.00072 0.00051 -0.00013
Cl1 0.00358 -0.00165 0.00043
Cl2 -0.00065 -0.00109 0.00164
Cl3 -0.00240 0.00147 -0.00052
Cl4 0.00043 -0.00003 0.00307
Cl5 0.00156 0.00172 -0.00163
Cl6 0.00035 -0.00102 -0.00191
Cl7 -0.00200 0.00024 -0.00021
Cl8 -0.00011 0.00019 -0.00291
Cl9 -0.00202 0.00174 0.00036
Cl10 0.00148 -0.00068 -0.00061
Cl11 -0.00342 -0.00231 0.00080
Cl12 0.00121 0.00121 -0.00131
Ca1 -0.00020 0.00115 -0.00113
Ca2 -0.01405 -0.00837 0.00288
Ca3 -0.00015 0.00235 -0.00226
Ca4 -0.00042 -0.00110 0.00186
Ca5 0.00137 -0.00125 0.00070
Ca6 0.00450 0.00114 0.00222
Ca7 -0.00026 -0.00151 -0.00063
Ca8 -0.00094 -0.00452 0.00127
Ca9 -0.00235 0.00104 -0.00206
Ca10 -0.01256 0.01368 0.00310
Ca11 0.00058 0.00171 0.00005
Ca12 -0.01707 -0.01342 -0.01599

S1 moved by -0.00317 0.01466 0.00001
O1 -0.00592 0.00321 0.00469
O2 0.00025 -0.00066 -0.00177
O3 0.00324 0.00335 -0.00503
O4 0.00891 0.00432 0.01141
O5 -0.00252 0.00213 -0.00296
O6 -0.00044 -0.00286 -0.00051
O7 -0.00130 -0.00385 0.00344
O8 -0.00069 0.00190 -0.00209
O9 -0.00434 -0.00085 -0.00692
O10 -0.00085 0.00201 0.00171
O11 0.00150 0.00045 0.00066
O12 -0.00215 0.00080 -0.00060
Al1 -0.00322 -0.00097 0.00331
Al2 -0.00863 0.01656 -0.01657
Al3 -0.00031 -0.00273 0.00001
Al4 0.00164 -0.00716 -0.00342
Al5 0.00293 0.00178 -0.00592
Al6 0.00254 -0.00321 0.00229
Al7 0.00334 -0.00006 0.00159
Al8 0.00175 0.00025 0.00521
Al9 -0.00007 -0.00121 -0.00106
Al10 0.00111 -0.00353 0.00377
Al11 -0.00441 0.00112 -0.00317
Al12 0.00264 0.00271 0.00201
S1 0.00565 -0.07463 -0.00017
S2 0.00004 -0.00063 -0.00128
S3 0.00437 0.01644 -0.00135
S4 0.00051 0.00059 -0.00059
S5 -0.00078 0.00214 -0.00028
S6 -0.00014 -0.00152 0.00060
S7 0.00363 0.00854 -0.00045
S8 -0.00034 -0.00157 0.00008
S9 -0.00082 0.00322 -0.00195
S10 0.00026 -0.00034 0.00049
S11 -0.00784 -0.00383 -0.00027
S12 -0.00019 0.00021 0.00148
Cl1 0.00212 0.00004 0.00380
Cl2 -0.00074 -0.00121 0.00214
Cl3 -0.00235 0.00135 -0.00052
Cl4 0.00033 0.00039 0.00327
Cl5 0.00089 0.00256 -0.00449
Cl6 0.00045 0.00034 -0.00242
Cl7 -0.00197 0.00101 -0.00038
Cl8 -0.00006 0.00004 -0.00273
Cl9 0.00025 -0.00109 -0.00014
Cl10 0.00159 -0.00032 -0.00006
Cl11 -0.00154 -0.00013 0.00209
Cl12 0.00124 0.00119 -0.00133
Ca1 -0.00018 0.00096 -0.00166
Ca2 0.00254 0.00667 -0.00123
Ca3 0.00024 0.00084 -0.00404
Ca4 -0.00067 -0.00197 0.00239
Ca5 0.00167 -0.00060 0.00072
Ca6 0.00122 -0.00431 0.00214
Ca7 -0.00050 -0.00070 -0.00065
Ca8 0.00090 -0.00467 0.00359
Ca9 -0.00245 0.00036 -0.00261
Ca10 -0.01358 0.02510 0.00793
Ca11 0.00058 0.00156 -0.00014
Ca12 0.01063 0.01050 0.00792

S1 moved by 0.00317 -0.01466 -0.00001
O1 0.00024 -0.00206 -0.00152
O2 -0.00014 -0.00052 0.00151
O3 0.00295 0.00139 -0.00323
O4 -0.00482 -0.00076 -0.01180
O5 -0.00344 -0.00167 0.00075
O6 -0.00015 0.00118 0.00043
O7 -0.00169 0.00887 0.00161
O8 0.00011 -0.00334 -0.00141
O9 0.00408 0.00040 0.00701
O10 -0.00097 -0.00253 -0.00107
O11 0.00070 -0.00196 -0.00060
O12 -0.00132 0.00167 0.00101
Al1 -0.00262 0.00246 -0.00182
Al2 0.00369 -0.01695 0.01449
Al3 -0.00100 0.00110 0.00003
Al4 0.00167 0.00503 0.00618
Al5 -0.00018 -0.00258 -0.00020
Al6 -0.00020 0.00190 0.00364
Al7 0.00370 -0.00366 -0.00197
Al8 0.00030 0.00621 -0.00361
Al9 0.00101 0.00346 -0.00062
Al10 0.00169 -0.00290 0.00009
Al11 0.00205 -0.00075 0.00120
Al12 -0.00141 -0.00222 0.00026
S1 -0.00713 0.07776 0.00247
S2 -0.00020 -0.00028 0.00054
S3 -0.00434 -0.01699 0.00214
S4 0.00053 -0.00009 -0.00063
S5 -0.00090 -0.00215 -0.00148
S6 0.00006 -0.00117 -0.00105
S7 -0.00531 -0.01195 0.00220
S8 -0.00029 -0.00065 0.00056
S9 0.00301 -0.00392 0.00135
S10 0.00018 -0.00119 0.00027
S11 0.00751 0.00372 0.00158
S12 -0.00082 0.00080 -0.00031
Cl1 0.00187 -0.00141 -0.00192
Cl2 -0.00064 -0.00111 0.00161
Cl3 -0.00254 0.00161 -0.00014
Cl4 0.00045 -0.00037 0.00312
Cl5 0.00005 0.00010 0.00100
Cl6 0.00031 -0.00199 -0.00156
Cl7 -0.00188 -0.00034 -0.00021
Cl8 -0.00010 0.00036 -0.00295
Cl9 0.00084 0.00202 0.00131
Cl10 0.00149 -0.00086 -0.00074
Cl11 -0.00044 -0.00183 -0.00013
Cl12 0.00132 0.00125 -0.00111
Ca1 -0.00022 0.00131 -0.00115
Ca2 -0.00359 -0.00883 0.00176
Ca3 -0.00032 0.00326 -0.00142
Ca4 -0.00020 -0.00020 0.00116
Ca5 0.00169 -0.00188 0.00077
Ca6 0.00569 0.00531 0.00271
Ca7 -0.00053 -0.00199 -0.00111
Ca8 -0.00331 0.00085 -0.00268
Ca9 -0.00260 0.00149 -0.00189
Ca10 0.01478 -0.02629 -0.00871
Ca11 0.00091 0.00185 -0.00010
Ca12 -0.00958 -0.00797 -0.00564

S1 moved by -0.00206 -0.00226 0.01468
O1 -0.00542 0.00611 0.00086
O2 -0.00043 -0.00419 -0.00056
O3 0.00358 0.00042 -0.00493
O4 0.00980 0.01375 0.01131
O5 -0.00313 0.00004 -0.00252
O6 -0.00047 0.00006 -0.00073
O7 -0.01249 0.00027 0.02530
O8 -0.00083 -0.00041 -0.00334
O9 0.01067 -0.00642 0.00896
O10 -0.00102 0.00142 -0.00045
O11 0.00217 0.00159 -0.00075
O12 -0.00242 -0.00103 -0.00196
Al1 -0.00257 0.00675 -0.00336
Al2 0.02193 -0.00925 0.15142
Al3 -0.00021 -0.00085 0.00027
Al4 0.00249 -0.01153 0.00643
Al5 0.00645 -0.00757 -0.00684
Al6 0.00273 -0.00317 0.00739
Al7 0.00746 0.00617 -0.00388
Al8 0.00166 0.00550 0.00416
Al9 0.00034 -0.00026 -0.00078
Al10 0.00180 -0.00063 0.00538
Al11 -0.00589 -0.00213 -0.00494
Al12 -0.00466 -0.00004 0.00859
S1 -0.02822 0.00510 -0.21450
S2 -0.00006 -0.00097 0.00189
S3 -0.00039 -0.00263 -0.00571
S4 0.00050 0.00040 0.00022
S5 -0.00156 -0.00117 -0.00429
S6 -0.00068 0.00002 0.00197
S7 -0.00229 -0.00400 -0.00397
S8 -0.00125 -0.00211 0.00316
S9 0.00019 0.00003 -0.00389
S10 0.00014 -0.00056 0.00110
S11 -0.00037 -0.00016 -0.01046
S12 0.00007 0.00071 0.00279
Cl1 0.00080 0.00442 0.00604
Cl2 -0.00089 -0.00152 0.00338
Cl3 -0.00289 0.00177 0.00139
Cl4 0.00026 -0.00008 0.00434
Cl5 -0.00067 -0.00404 0.00418
Cl6 0.00028 -0.00098 -0.00196
Cl7 -0.00193 -0.00011 -0.00047
Cl8 -0.00013 -0.00014 -0.00158
Cl9 0.00209 -0.00039 0.00129
Cl10 0.00175 -0.00017 0.00108
Cl11 0.00000 0.00078 0.00156
Cl12 0.00172 0.00138 0.00040
Ca1 -0.00021 0.00129 -0.00328
Ca2 -0.00659 -0.00475 0.01057
Ca3 0.00111 0.00078 -0.00581
Ca4 0.00016 0.00040 -0.00110
Ca5 0.00154 -0.00135 -0.00200
Ca6 0.00396 0.00061 0.00374
Ca7 -0.00048 -0.00146 -0.00349
Ca8 -0.00260 0.00297 0.00123
Ca9 -0.00230 0.00009 -0.00425
Ca10 -0.00138 0.00238 0.01080
Ca11 0.00075 0.00257 -0.00198
Ca12 0.00801 0.00632 0.01254

S1 moved by 0.00206 0.00226 -0.01468
O1 -0.00026 -0.00492 0.00224
O2 0.00054 0.00294 0.00027
O3 0.00262 0.00429 -0.00336
O4 -0.00563 -0.00995 -0.01155
O5 -0.00283 0.00043 0.00025
O6 -0.00013 -0.00173 0.00064
O7 0.00923 0.00469 -0.01960
O8 0.00024 -0.00101 -0.00020
O9 -0.01077 0.00582 -0.00876
O10 -0.00080 -0.00191 0.00107
O11 0.00005 -0.00306 0.00078
O12 -0.00107 0.00345 0.00231
Al1 -0.00326 -0.00516 0.00482
Al2 -0.02401 0.00849 -0.14234
Al3 -0.00109 -0.00078 -0.00020
Al4 0.00086 0.00928 -0.00359
Al5 -0.00362 0.00663 0.00071
Al6 -0.00039 0.00182 -0.00140
Al7 -0.00036 -0.00974 0.00347
Al8 0.00042 0.00098 -0.00241
Al9 0.00060 0.00247 -0.00087
Al10 0.00101 -0.00575 -0.00142
Al11 0.00347 0.00246 0.00292
Al12 0.00581 0.00056 -0.00622
S1 0.02504 -0.00287 0.20424
S2 -0.00009 0.00004 -0.00262
S3 0.00030 0.00162 0.00652
S4 0.00054 0.00010 -0.00145
S5 -0.00010 0.00119 0.00252
S6 0.00058 -0.00268 -0.00240
S7 0.00070 0.00084 0.00564
S8 0.00060 -0.00013 -0.00248
S9 0.00198 -0.00072 0.00322
S10 0.00030 -0.00097 -0.00035
S11 0.00001 0.00000 0.01168
S12 -0.00107 0.00031 -0.00160
Cl1 0.00321 -0.00588 -0.00422
Cl2 -0.00049 -0.00081 0.00038
Cl3 -0.00200 0.00119 -0.00203
Cl4 0.00052 0.00010 0.00206
Cl5 0.00165 0.00679 -0.00780
Cl6 0.00049 -0.00066 -0.00200
Cl7 -0.00191 0.00080 -0.00011
Cl8 -0.00003 0.00054 -0.00408
Cl9 -0.00101 0.00133 -0.00012
Cl10 0.00133 -0.00101 -0.00187
Cl11 -0.00201 -0.00273 0.00043
Cl12 0.00085 0.00107 -0.00283
Ca1 -0.00019 0.00099 0.00046
Ca2 0.00568 0.00279 -0.01002
Ca3 -0.00121 0.00332 0.00031
Ca4 -0.00103 -0.00258 0.00462
Ca5 0.00181 -0.00112 0.00347
Ca6 0.00295 0.00036 0.00108
Ca7 -0.00054 -0.00123 0.00170
Ca8 0.00019 -0.00681 -0.00036
Ca9 -0.00275 0.00174 -0.00027
Ca10 0.00144 -0.00195 -0.01086
Ca11 0.00073 0.00085 0.00172
Ca12 -0.00710 -0.00407 -0.01020

S2 moved by 0.01500 0.00000 0.00000
O1 -0.00287 0.00032 0.00199
O2 0.00379 0.00540 0.01209
O3 0.00271 -0.00512 -0.01093
O4 0.00149 0.00189 -0.00047
O5 -0.00172 0.00071 -0.00108
O6 0.00093 -0.00088 0.00009
O7 -0.00097 0.00104 0.00418
O8 -0.00083 -0.00029 -0.00162
O9 -0.00443 0.00188 -0.00518
O10 -0.00084 -0.00084 0.00058
O11 0.00151 -0.00040 -0.00034
O12 0.00048 0.00163 0.00084
Al1 0.01261 -0.00001 -0.00356
Al2 0.00017 -0.00052 -0.00167
Al3 0.00138 0.00168 -0.00126
Al4 0.00210 -0.00097 0.00131
Al5 0.00037 0.00061 -0.00385
Al6 0.00077 -0.00071 0.00276
Al7 -0.00275 -0.00091 -0.00386
Al8 0.00063 0.00015 -0.00127
Al9 0.00013 0.00076 -0.00104
Al10 -0.00132 -0.00328 0.00381
Al11 -0.00176 -0.00023 0.00070
Al12 -0.00131 -0.00037 0.00231
S1 -0.00054 0.00121 0.00022
S2 -0.08773 -0.01776 -0.00550
S3 -0.00005 -0.00048 0.00048
S4 -0.00201 0.00095 -0.00077
S5 -0.00079 0.00008 -0.00077
S6 0.00097 -0.00240 0.00053
S7 -0.00055 -0.00150 0.00192
S8 0.02782 -0.00418 -0.00030
S9 0.00121 -0.00033 -0.00108
S10 0.00128 0.00052 0.00121
S11 0.00006 -0.00006 0.00053
S12 -0.00014 0.00524 -0.00007
Cl1 0.00200 -0.00074 0.00104
Cl2 -0.00170 -0.00082 0.00101
Cl3 -0.00386 0.00177 -0.00045
Cl4 0.00041 0.00026 0.00313
Cl5 0.00047 0.00131 -0.00162
Cl6 0.00036 -0.00076 -0.00195
Cl7 -0.00187 0.00040 -0.00019
Cl8 0.00298 -0.00122 -0.00232
Cl9 0.00054 0.00047 0.00062
Cl10 0.00166 -0.00051 -0.00044
Cl11 -0.00094 -0.00096 0.00094
Cl12 0.00381 0.00263 -0.00098
Ca1 -0.00019 0.00403 -0.00247
Ca2 -0.00064 -0.00116 0.00023
Ca3 -0.00019 0.00187 -0.00262
Ca4 -0.00056 -0.00130 0.00148
Ca5 0.01304 -0.01372 -0.00248
Ca6 0.00318 0.00039 0.00236
Ca7 0.02148 0.01447 0.01810
Ca8 -0.00116 -0.00197 0.00032
Ca9 -0.00351 0.00023 -0.00205
Ca10 0.00027 0.00024 0.00004
Ca11 0.01417 0.01084 -0.00371
Ca12 0.00049 0.00146 0.00106

S2 moved by -0.01500 0.00000 0.00000
O1 -0.00277 0.00081 0.00112
O2 -0.00361 -0.00664 -0.01244
O3 0.00340 0.00987 0.00268
O4 0.00256 0.00171 0.00003
O5 -0.00424 -0.00023 -0.00116
O6 -0.00154 -0.00080 -0.00017
O7 -0.00206 0.00395 0.00098
O8 0.00026 -0.00113 -0.00188
O9 0.00407 -0.00243 0.00538
O10 -0.00099 0.00034 0.00005
O11 0.00069 -0.00110 0.00038
O12 -0.00396 0.00081 -0.00046
Al1 -0.01854 0.00173 0.00608
Al2 -0.00492 -0.00007 0.00052
Al3 -0.00269 -0.00335 0.00130
Al4 0.00123 -0.00116 0.00146
Al5 0.00239 -0.00146 -0.00227
Al6 0.00155 -0.00062 0.00318
Al7 0.00977 -0.00273 0.00353
Al8 0.00142 0.00629 0.00289
Al9 0.00082 0.00147 -0.00060
Al10 0.00417 -0.00311 0.00006
Al11 -0.00061 0.00060 -0.00268
Al12 0.00260 0.00089 -0.00006
S1 0.00012 0.00111 0.00028
S2 0.08827 0.01595 0.00209
S3 -0.00002 -0.00044 0.00034
S4 0.00306 -0.00035 -0.00048
S5 -0.00088 -0.00007 -0.00098
S6 -0.00106 -0.00027 -0.00098
S7 -0.00106 -0.00176 -0.00018
S8 -0.02882 0.00204 0.00092
S9 0.00097 -0.00036 0.00046
S10 -0.00084 -0.00207 -0.00048
S11 -0.00035 -0.00012 0.00077
S12 -0.00091 -0.00425 0.00123
Cl1 0.00200 -0.00064 0.00086
Cl2 0.00033 -0.00150 0.00273
Cl3 -0.00105 0.00122 -0.00018
Cl4 0.00037 -0.00024 0.00326
Cl5 0.00047 0.00134 -0.00184
Cl6 0.00040 -0.00088 -0.00202
Cl7 -0.00197 0.00028 -0.00039
Cl8 -0.00310 0.00160 -0.00333
Cl9 0.00056 0.00048 0.00056
Cl10 0.00142 -0.00068 -0.00035
Cl11 -0.00106 -0.00100 0.00104
Cl12 -0.00121 -0.00017 -0.00146
Ca1 -0.00019 -0.00171 -0.00033
Ca2 -0.00061 -0.00108 0.00039
Ca3 0.00010 0.00224 -0.00287
Ca4 -0.00031 -0.00089 0.00204
Ca5 -0.00984 0.01177 0.00420
Ca6 0.00374 0.00060 0.00247
Ca7 -0.02170 -0.01643 -0.01892
Ca8 -0.00125 -0.00186 0.00057
Ca9 -0.00155 0.00160 -0.00244
Ca10 -0.00020 0.00017 -0.00017
Ca11 -0.01347 -0.00815 0.00389
Ca12 0.00064 0.00094 0.00131

S2 moved by -0.00317 0.01466 0.00001
O1 -0.00267 0.00171 0.00058
O2 0.00518 -0.00304 0.00497
O3 -0.00226 0.01038 0.00858
O4 0.00154 0.00258 -0.00166
O5 -0.00359 0.00072 -0.00048
O6 0.00017 -0.00129 -0.00137
O7 -0.00259 0.00207 0.00100
O8 0.00085 0.00095 -0.00006
O9 0.00179 -0.00298 -0.00494
O10 -0.00172 0.00259 0.00134
O11 0.00144 0.00171 -0.00120
O12 -0.00222 -0.00109 -0.00022
Al1 -0.00725 0.02158 0.03649
Al2 -0.00224 -0.00022 0.00180
Al3 -0.00099 -0.00627 -0.00309
Al4 0.00167 -0.00319 0.00141
Al5 0.00135 -0.00086 -0.00184
Al6 0.00064 -0.00276 0.00298
Al7 0.00327 0.00299 0.00288
Al8 0.00024 0.00231 -0.00121
Al9 0.00138 -0.00176 -0.00136
Al10 0.00502 -0.00137 -0.00167
Al11 -0.00185 -0.00136 0.00409
Al12 -0.00029 0.00188 0.00204
S1 -0.00027 0.00094 -0.00030
S2 0.00277 -0.08898 -0.06398
S3 -0.00001 -0.00007 0.00049
S4 0.00417 0.01580 -0.00152
S5 -0.00079 0.00044 -0.00069
S6 -0.00169 0.00229 -0.00185
S7 -0.00067 -0.00180 0.00175
S8 -0.00793 -0.00482 -0.00104
S9 0.00102 -0.00061 0.00149
S10 0.00012 0.00131 0.00083
S11 0.00005 -0.00041 0.00017
S12 0.00437 0.01125 -0.00059
Cl1 0.00209 -0.00079 0.00086
Cl2 -0.00003 -0.00037 -0.00075
Cl3 -0.00259 0.00293 0.00309
Cl4 0.00047 0.00123 0.00269
Cl5 0.00039 0.00124 -0.00133
Cl6 0.00031 -0.00043 -0.00180
Cl7 -0.00185 0.00066 0.00018
Cl8 -0.00059 -0.00154 -0.00384
Cl9 0.00059 0.00034 0.00074
Cl10 0.00145 0.00007 -0.00049
Cl11 -0.00105 -0.00105 0.00102
Cl12 0.00100 0.00233 0.00002
Ca1 0.00205 -0.00206 0.00231
Ca2 -0.00069 -0.00128 0.00014
Ca3 -0.00022 0.00128 -0.00236
Ca4 -0.00006 -0.00245 0.00014
Ca5 -0.01244 0.02370 0.00921
Ca6 0.00368 -0.00014 0.00188
Ca7 0.00994 0.00750 0.00674
Ca8 -0.00121 -0.00213 0.00003
Ca9 -0.00496 -0.00399 -0.00230
Ca10 0.00000 0.00104 -0.00009
Ca11 0.00523 0.01148 -0.00122
Ca12 0.00047 0.00188 0.00126

S2 moved by 0.00317 -0.01466 -0.00001
O1 -0.00298 -0.00058 0.00251
O2 -0.00503 0.00192 -0.00517
O3 0.00851 -0.00566 -0.01700
O4 0.00251 0.00102 0.00122
O5 -0.00237 -0.00023 -0.00176
O6 -0.00078 -0.00041 0.00129
O7 -0.00046 0.00289 0.00416
O8 -0.00143 -0.00237 -0.00345
O9 -0.00208 0.00240 0.00509
O10 -0.00010 -0.00309 -0.00071
O11 0.00076 -0.00320 0.00123
O12 -0.00126 0.00353 0.00062
Al1 0.00128 -0.01954 -0.03488
Al2 -0.00251 -0.00037 -0.00292
Al3 -0.00032 0.00459 0.00315
Al4 0.00166 0.00104 0.00137
Al5 0.00143 0.00004 -0.00425
Al6 0.00169 0.00143 0.00298
Al7 0.00374 -0.00661 -0.00329
Al8 0.00182 0.00411 0.00282
Al9 -0.00044 0.00397 -0.00029
Al10 -0.00220 -0.00506 0.00555
Al11 -0.00053 0.00174 -0.00603
Al12 0.00157 -0.00134 0.00017
S1 -0.00016 0.00137 0.00079
S2 -0.00158 0.08638 0.06238
S3 -0.00006 -0.00085 0.00031
S4 -0.00321 -0.01561 0.00029
S5 -0.00088 -0.00043 -0.00107
S6 0.00159 -0.00496 0.00137
S7 -0.00094 -0.00145 -0.00001
S8 0.00730 0.00252 0.00165
S9 0.00116 -0.00008 -0.00212
S10 0.00032 -0.00282 -0.00008
S11 -0.00033 0.00023 0.00113
S12 -0.00530 -0.01005 0.00176
Cl1 0.00192 -0.00058 0.00103
Cl2 -0.00135 -0.00194 0.00451
Cl3 -0.00229 0.00007 -0.00370
Cl4 0.00031 -0.00120 0.00371
Cl5 0.00054 0.00141 -0.00214
Cl6 0.00045 -0.00121 -0.00217
Cl7 -0.00199 0.00002 -0.00077
Cl8 0.00044 0.00195 -0.00183
Cl9 0.00051 0.00060 0.00044
Cl10 0.00162 -0.00125 -0.00030
Cl11 -0.00095 -0.00092 0.00096
Cl12 0.00153 0.00011 -0.00245
Ca1 -0.00244 0.00433 -0.00513
Ca2 -0.00057 -0.00096 0.00049
Ca3 0.00013 0.00282 -0.00313
Ca4 -0.00081 0.00027 0.00338
Ca5 0.01472 -0.02469 -0.00710
Ca6 0.00324 0.00113 0.00296
Ca7 -0.01091 -0.01031 -0.00842
Ca8 -0.00120 -0.00170 0.00086
Ca9 -0.00009 0.00582 -0.00222
Ca10 0.00008 -0.00062 -0.00003
Ca11 -0.00397 -0.00810 0.00107
Ca12 0.00066 0.00052 0.00112

S2 moved by -0.00206 -0.00226 0.01468
O1 -0.00258 0.00008 0.00063
O2 0.01105 0.00722 0.01126
O3 -0.00144 0.01628 0.00378
O4 0.00216 -0.00114 -0.00079
O5 -0.00287 0.00263 -0.00174
O6 -0.00157 -0.00355 -0.00195
O7 0.00226 -0.00087 0.00211
O8 0.00005 0.00204 -0.00220
O9 -0.00371 -0.00912 0.02127
O10 -0.00131 0.00132 -0.00099
O11 0.00132 -0.00067 -0.00154
O12 -0.00361 0.00061 -0.00042
Al1 -0.00979 0.02922 0.14402
Al2 -0.00713 0.00679 -0.00532
Al3 -0.00318 -0.00817 0.00530
Al4 0.00118 -0.00038 0.00123
Al5 0.00101 0.00295 0.00071
Al6 0.00058 -0.00153 0.00315
Al7 -0.00550 0.00120 0.00447
Al8 -0.00032 -0.00229 -0.00312
Al9 0.00116 -0.00061 0.00315
Al10 0.00524 -0.00451 -0.00205
Al11 -0.00049 0.00342 0.00255
Al12 0.00816 0.00390 -0.00216
S1 0.00052 0.00042 0.00255
S2 0.01077 -0.04616 -0.20315
S3 0.00003 -0.00047 0.00123
S4 0.00094 -0.00103 -0.00664
S5 -0.00084 0.00025 -0.00016
S6 -0.00083 -0.00116 -0.00355
S7 -0.00030 -0.00131 0.00319
S8 -0.00132 -0.00171 -0.01030
S9 0.00076 0.00015 0.00226
S10 -0.00043 -0.00195 -0.00313
S11 -0.00125 -0.00076 0.00320
S12 -0.00131 -0.00140 -0.00443
Cl1 0.00155 -0.00039 0.00267
Cl2 -0.00219 -0.00697 0.00830
Cl3 -0.00374 0.00682 0.00526
Cl4 0.00031 -0.00012 0.00319
Cl5 0.00026 0.00099 -0.00026
Cl6 0.00027 -0.00091 -0.00083
Cl7 -0.00171 0.00077 0.00115
Cl8 0.00158 -0.00074 -0.00214
Cl9 0.00054 0.00016 0.00181
Cl10 0.00151 -0.00102 -0.00062
Cl11 -0.00058 -0.00085 0.00262
Cl12 0.00233 0.00300 -0.00059
Ca1 -0.00157 0.00600 -0.00016
Ca2 -0.00060 -0.00030 -0.00150
Ca3 0.00056 0.00362 -0.00561
Ca4 0.00070 -0.00238 -0.00128
Ca5 0.00084 0.00029 0.01018
Ca6 0.00366 -0.00035 0.00044
Ca7 0.00854 0.00503 0.01106
Ca8 -0.00123 -0.00178 -0.00139
Ca9 -0.00226 0.00074 -0.00100
Ca10 -0.00007 0.00016 -0.00279
Ca11 -0.00667 -0.00250 0.01039
Ca12 0.00053 0.00110 -0.00136

S2 moved by 0.00206 0.00226 -0.01468
O1 -0.00308 0.00105 0.00251
O2 -0.01112 -0.00856 -0.01172
O3 0.00770 -0.01174 -0.01214
O4 0.00189 0.00479 0.00039
O5 -0.00310 -0.00219 -0.00048
O6 0.00098 0.00191 0.00192
O7 -0.00537 0.00591 0.00309
O8 -0.00063 -0.00351 -0.00130
O9 0.00349 0.00877 -0.02170
O10 -0.00051 -0.00185 0.00164
O11 0.00088 -0.00084 0.00162
O12 0.00016 0.00184 0.00083
Al1 0.00411 -0.03097 -0.15224
Al2 0.00248 -0.00752 0.00423
Al3 0.00189 0.00661 -0.00531
Al4 0.00216 -0.00177 0.00153
Al5 0.00177 -0.00383 -0.00691
Al6 0.00176 0.00022 0.00277
Al7 0.01266 -0.00490 -0.00498
Al8 0.00239 0.00880 0.00478
Al9 -0.00022 0.00287 -0.00486
Al10 -0.00246 -0.00188 0.00596
Al11 -0.00190 -0.00308 -0.00465
Al12 -0.00703 -0.00344 0.00442
S1 -0.00095 0.00191 -0.00208
S2 -0.01107 0.04892 0.21258
S3 -0.00010 -0.00045 -0.00042
S4 0.00010 0.00160 0.00544
S5 -0.00083 -0.00025 -0.00159
S6 0.00075 -0.00152 0.00314
S7 -0.00132 -0.00195 -0.00147
S8 0.00081 -0.00054 0.01101
S9 0.00143 -0.00086 -0.00291
S10 0.00087 0.00041 0.00390
S11 0.00099 0.00058 -0.00194
S12 0.00026 0.00232 0.00566
Cl1 0.00246 -0.00098 -0.00079
Cl2 0.00078 0.00454 -0.00440
Cl3 -0.00114 -0.00376 -0.00582
Cl4 0.00047 0.00014 0.00320
Cl5 0.00067 0.00166 -0.00322
Cl6 0.00050 -0.00073 -0.00315
Cl7 -0.00214 -0.00009 -0.00175
Cl8 -0.00172 0.00115 -0.00354
Cl9 0.00056 0.00079 -0.00065
Cl10 0.00156 -0.00017 -0.00019
Cl11 -0.00143 -0.00111 -0.00066
Cl12 0.00023 -0.00056 -0.00186
Ca1 0.00116 -0.00373 -0.00262
Ca2 -0.00066 -0.00195 0.00214
Ca3 -0.00064 0.00050 0.00015
Ca4 -0.00155 0.00020 0.00484
Ca5 0.00254 -0.00278 -0.00871
Ca6 0.00326 0.00135 0.00441
Ca7 -0.00934 -0.00756 -0.01282
Ca8 -0.00118 -0.00205 0.00229
Ca9 -0.00278 0.00112 -0.00349
Ca10 0.00015 0.00026 0.00270
Ca11 0.00781 0.00563 -0.01059
Ca12 0.00060 0.00130 0.00376

S3 moved by 0.01500 0.00000 0.00000
O1 0.00733 0.00691 -0.01081
O2 0.00017 -0.00049 0.00018
O3 0.00297 0.00234 -0.00400
O4 -0.00081 -0.00220 0.00365
O5 -0.00277 0.00062 -0.00061
O6 0.00105 -0.00012 0.00014
O7 -0.00199 0.00317 0.00238
O8 0.00117 -0.00198 -0.00153
O9 -0.00033 -0.00058 -0.00006
O10 -0.00598 0.00016 0.00100
O11 0.00273 -0.00105 0.00085
O12 -0.00192 0.00108 0.00032
Al1 -0.00293 0.00076 0.00057
Al2 -0.00069 0.00076 0.00086
Al3 -0.00002 -0.00016 0.00099
Al4 0.01935 0.00392 -0.01560
Al5 0.00098 -0.00394 -0.00051
Al6 -0.00639 0.00187 0.00053
Al7 0.00337 -0.00226 -0.00036
Al8 0.00010 0.00363 -0.00015
Al9 0.00067 0.00064 -0.00276
Al10 0.00205 -0.00406 0.00203
Al11 -0.00267 0.00075 -0.00247
Al12 0.00058 0.00032 0.00004
S1 -0.00273 0.00513 0.00016
S2 -0.00009 -0.00044 -0.00031
S3 -0.08589 -0.00399 0.02078
S4 0.00044 0.00019 -0.00059
S5 0.02783 0.00068 0.00025
S6 -0.00025 -0.00116 -0.00146
S7 0.00003 -0.00074 0.00146
S8 -0.00030 -0.00100 0.00034
S9 -0.00171 -0.00217 -0.00102
S10 0.00015 -0.00080 0.00048
S11 0.00036 -0.00157 0.00175
S12 -0.00040 0.00048 0.00088
Cl1 0.00203 -0.00068 0.00093
Cl2 -0.00070 -0.00118 0.00184
Cl3 -0.00248 0.00148 -0.00036
Cl4 0.00034 -0.00006 0.00323
Cl5 -0.00131 0.00166 -0.00221
Cl6 -0.00052 -0.00185 -0.00084
Cl7 -0.00056 -0.00031 -0.00082
Cl8 -0.00007 0.00021 -0.00286
Cl9 0.00316 0.00187 0.00007
Cl10 0.00157 -0.00062 -0.00042
Cl11 -0.00138 -0.00074 0.00067
Cl12 0.00132 0.00128 -0.00130
Ca1 -0.00015 0.00119 -0.00139
Ca2 0.01743 -0.01952 -0.00919
Ca3 -0.00002 0.00242 -0.00267
Ca4 -0.00012 -0.00129 0.00203
Ca5 0.00189 -0.00146 0.00081
Ca6 0.01173 0.00917 -0.00051
Ca7 -0.00057 -0.00137 -0.00089
Ca8 0.01668 0.00159 0.01756
Ca9 -0.00280 0.00106 -0.00217
Ca10 0.00035 0.00008 -0.00013
Ca11 0.00073 0.00169 -0.00011
Ca12 -0.00003 0.00068 0.00126

S3 moved by -0.01500 0.00000 0.00000
O1 -0.01299 -0.00588 0.01412
O2 -0.00006 -0.00070 -0.00045
O3 0.00324 0.00238 -0.00427
O4 0.00479 0.00591 -0.00418
O5 -0.00321 -0.00015 -0.00161
O6 -0.00166 -0.00155 -0.00021
O7 -0.00105 0.00183 0.00279
O8 -0.00175 0.00057 -0.00194
O9 0.00005 0.00009 0.00010
O10 0.00415 -0.00074 -0.00051
O11 -0.00054 -0.00046 -0.00079
O12 -0.00157 0.00135 0.00007
Al1 -0.00291 0.00076 0.00093
Al2 -0.00404 -0.00146 -0.00197
Al3 -0.00135 -0.00144 -0.00093
Al4 -0.01576 -0.00584 0.01763
Al5 0.00178 0.00308 -0.00561
Al6 0.00876 -0.00317 0.00531
Al7 0.00368 -0.00140 -0.00003
Al8 0.00196 0.00282 0.00177
Al9 0.00033 0.00162 0.00110
Al10 0.00079 -0.00234 0.00187
Al11 0.00034 -0.00038 0.00051
Al12 0.00066 0.00019 0.00218
S1 0.00234 -0.00270 0.00036
S2 -0.00006 -0.00049 -0.00044
S3 0.08517 0.00348 -0.01739
S4 0.00060 0.00031 -0.00064
S5 -0.02920 -0.00065 -0.00201
S6 0.00017 -0.00152 0.00101
S7 -0.00164 -0.00250 0.00028
S8 -0.00034 -0.00123 0.00031
S9 0.00392 0.00135 0.00038
S10 0.00029 -0.00074 0.00026
S11 -0.00064 0.00138 -0.00044
S12 -0.00061 0.00054 0.00028
Cl1 0.00197 -0.00069 0.00097
Cl2 -0.00068 -0.00114 0.00191
Cl3 -0.00240 0.00148 -0.00031
Cl4 0.00044 0.00008 0.00316
Cl5 0.00225 0.00098 -0.00125
Cl6 0.00129 0.00024 -0.00317
Cl7 -0.00330 0.00099 0.00023
Cl8 -0.00008 0.00019 -0.00282
Cl9 -0.00207 -0.00095 0.00111
Cl10 0.00150 -0.00056 -0.00038
Cl11 -0.00062 -0.00122 0.00131
Cl12 0.00125 0.00116 -0.00115
Ca1 -0.00025 0.00108 -0.00141
Ca2 -0.01811 0.01641 0.00925
Ca3 -0.00006 0.00167 -0.00280
Ca4 -0.00075 -0.00088 0.00154
Ca5 0.00146 -0.00102 0.00069
Ca6 -0.00461 -0.00775 0.00510
Ca7 -0.00045 -0.00133 -0.00087
Ca8 -0.01980 -0.00559 -0.01764
Ca9 -0.00225 0.00079 -0.00232
Ca10 -0.00027 0.00033 -0.00001
Ca11 0.00076 0.00172 -0.00013
Ca12 0.00115 0.00173 0.00110

S3 moved by -0.00317 0.01466 0.00001
O1 0.00134 -0.00314 -0.00136
O2 0.00001 0.00053 0.00040
O3 0.00251 0.00285 -0.00235
O4 -0.00039 0.00657 -0.01050
O5 -0.00205 0.00020 -0.00046
O6 -0.00096 -0.00060 -0.00061
O7 -0.00023 0.00378 0.00096
O8 -0.00139 -0.00114 -0.00108
O9 -0.00145 0.00281 -0.00095
O10 0.00036 -0.00123 0.00680
O11 0.00103 -0.00265 0.00002
O12 -0.00039 0.00368 0.00136
Al1 -0.00245 -0.00132 0.00022
Al2 -0.00246 -0.00418 0.00336
Al3 0.00051 -0.00091 -0.00195
Al4 0.00318 0.01981 -0.03278
Al5 0.00072 -0.00052 -0.00157
Al6 0.00235 0.00254 0.00149
Al7 0.00287 -0.00365 -0.00003
Al8 0.00158 0.00262 0.00053
Al9 -0.00126 0.00233 -0.00188
Al10 -0.00159 -0.00362 -0.00270
Al11 0.00204 0.00175 0.00181
Al12 0.00097 -0.00292 0.00181
S1 0.00067 0.01696 0.00077
S2 -0.00009 -0.00008 -0.00034
S3 0.01358 -0.09108 0.02980
S4 0.00030 0.00017 -0.00014
S5 -0.00630 -0.00464 -0.00109
S6 0.00003 -0.00165 -0.00099
S7 0.00030 0.00094 0.00094
S8 -0.00025 -0.00075 0.00029
S9 -0.00025 0.02025 0.00481
S10 0.00050 -0.00081 0.00086
S11 -0.00081 0.00279 -0.00048
S12 -0.00085 0.00034 -0.00039
Cl1 0.00149 0.00003 0.00129
Cl2 -0.00068 -0.00096 0.00182
Cl3 -0.00238 0.00138 -0.00042
Cl4 0.00050 0.00000 0.00290
Cl5 0.00090 0.00023 0.00077
Cl6 -0.00009 0.00035 -0.00596
Cl7 -0.00148 -0.00055 -0.00104
Cl8 -0.00008 0.00039 -0.00279
Cl9 -0.00122 -0.00018 0.00152
Cl10 0.00148 -0.00058 -0.00054
Cl11 -0.00096 0.00021 0.00079
Cl12 0.00123 0.00108 -0.00137
Ca1 -0.00023 0.00090 -0.00149
Ca2 -0.01981 0.02432 0.01085
Ca3 0.00026 0.00103 -0.00227
Ca4 -0.00047 0.00045 0.00233
Ca5 0.00157 -0.00150 0.00106
Ca6 0.00898 0.01042 -0.00101
Ca7 -0.00046 -0.00159 -0.00082
Ca8 0.00016 0.00134 0.00133
Ca9 -0.00251 0.00161 -0.00193
Ca10 0.00253 -0.00440 0.00094
Ca11 0.00078 0.00134 -0.00020
Ca12 -0.00117 -0.00134 -0.00038

S3 moved by 0.00317 -0.01466 -0.00001
O1 -0.00692 0.00437 0.00438
O2 0.00011 -0.00174 -0.00066
O3 0.00368 0.00185 -0.00591
O4 0.00444 -0.00295 0.01018
O5 -0.00393 0.00025 -0.00177
O6 0.00038 -0.00105 0.00054
O7 -0.00282 0.00123 0.00423
O8 0.00082 -0.00031 -0.00243
O9 0.00117 -0.00330 0.00103
O10 -0.00218 0.00067 -0.00623
O11 0.00118 0.00115 0.00001
O12 -0.00307 -0.00124 -0.00093
Al1 -0.00338 0.00286 0.00124
Al2 -0.00225 0.00350 -0.00450
Al3 -0.00184 -0.00068 0.00202
Al4 0.00012 -0.02139 0.03525
Al5 0.00205 -0.00039 -0.00453
Al6 -0.00007 -0.00383 0.00448
Al7 0.00418 -0.00001 -0.00039
Al8 0.00047 0.00388 0.00109
Al9 0.00224 -0.00007 0.00024
Al10 0.00439 -0.00271 0.00656
Al11 -0.00442 -0.00142 -0.00379
Al12 0.00024 0.00339 0.00039
S1 -0.00114 -0.01497 -0.00029
S2 -0.00006 -0.00084 -0.00041
S3 -0.01539 0.08994 -0.02784
S4 0.00074 0.00032 -0.00109
S5 0.00457 0.00463 -0.00064
S6 -0.00011 -0.00102 0.00053
S7 -0.00192 -0.00423 0.00082
S8 -0.00038 -0.00148 0.00037
S9 0.00241 -0.02045 -0.00530
S10 -0.00007 -0.00073 -0.00011
S11 0.00053 -0.00296 0.00177
S12 -0.00015 0.00069 0.00157
Cl1 0.00251 -0.00141 0.00058
Cl2 -0.00070 -0.00136 0.00193
Cl3 -0.00250 0.00158 -0.00023
Cl4 0.00029 0.00001 0.00349
Cl5 0.00002 0.00242 -0.00425
Cl6 0.00084 -0.00198 0.00193
Cl7 -0.00234 0.00123 0.00044
Cl8 -0.00007 0.00000 -0.00289
Cl9 0.00236 0.00114 -0.00036
Cl10 0.00160 -0.00061 -0.00026
Cl11 -0.00105 -0.00218 0.00118
Cl12 0.00134 0.00137 -0.00107
Ca1 -0.00017 0.00138 -0.00131
Ca2 0.01977 -0.02756 -0.01101
Ca3 -0.00035 0.00307 -0.00319
Ca4 -0.00039 -0.00262 0.00122
Ca5 0.00179 -0.00098 0.00043
Ca6 -0.00165 -0.00909 0.00559
Ca7 -0.00056 -0.00111 -0.00095
Ca8 -0.00237 -0.00512 -0.00033
Ca9 -0.00255 0.00023 -0.00256
Ca10 -0.00245 0.00483 -0.00104
Ca11 0.00070 0.00207 -0.00005
Ca12 0.00231 0.00374 0.00277

S3 moved by -0.00206 -0.00226 0.01468
O1 -0.02064 -0.00752 0.01545
O2 -0.00014 -0.00053 -0.00100
O3 0.00284 0.00504 -0.00514
O4 0.00685 -0.01247 0.01140
O5 -0.00178 0.00311 -0.00306
O6 -0.00048 -0.00378 -0.00039
O7 -0.00225 -0.00095 0.00256
O8 -0.00329 0.00270 -0.00344
O9 0.00056 -0.00262 -0.00122
O10 -0.00011 0.00981 0.01947
O11 0.00315 0.00038 0.00000
O12 -0.00228 0.00080 -0.00139
Al1 -0.00250 0.00071 0.00042
Al2 -0.00086 0.00879 0.00432
Al3 0.00482 -0.00763 -0.00354
Al4 -0.01850 -0.04026 0.15385
Al5 0.00278 0.00587 -0.00792
Al6 0.00933 -0.00593 0.01028
Al7 0.00415 -0.00038 -0.00032
Al8 0.00117 0.00064 0.00516
Al9 -0.00660 -0.00357 -0.00460
Al10 0.00193 -0.00597 0.00550
Al11 -0.00646 0.00104 -0.00649
Al12 -0.00008 0.00285 0.00519
S1 -0.00043 -0.00376 -0.00634
S2 0.00000 -0.00042 0.00046
S3 0.03195 0.04898 -0.22737
S4 -0.00008 0.00104 0.00150
S5 -0.00472 0.00042 -0.01282
S6 -0.00015 -0.00195 0.00331
S7 -0.00226 -0.00256 -0.00203
S8 -0.00053 -0.00142 0.00113
S9 0.00113 0.00099 -0.00576
S10 0.00103 0.00042 0.00301
S11 -0.00025 0.00084 -0.00296
S12 0.00003 -0.00010 0.00341
Cl1 0.00218 -0.00094 0.00027
Cl2 -0.00085 -0.00145 0.00324
Cl3 -0.00307 0.00194 0.00177
Cl4 0.00011 -0.00080 0.00510
Cl5 -0.00037 0.00544 0.00611
Cl6 0.00163 -0.00621 0.00641
Cl7 -0.00213 -0.00025 0.00057
Cl8 -0.00013 0.00041 -0.00192
Cl9 0.00081 0.00337 0.00045
Cl10 0.00191 -0.00073 0.00130
Cl11 -0.00098 -0.00214 0.00051
Cl12 0.00182 0.00128 0.00095
Ca1 0.00004 0.00123 -0.00389
Ca2 -0.00792 0.00464 0.01385
Ca3 -0.00030 0.00454 -0.00532
Ca4 0.00067 -0.00057 -0.00391
Ca5 0.00166 -0.00021 -0.00177
Ca6 -0.00029 -0.00373 0.01219
Ca7 -0.00063 -0.00119 -0.00323
Ca8 0.00897 -0.00092 0.01852
Ca9 -0.00245 0.00070 -0.00507
Ca10 -0.00056 0.00122 0.00128
Ca11 0.00066 0.00105 -0.00178
Ca12 0.00192 0.00075 0.00370

S3 moved by 0.00206 0.00226 -0.01468
O1 0.01466 0.00851 -0.01209
O2 0.00025 -0.00067 0.00072
O3 0.00336 -0.00027 -0.00316
O4 -0.00272 0.01582 -0.01162
O5 -0.00418 -0.00260 0.00079
O6 -0.00012 0.00207 0.00030
O7 -0.00079 0.00590 0.00260
O8 0.00267 -0.00409 -0.00011
O9 -0.00083 0.00209 0.00122
O10 -0.00171 -0.01015 -0.01844
O11 -0.00090 -0.00187 0.00004
O12 -0.00122 0.00163 0.00175
Al1 -0.00333 0.00081 0.00110
Al2 -0.00383 -0.00930 -0.00530
Al3 -0.00606 0.00591 0.00357
Al4 0.02036 0.03498 -0.13985
Al5 0.00000 -0.00667 0.00177
Al6 -0.00691 0.00455 -0.00416
Al7 0.00291 -0.00327 -0.00005
Al8 0.00090 0.00581 -0.00346
Al9 0.00745 0.00574 0.00291
Al10 0.00091 -0.00047 -0.00151
Al11 0.00402 -0.00067 0.00445
Al12 0.00131 -0.00230 -0.00288
S1 0.00000 0.00619 0.00674
S2 -0.00015 -0.00050 -0.00121
S3 -0.03005 -0.04653 0.21700
S4 0.00111 -0.00053 -0.00271
S5 0.00295 -0.00042 0.01101
S6 0.00007 -0.00073 -0.00373
S7 0.00066 -0.00068 0.00376
S8 -0.00011 -0.00082 -0.00048
S9 0.00106 -0.00184 0.00504
S10 -0.00058 -0.00193 -0.00224
S11 -0.00004 -0.00102 0.00423
S12 -0.00103 0.00112 -0.00221
Cl1 0.00182 -0.00043 0.00163
Cl2 -0.00053 -0.00088 0.00052
Cl3 -0.00182 0.00103 -0.00241
Cl4 0.00067 0.00081 0.00131
Cl5 0.00131 -0.00290 -0.00970
Cl6 -0.00092 0.00466 -0.01056
Cl7 -0.00169 0.00093 -0.00116
Cl8 -0.00002 -0.00001 -0.00374
Cl9 0.00027 -0.00242 0.00074
Cl10 0.00116 -0.00044 -0.00208
Cl11 -0.00102 0.00018 0.00148
Cl12 0.00074 0.00116 -0.00338
Ca1 -0.00043 0.00105 0.00107
Ca2 0.00682 -0.00708 -0.01320
Ca3 0.00022 -0.00045 -0.00018
Ca4 -0.00154 -0.00161 0.00743
Ca5 0.00170 -0.00225 0.00325
Ca6 0.00751 0.00513 -0.00749
Ca7 -0.00039 -0.00150 0.00145
Ca8 -0.01203 -0.00305 -0.01810
Ca9 -0.00260 0.00114 0.00055
Ca10 0.00063 -0.00081 -0.00142
Ca11 0.00082 0.00235 0.00152
Ca12 -0.00079 0.00164 -0.00134

S4 moved by 0.01500 0.00000 0.00000
O1 -0.00342 0.00046 0.00173
O2 -0.00058 -0.00192 0.00149
O3 0.00677 0.01108 -0.01488
O4 0.00223 0.00119 0.00004
O5 -0.00134 0.00035 -0.00105
O6 -0.00045 -0.00078 0.00015
O7 -0.00162 0.00228 0.00290
O8 -0.00194 -0.00030 0.00489
O9 -0.00051 0.00046 -0.00007
O10 0.00413 -0.00396 -0.00599
O11 0.00223 -0.00078 0.00048
O12 -0.00058 0.00209 0.00044
Al1 0.00119 -0.00220 0.00010
Al2 -0.00193 -0.00027 -0.00060
Al3 0.02570 -0.00010 -0.04390
Al4 0.00286 0.00151 0.00314
Al5 0.00115 -0.00056 -0.00335
Al6 0.00092 -0.00192 0.00213
Al7 0.00290 -0.00134 -0.00136
Al8 0.00023 0.00391 -0.00068
Al9 -0.00422 0.00048 -0.00336
Al10 -0.00194 -0.00357 0.00414
Al11 -0.00154 0.00027 -0.00202
Al12 0.00037 -0.00028 0.00107
S1 -0.00028 0.00113 0.00021
S2 -0.00263 0.00271 0.00018
S3 -0.00012 -0.00070 -0.00025
S4 -0.09719 0.00025 0.04675
S5 -0.00068 0.00016 -0.00062
S6 -0.00301 -0.00225 -0.00045
S7 -0.00069 -0.00169 0.00106
S8 0.00027 -0.00260 0.00142
S9 0.00112 -0.00039 -0.00157
S10 0.02825 -0.00078 0.00135
S11 -0.00009 0.00000 0.00056
S12 0.00041 0.00140 0.00154
Cl1 0.00202 -0.00072 0.00079
Cl2 -0.00228 -0.00137 0.00008
Cl3 -0.00243 0.00145 -0.00038
Cl4 -0.00085 -0.00066 0.00421
Cl5 0.00048 0.00130 -0.00189
Cl6 0.00033 -0.00082 -0.00207
Cl7 -0.00190 0.00031 -0.00039
Cl8 0.00242 0.00168 -0.00334
Cl9 0.00054 0.00046 0.00050
Cl10 0.00307 -0.00131 -0.00093
Cl11 -0.00101 -0.00091 0.00079
Cl12 0.00095 0.00146 -0.00149
Ca1 0.02049 0.00394 0.01683
Ca2 -0.00078 -0.00107 0.00045
Ca3 0.00009 0.00156 -0.00208
Ca4 -0.00046 -0.00081 0.00200
Ca5 0.00188 -0.00118 0.00065
Ca6 0.00309 0.00054 0.00267
Ca7 -0.00091 -0.00173 -0.00082
Ca8 -0.00100 -0.00185 0.00062
Ca9 0.00492 0.00845 -0.00544
Ca10 0.00023 -0.00002 0.00020
Ca11 0.01459 -0.01322 -0.00795
Ca12 0.00054 0.00122 0.00133

S4 moved by -0.01500 0.00000 0.00000
O1 -0.00224 0.00068 0.00139
O2 0.00073 0.00070 -0.00176
O3 -0.00069 -0.00630 0.00655
O4 0.00181 0.00242 -0.00047
O5 -0.00461 0.00012 -0.00120
O6 -0.00014 -0.00089 -0.00022
O7 -0.00143 0.00272 0.00229
O8 0.00145 -0.00112 -0.00826
O9 0.00023 -0.00097 0.00013
O10 -0.00598 0.00342 0.00652
O11 0.00000 -0.00072 -0.00045
O12 -0.00291 0.00034 -0.00004
Al1 -0.00699 0.00380 0.00135
Al2 -0.00278 -0.00036 -0.00052
Al3 -0.02728 -0.00159 0.04339
Al4 0.00049 -0.00365 -0.00037
Al5 0.00160 -0.00031 -0.00281
Al6 0.00137 0.00054 0.00379
Al7 0.00413 -0.00231 0.00098
Al8 0.00178 0.00260 0.00229
Al9 0.00513 0.00177 0.00178
Al10 0.00477 -0.00283 -0.00027
Al11 -0.00085 0.00009 0.00004
Al12 0.00086 0.00079 0.00116
S1 -0.00014 0.00119 0.00028
S2 0.00245 -0.00375 -0.00096
S3 0.00005 -0.00022 0.00106
S4 0.09891 -0.00033 -0.04913
S5 -0.00098 -0.00015 -0.00112
S6 0.00291 -0.00028 0.00003
S7 -0.00092 -0.00158 0.00069
S8 -0.00090 0.00040 -0.00079
S9 0.00106 -0.00031 0.00094
S10 -0.02806 -0.00076 -0.00059
S11 -0.00019 -0.00018 0.00073
S12 -0.00143 -0.00040 -0.00037
Cl1 0.00198 -0.00065 0.00111
Cl2 0.00091 -0.00093 0.00368
Cl3 -0.00246 0.00152 -0.00028
Cl4 0.00163 0.00066 0.00219
Cl5 0.00045 0.00135 -0.00157
Cl6 0.00043 -0.00083 -0.00190
Cl7 -0.00194 0.00037 -0.00019
Cl8 -0.00258 -0.00126 -0.00233
Cl9 0.00056 0.00049 0.00068
Cl10 0.00001 0.00013 0.00014
Cl11 -0.00099 -0.00106 0.00119
Cl12 0.00162 0.00097 -0.00096
Ca1 -0.02017 -0.00149 -0.01864
Ca2 -0.00048 -0.00118 0.00017
Ca3 -0.00018 0.00255 -0.00343
Ca4 -0.00041 -0.00135 0.00153
Ca5 0.00147 -0.00129 0.00087
Ca6 0.00382 0.00046 0.00216
Ca7 -0.00008 -0.00097 -0.00093
Ca8 -0.00140 -0.00198 0.00027
Ca9 -0.01024 -0.00704 0.00121
Ca10 -0.00015 0.00044 -0.00032
Ca11 -0.01362 0.01739 0.00821
Ca12 0.00060 0.00118 0.00104

S4 moved by -0.00317 0.01466 0.00001
O1 -0.00262 0.00023 0.00341
O2 -0.00195 0.00131 -0.00367
O3 0.01072 0.00399 -0.01358
O4 0.00168 0.00294 0.00053
O5 -0.00307 -0.00134 -0.00119
O6 0.00110 0.00095 0.00134
O7 -0.00229 0.00620 0.00395
O8 0.00105 -0.00591 -0.00061
O9 0.00012 0.00164 -0.00163
O10 -0.00582 -0.00009 0.00571
O11 0.00121 -0.00113 0.00020
O12 -0.00142 0.00220 -0.00050
Al1 -0.00430 -0.00368 0.00609
Al2 -0.00152 -0.00218 -0.00075
Al3 -0.00700 0.01063 0.01093
Al4 0.00187 -0.00236 -0.00133
Al5 -0.00026 -0.00280 -0.00926
Al6 0.00046 0.00033 0.00113
Al7 0.00481 -0.00465 0.00098
Al8 0.00151 0.00585 0.00313
Al9 0.00253 0.00385 0.00029
Al10 -0.00045 -0.00221 0.00396
Al11 -0.00159 -0.00060 -0.00116
Al12 -0.00002 -0.00175 0.00136
S1 -0.00028 0.00148 0.00044
S2 0.00111 0.01487 0.00072
S3 -0.00008 -0.00050 0.00131
S4 0.02261 -0.07722 -0.02099
S5 -0.00075 -0.00018 -0.00051
S6 -0.00032 0.02011 0.00477
S7 -0.00089 -0.00189 0.00046
S8 -0.00113 0.00232 -0.00081
S9 0.00117 -0.00071 -0.00127
S10 -0.00558 -0.00553 -0.00094
S11 -0.00010 0.00026 0.00067
S12 0.00061 0.00301 0.00052
Cl1 0.00198 -0.00073 0.00106
Cl2 -0.00038 -0.00149 0.00531
Cl3 -0.00295 0.00223 -0.00011
Cl4 0.00018 0.00058 -0.00095
Cl5 0.00046 0.00151 -0.00168
Cl6 0.00050 -0.00091 -0.00217
Cl7 -0.00197 0.00035 -0.00033
Cl8 -0.00169 -0.00015 -0.00199
Cl9 0.00056 0.00067 0.00071
Cl10 0.00184 -0.00163 -0.00097
Cl11 -0.00097 -0.00111 0.00103
Cl12 0.00140 0.00228 -0.00158
Ca1 -0.00061 0.00473 -0.00077
Ca2 -0.00049 -0.00146 0.00009
Ca3 -0.00008 0.00379 -0.00293
Ca4 -0.00010 -0.00194 0.00210
Ca5 0.00450 -0.00608 0.00231
Ca6 0.00341 0.00111 0.00253
Ca7 -0.00227 -0.00400 -0.00218
Ca8 -0.00132 -0.00212 0.00021
Ca9 0.00211 0.01204 -0.00434
Ca10 0.00005 -0.00005 0.00002
Ca11 -0.01587 0.02396 0.00990
Ca12 0.00056 0.00101 0.00101

S4 moved by 0.00317 -0.01466 -0.00001
O1 -0.00303 0.00093 -0.00029
O2 0.00207 -0.00251 0.00334
O3 -0.00450 0.00064 0.00532
O4 0.00237 0.00070 -0.00096
O5 -0.00289 0.00179 -0.00103
O6 -0.00171 -0.00261 -0.00143
O7 -0.00074 -0.00122 0.00119
O8 -0.00159 0.00450 -0.00279
O9 -0.00039 -0.00216 0.00167
O10 0.00400 -0.00038 -0.00508
O11 0.00100 -0.00034 -0.00015
O12 -0.00208 0.00022 0.00089
Al1 -0.00158 0.00527 -0.00456
Al2 -0.00321 0.00153 -0.00034
Al3 0.00532 -0.01213 -0.01005
Al4 0.00147 0.00019 0.00409
Al5 0.00304 0.00189 0.00317
Al6 0.00185 -0.00170 0.00480
Al7 0.00225 0.00101 -0.00134
Al8 0.00052 0.00067 -0.00150
Al9 -0.00158 -0.00163 -0.00196
Al10 0.00330 -0.00418 -0.00011
Al11 -0.00079 0.00093 -0.00081
Al12 0.00125 0.00228 0.00089
S1 -0.00014 0.00084 0.00004
S2 -0.00122 -0.01545 -0.00146
S3 0.00001 -0.00042 -0.00049
S4 -0.01956 0.07709 0.01818
S5 -0.00091 0.00020 -0.00124
S6 0.00023 -0.02327 -0.00535
S7 -0.00072 -0.00137 0.00128
S8 0.00048 -0.00456 0.00145
S9 0.00101 0.00001 0.00064
S10 0.00601 0.00399 0.00165
S11 -0.00018 -0.00044 0.00062
S12 -0.00160 -0.00197 0.00065
Cl1 0.00202 -0.00064 0.00083
Cl2 -0.00098 -0.00082 -0.00151
Cl3 -0.00194 0.00074 -0.00053
Cl4 0.00061 -0.00056 0.00737
Cl5 0.00048 0.00114 -0.00178
Cl6 0.00026 -0.00074 -0.00180
Cl7 -0.00187 0.00033 -0.00025
Cl8 0.00150 0.00054 -0.00367
Cl9 0.00054 0.00028 0.00047
Cl10 0.00121 0.00045 0.00017
Cl11 -0.00103 -0.00085 0.00095
Cl12 0.00116 0.00018 -0.00086
Ca1 0.00000 -0.00244 -0.00216
Ca2 -0.00077 -0.00079 0.00054
Ca3 -0.00001 0.00033 -0.00256
Ca4 -0.00077 -0.00025 0.00144
Ca5 -0.00113 0.00358 -0.00083
Ca6 0.00351 -0.00012 0.00231
Ca7 0.00124 0.00130 0.00039
Ca8 -0.00109 -0.00171 0.00068
Ca9 -0.00756 -0.01047 0.00006
Ca10 0.00002 0.00047 -0.00014
Ca11 0.01629 -0.01965 -0.00944
Ca12 0.00057 0.00139 0.00137

S4 moved by -0.00206 -0.00226 0.01468
O1 -0.00279 0.00345 0.00089
O2 0.00324 -0.00657 0.00057
O3 -0.01056 -0.01261 0.01206
O4 0.00166 0.00327 -0.00079
O5 -0.00269 -0.00014 -0.00166
O6 -0.00026 -0.00090 -0.00125
O7 -0.00098 0.00153 0.00128
O8 0.00776 0.00207 0.01874
O9 0.00004 -0.00254 0.00000
O10 -0.01026 0.00566 0.00603
O11 0.00194 0.00159 -0.00200
O12 -0.00326 -0.00171 -0.00012
Al1 -0.00433 0.01417 0.00364
Al2 -0.00281 0.00018 -0.00105
Al3 -0.04191 -0.00533 0.13335
Al4 0.00165 -0.00609 -0.00204
Al5 0.00110 -0.00189 -0.00099
Al6 -0.00244 -0.00869 -0.00028
Al7 0.00176 0.00151 0.00403
Al8 -0.00404 0.00909 -0.00461
Al9 0.00377 0.00136 0.00656
Al10 0.00669 -0.00164 -0.00330
Al11 -0.00133 -0.00191 0.00269
Al12 0.00082 0.00214 0.00069
S1 -0.00003 0.00116 0.00108
S2 0.00003 -0.00435 -0.00682
S3 0.00001 0.00006 0.00256
S4 0.05868 0.00298 -0.20755
S5 -0.00013 0.00133 0.00176
S6 0.00036 0.00266 -0.00556
S7 -0.00028 -0.00286 0.00334
S8 -0.00032 -0.00001 -0.00323
S9 0.00082 -0.00083 0.00321
S10 -0.00488 -0.00115 -0.01103
S11 -0.00025 -0.00035 0.00153
S12 -0.00183 -0.00057 -0.00239
Cl1 0.00139 -0.00020 0.00298
Cl2 -0.00165 0.00288 0.00976
Cl3 -0.00229 0.00127 -0.00101
Cl4 0.00172 -0.00566 0.01234
Cl5 0.00029 0.00105 -0.00041
Cl6 0.00009 -0.00164 -0.00006
Cl7 -0.00152 0.00016 0.00137
Cl8 0.00022 0.00304 -0.00301
Cl9 0.00050 0.00070 0.00148
Cl10 0.00154 -0.00113 0.00033
Cl11 -0.00049 -0.00091 0.00311
Cl12 0.00124 0.00015 -0.00188
Ca1 0.01103 0.00248 0.01850
Ca2 -0.00073 -0.00170 -0.00135
Ca3 0.00118 0.00251 -0.00827
Ca4 -0.00065 0.00153 -0.00072
Ca5 0.00162 -0.00071 0.00238
Ca6 0.00354 0.00038 -0.00032
Ca7 0.00053 -0.00202 0.00145
Ca8 -0.00097 -0.00183 -0.00197
Ca9 -0.00703 -0.00309 0.00797
Ca10 -0.00006 0.00117 -0.00245
Ca11 -0.00491 0.00621 0.01150
Ca12 0.00045 0.00131 -0.00114

S4 moved by 0.00206 0.00226 -0.01468
O1 -0.00286 -0.00237 0.00225
O2 -0.00317 0.00546 -0.00083
O3 0.01706 0.01765 -0.02066
O4 0.00239 0.00032 0.00038
O5 -0.00328 0.00061 -0.00054
O6 -0.00033 -0.00077 0.00121
O7 -0.00208 0.00348 0.00394
O8 -0.00848 -0.00356 -0.02268
O9 -0.00032 0.00206 0.00007
O10 0.00859 -0.00625 -0.00549
O11 0.00026 -0.00311 0.00209
O12 -0.00019 0.00419 0.00053
Al1 -0.00148 -0.01282 -0.00227
Al2 -0.00189 -0.00082 -0.00008
Al3 0.04445 0.00333 -0.14335
Al4 0.00169 0.00401 0.00483
Al5 0.00166 0.00106 -0.00523
Al6 0.00482 0.00747 0.00624
Al7 0.00530 -0.00520 -0.00451
Al8 0.00616 -0.00270 0.00628
Al9 -0.00289 0.00087 -0.00838
Al10 -0.00393 -0.00478 0.00721
Al11 -0.00106 0.00229 -0.00473
Al12 0.00041 -0.00165 0.00153
S1 -0.00040 0.00116 -0.00060
S2 -0.00019 0.00328 0.00613
S3 -0.00008 -0.00099 -0.00176
S4 -0.06213 -0.00218 0.21627
S5 -0.00155 -0.00134 -0.00354
S6 -0.00045 -0.00522 0.00521
S7 -0.00134 -0.00039 -0.00162
S8 -0.00031 -0.00221 0.00390
S9 0.00137 0.00013 -0.00388
S10 0.00542 -0.00037 0.01182
S11 -0.00003 0.00017 -0.00024
S12 0.00082 0.00157 0.00358
Cl1 0.00261 -0.00117 -0.00111
Cl2 0.00027 -0.00510 -0.00586
Cl3 -0.00259 0.00169 0.00034
Cl4 -0.00088 0.00558 -0.00577
Cl5 0.00064 0.00160 -0.00307
Cl6 0.00067 0.00000 -0.00392
Cl7 -0.00232 0.00051 -0.00197
Cl8 -0.00036 -0.00264 -0.00268
Cl9 0.00060 0.00024 -0.00031
Cl10 0.00151 -0.00006 -0.00113
Cl11 -0.00152 -0.00106 -0.00114
Cl12 0.00133 0.00229 -0.00057
Ca1 -0.01076 -0.00005 -0.02083
Ca2 -0.00052 -0.00054 0.00199
Ca3 -0.00126 0.00160 0.00281
Ca4 -0.00022 -0.00369 0.00428
Ca5 0.00173 -0.00175 -0.00087
Ca6 0.00338 0.00062 0.00518
Ca7 -0.00153 -0.00066 -0.00320
Ca8 -0.00144 -0.00200 0.00288
Ca9 0.00167 0.00457 -0.01236
Ca10 0.00014 -0.00077 0.00235
Ca11 0.00624 -0.00265 -0.01172
Ca12 0.00069 0.00109 0.00353

S5 moved by 0.01500 0.00000 0.00000
O1 0.00630 -0.00639 0.01331
O2 -0.00028 -0.00014 -0.00030
O3 0.00384 0.00285 -0.00451
O4 0.00375 0.00185 -0.00061
O5 -0.00312 -0.00134 -0.00288
O6 -0.00135 -0.00100 -0.00011
O7 -0.00127 0.00153 0.00255
O8 0.00090 0.00526 0.00674
O9 -0.00002 -0.00025 -0.00024
O10 0.00096 0.00004 0.00025
O11 0.00003 0.00042 -0.00827
O12 -0.00187 0.00096 -0.00009
Al1 -0.00312 0.00047 0.00091
Al2 -0.00317 -0.00012 0.00015
Al3 -0.00351 -0.00145 -0.00160
Al4 -0.00481 -0.00225 0.00407
Al5 0.00315 0.00290 -0.00577
Al6 0.02707 -0.00246 0.04976
Al7 0.00397 -0.00143 -0.00009
Al8 0.00465 0.00076 0.00181
Al9 -0.00083 0.00205 0.00100
Al10 0.00064 -0.00249 0.00257
Al11 -0.00159 -0.00172 -0.00010
Al12 0.00071 0.00044 0.00177
S1 0.00070 0.00142 -0.00033
S2 -0.00003 -0.00040 -0.00037
S3 0.02830 0.00013 0.00057
S4 0.00067 0.00036 0.00015
S5 -0.10010 0.00794 -0.05307
S6 -0.00025 -0.00144 0.00114
S7 -0.00238 -0.00099 0.00035
S8 -0.00039 -0.00122 0.00033
S9 0.00209 -0.00101 -0.00113
S10 0.00033 -0.00095 -0.00004
S11 -0.00087 0.00023 0.00033
S12 -0.00039 0.00082 0.00026
Cl1 0.00200 -0.00067 0.00105
Cl2 -0.00069 -0.00116 0.00201
Cl3 -0.00242 0.00155 -0.00026
Cl4 0.00046 0.00001 0.00331
Cl5 0.00255 0.00045 -0.00117
Cl6 0.00131 0.00010 -0.00220
Cl7 -0.00315 -0.00027 0.00300
Cl8 -0.00007 0.00018 -0.00281
Cl9 -0.00073 -0.00041 0.00028
Cl10 0.00148 -0.00059 -0.00030
Cl11 -0.00071 -0.00153 0.00145
Cl12 0.00127 0.00118 -0.00108
Ca1 -0.00044 0.00111 -0.00154
Ca2 0.01007 0.01051 0.00525
Ca3 -0.00006 0.00180 -0.00292
Ca4 -0.00099 -0.00121 0.00148
Ca5 0.00142 -0.00102 0.00057
Ca6 0.01280 -0.00830 0.00687
Ca7 -0.00044 -0.00138 -0.00091
Ca8 0.01827 -0.00804 -0.01903
Ca9 -0.00206 0.00082 -0.00230
Ca10 -0.00009 0.00016 -0.00017
Ca11 0.00092 0.00167 -0.00021
Ca12 0.00060 0.00173 0.00107

S5 moved by -0.01500 0.00000 0.00000
O1 -0.01199 0.00743 -0.01003
O2 0.00040 -0.00106 0.00002
O3 0.00235 0.00187 -0.00376
O4 0.00031 0.00178 0.00019
O5 -0.00282 0.00179 0.00066
O6 0.00075 -0.00065 0.00003
O7 -0.00178 0.00347 0.00264
O8 -0.00158 -0.00670 -0.01025
O9 -0.00026 -0.00025 0.00029
O10 -0.00278 -0.00055 0.00039
O11 0.00228 -0.00192 0.00821
O12 -0.00161 0.00149 0.00049
Al1 -0.00271 0.00106 0.00058
Al2 -0.00155 -0.00052 -0.00128
Al3 0.00223 -0.00017 0.00168
Al4 0.00814 0.00012 -0.00136
Al5 -0.00035 -0.00377 -0.00034
Al6 -0.02526 0.00118 -0.04361
Al7 0.00309 -0.00222 -0.00031
Al8 -0.00258 0.00578 -0.00015
Al9 0.00173 0.00023 -0.00264
Al10 0.00216 -0.00391 0.00130
Al11 -0.00082 0.00202 -0.00187
Al12 0.00051 0.00005 0.00046
S1 -0.00113 0.00090 0.00083
S2 -0.00012 -0.00052 -0.00038
S3 -0.02872 -0.00109 0.00021
S4 0.00036 0.00013 -0.00139
S5 0.09933 -0.00763 0.05270
S6 0.00016 -0.00123 -0.00159
S7 0.00077 -0.00234 0.00141
S8 -0.00025 -0.00101 0.00032
S9 0.00009 0.00032 0.00051
S10 0.00011 -0.00059 0.00077
S11 0.00060 -0.00039 0.00098
S12 -0.00061 0.00021 0.00090
Cl1 0.00200 -0.00070 0.00084
Cl2 -0.00069 -0.00116 0.00174
Cl3 -0.00246 0.00141 -0.00041
Cl4 0.00033 0.00001 0.00308
Cl5 -0.00161 0.00220 -0.00229
Cl6 -0.00054 -0.00173 -0.00178
Cl7 -0.00069 0.00098 -0.00363
Cl8 -0.00008 0.00022 -0.00286
Cl9 0.00182 0.00134 0.00091
Cl10 0.00159 -0.00059 -0.00050
Cl11 -0.00130 -0.00042 0.00053
Cl12 0.00129 0.00126 -0.00137
Ca1 0.00004 0.00116 -0.00126
Ca2 -0.01160 -0.01328 -0.00497
Ca3 -0.00002 0.00229 -0.00254
Ca4 0.00013 -0.00097 0.00209
Ca5 0.00194 -0.00145 0.00093
Ca6 -0.00621 0.00980 -0.00237
Ca7 -0.00058 -0.00131 -0.00085
Ca8 -0.02010 0.00394 0.01895
Ca9 -0.00299 0.00102 -0.00219
Ca10 0.00018 0.00026 0.00005
Ca11 0.00056 0.00175 -0.00003
Ca12 0.00053 0.00069 0.00129

S5 moved by -0.00317 0.01466 0.00001
O1 -0.01310 0.00140 -0.00923
O2 0.00044 0.00141 0.00165
O3 0.00320 0.00322 -0.00317
O4 0.00161 0.00181 -0.00087
O5 -0.00565 0.00236 0.00285
O6 0.00004 0.00011 -0.00172
O7 -0.00167 0.00431 0.00192
O8 0.00724 0.00045 0.00910
O9 0.00034 0.00148 -0.00102
O10 -0.00117 -0.00245 -0.00001
O11 0.00213 -0.00723 -0.00018
O12 -0.00241 0.00398 0.00017
Al1 -0.00345 -0.00130 0.00012
Al2 -0.00251 -0.00206 0.00018
Al3 -0.00337 0.00044 -0.00243
Al4 0.00508 0.00255 0.00095
Al5 0.00149 -0.00309 0.00065
Al6 -0.00662 0.01637 -0.01082
Al7 0.00389 -0.00422 -0.00090
Al8 -0.00036 -0.00363 -0.00504
Al9 0.00162 0.00423 -0.00384
Al10 0.00313 -0.00578 0.00082
Al11 -0.00171 0.00141 0.00140
Al12 0.00050 -0.00290 0.00388
S1 0.00080 0.00352 -0.00027
S2 -0.00002 -0.00002 -0.00004
S3 -0.00540 -0.00508 0.00020
S4 0.00064 0.00006 0.00056
S5 0.02862 -0.05637 0.00818
S6 0.00004 -0.00150 -0.00175
S7 -0.00032 0.01011 -0.00059
S8 -0.00042 -0.00062 0.00048
S9 0.00008 0.00120 0.00027
S10 0.00021 -0.00115 0.00099
S11 0.00049 0.00561 0.00045
S12 -0.00054 0.00031 0.00027
Cl1 0.00198 -0.00013 0.00069
Cl2 -0.00069 -0.00100 0.00197
Cl3 -0.00244 0.00139 -0.00020
Cl4 0.00037 -0.00017 0.00321
Cl5 0.00053 0.00071 -0.00040
Cl6 -0.00029 -0.00215 -0.00207
Cl7 -0.00235 -0.00122 -0.00496
Cl8 -0.00009 0.00043 -0.00270
Cl9 -0.00005 0.00299 0.00328
Cl10 0.00159 -0.00065 -0.00041
Cl11 -0.00146 0.00037 0.00041
Cl12 0.00129 0.00116 -0.00121
Ca1 -0.00027 0.00095 -0.00172
Ca2 0.00533 0.01209 0.00502
Ca3 -0.00002 0.00203 -0.00243
Ca4 0.00021 0.00025 0.00172
Ca5 0.00179 -0.00167 0.00079
Ca6 -0.00626 0.01594 -0.00234
Ca7 -0.00053 -0.00162 -0.00116
Ca8 -0.01000 0.00479 0.00961
Ca9 -0.00270 0.00172 -0.00212
Ca10 -0.00216 -0.00313 0.00036
Ca11 0.00087 0.00132 -0.00049
Ca12 0.00247 -0.00332 0.00190

S5 moved by 0.00317 -0.01466 -0.00001
O1 0.00746 -0.00018 0.01237
O2 -0.00032 -0.00262 -0.00191
O3 0.00299 0.00150 -0.00509
O4 0.00243 0.00183 0.00045
O5 -0.00034 -0.00188 -0.00502
O6 -0.00063 -0.00176 0.00166
O7 -0.00138 0.00071 0.00327
O8 -0.00777 -0.00197 -0.01257
O9 -0.00063 -0.00198 0.00108
O10 -0.00065 0.00193 0.00063
O11 0.00014 0.00573 0.00010
O12 -0.00106 -0.00154 0.00024
Al1 -0.00238 0.00282 0.00136
Al2 -0.00220 0.00139 -0.00132
Al3 0.00209 -0.00205 0.00250
Al4 -0.00170 -0.00470 0.00184
Al5 0.00127 0.00218 -0.00676
Al6 0.00852 -0.01734 0.01576
Al7 0.00316 0.00055 0.00049
Al8 0.00238 0.01010 0.00662
Al9 -0.00070 -0.00193 0.00218
Al10 -0.00031 -0.00063 0.00304
Al11 -0.00069 -0.00110 -0.00338
Al12 0.00072 0.00340 -0.00167
S1 -0.00122 -0.00118 0.00076
S2 -0.00013 -0.00090 -0.00070
S3 0.00535 0.00417 0.00066
S4 0.00040 0.00043 -0.00179
S5 -0.02871 0.05524 -0.00794
S6 -0.00012 -0.00117 0.00129
S7 -0.00129 -0.01316 0.00232
S8 -0.00022 -0.00160 0.00018
S9 0.00209 -0.00190 -0.00089
S10 0.00024 -0.00040 -0.00025
S11 -0.00079 -0.00584 0.00084
S12 -0.00046 0.00072 0.00090
Cl1 0.00203 -0.00124 0.00119
Cl2 -0.00069 -0.00133 0.00178
Cl3 -0.00245 0.00157 -0.00045
Cl4 0.00041 0.00019 0.00318
Cl5 0.00039 0.00195 -0.00307
Cl6 0.00105 0.00050 -0.00191
Cl7 -0.00149 0.00190 0.00433
Cl8 -0.00006 -0.00003 -0.00297
Cl9 0.00115 -0.00205 -0.00213
Cl10 0.00149 -0.00054 -0.00040
Cl11 -0.00055 -0.00233 0.00156
Cl12 0.00128 0.00129 -0.00123
Ca1 -0.00013 0.00133 -0.00108
Ca2 -0.00703 -0.01461 -0.00467
Ca3 -0.00007 0.00208 -0.00304
Ca4 -0.00107 -0.00242 0.00184
Ca5 0.00157 -0.00081 0.00070
Ca6 0.01237 -0.01422 0.00666
Ca7 -0.00049 -0.00108 -0.00061
Ca8 0.00762 -0.00849 -0.00887
Ca9 -0.00235 0.00013 -0.00237
Ca10 0.00223 0.00354 -0.00047
Ca11 0.00062 0.00209 0.00024
Ca12 -0.00134 0.00572 0.00050

S5 moved by -0.00206 -0.00226 0.01468
O1 0.01190 -0.00626 0.00985
O2 -0.00004 0.00105 -0.00066
O3 0.00368 0.00424 -0.00486
O4 0.00092 -0.00063 -0.00219
O5 -0.00591 0.00609 -0.00073
O6 -0.00053 -0.00498 -0.00011
O7 -0.00088 0.00052 0.00187
O8 0.00825 0.00957 0.00834
O9 -0.00021 -0.00062 -0.00141
O10 -0.00131 0.00076 -0.00025
O11 -0.00744 -0.00302 0.02326
O12 -0.00222 0.00165 -0.00126
Al1 -0.00306 -0.00037 0.00063
Al2 -0.00240 0.00234 0.00359
Al3 -0.00469 -0.00289 -0.00413
Al4 -0.00246 -0.00280 0.00903
Al5 0.00079 0.00515 -0.00705
Al6 0.04362 -0.00467 0.15930
Al7 0.00382 -0.00175 -0.00014
Al8 0.00118 -0.00781 0.00477
Al9 0.00603 -0.00555 -0.00573
Al10 0.00376 -0.00554 0.00576
Al11 0.00260 0.00843 -0.00519
Al12 0.00127 0.00276 0.00475
S1 0.00009 0.00149 -0.00279
S2 0.00001 -0.00033 0.00034
S3 -0.00289 0.00018 -0.01136
S4 0.00072 0.00068 0.00183
S5 -0.04274 0.00443 -0.24087
S6 0.00040 -0.00201 0.00253
S7 -0.00106 -0.00176 -0.00378
S8 -0.00044 -0.00121 0.00107
S9 0.00156 -0.00066 -0.00353
S10 -0.00028 0.00062 0.00333
S11 -0.00041 -0.00074 -0.00285
S12 -0.00095 -0.00111 0.00328
Cl1 0.00198 -0.00071 0.00066
Cl2 -0.00079 -0.00133 0.00312
Cl3 -0.00291 0.00205 0.00188
Cl4 0.00050 -0.00080 0.00490
Cl5 -0.00119 0.00243 -0.00079
Cl6 -0.00040 -0.00265 -0.00080
Cl7 0.00299 -0.00429 0.01734
Cl8 -0.00015 0.00042 -0.00195
Cl9 0.00032 0.00552 0.00240
Cl10 0.00168 -0.00080 0.00123
Cl11 -0.00079 -0.00178 0.00065
Cl12 0.00182 0.00137 0.00064
Ca1 0.00005 0.00126 -0.00391
Ca2 -0.00007 -0.00029 0.00856
Ca3 -0.00016 0.00338 -0.00479
Ca4 -0.00240 -0.00189 -0.00295
Ca5 0.00169 -0.00041 -0.00141
Ca6 0.00580 -0.00134 0.01193
Ca7 -0.00052 -0.00122 -0.00313
Ca8 -0.01734 0.00397 0.02435
Ca9 -0.00267 0.00089 -0.00548
Ca10 0.00011 0.00027 0.00123
Ca11 0.00058 0.00104 -0.00182
Ca12 0.00122 -0.00035 0.00347

S5 moved by 0.00206 0.00226 -0.01468
O1 -0.01731 0.00730 -0.00663
O2 0.00015 -0.00224 0.00037
O3 0.00252 0.00051 -0.00343
O4 0.00310 0.00422 0.00172
O5 -0.00009 -0.00554 -0.00151
O6 -0.00007 0.00325 0.00002
O7 -0.00216 0.00445 0.00329
O8 -0.00870 -0.01086 -0.01174
O9 -0.00006 0.00011 0.00143
O10 -0.00052 -0.00126 0.00086
O11 0.00950 0.00148 -0.02266
O12 -0.00127 0.00080 0.00162
Al1 -0.00277 0.00188 0.00088
Al2 -0.00232 -0.00295 -0.00464
Al3 0.00335 0.00124 0.00416
Al4 0.00576 0.00064 -0.00611
Al5 0.00197 -0.00596 0.00091
Al6 -0.03744 0.00347 -0.14381
Al7 0.00323 -0.00191 -0.00023
Al8 0.00088 0.01418 -0.00304
Al9 -0.00501 0.00770 0.00403
Al10 -0.00092 -0.00088 -0.00181
Al11 -0.00493 -0.00797 0.00318
Al12 -0.00004 -0.00223 -0.00244
S1 -0.00052 0.00083 0.00326
S2 -0.00016 -0.00060 -0.00108
S3 0.00294 -0.00108 0.01214
S4 0.00032 -0.00017 -0.00304
S5 0.03585 -0.00430 0.23028
S6 -0.00047 -0.00068 -0.00296
S7 -0.00056 -0.00157 0.00551
S8 -0.00020 -0.00102 -0.00042
S9 0.00062 -0.00004 0.00286
S10 0.00072 -0.00213 -0.00255
S11 0.00014 0.00059 0.00411
S12 -0.00006 0.00211 -0.00207
Cl1 0.00202 -0.00066 0.00124
Cl2 -0.00058 -0.00099 0.00065
Cl3 -0.00197 0.00091 -0.00252
Cl4 0.00029 0.00081 0.00150
Cl5 0.00217 0.00019 -0.00266
Cl6 0.00117 0.00101 -0.00317
Cl7 -0.00691 0.00511 -0.01840
Cl8 0.00000 -0.00002 -0.00371
Cl9 0.00078 -0.00461 -0.00123
Cl10 0.00140 -0.00038 -0.00202
Cl11 -0.00121 -0.00019 0.00134
Cl12 0.00075 0.00107 -0.00307
Ca1 -0.00045 0.00102 0.00109
Ca2 -0.00118 -0.00196 -0.00794
Ca3 0.00007 0.00072 -0.00070
Ca4 0.00153 -0.00028 0.00647
Ca5 0.00168 -0.00206 0.00289
Ca6 0.00096 0.00248 -0.00712
Ca7 -0.00050 -0.00146 0.00135
Ca8 0.01613 -0.00824 -0.02448
Ca9 -0.00238 0.00095 0.00095
Ca10 -0.00003 0.00014 -0.00136
Ca11 0.00090 0.00236 0.00156
Ca12 -0.00009 0.00276 -0.00111

S6 moved by 0.01500 0.00000 0.00000
O1 -0.01210 0.00191 0.00259
O2 -0.00001 -0.00144 -0.00038
O3 0.00317 0.00204 -0.00421
O4 0.00667 0.00126 -0.00357
O5 -0.00252 -0.00022 -0.00080
O6 0.00612 0.00679 0.00872
O7 -0.00451 -0.00290 -0.00247
O8 -0.00082 -0.00138 -0.00151
O9 0.00133 0.00009 -0.00030
O10 0.00201 0.00332 -0.00230
O11 0.00615 -0.00342 0.00318
O12 -0.00235 0.00148 0.00008
Al1 -0.00313 0.00127 0.00189
Al2 -0.00407 0.00103 0.00198
Al3 0.00105 -0.00229 -0.00023
Al4 0.00242 -0.00250 0.00592
Al5 0.02740 0.01902 0.04007
Al6 0.00272 0.00067 -0.00074
Al7 0.00521 0.00000 -0.00091
Al8 0.00113 0.00398 0.00083
Al9 -0.00291 0.00235 -0.00124
Al10 0.00099 -0.00329 0.00203
Al11 -0.01294 -0.00032 -0.00217
Al12 -0.00012 -0.00330 -0.00054
S1 -0.00013 0.00107 -0.00040
S2 0.00094 -0.00192 -0.00126
S3 -0.00025 -0.00044 0.00027
S4 -0.00244 -0.00070 -0.00078
S5 -0.00104 0.00004 -0.00046
S6 -0.07291 0.01378 -0.03872
S7 -0.00085 -0.00177 0.00083
S8 -0.00197 0.00033 -0.00019
S9 0.00110 -0.00030 -0.00041
S10 0.00113 -0.00167 0.00080
S11 0.00000 0.00023 0.00139
S12 0.01974 0.00220 0.00020
Cl1 0.00201 -0.00079 0.00081
Cl2 -0.00073 -0.00139 0.00189
Cl3 -0.00136 0.00182 0.00123
Cl4 0.00009 0.00048 0.00339
Cl5 0.00041 0.00136 -0.00171
Cl6 0.00031 -0.00074 -0.00201
Cl7 -0.00187 0.00044 -0.00017
Cl8 0.00000 -0.00022 -0.00279
Cl9 0.00053 0.00043 0.00071
Cl10 0.00242 -0.00152 -0.00215
Cl11 -0.00103 -0.00096 0.00097
Cl12 0.00040 0.00240 -0.00331
Ca1 -0.00065 0.00134 -0.00124
Ca2 -0.00090 -0.00117 0.00027
Ca3 0.00048 0.00224 -0.00241
Ca4 0.00009 -0.00149 0.00125
Ca5 0.01132 -0.02463 0.01555
Ca6 0.00339 0.00054 0.00241
Ca7 -0.00145 -0.00168 -0.00063
Ca8 -0.00108 -0.00202 0.00034
Ca9 0.02150 -0.01383 -0.02081
Ca10 -0.00012 0.00025 0.00002
Ca11 0.00122 0.00284 -0.00008
Ca12 0.00079 0.00131 0.00123

S6 moved by -0.01500 0.00000 0.00000
O1 0.00648 -0.00084 0.00076
O2 0.00012 0.00026 0.00011
O3 0.00303 0.00270 -0.00406
O4 -0.00261 0.00234 0.00306
O5 -0.00344 0.00070 -0.00144
O6 -0.00672 -0.00857 -0.00892
O7 0.00140 0.00796 0.00771
O8 0.00025 -0.00007 -0.00201
O9 -0.00162 -0.00059 0.00035
O10 -0.00384 -0.00378 0.00288
O11 -0.00400 0.00197 -0.00322
O12 -0.00112 0.00097 0.00032
Al1 -0.00269 0.00024 -0.00039
Al2 -0.00058 -0.00165 -0.00310
Al3 -0.00235 0.00068 0.00030
Al4 0.00101 0.00037 -0.00313
Al5 -0.02391 -0.01967 -0.04597
Al6 -0.00047 -0.00195 0.00670
Al7 0.00183 -0.00371 0.00051
Al8 0.00092 0.00248 0.00081
Al9 0.00386 -0.00014 -0.00041
Al10 0.00182 -0.00312 0.00186
Al11 0.01060 0.00070 0.00025
Al12 0.00133 0.00382 0.00277
S1 -0.00030 0.00125 0.00089
S2 -0.00109 0.00099 0.00051
S3 0.00017 -0.00049 0.00055
S4 0.00348 0.00114 -0.00049
S5 -0.00062 -0.00004 -0.00130
S6 0.07275 -0.01687 0.03662
S7 -0.00077 -0.00149 0.00091
S8 0.00134 -0.00249 0.00082
S9 0.00108 -0.00040 -0.00022
S10 -0.00069 0.00015 -0.00005
S11 -0.00027 -0.00041 -0.00011
S12 -0.02071 -0.00127 0.00107
Cl1 0.00199 -0.00058 0.00108
Cl2 -0.00065 -0.00093 0.00186
Cl3 -0.00352 0.00115 -0.00189
Cl4 0.00069 -0.00046 0.00302
Cl5 0.00052 0.00129 -0.00175
Cl6 0.00045 -0.00091 -0.00196
Cl7 -0.00197 0.00023 -0.00041
Cl8 -0.00015 0.00062 -0.00289
Cl9 0.00057 0.00051 0.00047
Cl10 0.00064 0.00034 0.00138
Cl11 -0.00097 -0.00100 0.00101
Cl12 0.00218 0.00005 0.00086
Ca1 0.00025 0.00092 -0.00157
Ca2 -0.00036 -0.00108 0.00036
Ca3 -0.00057 0.00186 -0.00308
Ca4 -0.00095 -0.00068 0.00228
Ca5 -0.00799 0.02169 -0.01368
Ca6 0.00353 0.00046 0.00243
Ca7 0.00041 -0.00098 -0.00114
Ca8 -0.00133 -0.00181 0.00055
Ca9 -0.02722 0.01638 0.01727
Ca10 0.00020 0.00017 -0.00014
Ca11 0.00027 0.00055 -0.00017
Ca12 0.00035 0.00110 0.00115

S6 moved by -0.00317 0.01466 0.00001
O1 0.00098 -0.00646 -0.00668
O2 -0.00106 0.00265 0.00081
O3 0.00356 0.00537 -0.00485
O4 0.00009 -0.00104 0.00136
O5 -0.00271 0.00229 -0.00205
O6 0.00357 -0.00330 0.00206
O7 -0.00299 0.01115 0.01337
O8 -0.00105 0.00117 -0.00376
O9 -0.00107 0.00043 0.00060
O10 0.00226 0.00158 -0.00328
O11 -0.00326 -0.00108 -0.00324
O12 -0.00020 0.00337 0.00179
Al1 -0.00226 -0.00250 0.00032
Al2 0.00212 0.00082 -0.00499
Al3 -0.00274 -0.00766 0.00451
Al4 0.00018 0.00259 0.00285
Al5 0.01343 0.04884 0.06487
Al6 0.00158 -0.00069 0.00839
Al7 0.00293 -0.00783 -0.00256
Al8 0.00124 0.00030 0.00106
Al9 0.00043 -0.00067 -0.00014
Al10 0.00093 -0.00592 0.00200
Al11 0.00178 0.00612 0.00039
Al12 -0.00036 -0.00046 -0.00078
S1 -0.00048 0.00095 0.00165
S2 -0.00133 0.00324 0.00037
S3 0.00018 -0.00075 -0.00018
S4 0.00019 0.02216 0.00662
S5 -0.00089 -0.00019 -0.00167
S6 0.03031 -0.13329 -0.06468
S7 -0.00075 -0.00103 0.00093
S8 0.00076 0.00842 -0.00105
S9 0.00108 0.00017 -0.00043
S10 -0.00064 0.00115 -0.00002
S11 -0.00010 0.00000 0.00156
S12 -0.00649 -0.00388 -0.00008
Cl1 0.00182 -0.00036 0.00140
Cl2 -0.00092 -0.00039 0.00232
Cl3 -0.00363 0.00083 -0.00307
Cl4 0.00054 -0.00019 0.00469
Cl5 0.00050 0.00113 -0.00183
Cl6 0.00040 -0.00112 -0.00181
Cl7 -0.00196 0.00009 -0.00044
Cl8 0.00005 0.00167 -0.00337
Cl9 0.00051 0.00034 0.00055
Cl10 0.00064 0.00058 0.00194
Cl11 -0.00087 -0.00075 0.00135
Cl12 0.00207 -0.00064 -0.00340
Ca1 -0.00159 -0.00050 -0.00306
Ca2 -0.00051 -0.00030 0.00026
Ca3 -0.00023 0.00147 -0.00407
Ca4 -0.00078 0.00065 0.00227
Ca5 -0.01979 0.04403 -0.02561
Ca6 0.00341 0.00025 0.00241
Ca7 -0.00148 -0.00111 0.00077
Ca8 -0.00124 -0.00145 0.00074
Ca9 -0.02037 0.01299 0.01237
Ca10 0.00008 -0.00041 -0.00047
Ca11 0.00358 -0.00346 0.00033
Ca12 0.00056 0.00068 0.00061

S6 moved by 0.00317 -0.01466 -0.00001
O1 -0.00659 0.00747 0.01006
O2 0.00118 -0.00387 -0.00109
O3 0.00263 -0.00065 -0.00342
O4 0.00395 0.00469 -0.00177
O5 -0.00326 -0.00183 -0.00019
O6 -0.00415 0.00172 -0.00209
O7 -0.00005 -0.00628 -0.00843
O8 0.00047 -0.00260 0.00023
O9 0.00081 -0.00092 -0.00056
O10 -0.00404 -0.00210 0.00387
O11 0.00544 -0.00045 0.00325
O12 -0.00330 -0.00093 -0.00141
Al1 -0.00359 0.00402 0.00119
Al2 -0.00688 -0.00150 0.00390
Al3 0.00141 0.00599 -0.00447
Al4 0.00323 -0.00469 -0.00013
Al5 -0.01128 -0.04961 -0.07264
Al6 0.00070 -0.00056 -0.00243
Al7 0.00414 0.00419 0.00218
Al8 0.00082 0.00617 0.00058
Al9 0.00052 0.00293 -0.00151
Al10 0.00189 -0.00047 0.00189
Al11 -0.00420 -0.00575 -0.00242
Al12 0.00159 0.00092 0.00301
S1 0.00006 0.00138 -0.00118
S2 0.00118 -0.00416 -0.00112
S3 -0.00026 -0.00018 0.00101
S4 0.00086 -0.02119 -0.00764
S5 -0.00077 0.00019 -0.00008
S6 -0.03044 0.13183 0.06332
S7 -0.00087 -0.00224 0.00080
S8 -0.00142 -0.01078 0.00174
S9 0.00111 -0.00087 -0.00021
S10 0.00108 -0.00269 0.00076
S11 -0.00018 -0.00017 -0.00026
S12 0.00555 0.00493 0.00123
Cl1 0.00218 -0.00101 0.00049
Cl2 -0.00046 -0.00193 0.00144
Cl3 -0.00123 0.00214 0.00246
Cl4 0.00024 0.00021 0.00173
Cl5 0.00043 0.00152 -0.00164
Cl6 0.00036 -0.00053 -0.00216
Cl7 -0.00188 0.00059 -0.00014
Cl8 -0.00021 -0.00127 -0.00230
Cl9 0.00059 0.00061 0.00063
Cl10 0.00243 -0.00175 -0.00271
Cl11 -0.00113 -0.00121 0.00063
Cl12 0.00051 0.00312 0.00089
Ca1 0.00118 0.00279 0.00026
Ca2 -0.00075 -0.00196 0.00037
Ca3 0.00015 0.00264 -0.00142
Ca4 -0.00007 -0.00282 0.00127
Ca5 0.02444 -0.04833 0.02878
Ca6 0.00350 0.00076 0.00243
Ca7 0.00044 -0.00163 -0.00254
Ca8 -0.00117 -0.00238 0.00015
Ca9 0.01463 -0.01095 -0.01618
Ca10 -0.00001 0.00083 0.00035
Ca11 -0.00210 0.00689 -0.00058
Ca12 0.00057 0.00173 0.00177

S6 moved by -0.00206 -0.00226 0.01468
O1 -0.00071 -0.00847 0.04213
O2 -0.00032 0.00002 -0.00280
O3 0.00394 0.00159 -0.00672
O4 -0.00362 0.00341 0.00120
O5 -0.00292 -0.00083 -0.00237
O6 0.00840 0.00588 0.00205
O7 -0.00262 0.01649 0.00696
O8 0.00018 -0.00492 -0.00288
O9 -0.00038 0.00241 -0.00167
O10 -0.00551 -0.00713 -0.00021
O11 0.00638 -0.00387 -0.00169
O12 -0.00158 0.00307 -0.00146
Al1 -0.00265 -0.00044 0.00649
Al2 0.00176 -0.00387 -0.00394
Al3 -0.00053 0.00624 0.00592
Al4 0.01210 0.00450 -0.00463
Al5 0.03139 0.05986 0.12250
Al6 -0.00724 0.00868 -0.00089
Al7 0.00127 -0.00765 0.00762
Al8 0.00049 0.00494 0.00141
Al9 0.00137 0.00473 0.00546
Al10 0.00094 -0.00301 0.00323
Al11 -0.00474 -0.00012 0.00941
Al12 -0.00040 -0.00424 -0.00004
S1 -0.00046 0.00197 0.00240
S2 0.00069 -0.00224 -0.00381
S3 -0.00124 -0.00145 0.00371
S4 0.00084 0.00204 -0.00638
S5 0.00054 -0.00120 0.00191
S6 -0.02799 -0.05311 -0.21977
S7 -0.00073 -0.00183 0.00120
S8 -0.00011 -0.00409 -0.00440
S9 0.00111 -0.00056 -0.00033
S10 -0.00067 -0.00048 -0.00299
S11 -0.00017 0.00069 0.00209
S12 -0.00164 0.00022 -0.00647
Cl1 0.00166 -0.00017 0.00231
Cl2 -0.00070 -0.00113 0.00203
Cl3 -0.00147 0.00142 0.00150
Cl4 0.00048 0.00139 0.00507
Cl5 0.00044 0.00082 0.00034
Cl6 0.00023 -0.00104 -0.00036
Cl7 -0.00145 0.00043 0.00161
Cl8 -0.00001 -0.00011 -0.00293
Cl9 0.00049 0.00043 0.00161
Cl10 0.00075 0.00083 0.00161
Cl11 -0.00066 -0.00061 0.00216
Cl12 -0.00128 -0.00287 0.00872
Ca1 -0.00015 0.00007 -0.00088
Ca2 -0.00058 -0.00151 -0.00201
Ca3 -0.00004 0.00107 -0.00553
Ca4 -0.00169 -0.00156 -0.00305
Ca5 0.01712 -0.02944 0.02343
Ca6 0.00331 0.00157 0.00062
Ca7 0.00058 0.00124 0.00030
Ca8 -0.00107 -0.00173 -0.00275
Ca9 -0.02239 0.01150 0.01607
Ca10 0.00005 -0.00054 -0.00137
Ca11 0.00073 0.00212 -0.00002
Ca12 0.00046 0.00063 -0.00079

S6 moved by 0.00206 0.00226 -0.01468
O1 -0.00506 0.00972 -0.04003
O2 0.00043 -0.00121 0.00254
O3 0.00226 0.00315 -0.00155
O4 0.00774 0.00018 -0.00167
O5 -0.00304 0.00129 0.00014
O6 -0.00895 -0.00755 -0.00203
O7 -0.00047 -0.01156 -0.00174
O8 -0.00076 0.00350 -0.00063
O9 0.00010 -0.00291 0.00173
O10 0.00374 0.00667 0.00083
O11 -0.00420 0.00237 0.00176
O12 -0.00190 -0.00061 0.00187
Al1 -0.00318 0.00195 -0.00501
Al2 -0.00646 0.00326 0.00281
Al3 -0.00080 -0.00784 -0.00588
Al4 -0.00880 -0.00667 0.00736
Al5 -0.03090 -0.06506 -0.13413
Al6 0.00961 -0.01003 0.00678
Al7 0.00579 0.00396 -0.00805
Al8 0.00157 0.00151 0.00022
Al9 -0.00043 -0.00247 -0.00714
Al10 0.00186 -0.00340 0.00065
Al11 0.00231 0.00049 -0.01147
Al12 0.00162 0.00472 0.00224
S1 0.00004 0.00035 -0.00191
S2 -0.00084 0.00130 0.00305
S3 0.00118 0.00053 -0.00290
S4 0.00020 -0.00163 0.00507
S5 -0.00222 0.00122 -0.00368
S6 0.03042 0.05505 0.22522
S7 -0.00089 -0.00143 0.00054
S8 -0.00052 0.00194 0.00502
S9 0.00108 -0.00014 -0.00030
S10 0.00111 -0.00104 0.00373
S11 -0.00011 -0.00087 -0.00078
S12 0.00064 0.00082 0.00755
Cl1 0.00234 -0.00120 -0.00042
Cl2 -0.00068 -0.00119 0.00171
Cl3 -0.00342 0.00154 -0.00217
Cl4 0.00031 -0.00135 0.00136
Cl5 0.00050 0.00182 -0.00381
Cl6 0.00053 -0.00059 -0.00361
Cl7 -0.00240 0.00025 -0.00219
Cl8 -0.00014 0.00052 -0.00275
Cl9 0.00061 0.00051 -0.00044
Cl10 0.00233 -0.00200 -0.00240
Cl11 -0.00134 -0.00135 -0.00019
Cl12 0.00377 0.00520 -0.01090
Ca1 -0.00025 0.00218 -0.00192
Ca2 -0.00068 -0.00072 0.00264
Ca3 -0.00005 0.00303 0.00005
Ca4 0.00080 -0.00062 0.00657
Ca5 -0.01313 0.02612 -0.02165
Ca6 0.00361 -0.00058 0.00421
Ca7 -0.00160 -0.00393 -0.00203
Ca8 -0.00134 -0.00210 0.00365
Ca9 0.01662 -0.00905 -0.02019
Ca10 0.00003 0.00096 0.00125
Ca11 0.00076 0.00128 -0.00022
Ca12 0.00068 0.00177 0.00317

S7 moved by 0.01500 0.00000 0.00000
O1 -0.00284 0.00056 0.00120
O2 -0.00301 0.00130 0.00762
O3 0.00437 0.00230 -0.00395
O4 0.00225 0.00236 -0.00001
O5 0.00100 0.00725 -0.01193
O6 -0.00027 -0.00093 -0.00003
O7 -0.00220 0.00287 0.00295
O8 0.00031 -0.00450 0.00139
O9 0.00127 0.00023 0.00036
O10 0.00015 -0.00005 0.00029
O11 0.00071 -0.00028 -0.00015
O12 0.00100 -0.00152 -0.00323
Al1 -0.00540 0.00031 -0.00093
Al2 -0.00286 -0.00201 -0.00203
Al3 -0.00245 -0.00059 -0.00116
Al4 0.00141 -0.00149 0.00185
Al5 0.00173 -0.00069 -0.00322
Al6 0.00263 0.00088 0.00412
Al7 0.00729 -0.00237 0.00078
Al8 0.01548 -0.00069 0.01630
Al9 0.00001 -0.00119 0.00040
Al10 -0.00772 -0.00457 0.00436
Al11 -0.00146 -0.00010 -0.00102
Al12 -0.00113 0.00151 0.00104
S1 0.00016 0.00582 -0.00051
S2 0.00018 -0.00027 0.00021
S3 0.00080 0.00085 -0.00076
S4 0.00063 0.00019 -0.00007
S5 -0.00241 0.00020 -0.00133
S6 -0.00008 -0.00129 -0.00014
S7 -0.06320 -0.01511 -0.02213
S8 -0.00077 -0.00096 0.00046
S9 0.02583 -0.00230 0.00103
S10 0.00022 -0.00064 -0.00040
S11 0.00234 -0.00056 0.00126
S12 -0.00046 0.00063 0.00065
Cl1 0.00125 -0.00018 -0.00038
Cl2 -0.00066 -0.00125 0.00209
Cl3 -0.00248 0.00159 -0.00013
Cl4 0.00041 -0.00003 0.00336
Cl5 0.00051 0.00159 -0.00188
Cl6 0.00101 -0.00082 -0.00167
Cl7 -0.00238 0.00088 0.00037
Cl8 -0.00008 0.00015 -0.00282
Cl9 0.00074 0.00011 0.00061
Cl10 0.00156 -0.00062 -0.00039
Cl11 0.00201 -0.00189 0.00237
Cl12 0.00133 0.00130 -0.00108
Ca1 -0.00040 0.00128 -0.00152
Ca2 -0.00152 -0.00184 0.00058
Ca3 -0.00071 0.00223 -0.00283
Ca4 -0.00072 -0.00139 0.00134
Ca5 0.00169 -0.00138 0.00054
Ca6 0.01561 0.01165 0.00964
Ca7 -0.00055 -0.00149 -0.00112
Ca8 -0.00084 -0.00195 0.00078
Ca9 -0.00235 0.00084 -0.00242
Ca10 0.00843 0.00459 -0.00145
Ca11 0.00097 0.00190 -0.00046
Ca12 0.00366 -0.00039 0.00316

S7 moved by -0.01500 0.00000 0.00000
O1 -0.00282 0.00058 0.00192
O2 0.00301 -0.00252 -0.00798
O3 0.00182 0.00243 -0.00430
O4 0.00180 0.00126 -0.00042
O5 -0.00684 -0.00680 0.00973
O6 -0.00032 -0.00074 -0.00003
O7 -0.00084 0.00210 0.00223
O8 -0.00093 0.00306 -0.00489
O9 -0.00155 -0.00074 -0.00029
O10 -0.00196 -0.00045 0.00035
O11 0.00150 -0.00121 0.00019
O12 -0.00445 0.00399 0.00368
Al1 -0.00039 0.00123 0.00240
Al2 -0.00184 0.00137 0.00091
Al3 0.00116 -0.00104 0.00121
Al4 0.00193 -0.00065 0.00091
Al5 0.00103 -0.00017 -0.00290
Al6 -0.00029 -0.00222 0.00183
Al7 -0.00028 -0.00125 -0.00113
Al8 -0.01358 0.00736 -0.01527
Al9 0.00093 0.00340 -0.00204
Al10 0.01051 -0.00182 -0.00061
Al11 -0.00093 0.00045 -0.00098
Al12 0.00234 -0.00100 0.00117
S1 -0.00062 -0.00351 0.00100
S2 -0.00034 -0.00066 -0.00096
S3 -0.00087 -0.00179 0.00158
S4 0.00041 0.00031 -0.00116
S5 0.00075 -0.00012 -0.00041
S6 0.00000 -0.00139 -0.00031
S7 0.06144 0.01180 0.02527
S8 0.00014 -0.00127 0.00019
S9 -0.02358 0.00153 -0.00160
S10 0.00022 -0.00089 0.00115
S11 -0.00262 0.00040 0.00005
S12 -0.00055 0.00039 0.00054
Cl1 0.00275 -0.00119 0.00227
Cl2 -0.00072 -0.00107 0.00166
Cl3 -0.00240 0.00138 -0.00053
Cl4 0.00037 0.00004 0.00303
Cl5 0.00042 0.00106 -0.00159
Cl6 -0.00025 -0.00082 -0.00231
Cl7 -0.00145 -0.00020 -0.00097
Cl8 -0.00007 0.00025 -0.00286
Cl9 0.00035 0.00084 0.00057
Cl10 0.00152 -0.00056 -0.00041
Cl11 -0.00403 -0.00007 -0.00042
Cl12 0.00123 0.00114 -0.00136
Ca1 0.00000 0.00100 -0.00128
Ca2 0.00026 -0.00041 0.00004
Ca3 0.00062 0.00188 -0.00263
Ca4 -0.00015 -0.00078 0.00221
Ca5 0.00167 -0.00109 0.00095
Ca6 -0.00924 -0.01133 -0.00523
Ca7 -0.00047 -0.00121 -0.00065
Ca8 -0.00156 -0.00188 0.00011
Ca9 -0.00270 0.00100 -0.00208
Ca10 -0.00756 -0.00371 0.00104
Ca11 0.00051 0.00151 0.00022
Ca12 -0.00250 0.00282 -0.00084

S7 moved by -0.00317 0.01466 0.00001
O1 -0.00421 0.00332 0.00068
O2 0.00195 -0.00526 0.00369
O3 0.00341 0.00036 -0.00479
O4 0.00256 0.00430 0.00121
O5 0.00369 0.00076 -0.01057
O6 -0.00015 0.00093 0.00104
O7 -0.00202 0.00342 0.00454
O8 -0.00472 0.00427 -0.00962
O9 0.00001 -0.00127 0.00181
O10 -0.00107 0.00072 -0.00011
O11 0.00215 0.00141 -0.00165
O12 -0.00474 -0.00030 0.00362
Al1 -0.00331 0.00303 0.00022
Al2 -0.00340 -0.00226 -0.00606
Al3 0.00229 0.00036 0.00356
Al4 0.00253 -0.00407 0.00108
Al5 0.00160 -0.00302 -0.00333
Al6 0.00159 -0.00556 0.00589
Al7 0.00329 -0.00080 -0.00376
Al8 -0.00515 0.03741 -0.04546
Al9 -0.00072 -0.00158 0.00225
Al10 -0.00016 0.00347 0.00261
Al11 -0.00181 -0.00214 -0.00105
Al12 0.00118 -0.00022 -0.00189
S1 0.00469 0.01158 0.00042
S2 0.00000 -0.00065 -0.00019
S3 0.00065 0.00205 0.00026
S4 0.00044 -0.00001 -0.00201
S5 0.00015 0.01165 0.00102
S6 -0.00017 -0.00077 -0.00037
S7 -0.00045 -0.08224 0.06429
S8 -0.00028 -0.00120 0.00076
S9 -0.00316 -0.00396 -0.00043
S10 0.00028 -0.00078 -0.00128
S11 -0.00199 0.00256 0.00199
S12 -0.00040 0.00096 0.00051
Cl1 0.00420 -0.00080 -0.00259
Cl2 -0.00056 -0.00121 0.00120
Cl3 -0.00249 0.00164 -0.00035
Cl4 0.00050 -0.00019 0.00294
Cl5 0.00046 0.00219 -0.00192
Cl6 0.00052 -0.00135 -0.00122
Cl7 -0.00181 0.00093 0.00115
Cl8 -0.00011 0.00007 -0.00317
Cl9 -0.00030 0.00346 0.00036
Cl10 0.00133 -0.00084 -0.00103
Cl11 -0.00302 -0.00262 -0.00067
Cl12 0.00131 0.00135 -0.00126
Ca1 -0.00027 0.00154 -0.00041
Ca2 -0.00319 -0.00577 0.00005
Ca3 -0.00033 0.00389 -0.00116
Ca4 -0.00087 -0.00176 0.00138
Ca5 0.00166 -0.00153 0.00076
Ca6 0.01089 0.01331 0.00414
Ca7 -0.00041 -0.00163 -0.00075
Ca8 0.00057 -0.00445 -0.00175
Ca9 -0.00251 0.00050 -0.00171
Ca10 -0.00078 0.00622 -0.00193
Ca11 0.00079 0.00244 0.00045
Ca12 -0.00010 0.00817 -0.00143

S7 moved by 0.00317 -0.01466 -0.00001
O1 -0.00144 -0.00218 0.00244
O2 -0.00187 0.00398 -0.00411
O3 0.00279 0.00437 -0.00349
O4 0.00149 -0.00068 -0.00163
O5 -0.00965 -0.00018 0.00831
O6 -0.00045 -0.00261 -0.00110
O7 -0.00103 0.00155 0.00066
O8 0.00417 -0.00571 0.00621
O9 -0.00030 0.00073 -0.00173
O10 -0.00074 -0.00121 0.00074
O11 0.00005 -0.00289 0.00171
O12 0.00126 0.00269 -0.00321
Al1 -0.00247 -0.00148 0.00129
Al2 -0.00131 0.00164 0.00490
Al3 -0.00361 -0.00202 -0.00350
Al4 0.00080 0.00191 0.00168
Al5 0.00118 0.00217 -0.00281
Al6 0.00074 0.00423 0.00003
Al7 0.00373 -0.00279 0.00337
Al8 0.00721 -0.03080 0.04827
Al9 0.00166 0.00377 -0.00389
Al10 0.00291 -0.00986 0.00135
Al11 -0.00057 0.00249 -0.00095
Al12 0.00004 0.00077 0.00408
S1 -0.00503 -0.00908 0.00006
S2 -0.00015 -0.00028 -0.00057
S3 -0.00072 -0.00294 0.00055
S4 0.00060 0.00051 0.00078
S5 -0.00184 -0.01182 -0.00279
S6 0.00009 -0.00191 -0.00007
S7 -0.00053 0.07830 -0.06290
S8 -0.00035 -0.00104 -0.00012
S9 0.00536 0.00330 -0.00020
S10 0.00016 -0.00074 0.00202
S11 0.00167 -0.00272 -0.00069
S12 -0.00060 0.00006 0.00067
Cl1 -0.00015 -0.00059 0.00443
Cl2 -0.00081 -0.00111 0.00254
Cl3 -0.00239 0.00132 -0.00031
Cl4 0.00028 0.00021 0.00345
Cl5 0.00047 0.00046 -0.00156
Cl6 0.00024 -0.00029 -0.00276
Cl7 -0.00203 -0.00024 -0.00173
Cl8 -0.00004 0.00033 -0.00251
Cl9 0.00139 -0.00248 0.00080
Cl10 0.00175 -0.00034 0.00023
Cl11 0.00098 0.00064 0.00263
Cl12 0.00126 0.00110 -0.00118
Ca1 -0.00013 0.00073 -0.00239
Ca2 0.00194 0.00350 0.00059
Ca3 0.00024 0.00023 -0.00430
Ca4 0.00000 -0.00042 0.00217
Ca5 0.00170 -0.00094 0.00073
Ca6 -0.00436 -0.01249 0.00050
Ca7 -0.00061 -0.00106 -0.00101
Ca8 -0.00299 0.00059 0.00265
Ca9 -0.00254 0.00134 -0.00279
Ca10 0.00087 -0.00575 0.00177
Ca11 0.00069 0.00097 -0.00069
Ca12 0.00102 -0.00521 0.00331

S7 moved by -0.00206 -0.00226 0.01468
O1 -0.00206 -0.00095 0.00017
O2 0.00718 0.00712 0.02074
O3 0.00332 0.00238 -0.00446
O4 0.00139 0.00091 -0.00266
O5 -0.01699 -0.01348 0.01734
O6 -0.00076 -0.00067 -0.00148
O7 -0.00100 0.00573 0.00099
O8 0.00459 -0.00959 0.00307
O9 0.00056 0.00318 -0.00321
O10 -0.00168 -0.00288 -0.00036
O11 0.00083 -0.00402 -0.00002
O12 -0.00851 0.00810 0.00238
Al1 -0.00975 -0.00330 -0.00185
Al2 -0.00315 -0.00330 0.00631
Al3 -0.00375 0.00025 -0.00360
Al4 0.00103 0.00152 0.00541
Al5 0.00168 -0.00089 -0.00243
Al6 0.00192 0.00600 0.00687
Al7 0.00724 -0.01055 -0.00558
Al8 0.01157 -0.04508 0.13024
Al9 0.00238 0.00846 -0.00579
Al10 0.01496 -0.00547 0.00303
Al11 -0.00028 0.00154 -0.00061
Al12 0.00231 -0.00442 0.00781
S1 -0.00222 -0.00284 -0.00486
S2 0.00091 0.00064 0.00215
S3 0.00030 -0.00088 -0.00217
S4 0.00070 -0.00008 0.00197
S5 -0.00124 -0.00337 -0.00608
S6 -0.00006 -0.00138 0.00012
S7 -0.01426 0.07374 -0.18507
S8 -0.00096 0.00008 0.00258
S9 -0.00061 0.00051 -0.00840
S10 0.00003 -0.00131 0.00371
S11 0.00020 -0.00126 -0.00420
S12 -0.00052 0.00039 0.00102
Cl1 -0.00143 -0.00337 0.00780
Cl2 -0.00098 -0.00161 0.00395
Cl3 -0.00276 0.00192 0.00104
Cl4 0.00018 -0.00001 0.00465
Cl5 0.00050 0.00100 -0.00172
Cl6 0.00024 0.00019 -0.00168
Cl7 -0.00146 0.00194 0.00032
Cl8 -0.00007 0.00002 -0.00160
Cl9 0.00157 -0.00204 0.00068
Cl10 0.00205 -0.00032 0.00166
Cl11 0.00316 -0.00074 0.00401
Cl12 0.00162 0.00161 -0.00007
Ca1 -0.00001 0.00116 -0.00432
Ca2 0.00002 0.00070 0.00126
Ca3 0.00069 0.00023 -0.00766
Ca4 -0.00075 -0.00167 -0.00063
Ca5 0.00153 -0.00198 -0.00063
Ca6 0.00497 -0.00020 0.01236
Ca7 -0.00049 -0.00180 -0.00298
Ca8 -0.00132 -0.00213 0.00242
Ca9 -0.00255 0.00149 -0.00420
Ca10 -0.00023 -0.00276 0.00928
Ca11 0.00070 0.00176 -0.00314
Ca12 -0.00047 0.00184 0.00608

S7 moved by 0.00206 0.00226 -0.01468
O1 -0.00359 0.00208 0.00291
O2 -0.00693 -0.00819 -0.02062
O3 0.00288 0.00235 -0.00385
O4 0.00265 0.00270 0.00220
O5 0.01073 0.01365 -0.01917
O6 0.00017 -0.00100 0.00139
O7 -0.00205 -0.00072 0.00416
O8 -0.00509 0.00803 -0.00652
O9 -0.00084 -0.00366 0.00323
O10 -0.00015 0.00234 0.00098
O11 0.00138 0.00249 0.00005
O12 0.00493 -0.00557 -0.00197
Al1 0.00385 0.00479 0.00334
Al2 -0.00156 0.00267 -0.00735
Al3 0.00241 -0.00187 0.00364
Al4 0.00230 -0.00365 -0.00258
Al5 0.00109 0.00003 -0.00367
Al6 0.00042 -0.00725 -0.00085
Al7 -0.00014 0.00680 0.00518
Al8 -0.00796 0.04751 -0.11983
Al9 -0.00143 -0.00616 0.00410
Al10 -0.01199 -0.00098 0.00100
Al11 -0.00210 -0.00117 -0.00137
Al12 -0.00109 0.00492 -0.00549
S1 0.00176 0.00509 0.00537
S2 -0.00104 -0.00155 -0.00288
S3 -0.00036 -0.00004 0.00296
S4 0.00034 0.00057 -0.00317
S5 -0.00043 0.00343 0.00427
S6 -0.00003 -0.00130 -0.00057
S7 0.01106 -0.07337 0.17762
S8 0.00032 -0.00229 -0.00192
S9 0.00278 -0.00118 0.00765
S10 0.00041 -0.00023 -0.00293
S11 -0.00046 0.00105 0.00549
S12 -0.00048 0.00063 0.00016
Cl1 0.00549 0.00207 -0.00605
Cl2 -0.00040 -0.00071 -0.00020
Cl3 -0.00213 0.00105 -0.00169
Cl4 0.00061 0.00002 0.00176
Cl5 0.00044 0.00165 -0.00174
Cl6 0.00053 -0.00183 -0.00228
Cl7 -0.00239 -0.00126 -0.00090
Cl8 -0.00008 0.00038 -0.00407
Cl9 -0.00048 0.00301 0.00049
Cl10 0.00103 -0.00086 -0.00245
Cl11 -0.00523 -0.00122 -0.00206
Cl12 0.00095 0.00083 -0.00236
Ca1 -0.00039 0.00112 0.00150
Ca2 -0.00128 -0.00294 -0.00066
Ca3 -0.00078 0.00389 0.00218
Ca4 -0.00012 -0.00051 0.00415
Ca5 0.00183 -0.00050 0.00211
Ca6 0.00196 0.00119 -0.00748
Ca7 -0.00053 -0.00091 0.00119
Ca8 -0.00109 -0.00171 -0.00154
Ca9 -0.00250 0.00037 -0.00032
Ca10 0.00054 0.00333 -0.00949
Ca11 0.00078 0.00165 0.00288
Ca12 0.00146 0.00097 -0.00399

S8 moved by 0.01500 0.00000 0.00000
O1 -0.00320 0.00096 0.00139
O2 0.00380 -0.00573 -0.00840
O3 0.00498 0.00209 -0.00483
O4 0.00298 0.00231 0.00007
O5 -0.00382 0.00035 -0.00110
O6 0.00016 -0.00354 0.00248
O7 -0.00231 0.00854 -0.00698
O8 -0.00037 -0.00160 -0.00215
O9 0.00211 0.00047 -0.00077
O10 -0.00057 -0.00046 0.00024
O11 0.00089 -0.00125 0.00026
O12 -0.00155 0.00434 0.01143
Al1 -0.00840 0.00077 0.00261
Al2 -0.00546 -0.00125 0.00122
Al3 -0.00146 -0.00046 0.00047
Al4 0.00138 -0.00125 0.00157
Al5 0.00608 -0.00092 -0.00461
Al6 0.00184 -0.00016 0.00317
Al7 0.02901 -0.00995 -0.04743
Al8 0.00285 0.00586 0.00320
Al9 0.00032 0.00137 -0.00129
Al10 0.00015 -0.00589 0.00139
Al11 -0.00232 0.00120 -0.00171
Al12 -0.00156 0.00132 -0.00177
S1 0.00014 0.00121 -0.00063
S2 0.02838 -0.00217 0.00230
S3 -0.00001 -0.00039 0.00021
S4 0.00110 -0.00045 -0.00064
S5 -0.00090 -0.00011 -0.00103
S6 -0.00170 -0.00061 -0.00014
S7 -0.00126 -0.00169 0.00014
S8 -0.10486 0.01802 0.06650
S9 0.00143 -0.00012 -0.00026
S10 -0.00050 -0.00013 0.00031
S11 0.00012 -0.00024 0.00108
S12 0.00192 -0.00059 0.00068
Cl1 0.00196 -0.00068 0.00072
Cl2 -0.00019 -0.00134 0.00275
Cl3 -0.00012 0.00069 -0.00010
Cl4 0.00034 -0.00035 0.00332
Cl5 0.00046 0.00140 -0.00203
Cl6 0.00040 -0.00092 -0.00213
Cl7 -0.00199 0.00027 -0.00048
Cl8 0.00023 0.00369 -0.00705
Cl9 0.00055 0.00047 0.00049
Cl10 0.00139 -0.00062 -0.00033
Cl11 -0.00104 -0.00099 0.00094
Cl12 0.00014 -0.00050 -0.00239
Ca1 -0.00151 0.00079 -0.00213
Ca2 -0.00079 -0.00114 0.00051
Ca3 0.00018 0.00234 -0.00280
Ca4 0.00002 -0.00078 0.00235
Ca5 0.01873 0.01064 0.00510
Ca6 0.00358 0.00063 0.00261
Ca7 0.01811 -0.01076 -0.02251
Ca8 -0.00122 -0.00192 0.00076
Ca9 -0.00175 0.00185 -0.00279
Ca10 -0.00021 0.00028 0.00016
Ca11 0.01255 -0.01393 0.00657
Ca12 0.00080 0.00110 0.00148

S8 moved by -0.01500 0.00000 0.00000
O1 -0.00245 0.00016 0.00173
O2 -0.00374 0.00449 0.00806
O3 0.00122 0.00263 -0.00345
O4 0.00105 0.00129 -0.00051
O5 -0.00215 0.00014 -0.00112
O6 -0.00074 0.00188 -0.00259
O7 -0.00088 -0.00359 0.01221
O8 -0.00021 0.00017 -0.00136
O9 -0.00240 -0.00097 0.00081
O10 -0.00125 -0.00004 0.00040
O11 0.00132 -0.00024 -0.00022
O12 -0.00181 -0.00190 -0.01096
Al1 0.00261 0.00078 -0.00105
Al2 0.00079 0.00063 -0.00235
Al3 0.00015 -0.00117 -0.00042
Al4 0.00196 -0.00089 0.00120
Al5 -0.00333 0.00015 -0.00154
Al6 0.00049 -0.00116 0.00276
Al7 -0.02258 0.00626 0.04689
Al8 -0.00078 0.00058 -0.00159
Al9 0.00062 0.00084 -0.00037
Al10 0.00263 -0.00056 0.00249
Al11 -0.00007 -0.00084 -0.00023
Al12 0.00274 -0.00076 0.00401
S1 -0.00057 0.00110 0.00113
S2 -0.02825 0.00116 -0.00298
S3 -0.00006 -0.00053 0.00061
S4 -0.00007 0.00094 -0.00059
S5 -0.00077 0.00012 -0.00073
S6 0.00161 -0.00213 -0.00033
S7 -0.00035 -0.00157 0.00160
S8 0.10475 -0.02087 -0.06760
S9 0.00076 -0.00057 -0.00037
S10 0.00095 -0.00137 0.00043
S11 -0.00040 0.00006 0.00022
S12 -0.00294 0.00165 0.00048
Cl1 0.00205 -0.00070 0.00117
Cl2 -0.00120 -0.00098 0.00099
Cl3 -0.00479 0.00228 -0.00054
Cl4 0.00045 0.00038 0.00308
Cl5 0.00047 0.00125 -0.00143
Cl6 0.00037 -0.00072 -0.00184
Cl7 -0.00185 0.00042 -0.00010
Cl8 -0.00035 -0.00334 0.00141
Cl9 0.00055 0.00047 0.00069
Cl10 0.00169 -0.00056 -0.00047
Cl11 -0.00096 -0.00097 0.00105
Cl12 0.00245 0.00297 -0.00003
Ca1 0.00112 0.00151 -0.00066
Ca2 -0.00047 -0.00110 0.00011
Ca3 -0.00027 0.00177 -0.00268
Ca4 -0.00089 -0.00141 0.00116
Ca5 -0.01477 -0.01236 -0.00317
Ca6 0.00333 0.00036 0.00222
Ca7 -0.01988 0.00849 0.02180
Ca8 -0.00119 -0.00191 0.00013
Ca9 -0.00331 -0.00003 -0.00169
Ca10 0.00029 0.00014 -0.00028
Ca11 -0.01103 0.01688 -0.00653
Ca12 0.00033 0.00130 0.00089

S8 moved by -0.00317 0.01466 0.00001
O1 -0.00259 0.00207 -0.00034
O2 -0.00758 0.00180 0.00942
O3 0.00289 0.00312 -0.00353
O4 0.00194 0.00213 -0.00140
O5 -0.00258 0.00161 0.00017
O6 -0.00327 0.00098 -0.00474
O7 0.00540 0.00052 -0.00659
O8 -0.00042 0.00156 -0.00120
O9 -0.00046 -0.00293 0.00070
O10 -0.00008 0.00207 0.00107
O11 0.00054 0.00209 -0.00013
O12 0.00138 -0.00475 0.00517
Al1 0.00062 0.00346 0.00070
Al2 -0.00436 0.00137 0.00066
Al3 -0.00081 -0.00402 -0.00057
Al4 0.00099 -0.00293 0.00237
Al5 -0.00022 -0.00546 0.00486
Al6 0.00152 -0.00312 0.00361
Al7 -0.00930 0.01718 0.02996
Al8 0.00052 -0.00035 -0.00294
Al9 0.00017 -0.00250 -0.00362
Al10 0.00033 -0.00388 -0.00069
Al11 0.00035 -0.00204 0.00096
Al12 0.00128 0.00510 0.00358
S1 0.00001 0.00076 -0.00057
S2 -0.00911 -0.00441 -0.00263
S3 0.00008 -0.00009 0.00022
S4 -0.00107 0.00352 0.00076
S5 -0.00092 0.00050 -0.00089
S6 0.00171 0.00848 -0.00155
S7 -0.00056 -0.00166 0.00222
S8 0.04044 -0.07258 -0.03930
S9 0.00117 -0.00026 0.00047
S10 0.00083 0.00539 0.00069
S11 -0.00005 -0.00090 0.00047
S12 -0.00119 0.00310 -0.00014
Cl1 0.00202 -0.00079 0.00083
Cl2 -0.00197 -0.00075 -0.00006
Cl3 -0.00285 0.00147 0.00119
Cl4 0.00050 0.00118 0.00316
Cl5 0.00045 0.00118 -0.00135
Cl6 0.00031 -0.00043 -0.00176
Cl7 -0.00180 0.00061 0.00008
Cl8 0.00179 -0.00089 -0.00686
Cl9 0.00056 0.00027 0.00070
Cl10 0.00132 0.00019 -0.00063
Cl11 -0.00099 -0.00096 0.00094
Cl12 0.00123 0.00366 0.00223
Ca1 -0.00081 -0.00002 -0.00010
Ca2 -0.00081 -0.00112 0.00025
Ca3 -0.00007 0.00097 -0.00229
Ca4 -0.00090 -0.00201 0.00010
Ca5 0.00775 0.01179 0.00467
Ca6 0.00344 -0.00027 0.00191
Ca7 -0.01275 0.00570 0.01271
Ca8 -0.00112 -0.00201 0.00017
Ca9 -0.00067 -0.00370 -0.00313
Ca10 0.00014 0.00089 -0.00023
Ca11 -0.01290 0.02827 -0.01105
Ca12 0.00052 0.00191 0.00126

S8 moved by 0.00317 -0.01466 -0.00001
O1 -0.00306 -0.00095 0.00345
O2 0.00776 -0.00298 -0.00980
O3 0.00332 0.00163 -0.00474
O4 0.00209 0.00146 0.00097
O5 -0.00339 -0.00113 -0.00241
O6 0.00265 -0.00265 0.00461
O7 -0.00848 0.00437 0.01186
O8 -0.00016 -0.00300 -0.00232
O9 0.00018 0.00243 -0.00064
O10 -0.00174 -0.00258 -0.00046
O11 0.00167 -0.00359 0.00016
O12 -0.00482 0.00730 -0.00465
Al1 -0.00647 -0.00198 0.00077
Al2 -0.00030 -0.00199 -0.00180
Al3 -0.00050 0.00237 0.00065
Al4 0.00235 0.00081 0.00041
Al5 0.00296 0.00466 -0.01092
Al6 0.00081 0.00181 0.00234
Al7 0.01615 -0.02044 -0.02986
Al8 0.00154 0.00680 0.00459
Al9 0.00077 0.00474 0.00198
Al10 0.00247 -0.00259 0.00459
Al11 -0.00273 0.00242 -0.00294
Al12 -0.00009 -0.00454 -0.00137
S1 -0.00045 0.00156 0.00107
S2 0.00894 0.00354 0.00186
S3 -0.00015 -0.00083 0.00058
S4 0.00212 -0.00302 -0.00199
S5 -0.00074 -0.00049 -0.00088
S6 -0.00174 -0.01100 0.00108
S7 -0.00106 -0.00159 -0.00049
S8 -0.04207 0.07113 0.03792
S9 0.00102 -0.00043 -0.00110
S10 -0.00039 -0.00698 0.00006
S11 -0.00023 0.00071 0.00083
S12 0.00016 -0.00207 0.00132
Cl1 0.00198 -0.00058 0.00106
Cl2 0.00061 -0.00157 0.00384
Cl3 -0.00204 0.00150 -0.00184
Cl4 0.00029 -0.00116 0.00324
Cl5 0.00049 0.00147 -0.00211
Cl6 0.00046 -0.00121 -0.00221
Cl7 -0.00205 0.00007 -0.00067
Cl8 -0.00194 0.00131 0.00118
Cl9 0.00054 0.00068 0.00048
Cl10 0.00175 -0.00137 -0.00016
Cl11 -0.00101 -0.00100 0.00104
Cl12 0.00134 -0.00119 -0.00463
Ca1 0.00040 0.00228 -0.00272
Ca2 -0.00045 -0.00111 0.00038
Ca3 -0.00002 0.00314 -0.00320
Ca4 0.00003 -0.00016 0.00343
Ca5 -0.00404 -0.01408 -0.00299
Ca6 0.00348 0.00126 0.00293
Ca7 0.01154 -0.00854 -0.01419
Ca8 -0.00129 -0.00183 0.00073
Ca9 -0.00438 0.00557 -0.00138
Ca10 -0.00007 -0.00048 0.00011
Ca11 0.01537 -0.02634 0.01181
Ca12 0.00061 0.00049 0.00112

S8 moved by -0.00206 -0.00226 0.01468
O1 -0.00279 -0.00178 0.00111
O2 -0.01030 0.00688 0.00626
O3 0.00409 0.00467 -0.00684
O4 0.00070 -0.00093 -0.00130
O5 -0.00258 0.00384 -0.00218
O6 0.00405 -0.00765 0.00044
O7 -0.01454 -0.01162 0.02268
O8 -0.00080 0.00104 -0.00272
O9 -0.00039 -0.00065 -0.00083
O10 -0.00111 -0.00047 -0.00146
O11 0.00193 -0.00145 -0.00210
O12 0.00897 0.00869 0.02193
Al1 0.00166 0.00097 0.00959
Al2 0.00477 0.00223 -0.00506
Al3 -0.00050 -0.00270 0.00429
Al4 0.00217 0.00069 0.00151
Al5 0.00002 0.01379 -0.00081
Al6 0.00026 -0.00031 0.00307
Al7 -0.03792 0.01713 0.15439
Al8 0.00050 -0.00226 -0.00253
Al9 0.00005 -0.00038 0.00393
Al10 -0.00250 -0.01171 0.00054
Al11 -0.00320 0.00310 0.00530
Al12 -0.00545 0.00585 -0.00419
S1 -0.00074 0.00088 0.00321
S2 -0.00414 -0.00102 -0.01143
S3 -0.00004 -0.00057 0.00127
S4 0.00174 -0.00103 -0.00437
S5 -0.00081 0.00010 -0.00008
S6 -0.00052 -0.00449 -0.00502
S7 -0.00064 -0.00115 0.00312
S8 0.07556 -0.01648 -0.24761
S9 0.00166 0.00068 0.00126
S10 0.00015 -0.00177 -0.00334
S11 0.00038 -0.00094 0.00336
S12 -0.00022 0.00198 -0.00379
Cl1 0.00179 -0.00043 0.00281
Cl2 -0.00015 -0.00203 0.00288
Cl3 -0.00453 0.00301 0.00127
Cl4 0.00046 0.00033 0.00342
Cl5 0.00042 0.00093 0.00000
Cl6 0.00028 -0.00074 -0.00073
Cl7 -0.00161 0.00068 0.00111
Cl8 -0.00547 -0.00896 0.00904
Cl9 0.00041 0.00019 0.00181
Cl10 0.00175 -0.00099 -0.00043
Cl11 -0.00063 -0.00073 0.00243
Cl12 0.00162 0.00662 0.00279
Ca1 0.00126 0.00396 0.00084
Ca2 -0.00067 -0.00011 -0.00164
Ca3 -0.00011 0.00256 -0.00535
Ca4 -0.00110 -0.00225 -0.00186
Ca5 0.00148 -0.00178 0.00938
Ca6 0.00344 -0.00031 0.00042
Ca7 -0.02039 0.00661 0.02206
Ca8 -0.00108 -0.00178 -0.00160
Ca9 -0.00318 0.00019 -0.00010
Ca10 -0.00001 -0.00003 -0.00222
Ca11 0.00599 -0.00921 0.01380
Ca12 0.00058 0.00115 -0.00177

S8 moved by 0.00206 0.00226 -0.01468
O1 -0.00287 0.00294 0.00203
O2 0.01054 -0.00821 -0.00663
O3 0.00211 0.00006 -0.00139
O4 0.00337 0.00458 0.00088
O5 -0.00339 -0.00341 -0.00003
O6 -0.00472 0.00607 -0.00052
O7 0.01178 0.01690 -0.01799
O8 0.00023 -0.00250 -0.00078
O9 0.00013 0.00014 0.00091
O10 -0.00071 -0.00004 0.00212
O11 0.00027 -0.00004 0.00218
O12 -0.01263 -0.00642 -0.02192
Al1 -0.00758 0.00055 -0.00823
Al2 -0.00956 -0.00288 0.00397
Al3 -0.00082 0.00109 -0.00429
Al4 0.00117 -0.00285 0.00124
Al5 0.00278 -0.01481 -0.00541
Al6 0.00207 -0.00101 0.00285
Al7 0.04852 -0.02297 -0.16570
Al8 0.00157 0.00877 0.00418
Al9 0.00090 0.00262 -0.00565
Al10 0.00535 0.00537 0.00332
Al11 0.00083 -0.00276 -0.00737
Al12 0.00673 -0.00538 0.00644
S1 0.00032 0.00144 -0.00276
S2 0.00391 0.00012 0.01070
S3 -0.00003 -0.00035 -0.00045
S4 -0.00071 0.00153 0.00315
S5 -0.00086 -0.00009 -0.00167
S6 0.00043 0.00177 0.00463
S7 -0.00098 -0.00212 -0.00139
S8 -0.07875 0.01654 0.25914
S9 0.00052 -0.00139 -0.00190
S10 0.00029 0.00027 0.00411
S11 -0.00066 0.00077 -0.00209
S12 -0.00078 -0.00099 0.00499
Cl1 0.00222 -0.00095 -0.00094
Cl2 -0.00124 -0.00029 0.00086
Cl3 -0.00038 -0.00003 -0.00193
Cl4 0.00033 -0.00031 0.00297
Cl5 0.00052 0.00172 -0.00347
Cl6 0.00048 -0.00090 -0.00325
Cl7 -0.00224 0.00000 -0.00171
Cl8 0.00521 0.00916 -0.01439
Cl9 0.00069 0.00076 -0.00064
Cl10 0.00132 -0.00019 -0.00037
Cl11 -0.00138 -0.00124 -0.00047
Cl12 0.00094 -0.00410 -0.00518
Ca1 -0.00166 -0.00169 -0.00363
Ca2 -0.00059 -0.00214 0.00228
Ca3 0.00002 0.00155 -0.00010
Ca4 0.00023 0.00007 0.00541
Ca5 0.00182 -0.00073 -0.00794
Ca6 0.00348 0.00130 0.00443
Ca7 0.01823 -0.00877 -0.02305
Ca8 -0.00133 -0.00206 0.00251
Ca9 -0.00187 0.00165 -0.00438
Ca10 0.00009 0.00045 0.00212
Ca11 -0.00422 0.01219 -0.01399
Ca12 0.00056 0.00126 0.00417

S9 moved by 0.01500 0.00000 0.00000
O1 -0.00270 0.00046 0.00177
O2 0.00312 -0.00048 -0.00087
O3 -0.00273 0.00395 -0.01092
O4 0.00190 0.00093 -0.00062
O5 0.00831 -0.00357 0.00987
O6 -0.00070 -0.00074 -0.00025
O7 -0.00049 0.00288 0.00205
O8 0.00528 0.00326 -0.00583
O9 -0.00075 -0.00255 -0.00222
O10 -0.00250 -0.00103 0.00075
O11 0.00171 -0.00161 0.00031
O12 0.00057 0.00773 0.00547
Al1 -0.00324 0.00112 0.00429
Al2 -0.00318 0.00095 0.00069
Al3 0.00086 -0.00224 0.00185
Al4 0.00208 -0.00017 0.00154
Al5 0.00116 -0.00038 -0.00286
Al6 -0.00064 -0.00186 0.00199
Al7 0.00011 -0.00264 -0.00145
Al8 -0.01322 0.00146 0.00475
Al9 0.00166 0.00540 -0.00446
Al10 0.06214 0.01326 0.08780
Al11 -0.00071 0.00090 -0.00094
Al12 0.00444 -0.00181 0.00243
S1 0.00082 -0.00057 -0.00079
S2 0.00005 -0.00051 -0.00071
S3 -0.00285 -0.00238 -0.00025
S4 0.00055 0.00034 -0.00088
S5 0.00016 -0.00082 -0.00039
S6 -0.00003 -0.00135 -0.00021
S7 0.02381 -0.00060 0.00270
S8 0.00002 -0.00096 0.00098
S9 -0.11779 0.01756 -0.09250
S10 -0.00001 -0.00091 0.00161
S11 -0.00164 0.00102 -0.00043
S12 -0.00056 0.00036 0.00059
Cl1 0.00309 -0.00035 0.00250
Cl2 -0.00075 -0.00118 0.00203
Cl3 -0.00246 0.00142 -0.00037
Cl4 0.00028 0.00007 0.00330
Cl5 0.00041 0.00111 -0.00174
Cl6 -0.00007 -0.00003 -0.00127
Cl7 -0.00099 -0.00075 -0.00223
Cl8 -0.00010 0.00018 -0.00265
Cl9 0.00065 0.00003 0.00062
Cl10 0.00166 -0.00049 -0.00008
Cl11 -0.00208 0.00001 -0.00075
Cl12 0.00127 0.00126 -0.00115
Ca1 0.00007 0.00102 -0.00171
Ca2 -0.00023 0.00006 0.00038
Ca3 0.00039 0.00174 -0.00367
Ca4 0.00026 -0.00102 0.00191
Ca5 0.00156 -0.00124 0.00074
Ca6 0.02958 -0.01395 -0.01434
Ca7 -0.00037 -0.00127 -0.00099
Ca8 -0.00171 -0.00203 0.00064
Ca9 -0.00270 0.00100 -0.00241
Ca10 0.00721 -0.02286 0.01532
Ca11 0.00041 0.00164 -0.00039
Ca12 -0.00038 0.00127 0.00144

S9 moved by -0.01500 0.00000 0.00000
O1 -0.00294 0.00067 0.00135
O2 -0.00302 -0.00068 0.00065
O3 0.00903 0.00077 0.00239
O4 0.00215 0.00268 0.00019
O5 -0.01418 0.00397 -0.01187
O6 0.00010 -0.00094 0.00018
O7 -0.00256 0.00211 0.00313
O8 -0.00590 -0.00481 0.00244
O9 0.00051 0.00203 0.00227
O10 0.00067 0.00054 -0.00013
O11 0.00048 0.00010 -0.00026
O12 -0.00413 -0.00526 -0.00505
Al1 -0.00267 0.00043 -0.00281
Al2 -0.00155 -0.00158 -0.00181
Al3 -0.00224 0.00055 -0.00180
Al4 0.00125 -0.00198 0.00124
Al5 0.00162 -0.00047 -0.00327
Al6 0.00297 0.00057 0.00396
Al7 0.00697 -0.00104 0.00105
Al8 0.01539 0.00503 -0.00319
Al9 -0.00067 -0.00315 0.00278
Al10 -0.05878 -0.01906 -0.08084
Al11 -0.00167 -0.00053 -0.00105
Al12 -0.00320 0.00238 -0.00014
S1 -0.00124 0.00290 0.00128
S2 -0.00019 -0.00042 -0.00004
S3 0.00278 0.00155 0.00108
S4 0.00049 0.00017 -0.00035
S5 -0.00183 0.00081 -0.00138
S6 -0.00005 -0.00133 -0.00024
S7 -0.02559 -0.00257 -0.00109
S8 -0.00066 -0.00126 -0.00032
S9 0.11847 -0.01849 0.09006
S10 0.00045 -0.00062 -0.00084
S11 0.00135 -0.00126 0.00174
S12 -0.00044 0.00066 0.00059
Cl1 0.00092 -0.00102 -0.00062
Cl2 -0.00062 -0.00114 0.00172
Cl3 -0.00242 0.00155 -0.00029
Cl4 0.00050 -0.00006 0.00310
Cl5 0.00053 0.00153 -0.00172
Cl6 0.00085 -0.00162 -0.00273
Cl7 -0.00284 0.00142 0.00162
Cl8 -0.00005 0.00022 -0.00302
Cl9 0.00045 0.00091 0.00055
Cl10 0.00142 -0.00069 -0.00072
Cl11 0.00005 -0.00199 0.00278
Cl12 0.00129 0.00119 -0.00129
Ca1 -0.00047 0.00126 -0.00110
Ca2 -0.00103 -0.00229 0.00025
Ca3 -0.00049 0.00236 -0.00180
Ca4 -0.00113 -0.00115 0.00164
Ca5 0.00180 -0.00123 0.00075
Ca6 -0.02175 0.01418 0.01818
Ca7 -0.00065 -0.00142 -0.00078
Ca8 -0.00071 -0.00179 0.00026
Ca9 -0.00235 0.00084 -0.00210
Ca10 -0.00704 0.02364 -0.01574
Ca11 0.00107 0.00177 0.00014
Ca12 0.00154 0.00111 0.00095

S9 moved by -0.00317 0.01466 0.00001
O1 -0.00225 0.00269 0.00046
O2 -0.00106 -0.00246 0.00034
O3 0.00535 -0.00709 -0.00177
O4 0.00159 0.00501 -0.00043
O5 -0.01258 -0.00151 -0.00912
O6 0.00011 0.00138 0.00143
O7 -0.00160 0.00355 0.00339
O8 0.00126 -0.00063 -0.00372
O9 -0.00190 0.00310 0.00371
O10 -0.00097 0.00245 -0.00342
O11 0.00090 0.00106 -0.00076
O12 0.00410 0.00178 0.00605
Al1 -0.00189 0.00306 -0.00363
Al2 -0.00071 -0.00352 -0.00148
Al3 -0.00198 0.00139 0.00462
Al4 0.00102 -0.00544 0.00433
Al5 0.00082 -0.00280 -0.00336
Al6 0.00103 -0.00243 0.00380
Al7 0.00171 -0.00123 -0.00205
Al8 0.00529 0.00874 -0.00169
Al9 0.00134 -0.00108 0.00328
Al10 0.00824 0.01416 0.02102
Al11 -0.00079 -0.00236 -0.00115
Al12 -0.00136 -0.00503 -0.00340
S1 -0.00149 0.00487 0.00121
S2 -0.00008 -0.00072 0.00016
S3 -0.00116 0.01970 0.00472
S4 0.00047 -0.00013 -0.00110
S5 -0.00170 0.00159 -0.00116
S6 0.00001 -0.00081 -0.00035
S7 -0.00795 -0.00590 0.00044
S8 -0.00017 -0.00102 0.00127
S9 0.04426 -0.09897 0.00655
S10 0.00023 -0.00098 -0.00102
S11 0.00119 0.00724 -0.00052
S12 -0.00050 0.00099 0.00062
Cl1 0.00071 -0.00136 -0.00180
Cl2 -0.00065 -0.00125 0.00155
Cl3 -0.00255 0.00170 -0.00008
Cl4 0.00045 -0.00027 0.00319
Cl5 0.00033 0.00199 -0.00140
Cl6 0.00065 -0.00120 -0.00087
Cl7 -0.00273 0.00148 0.00183
Cl8 -0.00011 0.00009 -0.00299
Cl9 0.00059 0.00184 0.00014
Cl10 0.00143 -0.00083 -0.00076
Cl11 0.00022 -0.00220 -0.00179
Cl12 0.00136 0.00138 -0.00103
Ca1 -0.00035 0.00155 -0.00084
Ca2 0.00171 -0.00572 0.00040
Ca3 -0.00025 0.00367 -0.00169
Ca4 -0.00073 -0.00151 0.00084
Ca5 0.00165 -0.00167 0.00053
Ca6 -0.01314 0.01193 0.01336
Ca7 -0.00039 -0.00175 -0.00116
Ca8 -0.00227 -0.00325 -0.00101
Ca9 -0.00247 0.00068 -0.00204
Ca10 -0.02287 0.05255 -0.03410
Ca11 0.00087 0.00241 0.00013
Ca12 -0.00020 0.00110 0.00230

S9 moved by 0.00317 -0.01466 -0.00001
O1 -0.00340 -0.00154 0.00266
O2 0.00117 0.00123 -0.00061
O3 0.00090 0.01174 -0.00673
O4 0.00245 -0.00136 0.00001
O5 0.00661 0.00204 0.00690
O6 -0.00070 -0.00305 -0.00149
O7 -0.00146 0.00144 0.00180
O8 -0.00182 -0.00076 0.00021
O9 0.00161 -0.00355 -0.00357
O10 -0.00085 -0.00297 0.00409
O11 0.00131 -0.00254 0.00081
O12 -0.00753 0.00061 -0.00561
Al1 -0.00398 -0.00144 0.00509
Al2 -0.00399 0.00286 0.00034
Al3 0.00066 -0.00309 -0.00453
Al4 0.00232 0.00325 -0.00153
Al5 0.00195 0.00193 -0.00278
Al6 0.00129 0.00108 0.00213
Al7 0.00536 -0.00240 0.00165
Al8 -0.00325 -0.00226 0.00333
Al9 -0.00040 0.00328 -0.00493
Al10 -0.00599 -0.02102 -0.01813
Al11 -0.00159 0.00270 -0.00085
Al12 0.00253 0.00552 0.00557
S1 0.00105 -0.00254 -0.00071
S2 -0.00006 -0.00022 -0.00092
S3 0.00110 -0.02109 -0.00404
S4 0.00057 0.00064 -0.00014
S5 0.00003 -0.00157 -0.00058
S6 -0.00009 -0.00187 -0.00010
S7 0.00624 0.00259 0.00134
S8 -0.00046 -0.00121 -0.00062
S9 -0.04085 0.09737 -0.00347
S10 0.00021 -0.00055 0.00176
S11 -0.00144 -0.00731 0.00179
S12 -0.00051 0.00003 0.00057
Cl1 0.00327 -0.00002 0.00364
Cl2 -0.00073 -0.00108 0.00220
Cl3 -0.00233 0.00126 -0.00058
Cl4 0.00033 0.00028 0.00320
Cl5 0.00061 0.00066 -0.00207
Cl6 0.00012 -0.00045 -0.00311
Cl7 -0.00111 -0.00081 -0.00243
Cl8 -0.00004 0.00031 -0.00269
Cl9 0.00051 -0.00089 0.00103
Cl10 0.00164 -0.00036 -0.00004
Cl11 -0.00222 0.00021 0.00379
Cl12 0.00121 0.00106 -0.00141
Ca1 -0.00004 0.00073 -0.00195
Ca2 -0.00297 0.00344 0.00023
Ca3 0.00015 0.00044 -0.00377
Ca4 -0.00013 -0.00067 0.00271
Ca5 0.00171 -0.00080 0.00096
Ca6 0.02070 -0.01106 -0.00912
Ca7 -0.00063 -0.00094 -0.00060
Ca8 -0.00014 -0.00060 0.00190
Ca9 -0.00258 0.00115 -0.00246
Ca10 0.02171 -0.05012 0.03210
Ca11 0.00061 0.00100 -0.00037
Ca12 0.00135 0.00133 0.00008

S9 moved by -0.00206 -0.00226 0.01468
O1 -0.00272 -0.00014 -0.00068
O2 -0.00221 0.00139 -0.00100
O3 -0.00398 0.00594 0.03528
O4 0.00125 0.00165 -0.00294
O5 0.01011 -0.00214 0.00257
O6 -0.00033 -0.00019 -0.00155
O7 -0.00079 0.00438 0.00086
O8 -0.00565 -0.00650 -0.00169
O9 -0.00177 0.00634 -0.00161
O10 -0.00011 -0.00730 0.00132
O11 0.00165 -0.00309 -0.00109
O12 0.00517 0.00979 0.00242
Al1 0.00403 -0.00913 -0.00385
Al2 -0.00075 -0.00272 0.00569
Al3 0.00509 0.00922 -0.00615
Al4 0.00189 0.00293 0.00822
Al5 0.00137 -0.00096 -0.00167
Al6 0.00175 0.00322 0.00866
Al7 0.00122 -0.00477 -0.00138
Al8 0.00303 0.00077 0.01018
Al9 -0.00146 0.00624 -0.00420
Al10 0.07048 0.02394 0.13062
Al11 -0.00090 0.00093 -0.00022
Al12 -0.00009 -0.00738 0.00744
S1 0.00048 -0.00061 -0.00341
S2 -0.00085 0.00124 0.00233
S3 -0.00007 0.00170 -0.00486
S4 -0.00071 -0.00094 0.00269
S5 -0.00167 0.00030 -0.00416
S6 -0.00014 -0.00155 -0.00026
S7 -0.00263 -0.00098 -0.00716
S8 -0.00034 -0.00036 0.00178
S9 -0.07710 -0.00369 -0.22051
S10 0.00057 -0.00126 0.00272
S11 -0.00044 -0.00212 -0.00375
S12 -0.00045 0.00043 0.00091
Cl1 0.00309 -0.00062 0.00287
Cl2 -0.00073 -0.00168 0.00393
Cl3 -0.00279 0.00202 0.00107
Cl4 0.00022 -0.00021 0.00484
Cl5 0.00043 0.00136 -0.00154
Cl6 0.00048 0.00077 0.00027
Cl7 -0.00260 0.00168 0.00141
Cl8 -0.00012 0.00012 -0.00182
Cl9 0.00061 0.00015 0.00048
Cl10 0.00200 -0.00049 0.00141
Cl11 -0.00394 -0.00491 0.01023
Cl12 0.00161 0.00162 -0.00004
Ca1 -0.00015 0.00138 -0.00449
Ca2 -0.00056 -0.00066 0.00043
Ca3 -0.00118 0.00163 -0.00751
Ca4 -0.00030 -0.00209 -0.00100
Ca5 0.00176 -0.00208 -0.00049
Ca6 -0.01420 0.00846 0.01937
Ca7 -0.00075 -0.00197 -0.00288
Ca8 -0.00131 -0.00300 0.00102
Ca9 -0.00248 0.00181 -0.00407
Ca10 0.01545 -0.03274 0.02468
Ca11 0.00094 0.00149 -0.00233
Ca12 0.00161 0.00343 0.00260

S9 moved by 0.00206 0.00226 -0.01468
O1 -0.00294 0.00127 0.00379
O2 0.00230 -0.00259 0.00072
O3 0.01012 -0.00107 -0.04262
O4 0.00279 0.00196 0.00251
O5 -0.01600 0.00265 -0.00484
O6 -0.00027 -0.00149 0.00146
O7 -0.00226 0.00060 0.00432
O8 0.00501 0.00502 -0.00180
O9 0.00150 -0.00683 0.00164
O10 -0.00169 0.00672 -0.00064
O11 0.00056 0.00159 0.00113
O12 -0.00867 -0.00738 -0.00211
Al1 -0.00983 0.01061 0.00538
Al2 -0.00398 0.00210 -0.00680
Al3 -0.00635 -0.01083 0.00623
Al4 0.00146 -0.00507 -0.00542
Al5 0.00141 0.00012 -0.00445
Al6 0.00057 -0.00456 -0.00271
Al7 0.00586 0.00111 0.00102
Al8 -0.00098 0.00570 -0.00849
Al9 0.00237 -0.00401 0.00255
Al10 -0.06307 -0.02848 -0.12152
Al11 -0.00149 -0.00056 -0.00176
Al12 0.00131 0.00796 -0.00515
S1 -0.00091 0.00294 0.00392
S2 0.00069 -0.00214 -0.00307
S3 -0.00001 -0.00252 0.00574
S4 0.00174 0.00143 -0.00391
S5 0.00001 -0.00030 0.00241
S6 0.00006 -0.00113 -0.00019
S7 0.00101 -0.00230 0.00899
S8 -0.00030 -0.00187 -0.00114
S9 0.07465 0.00044 0.21434
S10 -0.00013 -0.00027 -0.00197
S11 0.00015 0.00187 0.00507
S12 -0.00055 0.00058 0.00027
Cl1 0.00092 -0.00075 -0.00097
Cl2 -0.00065 -0.00064 -0.00019
Cl3 -0.00210 0.00094 -0.00172
Cl4 0.00056 0.00022 0.00155
Cl5 0.00051 0.00129 -0.00192
Cl6 0.00029 -0.00244 -0.00429
Cl7 -0.00124 -0.00101 -0.00200
Cl8 -0.00003 0.00028 -0.00386
Cl9 0.00048 0.00080 0.00070
Cl10 0.00107 -0.00069 -0.00221
Cl11 0.00202 0.00306 -0.00850
Cl12 0.00096 0.00082 -0.00239
Ca1 -0.00025 0.00090 0.00168
Ca2 -0.00071 -0.00157 0.00019
Ca3 0.00111 0.00248 0.00205
Ca4 -0.00057 -0.00008 0.00454
Ca5 0.00160 -0.00039 0.00198
Ca6 0.02179 -0.00798 -0.01486
Ca7 -0.00027 -0.00073 0.00112
Ca8 -0.00111 -0.00081 -0.00013
Ca9 -0.00257 0.00004 -0.00043
Ca10 -0.01605 0.03416 -0.02511
Ca11 0.00055 0.00192 0.00209
Ca12 -0.00048 -0.00104 -0.00026

S10 moved by 0.01500 0.00000 0.00000
O1 -0.00166 0.00124 0.00123
O2 0.00103 -0.00028 -0.00073
O3 0.00685 -0.00050 -0.00227
O4 0.00140 0.00235 -0.00038
O5 -0.00893 0.00172 -0.00417
O6 -0.00031 -0.00136 -0.00019
O7 -0.00142 0.00245 0.00228
O8 0.00145 -0.00069 -0.00225
O9 0.00002 -0.00052 -0.00008
O10 0.00550 0.00618 0.01257
O11 -0.00088 -0.00546 -0.00509
O12 -0.00222 0.00094 0.00011
Al1 -0.00475 0.00216 0.00151
Al2 -0.00262 -0.00044 -0.00033
Al3 -0.01022 0.00003 0.00067
Al4 0.00131 -0.00465 -0.00065
Al5 0.00129 -0.00036 -0.00225
Al6 -0.00076 -0.00053 0.00468
Al7 0.00391 -0.00240 0.00042
Al8 0.00050 0.00278 0.00248
Al9 0.01587 0.00282 0.00705
Al10 0.00345 -0.00240 -0.00045
Al11 0.00044 0.00132 -0.00153
Al12 0.00078 0.00061 0.00137
S1 -0.00019 0.00121 0.00017
S2 0.00099 -0.00032 -0.00087
S3 -0.00011 -0.00018 0.00126
S4 0.02876 0.00042 -0.00188
S5 -0.00073 0.00002 -0.00136
S6 0.00087 -0.00202 -0.00111
S7 -0.00081 -0.00158 0.00069
S8 -0.00105 -0.00066 0.00021
S9 0.00086 -0.00039 0.00000
S10 -0.07485 -0.00468 -0.00328
S11 -0.00016 -0.00014 0.00055
S12 -0.00195 0.00127 0.00035
Cl1 0.00203 -0.00066 0.00092
Cl2 0.00125 -0.00201 0.00239
Cl3 -0.00242 0.00150 -0.00022
Cl4 0.00129 0.00088 0.00300
Cl5 0.00047 0.00134 -0.00163
Cl6 0.00043 -0.00080 -0.00198
Cl7 -0.00198 0.00034 -0.00028
Cl8 -0.00125 -0.00087 -0.00312
Cl9 0.00056 0.00046 0.00058
Cl10 -0.00025 -0.00083 0.00177
Cl11 -0.00102 -0.00101 0.00098
Cl12 0.00157 0.00072 -0.00076
Ca1 0.01642 -0.00279 -0.01941
Ca2 -0.00043 -0.00120 0.00035
Ca3 -0.00039 0.00202 -0.00279
Ca4 -0.00047 -0.00136 0.00165
Ca5 0.00142 -0.00131 0.00055
Ca6 0.00373 0.00053 0.00243
Ca7 -0.00042 -0.00084 -0.00109
Ca8 -0.00147 -0.00192 0.00039
Ca9 0.00584 -0.00598 0.00114
Ca10 -0.00005 0.00028 -0.00005
Ca11 0.01291 0.01441 0.00518
Ca12 0.00057 0.00120 0.00126

S10 moved by -0.01500 0.00000 0.00000
O1 -0.00400 -0.00010 0.00189
O2 -0.00094 -0.00093 0.00045
O3 -0.00066 0.00527 -0.00607
O4 0.00265 0.00127 -0.00004
O5 0.00290 -0.00131 0.00213
O6 -0.00030 -0.00029 0.00012
O7 -0.00163 0.00254 0.00290
O8 -0.00204 -0.00075 -0.00128
O9 -0.00030 0.00002 0.00012
O10 -0.00729 -0.00676 -0.01207
O11 0.00301 0.00400 0.00520
O12 -0.00125 0.00149 0.00029
Al1 -0.00107 -0.00064 0.00000
Al2 -0.00210 -0.00021 -0.00078
Al3 0.00895 -0.00164 -0.00050
Al4 0.00202 0.00249 0.00341
Al5 0.00149 -0.00050 -0.00386
Al6 0.00313 -0.00078 0.00124
Al7 0.00316 -0.00124 -0.00081
Al8 0.00164 0.00371 -0.00085
Al9 -0.01476 -0.00032 -0.00766
Al10 -0.00071 -0.00396 0.00432
Al11 -0.00283 -0.00101 -0.00047
Al12 0.00044 -0.00010 0.00087
S1 -0.00024 0.00111 0.00032
S2 -0.00114 -0.00058 0.00012
S3 0.00004 -0.00074 -0.00045
S4 -0.02755 0.00009 0.00068
S5 -0.00095 -0.00001 -0.00038
S6 -0.00095 -0.00066 0.00066
S7 -0.00081 -0.00169 0.00107
S8 0.00040 -0.00159 0.00042
S9 0.00133 -0.00031 -0.00063
S10 0.07490 0.00254 0.00134
S11 -0.00012 -0.00004 0.00074
S12 0.00094 -0.00018 0.00081
Cl1 0.00197 -0.00071 0.00098
Cl2 -0.00264 -0.00032 0.00137
Cl3 -0.00246 0.00147 -0.00044
Cl4 -0.00051 -0.00088 0.00340
Cl5 0.00047 0.00131 -0.00183
Cl6 0.00034 -0.00085 -0.00199
Cl7 -0.00187 0.00034 -0.00030
Cl8 0.00110 0.00131 -0.00254
Cl9 0.00054 0.00049 0.00060
Cl10 0.00333 -0.00037 -0.00258
Cl11 -0.00098 -0.00095 0.00100
Cl12 0.00100 0.00172 -0.00168
Ca1 -0.01730 0.00529 0.01750
Ca2 -0.00083 -0.00105 0.00028
Ca3 0.00031 0.00209 -0.00272
Ca4 -0.00040 -0.00081 0.00187
Ca5 0.00193 -0.00117 0.00095
Ca6 0.00318 0.00047 0.00240
Ca7 -0.00059 -0.00188 -0.00066
Ca8 -0.00094 -0.00191 0.00050
Ca9 -0.01056 0.00735 -0.00534
Ca10 0.00013 0.00014 -0.00007
Ca11 -0.01114 -0.01043 -0.00506
Ca12 0.00056 0.00121 0.00111

S10 moved by -0.00317 0.01466 0.00001
O1 -0.00352 0.00083 0.00238
O2 0.00050 -0.00040 -0.00131
O3 -0.00032 0.00291 -0.00711
O4 0.00328 0.00346 0.00140
O5 -0.00027 -0.00337 -0.00793
O6 -0.00136 0.00200 0.00105
O7 -0.00109 0.00465 0.00180
O8 -0.00059 -0.00320 -0.00178
O9 -0.00003 0.00143 -0.00060
O10 0.00398 -0.00338 0.00450
O11 -0.00300 0.00547 0.01241
O12 -0.00211 0.00225 -0.00102
Al1 -0.00233 -0.00103 0.00162
Al2 -0.00280 -0.00237 -0.00100
Al3 0.00039 0.00444 0.00232
Al4 0.00097 -0.00171 -0.00078
Al5 0.00211 -0.00348 -0.00342
Al6 0.00501 0.00165 -0.00076
Al7 0.00247 -0.00435 0.00322
Al8 -0.00028 0.00485 0.00188
Al9 -0.00115 0.02581 0.03864
Al10 0.00180 -0.00336 0.00560
Al11 -0.00179 -0.00523 -0.00373
Al12 0.00078 -0.00214 0.00101
S1 -0.00011 0.00159 0.00055
S2 0.00096 0.00185 -0.00092
S3 -0.00005 -0.00057 0.00139
S4 -0.00546 -0.00455 -0.00149
S5 -0.00103 -0.00041 0.00051
S6 -0.00112 0.00053 0.00037
S7 -0.00069 -0.00164 0.00040
S8 0.00045 0.00514 0.00038
S9 0.00100 -0.00059 -0.00093
S10 0.01200 -0.06269 -0.05830
S11 -0.00020 0.00036 0.00083
S12 0.00004 0.01075 -0.00086
Cl1 0.00199 -0.00071 0.00120
Cl2 -0.00061 -0.00178 0.00331
Cl3 -0.00245 0.00205 -0.00061
Cl4 -0.00028 -0.00132 0.00318
Cl5 0.00046 0.00147 -0.00156
Cl6 0.00038 -0.00106 -0.00185
Cl7 -0.00184 0.00025 -0.00009
Cl8 -0.00075 0.00285 -0.00017
Cl9 0.00052 0.00074 0.00078
Cl10 0.00167 -0.00278 -0.00341
Cl11 -0.00096 -0.00105 0.00119
Cl12 0.00084 0.00248 -0.00178
Ca1 -0.00634 0.00569 0.00673
Ca2 -0.00063 -0.00160 -0.00019
Ca3 0.00034 0.00328 -0.00323
Ca4 -0.00043 -0.00101 0.00192
Ca5 -0.00064 -0.00463 0.00120
Ca6 0.00333 0.00131 0.00245
Ca7 0.00139 -0.00584 -0.00037
Ca8 -0.00111 -0.00212 -0.00010
Ca9 -0.00902 0.01391 -0.00469
Ca10 -0.00003 -0.00009 -0.00023
Ca11 0.00710 0.01362 0.00513
Ca12 0.00063 0.00088 0.00081

S10 moved by 0.00317 -0.01466 -0.00001
O1 -0.00212 0.00032 0.00072
O2 -0.00039 -0.00082 0.00102
O3 0.00650 0.00179 -0.00119
O4 0.00076 0.00017 -0.00184
O5 -0.00571 0.00376 0.00583
O6 0.00076 -0.00368 -0.00113
O7 -0.00195 0.00034 0.00337
O8 0.00001 0.00177 -0.00172
O9 -0.00025 -0.00194 0.00064
O10 -0.00576 0.00298 -0.00379
O11 0.00524 -0.00699 -0.01253
O12 -0.00137 0.00017 0.00141
Al1 -0.00350 0.00259 -0.00010
Al2 -0.00192 0.00174 -0.00010
Al3 -0.00178 -0.00605 -0.00230
Al4 0.00237 -0.00048 0.00353
Al5 0.00067 0.00262 -0.00269
Al6 -0.00269 -0.00300 0.00670
Al7 0.00457 0.00071 -0.00357
Al8 0.00239 0.00164 -0.00026
Al9 0.00202 -0.02311 -0.04027
Al10 0.00097 -0.00298 -0.00173
Al11 -0.00059 0.00559 0.00177
Al12 0.00045 0.00266 0.00124
S1 -0.00032 0.00072 -0.00007
S2 -0.00111 -0.00278 0.00016
S3 -0.00002 -0.00035 -0.00057
S4 0.00647 0.00504 0.00024
S5 -0.00064 0.00042 -0.00227
S6 0.00104 -0.00321 -0.00084
S7 -0.00094 -0.00163 0.00135
S8 -0.00107 -0.00729 0.00027
S9 0.00119 -0.00011 0.00031
S10 -0.01263 0.06128 0.05822
S11 -0.00008 -0.00054 0.00045
S12 -0.00105 -0.00988 0.00205
Cl1 0.00202 -0.00066 0.00069
Cl2 -0.00076 -0.00055 0.00045
Cl3 -0.00243 0.00092 -0.00004
Cl4 0.00106 0.00134 0.00322
Cl5 0.00048 0.00118 -0.00190
Cl6 0.00039 -0.00058 -0.00212
Cl7 -0.00200 0.00043 -0.00049
Cl8 0.00059 -0.00244 -0.00547
Cl9 0.00058 0.00021 0.00039
Cl10 0.00139 0.00160 0.00259
Cl11 -0.00104 -0.00091 0.00079
Cl12 0.00173 -0.00004 -0.00065
Ca1 0.00596 -0.00351 -0.00944
Ca2 -0.00063 -0.00065 0.00082
Ca3 -0.00043 0.00083 -0.00226
Ca4 -0.00044 -0.00117 0.00161
Ca5 0.00400 0.00215 0.00028
Ca6 0.00359 -0.00032 0.00238
Ca7 -0.00241 0.00315 -0.00141
Ca8 -0.00130 -0.00172 0.00099
Ca9 0.00473 -0.01279 0.00065
Ca10 0.00011 0.00052 0.00011
Ca11 -0.00523 -0.00993 -0.00511
Ca12 0.00050 0.00153 0.00157

S10 moved by -0.00206 -0.00226 0.01468
O1 -0.00307 0.00275 0.00091
O2 -0.00153 -0.00389 -0.00203
O3 0.00829 -0.00146 -0.00489
O4 0.00273 0.00448 -0.00054
O5 -0.00521 -0.00928 0.02430
O6 -0.00061 0.00072 -0.00140
O7 -0.00122 0.00236 0.00119
O8 -0.00257 -0.00087 -0.00221
O9 0.00007 -0.00081 -0.00078
O10 0.01005 0.00663 0.00937
O11 -0.00301 0.01243 0.00891
O12 -0.00156 -0.00211 -0.00048
Al1 -0.00327 0.00406 0.00564
Al2 -0.00280 -0.00099 -0.00067
Al3 -0.00788 0.00101 0.00712
Al4 0.00052 -0.00623 -0.00238
Al5 0.00240 -0.00175 0.00027
Al6 0.00570 -0.00204 -0.00163
Al7 0.00395 0.00219 0.00328
Al8 0.00889 0.00772 -0.00345
Al9 0.00523 0.03587 0.13969
Al10 -0.00520 0.00435 -0.00211
Al11 -0.00306 -0.00768 0.00453
Al12 0.00005 0.00113 0.00085
S1 -0.00005 0.00123 0.00098
S2 0.00041 -0.00021 -0.00350
S3 0.00009 0.00001 0.00282
S4 -0.00245 -0.00012 -0.01171
S5 -0.00122 0.00059 0.00195
S6 0.00038 -0.00180 -0.00350
S7 -0.00158 -0.00345 0.00389
S8 -0.00038 -0.00187 -0.00334
S9 0.00234 -0.00143 0.00206
S10 0.00992 -0.04757 -0.22681
S11 -0.00018 -0.00024 0.00145
S12 -0.00064 0.00030 -0.00391
Cl1 0.00153 -0.00010 0.00322
Cl2 -0.00236 -0.00010 0.00276
Cl3 -0.00247 0.00150 -0.00060
Cl4 -0.00043 -0.00188 0.00436
Cl5 0.00037 0.00118 -0.00048
Cl6 0.00049 -0.00162 -0.00028
Cl7 -0.00176 0.00013 0.00139
Cl8 -0.00028 0.00545 -0.00062
Cl9 0.00047 0.00068 0.00146
Cl10 0.00613 -0.00514 0.01583
Cl11 -0.00046 -0.00083 0.00284
Cl12 0.00147 0.00052 -0.00161
Ca1 -0.01756 0.00670 0.02404
Ca2 -0.00073 -0.00175 -0.00144
Ca3 -0.00205 0.00128 -0.00753
Ca4 -0.00054 0.00023 -0.00029
Ca5 0.00178 -0.00135 0.00206
Ca6 0.00324 0.00044 -0.00090
Ca7 0.00018 -0.00314 0.00130
Ca8 -0.00099 -0.00187 -0.00204
Ca9 -0.00108 0.00023 0.00804
Ca10 0.00013 0.00111 -0.00224
Ca11 0.00092 0.00292 0.00801
Ca12 0.00051 0.00141 -0.00116

S10 moved by 0.00206 0.00226 -0.01468
O1 -0.00257 -0.00164 0.00222
O2 0.00166 0.00272 0.00180
O3 -0.00217 0.00624 -0.00335
O4 0.00131 -0.00088 0.00012
O5 -0.00072 0.00993 -0.02712
O6 0.00002 -0.00241 0.00136
O7 -0.00183 0.00263 0.00402
O8 0.00203 -0.00057 -0.00128
O9 -0.00035 0.00031 0.00085
O10 -0.01203 -0.00724 -0.00883
O11 0.00526 -0.01412 -0.00896
O12 -0.00191 0.00458 0.00090
Al1 -0.00256 -0.00255 -0.00421
Al2 -0.00191 0.00036 -0.00047
Al3 0.00664 -0.00266 -0.00724
Al4 0.00282 0.00413 0.00516
Al5 0.00036 0.00091 -0.00645
Al6 -0.00340 0.00074 0.00760
Al7 0.00310 -0.00587 -0.00375
Al8 -0.00692 -0.00131 0.00510
Al9 -0.00528 -0.03712 -0.15048
Al10 0.00809 -0.01084 0.00600
Al11 0.00069 0.00810 -0.00660
Al12 0.00118 -0.00062 0.00137
S1 -0.00037 0.00109 -0.00049
S2 -0.00056 -0.00072 0.00277
S3 -0.00016 -0.00094 -0.00202
S4 0.00339 0.00061 0.01051
S5 -0.00045 -0.00059 -0.00372
S6 -0.00047 -0.00087 0.00308
S7 -0.00003 0.00021 -0.00218
S8 -0.00027 -0.00041 0.00401
S9 -0.00017 0.00075 -0.00270
S10 -0.00721 0.04943 0.23595
S11 -0.00010 0.00006 -0.00015
S12 -0.00036 0.00077 0.00511
Cl1 0.00247 -0.00127 -0.00135
Cl2 0.00094 -0.00220 0.00097
Cl3 -0.00241 0.00146 -0.00006
Cl4 0.00121 0.00189 0.00203
Cl5 0.00057 0.00147 -0.00300
Cl6 0.00027 -0.00003 -0.00370
Cl7 -0.00208 0.00055 -0.00199
Cl8 0.00013 -0.00499 -0.00503
Cl9 0.00063 0.00026 -0.00029
Cl10 -0.00298 0.00383 -0.01623
Cl11 -0.00155 -0.00114 -0.00087
Cl12 0.00109 0.00192 -0.00084
Ca1 0.01592 -0.00401 -0.02567
Ca2 -0.00053 -0.00049 0.00208
Ca3 0.00196 0.00283 0.00207
Ca4 -0.00032 -0.00240 0.00385
Ca5 0.00158 -0.00111 -0.00055
Ca6 0.00368 0.00055 0.00577
Ca7 -0.00120 0.00044 -0.00304
Ca8 -0.00142 -0.00196 0.00295
Ca9 -0.00384 0.00145 -0.01251
Ca10 -0.00006 -0.00070 0.00213
Ca11 0.00054 0.00051 -0.00823
Ca12 0.00063 0.00099 0.00355

S11 moved by 0.01500 0.00000 0.00000
O1 -0.00172 0.00100 0.00137
O2 0.00167 0.00002 0.00017
O3 0.00241 0.00263 -0.00437
O4 0.00309 -0.00002 -0.00180
O5 -0.00319 -0.00053 -0.00113
O6 -0.00576 0.00164 0.00424
O7 0.00163 0.00286 0.00274
O8 -0.00003 -0.00095 -0.00156
O9 0.00524 0.00563 -0.01384
O10 -0.00086 -0.00059 -0.00007
O11 0.00072 -0.00078 -0.00004
O12 -0.00286 -0.00541 0.00794
Al1 -0.00351 -0.00305 0.00302
Al2 -0.01080 0.00132 0.00298
Al3 -0.00104 -0.00087 0.00021
Al4 0.00046 -0.00006 0.00203
Al5 0.00003 -0.00168 -0.00471
Al6 0.00113 -0.00100 0.00289
Al7 0.00053 -0.00180 -0.00234
Al8 0.00052 0.00345 -0.00036
Al9 0.00083 0.00151 -0.00077
Al10 0.00404 -0.00052 0.00305
Al11 0.00114 0.00035 0.00041
Al12 0.01516 0.00073 -0.01059
S1 0.02845 -0.00041 0.00383
S2 0.00013 -0.00022 -0.00145
S3 0.00047 -0.00103 0.00028
S4 0.00057 0.00030 -0.00071
S5 -0.00157 0.00049 -0.00118
S6 0.00009 -0.00127 -0.00023
S7 0.00168 -0.00298 0.00136
S8 -0.00006 -0.00097 0.00091
S9 -0.00040 0.00070 -0.00067
S10 0.00020 -0.00084 0.00032
S11 -0.09298 0.01763 0.02674
S12 -0.00083 0.00050 0.00056
Cl1 0.00485 -0.00171 0.00103
Cl2 -0.00068 -0.00107 0.00164
Cl3 -0.00250 0.00148 -0.00043
Cl4 0.00041 -0.00009 0.00312
Cl5 0.00098 0.00117 -0.00091
Cl6 0.00034 -0.00114 -0.00184
Cl7 -0.00206 0.00028 -0.00021
Cl8 -0.00009 0.00019 -0.00288
Cl9 0.00035 0.00340 -0.00344
Cl10 0.00149 -0.00064 -0.00050
Cl11 -0.00242 -0.00214 0.00021
Cl12 0.00128 0.00122 -0.00119
Ca1 -0.00017 0.00110 -0.00122
Ca2 0.01138 -0.01827 0.00868
Ca3 0.00023 0.00233 -0.00235
Ca4 -0.00024 -0.00082 0.00155
Ca5 0.00147 -0.00114 0.00086
Ca6 0.00432 0.00138 0.00200
Ca7 -0.00024 -0.00132 -0.00074
Ca8 -0.00236 -0.00220 -0.00006
Ca9 -0.00252 0.00097 -0.00216
Ca10 0.01514 0.01160 0.00368
Ca11 0.00051 0.00169 -0.00003
Ca12 0.02596 -0.01201 -0.02407

S11 moved by -0.01500 0.00000 0.00000
O1 -0.00393 0.00013 0.00175
O2 -0.00156 -0.00121 -0.00043
O3 0.00379 0.00211 -0.00390
O4 0.00097 0.00364 0.00140
O5 -0.00279 0.00100 -0.00110
O6 0.00510 -0.00338 -0.00446
O7 -0.00467 0.00213 0.00247
O8 -0.00055 -0.00049 -0.00195
O9 -0.00548 -0.00619 0.01401
O10 -0.00096 0.00008 0.00071
O11 0.00149 -0.00073 0.00009
O12 -0.00071 0.00787 -0.00757
Al1 -0.00234 0.00455 -0.00150
Al2 0.00608 -0.00193 -0.00415
Al3 -0.00027 -0.00077 -0.00015
Al4 0.00288 -0.00209 0.00074
Al5 0.00281 0.00083 -0.00142
Al6 0.00121 -0.00031 0.00305
Al7 0.00656 -0.00184 0.00195
Al8 0.00154 0.00302 0.00197
Al9 0.00011 0.00073 -0.00089
Al10 -0.00122 -0.00593 0.00084
Al11 -0.00358 0.00005 -0.00238
Al12 -0.01364 0.00001 0.01159
S1 -0.02928 0.00280 -0.00341
S2 -0.00028 -0.00070 0.00070
S3 -0.00053 0.00012 0.00053
S4 0.00047 0.00019 -0.00052
S5 -0.00010 -0.00050 -0.00056
S6 -0.00018 -0.00142 -0.00023
S7 -0.00328 -0.00031 0.00040
S8 -0.00058 -0.00126 -0.00027
S9 0.00260 -0.00134 0.00005
S10 0.00024 -0.00070 0.00043
S11 0.09244 -0.01720 -0.02214
S12 -0.00017 0.00051 0.00061
Cl1 -0.00082 0.00032 0.00084
Cl2 -0.00070 -0.00125 0.00210
Cl3 -0.00238 0.00149 -0.00023
Cl4 0.00037 0.00010 0.00327
Cl5 -0.00003 0.00148 -0.00255
Cl6 0.00042 -0.00051 -0.00213
Cl7 -0.00178 0.00040 -0.00037
Cl8 -0.00006 0.00021 -0.00280
Cl9 0.00073 -0.00241 0.00458
Cl10 0.00159 -0.00055 -0.00030
Cl11 0.00040 0.00017 0.00178
Cl12 0.00129 0.00122 -0.00126
Ca1 -0.00023 0.00118 -0.00158
Ca2 -0.01263 0.01647 -0.00834
Ca3 -0.00032 0.00179 -0.00310
Ca4 -0.00063 -0.00136 0.00200
Ca5 0.00189 -0.00133 0.00064
Ca6 0.00261 -0.00037 0.00283
Ca7 -0.00079 -0.00137 -0.00102
Ca8 -0.00005 -0.00166 0.00095
Ca9 -0.00253 0.00089 -0.00234
Ca10 -0.01570 -0.01194 -0.00423
Ca11 0.00097 0.00172 -0.00021
Ca12 -0.02382 0.01386 0.02519

S11 moved by -0.00317 0.01466 0.00001
O1 -0.00233 0.00126 0.00251
O2 -0.00088 -0.00108 -0.00125
O3 0.00426 0.00325 -0.00586
O4 0.00002 0.00258 0.00177
O5 -0.00387 0.00288 -0.00238
O6 0.00276 -0.00101 0.01017
O7 -0.00191 0.00004 0.00319
O8 0.00033 0.00178 -0.00160
O9 0.00216 -0.00612 -0.00026
O10 -0.00094 0.00166 0.00079
O11 0.00079 0.00090 0.00103
O12 -0.00605 0.00636 -0.01336
Al1 -0.00354 0.00174 0.00210
Al2 0.00102 0.00363 -0.00413
Al3 -0.00096 -0.00272 0.00079
Al4 0.00194 -0.00330 0.00038
Al5 -0.00124 0.00023 -0.00481
Al6 0.00023 -0.00358 0.00000
Al7 0.00734 0.00114 0.00269
Al8 0.00135 0.00065 0.00278
Al9 0.00064 -0.00137 -0.00061
Al10 0.00106 -0.00752 0.00552
Al11 -0.00024 -0.00143 -0.00423
Al12 -0.00234 0.01824 -0.02833
S1 -0.00947 -0.00298 -0.00172
S2 -0.00009 -0.00082 -0.00086
S3 -0.00159 0.00223 0.00156
S4 0.00060 0.00061 -0.00078
S5 -0.00038 0.00572 -0.00054
S6 0.00024 -0.00121 0.00062
S7 -0.00179 0.00119 -0.00006
S8 -0.00052 -0.00198 -0.00081
S9 0.00250 0.00691 -0.00092
S10 0.00017 -0.00031 0.00030
S11 0.03712 -0.08245 0.03717
S12 -0.00066 0.00049 0.00151
Cl1 0.00148 -0.00063 0.00244
Cl2 -0.00071 -0.00131 0.00215
Cl3 -0.00240 0.00138 -0.00060
Cl4 0.00031 0.00041 0.00335
Cl5 -0.00082 0.00173 -0.00368
Cl6 0.00049 0.00034 -0.00205
Cl7 -0.00214 0.00120 -0.00054
Cl8 -0.00003 0.00004 -0.00286
Cl9 0.00290 0.00046 -0.00451
Cl10 0.00164 -0.00034 -0.00013
Cl11 -0.00085 0.00123 0.00475
Cl12 0.00125 0.00120 -0.00141
Ca1 -0.00017 0.00105 -0.00155
Ca2 -0.01811 0.03007 -0.01541
Ca3 -0.00048 0.00121 -0.00414
Ca4 -0.00042 -0.00223 0.00248
Ca5 0.00188 -0.00052 0.00078
Ca6 0.00514 -0.00403 0.00149
Ca7 -0.00075 -0.00069 -0.00053
Ca8 -0.00188 -0.00349 0.00153
Ca9 -0.00247 0.00025 -0.00261
Ca10 0.00610 0.01417 0.00230
Ca11 0.00072 0.00158 -0.00002
Ca12 -0.01642 0.01135 0.01637

S11 moved by 0.00317 -0.01466 -0.00001
O1 -0.00333 -0.00015 0.00063
O2 0.00100 -0.00010 0.00099
O3 0.00194 0.00150 -0.00241
O4 0.00400 0.00103 -0.00216
O5 -0.00210 -0.00240 0.00015
O6 -0.00333 -0.00076 -0.01029
O7 -0.00115 0.00494 0.00198
O8 -0.00090 -0.00321 -0.00189
O9 -0.00235 0.00564 0.00021
O10 -0.00088 -0.00216 -0.00014
O11 0.00141 -0.00241 -0.00097
O12 0.00260 -0.00388 0.01387
Al1 -0.00230 -0.00027 -0.00058
Al2 -0.00574 -0.00420 0.00299
Al3 -0.00035 0.00108 -0.00076
Al4 0.00141 0.00117 0.00236
Al5 0.00406 -0.00105 -0.00130
Al6 0.00209 0.00228 0.00590
Al7 -0.00026 -0.00482 -0.00305
Al8 0.00071 0.00578 -0.00117
Al9 0.00029 0.00360 -0.00106
Al10 0.00175 0.00106 -0.00164
Al11 -0.00218 0.00183 0.00223
Al12 0.00346 -0.01707 0.02977
S1 0.00902 0.00524 0.00224
S2 -0.00006 -0.00010 0.00010
S3 0.00150 -0.00314 -0.00072
S4 0.00044 -0.00011 -0.00044
S5 -0.00129 -0.00564 -0.00121
S6 -0.00033 -0.00148 -0.00107
S7 0.00020 -0.00446 0.00180
S8 -0.00012 -0.00024 0.00145
S9 -0.00036 -0.00769 0.00030
S10 0.00027 -0.00122 0.00045
S11 -0.03625 0.08014 -0.03337
S12 -0.00034 0.00052 -0.00034
Cl1 0.00252 -0.00074 -0.00054
Cl2 -0.00067 -0.00101 0.00160
Cl3 -0.00248 0.00158 -0.00006
Cl4 0.00047 -0.00039 0.00304
Cl5 0.00174 0.00092 0.00018
Cl6 0.00028 -0.00198 -0.00193
Cl7 -0.00171 -0.00051 -0.00006
Cl8 -0.00012 0.00036 -0.00282
Cl9 -0.00176 0.00050 0.00563
Cl10 0.00144 -0.00084 -0.00067
Cl11 -0.00115 -0.00320 -0.00280
Cl12 0.00132 0.00124 -0.00104
Ca1 -0.00023 0.00123 -0.00125
Ca2 0.01580 -0.03082 0.01492
Ca3 0.00039 0.00290 -0.00133
Ca4 -0.00045 0.00005 0.00109
Ca5 0.00147 -0.00195 0.00072
Ca6 0.00178 0.00500 0.00335
Ca7 -0.00027 -0.00200 -0.00123
Ca8 -0.00053 -0.00035 -0.00063
Ca9 -0.00258 0.00160 -0.00189
Ca10 -0.00639 -0.01388 -0.00260
Ca11 0.00076 0.00182 -0.00023
Ca12 0.01784 -0.00874 -0.01435

S11 moved by -0.00206 -0.00226 0.01468
O1 -0.00168 0.00338 -0.00090
O2 -0.00022 -0.00336 -0.00106
O3 0.00220 -0.00094 -0.00422
O4 -0.00166 0.00562 -0.00191
O5 -0.00205 -0.00163 -0.00277
O6 0.00317 0.01124 0.01971
O7 0.00068 0.00373 0.00193
O8 -0.00092 -0.00110 -0.00356
O9 -0.01482 -0.00742 0.01526
O10 -0.00111 -0.00015 -0.00068
O11 0.00113 0.00202 -0.00101
O12 0.00462 -0.01346 0.01268
Al1 -0.00091 0.00752 -0.00415
Al2 0.00786 -0.00500 0.00754
Al3 0.00017 0.00041 0.00026
Al4 0.00215 -0.00372 0.00629
Al5 -0.00606 -0.00541 -0.00486
Al6 0.00117 -0.00302 0.00764
Al7 -0.00204 -0.00137 -0.00472
Al8 0.00065 0.00512 0.00583
Al9 0.00077 0.00078 -0.00099
Al10 0.00324 0.00573 0.00614
Al11 0.00381 -0.00688 -0.00469
Al12 -0.01038 -0.03157 0.19402
S1 -0.00413 0.00104 -0.01138
S2 -0.00023 -0.00096 0.00238
S3 0.00119 -0.00167 -0.00333
S4 0.00041 0.00019 0.00031
S5 -0.00110 -0.00124 -0.00445
S6 0.00063 -0.00030 0.00135
S7 -0.00049 -0.00035 -0.00363
S8 0.00009 -0.00110 0.00318
S9 0.00006 -0.00303 -0.00497
S10 0.00014 -0.00066 0.00121
S11 0.03359 0.05154 -0.28555
S12 -0.00096 0.00116 0.00302
Cl1 -0.00027 0.00097 0.00267
Cl2 -0.00075 -0.00156 0.00362
Cl3 -0.00266 0.00169 0.00154
Cl4 0.00028 0.00009 0.00445
Cl5 0.00102 0.00046 -0.00065
Cl6 0.00046 -0.00054 -0.00182
Cl7 -0.00172 -0.00012 -0.00032
Cl8 -0.00020 -0.00008 -0.00164
Cl9 -0.00487 -0.00873 0.01335
Cl10 0.00185 -0.00025 0.00102
Cl11 -0.00068 0.00478 0.00504
Cl12 0.00165 0.00151 0.00025
Ca1 -0.00007 0.00130 -0.00349
Ca2 0.00604 -0.01396 0.01393
Ca3 -0.00070 0.00087 -0.00633
Ca4 -0.00051 -0.00054 -0.00086
Ca5 0.00165 -0.00145 -0.00144
Ca6 0.00283 0.00003 0.00480
Ca7 -0.00044 -0.00142 -0.00384
Ca8 0.00025 0.00103 0.00255
Ca9 -0.00256 0.00011 -0.00422
Ca10 0.00036 -0.00180 0.00905
Ca11 0.00073 0.00269 -0.00212
Ca12 -0.02066 0.00981 0.02452

S11 moved by 0.00206 0.00226 -0.01468
O1 -0.00397 -0.00222 0.00398
O2 0.00032 0.00212 0.00077
O3 0.00399 0.00562 -0.00407
O4 0.00565 -0.00194 0.00146
O5 -0.00391 0.00208 0.00051
O6 -0.00368 -0.01271 -0.01944
O7 -0.00372 0.00128 0.00323
O8 0.00033 -0.00034 0.00002
O9 0.01423 0.00675 -0.01482
O10 -0.00071 -0.00035 0.00129
O11 0.00108 -0.00349 0.00104
O12 -0.00797 0.01565 -0.01204
Al1 -0.00490 -0.00591 0.00560
Al2 -0.01239 0.00430 -0.00852
Al3 -0.00146 -0.00203 -0.00019
Al4 0.00120 0.00156 -0.00346
Al5 0.00877 0.00451 -0.00125
Al6 0.00116 0.00169 -0.00163
Al7 0.00904 -0.00229 0.00430
Al8 0.00141 0.00136 -0.00411
Al9 0.00017 0.00145 -0.00066
Al10 -0.00041 -0.01203 -0.00217
Al11 -0.00616 0.00717 0.00268
Al12 0.01099 0.02963 -0.17835
S1 0.00382 0.00126 0.01183
S2 0.00008 0.00003 -0.00309
S3 -0.00127 0.00074 0.00414
S4 0.00062 0.00030 -0.00153
S5 -0.00057 0.00120 0.00268
S6 -0.00071 -0.00237 -0.00179
S7 -0.00113 -0.00288 0.00533
S8 -0.00072 -0.00113 -0.00251
S9 0.00212 0.00234 0.00427
S10 0.00031 -0.00087 -0.00046
S11 -0.03446 -0.04917 0.27348
S12 -0.00005 -0.00013 -0.00182
Cl1 0.00430 -0.00234 -0.00078
Cl2 -0.00062 -0.00077 0.00014
Cl3 -0.00223 0.00128 -0.00218
Cl4 0.00051 -0.00008 0.00195
Cl5 -0.00007 0.00219 -0.00280
Cl6 0.00030 -0.00110 -0.00214
Cl7 -0.00212 0.00079 -0.00025
Cl8 0.00005 0.00048 -0.00403
Cl9 0.00610 0.00988 -0.01254
Cl10 0.00123 -0.00093 -0.00181
Cl11 -0.00131 -0.00681 -0.00309
Cl12 0.00092 0.00094 -0.00267
Ca1 -0.00033 0.00098 0.00067
Ca2 -0.00762 0.01219 -0.01338
Ca3 0.00061 0.00324 0.00084
Ca4 -0.00036 -0.00164 0.00438
Ca5 0.00172 -0.00103 0.00292
Ca6 0.00408 0.00096 0.00003
Ca7 -0.00058 -0.00127 0.00205
Ca8 -0.00265 -0.00484 -0.00167
Ca9 -0.00249 0.00173 -0.00029
Ca10 -0.00021 0.00226 -0.00910
Ca11 0.00076 0.00073 0.00186
Ca12 0.02295 -0.00799 -0.02280

S12 moved by 0.01500 0.00000 0.00000
O1 -0.00165 0.00059 0.00149
O2 0.00057 -0.00021 0.00018
O3 0.00294 0.00311 -0.00404
O4 0.00373 0.00095 0.00860
O5 -0.00310 0.00073 -0.00136
O6 0.00282 -0.00485 -0.00983
O7 0.00017 0.00247 0.00247
O8 0.00001 -0.00048 -0.00191
O9 -0.00102 0.00030 0.00087
O10 -0.00065 -0.00105 0.00017
O11 -0.00025 0.00258 -0.00441
O12 -0.00177 0.00083 0.00027
Al1 -0.00292 -0.00049 -0.00107
Al2 -0.00362 -0.00260 -0.00240
Al3 -0.00119 -0.00077 0.00076
Al4 -0.00003 0.00123 0.00058
Al5 -0.00270 -0.00127 -0.00284
Al6 -0.00043 -0.00094 0.00389
Al7 0.00270 -0.00188 -0.00013
Al8 0.00084 0.00276 0.00084
Al9 0.00257 0.00125 -0.00110
Al10 0.00183 -0.00328 0.00195
Al11 0.01602 0.00485 -0.02240
Al12 0.00269 0.00273 0.00208
S1 0.00000 0.00153 0.00091
S2 0.00033 0.00458 -0.00036
S3 0.00007 -0.00080 0.00092
S4 0.00144 0.00158 -0.00164
S5 -0.00073 -0.00001 -0.00131
S6 0.02015 -0.00309 0.00114
S7 -0.00076 -0.00152 0.00087
S8 0.00211 -0.00130 0.00092
S9 0.00103 -0.00035 -0.00028
S10 -0.00123 -0.00054 0.00006
S11 -0.00047 -0.00032 0.00010
S12 -0.07674 -0.02652 0.02236
Cl1 0.00197 -0.00059 0.00109
Cl2 -0.00063 -0.00085 0.00174
Cl3 -0.00255 0.00213 -0.00259
Cl4 0.00096 -0.00005 0.00352
Cl5 0.00053 0.00126 -0.00162
Cl6 0.00041 -0.00089 -0.00185
Cl7 -0.00189 0.00026 -0.00032
Cl8 0.00011 -0.00004 -0.00283
Cl9 0.00055 0.00049 0.00052
Cl10 0.00103 -0.00014 0.00037
Cl11 -0.00097 -0.00096 0.00105
Cl12 0.00459 0.00019 0.00058
Ca1 0.00015 0.00097 -0.00124
Ca2 -0.00035 -0.00112 0.00015
Ca3 -0.00030 0.00177 -0.00312
Ca4 -0.00132 -0.00069 0.00187
Ca5 0.01531 0.00826 -0.00327
Ca6 0.00358 0.00053 0.00236
Ca7 0.00439 -0.00475 0.00147
Ca8 -0.00136 -0.00182 0.00038
Ca9 0.01272 0.01433 0.00434
Ca10 0.00018 0.00012 -0.00021
Ca11 -0.00021 0.00076 0.00007
Ca12 0.00037 0.00107 0.00111

S12 moved by -0.01500 0.00000 0.00000
O1 -0.00400 0.00054 0.00161
O2 -0.00045 -0.00099 -0.00046
O3 0.00326 0.00162 -0.00424
O4 0.00038 0.00267 -0.00902
O5 -0.00286 -0.00027 -0.00087
O6 -0.00353 0.00315 0.00973
O7 -0.00322 0.00252 0.00269
O8 -0.00059 -0.00097 -0.00161
O9 0.00075 -0.00079 -0.00081
O10 -0.00115 0.00053 0.00046
O11 0.00237 -0.00413 0.00451
O12 -0.00172 0.00162 0.00012
Al1 -0.00291 0.00199 0.00257
Al2 -0.00112 0.00194 0.00129
Al3 -0.00012 -0.00086 -0.00069
Al4 0.00334 -0.00334 0.00219
Al5 0.00552 0.00045 -0.00321
Al6 0.00280 -0.00038 0.00204
Al7 0.00435 -0.00178 -0.00024
Al8 0.00122 0.00371 0.00080
Al9 -0.00165 0.00104 -0.00057
Al10 0.00098 -0.00312 0.00194
Al11 -0.01887 -0.00452 0.02110
Al12 -0.00146 -0.00226 0.00012
S1 -0.00042 0.00079 -0.00042
S2 -0.00045 -0.00549 -0.00041
S3 -0.00014 -0.00013 -0.00010
S4 -0.00040 -0.00108 0.00040
S5 -0.00094 0.00002 -0.00043
S6 -0.02030 0.00048 -0.00167
S7 -0.00085 -0.00174 0.00087
S8 -0.00275 -0.00096 -0.00029
S9 0.00115 -0.00034 -0.00036
S10 0.00166 -0.00104 0.00067
S11 0.00019 0.00014 0.00119
S12 0.07693 0.02760 -0.02279
Cl1 0.00203 -0.00078 0.00080
Cl2 -0.00074 -0.00148 0.00201
Cl3 -0.00234 0.00082 0.00197
Cl4 -0.00018 0.00007 0.00288
Cl5 0.00040 0.00139 -0.00184
Cl6 0.00035 -0.00075 -0.00212
Cl7 -0.00195 0.00042 -0.00026
Cl8 -0.00026 0.00044 -0.00284
Cl9 0.00055 0.00045 0.00066
Cl10 0.00204 -0.00103 -0.00116
Cl11 -0.00104 -0.00100 0.00093
Cl12 -0.00202 0.00226 -0.00298
Ca1 -0.00055 0.00130 -0.00156
Ca2 -0.00090 -0.00112 0.00047
Ca3 0.00022 0.00233 -0.00237
Ca4 0.00046 -0.00149 0.00165
Ca5 -0.01302 -0.01144 0.00518
Ca6 0.00334 0.00047 0.00247
Ca7 -0.00546 0.00200 -0.00315
Ca8 -0.00105 -0.00201 0.00051
Ca9 -0.01722 -0.01173 -0.00842
Ca10 -0.00010 0.00029 0.00009
Ca11 0.00170 0.00266 -0.00031
Ca12 0.00076 0.00133 0.00127

S12 moved by -0.00317 0.01466 0.00001
O1 -0.00273 -0.00067 0.00108
O2 0.00059 0.00139 0.00187
O3 0.00232 0.00515 -0.00369
O4 0.00144 -0.00398 -0.00248
O5 -0.00289 0.00250 -0.00261
O6 -0.00608 -0.00372 0.00743
O7 -0.00207 0.00102 0.00337
O8 0.00032 0.00078 -0.00221
O9 0.00015 -0.00011 0.00234
O10 -0.00313 0.00101 -0.00122
O11 0.00762 0.00369 -0.01176
O12 -0.00164 0.00251 0.00130
Al1 -0.00256 -0.00260 -0.00400
Al2 -0.00275 0.00226 -0.00225
Al3 0.00036 -0.00303 0.00017
Al4 0.00279 -0.00011 0.00389
Al5 0.00344 0.00413 -0.00134
Al6 -0.00250 -0.00058 0.00616
Al7 0.00342 -0.00267 -0.00327
Al8 0.00036 0.00084 0.00092
Al9 0.00151 -0.00575 0.00336
Al10 0.00201 -0.00537 0.00203
Al11 -0.00113 0.01936 -0.00788
Al12 0.00097 -0.00090 -0.00166
S1 -0.00026 0.00079 0.00026
S2 0.00444 0.01005 0.00021
S3 -0.00009 -0.00057 -0.00034
S4 0.00120 0.00264 -0.00093
S5 -0.00056 -0.00014 -0.00237
S6 -0.00264 -0.00502 -0.00121
S7 -0.00070 -0.00118 0.00083
S8 -0.00191 0.00126 0.00188
S9 0.00096 0.00010 -0.00035
S10 0.00125 0.00973 0.00191
S11 -0.00007 -0.00005 0.00141
S12 -0.01095 -0.05905 0.01655
Cl1 0.00195 -0.00053 0.00099
Cl2 -0.00069 -0.00034 0.00165
Cl3 -0.00077 0.00116 -0.00314
Cl4 0.00056 -0.00039 0.00389
Cl5 0.00056 0.00126 -0.00217
Cl6 0.00047 -0.00099 -0.00210
Cl7 -0.00210 0.00014 -0.00073
Cl8 -0.00095 0.00311 -0.00313
Cl9 0.00051 0.00032 0.00037
Cl10 0.00155 0.00018 0.00109
Cl11 -0.00097 -0.00084 0.00104
Cl12 0.00003 -0.00053 -0.00256
Ca1 0.00135 -0.00138 -0.00331
Ca2 -0.00062 -0.00048 0.00078
Ca3 -0.00051 0.00134 -0.00326
Ca4 -0.00061 0.00038 0.00285
Ca5 0.00474 0.00563 -0.00121
Ca6 0.00354 0.00014 0.00275
Ca7 -0.00258 0.00854 -0.00355
Ca8 -0.00134 -0.00154 0.00113
Ca9 0.00637 0.01288 0.00047
Ca10 -0.00008 -0.00006 -0.00018
Ca11 -0.00166 -0.00258 -0.00029
Ca12 0.00077 0.00093 0.00120

S12 moved by 0.00317 -0.01466 -0.00001
O1 -0.00292 0.00179 0.00206
O2 -0.00048 -0.00259 -0.00216
O3 0.00388 -0.00042 -0.00459
O4 0.00266 0.00758 0.00215
O5 -0.00308 -0.00203 0.00037
O6 0.00546 0.00213 -0.00747
O7 -0.00098 0.00400 0.00180
O8 -0.00090 -0.00223 -0.00131
O9 -0.00042 -0.00037 -0.00230
O10 0.00130 -0.00153 0.00183
O11 -0.00536 -0.00522 0.01172
O12 -0.00185 -0.00006 -0.00091
Al1 -0.00328 0.00411 0.00552
Al2 -0.00197 -0.00295 0.00112
Al3 -0.00167 0.00142 -0.00011
Al4 0.00054 -0.00198 -0.00113
Al5 -0.00063 -0.00500 -0.00480
Al6 0.00484 -0.00072 -0.00024
Al7 0.00363 -0.00101 0.00291
Al8 0.00170 0.00563 0.00073
Al9 -0.00059 0.00798 -0.00498
Al10 0.00080 -0.00104 0.00187
Al11 -0.00136 -0.01919 0.00686
Al12 0.00025 0.00135 0.00388
S1 -0.00017 0.00154 0.00024
S2 -0.00467 -0.01114 -0.00095
S3 0.00002 -0.00036 0.00116
S4 -0.00017 -0.00216 -0.00030
S5 -0.00111 0.00014 0.00062
S6 0.00253 0.00231 0.00076
S7 -0.00092 -0.00208 0.00090
S8 0.00131 -0.00350 -0.00124
S9 0.00123 -0.00080 -0.00029
S10 -0.00078 -0.01109 -0.00115
S11 -0.00021 -0.00012 -0.00011
S12 0.00935 0.06081 -0.01725
Cl1 0.00206 -0.00084 0.00090
Cl2 -0.00068 -0.00199 0.00211
Cl3 -0.00414 0.00180 0.00252
Cl4 0.00023 0.00041 0.00251
Cl5 0.00038 0.00139 -0.00129
Cl6 0.00029 -0.00065 -0.00187
Cl7 -0.00175 0.00054 0.00014
Cl8 0.00081 -0.00273 -0.00253
Cl9 0.00059 0.00063 0.00081
Cl10 0.00152 -0.00136 -0.00189
Cl11 -0.00103 -0.00112 0.00094
Cl12 0.00255 0.00299 0.00012
Ca1 -0.00174 0.00367 0.00050
Ca2 -0.00064 -0.00176 -0.00016
Ca3 0.00042 0.00277 -0.00223
Ca4 -0.00025 -0.00257 0.00068
Ca5 -0.00141 -0.00809 0.00276
Ca6 0.00337 0.00086 0.00209
Ca7 0.00185 -0.01194 0.00235
Ca8 -0.00108 -0.00230 -0.00024
Ca9 -0.01101 -0.01083 -0.00476
Ca10 0.00016 0.00047 0.00006
Ca11 0.00313 0.00599 0.00004
Ca12 0.00037 0.00147 0.00118

S12 moved by -0.00206 -0.00226 0.01468
O1 -0.00345 -0.00080 0.00146
O2 -0.00017 -0.00106 -0.00260
O3 0.00406 0.00151 -0.00613
O4 0.01080 0.00254 0.01479
O5 -0.00273 -0.00187 -0.00141
O6 -0.01326 0.00713 0.01413
O7 -0.00160 0.00553 0.00057
O8 -0.00149 -0.00313 -0.00237
O9 0.00081 0.00402 -0.00074
O10 0.00143 -0.00396 -0.00063
O11 -0.00617 -0.01373 0.01268
O12 -0.00253 0.00305 -0.00106
Al1 -0.00406 -0.00087 0.00726
Al2 -0.00547 -0.00701 -0.00392
Al3 -0.00184 0.00167 0.00395
Al4 -0.00216 0.00453 -0.00233
Al5 0.00841 0.00020 0.00113
Al6 0.00650 0.00215 -0.00177
Al7 0.00401 -0.00411 0.00508
Al8 0.00141 0.00506 0.00097
Al9 -0.00196 0.01175 0.00232
Al10 0.00060 -0.00303 0.00245
Al11 -0.02189 -0.01735 0.14892
Al12 -0.00016 -0.00746 -0.00294
S1 0.00045 0.00219 0.00257
S2 -0.00146 -0.00422 -0.00580
S3 0.00025 -0.00131 0.00314
S4 0.00118 -0.00021 -0.00321
S5 -0.00121 -0.00036 0.00199
S6 -0.00348 -0.00121 -0.00743
S7 -0.00078 -0.00178 0.00130
S8 -0.00040 -0.00215 -0.00449
S9 0.00112 -0.00039 0.00001
S10 0.00008 -0.00394 -0.00455
S11 -0.00012 0.00086 0.00317
S12 0.03536 0.03594 -0.20730
Cl1 0.00170 -0.00024 0.00230
Cl2 -0.00066 -0.00139 0.00180
Cl3 -0.00622 -0.00170 0.00737
Cl4 0.00016 0.00106 0.00354
Cl5 0.00018 0.00089 0.00028
Cl6 0.00019 -0.00086 -0.00054
Cl7 -0.00143 0.00063 0.00167
Cl8 0.00095 -0.00224 -0.00278
Cl9 0.00054 0.00026 0.00181
Cl10 0.00212 0.00109 0.00034
Cl11 -0.00069 -0.00058 0.00212
Cl12 0.00559 0.00129 0.00177
Ca1 -0.00017 0.00068 0.00052
Ca2 -0.00068 -0.00101 -0.00246
Ca3 -0.00039 0.00140 -0.00511
Ca4 0.00033 -0.00289 -0.00312
Ca5 -0.00268 -0.00617 0.01109
Ca6 0.00348 0.00099 0.00054
Ca7 -0.00128 -0.00175 0.00585
Ca8 -0.00111 -0.00193 -0.00235
Ca9 -0.00183 0.00093 0.00742
Ca10 -0.00013 -0.00053 -0.00147
Ca11 0.00131 0.00314 0.00104
Ca12 0.00062 0.00079 -0.00086

S12 moved by 0.00206 0.00226 -0.01468
O1 -0.00219 0.00195 0.00168
O2 0.00028 -0.00014 0.00236
O3 0.00212 0.00323 -0.00210
O4 -0.00691 0.00105 -0.01551
O5 -0.00325 0.00236 -0.00081
O6 0.01290 -0.00896 -0.01447
O7 -0.00145 -0.00057 0.00465
O8 0.00093 0.00173 -0.00112
O9 -0.00110 -0.00457 0.00081
O10 -0.00329 0.00351 0.00129
O11 0.00853 0.01250 -0.01292
O12 -0.00094 -0.00062 0.00148
Al1 -0.00176 0.00240 -0.00585
Al2 0.00080 0.00645 0.00282
Al3 0.00054 -0.00331 -0.00397
Al4 0.00555 -0.00673 0.00512
Al5 -0.00573 -0.00108 -0.00738
Al6 -0.00424 -0.00349 0.00775
Al7 0.00303 0.00047 -0.00555
Al8 0.00065 0.00138 0.00065
Al9 0.00293 -0.00967 -0.00407
Al10 0.00223 -0.00337 0.00142
Al11 0.02118 0.01904 -0.16273
Al12 0.00139 0.00804 0.00520
S1 -0.00089 0.00011 -0.00211
S2 0.00135 0.00338 0.00506
S3 -0.00032 0.00039 -0.00235
S4 -0.00016 0.00071 0.00201
S5 -0.00046 0.00037 -0.00377
S6 0.00345 -0.00147 0.00712
S7 -0.00084 -0.00147 0.00043
S8 -0.00026 -0.00006 0.00517
S9 0.00106 -0.00030 -0.00064
S10 0.00035 0.00235 0.00536
S11 -0.00016 -0.00105 -0.00190
S12 -0.03812 -0.03558 0.22071
Cl1 0.00230 -0.00114 -0.00043
Cl2 -0.00072 -0.00093 0.00194
Cl3 0.00126 0.00457 -0.00786
Cl4 0.00061 -0.00104 0.00284
Cl5 0.00076 0.00177 -0.00376
Cl6 0.00058 -0.00078 -0.00344
Cl7 -0.00242 0.00006 -0.00227
Cl8 -0.00109 0.00263 -0.00289
Cl9 0.00056 0.00068 -0.00064
Cl10 0.00097 -0.00226 -0.00114
Cl11 -0.00132 -0.00139 -0.00016
Cl12 -0.00298 0.00115 -0.00420
Ca1 -0.00023 0.00160 -0.00331
Ca2 -0.00057 -0.00124 0.00311
Ca3 0.00030 0.00271 -0.00034
Ca4 -0.00119 0.00070 0.00668
Ca5 0.00576 0.00354 -0.00956
Ca6 0.00343 -0.00001 0.00431
Ca7 0.00042 -0.00136 -0.00737
Ca8 -0.00130 -0.00191 0.00326
Ca9 -0.00327 0.00089 -0.01200
Ca10 0.00020 0.00095 0.00137
Ca11 0.00017 0.00026 -0.00127
Ca12 0.00051 0.00162 0.00326

Cl1 moved by 0.01500 0.00000 0.00000
O1 -0.00281 0.00045 0.00132
O2 -0.00024 -0.00073 -0.00098
O3 0.00311 0.00258 -0.00410
O4 0.00187 0.00128 -0.00091
O5 -0.00216 0.00074 -0.00188
O6 -0.00044 -0.00109 -0.00050
O7 -0.00130 0.00244 0.00202
O8 -0.00070 -0.00049 -0.00236
O9 -0.00012 0.00028 -0.00083
O10 -0.00085 -0.00047 0.00008
O11 0.00117 -0.00082 -0.00028
O12 -0.00151 0.00145 -0.00008
Al1 -0.00266 0.00043 0.00138
Al2 -0.00255 -0.00044 0.00091
Al3 -0.00055 -0.00073 0.00064
Al4 0.00165 -0.00053 0.00158
Al5 0.00140 -0.00012 -0.00246
Al6 0.00119 -0.00071 0.00333
Al7 0.00340 -0.00182 0.00049
Al8 0.00164 0.00263 0.00236
Al9 0.00035 0.00110 -0.00022
Al10 0.00031 -0.00368 0.00156
Al11 -0.00109 0.00034 -0.00033
Al12 0.00097 -0.00009 0.00220
S1 -0.00177 0.00095 -0.00126
S2 -0.00008 -0.00037 -0.00082
S3 -0.00001 -0.00097 0.00052
S4 0.00054 0.00023 -0.00123
S5 -0.00083 -0.00002 -0.00091
S6 -0.00003 -0.00152 -0.00059
S7 -0.00155 0.00044 -0.00246
S8 -0.00036 -0.00110 0.00010
S9 0.00217 -0.00142 0.00077
S10 0.00025 -0.00077 -0.00010
S11 0.00267 -0.00001 -0.00126
S12 -0.00053 0.00045 0.00027
Cl1 -0.05723 0.02513 0.01258
Cl2 0.00052 -0.00034 -0.00036
Cl3 -0.00232 0.00141 -0.00031
Cl4 0.00192 -0.00130 0.00183
Cl5 0.00010 0.00088 -0.00144
Cl6 0.00086 -0.00258 -0.00128
Cl7 -0.00165 0.00015 -0.00003
Cl8 0.00003 0.00017 -0.00179
Cl9 0.00169 -0.00112 0.00066
Cl10 0.00010 -0.00049 -0.00084
Cl11 0.01276 -0.00157 0.00341
Cl12 0.00119 0.00094 -0.00133
Ca1 -0.00110 0.00057 -0.00108
Ca2 -0.00097 -0.00104 -0.00008
Ca3 0.01802 -0.01199 -0.01547
Ca4 -0.00091 0.00005 0.00136
Ca5 0.00170 -0.00112 0.00099
Ca6 0.00205 0.00067 0.00179
Ca7 -0.00069 -0.00117 -0.00085
Ca8 -0.00048 -0.00053 0.00014
Ca9 -0.00241 0.00127 -0.00156
Ca10 0.01295 -0.00191 0.01624
Ca11 0.00148 0.00133 0.00063
Ca12 0.01187 -0.00522 -0.00919

Cl1 moved by -0.01500 0.00000 0.00000
O1 -0.00284 0.00068 0.00180
O2 0.00035 -0.00047 0.00071
O3 0.00309 0.00215 -0.00416
O4 0.00217 0.00234 0.00047
O5 -0.00381 -0.00027 -0.00035
O6 -0.00016 -0.00058 0.00044
O7 -0.00175 0.00256 0.00315
O8 0.00012 -0.00095 -0.00115
O9 -0.00017 -0.00079 0.00089
O10 -0.00097 -0.00004 0.00056
O11 0.00104 -0.00067 0.00033
O12 -0.00196 0.00099 0.00048
Al1 -0.00317 0.00110 0.00010
Al2 -0.00214 -0.00020 -0.00202
Al3 -0.00075 -0.00090 -0.00060
Al4 0.00169 -0.00161 0.00120
Al5 0.00137 -0.00074 -0.00367
Al6 0.00114 -0.00062 0.00261
Al7 0.00365 -0.00184 -0.00089
Al8 0.00044 0.00382 -0.00071
Al9 0.00059 0.00114 -0.00145
Al10 0.00250 -0.00272 0.00233
Al11 -0.00129 0.00002 -0.00167
Al12 0.00024 0.00061 0.00001
S1 0.00135 0.00136 0.00170
S2 -0.00007 -0.00055 0.00008
S3 -0.00007 0.00005 0.00029
S4 0.00050 0.00027 0.00001
S5 -0.00084 0.00003 -0.00085
S6 -0.00005 -0.00116 0.00015
S7 -0.00004 -0.00370 0.00418
S8 -0.00027 -0.00113 0.00055
S9 0.00000 0.00073 -0.00141
S10 0.00019 -0.00076 0.00086
S11 -0.00300 -0.00017 0.00258
S12 -0.00048 0.00057 0.00091
Cl1 0.06112 -0.02604 -0.01142
Cl2 -0.00190 -0.00198 0.00410
Cl3 -0.00256 0.00156 -0.00034
Cl4 -0.00112 0.00130 0.00455
Cl5 0.00083 0.00175 -0.00203
Cl6 -0.00011 0.00094 -0.00270
Cl7 -0.00219 0.00053 -0.00056
Cl8 -0.00017 0.00023 -0.00388
Cl9 -0.00060 0.00210 0.00052
Cl10 0.00296 -0.00067 0.00008
Cl11 -0.01468 -0.00048 -0.00138
Cl12 0.00138 0.00150 -0.00111
Ca1 0.00069 0.00170 -0.00173
Ca2 -0.00027 -0.00121 0.00071
Ca3 -0.01745 0.01533 0.00923
Ca4 0.00005 -0.00222 0.00217
Ca5 0.00166 -0.00135 0.00050
Ca6 0.00486 0.00034 0.00304
Ca7 -0.00033 -0.00152 -0.00093
Ca8 -0.00194 -0.00331 0.00076
Ca9 -0.00264 0.00057 -0.00295
Ca10 -0.01267 0.00227 -0.01567
Ca11 0.00001 0.00209 -0.00089
Ca12 -0.01156 0.00806 0.01238

Cl1 moved by -0.00317 0.01466 0.00001
O1 -0.00312 0.00107 0.00201
O2 -0.00007 -0.00105 -0.00025
O3 0.00305 0.00203 -0.00400
O4 0.00265 0.00288 0.00128
O5 -0.00295 0.00040 -0.00110
O6 -0.00017 -0.00042 0.00078
O7 -0.00217 0.00217 0.00411
O8 -0.00021 -0.00045 -0.00141
O9 0.00006 -0.00120 0.00139
O10 -0.00086 0.00022 0.00083
O11 0.00109 -0.00035 0.00039
O12 -0.00151 0.00041 0.00049
Al1 -0.00277 0.00157 0.00001
Al2 -0.00291 0.00042 -0.00390
Al3 -0.00055 -0.00096 -0.00067
Al4 0.00174 -0.00226 0.00077
Al5 0.00150 -0.00103 -0.00419
Al6 0.00132 -0.00109 0.00259
Al7 0.00357 -0.00103 -0.00078
Al8 0.00143 0.00279 0.00090
Al9 0.00041 0.00062 -0.00156
Al10 0.00135 -0.00265 0.00206
Al11 -0.00152 -0.00021 -0.00212
Al12 0.00017 0.00093 -0.00060
S1 0.00106 0.00213 0.00600
S2 -0.00012 -0.00060 0.00000
S3 -0.00003 0.00037 0.00024
S4 0.00048 0.00020 -0.00001
S5 -0.00082 0.00057 -0.00081
S6 -0.00014 -0.00100 0.00040
S7 -0.00016 -0.00205 -0.00109
S8 -0.00030 -0.00122 0.00062
S9 0.00119 -0.00071 -0.00054
S10 0.00024 -0.00078 0.00106
S11 -0.00174 -0.00027 0.00254
S12 -0.00040 0.00070 0.00115
Cl1 0.03927 -0.03129 -0.01784
Cl2 -0.00116 -0.00263 0.00297
Cl3 -0.00254 0.00170 -0.00038
Cl4 -0.00103 0.00138 0.00464
Cl5 0.00089 0.00536 -0.00235
Cl6 -0.00085 0.00214 -0.00264
Cl7 -0.00179 0.00129 -0.00060
Cl8 -0.00032 -0.00009 -0.00395
Cl9 -0.00028 0.00207 0.00067
Cl10 0.00229 0.00051 0.00277
Cl11 -0.00645 -0.00264 -0.00112
Cl12 0.00133 0.00170 -0.00115
Ca1 -0.00009 0.00234 -0.00218
Ca2 -0.00130 -0.00311 -0.00031
Ca3 -0.01661 0.01751 0.00974
Ca4 -0.00042 -0.00363 0.00230
Ca5 0.00168 -0.00145 0.00050
Ca6 0.00354 -0.00029 0.00377
Ca7 -0.00042 -0.00158 -0.00087
Ca8 -0.00120 -0.00474 0.00079
Ca9 -0.00218 0.00016 -0.00364
Ca10 -0.00581 0.00600 -0.00525
Ca11 0.00034 0.00236 -0.00059
Ca12 -0.00568 0.00679 0.00806

Cl1 moved by 0.00317 -0.01466 -0.00001
O1 -0.00253 0.00006 0.00111
O2 0.00018 -0.00016 -0.00004
O3 0.00315 0.00270 -0.00428
O4 0.00140 0.00074 -0.00171
O5 -0.00301 0.00008 -0.00115
O6 -0.00042 -0.00125 -0.00086
O7 -0.00088 0.00282 0.00107
O8 -0.00037 -0.00098 -0.00210
O9 -0.00033 0.00069 -0.00134
O10 -0.00097 -0.00072 -0.00019
O11 0.00112 -0.00114 -0.00035
O12 -0.00197 0.00203 -0.00010
Al1 -0.00306 -0.00004 0.00148
Al2 -0.00180 -0.00105 0.00279
Al3 -0.00076 -0.00068 0.00072
Al4 0.00160 0.00011 0.00201
Al5 0.00127 0.00017 -0.00193
Al6 0.00101 -0.00024 0.00336
Al7 0.00348 -0.00262 0.00040
Al8 0.00064 0.00366 0.00077
Al9 0.00052 0.00161 -0.00010
Al10 0.00146 -0.00375 0.00185
Al11 -0.00087 0.00057 0.00013
Al12 0.00105 -0.00041 0.00284
S1 -0.00147 0.00019 -0.00547
S2 -0.00003 -0.00033 -0.00074
S3 -0.00004 -0.00129 0.00058
S4 0.00055 0.00030 -0.00122
S5 -0.00085 -0.00055 -0.00094
S6 0.00006 -0.00168 -0.00085
S7 -0.00146 -0.00118 0.00279
S8 -0.00034 -0.00101 0.00003
S9 0.00098 0.00003 -0.00012
S10 0.00020 -0.00075 -0.00032
S11 0.00144 0.00008 -0.00125
S12 -0.00060 0.00032 0.00003
Cl1 -0.03580 0.03016 0.02035
Cl2 -0.00023 0.00032 0.00078
Cl3 -0.00235 0.00126 -0.00027
Cl4 0.00182 -0.00138 0.00174
Cl5 0.00006 -0.00262 -0.00112
Cl6 0.00164 -0.00381 -0.00134
Cl7 -0.00206 -0.00061 0.00001
Cl8 0.00017 0.00049 -0.00173
Cl9 0.00137 -0.00112 0.00051
Cl10 0.00078 -0.00170 -0.00359
Cl11 0.00448 0.00070 0.00310
Cl12 0.00123 0.00075 -0.00129
Ca1 -0.00031 -0.00007 -0.00063
Ca2 0.00004 0.00087 0.00093
Ca3 0.01738 -0.01387 -0.01601
Ca4 -0.00046 0.00146 0.00125
Ca5 0.00168 -0.00102 0.00099
Ca6 0.00337 0.00126 0.00106
Ca7 -0.00061 -0.00111 -0.00090
Ca8 -0.00121 0.00090 0.00010
Ca9 -0.00287 0.00169 -0.00085
Ca10 0.00585 -0.00549 0.00506
Ca11 0.00114 0.00105 0.00034
Ca12 0.00650 -0.00437 -0.00542

Cl1 moved by -0.00206 -0.00226 0.01468
O1 -0.00306 0.00079 0.00266
O2 0.00058 0.00006 0.00251
O3 0.00249 0.00198 -0.00215
O4 0.00273 0.00292 0.00188
O5 -0.00376 -0.00151 0.00214
O6 -0.00012 0.00001 0.00172
O7 -0.00229 0.00250 0.00489
O8 0.00032 -0.00160 0.00007
O9 -0.00020 -0.00080 0.00225
O10 -0.00087 -0.00012 0.00176
O11 0.00083 -0.00074 0.00128
O12 -0.00147 0.00160 0.00212
Al1 -0.00299 0.00087 -0.00242
Al2 -0.00263 -0.00016 -0.00477
Al3 -0.00049 -0.00041 -0.00308
Al4 0.00168 -0.00202 0.00009
Al5 0.00136 -0.00111 -0.00549
Al6 0.00146 -0.00033 0.00189
Al7 0.00364 -0.00222 -0.00345
Al8 -0.00030 0.00476 -0.00356
Al9 0.00050 0.00162 -0.00397
Al10 0.00203 -0.00330 -0.00138
Al11 -0.00139 -0.00018 -0.00347
Al12 0.00034 0.00004 -0.00191
S1 0.00035 0.00403 0.00528
S2 0.00002 -0.00052 0.00138
S3 -0.00006 -0.00015 -0.00023
S4 0.00036 0.00034 0.00144
S5 -0.00074 -0.00031 -0.00120
S6 -0.00016 -0.00094 0.00116
S7 -0.00209 -0.00575 0.00795
S8 -0.00054 -0.00126 0.00214
S9 0.00242 -0.00251 0.00129
S10 0.00018 -0.00051 0.00267
S11 -0.00028 0.00144 0.00265
S12 -0.00037 0.00056 0.00195
Cl1 0.01765 -0.01674 -0.07422
Cl2 -0.00259 -0.00183 0.00487
Cl3 -0.00245 0.00142 -0.00024
Cl4 -0.00097 0.00173 0.00451
Cl5 0.00050 0.00114 -0.00302
Cl6 0.00021 0.00054 -0.00387
Cl7 -0.00205 0.00045 -0.00143
Cl8 0.00076 -0.00127 0.00006
Cl9 0.00029 0.00123 -0.00063
Cl10 0.00203 0.00197 0.00386
Cl11 -0.00333 -0.00166 -0.00296
Cl12 0.00128 0.00148 -0.00095
Ca1 -0.00046 0.00080 -0.00409
Ca2 -0.00079 -0.00259 0.00236
Ca3 -0.00957 0.01025 0.00879
Ca4 -0.00022 -0.00204 0.00305
Ca5 0.00168 -0.00121 -0.00016
Ca6 0.00415 0.00178 0.00514
Ca7 -0.00084 -0.00035 -0.00217
Ca8 -0.00161 -0.00270 0.00238
Ca9 -0.00190 -0.00007 -0.00460
Ca10 0.01285 0.00043 0.03242
Ca11 0.00078 0.00219 -0.00292
Ca12 -0.01291 0.00805 0.01771

Cl1 moved by 0.00206 0.00226 -0.01468
O1 -0.00259 0.00035 0.00045
O2 -0.00047 -0.00126 -0.00278
O3 0.00370 0.00275 -0.00612
O4 0.00131 0.00070 -0.00232
O5 -0.00222 0.00197 -0.00436
O6 -0.00048 -0.00168 -0.00179
O7 -0.00076 0.00250 0.00029
O8 -0.00090 0.00016 -0.00358
O9 -0.00008 0.00030 -0.00220
O10 -0.00096 -0.00039 -0.00113
O11 0.00137 -0.00076 -0.00124
O12 -0.00201 0.00084 -0.00173
Al1 -0.00284 0.00065 0.00391
Al2 -0.00208 -0.00047 0.00367
Al3 -0.00082 -0.00122 0.00314
Al4 0.00165 -0.00012 0.00270
Al5 0.00141 0.00025 -0.00063
Al6 0.00088 -0.00099 0.00406
Al7 0.00341 -0.00144 0.00306
Al8 0.00235 0.00170 0.00521
Al9 0.00044 0.00062 0.00231
Al10 0.00079 -0.00311 0.00527
Al11 -0.00099 0.00054 0.00148
Al12 0.00088 0.00047 0.00415
S1 -0.00078 -0.00168 -0.00477
S2 -0.00017 -0.00040 -0.00213
S3 -0.00001 -0.00077 0.00102
S4 0.00067 0.00015 -0.00266
S5 -0.00093 0.00032 -0.00057
S6 0.00008 -0.00174 -0.00160
S7 0.00044 0.00242 -0.00609
S8 -0.00010 -0.00096 -0.00149
S9 -0.00023 0.00180 -0.00193
S10 0.00026 -0.00102 -0.00192
S11 0.00001 -0.00161 -0.00137
S12 -0.00064 0.00045 -0.00077
Cl1 -0.01438 0.01552 0.07435
Cl2 0.00125 -0.00050 -0.00114
Cl3 -0.00244 0.00155 -0.00041
Cl4 0.00177 -0.00172 0.00189
Cl5 0.00044 0.00150 -0.00045
Cl6 0.00055 -0.00217 -0.00009
Cl7 -0.00179 0.00024 0.00084
Cl8 -0.00094 0.00170 -0.00580
Cl9 0.00081 -0.00029 0.00180
Cl10 0.00104 -0.00320 -0.00470
Cl11 0.00129 -0.00028 0.00492
Cl12 0.00129 0.00097 -0.00148
Ca1 0.00006 0.00149 0.00128
Ca2 -0.00047 0.00035 -0.00171
Ca3 0.00998 -0.00661 -0.01456
Ca4 -0.00064 -0.00013 0.00046
Ca5 0.00168 -0.00126 0.00164
Ca6 0.00276 -0.00080 -0.00027
Ca7 -0.00018 -0.00235 0.00040
Ca8 -0.00081 -0.00113 -0.00146
Ca9 -0.00316 0.00193 0.00010
Ca10 -0.01170 -0.00005 -0.03100
Ca11 0.00071 0.00122 0.00268
Ca12 0.01327 -0.00522 -0.01486

Cl2 moved by 0.01500 0.00000 0.00000
O1 -0.00278 0.00053 0.00143
O2 -0.00020 -0.00060 -0.00029
O3 0.00323 0.00244 -0.00432
O4 0.00197 0.00177 -0.00035
O5 -0.00303 0.00042 -0.00143
O6 -0.00026 -0.00097 -0.00003
O7 -0.00166 0.00245 0.00257
O8 -0.00038 -0.00070 -0.00221
O9 -0.00003 -0.00013 -0.00034
O10 -0.00085 -0.00033 0.00025
O11 0.00108 -0.00096 -0.00018
O12 -0.00165 0.00131 0.00029
Al1 -0.00309 0.00099 0.00121
Al2 -0.00224 -0.00040 -0.00027
Al3 -0.00121 -0.00082 0.00059
Al4 0.00163 -0.00101 0.00162
Al5 0.00145 -0.00019 -0.00301
Al6 0.00116 -0.00052 0.00324
Al7 0.00392 -0.00192 -0.00064
Al8 0.00112 0.00301 0.00116
Al9 0.00099 0.00130 -0.00044
Al10 0.00132 -0.00335 0.00213
Al11 -0.00116 0.00032 -0.00095
Al12 0.00047 0.00026 0.00117
S1 -0.00025 0.00110 0.00002
S2 -0.00110 0.00000 -0.00195
S3 -0.00005 -0.00046 0.00024
S4 -0.00108 0.00022 -0.00179
S5 -0.00084 0.00000 -0.00099
S6 -0.00008 -0.00158 -0.00028
S7 -0.00077 -0.00149 0.00060
S8 0.00019 -0.00232 0.00077
S9 0.00103 -0.00032 -0.00036
S10 0.00218 -0.00027 -0.00097
S11 -0.00013 -0.00011 0.00057
S12 -0.00045 0.00052 0.00063
Cl1 0.00321 -0.00090 -0.00088
Cl2 -0.04286 -0.00581 0.00403
Cl3 -0.00279 0.00179 -0.00029
Cl4 -0.00075 -0.00429 0.00371
Cl5 0.00041 0.00128 -0.00167
Cl6 -0.00007 0.00047 -0.00258
Cl7 -0.00181 0.00040 -0.00026
Cl8 0.01190 0.00122 -0.00357
Cl9 0.00061 0.00060 0.00075
Cl10 0.00473 0.00154 0.00036
Cl11 -0.00159 -0.00162 0.00211
Cl12 0.00104 0.00093 -0.00128
Ca1 0.00684 -0.00434 -0.00410
Ca2 -0.00044 -0.00110 0.00038
Ca3 0.01000 0.01325 -0.01120
Ca4 -0.00032 -0.00054 0.00088
Ca5 0.00198 -0.00085 0.00071
Ca6 0.00346 0.00070 0.00249
Ca7 -0.00120 -0.00217 -0.00013
Ca8 -0.00151 -0.00217 0.00059
Ca9 -0.00181 0.00040 -0.00306
Ca10 0.00065 0.00008 0.00051
Ca11 0.01214 0.00162 0.01361
Ca12 -0.00024 0.00137 0.00119

Cl2 moved by -0.01500 0.00000 0.00000
O1 -0.00287 0.00061 0.00168
O2 0.00031 -0.00060 0.00002
O3 0.00296 0.00229 -0.00395
O4 0.00207 0.00185 -0.00009
O5 -0.00294 0.00005 -0.00081
O6 -0.00034 -0.00071 -0.00004
O7 -0.00139 0.00254 0.00261
O8 -0.00020 -0.00074 -0.00130
O9 -0.00025 -0.00037 0.00039
O10 -0.00099 -0.00018 0.00038
O11 0.00113 -0.00054 0.00021
O12 -0.00183 0.00113 0.00010
Al1 -0.00275 0.00053 0.00028
Al2 -0.00247 -0.00024 -0.00083
Al3 -0.00009 -0.00080 -0.00055
Al4 0.00171 -0.00114 0.00116
Al5 0.00132 -0.00068 -0.00311
Al6 0.00116 -0.00080 0.00271
Al7 0.00313 -0.00174 0.00026
Al8 0.00094 0.00345 0.00049
Al9 -0.00004 0.00094 -0.00120
Al10 0.00150 -0.00306 0.00177
Al11 -0.00122 0.00004 -0.00104
Al12 0.00075 0.00026 0.00108
S1 -0.00018 0.00122 0.00045
S2 0.00094 -0.00092 0.00123
S3 -0.00002 -0.00047 0.00057
S4 0.00210 0.00029 0.00062
S5 -0.00083 0.00001 -0.00077
S6 0.00000 -0.00109 -0.00017
S7 -0.00084 -0.00177 0.00113
S8 -0.00082 0.00010 -0.00012
S9 0.00116 -0.00037 -0.00028
S10 -0.00171 -0.00127 0.00169
S11 -0.00015 -0.00007 0.00071
S12 -0.00056 0.00050 0.00055
Cl1 0.00080 -0.00048 0.00277
Cl2 0.04107 0.00407 0.00074
Cl3 -0.00210 0.00117 -0.00035
Cl4 0.00149 0.00435 0.00268
Cl5 0.00053 0.00137 -0.00180
Cl6 0.00083 -0.00210 -0.00140
Cl7 -0.00203 0.00028 -0.00033
Cl8 -0.01195 -0.00075 -0.00217
Cl9 0.00049 0.00034 0.00043
Cl10 -0.00165 -0.00276 -0.00113
Cl11 -0.00043 -0.00034 -0.00015
Cl12 0.00153 0.00152 -0.00115
Ca1 -0.00656 0.00615 0.00083
Ca2 -0.00082 -0.00114 0.00026
Ca3 -0.01001 -0.00938 0.00590
Ca4 -0.00055 -0.00164 0.00266
Ca5 0.00138 -0.00162 0.00077
Ca6 0.00346 0.00029 0.00236
Ca7 0.00019 -0.00055 -0.00163
Ca8 -0.00090 -0.00166 0.00031
Ca9 -0.00326 0.00145 -0.00145
Ca10 -0.00058 0.00034 -0.00061
Ca11 -0.01102 0.00186 -0.01461
Ca12 0.00138 0.00104 0.00120

Cl2 moved by -0.00317 0.01466 0.00001
O1 -0.00280 0.00086 0.00142
O2 -0.00028 -0.00160 -0.00129
O3 0.00315 0.00098 -0.00453
O4 0.00192 0.00221 -0.00047
O5 -0.00298 -0.00008 -0.00107
O6 -0.00028 -0.00043 -0.00024
O7 -0.00150 0.00308 0.00200
O8 -0.00008 -0.00087 -0.00124
O9 0.00010 0.00026 -0.00159
O10 -0.00118 -0.00010 0.00046
O11 0.00121 -0.00035 -0.00012
O12 -0.00192 0.00085 -0.00053
Al1 -0.00296 0.00293 0.00350
Al2 -0.00222 -0.00090 0.00020
Al3 0.00011 -0.00022 -0.00090
Al4 0.00169 -0.00142 0.00162
Al5 0.00129 -0.00131 -0.00292
Al6 0.00110 -0.00094 0.00309
Al7 0.00372 -0.00157 0.00140
Al8 0.00103 0.00395 0.00141
Al9 0.00026 0.00083 -0.00101
Al10 0.00145 -0.00261 0.00260
Al11 -0.00122 -0.00031 -0.00062
Al12 0.00028 -0.00002 0.00193
S1 -0.00028 0.00111 -0.00009
S2 0.00047 0.00030 -0.00562
S3 -0.00005 -0.00027 0.00019
S4 0.00064 -0.00012 0.00356
S5 -0.00084 0.00017 -0.00100
S6 -0.00026 -0.00056 -0.00010
S7 -0.00090 -0.00172 0.00045
S8 -0.00060 -0.00050 -0.00060
S9 0.00108 -0.00044 -0.00084
S10 -0.00101 -0.00166 0.00147
S11 -0.00005 -0.00022 0.00025
S12 -0.00021 0.00140 0.00053
Cl1 0.00255 -0.00194 0.00058
Cl2 0.00333 -0.05524 0.01672
Cl3 -0.00279 0.00536 0.00003
Cl4 -0.00237 0.01259 0.00316
Cl5 0.00045 0.00199 -0.00168
Cl6 0.00005 0.00111 -0.00321
Cl7 -0.00210 0.00080 -0.00050
Cl8 -0.00226 -0.00134 -0.00362
Cl9 0.00070 0.00071 0.00094
Cl10 0.00309 0.00009 0.00047
Cl11 -0.00166 -0.00143 -0.00103
Cl12 0.00180 0.00271 -0.00069
Ca1 -0.00782 0.01358 0.00199
Ca2 -0.00054 -0.00147 0.00002
Ca3 0.00940 0.02861 -0.01858
Ca4 0.00045 -0.00491 0.00205
Ca5 0.00239 -0.00378 0.00126
Ca6 0.00376 0.00027 0.00318
Ca7 -0.00196 -0.00377 -0.00031
Ca8 -0.00147 -0.00300 0.00063
Ca9 -0.00335 -0.00060 -0.00437
Ca10 -0.00024 0.00068 0.00050
Ca11 -0.00002 0.00626 -0.00038
Ca12 0.00072 0.00208 0.00143

Cl2 moved by 0.00317 -0.01466 -0.00001
O1 -0.00285 0.00028 0.00169
O2 0.00039 0.00039 0.00102
O3 0.00305 0.00373 -0.00374
O4 0.00212 0.00141 0.00004
O5 -0.00298 0.00055 -0.00116
O6 -0.00032 -0.00124 0.00017
O7 -0.00155 0.00191 0.00318
O8 -0.00049 -0.00057 -0.00226
O9 -0.00038 -0.00076 0.00163
O10 -0.00065 -0.00040 0.00019
O11 0.00099 -0.00114 0.00017
O12 -0.00156 0.00159 0.00092
Al1 -0.00287 -0.00139 -0.00201
Al2 -0.00249 0.00026 -0.00132
Al3 -0.00141 -0.00140 0.00091
Al4 0.00165 -0.00073 0.00114
Al5 0.00148 0.00045 -0.00321
Al6 0.00123 -0.00038 0.00284
Al7 0.00334 -0.00209 -0.00180
Al8 0.00103 0.00251 0.00023
Al9 0.00068 0.00141 -0.00067
Al10 0.00137 -0.00379 0.00128
Al11 -0.00117 0.00066 -0.00137
Al12 0.00094 0.00053 0.00031
S1 -0.00015 0.00121 0.00057
S2 -0.00062 -0.00123 0.00483
S3 -0.00002 -0.00065 0.00063
S4 0.00039 0.00063 -0.00476
S5 -0.00083 -0.00016 -0.00076
S6 0.00017 -0.00211 -0.00034
S7 -0.00072 -0.00154 0.00128
S8 -0.00003 -0.00175 0.00125
S9 0.00110 -0.00025 0.00021
S10 0.00146 0.00013 -0.00072
S11 -0.00022 0.00003 0.00103
S12 -0.00080 -0.00038 0.00064
Cl1 0.00146 0.00057 0.00130
Cl2 -0.00478 0.05424 -0.01354
Cl3 -0.00208 -0.00229 -0.00069
Cl4 0.00325 -0.01295 0.00324
Cl5 0.00049 0.00066 -0.00178
Cl6 0.00071 -0.00275 -0.00076
Cl7 -0.00174 -0.00011 -0.00009
Cl8 0.00206 0.00170 -0.00205
Cl9 0.00041 0.00024 0.00023
Cl10 -0.00001 -0.00126 -0.00127
Cl11 -0.00035 -0.00053 0.00300
Cl12 0.00076 -0.00027 -0.00175
Ca1 0.00798 -0.01153 -0.00515
Ca2 -0.00072 -0.00078 0.00061
Ca3 -0.01010 -0.02530 0.01401
Ca4 -0.00131 0.00273 0.00146
Ca5 0.00098 0.00130 0.00026
Ca6 0.00316 0.00071 0.00166
Ca7 0.00092 0.00107 -0.00145
Ca8 -0.00094 -0.00083 0.00027
Ca9 -0.00170 0.00242 -0.00014
Ca10 0.00032 -0.00026 -0.00061
Ca11 0.00155 -0.00282 0.00019
Ca12 0.00041 0.00033 0.00095

Cl2 moved by -0.00206 -0.00226 0.01468
O1 -0.00295 0.00045 0.00278
O2 0.00074 0.00001 0.00223
O3 0.00213 0.00229 -0.00166
O4 0.00234 0.00188 0.00112
O5 -0.00305 -0.00032 0.00072
O6 -0.00007 -0.00070 0.00120
O7 -0.00180 0.00199 0.00429
O8 0.00064 -0.00077 0.00108
O9 -0.00059 -0.00131 0.00305
O10 -0.00143 0.00063 0.00250
O11 0.00080 -0.00037 0.00135
O12 -0.00137 0.00128 0.00193
Al1 -0.00272 -0.00029 -0.00368
Al2 -0.00245 0.00024 -0.00340
Al3 0.00065 -0.00018 -0.00452
Al4 0.00177 -0.00154 -0.00111
Al5 0.00125 -0.00004 -0.00483
Al6 0.00092 -0.00115 0.00056
Al7 0.00300 -0.00176 -0.00295
Al8 0.00066 0.00364 -0.00252
Al9 0.00060 0.00093 -0.00348
Al10 0.00145 -0.00332 -0.00112
Al11 -0.00136 0.00003 -0.00226
Al12 0.00094 0.00066 -0.00172
S1 0.00003 0.00150 0.00191
S2 -0.00083 -0.00344 0.00643
S3 -0.00006 -0.00056 0.00181
S4 -0.00099 0.00331 0.00694
S5 -0.00070 0.00010 0.00043
S6 0.00001 -0.00097 0.00001
S7 -0.00059 -0.00227 0.00299
S8 0.00050 -0.00277 0.00126
S9 0.00126 -0.00063 0.00181
S10 0.00058 0.00082 0.00165
S11 -0.00038 0.00016 0.00246
S12 -0.00069 0.00011 0.00047
Cl1 -0.00049 0.00016 0.00412
Cl2 0.00801 0.02442 -0.06186
Cl3 -0.00204 0.00031 -0.00172
Cl4 0.00170 -0.00225 0.00001
Cl5 0.00054 0.00131 -0.00176
Cl6 0.00105 -0.00384 -0.00057
Cl7 -0.00188 -0.00004 -0.00027
Cl8 -0.00165 0.00002 -0.00466
Cl9 0.00055 0.00103 0.00097
Cl10 -0.00075 -0.00116 -0.00391
Cl11 0.00072 -0.00220 0.00608
Cl12 0.00086 0.00047 -0.00231
Ca1 -0.00491 0.00319 0.00843
Ca2 -0.00054 -0.00151 -0.00061
Ca3 -0.01042 -0.01931 0.01698
Ca4 -0.00097 0.00021 0.00348
Ca5 0.00136 0.00055 0.00205
Ca6 0.00295 0.00178 0.00064
Ca7 0.00030 0.00042 0.00098
Ca8 -0.00086 -0.00156 -0.00064
Ca9 -0.00294 -0.00005 0.00042
Ca10 0.00029 0.00006 -0.00309
Ca11 0.01055 0.00077 0.02103
Ca12 0.00031 -0.00035 -0.00154

Cl2 moved by 0.00206 0.00226 -0.01468
O1 -0.00270 0.00069 0.00034
O2 -0.00063 -0.00121 -0.00249
O3 0.00406 0.00243 -0.00659
O4 0.00171 0.00174 -0.00155
O5 -0.00292 0.00078 -0.00294
O6 -0.00053 -0.00096 -0.00126
O7 -0.00126 0.00300 0.00090
O8 -0.00122 -0.00066 -0.00459
O9 0.00031 0.00081 -0.00301
O10 -0.00038 -0.00114 -0.00186
O11 0.00140 -0.00113 -0.00130
O12 -0.00210 0.00116 -0.00152
Al1 -0.00311 0.00184 0.00517
Al2 -0.00226 -0.00088 0.00228
Al3 -0.00196 -0.00145 0.00455
Al4 0.00156 -0.00060 0.00388
Al5 0.00152 -0.00082 -0.00131
Al6 0.00142 -0.00017 0.00538
Al7 0.00406 -0.00190 0.00254
Al8 0.00140 0.00282 0.00414
Al9 0.00033 0.00130 0.00179
Al10 0.00136 -0.00308 0.00500
Al11 -0.00102 0.00032 0.00026
Al12 0.00028 -0.00015 0.00395
S1 -0.00045 0.00083 -0.00142
S2 0.00068 0.00260 -0.00732
S3 -0.00001 -0.00037 -0.00100
S4 0.00203 -0.00288 -0.00825
S5 -0.00097 -0.00009 -0.00219
S6 -0.00009 -0.00170 -0.00044
S7 -0.00102 -0.00100 -0.00125
S8 -0.00114 0.00055 -0.00059
S9 0.00093 -0.00007 -0.00244
S10 -0.00015 -0.00236 -0.00087
S11 0.00010 -0.00034 -0.00117
S12 -0.00032 0.00090 0.00072
Cl1 0.00446 -0.00154 -0.00220
Cl2 -0.00822 -0.02528 0.06614
Cl3 -0.00284 0.00264 0.00108
Cl4 -0.00093 0.00236 0.00636
Cl5 0.00040 0.00134 -0.00172
Cl6 -0.00027 0.00217 -0.00339
Cl7 -0.00197 0.00071 -0.00033
Cl8 0.00151 0.00037 -0.00098
Cl9 0.00055 -0.00008 0.00020
Cl10 0.00383 0.00000 0.00309
Cl11 -0.00269 0.00019 -0.00401
Cl12 0.00171 0.00198 -0.00012
Ca1 0.00483 -0.00115 -0.01140
Ca2 -0.00072 -0.00074 0.00125
Ca3 0.00971 0.02210 -0.02166
Ca4 0.00009 -0.00239 0.00009
Ca5 0.00200 -0.00302 -0.00059
Ca6 0.00396 -0.00077 0.00420
Ca7 -0.00132 -0.00310 -0.00278
Ca8 -0.00154 -0.00227 0.00155
Ca9 -0.00212 0.00189 -0.00495
Ca10 -0.00021 0.00035 0.00296
Ca11 -0.00993 0.00270 -0.02227
Ca12 0.00082 0.00274 0.00392

Cl3 moved by 0.01500 0.00000 0.00000
O1 -0.00279 0.00072 0.00161
O2 -0.00009 -0.00113 -0.00115
O3 0.00327 0.00198 -0.00455
O4 0.00153 0.00193 -0.00105
O5 -0.00300 0.00021 -0.00141
O6 0.00020 -0.00083 -0.00049
O7 -0.00143 0.00301 0.00213
O8 -0.00028 -0.00089 -0.00199
O9 -0.00009 -0.00007 -0.00063
O10 -0.00114 -0.00037 -0.00002
O11 0.00169 -0.00026 -0.00088
O12 -0.00188 0.00109 -0.00018
Al1 -0.00341 0.00112 0.00211
Al2 -0.00217 -0.00040 0.00015
Al3 -0.00049 -0.00045 0.00016
Al4 0.00191 -0.00131 0.00207
Al5 0.00096 -0.00132 -0.00346
Al6 0.00086 -0.00058 0.00354
Al7 0.00401 -0.00194 0.00099
Al8 0.00107 0.00356 0.00148
Al9 0.00059 0.00081 -0.00038
Al10 0.00146 -0.00303 0.00253
Al11 -0.00155 0.00031 0.00062
Al12 0.00053 0.00027 0.00175
S1 -0.00026 0.00125 -0.00020
S2 -0.00148 -0.00091 -0.00194
S3 -0.00007 -0.00041 -0.00023
S4 0.00054 -0.00027 -0.00053
S5 -0.00081 0.00002 -0.00136
S6 0.00104 -0.00234 0.00077
S7 -0.00085 -0.00169 0.00053
S8 0.00204 -0.00102 -0.00147
S9 0.00107 -0.00047 -0.00069
S10 0.00024 -0.00077 0.00035
S11 -0.00020 -0.00006 0.00042
S12 -0.00062 0.00221 -0.00298
Cl1 0.00212 -0.00076 0.00095
Cl2 -0.00104 -0.00159 0.00217
Cl3 -0.06047 0.02690 0.01363
Cl4 0.00086 -0.00175 0.00390
Cl5 0.00171 0.00215 -0.00400
Cl6 0.00184 -0.00209 -0.00333
Cl7 -0.00338 0.00039 -0.00081
Cl8 0.00108 -0.00137 -0.00279
Cl9 0.00070 0.00042 0.00170
Cl10 0.00181 -0.00077 -0.00013
Cl11 -0.00110 -0.00126 0.00088
Cl12 0.01493 0.00050 0.00117
Ca1 0.00052 0.00254 -0.00173
Ca2 0.00014 -0.00151 0.00109
Ca3 -0.00053 0.00318 -0.00313
Ca4 0.01690 -0.01442 -0.01019
Ca5 0.01340 -0.00378 0.01472
Ca6 0.00358 0.00085 0.00311
Ca7 0.01167 -0.00760 -0.01162
Ca8 -0.00209 -0.00248 0.00079
Ca9 -0.00391 0.00110 -0.00292
Ca10 0.00006 0.00031 0.00019
Ca11 0.00043 0.00169 -0.00054
Ca12 0.00038 0.00138 0.00124

Cl3 moved by -0.01500 0.00000 0.00000
O1 -0.00287 0.00042 0.00151
O2 0.00022 -0.00008 0.00087
O3 0.00292 0.00275 -0.00371
O4 0.00252 0.00169 0.00061
O5 -0.00296 0.00025 -0.00082
O6 -0.00080 -0.00083 0.00043
O7 -0.00161 0.00198 0.00304
O8 -0.00029 -0.00055 -0.00152
O9 -0.00019 -0.00043 0.00068
O10 -0.00069 -0.00014 0.00065
O11 0.00051 -0.00124 0.00092
O12 -0.00161 0.00135 0.00057
Al1 -0.00243 0.00041 -0.00063
Al2 -0.00255 -0.00024 -0.00126
Al3 -0.00081 -0.00118 -0.00011
Al4 0.00143 -0.00083 0.00071
Al5 0.00182 0.00045 -0.00267
Al6 0.00147 -0.00074 0.00241
Al7 0.00304 -0.00172 -0.00136
Al8 0.00100 0.00290 0.00017
Al9 0.00035 0.00143 -0.00129
Al10 0.00136 -0.00337 0.00136
Al11 -0.00084 0.00005 -0.00262
Al12 0.00070 0.00024 0.00050
S1 -0.00017 0.00107 0.00068
S2 0.00132 0.00000 0.00124
S3 0.00000 -0.00052 0.00104
S4 0.00050 0.00076 -0.00069
S5 -0.00086 -0.00001 -0.00041
S6 -0.00112 -0.00035 -0.00121
S7 -0.00077 -0.00157 0.00120
S8 -0.00263 -0.00121 0.00209
S9 0.00111 -0.00023 0.00005
S10 0.00020 -0.00076 0.00041
S11 -0.00008 -0.00011 0.00086
S12 -0.00041 -0.00119 0.00417
Cl1 0.00188 -0.00062 0.00094
Cl2 -0.00034 -0.00071 0.00158
Cl3 0.05567 -0.02444 -0.01361
Cl4 -0.00007 0.00177 0.00249
Cl5 -0.00077 0.00049 0.00055
Cl6 -0.00109 0.00046 -0.00063
Cl7 -0.00046 0.00027 0.00019
Cl8 -0.00121 0.00175 -0.00289
Cl9 0.00039 0.00052 -0.00053
Cl10 0.00127 -0.00041 -0.00066
Cl11 -0.00091 -0.00070 0.00110
Cl12 -0.01247 0.00204 -0.00366
Ca1 -0.00091 -0.00025 -0.00108
Ca2 -0.00140 -0.00074 -0.00045
Ca3 0.00044 0.00092 -0.00234
Ca4 -0.01841 0.01300 0.01448
Ca5 -0.01023 0.00138 -0.01386
Ca6 0.00333 0.00014 0.00174
Ca7 -0.01182 0.00450 0.00905
Ca8 -0.00031 -0.00136 0.00011
Ca9 -0.00114 0.00073 -0.00157
Ca10 0.00002 0.00011 -0.00030
Ca11 0.00103 0.00172 0.00029
Ca12 0.00076 0.00102 0.00114

Cl3 moved by -0.00317 0.01466 0.00001
O1 -0.00279 0.00040 0.00174
O2 0.00067 0.00026 0.00156
O3 0.00256 0.00354 -0.00299
O4 0.00197 0.00146 -0.00019
O5 -0.00300 0.00051 -0.00078
O6 -0.00005 -0.00151 -0.00029
O7 -0.00157 0.00166 0.00328
O8 -0.00010 -0.00028 -0.00129
O9 -0.00035 -0.00108 0.00145
O10 -0.00094 0.00018 0.00073
O11 0.00099 -0.00046 0.00024
O12 -0.00155 0.00131 0.00096
Al1 -0.00272 0.00018 -0.00248
Al2 -0.00245 0.00042 -0.00131
Al3 -0.00077 -0.00160 -0.00041
Al4 0.00166 -0.00109 0.00073
Al5 0.00128 0.00058 -0.00312
Al6 0.00100 -0.00094 0.00229
Al7 0.00298 -0.00158 -0.00195
Al8 0.00088 0.00255 -0.00024
Al9 0.00055 0.00073 -0.00127
Al10 0.00159 -0.00355 0.00090
Al11 -0.00101 0.00021 -0.00074
Al12 0.00092 0.00086 0.00042
S1 -0.00019 0.00101 0.00061
S2 0.00049 0.00112 0.00550
S3 -0.00003 -0.00057 0.00098
S4 0.00048 0.00109 -0.00073
S5 -0.00077 -0.00008 -0.00021
S6 0.00007 -0.00173 -0.00052
S7 -0.00070 -0.00144 0.00142
S8 -0.00158 -0.00131 0.00208
S9 0.00103 -0.00011 0.00032
S10 0.00023 -0.00020 0.00049
S11 -0.00013 -0.00019 0.00089
S12 0.00015 -0.00004 -0.00170
Cl1 0.00190 -0.00046 0.00090
Cl2 -0.00032 0.00278 0.00129
Cl3 0.03524 -0.02996 -0.01837
Cl4 -0.00085 0.00299 0.00258
Cl5 0.00001 -0.00018 -0.00066
Cl6 -0.00101 0.00053 -0.00054
Cl7 -0.00116 0.00138 0.00278
Cl8 -0.00086 0.00174 -0.00273
Cl9 0.00025 0.00019 -0.00059
Cl10 0.00168 0.00035 -0.00070
Cl11 -0.00096 -0.00051 0.00106
Cl12 -0.00444 -0.00040 -0.00334
Ca1 -0.00018 -0.00170 -0.00105
Ca2 -0.00103 -0.00042 -0.00014
Ca3 -0.00001 -0.00049 -0.00223
Ca4 -0.01809 0.01531 0.01532
Ca5 -0.00411 0.00468 -0.00483
Ca6 0.00377 -0.00027 0.00107
Ca7 -0.00583 0.00405 0.00493
Ca8 -0.00109 -0.00070 -0.00030
Ca9 -0.00245 0.00012 -0.00093
Ca10 0.00004 0.00001 -0.00028
Ca11 0.00000 -0.00027 -0.00085
Ca12 0.00067 0.00096 0.00121

Cl3 moved by 0.00317 -0.01466 -0.00001
O1 -0.00287 0.00073 0.00139
O2 -0.00056 -0.00146 -0.00183
O3 0.00363 0.00118 -0.00528
O4 0.00208 0.00216 -0.00023
O5 -0.00297 -0.00005 -0.00145
O6 -0.00055 -0.00016 0.00023
O7 -0.00148 0.00334 0.00190
O8 -0.00048 -0.00116 -0.00222
O9 0.00007 0.00058 -0.00140
O10 -0.00088 -0.00069 -0.00010
O11 0.00121 -0.00105 -0.00018
O12 -0.00193 0.00114 -0.00055
Al1 -0.00311 0.00134 0.00397
Al2 -0.00227 -0.00106 0.00020
Al3 -0.00054 -0.00002 0.00046
Al4 0.00168 -0.00105 0.00204
Al5 0.00149 -0.00144 -0.00303
Al6 0.00133 -0.00038 0.00364
Al7 0.00408 -0.00209 0.00155
Al8 0.00118 0.00391 0.00188
Al9 0.00038 0.00152 -0.00039
Al10 0.00123 -0.00285 0.00299
Al11 -0.00137 0.00015 -0.00129
Al12 0.00031 -0.00036 0.00181
S1 -0.00023 0.00131 -0.00013
S2 -0.00064 -0.00205 -0.00629
S3 -0.00004 -0.00035 -0.00017
S4 0.00056 -0.00060 -0.00050
S5 -0.00090 0.00008 -0.00155
S6 -0.00014 -0.00097 0.00009
S7 -0.00092 -0.00182 0.00032
S8 0.00096 -0.00091 -0.00143
S9 0.00115 -0.00058 -0.00096
S10 0.00021 -0.00133 0.00026
S11 -0.00015 0.00002 0.00040
S12 -0.00117 0.00105 0.00291
Cl1 0.00210 -0.00091 0.00099
Cl2 -0.00107 -0.00519 0.00247
Cl3 -0.03953 0.03267 0.01710
Cl4 0.00162 -0.00295 0.00382
Cl5 0.00093 0.00281 -0.00281
Cl6 0.00176 -0.00216 -0.00342
Cl7 -0.00268 -0.00070 -0.00334
Cl8 0.00072 -0.00135 -0.00295
Cl9 0.00085 0.00076 0.00177
Cl10 0.00140 -0.00153 -0.00010
Cl11 -0.00105 -0.00145 0.00092
Cl12 0.00698 0.00282 0.00089
Ca1 -0.00023 0.00398 -0.00174
Ca2 -0.00023 -0.00182 0.00077
Ca3 -0.00007 0.00459 -0.00325
Ca4 0.01635 -0.01701 -0.01097
Ca5 0.00748 -0.00724 0.00635
Ca6 0.00314 0.00126 0.00376
Ca7 0.00509 -0.00676 -0.00693
Ca8 -0.00131 -0.00313 0.00119
Ca9 -0.00259 0.00175 -0.00356
Ca10 0.00004 0.00040 0.00017
Ca11 0.00148 0.00368 0.00061
Ca12 0.00047 0.00145 0.00117

Cl3 moved by -0.00206 -0.00226 0.01468
O1 -0.00303 -0.00026 0.00366
O2 0.00057 0.00052 0.00224
O3 0.00246 0.00345 -0.00230
O4 0.00292 0.00167 0.00238
O5 -0.00310 0.00007 0.00005
O6 -0.00067 0.00005 0.00238
O7 -0.00201 0.00236 0.00449
O8 0.00007 -0.00065 -0.00044
O9 -0.00035 -0.00077 0.00238
O10 -0.00080 -0.00031 0.00161
O11 0.00033 -0.00233 0.00278
O12 -0.00120 0.00158 0.00200
Al1 -0.00273 0.00023 -0.00340
Al2 -0.00238 -0.00041 -0.00372
Al3 -0.00088 -0.00089 -0.00119
Al4 0.00175 -0.00025 -0.00176
Al5 0.00171 -0.00038 -0.00593
Al6 0.00119 -0.00020 -0.00031
Al7 0.00319 -0.00220 -0.00328
Al8 0.00086 0.00271 -0.00165
Al9 0.00032 0.00220 -0.00207
Al10 0.00140 -0.00362 -0.00036
Al11 -0.00148 0.00016 -0.00582
Al12 0.00058 -0.00012 -0.00200
S1 -0.00002 0.00102 0.00198
S2 -0.00006 0.00272 0.00501
S3 -0.00005 -0.00056 0.00249
S4 0.00047 0.00041 -0.00125
S5 -0.00078 0.00015 0.00133
S6 0.00129 -0.00354 0.00134
S7 -0.00062 -0.00163 0.00223
S8 -0.00031 0.00046 0.00223
S9 0.00107 -0.00012 0.00107
S10 0.00032 -0.00111 0.00007
S11 -0.00023 -0.00037 0.00245
S12 -0.00279 -0.00299 0.00827
Cl1 0.00201 -0.00076 0.00103
Cl2 -0.00066 -0.00133 0.00058
Cl3 0.01533 -0.01300 -0.07274
Cl4 0.00025 0.00137 0.00132
Cl5 -0.00150 0.00068 0.00130
Cl6 -0.00094 0.00088 -0.00070
Cl7 -0.00143 0.00288 0.00384
Cl8 -0.00035 0.00096 -0.00401
Cl9 0.00148 -0.00103 0.00362
Cl10 0.00140 -0.00052 -0.00155
Cl11 -0.00103 -0.00075 0.00124
Cl12 -0.00088 0.00051 -0.00519
Ca1 -0.00060 0.00035 0.00052
Ca2 -0.00061 -0.00063 -0.00251
Ca3 0.00018 0.00112 -0.00143
Ca4 -0.01062 0.00779 0.01392
Ca5 0.01205 -0.00194 0.02997
Ca6 0.00407 -0.00050 0.00014
Ca7 -0.01264 0.00411 0.01467
Ca8 -0.00148 -0.00233 -0.00221
Ca9 -0.00178 0.00234 0.00044
Ca10 0.00006 0.00028 -0.00095
Ca11 0.00048 0.00027 0.00184
Ca12 0.00022 0.00225 -0.00012

Cl3 moved by 0.00206 0.00226 -0.01468
O1 -0.00262 0.00140 -0.00054
O2 -0.00046 -0.00172 -0.00251
O3 0.00374 0.00128 -0.00596
O4 0.00112 0.00194 -0.00281
O5 -0.00287 0.00040 -0.00228
O6 0.00007 -0.00172 -0.00245
O7 -0.00104 0.00263 0.00070
O8 -0.00064 -0.00078 -0.00306
O9 0.00007 0.00026 -0.00232
O10 -0.00102 -0.00019 -0.00097
O11 0.00188 0.00085 -0.00274
O12 -0.00227 0.00086 -0.00160
Al1 -0.00310 0.00129 0.00488
Al2 -0.00234 -0.00022 0.00261
Al3 -0.00042 -0.00074 0.00123
Al4 0.00159 -0.00190 0.00453
Al5 0.00106 -0.00047 -0.00020
Al6 0.00113 -0.00113 0.00625
Al7 0.00387 -0.00146 0.00288
Al8 0.00120 0.00376 0.00329
Al9 0.00063 0.00002 0.00039
Al10 0.00141 -0.00278 0.00424
Al11 -0.00089 0.00022 0.00382
Al12 0.00064 0.00063 0.00423
S1 -0.00040 0.00130 -0.00149
S2 -0.00009 -0.00368 -0.00579
S3 -0.00002 -0.00037 -0.00168
S4 0.00056 0.00009 0.00004
S5 -0.00089 -0.00015 -0.00309
S6 -0.00137 0.00088 -0.00177
S7 -0.00100 -0.00163 -0.00050
S8 -0.00034 -0.00270 -0.00157
S9 0.00112 -0.00057 -0.00171
S10 0.00012 -0.00042 0.00069
S11 -0.00005 0.00019 -0.00116
S12 0.00184 0.00408 -0.00724
Cl1 0.00200 -0.00061 0.00085
Cl2 -0.00072 -0.00098 0.00317
Cl3 -0.01954 0.01570 0.07383
Cl4 0.00054 -0.00136 0.00507
Cl5 0.00240 0.00197 -0.00473
Cl6 0.00170 -0.00251 -0.00327
Cl7 -0.00241 -0.00215 -0.00438
Cl8 0.00020 -0.00055 -0.00165
Cl9 -0.00035 0.00195 -0.00237
Cl10 0.00167 -0.00067 0.00075
Cl11 -0.00098 -0.00122 0.00073
Cl12 0.00349 0.00191 0.00276
Ca1 0.00020 0.00193 -0.00334
Ca2 -0.00065 -0.00161 0.00314
Ca3 -0.00026 0.00298 -0.00402
Ca4 0.00925 -0.00949 -0.01009
Ca5 -0.00971 -0.00043 -0.02998
Ca6 0.00285 0.00149 0.00469
Ca7 0.01237 -0.00719 -0.01688
Ca8 -0.00093 -0.00151 0.00311
Ca9 -0.00327 -0.00048 -0.00498
Ca10 0.00002 0.00014 0.00084
Ca11 0.00099 0.00313 -0.00211
Ca12 0.00091 0.00016 0.00250

Cl4 moved by 0.01500 0.00000 0.00000
O1 -0.00268 0.00055 0.00147
O2 0.00006 -0.00059 -0.00025
O3 0.00297 0.00231 -0.00416
O4 0.00192 0.00178 -0.00039
O5 -0.00302 0.00043 -0.00148
O6 -0.00028 -0.00098 -0.00026
O7 -0.00147 0.00250 0.00249
O8 -0.00022 -0.00062 -0.00186
O9 -0.00014 -0.00024 -0.00010
O10 -0.00105 -0.00031 0.00006
O11 0.00114 -0.00088 -0.00021
O12 -0.00178 0.00120 0.00010
Al1 -0.00294 0.00081 0.00093
Al2 -0.00235 -0.00033 -0.00035
Al3 -0.00061 -0.00115 0.00026
Al4 0.00161 -0.00099 0.00170
Al5 0.00118 -0.00038 -0.00296
Al6 0.00102 -0.00069 0.00311
Al7 0.00356 -0.00183 -0.00008
Al8 0.00096 0.00309 0.00111
Al9 0.00073 0.00120 -0.00006
Al10 0.00156 -0.00329 0.00222
Al11 -0.00103 0.00026 -0.00076
Al12 0.00064 0.00034 0.00133
S1 -0.00025 0.00109 0.00009
S2 -0.00005 -0.00037 -0.00044
S3 -0.00009 -0.00036 0.00012
S4 -0.00072 -0.00025 0.00048
S5 -0.00077 0.00000 -0.00077
S6 -0.00034 -0.00125 -0.00016
S7 -0.00079 -0.00151 0.00067
S8 -0.00037 -0.00102 0.00040
S9 0.00098 -0.00031 -0.00050
S10 0.00112 -0.00125 -0.00041
S11 -0.00012 -0.00017 0.00052
S12 0.00007 0.00079 0.00048
Cl1 0.00351 -0.00181 -0.00041
Cl2 -0.00179 -0.00429 0.00259
Cl3 -0.00198 0.00032 -0.00058
Cl4 -0.03790 -0.00620 0.02077
Cl5 0.00002 0.00090 -0.00120
Cl6 0.00114 0.00121 -0.00645
Cl7 -0.00119 -0.00027 0.00112
Cl8 0.00071 0.00133 -0.00244
Cl9 0.00064 0.00033 0.00066
Cl10 0.01634 -0.00118 0.00050
Cl11 -0.00178 -0.00097 0.00084
Cl12 0.00335 0.00952 0.00045
Ca1 0.00667 0.01194 -0.00825
Ca2 -0.00052 -0.00096 0.00016
Ca3 0.01082 -0.00461 -0.01132
Ca4 0.00296 -0.00224 0.00181
Ca5 0.00248 -0.00026 0.00134
Ca6 0.00417 0.00029 0.00229
Ca7 -0.00138 -0.00184 -0.00104
Ca8 -0.00206 -0.00245 0.00055
Ca9 -0.00342 0.00028 -0.00511
Ca10 0.00023 0.00030 0.00040
Ca11 0.00024 0.00168 -0.00050
Ca12 0.00029 0.00144 0.00145

Cl4 moved by -0.01500 0.00000 0.00000
O1 -0.00297 0.00059 0.00164
O2 0.00006 -0.00061 -0.00002
O3 0.00322 0.00242 -0.00411
O4 0.00212 0.00184 -0.00004
O5 -0.00295 0.00004 -0.00076
O6 -0.00032 -0.00069 0.00018
O7 -0.00158 0.00249 0.00268
O8 -0.00036 -0.00082 -0.00165
O9 -0.00014 -0.00026 0.00015
O10 -0.00078 -0.00020 0.00057
O11 0.00106 -0.00062 0.00025
O12 -0.00170 0.00124 0.00029
Al1 -0.00289 0.00072 0.00056
Al2 -0.00236 -0.00031 -0.00076
Al3 -0.00069 -0.00048 -0.00021
Al4 0.00173 -0.00115 0.00109
Al5 0.00159 -0.00048 -0.00316
Al6 0.00130 -0.00063 0.00284
Al7 0.00349 -0.00183 -0.00032
Al8 0.00110 0.00337 0.00053
Al9 0.00021 0.00104 -0.00159
Al10 0.00126 -0.00311 0.00168
Al11 -0.00136 0.00010 -0.00122
Al12 0.00059 0.00017 0.00092
S1 -0.00018 0.00123 0.00039
S2 -0.00010 -0.00055 -0.00031
S3 0.00002 -0.00056 0.00068
S4 0.00176 0.00073 -0.00167
S5 -0.00090 0.00001 -0.00100
S6 0.00026 -0.00143 -0.00028
S7 -0.00083 -0.00175 0.00107
S8 -0.00026 -0.00121 0.00026
S9 0.00120 -0.00038 -0.00014
S10 -0.00068 -0.00028 0.00116
S11 -0.00016 -0.00001 0.00077
S12 -0.00108 0.00021 0.00069
Cl1 0.00048 0.00045 0.00231
Cl2 0.00045 0.00194 0.00118
Cl3 -0.00291 0.00264 -0.00006
Cl4 0.03913 0.00532 -0.01451
Cl5 0.00093 0.00177 -0.00229
Cl6 -0.00035 -0.00286 0.00250
Cl7 -0.00266 0.00093 -0.00170
Cl8 -0.00086 -0.00092 -0.00323
Cl9 0.00046 0.00062 0.00051
Cl10 -0.01323 0.00008 -0.00129
Cl11 -0.00021 -0.00100 0.00113
Cl12 -0.00075 -0.00717 -0.00289
Ca1 -0.00697 -0.00928 0.00520
Ca2 -0.00073 -0.00129 0.00048
Ca3 -0.01135 0.00920 0.00635
Ca4 -0.00388 0.00016 0.00165
Ca5 0.00089 -0.00222 0.00014
Ca6 0.00275 0.00070 0.00256
Ca7 0.00036 -0.00086 -0.00075
Ca8 -0.00036 -0.00139 0.00036
Ca9 -0.00181 0.00157 0.00049
Ca10 -0.00016 0.00012 -0.00051
Ca11 0.00123 0.00172 0.00026
Ca12 0.00086 0.00096 0.00093

Cl4 moved by -0.00317 0.01466 0.00001
O1 -0.00286 0.00031 0.00180
O2 -0.00022 -0.00007 -0.00028
O3 0.00370 0.00318 -0.00508
O4 0.00202 0.00188 -0.00005
O5 -0.00297 0.00034 -0.00174
O6 -0.00024 -0.00048 0.00040
O7 -0.00158 0.00293 0.00261
O8 -0.00076 -0.00128 -0.00319
O9 -0.00012 0.00016 -0.00027
O10 -0.00081 -0.00119 -0.00067
O11 0.00128 -0.00167 -0.00039
O12 -0.00165 0.00157 0.00020
Al1 -0.00287 -0.00013 0.00113
Al2 -0.00224 -0.00062 -0.00054
Al3 -0.00175 0.00010 0.00259
Al4 0.00178 -0.00057 0.00211
Al5 0.00137 -0.00106 -0.00358
Al6 0.00127 0.00021 0.00384
Al7 0.00373 -0.00228 -0.00037
Al8 0.00112 0.00305 0.00144
Al9 0.00065 0.00208 0.00081
Al10 0.00122 -0.00354 0.00253
Al11 -0.00112 0.00059 -0.00180
Al12 0.00052 -0.00012 0.00104
S1 -0.00017 0.00156 0.00025
S2 0.00016 0.00078 -0.00027
S3 -0.00009 -0.00050 -0.00035
S4 0.00014 0.00077 -0.00646
S5 -0.00085 -0.00017 -0.00173
S6 0.00047 -0.00145 0.00118
S7 -0.00085 -0.00186 0.00086
S8 -0.00066 -0.00004 0.00075
S9 0.00118 -0.00062 -0.00052
S10 0.00089 -0.00181 -0.00139
S11 -0.00024 0.00031 0.00080
S12 -0.00067 0.00005 0.00159
Cl1 0.00041 0.00066 0.00294
Cl2 -0.00473 0.01154 0.00065
Cl3 -0.00425 0.00431 0.00124
Cl4 0.00306 -0.08025 0.02081
Cl5 0.00183 0.00362 -0.00431
Cl6 0.00218 -0.00261 -0.00454
Cl7 -0.00350 -0.00006 -0.00259
Cl8 0.00052 0.00257 -0.00273
Cl9 0.00060 0.00129 0.00043
Cl10 -0.00161 -0.00248 -0.00095
Cl11 -0.00052 -0.00089 0.00283
Cl12 0.00992 0.01410 0.00281
Ca1 0.00731 0.01943 -0.00964
Ca2 -0.00021 -0.00175 0.00133
Ca3 -0.00922 0.01521 0.00353
Ca4 -0.00309 0.01748 -0.00794
Ca5 0.00241 -0.00391 -0.00244
Ca6 0.00316 0.00194 0.00341
Ca7 -0.00130 -0.00479 -0.00278
Ca8 -0.00139 -0.00244 0.00168
Ca9 -0.00329 0.00628 -0.00259
Ca10 0.00010 0.00009 -0.00099
Ca11 0.00217 0.00029 0.00215
Ca12 0.00063 0.00003 0.00039

Cl4 moved by 0.00317 -0.01466 -0.00001
O1 -0.00279 0.00082 0.00132
O2 0.00034 -0.00113 0.00001
O3 0.00249 0.00153 -0.00318
O4 0.00203 0.00174 -0.00037
O5 -0.00300 0.00012 -0.00049
O6 -0.00035 -0.00119 -0.00047
O7 -0.00147 0.00206 0.00258
O8 0.00018 -0.00015 -0.00031
O9 -0.00016 -0.00067 0.00032
O10 -0.00101 0.00069 0.00132
O11 0.00093 0.00017 0.00044
O12 -0.00183 0.00086 0.00020
Al1 -0.00296 0.00167 0.00037
Al2 -0.00247 -0.00002 -0.00058
Al3 0.00045 -0.00174 -0.00257
Al4 0.00155 -0.00158 0.00066
Al5 0.00140 0.00020 -0.00256
Al6 0.00106 -0.00154 0.00209
Al7 0.00332 -0.00137 -0.00002
Al8 0.00094 0.00341 0.00019
Al9 0.00029 0.00015 -0.00249
Al10 0.00159 -0.00286 0.00136
Al11 -0.00127 -0.00023 -0.00020
Al12 0.00070 0.00063 0.00119
S1 -0.00025 0.00076 0.00024
S2 -0.00031 -0.00171 -0.00049
S3 0.00002 -0.00042 0.00116
S4 0.00090 -0.00029 0.00525
S5 -0.00082 0.00018 -0.00002
S6 -0.00057 -0.00121 -0.00162
S7 -0.00077 -0.00140 0.00088
S8 0.00003 -0.00219 -0.00010
S9 0.00101 -0.00008 -0.00011
S10 -0.00045 0.00027 0.00215
S11 -0.00004 -0.00049 0.00049
S12 -0.00032 0.00099 -0.00041
Cl1 0.00359 -0.00203 -0.00106
Cl2 0.00325 -0.01349 0.00310
Cl3 -0.00061 -0.00138 -0.00191
Cl4 -0.00205 0.08054 -0.01535
Cl5 -0.00092 -0.00101 0.00088
Cl6 -0.00140 0.00102 0.00051
Cl7 -0.00033 0.00076 0.00202
Cl8 -0.00067 -0.00219 -0.00295
Cl9 0.00050 -0.00034 0.00075
Cl10 0.00469 0.00127 0.00016
Cl11 -0.00149 -0.00108 -0.00086
Cl12 -0.00760 -0.01193 -0.00532
Ca1 -0.00712 -0.01649 0.00632
Ca2 -0.00106 -0.00049 -0.00071
Ca3 0.00854 -0.01072 -0.00840
Ca4 0.00237 -0.02097 0.01244
Ca5 0.00096 0.00144 0.00397
Ca6 0.00376 -0.00096 0.00143
Ca7 0.00028 0.00210 0.00104
Ca8 -0.00103 -0.00142 -0.00079
Ca9 -0.00182 -0.00448 -0.00199
Ca10 -0.00003 0.00034 0.00087
Ca11 -0.00069 0.00316 -0.00238
Ca12 0.00051 0.00238 0.00200

Cl4 moved by -0.00206 -0.00226 0.01468
O1 -0.00301 0.00014 0.00352
O2 0.00048 -0.00096 0.00130
O3 0.00177 0.00114 -0.00161
O4 0.00231 0.00190 0.00131
O5 -0.00304 -0.00041 0.00072
O6 0.00007 -0.00015 0.00140
O7 -0.00192 0.00279 0.00393
O8 0.00058 -0.00041 0.00117
O9 -0.00026 -0.00065 0.00132
O10 -0.00123 0.00052 0.00245
O11 0.00087 -0.00044 0.00169
O12 -0.00147 0.00115 0.00136
Al1 -0.00276 0.00219 -0.00098
Al2 -0.00219 -0.00034 -0.00270
Al3 0.00126 -0.00164 -0.00515
Al4 0.00208 -0.00126 -0.00166
Al5 0.00115 -0.00115 -0.00555
Al6 0.00075 -0.00105 0.00005
Al7 0.00322 -0.00175 -0.00144
Al8 0.00074 0.00388 -0.00204
Al9 0.00031 0.00082 -0.00377
Al10 0.00142 -0.00297 -0.00069
Al11 -0.00152 -0.00004 -0.00278
Al12 0.00052 0.00012 -0.00094
S1 -0.00010 0.00121 0.00144
S2 -0.00018 -0.00119 -0.00047
S3 0.00002 -0.00076 0.00243
S4 0.00176 -0.00365 0.00860
S5 -0.00073 0.00006 0.00095
S6 0.00011 0.00018 0.00166
S7 -0.00064 -0.00184 0.00234
S8 -0.00014 -0.00131 0.00049
S9 0.00120 -0.00030 0.00141
S10 -0.00023 -0.00059 0.00191
S11 -0.00020 0.00000 0.00190
S12 -0.00026 0.00129 0.00097
Cl1 0.00066 0.00046 0.00216
Cl2 0.00063 -0.00253 -0.00114
Cl3 -0.00155 0.00077 -0.00238
Cl4 0.02387 0.03508 -0.04738
Cl5 -0.00023 -0.00028 -0.00037
Cl6 -0.00442 -0.00444 0.00736
Cl7 -0.00055 -0.00037 0.00138
Cl8 -0.00095 -0.00148 -0.00386
Cl9 0.00038 0.00007 0.00069
Cl10 -0.00124 -0.00054 -0.00374
Cl11 -0.00068 0.00040 0.00287
Cl12 0.00074 0.00054 -0.00466
Ca1 -0.00726 -0.01233 0.01007
Ca2 -0.00087 -0.00071 -0.00080
Ca3 -0.00832 0.00640 0.01095
Ca4 0.00033 -0.01476 0.01547
Ca5 0.00166 -0.00275 0.00180
Ca6 0.00286 0.00023 -0.00022
Ca7 -0.00051 -0.00059 0.00030
Ca8 -0.00039 0.00008 -0.00139
Ca9 -0.00572 -0.00156 -0.00118
Ca10 0.00033 -0.00013 -0.00144
Ca11 0.00022 0.00326 0.00090
Ca12 0.00028 0.00068 0.00001

Cl4 moved by 0.00206 0.00226 -0.01468
O1 -0.00264 0.00100 -0.00040
O2 -0.00037 -0.00023 -0.00157
O3 0.00444 0.00360 -0.00666
O4 0.00174 0.00172 -0.00174
O5 -0.00292 0.00087 -0.00295
O6 -0.00067 -0.00152 -0.00147
O7 -0.00113 0.00219 0.00126
O8 -0.00116 -0.00103 -0.00469
O9 -0.00002 0.00015 -0.00127
O10 -0.00059 -0.00103 -0.00181
O11 0.00133 -0.00107 -0.00164
O12 -0.00201 0.00129 -0.00095
Al1 -0.00307 -0.00068 0.00246
Al2 -0.00252 -0.00030 0.00159
Al3 -0.00259 0.00002 0.00521
Al4 0.00125 -0.00088 0.00443
Al5 0.00163 0.00029 -0.00058
Al6 0.00158 -0.00026 0.00589
Al7 0.00383 -0.00191 0.00103
Al8 0.00133 0.00258 0.00368
Al9 0.00064 0.00142 0.00210
Al10 0.00139 -0.00344 0.00458
Al11 -0.00086 0.00040 0.00078
Al12 0.00071 0.00039 0.00318
S1 -0.00033 0.00111 -0.00096
S2 0.00003 0.00028 -0.00026
S3 -0.00008 -0.00016 -0.00161
S4 -0.00077 0.00427 -0.01001
S5 -0.00094 -0.00006 -0.00271
S6 -0.00020 -0.00287 -0.00212
S7 -0.00097 -0.00142 -0.00060
S8 -0.00050 -0.00092 0.00017
S9 0.00099 -0.00039 -0.00204
S10 0.00068 -0.00094 -0.00115
S11 -0.00008 -0.00018 -0.00062
S12 -0.00075 -0.00027 0.00022
Cl1 0.00334 -0.00183 -0.00028
Cl2 -0.00199 0.00012 0.00492
Cl3 -0.00334 0.00220 0.00172
Cl4 -0.02297 -0.03544 0.05341
Cl5 0.00117 0.00292 -0.00310
Cl6 0.00504 0.00270 -0.01108
Cl7 -0.00328 0.00104 -0.00196
Cl8 0.00081 0.00189 -0.00180
Cl9 0.00072 0.00088 0.00048
Cl10 0.00433 -0.00066 0.00296
Cl11 -0.00133 -0.00236 -0.00089
Cl12 0.00189 0.00202 0.00224
Ca1 0.00730 0.01534 -0.01318
Ca2 -0.00039 -0.00153 0.00143
Ca3 0.00774 -0.00187 -0.01608
Ca4 -0.00108 0.01175 -0.01156
Ca5 0.00171 0.00028 -0.00033
Ca6 0.00405 0.00076 0.00507
Ca7 -0.00052 -0.00212 -0.00209
Ca8 -0.00202 -0.00390 0.00229
Ca9 0.00058 0.00340 -0.00346
Ca10 -0.00026 0.00054 0.00133
Ca11 0.00126 0.00015 -0.00118
Ca12 0.00085 0.00172 0.00238

Cl5 moved by 0.01500 0.00000 0.00000
O1 -0.00274 0.00061 0.00143
O2 0.00004 -0.00063 -0.00024
O3 0.00316 0.00230 -0.00429
O4 0.00189 0.00194 -0.00049
O5 -0.00299 0.00011 -0.00123
O6 -0.00027 -0.00075 0.00001
O7 -0.00136 0.00252 0.00241
O8 -0.00031 -0.00077 -0.00180
O9 -0.00042 -0.00015 -0.00024
O10 -0.00082 -0.00041 -0.00004
O11 0.00112 -0.00063 -0.00036
O12 -0.00172 0.00105 0.00032
Al1 -0.00294 0.00075 0.00102
Al2 -0.00232 -0.00010 -0.00018
Al3 -0.00078 -0.00070 0.00026
Al4 0.00124 -0.00131 0.00201
Al5 0.00126 -0.00052 -0.00293
Al6 0.00153 -0.00060 0.00333
Al7 0.00345 -0.00187 -0.00011
Al8 0.00109 0.00334 0.00087
Al9 0.00052 0.00121 -0.00054
Al10 0.00145 -0.00300 0.00206
Al11 -0.00110 0.00002 -0.00069
Al12 0.00086 0.00031 0.00054
S1 -0.00129 0.00136 -0.00108
S2 -0.00007 -0.00054 -0.00059
S3 -0.00181 -0.00040 -0.00072
S4 0.00053 0.00024 -0.00079
S5 0.00124 0.00053 -0.00221
S6 -0.00010 -0.00131 -0.00025
S7 -0.00076 -0.00163 0.00090
S8 -0.00032 -0.00113 0.00027
S9 0.00103 -0.00051 -0.00039
S10 0.00022 -0.00077 0.00027
S11 0.00037 -0.00130 0.00109
S12 -0.00044 0.00061 0.00032
Cl1 0.00164 -0.00033 0.00097
Cl2 -0.00075 -0.00120 0.00194
Cl3 -0.00120 0.00129 -0.00218
Cl4 -0.00007 0.00131 0.00262
Cl5 -0.04210 -0.00564 -0.00268
Cl6 -0.00075 -0.00498 -0.00152
Cl7 0.00117 0.00256 0.00047
Cl8 -0.00002 0.00034 -0.00266
Cl9 0.01307 0.00171 -0.00026
Cl10 0.00165 -0.00053 -0.00036
Cl11 -0.00123 -0.00125 0.00092
Cl12 0.00066 0.00057 -0.00011
Ca1 -0.00050 0.00087 -0.00127
Ca2 0.01231 -0.00071 0.01598
Ca3 0.00009 0.00257 -0.00364
Ca4 0.00976 0.01048 -0.00679
Ca5 0.00229 -0.00137 0.00129
Ca6 0.00421 0.00009 0.00169
Ca7 -0.00133 -0.00117 -0.00093
Ca8 0.00406 -0.00613 -0.00122
Ca9 -0.00253 0.00110 -0.00218
Ca10 0.00034 0.00062 -0.00009
Ca11 0.00093 0.00174 -0.00008
Ca12 -0.00014 0.00022 0.00207

Cl5 moved by -0.01500 0.00000 0.00000
O1 -0.00290 0.00053 0.00169
O2 0.00007 -0.00056 -0.00002
O3 0.00303 0.00243 -0.00398
O4 0.00216 0.00168 0.00006
O5 -0.00297 0.00036 -0.00100
O6 -0.00032 -0.00092 -0.00007
O7 -0.00169 0.00247 0.00277
O8 -0.00026 -0.00067 -0.00170
O9 0.00013 -0.00035 0.00029
O10 -0.00101 -0.00010 0.00067
O11 0.00108 -0.00087 0.00042
O12 -0.00175 0.00139 0.00008
Al1 -0.00289 0.00078 0.00046
Al2 -0.00238 -0.00054 -0.00094
Al3 -0.00053 -0.00093 -0.00022
Al4 0.00209 -0.00085 0.00077
Al5 0.00151 -0.00034 -0.00321
Al6 0.00079 -0.00072 0.00258
Al7 0.00360 -0.00179 -0.00030
Al8 0.00097 0.00311 0.00076
Al9 0.00042 0.00102 -0.00114
Al10 0.00137 -0.00340 0.00182
Al11 -0.00128 0.00034 -0.00131
Al12 0.00036 0.00020 0.00169
S1 0.00087 0.00096 0.00154
S2 -0.00008 -0.00039 -0.00015
S3 0.00175 -0.00053 0.00147
S4 0.00050 0.00026 -0.00043
S5 -0.00293 -0.00051 0.00048
S6 0.00001 -0.00136 -0.00019
S7 -0.00085 -0.00163 0.00083
S8 -0.00031 -0.00109 0.00039
S9 0.00115 -0.00019 -0.00024
S10 0.00022 -0.00076 0.00048
S11 -0.00065 0.00111 0.00020
S12 -0.00057 0.00040 0.00087
Cl1 0.00237 -0.00103 0.00090
Cl2 -0.00063 -0.00113 0.00182
Cl3 -0.00369 0.00169 0.00152
Cl4 0.00085 -0.00130 0.00378
Cl5 0.04338 0.00772 -0.00183
Cl6 0.00156 0.00329 -0.00245
Cl7 -0.00502 -0.00184 -0.00108
Cl8 -0.00013 0.00006 -0.00301
Cl9 -0.01212 -0.00085 0.00151
Cl10 0.00143 -0.00065 -0.00043
Cl11 -0.00078 -0.00072 0.00105
Cl12 0.00192 0.00187 -0.00232
Ca1 0.00011 0.00141 -0.00154
Ca2 -0.01315 -0.00158 -0.01453
Ca3 -0.00017 0.00154 -0.00184
Ca4 -0.01068 -0.01241 0.01015
Ca5 0.00108 -0.00110 0.00019
Ca6 0.00272 0.00090 0.00315
Ca7 0.00030 -0.00153 -0.00085
Ca8 -0.00709 0.00273 0.00254
Ca9 -0.00252 0.00075 -0.00233
Ca10 -0.00026 -0.00020 -0.00002
Ca11 0.00055 0.00167 -0.00018
Ca12 0.00126 0.00222 0.00031

Cl5 moved by -0.00317 0.01466 0.00001
O1 -0.00294 -0.00016 0.00167
O2 0.00004 -0.00030 -0.00039
O3 0.00315 0.00273 -0.00425
O4 0.00179 0.00052 -0.00084
O5 -0.00286 0.00062 -0.00134
O6 -0.00035 -0.00145 -0.00072
O7 -0.00090 0.00233 0.00106
O8 -0.00039 -0.00048 -0.00190
O9 -0.00054 0.00031 -0.00119
O10 -0.00090 -0.00004 0.00084
O11 0.00107 -0.00094 0.00018
O12 -0.00184 0.00179 -0.00023
Al1 -0.00294 0.00010 0.00139
Al2 -0.00156 0.00064 0.00231
Al3 -0.00056 -0.00109 0.00021
Al4 0.00185 0.00052 0.00053
Al5 0.00133 0.00058 -0.00233
Al6 0.00093 -0.00068 0.00268
Al7 0.00342 -0.00232 0.00055
Al8 0.00108 0.00275 0.00120
Al9 0.00028 0.00093 -0.00076
Al10 0.00120 -0.00377 0.00204
Al11 -0.00114 0.00069 -0.00034
Al12 0.00076 0.00013 0.00255
S1 -0.00037 0.00228 -0.00473
S2 -0.00009 -0.00053 -0.00068
S3 0.00067 -0.00151 0.00469
S4 0.00049 0.00043 -0.00082
S5 -0.00213 -0.00091 0.00028
S6 0.00000 -0.00153 -0.00074
S7 -0.00056 -0.00071 0.00071
S8 -0.00024 -0.00124 -0.00006
S9 0.00090 0.00030 -0.00020
S10 0.00024 -0.00061 0.00028
S11 -0.00040 0.00054 -0.00028
S12 -0.00058 0.00041 0.00019
Cl1 0.00165 0.00309 0.00130
Cl2 -0.00072 -0.00050 0.00194
Cl3 -0.00190 0.00021 -0.00066
Cl4 0.00006 0.00195 0.00201
Cl5 0.00301 -0.05276 0.01269
Cl6 -0.00227 0.01182 -0.00190
Cl7 -0.00035 0.00100 0.00061
Cl8 0.00007 0.00044 -0.00247
Cl9 -0.00117 -0.00117 -0.00018
Cl10 0.00137 -0.00014 -0.00059
Cl11 -0.00049 0.00049 0.00149
Cl12 0.00064 0.00077 -0.00327
Ca1 -0.00047 0.00005 -0.00124
Ca2 -0.00144 0.00373 0.00028
Ca3 0.00086 -0.00174 -0.00245
Ca4 0.00975 0.02601 -0.01458
Ca5 0.00139 -0.00078 0.00130
Ca6 0.00266 -0.00098 0.00039
Ca7 -0.00036 -0.00046 -0.00066
Ca8 -0.00857 0.01032 0.00385
Ca9 -0.00224 0.00070 -0.00152
Ca10 0.00075 -0.00246 0.00055
Ca11 0.00085 0.00138 -0.00043
Ca12 -0.00097 -0.00124 0.00191

Cl5 moved by 0.00317 -0.01466 -0.00001
O1 -0.00270 0.00130 0.00144
O2 0.00007 -0.00090 0.00012
O3 0.00305 0.00200 -0.00402
O4 0.00225 0.00310 0.00040
O5 -0.00310 -0.00016 -0.00089
O6 -0.00025 -0.00022 0.00065
O7 -0.00215 0.00267 0.00413
O8 -0.00019 -0.00096 -0.00162
O9 0.00026 -0.00082 0.00124
O10 -0.00092 -0.00047 -0.00022
O11 0.00113 -0.00056 -0.00014
O12 -0.00164 0.00065 0.00063
Al1 -0.00289 0.00143 0.00010
Al2 -0.00316 -0.00129 -0.00342
Al3 -0.00075 -0.00053 -0.00015
Al4 0.00148 -0.00268 0.00228
Al5 0.00145 -0.00144 -0.00380
Al6 0.00140 -0.00064 0.00328
Al7 0.00363 -0.00134 -0.00095
Al8 0.00098 0.00372 0.00044
Al9 0.00066 0.00131 -0.00090
Al10 0.00162 -0.00264 0.00185
Al11 -0.00125 -0.00033 -0.00165
Al12 0.00046 0.00038 -0.00031
S1 -0.00006 0.00005 0.00526
S2 -0.00006 -0.00039 -0.00007
S3 -0.00074 0.00058 -0.00390
S4 0.00054 0.00007 -0.00040
S5 0.00046 0.00091 -0.00204
S6 -0.00009 -0.00115 0.00029
S7 -0.00105 -0.00255 0.00103
S8 -0.00040 -0.00099 0.00071
S9 0.00129 -0.00101 -0.00043
S10 0.00021 -0.00092 0.00047
S11 0.00012 -0.00070 0.00156
S12 -0.00042 0.00061 0.00099
Cl1 0.00234 -0.00456 0.00059
Cl2 -0.00066 -0.00182 0.00181
Cl3 -0.00299 0.00276 0.00002
Cl4 0.00072 -0.00194 0.00439
Cl5 -0.00203 0.05411 -0.01557
Cl6 0.00295 -0.01309 -0.00208
Cl7 -0.00349 -0.00034 -0.00120
Cl8 -0.00022 -0.00004 -0.00320
Cl9 0.00231 0.00216 0.00136
Cl10 0.00171 -0.00104 -0.00021
Cl11 -0.00150 -0.00246 0.00049
Cl12 0.00193 0.00167 0.00084
Ca1 0.00007 0.00223 -0.00156
Ca2 0.00012 -0.00601 0.00027
Ca3 -0.00095 0.00585 -0.00300
Ca4 -0.01000 -0.02739 0.01723
Ca5 0.00197 -0.00170 0.00018
Ca6 0.00426 0.00200 0.00444
Ca7 -0.00066 -0.00225 -0.00112
Ca8 0.00563 -0.01391 -0.00261
Ca9 -0.00281 0.00115 -0.00298
Ca10 -0.00068 0.00289 -0.00069
Ca11 0.00064 0.00203 0.00018
Ca12 0.00213 0.00364 0.00045

Cl5 moved by -0.00206 -0.00226 0.01468
O1 -0.00360 -0.00009 0.00382
O2 0.00012 -0.00036 0.00127
O3 0.00266 0.00244 -0.00285
O4 0.00277 0.00178 0.00225
O5 -0.00303 0.00028 -0.00001
O6 -0.00022 -0.00036 0.00169
O7 -0.00261 0.00230 0.00533
O8 0.00000 -0.00018 -0.00023
O9 0.00036 -0.00121 0.00241
O10 -0.00086 0.00075 0.00317
O11 0.00088 -0.00092 0.00185
O12 -0.00120 0.00094 0.00170
Al1 -0.00265 0.00115 -0.00199
Al2 -0.00293 -0.00086 -0.00480
Al3 -0.00016 -0.00126 -0.00248
Al4 0.00243 0.00035 -0.00340
Al5 0.00150 -0.00076 -0.00609
Al6 0.00141 -0.00074 0.00020
Al7 0.00371 -0.00142 -0.00296
Al8 0.00101 0.00267 -0.00059
Al9 -0.00003 0.00076 -0.00330
Al10 0.00140 -0.00322 0.00046
Al11 -0.00154 0.00027 -0.00430
Al12 0.00032 0.00035 -0.00144
S1 -0.00011 -0.00186 0.00686
S2 0.00003 -0.00001 0.00127
S3 -0.00031 0.00213 0.00819
S4 0.00036 0.00024 0.00077
S5 -0.00044 0.00152 0.00040
S6 -0.00002 -0.00140 0.00192
S7 -0.00100 -0.00198 0.00084
S8 -0.00062 -0.00078 0.00214
S9 0.00112 -0.00009 -0.00009
S10 0.00032 -0.00060 0.00171
S11 0.00062 -0.00175 0.00162
S12 -0.00040 0.00009 0.00266
Cl1 0.00241 -0.00188 -0.00045
Cl2 -0.00062 -0.00119 0.00186
Cl3 -0.00495 0.00230 0.00282
Cl4 0.00105 -0.00299 0.00453
Cl5 0.00632 0.02409 -0.06558
Cl6 0.00160 -0.00299 -0.00511
Cl7 -0.00418 -0.00027 -0.00376
Cl8 -0.00006 0.00076 -0.00244
Cl9 -0.00148 0.00029 -0.00131
Cl10 0.00158 -0.00096 -0.00037
Cl11 -0.00141 -0.00171 -0.00009
Cl12 0.00291 0.00001 0.00378
Ca1 0.00014 0.00149 -0.00249
Ca2 0.01062 -0.00152 0.02300
Ca3 -0.00058 0.00333 -0.00103
Ca4 -0.01022 -0.02072 0.02025
Ca5 0.00193 -0.00136 -0.00224
Ca6 0.00313 -0.00051 0.00510
Ca7 -0.00074 -0.00291 -0.00359
Ca8 -0.00572 0.00004 0.00997
Ca9 -0.00299 0.00215 -0.00397
Ca10 -0.00029 0.00207 0.00125
Ca11 0.00082 0.00130 -0.00108
Ca12 0.00143 0.00304 0.00293

Cl5 moved by 0.00206 0.00226 -0.01468
O1 -0.00205 0.00123 -0.00071
O2 -0.00001 -0.00084 -0.00155
O3 0.00353 0.00229 -0.00543
O4 0.00127 0.00184 -0.00269
O5 -0.00293 0.00019 -0.00223
O6 -0.00038 -0.00132 -0.00177
O7 -0.00045 0.00269 -0.00015
O8 -0.00058 -0.00126 -0.00328
O9 -0.00063 0.00071 -0.00236
O10 -0.00096 -0.00125 -0.00253
O11 0.00133 -0.00058 -0.00181
O12 -0.00228 0.00150 -0.00131
Al1 -0.00318 0.00037 0.00349
Al2 -0.00179 0.00021 0.00369
Al3 -0.00114 -0.00037 0.00254
Al4 0.00091 -0.00249 0.00619
Al5 0.00128 -0.00010 -0.00002
Al6 0.00092 -0.00059 0.00576
Al7 0.00334 -0.00224 0.00257
Al8 0.00106 0.00379 0.00224
Al9 0.00097 0.00147 0.00164
Al10 0.00142 -0.00318 0.00344
Al11 -0.00084 0.00009 0.00232
Al12 0.00090 0.00016 0.00369
S1 -0.00031 0.00411 -0.00622
S2 -0.00018 -0.00091 -0.00202
S3 0.00024 -0.00298 -0.00729
S4 0.00067 0.00026 -0.00199
S5 -0.00122 -0.00150 -0.00218
S6 -0.00006 -0.00127 -0.00237
S7 -0.00062 -0.00128 0.00089
S8 -0.00002 -0.00145 -0.00149
S9 0.00106 -0.00061 -0.00056
S10 0.00013 -0.00093 -0.00096
S11 -0.00090 0.00156 -0.00034
S12 -0.00061 0.00093 -0.00149
Cl1 0.00159 0.00052 0.00233
Cl2 -0.00076 -0.00113 0.00190
Cl3 0.00010 0.00066 -0.00351
Cl4 -0.00028 0.00303 0.00185
Cl5 -0.00659 -0.02292 0.06159
Cl6 -0.00083 0.00125 0.00116
Cl7 0.00033 0.00093 0.00319
Cl8 -0.00009 -0.00037 -0.00323
Cl9 0.00258 0.00067 0.00245
Cl10 0.00150 -0.00022 -0.00041
Cl11 -0.00059 -0.00025 0.00206
Cl12 -0.00037 0.00248 -0.00631
Ca1 -0.00055 0.00078 -0.00032
Ca2 -0.01100 -0.00074 -0.02141
Ca3 0.00051 0.00078 -0.00448
Ca4 0.00997 0.01983 -0.01748
Ca5 0.00142 -0.00111 0.00374
Ca6 0.00379 0.00151 -0.00024
Ca7 -0.00028 0.00023 0.00182
Ca8 0.00299 -0.00364 -0.00892
Ca9 -0.00205 -0.00031 -0.00053
Ca10 0.00037 -0.00166 -0.00134
Ca11 0.00066 0.00212 0.00082
Ca12 -0.00030 -0.00065 -0.00052

Cl6 moved by 0.01500 0.00000 0.00000
O1 -0.00304 0.00065 0.00145
O2 -0.00002 -0.00066 -0.00026
O3 0.00322 0.00234 -0.00425
O4 0.00207 0.00181 -0.00028
O5 -0.00296 0.00020 -0.00122
O6 -0.00031 -0.00083 -0.00013
O7 -0.00150 0.00249 0.00248
O8 -0.00045 -0.00083 -0.00203
O9 -0.00013 -0.00023 -0.00007
O10 -0.00081 -0.00022 0.00026
O11 0.00117 -0.00062 -0.00033
O12 -0.00176 0.00112 0.00006
Al1 -0.00294 0.00075 0.00093
Al2 -0.00234 -0.00032 -0.00039
Al3 -0.00070 -0.00076 0.00031
Al4 0.00148 -0.00129 0.00158
Al5 0.00140 -0.00042 -0.00284
Al6 0.00154 -0.00079 0.00371
Al7 0.00357 -0.00179 -0.00001
Al8 0.00119 0.00343 0.00101
Al9 0.00039 0.00108 -0.00069
Al10 0.00123 -0.00318 0.00205
Al11 -0.00123 0.00004 -0.00073
Al12 0.00059 0.00034 0.00120
S1 -0.00019 0.00124 0.00015
S2 -0.00009 -0.00054 -0.00050
S3 -0.00094 -0.00113 0.00146
S4 0.00047 0.00036 -0.00089
S5 0.00009 -0.00048 -0.00162
S6 -0.00011 -0.00133 -0.00038
S7 -0.00018 -0.00134 0.00085
S8 -0.00030 -0.00119 0.00022
S9 0.00063 -0.00018 -0.00027
S10 0.00026 -0.00076 0.00050
S11 -0.00018 0.00001 0.00073
S12 -0.00047 0.00061 0.00041
Cl1 0.00249 -0.00185 0.00065
Cl2 -0.00114 -0.00160 0.00243
Cl3 -0.00097 0.00038 -0.00164
Cl4 0.00112 0.00201 -0.00124
Cl5 -0.00070 -0.00158 -0.00111
Cl6 -0.03844 -0.00674 0.01468
Cl7 0.01272 -0.00051 0.00058
Cl8 0.00001 0.00006 -0.00276
Cl9 0.00132 0.00160 0.00100
Cl10 0.00228 -0.00115 0.00097
Cl11 0.00099 0.00705 0.00252
Cl12 0.00051 0.00124 -0.00135
Ca1 -0.00103 0.00062 -0.00133
Ca2 -0.00113 -0.00107 -0.00005
Ca3 0.00338 0.00076 -0.00254
Ca4 0.01020 -0.00760 -0.00659
Ca5 0.00187 -0.00115 0.00118
Ca6 0.00349 -0.00003 0.00021
Ca7 -0.00080 -0.00113 -0.00066
Ca8 0.00569 0.00883 -0.00636
Ca9 -0.00185 0.00072 -0.00243
Ca10 0.00080 0.00108 0.00053
Ca11 0.00084 0.00185 -0.00028
Ca12 -0.00030 0.00069 0.00109

Cl6 moved by -0.01500 0.00000 0.00000
O1 -0.00261 0.00048 0.00167
O2 0.00013 -0.00054 0.00000
O3 0.00298 0.00239 -0.00402
O4 0.00198 0.00181 -0.00015
O5 -0.00301 0.00027 -0.00100
O6 -0.00029 -0.00084 0.00006
O7 -0.00155 0.00250 0.00270
O8 -0.00013 -0.00060 -0.00147
O9 -0.00015 -0.00028 0.00012
O10 -0.00101 -0.00028 0.00038
O11 0.00103 -0.00088 0.00039
O12 -0.00172 0.00132 0.00034
Al1 -0.00290 0.00077 0.00055
Al2 -0.00237 -0.00031 -0.00072
Al3 -0.00061 -0.00087 -0.00027
Al4 0.00185 -0.00085 0.00119
Al5 0.00138 -0.00044 -0.00330
Al6 0.00079 -0.00053 0.00221
Al7 0.00348 -0.00187 -0.00039
Al8 0.00087 0.00303 0.00062
Al9 0.00055 0.00116 -0.00098
Al10 0.00159 -0.00323 0.00183
Al11 -0.00115 0.00032 -0.00126
Al12 0.00063 0.00017 0.00104
S1 -0.00024 0.00108 0.00033
S2 -0.00006 -0.00039 -0.00024
S3 0.00087 0.00022 -0.00067
S4 0.00057 0.00014 -0.00032
S5 -0.00176 0.00048 -0.00013
S6 0.00003 -0.00135 -0.00006
S7 -0.00143 -0.00191 0.00089
S8 -0.00033 -0.00104 0.00044
S9 0.00155 -0.00052 -0.00038
S10 0.00018 -0.00077 0.00026
S11 -0.00010 -0.00019 0.00055
S12 -0.00053 0.00041 0.00077
Cl1 0.00152 0.00048 0.00122
Cl2 -0.00024 -0.00073 0.00134
Cl3 -0.00390 0.00257 0.00097
Cl4 -0.00037 -0.00199 0.00761
Cl5 0.00161 0.00426 -0.00237
Cl6 0.03873 0.00597 -0.01858
Cl7 -0.01657 0.00110 -0.00117
Cl8 -0.00016 0.00034 -0.00291
Cl9 -0.00022 -0.00066 0.00017
Cl10 0.00080 -0.00002 -0.00177
Cl11 -0.00302 -0.00893 -0.00054
Cl12 0.00204 0.00121 -0.00108
Ca1 0.00063 0.00166 -0.00149
Ca2 -0.00011 -0.00116 0.00068
Ca3 -0.00342 0.00326 -0.00287
Ca4 -0.01065 0.00497 0.00966
Ca5 0.00150 -0.00132 0.00032
Ca6 0.00363 0.00103 0.00478
Ca7 -0.00023 -0.00157 -0.00112
Ca8 -0.00820 -0.01306 0.00751
Ca9 -0.00321 0.00113 -0.00209
Ca10 -0.00073 -0.00065 -0.00063
Ca11 0.00064 0.00156 0.00002
Ca12 0.00144 0.00172 0.00131

Cl6 moved by -0.00317 0.01466 0.00001
O1 -0.00232 0.00106 0.00055
O2 0.00005 -0.00040 0.00011
O3 0.00300 0.00237 -0.00376
O4 0.00173 0.00277 -0.00106
O5 -0.00279 -0.00037 -0.00106
O6 -0.00030 -0.00047 -0.00002
O7 -0.00137 0.00287 0.00233
O8 -0.00052 -0.00163 -0.00230
O9 -0.00031 0.00020 -0.00017
O10 -0.00090 -0.00128 -0.00100
O11 0.00122 -0.00102 -0.00081
O12 -0.00162 0.00166 0.00044
Al1 -0.00288 0.00039 0.00075
Al2 -0.00228 -0.00096 -0.00034
Al3 -0.00084 -0.00009 0.00082
Al4 0.00107 -0.00132 0.00409
Al5 0.00127 -0.00099 -0.00250
Al6 0.00138 -0.00016 0.00467
Al7 0.00348 -0.00221 -0.00031
Al8 0.00101 0.00413 0.00032
Al9 0.00068 0.00210 0.00018
Al10 0.00094 -0.00322 0.00123
Al11 -0.00087 -0.00006 -0.00048
Al12 0.00066 -0.00013 0.00095
S1 -0.00003 0.00236 0.00032
S2 -0.00002 -0.00005 -0.00037
S3 -0.00087 0.00064 -0.00524
S4 0.00053 0.00014 -0.00138
S5 -0.00014 -0.00101 -0.00260
S6 0.00005 -0.00162 -0.00044
S7 -0.00094 -0.00223 0.00180
S8 -0.00042 -0.00073 0.00047
S9 0.00197 -0.00060 0.00135
S10 0.00024 -0.00100 -0.00048
S11 -0.00044 0.00098 0.00103
S12 -0.00058 0.00031 0.00055
Cl1 0.00017 0.00218 0.00252
Cl2 0.00068 0.00115 -0.00074
Cl3 -0.00400 0.00279 0.00164
Cl4 0.00221 -0.00183 0.00067
Cl5 -0.00329 0.01334 -0.00277
Cl6 0.00228 -0.07992 0.01701
Cl7 -0.00515 -0.00149 -0.00080
Cl8 -0.00003 0.00100 -0.00299
Cl9 0.00117 0.00286 0.00072
Cl10 -0.00002 -0.00102 -0.00265
Cl11 0.00754 0.01157 0.00492
Cl12 0.00174 0.00129 0.00056
Ca1 -0.00041 0.00062 -0.00015
Ca2 0.00088 -0.00260 0.00251
Ca3 -0.00286 0.02160 -0.01339
Ca4 -0.00834 0.01112 0.00683
Ca5 0.00176 -0.00132 -0.00013
Ca6 0.00249 0.00605 0.00197
Ca7 -0.00044 -0.00249 -0.00169
Ca8 0.00595 0.01591 -0.00750
Ca9 -0.00283 0.00232 -0.00121
Ca10 0.00073 -0.00243 -0.00317
Ca11 0.00116 0.00111 0.00087
Ca12 -0.00023 -0.00221 -0.00070

Cl6 moved by 0.00317 -0.01466 -0.00001
O1 -0.00333 0.00008 0.00256
O2 0.00007 -0.00080 -0.00039
O3 0.00320 0.00236 -0.00452
O4 0.00231 0.00085 0.00062
O5 -0.00318 0.00083 -0.00118
O6 -0.00030 -0.00119 -0.00005
O7 -0.00168 0.00212 0.00285
O8 -0.00006 0.00019 -0.00121
O9 0.00003 -0.00071 0.00022
O10 -0.00092 0.00077 0.00163
O11 0.00099 -0.00048 0.00085
O12 -0.00186 0.00078 -0.00004
Al1 -0.00295 0.00114 0.00074
Al2 -0.00244 0.00032 -0.00078
Al3 -0.00047 -0.00154 -0.00076
Al4 0.00226 -0.00083 -0.00128
Al5 0.00150 0.00012 -0.00363
Al6 0.00095 -0.00116 0.00128
Al7 0.00357 -0.00145 -0.00008
Al8 0.00105 0.00234 0.00133
Al9 0.00026 0.00014 -0.00184
Al10 0.00188 -0.00318 0.00267
Al11 -0.00151 0.00042 -0.00151
Al12 0.00056 0.00065 0.00128
S1 -0.00040 -0.00003 0.00018
S2 -0.00013 -0.00087 -0.00038
S3 0.00079 -0.00154 0.00604
S4 0.00050 0.00036 0.00016
S5 -0.00154 0.00103 0.00083
S6 -0.00014 -0.00106 0.00000
S7 -0.00068 -0.00105 -0.00006
S8 -0.00022 -0.00150 0.00018
S9 0.00022 -0.00011 -0.00199
S10 0.00021 -0.00053 0.00122
S11 0.00016 -0.00116 0.00026
S12 -0.00042 0.00071 0.00063
Cl1 0.00381 -0.00351 -0.00062
Cl2 -0.00203 -0.00344 0.00446
Cl3 -0.00089 0.00017 -0.00229
Cl4 -0.00145 0.00179 0.00578
Cl5 0.00432 -0.01106 -0.00070
Cl6 -0.00168 0.07803 -0.02007
Cl7 0.00130 0.00220 0.00021
Cl8 -0.00012 -0.00060 -0.00269
Cl9 -0.00007 -0.00190 0.00046
Cl10 0.00308 -0.00018 0.00184
Cl11 -0.00931 -0.01327 -0.00287
Cl12 0.00083 0.00116 -0.00299
Ca1 0.00001 0.00167 -0.00265
Ca2 -0.00214 0.00033 -0.00190
Ca3 0.00263 -0.01620 0.00696
Ca4 0.00804 -0.01367 -0.00388
Ca5 0.00161 -0.00116 0.00162
Ca6 0.00448 -0.00501 0.00295
Ca7 -0.00059 -0.00021 -0.00008
Ca8 -0.00895 -0.02040 0.00891
Ca9 -0.00223 -0.00047 -0.00329
Ca10 -0.00066 0.00284 0.00302
Ca11 0.00033 0.00231 -0.00110
Ca12 0.00136 0.00461 0.00306

Cl6 moved by -0.00206 -0.00226 0.01468
O1 -0.00367 -0.00041 0.00391
O2 0.00017 -0.00015 0.00130
O3 0.00243 0.00229 -0.00203
O4 0.00267 0.00039 0.00226
O5 -0.00281 0.00007 0.00048
O6 -0.00017 -0.00071 0.00115
O7 -0.00193 0.00231 0.00381
O8 0.00006 -0.00034 0.00003
O9 -0.00025 -0.00047 0.00119
O10 -0.00093 0.00069 0.00288
O11 0.00081 -0.00089 0.00198
O12 -0.00113 0.00177 0.00158
Al1 -0.00262 0.00057 -0.00156
Al2 -0.00206 0.00038 -0.00183
Al3 -0.00004 -0.00100 -0.00310
Al4 0.00300 -0.00073 -0.00375
Al5 0.00138 -0.00011 -0.00553
Al6 0.00114 -0.00072 -0.00005
Al7 0.00345 -0.00198 -0.00229
Al8 0.00107 0.00279 -0.00109
Al9 0.00010 0.00070 -0.00380
Al10 0.00066 -0.00346 -0.00059
Al11 -0.00164 0.00052 -0.00372
Al12 0.00049 -0.00015 -0.00012
S1 -0.00033 0.00051 0.00018
S2 -0.00005 -0.00032 0.00085
S3 0.00141 -0.00428 0.00926
S4 0.00044 0.00004 0.00144
S5 -0.00131 0.00012 0.00064
S6 -0.00007 -0.00113 0.00149
S7 -0.00058 -0.00075 0.00119
S8 -0.00045 -0.00096 0.00159
S9 0.00176 0.00094 0.00200
S10 0.00022 -0.00059 0.00222
S11 0.00006 -0.00030 0.00074
S12 -0.00036 0.00044 0.00208
Cl1 0.00289 -0.00143 -0.00112
Cl2 -0.00140 -0.00279 0.00331
Cl3 -0.00377 0.00262 0.00087
Cl4 -0.00432 -0.00349 0.01229
Cl5 0.00169 0.00017 -0.00474
Cl6 0.02286 0.03474 -0.05278
Cl7 -0.00462 0.00045 -0.00363
Cl8 -0.00023 -0.00021 -0.00271
Cl9 -0.00032 -0.00125 -0.00050
Cl10 0.00287 -0.00125 0.00126
Cl11 -0.00178 -0.00198 -0.00239
Cl12 0.00161 0.00258 0.00062
Ca1 0.00064 0.00315 -0.00327
Ca2 -0.00112 0.00043 0.00144
Ca3 0.00066 -0.01063 0.01057
Ca4 -0.00757 0.00229 0.01455
Ca5 0.00198 -0.00159 -0.00066
Ca6 0.00070 -0.00201 0.00420
Ca7 -0.00078 -0.00188 -0.00206
Ca8 -0.00895 -0.01651 0.01244
Ca9 -0.00305 0.00064 -0.00489
Ca10 0.00003 -0.00117 0.00119
Ca11 0.00049 0.00208 -0.00127
Ca12 0.00060 0.00198 0.00245

Cl6 moved by 0.00206 0.00226 -0.01468
O1 -0.00199 0.00154 -0.00079
O2 -0.00006 -0.00105 -0.00157
O3 0.00377 0.00244 -0.00624
O4 0.00138 0.00321 -0.00267
O5 -0.00315 0.00040 -0.00271
O6 -0.00043 -0.00097 -0.00122
O7 -0.00111 0.00268 0.00137
O8 -0.00064 -0.00109 -0.00355
O9 -0.00003 -0.00003 -0.00115
O10 -0.00089 -0.00119 -0.00225
O11 0.00139 -0.00061 -0.00194
O12 -0.00235 0.00067 -0.00119
Al1 -0.00321 0.00095 0.00305
Al2 -0.00265 -0.00100 0.00073
Al3 -0.00127 -0.00064 0.00315
Al4 0.00036 -0.00142 0.00651
Al5 0.00139 -0.00074 -0.00059
Al6 0.00119 -0.00060 0.00600
Al7 0.00360 -0.00168 0.00189
Al8 0.00099 0.00367 0.00274
Al9 0.00084 0.00153 0.00213
Al10 0.00215 -0.00294 0.00448
Al11 -0.00074 -0.00016 0.00172
Al12 0.00073 0.00066 0.00237
S1 -0.00010 0.00180 0.00029
S2 -0.00010 -0.00060 -0.00159
S3 -0.00144 0.00325 -0.00828
S4 0.00059 0.00046 -0.00267
S5 -0.00036 -0.00011 -0.00241
S6 -0.00001 -0.00155 -0.00193
S7 -0.00103 -0.00251 0.00053
S8 -0.00019 -0.00126 -0.00094
S9 0.00044 -0.00162 -0.00261
S10 0.00023 -0.00094 -0.00147
S11 -0.00033 0.00012 0.00054
S12 -0.00064 0.00058 -0.00090
Cl1 0.00111 0.00005 0.00301
Cl2 0.00003 0.00048 0.00044
Cl3 -0.00111 0.00034 -0.00152
Cl4 0.00526 0.00360 -0.00615
Cl5 -0.00078 0.00255 0.00124
Cl6 -0.02220 -0.03604 0.04915
Cl7 0.00076 0.00025 0.00303
Cl8 0.00008 0.00061 -0.00296
Cl9 0.00141 0.00218 0.00166
Cl10 0.00019 0.00007 -0.00206
Cl11 -0.00028 -0.00010 0.00435
Cl12 0.00096 -0.00015 -0.00307
Ca1 -0.00105 -0.00089 0.00046
Ca2 -0.00014 -0.00267 -0.00077
Ca3 -0.00086 0.01557 -0.01643
Ca4 0.00717 -0.00488 -0.01136
Ca5 0.00138 -0.00088 0.00215
Ca6 0.00632 0.00302 0.00080
Ca7 -0.00024 -0.00081 0.00028
Ca8 0.00609 0.01193 -0.01123
Ca9 -0.00199 0.00121 0.00039
Ca10 0.00004 0.00159 -0.00128
Ca11 0.00100 0.00132 0.00102
Ca12 0.00054 0.00044 -0.00005

Cl7 moved by 0.01500 0.00000 0.00000
O1 -0.00210 0.00032 0.00206
O2 0.00018 -0.00046 0.00020
O3 0.00303 0.00246 -0.00414
O4 0.00195 0.00163 0.00004
O5 -0.00327 0.00049 -0.00092
O6 -0.00025 -0.00097 0.00031
O7 -0.00157 0.00240 0.00283
O8 0.00023 -0.00023 -0.00110
O9 -0.00020 -0.00045 0.00026
O10 -0.00107 -0.00009 0.00056
O11 0.00063 -0.00087 0.00152
O12 -0.00179 0.00117 0.00040
Al1 -0.00296 0.00081 0.00042
Al2 -0.00228 -0.00014 -0.00079
Al3 -0.00076 -0.00103 -0.00050
Al4 0.00193 -0.00104 0.00116
Al5 0.00125 -0.00027 -0.00375
Al6 -0.00042 -0.00105 0.00100
Al7 0.00355 -0.00185 -0.00067
Al8 0.00076 0.00271 0.00035
Al9 0.00077 0.00077 -0.00140
Al10 0.00193 -0.00323 0.00218
Al11 -0.00098 0.00064 -0.00179
Al12 0.00066 0.00048 0.00077
S1 -0.00013 0.00113 0.00024
S2 -0.00002 -0.00038 -0.00013
S3 0.00135 0.00028 0.00050
S4 0.00054 0.00020 -0.00021
S5 -0.00209 -0.00071 0.00384
S6 0.00001 -0.00137 0.00026
S7 -0.00127 -0.00162 0.00128
S8 -0.00039 -0.00100 0.00065
S9 0.00203 -0.00098 -0.00098
S10 0.00017 -0.00070 0.00054
S11 -0.00028 -0.00034 0.00079
S12 -0.00048 0.00034 0.00107
Cl1 0.00227 -0.00049 0.00088
Cl2 -0.00058 -0.00132 0.00192
Cl3 -0.00390 0.00195 0.00006
Cl4 0.00114 -0.00145 0.00447
Cl5 0.00357 0.00359 -0.00326
Cl6 0.01505 -0.00092 -0.00270
Cl7 -0.05595 -0.00153 -0.01656
Cl8 -0.00012 0.00036 -0.00285
Cl9 0.00039 -0.00292 0.00105
Cl10 0.00201 -0.00003 -0.00135
Cl11 -0.00062 -0.00188 0.00077
Cl12 0.00339 0.00187 0.00110
Ca1 0.00043 0.00151 -0.00172
Ca2 0.00133 -0.00272 0.00235
Ca3 -0.00168 0.00221 -0.00239
Ca4 0.02687 0.00931 0.02133
Ca5 0.00193 -0.00140 0.00015
Ca6 0.01311 -0.00454 -0.00733
Ca7 -0.00078 -0.00179 -0.00123
Ca8 -0.00402 -0.00208 0.00015
Ca9 -0.00316 0.00135 -0.00257
Ca10 -0.00037 0.00041 -0.00008
Ca11 0.00063 0.00153 -0.00017
Ca12 0.00040 0.00195 0.00109

Cl7 moved by -0.01500 0.00000 0.00000
O1 -0.00357 0.00083 0.00104
O2 -0.00006 -0.00074 -0.00048
O3 0.00316 0.00227 -0.00413
O4 0.00210 0.00199 -0.00047
O5 -0.00269 -0.00003 -0.00131
O6 -0.00035 -0.00070 -0.00038
O7 -0.00148 0.00259 0.00235
O8 -0.00082 -0.00121 -0.00242
O9 -0.00008 -0.00005 -0.00021
O10 -0.00075 -0.00041 0.00008
O11 0.00158 -0.00063 -0.00148
O12 -0.00169 0.00127 -0.00001
Al1 -0.00287 0.00071 0.00107
Al2 -0.00243 -0.00049 -0.00032
Al3 -0.00054 -0.00060 0.00056
Al4 0.00142 -0.00110 0.00160
Al5 0.00152 -0.00060 -0.00238
Al6 0.00275 -0.00026 0.00496
Al7 0.00350 -0.00180 0.00028
Al8 0.00129 0.00375 0.00129
Al9 0.00017 0.00147 -0.00027
Al10 0.00088 -0.00317 0.00171
Al11 -0.00141 -0.00029 -0.00020
Al12 0.00057 0.00004 0.00147
S1 -0.00029 0.00119 0.00025
S2 -0.00013 -0.00054 -0.00061
S3 -0.00139 -0.00119 0.00034
S4 0.00050 0.00030 -0.00102
S5 0.00037 0.00073 -0.00570
S6 -0.00009 -0.00131 -0.00071
S7 -0.00035 -0.00165 0.00045
S8 -0.00025 -0.00123 0.00000
S9 0.00017 0.00027 0.00033
S10 0.00028 -0.00083 0.00021
S11 0.00000 0.00016 0.00050
S12 -0.00053 0.00068 0.00011
Cl1 0.00173 -0.00088 0.00101
Cl2 -0.00080 -0.00100 0.00184
Cl3 -0.00098 0.00102 -0.00069
Cl4 -0.00034 0.00147 0.00192
Cl5 -0.00262 -0.00097 -0.00022
Cl6 -0.01424 -0.00066 -0.00128
Cl7 0.05319 0.00284 0.01667
Cl8 -0.00003 0.00004 -0.00282
Cl9 0.00067 0.00388 0.00012
Cl10 0.00105 -0.00115 0.00054
Cl11 -0.00137 -0.00008 0.00121
Cl12 -0.00085 0.00057 -0.00356
Ca1 -0.00083 0.00077 -0.00109
Ca2 -0.00262 0.00044 -0.00169
Ca3 0.00159 0.00187 -0.00307
Ca4 -0.02898 -0.01217 -0.01908
Ca5 0.00142 -0.00107 0.00134
Ca6 -0.00638 0.00578 0.01266
Ca7 -0.00023 -0.00089 -0.00054
Ca8 0.00200 -0.00198 0.00094
Ca9 -0.00189 0.00049 -0.00194
Ca10 0.00044 0.00001 -0.00004
Ca11 0.00085 0.00188 -0.00008
Ca12 0.00074 0.00046 0.00130

Cl7 moved by -0.00317 0.01466 0.00001
O1 -0.00319 0.00082 0.00125
O2 0.00019 -0.00025 0.00077
O3 0.00298 0.00239 -0.00350
O4 0.00206 0.00195 -0.00026
O5 -0.00287 -0.00043 -0.00062
O6 -0.00032 -0.00064 -0.00004
O7 -0.00150 0.00277 0.00255
O8 -0.00070 -0.00179 -0.00216
O9 -0.00013 0.00021 -0.00006
O10 -0.00090 -0.00074 0.00006
O11 0.00142 -0.00090 -0.00076
O12 -0.00177 0.00184 0.00052
Al1 -0.00301 0.00025 0.00013
Al2 -0.00239 -0.00066 -0.00035
Al3 -0.00055 -0.00034 0.00007
Al4 0.00161 -0.00108 0.00179
Al5 0.00143 -0.00068 -0.00291
Al6 0.00179 -0.00055 0.00410
Al7 0.00360 -0.00233 -0.00076
Al8 0.00099 0.00469 -0.00062
Al9 0.00035 0.00195 -0.00065
Al10 0.00105 -0.00343 0.00062
Al11 -0.00123 -0.00003 -0.00098
Al12 0.00066 -0.00031 0.00136
S1 -0.00013 0.00186 -0.00009
S2 -0.00002 -0.00015 0.00007
S3 -0.00096 -0.00164 -0.00045
S4 0.00049 0.00026 -0.00087
S5 -0.00118 -0.00152 -0.00693
S6 0.00005 -0.00156 -0.00025
S7 -0.00018 -0.00094 0.00257
S8 -0.00038 -0.00088 0.00063
S9 -0.00017 0.00070 0.00116
S10 0.00023 -0.00087 0.00012
S11 -0.00017 0.00080 0.00029
S12 -0.00058 0.00033 0.00073
Cl1 0.00176 0.00018 0.00117
Cl2 -0.00066 -0.00066 0.00157
Cl3 -0.00208 0.00244 0.00227
Cl4 -0.00035 -0.00023 0.00206
Cl5 0.00196 0.00198 -0.00155
Cl6 -0.00352 -0.00282 -0.00216
Cl7 0.00738 -0.02240 -0.01114
Cl8 -0.00012 0.00067 -0.00279
Cl9 -0.00174 0.00819 -0.00139
Cl10 0.00198 -0.00032 -0.00162
Cl11 -0.00232 0.00128 0.00137
Cl12 0.00157 0.00112 -0.00063
Ca1 -0.00021 0.00043 -0.00079
Ca2 -0.00272 -0.00374 0.00441
Ca3 0.00011 0.00122 -0.00167
Ca4 0.00470 0.00537 0.00664
Ca5 0.00132 -0.00105 -0.00011
Ca6 -0.00144 0.00733 0.00950
Ca7 0.00001 -0.00187 -0.00172
Ca8 -0.00164 0.00437 0.00066
Ca9 -0.00250 0.00172 -0.00161
Ca10 0.00012 -0.00128 -0.00058
Ca11 0.00077 0.00126 -0.00005
Ca12 0.00104 -0.00227 0.00160

Cl7 moved by 0.00317 -0.01466 -0.00001
O1 -0.00247 0.00032 0.00187
O2 -0.00007 -0.00095 -0.00103
O3 0.00321 0.00234 -0.00476
O4 0.00198 0.00167 -0.00017
O5 -0.00310 0.00089 -0.00160
O6 -0.00027 -0.00103 -0.00002
O7 -0.00155 0.00222 0.00263
O8 0.00012 0.00035 -0.00134
O9 -0.00015 -0.00071 0.00012
O10 -0.00092 0.00023 0.00058
O11 0.00079 -0.00060 0.00081
O12 -0.00170 0.00060 -0.00012
Al1 -0.00283 0.00127 0.00135
Al2 -0.00232 0.00002 -0.00077
Al3 -0.00075 -0.00128 -0.00003
Al4 0.00173 -0.00107 0.00098
Al5 0.00134 -0.00019 -0.00322
Al6 0.00054 -0.00076 0.00185
Al7 0.00345 -0.00134 0.00035
Al8 0.00107 0.00179 0.00225
Al9 0.00059 0.00029 -0.00102
Al10 0.00176 -0.00297 0.00326
Al11 -0.00115 0.00039 -0.00102
Al12 0.00057 0.00082 0.00087
S1 -0.00029 0.00046 0.00057
S2 -0.00013 -0.00077 -0.00081
S3 0.00090 0.00072 0.00126
S4 0.00055 0.00023 -0.00035
S5 -0.00049 0.00155 0.00513
S6 -0.00013 -0.00112 -0.00019
S7 -0.00143 -0.00232 -0.00082
S8 -0.00026 -0.00134 0.00003
S9 0.00235 -0.00140 -0.00179
S10 0.00021 -0.00066 0.00064
S11 -0.00011 -0.00098 0.00101
S12 -0.00042 0.00069 0.00045
Cl1 0.00224 -0.00155 0.00071
Cl2 -0.00072 -0.00166 0.00218
Cl3 -0.00282 0.00053 -0.00294
Cl4 0.00113 0.00023 0.00433
Cl5 -0.00102 0.00068 -0.00194
Cl6 0.00425 0.00115 -0.00182
Cl7 -0.01143 0.02317 0.00993
Cl8 -0.00003 -0.00027 -0.00289
Cl9 0.00291 -0.00745 0.00260
Cl10 0.00110 -0.00087 0.00081
Cl11 0.00029 -0.00321 0.00061
Cl12 0.00102 0.00133 -0.00178
Ca1 -0.00019 0.00186 -0.00203
Ca2 0.00148 0.00147 -0.00378
Ca3 -0.00019 0.00291 -0.00379
Ca4 -0.00546 -0.00740 -0.00300
Ca5 0.00204 -0.00143 0.00159
Ca6 0.00816 -0.00625 -0.00427
Ca7 -0.00103 -0.00083 -0.00006
Ca8 -0.00050 -0.00837 0.00040
Ca9 -0.00256 0.00014 -0.00290
Ca10 -0.00004 0.00170 0.00046
Ca11 0.00071 0.00215 -0.00020
Ca12 0.00008 0.00467 0.00077

Cl7 moved by -0.00206 -0.00226 0.01468
O1 -0.00120 -0.00109 0.00449
O2 0.00021 0.00016 0.00153
O3 0.00275 0.00255 -0.00247
O4 0.00233 0.00116 0.00106
O5 -0.00334 0.00039 0.00042
O6 -0.00034 -0.00103 0.00122
O7 -0.00176 0.00225 0.00367
O8 0.00083 0.00047 0.00081
O9 -0.00028 -0.00033 0.00105
O10 -0.00082 0.00022 0.00194
O11 -0.00036 -0.00115 0.00379
O12 -0.00142 0.00171 0.00137
Al1 -0.00284 0.00035 -0.00159
Al2 -0.00227 0.00002 -0.00154
Al3 -0.00090 -0.00101 -0.00286
Al4 0.00104 -0.00064 -0.00102
Al5 0.00129 0.00035 -0.00575
Al6 -0.00023 -0.00161 -0.00226
Al7 0.00358 -0.00214 -0.00233
Al8 0.00120 0.00211 -0.00142
Al9 0.00090 0.00048 -0.00367
Al10 0.00126 -0.00372 -0.00020
Al11 -0.00083 0.00124 -0.00389
Al12 0.00067 0.00013 0.00002
S1 -0.00032 0.00095 0.00008
S2 0.00001 -0.00003 0.00106
S3 -0.00064 -0.00126 0.00118
S4 0.00042 0.00019 0.00100
S5 0.00273 -0.00367 0.01721
S6 0.00006 -0.00142 0.00160
S7 -0.00017 -0.00015 0.00147
S8 -0.00048 -0.00083 0.00166
S9 -0.00077 0.00133 0.00128
S10 0.00023 -0.00056 0.00211
S11 -0.00003 -0.00041 0.00061
S12 -0.00052 0.00012 0.00239
Cl1 0.00225 -0.00110 -0.00022
Cl2 -0.00068 -0.00141 0.00193
Cl3 -0.00275 0.00419 0.00368
Cl4 0.00175 -0.00171 0.00471
Cl5 0.00047 0.00191 -0.00471
Cl6 -0.00065 -0.00081 -0.00509
Cl7 -0.00991 -0.00992 -0.05998
Cl8 -0.00016 0.00019 -0.00264
Cl9 0.00106 -0.00070 -0.00070
Cl10 0.00050 -0.00211 0.00131
Cl11 -0.00142 -0.00103 -0.00043
Cl12 0.00264 0.00187 0.00096
Ca1 -0.00016 0.00220 -0.00292
Ca2 0.00101 0.00333 0.00098
Ca3 0.00025 0.00362 -0.00058
Ca4 0.01138 0.00367 0.01503
Ca5 0.00128 -0.00122 -0.00161
Ca6 -0.00531 0.00646 0.02302
Ca7 0.00006 -0.00239 -0.00282
Ca8 -0.00037 -0.00352 0.00753
Ca9 -0.00253 0.00106 -0.00451
Ca10 -0.00002 -0.00040 0.00147
Ca11 0.00074 0.00174 -0.00104
Ca12 0.00059 0.00103 0.00261

Cl7 moved by 0.00206 0.00226 -0.01468
O1 -0.00442 0.00221 -0.00137
O2 -0.00010 -0.00135 -0.00180
O3 0.00344 0.00218 -0.00580
O4 0.00172 0.00245 -0.00150
O5 -0.00262 0.00008 -0.00265
O6 -0.00026 -0.00064 -0.00129
O7 -0.00129 0.00273 0.00150
O8 -0.00140 -0.00189 -0.00431
O9 0.00000 -0.00016 -0.00100
O10 -0.00100 -0.00073 -0.00131
O11 0.00255 -0.00034 -0.00372
O12 -0.00206 0.00074 -0.00097
Al1 -0.00299 0.00117 0.00308
Al2 -0.00244 -0.00065 0.00044
Al3 -0.00041 -0.00062 0.00291
Al4 0.00228 -0.00151 0.00381
Al5 0.00148 -0.00120 -0.00038
Al6 0.00256 0.00027 0.00821
Al7 0.00347 -0.00152 0.00193
Al8 0.00087 0.00434 0.00307
Al9 0.00004 0.00175 0.00201
Al10 0.00155 -0.00268 0.00409
Al11 -0.00155 -0.00087 0.00190
Al12 0.00056 0.00038 0.00224
S1 -0.00011 0.00137 0.00039
S2 -0.00016 -0.00090 -0.00180
S3 0.00057 0.00033 -0.00039
S4 0.00061 0.00031 -0.00222
S5 -0.00430 0.00355 -0.01847
S6 -0.00014 -0.00126 -0.00204
S7 -0.00145 -0.00310 0.00025
S8 -0.00016 -0.00140 -0.00101
S9 0.00293 -0.00201 -0.00190
S10 0.00021 -0.00097 -0.00135
S11 -0.00025 0.00023 0.00066
S12 -0.00048 0.00089 -0.00121
Cl1 0.00175 -0.00027 0.00210
Cl2 -0.00070 -0.00091 0.00184
Cl3 -0.00215 -0.00127 -0.00438
Cl4 -0.00099 0.00174 0.00168
Cl5 0.00048 0.00075 0.00125
Cl6 0.00143 -0.00084 0.00114
Cl7 0.00694 0.01035 0.05804
Cl8 0.00001 0.00022 -0.00303
Cl9 0.00003 0.00170 0.00185
Cl10 0.00261 0.00097 -0.00214
Cl11 -0.00058 -0.00094 0.00240
Cl12 -0.00007 0.00057 -0.00339
Ca1 -0.00024 0.00007 0.00011
Ca2 -0.00228 -0.00558 -0.00030
Ca3 -0.00033 0.00050 -0.00493
Ca4 -0.01267 -0.00604 -0.01166
Ca5 0.00209 -0.00125 0.00310
Ca6 0.01153 -0.00485 -0.01722
Ca7 -0.00109 -0.00030 0.00105
Ca8 -0.00189 -0.00039 -0.00656
Ca9 -0.00252 0.00079 0.00001
Ca10 0.00010 0.00081 -0.00156
Ca11 0.00074 0.00167 0.00079
Ca12 0.00055 0.00137 -0.00021

Cl8 moved by 0.01500 0.00000 0.00000
O1 -0.00284 0.00064 0.00153
O2 0.00068 -0.00052 0.00009
O3 0.00291 0.00252 -0.00395
O4 0.00214 0.00185 -0.00006
O5 -0.00291 0.00018 -0.00120
O6 -0.00065 -0.00050 -0.00011
O7 -0.00076 0.00289 0.00187
O8 -0.00029 -0.00072 -0.00164
O9 -0.00031 -0.00033 0.00035
O10 -0.00101 -0.00036 0.00004
O11 0.00111 -0.00091 0.00008
O12 -0.00217 0.00087 -0.00058
Al1 -0.00256 0.00022 -0.00049
Al2 -0.00271 -0.00031 -0.00055
Al3 -0.00034 -0.00108 0.00010
Al4 0.00163 -0.00098 0.00147
Al5 0.00135 -0.00116 -0.00281
Al6 0.00120 -0.00072 0.00303
Al7 0.00211 -0.00100 0.00105
Al8 0.00091 0.00331 0.00086
Al9 0.00020 0.00120 -0.00046
Al10 0.00168 -0.00294 0.00202
Al11 -0.00089 0.00009 -0.00167
Al12 0.00104 0.00009 0.00145
S1 -0.00018 0.00119 0.00020
S2 0.00297 -0.00032 0.00175
S3 -0.00003 -0.00046 0.00035
S4 0.00303 -0.00085 -0.00014
S5 -0.00083 -0.00002 -0.00096
S6 0.00003 -0.00119 -0.00012
S7 -0.00081 -0.00167 0.00086
S8 -0.00006 0.00086 -0.00477
S9 0.00107 -0.00039 -0.00038
S10 -0.00096 -0.00170 -0.00013
S11 -0.00016 -0.00004 0.00052
S12 -0.00032 -0.00036 0.00153
Cl1 0.00209 -0.00092 0.00179
Cl2 0.01121 -0.00084 0.00201
Cl3 -0.00130 0.00092 -0.00053
Cl4 0.00117 0.00079 0.00253
Cl5 0.00053 0.00149 -0.00169
Cl6 0.00046 -0.00076 -0.00213
Cl7 -0.00196 0.00029 -0.00040
Cl8 -0.04000 -0.00496 -0.00250
Cl9 0.00059 0.00039 0.00036
Cl10 0.00127 -0.00285 -0.00025
Cl11 -0.00095 -0.00099 0.00088
Cl12 0.00079 0.00185 -0.00140
Ca1 0.01114 0.01505 0.00392
Ca2 -0.00083 -0.00113 0.00038
Ca3 -0.00129 0.00260 -0.00291
Ca4 -0.00077 -0.00141 0.00217
Ca5 0.00031 -0.00194 0.00083
Ca6 0.00347 0.00050 0.00256
Ca7 0.00641 -0.00746 0.00254
Ca8 -0.00103 -0.00186 0.00057
Ca9 -0.00277 0.00126 -0.00205
Ca10 -0.00016 0.00024 -0.00014
Ca11 0.00748 0.00135 -0.00714
Ca12 0.00087 0.00106 0.00144

Cl8 moved by -0.01500 0.00000 0.00000
O1 -0.00281 0.00049 0.00159
O2 -0.00058 -0.00068 -0.00036
O3 0.00330 0.00221 -0.00433
O4 0.00191 0.00176 -0.00037
O5 -0.00305 0.00029 -0.00103
O6 0.00005 -0.00117 0.00004
O7 -0.00229 0.00209 0.00333
O8 -0.00030 -0.00072 -0.00187
O9 0.00003 -0.00017 -0.00030
O10 -0.00080 -0.00015 0.00059
O11 0.00109 -0.00059 -0.00002
O12 -0.00130 0.00157 0.00098
Al1 -0.00327 0.00131 0.00200
Al2 -0.00199 -0.00033 -0.00056
Al3 -0.00098 -0.00055 -0.00003
Al4 0.00171 -0.00116 0.00131
Al5 0.00142 0.00031 -0.00331
Al6 0.00113 -0.00059 0.00291
Al7 0.00494 -0.00268 -0.00146
Al8 0.00115 0.00316 0.00078
Al9 0.00074 0.00104 -0.00122
Al10 0.00113 -0.00346 0.00187
Al11 -0.00149 0.00026 -0.00033
Al12 0.00018 0.00043 0.00079
S1 -0.00024 0.00113 0.00028
S2 -0.00311 -0.00057 -0.00252
S3 -0.00004 -0.00046 0.00046
S4 -0.00197 0.00133 -0.00109
S5 -0.00084 0.00002 -0.00080
S6 -0.00012 -0.00149 -0.00033
S7 -0.00080 -0.00159 0.00087
S8 -0.00064 -0.00309 0.00546
S9 0.00112 -0.00031 -0.00026
S10 0.00139 0.00018 0.00091
S11 -0.00012 -0.00014 0.00076
S12 -0.00068 0.00137 -0.00034
Cl1 0.00190 -0.00045 0.00010
Cl2 -0.01264 -0.00159 0.00178
Cl3 -0.00359 0.00205 -0.00012
Cl4 -0.00039 -0.00078 0.00387
Cl5 0.00041 0.00116 -0.00178
Cl6 0.00030 -0.00088 -0.00185
Cl7 -0.00188 0.00039 -0.00019
Cl8 0.03956 0.00605 -0.00221
Cl9 0.00051 0.00055 0.00082
Cl10 0.00178 0.00167 -0.00055
Cl11 -0.00105 -0.00097 0.00110
Cl12 0.00176 0.00058 -0.00104
Ca1 -0.01180 -0.01343 -0.00698
Ca2 -0.00043 -0.00112 0.00026
Ca3 0.00121 0.00154 -0.00259
Ca4 -0.00009 -0.00076 0.00137
Ca5 0.00306 -0.00054 0.00067
Ca6 0.00345 0.00049 0.00228
Ca7 -0.00745 0.00503 -0.00447
Ca8 -0.00138 -0.00197 0.00033
Ca9 -0.00227 0.00059 -0.00246
Ca10 0.00024 0.00018 0.00003
Ca11 -0.00531 0.00185 0.00626
Ca12 0.00026 0.00134 0.00095

Cl8 moved by -0.00317 0.01466 0.00001
O1 -0.00284 0.00116 0.00137
O2 0.00037 -0.00221 -0.00138
O3 0.00318 0.00080 -0.00381
O4 0.00197 0.00234 -0.00063
O5 -0.00312 -0.00067 0.00013
O6 -0.00045 -0.00029 -0.00048
O7 -0.00077 0.00352 0.00106
O8 -0.00010 -0.00073 -0.00081
O9 -0.00001 -0.00027 -0.00051
O10 -0.00037 0.00067 0.00170
O11 0.00086 0.00102 0.00072
O12 -0.00241 0.00025 -0.00111
Al1 -0.00357 0.00244 0.00228
Al2 -0.00274 -0.00062 0.00016
Al3 -0.00036 -0.00048 -0.00233
Al4 0.00159 -0.00207 0.00103
Al5 0.00135 -0.00186 -0.00261
Al6 0.00139 -0.00128 0.00245
Al7 0.00305 -0.00024 0.00289
Al8 0.00138 0.00433 0.00078
Al9 0.00002 0.00017 -0.00465
Al10 0.00142 -0.00186 0.00183
Al11 -0.00155 -0.00089 0.00043
Al12 0.00083 0.00012 0.00193
S1 -0.00021 0.00100 -0.00011
S2 -0.00210 -0.00255 -0.00227
S3 -0.00003 -0.00026 0.00066
S4 0.00142 0.00045 0.00232
S5 -0.00086 0.00024 -0.00061
S6 -0.00047 0.00001 -0.00041
S7 -0.00086 -0.00176 0.00066
S8 0.00305 -0.00192 -0.00719
S9 0.00107 -0.00046 -0.00040
S10 -0.00060 0.00185 0.00592
S11 -0.00014 -0.00026 0.00036
S12 -0.00078 0.00358 -0.00165
Cl1 0.00195 -0.00093 -0.00077
Cl2 -0.00223 -0.00254 0.00161
Cl3 -0.00422 0.00282 0.00045
Cl4 0.00133 0.00247 0.00222
Cl5 0.00059 0.00156 -0.00112
Cl6 0.00023 -0.00006 -0.00226
Cl7 -0.00176 0.00086 -0.00019
Cl8 0.00355 -0.05642 0.00003
Cl9 0.00047 0.00044 0.00102
Cl10 -0.00158 0.00685 -0.00104
Cl11 -0.00119 -0.00112 0.00045
Cl12 0.00259 0.00554 -0.00103
Ca1 0.00799 0.02140 0.00493
Ca2 -0.00067 -0.00130 -0.00015
Ca3 0.00168 0.00172 -0.00026
Ca4 -0.00079 -0.00380 0.00044
Ca5 0.00109 -0.00271 0.00199
Ca6 0.00352 0.00022 0.00255
Ca7 -0.00676 0.01492 -0.00771
Ca8 -0.00115 -0.00265 -0.00001
Ca9 -0.00131 -0.00317 -0.00340
Ca10 0.00019 0.00049 0.00059
Ca11 -0.00239 0.01003 0.00240
Ca12 0.00028 0.00214 0.00155

Cl8 moved by 0.00317 -0.01466 -0.00001
O1 -0.00280 -0.00003 0.00175
O2 -0.00026 0.00101 0.00111
O3 0.00302 0.00393 -0.00446
O4 0.00207 0.00128 0.00019
O5 -0.00284 0.00114 -0.00237
O6 -0.00014 -0.00139 0.00040
O7 -0.00229 0.00146 0.00413
O8 -0.00048 -0.00070 -0.00270
O9 -0.00027 -0.00024 0.00056
O10 -0.00146 -0.00117 -0.00107
O11 0.00136 -0.00251 -0.00068
O12 -0.00107 0.00219 0.00151
Al1 -0.00227 -0.00092 -0.00079
Al2 -0.00197 -0.00002 -0.00127
Al3 -0.00095 -0.00116 0.00237
Al4 0.00175 -0.00008 0.00175
Al5 0.00142 0.00102 -0.00352
Al6 0.00094 -0.00004 0.00349
Al7 0.00401 -0.00344 -0.00331
Al8 0.00068 0.00213 0.00087
Al9 0.00092 0.00206 0.00298
Al10 0.00140 -0.00454 0.00206
Al11 -0.00084 0.00126 -0.00239
Al12 0.00039 0.00039 0.00032
S1 -0.00022 0.00132 0.00059
S2 0.00194 0.00160 0.00153
S3 -0.00004 -0.00066 0.00015
S4 -0.00040 0.00006 -0.00354
S5 -0.00081 -0.00023 -0.00115
S6 0.00039 -0.00269 -0.00004
S7 -0.00076 -0.00150 0.00108
S8 -0.00369 -0.00037 0.00786
S9 0.00111 -0.00024 -0.00023
S10 0.00104 -0.00337 -0.00518
S11 -0.00014 0.00008 0.00092
S12 -0.00023 -0.00252 0.00279
Cl1 0.00205 -0.00044 0.00265
Cl2 0.00089 0.00025 0.00214
Cl3 -0.00069 0.00015 -0.00109
Cl4 -0.00054 -0.00244 0.00418
Cl5 0.00035 0.00109 -0.00235
Cl6 0.00054 -0.00158 -0.00171
Cl7 -0.00208 -0.00018 -0.00040
Cl8 -0.00254 0.05659 -0.00430
Cl9 0.00063 0.00050 0.00016
Cl10 0.00471 -0.00824 0.00027
Cl11 -0.00081 -0.00084 0.00152
Cl12 0.00000 -0.00302 -0.00142
Ca1 -0.00915 -0.02000 -0.00817
Ca2 -0.00059 -0.00094 0.00079
Ca3 -0.00177 0.00234 -0.00522
Ca4 -0.00008 0.00162 0.00308
Ca5 0.00228 0.00026 -0.00047
Ca6 0.00339 0.00077 0.00229
Ca7 0.00509 -0.01634 0.00517
Ca8 -0.00126 -0.00119 0.00091
Ca9 -0.00375 0.00499 -0.00109
Ca10 -0.00011 -0.00008 -0.00069
Ca11 0.00407 -0.00665 -0.00284
Ca12 0.00085 0.00027 0.00085

Cl8 moved by -0.00206 -0.00226 0.01468
O1 -0.00292 0.00014 0.00233
O2 -0.00040 0.00042 0.00154
O3 0.00305 0.00283 -0.00325
O4 0.00218 0.00166 0.00065
O5 -0.00309 0.00018 -0.00010
O6 0.00023 -0.00121 0.00089
O7 -0.00300 0.00106 0.00562
O8 -0.00014 -0.00060 -0.00109
O9 -0.00032 -0.00065 0.00127
O10 -0.00064 -0.00003 0.00123
O11 0.00074 -0.00064 0.00113
O12 -0.00081 0.00181 0.00225
Al1 -0.00253 0.00035 -0.00105
Al2 -0.00166 0.00002 -0.00269
Al3 -0.00103 -0.00099 -0.00077
Al4 0.00173 -0.00097 -0.00006
Al5 0.00134 0.00150 -0.00444
Al6 0.00121 -0.00049 0.00156
Al7 0.00421 -0.00387 -0.00484
Al8 0.00099 0.00283 -0.00109
Al9 0.00026 0.00135 -0.00268
Al10 0.00107 -0.00384 0.00019
Al11 -0.00145 0.00023 -0.00180
Al12 0.00013 0.00064 -0.00113
S1 -0.00015 0.00130 0.00158
S2 0.00022 -0.00106 0.00020
S3 -0.00006 -0.00045 0.00129
S4 -0.00054 0.00114 -0.00126
S5 -0.00081 0.00011 0.00000
S6 0.00006 -0.00210 -0.00037
S7 -0.00078 -0.00194 0.00210
S8 -0.00496 -0.00617 0.01257
S9 0.00128 -0.00043 0.00073
S10 0.00026 0.00157 0.00218
S11 -0.00018 -0.00010 0.00190
S12 -0.00049 -0.00012 0.00079
Cl1 0.00303 -0.00152 0.00404
Cl2 -0.00317 -0.00194 -0.00020
Cl3 -0.00231 0.00149 -0.00157
Cl4 0.00050 -0.00031 0.00251
Cl5 0.00061 0.00167 -0.00135
Cl6 0.00047 -0.00108 -0.00181
Cl7 -0.00195 0.00031 -0.00009
Cl8 0.00574 0.01177 -0.04716
Cl9 0.00034 0.00088 0.00128
Cl10 0.00251 -0.00324 -0.00182
Cl11 -0.00091 -0.00114 0.00164
Cl12 0.00098 0.00082 -0.00246
Ca1 0.00323 0.00727 0.00652
Ca2 -0.00053 -0.00126 -0.00073
Ca3 -0.00118 0.00389 -0.00313
Ca4 -0.00046 -0.00118 0.00246
Ca5 0.00243 0.00018 0.00276
Ca6 0.00345 0.00072 0.00158
Ca7 0.00439 -0.01277 0.01108
Ca8 -0.00120 -0.00237 -0.00049
Ca9 -0.00256 0.00111 -0.00003
Ca10 -0.00031 0.00031 -0.00173
Ca11 -0.00705 0.00192 0.01441
Ca12 0.00095 0.00104 -0.00113

Cl8 moved by 0.00206 0.00226 -0.01468
O1 -0.00273 0.00100 0.00079
O2 0.00052 -0.00162 -0.00179
O3 0.00314 0.00190 -0.00500
O4 0.00187 0.00197 -0.00108
O5 -0.00288 0.00028 -0.00212
O6 -0.00084 -0.00045 -0.00095
O7 -0.00003 0.00394 -0.00047
O8 -0.00044 -0.00084 -0.00241
O9 0.00004 0.00014 -0.00120
O10 -0.00118 -0.00047 -0.00059
O11 0.00146 -0.00086 -0.00107
O12 -0.00267 0.00063 -0.00185
Al1 -0.00330 0.00117 0.00251
Al2 -0.00306 -0.00066 0.00158
Al3 -0.00027 -0.00065 0.00080
Al4 0.00160 -0.00118 0.00282
Al5 0.00144 -0.00238 -0.00169
Al6 0.00112 -0.00083 0.00437
Al7 0.00285 0.00025 0.00444
Al8 0.00107 0.00364 0.00271
Al9 0.00068 0.00088 0.00099
Al10 0.00175 -0.00255 0.00368
Al11 -0.00093 0.00013 -0.00021
Al12 0.00110 -0.00012 0.00336
S1 -0.00027 0.00102 -0.00109
S2 -0.00036 0.00015 -0.00092
S3 -0.00001 -0.00047 -0.00048
S4 0.00159 -0.00065 0.00005
S5 -0.00086 -0.00010 -0.00175
S6 -0.00014 -0.00058 -0.00006
S7 -0.00084 -0.00133 -0.00035
S8 0.00446 0.00413 -0.01224
S9 0.00091 -0.00026 -0.00136
S10 0.00018 -0.00312 -0.00142
S11 -0.00010 -0.00008 -0.00060
S12 -0.00052 0.00113 0.00040
Cl1 0.00101 0.00011 -0.00208
Cl2 0.00178 -0.00037 0.00392
Cl3 -0.00257 0.00147 0.00091
Cl4 0.00029 0.00033 0.00388
Cl5 0.00033 0.00099 -0.00212
Cl6 0.00030 -0.00056 -0.00217
Cl7 -0.00189 0.00036 -0.00050
Cl8 -0.00656 -0.01187 0.04213
Cl9 0.00076 0.00007 -0.00010
Cl10 0.00056 0.00207 0.00100
Cl11 -0.00110 -0.00083 0.00033
Cl12 0.00158 0.00161 0.00002
Ca1 -0.00357 -0.00490 -0.00917
Ca2 -0.00073 -0.00099 0.00136
Ca3 0.00109 0.00023 -0.00233
Ca4 -0.00041 -0.00100 0.00110
Ca5 0.00093 -0.00265 -0.00128
Ca6 0.00346 0.00028 0.00326
Ca7 -0.00566 0.01051 -0.01291
Ca8 -0.00121 -0.00148 0.00139
Ca9 -0.00249 0.00073 -0.00448
Ca10 0.00038 0.00011 0.00161
Ca11 0.00919 0.00129 -0.01507
Ca12 0.00019 0.00136 0.00349

Cl9 moved by 0.01500 0.00000 0.00000
O1 -0.00302 0.00068 0.00154
O2 0.00006 -0.00053 0.00000
O3 0.00314 0.00245 -0.00416
O4 0.00228 0.00192 0.00012
O5 -0.00307 0.00022 -0.00100
O6 -0.00037 -0.00126 -0.00069
O7 -0.00180 0.00245 0.00276
O8 -0.00036 -0.00096 -0.00192
O9 0.00077 -0.00027 -0.00006
O10 -0.00099 -0.00022 0.00034
O11 0.00121 -0.00082 -0.00004
O12 -0.00214 0.00191 -0.00052
Al1 -0.00301 0.00069 0.00078
Al2 -0.00251 -0.00043 -0.00184
Al3 -0.00061 -0.00085 0.00011
Al4 0.00193 -0.00127 0.00132
Al5 0.00175 -0.00036 -0.00298
Al6 0.00122 -0.00083 0.00338
Al7 0.00389 -0.00178 -0.00003
Al8 0.00101 0.00348 0.00033
Al9 0.00042 0.00118 -0.00078
Al10 0.00142 -0.00364 0.00188
Al11 -0.00152 0.00036 -0.00090
Al12 0.00006 0.00032 0.00254
S1 0.00234 0.00140 0.00223
S2 -0.00009 -0.00042 -0.00038
S3 0.00256 -0.00172 0.00086
S4 0.00051 0.00026 -0.00066
S5 -0.00210 -0.00089 -0.00144
S6 -0.00006 -0.00138 -0.00029
S7 -0.00061 -0.00245 0.00181
S8 -0.00032 -0.00110 0.00019
S9 0.00119 -0.00028 -0.00023
S10 0.00023 -0.00080 0.00029
S11 -0.00030 0.00226 -0.00465
S12 -0.00050 0.00047 0.00057
Cl1 0.00314 -0.00128 0.00075
Cl2 -0.00062 -0.00100 0.00191
Cl3 -0.00228 0.00121 0.00058
Cl4 0.00048 0.00008 0.00305
Cl5 0.01311 0.00233 -0.00192
Cl6 0.00115 -0.00002 -0.00264
Cl7 -0.00205 -0.00206 -0.00016
Cl8 -0.00004 0.00013 -0.00306
Cl9 -0.03871 -0.00581 0.00028
Cl10 0.00149 -0.00065 -0.00050
Cl11 -0.00148 -0.00035 0.00078
Cl12 0.00133 0.00121 -0.00135
Ca1 -0.00003 0.00119 -0.00128
Ca2 0.00520 -0.00129 -0.00580
Ca3 -0.00040 0.00173 -0.00232
Ca4 -0.00181 -0.00069 0.00169
Ca5 0.00147 -0.00120 0.00066
Ca6 0.00317 0.00079 0.00263
Ca7 -0.00020 -0.00148 -0.00064
Ca8 0.01024 0.01231 0.00628
Ca9 -0.00251 0.00093 -0.00212
Ca10 -0.00136 -0.00052 -0.00001
Ca11 0.00055 0.00170 -0.00007
Ca12 0.00753 -0.00498 0.00472

Cl9 moved by -0.01500 0.00000 0.00000
O1 -0.00264 0.00046 0.00158
O2 0.00006 -0.00067 -0.00027
O3 0.00305 0.00228 -0.00411
O4 0.00177 0.00170 -0.00055
O5 -0.00289 0.00025 -0.00124
O6 -0.00023 -0.00041 0.00062
O7 -0.00126 0.00254 0.00243
O8 -0.00022 -0.00047 -0.00160
O9 -0.00104 -0.00024 0.00011
O10 -0.00083 -0.00028 0.00030
O11 0.00100 -0.00067 0.00008
O12 -0.00134 0.00053 0.00091
Al1 -0.00282 0.00083 0.00071
Al2 -0.00221 -0.00020 0.00072
Al3 -0.00069 -0.00078 -0.00006
Al4 0.00140 -0.00087 0.00143
Al5 0.00103 -0.00049 -0.00315
Al6 0.00112 -0.00050 0.00257
Al7 0.00317 -0.00187 -0.00037
Al8 0.00105 0.00298 0.00131
Al9 0.00051 0.00105 -0.00089
Al10 0.00139 -0.00276 0.00201
Al11 -0.00087 0.00000 -0.00109
Al12 0.00118 0.00019 -0.00028
S1 -0.00277 0.00090 -0.00173
S2 -0.00007 -0.00050 -0.00037
S3 -0.00266 0.00082 -0.00004
S4 0.00053 0.00024 -0.00056
S5 0.00045 0.00088 -0.00035
S6 -0.00003 -0.00130 -0.00015
S7 -0.00101 -0.00080 -0.00008
S8 -0.00031 -0.00112 0.00047
S9 0.00099 -0.00041 -0.00041
S10 0.00021 -0.00073 0.00046
S11 0.00008 -0.00243 0.00589
S12 -0.00050 0.00055 0.00061
Cl1 0.00086 -0.00010 0.00114
Cl2 -0.00075 -0.00132 0.00184
Cl3 -0.00259 0.00175 -0.00124
Cl4 0.00031 -0.00006 0.00334
Cl5 -0.01208 0.00044 -0.00159
Cl6 -0.00039 -0.00162 -0.00133
Cl7 -0.00177 0.00274 -0.00043
Cl8 -0.00011 0.00027 -0.00261
Cl9 0.04007 0.00606 -0.00004
Cl10 0.00158 -0.00053 -0.00029
Cl11 -0.00052 -0.00161 0.00119
Cl12 0.00123 0.00123 -0.00109
Ca1 -0.00037 0.00109 -0.00153
Ca2 -0.00713 -0.00074 0.00704
Ca3 0.00031 0.00237 -0.00316
Ca4 0.00093 -0.00152 0.00187
Ca5 0.00188 -0.00127 0.00083
Ca6 0.00374 0.00019 0.00222
Ca7 -0.00082 -0.00121 -0.00113
Ca8 -0.01242 -0.01552 -0.00513
Ca9 -0.00254 0.00091 -0.00239
Ca10 0.00143 0.00095 -0.00011
Ca11 0.00093 0.00171 -0.00019
Ca12 -0.00637 0.00713 -0.00218

Cl9 moved by -0.00317 0.01466 0.00001
O1 -0.00251 -0.00068 0.00266
O2 0.00004 -0.00028 -0.00050
O3 0.00322 0.00291 -0.00431
O4 0.00210 0.00011 -0.00038
O5 -0.00307 0.00138 -0.00130
O6 -0.00058 -0.00223 -0.00133
O7 -0.00141 0.00207 0.00203
O8 0.00034 0.00070 -0.00077
O9 0.00066 0.00040 -0.00171
O10 -0.00094 0.00027 0.00114
O11 0.00067 -0.00116 0.00143
O12 -0.00216 0.00216 -0.00073
Al1 -0.00298 -0.00001 0.00142
Al2 -0.00316 0.00066 0.00127
Al3 -0.00081 -0.00144 -0.00045
Al4 0.00190 0.00030 -0.00093
Al5 0.00177 0.00096 -0.00300
Al6 -0.00017 -0.00008 -0.00084
Al7 0.00377 -0.00192 0.00050
Al8 0.00103 0.00128 0.00176
Al9 0.00055 0.00034 -0.00153
Al10 0.00131 -0.00425 0.00234
Al11 -0.00131 0.00142 -0.00084
Al12 0.00119 0.00006 0.00415
S1 -0.00198 -0.00070 -0.00149
S2 -0.00008 -0.00060 -0.00071
S3 0.00080 -0.00056 0.00334
S4 0.00050 0.00044 -0.00034
S5 -0.00142 0.00252 0.00454
S6 -0.00008 -0.00147 -0.00027
S7 -0.00120 0.00143 -0.00144
S8 -0.00032 -0.00132 0.00004
S9 0.00064 0.00091 -0.00052
S10 0.00020 -0.00050 0.00065
S11 0.00273 0.00004 -0.00704
S12 -0.00048 0.00037 0.00037
Cl1 0.00020 0.00069 0.00171
Cl2 -0.00057 -0.00093 0.00248
Cl3 -0.00252 0.00124 -0.00205
Cl4 0.00023 0.00077 0.00292
Cl5 -0.00096 -0.00029 -0.00193
Cl6 0.00132 0.00162 -0.00301
Cl7 -0.00525 0.00805 -0.00091
Cl8 -0.00016 0.00018 -0.00241
Cl9 0.00254 -0.05565 0.00200
Cl10 0.00169 -0.00008 -0.00030
Cl11 0.00030 0.00329 0.00112
Cl12 0.00110 0.00107 -0.00175
Ca1 -0.00015 0.00040 -0.00188
Ca2 -0.00389 0.00701 0.00292
Ca3 -0.00035 -0.00067 -0.00403
Ca4 0.00131 -0.00131 0.00426
Ca5 0.00181 -0.00098 0.00137
Ca6 0.00476 -0.00356 0.00135
Ca7 -0.00079 -0.00042 -0.00055
Ca8 0.00751 0.01948 0.00779
Ca9 -0.00246 0.00065 -0.00214
Ca10 -0.00059 -0.00129 0.00120
Ca11 0.00073 0.00154 -0.00059
Ca12 -0.00456 0.01568 -0.00486

Cl9 moved by 0.00317 -0.01466 -0.00001
O1 -0.00314 0.00181 0.00045
O2 0.00008 -0.00092 0.00024
O3 0.00298 0.00182 -0.00395
O4 0.00194 0.00351 -0.00005
O5 -0.00291 -0.00092 -0.00093
O6 -0.00002 0.00056 0.00126
O7 -0.00164 0.00292 0.00315
O8 -0.00092 -0.00215 -0.00274
O9 -0.00093 -0.00090 0.00176
O10 -0.00088 -0.00078 -0.00051
O11 0.00154 -0.00035 -0.00138
O12 -0.00133 0.00029 0.00112
Al1 -0.00285 0.00153 0.00006
Al2 -0.00155 -0.00129 -0.00238
Al3 -0.00050 -0.00019 0.00049
Al4 0.00144 -0.00244 0.00371
Al5 0.00101 -0.00182 -0.00313
Al6 0.00250 -0.00123 0.00678
Al7 0.00329 -0.00175 -0.00091
Al8 0.00103 0.00519 -0.00015
Al9 0.00039 0.00190 -0.00015
Al10 0.00151 -0.00217 0.00154
Al11 -0.00107 -0.00105 -0.00116
Al12 0.00004 0.00046 -0.00188
S1 0.00156 0.00305 0.00197
S2 -0.00007 -0.00032 -0.00003
S3 -0.00085 -0.00038 -0.00253
S4 0.00053 0.00006 -0.00088
S5 -0.00025 -0.00252 -0.00628
S6 -0.00001 -0.00121 -0.00017
S7 -0.00040 -0.00471 0.00322
S8 -0.00032 -0.00090 0.00062
S9 0.00155 -0.00161 -0.00011
S10 0.00024 -0.00104 0.00011
S11 -0.00301 -0.00016 0.00831
S12 -0.00052 0.00065 0.00082
Cl1 0.00383 -0.00207 0.00016
Cl2 -0.00080 -0.00139 0.00127
Cl3 -0.00236 0.00172 0.00141
Cl4 0.00055 -0.00076 0.00347
Cl5 0.00186 0.00290 -0.00153
Cl6 -0.00056 -0.00328 -0.00097
Cl7 0.00134 -0.00717 0.00029
Cl8 0.00001 0.00023 -0.00327
Cl9 -0.00255 0.05675 -0.00226
Cl10 0.00138 -0.00110 -0.00051
Cl11 -0.00233 -0.00532 0.00086
Cl12 0.00147 0.00137 -0.00069
Ca1 -0.00025 0.00187 -0.00093
Ca2 0.00241 -0.00922 -0.00208
Ca3 0.00027 0.00478 -0.00142
Ca4 -0.00217 -0.00082 -0.00072
Ca5 0.00154 -0.00150 0.00011
Ca6 0.00216 0.00457 0.00347
Ca7 -0.00022 -0.00228 -0.00124
Ca8 -0.00916 -0.02242 -0.00643
Ca9 -0.00259 0.00120 -0.00237
Ca10 0.00065 0.00169 -0.00133
Ca11 0.00075 0.00187 0.00034
Ca12 0.00632 -0.01451 0.00801

Cl9 moved by -0.00206 -0.00226 0.01468
O1 -0.00266 0.00072 0.00236
O2 0.00012 -0.00059 0.00077
O3 0.00278 0.00206 -0.00330
O4 0.00201 0.00251 0.00077
O5 -0.00313 -0.00005 -0.00032
O6 0.00000 0.00028 0.00197
O7 -0.00176 0.00251 0.00380
O8 0.00016 -0.00062 -0.00071
O9 -0.00159 -0.00121 0.00294
O10 -0.00085 -0.00007 0.00099
O11 0.00080 -0.00070 0.00100
O12 -0.00070 0.00007 0.00218
Al1 -0.00263 0.00150 -0.00140
Al2 -0.00126 -0.00093 -0.00245
Al3 -0.00064 -0.00068 -0.00138
Al4 0.00154 -0.00162 0.00065
Al5 0.00089 -0.00096 -0.00486
Al6 0.00089 -0.00053 0.00133
Al7 0.00311 -0.00179 -0.00227
Al8 0.00093 0.00299 -0.00025
Al9 0.00057 0.00113 -0.00225
Al10 0.00164 -0.00223 0.00107
Al11 -0.00093 -0.00035 -0.00300
Al12 -0.00028 -0.00025 -0.00361
S1 -0.00016 0.00072 0.00079
S2 -0.00004 -0.00029 0.00094
S3 -0.00112 0.00060 -0.00022
S4 0.00044 0.00032 0.00026
S5 -0.00084 0.00242 0.00056
S6 0.00008 -0.00132 0.00083
S7 -0.00076 -0.00218 0.00113
S8 -0.00041 -0.00100 0.00161
S9 0.00118 -0.00099 -0.00048
S10 0.00021 -0.00061 0.00125
S11 -0.00455 -0.00655 0.01439
S12 -0.00057 0.00030 0.00181
Cl1 0.00215 -0.00070 -0.00033
Cl2 -0.00056 -0.00084 0.00225
Cl3 -0.00139 0.00063 0.00274
Cl4 0.00048 -0.00027 0.00336
Cl5 -0.00231 0.00045 -0.00381
Cl6 0.00051 -0.00112 -0.00270
Cl7 -0.00093 -0.00232 -0.00172
Cl8 -0.00029 0.00059 -0.00215
Cl9 0.00733 0.01262 -0.04584
Cl10 0.00151 -0.00062 -0.00021
Cl11 -0.00132 -0.00137 -0.00026
Cl12 0.00138 0.00107 -0.00056
Ca1 -0.00019 0.00070 -0.00234
Ca2 -0.00878 -0.00056 0.01477
Ca3 -0.00007 0.00197 -0.00204
Ca4 -0.00156 0.00079 0.00136
Ca5 0.00133 -0.00112 -0.00093
Ca6 0.00342 0.00068 0.00460
Ca7 -0.00011 -0.00152 -0.00321
Ca8 0.00232 0.00460 0.00853
Ca9 -0.00252 0.00113 -0.00307
Ca10 0.00087 0.00158 0.00206
Ca11 0.00085 0.00157 -0.00118
Ca12 0.00543 -0.01050 0.01374

Cl9 moved by 0.00206 0.00226 -0.01468
O1 -0.00299 0.00042 0.00074
O2 -0.00001 -0.00061 -0.00105
O3 0.00342 0.00267 -0.00497
O4 0.00203 0.00112 -0.00121
O5 -0.00283 0.00052 -0.00192
O6 -0.00060 -0.00194 -0.00204
O7 -0.00128 0.00249 0.00137
O8 -0.00074 -0.00082 -0.00281
O9 0.00129 0.00071 -0.00288
O10 -0.00097 -0.00043 -0.00037
O11 0.00140 -0.00080 -0.00097
O12 -0.00277 0.00237 -0.00178
Al1 -0.00320 0.00003 0.00290
Al2 -0.00344 0.00029 0.00136
Al3 -0.00066 -0.00094 0.00144
Al4 0.00180 -0.00052 0.00214
Al5 0.00188 0.00010 -0.00126
Al6 0.00144 -0.00079 0.00464
Al7 0.00394 -0.00187 0.00188
Al8 0.00113 0.00348 0.00191
Al9 0.00037 0.00110 0.00059
Al10 0.00117 -0.00416 0.00283
Al11 -0.00145 0.00071 0.00102
Al12 0.00149 0.00074 0.00586
S1 -0.00027 0.00160 -0.00032
S2 -0.00011 -0.00064 -0.00169
S3 0.00104 -0.00152 0.00102
S4 0.00060 0.00018 -0.00148
S5 -0.00083 -0.00239 -0.00232
S6 -0.00017 -0.00135 -0.00129
S7 -0.00086 -0.00108 0.00060
S8 -0.00022 -0.00123 -0.00097
S9 0.00100 0.00029 -0.00017
S10 0.00023 -0.00092 -0.00050
S11 0.00412 0.00616 -0.01273
S12 -0.00043 0.00072 -0.00063
Cl1 0.00185 -0.00067 0.00222
Cl2 -0.00082 -0.00149 0.00151
Cl3 -0.00354 0.00237 -0.00348
Cl4 0.00031 0.00028 0.00304
Cl5 0.00327 0.00219 0.00037
Cl6 0.00025 -0.00053 -0.00126
Cl7 -0.00291 0.00300 0.00115
Cl8 0.00014 -0.00020 -0.00353
Cl9 -0.00560 -0.01114 0.04634
Cl10 0.00157 -0.00056 -0.00059
Cl11 -0.00068 -0.00058 0.00224
Cl12 0.00118 0.00138 -0.00187
Ca1 -0.00021 0.00158 -0.00047
Ca2 0.00689 -0.00148 -0.01377
Ca3 -0.00002 0.00214 -0.00345
Ca4 0.00070 -0.00298 0.00216
Ca5 0.00204 -0.00135 0.00243
Ca6 0.00349 0.00032 0.00024
Ca7 -0.00092 -0.00118 0.00146
Ca8 -0.00479 -0.00851 -0.00779
Ca9 -0.00254 0.00072 -0.00143
Ca10 -0.00079 -0.00117 -0.00216
Ca11 0.00063 0.00184 0.00093
Ca12 -0.00404 0.01245 -0.01127

Cl10 moved by 0.01500 0.00000 0.00000
O1 -0.00294 0.00070 0.00153
O2 -0.00003 -0.00073 0.00015
O3 0.00331 0.00226 -0.00389
O4 0.00224 0.00189 0.00005
O5 -0.00304 -0.00028 0.00038
O6 -0.00049 -0.00075 0.00023
O7 -0.00163 0.00225 0.00274
O8 -0.00040 -0.00071 -0.00138
O9 -0.00016 -0.00036 0.00028
O10 -0.00040 0.00010 0.00086
O11 0.00082 -0.00017 0.00061
O12 -0.00162 0.00108 0.00050
Al1 -0.00287 0.00094 0.00050
Al2 -0.00238 -0.00029 -0.00091
Al3 -0.00072 -0.00073 -0.00030
Al4 0.00159 -0.00133 0.00091
Al5 0.00173 -0.00015 -0.00277
Al6 0.00146 -0.00085 0.00253
Al7 0.00359 -0.00157 -0.00063
Al8 0.00141 0.00353 0.00005
Al9 -0.00025 -0.00003 -0.00286
Al10 0.00096 -0.00287 0.00119
Al11 -0.00125 -0.00003 -0.00138
Al12 0.00055 0.00032 0.00064
S1 -0.00016 0.00122 0.00047
S2 0.00004 -0.00052 -0.00039
S3 0.00000 -0.00051 0.00079
S4 0.00204 0.00090 -0.00030
S5 -0.00089 0.00004 -0.00073
S6 0.00085 -0.00206 -0.00101
S7 -0.00079 -0.00184 0.00136
S8 -0.00047 -0.00137 0.00049
S9 0.00121 -0.00043 0.00016
S10 -0.00155 -0.00102 0.00478
S11 -0.00019 0.00000 0.00097
S12 -0.00100 0.00042 0.00110
Cl1 0.00057 -0.00023 0.00131
Cl2 0.00249 0.00113 0.00034
Cl3 -0.00217 0.00168 -0.00040
Cl4 0.01514 -0.00005 0.00243
Cl5 0.00058 0.00117 -0.00170
Cl6 0.00111 -0.00225 -0.00073
Cl7 -0.00143 0.00089 -0.00122
Cl8 -0.00031 -0.00308 -0.00238
Cl9 0.00051 0.00062 0.00057
Cl10 -0.05418 -0.00255 -0.01476
Cl11 0.00109 -0.00033 0.00326
Cl12 0.00170 0.00033 -0.00146
Ca1 -0.00275 0.00085 -0.00175
Ca2 -0.00074 -0.00130 0.00028
Ca3 0.02801 0.01273 0.01738
Ca4 -0.00205 -0.00096 0.00213
Ca5 0.00123 -0.00106 0.00072
Ca6 0.00283 0.00091 0.00208
Ca7 -0.00065 -0.00059 -0.00097
Ca8 -0.00059 -0.00155 0.00014
Ca9 0.00792 -0.00458 -0.01390
Ca10 0.00028 0.00005 -0.00064
Ca11 0.00253 0.00039 0.00170
Ca12 0.00029 0.00078 0.00084

Cl10 moved by -0.01500 0.00000 0.00000
O1 -0.00270 0.00044 0.00159
O2 0.00015 -0.00047 -0.00042
O3 0.00289 0.00247 -0.00438
O4 0.00181 0.00173 -0.00048
O5 -0.00293 0.00074 -0.00259
O6 -0.00011 -0.00092 -0.00029
O7 -0.00142 0.00275 0.00244
O8 -0.00019 -0.00072 -0.00213
O9 -0.00012 -0.00014 -0.00023
O10 -0.00141 -0.00060 -0.00022
O11 0.00138 -0.00133 -0.00056
O12 -0.00186 0.00136 -0.00010
Al1 -0.00297 0.00058 0.00099
Al2 -0.00233 -0.00035 -0.00020
Al3 -0.00061 -0.00089 0.00037
Al4 0.00174 -0.00081 0.00186
Al5 0.00104 -0.00071 -0.00336
Al6 0.00087 -0.00047 0.00341
Al7 0.00346 -0.00209 0.00023
Al8 0.00066 0.00293 0.00159
Al9 0.00120 0.00224 0.00118
Al10 0.00185 -0.00353 0.00270
Al11 -0.00112 0.00039 -0.00061
Al12 0.00067 0.00019 0.00160
S1 -0.00027 0.00110 0.00001
S2 -0.00019 -0.00040 -0.00035
S3 -0.00007 -0.00041 0.00003
S4 -0.00103 -0.00041 -0.00096
S5 -0.00078 -0.00004 -0.00102
S6 -0.00094 -0.00061 0.00058
S7 -0.00083 -0.00142 0.00038
S8 -0.00017 -0.00086 0.00017
S9 0.00097 -0.00026 -0.00079
S10 0.00203 -0.00052 -0.00393
S11 -0.00009 -0.00018 0.00032
S12 0.00000 0.00060 0.00009
Cl1 0.00343 -0.00116 0.00055
Cl2 -0.00388 -0.00343 0.00342
Cl3 -0.00271 0.00128 -0.00026
Cl4 -0.01443 0.00000 0.00398
Cl5 0.00036 0.00147 -0.00176
Cl6 -0.00036 0.00061 -0.00323
Cl7 -0.00240 -0.00022 0.00064
Cl8 0.00019 0.00347 -0.00329
Cl9 0.00060 0.00033 0.00061
Cl10 0.05623 0.00073 0.01334
Cl11 -0.00307 -0.00163 -0.00126
Cl12 0.00086 0.00211 -0.00098
Ca1 0.00194 0.00167 -0.00126
Ca2 -0.00052 -0.00095 0.00035
Ca3 -0.02684 -0.00795 -0.02159
Ca4 0.00119 -0.00118 0.00139
Ca5 0.00213 -0.00141 0.00077
Ca6 0.00408 0.00009 0.00276
Ca7 -0.00037 -0.00211 -0.00081
Ca8 -0.00182 -0.00229 0.00077
Ca9 -0.01279 0.00618 0.00888
Ca10 -0.00019 0.00037 0.00052
Ca11 -0.00101 0.00305 -0.00197
Ca12 0.00083 0.00162 0.00154

Cl10 moved by -0.00317 0.01466 0.00001
O1 -0.00284 0.00030 0.00205
O2 0.00009 -0.00044 -0.00017
O3 0.00294 0.00251 -0.00420
O4 0.00219 0.00184 0.00054
O5 -0.00285 0.00042 -0.00187
O6 -0.00050 -0.00033 0.00071
O7 -0.00151 0.00316 0.00277
O8 -0.00032 -0.00105 -0.00203
O9 -0.00011 0.00007 0.00006
O10 -0.00137 -0.00106 -0.00034
O11 0.00129 -0.00177 -0.00002
O12 -0.00177 0.00146 0.00018
Al1 -0.00296 0.00056 0.00092
Al2 -0.00239 -0.00072 -0.00114
Al3 -0.00053 -0.00061 0.00041
Al4 0.00177 -0.00050 0.00135
Al5 0.00112 -0.00122 -0.00419
Al6 0.00110 -0.00012 0.00303
Al7 0.00348 -0.00217 0.00005
Al8 0.00076 0.00327 0.00090
Al9 0.00038 0.00250 0.00041
Al10 0.00160 -0.00348 0.00212
Al11 -0.00088 0.00092 -0.00272
Al12 0.00060 -0.00023 0.00072
S1 -0.00014 0.00143 0.00067
S2 -0.00002 0.00023 -0.00068
S3 -0.00007 -0.00044 0.00018
S4 -0.00051 -0.00108 -0.00150
S5 -0.00083 -0.00006 -0.00113
S6 -0.00114 -0.00021 0.00138
S7 -0.00084 -0.00184 0.00099
S8 -0.00032 -0.00029 0.00000
S9 0.00116 -0.00055 -0.00034
S10 0.00038 -0.00296 -0.00536
S11 -0.00017 0.00013 0.00094
S12 0.00004 0.00139 0.00234
Cl1 0.00240 0.00034 0.00365
Cl2 0.00074 -0.00052 0.00210
Cl3 -0.00268 0.00234 -0.00012
Cl4 -0.00334 -0.00199 0.00302
Cl5 0.00050 0.00182 -0.00203
Cl6 -0.00032 -0.00105 -0.00306
Cl7 -0.00148 0.00062 -0.00149
Cl8 -0.00226 0.00807 -0.00483
Cl9 0.00050 0.00094 0.00063
Cl10 0.01173 -0.02388 -0.01143
Cl11 -0.00077 -0.00110 0.00150
Cl12 -0.00001 0.00340 -0.00081
Ca1 -0.00152 0.00788 -0.00150
Ca2 -0.00060 -0.00158 0.00041
Ca3 0.00476 0.00825 0.00185
Ca4 -0.00030 -0.00191 0.00281
Ca5 0.00172 -0.00264 0.00024
Ca6 0.00350 0.00129 0.00304
Ca7 -0.00001 -0.00482 -0.00049
Ca8 -0.00121 -0.00261 0.00105
Ca9 -0.00774 0.00771 0.00534
Ca10 -0.00034 0.00037 -0.00092
Ca11 -0.00116 -0.00061 0.00359
Ca12 0.00109 0.00068 0.00037

Cl10 moved by 0.00317 -0.01466 -0.00001
O1 -0.00281 0.00084 0.00106
O2 0.00003 -0.00076 -0.00011
O3 0.00326 0.00222 -0.00407
O4 0.00185 0.00178 -0.00098
O5 -0.00311 0.00005 -0.00036
O6 -0.00010 -0.00135 -0.00079
O7 -0.00153 0.00183 0.00240
O8 -0.00026 -0.00039 -0.00149
O9 -0.00017 -0.00058 -0.00001
O10 -0.00045 0.00056 0.00097
O11 0.00092 0.00028 0.00006
O12 -0.00171 0.00098 0.00021
Al1 -0.00287 0.00096 0.00058
Al2 -0.00232 0.00009 0.00004
Al3 -0.00078 -0.00103 -0.00036
Al4 0.00157 -0.00164 0.00144
Al5 0.00165 0.00036 -0.00193
Al6 0.00124 -0.00120 0.00292
Al7 0.00357 -0.00149 -0.00044
Al8 0.00130 0.00319 0.00074
Al9 0.00056 -0.00028 -0.00209
Al10 0.00121 -0.00292 0.00177
Al11 -0.00150 -0.00056 0.00075
Al12 0.00063 0.00075 0.00153
S1 -0.00029 0.00088 -0.00019
S2 -0.00014 -0.00115 -0.00007
S3 0.00000 -0.00048 0.00063
S4 0.00154 0.00158 0.00028
S5 -0.00084 0.00007 -0.00064
S6 0.00106 -0.00247 -0.00183
S7 -0.00077 -0.00141 0.00074
S8 -0.00032 -0.00194 0.00064
S9 0.00102 -0.00015 -0.00031
S10 0.00007 0.00141 0.00615
S11 -0.00011 -0.00031 0.00034
S12 -0.00104 -0.00037 -0.00118
Cl1 0.00162 -0.00171 -0.00174
Cl2 -0.00212 -0.00182 0.00167
Cl3 -0.00221 0.00062 -0.00053
Cl4 0.00415 0.00203 0.00338
Cl5 0.00043 0.00083 -0.00144
Cl6 0.00109 -0.00058 -0.00090
Cl7 -0.00237 0.00006 0.00091
Cl8 0.00205 -0.00746 -0.00088
Cl9 0.00060 0.00000 0.00054
Cl10 -0.00841 0.02256 0.01126
Cl11 -0.00125 -0.00087 0.00045
Cl12 0.00261 -0.00098 -0.00163
Ca1 0.00082 -0.00544 -0.00149
Ca2 -0.00066 -0.00067 0.00023
Ca3 -0.00495 -0.00428 -0.00741
Ca4 -0.00057 -0.00029 0.00071
Ca5 0.00164 0.00017 0.00126
Ca6 0.00342 -0.00030 0.00181
Ca7 -0.00100 0.00212 -0.00126
Ca8 -0.00120 -0.00123 -0.00015
Ca9 0.00287 -0.00592 -0.01022
Ca10 0.00042 0.00005 0.00081
Ca11 0.00263 0.00404 -0.00384
Ca12 0.00004 0.00174 0.00202

Cl10 moved by -0.00206 -0.00226 0.01468
O1 -0.00284 0.00036 0.00312
O2 0.00008 -0.00081 0.00096
O3 0.00335 0.00126 -0.00241
O4 0.00241 0.00223 0.00148
O5 -0.00374 -0.00125 0.00294
O6 -0.00024 -0.00005 0.00136
O7 -0.00185 0.00290 0.00385
O8 0.00002 -0.00084 -0.00009
O9 -0.00020 -0.00052 0.00119
O10 0.00019 0.00097 0.00302
O11 0.00040 0.00011 0.00208
O12 -0.00144 0.00096 0.00131
Al1 -0.00307 0.00162 -0.00028
Al2 -0.00232 -0.00057 -0.00284
Al3 -0.00167 -0.00045 -0.00264
Al4 0.00173 -0.00161 -0.00152
Al5 0.00101 -0.00116 -0.00538
Al6 0.00136 -0.00074 0.00022
Al7 0.00355 -0.00157 -0.00137
Al8 0.00172 0.00415 -0.00201
Al9 0.00078 -0.00159 -0.00619
Al10 0.00070 -0.00231 -0.00098
Al11 -0.00129 -0.00043 -0.00308
Al12 0.00045 0.00010 -0.00098
S1 -0.00003 0.00149 0.00170
S2 -0.00015 -0.00066 -0.00055
S3 -0.00005 -0.00060 0.00204
S4 -0.00010 -0.00034 0.00004
S5 -0.00073 0.00002 0.00077
S6 -0.00174 0.00055 0.00172
S7 -0.00080 -0.00219 0.00272
S8 -0.00023 -0.00142 0.00030
S9 0.00137 -0.00060 0.00141
S10 0.00259 -0.00289 0.01625
S11 -0.00022 0.00011 0.00198
S12 0.00025 0.00204 0.00134
Cl1 0.00174 0.00219 0.00518
Cl2 -0.00073 -0.00062 -0.00114
Cl3 -0.00219 0.00108 -0.00150
Cl4 -0.00067 -0.00004 0.00007
Cl5 0.00048 0.00109 -0.00170
Cl6 0.00172 -0.00250 -0.00048
Cl7 -0.00301 -0.00124 0.00144
Cl8 0.00045 -0.00109 -0.00409
Cl9 0.00046 0.00046 0.00077
Cl10 -0.00484 -0.01086 -0.05859
Cl11 0.00031 -0.00034 0.00309
Cl12 0.00085 0.00116 -0.00262
Ca1 0.00092 -0.00066 0.00570
Ca2 -0.00059 -0.00103 -0.00059
Ca3 0.01139 0.00661 0.01009
Ca4 -0.00012 0.00048 0.00395
Ca5 0.00157 -0.00184 0.00226
Ca6 0.00342 0.00064 0.00015
Ca7 -0.00049 -0.00151 0.00050
Ca8 -0.00119 -0.00087 -0.00105
Ca9 -0.01172 0.00654 0.01973
Ca10 -0.00038 0.00023 -0.00244
Ca11 0.00225 0.00573 0.00051
Ca12 0.00115 0.00017 -0.00079

Cl10 moved by 0.00206 0.00226 -0.01468
O1 -0.00281 0.00078 -0.00001
O2 0.00004 -0.00039 -0.00121
O3 0.00283 0.00348 -0.00586
O4 0.00163 0.00139 -0.00191
O5 -0.00221 0.00173 -0.00520
O6 -0.00036 -0.00162 -0.00143
O7 -0.00120 0.00209 0.00134
O8 -0.00059 -0.00059 -0.00342
O9 -0.00008 0.00002 -0.00113
O10 -0.00203 -0.00149 -0.00239
O11 0.00181 -0.00161 -0.00203
O12 -0.00204 0.00149 -0.00090
Al1 -0.00276 -0.00011 0.00175
Al2 -0.00239 -0.00007 0.00172
Al3 0.00038 -0.00118 0.00267
Al4 0.00161 -0.00053 0.00430
Al5 0.00177 0.00031 -0.00075
Al6 0.00097 -0.00058 0.00572
Al7 0.00350 -0.00209 0.00096
Al8 0.00033 0.00231 0.00365
Al9 0.00015 0.00386 0.00452
Al10 0.00212 -0.00411 0.00487
Al11 -0.00109 0.00079 0.00107
Al12 0.00077 0.00041 0.00321
S1 -0.00040 0.00083 -0.00122
S2 0.00000 -0.00026 -0.00018
S3 -0.00002 -0.00033 -0.00123
S4 0.00114 0.00084 -0.00124
S5 -0.00094 -0.00001 -0.00253
S6 0.00168 -0.00325 -0.00218
S7 -0.00082 -0.00107 -0.00099
S8 -0.00041 -0.00081 0.00037
S9 0.00081 -0.00010 -0.00205
S10 -0.00223 0.00147 -0.01592
S11 -0.00006 -0.00029 -0.00070
S12 -0.00126 -0.00103 -0.00015
Cl1 0.00228 -0.00351 -0.00325
Cl2 -0.00066 -0.00171 0.00488
Cl3 -0.00269 0.00189 0.00085
Cl4 0.00145 0.00007 0.00631
Cl5 0.00046 0.00156 -0.00178
Cl6 -0.00093 0.00086 -0.00349
Cl7 -0.00086 0.00188 -0.00199
Cl8 -0.00059 0.00144 -0.00156
Cl9 0.00064 0.00049 0.00040
Cl10 0.00697 0.01000 0.05919
Cl11 -0.00232 -0.00162 -0.00112
Cl12 0.00171 0.00129 0.00019
Ca1 -0.00147 0.00301 -0.00858
Ca2 -0.00067 -0.00121 0.00122
Ca3 -0.01108 -0.00232 -0.01540
Ca4 -0.00075 -0.00267 -0.00038
Ca5 0.00178 -0.00063 -0.00079
Ca6 0.00350 0.00035 0.00469
Ca7 -0.00053 -0.00117 -0.00229
Ca8 -0.00122 -0.00296 0.00195
Ca9 0.00744 -0.00536 -0.02534
Ca10 0.00045 0.00019 0.00232
Ca11 -0.00076 -0.00232 -0.00081
Ca12 0.00000 0.00223 0.00317

Cl11 moved by 0.01500 0.00000 0.00000
O1 -0.00274 0.00049 0.00191
O2 0.00026 -0.00024 0.00124
O3 0.00323 0.00211 -0.00442
O4 0.00210 0.00214 0.00031
O5 -0.00378 -0.00013 -0.00045
O6 -0.00022 -0.00069 0.00032
O7 -0.00169 0.00263 0.00303
O8 0.00020 -0.00113 -0.00094
O9 -0.00008 -0.00054 0.00064
O10 -0.00091 -0.00004 0.00058
O11 0.00095 -0.00074 0.00045
O12 -0.00199 0.00115 0.00056
Al1 -0.00338 0.00096 0.00003
Al2 -0.00209 -0.00041 -0.00161
Al3 -0.00097 -0.00095 -0.00062
Al4 0.00160 -0.00138 0.00104
Al5 0.00139 -0.00057 -0.00364
Al6 0.00116 -0.00050 0.00235
Al7 0.00379 -0.00209 -0.00104
Al8 0.00149 0.00436 -0.00159
Al9 0.00064 0.00112 -0.00156
Al10 0.00273 -0.00261 0.00189
Al11 -0.00123 0.00014 -0.00164
Al12 0.00042 0.00030 0.00039
S1 0.00219 0.00113 0.00161
S2 -0.00002 -0.00050 0.00007
S3 -0.00041 -0.00049 0.00036
S4 0.00051 0.00028 -0.00008
S5 -0.00054 -0.00040 -0.00069
S6 -0.00007 -0.00122 0.00014
S7 0.00222 -0.00305 0.00539
S8 -0.00036 -0.00112 0.00070
S9 0.00004 0.00068 -0.00339
S10 0.00020 -0.00073 0.00093
S11 -0.00155 -0.00025 0.00073
S12 -0.00047 0.00055 0.00092
Cl1 0.01567 -0.00327 0.00009
Cl2 -0.00126 -0.00196 0.00342
Cl3 -0.00254 0.00151 -0.00036
Cl4 -0.00039 0.00033 0.00348
Cl5 0.00024 0.00180 -0.00211
Cl6 0.00241 0.00819 -0.00109
Cl7 -0.00155 -0.00092 -0.00086
Cl8 -0.00002 0.00002 -0.00276
Cl9 0.00006 0.00172 0.00038
Cl10 0.00361 0.00010 0.00134
Cl11 -0.05729 -0.02786 -0.02431
Cl12 0.00128 0.00138 -0.00105
Ca1 -0.00008 0.00139 -0.00155
Ca2 -0.00015 -0.00112 0.00079
Ca3 0.01362 0.00594 0.00932
Ca4 0.00092 -0.00156 0.00190
Ca5 0.00170 -0.00129 0.00053
Ca6 0.00721 0.00315 0.00174
Ca7 -0.00053 -0.00131 -0.00108
Ca8 -0.00262 -0.00303 0.00133
Ca9 -0.00233 0.00061 -0.00296
Ca10 0.00451 0.00036 -0.00069
Ca11 0.00047 0.00196 -0.00080
Ca12 0.01443 0.01565 0.01134

Cl11 moved by -0.01500 0.00000 0.00000
O1 -0.00292 0.00065 0.00120
O2 -0.00014 -0.00096 -0.00150
O3 0.00297 0.00261 -0.00387
O4 0.00195 0.00149 -0.00074
O5 -0.00220 0.00060 -0.00177
O6 -0.00038 -0.00098 -0.00040
O7 -0.00136 0.00236 0.00216
O8 -0.00077 -0.00031 -0.00256
O9 -0.00019 0.00004 -0.00058
O10 -0.00091 -0.00047 0.00005
O11 0.00126 -0.00075 -0.00040
O12 -0.00149 0.00129 -0.00017
Al1 -0.00246 0.00057 0.00146
Al2 -0.00263 -0.00022 0.00048
Al3 -0.00034 -0.00069 0.00067
Al4 0.00174 -0.00077 0.00173
Al5 0.00139 -0.00029 -0.00249
Al6 0.00117 -0.00082 0.00360
Al7 0.00327 -0.00157 0.00064
Al8 0.00056 0.00212 0.00321
Al9 0.00030 0.00112 -0.00010
Al10 0.00011 -0.00379 0.00202
Al11 -0.00115 0.00022 -0.00035
Al12 0.00080 0.00020 0.00186
S1 -0.00261 0.00121 -0.00110
S2 -0.00013 -0.00042 -0.00081
S3 0.00035 -0.00042 0.00044
S4 0.00052 0.00022 -0.00114
S5 -0.00113 0.00041 -0.00107
S6 -0.00001 -0.00146 -0.00058
S7 -0.00382 -0.00025 -0.00359
S8 -0.00028 -0.00111 -0.00005
S9 0.00218 -0.00136 0.00270
S10 0.00024 -0.00080 -0.00018
S11 0.00127 0.00005 0.00052
S12 -0.00054 0.00047 0.00026
Cl1 -0.01177 0.00197 0.00177
Cl2 -0.00010 -0.00037 0.00035
Cl3 -0.00235 0.00146 -0.00029
Cl4 0.00118 -0.00031 0.00293
Cl5 0.00070 0.00086 -0.00136
Cl6 -0.00161 -0.00991 -0.00291
Cl7 -0.00230 0.00159 0.00027
Cl8 -0.00013 0.00038 -0.00291
Cl9 0.00102 -0.00077 0.00079
Cl10 -0.00055 -0.00129 -0.00215
Cl11 0.05577 0.02528 0.02615
Cl12 0.00129 0.00107 -0.00139
Ca1 -0.00031 0.00089 -0.00127
Ca2 -0.00112 -0.00113 -0.00016
Ca3 -0.01432 -0.00208 -0.01562
Ca4 -0.00179 -0.00063 0.00164
Ca5 0.00166 -0.00119 0.00095
Ca6 -0.00024 -0.00222 0.00316
Ca7 -0.00049 -0.00138 -0.00069
Ca8 0.00021 -0.00082 -0.00042
Ca9 -0.00273 0.00123 -0.00154
Ca10 -0.00498 0.00023 0.00101
Ca11 0.00100 0.00145 0.00055
Ca12 -0.01268 -0.01243 -0.00842

Cl11 moved by -0.00317 0.01466 0.00001
O1 -0.00285 0.00132 0.00129
O2 0.00009 -0.00115 -0.00056
O3 0.00314 0.00194 -0.00497
O4 0.00192 0.00284 0.00033
O5 -0.00313 0.00012 -0.00126
O6 -0.00004 0.00008 0.00166
O7 -0.00162 0.00242 0.00329
O8 -0.00021 -0.00052 -0.00199
O9 -0.00056 -0.00122 0.00119
O10 -0.00095 -0.00002 0.00013
O11 0.00118 -0.00031 -0.00015
O12 -0.00156 -0.00002 0.00065
Al1 -0.00285 0.00184 0.00059
Al2 -0.00186 -0.00034 -0.00245
Al3 -0.00068 -0.00103 0.00035
Al4 0.00172 -0.00210 0.00205
Al5 0.00089 -0.00125 -0.00369
Al6 0.00120 -0.00107 0.00361
Al7 0.00328 -0.00121 -0.00056
Al8 0.00054 0.00313 0.00127
Al9 0.00055 0.00091 -0.00071
Al10 0.00243 -0.00210 0.00280
Al11 -0.00100 -0.00060 -0.00168
Al12 0.00069 0.00209 -0.00221
S1 0.00056 0.00229 0.00206
S2 -0.00007 -0.00051 -0.00034
S3 0.00027 0.00079 -0.00052
S4 0.00059 0.00013 -0.00065
S5 -0.00143 0.00132 -0.00159
S6 -0.00002 -0.00113 0.00011
S7 -0.00233 -0.00315 -0.00025
S8 -0.00032 -0.00110 0.00051
S9 0.00229 -0.00154 -0.00367
S10 0.00020 -0.00085 0.00041
S11 -0.00097 0.00192 0.00659
S12 -0.00049 0.00065 0.00095
Cl1 -0.00144 -0.00193 0.00007
Cl2 -0.00119 -0.00159 0.00019
Cl3 -0.00269 0.00189 -0.00006
Cl4 0.00057 0.00004 0.00453
Cl5 0.00026 0.00264 -0.00220
Cl6 0.00765 0.01125 0.00011
Cl7 -0.00287 0.00264 -0.00004
Cl8 -0.00009 0.00009 -0.00303
Cl9 0.00128 0.00468 0.00101
Cl10 0.00174 -0.00071 -0.00002
Cl11 -0.01522 -0.04126 -0.01102
Cl12 0.00144 0.00160 -0.00080
Ca1 -0.00028 0.00216 -0.00162
Ca2 0.00029 -0.00407 0.00043
Ca3 0.00045 0.00626 -0.00113
Ca4 0.00005 -0.00339 0.00031
Ca5 0.00177 -0.00146 0.00044
Ca6 0.00377 0.00202 0.00359
Ca7 -0.00057 -0.00176 -0.00100
Ca8 -0.00216 -0.00521 0.00145
Ca9 -0.00270 0.00080 -0.00288
Ca10 -0.00102 0.00623 0.00038
Ca11 0.00092 0.00195 0.00025
Ca12 0.01142 0.01464 0.00842

Cl11 moved by 0.00317 -0.01466 -0.00001
O1 -0.00280 -0.00019 0.00184
O2 0.00003 -0.00005 0.00029
O3 0.00306 0.00278 -0.00330
O4 0.00212 0.00078 -0.00076
O5 -0.00284 0.00035 -0.00097
O6 -0.00056 -0.00175 -0.00171
O7 -0.00143 0.00257 0.00190
O8 -0.00036 -0.00091 -0.00151
O9 0.00028 0.00071 -0.00113
O10 -0.00087 -0.00047 0.00051
O11 0.00102 -0.00118 0.00021
O12 -0.00192 0.00246 -0.00024
Al1 -0.00299 -0.00032 0.00089
Al2 -0.00285 -0.00030 0.00133
Al3 -0.00062 -0.00060 -0.00031
Al4 0.00161 -0.00005 0.00070
Al5 0.00188 0.00039 -0.00245
Al6 0.00112 -0.00026 0.00231
Al7 0.00377 -0.00245 0.00016
Al8 0.00151 0.00332 0.00037
Al9 0.00040 0.00132 -0.00097
Al10 0.00040 -0.00430 0.00110
Al11 -0.00139 0.00096 -0.00032
Al12 0.00054 -0.00157 0.00444
S1 -0.00099 0.00002 -0.00158
S2 -0.00009 -0.00041 -0.00040
S3 -0.00035 -0.00172 0.00134
S4 0.00044 0.00037 -0.00056
S5 -0.00022 -0.00132 -0.00015
S6 -0.00007 -0.00155 -0.00055
S7 0.00072 -0.00009 0.00198
S8 -0.00032 -0.00113 0.00015
S9 -0.00011 0.00088 0.00301
S10 0.00024 -0.00068 0.00036
S11 0.00069 -0.00208 -0.00523
S12 -0.00051 0.00037 0.00023
Cl1 0.00543 0.00053 0.00180
Cl2 -0.00018 -0.00074 0.00358
Cl3 -0.00219 0.00107 -0.00060
Cl4 0.00021 -0.00002 0.00185
Cl5 0.00068 0.00000 -0.00127
Cl6 -0.00711 -0.01315 -0.00416
Cl7 -0.00095 -0.00200 -0.00056
Cl8 -0.00006 0.00030 -0.00264
Cl9 -0.00015 -0.00368 0.00017
Cl10 0.00135 -0.00046 -0.00075
Cl11 0.01284 0.03976 0.01222
Cl12 0.00113 0.00084 -0.00164
Ca1 -0.00012 0.00011 -0.00121
Ca2 -0.00154 0.00184 0.00020
Ca3 -0.00046 -0.00214 -0.00426
Ca4 -0.00091 0.00122 0.00325
Ca5 0.00159 -0.00101 0.00105
Ca6 0.00328 -0.00146 0.00156
Ca7 -0.00045 -0.00093 -0.00077
Ca8 -0.00026 0.00138 -0.00056
Ca9 -0.00235 0.00104 -0.00163
Ca10 0.00098 -0.00578 -0.00036
Ca11 0.00056 0.00146 -0.00051
Ca12 -0.00986 -0.01208 -0.00577

Cl11 moved by -0.00206 -0.00226 0.01468
O1 -0.00282 0.00040 0.00245
O2 0.00005 0.00006 0.00177
O3 0.00235 0.00247 -0.00075
O4 0.00209 0.00218 0.00075
O5 -0.00253 -0.00070 0.00080
O6 -0.00005 -0.00003 0.00179
O7 -0.00173 0.00272 0.00372
O8 -0.00039 -0.00174 -0.00014
O9 -0.00061 -0.00019 0.00149
O10 -0.00074 -0.00059 0.00166
O11 0.00084 -0.00087 0.00102
O12 -0.00097 0.00183 0.00196
Al1 -0.00251 0.00011 -0.00208
Al2 -0.00182 -0.00076 -0.00200
Al3 -0.00012 0.00013 -0.00334
Al4 0.00164 -0.00092 0.00045
Al5 0.00101 -0.00084 -0.00485
Al6 0.00147 -0.00020 0.00208
Al7 0.00332 -0.00236 -0.00255
Al8 0.00189 0.00400 -0.00195
Al9 0.00030 0.00158 -0.00339
Al10 -0.00076 -0.00415 -0.00239
Al11 -0.00104 -0.00010 -0.00288
Al12 0.00058 0.00021 -0.00173
S1 -0.00057 0.00214 0.00049
S2 -0.00013 -0.00042 0.00118
S3 -0.00033 -0.00091 -0.00002
S4 0.00031 0.00026 0.00140
S5 -0.00034 -0.00061 -0.00116
S6 -0.00006 -0.00104 0.00089
S7 0.00029 -0.00252 0.00330
S8 -0.00037 -0.00117 0.00167
S9 -0.00068 -0.00356 0.00946
S10 0.00022 -0.00056 0.00216
S11 -0.00055 0.00326 0.00424
S12 -0.00045 0.00054 0.00163
Cl1 0.00256 -0.00165 -0.00263
Cl2 0.00057 -0.00273 0.00675
Cl3 -0.00250 0.00146 -0.00011
Cl4 0.00035 0.00175 0.00507
Cl5 0.00047 0.00153 -0.00260
Cl6 0.00042 0.00003 -0.00497
Cl7 -0.00205 0.00054 -0.00163
Cl8 -0.00019 -0.00031 -0.00227
Cl9 0.00032 -0.00030 -0.00071
Cl10 0.00336 0.00031 0.00182
Cl11 -0.01344 -0.00699 -0.04591
Cl12 0.00144 0.00160 -0.00091
Ca1 0.00059 0.00130 -0.00444
Ca2 -0.00055 -0.00172 0.00230
Ca3 0.00838 0.00405 0.00948
Ca4 -0.00038 -0.00250 0.00275
Ca5 0.00166 -0.00132 -0.00009
Ca6 0.00296 0.00072 0.00849
Ca7 -0.00056 -0.00094 -0.00193
Ca8 -0.00122 -0.00213 0.00239
Ca9 -0.00256 0.00026 -0.00410
Ca10 -0.00256 -0.00011 0.00964
Ca11 0.00007 0.00209 -0.00240
Ca12 0.00609 0.00746 0.00887

Cl11 moved by 0.00206 0.00226 -0.01468
O1 -0.00283 0.00073 0.00066
O2 0.00006 -0.00126 -0.00205
O3 0.00385 0.00227 -0.00751
O4 0.00195 0.00144 -0.00120
O5 -0.00343 0.00116 -0.00304
O6 -0.00054 -0.00165 -0.00187
O7 -0.00132 0.00227 0.00145
O8 -0.00020 0.00030 -0.00338
O9 0.00033 -0.00030 -0.00146
O10 -0.00108 0.00007 -0.00103
O11 0.00137 -0.00063 -0.00098
O12 -0.00251 0.00062 -0.00157
Al1 -0.00332 0.00141 0.00358
Al2 -0.00290 0.00012 0.00091
Al3 -0.00119 -0.00175 0.00339
Al4 0.00170 -0.00121 0.00234
Al5 0.00176 -0.00002 -0.00126
Al6 0.00087 -0.00112 0.00388
Al7 0.00374 -0.00130 0.00217
Al8 0.00018 0.00246 0.00360
Al9 0.00064 0.00066 0.00173
Al10 0.00355 -0.00227 0.00628
Al11 -0.00134 0.00046 0.00090
Al12 0.00064 0.00030 0.00399
S1 0.00012 0.00017 -0.00003
S2 -0.00002 -0.00050 -0.00193
S3 0.00026 -0.00001 0.00082
S4 0.00072 0.00024 -0.00263
S5 -0.00133 0.00061 -0.00061
S6 -0.00003 -0.00164 -0.00134
S7 -0.00189 -0.00074 -0.00156
S8 -0.00027 -0.00105 -0.00102
S9 0.00278 0.00277 -0.00988
S10 0.00022 -0.00097 -0.00141
S11 0.00027 -0.00339 -0.00293
S12 -0.00055 0.00048 -0.00046
Cl1 0.00148 0.00028 0.00454
Cl2 -0.00199 0.00044 -0.00310
Cl3 -0.00239 0.00150 -0.00054
Cl4 0.00043 -0.00177 0.00130
Cl5 0.00046 0.00112 -0.00086
Cl6 0.00039 -0.00159 0.00102
Cl7 -0.00179 0.00015 0.00104
Cl8 0.00004 0.00071 -0.00340
Cl9 0.00078 0.00123 0.00188
Cl10 -0.00030 -0.00150 -0.00263
Cl11 0.01239 0.00534 0.04770
Cl12 0.00113 0.00084 -0.00152
Ca1 -0.00099 0.00097 0.00165
Ca2 -0.00072 -0.00051 -0.00166
Ca3 -0.00898 -0.00014 -0.01534
Ca4 -0.00048 0.00033 0.00076
Ca5 0.00170 -0.00115 0.00158
Ca6 0.00404 0.00000 -0.00348
Ca7 -0.00046 -0.00176 0.00015
Ca8 -0.00119 -0.00170 -0.00147
Ca9 -0.00248 0.00159 -0.00040
Ca10 0.00220 0.00066 -0.00940
Ca11 0.00142 0.00132 0.00216
Ca12 -0.00494 -0.00505 -0.00658

Cl12 moved by 0.01500 0.00000 0.00000
O1 -0.00279 0.00047 0.00129
O2 0.00017 -0.00023 0.00065
O3 0.00304 0.00247 -0.00382
O4 0.00264 0.00173 0.00115
O5 -0.00302 0.00016 -0.00071
O6 -0.00084 -0.00076 0.00056
O7 -0.00155 0.00221 0.00294
O8 -0.00027 -0.00060 -0.00148
O9 -0.00020 -0.00025 0.00057
O10 -0.00062 -0.00022 0.00072
O11 0.00049 -0.00113 0.00085
O12 -0.00165 0.00130 0.00050
Al1 -0.00249 0.00042 -0.00018
Al2 -0.00260 -0.00051 -0.00136
Al3 -0.00091 -0.00101 -0.00027
Al4 0.00122 -0.00077 0.00064
Al5 0.00187 0.00050 -0.00305
Al6 0.00148 -0.00073 0.00228
Al7 0.00318 -0.00177 -0.00105
Al8 0.00105 0.00304 0.00018
Al9 0.00045 0.00144 -0.00156
Al10 0.00134 -0.00326 0.00138
Al11 0.00021 0.00048 -0.00355
Al12 0.00070 0.00010 0.00038
S1 -0.00014 0.00114 0.00069
S2 0.00243 -0.00020 0.00109
S3 0.00000 -0.00051 0.00095
S4 0.00018 0.00030 -0.00069
S5 -0.00085 0.00001 -0.00033
S6 -0.00095 -0.00073 -0.00281
S7 -0.00076 -0.00160 0.00122
S8 -0.00148 -0.00141 0.00049
S9 0.00108 -0.00028 0.00002
S10 0.00051 -0.00116 0.00055
S11 -0.00015 -0.00013 0.00101
S12 0.00279 -0.00006 0.00530
Cl1 0.00191 -0.00066 0.00092
Cl2 -0.00093 -0.00069 0.00149
Cl3 0.01132 -0.00143 -0.00106
Cl4 0.00242 0.00946 0.00436
Cl5 -0.00017 0.00053 -0.00028
Cl6 -0.00039 -0.00052 -0.00173
Cl7 0.00021 0.00108 0.00150
Cl8 -0.00055 0.00143 -0.00302
Cl9 0.00060 0.00029 0.00067
Cl10 0.00196 -0.00184 -0.00097
Cl11 -0.00101 -0.00083 0.00117
Cl12 -0.05849 -0.02678 -0.02854
Ca1 -0.00162 0.00003 -0.00050
Ca2 -0.00087 -0.00085 -0.00034
Ca3 0.00135 0.00162 -0.00265
Ca4 0.01484 0.00313 0.01589
Ca5 0.00703 -0.00150 -0.00089
Ca6 0.00367 0.00019 0.00171
Ca7 0.01384 0.01359 0.00953
Ca8 -0.00115 -0.00167 0.00032
Ca9 0.00067 0.00390 -0.00323
Ca10 0.00008 0.00016 -0.00027
Ca11 0.00118 0.00173 0.00036
Ca12 0.00053 0.00124 0.00098

Cl12 moved by -0.01500 0.00000 0.00000
O1 -0.00286 0.00066 0.00184
O2 -0.00007 -0.00097 -0.00093
O3 0.00315 0.00225 -0.00446
O4 0.00140 0.00189 -0.00159
O5 -0.00295 0.00030 -0.00152
O6 0.00025 -0.00091 -0.00063
O7 -0.00150 0.00279 0.00224
O8 -0.00031 -0.00083 -0.00203
O9 -0.00008 -0.00025 -0.00053
O10 -0.00121 -0.00029 -0.00009
O11 0.00172 -0.00036 -0.00080
O12 -0.00183 0.00114 -0.00010
Al1 -0.00335 0.00112 0.00170
Al2 -0.00211 -0.00012 0.00025
Al3 -0.00040 -0.00061 0.00032
Al4 0.00212 -0.00138 0.00213
Al5 0.00088 -0.00138 -0.00310
Al6 0.00084 -0.00059 0.00366
Al7 0.00389 -0.00189 0.00065
Al8 0.00102 0.00343 0.00146
Al9 0.00050 0.00079 -0.00011
Al10 0.00147 -0.00314 0.00251
Al11 -0.00261 -0.00013 0.00158
Al12 0.00052 0.00041 0.00186
S1 -0.00028 0.00118 -0.00021
S2 -0.00259 -0.00074 -0.00185
S3 -0.00007 -0.00041 -0.00014
S4 0.00085 0.00019 -0.00052
S5 -0.00082 0.00000 -0.00143
S6 0.00083 -0.00195 0.00242
S7 -0.00086 -0.00166 0.00051
S8 0.00083 -0.00080 0.00020
S9 0.00110 -0.00042 -0.00066
S10 -0.00006 -0.00037 0.00021
S11 -0.00013 -0.00005 0.00028
S12 -0.00382 0.00110 -0.00420
Cl1 0.00210 -0.00072 0.00096
Cl2 -0.00044 -0.00164 0.00227
Cl3 -0.01608 0.00432 0.00044
Cl4 -0.00168 -0.00936 0.00206
Cl5 0.00109 0.00212 -0.00321
Cl6 0.00114 -0.00112 -0.00226
Cl7 -0.00403 -0.00039 -0.00208
Cl8 0.00041 -0.00102 -0.00265
Cl9 0.00050 0.00065 0.00051
Cl10 0.00112 0.00066 0.00018
Cl11 -0.00100 -0.00114 0.00081
Cl12 0.06056 0.02989 0.02626
Ca1 0.00122 0.00226 -0.00231
Ca2 -0.00038 -0.00139 0.00098
Ca3 -0.00143 0.00251 -0.00282
Ca4 -0.01508 -0.00506 -0.01148
Ca5 -0.00312 -0.00115 0.00192
Ca6 0.00325 0.00080 0.00313
Ca7 -0.01549 -0.01715 -0.01187
Ca8 -0.00128 -0.00216 0.00059
Ca9 -0.00578 -0.00199 -0.00133
Ca10 0.00000 0.00025 0.00016
Ca11 0.00031 0.00169 -0.00061
Ca12 0.00060 0.00117 0.00140

Cl12 moved by -0.00317 0.01466 0.00001
O1 -0.00297 0.00060 0.00078
O2 -0.00038 0.00035 0.00124
O3 0.00306 0.00340 -0.00398
O4 0.00204 0.00142 -0.00064
O5 -0.00289 0.00074 -0.00125
O6 -0.00019 -0.00165 -0.00016
O7 -0.00191 0.00116 0.00328
O8 -0.00037 -0.00035 -0.00191
O9 -0.00021 -0.00070 0.00061
O10 -0.00083 -0.00008 0.00008
O11 0.00106 -0.00079 -0.00006
O12 -0.00105 0.00149 0.00175
Al1 -0.00244 0.00004 -0.00093
Al2 -0.00216 0.00042 -0.00080
Al3 -0.00080 -0.00144 0.00073
Al4 0.00147 -0.00113 0.00173
Al5 0.00203 0.00167 -0.00248
Al6 0.00130 -0.00088 0.00312
Al7 0.00448 -0.00134 -0.00346
Al8 0.00096 0.00241 0.00027
Al9 0.00040 0.00101 -0.00029
Al10 0.00118 -0.00405 0.00141
Al11 -0.00169 0.00039 -0.00052
Al12 0.00041 0.00100 0.00054
S1 -0.00022 0.00114 0.00030
S2 0.00076 0.00089 0.00151
S3 0.00002 -0.00058 0.00034
S4 0.00083 0.00134 -0.00146
S5 -0.00087 -0.00007 -0.00086
S6 0.00130 -0.00311 -0.00377
S7 -0.00074 -0.00150 0.00121
S8 -0.00177 0.00100 0.00570
S9 0.00113 -0.00019 0.00003
S10 -0.00034 0.00048 -0.00026
S11 -0.00014 -0.00010 0.00084
S12 -0.00221 -0.00136 -0.00078
Cl1 0.00175 -0.00028 0.00123
Cl2 -0.00093 0.00017 0.00139
Cl3 -0.00609 0.00034 -0.00124
Cl4 0.00823 0.01294 0.00567
Cl5 -0.00003 0.00091 -0.00345
Cl6 0.00057 -0.00082 -0.00066
Cl7 -0.00174 0.00021 0.00006
Cl8 0.00064 0.00433 -0.00243
Cl9 0.00053 0.00036 0.00039
Cl10 0.00057 0.00169 -0.00015
Cl11 -0.00085 -0.00060 0.00142
Cl12 -0.01364 -0.03866 -0.01370
Ca1 -0.00118 -0.00219 -0.00032
Ca2 -0.00043 -0.00084 0.00069
Ca3 0.00050 -0.00028 -0.00423
Ca4 -0.00020 0.00288 0.00312
Ca5 0.00048 0.00496 0.00138
Ca6 0.00327 0.00037 0.00178
Ca7 0.01128 0.01282 0.00659
Ca8 -0.00128 -0.00089 0.00024
Ca9 -0.00195 0.00143 -0.00033
Ca10 0.00012 -0.00003 -0.00036
Ca11 0.00163 -0.00120 -0.00005
Ca12 0.00051 0.00078 0.00106

Cl12 moved by 0.00317 -0.01466 -0.00001
O1 -0.00268 0.00053 0.00234
O2 0.00049 -0.00155 -0.00151
O3 0.00314 0.00133 -0.00430
O4 0.00200 0.00220 0.00021
O5 -0.00307 -0.00028 -0.00099
O6 -0.00041 -0.00002 0.00009
O7 -0.00114 0.00384 0.00189
O8 -0.00021 -0.00109 -0.00160
O9 -0.00007 0.00020 -0.00057
O10 -0.00099 -0.00044 0.00055
O11 0.00115 -0.00071 0.00010
O12 -0.00244 0.00095 -0.00137
Al1 -0.00339 0.00147 0.00242
Al2 -0.00255 -0.00106 -0.00030
Al3 -0.00050 -0.00018 -0.00066
Al4 0.00187 -0.00101 0.00106
Al5 0.00074 -0.00254 -0.00365
Al6 0.00103 -0.00044 0.00283
Al7 0.00257 -0.00232 0.00307
Al8 0.00110 0.00406 0.00138
Al9 0.00054 0.00124 -0.00136
Al10 0.00163 -0.00235 0.00249
Al11 -0.00069 -0.00003 -0.00148
Al12 0.00081 -0.00049 0.00171
S1 -0.00021 0.00118 0.00018
S2 -0.00092 -0.00181 -0.00225
S3 -0.00009 -0.00034 0.00046
S4 0.00021 -0.00084 0.00023
S5 -0.00080 0.00008 -0.00091
S6 -0.00138 0.00041 0.00335
S7 -0.00087 -0.00176 0.00052
S8 0.00114 -0.00325 -0.00511
S9 0.00106 -0.00050 -0.00068
S10 0.00076 -0.00200 0.00100
S11 -0.00014 -0.00008 0.00044
S12 0.00120 0.00236 0.00197
Cl1 0.00225 -0.00109 0.00066
Cl2 -0.00046 -0.00249 0.00237
Cl3 0.00121 0.00266 0.00060
Cl4 -0.00721 -0.01264 0.00080
Cl5 0.00097 0.00175 -0.00003
Cl6 0.00021 -0.00083 -0.00331
Cl7 -0.00212 0.00046 -0.00067
Cl8 -0.00081 -0.00398 -0.00325
Cl9 0.00057 0.00059 0.00078
Cl10 0.00249 -0.00284 -0.00063
Cl11 -0.00115 -0.00136 0.00056
Cl12 0.01660 0.04070 0.01198
Ca1 0.00079 0.00447 -0.00248
Ca2 -0.00083 -0.00141 -0.00005
Ca3 -0.00059 0.00439 -0.00127
Ca4 -0.00076 -0.00507 0.00032
Ca5 0.00298 -0.00745 -0.00003
Ca6 0.00365 0.00063 0.00307
Ca7 -0.01277 -0.01567 -0.00865
Ca8 -0.00113 -0.00294 0.00067
Ca9 -0.00322 0.00077 -0.00442
Ca10 -0.00005 0.00044 0.00025
Ca11 -0.00015 0.00461 -0.00020
Ca12 0.00063 0.00162 0.00132

Cl12 moved by -0.00206 -0.00226 0.01468
O1 -0.00265 -0.00050 0.00515
O2 -0.00032 0.00013 0.00131
O3 0.00291 0.00251 -0.00317
O4 0.00214 0.00186 0.00194
O5 -0.00309 0.00004 -0.00018
O6 0.00029 -0.00006 0.00175
O7 -0.00213 0.00313 0.00438
O8 0.00008 -0.00100 -0.00069
O9 -0.00022 -0.00027 0.00126
O10 -0.00129 -0.00079 0.00155
O11 0.00104 -0.00158 0.00146
O12 -0.00102 0.00156 0.00193
Al1 -0.00266 0.00049 -0.00067
Al2 -0.00202 -0.00078 -0.00319
Al3 -0.00073 0.00019 -0.00106
Al4 0.00256 -0.00012 -0.00202
Al5 0.00012 -0.00247 -0.00732
Al6 0.00044 0.00024 0.00017
Al7 0.00398 -0.00198 -0.00296
Al8 0.00091 0.00305 -0.00108
Al9 0.00063 0.00185 -0.00171
Al10 0.00111 -0.00360 0.00019
Al11 -0.00102 0.00050 -0.00383
Al12 0.00030 -0.00016 -0.00121
S1 -0.00014 0.00108 0.00177
S2 -0.00039 0.00058 -0.00004
S3 -0.00012 -0.00060 0.00246
S4 0.00027 -0.00034 -0.00122
S5 -0.00069 0.00005 0.00090
S6 -0.00210 -0.00373 0.00978
S7 -0.00069 -0.00167 0.00192
S8 -0.00105 0.00177 0.00378
S9 0.00116 -0.00018 0.00079
S10 0.00071 -0.00136 0.00005
S11 -0.00010 -0.00026 0.00199
S12 0.00093 -0.00007 0.00308
Cl1 0.00195 -0.00071 0.00115
Cl2 -0.00067 -0.00093 0.00099
Cl3 -0.00187 0.00055 -0.00396
Cl4 0.00047 0.00082 0.00007
Cl5 0.00176 -0.00032 0.00325
Cl6 0.00036 0.00089 -0.00013
Cl7 -0.00002 0.00130 0.00201
Cl8 -0.00028 -0.00048 -0.00410
Cl9 0.00042 -0.00004 0.00116
Cl10 0.00138 -0.00037 -0.00172
Cl11 -0.00086 -0.00061 0.00129
Cl12 -0.01360 -0.00660 -0.04883
Ca1 -0.00019 0.00088 0.00051
Ca2 -0.00135 -0.00076 -0.00197
Ca3 -0.00001 0.00061 -0.00175
Ca4 0.00964 0.00134 0.01566
Ca5 -0.00075 -0.00152 0.01052
Ca6 0.00339 -0.00016 0.00059
Ca7 0.00554 0.00523 0.00668
Ca8 -0.00045 -0.00177 -0.00257
Ca9 -0.00330 0.00226 0.00280
Ca10 0.00002 0.00016 -0.00089
Ca11 0.00077 0.00108 0.00181
Ca12 0.00052 0.00164 0.00013

Cl12 moved by 0.00206 0.00226 -0.01468
O1 -0.00301 0.00163 -0.00205
O2 0.00043 -0.00132 -0.00157
O3 0.00328 0.00222 -0.00509
O4 0.00191 0.00175 -0.00236
O5 -0.00287 0.00043 -0.00205
O6 -0.00089 -0.00162 -0.00181
O7 -0.00092 0.00185 0.00081
O8 -0.00066 -0.00043 -0.00282
O9 -0.00006 -0.00023 -0.00120
O10 -0.00053 0.00029 -0.00091
O11 0.00116 0.00008 -0.00140
O12 -0.00246 0.00088 -0.00152
Al1 -0.00316 0.00102 0.00213
Al2 -0.00269 0.00015 0.00207
Al3 -0.00057 -0.00183 0.00109
Al4 0.00077 -0.00202 0.00479
Al5 0.00267 0.00164 0.00119
Al6 0.00189 -0.00157 0.00577
Al7 0.00308 -0.00169 0.00254
Al8 0.00115 0.00341 0.00270
Al9 0.00030 0.00038 0.00003
Al10 0.00170 -0.00281 0.00369
Al11 -0.00136 -0.00014 0.00182
Al12 0.00092 0.00067 0.00344
S1 -0.00029 0.00124 -0.00128
S2 0.00026 -0.00149 -0.00068
S3 0.00005 -0.00032 -0.00164
S4 0.00077 0.00084 0.00000
S5 -0.00098 -0.00004 -0.00266
S6 0.00210 0.00114 -0.01046
S7 -0.00092 -0.00159 -0.00018
S8 0.00042 -0.00404 -0.00314
S9 0.00103 -0.00052 -0.00142
S10 -0.00027 -0.00017 0.00071
S11 -0.00018 0.00008 -0.00070
S12 -0.00196 0.00109 -0.00190
Cl1 0.00205 -0.00067 0.00072
Cl2 -0.00070 -0.00139 0.00276
Cl3 -0.00305 0.00242 0.00328
Cl4 0.00028 -0.00088 0.00630
Cl5 -0.00078 0.00293 -0.00661
Cl6 0.00041 -0.00250 -0.00382
Cl7 -0.00380 -0.00061 -0.00258
Cl8 0.00013 0.00090 -0.00157
Cl9 0.00068 0.00098 0.00002
Cl10 0.00169 -0.00082 0.00092
Cl11 -0.00114 -0.00135 0.00069
Cl12 0.01513 0.00876 0.04656
Ca1 -0.00021 0.00140 -0.00334
Ca2 0.00008 -0.00148 0.00259
Ca3 -0.00008 0.00349 -0.00370
Ca4 -0.00994 -0.00331 -0.01170
Ca5 0.00457 -0.00109 -0.00941
Ca6 0.00353 0.00114 0.00425
Ca7 -0.00656 -0.00792 -0.00834
Ca8 -0.00195 -0.00206 0.00345
Ca9 -0.00181 -0.00019 -0.00744
Ca10 0.00005 0.00025 0.00077
Ca11 0.00072 0.00232 -0.00206
Ca12 0.00061 0.00077 0.00225

Ca1 moved by 0.01500 0.00000 0.00000
O1 -0.00287 0.00052 0.00131
O2 -0.00140 -0.00016 -0.00077
O3 0.00645 0.00326 -0.00616
O4 0.00244 0.00215 0.00014
O5 -0.00363 -0.00132 0.00297
O6 -0.00074 -0.00059 0.00018
O7 -0.00194 0.00217 0.00277
O8 -0.00216 -0.00106 -0.00530
O9 0.00008 0.00022 -0.00066
O10 0.00341 0.00002 0.00144
O11 -0.00054 0.00133 0.00281
O12 -0.00125 0.00108 0.00065
Al1 -0.00327 -0.00041 0.00304
Al2 -0.00226 -0.00080 -0.00048
Al3 -0.00738 -0.00022 0.00830
Al4 0.00116 -0.00129 0.00105
Al5 0.00202 0.00011 -0.00228
Al6 0.00301 0.00049 0.00266
Al7 0.00485 -0.00171 -0.00151
Al8 0.00343 0.00309 0.00093
Al9 -0.00115 -0.00151 -0.01077
Al10 -0.00071 -0.00223 0.00139
Al11 -0.00122 -0.00121 -0.00182
Al12 0.00012 0.00014 0.00084
S1 -0.00022 0.00118 0.00023
S2 -0.00009 0.00183 -0.00141
S3 0.00002 -0.00048 0.00065
S4 0.02044 0.00423 0.01352
S5 -0.00108 -0.00012 -0.00068
S6 -0.00049 -0.00285 -0.00046
S7 -0.00100 -0.00174 0.00102
S8 -0.00163 -0.00202 0.00150
S9 0.00136 -0.00045 -0.00024
S10 0.01738 -0.00349 -0.01521
S11 -0.00011 -0.00005 0.00079
S12 -0.00015 0.00217 0.00092
Cl1 0.00111 -0.00077 0.00053
Cl2 0.00566 -0.00757 -0.00296
Cl3 -0.00173 0.00166 -0.00061
Cl4 0.00714 0.00870 -0.00180
Cl5 0.00016 0.00098 -0.00148
Cl6 -0.00045 -0.00122 -0.00130
Cl7 -0.00129 0.00047 -0.00014
Cl8 0.01154 0.01174 0.00408
Cl9 0.00072 0.00056 0.00063
Cl10 -0.00058 -0.00242 0.00034
Cl11 -0.00089 -0.00104 0.00180
Cl12 -0.00014 -0.00009 -0.00161
Ca1 -0.09047 -0.02141 0.00810
Ca2 -0.00061 -0.00122 0.00016
Ca3 0.01049 0.00642 -0.00533
Ca4 -0.00065 0.00195 -0.00004
Ca5 0.00201 -0.00112 0.00094
Ca6 0.00322 0.00077 0.00206
Ca7 -0.00383 0.00118 -0.00266
Ca8 -0.00108 -0.00184 0.00038
Ca9 0.00781 0.00013 -0.00422
Ca10 0.00053 0.00012 -0.00002
Ca11 0.02051 0.00268 0.00055
Ca12 -0.00003 0.00110 0.00124

Ca1 moved by -0.01500 0.00000 0.00000
O1 -0.00278 0.00062 0.00181
O2 0.00152 -0.00104 0.00050
O3 -0.00026 0.00144 -0.00209
O4 0.00161 0.00147 -0.00057
O5 -0.00235 0.00179 -0.00520
O6 0.00014 -0.00108 -0.00025
O7 -0.00111 0.00283 0.00241
O8 0.00159 -0.00037 0.00178
O9 -0.00036 -0.00072 0.00071
O10 -0.00523 -0.00051 -0.00077
O11 0.00274 -0.00284 -0.00277
O12 -0.00223 0.00136 -0.00025
Al1 -0.00257 0.00195 -0.00155
Al2 -0.00245 0.00016 -0.00064
Al3 0.00604 -0.00140 -0.00828
Al4 0.00217 -0.00087 0.00171
Al5 0.00075 -0.00097 -0.00385
Al6 -0.00068 -0.00181 0.00329
Al7 0.00220 -0.00195 0.00112
Al8 -0.00137 0.00337 0.00071
Al9 0.00217 0.00373 0.00908
Al10 0.00353 -0.00416 0.00249
Al11 -0.00116 0.00157 -0.00017
Al12 0.00111 0.00037 0.00140
S1 -0.00021 0.00114 0.00025
S2 -0.00009 -0.00276 0.00066
S3 -0.00009 -0.00044 0.00016
S4 -0.02022 -0.00393 -0.01571
S5 -0.00059 0.00012 -0.00108
S6 0.00041 0.00019 0.00002
S7 -0.00061 -0.00152 0.00072
S8 0.00100 -0.00021 -0.00085
S9 0.00082 -0.00025 -0.00039
S10 -0.01634 0.00177 0.01505
S11 -0.00017 -0.00013 0.00050
S12 -0.00085 -0.00114 0.00026
Cl1 0.00290 -0.00060 0.00135
Cl2 -0.00775 0.00569 0.00715
Cl3 -0.00316 0.00130 -0.00004
Cl4 -0.00650 -0.00904 0.00843
Cl5 0.00077 0.00167 -0.00199
Cl6 0.00121 -0.00042 -0.00267
Cl7 -0.00255 0.00021 -0.00045
Cl8 -0.01140 -0.01075 -0.00956
Cl9 0.00038 0.00039 0.00054
Cl10 0.00410 0.00099 -0.00092
Cl11 -0.00112 -0.00092 0.00017
Cl12 0.00270 0.00253 -0.00083
Ca1 0.09039 0.02362 -0.01002
Ca2 -0.00065 -0.00102 0.00047
Ca3 -0.01057 -0.00234 -0.00009
Ca4 -0.00023 -0.00411 0.00357
Ca5 0.00134 -0.00135 0.00055
Ca6 0.00370 0.00022 0.00278
Ca7 0.00282 -0.00391 0.00090
Ca8 -0.00133 -0.00200 0.00052
Ca9 -0.01284 0.00166 -0.00031
Ca10 -0.00045 0.00030 -0.00009
Ca11 -0.01902 0.00088 -0.00087
Ca12 0.00116 0.00130 0.00114

Ca1 moved by -0.00317 0.01466 0.00001
O1 -0.00279 0.00024 0.00118
O2 0.00077 0.00149 0.00172
O3 0.00265 0.00470 -0.00325
O4 0.00188 0.00091 -0.00062
O5 -0.00285 0.00160 -0.00339
O6 -0.00008 -0.00221 -0.00067
O7 -0.00158 0.00087 0.00373
O8 0.00002 -0.00048 -0.00189
O9 -0.00062 -0.00115 0.00204
O10 -0.00188 -0.00041 -0.00073
O11 0.00136 -0.00140 -0.00051
O12 -0.00148 0.00187 0.00135
Al1 -0.00268 -0.00224 -0.00496
Al2 -0.00233 0.00096 -0.00122
Al3 -0.00027 -0.00174 0.00088
Al4 0.00167 -0.00047 0.00185
Al5 0.00122 0.00191 -0.00241
Al6 0.00084 -0.00071 0.00329
Al7 0.00304 -0.00280 -0.00347
Al8 0.00021 0.00172 0.00082
Al9 0.00074 0.00305 0.00315
Al10 0.00225 -0.00473 0.00153
Al11 -0.00118 0.00100 0.00014
Al12 0.00106 0.00118 0.00050
S1 -0.00023 0.00098 0.00037
S2 0.00276 -0.00355 0.00475
S3 0.00001 -0.00068 0.00041
S4 -0.00105 0.00355 -0.00135
S5 -0.00081 -0.00017 -0.00085
S6 0.00027 -0.00263 -0.00143
S7 -0.00063 -0.00117 0.00094
S8 -0.00039 -0.00214 0.00267
S9 0.00092 0.00006 -0.00006
S10 -0.00728 0.00358 0.00892
S11 -0.00018 -0.00019 0.00075
S12 -0.00075 -0.00241 -0.00033
Cl1 0.00164 0.00042 0.00077
Cl2 -0.00749 0.01180 0.00634
Cl3 -0.00123 -0.00110 -0.00126
Cl4 0.00902 0.01801 -0.00469
Cl5 0.00027 0.00025 -0.00165
Cl6 0.00005 -0.00137 -0.00029
Cl7 -0.00169 -0.00032 0.00068
Cl8 0.01179 0.02196 0.00762
Cl9 0.00056 -0.00027 0.00003
Cl10 0.00179 0.00625 -0.00131
Cl11 -0.00078 0.00011 0.00117
Cl12 0.00049 -0.00207 -0.00210
Ca1 -0.00316 -0.06093 -0.01275
Ca2 -0.00075 -0.00035 0.00060
Ca3 -0.00160 -0.00905 -0.00524
Ca4 -0.00070 0.00527 -0.00024
Ca5 0.00135 0.00416 0.00164
Ca6 0.00346 -0.00015 0.00154
Ca7 -0.00065 0.00940 -0.00237
Ca8 -0.00115 -0.00039 0.00019
Ca9 -0.00402 0.00369 0.00319
Ca10 0.00015 -0.00018 0.00008
Ca11 -0.00048 -0.00429 -0.00778
Ca12 0.00052 0.00082 0.00193

Ca1 moved by 0.00317 -0.01466 -0.00001
O1 -0.00286 0.00088 0.00194
O2 -0.00065 -0.00266 -0.00197
O3 0.00355 0.00008 -0.00503
O4 0.00217 0.00270 0.00019
O5 -0.00312 -0.00111 0.00113
O6 -0.00052 0.00054 0.00061
O7 -0.00146 0.00412 0.00146
O8 -0.00061 -0.00096 -0.00167
O9 0.00033 0.00065 -0.00197
O10 0.00006 -0.00012 0.00133
O11 0.00084 -0.00014 0.00054
O12 -0.00200 0.00059 -0.00094
Al1 -0.00314 0.00368 0.00637
Al2 -0.00239 -0.00159 0.00009
Al3 -0.00108 0.00011 -0.00073
Al4 0.00167 -0.00165 0.00094
Al5 0.00156 -0.00276 -0.00373
Al6 0.00149 -0.00058 0.00267
Al7 0.00400 -0.00088 0.00304
Al8 0.00185 0.00471 0.00084
Al9 0.00023 -0.00079 -0.00473
Al10 0.00057 -0.00170 0.00237
Al11 -0.00119 -0.00061 -0.00217
Al12 0.00017 -0.00068 0.00173
S1 -0.00020 0.00134 0.00012
S2 -0.00285 0.00260 -0.00539
S3 -0.00008 -0.00024 0.00039
S4 0.00221 -0.00304 0.00024
S5 -0.00086 0.00017 -0.00093
S6 -0.00034 -0.00007 0.00101
S7 -0.00099 -0.00208 0.00079
S8 -0.00025 -0.00008 -0.00200
S9 0.00127 -0.00075 -0.00059
S10 0.00777 -0.00503 -0.00825
S11 -0.00010 0.00001 0.00054
S12 -0.00027 0.00341 0.00155
Cl1 0.00237 -0.00179 0.00111
Cl2 0.00560 -0.01389 -0.00224
Cl3 -0.00365 0.00406 0.00060
Cl4 -0.00882 -0.01866 0.01161
Cl5 0.00066 0.00240 -0.00182
Cl6 0.00071 -0.00027 -0.00369
Cl7 -0.00215 0.00100 -0.00128
Cl8 -0.01120 -0.02070 -0.01287
Cl9 0.00054 0.00121 0.00114
Cl10 0.00160 -0.00762 0.00069
Cl11 -0.00122 -0.00207 0.00080
Cl12 0.00207 0.00450 -0.00035
Ca1 0.00256 0.06288 0.00839
Ca2 -0.00051 -0.00189 0.00003
Ca3 0.00154 0.01316 -0.00024
Ca4 -0.00019 -0.00744 0.00379
Ca5 0.00198 -0.00662 -0.00015
Ca6 0.00345 0.00115 0.00331
Ca7 -0.00033 -0.01200 0.00061
Ca8 -0.00126 -0.00344 0.00072
Ca9 -0.00099 -0.00178 -0.00774
Ca10 -0.00007 0.00059 -0.00019
Ca11 0.00191 0.00760 0.00748
Ca12 0.00061 0.00158 0.00046

Ca1 moved by -0.00206 -0.00226 0.01468
O1 -0.00269 0.00012 0.00014
O2 -0.00051 0.00049 -0.00207
O3 0.00312 0.00466 -0.00827
O4 0.00152 0.00088 -0.00181
O5 -0.00229 0.00224 -0.00639
O6 -0.00048 -0.00163 -0.00123
O7 -0.00132 0.00270 0.00120
O8 -0.00108 -0.00090 -0.00529
O9 0.00008 0.00088 -0.00200
O10 -0.00226 -0.00290 -0.00475
O11 0.00238 -0.00383 -0.00376
O12 -0.00192 0.00235 -0.00135
Al1 -0.00227 -0.00246 0.00367
Al2 -0.00227 -0.00043 0.00252
Al3 0.00139 -0.00020 0.00945
Al4 0.00187 0.00091 0.00569
Al5 0.00141 -0.00006 -0.00134
Al6 0.00067 0.00044 0.00740
Al7 0.00406 -0.00337 0.00119
Al8 0.00041 0.00165 0.00583
Al9 0.00071 0.00398 0.01179
Al10 0.00161 -0.00485 0.00731
Al11 -0.00071 0.00260 -0.00017
Al12 0.00065 -0.00031 0.00415
S1 -0.00048 0.00087 -0.00173
S2 -0.00155 0.00311 0.00063
S3 -0.00004 -0.00051 -0.00213
S4 0.01437 0.00339 0.01960
S5 -0.00093 -0.00030 -0.00349
S6 0.00016 -0.00251 0.00030
S7 -0.00092 -0.00071 -0.00195
S8 -0.00080 0.00035 0.00207
S9 0.00077 0.00010 -0.00342
S10 -0.01897 0.00299 0.02402
S11 0.00004 -0.00019 -0.00147
S12 -0.00037 -0.00120 0.00232
Cl1 0.00252 -0.00155 -0.00171
Cl2 -0.00337 0.00110 0.01219
Cl3 -0.00307 0.00213 0.00179
Cl4 -0.00896 -0.01413 0.01471
Cl5 0.00068 0.00174 -0.00282
Cl6 0.00065 0.00061 -0.00402
Cl7 -0.00237 0.00098 -0.00194
Cl8 0.00151 0.00267 0.00415
Cl9 0.00064 0.00012 -0.00032
Cl10 0.00174 -0.00147 0.00676
Cl11 -0.00118 -0.00138 -0.00229
Cl12 0.00253 0.00323 0.00123
Ca1 0.02458 0.00661 -0.07528
Ca2 -0.00071 -0.00088 0.00219
Ca3 -0.00437 0.00172 0.00407
Ca4 -0.00030 -0.00616 0.00385
Ca5 0.00232 -0.00242 -0.00344
Ca6 0.00360 -0.00007 0.00569
Ca7 -0.00185 -0.00217 -0.00651
Ca8 -0.00128 -0.00242 0.00288
Ca9 -0.00468 0.00538 -0.01389
Ca10 -0.00018 0.00003 0.00316
Ca11 -0.00262 -0.00420 -0.01182
Ca12 0.00084 0.00221 0.00469

Ca1 moved by 0.00206 0.00226 -0.01468
O1 -0.00296 0.00102 0.00298
O2 0.00063 -0.00169 0.00180
O3 0.00309 0.00007 0.00002
O4 0.00253 0.00274 0.00138
O5 -0.00369 -0.00176 0.00416
O6 -0.00011 -0.00005 0.00115
O7 -0.00173 0.00229 0.00398
O8 0.00051 -0.00053 0.00176
O9 -0.00036 -0.00139 0.00205
O10 0.00045 0.00240 0.00539
O11 -0.00018 0.00232 0.00380
O12 -0.00157 0.00009 0.00175
Al1 -0.00358 0.00401 -0.00219
Al2 -0.00244 -0.00021 -0.00362
Al3 -0.00278 -0.00146 -0.00944
Al4 0.00147 -0.00306 -0.00292
Al5 0.00136 -0.00080 -0.00478
Al6 0.00166 -0.00176 -0.00145
Al7 0.00300 -0.00028 -0.00159
Al8 0.00165 0.00480 -0.00418
Al9 0.00031 -0.00177 -0.01350
Al10 0.00122 -0.00155 -0.00344
Al11 -0.00167 -0.00224 -0.00182
Al12 0.00057 0.00083 -0.00191
S1 0.00005 0.00145 0.00221
S2 0.00141 -0.00406 -0.00140
S3 -0.00003 -0.00041 0.00294
S4 -0.01394 -0.00306 -0.02125
S5 -0.00074 0.00030 0.00173
S6 -0.00024 -0.00017 -0.00075
S7 -0.00069 -0.00254 0.00368
S8 0.00017 -0.00259 -0.00144
S9 0.00141 -0.00079 0.00278
S10 0.02059 -0.00492 -0.02441
S11 -0.00032 0.00001 0.00276
S12 -0.00064 0.00223 -0.00115
Cl1 0.00147 0.00017 0.00360
Cl2 0.00171 -0.00328 -0.00830
Cl3 -0.00181 0.00084 -0.00245
Cl4 0.00927 0.01340 -0.00804
Cl5 0.00025 0.00091 -0.00064
Cl6 0.00012 -0.00224 0.00006
Cl7 -0.00147 -0.00029 0.00136
Cl8 -0.00171 -0.00233 -0.00994
Cl9 0.00046 0.00082 0.00150
Cl10 0.00146 0.00022 -0.00752
Cl11 -0.00081 -0.00059 0.00424
Cl12 0.00004 -0.00077 -0.00367
Ca1 -0.02483 -0.00295 0.07369
Ca2 -0.00055 -0.00136 -0.00157
Ca3 0.00420 0.00238 -0.00955
Ca4 -0.00058 0.00397 -0.00032
Ca5 0.00104 -0.00005 0.00494
Ca6 0.00332 0.00105 -0.00085
Ca7 0.00085 -0.00057 0.00479
Ca8 -0.00113 -0.00142 -0.00198
Ca9 -0.00037 -0.00355 0.00941
Ca10 0.00025 0.00039 -0.00326
Ca11 0.00412 0.00763 0.01166
Ca12 0.00030 0.00021 -0.00230

Ca2 moved by 0.01500 0.00000 0.00000
O1 -0.00792 0.00109 0.00203
O2 -0.00011 -0.00118 -0.00026
O3 0.00308 0.00251 -0.00411
O4 0.00440 0.00137 0.00367
O5 -0.00203 -0.00012 -0.00168
O6 -0.00057 -0.00165 -0.00254
O7 -0.00363 0.00210 0.00542
O8 -0.00263 -0.00174 -0.00433
O9 0.00356 -0.00065 -0.00018
O10 -0.00086 0.00129 0.00330
O11 0.00288 -0.00022 -0.00252
O12 -0.00260 0.00256 -0.00170
Al1 -0.00297 0.00098 0.00061
Al2 -0.00565 0.00109 -0.00907
Al3 0.00103 -0.00161 0.00017
Al4 0.00481 -0.00070 -0.00800
Al5 0.00367 -0.00073 -0.00293
Al6 0.00616 -0.00162 0.01113
Al7 0.00488 -0.00060 -0.00011
Al8 0.00129 0.00577 0.00193
Al9 -0.00161 0.00099 -0.00055
Al10 0.00027 -0.00427 0.00163
Al11 -0.00427 -0.00016 -0.00090
Al12 -0.00060 -0.00084 0.00879
S1 0.01319 0.00699 -0.00298
S2 -0.00009 -0.00052 -0.00035
S3 0.01744 -0.01647 -0.00692
S4 0.00037 0.00036 -0.00072
S5 0.01017 0.00892 0.00271
S6 -0.00031 -0.00127 -0.00020
S7 -0.00170 -0.00445 0.00097
S8 -0.00048 -0.00133 0.00023
S9 0.00150 0.00213 0.00019
S10 0.00042 -0.00072 0.00031
S11 0.01189 -0.01504 0.00715
S12 -0.00023 0.00058 0.00058
Cl1 0.00165 -0.00145 0.00061
Cl2 -0.00050 -0.00103 0.00202
Cl3 -0.00167 0.00124 -0.00023
Cl4 0.00050 0.00046 0.00304
Cl5 0.01298 0.00329 0.01104
Cl6 -0.00013 0.00061 -0.00233
Cl7 0.00007 -0.00137 0.00139
Cl8 -0.00028 0.00012 -0.00277
Cl9 0.00707 -0.00152 -0.00712
Cl10 0.00143 -0.00059 -0.00037
Cl11 -0.00051 0.00006 0.00130
Cl12 0.00104 0.00138 -0.00196
Ca1 -0.00018 0.00102 -0.00151
Ca2 -0.09054 0.01656 -0.00862
Ca3 -0.00062 0.00149 -0.00265
Ca4 -0.00437 -0.00486 0.00394
Ca5 0.00139 -0.00112 0.00069
Ca6 -0.00213 -0.00060 0.00290
Ca7 -0.00015 -0.00106 -0.00097
Ca8 0.01972 0.00130 -0.00006
Ca9 -0.00238 0.00061 -0.00210
Ca10 -0.00495 0.00268 -0.00055
Ca11 0.00068 0.00178 -0.00018
Ca12 0.00915 -0.00179 0.00371

Ca2 moved by -0.01500 0.00000 0.00000
O1 0.00227 0.00003 0.00108
O2 0.00022 -0.00002 -0.00001
O3 0.00311 0.00222 -0.00416
O4 -0.00038 0.00224 -0.00410
O5 -0.00394 0.00058 -0.00055
O6 -0.00003 -0.00001 0.00248
O7 0.00059 0.00289 -0.00024
O8 0.00206 0.00031 0.00085
O9 -0.00385 0.00015 0.00021
O10 -0.00095 -0.00180 -0.00267
O11 -0.00067 -0.00127 0.00256
O12 -0.00087 -0.00013 0.00212
Al1 -0.00287 0.00053 0.00088
Al2 0.00095 -0.00170 0.00801
Al3 -0.00235 -0.00002 -0.00013
Al4 -0.00149 -0.00142 0.01080
Al5 -0.00090 -0.00014 -0.00319
Al6 -0.00380 0.00034 -0.00519
Al7 0.00216 -0.00307 -0.00029
Al8 0.00078 0.00068 -0.00029
Al9 0.00256 0.00125 -0.00111
Al10 0.00254 -0.00212 0.00226
Al11 0.00189 0.00052 -0.00111
Al12 0.00187 0.00135 -0.00658
S1 -0.01433 -0.00526 0.00380
S2 -0.00006 -0.00040 -0.00039
S3 -0.01811 0.01631 0.00819
S4 0.00067 0.00014 -0.00050
S5 -0.01150 -0.00842 -0.00415
S6 0.00022 -0.00141 -0.00024
S7 0.00009 0.00119 0.00076
S8 -0.00016 -0.00090 0.00042
S9 0.00069 -0.00283 -0.00083
S10 0.00002 -0.00081 0.00044
S11 -0.01211 0.01444 -0.00563
S12 -0.00078 0.00044 0.00060
Cl1 0.00235 0.00008 0.00127
Cl2 -0.00088 -0.00129 0.00174
Cl3 -0.00321 0.00173 -0.00041
Cl4 0.00029 -0.00045 0.00336
Cl5 -0.01248 -0.00059 -0.01522
Cl6 0.00089 -0.00226 -0.00163
Cl7 -0.00388 0.00206 -0.00199
Cl8 0.00012 0.00028 -0.00290
Cl9 -0.00526 0.00224 0.00774
Cl10 0.00165 -0.00060 -0.00042
Cl11 -0.00149 -0.00202 0.00067
Cl12 0.00153 0.00107 -0.00048
Ca1 -0.00022 0.00126 -0.00130
Ca2 0.08972 -0.01905 0.00926
Ca3 0.00054 0.00262 -0.00282
Ca4 0.00351 0.00268 -0.00038
Ca5 0.00197 -0.00135 0.00080
Ca6 0.00906 0.00156 0.00192
Ca7 -0.00087 -0.00164 -0.00080
Ca8 -0.02207 -0.00495 0.00087
Ca9 -0.00267 0.00124 -0.00241
Ca10 0.00506 -0.00224 0.00042
Ca11 0.00080 0.00163 -0.00008
Ca12 -0.00802 0.00413 -0.00131

Ca2 moved by -0.00317 0.01466 0.00001
O1 -0.00169 0.00637 -0.00361
O2 0.00011 -0.00233 -0.00001
O3 0.00282 0.00030 -0.00410
O4 0.00116 0.00848 -0.00060
O5 -0.00272 -0.00247 -0.00116
O6 0.00024 0.00368 0.00476
O7 -0.00182 0.00349 0.00590
O8 -0.00091 -0.00390 -0.00431
O9 -0.00217 -0.00242 0.00508
O10 -0.00109 -0.00213 -0.00379
O11 0.00187 0.00068 -0.00327
O12 -0.00057 -0.00322 0.00357
Al1 -0.00252 0.00369 -0.00099
Al2 -0.00142 -0.00332 -0.00876
Al3 -0.00069 0.00134 0.00189
Al4 0.00083 -0.00751 0.01401
Al5 -0.00018 -0.00573 -0.00356
Al6 0.00113 -0.00117 0.01201
Al7 0.00242 -0.00048 -0.00256
Al8 0.00062 0.00759 0.00045
Al9 0.00119 0.00287 0.00129
Al10 0.00202 0.00104 0.00197
Al11 -0.00007 -0.00390 -0.00120
Al12 0.00173 0.00278 -0.01304
S1 0.00419 0.00916 -0.00027
S2 -0.00011 -0.00062 0.00041
S3 -0.02199 0.02566 0.00921
S4 0.00060 -0.00009 -0.00121
S5 0.00870 0.01420 0.00346
S6 -0.00003 -0.00053 -0.00051
S7 -0.00132 -0.00582 0.00182
S8 -0.00031 -0.00108 0.00135
S9 0.00216 -0.00521 -0.00049
S10 0.00010 -0.00126 -0.00033
S11 -0.01913 0.02901 -0.01147
S12 -0.00056 0.00114 0.00080
Cl1 0.00217 -0.00249 -0.00074
Cl2 -0.00071 -0.00153 0.00142
Cl3 -0.00298 0.00215 0.00018
Cl4 0.00053 -0.00068 0.00357
Cl5 -0.00178 0.00589 -0.00403
Cl6 0.00053 -0.00257 -0.00058
Cl7 -0.00390 -0.00224 0.00315
Cl8 -0.00004 0.00003 -0.00302
Cl9 -0.00093 0.00889 0.00378
Cl10 0.00139 -0.00109 -0.00041
Cl11 -0.00110 -0.00415 -0.00013
Cl12 0.00160 0.00153 -0.00062
Ca1 -0.00030 0.00191 -0.00104
Ca2 0.03576 -0.10273 0.00272
Ca3 0.00000 0.00506 -0.00170
Ca4 -0.00172 -0.00139 -0.00327
Ca5 0.00174 -0.00183 0.00027
Ca6 0.00345 0.01516 0.00314
Ca7 -0.00049 -0.00204 -0.00123
Ca8 -0.00449 -0.00868 -0.00595
Ca9 -0.00261 0.00077 -0.00234
Ca10 0.00387 0.01265 -0.00085
Ca11 0.00083 0.00246 0.00009
Ca12 -0.00343 0.00669 0.00483

Ca2 moved by 0.00317 -0.01466 -0.00001
O1 -0.00395 -0.00523 0.00670
O2 0.00000 0.00113 -0.00027
O3 0.00338 0.00443 -0.00419
O4 0.00287 -0.00485 0.00017
O5 -0.00325 0.00293 -0.00108
O6 -0.00084 -0.00537 -0.00487
O7 -0.00124 0.00150 -0.00070
O8 0.00034 0.00248 0.00082
O9 0.00192 0.00193 -0.00506
O10 -0.00072 0.00161 0.00441
O11 0.00034 -0.00218 0.00332
O12 -0.00291 0.00565 -0.00316
Al1 -0.00332 -0.00218 0.00249
Al2 -0.00332 0.00269 0.00761
Al3 -0.00063 -0.00298 -0.00183
Al4 0.00250 0.00537 -0.01119
Al5 0.00297 0.00486 -0.00255
Al6 0.00120 -0.00012 -0.00608
Al7 0.00463 -0.00317 0.00217
Al8 0.00144 -0.00114 0.00119
Al9 -0.00024 -0.00064 -0.00294
Al10 0.00080 -0.00743 0.00195
Al11 -0.00232 0.00427 -0.00079
Al12 -0.00048 -0.00233 0.01535
S1 -0.00477 -0.00694 0.00086
S2 -0.00004 -0.00030 -0.00116
S3 0.02069 -0.02556 -0.00761
S4 0.00044 0.00059 -0.00001
S5 -0.00997 -0.01387 -0.00493
S6 -0.00006 -0.00215 0.00006
S7 -0.00030 0.00256 -0.00010
S8 -0.00033 -0.00115 -0.00070
S9 0.00003 0.00450 -0.00017
S10 0.00034 -0.00027 0.00108
S11 0.01992 -0.03077 0.01386
S12 -0.00045 -0.00012 0.00037
Cl1 0.00185 0.00112 0.00264
Cl2 -0.00067 -0.00079 0.00234
Cl3 -0.00190 0.00082 -0.00084
Cl4 0.00025 0.00070 0.00283
Cl5 0.00273 -0.00321 0.00060
Cl6 0.00024 0.00095 -0.00338
Cl7 0.00002 0.00292 -0.00369
Cl8 -0.00011 0.00036 -0.00266
Cl9 0.00221 -0.00802 -0.00271
Cl10 0.00169 -0.00010 -0.00038
Cl11 -0.00091 0.00219 0.00212
Cl12 0.00097 0.00092 -0.00183
Ca1 -0.00010 0.00037 -0.00177
Ca2 -0.03723 0.10097 -0.00435
Ca3 -0.00009 -0.00095 -0.00379
Ca4 0.00083 -0.00086 0.00680
Ca5 0.00162 -0.00065 0.00123
Ca6 0.00349 -0.01395 0.00172
Ca7 -0.00053 -0.00065 -0.00053
Ca8 0.00203 0.00475 0.00680
Ca9 -0.00244 0.00107 -0.00216
Ca10 -0.00387 -0.01239 0.00077
Ca11 0.00065 0.00096 -0.00033
Ca12 0.00463 -0.00426 -0.00247

Ca2 moved by -0.00206 -0.00226 0.01468
O1 -0.00202 -0.00065 0.00027
O2 0.00005 -0.00033 -0.00130
O3 0.00359 0.00272 -0.00535
O4 0.00375 0.00117 -0.00622
O5 -0.00308 0.00035 -0.00198
O6 -0.00146 -0.00119 -0.00319
O7 -0.00054 0.00355 0.00013
O8 -0.00020 -0.00103 -0.00238
O9 0.00009 0.00202 -0.00285
O10 -0.00057 -0.00167 -0.00110
O11 0.00077 -0.00231 -0.00167
O12 -0.00236 0.00238 -0.00141
Al1 -0.00337 -0.00047 0.00397
Al2 -0.00625 -0.00552 0.00586
Al3 -0.00125 -0.00047 0.00230
Al4 -0.00317 0.00488 0.00530
Al5 0.00192 0.00035 0.00056
Al6 0.00190 0.00226 0.00439
Al7 0.00360 -0.00290 0.00294
Al8 0.00108 0.00322 0.00178
Al9 0.00047 0.00236 0.00174
Al10 0.00134 -0.00412 0.00323
Al11 0.00072 0.00120 0.00586
Al12 0.00166 -0.00349 0.00688
S1 -0.00613 -0.00335 0.01055
S2 -0.00014 -0.00061 -0.00235
S3 -0.00888 0.00744 0.01405
S4 0.00067 0.00009 -0.00217
S5 0.00087 0.00229 0.00775
S6 -0.00004 -0.00154 -0.00252
S7 -0.00031 -0.00071 0.00166
S8 -0.00010 -0.00110 -0.00174
S9 0.00092 0.00008 -0.00024
S10 0.00024 -0.00119 -0.00133
S11 0.00932 -0.01582 0.01433
S12 -0.00070 0.00084 -0.00218
Cl1 0.00165 -0.00098 0.00313
Cl2 -0.00066 -0.00140 0.00096
Cl3 -0.00174 0.00113 -0.00317
Cl4 0.00020 0.00102 0.00218
Cl5 0.01315 0.00352 0.02072
Cl6 0.00009 0.00133 -0.00077
Cl7 0.00001 0.00553 0.00049
Cl8 0.00001 -0.00022 -0.00392
Cl9 -0.00625 0.00052 0.01472
Cl10 0.00155 -0.00043 -0.00130
Cl11 -0.00061 -0.00046 0.00318
Cl12 0.00063 0.00138 -0.00351
Ca1 -0.00034 0.00129 0.00045
Ca2 0.00061 0.01367 -0.07205
Ca3 -0.00023 0.00146 -0.00274
Ca4 0.00039 -0.00763 0.00974
Ca5 0.00180 -0.00155 0.00367
Ca6 0.00469 -0.00117 -0.00400
Ca7 -0.00066 -0.00096 0.00233
Ca8 -0.00387 -0.00880 -0.01146
Ca9 -0.00242 0.00086 -0.00013
Ca10 -0.00032 -0.00267 -0.00486
Ca11 0.00068 0.00180 0.00168
Ca12 -0.00076 0.00406 -0.00894

Ca2 moved by 0.00206 0.00226 -0.01468
O1 -0.00362 0.00174 0.00289
O2 0.00007 -0.00086 0.00105
O3 0.00260 0.00201 -0.00290
O4 0.00036 0.00244 0.00570
O5 -0.00289 0.00011 -0.00024
O6 0.00084 -0.00046 0.00313
O7 -0.00250 0.00146 0.00507
O8 -0.00037 -0.00039 -0.00109
O9 -0.00038 -0.00251 0.00292
O10 -0.00124 0.00115 0.00177
O11 0.00141 0.00078 0.00174
O12 -0.00111 0.00005 0.00185
Al1 -0.00246 0.00198 -0.00250
Al2 0.00144 0.00475 -0.00696
Al3 -0.00007 -0.00116 -0.00228
Al4 0.00640 -0.00689 -0.00258
Al5 0.00085 -0.00120 -0.00671
Al6 0.00046 -0.00354 0.00144
Al7 0.00344 -0.00077 -0.00337
Al8 0.00099 0.00322 -0.00017
Al9 0.00046 -0.00011 -0.00343
Al10 0.00148 -0.00228 0.00063
Al11 -0.00305 -0.00082 -0.00780
Al12 -0.00039 0.00393 -0.00471
S1 0.00535 0.00540 -0.00996
S2 -0.00001 -0.00030 0.00162
S3 0.00864 -0.00820 -0.01322
S4 0.00037 0.00041 0.00097
S5 -0.00255 -0.00228 -0.00954
S6 -0.00004 -0.00114 0.00209
S7 -0.00131 -0.00254 0.00006
S8 -0.00054 -0.00113 0.00241
S9 0.00126 -0.00077 -0.00040
S10 0.00020 -0.00034 0.00210
S11 -0.00929 0.01516 -0.01293
S12 -0.00031 0.00018 0.00336
Cl1 0.00235 -0.00039 -0.00126
Cl2 -0.00072 -0.00091 0.00280
Cl3 -0.00315 0.00183 0.00254
Cl4 0.00059 -0.00101 0.00422
Cl5 -0.01308 -0.00084 -0.02513
Cl6 0.00068 -0.00298 -0.00322
Cl7 -0.00388 -0.00491 -0.00110
Cl8 -0.00016 0.00062 -0.00174
Cl9 0.00793 0.00021 -0.01394
Cl10 0.00153 -0.00075 0.00051
Cl11 -0.00140 -0.00150 -0.00122
Cl12 0.00194 0.00106 0.00108
Ca1 -0.00006 0.00099 -0.00327
Ca2 -0.00127 -0.01510 0.07380
Ca3 0.00014 0.00265 -0.00273
Ca4 -0.00130 0.00552 -0.00630
Ca5 0.00156 -0.00092 -0.00220
Ca6 0.00222 0.00212 0.00891
Ca7 -0.00036 -0.00174 -0.00412
Ca8 0.00148 0.00498 0.01249
Ca9 -0.00263 0.00099 -0.00439
Ca10 0.00041 0.00313 0.00477
Ca11 0.00080 0.00161 -0.00195
Ca12 0.00189 -0.00167 0.01139

Ca3 moved by 0.01500 0.00000 0.00000
O1 -0.00293 0.00064 0.00166
O2 0.00038 -0.00059 0.00011
O3 0.00272 0.00242 -0.00439
O4 0.00214 0.00196 -0.00015
O5 -0.00311 0.00036 -0.00165
O6 -0.00016 -0.00099 -0.00036
O7 -0.00168 0.00243 0.00290
O8 0.00004 -0.00060 -0.00149
O9 0.00008 -0.00049 0.00025
O10 -0.00149 -0.00032 -0.00003
O11 0.00137 -0.00095 -0.00034
O12 -0.00201 0.00128 0.00006
Al1 -0.00301 0.00082 0.00033
Al2 -0.00279 0.00002 -0.00131
Al3 0.00009 -0.00108 -0.00036
Al4 0.00176 -0.00131 0.00157
Al5 0.00152 -0.00057 -0.00321
Al6 0.00094 -0.00077 0.00317
Al7 0.00351 -0.00177 -0.00026
Al8 0.00015 0.00335 0.00058
Al9 0.00054 0.00176 0.00044
Al10 0.00236 -0.00332 0.00254
Al11 -0.00147 0.00028 -0.00059
Al12 0.00063 0.00017 0.00161
S1 -0.00010 0.00147 0.00149
S2 -0.00022 -0.00067 0.00019
S3 -0.00001 -0.00015 0.00020
S4 0.00065 0.00024 0.00065
S5 -0.00086 0.00003 -0.00100
S6 0.00048 -0.00142 -0.00015
S7 -0.00147 -0.00206 0.00146
S8 -0.00010 -0.00109 0.00030
S9 0.00154 -0.00045 -0.00144
S10 -0.00013 -0.00044 -0.00166
S11 0.00014 -0.00048 -0.00005
S12 -0.00076 -0.00002 0.00012
Cl1 0.01941 -0.01385 -0.00827
Cl2 0.00929 0.01108 -0.00522
Cl3 -0.00293 0.00141 -0.00018
Cl4 0.01171 -0.00690 -0.00474
Cl5 0.00060 0.00227 -0.00212
Cl6 0.00376 -0.00284 -0.00109
Cl7 -0.00355 0.00015 -0.00027
Cl8 -0.00132 0.00168 -0.00393
Cl9 0.00020 0.00008 0.00045
Cl10 0.02834 0.00999 0.01599
Cl11 0.01328 0.00263 0.01278
Cl12 0.00267 0.00208 -0.00086
Ca1 0.01033 0.00182 -0.00424
Ca2 -0.00121 -0.00120 0.00003
Ca3 -0.08542 0.00095 -0.00567
Ca4 0.00059 -0.00606 0.00429
Ca5 0.00182 -0.00157 0.00004
Ca6 0.00521 -0.00275 0.00437
Ca7 0.00006 -0.00169 -0.00087
Ca8 -0.00140 -0.00219 0.00050
Ca9 -0.00901 0.00315 0.00122
Ca10 -0.00735 0.00162 -0.00324
Ca11 -0.00298 -0.00013 -0.00041
Ca12 0.00917 0.00266 0.00020

Ca3 moved by -0.01500 0.00000 0.00000
O1 -0.00272 0.00049 0.00146
O2 -0.00027 -0.00061 -0.00038
O3 0.00347 0.00231 -0.00388
O4 0.00190 0.00165 -0.00028
O5 -0.00286 0.00010 -0.00058
O6 -0.00043 -0.00068 0.00029
O7 -0.00137 0.00256 0.00228
O8 -0.00062 -0.00084 -0.00202
O9 -0.00036 -0.00001 -0.00020
O10 -0.00033 -0.00018 0.00067
O11 0.00084 -0.00055 0.00040
O12 -0.00147 0.00116 0.00034
Al1 -0.00282 0.00071 0.00117
Al2 -0.00192 -0.00066 0.00019
Al3 -0.00139 -0.00055 0.00041
Al4 0.00158 -0.00083 0.00119
Al5 0.00125 -0.00029 -0.00292
Al6 0.00139 -0.00055 0.00277
Al7 0.00354 -0.00189 -0.00014
Al8 0.00191 0.00311 0.00106
Al9 0.00040 0.00048 -0.00211
Al10 0.00045 -0.00308 0.00135
Al11 -0.00091 0.00008 -0.00141
Al12 0.00059 0.00034 0.00063
S1 -0.00032 0.00085 -0.00101
S2 0.00007 -0.00025 -0.00094
S3 -0.00006 -0.00078 0.00062
S4 0.00038 0.00025 -0.00188
S5 -0.00081 -0.00002 -0.00077
S6 -0.00057 -0.00126 -0.00029
S7 -0.00014 -0.00120 0.00027
S8 -0.00054 -0.00113 0.00036
S9 0.00065 -0.00024 0.00080
S10 0.00057 -0.00109 0.00243
S11 -0.00042 0.00029 0.00133
S12 -0.00024 0.00104 0.00107
Cl1 -0.01606 0.01322 0.01089
Cl2 -0.01073 -0.01322 0.00879
Cl3 -0.00195 0.00156 -0.00047
Cl4 -0.01046 0.00646 0.01061
Cl5 0.00034 0.00036 -0.00134
Cl6 -0.00304 0.00130 -0.00296
Cl7 -0.00028 0.00056 -0.00033
Cl8 0.00118 -0.00130 -0.00172
Cl9 0.00090 0.00087 0.00072
Cl10 -0.02651 -0.01180 -0.01803
Cl11 -0.01466 -0.00433 -0.00996
Cl12 -0.00011 0.00037 -0.00158
Ca1 -0.01074 0.00047 0.00134
Ca2 -0.00005 -0.00104 0.00060
Ca3 0.08622 0.00296 0.00069
Ca4 -0.00150 0.00387 -0.00074
Ca5 0.00154 -0.00091 0.00145
Ca6 0.00168 0.00373 0.00049
Ca7 -0.00109 -0.00100 -0.00091
Ca8 -0.00098 -0.00162 0.00039
Ca9 0.00397 -0.00131 -0.00574
Ca10 0.00742 -0.00122 0.00311
Ca11 0.00450 0.00354 0.00018
Ca12 -0.00803 -0.00024 0.00220

Ca3 moved by -0.00317 0.01466 0.00001
O1 -0.00293 0.00003 0.00173
O2 0.00009 -0.00027 -0.00017
O3 0.00304 0.00295 -0.00395
O4 0.00195 0.00055 -0.00050
O5 -0.00264 0.00104 -0.00174
O6 -0.00034 -0.00177 -0.00076
O7 -0.00137 0.00175 0.00224
O8 -0.00024 0.00005 -0.00154
O9 -0.00026 -0.00038 0.00006
O10 -0.00101 0.00035 0.00094
O11 0.00096 -0.00059 0.00038
O12 -0.00159 0.00150 0.00019
Al1 -0.00273 -0.00021 -0.00014
Al2 -0.00220 0.00040 0.00085
Al3 -0.00051 -0.00110 -0.00019
Al4 0.00190 -0.00047 -0.00011
Al5 0.00155 0.00109 -0.00240
Al6 0.00094 -0.00113 0.00190
Al7 0.00339 -0.00189 -0.00051
Al8 0.00127 0.00206 0.00162
Al9 0.00038 0.00062 -0.00095
Al10 0.00102 -0.00356 0.00203
Al11 -0.00129 0.00059 -0.00032
Al12 0.00078 0.00047 0.00208
S1 -0.00053 -0.00017 -0.00153
S2 -0.00022 -0.00122 0.00092
S3 0.00032 -0.00147 0.00284
S4 0.00001 0.00187 -0.00024
S5 -0.00107 -0.00008 0.00042
S6 0.00003 -0.00187 -0.00128
S7 -0.00049 0.00033 -0.00078
S8 -0.00009 -0.00214 0.00072
S9 0.00069 0.00122 -0.00032
S10 0.00026 0.00038 0.00021
S11 0.00006 -0.00079 -0.00048
S12 -0.00072 -0.00016 -0.00012
Cl1 -0.01557 0.01524 0.01190
Cl2 0.00855 0.02605 -0.01167
Cl3 -0.00124 -0.00080 -0.00147
Cl4 -0.00845 0.01273 0.00954
Cl5 0.00094 -0.00256 -0.00088
Cl6 -0.00149 0.01759 -0.01207
Cl7 -0.00141 -0.00043 0.00115
Cl8 0.00072 -0.00031 -0.00072
Cl9 0.00031 -0.00223 0.00005
Cl10 0.00592 0.00563 0.00325
Cl11 -0.00010 0.00329 0.00194
Cl12 0.00056 -0.00138 -0.00315
Ca1 0.00186 -0.00920 -0.00209
Ca2 -0.00106 0.00178 0.00016
Ca3 0.01691 -0.08227 -0.00569
Ca4 -0.00541 0.00943 0.00363
Ca5 0.00103 0.00117 0.00193
Ca6 0.00058 -0.00355 -0.00184
Ca7 0.00005 0.00266 -0.00080
Ca8 0.00177 0.00506 -0.00307
Ca9 -0.00054 0.00087 0.00302
Ca10 0.00293 -0.00201 0.00698
Ca11 -0.00189 0.00130 -0.00712
Ca12 -0.00339 0.00399 0.00590

Ca3 moved by 0.00317 -0.01466 -0.00001
O1 -0.00272 0.00110 0.00138
O2 0.00003 -0.00093 -0.00010
O3 0.00315 0.00178 -0.00433
O4 0.00210 0.00307 0.00007
O5 -0.00332 -0.00057 -0.00050
O6 -0.00025 0.00010 0.00069
O7 -0.00168 0.00324 0.00294
O8 -0.00034 -0.00149 -0.00197
O9 -0.00002 -0.00012 -0.00001
O10 -0.00082 -0.00086 -0.00031
O11 0.00125 -0.00091 -0.00034
O12 -0.00189 0.00094 0.00021
Al1 -0.00310 0.00173 0.00163
Al2 -0.00251 -0.00104 -0.00196
Al3 -0.00079 -0.00053 0.00024
Al4 0.00144 -0.00167 0.00290
Al5 0.00122 -0.00195 -0.00373
Al6 0.00139 -0.00019 0.00405
Al7 0.00367 -0.00178 0.00011
Al8 0.00079 0.00440 0.00001
Al9 0.00056 0.00163 -0.00071
Al10 0.00180 -0.00285 0.00186
Al11 -0.00109 -0.00023 -0.00167
Al12 0.00044 0.00005 0.00016
S1 0.00010 0.00250 0.00201
S2 0.00007 0.00030 -0.00166
S3 -0.00040 0.00055 -0.00205
S4 0.00103 -0.00138 -0.00097
S5 -0.00060 0.00008 -0.00219
S6 -0.00011 -0.00081 0.00083
S7 -0.00112 -0.00360 0.00251
S8 -0.00055 -0.00008 -0.00006
S9 0.00149 -0.00192 -0.00032
S10 0.00018 -0.00191 0.00053
S11 -0.00035 0.00062 0.00177
S12 -0.00028 0.00117 0.00130
Cl1 0.01867 -0.01609 -0.00919
Cl2 -0.00932 -0.02751 0.01452
Cl3 -0.00366 0.00377 0.00084
Cl4 0.00976 -0.01310 -0.00364
Cl5 -0.00001 0.00522 -0.00260
Cl6 0.00240 -0.02056 0.00907
Cl7 -0.00244 0.00111 -0.00175
Cl8 -0.00085 0.00071 -0.00493
Cl9 0.00078 0.00319 0.00111
Cl10 -0.00271 -0.00667 -0.00395
Cl11 -0.00205 -0.00534 -0.00011
Cl12 0.00201 0.00383 0.00074
Ca1 -0.00224 0.01145 -0.00070
Ca2 -0.00020 -0.00403 0.00049
Ca3 -0.01747 0.08676 -0.00015
Ca4 0.00463 -0.01169 -0.00012
Ca5 0.00234 -0.00364 -0.00045
Ca6 0.00635 0.00458 0.00670
Ca7 -0.00108 -0.00536 -0.00099
Ca8 -0.00420 -0.00893 0.00401
Ca9 -0.00455 0.00101 -0.00751
Ca10 -0.00284 0.00240 -0.00711
Ca11 0.00338 0.00209 0.00685
Ca12 0.00451 -0.00161 -0.00352

Ca3 moved by -0.00206 -0.00226 0.01468
O1 -0.00244 0.00120 -0.00174
O2 -0.00060 -0.00144 -0.00434
O3 0.00458 0.00323 -0.00901
O4 0.00114 0.00137 -0.00385
O5 -0.00269 0.00204 -0.00578
O6 -0.00064 -0.00212 -0.00347
O7 -0.00056 0.00247 -0.00092
O8 -0.00145 -0.00021 -0.00618
O9 0.00030 0.00067 -0.00389
O10 -0.00094 -0.00134 -0.00386
O11 0.00190 -0.00096 -0.00341
O12 -0.00269 0.00074 -0.00336
Al1 -0.00313 0.00059 0.00663
Al2 -0.00256 -0.00033 0.00498
Al3 -0.00162 -0.00128 0.00770
Al4 0.00127 -0.00067 0.00681
Al5 0.00171 0.00014 0.00181
Al6 0.00119 -0.00069 0.00782
Al7 0.00375 -0.00144 0.00505
Al8 0.00130 0.00183 0.00755
Al9 0.00055 0.00131 0.00578
Al10 0.00195 -0.00315 0.00843
Al11 -0.00095 0.00047 0.00383
Al12 0.00068 0.00047 0.00662
S1 -0.00064 -0.00010 -0.00304
S2 0.00009 0.00011 -0.00347
S3 -0.00003 0.00012 -0.00242
S4 0.00123 -0.00003 -0.00632
S5 -0.00098 0.00028 -0.00309
S6 0.00018 -0.00250 -0.00301
S7 -0.00084 -0.00031 -0.00368
S8 -0.00045 -0.00051 -0.00229
S9 0.00016 0.00028 -0.00491
S10 0.00024 -0.00148 -0.00414
S11 0.00015 -0.00124 -0.00280
S12 -0.00079 0.00011 -0.00175
Cl1 -0.01072 0.00972 0.01265
Cl2 -0.01183 -0.02483 0.02004
Cl3 -0.00293 0.00227 0.00113
Cl4 -0.00853 0.00306 0.01626
Cl5 -0.00051 0.00185 -0.00019
Cl6 0.00033 -0.01398 0.01164
Cl7 -0.00139 0.00163 0.00187
Cl8 -0.00014 0.00247 -0.00302
Cl9 0.00106 -0.00026 0.00127
Cl10 0.01508 0.00527 0.01284
Cl11 0.00893 0.00206 0.01386
Cl12 0.00125 0.00001 -0.00022
Ca1 -0.00483 -0.00046 0.00515
Ca2 -0.00038 -0.00049 0.00056
Ca3 0.00840 0.01152 -0.10755
Ca4 0.00259 0.00062 -0.01048
Ca5 0.00180 -0.00102 0.00165
Ca6 0.00590 -0.00273 0.00648
Ca7 -0.00065 -0.00299 0.00004
Ca8 -0.00341 -0.00540 0.00248
Ca9 -0.00181 0.00588 0.00525
Ca10 -0.00038 0.00419 0.01143
Ca11 0.00376 -0.00212 0.00823
Ca12 0.00000 0.00613 0.00629

Ca3 moved by 0.00206 0.00226 -0.01468
O1 -0.00321 -0.00007 0.00485
O2 0.00071 0.00024 0.00407
O3 0.00161 0.00149 0.00074
O4 0.00291 0.00225 0.00341
O5 -0.00328 -0.00157 0.00354
O6 0.00005 0.00044 0.00340
O7 -0.00249 0.00252 0.00610
O8 0.00088 -0.00122 0.00267
O9 -0.00058 -0.00118 0.00394
O10 -0.00089 0.00083 0.00450
O11 0.00031 -0.00054 0.00346
O12 -0.00079 0.00169 0.00375
Al1 -0.00271 0.00094 -0.00514
Al2 -0.00215 -0.00030 -0.00609
Al3 0.00031 -0.00035 -0.00766
Al4 0.00207 -0.00147 -0.00404
Al5 0.00106 -0.00100 -0.00793
Al6 0.00113 -0.00064 -0.00188
Al7 0.00331 -0.00222 -0.00545
Al8 0.00076 0.00463 -0.00591
Al9 0.00039 0.00093 -0.00745
Al10 0.00087 -0.00325 -0.00453
Al11 -0.00144 -0.00011 -0.00582
Al12 0.00054 0.00005 -0.00438
S1 0.00022 0.00241 0.00353
S2 -0.00025 -0.00103 0.00272
S3 -0.00004 -0.00104 0.00323
S4 -0.00021 0.00054 0.00513
S5 -0.00069 -0.00027 0.00133
S6 -0.00027 -0.00018 0.00257
S7 -0.00077 -0.00296 0.00541
S8 -0.00018 -0.00172 0.00295
S9 0.00202 -0.00098 0.00426
S10 0.00020 -0.00004 0.00488
S11 -0.00043 0.00106 0.00409
S12 -0.00021 0.00091 0.00293
Cl1 0.01422 -0.01059 -0.01047
Cl2 0.01108 0.02387 -0.01709
Cl3 -0.00196 0.00069 -0.00179
Cl4 0.00973 -0.00341 -0.01018
Cl5 0.00145 0.00080 -0.00328
Cl6 0.00056 0.01152 -0.01522
Cl7 -0.00245 -0.00094 -0.00246
Cl8 -0.00001 -0.00208 -0.00265
Cl9 0.00004 0.00121 -0.00010
Cl10 -0.01241 -0.00663 -0.01381
Cl11 -0.01043 -0.00383 -0.01150
Cl12 0.00132 0.00243 -0.00222
Ca1 0.00452 0.00272 -0.00797
Ca2 -0.00088 -0.00176 0.00007
Ca3 -0.00928 -0.00819 0.10227
Ca4 -0.00347 -0.00278 0.01401
Ca5 0.00156 -0.00145 -0.00015
Ca6 0.00102 0.00372 -0.00164
Ca7 -0.00037 0.00030 -0.00181
Ca8 0.00101 0.00155 -0.00158
Ca9 -0.00329 -0.00409 -0.00979
Ca10 0.00043 -0.00367 -0.01142
Ca11 -0.00230 0.00558 -0.00854
Ca12 0.00115 -0.00372 -0.00391

Ca4 moved by 0.01500 0.00000 0.00000
O1 -0.00365 0.00093 0.00083
O2 0.00035 -0.00068 -0.00024
O3 0.00289 0.00264 -0.00382
O4 0.00235 0.00170 0.00010
O5 -0.00271 0.00015 -0.00126
O6 -0.00062 -0.00071 -0.00001
O7 -0.00151 0.00234 0.00259
O8 -0.00069 -0.00090 -0.00225
O9 -0.00005 -0.00045 0.00041
O10 -0.00080 -0.00003 0.00052
O11 0.00132 -0.00082 -0.00044
O12 -0.00177 0.00118 0.00001
Al1 -0.00290 0.00065 -0.00002
Al2 -0.00267 -0.00019 -0.00095
Al3 -0.00047 -0.00109 0.00029
Al4 0.00196 -0.00099 0.00093
Al5 0.00186 -0.00024 -0.00234
Al6 0.00195 -0.00065 0.00428
Al7 0.00315 -0.00169 0.00023
Al8 0.00105 0.00333 0.00127
Al9 0.00014 0.00127 -0.00063
Al10 0.00120 -0.00310 0.00181
Al11 -0.00155 -0.00005 -0.00133
Al12 0.00072 0.00018 0.00111
S1 -0.00023 0.00091 0.00082
S2 -0.00020 -0.00010 0.00081
S3 0.00028 -0.00043 0.00158
S4 0.00049 0.00059 -0.00078
S5 -0.00139 0.00054 -0.00289
S6 0.00048 -0.00159 -0.00146
S7 -0.00109 -0.00214 0.00043
S8 0.00013 -0.00149 -0.00035
S9 0.00179 -0.00051 -0.00010
S10 0.00019 -0.00077 0.00026
S11 0.00005 -0.00003 0.00060
S12 -0.00139 0.00013 0.00118
Cl1 0.00152 -0.00077 0.00108
Cl2 -0.00058 -0.00023 0.00150
Cl3 0.01553 -0.01268 -0.01049
Cl4 0.00383 -0.00209 0.00411
Cl5 0.01071 0.01356 -0.00862
Cl6 0.01059 -0.00672 -0.00875
Cl7 0.02662 0.01189 0.01828
Cl8 -0.00041 -0.00023 -0.00297
Cl9 -0.00082 0.00197 -0.00054
Cl10 -0.00009 -0.00082 -0.00033
Cl11 0.00035 -0.00020 0.00135
Cl12 0.01593 0.00460 0.01099
Ca1 -0.00043 0.00083 -0.00134
Ca2 -0.00459 -0.00328 0.00028
Ca3 0.00102 -0.00285 -0.00026
Ca4 -0.08719 -0.00299 -0.00443
Ca5 -0.00566 0.00023 -0.00229
Ca6 -0.00304 0.00266 0.00562
Ca7 0.00812 0.00028 -0.00169
Ca8 0.00919 -0.00131 -0.00232
Ca9 -0.00074 -0.00215 -0.00046
Ca10 0.00012 -0.00003 -0.00072
Ca11 0.00015 0.00159 -0.00042
Ca12 0.00118 0.00089 0.00120

Ca4 moved by -0.01500 0.00000 0.00000
O1 -0.00201 0.00020 0.00229
O2 -0.00024 -0.00052 -0.00004
O3 0.00331 0.00209 -0.00446
O4 0.00170 0.00192 -0.00053
O5 -0.00325 0.00031 -0.00097
O6 0.00002 -0.00096 -0.00006
O7 -0.00154 0.00265 0.00259
O8 0.00010 -0.00053 -0.00126
O9 -0.00023 -0.00005 -0.00036
O10 -0.00102 -0.00047 0.00011
O11 0.00089 -0.00068 0.00048
O12 -0.00171 0.00126 0.00038
Al1 -0.00293 0.00087 0.00151
Al2 -0.00205 -0.00045 -0.00016
Al3 -0.00084 -0.00053 -0.00024
Al4 0.00138 -0.00115 0.00184
Al5 0.00091 -0.00062 -0.00379
Al6 0.00038 -0.00067 0.00167
Al7 0.00390 -0.00197 -0.00063
Al8 0.00101 0.00314 0.00037
Al9 0.00080 0.00096 -0.00103
Al10 0.00162 -0.00331 0.00208
Al11 -0.00083 0.00041 -0.00066
Al12 0.00050 0.00033 0.00113
S1 -0.00020 0.00140 -0.00033
S2 0.00005 -0.00082 -0.00156
S3 -0.00035 -0.00048 -0.00077
S4 0.00054 -0.00009 -0.00045
S5 -0.00028 -0.00054 0.00112
S6 -0.00056 -0.00109 0.00102
S7 -0.00053 -0.00113 0.00130
S8 -0.00077 -0.00074 0.00100
S9 0.00040 -0.00019 -0.00054
S10 0.00025 -0.00076 0.00049
S11 -0.00033 -0.00015 0.00068
S12 0.00038 0.00089 0.00000
Cl1 0.00248 -0.00060 0.00081
Cl2 -0.00080 -0.00208 0.00226
Cl3 -0.01978 0.01490 0.00910
Cl4 -0.00301 0.00200 0.00236
Cl5 -0.00972 -0.01110 0.00534
Cl6 -0.01026 0.00551 0.00527
Cl7 -0.02923 -0.01057 -0.01760
Cl8 0.00026 0.00063 -0.00270
Cl9 0.00191 -0.00100 0.00169
Cl10 0.00315 -0.00039 -0.00045
Cl11 -0.00236 -0.00177 0.00063
Cl12 -0.01400 -0.00242 -0.01430
Ca1 -0.00001 0.00143 -0.00146
Ca2 0.00329 0.00103 0.00033
Ca3 -0.00106 0.00698 -0.00523
Ca4 0.08548 0.00105 0.00751
Ca5 0.00902 -0.00269 0.00380
Ca6 0.00994 -0.00167 -0.00077
Ca7 -0.00915 -0.00298 -0.00010
Ca8 -0.01159 -0.00253 0.00330
Ca9 -0.00429 0.00401 -0.00405
Ca10 -0.00005 0.00045 0.00060
Ca11 0.00134 0.00182 0.00017
Ca12 -0.00003 0.00151 0.00119

Ca4 moved by -0.00317 0.01466 0.00001
O1 -0.00300 0.00099 0.00150
O2 -0.00001 -0.00164 -0.00099
O3 0.00303 0.00116 -0.00442
O4 0.00189 0.00241 -0.00045
O5 -0.00312 0.00013 -0.00097
O6 -0.00004 -0.00061 -0.00014
O7 -0.00170 0.00273 0.00285
O8 -0.00007 -0.00039 -0.00117
O9 0.00006 -0.00066 0.00010
O10 -0.00098 0.00046 0.00102
O11 0.00135 0.00023 -0.00034
O12 -0.00191 0.00030 -0.00026
Al1 -0.00297 0.00230 0.00206
Al2 -0.00252 -0.00063 -0.00144
Al3 0.00006 -0.00117 -0.00155
Al4 0.00173 -0.00152 0.00112
Al5 0.00122 -0.00111 -0.00318
Al6 0.00116 -0.00114 0.00297
Al7 0.00348 -0.00116 0.00090
Al8 0.00101 0.00354 0.00131
Al9 0.00038 0.00011 -0.00181
Al10 0.00183 -0.00241 0.00270
Al11 -0.00145 -0.00027 0.00003
Al12 0.00046 0.00058 0.00085
S1 -0.00020 0.00033 0.00147
S2 -0.00025 -0.00194 -0.00216
S3 -0.00031 0.00102 0.00087
S4 0.00079 -0.00062 0.00195
S5 -0.00083 0.00120 -0.00107
S6 -0.00055 0.00036 -0.00023
S7 -0.00104 -0.00225 0.00022
S8 -0.00011 -0.00190 -0.00079
S9 0.00100 -0.00072 -0.00143
S10 -0.00005 -0.00075 0.00169
S11 0.00009 -0.00119 0.00106
S12 0.00007 0.00216 -0.00104
Cl1 0.00321 -0.00297 -0.00024
Cl2 -0.00017 -0.00506 0.00277
Cl3 -0.01914 0.01739 0.01012
Cl4 -0.00159 0.02009 -0.00795
Cl5 0.00917 0.02740 -0.01398
Cl6 -0.00822 0.01173 0.00417
Cl7 0.00261 0.00655 0.00353
Cl8 -0.00032 -0.00249 -0.00337
Cl9 0.00124 0.00000 0.00273
Cl10 0.00199 -0.00133 0.00106
Cl11 -0.00174 -0.00356 -0.00095
Cl12 0.00221 0.00536 -0.00017
Ca1 0.00281 0.00821 -0.00500
Ca2 -0.00349 -0.00172 -0.00691
Ca3 -0.00516 0.01265 -0.00078
Ca4 0.01609 -0.08562 -0.00043
Ca5 0.00456 -0.00367 0.00749
Ca6 0.00558 0.00052 0.00770
Ca7 -0.00455 0.00139 0.00376
Ca8 0.00079 -0.01217 -0.00029
Ca9 -0.00528 -0.00300 -0.00655
Ca10 -0.00059 0.00266 0.00107
Ca11 0.00034 0.00455 -0.00024
Ca12 0.00115 0.00521 0.00120

Ca4 moved by 0.00317 -0.01466 -0.00001
O1 -0.00265 0.00014 0.00162
O2 0.00013 0.00044 0.00072
O3 0.00316 0.00356 -0.00385
O4 0.00215 0.00120 0.00001
O5 -0.00285 0.00034 -0.00126
O6 -0.00056 -0.00107 0.00007
O7 -0.00135 0.00226 0.00233
O8 -0.00051 -0.00104 -0.00233
O9 -0.00034 0.00016 -0.00005
O10 -0.00084 -0.00096 -0.00038
O11 0.00086 -0.00172 0.00040
O12 -0.00157 0.00214 0.00065
Al1 -0.00287 -0.00078 -0.00057
Al2 -0.00220 0.00000 0.00034
Al3 -0.00136 -0.00046 0.00158
Al4 0.00160 -0.00062 0.00165
Al5 0.00156 0.00025 -0.00295
Al6 0.00117 -0.00018 0.00296
Al7 0.00357 -0.00250 -0.00130
Al8 0.00105 0.00292 0.00033
Al9 0.00056 0.00212 0.00013
Al10 0.00099 -0.00399 0.00119
Al11 -0.00093 0.00063 -0.00203
Al12 0.00077 -0.00006 0.00140
S1 -0.00022 0.00199 -0.00099
S2 0.00009 0.00101 0.00142
S3 0.00023 -0.00195 -0.00006
S4 0.00025 0.00111 -0.00316
S5 -0.00083 -0.00120 -0.00068
S6 0.00046 -0.00303 -0.00021
S7 -0.00057 -0.00100 0.00151
S8 -0.00052 -0.00034 0.00144
S9 0.00118 0.00003 0.00079
S10 0.00049 -0.00078 -0.00092
S11 -0.00036 0.00100 0.00021
S12 -0.00108 -0.00113 0.00222
Cl1 0.00080 0.00160 0.00211
Cl2 -0.00120 0.00274 0.00100
Cl3 0.01516 -0.01497 -0.01162
Cl4 0.00222 -0.01872 0.01337
Cl5 -0.00885 -0.02562 0.01141
Cl6 0.00849 -0.01300 -0.00767
Cl7 -0.00660 -0.00602 -0.00422
Cl8 0.00017 0.00288 -0.00230
Cl9 -0.00016 0.00094 -0.00157
Cl10 0.00109 0.00015 -0.00185
Cl11 -0.00026 0.00158 0.00290
Cl12 0.00051 -0.00284 -0.00210
Ca1 -0.00320 -0.00590 0.00215
Ca2 0.00222 -0.00051 0.00756
Ca3 0.00499 -0.00845 -0.00466
Ca4 -0.01652 0.08306 0.00439
Ca5 -0.00122 0.00122 -0.00598
Ca6 0.00137 0.00044 -0.00287
Ca7 0.00354 -0.00405 -0.00553
Ca8 -0.00322 0.00836 0.00118
Ca9 0.00021 0.00481 0.00202
Ca10 0.00066 -0.00224 -0.00117
Ca11 0.00114 -0.00113 -0.00003
Ca12 0.00000 -0.00280 0.00120

Ca4 moved by -0.00206 -0.00226 0.01468
O1 -0.00230 0.00239 -0.00346
O2 -0.00028 -0.00184 -0.00391
O3 0.00423 0.00217 -0.00777
O4 0.00084 0.00233 -0.00478
O5 -0.00272 0.00076 -0.00426
O6 -0.00047 -0.00196 -0.00386
O7 -0.00033 0.00252 -0.00122
O8 -0.00135 -0.00119 -0.00554
O9 0.00003 0.00060 -0.00370
O10 -0.00092 -0.00112 -0.00379
O11 0.00205 0.00025 -0.00437
O12 -0.00285 0.00072 -0.00326
Al1 -0.00331 0.00097 0.00637
Al2 -0.00247 -0.00034 0.00510
Al3 -0.00119 -0.00076 0.00547
Al4 0.00101 -0.00242 0.00913
Al5 0.00153 0.00002 0.00312
Al6 0.00156 -0.00103 0.00980
Al7 0.00346 -0.00148 0.00536
Al8 0.00121 0.00374 0.00578
Al9 0.00074 0.00089 0.00410
Al10 0.00176 -0.00273 0.00670
Al11 -0.00098 -0.00052 0.00594
Al12 0.00085 0.00071 0.00625
S1 -0.00029 0.00193 -0.00283
S2 -0.00030 -0.00197 -0.00366
S3 0.00020 -0.00008 -0.00543
S4 0.00071 0.00071 -0.00339
S5 -0.00104 -0.00040 -0.00528
S6 -0.00056 -0.00116 -0.00482
S7 -0.00115 -0.00193 -0.00149
S8 0.00016 -0.00246 -0.00317
S9 0.00112 -0.00117 -0.00308
S10 0.00016 -0.00064 -0.00187
S11 -0.00043 0.00072 -0.00197
S12 -0.00034 0.00143 -0.00397
Cl1 0.00150 0.00012 0.00241
Cl2 -0.00166 -0.00061 0.00339
Cl3 -0.01462 0.01162 0.01145
Cl4 0.00012 -0.01242 0.01646
Cl5 -0.01126 -0.02327 0.01677
Cl6 -0.00826 0.00211 0.01085
Cl7 0.01261 0.00665 0.01368
Cl8 0.00041 -0.00055 -0.00218
Cl9 0.00058 0.00277 0.00042
Cl10 0.00211 0.00068 0.00176
Cl11 -0.00099 -0.00216 0.00202
Cl12 0.01173 0.00418 0.01249
Ca1 -0.00240 -0.00229 0.00060
Ca2 0.00261 -0.00529 0.00908
Ca3 0.00303 0.00368 -0.01498
Ca4 0.00629 0.00908 -0.10438
Ca5 0.00123 0.00251 0.01222
Ca6 0.00411 0.00545 0.00967
Ca7 -0.00108 0.00368 0.00417
Ca8 -0.00570 -0.00348 0.00701
Ca9 -0.00026 -0.00230 0.00165
Ca10 0.00013 0.00030 0.00079
Ca11 0.00105 0.00242 0.00021
Ca12 0.00041 -0.00050 0.00217

Ca4 moved by 0.00206 0.00226 -0.01468
O1 -0.00335 -0.00126 0.00658
O2 0.00040 0.00064 0.00364
O3 0.00197 0.00256 -0.00050
O4 0.00320 0.00129 0.00435
O5 -0.00324 -0.00030 0.00203
O6 -0.00012 0.00029 0.00380
O7 -0.00272 0.00247 0.00640
O8 0.00078 -0.00025 0.00203
O9 -0.00030 -0.00110 0.00375
O10 -0.00090 0.00061 0.00441
O11 0.00016 -0.00175 0.00442
O12 -0.00063 0.00173 0.00365
Al1 -0.00252 0.00056 -0.00488
Al2 -0.00224 -0.00030 -0.00622
Al3 -0.00013 -0.00086 -0.00542
Al4 0.00232 0.00027 -0.00634
Al5 0.00124 -0.00088 -0.00926
Al6 0.00076 -0.00029 -0.00386
Al7 0.00360 -0.00218 -0.00576
Al8 0.00085 0.00273 -0.00415
Al9 0.00021 0.00135 -0.00577
Al10 0.00106 -0.00367 -0.00281
Al11 -0.00141 0.00088 -0.00794
Al12 0.00037 -0.00020 -0.00401
S1 -0.00013 0.00039 0.00331
S2 0.00015 0.00105 0.00291
S3 -0.00026 -0.00084 0.00621
S4 0.00032 -0.00021 0.00216
S5 -0.00063 0.00040 0.00352
S6 0.00048 -0.00151 0.00439
S7 -0.00046 -0.00133 0.00322
S8 -0.00079 0.00024 0.00383
S9 0.00107 0.00047 0.00244
S10 0.00028 -0.00090 0.00263
S11 0.00014 -0.00090 0.00325
S12 -0.00067 -0.00041 0.00516
Cl1 0.00250 -0.00149 -0.00052
Cl2 0.00028 -0.00171 0.00036
Cl3 0.01025 -0.00917 -0.01240
Cl4 0.00054 0.01325 -0.01045
Cl5 0.01158 0.02459 -0.01947
Cl6 0.00862 -0.00341 -0.01452
Cl7 -0.01602 -0.00578 -0.01408
Cl8 -0.00056 0.00095 -0.00349
Cl9 0.00051 -0.00182 0.00076
Cl10 0.00097 -0.00187 -0.00256
Cl11 -0.00101 0.00020 -0.00004
Cl12 -0.00972 -0.00194 -0.01536
Ca1 0.00199 0.00458 -0.00341
Ca2 -0.00384 0.00298 -0.00838
Ca3 -0.00310 0.00041 0.00951
Ca4 -0.00637 -0.01047 0.10778
Ca5 0.00215 -0.00509 -0.01086
Ca6 0.00284 -0.00441 -0.00481
Ca7 0.00005 -0.00638 -0.00593
Ca8 0.00320 -0.00033 -0.00609
Ca9 -0.00480 0.00416 -0.00616
Ca10 -0.00005 0.00011 -0.00091
Ca11 0.00044 0.00099 -0.00046
Ca12 0.00073 0.00290 0.00021

Ca5 moved by 0.01500 0.00000 0.00000
O1 -0.00322 0.00142 -0.00175
O2 0.00371 -0.00093 0.00006
O3 0.00201 0.00371 -0.00266
O4 0.00448 0.00145 0.00240
O5 -0.00293 -0.00037 -0.00109
O6 -0.00502 0.00037 0.00125
O7 0.00112 0.00246 -0.00082
O8 -0.00061 -0.00047 -0.00190
O9 -0.00043 -0.00034 0.00247
O10 0.00055 0.00021 0.00001
O11 -0.00114 -0.00299 0.00310
O12 -0.00379 0.00067 -0.00300
Al1 -0.00315 -0.00170 -0.00624
Al2 -0.00538 -0.00070 -0.00121
Al3 -0.00127 -0.00317 0.00043
Al4 -0.00065 -0.00065 0.00217
Al5 0.00536 -0.00039 0.00525
Al6 0.00347 -0.00133 0.00316
Al7 -0.00068 -0.00022 0.00836
Al8 0.00102 0.00346 0.00110
Al9 -0.00019 0.00327 -0.00156
Al10 0.00258 -0.00202 0.00211
Al11 0.00172 0.00098 -0.01266
Al12 0.00285 -0.00095 0.00124
S1 0.00010 0.00122 0.00015
S2 0.01147 -0.01209 -0.00147
S3 0.00018 -0.00053 0.00040
S4 0.00072 0.00317 -0.00018
S5 -0.00110 0.00006 -0.00090
S6 0.00963 -0.02167 0.01327
S7 -0.00079 -0.00165 0.00071
S8 0.01610 0.00821 0.00381
S9 0.00097 -0.00041 -0.00027
S10 -0.00004 -0.00321 0.00006
S11 -0.00035 0.00008 0.00060
S12 0.01424 0.00706 -0.00096
Cl1 0.00202 -0.00068 0.00095
Cl2 -0.00039 -0.00038 0.00171
Cl3 0.00947 -0.00193 0.01216
Cl4 0.00118 0.00092 0.00343
Cl5 0.00107 0.00116 -0.00142
Cl6 0.00057 -0.00070 -0.00164
Cl7 -0.00167 0.00003 -0.00072
Cl8 -0.00145 -0.00070 -0.00241
Cl9 0.00035 0.00057 0.00021
Cl10 0.00109 -0.00065 -0.00058
Cl11 -0.00098 -0.00088 0.00099
Cl12 0.00608 0.00111 -0.00306
Ca1 0.00013 0.00089 -0.00074
Ca2 -0.00092 -0.00112 0.00040
Ca3 0.00010 0.00141 -0.00269
Ca4 -0.00775 0.00027 0.00047
Ca5 -0.09024 0.02041 -0.02739
Ca6 0.00325 0.00058 0.00253
Ca7 0.02591 -0.00532 0.00203
Ca8 -0.00077 -0.00169 0.00036
Ca9 0.00490 -0.00083 -0.00040
Ca10 -0.00001 0.00013 -0.00013
Ca11 -0.00417 0.00449 -0.00087
Ca12 0.00071 0.00097 0.00134

Ca5 moved by -0.01500 0.00000 0.00000
O1 -0.00243 -0.00029 0.00485
O2 -0.00361 -0.00027 -0.00031
O3 0.00418 0.00100 -0.00562
O4 -0.00042 0.00218 -0.00280
O5 -0.00304 0.00084 -0.00114
O6 0.00439 -0.00205 -0.00130
O7 -0.00419 0.00251 0.00598
O8 0.00003 -0.00096 -0.00162
O9 0.00016 -0.00015 -0.00242
O10 -0.00236 -0.00072 0.00063
O11 0.00331 0.00148 -0.00304
O12 0.00032 0.00178 0.00339
Al1 -0.00265 0.00322 0.00775
Al2 0.00065 0.00006 0.00011
Al3 -0.00004 0.00154 -0.00038
Al4 0.00397 -0.00149 0.00060
Al5 -0.00255 -0.00044 -0.01138
Al6 -0.00112 0.00001 0.00279
Al7 0.00774 -0.00342 -0.00877
Al8 0.00104 0.00299 0.00053
Al9 0.00113 -0.00102 -0.00012
Al10 0.00022 -0.00438 0.00179
Al11 -0.00404 -0.00060 0.01058
Al12 -0.00163 0.00145 0.00099
S1 -0.00053 0.00111 0.00033
S2 -0.01142 0.01072 0.00057
S3 -0.00025 -0.00039 0.00041
S4 0.00031 -0.00267 -0.00103
S5 -0.00057 -0.00005 -0.00086
S6 -0.00969 0.01939 -0.01400
S7 -0.00082 -0.00161 0.00103
S8 -0.01740 -0.01111 -0.00353
S9 0.00121 -0.00029 -0.00037
S10 0.00048 0.00166 0.00069
S11 0.00007 -0.00025 0.00068
S12 -0.01410 -0.00538 0.00178
Cl1 0.00198 -0.00069 0.00094
Cl2 -0.00099 -0.00195 0.00204
Cl3 -0.01416 0.00482 -0.01233
Cl4 -0.00041 -0.00090 0.00298
Cl5 -0.00014 0.00150 -0.00206
Cl6 0.00020 -0.00094 -0.00234
Cl7 -0.00217 0.00065 0.00013
Cl8 0.00130 0.00111 -0.00327
Cl9 0.00076 0.00038 0.00096
Cl10 0.00198 -0.00054 -0.00022
Cl11 -0.00102 -0.00108 0.00099
Cl12 -0.00407 0.00147 0.00100
Ca1 -0.00054 0.00139 -0.00207
Ca2 -0.00034 -0.00112 0.00023
Ca3 -0.00018 0.00270 -0.00278
Ca4 0.00692 -0.00245 0.00304
Ca5 0.09301 -0.02278 0.02916
Ca6 0.00366 0.00042 0.00231
Ca7 -0.02679 0.00241 -0.00367
Ca8 -0.00165 -0.00214 0.00054
Ca9 -0.00992 0.00273 -0.00412
Ca10 0.00009 0.00028 0.00001
Ca11 0.00568 -0.00104 0.00064
Ca12 0.00043 0.00144 0.00105

Ca5 moved by -0.00317 0.01466 0.00001
O1 -0.00292 -0.00110 0.00786
O2 -0.00155 -0.00340 -0.00518
O3 0.00426 -0.00264 -0.00712
O4 0.00158 0.00369 0.00224
O5 -0.00308 -0.00176 -0.00108
O6 0.00157 0.00499 0.00418
O7 -0.00222 0.00968 0.00167
O8 -0.00022 -0.00346 -0.00167
O9 0.00058 0.00338 -0.00483
O10 -0.00182 -0.00344 0.00090
O11 0.00238 -0.00303 0.00130
O12 -0.00237 0.00125 -0.00310
Al1 -0.00289 0.00511 0.01423
Al2 -0.00156 -0.00461 -0.00005
Al3 -0.00014 0.00547 -0.00044
Al4 0.00376 0.00050 -0.00202
Al5 -0.00048 -0.01148 -0.01497
Al6 -0.00004 0.00238 0.00036
Al7 0.00431 -0.00262 0.00884
Al8 0.00135 0.00642 0.00251
Al9 0.00072 0.00448 -0.00037
Al10 0.00066 -0.00129 0.00404
Al11 -0.00270 -0.00027 -0.00552
Al12 -0.00062 -0.00433 0.00231
S1 -0.00027 0.00179 0.00024
S2 -0.01444 0.02268 0.00265
S3 -0.00029 -0.00075 0.00135
S4 0.00053 -0.00518 -0.00091
S5 -0.00057 -0.00039 -0.00008
S6 -0.02540 0.04522 -0.02851
S7 -0.00095 -0.00195 0.00009
S8 0.00724 0.01212 0.00290
S9 0.00111 -0.00077 -0.00124
S10 0.00021 -0.00365 -0.00020
S11 0.00000 0.00061 0.00057
S12 0.00613 0.00811 -0.00127
Cl1 0.00211 -0.00088 0.00095
Cl2 -0.00038 -0.00378 0.00336
Cl3 -0.00745 0.00762 -0.00316
Cl4 0.00119 -0.00266 0.00137
Cl5 0.00021 0.00179 -0.00187
Cl6 0.00043 -0.00090 -0.00242
Cl7 -0.00214 0.00056 -0.00018
Cl8 -0.00046 -0.00125 -0.00186
Cl9 0.00063 0.00072 0.00083
Cl10 0.00180 -0.00194 -0.00115
Cl11 -0.00105 -0.00124 0.00086
Cl12 -0.00003 0.00745 -0.00003
Ca1 -0.00015 0.00661 -0.00188
Ca2 -0.00045 -0.00168 -0.00009
Ca3 -0.00040 0.00453 -0.00220
Ca4 0.00255 -0.00355 0.00570
Ca5 0.04251 -0.10533 0.02503
Ca6 0.00350 0.00134 0.00267
Ca7 -0.01011 -0.00992 -0.00674
Ca8 -0.00141 -0.00238 0.00019
Ca9 -0.00732 0.00806 0.00012
Ca10 -0.00003 0.00000 0.00025
Ca11 0.00401 0.01403 -0.00057
Ca12 0.00059 0.00110 0.00110

Ca5 moved by 0.00317 -0.01466 -0.00001
O1 -0.00270 0.00221 -0.00473
O2 0.00169 0.00221 0.00495
O3 0.00193 0.00736 -0.00115
O4 0.00246 -0.00007 -0.00268
O5 -0.00289 0.00223 -0.00115
O6 -0.00214 -0.00666 -0.00423
O7 -0.00084 -0.00469 0.00350
O8 -0.00035 0.00203 -0.00184
O9 -0.00086 -0.00390 0.00492
O10 -0.00001 0.00294 -0.00025
O11 -0.00018 0.00155 -0.00127
O12 -0.00111 0.00120 0.00349
Al1 -0.00291 -0.00365 -0.01281
Al2 -0.00316 0.00399 -0.00106
Al3 -0.00116 -0.00710 0.00046
Al4 -0.00041 -0.00264 0.00477
Al5 0.00325 0.01059 0.00881
Al6 0.00236 -0.00371 0.00559
Al7 0.00270 -0.00103 -0.00924
Al8 0.00071 0.00002 -0.00088
Al9 0.00023 -0.00226 -0.00131
Al10 0.00216 -0.00511 -0.00016
Al11 0.00031 0.00065 0.00359
Al12 0.00186 0.00484 -0.00008
S1 -0.00016 0.00053 0.00024
S2 0.01535 -0.02515 -0.00399
S3 0.00022 -0.00017 -0.00053
S4 0.00050 0.00568 -0.00030
S5 -0.00110 0.00040 -0.00168
S6 0.02397 -0.04604 0.02637
S7 -0.00066 -0.00131 0.00165
S8 -0.00815 -0.01453 -0.00242
S9 0.00107 0.00007 0.00061
S10 0.00023 0.00212 0.00097
S11 -0.00028 -0.00079 0.00072
S12 -0.00710 -0.00713 0.00238
Cl1 0.00189 -0.00050 0.00093
Cl2 -0.00100 0.00147 0.00038
Cl3 0.00257 -0.00463 0.00249
Cl4 -0.00039 0.00266 0.00498
Cl5 0.00073 0.00086 -0.00158
Cl6 0.00034 -0.00073 -0.00156
Cl7 -0.00170 0.00013 -0.00039
Cl8 0.00032 0.00164 -0.00382
Cl9 0.00048 0.00022 0.00035
Cl10 0.00127 0.00077 0.00035
Cl11 -0.00095 -0.00073 0.00111
Cl12 0.00246 -0.00496 -0.00233
Ca1 -0.00023 -0.00432 -0.00093
Ca2 -0.00080 -0.00056 0.00071
Ca3 0.00030 -0.00043 -0.00325
Ca4 -0.00340 0.00130 -0.00220
Ca5 -0.03851 0.10287 -0.02107
Ca6 0.00341 -0.00035 0.00217
Ca7 0.00916 0.00735 0.00506
Ca8 -0.00101 -0.00146 0.00069
Ca9 0.00219 -0.00621 -0.00462
Ca10 0.00010 0.00042 -0.00036
Ca11 -0.00261 -0.01079 0.00032
Ca12 0.00055 0.00131 0.00128

Ca5 moved by -0.00206 -0.00226 0.01468
O1 -0.00307 0.00291 -0.00194
O2 0.00010 -0.00185 -0.00045
O3 0.00303 0.00290 -0.00420
O4 0.00242 0.00294 -0.00368
O5 -0.00293 0.00073 -0.00189
O6 -0.00193 -0.00252 -0.00282
O7 -0.00331 -0.00060 -0.00294
O8 -0.00066 0.00012 -0.00280
O9 0.00104 -0.00183 -0.00135
O10 -0.00045 0.00137 -0.00079
O11 0.00087 0.00119 -0.00173
O12 -0.00222 -0.00007 0.00014
Al1 -0.00445 0.00376 0.00042
Al2 -0.00491 0.00073 0.00670
Al3 -0.00057 -0.00315 0.00089
Al4 0.00110 -0.00359 0.00597
Al5 0.00735 -0.00270 0.00761
Al6 0.00203 -0.00245 0.00669
Al7 0.00772 0.00485 0.00031
Al8 0.00126 0.00317 0.00276
Al9 0.00023 -0.00100 -0.00073
Al10 0.00175 -0.00284 0.00337
Al11 -0.00283 -0.00205 0.00336
Al12 0.00068 0.00214 0.00427
S1 -0.00021 0.00104 -0.00247
S2 -0.00300 0.00523 0.00945
S3 0.00003 -0.00007 -0.00220
S4 0.00037 0.00213 0.00122
S5 -0.00101 0.00006 -0.00318
S6 0.01611 -0.02858 0.02236
S7 -0.00099 -0.00160 -0.00039
S8 -0.00029 -0.00010 0.00927
S9 0.00110 -0.00049 -0.00146
S10 0.00007 0.00050 0.00187
S11 -0.00002 -0.00017 -0.00150
S12 -0.00792 -0.00454 0.01040
Cl1 0.00222 -0.00085 0.00004
Cl2 -0.00082 -0.00039 0.00307
Cl3 0.01081 -0.00155 0.03031
Cl4 0.00073 -0.00284 0.00412
Cl5 0.00095 0.00196 -0.00458
Cl6 0.00077 -0.00162 -0.00345
Cl7 -0.00251 -0.00062 -0.00283
Cl8 0.00030 0.00183 -0.00083
Cl9 0.00049 0.00103 -0.00098
Cl10 0.00155 -0.00089 0.00119
Cl11 -0.00120 -0.00131 0.00009
Cl12 -0.00097 0.00076 0.00898
Ca1 -0.00007 0.00128 -0.00549
Ca2 -0.00066 -0.00153 0.00322
Ca3 -0.00070 0.00283 -0.00186
Ca4 -0.00264 0.00519 0.01352
Ca5 -0.01675 0.02770 -0.08815
Ca6 0.00325 0.00088 0.00468
Ca7 0.00069 -0.00585 -0.01435
Ca8 -0.00119 -0.00172 0.00371
Ca9 -0.00224 0.00048 -0.01082
Ca10 -0.00001 0.00056 0.00142
Ca11 0.00063 -0.00177 -0.00487
Ca12 0.00086 0.00087 0.00329

Ca5 moved by 0.00206 0.00226 -0.01468
O1 -0.00256 -0.00180 0.00504
O2 0.00001 0.00065 0.00014
O3 0.00317 0.00181 -0.00411
O4 0.00161 0.00064 0.00326
O5 -0.00304 -0.00027 -0.00035
O6 0.00134 0.00084 0.00272
O7 0.00033 0.00565 0.00820
O8 0.00008 -0.00156 -0.00073
O9 -0.00134 0.00136 0.00138
O10 -0.00137 -0.00189 0.00141
O11 0.00132 -0.00268 0.00174
O12 -0.00126 0.00252 0.00022
Al1 -0.00136 -0.00227 0.00118
Al2 0.00024 -0.00138 -0.00787
Al3 -0.00074 0.00152 -0.00082
Al4 0.00222 0.00148 -0.00319
Al5 -0.00474 0.00196 -0.01378
Al6 0.00030 0.00113 -0.00071
Al7 -0.00074 -0.00862 -0.00061
Al8 0.00081 0.00329 -0.00110
Al9 0.00072 0.00323 -0.00092
Al10 0.00107 -0.00356 0.00055
Al11 0.00053 0.00245 -0.00531
Al12 0.00055 -0.00164 -0.00200
S1 -0.00022 0.00128 0.00296
S2 0.00285 -0.00617 -0.01014
S3 -0.00010 -0.00085 0.00300
S4 0.00066 -0.00165 -0.00242
S5 -0.00066 -0.00006 0.00141
S6 -0.01685 0.02681 -0.02313
S7 -0.00063 -0.00165 0.00211
S8 -0.00031 -0.00210 -0.00857
S9 0.00108 -0.00020 0.00081
S10 0.00037 -0.00205 -0.00110
S11 -0.00026 -0.00001 0.00277
S12 0.00720 0.00571 -0.00923
Cl1 0.00179 -0.00052 0.00184
Cl2 -0.00056 -0.00192 0.00069
Cl3 -0.01471 0.00440 -0.02949
Cl4 0.00006 0.00283 0.00229
Cl5 0.00000 0.00069 0.00109
Cl6 0.00000 -0.00003 -0.00053
Cl7 -0.00134 0.00129 0.00223
Cl8 -0.00044 -0.00142 -0.00482
Cl9 0.00061 -0.00009 0.00215
Cl10 0.00153 -0.00029 -0.00198
Cl11 -0.00080 -0.00065 0.00188
Cl12 0.00312 0.00182 -0.01103
Ca1 -0.00033 0.00100 0.00264
Ca2 -0.00060 -0.00071 -0.00258
Ca3 0.00061 0.00128 -0.00362
Ca4 0.00175 -0.00727 -0.00982
Ca5 0.01997 -0.03140 0.08800
Ca6 0.00367 0.00012 0.00017
Ca7 -0.00176 0.00313 0.01243
Ca8 -0.00122 -0.00212 -0.00280
Ca9 -0.00280 0.00137 0.00626
Ca10 0.00008 -0.00015 -0.00153
Ca11 0.00085 0.00521 0.00456
Ca12 0.00027 0.00152 -0.00090

Ca6 moved by 0.01500 0.00000 0.00000
O1 -0.00736 0.00099 0.00094
O2 -0.00150 -0.00137 -0.00335
O3 0.00178 0.00224 0.00037
O4 0.00277 0.00049 0.00149
O5 0.00199 0.00030 -0.00286
O6 -0.00008 -0.00021 -0.00018
O7 -0.00166 0.00222 0.00241
O8 -0.00379 -0.00151 -0.00437
O9 -0.00080 0.00083 0.00060
O10 -0.00051 -0.00039 0.00262
O11 0.00277 -0.00058 -0.00279
O12 0.00179 0.00240 0.00131
Al1 -0.00038 -0.00013 -0.00045
Al2 -0.00123 0.00056 -0.00010
Al3 0.00208 0.00042 -0.00097
Al4 0.00408 0.00103 -0.00519
Al5 0.00158 -0.00072 -0.00255
Al6 0.00543 -0.00022 0.01135
Al7 0.00221 -0.00100 0.00085
Al8 0.00464 0.00195 0.01068
Al9 -0.00191 0.00130 -0.00050
Al10 -0.00807 -0.00414 -0.00548
Al11 -0.00254 -0.00088 -0.00085
Al12 -0.00047 -0.00186 0.00079
S1 -0.00125 -0.00135 0.00022
S2 -0.00036 -0.00030 -0.00018
S3 0.00801 0.00655 -0.00121
S4 0.00016 0.00012 -0.00060
S5 0.00885 -0.00771 0.00192
S6 -0.00011 -0.00140 -0.00039
S7 0.01191 0.00919 0.00598
S8 -0.00020 -0.00111 0.00032
S9 0.02630 -0.01173 -0.01644
S10 0.00050 -0.00084 0.00018
S11 0.00071 0.00181 0.00043
S12 -0.00038 0.00062 0.00065
Cl1 0.00059 -0.00091 0.00142
Cl2 -0.00069 -0.00085 0.00141
Cl3 -0.00232 0.00183 0.00036
Cl4 0.00110 -0.00015 0.00267
Cl5 0.00121 0.00067 -0.00207
Cl6 0.00021 -0.00187 -0.00507
Cl7 0.00792 -0.00256 -0.00814
Cl8 -0.00007 0.00027 -0.00283
Cl9 0.00027 0.00174 0.00071
Cl10 0.00091 -0.00069 -0.00054
Cl11 0.00269 0.00010 0.00111
Cl12 0.00149 0.00107 -0.00128
Ca1 -0.00044 0.00109 -0.00130
Ca2 -0.00623 -0.00232 0.00059
Ca3 0.00174 -0.00051 -0.00039
Ca4 -0.00690 -0.00033 0.00163
Ca5 0.00147 -0.00124 0.00050
Ca6 -0.07017 0.00880 0.02050
Ca7 -0.00025 -0.00151 -0.00110
Ca8 0.00885 -0.00089 -0.00044
Ca9 -0.00237 0.00102 -0.00207
Ca10 0.00693 -0.00344 0.00072
Ca11 0.00089 0.00164 0.00008
Ca12 -0.00177 0.00349 -0.00115

Ca6 moved by -0.01500 0.00000 0.00000
O1 0.00171 0.00014 0.00221
O2 0.00161 0.00017 0.00310
O3 0.00444 0.00248 -0.00865
O4 0.00128 0.00313 -0.00192
O5 -0.00796 0.00019 0.00063
O6 -0.00052 -0.00146 0.00011
O7 -0.00139 0.00277 0.00277
O8 0.00322 0.00008 0.00085
O9 0.00053 -0.00133 -0.00055
O10 -0.00131 -0.00011 -0.00199
O11 -0.00056 -0.00092 0.00283
O12 -0.00529 0.00002 -0.00094
Al1 -0.00546 0.00166 0.00193
Al2 -0.00348 -0.00121 -0.00101
Al3 -0.00339 -0.00205 0.00103
Al4 -0.00079 -0.00319 0.00795
Al5 0.00120 -0.00013 -0.00359
Al6 -0.00306 -0.00113 -0.00540
Al7 0.00486 -0.00266 -0.00124
Al8 -0.00256 0.00453 -0.00901
Al9 0.00285 0.00094 -0.00117
Al10 0.01092 -0.00229 0.00939
Al11 0.00016 0.00123 -0.00114
Al12 0.00168 0.00239 0.00145
S1 0.00082 0.00367 0.00026
S2 0.00021 -0.00063 -0.00056
S3 -0.00833 -0.00787 0.00224
S4 0.00088 0.00038 -0.00063
S5 -0.01016 0.00724 -0.00340
S6 0.00003 -0.00128 -0.00005
S7 -0.01294 -0.01179 -0.00382
S8 -0.00044 -0.00112 0.00033
S9 -0.02504 0.01175 0.01674
S10 -0.00005 -0.00069 0.00057
S11 -0.00099 -0.00200 0.00087
S12 -0.00062 0.00040 0.00053
Cl1 0.00341 -0.00047 0.00047
Cl2 -0.00069 -0.00147 0.00234
Cl3 -0.00257 0.00113 -0.00102
Cl4 -0.00032 0.00016 0.00373
Cl5 -0.00028 0.00198 -0.00140
Cl6 0.00035 0.00019 0.00100
Cl7 -0.01156 0.00303 0.00717
Cl8 -0.00008 0.00013 -0.00284
Cl9 0.00083 -0.00079 0.00047
Cl10 0.00216 -0.00050 -0.00025
Cl11 -0.00476 -0.00202 0.00084
Cl12 0.00108 0.00137 -0.00115
Ca1 0.00004 0.00119 -0.00150
Ca2 0.00496 0.00013 0.00001
Ca3 -0.00180 0.00464 -0.00508
Ca4 0.00607 -0.00184 0.00193
Ca5 0.00189 -0.00124 0.00099
Ca6 0.07734 -0.00810 -0.01702
Ca7 -0.00077 -0.00119 -0.00067
Ca8 -0.01128 -0.00302 0.00132
Ca9 -0.00268 0.00083 -0.00244
Ca10 -0.00687 0.00391 -0.00083
Ca11 0.00059 0.00177 -0.00033
Ca12 0.00288 -0.00110 0.00352

Ca6 moved by -0.00317 0.01466 0.00001
O1 -0.00208 -0.00296 0.00775
O2 -0.00008 -0.00183 -0.00387
O3 0.00418 0.00317 -0.00902
O4 0.00266 -0.00168 0.00152
O5 -0.00432 0.00550 -0.00450
O6 -0.00056 -0.00344 -0.00046
O7 -0.00166 -0.00001 0.00256
O8 0.00157 0.00646 -0.00034
O9 0.00041 -0.00267 -0.00044
O10 -0.00097 0.00365 0.00311
O11 -0.00028 0.00006 0.00444
O12 -0.00263 -0.00164 -0.00242
Al1 -0.00297 0.00262 0.00340
Al2 -0.00268 0.00359 -0.00004
Al3 -0.00123 -0.00497 0.00093
Al4 0.00086 0.00053 -0.00840
Al5 0.00172 0.00333 -0.00519
Al6 -0.00079 -0.00456 -0.01043
Al7 0.00382 0.00061 0.00209
Al8 -0.00020 -0.00530 0.00836
Al9 0.00053 -0.00360 -0.00182
Al10 0.00420 -0.00231 0.01344
Al11 -0.00145 0.00225 -0.00276
Al12 0.00056 0.00417 0.00259
S1 -0.00062 -0.00326 -0.00049
S2 -0.00012 -0.00116 -0.00138
S3 0.00631 0.00936 -0.00058
S4 0.00063 0.00090 -0.00063
S5 -0.01131 0.01436 -0.00233
S6 0.00001 -0.00157 0.00085
S7 0.00797 0.01159 0.00317
S8 -0.00022 -0.00185 -0.00057
S9 -0.01839 0.01073 0.01103
S10 0.00019 0.00007 0.00049
S11 0.00054 -0.00482 -0.00033
S12 -0.00050 0.00014 0.00102
Cl1 0.00246 -0.00138 0.00204
Cl2 -0.00049 -0.00141 0.00325
Cl3 -0.00212 0.00071 -0.00153
Cl4 0.00004 0.00145 0.00323
Cl5 -0.00008 -0.00011 -0.00296
Cl6 -0.00013 0.00481 -0.00310
Cl7 -0.00893 0.00656 0.00698
Cl8 -0.00007 -0.00009 -0.00266
Cl9 0.00090 -0.00380 0.00018
Cl10 0.00207 0.00032 -0.00004
Cl11 0.00077 0.00133 0.00193
Cl12 0.00094 0.00106 -0.00193
Ca1 0.00012 0.00056 -0.00204
Ca2 -0.00051 0.01336 0.00067
Ca3 -0.00360 -0.00218 -0.00763
Ca4 0.00306 -0.00073 0.00711
Ca5 0.00180 -0.00037 0.00132
Ca6 0.02726 -0.07718 -0.02061
Ca7 -0.00077 -0.00012 -0.00012
Ca8 -0.00361 0.00051 0.00530
Ca9 -0.00246 0.00008 -0.00250
Ca10 -0.00385 0.00787 0.00045
Ca11 0.00039 0.00150 -0.00031
Ca12 0.00367 0.01184 0.00217

Ca6 moved by 0.00317 -0.01466 -0.00001
O1 -0.00358 0.00410 -0.00463
O2 0.00019 0.00063 0.00362
O3 0.00202 0.00155 0.00076
O4 0.00139 0.00530 -0.00195
O5 -0.00164 -0.00503 0.00230
O6 -0.00004 0.00177 0.00038
O7 -0.00139 0.00501 0.00262
O8 -0.00215 -0.00792 -0.00320
O9 -0.00068 0.00218 0.00049
O10 -0.00085 -0.00416 -0.00248
O11 0.00249 -0.00155 -0.00441
O12 -0.00085 0.00409 0.00282
Al1 -0.00287 -0.00110 -0.00193
Al2 -0.00203 -0.00424 -0.00107
Al3 -0.00007 0.00335 -0.00087
Al4 0.00246 -0.00271 0.01117
Al5 0.00106 -0.00418 -0.00094
Al6 0.00314 0.00320 0.01643
Al7 0.00323 -0.00428 -0.00249
Al8 0.00223 0.01178 -0.00675
Al9 0.00041 0.00586 0.00014
Al10 -0.00138 -0.00410 -0.00952
Al11 -0.00094 -0.00190 0.00077
Al12 0.00066 -0.00367 -0.00032
S1 0.00020 0.00558 0.00095
S2 -0.00003 0.00023 0.00063
S3 -0.00676 -0.01067 0.00165
S4 0.00040 -0.00040 -0.00059
S5 0.01041 -0.01513 0.00102
S6 -0.00010 -0.00111 -0.00130
S7 -0.00924 -0.01463 -0.00127
S8 -0.00042 -0.00038 0.00123
S9 0.01999 -0.01128 -0.01119
S10 0.00025 -0.00161 0.00026
S11 -0.00081 0.00464 0.00159
S12 -0.00051 0.00088 0.00015
Cl1 0.00155 0.00001 -0.00016
Cl2 -0.00089 -0.00092 0.00051
Cl3 -0.00276 0.00225 0.00087
Cl4 0.00074 -0.00143 0.00316
Cl5 0.00103 0.00276 -0.00049
Cl6 0.00088 -0.00646 -0.00089
Cl7 0.00531 -0.00600 -0.00791
Cl8 -0.00008 0.00049 -0.00301
Cl9 0.00019 0.00474 0.00100
Cl10 0.00100 -0.00149 -0.00076
Cl11 -0.00290 -0.00284 -0.00019
Cl12 0.00163 0.00138 -0.00051
Ca1 -0.00052 0.00172 -0.00078
Ca2 -0.00076 -0.01581 -0.00003
Ca3 0.00348 0.00624 0.00214
Ca4 -0.00393 -0.00141 -0.00356
Ca5 0.00156 -0.00210 0.00017
Ca6 -0.02053 0.07878 0.02464
Ca7 -0.00025 -0.00257 -0.00165
Ca8 0.00122 -0.00431 -0.00444
Ca9 -0.00260 0.00176 -0.00200
Ca10 0.00383 -0.00742 -0.00053
Ca11 0.00109 0.00191 0.00006
Ca12 -0.00248 -0.00935 0.00022

Ca6 moved by -0.00206 -0.00226 0.01468
O1 -0.00210 0.00207 -0.00071
O2 -0.00024 -0.00209 -0.00124
O3 0.00481 0.00190 -0.00776
O4 0.00167 0.00316 -0.00168
O5 -0.00499 -0.00105 -0.00773
O6 -0.00031 -0.00084 -0.00082
O7 -0.00130 0.00236 0.00165
O8 -0.00073 -0.00030 -0.00388
O9 0.00019 -0.00144 -0.00094
O10 -0.00033 0.00023 -0.00286
O11 0.00105 0.00099 -0.00203
O12 -0.00314 -0.00164 -0.00177
Al1 -0.00381 0.00231 0.00447
Al2 -0.00275 -0.00045 -0.00039
Al3 -0.00185 -0.00112 0.00497
Al4 0.00034 -0.00464 0.00651
Al5 0.00137 -0.00098 -0.00060
Al6 0.00178 -0.00316 0.00618
Al7 0.00419 -0.00051 0.00258
Al8 0.00570 0.00801 0.00361
Al9 0.00050 -0.00160 0.00620
Al10 -0.00017 0.00333 0.01245
Al11 -0.00110 -0.00099 0.00194
Al12 0.00076 0.00280 0.00114
S1 0.00022 0.00202 0.00167
S2 -0.00008 -0.00093 -0.00232
S3 -0.00531 -0.00731 0.00979
S4 0.00081 0.00034 -0.00329
S5 0.00382 -0.00461 0.00856
S6 -0.00005 -0.00130 -0.00215
S7 0.00302 -0.00205 0.01113
S8 -0.00017 -0.00147 -0.00157
S9 -0.01659 0.00799 0.01706
S10 0.00019 -0.00084 -0.00294
S11 -0.00079 -0.00071 0.00299
S12 -0.00057 0.00087 -0.00133
Cl1 0.00156 0.00067 0.00349
Cl2 -0.00065 -0.00040 0.00010
Cl3 -0.00185 0.00034 -0.00262
Cl4 0.00020 0.00077 0.00077
Cl5 -0.00028 -0.00052 0.00074
Cl6 -0.00179 -0.00249 -0.00012
Cl7 -0.01193 0.00431 0.01888
Cl8 0.00006 0.00039 -0.00366
Cl9 0.00074 -0.00010 0.00267
Cl10 0.00122 -0.00017 -0.00266
Cl11 -0.00265 -0.00051 0.00673
Cl12 0.00061 0.00048 -0.00314
Ca1 -0.00056 0.00027 0.00174
Ca2 0.00079 -0.00232 -0.00603
Ca3 0.00210 -0.00072 0.00134
Ca4 0.00324 0.00466 0.00953
Ca5 0.00181 -0.00110 0.00301
Ca6 0.03086 -0.00734 -0.06709
Ca7 -0.00064 -0.00078 0.00146
Ca8 -0.00438 0.00245 -0.01099
Ca9 -0.00241 0.00085 0.00079
Ca10 0.00143 0.00264 -0.00830
Ca11 0.00097 0.00172 0.00203
Ca12 -0.00250 -0.00141 -0.00560

Ca6 moved by 0.00206 0.00226 -0.01468
O1 -0.00354 -0.00095 0.00388
O2 0.00033 0.00089 0.00101
O3 0.00140 0.00281 -0.00048
O4 0.00238 0.00046 0.00126
O5 -0.00102 0.00146 0.00540
O6 -0.00029 -0.00083 0.00077
O7 -0.00176 0.00263 0.00355
O8 0.00014 -0.00113 0.00040
O9 -0.00047 0.00095 0.00101
O10 -0.00147 -0.00072 0.00350
O11 0.00114 -0.00246 0.00210
O12 -0.00033 0.00407 0.00218
Al1 -0.00203 -0.00079 -0.00302
Al2 -0.00196 -0.00020 -0.00073
Al3 0.00053 -0.00050 -0.00494
Al4 0.00295 0.00244 -0.00378
Al5 0.00141 0.00013 -0.00556
Al6 0.00059 0.00180 -0.00031
Al7 0.00287 -0.00314 -0.00301
Al8 -0.00350 -0.00146 -0.00205
Al9 0.00043 0.00378 -0.00781
Al10 0.00287 -0.00959 -0.00850
Al11 -0.00129 0.00134 -0.00395
Al12 0.00046 -0.00229 0.00109
S1 -0.00064 0.00030 -0.00120
S2 -0.00007 0.00001 0.00159
S3 0.00497 0.00605 -0.00885
S4 0.00023 0.00016 0.00208
S5 -0.00534 0.00446 -0.01029
S6 -0.00004 -0.00137 0.00172
S7 -0.00464 -0.00121 -0.00945
S8 -0.00047 -0.00076 0.00224
S9 0.01806 -0.00820 -0.01731
S10 0.00025 -0.00069 0.00369
S11 0.00052 0.00052 -0.00171
S12 -0.00043 0.00015 0.00252
Cl1 0.00245 -0.00206 -0.00162
Cl2 -0.00073 -0.00193 0.00366
Cl3 -0.00304 0.00263 0.00198
Cl4 0.00060 -0.00076 0.00564
Cl5 0.00123 0.00318 -0.00422
Cl6 0.00251 0.00085 -0.00396
Cl7 0.00876 -0.00423 -0.02040
Cl8 -0.00021 0.00000 -0.00201
Cl9 0.00036 0.00105 -0.00151
Cl10 0.00185 -0.00101 0.00187
Cl11 0.00057 -0.00124 -0.00493
Cl12 0.00196 0.00197 0.00072
Ca1 0.00016 0.00201 -0.00457
Ca2 -0.00204 0.00012 0.00670
Ca3 -0.00219 0.00484 -0.00683
Ca4 -0.00414 -0.00690 -0.00606
Ca5 0.00155 -0.00138 -0.00153
Ca6 -0.02361 0.00875 0.07262
Ca7 -0.00038 -0.00192 -0.00325
Ca8 0.00198 -0.00630 0.01197
Ca9 -0.00264 0.00099 -0.00531
Ca10 -0.00137 -0.00225 0.00824
Ca11 0.00051 0.00170 -0.00229
Ca12 0.00365 0.00381 0.00804

Ca7 moved by 0.01500 0.00000 0.00000
O1 -0.00268 0.00015 0.00213
O2 -0.00491 -0.00035 -0.00071
O3 0.00476 0.00035 -0.00645
O4 0.00100 0.00178 -0.00137
O5 -0.00300 0.00076 -0.00088
O6 0.00191 -0.00227 -0.00029
O7 -0.00452 0.00069 0.00595
O8 -0.00038 -0.00067 -0.00189
O9 0.00053 0.00071 -0.00331
O10 -0.00104 -0.00032 0.00043
O11 0.00201 0.00056 -0.00151
O12 0.00076 0.00210 0.00421
Al1 -0.00248 0.00352 0.01084
Al2 -0.00003 -0.00058 -0.00014
Al3 -0.00043 0.00043 0.00012
Al4 0.00233 -0.00122 0.00148
Al5 0.00079 0.00214 -0.00514
Al6 0.00044 -0.00049 0.00315
Al7 0.00958 -0.00312 -0.01007
Al8 0.00137 0.00294 0.00071
Al9 0.00043 -0.00039 -0.00137
Al10 -0.00035 -0.00472 0.00200
Al11 -0.00235 0.00075 0.00376
Al12 -0.00202 0.00123 0.00055
S1 -0.00047 0.00112 0.00023
S2 0.02106 0.01449 0.01369
S3 -0.00009 -0.00042 0.00028
S4 0.00011 -0.00163 0.00009
S5 -0.00076 0.00000 -0.00088
S6 -0.00097 -0.00254 0.00059
S7 -0.00085 -0.00154 0.00089
S8 0.01913 -0.00964 -0.01855
S9 0.00123 -0.00019 -0.00052
S10 0.00031 0.00120 0.00139
S11 0.00013 -0.00027 0.00072
S12 0.00441 -0.00067 0.00021
Cl1 0.00183 -0.00063 0.00059
Cl2 -0.00138 -0.00278 0.00235
Cl3 0.00884 -0.00134 -0.01151
Cl4 -0.00048 -0.00098 0.00293
Cl5 -0.00035 0.00130 -0.00208
Cl6 0.00010 -0.00081 -0.00230
Cl7 -0.00219 0.00081 0.00033
Cl8 0.00688 -0.00447 0.00260
Cl9 0.00086 0.00025 0.00101
Cl10 0.00140 -0.00012 -0.00033
Cl11 -0.00102 -0.00105 0.00092
Cl12 0.01629 0.01711 0.00969
Ca1 -0.00351 0.00028 -0.00338
Ca2 -0.00027 -0.00102 0.00023
Ca3 0.00052 0.00276 -0.00269
Ca4 0.00819 -0.00335 0.00206
Ca5 0.02796 -0.00529 0.00500
Ca6 0.00371 0.00029 0.00229
Ca7 -0.11557 -0.00688 -0.00461
Ca8 -0.00178 -0.00210 0.00058
Ca9 -0.00504 0.00309 -0.00517
Ca10 0.00018 0.00024 0.00027
Ca11 0.00958 -0.00070 -0.00053
Ca12 0.00027 0.00155 0.00135

Ca7 moved by -0.01500 0.00000 0.00000
O1 -0.00297 0.00098 0.00099
O2 0.00503 -0.00087 0.00039
O3 0.00143 0.00440 -0.00180
O4 0.00304 0.00184 0.00092
O5 -0.00297 -0.00029 -0.00135
O6 -0.00249 0.00058 0.00021
O7 0.00145 0.00430 -0.00076
O8 -0.00019 -0.00077 -0.00162
O9 -0.00081 -0.00122 0.00338
O10 -0.00079 -0.00018 0.00021
O11 0.00021 -0.00205 0.00155
O12 -0.00424 0.00035 -0.00377
Al1 -0.00343 -0.00202 -0.00939
Al2 -0.00468 -0.00005 -0.00098
Al3 -0.00088 -0.00207 -0.00007
Al4 0.00101 -0.00093 0.00129
Al5 0.00198 -0.00299 -0.00101
Al6 0.00188 -0.00083 0.00279
Al7 -0.00241 -0.00058 0.00963
Al8 0.00070 0.00353 0.00093
Al9 0.00051 0.00261 -0.00029
Al10 0.00317 -0.00170 0.00188
Al11 -0.00007 -0.00039 -0.00571
Al12 0.00324 -0.00070 0.00168
S1 0.00004 0.00120 0.00025
S2 -0.02213 -0.01618 -0.01538
S3 0.00002 -0.00050 0.00053
S4 0.00093 0.00214 -0.00132
S5 -0.00090 0.00001 -0.00088
S6 0.00089 -0.00017 -0.00101
S7 -0.00077 -0.00172 0.00084
S8 -0.01887 0.00696 0.01812
S9 0.00095 -0.00050 -0.00011
S10 0.00014 -0.00272 -0.00064
S11 -0.00041 0.00009 0.00057
S12 -0.00543 0.00172 0.00093
Cl1 0.00218 -0.00075 0.00130
Cl2 0.00001 0.00048 0.00139
Cl3 -0.01465 0.00474 0.01168
Cl4 0.00126 0.00101 0.00346
Cl5 0.00129 0.00134 -0.00138
Cl6 0.00067 -0.00083 -0.00167
Cl7 -0.00165 -0.00014 -0.00092
Cl8 -0.00698 0.00466 -0.00820
Cl9 0.00023 0.00070 0.00017
Cl10 0.00168 -0.00107 -0.00047
Cl11 -0.00098 -0.00092 0.00105
Cl12 -0.01304 -0.01383 -0.01156
Ca1 0.00314 0.00203 0.00058
Ca2 -0.00099 -0.00122 0.00040
Ca3 -0.00062 0.00135 -0.00279
Ca4 -0.00908 0.00119 0.00148
Ca5 -0.02475 0.00303 -0.00362
Ca6 0.00320 0.00071 0.00255
Ca7 0.11495 0.00417 0.00361
Ca8 -0.00063 -0.00173 0.00032
Ca9 -0.00003 -0.00126 0.00067
Ca10 -0.00011 0.00018 -0.00039
Ca11 -0.00811 0.00404 0.00028
Ca12 0.00086 0.00085 0.00103

Ca7 moved by -0.00317 0.01466 0.00001
O1 -0.00294 0.00031 0.00280
O2 0.00022 -0.00270 -0.00326
O3 0.00337 0.00054 -0.00555
O4 0.00401 0.00298 0.00414
O5 -0.00299 -0.00114 -0.00158
O6 -0.00285 0.00283 0.00313
O7 -0.00036 0.00680 -0.00070
O8 -0.00068 -0.00245 -0.00241
O9 0.00054 0.00226 -0.00207
O10 -0.00053 -0.00258 -0.00021
O11 -0.00036 -0.00462 0.00296
O12 -0.00300 0.00122 -0.00272
Al1 -0.00383 0.00258 0.00656
Al2 -0.00373 -0.00359 -0.00044
Al3 -0.00093 0.00184 0.00139
Al4 0.00111 0.00051 0.00024
Al5 0.00287 -0.00541 -0.00497
Al6 0.00223 0.00096 0.00206
Al7 0.00322 -0.00091 0.00799
Al8 0.00121 0.00517 0.00229
Al9 0.00037 0.00560 0.00050
Al10 0.00140 -0.00189 0.00359
Al11 0.00165 0.00004 -0.01342
Al12 0.00081 -0.00326 0.00151
S1 0.00000 0.00185 0.00025
S2 0.01045 0.00852 0.00682
S3 -0.00004 -0.00071 0.00054
S4 0.00024 -0.00209 -0.00190
S5 -0.00088 -0.00027 -0.00081
S6 -0.00019 -0.00090 0.00218
S7 -0.00094 -0.00197 0.00034
S8 -0.01367 0.00578 0.01126
S9 0.00113 -0.00077 -0.00095
S10 0.00071 -0.00556 -0.00221
S11 -0.00017 0.00061 0.00065
S12 -0.00500 0.01067 0.00121
Cl1 0.00221 -0.00089 0.00200
Cl2 -0.00132 -0.00341 0.00302
Cl3 -0.01099 0.00626 0.00770
Cl4 0.00010 -0.00332 0.00340
Cl5 0.00081 0.00226 -0.00306
Cl6 0.00066 -0.00192 -0.00259
Cl7 -0.00230 -0.00038 -0.00163
Cl8 -0.00731 0.01482 -0.01386
Cl9 0.00035 0.00142 0.00045
Cl10 0.00231 -0.00400 -0.00099
Cl11 -0.00096 -0.00138 0.00135
Cl12 0.01343 0.01554 0.00805
Ca1 0.00297 0.01251 0.00029
Ca2 -0.00042 -0.00178 0.00066
Ca3 -0.00050 0.00584 -0.00383
Ca4 -0.00067 0.00245 0.00742
Ca5 -0.00771 -0.00986 -0.00664
Ca6 0.00325 0.00173 0.00318
Ca7 0.01814 -0.07272 -0.02635
Ca8 -0.00120 -0.00228 0.00136
Ca9 0.00014 0.01146 -0.00234
Ca10 -0.00022 0.00002 -0.00051
Ca11 -0.00416 0.00695 0.00325
Ca12 0.00096 0.00046 0.00040

Ca7 moved by 0.00317 -0.01466 -0.00001
O1 -0.00271 0.00083 0.00033
O2 -0.00011 0.00147 0.00294
O3 0.00284 0.00416 -0.00273
O4 0.00005 0.00064 -0.00454
O5 -0.00298 0.00159 -0.00065
O6 0.00223 -0.00447 -0.00317
O7 -0.00269 -0.00179 0.00587
O8 0.00010 0.00101 -0.00109
O9 -0.00082 -0.00274 0.00210
O10 -0.00129 0.00207 0.00085
O11 0.00257 0.00312 -0.00290
O12 -0.00049 0.00122 0.00311
Al1 -0.00203 -0.00104 -0.00500
Al2 -0.00099 0.00293 -0.00067
Al3 -0.00038 -0.00345 -0.00136
Al4 0.00222 -0.00264 0.00253
Al5 -0.00008 0.00452 -0.00117
Al6 0.00011 -0.00227 0.00388
Al7 0.00386 -0.00278 -0.00834
Al8 0.00086 0.00132 -0.00064
Al9 0.00056 -0.00337 -0.00219
Al10 0.00141 -0.00450 0.00030
Al11 -0.00404 0.00036 0.01136
Al12 0.00041 0.00375 0.00074
S1 -0.00043 0.00047 0.00023
S2 -0.01064 -0.00934 -0.00762
S3 -0.00003 -0.00021 0.00027
S4 0.00080 0.00257 0.00069
S5 -0.00079 0.00028 -0.00095
S6 0.00010 -0.00177 -0.00261
S7 -0.00068 -0.00129 0.00138
S8 0.01322 -0.00791 -0.01081
S9 0.00105 0.00007 0.00031
S10 -0.00027 0.00403 0.00299
S11 -0.00011 -0.00079 0.00063
S12 0.00369 -0.00888 -0.00056
Cl1 0.00179 -0.00048 -0.00013
Cl2 -0.00004 0.00109 0.00073
Cl3 0.00581 -0.00328 -0.00812
Cl4 0.00069 0.00336 0.00299
Cl5 0.00012 0.00039 -0.00040
Cl6 0.00011 0.00028 -0.00138
Cl7 -0.00154 0.00106 0.00104
Cl8 0.00784 -0.01574 0.00896
Cl9 0.00075 -0.00048 0.00073
Cl10 0.00076 0.00281 0.00018
Cl11 -0.00104 -0.00059 0.00062
Cl12 -0.01041 -0.01291 -0.01022
Ca1 -0.00340 -0.01033 -0.00309
Ca2 -0.00083 -0.00047 -0.00004
Ca3 0.00042 -0.00174 -0.00164
Ca4 -0.00020 -0.00464 -0.00390
Ca5 0.01099 0.00728 0.00815
Ca6 0.00367 -0.00074 0.00166
Ca7 -0.01986 0.07028 0.02412
Ca8 -0.00121 -0.00155 -0.00046
Ca9 -0.00514 -0.00953 -0.00217
Ca10 0.00029 0.00040 0.00041
Ca11 0.00572 -0.00353 -0.00355
Ca12 0.00017 0.00195 0.00199

Ca7 moved by -0.00206 -0.00226 0.01468
O1 -0.00254 0.00189 -0.00020
O2 0.00123 -0.00288 -0.00377
O3 0.00323 0.00034 -0.00571
O4 0.00095 0.00260 -0.00323
O5 -0.00286 -0.00033 -0.00218
O6 -0.00006 -0.00010 -0.00331
O7 0.00007 0.00422 -0.00128
O8 -0.00055 -0.00110 -0.00278
O9 -0.00032 0.00024 -0.00319
O10 -0.00107 0.00005 -0.00068
O11 0.00190 0.00124 -0.00223
O12 -0.00316 -0.00003 -0.00420
Al1 -0.00216 0.00330 0.00617
Al2 -0.00266 -0.00087 0.00411
Al3 0.00002 -0.00012 0.00015
Al4 0.00175 -0.00237 0.00478
Al5 -0.00028 -0.00398 0.00021
Al6 0.00112 -0.00139 0.00619
Al7 0.00128 -0.00066 0.01036
Al8 0.00127 0.00473 0.00417
Al9 0.00041 -0.00017 -0.00045
Al10 0.00195 -0.00120 0.00522
Al11 -0.00096 -0.00262 0.00600
Al12 0.00120 0.00020 0.00715
S1 -0.00045 0.00124 -0.00236
S2 0.01266 0.00699 0.01233
S3 -0.00003 -0.00036 -0.00193
S4 0.00069 -0.00035 0.00161
S5 -0.00087 -0.00023 -0.00319
S6 0.00038 0.00049 0.00074
S7 -0.00101 -0.00151 -0.00117
S8 -0.02262 0.00775 0.02223
S9 0.00096 -0.00061 -0.00225
S10 -0.00008 0.00012 0.00282
S11 -0.00005 0.00022 -0.00224
S12 0.00152 -0.00309 0.00694
Cl1 0.00204 -0.00063 -0.00044
Cl2 0.00027 0.00020 0.00372
Cl3 -0.01363 0.00518 0.01558
Cl4 0.00045 -0.00125 0.00409
Cl5 0.00051 0.00140 -0.00415
Cl6 0.00061 -0.00141 -0.00309
Cl7 -0.00215 -0.00054 -0.00231
Cl8 0.00346 -0.00729 0.00966
Cl9 0.00077 0.00076 -0.00172
Cl10 0.00136 0.00022 0.00112
Cl11 -0.00119 -0.00107 -0.00015
Cl12 0.00740 0.00626 0.00601
Ca1 -0.00186 -0.00233 -0.00752
Ca2 -0.00081 -0.00141 0.00344
Ca3 -0.00005 0.00144 -0.00164
Ca4 -0.00266 0.00323 0.00646
Ca5 0.00145 -0.00452 -0.01264
Ca6 0.00324 0.00106 0.00476
Ca7 0.01200 -0.01528 -0.06787
Ca8 -0.00104 -0.00103 0.00386
Ca9 -0.00469 -0.00075 -0.00845
Ca10 0.00016 0.00013 0.00203
Ca11 0.00274 0.00559 -0.00976
Ca12 0.00076 0.00043 0.00414

Ca7 moved by 0.00206 0.00226 -0.01468
O1 -0.00312 -0.00076 0.00332
O2 -0.00112 0.00166 0.00345
O3 0.00298 0.00438 -0.00258
O4 0.00309 0.00101 0.00279
O5 -0.00311 0.00079 -0.00006
O6 -0.00054 -0.00159 0.00325
O7 -0.00313 0.00079 0.00645
O8 -0.00003 -0.00034 -0.00073
O9 0.00006 -0.00073 0.00323
O10 -0.00076 -0.00056 0.00130
O11 0.00032 -0.00274 0.00226
O12 -0.00033 0.00248 0.00459
Al1 -0.00372 -0.00179 -0.00464
Al2 -0.00206 0.00024 -0.00521
Al3 -0.00132 -0.00150 -0.00010
Al4 0.00159 0.00023 -0.00199
Al5 0.00308 0.00313 -0.00635
Al6 0.00121 0.00008 -0.00024
Al7 0.00585 -0.00303 -0.01074
Al8 0.00079 0.00174 -0.00252
Al9 0.00053 0.00240 -0.00121
Al10 0.00086 -0.00521 -0.00132
Al11 -0.00147 0.00304 -0.00797
Al12 0.00002 0.00030 -0.00493
S1 0.00002 0.00108 0.00284
S2 -0.01297 -0.00804 -0.01302
S3 -0.00004 -0.00056 0.00273
S4 0.00035 0.00084 -0.00283
S5 -0.00080 0.00024 0.00142
S6 -0.00048 -0.00319 -0.00119
S7 -0.00061 -0.00175 0.00289
S8 0.02308 -0.01049 -0.02233
S9 0.00123 -0.00008 0.00161
S10 0.00052 -0.00164 -0.00207
S11 -0.00023 -0.00039 0.00352
S12 -0.00268 0.00446 -0.00600
Cl1 0.00196 -0.00073 0.00232
Cl2 -0.00163 -0.00250 0.00004
Cl3 0.00800 -0.00187 -0.01580
Cl4 0.00034 0.00127 0.00231
Cl5 0.00042 0.00124 0.00068
Cl6 0.00015 -0.00023 -0.00088
Cl7 -0.00168 0.00122 0.00173
Cl8 -0.00338 0.00729 -0.01523
Cl9 0.00034 0.00018 0.00287
Cl10 0.00171 -0.00140 -0.00191
Cl11 -0.00081 -0.00089 0.00212
Cl12 -0.00487 -0.00387 -0.00857
Ca1 0.00147 0.00462 0.00469
Ca2 -0.00045 -0.00083 -0.00280
Ca3 -0.00004 0.00266 -0.00384
Ca4 0.00176 -0.00540 -0.00295
Ca5 0.00196 0.00201 0.01418
Ca6 0.00368 -0.00007 0.00008
Ca7 -0.01332 0.01299 0.06665
Ca8 -0.00136 -0.00279 -0.00295
Ca9 -0.00037 0.00259 0.00396
Ca10 -0.00009 0.00028 -0.00214
Ca11 -0.00126 -0.00217 0.00950
Ca12 0.00038 0.00197 -0.00175

Ca8 moved by 0.01500 0.00000 0.00000
O1 0.00236 0.00026 0.00154
O2 0.00024 -0.00009 0.00032
O3 0.00336 0.00233 -0.00440
O4 0.00075 0.00365 -0.00285
O5 -0.00443 0.00086 -0.00034
O6 -0.00032 -0.00105 0.00058
O7 -0.00090 0.00269 0.00207
O8 0.00253 0.00070 0.00128
O9 -0.00100 -0.00002 -0.00012
O10 -0.00092 -0.00180 -0.00318
O11 -0.00104 -0.00143 0.00370
O12 -0.00199 0.00105 0.00042
Al1 -0.00325 0.00054 0.00085
Al2 -0.00206 -0.00109 0.00094
Al3 -0.00273 -0.00015 -0.00028
Al4 -0.00159 -0.00397 0.01069
Al5 0.00063 -0.00020 -0.00340
Al6 -0.00455 0.00060 -0.00642
Al7 0.00341 -0.00235 -0.00044
Al8 0.00073 0.00069 -0.00096
Al9 0.00293 0.00097 -0.00126
Al10 0.00283 -0.00308 0.00267
Al11 0.00074 0.00131 -0.00104
Al12 0.00112 0.00077 -0.00016
S1 -0.00047 0.00326 -0.00090
S2 -0.00003 -0.00046 -0.00039
S3 0.01861 0.00487 0.01498
S4 0.00072 0.00018 -0.00035
S5 0.01800 -0.00471 -0.01555
S6 0.00008 -0.00135 -0.00007
S7 -0.00045 0.00027 0.00109
S8 -0.00033 -0.00103 0.00046
S9 0.00060 -0.00155 -0.00068
S10 -0.00004 -0.00073 0.00056
S11 -0.00129 -0.00103 0.00182
S12 -0.00066 0.00034 0.00064
Cl1 0.00273 -0.00052 0.00066
Cl2 -0.00099 -0.00150 0.00213
Cl3 -0.00333 0.00141 -0.00075
Cl4 -0.00046 -0.00036 0.00385
Cl5 0.00637 -0.00493 -0.00653
Cl6 0.00740 0.00850 -0.00741
Cl7 -0.00514 -0.00078 -0.00023
Cl8 0.00010 0.00030 -0.00279
Cl9 0.01175 0.01117 0.00740
Cl10 0.00215 -0.00046 -0.00027
Cl11 -0.00241 -0.00226 0.00058
Cl12 0.00135 0.00116 -0.00045
Ca1 -0.00007 0.00122 -0.00145
Ca2 0.02026 -0.00003 0.00074
Ca3 -0.00025 0.00506 -0.00456
Ca4 0.00995 0.00322 -0.00069
Ca5 0.00212 -0.00135 0.00081
Ca6 0.01351 0.00023 0.00055
Ca7 -0.00108 -0.00147 -0.00082
Ca8 -0.09125 -0.02451 0.01052
Ca9 -0.00274 0.00119 -0.00255
Ca10 0.00048 0.00023 0.00015
Ca11 0.00075 0.00162 -0.00028
Ca12 -0.00278 0.00363 -0.00051

Ca8 moved by -0.01500 0.00000 0.00000
O1 -0.00801 0.00089 0.00155
O2 -0.00012 -0.00111 -0.00060
O3 0.00283 0.00240 -0.00387
O4 0.00328 -0.00003 0.00241
O5 -0.00153 -0.00039 -0.00189
O6 -0.00028 -0.00062 -0.00065
O7 -0.00215 0.00230 0.00311
O8 -0.00312 -0.00215 -0.00482
O9 0.00072 -0.00049 0.00017
O10 -0.00092 0.00129 0.00380
O11 0.00326 -0.00008 -0.00364
O12 -0.00149 0.00139 -0.00003
Al1 -0.00258 0.00098 0.00064
Al2 -0.00265 0.00045 -0.00206
Al3 0.00143 -0.00148 0.00033
Al4 0.00498 0.00182 -0.00786
Al5 0.00215 -0.00067 -0.00271
Al6 0.00684 -0.00192 0.01238
Al7 0.00364 -0.00132 0.00005
Al8 0.00132 0.00578 0.00260
Al9 -0.00199 0.00126 -0.00041
Al10 -0.00001 -0.00332 0.00122
Al11 -0.00312 -0.00095 -0.00095
Al12 0.00011 -0.00026 0.00240
S1 0.00006 -0.00093 0.00138
S2 -0.00012 -0.00046 -0.00036
S3 -0.01787 -0.00559 -0.01321
S4 0.00032 0.00032 -0.00087
S5 -0.02038 0.00499 0.01474
S6 -0.00016 -0.00133 -0.00038
S7 -0.00116 -0.00354 0.00065
S8 -0.00031 -0.00120 0.00019
S9 0.00159 0.00084 0.00004
S10 0.00048 -0.00081 0.00019
S11 0.00101 0.00086 -0.00053
S12 -0.00035 0.00068 0.00054
Cl1 0.00127 -0.00085 0.00122
Cl2 -0.00039 -0.00082 0.00162
Cl3 -0.00156 0.00156 0.00010
Cl4 0.00125 0.00038 0.00254
Cl5 -0.00479 0.00718 0.00266
Cl6 -0.00649 -0.00977 0.00320
Cl7 0.00087 0.00169 -0.00056
Cl8 -0.00025 0.00010 -0.00288
Cl9 -0.01092 -0.01078 -0.00643
Cl10 0.00092 -0.00072 -0.00052
Cl11 0.00041 0.00030 0.00140
Cl12 0.00122 0.00128 -0.00199
Ca1 -0.00033 0.00105 -0.00136
Ca2 -0.02153 -0.00239 -0.00004
Ca3 0.00018 -0.00096 -0.00091
Ca4 -0.01083 -0.00537 0.00417
Ca5 0.00124 -0.00113 0.00068
Ca6 -0.00661 0.00082 0.00431
Ca7 0.00006 -0.00123 -0.00095
Ca8 0.08865 0.02064 -0.01056
Ca9 -0.00231 0.00065 -0.00196
Ca10 -0.00040 0.00018 -0.00027
Ca11 0.00073 0.00179 0.00003
Ca12 0.00390 -0.00119 0.00289

Ca8 moved by -0.00317 0.01466 0.00001
O1 -0.00423 0.00245 0.00110
O2 -0.00011 -0.00164 -0.00067
O3 0.00315 0.00166 -0.00471
O4 0.00262 0.00421 0.00049
O5 -0.00286 -0.00010 -0.00152
O6 -0.00024 0.00041 0.00099
O7 -0.00231 0.00255 0.00444
O8 -0.00087 -0.00126 -0.00297
O9 0.00041 -0.00165 0.00260
O10 -0.00084 0.00008 0.00063
O11 0.00192 -0.00018 -0.00219
O12 -0.00148 -0.00054 0.00044
Al1 -0.00273 0.00252 0.00031
Al2 -0.00264 -0.00198 -0.00652
Al3 -0.00010 -0.00087 0.00056
Al4 0.00094 -0.00220 0.00156
Al5 0.00153 -0.00189 -0.00384
Al6 0.00346 -0.00103 0.00742
Al7 0.00359 -0.00066 -0.00057
Al8 0.00082 0.00434 0.00205
Al9 -0.00013 0.00129 -0.00038
Al10 0.00169 -0.00207 0.00314
Al11 -0.00159 -0.00140 -0.00109
Al12 -0.00013 0.00088 -0.00197
S1 0.00233 -0.00149 0.00533
S2 -0.00014 -0.00068 -0.00028
S3 -0.00043 0.00240 -0.00044
S4 0.00054 0.00007 -0.00060
S5 -0.01081 0.00637 0.00852
S6 -0.00017 -0.00090 -0.00001
S7 -0.00091 -0.00455 0.00020
S8 -0.00032 -0.00122 0.00042
S9 0.00107 -0.00144 -0.00157
S10 0.00027 -0.00097 0.00036
S11 -0.00015 -0.00152 0.00303
S12 -0.00038 0.00094 0.00065
Cl1 0.00320 -0.00324 0.00003
Cl2 -0.00087 -0.00223 0.00197
Cl3 -0.00280 0.00260 -0.00056
Cl4 0.00006 -0.00054 0.00488
Cl5 -0.00481 0.01367 0.00203
Cl6 0.00990 0.01805 -0.01066
Cl7 -0.00148 0.00705 -0.00100
Cl8 -0.00006 -0.00054 -0.00339
Cl9 0.01139 0.02160 0.01104
Cl10 0.00177 -0.00123 0.00058
Cl11 -0.00178 -0.00424 0.00017
Cl12 0.00151 0.00231 -0.00104
Ca1 -0.00015 0.00267 -0.00165
Ca2 -0.00196 -0.00738 -0.00714
Ca3 -0.00027 0.00834 -0.00480
Ca4 -0.00205 -0.01213 -0.00076
Ca5 0.00181 -0.00163 0.00090
Ca6 0.00235 0.00317 0.00775
Ca7 -0.00057 -0.00173 -0.00011
Ca8 -0.00411 -0.06470 -0.01060
Ca9 -0.00249 0.00028 -0.00313
Ca10 -0.00022 0.00555 0.00076
Ca11 0.00062 0.00244 0.00019
Ca12 0.00027 0.01197 -0.00040

Ca8 moved by 0.00317 -0.01466 -0.00001
O1 -0.00143 -0.00135 0.00205
O2 0.00022 0.00045 0.00039
O3 0.00304 0.00308 -0.00357
O4 0.00142 -0.00065 -0.00092
O5 -0.00311 0.00060 -0.00072
O6 -0.00036 -0.00210 -0.00106
O7 -0.00073 0.00242 0.00072
O8 0.00030 -0.00014 -0.00052
O9 -0.00070 0.00115 -0.00258
O10 -0.00099 -0.00056 0.00004
O11 0.00028 -0.00133 0.00228
O12 -0.00200 0.00298 -0.00006
Al1 -0.00310 -0.00101 0.00119
Al2 -0.00206 0.00139 0.00549
Al3 -0.00121 -0.00078 -0.00053
Al4 0.00242 0.00011 0.00112
Al5 0.00124 0.00107 -0.00230
Al6 -0.00116 -0.00029 -0.00156
Al7 0.00346 -0.00300 0.00019
Al8 0.00124 0.00207 -0.00038
Al9 0.00107 0.00092 -0.00131
Al10 0.00113 -0.00435 0.00077
Al11 -0.00079 0.00178 -0.00091
Al12 0.00137 -0.00036 0.00424
S1 -0.00281 0.00383 -0.00494
S2 -0.00001 -0.00024 -0.00047
S3 0.00024 -0.00337 0.00114
S4 0.00050 0.00043 -0.00062
S5 0.00904 -0.00644 -0.01013
S6 0.00009 -0.00179 -0.00042
S7 -0.00069 0.00131 0.00150
S8 -0.00031 -0.00100 0.00023
S9 0.00110 0.00076 0.00091
S10 0.00017 -0.00055 0.00041
S11 -0.00012 0.00134 -0.00176
S12 -0.00063 0.00007 0.00054
Cl1 0.00079 0.00187 0.00187
Cl2 -0.00050 -0.00009 0.00179
Cl3 -0.00208 0.00037 -0.00009
Cl4 0.00073 0.00055 0.00152
Cl5 0.00622 -0.01125 -0.00584
Cl6 -0.00854 -0.01902 0.00616
Cl7 -0.00265 -0.00620 0.00024
Cl8 -0.00009 0.00094 -0.00228
Cl9 -0.01103 -0.02153 -0.01032
Cl10 0.00131 0.00005 -0.00137
Cl11 -0.00022 0.00228 0.00181
Cl12 0.00106 0.00013 -0.00140
Ca1 -0.00025 -0.00039 -0.00117
Ca2 0.00077 0.00523 0.00781
Ca3 0.00021 -0.00424 -0.00069
Ca4 0.00116 0.00995 0.00430
Ca5 0.00155 -0.00084 0.00059
Ca6 0.00453 -0.00223 -0.00287
Ca7 -0.00045 -0.00096 -0.00167
Ca8 0.00194 0.06123 0.01301
Ca9 -0.00256 0.00156 -0.00139
Ca10 0.00032 -0.00514 -0.00088
Ca11 0.00087 0.00097 -0.00044
Ca12 0.00083 -0.00966 0.00278

Ca8 moved by -0.00206 -0.00226 0.01468
O1 -0.00356 0.00277 -0.00412
O2 -0.00005 -0.00147 -0.00171
O3 0.00348 0.00175 -0.00557
O4 0.00119 0.00360 -0.00309
O5 -0.00225 -0.00127 -0.00289
O6 -0.00010 0.00005 -0.00175
O7 -0.00100 0.00362 0.00069
O8 -0.00195 -0.00361 -0.00591
O9 -0.00040 0.00058 -0.00166
O10 -0.00120 -0.00186 -0.00304
O11 0.00263 -0.00033 -0.00494
O12 -0.00215 0.00094 -0.00101
Al1 -0.00312 0.00092 0.00377
Al2 -0.00233 -0.00180 0.00205
Al3 -0.00029 0.00050 0.00444
Al4 0.00349 -0.00190 0.01023
Al5 0.00125 -0.00263 0.00203
Al6 0.00143 0.00038 0.01574
Al7 0.00328 -0.00203 0.00273
Al8 0.00098 0.00737 0.00266
Al9 0.00024 0.00270 0.00385
Al10 0.00088 -0.00226 0.00335
Al11 -0.00125 -0.00136 0.00377
Al12 0.00072 -0.00039 0.00232
S1 -0.00138 0.00419 0.00079
S2 -0.00020 -0.00087 -0.00231
S3 0.01444 0.00282 0.01976
S4 0.00065 0.00009 -0.00309
S5 -0.02174 0.00528 0.02337
S6 -0.00014 -0.00113 -0.00345
S7 -0.00052 -0.00364 0.00263
S8 -0.00001 -0.00132 -0.00175
S9 0.00136 -0.00139 0.00031
S10 0.00020 -0.00130 -0.00224
S11 -0.00044 0.00127 0.00227
S12 -0.00056 0.00114 -0.00213
Cl1 0.00139 -0.00005 0.00306
Cl2 -0.00047 -0.00073 0.00077
Cl3 -0.00190 0.00065 -0.00294
Cl4 0.00068 0.00141 0.00119
Cl5 -0.00133 0.00319 0.00799
Cl6 -0.00877 -0.01455 0.00946
Cl7 -0.00195 -0.00040 0.00675
Cl8 0.00001 -0.00013 -0.00375
Cl9 0.00250 0.00363 0.00805
Cl10 0.00109 0.00002 -0.00203
Cl11 0.00021 0.00093 0.00342
Cl12 0.00110 0.00083 -0.00444
Ca1 -0.00030 0.00061 0.00102
Ca2 -0.00444 -0.00683 -0.01168
Ca3 0.00009 -0.00296 -0.00061
Ca4 -0.00466 -0.00145 0.00853
Ca5 0.00150 -0.00143 0.00391
Ca6 0.00105 0.00484 -0.00897
Ca7 -0.00028 -0.00034 0.00255
Ca8 0.02482 0.00140 -0.07225
Ca9 -0.00246 0.00045 0.00096
Ca10 0.00061 -0.00089 -0.00428
Ca11 0.00069 0.00197 0.00175
Ca12 -0.00077 0.00046 -0.00461

Ca8 moved by 0.00206 0.00226 -0.01468
O1 -0.00211 -0.00164 0.00719
O2 0.00016 0.00027 0.00144
O3 0.00271 0.00298 -0.00270
O4 0.00285 0.00001 0.00267
O5 -0.00372 0.00174 0.00067
O6 -0.00049 -0.00172 0.00168
O7 -0.00205 0.00138 0.00449
O8 0.00138 0.00216 0.00240
O9 0.00012 -0.00108 0.00171
O10 -0.00063 0.00135 0.00369
O11 -0.00042 -0.00119 0.00500
O12 -0.00133 0.00151 0.00141
Al1 -0.00271 0.00060 -0.00228
Al2 -0.00238 0.00116 -0.00316
Al3 -0.00101 -0.00212 -0.00439
Al4 -0.00007 -0.00021 -0.00746
Al5 0.00152 0.00175 -0.00814
Al6 0.00082 -0.00165 -0.00974
Al7 0.00377 -0.00163 -0.00313
Al8 0.00107 -0.00090 -0.00102
Al9 0.00070 -0.00046 -0.00553
Al10 0.00194 -0.00415 0.00054
Al11 -0.00114 0.00172 -0.00576
Al12 0.00050 0.00089 -0.00008
S1 0.00093 -0.00185 -0.00029
S2 0.00005 -0.00005 0.00157
S3 -0.01392 -0.00359 -0.01855
S4 0.00038 0.00041 0.00187
S5 0.01892 -0.00483 -0.02412
S6 0.00006 -0.00155 0.00301
S7 -0.00109 0.00037 -0.00089
S8 -0.00063 -0.00090 0.00241
S9 0.00082 0.00069 -0.00095
S10 0.00024 -0.00023 0.00300
S11 0.00016 -0.00144 -0.00097
S12 -0.00044 -0.00012 0.00332
Cl1 0.00261 -0.00133 -0.00117
Cl2 -0.00091 -0.00159 0.00297
Cl3 -0.00298 0.00231 0.00228
Cl4 0.00010 -0.00140 0.00519
Cl5 0.00254 -0.00069 -0.01161
Cl6 0.01001 0.01366 -0.01372
Cl7 -0.00201 0.00114 -0.00738
Cl8 -0.00016 0.00054 -0.00192
Cl9 -0.00136 -0.00263 -0.00676
Cl10 0.00199 -0.00121 0.00123
Cl11 -0.00222 -0.00290 -0.00144
Cl12 0.00146 0.00162 0.00202
Ca1 -0.00011 0.00167 -0.00383
Ca2 0.00316 0.00457 0.01223
Ca3 -0.00016 0.00708 -0.00485
Ca4 0.00388 -0.00072 -0.00499
Ca5 0.00187 -0.00105 -0.00242
Ca6 0.00587 -0.00384 0.01379
Ca7 -0.00075 -0.00237 -0.00433
Ca8 -0.02737 -0.00665 0.07212
Ca9 -0.00259 0.00140 -0.00547
Ca10 -0.00053 0.00131 0.00415
Ca11 0.00080 0.00144 -0.00200
Ca12 0.00188 0.00198 0.00694

Ca9 moved by 0.01500 0.00000 0.00000
O1 -0.00266 -0.00061 0.00598
O2 0.00061 -0.00073 0.00016
O3 0.00028 0.00136 -0.00266
O4 -0.00067 0.00194 -0.00248
O5 -0.00242 0.00127 -0.00435
O6 0.00452 -0.00044 -0.00077
O7 -0.00217 0.00532 0.00484
O8 0.00131 -0.00099 0.00043
O9 -0.00045 -0.00065 -0.00035
O10 -0.00531 -0.00129 -0.00021
O11 0.00424 -0.00099 -0.00404
O12 -0.00162 0.00161 0.00019
Al1 -0.00237 0.00269 0.00034
Al2 -0.00052 0.00020 -0.00085
Al3 0.00455 0.00045 -0.00637
Al4 0.00443 -0.00083 0.00044
Al5 -0.00288 -0.00471 -0.01119
Al6 -0.00258 -0.00023 0.00258
Al7 0.00263 -0.00347 0.00040
Al8 -0.00089 0.00337 0.00065
Al9 0.00269 0.00187 0.00871
Al10 0.00286 -0.00409 0.00253
Al11 -0.00365 0.00046 0.00936
Al12 0.00028 0.00041 0.00158
S1 -0.00039 0.00120 0.00045
S2 -0.00106 -0.00317 -0.00066
S3 -0.00031 -0.00050 0.00044
S4 0.00825 0.00704 -0.00309
S5 -0.00037 -0.00008 -0.00098
S6 0.02469 -0.01431 -0.01913
S7 -0.00064 -0.00158 0.00087
S8 0.00046 0.00096 0.00008
S9 0.00092 -0.00033 -0.00029
S10 0.00825 -0.00581 0.00202
S11 -0.00014 -0.00004 0.00062
S12 0.01415 0.01226 0.00508
Cl1 0.00212 -0.00031 0.00166
Cl2 0.00004 -0.00185 0.00146
Cl3 -0.00383 0.00126 0.00020
Cl4 -0.00032 -0.00090 -0.00024
Cl5 0.00047 0.00162 -0.00217
Cl6 0.00106 -0.00098 -0.00246
Cl7 -0.00255 0.00023 -0.00041
Cl8 -0.00032 0.00139 -0.00273
Cl9 0.00056 0.00054 0.00061
Cl10 0.01180 -0.00366 -0.00901
Cl11 -0.00080 -0.00112 0.00095
Cl12 0.00454 0.00255 -0.00131
Ca1 0.01013 0.00186 -0.00204
Ca2 -0.00049 -0.00117 0.00044
Ca3 -0.00656 0.00270 -0.00280
Ca4 0.00133 -0.00353 0.00396
Ca5 0.00909 -0.00453 0.00157
Ca6 0.00361 0.00060 0.00258
Ca7 -0.00300 0.00082 -0.00310
Ca8 -0.00142 -0.00193 0.00048
Ca9 -0.07520 0.00677 0.02121
Ca10 -0.00021 0.00021 -0.00033
Ca11 -0.00490 0.00087 0.00016
Ca12 0.00084 0.00102 0.00094

Ca9 moved by -0.01500 0.00000 0.00000
O1 -0.00301 0.00174 -0.00284
O2 -0.00050 -0.00047 -0.00043
O3 0.00591 0.00338 -0.00564
O4 0.00472 0.00168 0.00204
O5 -0.00354 -0.00081 0.00213
O6 -0.00510 -0.00121 0.00074
O7 -0.00090 -0.00033 0.00034
O8 -0.00189 -0.00045 -0.00394
O9 0.00018 0.00015 0.00040
O10 0.00348 0.00077 0.00085
O11 -0.00205 -0.00051 0.00408
O12 -0.00186 0.00083 0.00021
Al1 -0.00345 -0.00118 0.00115
Al2 -0.00419 -0.00083 -0.00025
Al3 -0.00583 -0.00203 0.00644
Al4 -0.00108 -0.00132 0.00233
Al5 0.00570 0.00383 0.00502
Al6 0.00490 -0.00109 0.00336
Al7 0.00442 -0.00019 -0.00080
Al8 0.00295 0.00309 0.00098
Al9 -0.00175 0.00038 -0.01039
Al10 -0.00006 -0.00231 0.00137
Al11 0.00125 -0.00009 -0.01137
Al12 0.00093 0.00008 0.00065
S1 -0.00003 0.00112 0.00003
S2 0.00090 0.00224 -0.00008
S3 0.00024 -0.00042 0.00038
S4 -0.00691 -0.00614 0.00163
S5 -0.00130 0.00009 -0.00078
S6 -0.02404 0.01093 0.01776
S7 -0.00098 -0.00168 0.00086
S8 -0.00110 -0.00317 0.00057
S9 0.00127 -0.00036 -0.00034
S10 -0.00816 0.00470 -0.00149
S11 -0.00014 -0.00014 0.00067
S12 -0.01579 -0.01200 -0.00432
Cl1 0.00189 -0.00106 0.00022
Cl2 -0.00141 -0.00048 0.00230
Cl3 -0.00105 0.00171 -0.00086
Cl4 0.00128 0.00094 0.00671
Cl5 0.00047 0.00103 -0.00130
Cl6 -0.00029 -0.00066 -0.00152
Cl7 -0.00129 0.00044 -0.00018
Cl8 0.00017 -0.00099 -0.00295
Cl9 0.00054 0.00041 0.00057
Cl10 -0.00891 0.00270 0.00862
Cl11 -0.00120 -0.00085 0.00102
Cl12 -0.00191 -0.00014 -0.00111
Ca1 -0.01052 0.00049 -0.00075
Ca2 -0.00077 -0.00107 0.00019
Ca3 0.00643 0.00140 -0.00269
Ca4 -0.00222 0.00133 -0.00043
Ca5 -0.00572 0.00200 -0.00008
Ca6 0.00330 0.00039 0.00227
Ca7 0.00201 -0.00350 0.00135
Ca8 -0.00099 -0.00191 0.00041
Ca9 0.07001 -0.00448 -0.02439
Ca10 0.00029 0.00021 0.00022
Ca11 0.00638 0.00249 -0.00039
Ca12 0.00030 0.00139 0.00145

Ca9 moved by -0.00317 0.01466 0.00001
O1 -0.00295 0.00359 -0.00364
O2 0.00057 -0.00341 -0.00032
O3 0.00301 -0.00179 -0.00080
O4 0.00177 0.00254 -0.00421
O5 -0.00377 -0.00116 0.00356
O6 -0.00091 -0.00316 -0.00399
O7 -0.00096 -0.00074 0.00085
O8 0.00041 0.00107 0.00148
O9 -0.00016 -0.00245 -0.00012
O10 0.00102 0.00584 0.00507
O11 0.00010 0.00627 0.00046
O12 -0.00224 -0.00133 -0.00030
Al1 -0.00349 0.00568 0.00102
Al2 -0.00288 0.00162 0.00175
Al3 -0.00109 -0.00414 -0.00963
Al4 0.00007 -0.00599 0.00278
Al5 0.00241 0.00438 0.00585
Al6 0.00251 -0.00507 0.00318
Al7 0.00332 0.00195 0.00095
Al8 0.00196 0.00485 -0.00115
Al9 -0.00009 -0.00655 -0.01452
Al10 0.00145 -0.00056 -0.00060
Al11 -0.00170 -0.00367 0.00887
Al12 0.00088 0.00330 0.00290
S1 -0.00029 0.00057 -0.00074
S2 -0.00054 -0.00494 -0.00136
S3 0.00016 0.00027 0.00031
S4 0.00666 0.01191 -0.00099
S5 -0.00103 0.00080 -0.00079
S6 -0.01967 0.01002 0.01294
S7 -0.00092 -0.00208 0.00135
S8 0.00044 -0.00599 -0.00089
S9 0.00121 -0.00057 0.00054
S10 -0.00838 0.01266 0.00013
S11 -0.00010 -0.00077 -0.00026
S12 0.00888 0.01244 0.00357
Cl1 0.00232 -0.00145 -0.00027
Cl2 -0.00136 -0.00264 0.00067
Cl3 -0.00197 0.00075 0.00087
Cl4 -0.00007 0.00545 0.00219
Cl5 0.00064 0.00107 -0.00043
Cl6 0.00004 0.00056 -0.00199
Cl7 -0.00137 0.00124 0.00006
Cl8 0.00031 -0.00406 -0.00324
Cl9 0.00056 0.00019 0.00075
Cl10 -0.00602 0.00581 0.00772
Cl11 -0.00135 -0.00114 0.00026
Cl12 0.00353 0.00171 0.00067
Ca1 -0.00314 0.00356 0.00349
Ca2 -0.00097 -0.00133 0.00015
Ca3 0.00351 0.00230 0.00262
Ca4 -0.00380 -0.00511 -0.00303
Ca5 -0.00159 0.00620 0.00089
Ca6 0.00352 -0.00035 0.00220
Ca7 0.00211 0.00911 -0.00011
Ca8 -0.00090 -0.00249 -0.00008
Ca9 0.01843 -0.07475 -0.02909
Ca10 0.00020 0.00108 0.00059
Ca11 0.00142 0.01648 -0.00016
Ca12 0.00028 0.00243 0.00195

Ca9 moved by 0.00317 -0.01466 -0.00001
O1 -0.00271 -0.00244 0.00676
O2 -0.00046 0.00221 0.00006
O3 0.00319 0.00653 -0.00749
O4 0.00228 0.00108 0.00377
O5 -0.00219 0.00162 -0.00578
O6 0.00032 0.00148 0.00391
O7 -0.00210 0.00571 0.00433
O8 -0.00099 -0.00251 -0.00499
O9 -0.00012 0.00195 0.00017
O10 -0.00284 -0.00634 -0.00440
O11 0.00209 -0.00775 -0.00043
O12 -0.00123 0.00377 0.00071
Al1 -0.00234 -0.00416 0.00046
Al2 -0.00183 -0.00225 -0.00286
Al3 -0.00024 0.00254 0.00968
Al4 0.00327 0.00383 -0.00001
Al5 0.00040 -0.00525 -0.01199
Al6 -0.00019 0.00374 0.00277
Al7 0.00374 -0.00560 -0.00137
Al8 0.00011 0.00161 0.00278
Al9 0.00105 0.00876 0.01279
Al10 0.00135 -0.00584 0.00449
Al11 -0.00068 0.00404 -0.01085
Al12 0.00034 -0.00278 -0.00066
S1 -0.00014 0.00175 0.00122
S2 0.00038 0.00402 0.00064
S3 -0.00023 -0.00119 0.00050
S4 -0.00526 -0.01108 -0.00045
S5 -0.00064 -0.00079 -0.00098
S6 0.02020 -0.01287 -0.01396
S7 -0.00069 -0.00118 0.00039
S8 -0.00108 0.00376 0.00157
S9 0.00098 -0.00013 -0.00117
S10 0.00812 -0.01344 0.00024
S11 -0.00018 0.00058 0.00154
S12 -0.01026 -0.01165 -0.00257
Cl1 0.00168 0.00009 0.00216
Cl2 -0.00003 0.00032 0.00307
Cl3 -0.00292 0.00220 -0.00153
Cl4 0.00087 -0.00543 0.00423
Cl5 0.00030 0.00157 -0.00305
Cl6 0.00073 -0.00221 -0.00198
Cl7 -0.00248 -0.00057 -0.00065
Cl8 -0.00045 0.00447 -0.00243
Cl9 0.00054 0.00076 0.00043
Cl10 0.00889 -0.00689 -0.00819
Cl11 -0.00065 -0.00082 0.00172
Cl12 -0.00086 0.00037 -0.00293
Ca1 0.00272 -0.00131 -0.00626
Ca2 -0.00029 -0.00091 0.00049
Ca3 -0.00360 0.00177 -0.00811
Ca4 0.00296 0.00298 0.00659
Ca5 0.00503 -0.00870 0.00056
Ca6 0.00340 0.00134 0.00263
Ca7 -0.00319 -0.01189 -0.00167
Ca8 -0.00151 -0.00134 0.00098
Ca9 -0.02336 0.07609 0.02548
Ca10 -0.00013 -0.00066 -0.00071
Ca11 0.00008 -0.01286 -0.00010
Ca12 0.00085 -0.00003 0.00043

Ca9 moved by -0.00206 -0.00226 0.01468
O1 -0.00181 0.00108 -0.00245
O2 -0.00021 -0.00003 -0.00088
O3 0.00362 0.00399 -0.00608
O4 0.00194 0.00043 -0.00175
O5 -0.00316 0.00202 -0.00279
O6 -0.00218 -0.00341 -0.00201
O7 -0.00092 -0.00009 0.00025
O8 -0.00073 0.00089 -0.00479
O9 -0.00004 -0.00035 -0.00096
O10 -0.00060 0.00024 -0.00220
O11 -0.00118 -0.00098 -0.00586
O12 -0.00199 0.00112 -0.00062
Al1 -0.00286 -0.00077 0.00130
Al2 -0.00310 0.00056 0.00262
Al3 -0.00251 -0.00422 0.00530
Al4 0.00070 -0.00096 0.00622
Al5 0.00208 0.00402 0.00508
Al6 0.00002 -0.00161 0.01031
Al7 0.00414 -0.00091 -0.00035
Al8 0.00144 0.00131 0.00414
Al9 0.00467 -0.00419 0.00352
Al10 0.00165 -0.00393 0.00464
Al11 0.00431 0.00692 0.00143
Al12 0.00104 0.00146 0.00381
S1 -0.00036 0.00085 -0.00173
S2 0.00035 0.00069 0.00111
S3 0.00005 -0.00023 -0.00234
S4 -0.00481 -0.00540 0.00904
S5 -0.00094 0.00001 -0.00408
S6 -0.01937 0.00900 0.01770
S7 -0.00099 -0.00107 -0.00110
S8 -0.00111 -0.00171 0.00247
S9 0.00095 -0.00013 -0.00227
S10 0.00320 -0.00380 0.01047
S11 -0.00006 -0.00034 -0.00123
S12 0.00174 0.00057 0.01055
Cl1 0.00261 -0.00188 -0.00145
Cl2 -0.00150 -0.00311 0.00436
Cl3 -0.00294 0.00281 0.00221
Cl4 -0.00213 -0.00157 0.00461
Cl5 0.00051 0.00207 -0.00346
Cl6 0.00015 0.00000 -0.00442
Cl7 -0.00221 0.00080 -0.00255
Cl8 0.00011 -0.00046 -0.00071
Cl9 0.00068 0.00065 -0.00022
Cl10 -0.01061 0.00466 0.02221
Cl11 -0.00168 -0.00171 -0.00097
Cl12 -0.00051 0.00265 0.00387
Ca1 -0.00343 0.00573 -0.01322
Ca2 -0.00045 -0.00114 0.00247
Ca3 0.00394 0.00794 0.00541
Ca4 0.00155 -0.00398 0.00569
Ca5 0.00276 0.00096 -0.00731
Ca6 0.00360 0.00040 0.00548
Ca7 -0.00336 -0.00402 -0.00737
Ca8 -0.00150 -0.00277 0.00356
Ca9 0.02879 -0.01107 -0.07414
Ca10 0.00017 0.00032 0.00226
Ca11 0.00198 0.00000 -0.00641
Ca12 0.00045 0.00177 0.00361

Ca9 moved by 0.00206 0.00226 -0.01468
O1 -0.00386 0.00008 0.00555
O2 0.00032 -0.00117 0.00060
O3 0.00258 0.00075 -0.00223
O4 0.00211 0.00320 0.00128
O5 -0.00279 -0.00157 0.00053
O6 0.00159 0.00175 0.00191
O7 -0.00213 0.00506 0.00491
O8 0.00013 -0.00234 0.00127
O9 -0.00024 -0.00015 0.00100
O10 -0.00122 -0.00076 0.00280
O11 0.00346 -0.00050 0.00600
O12 -0.00149 0.00132 0.00101
Al1 -0.00297 0.00229 0.00021
Al2 -0.00161 -0.00119 -0.00369
Al3 0.00125 0.00263 -0.00520
Al4 0.00263 -0.00119 -0.00341
Al5 0.00075 -0.00490 -0.01118
Al6 0.00236 0.00028 -0.00442
Al7 0.00292 -0.00275 -0.00004
Al8 0.00061 0.00518 -0.00248
Al9 -0.00385 0.00654 -0.00515
Al10 0.00115 -0.00247 -0.00072
Al11 -0.00680 -0.00669 -0.00336
Al12 0.00018 -0.00095 -0.00155
S1 -0.00007 0.00147 0.00220
S2 -0.00051 -0.00162 -0.00184
S3 -0.00012 -0.00069 0.00314
S4 0.00612 0.00621 -0.01037
S5 -0.00074 0.00000 0.00232
S6 0.02006 -0.01226 -0.01860
S7 -0.00063 -0.00220 0.00282
S8 0.00047 -0.00051 -0.00181
S9 0.00123 -0.00056 0.00162
S10 -0.00289 0.00242 -0.00977
S11 -0.00022 0.00016 0.00250
S12 -0.00270 0.00049 -0.00930
Cl1 0.00139 0.00050 0.00332
Cl2 0.00012 0.00078 -0.00059
Cl3 -0.00195 0.00016 -0.00284
Cl4 0.00294 0.00159 0.00188
Cl5 0.00042 0.00059 -0.00001
Cl6 0.00061 -0.00164 0.00043
Cl7 -0.00163 -0.00012 0.00195
Cl8 -0.00026 0.00085 -0.00495
Cl9 0.00042 0.00030 0.00139
Cl10 0.01293 -0.00520 -0.02193
Cl11 -0.00033 -0.00026 0.00293
Cl12 0.00313 -0.00037 -0.00616
Ca1 0.00302 -0.00343 0.01034
Ca2 -0.00081 -0.00111 -0.00183
Ca3 -0.00399 -0.00376 -0.01081
Ca4 -0.00241 0.00178 -0.00214
Ca5 0.00062 -0.00340 0.00874
Ca6 0.00331 0.00060 -0.00062
Ca7 0.00232 0.00134 0.00554
Ca8 -0.00090 -0.00107 -0.00265
Ca9 -0.03414 0.01247 0.06886
Ca10 -0.00009 0.00009 -0.00236
Ca11 -0.00050 0.00337 0.00614
Ca12 0.00068 0.00064 -0.00121

Ca10 moved by 0.01500 0.00000 0.00000
O1 -0.00346 0.00074 0.00183
O2 0.00118 0.00007 0.00285
O3 0.00400 0.00230 -0.00732
O4 0.00395 0.00278 0.00172
O5 -0.00673 -0.00130 0.00179
O6 -0.00081 -0.00240 -0.00334
O7 -0.00319 0.00266 0.00452
O8 0.00160 -0.00150 -0.00095
O9 0.00396 -0.00033 -0.00096
O10 -0.00131 0.00037 -0.00013
O11 0.00121 -0.00120 0.00008
O12 -0.00500 0.00274 -0.00177
Al1 -0.00530 0.00105 0.00109
Al2 -0.00652 -0.00108 -0.00819
Al3 -0.00189 -0.00193 0.00099
Al4 0.00162 -0.00305 0.00094
Al5 0.00343 -0.00046 -0.00294
Al6 0.00123 0.00017 0.00292
Al7 0.00594 -0.00233 -0.00103
Al8 -0.00226 0.00739 -0.00824
Al9 0.00110 0.00183 -0.00099
Al10 0.00887 -0.00427 0.00630
Al11 -0.00262 0.00117 -0.00057
Al12 0.00057 -0.00041 0.01161
S1 0.01237 -0.01036 -0.00115
S2 0.00016 -0.00045 -0.00045
S3 0.00028 0.00215 0.00024
S4 0.00070 0.00030 -0.00067
S5 -0.00097 -0.00226 -0.00117
S6 -0.00020 -0.00133 -0.00023
S7 0.00677 -0.00095 0.00185
S8 -0.00057 -0.00106 0.00025
S9 0.00815 -0.02175 0.01359
S10 0.00013 -0.00085 0.00045
S11 0.01562 0.00998 0.00478
S12 -0.00036 0.00042 0.00043
Cl1 0.01471 -0.00386 0.01451
Cl2 -0.00007 -0.00131 0.00220
Cl3 -0.00242 0.00149 -0.00030
Cl4 0.00059 0.00012 0.00354
Cl5 0.00077 0.00212 -0.00191
Cl6 0.00116 0.00006 -0.00176
Cl7 -0.00233 0.00033 -0.00041
Cl8 -0.00027 0.00031 -0.00320
Cl9 -0.00085 -0.00048 0.00110
Cl10 0.00178 -0.00093 -0.00084
Cl11 0.00401 -0.00105 -0.00096
Cl12 0.00132 0.00132 -0.00121
Ca1 0.00029 0.00136 -0.00152
Ca2 -0.00565 0.00174 -0.00033
Ca3 -0.00745 0.00341 -0.00397
Ca4 -0.00035 -0.00171 0.00178
Ca5 0.00163 -0.00131 0.00068
Ca6 0.01034 -0.00197 0.00445
Ca7 -0.00036 -0.00158 -0.00078
Ca8 -0.00076 -0.00210 0.00107
Ca9 -0.00278 0.00104 -0.00214
Ca10 -0.08363 0.02752 -0.03183
Ca11 0.00043 0.00170 -0.00010
Ca12 0.02824 -0.00302 0.00376

Ca10 moved by -0.01500 0.00000 0.00000
O1 -0.00219 0.00041 0.00129
O2 -0.00108 -0.00128 -0.00315
O3 0.00219 0.00243 -0.00094
O4 0.00010 0.00084 -0.00216
O5 0.00080 0.00177 -0.00401
O6 0.00021 0.00073 0.00327
O7 0.00014 0.00232 0.00066
O8 -0.00219 0.00008 -0.00258
O9 -0.00423 -0.00015 0.00103
O10 -0.00051 -0.00088 0.00077
O11 0.00100 -0.00030 -0.00004
O12 0.00154 -0.00029 0.00217
Al1 -0.00051 0.00048 0.00038
Al2 0.00182 0.00043 0.00706
Al3 0.00060 0.00031 -0.00094
Al4 0.00171 0.00090 0.00183
Al5 -0.00066 -0.00040 -0.00320
Al6 0.00111 -0.00151 0.00303
Al7 0.00111 -0.00132 0.00064
Al8 0.00431 -0.00096 0.00997
Al9 -0.00017 0.00041 -0.00068
Al10 -0.00608 -0.00217 -0.00244
Al11 0.00024 -0.00081 -0.00142
Al12 0.00064 0.00092 -0.00933
S1 -0.01300 0.01315 0.00178
S2 -0.00031 -0.00047 -0.00029
S3 -0.00034 -0.00307 0.00056
S4 0.00033 0.00019 -0.00055
S5 -0.00070 0.00229 -0.00059
S6 0.00012 -0.00135 -0.00021
S7 -0.00922 -0.00273 0.00013
S8 -0.00007 -0.00117 0.00040
S9 -0.00609 0.02076 -0.01402
S10 0.00031 -0.00068 0.00030
S11 -0.01522 -0.00949 -0.00313
S12 -0.00064 0.00060 0.00076
Cl1 -0.01091 0.00255 -0.01316
Cl2 -0.00130 -0.00101 0.00156
Cl3 -0.00246 0.00148 -0.00035
Cl4 0.00020 -0.00010 0.00285
Cl5 0.00016 0.00053 -0.00156
Cl6 -0.00038 -0.00170 -0.00222
Cl7 -0.00151 0.00035 -0.00017
Cl8 0.00012 0.00009 -0.00247
Cl9 0.00195 0.00140 0.00008
Cl10 0.00130 -0.00026 0.00005
Cl11 -0.00548 -0.00105 0.00258
Cl12 0.00125 0.00113 -0.00122
Ca1 -0.00068 0.00092 -0.00129
Ca2 0.00437 -0.00402 0.00094
Ca3 0.00732 0.00070 -0.00148
Ca4 -0.00052 -0.00047 0.00176
Ca5 0.00173 -0.00116 0.00081
Ca6 -0.00346 0.00290 0.00041
Ca7 -0.00066 -0.00112 -0.00100
Ca8 -0.00164 -0.00174 -0.00016
Ca9 -0.00228 0.00081 -0.00237
Ca10 0.08408 -0.02756 0.03167
Ca11 0.00105 0.00171 -0.00015
Ca12 -0.02727 0.00564 -0.00150

Ca10 moved by -0.00317 0.01466 0.00001
O1 -0.00200 -0.00248 0.00101
O2 0.00007 0.00239 0.00189
O3 0.00153 0.00360 0.00251
O4 0.00051 -0.00229 -0.00421
O5 -0.00013 -0.00202 0.00272
O6 -0.00049 -0.00224 -0.00276
O7 0.00062 0.00419 -0.00280
O8 -0.00134 -0.00385 -0.00029
O9 -0.00184 0.00501 -0.00522
O10 -0.00069 -0.00314 0.00079
O11 0.00088 -0.00313 0.00012
O12 -0.00045 0.00855 0.00164
Al1 -0.00224 -0.00520 -0.00005
Al2 -0.00094 0.00060 0.01530
Al3 0.00001 0.00198 -0.00332
Al4 0.00167 0.00503 0.00203
Al5 0.00108 0.00178 -0.00039
Al6 0.00106 0.00307 0.00328
Al7 0.00249 -0.00620 0.00009
Al8 0.00257 0.00437 -0.00321
Al9 0.00028 0.00411 -0.00269
Al10 -0.00440 -0.00724 -0.01095
Al11 -0.00027 0.00233 0.00103
Al12 0.00171 -0.00563 0.00911
S1 -0.01691 0.02725 0.00467
S2 -0.00009 0.00037 -0.00028
S3 -0.00022 -0.00565 0.00071
S4 0.00025 -0.00007 0.00029
S5 -0.00085 -0.00286 -0.00128
S6 0.00003 -0.00195 -0.00106
S7 0.00154 0.00504 -0.00069
S8 -0.00020 -0.00043 0.00021
S9 -0.02249 0.04952 -0.03170
S10 0.00031 -0.00104 0.00122
S11 0.00824 0.01446 0.00203
S12 -0.00062 0.00025 -0.00017
Cl1 -0.00273 0.00528 -0.00115
Cl2 -0.00095 -0.00069 0.00170
Cl3 -0.00235 0.00131 -0.00027
Cl4 0.00044 -0.00013 0.00279
Cl5 0.00081 -0.00144 -0.00017
Cl6 0.00106 -0.00346 -0.00365
Cl7 -0.00164 -0.00111 -0.00106
Cl8 0.00000 0.00047 -0.00262
Cl9 0.00012 -0.00097 0.00151
Cl10 0.00133 -0.00040 -0.00030
Cl11 -0.00187 0.00501 0.00188
Cl12 0.00123 0.00096 -0.00131
Ca1 -0.00039 0.00069 -0.00163
Ca2 0.00287 0.01139 -0.00011
Ca3 0.00289 -0.00009 0.00138
Ca4 -0.00068 0.00145 0.00219
Ca5 0.00162 -0.00145 0.00107
Ca6 -0.00156 0.00787 0.00497
Ca7 -0.00051 -0.00149 -0.00100
Ca8 -0.00129 0.00347 0.00004
Ca9 -0.00247 0.00177 -0.00202
Ca10 0.04438 -0.11038 0.02313
Ca11 0.00091 0.00114 -0.00049
Ca12 -0.00990 -0.00765 -0.00451

Ca10 moved by 0.00317 -0.01466 -0.00001
O1 -0.00364 0.00363 0.00211
O2 0.00004 -0.00359 -0.00214
O3 0.00467 0.00115 -0.01083
O4 0.00353 0.00589 0.00374
O5 -0.00583 0.00249 -0.00492
O6 -0.00011 0.00057 0.00270
O7 -0.00365 0.00080 0.00794
O8 0.00077 0.00242 -0.00323
O9 0.00155 -0.00549 0.00527
O10 -0.00114 0.00262 -0.00016
O11 0.00132 0.00163 -0.00008
O12 -0.00306 -0.00613 -0.00127
Al1 -0.00361 0.00673 0.00155
Al2 -0.00377 -0.00123 -0.01631
Al3 -0.00132 -0.00362 0.00338
Al4 0.00165 -0.00718 0.00077
Al5 0.00168 -0.00263 -0.00574
Al6 0.00127 -0.00439 0.00268
Al7 0.00458 0.00252 -0.00047
Al8 -0.00055 0.00212 0.00482
Al9 0.00067 -0.00186 0.00102
Al10 0.00728 0.00076 0.01490
Al11 -0.00209 -0.00197 -0.00301
Al12 -0.00050 0.00615 -0.00690
S1 0.01538 -0.02330 -0.00354
S2 -0.00006 -0.00129 -0.00047
S3 0.00016 0.00474 0.00008
S4 0.00078 0.00057 -0.00152
S5 -0.00082 0.00286 -0.00049
S6 -0.00011 -0.00073 0.00061
S7 -0.00318 -0.00831 0.00249
S8 -0.00044 -0.00180 0.00043
S9 0.02599 -0.05231 0.03301
S10 0.00013 -0.00049 -0.00048
S11 -0.00823 -0.01446 -0.00058
S12 -0.00039 0.00077 0.00135
Cl1 0.00675 -0.00668 0.00309
Cl2 -0.00043 -0.00163 0.00204
Cl3 -0.00254 0.00166 -0.00038
Cl4 0.00035 0.00013 0.00361
Cl5 0.00013 0.00407 -0.00328
Cl6 -0.00031 0.00183 -0.00028
Cl7 -0.00221 0.00178 0.00048
Cl8 -0.00015 -0.00007 -0.00307
Cl9 0.00097 0.00192 -0.00033
Cl10 0.00175 -0.00079 -0.00051
Cl11 0.00002 -0.00703 0.00002
Cl12 0.00134 0.00149 -0.00113
Ca1 -0.00001 0.00159 -0.00117
Ca2 -0.00405 -0.01347 0.00074
Ca3 -0.00300 0.00428 -0.00682
Ca4 -0.00017 -0.00362 0.00132
Ca5 0.00174 -0.00102 0.00042
Ca6 0.00855 -0.00689 -0.00014
Ca7 -0.00051 -0.00121 -0.00077
Ca8 -0.00114 -0.00731 0.00086
Ca9 -0.00258 0.00008 -0.00248
Ca10 -0.04497 0.11112 -0.02604
Ca11 0.00057 0.00227 0.00025
Ca12 0.01096 0.00992 0.00682

Ca10 moved by -0.00206 -0.00226 0.01468
O1 -0.00285 0.00102 0.00104
O2 0.00109 -0.00100 -0.00317
O3 0.00378 0.00391 -0.00817
O4 0.00241 0.00085 -0.00034
O5 -0.00398 0.00218 -0.00416
O6 -0.00100 -0.00194 -0.00023
O7 -0.00069 0.00090 0.00201
O8 -0.00001 0.00142 -0.00350
O9 -0.00094 -0.00417 -0.00528
O10 -0.00110 0.00059 -0.00092
O11 0.00132 -0.00019 -0.00086
O12 -0.00353 -0.00110 -0.00197
Al1 -0.00372 -0.00027 0.00828
Al2 -0.00719 0.00875 0.00117
Al3 -0.00122 -0.00286 0.00402
Al4 0.00150 -0.00189 0.00185
Al5 0.00143 0.00035 -0.00156
Al6 0.00062 -0.00213 0.00306
Al7 0.00321 0.00001 0.00355
Al8 -0.00141 0.00000 0.00521
Al9 0.00058 -0.00027 0.00240
Al10 0.00472 -0.00454 0.01062
Al11 -0.00102 0.00083 0.00092
Al12 0.00699 0.00704 0.00234
S1 -0.00310 0.00690 0.01139
S2 -0.00001 -0.00060 -0.00311
S3 -0.00012 0.00088 0.00187
S4 0.00078 0.00043 -0.00307
S5 -0.00092 0.00123 0.00056
S6 0.00005 -0.00164 -0.00144
S7 -0.00386 -0.00500 0.00988
S8 -0.00008 -0.00135 -0.00180
S9 0.01917 -0.03500 0.02494
S10 0.00023 -0.00087 -0.00197
S11 -0.00018 -0.00071 0.00988
S12 -0.00065 0.00041 -0.00072
Cl1 0.01566 -0.00285 0.03179
Cl2 -0.00021 -0.00053 -0.00099
Cl3 -0.00222 0.00133 -0.00122
Cl4 0.00080 -0.00082 0.00175
Cl5 0.00033 0.00222 -0.00057
Cl6 0.00071 -0.00353 -0.00092
Cl7 -0.00192 0.00003 0.00127
Cl8 -0.00013 0.00076 -0.00439
Cl9 0.00090 0.00213 0.00267
Cl10 0.00097 -0.00155 -0.00294
Cl11 -0.00230 -0.00179 0.01040
Cl12 0.00107 0.00089 -0.00212
Ca1 -0.00022 0.00131 0.00188
Ca2 -0.00079 -0.00446 -0.00450
Ca3 -0.00234 0.00849 0.00874
Ca4 -0.00105 -0.00039 0.00261
Ca5 0.00163 -0.00090 0.00221
Ca6 0.00382 0.00043 -0.00635
Ca7 -0.00021 -0.00168 0.00118
Ca8 -0.00106 -0.00185 -0.00362
Ca9 -0.00276 0.00136 0.00005
Ca10 -0.02359 0.03128 -0.08983
Ca11 0.00069 0.00129 0.00276
Ca12 0.00194 -0.00329 -0.01261

Ca10 moved by 0.00206 0.00226 -0.01468
O1 -0.00281 0.00013 0.00209
O2 -0.00095 -0.00019 0.00290
O3 0.00240 0.00085 -0.00009
O4 0.00165 0.00277 -0.00006
O5 -0.00197 -0.00171 0.00198
O6 0.00039 0.00026 0.00019
O7 -0.00235 0.00407 0.00320
O8 -0.00056 -0.00285 0.00001
O9 0.00063 0.00357 0.00525
O10 -0.00072 -0.00110 0.00158
O11 0.00088 -0.00131 0.00092
O12 0.00005 0.00353 0.00240
Al1 -0.00211 0.00175 -0.00673
Al2 0.00240 -0.00922 -0.00235
Al3 -0.00009 0.00121 -0.00400
Al4 0.00183 -0.00026 0.00090
Al5 0.00135 -0.00120 -0.00460
Al6 0.00172 0.00080 0.00287
Al7 0.00382 -0.00365 -0.00396
Al8 0.00341 0.00640 -0.00360
Al9 0.00035 0.00251 -0.00410
Al10 -0.00188 -0.00192 -0.00678
Al11 -0.00136 -0.00046 -0.00294
Al12 -0.00564 -0.00645 -0.00018
S1 0.00267 -0.00455 -0.01095
S2 -0.00014 -0.00032 0.00236
S3 0.00005 -0.00179 -0.00108
S4 0.00026 0.00008 0.00187
S5 -0.00075 -0.00121 -0.00233
S6 -0.00014 -0.00104 0.00101
S7 0.00202 0.00161 -0.00809
S8 -0.00055 -0.00088 0.00246
S9 -0.01630 0.03322 -0.02521
S10 0.00021 -0.00065 0.00274
S11 -0.00013 0.00049 -0.00863
S12 -0.00035 0.00060 0.00192
Cl1 -0.01270 0.00154 -0.03142
Cl2 -0.00118 -0.00179 0.00476
Cl3 -0.00266 0.00163 0.00057
Cl4 -0.00002 0.00084 0.00465
Cl5 0.00061 0.00042 -0.00291
Cl6 0.00005 0.00191 -0.00307
Cl7 -0.00193 0.00065 -0.00187
Cl8 -0.00002 -0.00036 -0.00128
Cl9 0.00019 -0.00119 -0.00151
Cl10 0.00212 0.00037 0.00216
Cl11 0.00068 -0.00031 -0.00878
Cl12 0.00149 0.00155 -0.00032
Ca1 -0.00018 0.00096 -0.00470
Ca2 -0.00047 0.00217 0.00520
Ca3 0.00227 -0.00448 -0.01437
Ca4 0.00019 -0.00179 0.00093
Ca5 0.00173 -0.00157 -0.00073
Ca6 0.00308 0.00055 0.01125
Ca7 -0.00081 -0.00101 -0.00296
Ca8 -0.00135 -0.00199 0.00456
Ca9 -0.00229 0.00048 -0.00457
Ca10 0.02387 -0.02946 0.09127
Ca11 0.00078 0.00211 -0.00303
Ca12 -0.00075 0.00572 0.01514

Ca11 moved by 0.01500 0.00000 0.00000
O1 -0.00275 0.00083 0.00161
O2 0.00416 -0.00096 0.00151
O3 -0.00060 0.00293 -0.00108
O4 0.00191 0.00138 -0.00031
O5 -0.00244 0.00121 -0.00406
O6 -0.00089 -0.00057 -0.00054
O7 0.00086 0.00355 0.00037
O8 0.00136 -0.00027 0.00113
O9 -0.00074 -0.00168 0.00332
O10 -0.00474 -0.00009 -0.00050
O11 0.00242 -0.00244 -0.00227
O12 -0.00339 0.00071 -0.00200
Al1 -0.00192 0.00003 -0.00933
Al2 -0.00379 0.00072 -0.00095
Al3 0.00485 -0.00200 -0.00757
Al4 0.00190 -0.00098 0.00154
Al5 0.00072 -0.00261 -0.00263
Al6 -0.00035 -0.00187 0.00313
Al7 -0.00174 -0.00076 0.00725
Al8 -0.00123 0.00300 0.00046
Al9 0.00190 0.00283 0.00803
Al10 0.00419 -0.00323 0.00234
Al11 -0.00059 0.00161 -0.00111
Al12 0.00276 0.00030 0.00154
S1 -0.00005 0.00103 0.00025
S2 0.01414 0.00756 -0.00483
S3 -0.00005 -0.00043 0.00032
S4 0.01489 -0.01347 -0.00659
S5 -0.00066 0.00017 -0.00099
S6 0.00043 0.00168 0.00030
S7 -0.00058 -0.00153 0.00087
S8 0.01142 -0.01282 0.00526
S9 0.00076 -0.00029 -0.00015
S10 0.01205 0.00787 0.00346
S11 -0.00037 -0.00016 0.00059
S12 -0.00146 -0.00215 0.00063
Cl1 0.00274 -0.00093 0.00104
Cl2 0.01109 0.00049 0.01454
Cl3 -0.00274 0.00066 -0.00076
Cl4 -0.00010 0.00137 0.00280
Cl5 0.00066 0.00147 -0.00161
Cl6 0.00048 -0.00038 -0.00217
Cl7 -0.00203 0.00034 -0.00031
Cl8 0.00596 -0.00161 -0.01024
Cl9 0.00036 0.00042 0.00066
Cl10 0.00329 -0.00216 0.00115
Cl11 -0.00127 -0.00085 0.00028
Cl12 0.00171 0.00223 -0.00098
Ca1 0.01954 0.00411 -0.00156
Ca2 -0.00069 -0.00104 0.00026
Ca3 -0.00378 -0.00145 -0.00072
Ca4 -0.00103 -0.00163 0.00192
Ca5 -0.00327 0.00107 0.00031
Ca6 0.00361 0.00018 0.00263
Ca7 0.00834 -0.00446 0.00191
Ca8 -0.00120 -0.00204 0.00038
Ca9 -0.00817 0.00041 -0.00185
Ca10 -0.00027 0.00032 -0.00013
Ca11 -0.08657 0.01294 -0.00770
Ca12 0.00093 0.00146 0.00107

Ca11 moved by -0.01500 0.00000 0.00000
O1 -0.00290 0.00031 0.00150
O2 -0.00402 -0.00022 -0.00180
O3 0.00679 0.00180 -0.00718
O4 0.00213 0.00223 -0.00012
O5 -0.00353 -0.00075 0.00184
O6 0.00029 -0.00109 0.00046
O7 -0.00390 0.00144 0.00481
O8 -0.00194 -0.00117 -0.00463
O9 0.00045 0.00118 -0.00326
O10 0.00292 -0.00042 0.00110
O11 -0.00021 0.00095 0.00233
O12 -0.00010 0.00172 0.00238
Al1 -0.00390 0.00149 0.01075
Al2 -0.00092 -0.00135 -0.00016
Al3 -0.00612 0.00033 0.00761
Al4 0.00144 -0.00116 0.00124
Al5 0.00205 0.00174 -0.00349
Al6 0.00268 0.00055 0.00281
Al7 0.00878 -0.00294 -0.00761
Al8 0.00330 0.00348 0.00120
Al9 -0.00101 -0.00061 -0.00970
Al10 -0.00137 -0.00317 0.00155
Al11 -0.00179 -0.00126 -0.00088
Al12 -0.00152 0.00021 0.00071
S1 -0.00037 0.00129 0.00023
S2 -0.01350 -0.00785 0.00372
S3 -0.00002 -0.00050 0.00048
S4 -0.01332 0.01330 0.00496
S5 -0.00101 -0.00016 -0.00077
S6 -0.00052 -0.00434 -0.00074
S7 -0.00104 -0.00173 0.00086
S8 -0.01215 0.01098 -0.00481
S9 0.00142 -0.00041 -0.00048
S10 -0.01199 -0.00995 -0.00305
S11 0.00009 -0.00002 0.00070
S12 0.00045 0.00317 0.00055
Cl1 0.00127 -0.00044 0.00084
Cl2 -0.01208 -0.00288 -0.01014
Cl3 -0.00214 0.00230 0.00010
Cl4 0.00089 -0.00135 0.00359
Cl5 0.00028 0.00117 -0.00186
Cl6 0.00028 -0.00126 -0.00181
Cl7 -0.00181 0.00033 -0.00028
Cl8 -0.00683 0.00223 0.00515
Cl9 0.00074 0.00053 0.00051
Cl10 -0.00025 0.00097 -0.00194
Cl11 -0.00074 -0.00111 0.00169
Cl12 0.00085 0.00022 -0.00146
Ca1 -0.01999 -0.00200 -0.00116
Ca2 -0.00057 -0.00120 0.00037
Ca3 0.00370 0.00556 -0.00478
Ca4 0.00016 -0.00055 0.00162
Ca5 0.00659 -0.00357 0.00120
Ca6 0.00330 0.00082 0.00222
Ca7 -0.00935 0.00183 -0.00370
Ca8 -0.00121 -0.00179 0.00053
Ca9 0.00311 0.00147 -0.00263
Ca10 0.00035 0.00010 0.00002
Ca11 0.08766 -0.00935 0.00745
Ca12 0.00020 0.00095 0.00131

Ca11 moved by -0.00317 0.01466 0.00001
O1 -0.00295 -0.00132 0.00164
O2 -0.00184 0.00489 0.00397
O3 0.00420 0.01002 -0.00633
O4 0.00196 -0.00035 -0.00014
O5 -0.00253 0.00325 -0.00424
O6 0.00054 -0.00376 0.00079
O7 -0.00365 -0.00126 0.00683
O8 -0.00171 -0.00011 -0.00615
O9 -0.00022 -0.00102 0.00266
O10 -0.00069 -0.00322 -0.00480
O11 0.00164 -0.00406 -0.00141
O12 0.00055 0.00409 0.00556
Al1 -0.00236 -0.00652 -0.00594
Al2 -0.00129 0.00155 -0.00251
Al3 -0.00268 -0.00252 0.01271
Al4 0.00195 0.00202 0.00307
Al5 0.00202 0.00547 -0.00380
Al6 0.00109 0.00149 0.00478
Al7 0.00686 -0.00395 -0.01556
Al8 0.00074 -0.00146 0.00145
Al9 -0.00043 0.00391 0.00748
Al10 0.00053 -0.00783 0.00229
Al11 -0.00162 0.00384 -0.00158
Al12 -0.00015 0.00172 -0.00200
S1 -0.00026 0.00104 0.00107
S2 0.00637 0.00975 -0.00045
S3 -0.00004 -0.00084 -0.00029
S4 -0.01689 0.02119 0.00545
S5 -0.00091 -0.00042 -0.00158
S6 0.00097 -0.00690 -0.00050
S7 -0.00066 -0.00088 0.00106
S8 -0.01838 0.02620 -0.01032
S9 0.00110 0.00033 -0.00047
S10 0.00964 0.01161 0.00468
S11 -0.00011 -0.00020 0.00161
S12 -0.00122 -0.00341 0.00121
Cl1 0.00147 -0.00006 0.00145
Cl2 -0.00324 0.00298 -0.00100
Cl3 -0.00240 -0.00032 -0.00197
Cl4 0.00048 -0.00173 0.00460
Cl5 0.00046 0.00098 -0.00222
Cl6 0.00051 -0.00149 -0.00164
Cl7 -0.00207 -0.00014 -0.00036
Cl8 -0.00176 0.00893 0.00041
Cl9 0.00058 0.00032 0.00041
Cl10 -0.00012 -0.00286 0.00269
Cl11 -0.00069 -0.00072 0.00161
Cl12 0.00122 -0.00189 -0.00234
Ca1 -0.00348 -0.00521 -0.00801
Ca2 -0.00055 -0.00037 0.00055
Ca3 -0.00103 0.00205 -0.00737
Ca4 -0.00042 0.00184 0.00288
Ca5 0.00546 0.01135 -0.00028
Ca6 0.00336 0.00034 0.00235
Ca7 -0.00473 0.00405 0.00280
Ca8 -0.00129 -0.00118 0.00083
Ca9 -0.00214 0.01543 -0.00191
Ca10 0.00010 -0.00038 -0.00054
Ca11 0.03017 -0.09473 0.00595
Ca12 0.00058 0.00052 0.00084

Ca11 moved by 0.00317 -0.01466 -0.00001
O1 -0.00270 0.00245 0.00149
O2 0.00195 -0.00608 -0.00426
O3 0.00198 -0.00531 -0.00190
O4 0.00209 0.00397 -0.00029
O5 -0.00344 -0.00279 0.00201
O6 -0.00114 0.00210 -0.00087
O7 0.00060 0.00624 -0.00163
O8 0.00114 -0.00132 0.00267
O9 -0.00006 0.00052 -0.00263
O10 -0.00113 0.00271 0.00541
O11 0.00058 0.00256 0.00146
O12 -0.00402 -0.00165 -0.00513
Al1 -0.00350 0.00807 0.00747
Al2 -0.00341 -0.00219 0.00139
Al3 0.00142 0.00083 -0.01272
Al4 0.00139 -0.00416 -0.00030
Al5 0.00074 -0.00634 -0.00233
Al6 0.00124 -0.00282 0.00115
Al7 0.00022 0.00027 0.01509
Al8 0.00131 0.00794 0.00019
Al9 0.00135 -0.00169 -0.00913
Al10 0.00229 0.00142 0.00158
Al11 -0.00076 -0.00348 -0.00042
Al12 0.00137 -0.00119 0.00424
S1 -0.00017 0.00128 -0.00059
S2 -0.00632 -0.01058 -0.00040
S3 -0.00003 -0.00009 0.00110
S4 0.01903 -0.02163 -0.00739
S5 -0.00076 0.00043 -0.00017
S6 -0.00106 0.00424 0.00009
S7 -0.00095 -0.00239 0.00067
S8 0.01674 -0.02692 0.01000
S9 0.00108 -0.00103 -0.00016
S10 -0.00956 -0.01344 -0.00421
S11 -0.00017 0.00002 -0.00032
S12 0.00022 0.00444 -0.00001
Cl1 0.00253 -0.00131 0.00045
Cl2 0.00186 -0.00533 0.00474
Cl3 -0.00250 0.00328 0.00131
Cl4 0.00030 0.00172 0.00178
Cl5 0.00048 0.00167 -0.00125
Cl6 0.00026 -0.00016 -0.00234
Cl7 -0.00177 0.00082 -0.00024
Cl8 0.00145 -0.00846 -0.00599
Cl9 0.00052 0.00063 0.00077
Cl10 0.00323 0.00168 -0.00353
Cl11 -0.00131 -0.00125 0.00038
Cl12 0.00136 0.00433 -0.00011
Ca1 0.00312 0.00759 0.00526
Ca2 -0.00071 -0.00187 0.00008
Ca3 0.00097 0.00213 0.00190
Ca4 -0.00045 -0.00401 0.00068
Ca5 -0.00202 -0.01366 0.00175
Ca6 0.00355 0.00065 0.00249
Ca7 0.00365 -0.00676 -0.00455
Ca8 -0.00112 -0.00266 0.00007
Ca9 -0.00294 -0.01379 -0.00260
Ca10 -0.00002 0.00080 0.00042
Ca11 -0.02852 0.09773 -0.00419
Ca12 0.00056 0.00188 0.00153

Ca11 moved by -0.00206 -0.00226 0.01468
O1 -0.00265 0.00094 0.00044
O2 0.00142 0.00027 -0.00799
O3 0.00442 0.00095 -0.00617
O4 0.00183 0.00224 -0.00131
O5 -0.00386 -0.00084 -0.00284
O6 -0.00079 -0.00015 -0.00111
O7 -0.00126 0.00471 0.00051
O8 -0.00035 -0.00242 -0.00353
O9 0.00070 0.00158 -0.00240
O10 -0.00063 -0.00088 -0.00043
O11 0.00099 -0.00089 -0.00058
O12 -0.00320 0.00172 -0.00255
Al1 -0.00934 -0.00224 0.00661
Al2 -0.00281 -0.00189 0.00279
Al3 -0.00249 0.00193 0.00262
Al4 0.00141 -0.00109 0.00359
Al5 0.00151 -0.00229 -0.00148
Al6 0.00166 0.00019 0.00530
Al7 0.00738 -0.00961 0.00873
Al8 0.00182 0.00643 0.00765
Al9 0.00153 0.00326 0.00022
Al10 0.00214 -0.00251 0.00563
Al11 -0.00072 -0.00030 -0.00033
Al12 0.00073 -0.00109 0.00458
S1 -0.00040 0.00115 -0.00178
S2 -0.00695 -0.00518 0.00999
S3 -0.00002 -0.00048 -0.00114
S4 -0.00695 0.00712 0.01110
S5 -0.00094 -0.00034 -0.00252
S6 -0.00023 -0.00053 -0.00009
S7 -0.00120 -0.00126 -0.00214
S8 0.00667 -0.01304 0.01422
S9 0.00089 -0.00027 -0.00254
S10 0.00171 0.00199 0.00893
S11 -0.00001 0.00007 -0.00146
S12 -0.00004 0.00144 0.00166
Cl1 0.00270 -0.00104 -0.00190
Cl2 0.01198 0.00056 0.02471
Cl3 -0.00281 0.00108 0.00180
Cl4 0.00009 0.00223 0.00438
Cl5 0.00049 0.00106 -0.00267
Cl6 0.00020 0.00016 -0.00303
Cl7 -0.00193 0.00048 -0.00120
Cl8 -0.00779 0.00048 0.01220
Cl9 0.00064 0.00005 -0.00052
Cl10 0.00330 0.00417 0.00041
Cl11 -0.00166 -0.00081 -0.00132
Cl12 0.00170 0.00171 0.00095
Ca1 -0.00237 -0.00588 -0.01321
Ca2 -0.00068 -0.00105 0.00213
Ca3 0.00049 -0.00444 0.00493
Ca4 -0.00062 -0.00162 0.00184
Ca5 0.00119 -0.00417 -0.00395
Ca6 0.00365 0.00042 0.00457
Ca7 -0.00176 0.00169 -0.01113
Ca8 -0.00134 -0.00173 0.00231
Ca9 -0.00136 -0.00118 -0.00864
Ca10 0.00011 -0.00009 0.00288
Ca11 0.00335 0.01780 -0.07222
Ca12 0.00048 0.00153 0.00447

Ca11 moved by 0.00206 0.00226 -0.01468
O1 -0.00300 0.00020 0.00266
O2 -0.00134 -0.00152 0.00786
O3 0.00176 0.00381 -0.00214
O4 0.00221 0.00137 0.00086
O5 -0.00207 0.00135 0.00059
O6 0.00019 -0.00152 0.00101
O7 -0.00177 0.00025 0.00464
O8 -0.00024 0.00102 -0.00001
O9 -0.00100 -0.00209 0.00244
O10 -0.00120 0.00036 0.00100
O11 0.00122 -0.00061 0.00060
O12 -0.00026 0.00070 0.00293
Al1 0.00368 0.00383 -0.00512
Al2 -0.00189 0.00127 -0.00388
Al3 0.00122 -0.00361 -0.00247
Al4 0.00193 -0.00104 -0.00078
Al5 0.00125 0.00143 -0.00461
Al6 0.00066 -0.00152 0.00068
Al7 -0.00046 0.00615 -0.00917
Al8 0.00022 -0.00005 -0.00607
Al9 -0.00063 -0.00105 -0.00177
Al10 0.00066 -0.00390 -0.00172
Al11 -0.00166 0.00067 -0.00164
Al12 0.00050 0.00161 -0.00231
S1 -0.00003 0.00117 0.00225
S2 0.00715 0.00450 -0.01081
S3 -0.00005 -0.00044 0.00193
S4 0.00813 -0.00676 -0.01234
S5 -0.00073 0.00035 0.00075
S6 0.00015 -0.00215 -0.00036
S7 -0.00041 -0.00199 0.00388
S8 -0.00756 0.01123 -0.01369
S9 0.00130 -0.00042 0.00190
S10 -0.00126 -0.00352 -0.00815
S11 -0.00026 -0.00025 0.00274
S12 -0.00097 -0.00043 -0.00047
Cl1 0.00131 -0.00033 0.00377
Cl2 -0.01251 -0.00295 -0.01999
Cl3 -0.00208 0.00188 -0.00243
Cl4 0.00069 -0.00221 0.00203
Cl5 0.00045 0.00159 -0.00080
Cl6 0.00057 -0.00180 -0.00095
Cl7 -0.00192 0.00021 0.00061
Cl8 0.00702 0.00013 -0.01744
Cl9 0.00046 0.00089 0.00169
Cl10 -0.00020 -0.00528 -0.00119
Cl11 -0.00034 -0.00116 0.00329
Cl12 0.00087 0.00074 -0.00337
Ca1 0.00194 0.00814 0.01027
Ca2 -0.00058 -0.00119 -0.00149
Ca3 -0.00053 0.00849 -0.01032
Ca4 -0.00025 -0.00056 0.00169
Ca5 0.00215 0.00167 0.00541
Ca6 0.00326 0.00056 0.00028
Ca7 0.00075 -0.00437 0.00930
Ca8 -0.00107 -0.00210 -0.00140
Ca9 -0.00369 0.00307 0.00407
Ca10 -0.00003 0.00050 -0.00298
Ca11 -0.00239 -0.01516 0.07078
Ca12 0.00065 0.00088 -0.00207

Ca12 moved by 0.01500 0.00000 0.00000
O1 -0.00156 0.00013 0.00118
O2 -0.00037 -0.00096 -0.00149
O3 0.00284 0.00210 -0.00364
O4 -0.00066 0.00045 -0.00303
O5 -0.00150 0.00087 -0.00279
O6 0.00046 0.00115 0.00415
O7 0.00075 0.00285 -0.00032
O8 -0.00078 -0.00008 -0.00209
O9 -0.00499 -0.00062 0.00104
O10 -0.00078 -0.00044 0.00024
O11 0.00076 -0.00031 0.00022
O12 0.00015 -0.00126 0.00249
Al1 -0.00202 0.00111 0.00078
Al2 0.00306 -0.00118 0.00893
Al3 -0.00041 -0.00049 0.00010
Al4 0.00160 0.00095 0.00228
Al5 -0.00128 -0.00037 -0.00295
Al6 0.00041 -0.00134 0.00210
Al7 0.00147 -0.00226 0.00001
Al8 0.00276 0.00212 0.00444
Al9 0.00049 0.00055 -0.00063
Al10 -0.00005 -0.00127 0.00144
Al11 0.00090 -0.00097 -0.00133
Al12 0.00179 0.00329 -0.01005
S1 0.01748 0.01557 0.01299
S2 -0.00015 -0.00058 -0.00044
S3 -0.00063 -0.00238 0.00141
S4 0.00049 0.00024 -0.00074
S5 -0.00080 0.00196 0.00010
S6 0.00018 -0.00130 -0.00030
S7 0.00228 -0.00153 0.00035
S8 -0.00008 -0.00111 0.00037
S9 0.00013 -0.00133 0.00045
S10 0.00023 -0.00070 0.00033
S11 0.02418 -0.01192 -0.01939
S12 -0.00070 0.00067 0.00064
Cl1 0.01416 -0.00460 -0.01176
Cl2 -0.00150 -0.00118 0.00150
Cl3 -0.00264 0.00155 -0.00070
Cl4 0.00011 0.00001 0.00286
Cl5 -0.00023 -0.00043 -0.00121
Cl6 -0.00049 -0.00183 -0.00223
Cl7 -0.00209 0.00080 -0.00023
Cl8 0.00023 -0.00003 -0.00244
Cl9 0.00747 -0.00348 0.00573
Cl10 0.00127 -0.00011 0.00023
Cl11 0.01222 0.01245 0.01039
Cl12 0.00125 0.00115 -0.00128
Ca1 -0.00080 0.00096 -0.00124
Ca2 0.00796 -0.00336 -0.00018
Ca3 0.00857 -0.00013 -0.00246
Ca4 0.00018 -0.00037 0.00180
Ca5 0.00182 -0.00119 0.00108
Ca6 0.00114 0.00315 -0.00064
Ca7 -0.00081 -0.00101 -0.00068
Ca8 -0.00456 -0.00294 -0.00153
Ca9 -0.00225 0.00069 -0.00237
Ca10 0.02788 -0.00457 0.00456
Ca11 0.00110 0.00180 -0.00015
Ca12 -0.11564 0.00112 0.00406

Ca12 moved by -0.01500 0.00000 0.00000
O1 -0.00409 0.00099 0.00193
O2 0.00048 -0.00023 0.00124
O3 0.00336 0.00263 -0.00464
O4 0.00470 0.00318 0.00262
O5 -0.00448 -0.00041 0.00056
O6 -0.00104 -0.00284 -0.00425
O7 -0.00379 0.00215 0.00547
O8 0.00021 -0.00137 -0.00141
O9 0.00470 0.00010 -0.00098
O10 -0.00104 -0.00007 0.00039
O11 0.00144 -0.00119 -0.00017
O12 -0.00364 0.00372 -0.00211
Al1 -0.00382 0.00041 0.00072
Al2 -0.00768 0.00058 -0.01002
Al3 -0.00091 -0.00114 -0.00005
Al4 0.00174 -0.00310 0.00050
Al5 0.00406 -0.00047 -0.00316
Al6 0.00192 0.00003 0.00384
Al7 0.00560 -0.00141 -0.00041
Al8 -0.00069 0.00434 -0.00284
Al9 0.00046 0.00169 -0.00104
Al10 0.00288 -0.00514 0.00246
Al11 -0.00329 0.00133 -0.00066
Al12 -0.00064 -0.00276 0.01234
S1 -0.01708 -0.01258 -0.01165
S2 0.00000 -0.00035 -0.00031
S3 0.00055 0.00145 -0.00060
S4 0.00055 0.00026 -0.00048
S5 -0.00087 -0.00196 -0.00185
S6 -0.00026 -0.00138 -0.00015
S7 -0.00388 -0.00172 0.00143
S8 -0.00056 -0.00112 0.00028
S9 0.00205 0.00067 -0.00111
S10 0.00022 -0.00083 0.00043
S11 -0.02560 0.01232 0.02190
S12 -0.00031 0.00035 0.00053
Cl1 -0.00927 0.00277 0.01283
Cl2 0.00012 -0.00114 0.00225
Cl3 -0.00225 0.00142 0.00004
Cl4 0.00068 0.00001 0.00353
Cl5 0.00117 0.00305 -0.00225
Cl6 0.00125 0.00018 -0.00174
Cl7 -0.00176 -0.00011 -0.00036
Cl8 -0.00038 0.00042 -0.00323
Cl9 -0.00643 0.00464 -0.00463
Cl10 0.00180 -0.00107 -0.00102
Cl11 -0.01489 -0.01519 -0.00895
Cl12 0.00132 0.00129 -0.00116
Ca1 0.00040 0.00132 -0.00157
Ca2 -0.00920 0.00117 0.00080
Ca3 -0.00863 0.00423 -0.00302
Ca4 -0.00104 -0.00180 0.00174
Ca5 0.00154 -0.00129 0.00042
Ca6 0.00580 -0.00215 0.00548
Ca7 -0.00022 -0.00169 -0.00109
Ca8 0.00212 -0.00093 0.00242
Ca9 -0.00280 0.00115 -0.00214
Ca10 -0.02764 0.00477 -0.00455
Ca11 0.00038 0.00161 -0.00010
Ca12 0.11668 0.00122 -0.00250

Ca12 moved by -0.00317 0.01466 0.00001
O1 -0.00258 -0.00094 0.00075
O2 0.00116 0.00233 0.00452
O3 0.00298 0.00322 -0.00288
O4 0.00194 0.00007 -0.00189
O5 -0.00515 -0.00250 0.00303
O6 -0.00072 -0.00214 -0.00281
O7 -0.00079 0.00386 0.00031
O8 0.00058 -0.00450 -0.00003
O9 0.00100 0.00336 -0.00500
O10 -0.00099 -0.00203 -0.00029
O11 0.00109 -0.00253 -0.00044
O12 -0.00376 0.00589 -0.00023
Al1 -0.00462 -0.00275 0.00074
Al2 -0.00401 -0.00013 0.00568
Al3 -0.00154 0.00016 -0.00103
Al4 0.00149 0.00127 0.00295
Al5 0.00207 0.00045 -0.00109
Al6 0.00152 0.00253 0.00470
Al7 0.00453 -0.00531 -0.00095
Al8 0.00012 0.00766 -0.01002
Al9 0.00088 0.00391 -0.00152
Al10 0.00350 -0.00579 -0.00211
Al11 -0.00112 0.00174 0.00058
Al12 0.00222 -0.00310 0.00969
S1 0.01016 0.01039 0.00672
S2 0.00019 0.00030 -0.00031
S3 -0.00042 -0.00270 -0.00074
S4 0.00055 0.00007 -0.00050
S5 -0.00033 -0.00482 -0.00326
S6 0.00001 -0.00185 -0.00084
S7 -0.00291 0.00439 0.00242
S8 -0.00047 -0.00043 0.00035
S9 0.00138 -0.00024 0.00174
S10 0.00022 -0.00111 0.00054
S11 -0.01821 0.00974 0.01340
S12 -0.00059 0.00018 0.00011
Cl1 -0.00682 0.00426 0.00977
Cl2 -0.00036 -0.00025 0.00057
Cl3 -0.00223 0.00126 0.00079
Cl4 0.00069 -0.00112 0.00261
Cl5 -0.00037 -0.00096 -0.00054
Cl6 0.00006 -0.00414 -0.00177
Cl7 -0.00115 -0.00306 -0.00088
Cl8 -0.00028 0.00115 -0.00297
Cl9 -0.00718 0.01579 -0.01106
Cl10 0.00118 -0.00131 -0.00171
Cl11 0.00965 0.01233 0.00951
Cl12 0.00133 0.00082 -0.00083
Ca1 -0.00017 0.00077 -0.00051
Ca2 -0.00537 0.00419 0.00363
Ca3 -0.00045 0.00563 0.00281
Ca4 -0.00087 0.00271 0.00063
Ca5 0.00142 -0.00140 0.00029
Ca6 0.00616 0.01097 0.00247
Ca7 -0.00011 -0.00210 -0.00175
Ca8 0.00187 0.00966 0.00217
Ca9 -0.00276 0.00216 -0.00150
Ca10 -0.01002 -0.00845 -0.00763
Ca11 0.00091 0.00106 0.00015
Ca12 0.02550 -0.06860 -0.02659

Ca12 moved by 0.00317 -0.01466 -0.00001
O1 -0.00307 0.00210 0.00236
O2 -0.00106 -0.00355 -0.00483
O3 0.00322 0.00151 -0.00539
O4 0.00211 0.00358 0.00149
O5 -0.00081 0.00298 -0.00529
O6 0.00014 0.00047 0.00275
O7 -0.00227 0.00112 0.00490
O8 -0.00116 0.00306 -0.00348
O9 -0.00128 -0.00389 0.00508
O10 -0.00083 0.00153 0.00092
O11 0.00112 0.00105 0.00048
O12 0.00029 -0.00348 0.00062
Al1 -0.00120 0.00430 0.00074
Al2 -0.00069 -0.00048 -0.00686
Al3 0.00024 -0.00179 0.00109
Al4 0.00186 -0.00345 -0.00016
Al5 0.00071 -0.00132 -0.00505
Al6 0.00082 -0.00386 0.00127
Al7 0.00252 0.00168 0.00055
Al8 0.00197 -0.00128 0.01171
Al9 0.00006 -0.00169 -0.00013
Al10 -0.00071 -0.00060 0.00603
Al11 -0.00127 -0.00139 -0.00258
Al12 -0.00101 0.00365 -0.00748
S1 -0.01052 -0.00817 -0.00617
S2 -0.00034 -0.00122 -0.00043
S3 0.00035 0.00179 0.00153
S4 0.00049 0.00043 -0.00072
S5 -0.00134 0.00482 0.00147
S6 -0.00010 -0.00083 0.00040
S7 0.00154 -0.00827 -0.00019
S8 -0.00017 -0.00180 0.00030
S9 0.00081 -0.00046 -0.00238
S10 0.00023 -0.00042 0.00021
S11 0.01765 -0.01001 -0.01183
S12 -0.00041 0.00084 0.00108
Cl1 0.01113 -0.00565 -0.00816
Cl2 -0.00102 -0.00207 0.00318
Cl3 -0.00266 0.00170 -0.00143
Cl4 0.00010 0.00113 0.00379
Cl5 0.00129 0.00361 -0.00292
Cl6 0.00070 0.00248 -0.00219
Cl7 -0.00269 0.00375 0.00030
Cl8 0.00012 -0.00075 -0.00271
Cl9 0.00761 -0.01356 0.01145
Cl10 0.00189 0.00013 0.00091
Cl11 -0.01207 -0.01447 -0.00779
Cl12 0.00124 0.00162 -0.00161
Ca1 -0.00023 0.00151 -0.00229
Ca2 0.00404 -0.00646 -0.00296
Ca3 0.00036 -0.00150 -0.00827
Ca4 0.00000 -0.00487 0.00290
Ca5 0.00194 -0.00107 0.00119
Ca6 0.00069 -0.01007 0.00236
Ca7 -0.00091 -0.00060 -0.00002
Ca8 -0.00425 -0.01340 -0.00128
Ca9 -0.00229 -0.00032 -0.00300
Ca10 0.01017 0.00897 0.00749
Ca11 0.00057 0.00235 -0.00039
Ca12 -0.02359 0.07063 0.02942

Ca12 moved by -0.00206 -0.00226 0.01468
O1 -0.00289 -0.00054 0.00072
O2 -0.00070 -0.00084 -0.00364
O3 0.00379 0.00339 -0.00590
O4 0.00208 -0.00008 -0.00196
O5 -0.00195 0.00247 -0.00412
O6 -0.00047 -0.00312 -0.00396
O7 -0.00130 0.00176 -0.00063
O8 -0.00106 0.00093 -0.00390
O9 0.00101 0.00088 -0.00383
O10 -0.00101 -0.00035 -0.00079
O11 0.00146 -0.00112 -0.00106
O12 -0.00185 0.00259 -0.00360
Al1 -0.00271 -0.00015 0.00518
Al2 -0.00221 0.00173 0.00507
Al3 -0.00056 -0.00143 0.00331
Al4 0.00199 0.00079 0.00155
Al5 0.00207 0.00168 0.00064
Al6 0.00044 -0.00063 0.00310
Al7 0.00407 -0.00169 0.00578
Al8 0.00160 0.00023 0.00826
Al9 0.00022 0.00037 0.00239
Al10 -0.00102 -0.00593 0.00507
Al11 -0.00169 0.00166 0.00252
Al12 -0.00141 0.00015 0.01122
S1 0.01173 0.00772 0.01240
S2 -0.00023 -0.00051 -0.00294
S3 0.00020 -0.00135 0.00269
S4 0.00066 0.00013 -0.00294
S5 -0.00103 0.00109 0.00170
S6 -0.00005 -0.00184 -0.00217
S7 0.00105 -0.00476 0.00591
S8 -0.00005 -0.00109 -0.00259
S9 0.00146 0.00097 0.00088
S10 0.00030 -0.00108 -0.00204
S11 -0.02628 0.01087 0.02438
S12 -0.00053 0.00053 -0.00141
Cl1 -0.00879 0.00344 0.01692
Cl2 -0.00060 -0.00105 -0.00055
Cl3 -0.00239 0.00154 -0.00173
Cl4 0.00065 -0.00057 0.00208
Cl5 0.00157 0.00288 -0.00002
Cl6 0.00047 -0.00205 -0.00104
Cl7 -0.00212 0.00118 0.00124
Cl8 0.00014 0.00050 -0.00509
Cl9 0.00377 -0.00661 0.01348
Cl10 0.00129 -0.00146 -0.00247
Cl11 0.00470 0.00381 0.00856
Cl12 0.00108 0.00112 -0.00238
Ca1 -0.00006 0.00196 0.00204
Ca2 0.00109 0.00263 -0.00927
Ca3 -0.00241 0.00637 0.00203
Ca4 -0.00046 -0.00179 0.00292
Ca5 0.00184 -0.00128 0.00286
Ca6 0.00114 -0.00109 -0.00415
Ca7 -0.00037 -0.00205 0.00206
Ca8 -0.00278 -0.00548 -0.00578
Ca9 -0.00278 0.00148 0.00013
Ca10 -0.00058 -0.00274 -0.01399
Ca11 0.00054 0.00141 0.00303
Ca12 0.01994 -0.01556 -0.06619

Ca12 moved by 0.00206 0.00226 -0.01468
O1 -0.00277 0.00167 0.00241
O2 0.00080 -0.00035 0.00337
O3 0.00240 0.00134 -0.00237
O4 0.00197 0.00371 0.00156
O5 -0.00403 -0.00199 0.00190
O6 -0.00011 0.00144 0.00390
O7 -0.00177 0.00321 0.00582
O8 0.00049 -0.00237 0.00040
O9 -0.00128 -0.00141 0.00392
O10 -0.00081 -0.00015 0.00143
O11 0.00075 -0.00038 0.00112
O12 -0.00161 -0.00014 0.00398
Al1 -0.00312 0.00168 -0.00370
Al2 -0.00245 -0.00234 -0.00625
Al3 -0.00075 -0.00020 -0.00327
Al4 0.00135 -0.00295 0.00121
Al5 0.00071 -0.00252 -0.00677
Al6 0.00189 -0.00069 0.00284
Al7 0.00300 -0.00197 -0.00616
Al8 0.00048 0.00620 -0.00663
Al9 0.00071 0.00186 -0.00407
Al10 0.00382 -0.00050 -0.00117
Al11 -0.00070 -0.00130 -0.00453
Al12 0.00254 0.00042 -0.00898
S1 -0.01199 -0.00528 -0.01195
S2 0.00008 -0.00041 0.00220
S3 -0.00027 0.00043 -0.00189
S4 0.00038 0.00037 0.00173
S5 -0.00064 -0.00109 -0.00346
S6 -0.00004 -0.00084 0.00173
S7 -0.00251 0.00114 -0.00389
S8 -0.00059 -0.00115 0.00325
S9 0.00074 -0.00165 -0.00151
S10 0.00014 -0.00044 0.00280
S11 0.02489 -0.01051 -0.02243
S12 -0.00047 0.00049 0.00260
Cl1 0.01354 -0.00520 -0.01548
Cl2 -0.00077 -0.00126 0.00430
Cl3 -0.00249 0.00142 0.00108
Cl4 0.00014 0.00058 0.00431
Cl5 -0.00065 -0.00025 -0.00345
Cl6 0.00029 0.00040 -0.00294
Cl7 -0.00173 -0.00050 -0.00183
Cl8 -0.00030 -0.00009 -0.00056
Cl9 -0.00291 0.00798 -0.01243
Cl10 0.00178 0.00028 0.00167
Cl11 -0.00668 -0.00574 -0.00648
Cl12 0.00149 0.00132 -0.00005
Ca1 -0.00035 0.00030 -0.00486
Ca2 -0.00235 -0.00489 0.00992
Ca3 0.00235 -0.00227 -0.00748
Ca4 -0.00040 -0.00038 0.00062
Ca5 0.00152 -0.00119 -0.00137
Ca6 0.00577 0.00209 0.00896
Ca7 -0.00066 -0.00063 -0.00384
Ca8 0.00036 0.00163 0.00669
Ca9 -0.00227 0.00037 -0.00464
Ca10 0.00060 0.00319 0.01383
Ca11 0.00095 0.00199 -0.00329
Ca12 -0.01845 0.01757 0.06813
```

### The stretched cell

Its vectors, as rows in Å, are:

```
 7.4034   0.0006   0.0011
-2.4125  11.1349  -0.0006
-2.1516  -2.3763  15.4556
```

It returned this stress in GPa, positive in tension:

```
 0.4294  -0.0011  -0.0030
-0.0011   0.4296   0.0009
-0.0030   0.0009   0.4313
```

So its pressure is -0.4299 GPa from the relaxed cell's -0.0002, at a volume +1.20% from it. The largest force left on an atom is 5.8 meV/Å. Its displaced cells returned these forces in eV/Å, with the shifts in Å:

```
at rest
O1 -0.00289 0.00046 0.00148
O2 0.00005 -0.00064 -0.00009
O3 0.00330 0.00244 -0.00403
O4 0.00209 0.00188 -0.00023
O5 -0.00297 0.00016 -0.00118
O6 -0.00034 -0.00086 0.00001
O7 -0.00145 0.00253 0.00266
O8 -0.00022 -0.00064 -0.00178
O9 -0.00018 -0.00029 0.00004
O10 -0.00097 -0.00030 0.00033
O11 0.00122 -0.00068 0.00006
O12 -0.00171 0.00128 0.00014
Al1 -0.00289 0.00069 0.00057
Al2 -0.00232 -0.00041 -0.00044
Al3 -0.00058 -0.00087 0.00000
Al4 0.00164 -0.00112 0.00144
Al5 0.00138 -0.00049 -0.00303
Al6 0.00121 -0.00071 0.00308
Al7 0.00363 -0.00193 -0.00028
Al8 0.00104 0.00310 0.00079
Al9 0.00047 0.00106 -0.00094
Al10 0.00142 -0.00322 0.00187
Al11 -0.00117 0.00018 -0.00104
Al12 0.00062 0.00013 0.00122
S1 -0.00034 0.00118 -0.00004
S2 -0.00008 -0.00034 -0.00012
S3 0.00003 -0.00030 0.00018
S4 0.00038 0.00017 -0.00040
S5 -0.00097 -0.00001 -0.00106
S6 0.00006 -0.00118 -0.00013
S7 -0.00088 -0.00152 0.00077
S8 -0.00050 -0.00106 0.00053
S9 0.00090 -0.00038 -0.00041
S10 0.00024 -0.00061 0.00059
S11 -0.00009 0.00000 0.00041
S12 -0.00054 0.00049 0.00081
Cl1 0.00175 -0.00039 0.00057
Cl2 -0.00056 -0.00101 0.00201
Cl3 -0.00219 0.00116 0.00007
Cl4 0.00008 0.00000 0.00285
Cl5 0.00036 0.00118 -0.00186
Cl6 0.00060 -0.00082 -0.00175
Cl7 -0.00168 0.00064 -0.00055
Cl8 0.00011 0.00005 -0.00235
Cl9 0.00035 0.00062 0.00010
Cl10 0.00128 -0.00088 -0.00014
Cl11 -0.00097 -0.00093 0.00096
Cl12 0.00125 0.00118 -0.00120
Ca1 -0.00021 0.00122 -0.00142
Ca2 -0.00063 -0.00110 0.00034
Ca3 0.00003 0.00192 -0.00281
Ca4 -0.00052 -0.00097 0.00185
Ca5 0.00161 -0.00122 0.00070
Ca6 0.00324 0.00048 0.00227
Ca7 -0.00054 -0.00131 -0.00087
Ca8 -0.00118 -0.00199 0.00046
Ca9 -0.00222 0.00093 -0.00202
Ca10 0.00011 0.00019 -0.00001
Ca11 0.00075 0.00169 -0.00016
Ca12 0.00060 0.00117 0.00117

O1 moved by 0.01500 0.00000 0.00000
O1 -0.37057 0.01865 0.02600
O2 0.00012 -0.00192 -0.00024
O3 0.00230 0.00365 -0.00374
O4 0.03612 -0.00975 0.00677
O5 -0.00010 -0.00045 -0.00143
O6 0.01733 0.01701 -0.00606
O7 -0.00643 -0.00359 0.00575
O8 -0.00382 -0.00914 -0.00255
O9 0.00258 -0.00158 0.00120
O10 0.01453 0.01470 0.00855
O11 0.02596 -0.00871 -0.00794
O12 -0.00190 0.00245 0.00059
Al1 -0.00255 0.00089 -0.00005
Al2 -0.00356 0.01274 0.00121
Al3 0.00780 -0.00525 -0.00087
Al4 0.15095 0.03285 -0.01845
Al5 0.04219 0.01209 -0.01821
Al6 0.10977 -0.06726 0.01509
Al7 0.00526 -0.00078 -0.00101
Al8 -0.00043 0.00639 0.00033
Al9 -0.01126 0.00664 -0.00048
Al10 -0.00010 -0.00452 0.00157
Al11 -0.01999 -0.00441 -0.00315
Al12 -0.00269 -0.00593 -0.00340
S1 0.00009 -0.00175 -0.00287
S2 -0.00014 -0.00018 0.00017
S3 0.01017 0.00601 -0.01544
S4 -0.00024 0.00025 -0.00041
S5 0.00812 -0.00845 0.01389
S6 -0.00923 0.00078 0.00060
S7 -0.00087 -0.00294 0.00134
S8 -0.00084 -0.00089 0.00056
S9 0.00104 0.00027 -0.00022
S10 0.00143 -0.00107 0.00046
S11 0.00098 0.00075 0.00182
S12 0.00064 0.00082 0.00044
Cl1 0.00176 -0.00067 0.00029
Cl2 -0.00051 -0.00098 0.00190
Cl3 -0.00216 0.00121 -0.00014
Cl4 0.00021 -0.00001 0.00268
Cl5 0.00045 0.00108 -0.00270
Cl6 0.00041 -0.00041 -0.00251
Cl7 -0.00090 0.00046 0.00114
Cl8 0.00010 0.00003 -0.00245
Cl9 0.00016 0.00091 0.00029
Cl10 0.00118 -0.00093 -0.00019
Cl11 -0.00088 -0.00094 0.00096
Cl12 0.00131 0.00105 -0.00105
Ca1 -0.00025 0.00125 -0.00129
Ca2 -0.00570 -0.00102 0.00044
Ca3 -0.00007 0.00180 -0.00246
Ca4 -0.00130 -0.00133 0.00221
Ca5 0.00127 -0.00148 0.00037
Ca6 -0.00136 0.00026 0.00238
Ca7 -0.00040 -0.00140 -0.00059
Ca8 0.00402 -0.00228 0.00045
Ca9 -0.00212 0.00088 -0.00096
Ca10 -0.00048 0.00086 0.00001
Ca11 0.00082 0.00157 0.00001
Ca12 0.00181 0.00169 0.00136

O1 moved by -0.01500 0.00000 0.00000
O1 0.35531 -0.03101 -0.01795
O2 -0.00002 0.00065 0.00008
O3 0.00429 0.00124 -0.00430
O4 -0.03120 0.01317 -0.00714
O5 -0.00580 0.00082 -0.00094
O6 -0.01807 -0.01909 0.00623
O7 0.00344 0.00877 -0.00044
O8 0.00346 0.00773 -0.00100
O9 -0.00297 0.00096 -0.00112
O10 -0.01640 -0.01502 -0.00778
O11 -0.02394 0.00760 0.00825
O12 -0.00150 0.00010 -0.00031
Al1 -0.00321 0.00049 0.00117
Al2 -0.00098 -0.01338 -0.00209
Al3 -0.00887 0.00351 0.00084
Al4 -0.13275 -0.03001 0.01855
Al5 -0.03892 -0.01273 0.01176
Al6 -0.11375 0.07348 -0.01056
Al7 0.00195 -0.00313 0.00045
Al8 0.00247 -0.00018 0.00123
Al9 0.01220 -0.00463 -0.00146
Al10 0.00294 -0.00194 0.00218
Al11 0.01763 0.00484 0.00088
Al12 0.00389 0.00623 0.00586
S1 -0.00079 0.00409 0.00278
S2 -0.00003 -0.00049 -0.00039
S3 -0.01008 -0.00655 0.01564
S4 0.00099 0.00007 -0.00038
S5 -0.01001 0.00847 -0.01612
S6 0.00935 -0.00304 -0.00127
S7 -0.00089 -0.00011 0.00021
S8 -0.00015 -0.00120 0.00050
S9 0.00077 -0.00102 -0.00062
S10 -0.00094 -0.00013 0.00076
S11 -0.00114 -0.00075 -0.00102
S12 -0.00172 0.00014 0.00124
Cl1 0.00174 -0.00010 0.00084
Cl2 -0.00061 -0.00103 0.00211
Cl3 -0.00222 0.00112 0.00026
Cl4 -0.00006 0.00000 0.00301
Cl5 0.00026 0.00129 -0.00103
Cl6 0.00078 -0.00123 -0.00099
Cl7 -0.00246 0.00082 -0.00225
Cl8 0.00013 0.00008 -0.00226
Cl9 0.00055 0.00033 -0.00009
Cl10 0.00139 -0.00085 -0.00010
Cl11 -0.00106 -0.00092 0.00095
Cl12 0.00120 0.00131 -0.00137
Ca1 -0.00016 0.00120 -0.00154
Ca2 0.00444 -0.00119 0.00026
Ca3 0.00014 0.00204 -0.00315
Ca4 0.00027 -0.00062 0.00152
Ca5 0.00200 -0.00102 0.00105
Ca6 0.00782 0.00071 0.00217
Ca7 -0.00069 -0.00123 -0.00115
Ca8 -0.00637 -0.00168 0.00048
Ca9 -0.00239 0.00103 -0.00305
Ca10 0.00070 -0.00048 -0.00002
Ca11 0.00067 0.00180 -0.00032
Ca12 -0.00061 0.00066 0.00098

O1 moved by -0.00318 0.01466 0.00000
O1 0.10494 -0.28282 0.11105
O2 -0.00116 0.00750 0.00184
O3 0.00415 0.00663 -0.00297
O4 -0.01948 0.00018 -0.00289
O5 -0.00523 0.00372 -0.00107
O6 0.01244 0.00411 -0.00461
O7 -0.00484 0.02799 -0.00600
O8 -0.00998 0.03222 0.00050
O9 -0.00124 0.00385 0.00021
O10 0.01166 0.00361 0.00590
O11 -0.00981 -0.00620 0.00562
O12 -0.00030 0.00637 0.00126
Al1 -0.00243 -0.00480 0.00066
Al2 0.00871 -0.00949 -0.00687
Al3 -0.00758 -0.00894 -0.01219
Al4 0.00371 0.04025 -0.00528
Al5 0.00776 0.08504 -0.05191
Al6 -0.09651 0.11852 -0.01876
Al7 0.00066 -0.01300 0.00253
Al8 0.00648 -0.00857 0.00361
Al9 -0.00035 -0.00102 -0.00542
Al10 0.00115 -0.00826 0.00141
Al11 0.00084 0.01278 0.00309
Al12 -0.00114 -0.00672 -0.00321
S1 -0.00237 0.00386 0.00583
S2 -0.00030 0.00076 -0.00045
S3 0.00382 -0.00428 -0.00353
S4 0.00039 -0.00025 0.00257
S5 -0.00968 0.00095 -0.01212
S6 0.00339 -0.00783 -0.01120
S7 -0.00092 0.00153 -0.00050
S8 -0.00007 0.00054 -0.00142
S9 0.00074 0.00155 -0.00085
S10 0.00068 -0.00018 0.00301
S11 0.00008 0.00068 0.00305
S12 -0.00075 -0.00080 -0.00064
Cl1 0.00165 0.00013 0.00087
Cl2 -0.00062 -0.00074 0.00196
Cl3 -0.00207 0.00104 -0.00075
Cl4 0.00003 -0.00024 0.00242
Cl5 0.00038 0.00054 -0.00248
Cl6 0.00075 -0.00042 -0.00245
Cl7 -0.00212 0.00086 -0.00260
Cl8 0.00019 0.00069 -0.00265
Cl9 0.00051 -0.00067 0.00004
Cl10 0.00143 -0.00115 -0.00036
Cl11 -0.00108 -0.00023 0.00089
Cl12 0.00116 0.00127 -0.00240
Ca1 -0.00028 0.00092 -0.00198
Ca2 0.00096 0.00466 0.00010
Ca3 0.00013 0.00148 -0.00230
Ca4 0.00002 -0.00043 0.00376
Ca5 0.00261 -0.00280 0.00298
Ca6 0.00467 -0.00280 0.00328
Ca7 -0.00099 -0.00172 0.00025
Ca8 -0.00263 -0.00021 0.00289
Ca9 -0.00350 0.00392 -0.00143
Ca10 0.00037 -0.00292 -0.00001
Ca11 0.00100 -0.00014 -0.00009
Ca12 -0.00004 -0.00054 -0.00023

O1 moved by 0.00318 -0.01466 0.00000
O1 -0.09738 0.28207 -0.11191
O2 0.00127 -0.00878 -0.00200
O3 0.00249 -0.00175 -0.00508
O4 0.02391 0.00366 0.00246
O5 -0.00076 -0.00340 -0.00129
O6 -0.01320 -0.00581 0.00471
O7 0.00201 -0.02355 0.01159
O8 0.00928 -0.03269 -0.00399
O9 0.00090 -0.00442 -0.00014
O10 -0.01354 -0.00429 -0.00522
O11 0.01216 0.00480 -0.00547
O12 -0.00314 -0.00383 -0.00099
Al1 -0.00339 0.00618 0.00045
Al2 -0.01357 0.00873 0.00605
Al3 0.00624 0.00718 0.01205
Al4 -0.00157 -0.04306 0.00835
Al5 -0.00712 -0.09101 0.05132
Al6 0.08920 -0.11291 0.02299
Al7 0.00666 0.00922 -0.00316
Al8 -0.00432 0.01470 -0.00195
Al9 0.00136 0.00316 0.00352
Al10 0.00169 0.00184 0.00236
Al11 -0.00316 -0.01243 -0.00521
Al12 0.00240 0.00697 0.00565
S1 0.00171 -0.00151 -0.00597
S2 0.00014 -0.00142 0.00024
S3 -0.00384 0.00359 0.00399
S4 0.00038 0.00058 -0.00333
S5 0.00772 -0.00108 0.00993
S6 -0.00329 0.00561 0.01061
S7 -0.00084 -0.00458 0.00201
S8 -0.00094 -0.00264 0.00252
S9 0.00107 -0.00231 0.00000
S10 -0.00020 -0.00104 -0.00182
S11 -0.00026 -0.00066 -0.00225
S12 -0.00033 0.00178 0.00227
Cl1 0.00185 -0.00091 0.00026
Cl2 -0.00051 -0.00128 0.00205
Cl3 -0.00232 0.00130 0.00088
Cl4 0.00012 0.00024 0.00328
Cl5 0.00033 0.00183 -0.00124
Cl6 0.00045 -0.00123 -0.00103
Cl7 -0.00124 0.00042 0.00150
Cl8 0.00003 -0.00059 -0.00205
Cl9 0.00019 0.00192 0.00016
Cl10 0.00113 -0.00063 0.00008
Cl11 -0.00087 -0.00164 0.00102
Cl12 0.00135 0.00110 -0.00002
Ca1 -0.00014 0.00153 -0.00086
Ca2 -0.00220 -0.00692 0.00057
Ca3 -0.00006 0.00238 -0.00332
Ca4 -0.00105 -0.00152 -0.00006
Ca5 0.00064 0.00030 -0.00159
Ca6 0.00181 0.00382 0.00127
Ca7 -0.00009 -0.00093 -0.00200
Ca8 0.00025 -0.00378 -0.00199
Ca9 -0.00098 -0.00201 -0.00258
Ca10 -0.00016 0.00330 0.00000
Ca11 0.00049 0.00352 -0.00023
Ca12 0.00125 0.00288 0.00259

O1 moved by -0.00204 -0.00226 0.01469
O1 0.06461 0.16057 -0.20921
O2 0.00023 -0.00336 -0.00302
O3 0.00397 0.00182 -0.00704
O4 0.00085 0.00389 -0.00866
O5 -0.00224 0.00050 -0.00430
O6 -0.01067 -0.01036 -0.00337
O7 0.00207 -0.00534 -0.00130
O8 0.00045 -0.00397 -0.00987
O9 -0.00057 -0.00104 -0.00331
O10 -0.00149 0.00025 -0.00671
O11 -0.00639 0.00572 -0.00408
O12 -0.00306 -0.00111 -0.00309
Al1 -0.00330 0.00200 0.00402
Al2 -0.00408 -0.00208 0.00850
Al3 -0.00066 -0.00308 0.00701
Al4 -0.03779 -0.02221 0.03893
Al5 -0.02591 -0.08359 0.09562
Al6 0.01048 -0.02534 0.03848
Al7 0.00424 0.00226 0.00259
Al8 0.00056 0.00596 0.00519
Al9 0.00208 -0.00219 0.00274
Al10 0.00217 -0.00165 0.00663
Al11 0.00475 -0.00122 0.00292
Al12 0.00201 0.00481 0.00947
S1 -0.00122 0.00388 -0.00109
S2 0.00038 -0.00142 -0.00117
S3 -0.01410 -0.00593 0.01411
S4 0.00067 0.00206 -0.00133
S5 0.01025 -0.00696 0.00678
S6 0.00188 -0.00929 0.04104
S7 -0.00124 -0.00274 -0.00072
S8 -0.00065 -0.00328 -0.00003
S9 0.00111 -0.00189 -0.00276
S10 -0.00037 0.00016 -0.00041
S11 -0.00047 0.00064 -0.00256
S12 -0.00085 0.00016 0.00079
Cl1 0.00153 -0.00005 0.00167
Cl2 -0.00067 -0.00123 0.00320
Cl3 -0.00217 0.00136 0.00235
Cl4 -0.00004 0.00018 0.00487
Cl5 0.00020 0.00138 0.00064
Cl6 0.00045 -0.00196 0.00065
Cl7 -0.00122 0.00046 0.00250
Cl8 0.00006 -0.00025 -0.00161
Cl9 0.00033 0.00191 0.00099
Cl10 0.00127 -0.00034 0.00154
Cl11 -0.00063 -0.00123 0.00185
Cl12 0.00102 0.00033 0.00245
Ca1 -0.00040 0.00086 -0.00284
Ca2 0.00039 -0.00708 -0.00160
Ca3 0.00012 0.00223 -0.00621
Ca4 -0.00117 -0.00120 -0.00367
Ca5 -0.00179 0.00460 -0.00261
Ca6 0.00315 0.00708 0.00069
Ca7 0.00011 0.00015 -0.00249
Ca8 -0.00180 -0.00266 -0.00554
Ca9 0.00226 -0.00386 -0.00625
Ca10 0.00041 0.00012 -0.00057
Ca11 0.00073 0.00210 -0.00124
Ca12 0.00016 0.00048 0.00043

O1 moved by 0.00204 0.00226 -0.01469
O1 -0.06987 -0.15073 0.20501
O2 -0.00011 0.00205 0.00283
O3 0.00264 0.00303 -0.00102
O4 0.00323 -0.00007 0.00815
O5 -0.00369 -0.00019 0.00194
O6 0.00993 0.00856 0.00335
O7 -0.00495 0.01040 0.00657
O8 -0.00084 0.00250 0.00633
O9 0.00020 0.00047 0.00338
O10 -0.00061 -0.00095 0.00732
O11 0.00877 -0.00703 0.00416
O12 -0.00036 0.00366 0.00336
Al1 -0.00248 -0.00061 -0.00285
Al2 -0.00058 0.00122 -0.00940
Al3 -0.00050 0.00142 -0.00691
Al4 0.04210 0.02011 -0.03545
Al5 0.02658 0.07446 -0.09632
Al6 -0.00746 0.02316 -0.03174
Al7 0.00299 -0.00611 -0.00312
Al8 0.00148 0.00030 -0.00364
Al9 -0.00110 0.00433 -0.00458
Al10 0.00066 -0.00476 -0.00289
Al11 -0.00703 0.00155 -0.00494
Al12 -0.00077 -0.00456 -0.00703
S1 0.00055 -0.00153 0.00102
S2 -0.00053 0.00074 0.00092
S3 0.01441 0.00544 -0.01396
S4 0.00009 -0.00171 0.00050
S5 -0.01233 0.00700 -0.00896
S6 -0.00166 0.00680 -0.04032
S7 -0.00051 -0.00032 0.00228
S8 -0.00034 0.00115 0.00107
S9 0.00069 0.00113 0.00194
S10 0.00085 -0.00138 0.00156
S11 0.00030 -0.00063 0.00338
S12 -0.00024 0.00082 0.00081
Cl1 0.00197 -0.00072 -0.00053
Cl2 -0.00045 -0.00079 0.00081
Cl3 -0.00221 0.00097 -0.00221
Cl4 0.00019 -0.00018 0.00084
Cl5 0.00051 0.00099 -0.00436
Cl6 0.00075 0.00032 -0.00414
Cl7 -0.00213 0.00083 -0.00359
Cl8 0.00016 0.00035 -0.00310
Cl9 0.00037 -0.00066 -0.00079
Cl10 0.00129 -0.00143 -0.00182
Cl11 -0.00132 -0.00063 0.00007
Cl12 0.00148 0.00202 -0.00483
Ca1 -0.00002 0.00158 0.00001
Ca2 -0.00166 0.00489 0.00227
Ca3 -0.00005 0.00161 0.00057
Ca4 0.00013 -0.00075 0.00736
Ca5 0.00499 -0.00699 0.00400
Ca6 0.00331 -0.00613 0.00385
Ca7 -0.00118 -0.00276 0.00076
Ca8 -0.00054 -0.00133 0.00647
Ca9 -0.00666 0.00569 0.00221
Ca10 -0.00020 0.00027 0.00054
Ca11 0.00076 0.00128 0.00093
Ca12 0.00104 0.00187 0.00191

O2 moved by 0.01500 0.00000 0.00000
O1 -0.00282 -0.00076 0.00147
O2 -0.34828 0.01851 -0.05093
O3 0.03677 -0.00998 -0.00484
O4 0.00088 0.00339 -0.00056
O5 0.01517 0.01902 0.00246
O6 0.00286 -0.00109 0.00015
O7 -0.00542 -0.00648 0.00284
O8 -0.00534 -0.00825 -0.00506
O9 0.02035 0.02036 -0.00705
O10 0.00186 -0.00170 -0.00086
O11 0.00074 0.00059 -0.00047
O12 0.02620 -0.00774 0.00549
Al1 0.12350 0.02548 0.03601
Al2 0.00683 -0.00610 0.00168
Al3 -0.00057 0.01233 -0.00180
Al4 0.00184 -0.00102 0.00204
Al5 -0.00011 0.00273 -0.00268
Al6 0.00318 0.00055 0.00405
Al7 0.10703 -0.06530 -0.01807
Al8 0.04243 0.01798 0.01723
Al9 -0.00288 -0.00433 0.00437
Al10 -0.01915 -0.00804 0.00616
Al11 -0.00242 -0.00137 -0.00085
Al12 -0.01268 0.00633 0.00127
S1 -0.00123 0.00119 -0.00070
S2 0.00370 0.00573 0.01277
S3 0.00014 -0.00031 -0.00003
S4 -0.00028 -0.00199 0.00235
S5 -0.00129 0.00031 -0.00118
S6 0.00000 -0.00235 -0.00071
S7 -0.00401 -0.00009 0.00776
S8 0.00333 -0.00817 -0.01090
S9 0.00382 -0.00085 -0.00225
S10 0.00116 0.00004 -0.00079
S11 0.00152 -0.00062 0.00024
S12 -0.00003 0.00117 0.00076
Cl1 0.00146 -0.00058 0.00105
Cl2 -0.00081 -0.00139 0.00262
Cl3 -0.00236 0.00176 0.00067
Cl4 0.00006 -0.00026 0.00322
Cl5 0.00034 0.00117 -0.00180
Cl6 0.00052 -0.00084 -0.00163
Cl7 -0.00157 0.00080 -0.00034
Cl8 0.00078 0.00052 -0.00266
Cl9 0.00035 0.00060 0.00015
Cl10 0.00119 -0.00088 -0.00011
Cl11 -0.00079 -0.00086 0.00099
Cl12 0.00136 0.00076 -0.00163
Ca1 -0.00163 0.00162 -0.00214
Ca2 -0.00080 -0.00108 0.00031
Ca3 0.00034 0.00203 -0.00345
Ca4 -0.00021 -0.00099 0.00153
Ca5 0.00533 -0.00210 0.00111
Ca6 0.00171 -0.00002 0.00171
Ca7 -0.00561 -0.00223 -0.00054
Ca8 -0.00100 -0.00213 0.00036
Ca9 -0.00170 0.00157 -0.00212
Ca10 0.00122 0.00052 0.00123
Ca11 0.00483 0.00065 0.00158
Ca12 0.00017 0.00224 0.00051

O2 moved by -0.01500 0.00000 0.00000
O1 -0.00296 0.00169 0.00148
O2 0.34095 -0.03116 0.04294
O3 -0.02950 0.01453 -0.00314
O4 0.00328 0.00040 0.00008
O5 -0.02119 -0.01906 -0.00494
O6 -0.00350 -0.00059 -0.00011
O7 0.00261 0.01140 0.00246
O8 0.00482 0.00710 0.00152
O9 -0.02055 -0.02053 0.00703
O10 -0.00383 0.00106 0.00151
O11 0.00171 -0.00194 0.00059
O12 -0.03013 0.01057 -0.00536
Al1 -0.11716 -0.02014 -0.02972
Al2 -0.01136 0.00528 -0.00253
Al3 -0.00049 -0.01391 0.00181
Al4 0.00147 -0.00122 0.00085
Al5 0.00283 -0.00370 -0.00335
Al6 -0.00079 -0.00202 0.00210
Al7 -0.10536 0.06846 0.01980
Al8 -0.03984 -0.01165 -0.01549
Al9 0.00379 0.00649 -0.00627
Al10 0.02197 0.00172 -0.00225
Al11 0.00008 0.00169 -0.00124
Al12 0.01390 -0.00618 0.00123
S1 0.00053 0.00116 0.00061
S2 -0.00392 -0.00640 -0.01294
S3 -0.00008 -0.00030 0.00038
S4 0.00101 0.00233 -0.00315
S5 -0.00064 -0.00032 -0.00093
S6 0.00012 -0.00001 0.00046
S7 0.00237 -0.00291 -0.00604
S8 -0.00429 0.00610 0.01203
S9 -0.00201 0.00008 0.00135
S10 -0.00066 -0.00127 0.00198
S11 -0.00169 0.00064 0.00052
S12 -0.00106 -0.00019 0.00087
Cl1 0.00203 -0.00019 0.00009
Cl2 -0.00032 -0.00062 0.00140
Cl3 -0.00202 0.00057 -0.00053
Cl4 0.00009 0.00027 0.00249
Cl5 0.00037 0.00120 -0.00192
Cl6 0.00068 -0.00080 -0.00186
Cl7 -0.00179 0.00049 -0.00076
Cl8 -0.00056 -0.00042 -0.00205
Cl9 0.00036 0.00064 0.00005
Cl10 0.00137 -0.00089 -0.00016
Cl11 -0.00115 -0.00100 0.00093
Cl12 0.00114 0.00160 -0.00076
Ca1 0.00121 0.00083 -0.00070
Ca2 -0.00046 -0.00114 0.00037
Ca3 -0.00027 0.00181 -0.00219
Ca4 -0.00083 -0.00096 0.00217
Ca5 -0.00211 -0.00034 0.00028
Ca6 0.00472 0.00096 0.00285
Ca7 0.00454 -0.00039 -0.00121
Ca8 -0.00136 -0.00185 0.00057
Ca9 -0.00275 0.00030 -0.00192
Ca10 -0.00097 -0.00012 -0.00123
Ca11 -0.00335 0.00273 -0.00187
Ca12 0.00101 0.00015 0.00183

O2 moved by -0.00318 0.01466 0.00000
O1 -0.00416 0.00858 -0.00019
O2 0.10367 -0.28527 -0.10640
O3 -0.01768 0.00117 -0.00550
O4 0.00324 0.00671 -0.00111
O5 0.01134 0.00593 0.00203
O6 -0.00216 0.00299 0.00005
O7 -0.01092 0.03698 0.00147
O8 -0.00318 0.02849 0.00540
O9 0.01551 0.00529 -0.00484
O10 -0.00190 0.00378 -0.00003
O11 0.00272 0.00467 -0.00147
O12 -0.01388 -0.00458 -0.00410
Al1 -0.00499 0.04093 0.00973
Al2 -0.01066 -0.01032 0.00997
Al3 0.00910 -0.00991 0.00826
Al4 0.00247 -0.00695 0.00144
Al5 0.00631 -0.01254 -0.00515
Al6 -0.00228 -0.01249 0.00029
Al7 -0.08921 0.11402 0.02955
Al8 0.00634 0.08142 0.04194
Al9 -0.00098 -0.00552 0.00416
Al10 0.00343 0.00979 -0.00145
Al11 -0.00142 -0.00511 -0.00078
Al12 -0.00015 -0.00176 0.00633
S1 -0.00006 0.00107 -0.00353
S2 0.00477 -0.00302 0.00530
S3 0.00012 0.00087 0.00043
S4 -0.00070 0.00219 -0.00676
S5 -0.00047 0.00202 0.00092
S6 -0.00078 0.00213 0.00106
S7 0.00185 -0.00587 0.00709
S8 -0.00650 0.00175 0.01018
S9 0.00054 -0.00206 0.00162
S10 0.00034 -0.00040 -0.00230
S11 0.00018 -0.00027 -0.00227
S12 -0.00028 0.00240 0.00074
Cl1 0.00166 -0.00082 0.00106
Cl2 -0.00049 -0.00188 0.00230
Cl3 -0.00264 0.00176 0.00109
Cl4 0.00009 0.00055 0.00256
Cl5 0.00032 0.00147 -0.00159
Cl6 0.00054 -0.00063 -0.00129
Cl7 -0.00156 0.00099 0.00026
Cl8 0.00003 -0.00170 -0.00149
Cl9 0.00041 0.00097 0.00014
Cl10 0.00118 -0.00076 -0.00034
Cl11 -0.00065 -0.00142 0.00159
Cl12 0.00157 0.00226 -0.00016
Ca1 0.00053 0.00323 0.00024
Ca2 -0.00118 -0.00295 0.00027
Ca3 0.00000 0.00218 -0.00352
Ca4 -0.00066 -0.00197 0.00046
Ca5 0.00044 -0.00385 -0.00112
Ca6 0.00272 -0.00091 0.00063
Ca7 0.00086 -0.00316 -0.00343
Ca8 -0.00071 -0.00287 -0.00044
Ca9 -0.00242 -0.00205 -0.00189
Ca10 0.00060 0.00330 -0.00012
Ca11 -0.00054 0.00725 0.00128
Ca12 0.00032 0.00391 0.00146

O2 moved by 0.00318 -0.01466 0.00000
O1 -0.00162 -0.00767 0.00314
O2 -0.09097 0.28190 0.10879
O3 0.02451 0.00378 -0.00252
O4 0.00098 -0.00294 0.00064
O5 -0.01739 -0.00558 -0.00445
O6 0.00143 -0.00472 -0.00001
O7 0.00776 -0.03107 0.00381
O8 0.00282 -0.03047 -0.00919
O9 -0.01578 -0.00597 0.00490
O10 -0.00002 -0.00436 0.00071
O11 -0.00031 -0.00604 0.00161
O12 0.01039 0.00708 0.00437
Al1 -0.00182 -0.03994 -0.00896
Al2 0.00583 0.00948 -0.01075
Al3 -0.01044 0.00820 -0.00836
Al4 0.00077 0.00470 0.00145
Al5 -0.00348 0.01148 -0.00098
Al6 0.00478 0.01113 0.00592
Al7 0.08724 -0.11098 -0.02723
Al8 -0.00634 -0.07969 -0.04526
Al9 0.00195 0.00762 -0.00606
Al10 -0.00058 -0.01622 0.00520
Al11 -0.00091 0.00547 -0.00134
Al12 0.00147 0.00204 -0.00390
S1 -0.00061 0.00128 0.00343
S2 -0.00499 0.00223 -0.00563
S3 -0.00004 -0.00147 -0.00009
S4 0.00147 -0.00184 0.00601
S5 -0.00148 -0.00205 -0.00307
S6 0.00090 -0.00448 -0.00127
S7 -0.00356 0.00291 -0.00541
S8 0.00547 -0.00391 -0.00904
S9 0.00127 0.00132 -0.00246
S10 0.00014 -0.00080 0.00349
S11 -0.00036 0.00027 0.00308
S12 -0.00081 -0.00144 0.00090
Cl1 0.00184 0.00004 0.00008
Cl2 -0.00063 -0.00013 0.00171
Cl3 -0.00173 0.00056 -0.00097
Cl4 0.00006 -0.00054 0.00315
Cl5 0.00039 0.00090 -0.00214
Cl6 0.00065 -0.00101 -0.00220
Cl7 -0.00180 0.00029 -0.00137
Cl8 0.00019 0.00180 -0.00321
Cl9 0.00029 0.00028 0.00006
Cl10 0.00138 -0.00100 0.00006
Cl11 -0.00129 -0.00044 0.00033
Cl12 0.00092 0.00008 -0.00224
Ca1 -0.00096 -0.00079 -0.00308
Ca2 -0.00009 0.00075 0.00042
Ca3 0.00007 0.00165 -0.00210
Ca4 -0.00038 0.00002 0.00324
Ca5 0.00275 0.00145 0.00250
Ca6 0.00373 0.00184 0.00392
Ca7 -0.00191 0.00055 0.00171
Ca8 -0.00165 -0.00111 0.00139
Ca9 -0.00201 0.00391 -0.00215
Ca10 -0.00037 -0.00289 0.00010
Ca11 0.00201 -0.00390 -0.00156
Ca12 0.00088 -0.00154 0.00088

O2 moved by -0.00204 -0.00226 0.01469
O1 -0.00286 0.00130 -0.00092
O2 -0.00207 -0.07742 -0.14939
O3 0.00367 0.00337 -0.01239
O4 0.00152 0.00064 -0.00280
O5 -0.00164 0.00233 -0.00891
O6 -0.00148 -0.00235 -0.00324
O7 0.00224 -0.00283 -0.00548
O8 -0.00139 0.00399 -0.00703
O9 -0.00986 -0.00863 -0.00498
O10 -0.00111 -0.00047 -0.00261
O11 0.00219 0.00002 -0.00291
O12 0.00059 -0.00053 -0.00593
Al1 0.01060 0.00646 0.04117
Al2 -0.00254 0.00618 0.00253
Al3 -0.00127 -0.00023 0.00802
Al4 0.00171 -0.00097 0.00459
Al5 0.00075 -0.00045 0.00236
Al6 0.00054 -0.00258 0.00594
Al7 -0.02239 0.01940 0.04058
Al8 0.00923 0.03586 0.06346
Al9 0.00066 0.00048 0.00479
Al10 0.00063 -0.00387 0.00843
Al11 -0.00090 0.00056 0.00411
Al12 0.00323 0.00189 0.00386
S1 -0.00069 -0.00057 -0.00015
S2 0.01040 0.00662 0.01088
S3 0.00031 0.00010 -0.00059
S4 0.00215 -0.00274 0.00034
S5 -0.00115 0.00137 -0.00168
S6 -0.00005 -0.00059 -0.00279
S7 0.00682 0.00476 0.02112
S8 -0.00861 0.00781 0.00784
S9 -0.00004 0.00025 -0.00150
S10 -0.00047 -0.00196 -0.00094
S11 -0.00010 -0.00089 -0.00023
S12 -0.00037 0.00216 -0.00134
Cl1 0.00096 -0.00056 0.00289
Cl2 -0.00066 -0.00198 0.00398
Cl3 -0.00306 0.00243 0.00225
Cl4 -0.00006 -0.00020 0.00421
Cl5 0.00027 0.00086 -0.00057
Cl6 0.00045 -0.00066 -0.00039
Cl7 -0.00138 0.00149 0.00115
Cl8 0.00022 -0.00102 -0.00097
Cl9 0.00046 0.00022 0.00090
Cl10 0.00158 -0.00089 0.00100
Cl11 0.00023 -0.00100 0.00287
Cl12 0.00194 0.00261 0.00051
Ca1 -0.00063 0.00256 -0.00317
Ca2 -0.00064 -0.00069 -0.00077
Ca3 0.00025 0.00189 -0.00681
Ca4 -0.00062 -0.00164 -0.00187
Ca5 0.00130 -0.00569 -0.00011
Ca6 0.00037 -0.00365 0.00045
Ca7 -0.00039 -0.00416 -0.00460
Ca8 -0.00081 -0.00224 -0.00091
Ca9 -0.00200 0.00110 -0.00269
Ca10 0.00282 0.00224 -0.00237
Ca11 0.00178 0.00558 -0.00747
Ca12 -0.00064 0.00493 -0.00170

O2 moved by 0.00204 0.00226 -0.01469
O1 -0.00292 -0.00039 0.00388
O2 0.00328 0.07899 0.15156
O3 0.00284 0.00155 0.00434
O4 0.00265 0.00310 0.00233
O5 -0.00423 -0.00194 0.00659
O6 0.00081 0.00062 0.00326
O7 -0.00509 0.00777 0.01082
O8 0.00094 -0.00521 0.00351
O9 0.00948 0.00806 0.00515
O10 -0.00084 -0.00011 0.00327
O11 0.00024 -0.00136 0.00303
O12 -0.00397 0.00305 0.00624
Al1 -0.01674 -0.00514 -0.04048
Al2 -0.00211 -0.00700 -0.00349
Al3 0.00009 -0.00154 -0.00798
Al4 0.00157 -0.00128 -0.00174
Al5 0.00198 -0.00049 -0.00838
Al6 0.00187 0.00114 0.00020
Al7 0.02991 -0.02336 -0.04175
Al8 -0.00809 -0.03245 -0.06312
Al9 0.00029 0.00161 -0.00663
Al10 0.00220 -0.00257 -0.00476
Al11 -0.00143 -0.00020 -0.00617
Al12 -0.00198 -0.00159 -0.00146
S1 0.00001 0.00294 0.00009
S2 -0.01042 -0.00719 -0.01097
S3 -0.00024 -0.00070 0.00096
S4 -0.00137 0.00306 -0.00114
S5 -0.00078 -0.00140 -0.00042
S6 0.00018 -0.00178 0.00252
S7 -0.00871 -0.00790 -0.01995
S8 0.00749 -0.00979 -0.00668
S9 0.00187 -0.00101 0.00070
S10 0.00095 0.00074 0.00210
S11 -0.00008 0.00090 0.00106
S12 -0.00072 -0.00118 0.00295
Cl1 0.00254 -0.00021 -0.00175
Cl2 -0.00046 -0.00004 0.00003
Cl3 -0.00132 -0.00010 -0.00211
Cl4 0.00021 0.00020 0.00150
Cl5 0.00044 0.00151 -0.00315
Cl6 0.00074 -0.00099 -0.00310
Cl7 -0.00197 -0.00022 -0.00225
Cl8 0.00000 0.00112 -0.00373
Cl9 0.00023 0.00102 -0.00070
Cl10 0.00098 -0.00088 -0.00129
Cl11 -0.00218 -0.00086 -0.00096
Cl12 0.00056 -0.00025 -0.00291
Ca1 0.00020 -0.00012 0.00034
Ca2 -0.00062 -0.00152 0.00144
Ca3 -0.00018 0.00196 0.00119
Ca4 -0.00041 -0.00030 0.00557
Ca5 0.00192 0.00324 0.00151
Ca6 0.00612 0.00463 0.00409
Ca7 -0.00069 0.00153 0.00286
Ca8 -0.00155 -0.00174 0.00184
Ca9 -0.00244 0.00076 -0.00134
Ca10 -0.00263 -0.00186 0.00235
Ca11 -0.00028 -0.00218 0.00707
Ca12 0.00185 -0.00261 0.00404

O3 moved by 0.01500 0.00000 0.00000
O1 -0.00388 0.00108 0.00212
O2 0.03285 -0.01484 0.00271
O3 -0.26892 0.02149 0.12265
O4 0.00233 0.00062 0.00027
O5 0.02168 -0.00640 -0.00899
O6 -0.00066 0.00066 0.00110
O7 0.00086 0.00184 0.00387
O8 0.01401 0.01409 0.00650
O9 -0.00507 -0.00374 0.00258
O10 -0.00491 -0.01185 -0.00071
O11 0.00337 -0.00152 0.00027
O12 0.01633 0.02150 -0.00610
Al1 0.08000 -0.06634 -0.01973
Al2 -0.00272 0.00145 -0.00213
Al3 0.05149 0.03601 -0.01316
Al4 0.00343 0.00103 0.00258
Al5 0.00043 -0.00115 -0.00447
Al6 -0.00168 -0.00519 0.00092
Al7 -0.01169 0.00158 -0.00387
Al8 -0.01768 -0.00274 -0.00759
Al9 -0.00529 0.01266 -0.00553
Al10 0.08914 0.00513 -0.05734
Al11 -0.00098 0.00075 -0.00263
Al12 0.00724 -0.00696 0.00227
S1 -0.00051 0.00129 0.00049
S2 -0.00048 -0.00601 -0.00575
S3 -0.00010 -0.00097 -0.00017
S4 0.00367 0.00856 -0.01222
S5 -0.00023 0.00028 -0.00027
S6 0.00014 -0.00068 0.00085
S7 0.00046 -0.00096 0.00139
S8 0.00141 -0.00089 0.00182
S9 -0.00462 0.00053 -0.00903
S10 0.00371 -0.00314 0.00572
S11 -0.00077 0.00108 -0.00042
S12 -0.00071 -0.00035 0.00167
Cl1 0.00175 -0.00043 -0.00006
Cl2 -0.00042 -0.00091 0.00103
Cl3 -0.00201 0.00065 -0.00065
Cl4 -0.00001 0.00052 0.00164
Cl5 0.00041 0.00125 -0.00230
Cl6 0.00071 -0.00089 -0.00242
Cl7 -0.00173 0.00050 -0.00095
Cl8 -0.00009 0.00009 -0.00242
Cl9 0.00040 0.00077 -0.00018
Cl10 0.00150 -0.00098 0.00008
Cl11 -0.00083 -0.00083 0.00016
Cl12 0.00119 0.00111 -0.00142
Ca1 0.00304 0.00149 -0.00085
Ca2 -0.00065 -0.00141 0.00078
Ca3 -0.00030 0.00178 -0.00133
Ca4 -0.00073 -0.00107 0.00299
Ca5 0.00051 -0.00025 0.00063
Ca6 0.00176 0.00137 0.00394
Ca7 0.00114 -0.00067 -0.00042
Ca8 -0.00090 -0.00187 0.00091
Ca9 -0.00498 0.00023 -0.00196
Ca10 0.00114 -0.00132 0.00063
Ca11 -0.00285 0.00200 0.00073
Ca12 0.00030 0.00099 0.00178

O3 moved by -0.01500 0.00000 0.00000
O1 -0.00189 -0.00018 0.00084
O2 -0.03342 0.01398 -0.00294
O3 0.27143 -0.02109 -0.12525
O4 0.00185 0.00314 -0.00074
O5 -0.02717 0.00653 0.00638
O6 -0.00002 -0.00237 -0.00107
O7 -0.00374 0.00327 0.00146
O8 -0.01453 -0.01567 -0.01017
O9 0.00474 0.00310 -0.00248
O10 0.00287 0.01127 0.00139
O11 -0.00095 0.00013 -0.00013
O12 -0.01959 -0.01859 0.00618
Al1 -0.08758 0.07258 0.02200
Al2 -0.00198 -0.00229 0.00126
Al3 -0.05256 -0.03947 0.01345
Al4 -0.00018 -0.00329 0.00028
Al5 0.00233 0.00015 -0.00160
Al6 0.00410 0.00382 0.00526
Al7 0.01894 -0.00555 0.00324
Al8 0.01976 0.00899 0.00934
Al9 0.00625 -0.01033 0.00357
Al10 -0.08042 -0.01055 0.05443
Al11 -0.00134 -0.00039 0.00053
Al12 -0.00591 0.00717 0.00019
S1 -0.00016 0.00107 -0.00057
S2 0.00042 0.00529 0.00547
S3 0.00017 0.00038 0.00053
S4 -0.00281 -0.00824 0.01146
S5 -0.00171 -0.00032 -0.00187
S6 -0.00001 -0.00168 -0.00109
S7 -0.00221 -0.00208 0.00009
S8 -0.00240 -0.00120 -0.00071
S9 0.00630 -0.00127 0.00849
S10 -0.00321 0.00190 -0.00448
S11 0.00059 -0.00107 0.00122
S12 -0.00039 0.00132 -0.00004
Cl1 0.00176 -0.00034 0.00120
Cl2 -0.00070 -0.00110 0.00298
Cl3 -0.00237 0.00167 0.00078
Cl4 0.00016 -0.00051 0.00406
Cl5 0.00030 0.00112 -0.00143
Cl6 0.00048 -0.00075 -0.00106
Cl7 -0.00163 0.00078 -0.00015
Cl8 0.00031 0.00001 -0.00229
Cl9 0.00030 0.00048 0.00038
Cl10 0.00107 -0.00079 -0.00036
Cl11 -0.00113 -0.00104 0.00177
Cl12 0.00131 0.00124 -0.00097
Ca1 -0.00345 0.00095 -0.00198
Ca2 -0.00060 -0.00080 -0.00011
Ca3 0.00036 0.00206 -0.00430
Ca4 -0.00030 -0.00088 0.00071
Ca5 0.00269 -0.00218 0.00076
Ca6 0.00476 -0.00043 0.00061
Ca7 -0.00219 -0.00195 -0.00132
Ca8 -0.00147 -0.00211 0.00003
Ca9 0.00053 0.00162 -0.00207
Ca10 -0.00097 0.00174 -0.00066
Ca11 0.00431 0.00139 -0.00106
Ca12 0.00091 0.00135 0.00057

O3 moved by -0.00318 0.01466 0.00000
O1 -0.00152 0.00477 0.00158
O2 -0.01901 -0.00153 -0.00206
O3 0.08940 -0.35178 -0.03368
O4 0.00082 0.01080 0.00037
O5 -0.01609 -0.00535 0.00515
O6 0.00101 0.00413 0.00085
O7 -0.00229 0.00762 0.00279
O8 0.01135 0.00345 0.00384
O9 -0.00577 0.02402 -0.00967
O10 -0.00813 0.03533 0.00762
O11 -0.00065 0.00386 -0.00003
O12 0.01375 0.00788 -0.00648
Al1 -0.09194 0.15128 0.02687
Al2 0.00341 -0.00942 0.00455
Al3 0.02137 0.10530 -0.01106
Al4 -0.00032 -0.01252 -0.00779
Al5 0.00068 -0.00644 -0.00342
Al6 0.00023 -0.00620 -0.00011
Al7 0.00329 -0.00539 -0.00451
Al8 0.00446 0.01870 0.00223
Al9 0.01484 -0.00398 0.00220
Al10 -0.01218 0.03611 0.00821
Al11 -0.00031 -0.00697 -0.00064
Al12 -0.00552 -0.00889 0.00782
S1 -0.00093 0.00198 -0.00210
S2 -0.00725 0.00731 0.01517
S3 0.00002 0.00036 0.00292
S4 0.00807 0.00215 -0.01131
S5 -0.00065 0.00088 0.00083
S6 -0.00033 0.00161 -0.00061
S7 -0.00124 -0.00369 0.00035
S8 -0.00120 -0.00043 0.00258
S9 0.00349 -0.00959 0.00421
S10 -0.00309 -0.00008 -0.00444
S11 0.00034 0.00064 -0.00253
S12 0.00022 0.00362 0.00035
Cl1 0.00195 -0.00066 0.00031
Cl2 -0.00049 -0.00236 0.00192
Cl3 -0.00260 0.00236 0.00143
Cl4 0.00007 0.00067 0.00204
Cl5 0.00027 0.00151 -0.00163
Cl6 0.00054 -0.00078 -0.00166
Cl7 -0.00158 0.00072 -0.00024
Cl8 0.00032 -0.00153 -0.00207
Cl9 0.00042 0.00118 -0.00005
Cl10 0.00113 -0.00077 -0.00129
Cl11 -0.00124 -0.00143 0.00116
Cl12 0.00136 0.00222 -0.00081
Ca1 0.00009 0.00359 0.00132
Ca2 -0.00049 -0.00309 0.00032
Ca3 0.00015 0.00250 -0.00221
Ca4 -0.00020 -0.00206 0.00122
Ca5 0.00320 -0.00613 0.00069
Ca6 0.00348 0.00101 0.00154
Ca7 -0.00291 -0.00369 -0.00358
Ca8 -0.00128 -0.00271 -0.00037
Ca9 -0.00270 -0.00334 -0.00124
Ca10 -0.00025 0.00185 0.00150
Ca11 0.00200 0.00940 -0.00049
Ca12 0.00042 0.00205 0.00215

O3 moved by 0.00318 -0.01466 0.00000
O1 -0.00430 -0.00386 0.00136
O2 0.01897 0.00017 0.00185
O3 -0.06677 0.35332 0.01893
O4 0.00336 -0.00704 -0.00086
O5 0.01021 0.00579 -0.00757
O6 -0.00165 -0.00585 -0.00083
O7 -0.00064 -0.00257 0.00254
O8 -0.01184 -0.00463 -0.00742
O9 0.00526 -0.02404 0.00955
O10 0.00635 -0.03689 -0.00710
O11 0.00313 -0.00520 0.00014
O12 -0.01701 -0.00544 0.00671
Al1 0.07623 -0.13755 -0.02216
Al2 -0.00796 0.00854 -0.00536
Al3 -0.02742 -0.11583 0.01304
Al4 0.00364 0.01034 0.01079
Al5 0.00207 0.00546 -0.00264
Al6 0.00220 0.00474 0.00630
Al7 0.00402 0.00156 0.00397
Al8 -0.00241 -0.01247 -0.00060
Al9 -0.01414 0.00609 -0.00410
Al10 0.01414 -0.04252 -0.00354
Al11 -0.00206 0.00731 -0.00147
Al12 0.00659 0.00914 -0.00530
S1 0.00024 0.00038 0.00198
S2 0.00704 -0.00798 -0.01525
S3 0.00005 -0.00094 -0.00260
S4 -0.00732 -0.00172 0.01050
S5 -0.00129 -0.00089 -0.00296
S6 0.00045 -0.00398 0.00038
S7 -0.00052 0.00063 0.00118
S8 0.00020 -0.00169 -0.00153
S9 -0.00178 0.00888 -0.00465
S10 0.00361 -0.00111 0.00566
S11 -0.00049 -0.00065 0.00331
S12 -0.00131 -0.00264 0.00129
Cl1 0.00155 -0.00012 0.00084
Cl2 -0.00063 0.00033 0.00211
Cl3 -0.00179 -0.00002 -0.00128
Cl4 0.00008 -0.00066 0.00367
Cl5 0.00044 0.00086 -0.00209
Cl6 0.00065 -0.00085 -0.00182
Cl7 -0.00178 0.00057 -0.00086
Cl8 -0.00009 0.00163 -0.00263
Cl9 0.00028 0.00007 0.00025
Cl10 0.00143 -0.00100 0.00101
Cl11 -0.00071 -0.00044 0.00078
Cl12 0.00114 0.00014 -0.00159
Ca1 -0.00051 -0.00114 -0.00415
Ca2 -0.00077 0.00087 0.00036
Ca3 -0.00009 0.00135 -0.00343
Ca4 -0.00083 0.00010 0.00246
Ca5 0.00003 0.00369 0.00070
Ca6 0.00304 -0.00010 0.00298
Ca7 0.00182 0.00107 0.00183
Ca8 -0.00108 -0.00128 0.00130
Ca9 -0.00176 0.00518 -0.00280
Ca10 0.00042 -0.00138 -0.00153
Ca11 -0.00051 -0.00600 0.00018
Ca12 0.00079 0.00032 0.00019

O3 moved by -0.00204 -0.00226 0.01469
O1 -0.00266 0.00081 -0.00144
O2 -0.00335 0.00020 -0.00901
O3 0.15414 0.05364 -0.21021
O4 0.00180 0.00022 -0.00296
O5 -0.01040 0.00539 -0.00577
O6 -0.00106 -0.00356 -0.00332
O7 -0.00135 0.00125 -0.00089
O8 -0.00144 0.00150 -0.00900
O9 0.00410 -0.00861 -0.00297
O10 0.00021 -0.00115 -0.00756
O11 0.00197 -0.00040 -0.00342
O12 -0.01430 -0.00983 -0.00296
Al1 -0.02451 0.01264 0.03592
Al2 -0.00483 0.00181 0.00191
Al3 -0.02410 -0.03903 0.03786
Al4 0.00131 -0.00080 0.00652
Al5 0.00217 0.00099 0.00231
Al6 0.00149 -0.00124 0.00707
Al7 0.00927 -0.00098 0.00892
Al8 0.00236 0.00240 0.00724
Al9 -0.00136 -0.00084 0.00931
Al10 -0.06850 -0.01893 0.09506
Al11 -0.00109 0.00140 0.00408
Al12 0.00075 0.00711 0.00326
S1 0.00018 0.00023 -0.00070
S2 -0.00547 0.01094 0.00735
S3 0.00021 0.00153 -0.00094
S4 -0.01147 -0.01323 0.01609
S5 -0.00152 0.00067 -0.00217
S6 0.00002 -0.00244 -0.00295
S7 -0.00099 -0.00186 0.00023
S8 -0.00140 -0.00074 -0.00277
S9 -0.00587 0.00223 0.03735
S10 0.00179 -0.00262 -0.00058
S11 -0.00026 -0.00206 0.00056
S12 -0.00054 0.00064 -0.00123
Cl1 0.00175 -0.00019 0.00269
Cl2 -0.00078 -0.00126 0.00455
Cl3 -0.00257 0.00211 0.00189
Cl4 0.00001 -0.00109 0.00549
Cl5 0.00022 0.00097 -0.00058
Cl6 0.00046 -0.00054 0.00043
Cl7 -0.00168 0.00129 0.00124
Cl8 0.00032 0.00064 -0.00149
Cl9 0.00030 0.00032 0.00092
Cl10 0.00149 -0.00089 0.00174
Cl11 -0.00119 -0.00178 0.00428
Cl12 0.00155 0.00127 -0.00020
Ca1 -0.00281 0.00129 -0.00615
Ca2 -0.00063 -0.00068 -0.00090
Ca3 -0.00017 0.00200 -0.00803
Ca4 -0.00023 -0.00098 -0.00189
Ca5 0.00303 -0.00332 0.00047
Ca6 0.00782 -0.00374 -0.00143
Ca7 -0.00275 -0.00298 -0.00261
Ca8 -0.00143 -0.00249 -0.00101
Ca9 -0.00016 0.00527 -0.00325
Ca10 -0.00318 0.00608 -0.00386
Ca11 0.00413 -0.00100 -0.00201
Ca12 0.00120 0.00242 -0.00049

O3 moved by 0.00204 0.00226 -0.01469
O1 -0.00312 0.00012 0.00441
O2 0.00366 -0.00158 0.00882
O3 -0.15591 -0.04762 0.20948
O4 0.00238 0.00355 0.00250
O5 0.00449 -0.00507 0.00346
O6 0.00039 0.00184 0.00335
O7 -0.00154 0.00379 0.00623
O8 0.00112 -0.00265 0.00550
O9 -0.00450 0.00807 0.00309
O10 -0.00221 0.00068 0.00826
O11 0.00047 -0.00094 0.00354
O12 0.01102 0.01244 0.00329
Al1 0.01939 -0.01192 -0.03543
Al2 0.00018 -0.00262 -0.00282
Al3 0.02245 0.03593 -0.03837
Al4 0.00196 -0.00148 -0.00372
Al5 0.00059 -0.00197 -0.00835
Al6 0.00092 -0.00024 -0.00095
Al7 -0.00207 -0.00282 -0.00947
Al8 -0.00036 0.00381 -0.00577
Al9 0.00234 0.00297 -0.01117
Al10 0.07933 0.01341 -0.09700
Al11 -0.00123 -0.00106 -0.00616
Al12 0.00050 -0.00687 -0.00085
S1 -0.00086 0.00213 0.00063
S2 0.00528 -0.01150 -0.00754
S3 -0.00014 -0.00214 0.00132
S4 0.01204 0.01336 -0.01666
S5 -0.00041 -0.00070 0.00008
S6 0.00010 0.00008 0.00269
S7 -0.00076 -0.00120 0.00134
S8 0.00041 -0.00138 0.00382
S9 0.00777 -0.00312 -0.03905
S10 -0.00129 0.00139 0.00175
S11 0.00008 0.00208 0.00026
S12 -0.00055 0.00033 0.00285
Cl1 0.00175 -0.00058 -0.00156
Cl2 -0.00034 -0.00075 -0.00054
Cl3 -0.00181 0.00022 -0.00176
Cl4 0.00014 0.00110 0.00021
Cl5 0.00049 0.00140 -0.00314
Cl6 0.00073 -0.00111 -0.00393
Cl7 -0.00167 -0.00001 -0.00235
Cl8 -0.00009 -0.00054 -0.00322
Cl9 0.00040 0.00092 -0.00072
Cl10 0.00107 -0.00088 -0.00203
Cl11 -0.00075 -0.00007 -0.00238
Cl12 0.00095 0.00108 -0.00220
Ca1 0.00237 0.00115 0.00332
Ca2 -0.00063 -0.00153 0.00158
Ca3 0.00024 0.00184 0.00241
Ca4 -0.00081 -0.00096 0.00560
Ca5 0.00019 0.00089 0.00094
Ca6 -0.00139 0.00473 0.00599
Ca7 0.00168 0.00036 0.00089
Ca8 -0.00092 -0.00147 0.00194
Ca9 -0.00428 -0.00340 -0.00077
Ca10 0.00342 -0.00575 0.00385
Ca11 -0.00264 0.00436 0.00172
Ca12 0.00000 -0.00009 0.00282

O4 moved by 0.01500 0.00000 0.00000
O1 0.03041 -0.01424 0.00260
O2 -0.00114 0.00025 -0.00070
O3 0.00355 0.00119 -0.00449
O4 -0.26211 -0.00450 -0.12819
O5 -0.00356 0.00171 -0.00226
O6 0.03032 -0.00922 0.00532
O7 0.01699 0.02248 -0.00340
O8 0.00214 -0.00128 -0.00285
O9 -0.00426 -0.01132 -0.00024
O10 -0.00571 -0.00513 -0.00226
O11 0.01952 0.01989 0.00383
O12 0.00061 0.00085 -0.00025
Al1 -0.00114 0.00281 -0.00041
Al2 0.04492 0.02933 0.01710
Al3 -0.00151 0.00120 0.00142
Al4 0.06021 -0.03652 0.02144
Al5 -0.02443 -0.00691 0.00533
Al6 -0.01363 0.00341 0.00824
Al7 0.00054 -0.00746 0.00316
Al8 0.00038 0.00243 0.00190
Al9 0.00768 -0.00591 -0.00181
Al10 0.00189 -0.00268 0.00305
Al11 0.09698 0.00868 0.05536
Al12 -0.00402 0.01171 0.00674
S1 -0.00175 0.00784 0.00837
S2 -0.00062 -0.00097 -0.00016
S3 -0.00280 -0.00350 0.00434
S4 0.00059 -0.00012 -0.00081
S5 0.00073 -0.00004 -0.00197
S6 0.00464 -0.00210 -0.00532
S7 -0.00066 -0.00093 0.00023
S8 0.00043 -0.00090 -0.00071
S9 0.00077 -0.00086 -0.00130
S10 -0.00038 0.00056 0.00140
S11 0.00091 -0.00177 -0.00336
S12 0.00126 0.00018 0.01025
Cl1 0.00159 0.00020 0.00136
Cl2 -0.00061 -0.00112 0.00231
Cl3 -0.00270 0.00100 0.00092
Cl4 -0.00003 -0.00003 0.00315
Cl5 0.00023 0.00093 -0.00115
Cl6 0.00063 -0.00110 -0.00112
Cl7 -0.00176 0.00066 -0.00023
Cl8 0.00023 0.00002 -0.00220
Cl9 0.00061 0.00076 0.00014
Cl10 0.00149 -0.00068 0.00033
Cl11 -0.00091 -0.00101 0.00103
Cl12 0.00184 0.00133 -0.00099
Ca1 0.00021 0.00116 -0.00189
Ca2 0.00173 -0.00147 0.00236
Ca3 0.00016 0.00188 -0.00375
Ca4 -0.00019 -0.00103 0.00064
Ca5 0.00409 -0.00111 0.00145
Ca6 0.00402 0.00132 0.00214
Ca7 -0.00159 0.00053 -0.00183
Ca8 -0.00245 -0.00167 -0.00051
Ca9 -0.00492 0.00007 -0.00260
Ca10 0.00200 -0.00093 0.00046
Ca11 0.00063 0.00159 -0.00038
Ca12 -0.00204 0.00051 0.00075

O4 moved by -0.01500 0.00000 0.00000
O1 -0.03691 0.01558 0.00024
O2 0.00126 -0.00154 0.00052
O3 0.00306 0.00368 -0.00358
O4 0.25969 0.00481 0.12213
O5 -0.00239 -0.00136 -0.00012
O6 -0.03040 0.00724 -0.00510
O7 -0.02003 -0.01786 0.00880
O8 -0.00257 0.00006 -0.00073
O9 0.00380 0.01080 0.00029
O10 0.00380 0.00446 0.00289
O11 -0.01691 -0.02087 -0.00355
O12 -0.00406 0.00166 0.00050
Al1 -0.00467 -0.00146 0.00159
Al2 -0.04926 -0.03113 -0.01830
Al3 0.00029 -0.00295 -0.00141
Al4 -0.05800 0.03733 -0.01976
Al5 0.02727 0.00598 -0.01155
Al6 0.01606 -0.00493 -0.00201
Al7 0.00670 0.00365 -0.00373
Al8 0.00170 0.00376 -0.00029
Al9 -0.00665 0.00799 -0.00009
Al10 0.00097 -0.00375 0.00072
Al11 -0.09206 -0.00711 -0.05067
Al12 0.00533 -0.01128 -0.00422
S1 0.00117 -0.00544 -0.00841
S2 0.00047 0.00030 -0.00008
S3 0.00295 0.00284 -0.00390
S4 0.00017 0.00047 0.00001
S5 -0.00268 0.00004 -0.00020
S6 -0.00451 -0.00025 0.00515
S7 -0.00109 -0.00211 0.00130
S8 -0.00143 -0.00123 0.00178
S9 0.00103 0.00010 0.00046
S10 0.00086 -0.00177 -0.00021
S11 -0.00109 0.00176 0.00414
S12 -0.00244 0.00079 -0.00864
Cl1 0.00190 -0.00097 -0.00022
Cl2 -0.00051 -0.00090 0.00171
Cl3 -0.00168 0.00133 -0.00078
Cl4 0.00018 0.00003 0.00256
Cl5 0.00048 0.00143 -0.00257
Cl6 0.00057 -0.00055 -0.00236
Cl7 -0.00161 0.00062 -0.00088
Cl8 -0.00001 0.00008 -0.00250
Cl9 0.00009 0.00049 0.00006
Cl10 0.00107 -0.00109 -0.00061
Cl11 -0.00104 -0.00084 0.00089
Cl12 0.00065 0.00103 -0.00141
Ca1 -0.00064 0.00128 -0.00095
Ca2 -0.00294 -0.00074 -0.00170
Ca3 -0.00009 0.00197 -0.00189
Ca4 -0.00084 -0.00091 0.00305
Ca5 -0.00089 -0.00133 -0.00006
Ca6 0.00248 -0.00035 0.00241
Ca7 0.00052 -0.00317 0.00008
Ca8 0.00006 -0.00231 0.00143
Ca9 0.00050 0.00180 -0.00144
Ca10 -0.00177 0.00129 -0.00048
Ca11 0.00085 0.00179 0.00006
Ca12 0.00322 0.00182 0.00159

O4 moved by -0.00318 0.01466 0.00000
O1 -0.02130 -0.00058 0.00100
O2 0.00175 0.00431 -0.00018
O3 0.00202 0.01135 -0.00442
O4 0.05893 -0.31700 0.01411
O5 -0.00153 0.00535 -0.00245
O6 -0.01750 -0.00645 -0.00522
O7 0.01344 0.00899 -0.00078
O8 -0.00112 0.00427 -0.00239
O9 -0.00744 0.03538 -0.00297
O10 -0.00777 0.02733 0.00809
O11 0.01818 0.00638 0.00471
O12 -0.00308 0.00625 0.00027
Al1 -0.00520 -0.01141 0.00956
Al2 0.01441 0.10514 0.01996
Al3 0.00635 -0.00976 -0.00485
Al4 -0.05080 0.10516 -0.02589
Al5 0.00557 0.01719 -0.00348
Al6 0.00102 -0.00387 0.00770
Al7 0.00225 -0.00831 0.00391
Al8 0.00064 -0.00294 0.00125
Al9 -0.00639 -0.00869 -0.00672
Al10 0.00180 -0.01081 0.00183
Al11 -0.01391 0.04096 -0.00565
Al12 0.01374 -0.00514 -0.00376
S1 0.00486 0.00369 0.01131
S2 0.00013 0.00060 -0.00290
S3 -0.00329 0.00437 -0.01506
S4 -0.00030 0.00121 0.00127
S5 -0.00131 0.00000 -0.00327
S6 -0.00136 -0.00396 0.00193
S7 -0.00038 0.00098 0.00044
S8 -0.00022 -0.00064 -0.00177
S9 0.00007 0.00272 -0.00008
S10 0.00093 0.00082 0.00343
S11 -0.00204 0.00078 0.00465
S12 -0.00181 -0.00546 -0.00161
Cl1 0.00127 0.00046 0.00160
Cl2 -0.00060 -0.00061 0.00209
Cl3 -0.00197 0.00090 -0.00030
Cl4 0.00007 0.00006 0.00289
Cl5 0.00054 0.00001 -0.00228
Cl6 0.00061 0.00014 -0.00307
Cl7 -0.00183 0.00072 -0.00129
Cl8 0.00013 0.00062 -0.00246
Cl9 0.00041 -0.00113 0.00054
Cl10 0.00133 -0.00089 0.00021
Cl11 -0.00068 0.00016 0.00153
Cl12 0.00105 0.00076 -0.00129
Ca1 0.00001 0.00045 -0.00234
Ca2 -0.00155 0.00558 0.00016
Ca3 0.00017 0.00076 -0.00325
Ca4 -0.00068 -0.00043 0.00271
Ca5 0.00073 0.00048 0.00191
Ca6 0.00175 -0.00348 0.00291
Ca7 -0.00034 -0.00058 0.00030
Ca8 0.00094 0.00067 0.00321
Ca9 -0.00152 0.00195 -0.00310
Ca10 0.00072 -0.00351 -0.00145
Ca11 0.00036 -0.00055 -0.00008
Ca12 -0.00028 -0.00076 -0.00113

O4 moved by 0.00318 -0.01466 0.00000
O1 0.01535 0.00144 0.00194
O2 -0.00168 -0.00560 0.00003
O3 0.00458 -0.00648 -0.00361
O4 -0.04255 0.32015 -0.00569
O5 -0.00437 -0.00502 0.00008
O6 0.01689 0.00486 0.00528
O7 -0.01642 -0.00386 0.00611
O8 0.00064 -0.00556 -0.00119
O9 0.00722 -0.03685 0.00310
O10 0.00567 -0.02730 -0.00728
O11 -0.01558 -0.00783 -0.00455
O12 -0.00029 -0.00369 0.00001
Al1 -0.00053 0.01286 -0.00853
Al2 -0.02329 -0.11451 -0.02444
Al3 -0.00741 0.00799 0.00479
Al4 0.04732 -0.09814 0.02441
Al5 -0.00283 -0.01815 -0.00263
Al6 0.00146 0.00248 -0.00156
Al7 0.00501 0.00441 -0.00449
Al8 0.00144 0.00915 0.00035
Al9 0.00717 0.01081 0.00477
Al10 0.00099 0.00436 0.00194
Al11 0.01066 -0.04058 0.00284
Al12 -0.01272 0.00536 0.00621
S1 -0.00555 -0.00125 -0.01140
S2 -0.00029 -0.00126 0.00270
S3 0.00335 -0.00498 0.01530
S4 0.00104 -0.00088 -0.00204
S5 -0.00063 -0.00004 0.00116
S6 0.00151 0.00158 -0.00219
S7 -0.00138 -0.00402 0.00109
S8 -0.00079 -0.00146 0.00284
S9 0.00174 -0.00348 -0.00077
S10 -0.00042 -0.00205 -0.00223
S11 0.00188 -0.00076 -0.00386
S12 0.00064 0.00646 0.00307
Cl1 0.00222 -0.00122 -0.00046
Cl2 -0.00053 -0.00140 0.00193
Cl3 -0.00240 0.00144 0.00043
Cl4 0.00009 -0.00007 0.00282
Cl5 0.00017 0.00236 -0.00145
Cl6 0.00058 -0.00179 -0.00043
Cl7 -0.00153 0.00056 0.00018
Cl8 0.00009 -0.00051 -0.00225
Cl9 0.00029 0.00238 -0.00035
Cl10 0.00123 -0.00089 -0.00050
Cl11 -0.00127 -0.00202 0.00038
Cl12 0.00144 0.00160 -0.00112
Ca1 -0.00044 0.00200 -0.00050
Ca2 0.00029 -0.00778 0.00049
Ca3 -0.00009 0.00309 -0.00237
Ca4 -0.00036 -0.00151 0.00101
Ca5 0.00247 -0.00296 -0.00051
Ca6 0.00472 0.00445 0.00165
Ca7 -0.00074 -0.00210 -0.00203
Ca8 -0.00330 -0.00465 -0.00227
Ca9 -0.00290 -0.00003 -0.00092
Ca10 -0.00049 0.00388 0.00145
Ca11 0.00113 0.00392 -0.00023
Ca12 0.00146 0.00310 0.00348

O4 moved by -0.00204 -0.00226 0.01469
O1 0.00112 0.00189 -0.00627
O2 -0.00032 -0.00250 -0.00273
O3 0.00396 0.00200 -0.00644
O4 -0.08515 0.03393 -0.15836
O5 -0.00264 0.00081 -0.00398
O6 0.00301 -0.00219 -0.00623
O7 -0.00872 -0.00529 -0.00303
O8 -0.00076 -0.00087 -0.00478
O9 0.00216 -0.00732 -0.00741
O10 -0.00210 0.00301 -0.00495
O11 0.00354 0.00177 -0.00799
O12 -0.00292 -0.00033 -0.00299
Al1 -0.00280 0.00304 0.00284
Al2 0.00373 0.00900 0.04026
Al3 0.00016 -0.00153 0.00341
Al4 0.02048 -0.03532 0.04740
Al5 0.00541 -0.00259 0.00409
Al6 0.00011 -0.00054 0.00960
Al7 0.00437 0.00147 0.00188
Al8 0.00117 0.00375 0.00551
Al9 -0.00001 -0.00127 0.00287
Al10 0.00168 -0.00238 0.00662
Al11 0.03859 -0.00015 0.06257
Al12 0.00022 0.00047 0.01028
S1 0.00554 0.01259 0.01056
S2 -0.00029 -0.00189 -0.00059
S3 0.00477 -0.01009 0.01258
S4 0.00070 0.00084 -0.00108
S5 -0.00157 -0.00072 -0.00271
S6 -0.00360 0.00019 0.00139
S7 -0.00079 -0.00058 -0.00129
S8 -0.00041 -0.00227 -0.00018
S9 0.00065 -0.00111 -0.00316
S10 0.00008 0.00057 -0.00016
S11 -0.00144 0.00169 -0.00138
S12 0.00823 0.00091 0.01607
Cl1 0.00119 0.00070 0.00245
Cl2 -0.00066 -0.00133 0.00321
Cl3 -0.00297 0.00108 0.00244
Cl4 -0.00011 0.00008 0.00431
Cl5 0.00009 0.00075 0.00041
Cl6 0.00049 -0.00174 0.00062
Cl7 -0.00141 0.00063 0.00083
Cl8 0.00023 -0.00042 -0.00159
Cl9 0.00063 0.00079 0.00097
Cl10 0.00150 -0.00013 0.00158
Cl11 -0.00053 -0.00045 0.00199
Cl12 0.00246 0.00108 0.00105
Ca1 0.00006 0.00104 -0.00275
Ca2 0.00290 -0.00169 -0.00513
Ca3 0.00008 0.00189 -0.00629
Ca4 -0.00022 -0.00119 -0.00266
Ca5 0.00387 0.00148 -0.00222
Ca6 0.00503 0.00306 0.00130
Ca7 -0.00153 0.00239 -0.00336
Ca8 -0.00386 -0.00232 -0.00296
Ca9 -0.00409 -0.00360 -0.00420
Ca10 0.00159 -0.00253 -0.00026
Ca11 0.00072 0.00212 -0.00117
Ca12 -0.00161 -0.00069 -0.00080

O4 moved by 0.00204 0.00226 -0.01469
O1 -0.00678 -0.00105 0.00927
O2 0.00043 0.00122 0.00255
O3 0.00265 0.00287 -0.00162
O4 0.08725 -0.03245 0.15619
O5 -0.00329 -0.00050 0.00162
O6 -0.00374 0.00049 0.00619
O7 0.00584 0.01040 0.00828
O8 0.00032 -0.00043 0.00121
O9 -0.00254 0.00682 0.00742
O10 0.00016 -0.00366 0.00558
O11 -0.00116 -0.00321 0.00806
O12 -0.00050 0.00290 0.00327
Al1 -0.00299 -0.00169 -0.00164
Al2 -0.00817 -0.00926 -0.04066
Al3 -0.00135 -0.00019 -0.00338
Al4 -0.01810 0.03422 -0.04431
Al5 -0.00266 0.00163 -0.01005
Al6 0.00231 -0.00084 -0.00349
Al7 0.00287 -0.00537 -0.00240
Al8 0.00090 0.00246 -0.00395
Al9 0.00095 0.00342 -0.00472
Al10 0.00115 -0.00406 -0.00289
Al11 -0.03807 0.00104 -0.06350
Al12 0.00104 -0.00024 -0.00789
S1 -0.00631 -0.01037 -0.01078
S2 0.00013 0.00121 0.00034
S3 -0.00479 0.00969 -0.01241
S4 0.00006 -0.00050 0.00027
S5 -0.00035 0.00070 0.00062
S6 0.00367 -0.00254 -0.00163
S7 -0.00096 -0.00247 0.00284
S8 -0.00058 0.00015 0.00122
S9 0.00115 0.00036 0.00234
S10 0.00041 -0.00178 0.00132
S11 0.00127 -0.00169 0.00220
S12 -0.00917 0.00008 -0.01417
Cl1 0.00231 -0.00147 -0.00131
Cl2 -0.00046 -0.00068 0.00080
Cl3 -0.00141 0.00124 -0.00230
Cl4 0.00026 -0.00008 0.00140
Cl5 0.00062 0.00162 -0.00413
Cl6 0.00070 0.00010 -0.00412
Cl7 -0.00195 0.00065 -0.00194
Cl8 0.00000 0.00052 -0.00312
Cl9 0.00007 0.00045 -0.00077
Cl10 0.00106 -0.00164 -0.00186
Cl11 -0.00141 -0.00140 -0.00007
Cl12 0.00004 0.00127 -0.00345
Ca1 -0.00049 0.00140 -0.00008
Ca2 -0.00418 -0.00051 0.00586
Ca3 -0.00001 0.00195 0.00066
Ca4 -0.00081 -0.00076 0.00636
Ca5 -0.00062 -0.00390 0.00361
Ca6 0.00143 -0.00211 0.00324
Ca7 0.00044 -0.00499 0.00162
Ca8 0.00151 -0.00165 0.00389
Ca9 -0.00037 0.00544 0.00018
Ca10 -0.00138 0.00292 0.00023
Ca11 0.00078 0.00126 0.00086
Ca12 0.00281 0.00303 0.00313

O5 moved by 0.01500 0.00000 0.00000
O1 -0.00005 -0.00124 0.00236
O2 0.01830 0.01817 0.00667
O3 0.02752 -0.00561 -0.00942
O4 0.00151 0.00321 0.00022
O5 -0.35675 0.00659 0.04015
O6 -0.00022 -0.00221 0.00003
O7 -0.00256 0.00390 0.00288
O8 0.04060 -0.01509 0.00110
O9 0.00279 -0.00060 -0.00011
O10 0.01950 0.01860 -0.00288
O11 -0.00427 -0.00848 0.00331
O12 -0.00567 -0.00826 0.00061
Al1 -0.01533 0.00622 -0.00032
Al2 -0.00352 -0.00164 -0.00083
Al3 -0.02150 -0.00482 -0.00442
Al4 -0.00160 -0.00706 -0.00408
Al5 0.00149 -0.00033 -0.00404
Al6 0.00051 0.01361 0.00630
Al7 0.01283 -0.00763 -0.00126
Al8 0.11659 0.02863 -0.02960
Al9 0.04461 0.02239 -0.02091
Al10 0.11170 -0.06258 0.01958
Al11 0.00061 0.00162 -0.00189
Al12 -0.00092 0.00339 0.00041
S1 0.00044 0.00184 0.00000
S2 0.00117 -0.00068 0.00014
S3 0.00023 0.00071 0.00156
S4 0.00203 0.00040 0.00022
S5 -0.00115 -0.00262 -0.00428
S6 0.00047 -0.00083 0.00009
S7 0.00301 0.00607 -0.01181
S8 -0.00136 -0.00080 0.00090
S9 0.01192 -0.00767 0.01370
S10 -0.00575 0.00103 -0.00236
S11 -0.00028 -0.00095 0.00118
S12 -0.00066 0.00057 0.00107
Cl1 0.00259 -0.00018 -0.00010
Cl2 -0.00061 -0.00102 0.00194
Cl3 -0.00221 0.00115 -0.00004
Cl4 0.00005 0.00002 0.00278
Cl5 0.00034 0.00130 -0.00189
Cl6 0.00063 -0.00063 -0.00156
Cl7 -0.00197 0.00069 -0.00094
Cl8 0.00018 -0.00009 -0.00246
Cl9 0.00026 0.00053 -0.00008
Cl10 0.00120 -0.00078 -0.00093
Cl11 -0.00175 -0.00127 0.00130
Cl12 0.00122 0.00126 -0.00129
Ca1 -0.00087 0.00121 -0.00081
Ca2 0.00028 -0.00064 0.00044
Ca3 -0.00010 0.00223 -0.00246
Ca4 -0.00026 -0.00105 0.00215
Ca5 0.00165 -0.00130 0.00074
Ca6 0.00825 0.00019 0.00100
Ca7 -0.00054 -0.00132 -0.00077
Ca8 -0.00260 -0.00218 0.00096
Ca9 -0.00162 0.00022 -0.00225
Ca10 -0.00380 0.00227 -0.00121
Ca11 0.00130 0.00229 -0.00095
Ca12 0.00213 -0.00076 0.00216

O5 moved by -0.01500 0.00000 0.00000
O1 -0.00575 0.00210 0.00060
O2 -0.01805 -0.01911 -0.00677
O3 -0.02132 0.01072 0.00150
O4 0.00269 0.00056 -0.00069
O5 0.34544 -0.01817 -0.03490
O6 -0.00045 0.00050 0.00001
O7 -0.00035 0.00117 0.00246
O8 -0.04014 0.01340 -0.00468
O9 -0.00313 0.00007 0.00017
O10 -0.02159 -0.01963 0.00365
O11 0.00661 0.00727 -0.00321
O12 0.00234 0.01070 -0.00032
Al1 0.00953 -0.00494 0.00142
Al2 -0.00113 0.00080 -0.00004
Al3 0.02031 0.00316 0.00427
Al4 0.00484 0.00486 0.00699
Al5 0.00129 -0.00064 -0.00204
Al6 0.00205 -0.01486 -0.00013
Al7 -0.00548 0.00376 0.00068
Al8 -0.10312 -0.01816 0.02654
Al9 -0.04306 -0.02006 0.01884
Al10 -0.11601 0.06350 -0.01835
Al11 -0.00299 -0.00132 -0.00020
Al12 0.00213 -0.00313 0.00202
S1 -0.00112 0.00052 -0.00008
S2 -0.00133 0.00002 -0.00033
S3 -0.00015 -0.00132 -0.00121
S4 -0.00128 -0.00007 -0.00095
S5 -0.00081 0.00258 0.00217
S6 -0.00036 -0.00153 -0.00033
S7 -0.00484 -0.00911 0.01330
S8 0.00035 -0.00131 0.00017
S9 -0.01017 0.00696 -0.01470
S10 0.00630 -0.00217 0.00331
S11 0.00011 0.00096 -0.00036
S12 -0.00042 0.00042 0.00055
Cl1 0.00091 -0.00060 0.00123
Cl2 -0.00051 -0.00100 0.00208
Cl3 -0.00217 0.00119 0.00018
Cl4 0.00010 -0.00001 0.00292
Cl5 0.00037 0.00107 -0.00184
Cl6 0.00056 -0.00102 -0.00194
Cl7 -0.00138 0.00059 -0.00017
Cl8 0.00004 0.00018 -0.00225
Cl9 0.00044 0.00072 0.00028
Cl10 0.00135 -0.00099 0.00062
Cl11 -0.00020 -0.00059 0.00061
Cl12 0.00128 0.00110 -0.00110
Ca1 0.00039 0.00125 -0.00200
Ca2 -0.00155 -0.00157 0.00023
Ca3 0.00017 0.00162 -0.00315
Ca4 -0.00077 -0.00090 0.00156
Ca5 0.00157 -0.00115 0.00066
Ca6 -0.00179 0.00078 0.00353
Ca7 -0.00054 -0.00131 -0.00098
Ca8 0.00024 -0.00180 -0.00003
Ca9 -0.00277 0.00162 -0.00178
Ca10 0.00403 -0.00188 0.00119
Ca11 0.00023 0.00111 0.00063
Ca12 -0.00094 0.00310 0.00018

O5 moved by -0.00318 0.01466 0.00000
O1 -0.00410 0.00424 0.00207
O2 0.01486 0.00515 0.00472
O3 -0.00823 -0.00280 0.00040
O4 0.00370 0.00710 0.00137
O5 0.08964 -0.29126 0.11949
O6 -0.00147 0.00782 0.00201
O7 -0.00027 0.00765 0.00341
O8 -0.02439 -0.00237 -0.00170
O9 -0.00197 0.00362 -0.00026
O10 0.01289 0.00411 -0.00281
O11 -0.00215 0.02804 -0.00715
O12 -0.01275 0.03840 -0.00142
Al1 -0.00382 -0.00175 -0.00455
Al2 -0.00266 -0.00565 -0.00064
Al3 0.00185 0.01200 0.00456
Al4 0.00027 -0.00712 -0.00416
Al5 0.00215 -0.00678 -0.00338
Al6 0.01208 -0.00949 -0.00529
Al7 -0.00489 -0.01399 -0.00989
Al8 0.00274 0.04365 -0.00811
Al9 0.01358 0.10227 -0.05452
Al10 -0.08882 0.09795 -0.02409
Al11 -0.00435 -0.01183 0.00111
Al12 0.00612 -0.01133 0.00389
S1 -0.00037 0.00293 0.00006
S2 0.00012 0.00030 0.00240
S3 0.00034 -0.00048 0.00278
S4 0.00016 -0.00142 -0.00112
S5 -0.00236 0.00209 0.00522
S6 -0.00049 0.00069 -0.00089
S7 0.00497 -0.00169 -0.00835
S8 -0.00018 0.00030 0.00439
S9 -0.00514 -0.00154 -0.00690
S10 0.00305 -0.00381 -0.00917
S11 -0.00080 0.00264 -0.00138
S12 -0.00004 0.00287 -0.00085
Cl1 0.00206 -0.00018 -0.00091
Cl2 -0.00037 -0.00128 0.00145
Cl3 -0.00220 0.00144 -0.00002
Cl4 0.00028 0.00018 0.00225
Cl5 0.00024 0.00150 -0.00178
Cl6 0.00056 -0.00142 -0.00207
Cl7 -0.00137 0.00006 -0.00039
Cl8 0.00005 -0.00091 -0.00250
Cl9 0.00037 0.00178 0.00002
Cl10 0.00075 -0.00083 -0.00161
Cl11 -0.00114 -0.00103 -0.00013
Cl12 0.00119 0.00166 -0.00128
Ca1 -0.00168 0.00226 0.00048
Ca2 -0.00112 -0.00394 -0.00001
Ca3 0.00020 0.00264 -0.00090
Ca4 -0.00065 -0.00109 0.00231
Ca5 0.00099 -0.00333 0.00075
Ca6 0.00218 0.00570 0.00206
Ca7 -0.00002 -0.00256 -0.00161
Ca8 -0.00032 -0.00212 -0.00106
Ca9 -0.00123 -0.00023 -0.00027
Ca10 -0.00046 -0.00279 0.00159
Ca11 0.00160 0.00492 -0.00047
Ca12 0.00083 -0.00092 0.00284

O5 moved by 0.00318 -0.01466 0.00000
O1 -0.00165 -0.00332 0.00087
O2 -0.01465 -0.00653 -0.00489
O3 0.01476 0.00763 -0.00845
O4 0.00045 -0.00336 -0.00186
O5 -0.08324 0.29264 -0.12570
O6 0.00080 -0.00955 -0.00198
O7 -0.00260 -0.00260 0.00192
O8 0.02418 0.00121 -0.00187
O9 0.00155 -0.00420 0.00032
O10 -0.01496 -0.00469 0.00353
O11 0.00467 -0.03010 0.00750
O12 0.00902 -0.03486 0.00167
Al1 -0.00189 0.00315 0.00570
Al2 -0.00198 0.00484 -0.00020
Al3 -0.00298 -0.01374 -0.00456
Al4 0.00304 0.00486 0.00706
Al5 0.00056 0.00580 -0.00269
Al6 -0.00986 0.00809 0.01155
Al7 0.01194 0.01010 0.00924
Al8 -0.00147 -0.03790 0.00999
Al9 -0.01543 -0.10607 0.05838
Al10 0.08316 -0.09924 0.02547
Al11 0.00209 0.01227 -0.00325
Al12 -0.00480 0.01153 -0.00137
S1 -0.00032 -0.00059 -0.00016
S2 -0.00029 -0.00098 -0.00264
S3 -0.00027 -0.00012 -0.00244
S4 0.00060 0.00177 0.00033
S5 0.00044 -0.00212 -0.00738
S6 0.00063 -0.00305 0.00065
S7 -0.00673 -0.00148 0.00995
S8 -0.00080 -0.00242 -0.00330
S9 0.00697 0.00067 0.00608
S10 -0.00255 0.00271 0.01024
S11 0.00062 -0.00263 0.00214
S12 -0.00105 -0.00190 0.00251
Cl1 0.00144 -0.00060 0.00206
Cl2 -0.00075 -0.00073 0.00257
Cl3 -0.00219 0.00089 0.00017
Cl4 -0.00013 -0.00017 0.00345
Cl5 0.00047 0.00086 -0.00195
Cl6 0.00063 -0.00022 -0.00142
Cl7 -0.00199 0.00122 -0.00072
Cl8 0.00017 0.00100 -0.00220
Cl9 0.00034 -0.00054 0.00017
Cl10 0.00180 -0.00093 0.00131
Cl11 -0.00080 -0.00083 0.00205
Cl12 0.00132 0.00070 -0.00111
Ca1 0.00123 0.00020 -0.00330
Ca2 -0.00014 0.00173 0.00070
Ca3 -0.00012 0.00120 -0.00473
Ca4 -0.00038 -0.00086 0.00139
Ca5 0.00223 0.00089 0.00064
Ca6 0.00428 -0.00478 0.00246
Ca7 -0.00106 -0.00006 -0.00014
Ca8 -0.00204 -0.00186 0.00199
Ca9 -0.00319 0.00206 -0.00378
Ca10 0.00071 0.00321 -0.00162
Ca11 -0.00010 -0.00151 0.00016
Ca12 0.00035 0.00330 -0.00051

O5 moved by -0.00204 -0.00226 0.01469
O1 -0.00342 0.00022 -0.00191
O2 -0.00174 -0.00073 -0.00861
O3 -0.00660 0.00939 -0.00874
O4 0.00089 -0.00064 -0.00374
O5 0.07935 0.17767 -0.20508
O6 -0.00015 -0.00400 -0.00295
O7 -0.00081 0.00139 -0.00027
O8 -0.00416 0.00261 -0.01201
O9 0.00036 -0.00006 -0.00320
O10 -0.01292 -0.01019 -0.00531
O11 0.00519 -0.00994 -0.00470
O12 0.00004 -0.00344 -0.00742
Al1 -0.00050 -0.00307 0.00468
Al2 -0.00197 0.00154 0.00461
Al3 0.00663 -0.00175 0.00547
Al4 0.00261 0.00280 0.01069
Al5 0.00110 0.00131 0.00075
Al6 -0.00041 -0.00381 0.01229
Al7 0.00354 -0.00254 0.00708
Al8 -0.04772 -0.02202 0.05169
Al9 -0.03151 -0.08506 0.09086
Al10 0.02104 -0.03250 0.04430
Al11 -0.00029 0.00478 0.00166
Al12 0.00002 0.00292 0.00542
S1 -0.00085 -0.00116 -0.00182
S2 -0.00028 0.00024 -0.00116
S3 0.00043 0.00034 -0.00220
S4 0.00022 0.00034 -0.00106
S5 -0.00232 0.00339 -0.00106
S6 0.00040 -0.00238 -0.00146
S7 -0.01282 -0.01387 0.01863
S8 -0.00038 0.00000 -0.00104
S9 0.01078 -0.00475 0.00303
S10 -0.00213 -0.00855 0.02682
S11 0.00004 -0.00155 -0.00126
S12 -0.00084 -0.00145 0.00036
Cl1 0.00082 -0.00059 0.00403
Cl2 -0.00087 -0.00100 0.00387
Cl3 -0.00248 0.00138 0.00124
Cl4 -0.00034 -0.00075 0.00465
Cl5 0.00027 0.00086 -0.00082
Cl6 0.00046 -0.00075 -0.00013
Cl7 -0.00148 0.00126 0.00112
Cl8 0.00001 0.00148 -0.00119
Cl9 0.00047 0.00028 0.00088
Cl10 0.00287 -0.00128 0.00440
Cl11 -0.00021 -0.00087 0.00308
Cl12 0.00166 0.00106 -0.00020
Ca1 0.00412 -0.00027 -0.00668
Ca2 -0.00123 -0.00085 -0.00055
Ca3 -0.00046 0.00107 -0.00808
Ca4 -0.00067 -0.00080 -0.00145
Ca5 0.00172 -0.00085 -0.00004
Ca6 0.00104 -0.00410 -0.00450
Ca7 -0.00038 -0.00155 -0.00178
Ca8 -0.00034 -0.00218 -0.00104
Ca9 -0.00571 0.00527 -0.00365
Ca10 0.00359 0.00478 -0.00206
Ca11 -0.00238 -0.00263 -0.00263
Ca12 -0.00129 0.00558 -0.00181

O5 moved by 0.00204 0.00226 -0.01469
O1 -0.00236 0.00070 0.00487
O2 0.00169 -0.00069 0.00839
O3 0.01316 -0.00447 0.00064
O4 0.00329 0.00440 0.00327
O5 -0.08614 -0.16961 0.19760
O6 -0.00052 0.00226 0.00297
O7 -0.00209 0.00363 0.00559
O8 0.00356 -0.00381 0.00844
O9 -0.00072 -0.00054 0.00328
O10 0.01093 0.00954 0.00588
O11 -0.00275 0.00862 0.00474
O12 -0.00341 0.00579 0.00776
Al1 -0.00525 0.00447 -0.00348
Al2 -0.00268 -0.00234 -0.00552
Al3 -0.00775 0.00001 -0.00538
Al4 0.00067 -0.00507 -0.00783
Al5 0.00166 -0.00228 -0.00679
Al6 0.00283 0.00234 -0.00616
Al7 0.00373 -0.00123 -0.00757
Al8 0.05287 0.02910 -0.05027
Al9 0.03011 0.07916 -0.08830
Al10 -0.01791 0.02563 -0.03988
Al11 -0.00206 -0.00443 -0.00372
Al12 0.00119 -0.00261 -0.00302
S1 0.00018 0.00352 0.00176
S2 0.00012 -0.00091 0.00089
S3 -0.00036 -0.00094 0.00257
S4 0.00054 0.00000 0.00023
S5 0.00040 -0.00343 -0.00106
S6 -0.00027 0.00001 0.00119
S7 0.01131 0.01107 -0.01743
S8 -0.00062 -0.00212 0.00207
S9 -0.00907 0.00398 -0.00382
S10 0.00259 0.00718 -0.02510
S11 -0.00021 0.00156 0.00210
S12 -0.00025 0.00242 0.00125
Cl1 0.00268 -0.00018 -0.00289
Cl2 -0.00025 -0.00101 0.00014
Cl3 -0.00190 0.00094 -0.00111
Cl4 0.00049 0.00075 0.00105
Cl5 0.00044 0.00151 -0.00290
Cl6 0.00074 -0.00089 -0.00336
Cl7 -0.00188 0.00002 -0.00222
Cl8 0.00021 -0.00137 -0.00352
Cl9 0.00023 0.00097 -0.00068
Cl10 -0.00030 -0.00049 -0.00466
Cl11 -0.00174 -0.00099 -0.00116
Cl12 0.00085 0.00129 -0.00220
Ca1 -0.00451 0.00271 0.00383
Ca2 -0.00003 -0.00136 0.00122
Ca3 0.00052 0.00277 0.00245
Ca4 -0.00037 -0.00114 0.00515
Ca5 0.00150 -0.00159 0.00144
Ca6 0.00547 0.00509 0.00911
Ca7 -0.00069 -0.00108 0.00005
Ca8 -0.00203 -0.00179 0.00196
Ca9 0.00124 -0.00337 -0.00037
Ca10 -0.00340 -0.00439 0.00202
Ca11 0.00384 0.00597 0.00233
Ca12 0.00250 -0.00326 0.00415

O6 moved by 0.01500 0.00000 0.00000
O1 0.01486 0.01755 -0.00402
O2 0.00322 -0.00181 -0.00099
O3 0.00300 0.00373 -0.00461
O4 0.03217 -0.00898 0.00568
O5 -0.00285 -0.00097 -0.00115
O6 -0.36950 -0.01470 -0.01526
O7 0.03740 -0.01062 -0.00005
O8 -0.00141 0.00074 -0.00200
O9 0.02007 0.01953 0.00319
O10 0.00199 -0.00068 0.00010
O11 -0.00276 -0.00962 -0.00024
O12 -0.00723 -0.00500 -0.00217
Al1 -0.00601 -0.00533 0.00617
Al2 -0.02427 -0.00573 0.00088
Al3 -0.00191 -0.00275 0.00073
Al4 -0.01115 0.00525 0.00016
Al5 0.15183 0.03386 0.02194
Al6 0.01027 -0.00642 0.00362
Al7 0.00300 0.01183 -0.00332
Al8 0.00131 0.00308 0.00156
Al9 -0.00135 0.00385 -0.00026
Al10 0.00312 -0.00210 0.00266
Al11 0.09340 -0.05038 -0.02921
Al12 0.04507 0.02651 0.01925
S1 0.00148 0.00141 0.00002
S2 0.00115 0.00043 -0.00115
S3 0.00138 -0.00071 0.00014
S4 0.00024 0.00156 -0.00020
S5 -0.00204 0.00011 -0.00145
S6 0.00654 0.00417 0.01088
S7 -0.00086 -0.00136 0.00032
S8 -0.00011 -0.00382 0.00436
S9 0.00052 -0.00006 -0.00048
S10 0.00024 -0.00168 0.00011
S11 -0.00554 0.00205 0.00355
S12 0.00261 -0.00468 -0.01302
Cl1 0.00161 -0.00029 0.00074
Cl2 -0.00053 -0.00099 0.00225
Cl3 -0.00167 0.00152 -0.00021
Cl4 0.00010 0.00005 0.00322
Cl5 0.00038 0.00114 -0.00178
Cl6 0.00059 -0.00082 -0.00162
Cl7 -0.00163 0.00062 -0.00060
Cl8 -0.00024 -0.00017 -0.00192
Cl9 0.00027 0.00030 0.00035
Cl10 0.00110 -0.00110 -0.00013
Cl11 -0.00089 -0.00064 0.00127
Cl12 0.00072 0.00114 -0.00064
Ca1 -0.00066 0.00135 -0.00164
Ca2 -0.00091 -0.00058 -0.00080
Ca3 0.00016 0.00190 -0.00316
Ca4 -0.00084 -0.00079 0.00165
Ca5 -0.00314 -0.00027 -0.00148
Ca6 0.00346 0.00026 0.00227
Ca7 0.00166 -0.00341 -0.00060
Ca8 -0.00120 -0.00193 0.00067
Ca9 0.00266 0.00127 -0.00322
Ca10 -0.00042 -0.00012 -0.00080
Ca11 0.00020 0.00240 -0.00062
Ca12 0.00140 0.00090 0.00106

O6 moved by -0.01500 0.00000 0.00000
O1 -0.02054 -0.01634 0.00688
O2 -0.00314 0.00047 0.00081
O3 0.00363 0.00114 -0.00344
O4 -0.02855 0.01307 -0.00627
O5 -0.00309 0.00131 -0.00121
O6 0.35823 0.00143 0.00800
O7 -0.03948 0.01529 0.00536
O8 0.00095 -0.00200 -0.00157
O9 -0.02057 -0.02054 -0.00320
O10 -0.00392 0.00013 0.00058
O11 0.00526 0.00816 0.00034
O12 0.00373 0.00769 0.00247
Al1 0.00020 0.00675 -0.00507
Al2 0.01961 0.00498 -0.00161
Al3 0.00074 0.00099 -0.00074
Al4 0.01442 -0.00761 0.00276
Al5 -0.13438 -0.02968 -0.02435
Al6 -0.00773 0.00499 0.00256
Al7 0.00438 -0.01551 0.00273
Al8 0.00079 0.00313 0.00005
Al9 0.00226 -0.00173 -0.00162
Al10 -0.00033 -0.00438 0.00109
Al11 -0.10093 0.05679 0.03050
Al12 -0.04316 -0.02607 -0.01668
S1 -0.00215 0.00093 -0.00017
S2 -0.00131 -0.00110 0.00093
S3 -0.00131 0.00013 0.00018
S4 0.00052 -0.00122 -0.00059
S5 0.00010 -0.00014 -0.00067
S6 -0.00641 -0.00646 -0.01102
S7 -0.00090 -0.00169 0.00122
S8 -0.00092 0.00170 -0.00329
S9 0.00130 -0.00068 -0.00036
S10 0.00026 0.00047 0.00107
S11 0.00545 -0.00195 -0.00253
S12 -0.00361 0.00566 0.01468
Cl1 0.00189 -0.00048 0.00040
Cl2 -0.00059 -0.00103 0.00176
Cl3 -0.00271 0.00081 0.00035
Cl4 0.00005 -0.00004 0.00248
Cl5 0.00033 0.00123 -0.00195
Cl6 0.00061 -0.00082 -0.00187
Cl7 -0.00172 0.00066 -0.00051
Cl8 0.00046 0.00027 -0.00278
Cl9 0.00042 0.00094 -0.00014
Cl10 0.00146 -0.00067 -0.00015
Cl11 -0.00106 -0.00120 0.00066
Cl12 0.00178 0.00121 -0.00175
Ca1 0.00023 0.00110 -0.00120
Ca2 -0.00039 -0.00159 0.00148
Ca3 -0.00009 0.00194 -0.00248
Ca4 -0.00020 -0.00116 0.00205
Ca5 0.00635 -0.00218 0.00286
Ca6 0.00301 0.00069 0.00228
Ca7 -0.00274 0.00078 -0.00114
Ca8 -0.00114 -0.00204 0.00027
Ca9 -0.00708 0.00059 -0.00081
Ca10 0.00059 0.00049 0.00078
Ca11 0.00130 0.00097 0.00031
Ca12 -0.00014 0.00144 0.00127

O6 moved by -0.00318 0.01466 0.00000
O1 0.01104 0.00560 -0.00301
O2 -0.00085 0.00341 -0.00082
O3 0.00484 0.00746 -0.00557
O4 -0.01242 -0.00321 -0.00509
O5 -0.00431 0.00880 -0.00321
O6 0.07497 -0.30171 -0.13209
O7 -0.02547 0.00038 0.00273
O8 0.00093 0.00455 -0.00264
O9 0.01351 0.00508 0.00259
O10 -0.00300 0.00364 0.00054
O11 -0.00980 0.03624 0.00328
O12 -0.00404 0.02725 0.00494
Al1 -0.00455 -0.00543 0.00662
Al2 0.00046 0.01392 -0.00357
Al3 -0.00098 -0.00623 -0.00009
Al4 0.00050 -0.00432 0.00611
Al5 0.00373 0.04093 0.00542
Al6 -0.00659 -0.01289 0.01326
Al7 0.01421 -0.01031 0.00757
Al8 0.00167 -0.00302 0.00122
Al9 0.00635 -0.01070 -0.00363
Al10 -0.00183 -0.01513 0.00050
Al11 -0.07791 0.09582 0.03736
Al12 0.01711 0.11487 0.05500
S1 -0.00005 -0.00073 0.00063
S2 -0.00038 -0.00096 -0.00270
S3 0.00045 0.00015 -0.00258
S4 0.00048 0.00162 -0.00025
S5 -0.00090 0.00091 -0.00505
S6 0.00613 -0.00345 0.00517
S7 -0.00097 0.00023 0.00121
S8 -0.00305 0.00058 -0.00694
S9 0.00104 0.00182 0.00057
S10 -0.00028 0.00228 0.00259
S11 0.00356 0.00032 0.01244
S12 -0.00512 -0.00231 0.01057
Cl1 0.00154 -0.00004 0.00141
Cl2 -0.00069 -0.00066 0.00214
Cl3 -0.00232 0.00044 0.00093
Cl4 -0.00008 0.00029 0.00348
Cl5 0.00044 0.00060 -0.00149
Cl6 0.00060 -0.00047 -0.00158
Cl7 -0.00183 0.00080 -0.00074
Cl8 0.00050 0.00072 -0.00267
Cl9 -0.00007 -0.00085 0.00085
Cl10 0.00141 -0.00033 0.00076
Cl11 -0.00085 -0.00002 0.00191
Cl12 0.00142 0.00041 -0.00065
Ca1 0.00014 -0.00007 -0.00235
Ca2 -0.00137 0.00324 0.00079
Ca3 -0.00015 0.00100 -0.00423
Ca4 -0.00032 -0.00079 0.00080
Ca5 0.00374 0.00453 0.00060
Ca6 0.00384 -0.00198 0.00201
Ca7 -0.00234 0.00244 0.00013
Ca8 -0.00138 -0.00080 0.00151
Ca9 -0.00287 -0.00137 -0.00458
Ca10 -0.00138 -0.00157 -0.00137
Ca11 0.00107 -0.00129 0.00022
Ca12 0.00246 0.00030 -0.00096

O6 moved by 0.00318 -0.01466 0.00000
O1 -0.01674 -0.00479 0.00595
O2 0.00099 -0.00468 0.00066
O3 0.00174 -0.00261 -0.00247
O4 0.01652 0.00692 0.00463
O5 -0.00162 -0.00848 0.00084
O6 -0.06345 0.30320 0.13477
O7 0.02283 0.00477 0.00260
O8 -0.00134 -0.00583 -0.00093
O9 -0.01400 -0.00564 -0.00258
O10 0.00099 -0.00424 0.00013
O11 0.01194 -0.03664 -0.00307
O12 0.00067 -0.02534 -0.00484
Al1 -0.00120 0.00681 -0.00550
Al2 -0.00507 -0.01476 0.00269
Al3 -0.00018 0.00452 0.00005
Al4 0.00286 0.00210 -0.00324
Al5 -0.00210 -0.04245 -0.01171
Al6 0.00884 0.01143 -0.00700
Al7 -0.00718 0.00649 -0.00824
Al8 0.00037 0.00922 0.00038
Al9 -0.00533 0.01277 0.00167
Al10 0.00474 0.00879 0.00329
Al11 0.06813 -0.09056 -0.03571
Al12 -0.01918 -0.12243 -0.05857
S1 -0.00063 0.00309 -0.00072
S2 0.00021 0.00030 0.00248
S3 -0.00038 -0.00075 0.00294
S4 0.00028 -0.00130 -0.00053
S5 -0.00102 -0.00094 0.00291
S6 -0.00603 0.00102 -0.00546
S7 -0.00078 -0.00327 0.00030
S8 0.00207 -0.00269 0.00806
S9 0.00075 -0.00258 -0.00143
S10 0.00076 -0.00349 -0.00137
S11 -0.00374 -0.00019 -0.01156
S12 0.00406 0.00318 -0.00898
Cl1 0.00196 -0.00073 -0.00028
Cl2 -0.00043 -0.00136 0.00187
Cl3 -0.00206 0.00189 -0.00080
Cl4 0.00023 -0.00029 0.00222
Cl5 0.00027 0.00177 -0.00224
Cl6 0.00059 -0.00117 -0.00191
Cl7 -0.00153 0.00048 -0.00038
Cl8 -0.00028 -0.00062 -0.00204
Cl9 0.00076 0.00209 -0.00065
Cl10 0.00116 -0.00145 -0.00104
Cl11 -0.00110 -0.00183 0.00001
Cl12 0.00108 0.00195 -0.00176
Ca1 -0.00056 0.00253 -0.00049
Ca2 0.00010 -0.00543 -0.00011
Ca3 0.00021 0.00284 -0.00139
Ca4 -0.00072 -0.00116 0.00291
Ca5 -0.00052 -0.00702 0.00081
Ca6 0.00264 0.00294 0.00256
Ca7 0.00126 -0.00509 -0.00187
Ca8 -0.00098 -0.00317 -0.00057
Ca9 -0.00158 0.00327 0.00056
Ca10 0.00157 0.00193 0.00136
Ca11 0.00042 0.00467 -0.00054
Ca12 -0.00124 0.00203 0.00330

O6 moved by -0.00204 -0.00226 0.01469
O1 -0.01400 -0.00915 -0.00201
O2 -0.00021 -0.00101 -0.00305
O3 0.00418 0.00252 -0.00671
O4 0.00432 0.00035 -0.00662
O5 -0.00277 0.00103 -0.00353
O6 0.04041 -0.08862 -0.14627
O7 -0.00728 0.00619 -0.00523
O8 -0.00062 -0.00160 -0.00432
O9 -0.00187 -0.00007 -0.00803
O10 -0.00187 -0.00120 -0.00294
O11 0.00387 -0.00208 -0.00776
O12 -0.00247 0.00327 -0.00542
Al1 -0.00251 0.00102 0.00554
Al2 -0.00158 -0.00152 0.00376
Al3 -0.00051 -0.00123 0.00460
Al4 0.00519 0.00052 0.00437
Al5 0.00261 0.00190 0.03019
Al6 -0.00043 0.00624 0.00719
Al7 0.00222 -0.00267 0.00806
Al8 0.00107 0.00337 0.00418
Al9 0.00023 0.00030 0.00325
Al10 0.00126 -0.00419 0.00528
Al11 -0.04024 0.02891 0.04761
Al12 0.00851 0.03983 0.05742
S1 0.00027 0.00117 -0.00084
S2 -0.00014 -0.00170 -0.00168
S3 -0.00007 -0.00082 0.00015
S4 0.00058 0.00114 -0.00150
S5 -0.00088 -0.00189 -0.00071
S6 0.00676 0.00216 0.00136
S7 -0.00088 -0.00077 -0.00054
S8 0.00210 -0.00470 0.00094
S9 0.00071 0.00066 -0.00191
S10 0.00017 0.00024 -0.00090
S11 0.00439 0.01094 0.01949
S12 -0.01004 0.00718 0.01552
Cl1 0.00136 0.00025 0.00218
Cl2 -0.00055 -0.00127 0.00313
Cl3 -0.00272 0.00086 0.00229
Cl4 -0.00015 0.00029 0.00417
Cl5 0.00038 0.00060 -0.00032
Cl6 0.00049 -0.00089 -0.00061
Cl7 -0.00132 0.00068 0.00080
Cl8 0.00004 -0.00047 -0.00161
Cl9 -0.00022 -0.00053 0.00155
Cl10 0.00155 -0.00015 0.00128
Cl11 -0.00066 0.00063 0.00291
Cl12 0.00187 0.00128 0.00047
Ca1 0.00003 0.00080 -0.00247
Ca2 -0.00290 0.00239 -0.00237
Ca3 -0.00025 0.00132 -0.00619
Ca4 -0.00045 -0.00114 -0.00185
Ca5 0.00331 0.00227 -0.00083
Ca6 0.00296 0.00045 0.00146
Ca7 -0.00093 0.00160 -0.00383
Ca8 -0.00053 -0.00104 -0.00112
Ca9 -0.00362 -0.00295 -0.00411
Ca10 -0.00281 -0.00292 -0.00082
Ca11 0.00033 0.00272 -0.00111
Ca12 0.00427 -0.00054 -0.00200

O6 moved by 0.00204 0.00226 -0.01469
O1 0.00829 0.01013 0.00501
O2 0.00032 -0.00026 0.00287
O3 0.00243 0.00236 -0.00135
O4 -0.00009 0.00338 0.00619
O5 -0.00317 -0.00070 0.00117
O6 -0.03846 0.08760 0.14675
O7 0.00430 -0.00113 0.01062
O8 0.00017 0.00031 0.00076
O9 0.00155 -0.00046 0.00812
O10 -0.00007 0.00060 0.00361
O11 -0.00140 0.00062 0.00787
O12 -0.00095 -0.00066 0.00573
Al1 -0.00328 0.00033 -0.00435
Al2 -0.00305 0.00071 -0.00473
Al3 -0.00066 -0.00051 -0.00459
Al4 -0.00192 -0.00273 -0.00152
Al5 -0.00103 -0.00319 -0.03656
Al6 0.00286 -0.00767 -0.00108
Al7 0.00504 -0.00122 -0.00857
Al8 0.00101 0.00284 -0.00262
Al9 0.00069 0.00185 -0.00511
Al10 0.00156 -0.00227 -0.00156
Al11 0.03702 -0.02753 -0.05009
Al12 -0.00779 -0.04100 -0.05483
S1 -0.00095 0.00119 0.00078
S2 -0.00002 0.00102 0.00142
S3 0.00014 0.00021 0.00023
S4 0.00018 -0.00080 0.00070
S5 -0.00106 0.00188 -0.00140
S6 -0.00658 -0.00448 -0.00162
S7 -0.00088 -0.00228 0.00210
S8 -0.00306 0.00255 0.00013
S9 0.00110 -0.00141 0.00110
S10 0.00032 -0.00145 0.00206
S11 -0.00464 -0.01112 -0.01902
S12 0.00875 -0.00607 -0.01362
Cl1 0.00214 -0.00102 -0.00105
Cl2 -0.00057 -0.00074 0.00088
Cl3 -0.00166 0.00146 -0.00215
Cl4 0.00030 -0.00029 0.00154
Cl5 0.00033 0.00177 -0.00341
Cl6 0.00071 -0.00075 -0.00288
Cl7 -0.00204 0.00061 -0.00191
Cl8 0.00018 0.00057 -0.00310
Cl9 0.00092 0.00178 -0.00135
Cl10 0.00102 -0.00162 -0.00157
Cl11 -0.00129 -0.00250 -0.00100
Cl12 0.00064 0.00108 -0.00287
Ca1 -0.00046 0.00164 -0.00036
Ca2 0.00166 -0.00462 0.00305
Ca3 0.00032 0.00253 0.00057
Ca4 -0.00059 -0.00081 0.00555
Ca5 -0.00007 -0.00471 0.00224
Ca6 0.00351 0.00051 0.00308
Ca7 -0.00016 -0.00422 0.00208
Ca8 -0.00183 -0.00294 0.00205
Ca9 -0.00084 0.00481 0.00009
Ca10 0.00304 0.00331 0.00079
Ca11 0.00116 0.00066 0.00081
Ca12 -0.00310 0.00289 0.00434

O7 moved by 0.01500 0.00000 0.00000
O1 -0.00781 -0.00416 0.00369
O2 -0.00401 -0.01104 0.00150
O3 0.00559 0.00207 -0.00365
O4 0.02069 0.02136 -0.00219
O5 -0.00406 0.00111 -0.00053
O6 0.03769 -0.01700 -0.00303
O7 -0.31819 -0.00519 0.15356
O8 0.00007 -0.00187 -0.00137
O9 0.03231 -0.00947 -0.00385
O10 -0.00164 0.00104 0.00155
O11 0.00380 -0.00167 0.00102
O12 0.01641 0.02051 0.00424
Al1 -0.00677 0.01096 -0.00664
Al2 0.13604 0.01824 -0.07401
Al3 -0.00029 -0.00024 -0.00141
Al4 0.00843 -0.00770 0.00198
Al5 0.06717 -0.05054 -0.02306
Al6 0.00038 0.00163 0.00155
Al7 0.05262 0.03451 -0.02153
Al8 0.00284 0.00504 0.00163
Al9 -0.00029 0.00049 -0.00208
Al10 -0.00190 -0.00911 -0.00081
Al11 -0.01633 0.00479 -0.00361
Al12 -0.02589 -0.00749 -0.00572
S1 0.00127 0.00158 -0.01109
S2 0.00038 -0.00127 0.00362
S3 -0.00044 0.00095 -0.00046
S4 0.00028 -0.00066 0.00005
S5 -0.00071 -0.00011 -0.00036
S6 -0.00281 -0.00350 -0.00224
S7 -0.00156 -0.00220 0.00113
S8 -0.00152 0.00573 -0.01136
S9 0.00191 -0.00020 0.00056
S10 0.00036 -0.00017 0.00099
S11 0.00308 0.00032 0.00320
S12 0.00118 0.00031 0.00101
Cl1 0.00198 -0.00101 -0.00028
Cl2 -0.00068 -0.00099 0.00169
Cl3 -0.00211 0.00114 -0.00042
Cl4 0.00014 -0.00003 0.00244
Cl5 0.00051 0.00185 -0.00283
Cl6 0.00063 -0.00065 -0.00214
Cl7 -0.00172 0.00066 -0.00080
Cl8 0.00090 0.00099 -0.00357
Cl9 0.00007 0.00070 -0.00017
Cl10 0.00118 -0.00090 -0.00051
Cl11 -0.00113 -0.00106 0.00071
Cl12 0.00122 0.00079 -0.00189
Ca1 -0.00061 0.00106 -0.00128
Ca2 -0.00277 -0.00190 0.00089
Ca3 -0.00014 0.00204 -0.00178
Ca4 -0.00050 -0.00116 0.00309
Ca5 0.00425 -0.00140 -0.00076
Ca6 0.00311 0.00032 0.00246
Ca7 -0.00345 -0.00078 0.00037
Ca8 -0.00057 -0.00266 0.00096
Ca9 -0.00294 0.00140 -0.00139
Ca10 -0.00161 0.00207 0.00083
Ca11 0.00305 0.00003 0.00019
Ca12 0.00293 0.00244 0.00189

O7 moved by -0.01500 0.00000 0.00000
O1 0.00206 0.00499 -0.00070
O2 0.00402 0.00981 -0.00166
O3 0.00099 0.00276 -0.00438
O4 -0.01633 -0.01722 0.00160
O5 -0.00186 -0.00079 -0.00183
O6 -0.03919 0.01578 0.00313
O7 0.30519 0.00543 -0.14128
O8 -0.00051 0.00059 -0.00219
O9 -0.03203 0.00860 0.00379
O10 -0.00033 -0.00162 -0.00087
O11 -0.00135 0.00038 -0.00088
O12 -0.01994 -0.01836 -0.00401
Al1 0.00106 -0.00941 0.00767
Al2 -0.13012 -0.01683 0.06497
Al3 -0.00086 -0.00148 0.00138
Al4 -0.00507 0.00539 0.00091
Al5 -0.06535 0.05304 0.01805
Al6 0.00199 -0.00306 0.00460
Al7 -0.04497 -0.03944 0.02135
Al8 -0.00078 0.00114 -0.00008
Al9 0.00124 0.00161 0.00017
Al10 0.00473 0.00273 0.00455
Al11 0.01399 -0.00454 0.00142
Al12 0.02720 0.00782 0.00830
S1 -0.00207 0.00077 0.01104
S2 -0.00055 0.00058 -0.00382
S3 0.00050 -0.00155 0.00081
S4 0.00048 0.00099 -0.00084
S5 -0.00122 0.00009 -0.00176
S6 0.00303 0.00105 0.00190
S7 -0.00020 -0.00085 0.00041
S8 0.00065 -0.00785 0.01240
S9 -0.00010 -0.00057 -0.00141
S10 0.00013 -0.00104 0.00020
S11 -0.00325 -0.00031 -0.00245
S12 -0.00226 0.00068 0.00067
Cl1 0.00151 0.00024 0.00142
Cl2 -0.00044 -0.00102 0.00232
Cl3 -0.00227 0.00119 0.00055
Cl4 0.00002 0.00003 0.00326
Cl5 0.00020 0.00052 -0.00090
Cl6 0.00057 -0.00099 -0.00135
Cl7 -0.00164 0.00062 -0.00031
Cl8 -0.00067 -0.00088 -0.00115
Cl9 0.00064 0.00055 0.00036
Cl10 0.00139 -0.00087 0.00022
Cl11 -0.00081 -0.00080 0.00120
Cl12 0.00128 0.00156 -0.00051
Ca1 0.00018 0.00138 -0.00155
Ca2 0.00152 -0.00031 -0.00020
Ca3 0.00021 0.00180 -0.00384
Ca4 -0.00053 -0.00079 0.00062
Ca5 -0.00098 -0.00104 0.00218
Ca6 0.00336 0.00065 0.00210
Ca7 0.00234 -0.00182 -0.00211
Ca8 -0.00179 -0.00132 -0.00003
Ca9 -0.00154 0.00047 -0.00263
Ca10 0.00184 -0.00169 -0.00083
Ca11 -0.00154 0.00333 -0.00049
Ca12 -0.00175 -0.00009 0.00046

O7 moved by -0.00318 0.01466 0.00000
O1 -0.00795 0.02617 -0.00398
O2 -0.00775 0.03327 -0.00194
O3 0.00213 0.00746 -0.00471
O4 0.01797 0.00846 -0.00329
O5 -0.00142 0.00537 -0.00142
O6 -0.02123 -0.00236 0.00180
O7 0.06660 -0.35351 -0.00024
O8 -0.00153 0.00844 -0.00114
O9 -0.01876 -0.00524 0.00467
O10 0.00045 0.00472 0.00131
O11 0.00030 0.00409 0.00071
O12 0.01293 0.00845 0.00267
Al1 0.00935 -0.00302 0.00773
Al2 -0.01418 0.03809 0.00307
Al3 0.00003 -0.00860 0.00077
Al4 -0.00534 -0.01032 0.00658
Al5 -0.06771 0.13590 0.02765
Al6 0.00796 -0.01034 0.00612
Al7 0.02543 0.11302 -0.02981
Al8 -0.00109 -0.00930 -0.00766
Al9 -0.00011 -0.00484 -0.00096
Al10 -0.00030 -0.01032 -0.00106
Al11 -0.00099 -0.00201 -0.00720
Al12 0.00415 0.01769 0.00048
S1 0.00010 -0.00521 -0.00041
S2 -0.00157 -0.00090 -0.00449
S3 0.00080 0.00083 -0.00280
S4 0.00022 0.00389 -0.00095
S5 -0.00197 0.00159 -0.00309
S6 -0.00468 0.00694 0.01508
S7 -0.00037 -0.00032 0.00408
S8 0.00551 -0.00294 -0.01040
S9 0.00107 0.00074 0.00147
S10 0.00016 0.00145 0.00070
S11 -0.00038 -0.00241 0.00073
S12 -0.00097 -0.00098 0.00358
Cl1 0.00164 -0.00057 0.00072
Cl2 -0.00059 -0.00044 0.00166
Cl3 -0.00172 0.00045 0.00001
Cl4 0.00006 0.00041 0.00328
Cl5 0.00035 0.00087 -0.00187
Cl6 0.00059 -0.00050 -0.00179
Cl7 -0.00177 0.00088 -0.00072
Cl8 0.00037 0.00103 -0.00333
Cl9 0.00036 0.00016 0.00010
Cl10 0.00106 -0.00026 0.00043
Cl11 -0.00081 -0.00095 0.00125
Cl12 0.00098 -0.00016 -0.00064
Ca1 -0.00045 -0.00043 -0.00160
Ca2 -0.00052 0.00005 0.00133
Ca3 0.00000 0.00116 -0.00317
Ca4 -0.00067 -0.00076 0.00163
Ca5 0.00099 0.00602 -0.00092
Ca6 0.00300 -0.00205 0.00169
Ca7 -0.00171 0.00256 0.00089
Ca8 -0.00112 -0.00174 0.00151
Ca9 0.00070 -0.00189 -0.00471
Ca10 0.00064 0.00145 -0.00146
Ca11 0.00131 -0.00153 0.00156
Ca12 0.00043 0.00231 0.00050

O7 moved by 0.00318 -0.01466 0.00000
O1 0.00205 -0.02468 0.00682
O2 0.00803 -0.03541 0.00186
O3 0.00451 -0.00258 -0.00335
O4 -0.01361 -0.00477 0.00280
O5 -0.00455 -0.00505 -0.00095
O6 0.02037 0.00058 -0.00177
O7 -0.05513 0.35569 -0.00430
O8 0.00109 -0.00973 -0.00244
O9 0.01847 0.00478 -0.00461
O10 -0.00237 -0.00531 -0.00063
O11 0.00210 -0.00545 -0.00058
O12 -0.01646 -0.00584 -0.00240
Al1 -0.01532 0.00435 -0.00662
Al2 0.00811 -0.03899 -0.00304
Al3 -0.00123 0.00686 -0.00080
Al4 0.00845 0.00806 -0.00366
Al5 0.06232 -0.12523 -0.02932
Al6 -0.00543 0.00887 0.00008
Al7 -0.02273 -0.12547 0.03346
Al8 0.00321 0.01558 0.00935
Al9 0.00105 0.00696 -0.00094
Al10 0.00315 0.00386 0.00482
Al11 -0.00129 0.00238 0.00512
Al12 -0.00292 -0.01741 0.00200
S1 -0.00089 0.00756 0.00053
S2 0.00142 0.00024 0.00427
S3 -0.00072 -0.00145 0.00313
S4 0.00054 -0.00356 0.00017
S5 0.00002 -0.00161 0.00094
S6 0.00481 -0.00922 -0.01516
S7 -0.00139 -0.00271 -0.00258
S8 -0.00649 0.00093 0.01140
S9 0.00074 -0.00148 -0.00232
S10 0.00033 -0.00265 0.00049
S11 0.00020 0.00243 0.00007
S12 -0.00013 0.00195 -0.00195
Cl1 0.00185 -0.00018 0.00043
Cl2 -0.00053 -0.00157 0.00236
Cl3 -0.00265 0.00188 0.00013
Cl4 0.00009 -0.00041 0.00242
Cl5 0.00035 0.00148 -0.00184
Cl6 0.00061 -0.00114 -0.00170
Cl7 -0.00159 0.00040 -0.00039
Cl8 -0.00014 -0.00091 -0.00139
Cl9 0.00034 0.00108 0.00010
Cl10 0.00150 -0.00151 -0.00070
Cl11 -0.00113 -0.00090 0.00067
Cl12 0.00152 0.00251 -0.00175
Ca1 0.00002 0.00286 -0.00124
Ca2 -0.00071 -0.00220 -0.00065
Ca3 0.00007 0.00267 -0.00247
Ca4 -0.00037 -0.00118 0.00206
Ca5 0.00223 -0.00843 0.00234
Ca6 0.00348 0.00301 0.00286
Ca7 0.00061 -0.00517 -0.00263
Ca8 -0.00125 -0.00222 -0.00057
Ca9 -0.00514 0.00375 0.00068
Ca10 -0.00041 -0.00112 0.00145
Ca11 0.00020 0.00489 -0.00188
Ca12 0.00074 0.00000 0.00182

O7 moved by -0.00204 -0.00226 0.01469
O1 0.00173 -0.01084 -0.00281
O2 0.00212 -0.00525 -0.00838
O3 0.00428 0.00211 -0.00732
O4 -0.00942 -0.00715 -0.00661
O5 -0.00282 0.00000 -0.00403
O6 -0.00618 0.00159 -0.00816
O7 0.18300 0.09294 -0.19755
O8 -0.00060 -0.00281 -0.00474
O9 -0.00669 0.00512 -0.00726
O10 -0.00115 -0.00250 -0.00335
O11 0.00093 -0.00138 -0.00343
O12 -0.00550 0.00039 -0.00824
Al1 -0.00615 -0.00068 0.00911
Al2 -0.08733 -0.02115 0.08098
Al3 -0.00114 -0.00017 0.00531
Al4 0.00271 0.00554 0.00459
Al5 -0.02299 0.02065 0.03888
Al6 -0.00184 0.00181 0.00642
Al7 -0.02994 -0.07179 0.05887
Al8 0.00151 0.00445 0.00689
Al9 0.00083 0.00215 0.00355
Al10 0.00216 -0.00226 0.00651
Al11 0.00414 -0.00020 0.00728
Al12 0.00258 -0.00129 0.00991
S1 -0.01168 0.00093 0.02219
S2 0.00157 -0.00129 -0.00069
S3 -0.00018 -0.00234 0.00041
S4 0.00075 0.00112 -0.00154
S5 -0.00090 -0.00091 -0.00170
S6 -0.00378 0.00804 0.00338
S7 -0.00050 0.00041 -0.00111
S8 -0.01015 -0.01309 0.02100
S9 0.00017 0.00009 -0.00261
S10 -0.00008 -0.00179 -0.00109
S11 -0.00045 0.00098 -0.00073
S12 -0.00091 0.00149 -0.00165
Cl1 0.00118 0.00114 0.00309
Cl2 -0.00055 -0.00169 0.00370
Cl3 -0.00269 0.00186 0.00205
Cl4 -0.00005 -0.00010 0.00418
Cl5 0.00018 -0.00040 0.00072
Cl6 0.00047 -0.00119 -0.00050
Cl7 -0.00142 0.00060 0.00064
Cl8 -0.00083 -0.00199 0.00061
Cl9 0.00057 0.00013 0.00124
Cl10 0.00149 -0.00077 0.00116
Cl11 -0.00056 -0.00012 0.00226
Cl12 0.00163 0.00219 0.00078
Ca1 0.00010 0.00266 -0.00252
Ca2 0.00244 0.00280 -0.00137
Ca3 0.00038 0.00175 -0.00652
Ca4 -0.00049 -0.00072 -0.00216
Ca5 -0.00208 -0.00385 -0.00490
Ca6 0.00313 0.00082 0.00139
Ca7 0.00341 -0.00453 -0.00496
Ca8 -0.00175 -0.00020 -0.00140
Ca9 -0.00032 -0.00006 -0.00387
Ca10 0.00219 -0.00530 -0.00095
Ca11 -0.00190 0.00620 -0.00220
Ca12 -0.00260 -0.00214 -0.00281

O7 moved by 0.00204 0.00226 -0.01469
O1 -0.00754 0.01177 0.00581
O2 -0.00204 0.00407 0.00817
O3 0.00233 0.00278 -0.00074
O4 0.01364 0.01088 0.00624
O5 -0.00312 0.00034 0.00168
O6 0.00569 -0.00338 0.00809
O7 -0.19221 -0.08469 0.20617
O8 0.00015 0.00153 0.00118
O9 0.00623 -0.00567 0.00742
O10 -0.00080 0.00190 0.00401
O11 0.00150 0.00001 0.00355
O12 0.00221 0.00231 0.00850
Al1 0.00038 0.00205 -0.00790
Al2 0.09010 0.02136 -0.08488
Al3 -0.00003 -0.00157 -0.00529
Al4 0.00057 -0.00778 -0.00175
Al5 0.02606 -0.02187 -0.04557
Al6 0.00425 -0.00321 -0.00029
Al7 0.03574 0.06393 -0.05907
Al8 0.00056 0.00174 -0.00537
Al9 0.00011 -0.00002 -0.00542
Al10 0.00066 -0.00423 -0.00279
Al11 -0.00649 0.00061 -0.00932
Al12 -0.00140 0.00155 -0.00756
S1 0.01120 0.00145 -0.02272
S2 -0.00173 0.00060 0.00044
S3 0.00025 0.00175 -0.00003
S4 0.00001 -0.00079 0.00073
S5 -0.00103 0.00089 -0.00039
S6 0.00392 -0.01030 -0.00365
S7 -0.00126 -0.00347 0.00267
S8 0.00891 0.01071 -0.01951
S9 0.00164 -0.00085 0.00180
S10 0.00057 0.00057 0.00225
S11 0.00028 -0.00098 0.00158
S12 -0.00017 -0.00051 0.00324
Cl1 0.00233 -0.00192 -0.00196
Cl2 -0.00057 -0.00033 0.00031
Cl3 -0.00169 0.00047 -0.00191
Cl4 0.00020 0.00010 0.00152
Cl5 0.00053 0.00277 -0.00445
Cl6 0.00073 -0.00045 -0.00299
Cl7 -0.00194 0.00069 -0.00174
Cl8 0.00105 0.00208 -0.00530
Cl9 0.00013 0.00112 -0.00104
Cl10 0.00107 -0.00101 -0.00145
Cl11 -0.00139 -0.00174 -0.00035
Cl12 0.00087 0.00017 -0.00318
Ca1 -0.00053 -0.00021 -0.00031
Ca2 -0.00372 -0.00503 0.00203
Ca3 -0.00031 0.00210 0.00090
Ca4 -0.00054 -0.00124 0.00587
Ca5 0.00528 0.00137 0.00625
Ca6 0.00334 0.00014 0.00315
Ca7 -0.00446 0.00187 0.00322
Ca8 -0.00060 -0.00378 0.00232
Ca9 -0.00414 0.00193 -0.00014
Ca10 -0.00200 0.00572 0.00092
Ca11 0.00337 -0.00280 0.00189
Ca12 0.00383 0.00450 0.00516

O8 moved by 0.01500 0.00000 0.00000
O1 -0.00658 -0.01016 -0.00002
O2 -0.00500 -0.00486 -0.00264
O3 0.01763 0.01753 -0.00098
O4 0.00444 0.00148 -0.00053
O5 0.03697 -0.01570 -0.00198
O6 -0.00150 0.00004 -0.00042
O7 -0.00116 0.00125 0.00212
O8 -0.26299 0.00496 -0.12467
O9 -0.00064 0.00095 -0.00102
O10 0.02904 -0.00800 0.00574
O11 0.01760 0.01758 -0.00720
O12 0.00077 0.00004 -0.00069
Al1 0.00329 -0.00556 0.00062
Al2 -0.00224 -0.00005 0.00095
Al3 0.08392 0.00536 0.05421
Al4 -0.00399 0.00931 0.00806
Al5 0.00339 0.00156 -0.00368
Al6 0.05076 0.03158 0.02315
Al7 0.00300 0.00046 0.00142
Al8 0.06662 -0.04215 0.02284
Al9 -0.02216 -0.00620 0.00754
Al10 -0.01393 0.00115 0.00372
Al11 -0.00382 -0.00516 0.00143
Al12 -0.00020 -0.00053 0.00218
S1 -0.00054 0.00070 -0.00070
S2 -0.00063 0.00075 0.00032
S3 0.00146 -0.00110 -0.00273
S4 -0.00124 0.00109 0.00808
S5 0.00006 0.00768 0.00861
S6 -0.00045 -0.00202 0.00008
S7 -0.00026 -0.00607 0.00523
S8 -0.00058 -0.00121 -0.00005
S9 0.00615 0.00210 -0.00433
S10 0.00200 -0.00051 -0.00156
S11 0.00017 0.00066 -0.00011
S12 -0.00026 0.00118 -0.00029
Cl1 0.00133 -0.00039 0.00117
Cl2 -0.00067 -0.00083 0.00303
Cl3 -0.00219 0.00136 0.00046
Cl4 0.00012 -0.00046 0.00368
Cl5 0.00033 0.00107 -0.00159
Cl6 0.00043 -0.00109 -0.00142
Cl7 -0.00115 0.00036 0.00062
Cl8 0.00012 0.00025 -0.00218
Cl9 0.00027 0.00125 0.00064
Cl10 0.00118 -0.00093 0.00017
Cl11 -0.00051 -0.00075 0.00098
Cl12 0.00128 0.00111 -0.00083
Ca1 -0.00214 0.00115 -0.00253
Ca2 -0.00295 -0.00222 -0.00007
Ca3 0.00036 0.00206 -0.00400
Ca4 -0.00088 -0.00084 0.00069
Ca5 0.00131 -0.00125 0.00030
Ca6 -0.00022 0.00155 0.00153
Ca7 -0.00064 -0.00175 -0.00120
Ca8 0.00159 -0.00194 -0.00081
Ca9 -0.00059 0.00203 -0.00206
Ca10 0.00200 -0.00041 0.00041
Ca11 0.00245 0.00056 -0.00013
Ca12 0.00007 0.00200 0.00044

O8 moved by -0.01500 0.00000 0.00000
O1 0.00071 0.01111 0.00295
O2 0.00515 0.00347 0.00243
O3 -0.01091 -0.01238 -0.00694
O4 -0.00027 0.00225 0.00003
O5 -0.04377 0.01651 -0.00038
O6 0.00085 -0.00177 0.00044
O7 -0.00174 0.00380 0.00320
O8 0.25778 -0.00972 0.11623
O9 0.00026 -0.00151 0.00108
O10 -0.03042 0.00715 -0.00489
O11 -0.01524 -0.01927 0.00741
O12 -0.00418 0.00257 0.00095
Al1 -0.00898 0.00690 0.00053
Al2 -0.00238 -0.00076 -0.00182
Al3 -0.07908 -0.00616 -0.04785
Al4 0.00732 -0.01138 -0.00508
Al5 -0.00065 -0.00256 -0.00233
Al6 -0.04811 -0.03429 -0.01742
Al7 0.00420 -0.00432 -0.00197
Al8 -0.06578 0.05198 -0.02262
Al9 0.02310 0.00838 -0.00956
Al10 0.01677 -0.00767 0.00013
Al11 0.00148 0.00555 -0.00352
Al12 0.00144 0.00077 0.00027
S1 -0.00015 0.00166 0.00061
S2 0.00046 -0.00142 -0.00055
S3 -0.00139 0.00049 0.00306
S4 0.00190 -0.00076 -0.00896
S5 -0.00191 -0.00770 -0.01073
S6 0.00057 -0.00034 -0.00033
S7 -0.00145 0.00300 -0.00368
S8 -0.00041 -0.00091 0.00111
S9 -0.00437 -0.00282 0.00342
S10 -0.00150 -0.00069 0.00280
S11 -0.00034 -0.00064 0.00091
S12 -0.00083 -0.00022 0.00192
Cl1 0.00217 -0.00038 -0.00003
Cl2 -0.00046 -0.00119 0.00098
Cl3 -0.00219 0.00097 -0.00032
Cl4 0.00003 0.00046 0.00202
Cl5 0.00038 0.00130 -0.00213
Cl6 0.00076 -0.00055 -0.00207
Cl7 -0.00221 0.00092 -0.00171
Cl8 0.00010 -0.00016 -0.00252
Cl9 0.00043 0.00000 -0.00044
Cl10 0.00139 -0.00084 -0.00044
Cl11 -0.00143 -0.00111 0.00094
Cl12 0.00123 0.00125 -0.00157
Ca1 0.00175 0.00130 -0.00031
Ca2 0.00167 0.00000 0.00075
Ca3 -0.00029 0.00178 -0.00163
Ca4 -0.00015 -0.00112 0.00301
Ca5 0.00191 -0.00120 0.00110
Ca6 0.00666 -0.00058 0.00303
Ca7 -0.00044 -0.00088 -0.00055
Ca8 -0.00393 -0.00204 0.00173
Ca9 -0.00387 -0.00017 -0.00198
Ca10 -0.00178 0.00079 -0.00043
Ca11 -0.00097 0.00282 -0.00018
Ca12 0.00113 0.00035 0.00189

O8 moved by -0.00318 0.01466 0.00000
O1 -0.01029 0.03298 0.00209
O2 -0.00646 0.02843 0.00838
O3 0.01488 0.00642 0.00056
O4 0.00096 0.00674 0.00026
O5 -0.02552 -0.00127 -0.00047
O6 0.00124 0.00442 0.00019
O7 -0.00271 0.01162 0.00181
O8 0.06875 -0.32712 0.01008
O9 0.00121 0.00464 -0.00104
O10 -0.01790 -0.00539 -0.00509
O11 0.01658 0.00661 -0.00472
O12 -0.00285 0.00601 -0.00008
Al1 -0.01001 -0.00809 -0.00570
Al2 -0.00140 -0.00763 -0.00083
Al3 -0.01212 0.03972 -0.00481
Al4 0.01557 -0.00485 -0.00358
Al5 -0.00039 -0.01289 0.00518
Al6 0.01851 0.10435 0.02344
Al7 0.01040 -0.01196 -0.00395
Al8 -0.06359 0.12310 -0.02779
Al9 0.00376 0.01867 -0.00157
Al10 0.00261 -0.00576 0.00498
Al11 -0.00226 -0.00676 0.00226
Al12 0.00015 -0.00576 0.00099
S1 -0.00014 0.00392 0.00078
S2 0.00045 0.00117 0.00289
S3 -0.00148 -0.00080 0.00381
S4 0.00107 -0.00529 -0.00038
S5 0.00463 0.00095 0.00829
S6 -0.00045 0.00065 -0.00408
S7 -0.00501 0.00379 -0.00931
S8 -0.00137 0.00105 0.00266
S9 0.00305 -0.00033 -0.00421
S10 -0.00010 -0.00309 0.00051
S11 -0.00038 0.00228 0.00046
S12 -0.00036 0.00190 -0.00109
Cl1 0.00209 -0.00008 -0.00040
Cl2 -0.00051 -0.00120 0.00171
Cl3 -0.00235 0.00152 0.00011
Cl4 0.00016 -0.00040 0.00289
Cl5 0.00031 0.00142 -0.00134
Cl6 0.00052 -0.00167 -0.00158
Cl7 -0.00129 -0.00023 0.00033
Cl8 0.00011 -0.00005 -0.00227
Cl9 0.00012 0.00191 0.00027
Cl10 0.00131 -0.00118 -0.00040
Cl11 -0.00149 -0.00086 -0.00008
Cl12 0.00136 0.00160 -0.00147
Ca1 -0.00010 0.00140 -0.00135
Ca2 -0.00119 -0.00432 -0.00055
Ca3 0.00005 0.00268 -0.00192
Ca4 -0.00062 -0.00073 0.00161
Ca5 0.00190 -0.00387 0.00121
Ca6 0.00327 0.00729 0.00375
Ca7 -0.00047 -0.00294 -0.00144
Ca8 -0.00035 -0.00222 -0.00200
Ca9 -0.00282 0.00236 -0.00020
Ca10 -0.00119 -0.00284 0.00136
Ca11 0.00078 0.00270 -0.00172
Ca12 0.00138 -0.00271 0.00255

O8 moved by 0.00318 -0.01466 0.00000
O1 0.00466 -0.03287 0.00078
O2 0.00641 -0.02905 -0.00836
O3 -0.00816 -0.00163 -0.00858
O4 0.00326 -0.00297 -0.00071
O5 0.01941 0.00152 -0.00187
O6 -0.00194 -0.00615 -0.00014
O7 -0.00019 -0.00656 0.00353
O8 -0.05597 0.32400 -0.00474
O9 -0.00155 -0.00521 0.00112
O10 0.01601 0.00491 0.00579
O11 -0.01426 -0.00788 0.00486
O12 -0.00060 -0.00347 0.00034
Al1 0.00407 0.00947 0.00676
Al2 -0.00329 0.00680 -0.00003
Al3 0.01017 -0.04143 0.00406
Al4 -0.01248 0.00256 0.00646
Al5 0.00318 0.01197 -0.01135
Al6 -0.02043 -0.11390 -0.02076
Al7 -0.00305 0.00805 0.00335
Al8 0.05805 -0.10688 0.02490
Al9 -0.00285 -0.01654 -0.00035
Al10 0.00028 -0.00065 -0.00123
Al11 -0.00007 0.00708 -0.00436
Al12 0.00109 0.00602 0.00146
S1 -0.00054 -0.00157 -0.00087
S2 -0.00060 -0.00186 -0.00310
S3 0.00156 0.00021 -0.00347
S4 -0.00038 0.00561 -0.00064
S5 -0.00656 -0.00089 -0.01039
S6 0.00058 -0.00300 0.00388
S7 0.00321 -0.00681 0.01074
S8 0.00036 -0.00316 -0.00157
S9 -0.00127 -0.00047 0.00340
S10 0.00059 0.00187 0.00068
S11 0.00020 -0.00227 0.00034
S12 -0.00073 -0.00091 0.00272
Cl1 0.00141 -0.00069 0.00152
Cl2 -0.00061 -0.00082 0.00229
Cl3 -0.00203 0.00081 0.00003
Cl4 -0.00001 0.00041 0.00280
Cl5 0.00040 0.00095 -0.00239
Cl6 0.00067 0.00003 -0.00192
Cl7 -0.00207 0.00151 -0.00144
Cl8 0.00011 0.00013 -0.00244
Cl9 0.00057 -0.00066 -0.00007
Cl10 0.00125 -0.00058 0.00011
Cl11 -0.00046 -0.00100 0.00199
Cl12 0.00114 0.00076 -0.00093
Ca1 -0.00029 0.00106 -0.00145
Ca2 -0.00009 0.00210 0.00124
Ca3 0.00001 0.00117 -0.00369
Ca4 -0.00041 -0.00123 0.00210
Ca5 0.00131 0.00143 0.00018
Ca6 0.00321 -0.00632 0.00080
Ca7 -0.00060 0.00032 -0.00031
Ca8 -0.00199 -0.00176 0.00293
Ca9 -0.00163 -0.00054 -0.00384
Ca10 0.00139 0.00323 -0.00138
Ca11 0.00068 0.00073 0.00139
Ca12 -0.00017 0.00505 -0.00020

O8 moved by -0.00204 -0.00226 0.01469
O1 -0.00189 -0.00067 -0.00628
O2 -0.00131 0.00221 -0.00566
O3 0.00728 0.00668 -0.01023
O4 0.00083 0.00038 -0.00353
O5 -0.00341 0.00376 -0.01087
O6 -0.00059 -0.00273 -0.00265
O7 -0.00090 0.00208 0.00009
O8 -0.08513 0.02902 -0.16299
O9 0.00027 0.00024 -0.00288
O10 0.00353 -0.00179 -0.00521
O11 -0.00693 -0.00981 -0.00450
O12 -0.00217 0.00068 -0.00330
Al1 -0.00289 -0.00204 0.00481
Al2 -0.00254 0.00043 0.00404
Al3 0.03889 -0.00134 0.06648
Al4 0.00267 -0.00150 0.01026
Al5 0.00158 0.00128 0.00118
Al6 0.00743 0.00608 0.04324
Al7 0.00456 -0.00172 0.00329
Al8 0.02290 -0.03233 0.04519
Al9 0.00494 -0.00152 0.00392
Al10 0.00076 -0.00349 0.01093
Al11 -0.00040 0.00394 0.00096
Al12 0.00054 0.00126 0.00574
S1 -0.00050 0.00043 -0.00171
S2 0.00006 0.00097 -0.00087
S3 0.00024 0.00060 -0.00149
S4 0.00722 0.00306 0.02031
S5 0.00600 0.01087 0.00853
S6 0.00048 -0.00317 -0.00107
S7 0.00296 -0.00912 0.00596
S8 -0.00073 -0.00087 -0.00069
S9 -0.00371 -0.00328 -0.00047
S10 -0.00049 -0.00041 0.00036
S11 0.00012 -0.00028 -0.00126
S12 -0.00078 -0.00032 0.00049
Cl1 0.00116 -0.00023 0.00240
Cl2 -0.00102 -0.00063 0.00475
Cl3 -0.00240 0.00148 0.00131
Cl4 -0.00009 -0.00128 0.00535
Cl5 0.00032 0.00100 -0.00051
Cl6 0.00034 -0.00127 -0.00016
Cl7 -0.00116 0.00057 0.00173
Cl8 0.00023 0.00103 -0.00163
Cl9 0.00023 0.00127 0.00111
Cl10 0.00166 -0.00100 0.00154
Cl11 -0.00017 -0.00102 0.00279
Cl12 0.00151 0.00105 -0.00016
Ca1 -0.00337 0.00039 -0.00540
Ca2 -0.00270 -0.00350 -0.00090
Ca3 0.00024 0.00209 -0.00714
Ca4 -0.00089 -0.00054 -0.00171
Ca5 0.00150 -0.00079 -0.00030
Ca6 0.00116 0.00009 -0.00011
Ca7 -0.00066 -0.00170 -0.00179
Ca8 0.00119 -0.00246 -0.00268
Ca9 -0.00025 0.00428 -0.00437
Ca10 0.00089 0.00232 -0.00161
Ca11 0.00326 -0.00206 -0.00183
Ca12 0.00019 0.00335 -0.00082

O8 moved by 0.00204 0.00226 -0.01469
O1 -0.00391 0.00170 0.00919
O2 0.00143 -0.00357 0.00546
O3 -0.00068 -0.00185 0.00213
O4 0.00334 0.00340 0.00306
O5 -0.00236 -0.00351 0.00852
O6 -0.00007 0.00102 0.00268
O7 -0.00199 0.00298 0.00523
O8 0.08183 -0.03245 0.15688
O9 -0.00064 -0.00082 0.00296
O10 -0.00553 0.00122 0.00579
O11 0.00934 0.00847 0.00454
O12 -0.00124 0.00185 0.00358
Al1 -0.00289 0.00344 -0.00363
Al2 -0.00210 -0.00126 -0.00494
Al3 -0.03674 0.00018 -0.06477
Al4 0.00065 -0.00076 -0.00742
Al5 0.00116 -0.00228 -0.00717
Al6 -0.00479 -0.00689 -0.03659
Al7 0.00267 -0.00212 -0.00383
Al8 -0.02162 0.03947 -0.04329
Al9 -0.00397 0.00365 -0.00570
Al10 0.00207 -0.00290 -0.00724
Al11 -0.00194 -0.00362 -0.00302
Al12 0.00070 -0.00100 -0.00332
S1 -0.00017 0.00194 0.00164
S2 -0.00022 -0.00164 0.00061
S3 -0.00017 -0.00121 0.00186
S4 -0.00635 -0.00266 -0.02073
S5 -0.00801 -0.01101 -0.01074
S6 -0.00035 0.00079 0.00081
S7 -0.00478 0.00618 -0.00450
S8 -0.00026 -0.00124 0.00173
S9 0.00557 0.00255 -0.00036
S10 0.00097 -0.00081 0.00079
S11 -0.00030 0.00029 0.00208
S12 -0.00031 0.00130 0.00111
Cl1 0.00234 -0.00054 -0.00126
Cl2 -0.00011 -0.00138 -0.00072
Cl3 -0.00198 0.00085 -0.00118
Cl4 0.00024 0.00127 0.00036
Cl5 0.00039 0.00137 -0.00322
Cl6 0.00086 -0.00037 -0.00333
Cl7 -0.00220 0.00071 -0.00283
Cl8 0.00000 -0.00092 -0.00308
Cl9 0.00047 -0.00002 -0.00091
Cl10 0.00090 -0.00077 -0.00182
Cl11 -0.00177 -0.00084 -0.00087
Cl12 0.00099 0.00131 -0.00224
Ca1 0.00293 0.00205 0.00256
Ca2 0.00143 0.00128 0.00157
Ca3 -0.00016 0.00176 0.00150
Ca4 -0.00014 -0.00140 0.00541
Ca5 0.00172 -0.00165 0.00171
Ca6 0.00532 0.00088 0.00465
Ca7 -0.00042 -0.00093 0.00006
Ca8 -0.00355 -0.00151 0.00361
Ca9 -0.00417 -0.00240 0.00034
Ca10 -0.00069 -0.00194 0.00158
Ca11 -0.00175 0.00541 0.00152
Ca12 0.00102 -0.00102 0.00315

O9 moved by 0.01500 0.00000 0.00000
O1 -0.00010 -0.00001 0.00139
O2 0.02044 0.01959 -0.00393
O3 -0.00164 -0.00422 -0.00136
O4 -0.00191 -0.00654 0.00033
O5 -0.00001 -0.00102 -0.00040
O6 0.02007 0.01780 0.00396
O7 0.03041 -0.00937 -0.00127
O8 -0.00066 0.00067 -0.00118
O9 -0.34909 0.00290 0.03649
O10 -0.00086 -0.00156 0.00021
O11 0.00010 0.00068 0.00032
O12 0.03367 -0.01108 0.00139
Al1 0.03805 0.01505 -0.01276
Al2 0.08063 -0.04560 0.02369
Al3 0.00145 0.00054 -0.00065
Al4 0.00015 0.00172 0.00077
Al5 -0.01194 0.00611 -0.00223
Al6 0.00004 -0.00204 0.00283
Al7 -0.01890 -0.00775 -0.00171
Al8 -0.00210 -0.00262 -0.00507
Al9 0.00061 0.00121 -0.00153
Al10 0.00135 0.00976 0.00410
Al11 0.00764 -0.00605 -0.00275
Al12 0.14456 0.02531 -0.03479
S1 0.00154 -0.00264 0.01074
S2 -0.00430 0.00075 -0.00430
S3 -0.00015 -0.00166 0.00067
S4 0.00002 0.00036 -0.00022
S5 -0.00085 0.00051 -0.00104
S6 0.00156 -0.00183 -0.00023
S7 0.00052 -0.00106 0.00180
S8 0.00175 -0.00093 0.00064
S9 0.00038 -0.00229 -0.00242
S10 0.00040 -0.00046 0.00085
S11 0.00528 0.00330 -0.01318
S12 -0.00146 0.00060 0.00171
Cl1 0.00176 -0.00018 0.00055
Cl2 -0.00046 -0.00074 0.00161
Cl3 -0.00213 0.00095 -0.00017
Cl4 0.00008 0.00002 0.00273
Cl5 0.00010 0.00074 -0.00150
Cl6 0.00061 -0.00098 -0.00188
Cl7 -0.00175 0.00064 -0.00071
Cl8 -0.00007 0.00016 -0.00255
Cl9 0.00131 0.00166 -0.00107
Cl10 0.00127 -0.00085 -0.00020
Cl11 -0.00093 -0.00136 0.00040
Cl12 0.00119 0.00109 -0.00130
Ca1 0.00000 0.00078 -0.00124
Ca2 0.00306 -0.00239 0.00091
Ca3 0.00026 0.00184 -0.00232
Ca4 -0.00044 -0.00075 0.00208
Ca5 0.00130 -0.00051 0.00196
Ca6 0.00257 0.00090 0.00258
Ca7 0.00016 -0.00044 -0.00088
Ca8 -0.00202 -0.00164 0.00015
Ca9 -0.00253 0.00085 -0.00198
Ca10 0.00421 -0.00063 -0.00029
Ca11 0.00015 0.00146 0.00057
Ca12 -0.00431 0.00129 0.00168

O9 moved by -0.01500 0.00000 0.00000
O1 -0.00565 0.00097 0.00155
O2 -0.02045 -0.02129 0.00386
O3 0.00817 0.00919 -0.00671
O4 0.00615 0.01020 -0.00077
O5 -0.00594 0.00130 -0.00197
O6 -0.02058 -0.01917 -0.00388
O7 -0.03393 0.01478 0.00668
O8 0.00024 -0.00195 -0.00238
O9 0.33794 -0.01292 -0.02787
O10 -0.00109 0.00098 0.00046
O11 0.00232 -0.00201 -0.00018
O12 -0.03638 0.01328 -0.00116
Al1 -0.04332 -0.01350 0.01374
Al2 -0.08913 0.04999 -0.02758
Al3 -0.00265 -0.00233 0.00065
Al4 0.00308 -0.00397 0.00209
Al5 0.01467 -0.00720 -0.00387
Al6 0.00239 0.00059 0.00334
Al7 0.02613 0.00398 0.00101
Al8 0.00414 0.00887 0.00668
Al9 0.00036 0.00092 -0.00038
Al10 0.00160 -0.01602 -0.00035
Al11 -0.00985 0.00639 0.00063
Al12 -0.12945 -0.02116 0.03210
S1 -0.00217 0.00501 -0.01085
S2 0.00421 -0.00138 0.00391
S3 0.00022 0.00106 -0.00031
S4 0.00074 0.00000 -0.00057
S5 -0.00109 -0.00053 -0.00108
S6 -0.00142 -0.00051 0.00002
S7 -0.00227 -0.00200 -0.00027
S8 -0.00274 -0.00120 0.00048
S9 0.00140 0.00154 0.00160
S10 0.00009 -0.00076 0.00033
S11 -0.00550 -0.00326 0.01388
S12 0.00035 0.00036 -0.00008
Cl1 0.00174 -0.00059 0.00058
Cl2 -0.00066 -0.00126 0.00239
Cl3 -0.00225 0.00137 0.00029
Cl4 0.00007 -0.00002 0.00297
Cl5 0.00060 0.00162 -0.00223
Cl6 0.00059 -0.00066 -0.00161
Cl7 -0.00161 0.00065 -0.00040
Cl8 0.00029 -0.00006 -0.00215
Cl9 -0.00060 -0.00042 0.00127
Cl10 0.00130 -0.00092 -0.00008
Cl11 -0.00102 -0.00050 0.00151
Cl12 0.00131 0.00126 -0.00109
Ca1 -0.00042 0.00165 -0.00159
Ca2 -0.00431 0.00018 -0.00023
Ca3 -0.00019 0.00199 -0.00329
Ca4 -0.00060 -0.00119 0.00163
Ca5 0.00189 -0.00190 -0.00058
Ca6 0.00392 0.00007 0.00197
Ca7 -0.00119 -0.00217 -0.00086
Ca8 -0.00035 -0.00233 0.00078
Ca9 -0.00190 0.00101 -0.00206
Ca10 -0.00399 0.00102 0.00024
Ca11 0.00131 0.00191 -0.00089
Ca12 0.00551 0.00104 0.00067

O9 moved by -0.00318 0.01466 0.00000
O1 -0.00474 0.00443 0.00116
O2 0.01564 0.00500 -0.00325
O3 0.00103 0.02688 -0.00970
O4 -0.00800 0.03788 -0.00377
O5 -0.00391 0.00425 -0.00057
O6 0.01498 0.00478 0.00359
O7 -0.01714 -0.00187 0.00659
O8 0.00106 0.00426 -0.00043
O9 0.08560 -0.25942 0.11678
O10 -0.00229 0.00797 0.00263
O11 0.00258 0.00441 0.00084
O12 -0.02466 -0.00030 0.00136
Al1 0.00118 0.07919 -0.03867
Al2 -0.06975 0.09406 -0.03754
Al3 -0.00393 -0.01245 0.00110
Al4 0.00725 -0.01313 0.00487
Al5 0.00044 -0.00408 -0.00764
Al6 0.00092 -0.00600 0.00317
Al7 0.00661 0.01338 0.00191
Al8 -0.00049 -0.00302 -0.00514
Al9 0.00122 -0.00513 -0.00122
Al10 0.01039 -0.01202 -0.00523
Al11 -0.00981 -0.01197 -0.01185
Al12 -0.00575 0.03959 -0.00697
S1 -0.00440 0.00037 -0.00921
S2 0.00295 -0.00270 -0.00841
S3 -0.00024 0.00290 -0.00192
S4 0.00114 0.00220 -0.00228
S5 -0.00099 0.00157 -0.00118
S6 0.00009 -0.00034 0.00275
S7 -0.00071 -0.00246 0.00390
S8 -0.00025 -0.00360 -0.00019
S9 -0.00113 0.00267 0.00641
S10 -0.00003 0.00100 0.00025
S11 0.00428 -0.00549 -0.00327
S12 0.00023 0.00074 0.00515
Cl1 0.00224 -0.00124 -0.00002
Cl2 -0.00047 -0.00051 0.00112
Cl3 -0.00203 0.00041 -0.00048
Cl4 0.00009 0.00040 0.00254
Cl5 0.00050 0.00184 -0.00279
Cl6 0.00062 -0.00036 -0.00190
Cl7 -0.00185 0.00105 -0.00058
Cl8 0.00005 0.00002 -0.00271
Cl9 0.00011 0.00104 -0.00045
Cl10 0.00118 -0.00059 -0.00036
Cl11 -0.00126 -0.00185 0.00093
Cl12 0.00126 0.00072 -0.00126
Ca1 0.00021 0.00048 -0.00043
Ca2 -0.00186 -0.00299 0.00204
Ca3 -0.00024 0.00173 -0.00200
Ca4 -0.00074 -0.00145 0.00261
Ca5 0.00156 0.00234 -0.00063
Ca6 0.00436 -0.00182 0.00088
Ca7 0.00029 0.00130 0.00014
Ca8 -0.00076 -0.00334 0.00117
Ca9 -0.00257 -0.00135 -0.00255
Ca10 -0.00089 0.00542 -0.00304
Ca11 -0.00056 0.00057 0.00112
Ca12 0.00138 0.00464 0.00261

O9 moved by 0.00318 -0.01466 0.00000
O1 -0.00109 -0.00352 0.00179
O2 -0.01566 -0.00626 0.00313
O3 0.00564 -0.02257 0.00186
O4 0.01192 -0.03321 0.00321
O5 -0.00200 -0.00391 -0.00181
O6 -0.01556 -0.00659 -0.00354
O7 0.01414 0.00686 -0.00128
O8 -0.00153 -0.00555 -0.00315
O9 -0.07539 0.25841 -0.11809
O10 0.00034 -0.00855 -0.00196
O11 -0.00011 -0.00575 -0.00071
O12 0.02151 0.00293 -0.00110
Al1 -0.00897 -0.08274 0.04471
Al2 0.05808 -0.08945 0.03260
Al3 0.00283 0.01079 -0.00113
Al4 -0.00389 0.01082 -0.00192
Al5 0.00239 0.00313 0.00160
Al6 0.00151 0.00459 0.00301
Al7 0.00066 -0.01725 -0.00248
Al8 0.00259 0.00921 0.00674
Al9 -0.00031 0.00725 -0.00068
Al10 -0.00774 0.00565 0.00908
Al11 0.00729 0.01228 0.00966
Al12 0.00576 -0.03966 0.00979
S1 0.00372 0.00193 0.00910
S2 -0.00310 0.00211 0.00809
S3 0.00030 -0.00350 0.00223
S4 -0.00040 -0.00186 0.00152
S5 -0.00094 -0.00160 -0.00095
S6 0.00002 -0.00203 -0.00299
S7 -0.00105 -0.00057 -0.00237
S8 -0.00075 0.00148 0.00125
S9 0.00295 -0.00345 -0.00731
S10 0.00053 -0.00221 0.00095
S11 -0.00454 0.00544 0.00419
S12 -0.00131 0.00023 -0.00350
Cl1 0.00126 0.00047 0.00116
Cl2 -0.00065 -0.00149 0.00289
Cl3 -0.00235 0.00192 0.00061
Cl4 0.00006 -0.00040 0.00317
Cl5 0.00021 0.00052 -0.00093
Cl6 0.00057 -0.00129 -0.00160
Cl7 -0.00151 0.00023 -0.00053
Cl8 0.00017 0.00009 -0.00199
Cl9 0.00058 0.00019 0.00067
Cl10 0.00138 -0.00118 0.00008
Cl11 -0.00069 0.00000 0.00099
Cl12 0.00124 0.00163 -0.00113
Ca1 -0.00063 0.00195 -0.00242
Ca2 0.00058 0.00082 -0.00136
Ca3 0.00031 0.00211 -0.00363
Ca4 -0.00030 -0.00050 0.00109
Ca5 0.00165 -0.00475 0.00202
Ca6 0.00211 0.00278 0.00368
Ca7 -0.00135 -0.00390 -0.00187
Ca8 -0.00159 -0.00061 -0.00023
Ca9 -0.00187 0.00322 -0.00149
Ca10 0.00109 -0.00509 0.00300
Ca11 0.00203 0.00278 -0.00144
Ca12 -0.00015 -0.00233 -0.00030

O9 moved by -0.00204 -0.00226 0.01469
O1 -0.00194 0.00033 -0.00158
O2 -0.01272 -0.01136 -0.00600
O3 0.00698 -0.00934 -0.00770
O4 0.00406 -0.00537 -0.00767
O5 -0.00346 -0.00059 -0.00472
O6 -0.00308 -0.00167 -0.00834
O7 -0.00817 0.00907 -0.00458
O8 -0.00138 -0.00293 -0.00536
O9 0.07709 0.16556 -0.20320
O10 -0.00056 -0.00366 -0.00304
O11 0.00157 -0.00156 -0.00285
O12 -0.00208 0.00313 -0.00914
Al1 -0.02361 -0.06257 0.07772
Al2 0.02155 -0.04025 0.05317
Al3 0.00054 0.00443 0.00333
Al4 0.00035 0.00231 0.00549
Al5 0.00321 -0.00271 0.00139
Al6 0.00144 0.00098 0.00751
Al7 0.01001 -0.00447 0.00447
Al8 0.00227 0.00715 0.01079
Al9 0.00013 0.00269 0.00251
Al10 -0.00080 -0.00338 0.01217
Al11 -0.00066 -0.00142 0.00758
Al12 -0.05678 -0.02536 0.05774
S1 0.00727 -0.00334 0.00879
S2 -0.00499 -0.00640 0.02166
S3 0.00006 -0.00162 -0.00097
S4 0.00024 -0.00184 -0.00050
S5 -0.00125 -0.00142 -0.00267
S6 -0.00054 -0.00071 -0.00228
S7 -0.00084 0.00038 -0.00282
S8 -0.00171 -0.00019 -0.00038
S9 -0.00080 0.00243 -0.00274
S10 0.00016 -0.00148 -0.00037
S11 -0.01493 -0.00251 0.01540
S12 0.00034 0.00301 -0.00032
Cl1 0.00085 0.00090 0.00293
Cl2 -0.00091 -0.00277 0.00489
Cl3 -0.00287 0.00259 0.00262
Cl4 -0.00007 -0.00040 0.00416
Cl5 0.00014 -0.00010 0.00035
Cl6 0.00048 -0.00110 -0.00056
Cl7 -0.00140 0.00052 0.00053
Cl8 0.00050 -0.00047 -0.00111
Cl9 0.00013 -0.00144 0.00293
Cl10 0.00155 -0.00086 0.00112
Cl11 -0.00035 0.00058 0.00280
Cl12 0.00178 0.00197 0.00023
Ca1 -0.00093 0.00325 -0.00335
Ca2 -0.00121 0.00443 -0.00210
Ca3 0.00027 0.00206 -0.00699
Ca4 -0.00011 -0.00078 -0.00205
Ca5 0.00410 -0.00626 -0.00098
Ca6 0.00370 0.00042 0.00154
Ca7 -0.00409 -0.00467 -0.00500
Ca8 -0.00120 0.00068 -0.00080
Ca9 -0.00249 0.00105 -0.00296
Ca10 -0.00132 -0.00595 -0.00537
Ca11 0.00425 0.00529 -0.00187
Ca12 0.00223 -0.00424 -0.00347

O9 moved by 0.00204 0.00226 -0.01469
O1 -0.00384 0.00055 0.00454
O2 0.01279 0.01003 0.00571
O3 -0.00035 0.01419 -0.00041
O4 0.00015 0.00895 0.00730
O5 -0.00248 0.00093 0.00236
O6 0.00223 -0.00021 0.00835
O7 0.00536 -0.00404 0.00983
O8 0.00093 0.00164 0.00179
O9 -0.07715 -0.16039 0.19861
O10 -0.00138 0.00304 0.00369
O11 0.00086 0.00018 0.00296
O12 -0.00149 -0.00050 0.00938
Al1 0.01598 0.05693 -0.07215
Al2 -0.02742 0.04041 -0.05392
Al3 -0.00172 -0.00616 -0.00331
Al4 0.00290 -0.00450 -0.00265
Al5 -0.00042 0.00179 -0.00740
Al6 0.00098 -0.00238 -0.00137
Al7 -0.00271 0.00059 -0.00493
Al8 -0.00019 -0.00096 -0.00923
Al9 0.00081 -0.00055 -0.00437
Al10 0.00362 -0.00312 -0.00843
Al11 -0.00167 0.00187 -0.00957
Al12 0.06086 0.02617 -0.05520
S1 -0.00808 0.00578 -0.00898
S2 0.00477 0.00561 -0.02147
S3 0.00001 0.00101 0.00135
S4 0.00052 0.00217 -0.00031
S5 -0.00069 0.00140 0.00057
S6 0.00065 -0.00166 0.00200
S7 -0.00091 -0.00343 0.00438
S8 0.00071 -0.00192 0.00140
S9 0.00260 -0.00319 0.00193
S10 0.00033 0.00026 0.00153
S11 0.01505 0.00262 -0.01489
S12 -0.00142 -0.00202 0.00192
Cl1 0.00265 -0.00167 -0.00179
Cl2 -0.00022 0.00074 -0.00087
Cl3 -0.00151 -0.00025 -0.00248
Cl4 0.00022 0.00040 0.00154
Cl5 0.00056 0.00247 -0.00407
Cl6 0.00072 -0.00054 -0.00293
Cl7 -0.00196 0.00076 -0.00163
Cl8 -0.00027 0.00056 -0.00359
Cl9 0.00056 0.00269 -0.00273
Cl10 0.00102 -0.00091 -0.00141
Cl11 -0.00160 -0.00245 -0.00088
Cl12 0.00072 0.00039 -0.00263
Ca1 0.00050 -0.00079 0.00052
Ca2 -0.00003 -0.00667 0.00277
Ca3 -0.00020 0.00179 0.00137
Ca4 -0.00092 -0.00117 0.00575
Ca5 -0.00086 0.00378 0.00239
Ca6 0.00278 0.00055 0.00299
Ca7 0.00298 0.00201 0.00325
Ca8 -0.00116 -0.00467 0.00172
Ca9 -0.00195 0.00082 -0.00106
Ca10 0.00154 0.00638 0.00539
Ca11 -0.00273 -0.00189 0.00157
Ca12 -0.00104 0.00660 0.00581

O10 moved by 0.01500 0.00000 0.00000
O1 0.01254 0.01654 0.00561
O2 0.00291 -0.00097 0.00012
O3 -0.00055 -0.00587 -0.00462
O4 -0.00271 -0.00595 -0.00325
O5 0.01766 0.01904 -0.00767
O6 0.00261 -0.00228 -0.00071
O7 -0.00210 0.00383 0.00259
O8 0.02924 -0.01140 0.00522
O9 -0.00007 -0.00160 0.00027
O10 -0.33551 0.00514 -0.02682
O11 0.03626 -0.01271 -0.00284
O12 -0.00287 0.00269 0.00003
Al1 -0.00452 0.00357 0.00079
Al2 -0.00032 0.00120 0.00020
Al3 0.08619 -0.04497 -0.01994
Al4 0.04319 0.01034 0.01392
Al5 -0.00202 -0.00583 0.00045
Al6 -0.01979 -0.00628 0.00646
Al7 0.00251 -0.00346 -0.00029
Al8 -0.01180 0.00901 0.00091
Al9 0.13172 0.02446 0.02812
Al10 0.01093 -0.00983 0.00315
Al11 -0.00227 0.01356 -0.00403
Al12 0.00072 0.00038 0.00177
S1 -0.00063 0.00118 -0.00020
S2 -0.00001 -0.00120 -0.00065
S3 -0.00504 -0.00003 0.00032
S4 0.00559 -0.00385 -0.01020
S5 0.00091 0.00012 -0.00120
S6 0.00267 0.00210 -0.00345
S7 0.00019 -0.00150 0.00018
S8 -0.00017 -0.00019 0.00052
S9 -0.00072 -0.00077 0.00008
S10 0.00674 0.00555 0.01371
S11 -0.00004 -0.00002 0.00020
S12 -0.00029 -0.00172 0.00288
Cl1 0.00180 -0.00032 0.00063
Cl2 -0.00048 -0.00126 0.00139
Cl3 -0.00241 0.00108 0.00015
Cl4 -0.00006 0.00007 0.00255
Cl5 0.00045 0.00121 -0.00177
Cl6 0.00069 -0.00080 -0.00173
Cl7 -0.00183 0.00062 -0.00047
Cl8 0.00000 0.00059 -0.00201
Cl9 0.00027 0.00057 0.00014
Cl10 0.00182 -0.00123 0.00104
Cl11 -0.00096 -0.00097 0.00113
Cl12 0.00152 0.00131 -0.00150
Ca1 0.00415 0.00117 -0.00216
Ca2 -0.00057 -0.00132 0.00064
Ca3 -0.00053 0.00168 -0.00297
Ca4 -0.00042 -0.00102 0.00182
Ca5 0.00298 -0.00174 0.00123
Ca6 0.00361 0.00051 0.00290
Ca7 -0.00066 -0.00094 -0.00099
Ca8 -0.00118 -0.00192 0.00019
Ca9 -0.00661 0.00189 -0.00219
Ca10 -0.00029 0.00033 -0.00024
Ca11 -0.00317 0.00112 -0.00050
Ca12 0.00073 0.00113 0.00107

O10 moved by -0.01500 0.00000 0.00000
O1 -0.01838 -0.01595 -0.00279
O2 -0.00278 -0.00027 -0.00028
O3 0.00723 0.01063 -0.00347
O4 0.00680 0.00985 0.00281
O5 -0.02343 -0.01836 0.00523
O6 -0.00330 0.00051 0.00074
O7 -0.00078 0.00123 0.00274
O8 -0.03021 0.01043 -0.00895
O9 -0.00030 0.00104 -0.00020
O10 0.32486 -0.01607 0.01936
O11 -0.03313 0.01102 0.00298
O12 -0.00057 -0.00011 0.00023
Al1 -0.00131 -0.00219 0.00036
Al2 -0.00436 -0.00207 -0.00109
Al3 -0.09259 0.04896 0.02302
Al4 -0.03946 -0.01219 -0.01066
Al5 0.00473 0.00488 -0.00653
Al6 0.02221 0.00495 -0.00014
Al7 0.00474 -0.00042 -0.00027
Al8 0.01386 -0.00291 0.00074
Al9 -0.11771 -0.01837 -0.02550
Al10 -0.00797 0.00341 0.00062
Al11 0.00005 -0.01304 0.00195
Al12 0.00054 -0.00011 0.00068
S1 -0.00004 0.00120 0.00012
S2 -0.00015 0.00053 0.00041
S3 0.00512 -0.00051 0.00023
S4 -0.00482 0.00420 0.00947
S5 -0.00285 -0.00016 -0.00098
S6 -0.00250 -0.00447 0.00320
S7 -0.00195 -0.00152 0.00132
S8 -0.00083 -0.00192 0.00054
S9 0.00253 -0.00002 -0.00089
S10 -0.00627 -0.00673 -0.01243
S11 -0.00014 0.00003 0.00061
S12 -0.00081 0.00268 -0.00124
Cl1 0.00170 -0.00045 0.00051
Cl2 -0.00065 -0.00076 0.00263
Cl3 -0.00197 0.00125 -0.00001
Cl4 0.00020 -0.00007 0.00316
Cl5 0.00026 0.00116 -0.00193
Cl6 0.00051 -0.00085 -0.00175
Cl7 -0.00154 0.00066 -0.00063
Cl8 0.00022 -0.00049 -0.00269
Cl9 0.00043 0.00068 0.00006
Cl10 0.00075 -0.00054 -0.00132
Cl11 -0.00098 -0.00089 0.00079
Cl12 0.00098 0.00104 -0.00090
Ca1 -0.00457 0.00128 -0.00069
Ca2 -0.00065 -0.00091 0.00004
Ca3 0.00060 0.00217 -0.00266
Ca4 -0.00061 -0.00092 0.00187
Ca5 0.00024 -0.00070 0.00017
Ca6 0.00290 0.00047 0.00165
Ca7 -0.00042 -0.00169 -0.00076
Ca8 -0.00123 -0.00205 0.00073
Ca9 0.00216 -0.00002 -0.00186
Ca10 0.00049 0.00005 0.00022
Ca11 0.00466 0.00226 0.00019
Ca12 0.00048 0.00120 0.00127

O10 moved by -0.00318 0.01466 0.00000
O1 0.00831 0.00412 0.00427
O2 -0.00193 0.00321 0.00008
O3 -0.00731 0.03832 -0.00115
O4 -0.00154 0.02952 0.00702
O5 0.01140 0.00459 -0.00578
O6 -0.00134 0.00329 -0.00019
O7 -0.00003 0.00754 0.00149
O8 -0.01397 -0.00511 -0.00686
O9 -0.00145 0.00798 -0.00230
O10 0.08436 -0.25558 -0.11344
O11 -0.02102 -0.00224 0.00020
O12 -0.00021 0.00628 -0.00059
Al1 0.00319 -0.01082 -0.00113
Al2 -0.00533 -0.01179 -0.00305
Al3 -0.06818 0.08601 0.03222
Al4 0.00405 0.07970 0.04705
Al5 0.00025 -0.00659 0.00072
Al6 0.00400 0.01313 0.00009
Al7 0.00325 -0.00714 -0.00045
Al8 0.00030 0.00003 0.00551
Al9 -0.00239 0.04174 0.00782
Al10 -0.00688 -0.01602 0.01246
Al11 0.00865 -0.00866 0.00665
Al12 0.00130 -0.00606 0.00120
S1 0.00013 0.00357 0.00201
S2 -0.00065 0.00255 0.00192
S3 0.00151 -0.00112 0.01028
S4 -0.00443 0.00031 0.00710
S5 -0.00107 -0.00215 -0.00028
S6 0.00263 0.00040 -0.00510
S7 -0.00090 -0.00056 -0.00154
S8 -0.00078 0.00099 0.00065
S9 0.00057 0.00224 -0.00737
S10 0.00499 -0.00408 0.00495
S11 -0.00042 0.00186 0.00074
S12 -0.00138 0.00204 -0.00328
Cl1 0.00154 0.00002 0.00071
Cl2 -0.00065 -0.00083 0.00305
Cl3 -0.00225 0.00158 0.00005
Cl4 0.00004 -0.00094 0.00355
Cl5 0.00017 0.00136 -0.00081
Cl6 0.00059 -0.00182 -0.00097
Cl7 -0.00148 0.00021 -0.00013
Cl8 0.00005 0.00082 -0.00211
Cl9 0.00041 0.00119 0.00035
Cl10 0.00151 -0.00151 0.00077
Cl11 -0.00077 -0.00064 0.00064
Cl12 0.00123 0.00134 -0.00161
Ca1 -0.00096 0.00117 -0.00382
Ca2 0.00091 -0.00268 -0.00112
Ca3 0.00010 0.00257 -0.00380
Ca4 -0.00034 -0.00021 0.00108
Ca5 0.00176 -0.00412 0.00176
Ca6 0.00302 0.00445 0.00317
Ca7 -0.00059 -0.00373 -0.00090
Ca8 -0.00274 -0.00198 -0.00134
Ca9 -0.00224 0.00654 -0.00074
Ca10 0.00085 -0.00259 0.00058
Ca11 0.00181 -0.00106 -0.00112
Ca12 0.00037 -0.00065 0.00082

O10 moved by 0.00318 -0.01466 0.00000
O1 -0.01418 -0.00319 -0.00137
O2 0.00198 -0.00450 -0.00026
O3 0.01365 -0.03250 -0.00678
O4 0.00583 -0.02642 -0.00771
O5 -0.01726 -0.00438 0.00339
O6 0.00071 -0.00501 0.00023
O7 -0.00290 -0.00250 0.00385
O8 0.01343 0.00378 0.00329
O9 0.00109 -0.00856 0.00237
O10 -0.07629 0.25540 0.11654
O11 0.02368 0.00096 -0.00006
O12 -0.00317 -0.00372 0.00085
Al1 -0.00889 0.01214 0.00222
Al2 0.00076 0.01104 0.00221
Al3 0.06012 -0.08323 -0.02897
Al4 -0.00259 -0.08672 -0.04944
Al5 0.00252 0.00559 -0.00680
Al6 -0.00156 -0.01455 0.00607
Al7 0.00400 0.00329 -0.00014
Al8 0.00184 0.00621 -0.00394
Al9 0.00232 -0.03999 -0.01002
Al10 0.00953 0.00953 -0.00858
Al11 -0.01117 0.00904 -0.00882
Al12 -0.00009 0.00631 0.00126
S1 -0.00082 -0.00122 -0.00212
S2 0.00047 -0.00321 -0.00212
S3 -0.00146 0.00061 -0.00984
S4 0.00518 -0.00002 -0.00786
S5 -0.00087 0.00213 -0.00184
S6 -0.00251 -0.00273 0.00486
S7 -0.00087 -0.00249 0.00308
S8 -0.00022 -0.00311 0.00042
S9 0.00124 -0.00300 0.00649
S10 -0.00456 0.00277 -0.00386
S11 0.00025 -0.00185 0.00005
S12 0.00031 -0.00106 0.00493
Cl1 0.00196 -0.00079 0.00042
Cl2 -0.00047 -0.00118 0.00095
Cl3 -0.00213 0.00075 0.00009
Cl4 0.00011 0.00095 0.00215
Cl5 0.00054 0.00102 -0.00290
Cl6 0.00061 0.00017 -0.00253
Cl7 -0.00187 0.00107 -0.00097
Cl8 0.00018 -0.00073 -0.00260
Cl9 0.00029 0.00007 -0.00015
Cl10 0.00105 -0.00026 -0.00107
Cl11 -0.00118 -0.00122 0.00127
Cl12 0.00128 0.00101 -0.00078
Ca1 0.00051 0.00128 0.00101
Ca2 -0.00215 0.00044 0.00182
Ca3 -0.00002 0.00128 -0.00181
Ca4 -0.00069 -0.00174 0.00262
Ca5 0.00147 0.00167 -0.00037
Ca6 0.00346 -0.00347 0.00138
Ca7 -0.00049 0.00110 -0.00085
Ca8 0.00036 -0.00199 0.00226
Ca9 -0.00220 -0.00471 -0.00329
Ca10 -0.00063 0.00297 -0.00059
Ca11 -0.00029 0.00448 0.00081
Ca12 0.00083 0.00300 0.00153

O10 moved by -0.00204 -0.00226 0.01469
O1 0.00077 0.00446 -0.00443
O2 -0.00128 -0.00181 -0.00335
O3 0.00458 0.00545 -0.01134
O4 0.00094 0.00609 -0.00534
O5 -0.01184 -0.00755 -0.00598
O6 -0.00091 -0.00110 -0.00312
O7 -0.00037 0.00276 -0.00046
O8 0.00209 -0.00245 -0.00762
O9 -0.00013 0.00093 -0.00267
O10 0.02103 -0.08161 -0.15977
O11 -0.00205 0.00174 -0.00837
O12 -0.00233 0.00016 -0.00260
Al1 -0.00259 -0.00079 0.00491
Al2 -0.00303 -0.00214 0.00263
Al3 -0.03055 0.02275 0.04523
Al4 0.00654 0.03493 0.06629
Al5 0.00193 -0.00096 0.00535
Al6 0.00042 -0.00081 0.00737
Al7 0.00379 -0.00142 0.00417
Al8 0.00345 0.00486 0.00320
Al9 0.00738 0.00501 0.03820
Al10 0.00050 0.00326 0.00828
Al11 -0.00160 0.00042 0.00643
Al12 0.00082 0.00058 0.00445
S1 -0.00015 0.00225 -0.00088
S2 0.00025 0.00047 -0.00147
S3 0.00126 0.00640 0.01821
S4 -0.00623 0.00506 0.00591
S5 -0.00134 -0.00005 -0.00180
S6 -0.00293 -0.00565 -0.00061
S7 -0.00110 -0.00209 0.00041
S8 -0.00059 -0.00075 -0.00119
S9 0.00161 -0.00445 0.00107
S10 0.01046 0.00525 0.00923
S11 -0.00041 0.00007 -0.00061
S12 -0.00060 -0.00092 -0.00021
Cl1 0.00154 -0.00001 0.00201
Cl2 -0.00063 -0.00088 0.00418
Cl3 -0.00247 0.00145 0.00132
Cl4 -0.00018 -0.00095 0.00475
Cl5 0.00000 0.00156 0.00087
Cl6 0.00048 -0.00197 0.00045
Cl7 -0.00146 0.00052 0.00100
Cl8 -0.00013 0.00119 -0.00143
Cl9 0.00037 0.00137 0.00081
Cl10 0.00171 -0.00125 0.00227
Cl11 -0.00075 -0.00109 0.00234
Cl12 0.00161 0.00100 0.00012
Ca1 0.00016 0.00050 -0.00593
Ca2 0.00204 -0.00426 -0.00099
Ca3 -0.00021 0.00243 -0.00683
Ca4 -0.00037 -0.00029 -0.00199
Ca5 0.00111 -0.00026 -0.00054
Ca6 0.00548 0.00310 -0.00029
Ca7 -0.00041 -0.00154 -0.00181
Ca8 -0.00432 -0.00236 -0.00311
Ca9 -0.00203 0.00469 -0.00393
Ca10 -0.00042 0.00099 -0.00131
Ca11 0.00055 -0.00314 -0.00155
Ca12 0.00055 0.00084 0.00010

O10 moved by 0.00204 0.00226 -0.01469
O1 -0.00653 -0.00353 0.00743
O2 0.00140 0.00051 0.00317
O3 0.00208 -0.00072 0.00324
O4 0.00323 -0.00227 0.00493
O5 0.00590 0.00789 0.00369
O6 0.00024 -0.00061 0.00314
O7 -0.00253 0.00229 0.00579
O8 -0.00249 0.00114 0.00409
O9 -0.00023 -0.00151 0.00275
O10 -0.02063 0.08335 0.16265
O11 0.00440 -0.00307 0.00855
O12 -0.00109 0.00238 0.00288
Al1 -0.00322 0.00221 -0.00374
Al2 -0.00163 0.00129 -0.00354
Al3 0.02864 -0.02367 -0.04552
Al4 -0.00410 -0.04017 -0.06484
Al5 0.00083 -0.00005 -0.01137
Al6 0.00201 -0.00060 -0.00129
Al7 0.00346 -0.00243 -0.00472
Al8 -0.00136 0.00139 -0.00165
Al9 -0.00716 -0.00305 -0.04054
Al10 0.00234 -0.00967 -0.00461
Al11 -0.00073 -0.00011 -0.00847
Al12 0.00042 -0.00033 -0.00204
S1 -0.00053 0.00011 0.00082
S2 -0.00041 -0.00114 0.00122
S3 -0.00121 -0.00712 -0.01818
S4 0.00687 -0.00465 -0.00660
S5 -0.00059 0.00003 -0.00028
S6 0.00303 0.00326 0.00036
S7 -0.00065 -0.00096 0.00115
S8 -0.00040 -0.00136 0.00224
S9 0.00019 0.00374 -0.00192
S10 -0.00986 -0.00639 -0.00798
S11 0.00024 -0.00006 0.00143
S12 -0.00049 0.00189 0.00183
Cl1 0.00196 -0.00076 -0.00087
Cl2 -0.00049 -0.00113 -0.00017
Cl3 -0.00191 0.00088 -0.00119
Cl4 0.00033 0.00095 0.00095
Cl5 0.00071 0.00081 -0.00461
Cl6 0.00071 0.00033 -0.00395
Cl7 -0.00190 0.00077 -0.00210
Cl8 0.00036 -0.00109 -0.00327
Cl9 0.00033 -0.00013 -0.00061
Cl10 0.00085 -0.00052 -0.00255
Cl11 -0.00120 -0.00077 -0.00043
Cl12 0.00089 0.00135 -0.00252
Ca1 -0.00060 0.00194 0.00310
Ca2 -0.00332 0.00207 0.00166
Ca3 0.00028 0.00141 0.00120
Ca4 -0.00067 -0.00166 0.00570
Ca5 0.00211 -0.00218 0.00194
Ca6 0.00098 -0.00216 0.00484
Ca7 -0.00067 -0.00108 0.00008
Ca8 0.00198 -0.00162 0.00404
Ca9 -0.00241 -0.00281 -0.00010
Ca10 0.00063 -0.00061 0.00128
Ca11 0.00095 0.00651 0.00125
Ca12 0.00065 0.00151 0.00224

O11 moved by 0.01500 0.00000 0.00000
O1 0.02229 -0.00547 -0.00380
O2 -0.00044 0.00081 0.00107
O3 0.00547 0.00100 -0.00318
O4 0.02024 0.02290 0.00791
O5 -0.00839 -0.00455 0.00141
O6 -0.00440 -0.01283 0.00031
O7 0.00111 0.00214 0.00268
O8 0.01626 0.01888 -0.00491
O9 -0.00129 0.00085 0.00042
O10 0.03337 -0.01543 -0.00048
O11 -0.25459 0.00441 0.11893
O12 -0.00157 0.00001 0.00057
Al1 -0.00378 0.00011 -0.00044
Al2 -0.00539 -0.00639 -0.00322
Al3 -0.01586 0.00336 -0.00268
Al4 -0.02170 -0.00726 -0.00904
Al5 -0.00457 0.01078 -0.00750
Al6 0.08568 0.01121 -0.04724
Al7 0.00381 -0.00148 -0.00142
Al8 0.00785 -0.00343 0.00128
Al9 0.07137 -0.04786 -0.02413
Al10 0.00072 -0.00061 -0.00008
Al11 0.04527 0.02751 -0.01674
Al12 0.00275 0.00221 0.00205
S1 0.00028 0.00176 0.00123
S2 0.00033 0.00011 0.00025
S3 0.00172 -0.00004 0.00261
S4 0.00153 0.00049 0.00069
S5 -0.00197 0.00079 -0.01001
S6 0.00483 -0.00442 0.00532
S7 -0.00130 -0.00049 0.00057
S8 -0.00071 -0.00167 0.00125
S9 0.00145 -0.00048 0.00028
S10 -0.00174 -0.00526 -0.00467
S11 -0.00047 -0.00041 0.00032
S12 -0.00198 0.00679 -0.00577
Cl1 0.00182 -0.00039 0.00030
Cl2 -0.00059 -0.00090 0.00170
Cl3 -0.00160 0.00117 -0.00066
Cl4 0.00013 0.00020 0.00261
Cl5 0.00037 0.00117 -0.00210
Cl6 0.00068 -0.00066 -0.00204
Cl7 -0.00220 0.00084 -0.00209
Cl8 0.00013 -0.00023 -0.00276
Cl9 0.00046 0.00017 -0.00025
Cl10 0.00098 -0.00075 -0.00091
Cl11 -0.00113 -0.00089 0.00068
Cl12 0.00066 0.00100 -0.00136
Ca1 -0.00187 0.00113 -0.00035
Ca2 0.00119 0.00009 0.00044
Ca3 0.00029 0.00183 -0.00193
Ca4 -0.00031 -0.00070 0.00295
Ca5 -0.00061 -0.00044 0.00031
Ca6 0.00498 -0.00062 0.00229
Ca7 0.00037 -0.00260 -0.00014
Ca8 -0.00340 -0.00163 0.00179
Ca9 0.00092 0.00058 -0.00399
Ca10 0.00020 0.00000 0.00019
Ca11 0.00208 0.00255 0.00004
Ca12 0.00026 0.00108 0.00145

O11 moved by -0.01500 0.00000 0.00000
O1 -0.02761 0.00619 0.00654
O2 0.00053 -0.00208 -0.00123
O3 0.00115 0.00392 -0.00486
O4 -0.01619 -0.01955 -0.00849
O5 0.00250 0.00478 -0.00374
O6 0.00363 0.01114 -0.00026
O7 -0.00404 0.00287 0.00266
O8 -0.01657 -0.01979 0.00120
O9 0.00093 -0.00143 -0.00034
O10 -0.03602 0.01527 0.00117
O11 0.25222 -0.01051 -0.11410
O12 -0.00184 0.00254 -0.00029
Al1 -0.00200 0.00125 0.00156
Al2 0.00074 0.00560 0.00234
Al3 0.01469 -0.00519 0.00258
Al4 0.02500 0.00507 0.01206
Al5 0.00734 -0.01155 0.00136
Al6 -0.07711 -0.01101 0.04732
Al7 0.00346 -0.00237 0.00085
Al8 -0.00568 0.00959 0.00032
Al9 -0.07190 0.05393 0.02367
Al10 0.00205 -0.00584 0.00382
Al11 -0.04737 -0.02821 0.01499
Al12 -0.00153 -0.00198 0.00036
S1 -0.00096 0.00059 -0.00133
S2 -0.00049 -0.00077 -0.00047
S3 -0.00164 -0.00055 -0.00231
S4 -0.00078 -0.00013 -0.00144
S5 -0.00008 -0.00082 0.00797
S6 -0.00468 0.00203 -0.00549
S7 -0.00046 -0.00256 0.00097
S8 -0.00029 -0.00045 -0.00019
S9 0.00036 -0.00026 -0.00111
S10 0.00232 0.00400 0.00578
S11 0.00030 0.00043 0.00049
S12 0.00097 -0.00577 0.00736
Cl1 0.00168 -0.00039 0.00083
Cl2 -0.00053 -0.00111 0.00231
Cl3 -0.00277 0.00116 0.00078
Cl4 0.00002 -0.00020 0.00309
Cl5 0.00034 0.00120 -0.00163
Cl6 0.00052 -0.00098 -0.00145
Cl7 -0.00116 0.00044 0.00099
Cl8 0.00009 0.00032 -0.00196
Cl9 0.00024 0.00108 0.00045
Cl10 0.00158 -0.00102 0.00062
Cl11 -0.00081 -0.00098 0.00123
Cl12 0.00184 0.00136 -0.00104
Ca1 0.00142 0.00131 -0.00247
Ca2 -0.00247 -0.00230 0.00024
Ca3 -0.00022 0.00202 -0.00369
Ca4 -0.00073 -0.00125 0.00076
Ca5 0.00380 -0.00201 0.00108
Ca6 0.00147 0.00159 0.00226
Ca7 -0.00143 -0.00004 -0.00159
Ca8 0.00107 -0.00236 -0.00085
Ca9 -0.00531 0.00129 -0.00003
Ca10 0.00002 0.00039 -0.00020
Ca11 -0.00057 0.00083 -0.00035
Ca12 0.00095 0.00126 0.00089

O11 moved by -0.00318 0.01466 0.00000
O1 -0.01612 -0.00548 0.00669
O2 0.00141 0.00468 0.00140
O3 0.00203 0.00709 -0.00338
O4 0.01810 0.00886 0.00504
O5 -0.00959 0.02888 -0.00792
O6 -0.00809 0.03575 0.00269
O7 -0.00297 0.00716 0.00252
O8 0.01438 0.00637 -0.00605
O9 0.00135 0.00483 0.00009
O10 -0.01998 -0.00119 0.00065
O11 0.06898 -0.33999 -0.01626
O12 -0.00280 0.01077 0.00086
Al1 -0.00333 -0.00531 0.00002
Al2 -0.00342 -0.00701 -0.00460
Al3 -0.00042 -0.00299 -0.00600
Al4 0.00537 0.01590 0.00277
Al5 0.01566 -0.00458 0.00059
Al6 -0.00625 0.04031 0.00374
Al7 0.00450 -0.00943 -0.00047
Al8 -0.00561 -0.00648 0.00688
Al9 -0.06972 0.12884 0.03007
Al10 0.00895 -0.01285 0.00521
Al11 0.01519 0.10087 -0.01861
Al12 -0.00199 -0.01280 -0.00667
S1 0.00004 0.00240 0.00226
S2 0.00020 0.00212 0.00035
S3 -0.00060 -0.00233 0.00046
S4 0.00009 -0.00030 0.00168
S5 0.00037 -0.00644 -0.00201
S6 -0.00345 -0.00128 -0.00485
S7 -0.00034 0.00047 -0.00205
S8 -0.00093 0.00177 0.00009
S9 -0.00011 0.00122 -0.00278
S10 -0.00392 0.00533 0.01520
S11 -0.00004 0.00177 0.00338
S12 0.00300 0.00443 -0.00964
Cl1 0.00167 -0.00001 0.00068
Cl2 -0.00076 -0.00069 0.00249
Cl3 -0.00183 0.00155 -0.00127
Cl4 -0.00006 -0.00097 0.00307
Cl5 0.00046 0.00103 -0.00198
Cl6 0.00071 -0.00110 -0.00184
Cl7 -0.00167 0.00043 -0.00067
Cl8 -0.00005 0.00188 -0.00191
Cl9 0.00026 0.00029 0.00016
Cl10 0.00193 -0.00179 0.00084
Cl11 -0.00093 -0.00051 0.00097
Cl12 0.00102 0.00112 -0.00207
Ca1 0.00217 0.00109 -0.00447
Ca2 -0.00051 0.00014 -0.00094
Ca3 -0.00022 0.00207 -0.00325
Ca4 -0.00065 -0.00009 0.00275
Ca5 -0.00012 -0.00416 0.00199
Ca6 0.00302 0.00159 0.00412
Ca7 0.00057 -0.00468 0.00060
Ca8 -0.00136 -0.00169 0.00059
Ca9 -0.00314 0.00802 -0.00073
Ca10 -0.00035 -0.00223 0.00007
Ca11 -0.00118 -0.00214 -0.00113
Ca12 0.00109 -0.00050 0.00055

O11 moved by 0.00318 -0.01466 0.00000
O1 0.01038 0.00650 -0.00378
O2 -0.00127 -0.00596 -0.00157
O3 0.00455 -0.00223 -0.00467
O4 -0.01402 -0.00500 -0.00552
O5 0.00351 -0.02790 0.00542
O6 0.00760 -0.03844 -0.00270
O7 0.00012 -0.00210 0.00280
O8 -0.01468 -0.00774 0.00245
O9 -0.00175 -0.00541 -0.00002
O10 0.01789 0.00054 0.00000
O11 -0.05303 0.33703 0.00770
O12 -0.00063 -0.00822 -0.00061
Al1 -0.00245 0.00669 0.00110
Al2 -0.00121 0.00615 0.00373
Al3 -0.00070 0.00128 0.00602
Al4 -0.00212 -0.01812 0.00014
Al5 -0.01313 0.00357 -0.00665
Al6 0.00787 -0.04191 0.00316
Al7 0.00271 0.00557 -0.00011
Al8 0.00753 0.01270 -0.00523
Al9 0.06250 -0.11637 -0.02746
Al10 -0.00601 0.00638 -0.00143
Al11 -0.02170 -0.10888 0.01972
Al12 0.00328 0.01313 0.00920
S1 -0.00072 -0.00003 -0.00235
S2 -0.00035 -0.00278 -0.00058
S3 0.00067 0.00173 -0.00011
S4 0.00066 0.00063 -0.00248
S5 -0.00239 0.00639 0.00010
S6 0.00359 -0.00105 0.00461
S7 -0.00140 -0.00353 0.00356
S8 -0.00006 -0.00388 0.00099
S9 0.00190 -0.00198 0.00192
S10 0.00440 -0.00654 -0.01391
S11 -0.00014 -0.00176 -0.00261
S12 -0.00411 -0.00341 0.01130
Cl1 0.00183 -0.00076 0.00045
Cl2 -0.00036 -0.00132 0.00153
Cl3 -0.00255 0.00078 0.00141
Cl4 0.00021 0.00097 0.00263
Cl5 0.00024 0.00134 -0.00174
Cl6 0.00049 -0.00056 -0.00165
Cl7 -0.00167 0.00085 -0.00040
Cl8 0.00027 -0.00178 -0.00280
Cl9 0.00044 0.00098 0.00005
Cl10 0.00063 0.00002 -0.00111
Cl11 -0.00101 -0.00135 0.00095
Cl12 0.00148 0.00124 -0.00032
Ca1 -0.00259 0.00135 0.00163
Ca2 -0.00077 -0.00240 0.00161
Ca3 0.00029 0.00178 -0.00239
Ca4 -0.00039 -0.00186 0.00094
Ca5 0.00333 0.00171 -0.00060
Ca6 0.00343 -0.00058 0.00044
Ca7 -0.00164 0.00204 -0.00235
Ca8 -0.00096 -0.00230 0.00031
Ca9 -0.00131 -0.00615 -0.00327
Ca10 0.00056 0.00261 -0.00009
Ca11 0.00267 0.00552 0.00081
Ca12 0.00010 0.00284 0.00180

O11 moved by -0.00204 -0.00226 0.01469
O1 -0.01297 0.00619 -0.00306
O2 -0.00059 -0.00336 -0.00381
O3 0.00334 0.00192 -0.00773
O4 0.00023 0.00274 -0.00910
O5 0.00215 -0.01007 -0.00585
O6 0.00124 -0.00136 -0.00782
O7 -0.00071 0.00273 -0.00055
O8 -0.01234 -0.01134 -0.00705
O9 0.00001 -0.00043 -0.00278
O10 -0.00667 0.00191 -0.00855
O11 0.14551 0.06346 -0.18571
O12 -0.00201 -0.00086 -0.00245
Al1 -0.00256 0.00203 0.00577
Al2 -0.00172 -0.00033 0.00340
Al3 0.00523 -0.00160 0.00945
Al4 0.00345 -0.00175 0.00950
Al5 0.00022 -0.00321 0.00744
Al6 -0.05408 -0.01884 0.07828
Al7 0.00350 -0.00050 0.00488
Al8 0.00130 0.01045 0.00296
Al9 -0.02685 0.01927 0.04435
Al10 -0.00146 -0.00105 0.00505
Al11 -0.02753 -0.04763 0.04813
Al12 0.00040 0.00123 0.00540
S1 -0.00046 0.00152 -0.00132
S2 -0.00055 -0.00210 -0.00209
S3 0.00068 0.00016 -0.00018
S4 0.00067 0.00047 -0.00290
S5 -0.00919 -0.00105 0.02184
S6 0.00274 -0.00310 -0.00209
S7 -0.00105 -0.00371 0.00085
S8 -0.00017 -0.00149 -0.00165
S9 0.00126 -0.00135 -0.00140
S10 -0.00381 0.01067 0.00938
S11 -0.00009 0.00077 -0.00096
S12 -0.00511 -0.01382 0.01358
Cl1 0.00145 -0.00015 0.00184
Cl2 -0.00071 -0.00127 0.00326
Cl3 -0.00323 0.00114 0.00302
Cl4 -0.00017 -0.00039 0.00445
Cl5 -0.00004 0.00127 -0.00002
Cl6 0.00019 -0.00174 0.00012
Cl7 -0.00011 0.00023 0.00355
Cl8 0.00016 0.00057 -0.00117
Cl9 0.00027 0.00219 0.00129
Cl10 0.00184 -0.00068 0.00200
Cl11 -0.00054 -0.00108 0.00203
Cl12 0.00216 0.00131 0.00049
Ca1 0.00249 0.00136 -0.00451
Ca2 -0.00341 -0.00531 -0.00206
Ca3 -0.00032 0.00222 -0.00640
Ca4 -0.00095 -0.00156 -0.00306
Ca5 0.00522 0.00098 -0.00044
Ca6 0.00023 0.00435 0.00016
Ca7 -0.00235 0.00198 -0.00319
Ca8 0.00281 -0.00346 -0.00446
Ca9 -0.00656 -0.00044 -0.00823
Ca10 0.00022 0.00071 -0.00089
Ca11 -0.00145 0.00020 -0.00120
Ca12 0.00077 0.00100 0.00018

O11 moved by 0.00204 0.00226 -0.01469
O1 0.00723 -0.00530 0.00607
O2 0.00069 0.00207 0.00363
O3 0.00328 0.00294 -0.00033
O4 0.00411 0.00120 0.00868
O5 -0.00810 0.01038 0.00356
O6 -0.00195 -0.00023 0.00786
O7 -0.00218 0.00234 0.00587
O8 0.01198 0.01006 0.00359
O9 -0.00038 -0.00012 0.00285
O10 0.00491 -0.00257 0.00914
O11 -0.14953 -0.06373 0.19100
O12 -0.00140 0.00341 0.00272
Al1 -0.00323 -0.00065 -0.00460
Al2 -0.00293 -0.00056 -0.00433
Al3 -0.00643 -0.00009 -0.00941
Al4 -0.00024 -0.00049 -0.00673
Al5 0.00257 0.00223 -0.01348
Al6 0.06346 0.01879 -0.07660
Al7 0.00376 -0.00337 -0.00542
Al8 0.00079 -0.00424 -0.00141
Al9 0.02790 -0.01710 -0.04680
Al10 0.00426 -0.00536 -0.00132
Al11 0.02424 0.04533 -0.05019
Al12 0.00083 -0.00100 -0.00302
S1 -0.00022 0.00084 0.00126
S2 0.00039 0.00141 0.00184
S3 -0.00062 -0.00077 0.00057
S4 0.00009 -0.00014 0.00208
S5 0.00739 0.00105 -0.02443
S6 -0.00260 0.00074 0.00181
S7 -0.00070 0.00067 0.00071
S8 -0.00083 -0.00063 0.00269
S9 0.00055 0.00059 0.00059
S10 0.00428 -0.01173 -0.00814
S11 -0.00009 -0.00077 0.00179
S12 0.00392 0.01455 -0.01173
Cl1 0.00205 -0.00062 -0.00071
Cl2 -0.00042 -0.00075 0.00075
Cl3 -0.00116 0.00119 -0.00288
Cl4 0.00032 0.00040 0.00125
Cl5 0.00075 0.00110 -0.00371
Cl6 0.00100 0.00010 -0.00362
Cl7 -0.00326 0.00106 -0.00467
Cl8 0.00006 -0.00047 -0.00354
Cl9 0.00043 -0.00095 -0.00109
Cl10 0.00072 -0.00109 -0.00229
Cl11 -0.00141 -0.00078 -0.00011
Cl12 0.00034 0.00104 -0.00289
Ca1 -0.00292 0.00109 0.00169
Ca2 0.00218 0.00313 0.00273
Ca3 0.00039 0.00162 0.00078
Ca4 -0.00008 -0.00039 0.00677
Ca5 -0.00198 -0.00342 0.00185
Ca6 0.00627 -0.00342 0.00438
Ca7 0.00126 -0.00459 0.00145
Ca8 -0.00520 -0.00051 0.00540
Ca9 0.00208 0.00229 0.00414
Ca10 -0.00001 -0.00032 0.00086
Ca11 0.00294 0.00319 0.00089
Ca12 0.00043 0.00135 0.00215

O12 moved by 0.01500 0.00000 0.00000
O1 -0.00310 0.00187 0.00028
O2 0.02850 -0.00706 0.00529
O3 0.02122 0.02188 -0.01138
O4 0.00444 0.00099 -0.00129
O5 -0.00702 -0.01181 -0.00184
O6 -0.00580 -0.00451 -0.00209
O7 0.01680 0.02168 0.00422
O8 0.00224 -0.00127 -0.00202
O9 0.03448 -0.01608 0.00213
O10 -0.00211 0.00097 -0.00027
O11 0.00136 -0.00176 -0.00040
O12 -0.32672 -0.00706 -0.14598
Al1 -0.02644 -0.00508 0.00825
Al2 -0.01724 0.00433 0.00176
Al3 -0.00418 -0.00693 0.00200
Al4 0.00065 -0.00204 0.00311
Al5 0.00753 -0.00740 -0.00303
Al6 0.00116 -0.00042 0.00442
Al7 0.13899 0.02512 0.07373
Al8 -0.00449 0.01383 0.00691
Al9 0.00280 0.00292 -0.00191
Al10 0.05251 0.03727 0.01784
Al11 -0.00134 0.00242 0.00079
Al12 0.07930 -0.06466 0.02948
S1 0.00139 0.00113 -0.00053
S2 0.00218 -0.00034 -0.00180
S3 -0.00011 0.00102 -0.00021
S4 0.00152 0.00078 -0.00172
S5 -0.00111 -0.00072 -0.00167
S6 -0.00057 0.00029 0.00018
S7 0.00166 -0.00394 -0.00587
S8 -0.00019 0.00213 0.01230
S9 0.00287 0.00605 0.00791
S10 -0.00022 -0.00109 0.00062
S11 -0.00111 -0.00467 0.00606
S12 -0.00058 0.00058 -0.00003
Cl1 0.00197 -0.00011 0.00091
Cl2 -0.00048 -0.00118 0.00238
Cl3 -0.00232 0.00133 0.00062
Cl4 0.00003 0.00007 0.00315
Cl5 0.00037 0.00107 -0.00131
Cl6 0.00058 -0.00073 -0.00112
Cl7 -0.00172 0.00061 -0.00022
Cl8 -0.00035 -0.00076 -0.00159
Cl9 -0.00008 0.00008 0.00101
Cl10 0.00141 -0.00089 0.00019
Cl11 -0.00121 -0.00081 0.00175
Cl12 0.00134 0.00191 -0.00032
Ca1 0.00028 0.00161 -0.00146
Ca2 -0.00151 -0.00005 -0.00026
Ca3 -0.00023 0.00201 -0.00385
Ca4 -0.00056 -0.00114 0.00064
Ca5 -0.00049 -0.00234 -0.00022
Ca6 0.00676 0.00030 0.00131
Ca7 0.00201 -0.00209 -0.00204
Ca8 -0.00142 -0.00176 0.00007
Ca9 -0.00209 0.00044 -0.00232
Ca10 -0.00318 0.00079 -0.00214
Ca11 -0.00092 0.00371 -0.00157
Ca12 0.00252 -0.00048 0.00111

O12 moved by -0.01500 0.00000 0.00000
O1 -0.00270 -0.00094 0.00267
O2 -0.02783 0.00557 -0.00527
O3 -0.01470 -0.01739 0.00345
O4 -0.00024 0.00283 0.00081
O5 0.00099 0.01219 -0.00055
O6 0.00516 0.00269 0.00209
O7 -0.01954 -0.01627 0.00121
O8 -0.00271 -0.00004 -0.00157
O9 -0.03557 0.01599 -0.00209
O10 0.00018 -0.00157 0.00093
O11 0.00108 0.00040 0.00052
O12 0.31410 0.00356 0.13980
Al1 0.02068 0.00651 -0.00727
Al2 0.01258 -0.00525 -0.00253
Al3 0.00300 0.00524 -0.00199
Al4 0.00263 -0.00023 -0.00021
Al5 -0.00468 0.00636 -0.00303
Al6 0.00129 -0.00100 0.00175
Al7 -0.12148 -0.02591 -0.06631
Al8 0.00660 -0.00742 -0.00521
Al9 -0.00189 -0.00082 0.00006
Al10 -0.04943 -0.04523 -0.01446
Al11 -0.00104 -0.00208 -0.00287
Al12 -0.07931 0.06923 -0.02854
S1 -0.00207 0.00124 0.00040
S2 -0.00234 -0.00032 0.00162
S3 0.00018 -0.00161 0.00056
S4 -0.00076 -0.00045 0.00095
S5 -0.00083 0.00069 -0.00045
S6 0.00069 -0.00265 -0.00042
S7 -0.00344 0.00087 0.00736
S8 -0.00094 -0.00427 -0.01132
S9 -0.00102 -0.00686 -0.00878
S10 0.00071 -0.00012 0.00055
S11 0.00106 0.00463 -0.00517
S12 -0.00051 0.00040 0.00165
Cl1 0.00153 -0.00067 0.00023
Cl2 -0.00065 -0.00084 0.00164
Cl3 -0.00206 0.00100 -0.00048
Cl4 0.00012 -0.00007 0.00256
Cl5 0.00034 0.00130 -0.00241
Cl6 0.00062 -0.00091 -0.00237
Cl7 -0.00164 0.00067 -0.00089
Cl8 0.00058 0.00087 -0.00312
Cl9 0.00077 0.00116 -0.00081
Cl10 0.00115 -0.00088 -0.00047
Cl11 -0.00074 -0.00105 0.00017
Cl12 0.00116 0.00044 -0.00208
Ca1 -0.00071 0.00084 -0.00139
Ca2 0.00023 -0.00214 0.00094
Ca3 0.00029 0.00183 -0.00178
Ca4 -0.00047 -0.00081 0.00306
Ca5 0.00373 -0.00009 0.00160
Ca6 -0.00028 0.00066 0.00322
Ca7 -0.00311 -0.00054 0.00030
Ca8 -0.00094 -0.00222 0.00086
Ca9 -0.00235 0.00143 -0.00172
Ca10 0.00337 -0.00040 0.00213
Ca11 0.00243 -0.00035 0.00124
Ca12 -0.00129 0.00282 0.00122

O12 moved by -0.00318 0.01466 0.00000
O1 -0.00169 0.00551 0.00033
O2 -0.01483 -0.00703 -0.00542
O3 0.01905 0.00923 -0.00915
O4 0.00118 0.00696 -0.00094
O5 -0.01128 0.03684 -0.00163
O6 -0.00544 0.02515 0.00543
O7 0.01378 0.00973 0.00577
O8 -0.00196 0.00397 -0.00180
O9 -0.01959 -0.00111 -0.00090
O10 0.00062 0.00473 0.00036
O11 -0.00005 0.00878 -0.00071
O12 0.06908 -0.37673 0.02848
Al1 0.00036 0.01782 0.00045
Al2 -0.00266 -0.00346 0.00555
Al3 -0.00198 -0.00769 0.00355
Al4 0.00109 -0.00720 0.00169
Al5 -0.00567 -0.01052 -0.00756
Al6 0.00230 -0.00835 0.00287
Al7 -0.00052 0.03794 0.00035
Al8 0.01399 0.00019 -0.00468
Al9 -0.00196 -0.01154 0.00781
Al10 0.02718 0.11429 0.01837
Al11 0.00524 -0.00932 -0.00575
Al12 -0.08602 0.15489 -0.04057
S1 -0.00137 0.00058 -0.00235
S2 -0.00017 -0.00256 -0.00068
S3 -0.00007 0.00189 0.00016
S4 0.00097 0.00121 -0.00275
S5 -0.00119 0.00279 -0.00021
S6 0.00046 0.00066 0.00210
S7 -0.00401 -0.00298 0.00806
S8 0.00246 -0.00732 0.00484
S9 0.00677 0.00042 0.00786
S10 0.00007 0.00054 -0.00260
S11 -0.00628 0.00449 -0.01572
S12 -0.00094 0.00166 0.00298
Cl1 0.00191 -0.00119 0.00079
Cl2 -0.00049 -0.00131 0.00193
Cl3 -0.00228 0.00118 0.00031
Cl4 0.00006 0.00031 0.00278
Cl5 0.00019 0.00173 -0.00220
Cl6 0.00050 -0.00045 -0.00130
Cl7 -0.00173 0.00126 -0.00004
Cl8 -0.00014 -0.00081 -0.00215
Cl9 0.00112 0.00184 -0.00096
Cl10 0.00111 -0.00068 -0.00046
Cl11 -0.00100 -0.00223 0.00120
Cl12 0.00131 0.00128 -0.00099
Ca1 -0.00043 0.00172 -0.00022
Ca2 0.00085 -0.00549 0.00120
Ca3 0.00014 0.00217 -0.00300
Ca4 -0.00054 -0.00182 0.00147
Ca5 0.00154 -0.00101 -0.00047
Ca6 0.00376 -0.00217 -0.00061
Ca7 -0.00027 -0.00092 -0.00172
Ca8 -0.00131 -0.00381 -0.00006
Ca9 -0.00186 -0.00144 -0.00238
Ca10 0.00218 0.00776 -0.00055
Ca11 0.00063 0.00397 0.00100
Ca12 -0.00220 0.00568 0.00282

O12 moved by 0.00318 -0.01466 0.00000
O1 -0.00407 -0.00459 0.00262
O2 0.01499 0.00584 0.00527
O3 -0.01253 -0.00426 0.00112
O4 0.00297 -0.00320 0.00046
O5 0.00556 -0.03748 -0.00075
O6 0.00464 -0.02628 -0.00532
O7 -0.01650 -0.00475 -0.00042
O8 0.00157 -0.00524 -0.00176
O9 0.01905 0.00049 0.00098
O10 -0.00260 -0.00533 0.00031
O11 0.00248 -0.01014 0.00086
O12 -0.05640 0.37728 -0.01890
Al1 -0.00616 -0.01641 0.00066
Al2 -0.00194 0.00265 -0.00643
Al3 0.00081 0.00592 -0.00357
Al4 0.00219 0.00496 0.00121
Al5 0.00825 0.00952 0.00144
Al6 0.00009 0.00692 0.00332
Al7 0.00637 -0.04214 -0.00186
Al8 -0.01211 0.00597 0.00631
Al9 0.00295 0.01374 -0.00980
Al10 -0.02947 -0.13012 -0.01744
Al11 -0.00747 0.00962 0.00359
Al12 0.07794 -0.14249 0.03778
S1 0.00068 0.00177 0.00226
S2 -0.00001 0.00189 0.00045
S3 0.00014 -0.00248 0.00019
S4 -0.00021 -0.00086 0.00196
S5 -0.00074 -0.00282 -0.00192
S6 -0.00031 -0.00304 -0.00232
S7 0.00227 -0.00003 -0.00653
S8 -0.00355 0.00511 -0.00402
S9 -0.00499 -0.00114 -0.00870
S10 0.00042 -0.00175 0.00382
S11 0.00610 -0.00452 0.01641
S12 -0.00016 -0.00069 -0.00132
Cl1 0.00158 0.00042 0.00034
Cl2 -0.00063 -0.00070 0.00208
Cl3 -0.00210 0.00115 -0.00018
Cl4 0.00008 -0.00031 0.00293
Cl5 0.00052 0.00064 -0.00153
Cl6 0.00069 -0.00120 -0.00220
Cl7 -0.00163 0.00003 -0.00107
Cl8 0.00037 0.00093 -0.00257
Cl9 -0.00042 -0.00059 0.00116
Cl10 0.00145 -0.00108 0.00018
Cl11 -0.00095 0.00036 0.00071
Cl12 0.00119 0.00106 -0.00142
Ca1 0.00001 0.00071 -0.00262
Ca2 -0.00211 0.00328 -0.00052
Ca3 -0.00008 0.00167 -0.00262
Ca4 -0.00049 -0.00013 0.00224
Ca5 0.00171 -0.00138 0.00187
Ca6 0.00272 0.00312 0.00516
Ca7 -0.00085 -0.00167 0.00000
Ca8 -0.00106 -0.00017 0.00100
Ca9 -0.00259 0.00331 -0.00166
Ca10 -0.00196 -0.00736 0.00053
Ca11 0.00088 -0.00065 -0.00131
Ca12 0.00340 -0.00333 -0.00048

O12 moved by -0.00204 -0.00226 0.01469
O1 -0.00260 0.00066 -0.00112
O2 0.00288 -0.00167 -0.00600
O3 -0.00822 -0.00986 -0.00719
O4 0.00146 0.00130 -0.00312
O5 -0.00054 -0.00494 -0.00878
O6 -0.00090 0.00017 -0.00568
O7 -0.00283 0.00159 -0.00535
O8 -0.00118 -0.00163 -0.00535
O9 -0.00183 0.00402 -0.00902
O10 -0.00113 -0.00203 -0.00244
O11 0.00181 -0.00112 -0.00214
O12 -0.09777 0.05227 -0.15036
Al1 0.00306 -0.00206 0.00498
Al2 -0.00227 -0.00088 0.00504
Al3 0.00064 0.00364 0.00273
Al4 0.00152 -0.00047 0.00584
Al5 0.00072 -0.00104 0.00222
Al6 0.00092 -0.00013 0.00725
Al7 0.05355 0.00527 0.06019
Al8 0.00044 0.00221 0.01071
Al9 0.00045 0.00312 0.00146
Al10 0.00455 -0.00181 0.03365
Al11 -0.00057 0.00026 0.00271
Al12 0.02969 -0.04972 0.04784
S1 0.00049 0.00068 -0.00174
S2 0.00020 -0.00028 -0.00040
S3 0.00021 0.00033 -0.00114
S4 0.00034 -0.00072 -0.00027
S5 -0.00120 -0.00041 -0.00260
S6 -0.00004 -0.00015 -0.00199
S7 -0.00393 0.00169 0.00241
S8 0.01017 0.00647 0.02231
S9 0.00460 0.00540 0.00110
S10 0.00026 -0.00190 0.00016
S11 0.00860 -0.01175 0.01356
S12 -0.00041 0.00142 -0.00054
Cl1 0.00142 -0.00006 0.00237
Cl2 -0.00049 -0.00165 0.00358
Cl3 -0.00252 0.00181 0.00177
Cl4 -0.00003 -0.00010 0.00396
Cl5 0.00049 0.00069 -0.00044
Cl6 0.00046 -0.00073 -0.00052
Cl7 -0.00146 0.00089 0.00058
Cl8 -0.00055 -0.00117 -0.00087
Cl9 -0.00043 -0.00059 0.00176
Cl10 0.00159 -0.00087 0.00101
Cl11 -0.00059 -0.00023 0.00268
Cl12 0.00152 0.00265 0.00063
Ca1 0.00018 0.00234 -0.00281
Ca2 -0.00257 0.00245 -0.00113
Ca3 -0.00006 0.00184 -0.00625
Ca4 -0.00066 -0.00127 -0.00151
Ca5 -0.00113 -0.00509 -0.00003
Ca6 0.00377 -0.00145 0.00072
Ca7 0.00285 -0.00337 -0.00458
Ca8 -0.00090 -0.00142 -0.00047
Ca9 -0.00229 0.00086 -0.00276
Ca10 -0.00170 -0.00011 -0.00184
Ca11 -0.00106 0.00592 -0.00232
Ca12 0.00301 0.00074 -0.00245

O12 moved by 0.00204 0.00226 -0.01469
O1 -0.00319 0.00024 0.00407
O2 -0.00282 0.00040 0.00577
O3 0.01473 0.01467 -0.00092
O4 0.00272 0.00245 0.00265
O5 -0.00540 0.00536 0.00636
O6 0.00024 -0.00194 0.00570
O7 -0.00011 0.00340 0.01067
O8 0.00072 0.00035 0.00179
O9 0.00155 -0.00465 0.00911
O10 -0.00082 0.00144 0.00310
O11 0.00062 -0.00023 0.00226
O12 0.09288 -0.05237 0.14969
Al1 -0.00879 0.00344 -0.00376
Al2 -0.00236 0.00008 -0.00600
Al3 -0.00181 -0.00540 -0.00271
Al4 0.00176 -0.00177 -0.00297
Al5 0.00203 0.00009 -0.00824
Al6 0.00151 -0.00129 -0.00111
Al7 -0.04442 -0.00854 -0.06079
Al8 0.00168 0.00398 -0.00916
Al9 0.00048 -0.00102 -0.00330
Al10 -0.00129 -0.00355 -0.02959
Al11 -0.00179 0.00011 -0.00476
Al12 -0.02926 0.05081 -0.04472
S1 -0.00117 0.00167 0.00168
S2 -0.00036 -0.00040 0.00014
S3 -0.00014 -0.00092 0.00151
S4 0.00042 0.00107 -0.00054
S5 -0.00074 0.00039 0.00049
S6 0.00016 -0.00221 0.00172
S7 0.00222 -0.00477 -0.00088
S8 -0.01100 -0.00845 -0.02088
S9 -0.00283 -0.00622 -0.00192
S10 0.00023 0.00068 0.00101
S11 -0.00892 0.01199 -0.01300
S12 -0.00067 -0.00044 0.00214
Cl1 0.00208 -0.00072 -0.00123
Cl2 -0.00063 -0.00037 0.00043
Cl3 -0.00186 0.00052 -0.00163
Cl4 0.00018 0.00010 0.00174
Cl5 0.00022 0.00167 -0.00329
Cl6 0.00073 -0.00092 -0.00297
Cl7 -0.00190 0.00039 -0.00168
Cl8 0.00077 0.00127 -0.00384
Cl9 0.00114 0.00184 -0.00156
Cl10 0.00098 -0.00090 -0.00129
Cl11 -0.00136 -0.00164 -0.00076
Cl12 0.00098 -0.00028 -0.00302
Ca1 -0.00061 0.00011 -0.00002
Ca2 0.00132 -0.00467 0.00180
Ca3 0.00013 0.00200 0.00062
Ca4 -0.00037 -0.00068 0.00521
Ca5 0.00433 0.00263 0.00144
Ca6 0.00271 0.00241 0.00382
Ca7 -0.00390 0.00073 0.00283
Ca8 -0.00146 -0.00256 0.00140
Ca9 -0.00215 0.00100 -0.00127
Ca10 0.00191 0.00052 0.00181
Ca11 0.00254 -0.00252 0.00201
Ca12 -0.00182 0.00161 0.00480

Al1 moved by 0.01500 0.00000 0.00000
O1 -0.00257 0.00100 0.00120
O2 0.11415 0.02193 0.03185
O3 0.08808 -0.06786 -0.02583
O4 0.00384 -0.00009 -0.00020
O5 -0.01540 -0.00352 -0.00106
O6 -0.00340 -0.00326 -0.00038
O7 -0.00539 0.01421 0.00062
O8 0.00590 -0.00650 -0.00183
O9 0.04028 0.01363 -0.01232
O10 -0.00257 0.00549 0.00132
O11 0.00033 -0.00132 0.00018
O12 -0.02540 -0.00050 0.00273
Al1 -0.30866 0.04635 0.01504
Al2 -0.01588 -0.00597 0.00445
Al3 -0.01901 -0.01651 0.00346
Al4 -0.00014 -0.00239 0.00032
Al5 0.00555 -0.00413 -0.00378
Al6 0.00246 0.00101 0.00356
Al7 0.06324 -0.02520 -0.00047
Al8 0.01256 0.03315 0.02553
Al9 0.00556 0.00102 -0.00158
Al10 0.03254 -0.01853 -0.02227
Al11 -0.00074 0.00249 0.00032
Al12 0.01295 0.01608 -0.01295
S1 0.00153 0.00133 0.00061
S2 0.01583 -0.00108 -0.00499
S3 0.00003 0.00017 0.00067
S4 0.00439 -0.00019 -0.00145
S5 -0.00117 -0.00061 -0.00132
S6 -0.00017 -0.00052 0.00023
S7 -0.00340 -0.00257 -0.00681
S8 -0.00601 0.00143 0.00502
S9 0.00034 0.00070 0.00672
S10 -0.00150 -0.00043 0.00005
S11 -0.00066 -0.00075 0.00225
S12 -0.00056 0.00081 -0.00032
Cl1 0.00201 -0.00018 0.00053
Cl2 -0.00071 -0.00107 0.00214
Cl3 -0.00267 0.00126 0.00020
Cl4 0.00005 0.00005 0.00298
Cl5 0.00033 0.00115 -0.00160
Cl6 0.00059 -0.00080 -0.00146
Cl7 -0.00173 0.00055 -0.00050
Cl8 0.00046 -0.00057 -0.00199
Cl9 0.00025 0.00053 0.00036
Cl10 0.00133 -0.00093 -0.00030
Cl11 -0.00141 -0.00096 0.00132
Cl12 0.00167 0.00174 -0.00079
Ca1 -0.00048 0.00139 -0.00079
Ca2 -0.00068 -0.00071 -0.00006
Ca3 -0.00007 0.00208 -0.00300
Ca4 -0.00051 -0.00102 0.00145
Ca5 0.00127 -0.00124 -0.00090
Ca6 0.00580 0.00098 0.00181
Ca7 0.00000 -0.00215 -0.00010
Ca8 -0.00151 -0.00186 0.00024
Ca9 -0.00172 0.00045 -0.00195
Ca10 -0.00233 0.00036 -0.00110
Ca11 0.00156 0.00252 -0.00640
Ca12 0.00152 -0.00041 0.00130

Al1 moved by -0.01500 0.00000 0.00000
O1 -0.00323 -0.00012 0.00177
O2 -0.12651 -0.02704 -0.03722
O3 -0.07950 0.06766 0.01652
O4 0.00031 0.00392 -0.00027
O5 0.00946 0.00385 -0.00131
O6 0.00281 0.00151 0.00043
O7 0.00245 -0.00933 0.00475
O8 -0.00637 0.00525 -0.00174
O9 -0.04110 -0.01433 0.01243
O10 0.00064 -0.00618 -0.00067
O11 0.00212 -0.00004 -0.00005
O12 0.02172 0.00303 -0.00227
Al1 0.31471 -0.03541 -0.00574
Al2 0.01154 0.00505 -0.00531
Al3 0.01791 0.01501 -0.00351
Al4 0.00345 0.00016 0.00257
Al5 -0.00282 0.00325 -0.00227
Al6 -0.00004 -0.00243 0.00259
Al7 -0.05662 0.02151 -0.00022
Al8 -0.01058 -0.02704 -0.02406
Al9 -0.00467 0.00111 -0.00033
Al10 -0.02968 0.01161 0.02571
Al11 -0.00165 -0.00216 -0.00243
Al12 -0.01199 -0.01553 0.01514
S1 -0.00224 0.00104 -0.00071
S2 -0.01595 0.00007 0.00355
S3 0.00003 -0.00077 -0.00032
S4 -0.00366 0.00052 0.00068
S5 -0.00076 0.00059 -0.00080
S6 0.00029 -0.00187 -0.00048
S7 0.00165 -0.00046 0.00839
S8 0.00501 -0.00361 -0.00410
S9 0.00150 -0.00145 -0.00756
S10 0.00199 -0.00076 0.00113
S11 0.00054 0.00075 -0.00145
S12 -0.00051 0.00017 0.00195
Cl1 0.00149 -0.00059 0.00060
Cl2 -0.00042 -0.00095 0.00188
Cl3 -0.00171 0.00107 -0.00006
Cl4 0.00010 -0.00005 0.00272
Cl5 0.00038 0.00122 -0.00213
Cl6 0.00061 -0.00084 -0.00203
Cl7 -0.00163 0.00074 -0.00061
Cl8 -0.00023 0.00069 -0.00273
Cl9 0.00045 0.00072 -0.00016
Cl10 0.00123 -0.00084 0.00001
Cl11 -0.00053 -0.00090 0.00060
Cl12 0.00083 0.00060 -0.00163
Ca1 0.00004 0.00105 -0.00205
Ca2 -0.00058 -0.00151 0.00074
Ca3 0.00014 0.00177 -0.00262
Ca4 -0.00052 -0.00093 0.00227
Ca5 0.00202 -0.00118 0.00232
Ca6 0.00066 -0.00002 0.00274
Ca7 -0.00116 -0.00046 -0.00160
Ca8 -0.00085 -0.00212 0.00069
Ca9 -0.00272 0.00142 -0.00208
Ca10 0.00255 0.00003 0.00111
Ca11 -0.00003 0.00080 0.00616
Ca12 -0.00032 0.00276 0.00104

Al1 moved by -0.00318 0.01466 0.00000
O1 -0.00277 -0.00512 0.00203
O2 -0.00262 0.03960 0.00862
O3 -0.07749 0.14013 0.02137
O4 0.00380 -0.00938 0.00063
O5 0.00512 -0.00036 -0.00441
O6 -0.00556 -0.00775 -0.00150
O7 0.00941 -0.00150 0.00292
O8 -0.00757 -0.00949 -0.00688
O9 0.00614 0.08328 -0.04457
O10 0.00217 -0.01244 -0.00265
O11 0.00085 -0.00667 0.00036
O12 -0.00239 0.01755 -0.00149
Al1 0.09645 -0.33263 -0.01936
Al2 -0.01832 0.02688 -0.02206
Al3 0.00524 0.05219 -0.00393
Al4 0.00065 0.00830 0.00324
Al5 0.00152 0.00793 0.00010
Al6 0.00252 0.00751 0.00519
Al7 -0.01673 -0.01565 -0.00449
Al8 0.01154 0.00072 0.00948
Al9 -0.00487 0.00938 -0.00205
Al10 -0.03002 -0.01065 0.03090
Al11 0.00082 0.01171 0.00087
Al12 0.02948 0.00010 -0.00998
S1 0.00156 0.00002 0.00597
S2 -0.00376 0.01982 0.03201
S3 0.00005 -0.00251 -0.00026
S4 -0.00326 -0.00479 0.01184
S5 -0.00120 -0.00199 -0.00245
S6 0.00062 -0.00440 -0.00186
S7 -0.00080 0.00082 -0.00146
S8 0.00070 0.00114 0.00027
S9 0.00145 0.00155 -0.01135
S10 0.00194 -0.00219 0.00386
S11 -0.00368 0.00048 0.00618
S12 -0.00176 -0.00318 -0.00136
Cl1 0.00139 0.00029 0.00075
Cl2 -0.00037 0.00108 0.00138
Cl3 -0.00177 0.00068 -0.00051
Cl4 0.00010 -0.00081 0.00400
Cl5 0.00036 0.00055 -0.00165
Cl6 0.00060 -0.00118 -0.00205
Cl7 -0.00162 0.00017 -0.00107
Cl8 -0.00051 0.00176 -0.00269
Cl9 0.00031 -0.00017 0.00065
Cl10 0.00145 -0.00101 0.00074
Cl11 -0.00071 0.00019 0.00042
Cl12 0.00085 0.00034 -0.00172
Ca1 -0.00132 -0.00184 -0.00534
Ca2 -0.00038 0.00178 -0.00031
Ca3 0.00011 0.00103 -0.00303
Ca4 -0.00061 0.00045 0.00237
Ca5 -0.00066 0.00248 0.00435
Ca6 0.00183 0.00210 0.00406
Ca7 0.00197 0.00118 0.00218
Ca8 -0.00132 -0.00035 0.00093
Ca9 -0.00047 0.00628 -0.00244
Ca10 0.00092 -0.00574 -0.00148
Ca11 -0.00008 -0.00571 -0.00308
Ca12 0.00072 -0.00198 -0.00022

Al1 moved by 0.00318 -0.01466 0.00000
O1 -0.00302 0.00601 0.00094
O2 0.00383 -0.04055 -0.00847
O3 0.09400 -0.14799 -0.03318
O4 0.00036 0.01314 -0.00106
O5 -0.01105 0.00061 0.00204
O6 0.00492 0.00604 0.00155
O7 -0.01216 0.00653 0.00246
O8 0.00720 0.00822 0.00337
O9 -0.00459 -0.07877 0.03972
O10 -0.00415 0.01177 0.00333
O11 0.00159 0.00531 -0.00022
O12 -0.00104 -0.01498 0.00175
Al1 -0.11571 0.34240 0.02985
Al2 0.01376 -0.02753 0.02077
Al3 -0.00619 -0.05466 0.00378
Al4 0.00264 -0.01053 -0.00038
Al5 0.00118 -0.00885 -0.00614
Al6 -0.00012 -0.00895 0.00093
Al7 0.02392 0.01143 0.00390
Al8 -0.00954 0.00573 -0.00788
Al9 0.00579 -0.00719 0.00011
Al10 0.03298 0.00423 -0.02720
Al11 -0.00314 -0.01133 -0.00298
Al12 -0.02831 0.00007 0.01236
S1 -0.00225 0.00235 -0.00605
S2 0.00379 -0.02101 -0.03260
S3 0.00002 0.00190 0.00063
S4 0.00407 0.00525 -0.01279
S5 -0.00072 0.00196 0.00035
S6 -0.00049 0.00206 0.00161
S7 -0.00096 -0.00388 0.00295
S8 -0.00170 -0.00322 0.00081
S9 0.00033 -0.00232 0.01056
S10 -0.00145 0.00097 -0.00266
S11 0.00353 -0.00046 -0.00540
S12 0.00066 0.00417 0.00296
Cl1 0.00212 -0.00107 0.00038
Cl2 -0.00075 -0.00311 0.00262
Cl3 -0.00262 0.00166 0.00066
Cl4 0.00005 0.00082 0.00167
Cl5 0.00035 0.00182 -0.00208
Cl6 0.00060 -0.00046 -0.00144
Cl7 -0.00174 0.00111 -0.00004
Cl8 0.00074 -0.00167 -0.00202
Cl9 0.00040 0.00142 -0.00046
Cl10 0.00111 -0.00076 -0.00104
Cl11 -0.00124 -0.00205 0.00148
Cl12 0.00165 0.00203 -0.00068
Ca1 0.00094 0.00431 0.00255
Ca2 -0.00087 -0.00400 0.00099
Ca3 -0.00004 0.00282 -0.00257
Ca4 -0.00042 -0.00241 0.00134
Ca5 0.00388 -0.00497 -0.00290
Ca6 0.00465 -0.00112 0.00050
Ca7 -0.00307 -0.00383 -0.00393
Ca8 -0.00104 -0.00363 -0.00001
Ca9 -0.00401 -0.00446 -0.00157
Ca10 -0.00072 0.00613 0.00148
Ca11 0.00156 0.00917 0.00274
Ca12 0.00048 0.00432 0.00258

Al1 moved by -0.00204 -0.00226 0.01469
O1 -0.00356 0.00119 0.00479
O2 0.01264 0.00548 0.04084
O3 -0.01837 0.01217 0.03159
O4 0.00054 0.01282 0.00309
O5 -0.00297 -0.00448 0.00241
O6 0.00650 0.00787 0.00715
O7 -0.00947 0.00686 0.01137
O8 -0.00009 -0.00456 0.00226
O9 -0.01999 -0.05626 0.07258
O10 -0.00098 -0.00109 0.00472
O11 0.00044 -0.00041 0.00494
O12 0.00993 0.00064 0.00558
Al1 0.04278 0.01746 -0.31393
Al2 0.01832 -0.02767 0.00990
Al3 0.00546 0.00146 -0.01714
Al4 0.00333 -0.00382 -0.00140
Al5 0.00001 -0.00469 -0.01352
Al6 0.00208 -0.00010 -0.00012
Al7 0.00226 -0.00556 -0.02626
Al8 0.00942 0.01310 0.00182
Al9 -0.00059 0.00351 -0.01021
Al10 -0.01561 0.01232 0.00381
Al11 -0.00271 -0.00701 -0.01490
Al12 -0.03034 -0.01566 0.01023
S1 -0.00267 0.00350 -0.00507
S2 -0.00603 0.03085 0.15058
S3 -0.00016 -0.00053 -0.00024
S4 -0.00044 0.00609 0.00168
S5 -0.00073 -0.00020 -0.00094
S6 0.00116 -0.00099 0.00599
S7 -0.00211 -0.00265 -0.00055
S8 0.00214 -0.00145 0.00915
S9 0.00423 -0.00439 -0.00433
S10 0.00101 0.00057 0.00530
S11 0.00277 0.00180 -0.00497
S12 -0.00210 -0.00417 0.00701
Cl1 0.00239 -0.00113 -0.00260
Cl2 -0.00017 0.00150 -0.00179
Cl3 -0.00085 -0.00168 -0.00423
Cl4 0.00028 0.00054 0.00101
Cl5 0.00061 0.00201 -0.00453
Cl6 0.00082 -0.00068 -0.00400
Cl7 -0.00201 0.00008 -0.00299
Cl8 -0.00114 0.00124 -0.00405
Cl9 0.00043 0.00148 -0.00197
Cl10 0.00102 -0.00071 -0.00128
Cl11 -0.00164 -0.00142 -0.00196
Cl12 0.00034 -0.00065 -0.00300
Ca1 0.00210 -0.00339 0.00132
Ca2 -0.00078 -0.00343 0.00337
Ca3 -0.00038 0.00109 0.00304
Ca4 -0.00127 -0.00012 0.00766
Ca5 -0.00489 0.01031 0.00093
Ca6 0.00194 0.00259 0.00593
Ca7 0.00896 0.00645 0.00635
Ca8 -0.00105 -0.00271 0.00333
Ca9 -0.00295 0.00043 -0.00151
Ca10 0.00066 0.00048 0.00767
Ca11 -0.00900 -0.00626 0.00440
Ca12 0.00048 0.00196 0.00568

Al1 moved by 0.00204 0.00226 -0.01469
O1 -0.00222 -0.00028 -0.00184
O2 -0.01194 -0.00656 -0.04050
O3 0.02442 -0.00653 -0.03901
O4 0.00362 -0.00902 -0.00357
O5 -0.00297 0.00476 -0.00483
O6 -0.00716 -0.00958 -0.00711
O7 0.00655 -0.00174 -0.00607
O8 -0.00038 0.00319 -0.00586
O9 0.02141 0.06263 -0.07714
O10 -0.00097 0.00042 -0.00407
O11 0.00199 -0.00096 -0.00480
O12 -0.01343 0.00197 -0.00540
Al1 -0.05046 -0.02785 0.30840
Al2 -0.02296 0.02703 -0.01075
Al3 -0.00658 -0.00290 0.01697
Al4 -0.00005 0.00159 0.00432
Al5 0.00275 0.00368 0.00743
Al6 0.00036 -0.00129 0.00630
Al7 0.00528 0.00158 0.02563
Al8 -0.00737 -0.00686 -0.00001
Al9 0.00150 -0.00133 0.00828
Al10 0.01857 -0.01890 0.00023
Al11 0.00037 0.00734 0.01277
Al12 0.03170 0.01610 -0.00778
S1 0.00199 -0.00116 0.00498
S2 0.00569 -0.02826 -0.14093
S3 0.00023 -0.00005 0.00059
S4 0.00120 -0.00566 -0.00247
S5 -0.00121 0.00017 -0.00119
S6 -0.00104 -0.00136 -0.00622
S7 0.00037 -0.00039 0.00205
S8 -0.00311 -0.00065 -0.00804
S9 -0.00252 0.00370 0.00354
S10 -0.00051 -0.00179 -0.00409
S11 -0.00294 -0.00181 0.00575
S12 0.00100 0.00510 -0.00536
Cl1 0.00111 0.00036 0.00373
Cl2 -0.00095 -0.00351 0.00579
Cl3 -0.00353 0.00404 0.00440
Cl4 -0.00013 -0.00054 0.00468
Cl5 0.00010 0.00035 0.00081
Cl6 0.00037 -0.00096 0.00052
Cl7 -0.00135 0.00121 0.00189
Cl8 0.00135 -0.00114 -0.00066
Cl9 0.00027 -0.00023 0.00217
Cl10 0.00154 -0.00106 0.00100
Cl11 -0.00031 -0.00044 0.00388
Cl12 0.00215 0.00300 0.00060
Ca1 -0.00250 0.00582 -0.00413
Ca2 -0.00047 0.00122 -0.00270
Ca3 0.00045 0.00275 -0.00866
Ca4 0.00024 -0.00184 -0.00396
Ca5 0.00810 -0.01274 0.00050
Ca6 0.00456 -0.00164 -0.00140
Ca7 -0.01003 -0.00905 -0.00804
Ca8 -0.00132 -0.00126 -0.00240
Ca9 -0.00151 0.00142 -0.00252
Ca10 -0.00045 -0.00007 -0.00775
Ca11 0.01040 0.00961 -0.00466
Ca12 0.00072 0.00039 -0.00334

Al2 moved by 0.01500 0.00000 0.00000
O1 -0.00419 0.01149 0.00121
O2 0.00913 -0.00710 -0.00004
O3 0.00294 0.00814 -0.00576
O4 0.04909 0.03179 0.01716
O5 -0.00416 -0.00044 -0.00109
O6 -0.02230 -0.00281 -0.00264
O7 0.12624 0.01888 -0.06268
O8 -0.00015 0.00033 -0.00186
O9 0.08680 -0.04985 0.03125
O10 0.00103 -0.00295 -0.00051
O11 -0.00181 -0.00247 -0.00003
O12 -0.01659 -0.00230 -0.00248
Al1 -0.01658 -0.01864 0.01673
Al2 -0.34634 0.01253 0.00269
Al3 -0.00369 -0.00296 0.00102
Al4 -0.01502 -0.00052 -0.00336
Al5 0.03588 -0.03009 -0.02309
Al6 0.00688 -0.00305 0.00386
Al7 0.02153 0.03105 -0.01637
Al8 0.00128 0.00510 0.00178
Al9 0.00168 0.00262 0.00006
Al10 0.00629 -0.00454 0.00174
Al11 0.01504 0.01520 0.01342
Al12 0.06206 -0.00946 0.00245
S1 0.01905 -0.00041 0.02426
S2 0.00245 0.00039 -0.00462
S3 0.00168 -0.00012 0.00199
S4 0.00082 0.00112 -0.00070
S5 -0.00177 -0.00034 -0.00127
S6 -0.00177 0.00312 0.00462
S7 -0.00138 -0.00265 -0.00028
S8 -0.00350 -0.00388 0.00700
S9 0.00009 0.00106 0.00126
S10 -0.00002 -0.00111 0.00003
S11 -0.00838 0.00172 0.00963
S12 -0.00184 -0.00022 -0.00270
Cl1 0.00155 -0.00097 0.00018
Cl2 -0.00046 -0.00086 0.00196
Cl3 -0.00200 0.00112 0.00006
Cl4 0.00008 0.00011 0.00304
Cl5 0.00037 0.00195 -0.00226
Cl6 0.00061 -0.00074 -0.00145
Cl7 -0.00160 0.00063 -0.00045
Cl8 -0.00028 -0.00045 -0.00176
Cl9 0.00019 -0.00025 0.00104
Cl10 0.00126 -0.00092 -0.00010
Cl11 -0.00069 -0.00038 0.00164
Cl12 0.00102 0.00131 -0.00084
Ca1 -0.00012 0.00128 -0.00130
Ca2 -0.00380 -0.00089 -0.00391
Ca3 -0.00039 0.00198 -0.00309
Ca4 -0.00082 -0.00119 0.00164
Ca5 -0.00144 -0.00102 -0.00225
Ca6 0.00433 0.00039 0.00202
Ca7 0.00182 -0.00221 -0.00096
Ca8 -0.00092 -0.00220 0.00049
Ca9 -0.00036 0.00076 -0.00255
Ca10 -0.00394 0.00079 -0.00515
Ca11 -0.00070 0.00247 -0.00070
Ca12 0.00584 0.00062 0.00197

Al2 moved by -0.01500 0.00000 0.00000
O1 -0.00161 -0.01074 0.00172
O2 -0.00906 0.00582 -0.00015
O3 0.00368 -0.00333 -0.00230
O4 -0.04509 -0.02709 -0.01718
O5 -0.00177 0.00078 -0.00129
O6 0.02158 0.00104 0.00255
O7 -0.13992 -0.01600 0.07620
O8 -0.00029 -0.00163 -0.00173
O9 -0.08296 0.04410 -0.02803
O10 -0.00301 0.00241 0.00117
O11 0.00432 0.00113 0.00014
O12 0.01323 0.00490 0.00268
Al1 0.01084 0.02013 -0.01565
Al2 0.34792 -0.00656 -0.01706
Al3 0.00255 0.00124 -0.00101
Al4 0.01853 -0.00194 0.00628
Al5 -0.03331 0.02926 0.01749
Al6 -0.00452 0.00168 0.00231
Al7 -0.01435 -0.03497 0.01604
Al8 0.00081 0.00112 -0.00017
Al9 -0.00076 -0.00052 -0.00194
Al10 -0.00350 -0.00191 0.00204
Al11 -0.01756 -0.01463 -0.01538
Al12 -0.06010 0.00920 0.00028
S1 -0.01941 0.00270 -0.02368
S2 -0.00261 -0.00107 0.00441
S3 -0.00162 -0.00046 -0.00167
S4 -0.00006 -0.00078 -0.00010
S5 -0.00016 0.00029 -0.00084
S6 0.00188 -0.00548 -0.00490
S7 -0.00040 -0.00039 0.00181
S8 0.00251 0.00175 -0.00592
S9 0.00173 -0.00179 -0.00211
S10 0.00051 -0.00011 0.00115
S11 0.00803 -0.00161 -0.00860
S12 0.00078 0.00119 0.00434
Cl1 0.00195 0.00019 0.00096
Cl2 -0.00067 -0.00116 0.00206
Cl3 -0.00238 0.00121 0.00009
Cl4 0.00007 -0.00011 0.00267
Cl5 0.00034 0.00042 -0.00147
Cl6 0.00059 -0.00090 -0.00204
Cl7 -0.00175 0.00065 -0.00065
Cl8 0.00050 0.00054 -0.00294
Cl9 0.00049 0.00147 -0.00082
Cl10 0.00131 -0.00085 -0.00018
Cl11 -0.00125 -0.00146 0.00029
Cl12 0.00148 0.00104 -0.00156
Ca1 -0.00031 0.00117 -0.00154
Ca2 0.00246 -0.00125 0.00455
Ca3 0.00045 0.00186 -0.00255
Ca4 -0.00022 -0.00076 0.00206
Ca5 0.00467 -0.00143 0.00363
Ca6 0.00213 0.00056 0.00253
Ca7 -0.00290 -0.00042 -0.00079
Ca8 -0.00141 -0.00177 0.00045
Ca9 -0.00409 0.00110 -0.00149
Ca10 0.00406 -0.00043 0.00513
Ca11 0.00219 0.00091 0.00039
Ca12 -0.00451 0.00171 0.00031

Al2 moved by -0.00318 0.01466 0.00000
O1 0.01026 -0.00831 0.00065
O2 -0.00738 -0.01034 0.00394
O3 0.00519 -0.00739 -0.00252
O4 0.02376 0.11631 0.02907
O5 -0.00389 -0.00521 -0.00029
O6 -0.00095 0.01279 0.00076
O7 -0.01181 0.04118 0.00462
O8 0.00011 -0.00799 -0.00198
O9 -0.06132 0.08845 -0.03835
O10 0.00017 -0.01079 -0.00269
O11 -0.00395 -0.00812 -0.00184
O12 0.00615 -0.00006 0.00053
Al1 -0.00523 0.03079 -0.02676
Al2 0.07386 -0.29892 0.01039
Al3 -0.00174 0.00791 0.00092
Al4 -0.00837 0.04820 -0.00644
Al5 -0.02132 -0.00754 0.01215
Al6 -0.00150 0.00727 -0.00031
Al7 0.01506 -0.00728 -0.01051
Al8 0.00293 0.01400 0.00399
Al9 0.00168 0.00973 0.00082
Al10 -0.00130 0.00417 0.00337
Al11 0.02636 -0.00293 0.01924
Al12 -0.03580 -0.01529 0.00785
S1 -0.00465 0.01818 -0.00908
S2 -0.00083 -0.00047 0.00791
S3 0.00070 -0.00400 0.00860
S4 0.00033 -0.00186 -0.00015
S5 -0.00059 -0.00158 0.00141
S6 0.00173 -0.00059 -0.00419
S7 -0.00234 -0.00361 -0.00245
S8 -0.00078 0.00101 0.00181
S9 0.00226 -0.00358 -0.00338
S10 0.00018 -0.00255 -0.00032
S11 0.00326 0.00370 -0.00529
S12 -0.00254 0.00284 -0.00520
Cl1 0.00170 0.00037 0.00084
Cl2 -0.00064 -0.00162 0.00245
Cl3 -0.00229 0.00188 0.00006
Cl4 0.00007 -0.00031 0.00274
Cl5 0.00052 0.00204 -0.00208
Cl6 0.00058 -0.00144 -0.00123
Cl7 -0.00153 0.00037 -0.00024
Cl8 0.00021 -0.00016 -0.00219
Cl9 0.00026 0.00182 -0.00060
Cl10 0.00130 -0.00128 -0.00048
Cl11 -0.00113 -0.00112 0.00035
Cl12 0.00112 0.00184 -0.00166
Ca1 -0.00070 0.00237 -0.00139
Ca2 0.00133 -0.00410 -0.00399
Ca3 0.00043 0.00270 -0.00259
Ca4 -0.00034 -0.00121 0.00186
Ca5 0.00190 -0.00563 0.00165
Ca6 0.00390 0.00461 0.00289
Ca7 -0.00130 -0.00447 -0.00193
Ca8 -0.00205 -0.00378 -0.00147
Ca9 -0.00210 0.00301 -0.00064
Ca10 0.00029 0.00094 0.00953
Ca11 0.00206 0.00365 -0.00112
Ca12 -0.00130 0.00143 0.00295

Al2 moved by 0.00318 -0.01466 0.00000
O1 -0.01582 0.00908 0.00224
O2 0.00759 0.00914 -0.00423
O3 0.00138 0.01221 -0.00555
O4 -0.01549 -0.10368 -0.02592
O5 -0.00202 0.00555 -0.00209
O6 0.00023 -0.01444 -0.00073
O7 0.01028 -0.03594 -0.00007
O8 -0.00055 0.00670 -0.00160
O9 0.06811 -0.09471 0.04270
O10 -0.00217 0.01022 0.00333
O11 0.00647 0.00682 0.00194
O12 -0.00952 0.00250 -0.00028
Al1 -0.00026 -0.02950 0.02820
Al2 -0.09178 0.29421 -0.01991
Al3 0.00059 -0.00963 -0.00088
Al4 0.01181 -0.04965 0.00943
Al5 0.02390 0.00622 -0.01800
Al6 0.00380 -0.00863 0.00647
Al7 -0.00793 0.00373 0.00998
Al8 -0.00090 -0.00788 -0.00244
Al9 -0.00074 -0.00764 -0.00268
Al10 0.00414 -0.01052 0.00043
Al11 -0.02872 0.00324 -0.02134
Al12 0.03705 0.01565 -0.00533
S1 0.00425 -0.01596 0.01009
S2 0.00066 -0.00022 -0.00815
S3 -0.00065 0.00337 -0.00818
S4 0.00042 0.00220 -0.00066
S5 -0.00133 0.00156 -0.00351
S6 -0.00161 -0.00173 0.00392
S7 0.00062 0.00057 0.00404
S8 -0.00022 -0.00316 -0.00071
S9 -0.00047 0.00281 0.00255
S10 0.00031 0.00134 0.00149
S11 -0.00344 -0.00372 0.00608
S12 0.00146 -0.00185 0.00683
Cl1 0.00180 -0.00115 0.00029
Cl2 -0.00048 -0.00040 0.00156
Cl3 -0.00209 0.00045 0.00008
Cl4 0.00008 0.00031 0.00296
Cl5 0.00019 0.00035 -0.00165
Cl6 0.00061 -0.00021 -0.00224
Cl7 -0.00183 0.00092 -0.00085
Cl8 0.00001 0.00026 -0.00251
Cl9 0.00044 -0.00057 0.00080
Cl10 0.00126 -0.00049 0.00020
Cl11 -0.00082 -0.00075 0.00157
Cl12 0.00139 0.00052 -0.00074
Ca1 0.00027 0.00008 -0.00145
Ca2 -0.00259 0.00182 0.00466
Ca3 -0.00037 0.00115 -0.00304
Ca4 -0.00070 -0.00075 0.00183
Ca5 0.00132 0.00318 -0.00029
Ca6 0.00257 -0.00363 0.00164
Ca7 0.00023 0.00184 0.00018
Ca8 -0.00032 -0.00022 0.00237
Ca9 -0.00234 -0.00116 -0.00339
Ca10 -0.00004 -0.00052 -0.00966
Ca11 -0.00057 -0.00026 0.00082
Ca12 0.00250 0.00096 -0.00060

Al2 moved by -0.00204 -0.00226 0.01469
O1 -0.00310 -0.00617 0.00987
O2 0.00173 0.01279 0.00426
O3 0.00141 0.00755 -0.00111
O4 0.00829 0.00555 0.03924
O5 -0.00300 0.00079 0.00362
O6 0.00469 -0.00548 0.00432
O7 -0.09381 -0.01854 0.08727
O8 0.00107 0.00023 0.00291
O9 0.02104 -0.03660 0.05373
O10 -0.00087 -0.00069 0.00373
O11 -0.00017 -0.00396 0.00313
O12 0.00173 0.00851 0.00730
Al1 0.00467 -0.02117 0.00984
Al2 0.05796 0.06239 -0.32983
Al3 -0.00093 -0.00241 -0.00363
Al4 0.00045 -0.00259 -0.01584
Al5 -0.02103 0.02606 -0.00002
Al6 0.00039 0.00103 -0.00563
Al7 -0.01557 -0.02782 0.00969
Al8 -0.00086 -0.00147 -0.01324
Al9 0.00035 0.00223 -0.00394
Al10 0.00178 -0.00912 -0.00807
Al11 0.00563 0.01294 -0.00064
Al12 0.00290 0.00644 -0.02827
S1 0.02383 -0.00854 0.13964
S2 -0.00144 0.00172 -0.00507
S3 0.00095 0.00433 0.00424
S4 0.00026 0.00014 -0.00081
S5 -0.00019 0.00114 0.00293
S6 0.00263 -0.00588 -0.00391
S7 -0.00199 -0.00674 0.00726
S8 0.00175 0.00072 -0.00459
S9 0.00206 -0.00079 0.00602
S10 0.00052 -0.00066 0.00076
S11 0.00420 -0.00358 0.00797
S12 -0.00186 -0.00188 -0.00154
Cl1 0.00320 -0.00342 -0.00387
Cl2 -0.00032 -0.00011 -0.00072
Cl3 -0.00151 0.00045 -0.00307
Cl4 0.00032 0.00013 0.00073
Cl5 0.00065 0.00382 -0.00545
Cl6 0.00078 -0.00047 -0.00315
Cl7 -0.00194 0.00087 -0.00162
Cl8 0.00018 0.00091 -0.00441
Cl9 -0.00093 0.00220 -0.00171
Cl10 0.00093 -0.00146 -0.00255
Cl11 -0.00199 -0.00306 -0.00098
Cl12 0.00054 0.00063 -0.00399
Ca1 -0.00013 0.00038 0.00145
Ca2 -0.00865 -0.01064 0.00527
Ca3 -0.00071 0.00295 0.00297
Ca4 -0.00090 -0.00183 0.00747
Ca5 0.00142 -0.00022 0.00822
Ca6 0.00338 0.00049 0.00251
Ca7 -0.00039 -0.00048 0.00391
Ca8 0.00025 -0.00716 0.00250
Ca9 -0.00285 0.00298 0.00127
Ca10 -0.00666 0.01391 0.00191
Ca11 0.00042 -0.00081 0.00296
Ca12 0.00941 0.00948 0.00870

Al2 moved by 0.00204 0.00226 -0.01469
O1 -0.00275 0.00715 -0.00693
O2 -0.00163 -0.01405 -0.00438
O3 0.00519 -0.00273 -0.00692
O4 -0.00442 -0.00254 -0.04022
O5 -0.00292 -0.00046 -0.00600
O6 -0.00534 0.00381 -0.00427
O7 0.08374 0.02254 -0.07878
O8 -0.00152 -0.00149 -0.00649
O9 -0.02034 0.03505 -0.05369
O10 -0.00109 0.00016 -0.00305
O11 0.00264 0.00266 -0.00299
O12 -0.00509 -0.00601 -0.00705
Al1 -0.01028 0.02240 -0.00885
Al2 -0.05311 -0.06022 0.33705
Al3 -0.00021 0.00068 0.00361
Al4 0.00286 0.00011 0.01886
Al5 0.02365 -0.02703 -0.00619
Al6 0.00204 -0.00249 0.01184
Al7 0.02258 0.02391 -0.01032
Al8 0.00294 0.00769 0.01485
Al9 0.00058 -0.00014 0.00202
Al10 0.00104 0.00273 0.01185
Al11 -0.00799 -0.01258 -0.00168
Al12 -0.00193 -0.00613 0.03087
S1 -0.02709 0.01090 -0.15009
S2 0.00125 -0.00236 0.00481
S3 -0.00089 -0.00497 -0.00392
S4 0.00050 0.00021 0.00003
S5 -0.00175 -0.00117 -0.00507
S6 -0.00247 0.00349 0.00368
S7 0.00024 0.00374 -0.00575
S8 -0.00273 -0.00284 0.00569
S9 -0.00025 0.00002 -0.00689
S10 -0.00003 -0.00055 0.00043
S11 -0.00446 0.00362 -0.00718
S12 0.00075 0.00282 0.00318
Cl1 0.00029 0.00263 0.00500
Cl2 -0.00081 -0.00190 0.00473
Cl3 -0.00286 0.00187 0.00320
Cl4 -0.00017 -0.00013 0.00497
Cl5 0.00007 -0.00145 0.00172
Cl6 0.00041 -0.00117 -0.00035
Cl7 -0.00142 0.00041 0.00051
Cl8 0.00004 -0.00081 -0.00030
Cl9 0.00162 -0.00096 0.00192
Cl10 0.00164 -0.00031 0.00227
Cl11 0.00004 0.00121 0.00290
Cl12 0.00196 0.00172 0.00159
Ca1 -0.00029 0.00206 -0.00429
Ca2 0.00744 0.00850 -0.00467
Ca3 0.00077 0.00089 -0.00859
Ca4 -0.00014 -0.00012 -0.00377
Ca5 0.00178 -0.00221 -0.00677
Ca6 0.00310 0.00047 0.00204
Ca7 -0.00068 -0.00214 -0.00564
Ca8 -0.00262 0.00320 -0.00158
Ca9 -0.00159 -0.00111 -0.00530
Ca10 0.00688 -0.01360 -0.00193
Ca11 0.00105 0.00418 -0.00327
Ca12 -0.00821 -0.00716 -0.00645

Al3 moved by 0.01500 0.00000 0.00000
O1 0.00543 -0.00482 0.00175
O2 0.00000 0.00928 0.00076
O3 0.05540 0.03946 -0.01521
O4 0.00119 0.00870 0.00147
O5 -0.02389 -0.00191 0.00299
O6 -0.00166 -0.00155 -0.00019
O7 -0.00116 0.00322 0.00225
O8 0.07820 0.00516 0.04607
O9 0.00185 -0.00328 0.00101
O10 0.09120 -0.04934 -0.02617
O11 -0.01402 -0.00382 0.00343
O12 -0.00526 -0.00092 0.00055
Al1 -0.02125 0.00243 0.00441
Al2 -0.00543 -0.00228 -0.00153
Al3 -0.31326 0.01068 0.02787
Al4 -0.01114 -0.02281 -0.01781
Al5 0.00200 0.00121 -0.00294
Al6 0.01775 0.03024 0.01709
Al7 0.00895 -0.00391 -0.00075
Al8 0.02893 -0.02200 0.01798
Al9 0.05919 -0.00357 -0.00082
Al10 0.02002 0.01342 -0.01560
Al11 0.00407 -0.00137 -0.00018
Al12 0.00200 0.00200 0.00005
S1 0.00027 0.00169 0.00057
S2 0.00193 -0.00025 -0.00239
S3 0.00067 0.00106 0.00604
S4 0.02664 0.00014 -0.03824
S5 -0.00383 -0.00348 -0.00613
S6 0.00165 -0.00283 -0.00010
S7 -0.00281 0.00125 -0.00242
S8 -0.00129 -0.00136 0.00054
S9 0.00217 -0.00148 0.00555
S10 -0.00927 -0.00134 -0.00814
S11 -0.00047 -0.00041 0.00111
S12 -0.00109 0.00139 -0.00031
Cl1 0.00187 -0.00026 0.00076
Cl2 -0.00115 -0.00038 0.00337
Cl3 -0.00203 0.00108 -0.00017
Cl4 0.00010 -0.00101 0.00452
Cl5 0.00023 0.00126 -0.00136
Cl6 0.00055 -0.00101 -0.00119
Cl7 -0.00181 0.00072 -0.00081
Cl8 0.00043 0.00042 -0.00265
Cl9 0.00039 0.00046 0.00008
Cl10 0.00119 -0.00078 -0.00119
Cl11 -0.00129 -0.00104 0.00147
Cl12 0.00101 0.00099 -0.00135
Ca1 -0.00683 0.00018 -0.00051
Ca2 0.00109 -0.00075 0.00004
Ca3 0.00074 0.00224 -0.00362
Ca4 -0.00033 -0.00023 0.00149
Ca5 0.00099 -0.00083 0.00076
Ca6 0.00606 0.00045 0.00145
Ca7 -0.00030 -0.00155 -0.00020
Ca8 -0.00328 -0.00187 0.00056
Ca9 0.00293 0.00156 -0.00307
Ca10 -0.00122 0.00063 -0.00072
Ca11 0.00610 0.00083 -0.00143
Ca12 0.00089 0.00028 0.00120

Al3 moved by -0.01500 0.00000 0.00000
O1 -0.01124 0.00572 0.00121
O2 0.00008 -0.01069 -0.00092
O3 -0.04865 -0.03288 0.00672
O4 0.00300 -0.00498 -0.00193
O5 0.01793 0.00220 -0.00525
O6 0.00099 -0.00016 0.00023
O7 -0.00174 0.00181 0.00309
O8 -0.08480 -0.00736 -0.05590
O9 -0.00225 0.00275 -0.00094
O10 -0.08759 0.04317 0.02366
O11 0.01653 0.00252 -0.00325
O12 0.00192 0.00349 -0.00028
Al1 0.01567 -0.00127 -0.00331
Al2 0.00081 0.00146 0.00064
Al3 0.31186 -0.00727 -0.01745
Al4 0.01442 0.02064 0.02073
Al5 0.00076 -0.00218 -0.00312
Al6 -0.01535 -0.03172 -0.01116
Al7 -0.00175 0.00010 0.00019
Al8 -0.02693 0.02828 -0.01676
Al9 -0.05766 0.00529 -0.00130
Al10 -0.01731 -0.01957 0.01923
Al11 -0.00644 0.00170 -0.00193
Al12 -0.00078 -0.00176 0.00238
S1 -0.00095 0.00066 -0.00065
S2 -0.00210 -0.00041 0.00218
S3 -0.00060 -0.00167 -0.00570
S4 -0.02560 0.00018 0.03777
S5 0.00188 0.00343 0.00399
S6 -0.00155 0.00047 -0.00014
S7 0.00105 -0.00429 0.00398
S8 0.00029 -0.00078 0.00051
S9 -0.00034 0.00070 -0.00640
S10 0.00958 0.00015 0.00911
S11 0.00030 0.00042 -0.00030
S12 0.00001 -0.00040 0.00194
Cl1 0.00163 -0.00052 0.00037
Cl2 0.00003 -0.00162 0.00065
Cl3 -0.00234 0.00125 0.00030
Cl4 0.00006 0.00101 0.00118
Cl5 0.00048 0.00111 -0.00237
Cl6 0.00064 -0.00063 -0.00231
Cl7 -0.00155 0.00056 -0.00030
Cl8 -0.00021 -0.00034 -0.00206
Cl9 0.00031 0.00079 0.00011
Cl10 0.00136 -0.00098 0.00087
Cl11 -0.00066 -0.00082 0.00044
Cl12 0.00149 0.00137 -0.00105
Ca1 0.00633 0.00228 -0.00227
Ca2 -0.00235 -0.00146 0.00064
Ca3 -0.00065 0.00161 -0.00199
Ca4 -0.00071 -0.00172 0.00223
Ca5 0.00223 -0.00161 0.00063
Ca6 0.00041 0.00051 0.00310
Ca7 -0.00079 -0.00107 -0.00154
Ca8 0.00091 -0.00210 0.00038
Ca9 -0.00730 0.00024 -0.00093
Ca10 0.00145 -0.00025 0.00071
Ca11 -0.00454 0.00259 0.00116
Ca12 0.00031 0.00206 0.00115

Al3 moved by -0.00318 0.01466 0.00000
O1 -0.00890 -0.00740 -0.00275
O2 0.01298 -0.00909 0.00124
O3 0.03160 0.11788 -0.01679
O4 0.00429 -0.00802 -0.00226
O5 -0.00247 0.01266 -0.00163
O6 -0.00186 -0.00648 -0.00143
O7 -0.00091 -0.00522 0.00238
O8 -0.01145 0.03986 -0.00583
O9 0.00076 -0.01096 0.00358
O10 -0.06228 0.08181 0.03217
O11 0.00866 -0.00130 -0.00099
O12 -0.00684 -0.00632 0.00249
Al1 -0.01428 0.05077 0.00747
Al2 -0.00370 0.00831 -0.00078
Al3 0.06756 -0.28988 -0.02470
Al4 -0.00379 0.02839 0.03027
Al5 0.00349 0.01082 -0.00225
Al6 0.01146 -0.00720 0.01420
Al7 0.00118 0.00650 0.00367
Al8 -0.01612 -0.00281 -0.01381
Al9 -0.03223 -0.01659 -0.00741
Al10 0.02815 -0.00663 -0.02091
Al11 -0.00395 0.00721 -0.00270
Al12 0.00198 0.00877 -0.00049
S1 -0.00014 -0.00077 -0.00037
S2 0.00191 -0.00522 -0.00751
S3 0.00057 -0.00060 -0.00774
S4 -0.00390 0.01263 0.00336
S5 -0.00101 0.00180 -0.00202
S6 -0.00153 -0.00720 0.00525
S7 -0.00028 -0.00078 0.00268
S8 0.00004 -0.00393 -0.00181
S9 -0.00095 0.00196 0.00844
S10 0.00315 0.00477 0.00526
S11 -0.00005 -0.00180 0.00122
S12 -0.00043 -0.00194 0.00315
Cl1 0.00179 -0.00052 0.00094
Cl2 -0.00048 -0.00054 0.00254
Cl3 -0.00188 0.00048 -0.00008
Cl4 -0.00022 0.00088 0.00190
Cl5 0.00050 0.00092 -0.00247
Cl6 0.00067 -0.00010 -0.00193
Cl7 -0.00186 0.00104 -0.00066
Cl8 -0.00024 0.00035 -0.00246
Cl9 0.00030 0.00001 0.00013
Cl10 0.00140 -0.00072 0.00053
Cl11 -0.00102 -0.00116 0.00176
Cl12 0.00113 0.00054 -0.00039
Ca1 0.00162 0.00067 -0.00126
Ca2 -0.00177 0.00086 0.00094
Ca3 -0.00036 0.00154 -0.00325
Ca4 -0.00082 -0.00148 0.00194
Ca5 -0.00043 0.00428 -0.00091
Ca6 0.00384 -0.00345 0.00173
Ca7 0.00065 0.00160 0.00033
Ca8 -0.00008 -0.00192 0.00189
Ca9 -0.00226 -0.00183 -0.00532
Ca10 -0.00073 0.00261 -0.00168
Ca11 -0.00136 -0.00043 0.00239
Ca12 0.00087 0.00238 0.00073

Al3 moved by 0.00318 -0.01466 0.00000
O1 0.00319 0.00835 0.00581
O2 -0.01268 0.00769 -0.00135
O3 -0.02026 -0.10392 0.00674
O4 -0.00015 0.01175 0.00182
O5 -0.00352 -0.01225 -0.00073
O6 0.00123 0.00477 0.00149
O7 -0.00199 0.01028 0.00297
O8 0.01181 -0.04108 0.00285
O9 -0.00117 0.01040 -0.00349
O10 0.06741 -0.08712 -0.03498
O11 -0.00617 -0.00018 0.00115
O12 0.00353 0.00894 -0.00221
Al1 0.00872 -0.04862 -0.00637
Al2 -0.00092 -0.00913 -0.00015
Al3 -0.08228 0.28288 0.03111
Al4 0.00740 -0.03071 -0.02770
Al5 -0.00079 -0.01191 -0.00389
Al6 -0.00913 0.00610 -0.00806
Al7 0.00595 -0.01032 -0.00422
Al8 0.01810 0.00868 0.01522
Al9 0.03315 0.01879 0.00544
Al10 -0.02532 0.00014 0.02468
Al11 0.00161 -0.00677 0.00056
Al12 -0.00074 -0.00855 0.00290
S1 -0.00054 0.00313 0.00031
S2 -0.00208 0.00455 0.00723
S3 -0.00052 -0.00002 0.00810
S4 0.00507 -0.01227 -0.00513
S5 -0.00093 -0.00187 -0.00014
S6 0.00173 0.00502 -0.00561
S7 -0.00148 -0.00223 -0.00114
S8 -0.00102 0.00185 0.00286
S9 0.00274 -0.00269 -0.00925
S10 -0.00266 -0.00601 -0.00407
S11 -0.00012 0.00182 -0.00039
S12 -0.00067 0.00290 -0.00153
Cl1 0.00170 -0.00024 0.00019
Cl2 -0.00065 -0.00146 0.00149
Cl3 -0.00250 0.00184 0.00019
Cl4 0.00037 -0.00089 0.00381
Cl5 0.00021 0.00144 -0.00126
Cl6 0.00053 -0.00154 -0.00157
Cl7 -0.00150 0.00024 -0.00045
Cl8 0.00046 -0.00023 -0.00225
Cl9 0.00040 0.00124 0.00006
Cl10 0.00116 -0.00106 -0.00081
Cl11 -0.00093 -0.00070 0.00015
Cl12 0.00137 0.00181 -0.00204
Ca1 -0.00208 0.00177 -0.00161
Ca2 0.00052 -0.00306 -0.00026
Ca3 0.00043 0.00230 -0.00238
Ca4 -0.00021 -0.00045 0.00178
Ca5 0.00369 -0.00676 0.00235
Ca6 0.00264 0.00441 0.00283
Ca7 -0.00173 -0.00424 -0.00204
Ca8 -0.00229 -0.00204 -0.00094
Ca9 -0.00222 0.00381 0.00132
Ca10 0.00094 -0.00224 0.00165
Ca11 0.00287 0.00373 -0.00268
Ca12 0.00033 -0.00005 0.00161

Al3 moved by -0.00204 -0.00226 0.01469
O1 -0.00421 -0.00980 0.00702
O2 -0.00371 0.00694 0.00853
O3 -0.02227 -0.03502 0.03387
O4 0.00329 -0.00231 0.00267
O5 -0.00379 0.00227 0.00356
O6 0.00085 0.00020 0.00499
O7 -0.00295 0.00410 0.00797
O8 0.03612 -0.00181 0.06294
O9 -0.00132 0.00287 0.00269
O10 -0.02679 0.02021 0.04596
O11 0.00011 -0.00666 0.00773
O12 0.00167 0.00683 0.00328
Al1 0.00545 -0.01053 -0.01822
Al2 -0.00058 -0.00032 -0.00350
Al3 0.06608 0.01851 -0.29749
Al4 -0.00342 0.01906 0.00702
Al5 0.00048 0.00054 -0.01740
Al6 0.01297 0.01989 0.00543
Al7 0.00361 -0.00601 -0.00984
Al8 0.01921 -0.01469 0.00589
Al9 -0.01018 0.00038 -0.02754
Al10 -0.01708 -0.02048 0.00774
Al11 -0.00301 0.00405 -0.01051
Al12 0.00005 -0.00376 -0.00182
S1 -0.00071 0.00135 0.00015
S2 -0.00199 -0.00298 0.00607
S3 0.00079 -0.00227 -0.00313
S4 -0.04559 -0.00228 0.13957
S5 -0.00205 -0.00250 -0.00474
S6 -0.00026 0.00449 0.00565
S7 -0.00180 0.00117 -0.00228
S8 -0.00003 -0.00108 0.00520
S9 0.00276 0.00432 -0.00789
S10 0.00197 0.00116 0.00902
S11 0.00013 0.00119 0.00058
S12 0.00027 0.00102 0.00481
Cl1 0.00233 -0.00093 -0.00263
Cl2 0.00013 -0.00189 -0.00295
Cl3 -0.00212 0.00089 -0.00109
Cl4 0.00042 0.00263 -0.00198
Cl5 0.00058 0.00147 -0.00430
Cl6 0.00092 -0.00002 -0.00475
Cl7 -0.00216 0.00048 -0.00347
Cl8 0.00016 -0.00245 -0.00331
Cl9 0.00044 0.00030 -0.00130
Cl10 0.00099 -0.00064 -0.00277
Cl11 -0.00155 -0.00069 -0.00266
Cl12 0.00101 0.00189 -0.00229
Ca1 0.00878 0.00390 0.00937
Ca2 -0.00058 0.00039 0.00284
Ca3 -0.00038 0.00156 0.00501
Ca4 -0.00026 -0.00253 0.00718
Ca5 0.00239 -0.00248 0.00172
Ca6 0.00173 0.00184 0.00732
Ca7 -0.00067 -0.00030 -0.00092
Ca8 -0.00133 -0.00159 0.00462
Ca9 -0.00946 -0.00984 0.00127
Ca10 0.00140 -0.00336 0.00399
Ca11 -0.00737 0.01326 0.00283
Ca12 0.00058 0.00007 0.00427

Al3 moved by 0.00204 0.00226 -0.01469
O1 -0.00158 0.01065 -0.00410
O2 0.00377 -0.00816 -0.00873
O3 0.02934 0.04107 -0.04147
O4 0.00089 0.00601 -0.00317
O5 -0.00218 -0.00188 -0.00598
O6 -0.00151 -0.00194 -0.00496
O7 0.00005 0.00097 -0.00263
O8 -0.03976 0.00002 -0.06829
O9 0.00094 -0.00340 -0.00265
O10 0.02545 -0.02152 -0.04503
O11 0.00238 0.00525 -0.00759
O12 -0.00505 -0.00424 -0.00306
Al1 -0.01116 0.01165 0.01934
Al2 -0.00405 -0.00049 0.00266
Al3 -0.06100 -0.02037 0.28754
Al4 0.00675 -0.02136 -0.00393
Al5 0.00227 -0.00149 0.01128
Al6 -0.01055 -0.02124 0.00088
Al7 0.00365 0.00212 0.00926
Al8 -0.01725 0.02081 -0.00415
Al9 0.01088 0.00174 0.02558
Al10 0.02009 0.01424 -0.00371
Al11 0.00065 -0.00364 0.00839
Al12 0.00118 0.00401 0.00431
S1 0.00003 0.00100 -0.00025
S2 0.00182 0.00228 -0.00626
S3 -0.00074 0.00170 0.00347
S4 0.04242 0.00291 -0.13016
S5 0.00011 0.00246 0.00256
S6 0.00039 -0.00677 -0.00586
S7 0.00005 -0.00421 0.00378
S8 -0.00097 -0.00102 -0.00413
S9 -0.00104 -0.00522 0.00720
S10 -0.00145 -0.00238 -0.00779
S11 -0.00030 -0.00120 0.00021
S12 -0.00135 -0.00005 -0.00317
Cl1 0.00117 0.00016 0.00377
Cl2 -0.00125 -0.00011 0.00699
Cl3 -0.00226 0.00144 0.00123
Cl4 -0.00026 -0.00263 0.00768
Cl5 0.00013 0.00090 0.00058
Cl6 0.00028 -0.00162 0.00126
Cl7 -0.00120 0.00081 0.00237
Cl8 0.00006 0.00254 -0.00140
Cl9 0.00026 0.00094 0.00150
Cl10 0.00157 -0.00113 0.00250
Cl11 -0.00040 -0.00118 0.00460
Cl12 0.00149 0.00047 -0.00011
Ca1 -0.00920 -0.00143 -0.01212
Ca2 -0.00067 -0.00259 -0.00217
Ca3 0.00045 0.00228 -0.01065
Ca4 -0.00077 0.00058 -0.00348
Ca5 0.00084 0.00003 -0.00032
Ca6 0.00479 -0.00092 -0.00279
Ca7 -0.00041 -0.00232 -0.00083
Ca8 -0.00104 -0.00239 -0.00368
Ca9 0.00498 0.01168 -0.00526
Ca10 -0.00123 0.00380 -0.00403
Ca11 0.00884 -0.00987 -0.00309
Ca12 0.00063 0.00229 -0.00193

Al4 moved by 0.01500 0.00000 0.00000
O1 0.13129 0.03144 -0.01305
O2 0.00023 0.00025 0.00015
O3 0.00509 0.00082 -0.00436
O4 0.06177 -0.03700 0.02261
O5 -0.00614 -0.00197 -0.00097
O6 -0.01312 -0.00484 0.00126
O7 0.00528 -0.00305 0.00383
O8 -0.00588 0.01238 0.00045
O9 -0.00164 0.00505 -0.00064
O10 0.04012 0.01186 0.01329
O11 -0.02227 -0.00191 -0.00159
O12 -0.00269 0.00049 -0.00025
Al1 -0.00467 -0.00071 0.00183
Al2 -0.01907 -0.01425 -0.00613
Al3 -0.01321 -0.00939 -0.00827
Al4 -0.30029 -0.00578 0.00070
Al5 0.01377 0.03310 -0.03065
Al6 0.05991 -0.02277 0.00393
Al7 0.00492 -0.00022 -0.00046
Al8 0.00580 -0.00124 0.00245
Al9 0.01099 0.01700 0.01294
Al10 0.00182 -0.00120 0.00156
Al11 0.02694 -0.01212 0.01867
Al12 0.00523 0.00090 0.00178
S1 0.00276 0.00195 0.00138
S2 0.00035 -0.00024 -0.00055
S3 0.01800 0.00476 -0.01614
S4 0.00159 0.00062 -0.00021
S5 -0.00745 0.00205 -0.00596
S6 0.00070 -0.00272 0.01042
S7 -0.00114 -0.00067 0.00018
S8 -0.00077 -0.00183 0.00087
S9 0.00129 -0.00096 -0.00024
S10 -0.00010 -0.00139 -0.00075
S11 -0.00126 -0.00002 0.00067
S12 -0.00230 0.00132 -0.00327
Cl1 0.00173 -0.00031 0.00060
Cl2 -0.00060 -0.00100 0.00212
Cl3 -0.00194 0.00120 0.00019
Cl4 0.00002 0.00009 0.00326
Cl5 -0.00009 0.00128 -0.00110
Cl6 0.00043 -0.00143 -0.00059
Cl7 -0.00146 0.00063 -0.00118
Cl8 0.00007 -0.00004 -0.00231
Cl9 0.00062 0.00092 0.00003
Cl10 0.00120 -0.00079 -0.00006
Cl11 -0.00104 -0.00089 0.00093
Cl12 0.00083 0.00087 -0.00036
Ca1 -0.00071 0.00112 -0.00131
Ca2 0.00254 -0.00120 -0.00392
Ca3 0.00012 0.00217 -0.00318
Ca4 -0.00023 -0.00084 0.00121
Ca5 -0.00073 0.00041 0.00006
Ca6 0.00573 0.00018 0.00125
Ca7 0.00015 -0.00173 -0.00076
Ca8 -0.00455 -0.00338 0.00149
Ca9 0.00054 -0.00015 -0.00279
Ca10 0.00006 0.00018 -0.00017
Ca11 0.00097 0.00203 -0.00034
Ca12 0.00050 0.00095 0.00144

Al4 moved by -0.01500 0.00000 0.00000
O1 -0.15241 -0.03552 0.01892
O2 -0.00014 -0.00157 -0.00033
O3 0.00148 0.00411 -0.00369
O4 -0.05643 0.03762 -0.02180
O5 0.00030 0.00226 -0.00141
O6 0.01245 0.00311 -0.00122
O7 -0.00822 0.00813 0.00149
O8 0.00543 -0.01387 -0.00407
O9 0.00129 -0.00571 0.00072
O10 -0.04253 -0.01280 -0.01288
O11 0.02445 0.00054 0.00151
O12 -0.00071 0.00206 0.00052
Al1 -0.00108 0.00210 -0.00070
Al2 0.01448 0.01366 0.00529
Al3 0.01236 0.00759 0.00829
Al4 0.31961 0.01257 -0.00298
Al5 -0.01114 -0.03426 0.02471
Al6 -0.05805 0.02141 0.00223
Al7 0.00233 -0.00364 -0.00010
Al8 -0.00376 0.00756 -0.00090
Al9 -0.01033 -0.01459 -0.01458
Al10 0.00095 -0.00526 0.00220
Al11 -0.02931 0.01204 -0.02050
Al12 -0.00404 -0.00064 0.00067
S1 -0.00345 0.00039 -0.00149
S2 -0.00052 -0.00044 0.00032
S3 -0.01834 -0.00562 0.01737
S4 -0.00086 -0.00028 -0.00058
S5 0.00554 -0.00210 0.00397
S6 -0.00060 0.00038 -0.01075
S7 -0.00061 -0.00241 0.00138
S8 -0.00022 -0.00029 0.00019
S9 0.00052 0.00022 -0.00061
S10 0.00064 0.00017 0.00193
S11 0.00109 0.00004 0.00014
S12 0.00123 -0.00032 0.00489
Cl1 0.00177 -0.00046 0.00053
Cl2 -0.00052 -0.00102 0.00189
Cl3 -0.00244 0.00113 -0.00005
Cl4 0.00013 -0.00009 0.00245
Cl5 0.00080 0.00108 -0.00263
Cl6 0.00076 -0.00021 -0.00291
Cl7 -0.00189 0.00064 0.00009
Cl8 0.00015 0.00015 -0.00240
Cl9 0.00008 0.00034 0.00017
Cl10 0.00136 -0.00098 -0.00022
Cl11 -0.00090 -0.00097 0.00098
Cl12 0.00167 0.00149 -0.00204
Ca1 0.00029 0.00133 -0.00153
Ca2 -0.00386 -0.00105 0.00454
Ca3 -0.00005 0.00167 -0.00244
Ca4 -0.00081 -0.00111 0.00249
Ca5 0.00395 -0.00286 0.00134
Ca6 0.00068 0.00081 0.00329
Ca7 -0.00122 -0.00090 -0.00098
Ca8 0.00226 -0.00060 -0.00061
Ca9 -0.00499 0.00202 -0.00122
Ca10 0.00015 0.00021 0.00015
Ca11 0.00052 0.00135 0.00003
Ca12 0.00071 0.00140 0.00090

Al4 moved by -0.00318 0.01466 0.00000
O1 -0.00166 0.04190 -0.00464
O2 0.00011 -0.00665 -0.00088
O3 0.00503 -0.00818 -0.00504
O4 -0.04326 0.09880 -0.02810
O5 -0.00810 -0.00663 0.00075
O6 0.00865 -0.00191 0.00196
O7 -0.00924 -0.00686 0.00652
O8 0.01118 -0.00496 -0.00148
O9 0.00290 -0.01283 0.00220
O10 0.00215 0.08514 0.05240
O11 0.00013 0.01529 0.00135
O12 -0.00238 -0.00484 -0.00024
Al1 -0.00375 0.01014 -0.00115
Al2 0.00201 0.05125 0.00715
Al3 -0.01909 0.02596 0.02303
Al4 0.05344 -0.29691 0.00240
Al5 0.01570 -0.00096 -0.01187
Al6 -0.01628 -0.01510 0.00535
Al7 0.00501 0.00640 -0.00252
Al8 0.00022 0.01170 -0.00290
Al9 0.02982 0.00235 0.01049
Al10 0.00351 0.00876 0.00041
Al11 -0.03202 -0.00939 -0.02616
Al12 -0.00407 0.00842 0.00329
S1 -0.00142 -0.00513 -0.01141
S2 -0.00010 -0.00248 0.00033
S3 0.00089 0.01957 -0.02747
S4 0.00273 -0.00068 -0.00536
S5 -0.00071 0.00284 -0.00137
S6 -0.00153 0.00227 0.00355
S7 -0.00124 -0.00470 0.00294
S8 -0.00060 -0.00282 0.00186
S9 0.00164 -0.00443 0.00312
S10 -0.00324 -0.00166 -0.00497
S11 0.00115 -0.00202 -0.00238
S12 0.00210 0.00169 0.00791
Cl1 0.00225 -0.00143 -0.00043
Cl2 -0.00048 -0.00133 0.00144
Cl3 -0.00247 0.00108 0.00084
Cl4 0.00016 0.00049 0.00265
Cl5 0.00019 0.00259 -0.00037
Cl6 0.00041 -0.00096 -0.00171
Cl7 -0.00171 0.00066 0.00002
Cl8 0.00020 -0.00094 -0.00239
Cl9 0.00008 0.00186 -0.00026
Cl10 0.00104 -0.00039 -0.00068
Cl11 -0.00124 -0.00198 0.00092
Cl12 0.00162 0.00122 -0.00037
Ca1 -0.00026 0.00176 0.00062
Ca2 -0.00089 -0.00724 0.00601
Ca3 -0.00021 0.00234 -0.00226
Ca4 -0.00050 -0.00140 0.00064
Ca5 0.00248 0.00014 -0.00138
Ca6 0.00470 0.00238 -0.00040
Ca7 -0.00083 0.00038 -0.00198
Ca8 -0.00319 -0.00326 -0.00126
Ca9 -0.00255 -0.00384 -0.00248
Ca10 -0.00181 0.00580 -0.00021
Ca11 0.00075 0.00476 0.00035
Ca12 0.00255 0.00397 0.00358

Al4 moved by 0.00318 -0.01466 0.00000
O1 -0.00295 -0.04055 0.00747
O2 -0.00001 0.00535 0.00068
O3 0.00157 0.01307 -0.00306
O4 0.05411 -0.10467 0.03207
O5 0.00219 0.00698 -0.00316
O6 -0.00933 0.00011 -0.00194
O7 0.00641 0.01192 -0.00125
O8 -0.01144 0.00364 -0.00213
O9 -0.00329 0.01219 -0.00216
O10 -0.00239 -0.08083 -0.04647
O11 0.00230 -0.01663 -0.00120
O12 -0.00104 0.00738 0.00048
Al1 -0.00202 -0.00874 0.00232
Al2 -0.00647 -0.05281 -0.00786
Al3 0.01797 -0.02753 -0.02258
Al4 -0.06011 0.30013 -0.01044
Al5 -0.01307 0.00023 0.00580
Al6 0.01866 0.01331 0.00083
Al7 0.00222 -0.01027 0.00201
Al8 0.00180 -0.00542 0.00447
Al9 -0.02894 -0.00034 -0.01230
Al10 -0.00065 -0.01516 0.00340
Al11 0.02979 0.00975 0.02414
Al12 0.00530 -0.00810 -0.00080
S1 0.00074 0.00762 0.01148
S2 -0.00006 0.00180 -0.00058
S3 -0.00075 -0.02068 0.02831
S4 -0.00198 0.00103 0.00455
S5 -0.00123 -0.00283 -0.00077
S6 0.00167 -0.00466 -0.00375
S7 -0.00050 0.00168 -0.00139
S8 -0.00039 0.00070 -0.00082
S9 0.00014 0.00364 -0.00391
S10 0.00375 0.00047 0.00618
S11 -0.00133 0.00202 0.00318
S12 -0.00320 -0.00072 -0.00628
Cl1 0.00124 0.00067 0.00160
Cl2 -0.00064 -0.00069 0.00258
Cl3 -0.00191 0.00125 -0.00071
Cl4 -0.00001 -0.00049 0.00306
Cl5 0.00052 -0.00024 -0.00336
Cl6 0.00078 -0.00066 -0.00179
Cl7 -0.00165 0.00063 -0.00113
Cl8 0.00002 0.00104 -0.00232
Cl9 0.00062 -0.00064 0.00047
Cl10 0.00153 -0.00138 0.00040
Cl11 -0.00070 0.00013 0.00102
Cl12 0.00088 0.00113 -0.00203
Ca1 -0.00016 0.00068 -0.00347
Ca2 -0.00035 0.00511 -0.00536
Ca3 0.00028 0.00148 -0.00339
Ca4 -0.00053 -0.00055 0.00306
Ca5 0.00074 -0.00255 0.00277
Ca6 0.00178 -0.00150 0.00492
Ca7 -0.00025 -0.00300 0.00024
Ca8 0.00086 -0.00069 0.00222
Ca9 -0.00189 0.00570 -0.00157
Ca10 0.00204 -0.00544 0.00018
Ca11 0.00074 -0.00140 -0.00066
Ca12 -0.00140 -0.00164 -0.00128

Al4 moved by -0.00204 -0.00226 0.01469
O1 -0.04541 -0.02235 0.03782
O2 0.00059 0.00026 0.00327
O3 0.00385 -0.00468 0.00007
O4 0.02017 -0.02873 0.04603
O5 -0.00704 -0.00520 0.00593
O6 -0.00081 0.00435 0.00299
O7 -0.00087 0.01014 0.00594
O8 0.00540 -0.00579 0.00696
O9 -0.00106 0.00395 0.00430
O10 0.00413 0.03720 0.06632
O11 -0.00499 -0.00384 0.00671
O12 0.00019 0.00294 0.00498
Al1 -0.00355 0.00105 -0.00217
Al2 -0.00484 -0.01491 -0.02000
Al3 -0.01441 0.02144 0.00449
Al4 0.04569 0.05070 -0.29408
Al5 -0.01556 -0.01815 0.00080
Al6 -0.00669 0.00912 -0.02176
Al7 0.00236 -0.00535 -0.00315
Al8 0.00105 0.00493 -0.00896
Al9 0.02005 0.01287 -0.00019
Al10 0.00033 0.00046 -0.01062
Al11 0.01645 -0.00673 0.00501
Al12 0.00156 -0.00539 -0.00851
S1 0.00034 -0.00244 0.00602
S2 -0.00021 -0.00001 -0.00021
S3 -0.01888 -0.03800 0.13683
S4 0.00155 -0.00211 -0.00317
S5 0.00267 -0.00065 0.00780
S6 0.00465 0.00098 -0.00738
S7 -0.00029 -0.00133 0.00463
S8 -0.00027 0.00037 0.00065
S9 0.00086 0.00334 0.00635
S10 -0.00115 -0.00280 -0.00262
S11 0.00053 -0.00050 0.00558
S12 -0.00143 0.00250 -0.00294
Cl1 0.00186 -0.00078 -0.00060
Cl2 -0.00035 -0.00066 -0.00037
Cl3 -0.00152 0.00067 -0.00319
Cl4 0.00042 0.00075 -0.00006
Cl5 0.00111 0.00028 -0.00711
Cl6 0.00089 0.00201 -0.00662
Cl7 -0.00189 0.00097 -0.00298
Cl8 0.00019 -0.00012 -0.00377
Cl9 0.00029 -0.00199 -0.00084
Cl10 0.00085 -0.00114 -0.00309
Cl11 -0.00125 -0.00021 0.00010
Cl12 0.00053 0.00139 -0.00492
Ca1 -0.00045 0.00150 0.00253
Ca2 -0.01024 0.01045 0.00421
Ca3 0.00023 0.00033 0.00243
Ca4 -0.00100 -0.00136 0.00979
Ca5 0.00264 -0.00487 0.00525
Ca6 -0.00390 -0.01097 0.00531
Ca7 -0.00053 -0.00264 0.00241
Ca8 0.00878 0.00049 0.01096
Ca9 -0.00356 0.00306 0.00294
Ca10 0.00001 -0.00018 0.00051
Ca11 0.00084 0.00287 0.00222
Ca12 0.00111 0.00252 0.00117

Al4 moved by 0.00204 0.00226 -0.01469
O1 0.03879 0.02311 -0.03548
O2 -0.00049 -0.00153 -0.00343
O3 0.00274 0.00962 -0.00812
O4 -0.01515 0.03150 -0.04665
O5 0.00113 0.00558 -0.00832
O6 0.00018 -0.00612 -0.00289
O7 -0.00205 -0.00513 -0.00056
O8 -0.00589 0.00459 -0.01052
O9 0.00070 -0.00460 -0.00422
O10 -0.00528 -0.03490 -0.06417
O11 0.00745 0.00251 -0.00649
O12 -0.00360 -0.00039 -0.00471
Al1 -0.00222 0.00033 0.00327
Al2 0.00023 0.01434 0.01915
Al3 0.01331 -0.02309 -0.00464
Al4 -0.04512 -0.05793 0.30839
Al5 0.01808 0.01706 -0.00716
Al6 0.00933 -0.01066 0.02800
Al7 0.00490 0.00150 0.00256
Al8 0.00103 0.00123 0.01058
Al9 -0.01917 -0.01077 -0.00184
Al10 0.00251 -0.00694 0.01443
Al11 -0.01871 0.00704 -0.00734
Al12 -0.00035 0.00571 0.01098
S1 -0.00102 0.00484 -0.00615
S2 0.00005 -0.00065 0.00000
S3 0.02062 0.04048 -0.14779
S4 -0.00079 0.00243 0.00240
S5 -0.00466 0.00064 -0.00998
S6 -0.00435 -0.00328 0.00700
S7 -0.00147 -0.00171 -0.00310
S8 -0.00072 -0.00246 0.00043
S9 0.00095 -0.00417 -0.00722
S10 0.00166 0.00159 0.00385
S11 -0.00071 0.00051 -0.00480
S12 0.00034 -0.00151 0.00459
Cl1 0.00164 0.00001 0.00173
Cl2 -0.00077 -0.00136 0.00438
Cl3 -0.00286 0.00166 0.00332
Cl4 -0.00027 -0.00076 0.00575
Cl5 -0.00040 0.00207 0.00338
Cl6 0.00029 -0.00364 0.00310
Cl7 -0.00146 0.00031 0.00186
Cl8 0.00003 0.00023 -0.00094
Cl9 0.00041 0.00325 0.00104
Cl10 0.00172 -0.00063 0.00280
Cl11 -0.00069 -0.00165 0.00181
Cl12 0.00197 0.00097 0.00250
Ca1 0.00003 0.00094 -0.00537
Ca2 0.00903 -0.01270 -0.00357
Ca3 -0.00017 0.00351 -0.00804
Ca4 -0.00003 -0.00058 -0.00607
Ca5 0.00061 0.00237 -0.00382
Ca6 0.01041 0.01197 -0.00082
Ca7 -0.00056 -0.00001 -0.00415
Ca8 -0.01116 -0.00446 -0.01011
Ca9 -0.00092 -0.00113 -0.00695
Ca10 0.00020 0.00057 -0.00054
Ca11 0.00065 0.00050 -0.00253
Ca12 0.00009 -0.00018 0.00117

Al5 moved by 0.01500 0.00000 0.00000
O1 0.03742 0.01669 -0.01701
O2 -0.00141 0.00401 -0.00020
O3 0.00236 0.00152 -0.00349
O4 -0.02394 0.00056 0.00017
O5 -0.00287 0.00099 -0.00132
O6 0.13523 0.03061 0.02515
O7 0.06534 -0.05131 -0.02173
O8 0.00178 -0.00200 -0.00150
O9 -0.01349 -0.00417 -0.00055
O10 -0.00430 -0.00221 0.00014
O11 -0.00475 0.01265 0.00010
O12 0.00437 -0.00452 -0.00057
Al1 0.00127 0.00177 -0.00009
Al2 0.03231 -0.01634 -0.02102
Al3 0.00001 0.00145 -0.00048
Al4 0.01396 0.01648 -0.01147
Al5 -0.32061 -0.00212 -0.02186
Al6 -0.01211 -0.01344 0.01223
Al7 -0.01338 -0.01517 0.00639
Al8 -0.00059 0.00190 -0.00042
Al9 0.00538 -0.00343 -0.00278
Al10 0.00292 -0.00124 0.00194
Al11 0.05813 -0.02128 -0.00927
Al12 0.01435 0.03617 0.02319
S1 -0.00260 0.00237 0.00498
S2 -0.00106 -0.00061 -0.00065
S3 -0.00038 -0.00109 0.00147
S4 0.00013 -0.00143 -0.00092
S5 0.00079 0.00053 -0.00133
S6 0.02489 0.01517 0.03688
S7 -0.00053 -0.00123 0.00118
S8 0.00403 -0.00156 -0.00039
S9 0.00068 -0.00103 -0.00057
S10 0.00016 0.00010 0.00171
S11 -0.00143 -0.00311 -0.00780
S12 -0.00458 0.00170 0.00762
Cl1 0.00175 -0.00026 0.00056
Cl2 -0.00050 -0.00108 0.00187
Cl3 -0.00261 0.00096 0.00033
Cl4 -0.00012 -0.00005 0.00261
Cl5 0.00024 0.00110 -0.00179
Cl6 0.00061 -0.00094 -0.00177
Cl7 -0.00181 0.00066 -0.00066
Cl8 0.00009 0.00003 -0.00243
Cl9 0.00072 0.00109 -0.00027
Cl10 0.00160 -0.00109 -0.00052
Cl11 -0.00097 -0.00144 0.00049
Cl12 0.00168 0.00193 -0.00236
Ca1 0.00038 0.00116 -0.00132
Ca2 0.00166 -0.00222 0.00107
Ca3 0.00019 0.00210 -0.00243
Ca4 -0.00005 -0.00102 0.00206
Ca5 0.00552 -0.00213 0.00690
Ca6 0.00343 0.00087 0.00234
Ca7 -0.00121 0.00006 -0.00245
Ca8 -0.00193 -0.00201 0.00022
Ca9 -0.00639 0.00114 -0.00197
Ca10 0.00217 0.00033 0.00034
Ca11 0.00016 0.00216 -0.00005
Ca12 -0.00209 0.00129 0.00149

Al5 moved by -0.01500 0.00000 0.00000
O1 -0.04370 -0.01604 0.02021
O2 0.00153 -0.00537 0.00003
O3 0.00426 0.00335 -0.00456
O4 0.02777 0.00317 -0.00047
O5 -0.00308 -0.00069 -0.00103
O6 -0.15099 -0.03747 -0.02893
O7 -0.06718 0.05281 0.02592
O8 -0.00226 0.00077 -0.00206
O9 0.01311 0.00359 0.00063
O10 0.00245 0.00158 0.00054
O11 0.00717 -0.01423 0.00003
O12 -0.00783 0.00708 0.00084
Al1 -0.00710 -0.00040 0.00121
Al2 -0.03687 0.01494 0.01978
Al3 -0.00123 -0.00320 0.00047
Al4 -0.01095 -0.01835 0.01407
Al5 0.33950 0.01068 0.02134
Al6 0.01491 0.01195 -0.00610
Al7 0.02069 0.01156 -0.00701
Al8 0.00269 0.00433 0.00202
Al9 -0.00449 0.00567 0.00092
Al10 -0.00009 -0.00519 0.00180
Al11 -0.06107 0.02170 0.00732
Al12 -0.01323 -0.03605 -0.02085
S1 0.00195 0.00002 -0.00505
S2 0.00091 -0.00004 0.00042
S3 0.00050 0.00048 -0.00111
S4 0.00063 0.00178 0.00013
S5 -0.00277 -0.00055 -0.00079
S6 -0.02547 -0.01780 -0.03754
S7 -0.00123 -0.00181 0.00035
S8 -0.00504 -0.00057 0.00148
S9 0.00113 0.00027 -0.00026
S10 0.00033 -0.00134 -0.00055
S11 0.00126 0.00314 0.00865
S12 0.00352 -0.00072 -0.00612
Cl1 0.00174 -0.00051 0.00057
Cl2 -0.00062 -0.00093 0.00215
Cl3 -0.00176 0.00137 -0.00020
Cl4 0.00027 0.00005 0.00310
Cl5 0.00047 0.00126 -0.00194
Cl6 0.00059 -0.00071 -0.00172
Cl7 -0.00154 0.00063 -0.00045
Cl8 0.00013 0.00006 -0.00227
Cl9 -0.00002 0.00015 0.00047
Cl10 0.00096 -0.00068 0.00024
Cl11 -0.00097 -0.00042 0.00143
Cl12 0.00081 0.00042 -0.00004
Ca1 -0.00082 0.00129 -0.00151
Ca2 -0.00292 0.00002 -0.00041
Ca3 -0.00012 0.00175 -0.00319
Ca4 -0.00099 -0.00092 0.00165
Ca5 -0.00238 -0.00033 -0.00545
Ca6 0.00304 0.00009 0.00221
Ca7 0.00016 -0.00272 0.00072
Ca8 -0.00043 -0.00197 0.00072
Ca9 0.00201 0.00075 -0.00205
Ca10 -0.00196 0.00005 -0.00036
Ca11 0.00133 0.00123 -0.00027
Ca12 0.00329 0.00105 0.00086

Al5 moved by -0.00318 0.01466 0.00000
O1 0.00165 0.09017 -0.06044
O2 0.00350 -0.01300 -0.00133
O3 0.00287 -0.00346 -0.00368
O4 0.00127 0.01848 -0.00078
O5 -0.00284 -0.00628 -0.00029
O6 0.00097 0.04057 0.00868
O7 -0.06216 0.12712 0.03803
O8 0.00136 -0.01235 -0.00161
O9 0.00913 -0.00170 -0.00150
O10 -0.00547 -0.00711 -0.00191
O11 0.01350 -0.00527 -0.00140
O12 -0.00968 -0.00897 -0.00296
Al1 -0.00739 0.00809 -0.00283
Al2 -0.03860 -0.01026 0.02428
Al3 0.00095 0.01037 0.00315
Al4 0.03190 0.00167 -0.00788
Al5 0.05907 -0.36012 -0.04083
Al6 -0.01859 0.03533 -0.01912
Al7 0.00877 0.05031 -0.01080
Al8 0.00017 0.01331 0.00228
Al9 -0.00019 0.00996 0.00236
Al10 0.00301 0.00578 0.00361
Al11 -0.01794 -0.01519 -0.00403
Al12 0.01569 0.00116 0.00947
S1 0.00191 0.00335 -0.00765
S2 0.00111 -0.00047 0.00340
S3 -0.00337 -0.00091 0.00557
S4 0.00032 -0.00178 -0.00213
S5 0.00196 -0.00206 0.00480
S6 0.01225 0.04542 0.06320
S7 -0.00120 -0.00428 -0.00017
S8 -0.00183 -0.00585 0.01373
S9 0.00103 -0.00263 -0.00127
S10 0.00032 -0.00365 -0.00142
S11 -0.00102 0.00095 -0.00292
S12 -0.00042 0.00450 0.00065
Cl1 0.00203 -0.00095 -0.00018
Cl2 -0.00034 -0.00178 0.00230
Cl3 -0.00293 0.00198 0.00006
Cl4 0.00017 -0.00055 0.00219
Cl5 0.00028 0.00215 -0.00203
Cl6 0.00060 -0.00134 -0.00150
Cl7 -0.00147 0.00045 0.00026
Cl8 -0.00060 -0.00154 -0.00081
Cl9 0.00034 0.00197 -0.00013
Cl10 0.00146 -0.00156 -0.00088
Cl11 -0.00110 -0.00166 0.00048
Cl12 0.00203 0.00326 -0.00256
Ca1 0.00016 0.00355 -0.00057
Ca2 -0.00142 -0.00631 0.00013
Ca3 -0.00012 0.00329 -0.00213
Ca4 -0.00044 -0.00153 0.00215
Ca5 0.00098 -0.01163 -0.00441
Ca6 0.00289 0.00413 0.00221
Ca7 0.00194 -0.00591 -0.00427
Ca8 -0.00080 -0.00337 -0.00188
Ca9 -0.00536 0.00471 0.00233
Ca10 -0.00035 0.00243 0.00100
Ca11 -0.00114 0.00693 -0.00146
Ca12 0.00123 0.00209 0.00340

Al5 moved by 0.00318 -0.01466 0.00000
O1 -0.00550 -0.08421 0.05811
O2 -0.00341 0.01165 0.00120
O3 0.00375 0.00833 -0.00436
O4 0.00292 -0.01468 0.00031
O5 -0.00310 0.00659 -0.00205
O6 -0.00043 -0.04185 -0.00848
O7 0.06736 -0.13413 -0.03728
O8 -0.00182 0.01105 -0.00192
O9 -0.00951 0.00105 0.00160
O10 0.00356 0.00654 0.00260
O11 -0.01085 0.00385 0.00153
O12 0.00634 0.01153 0.00328
Al1 0.00160 -0.00666 0.00391
Al2 0.03405 0.00945 -0.02522
Al3 -0.00210 -0.01209 -0.00315
Al4 -0.02866 -0.00402 0.01068
Al5 -0.06847 0.36635 0.04426
Al6 0.02100 -0.03633 0.02470
Al7 -0.00132 -0.05489 0.01012
Al8 0.00192 -0.00708 -0.00073
Al9 0.00107 -0.00774 -0.00421
Al10 -0.00020 -0.01223 0.00010
Al11 0.01560 0.01516 0.00189
Al12 -0.01457 -0.00065 -0.00703
S1 -0.00261 -0.00099 0.00757
S2 -0.00129 -0.00020 -0.00363
S3 0.00347 0.00032 -0.00525
S4 0.00044 0.00213 0.00133
S5 -0.00391 0.00205 -0.00690
S6 -0.01155 -0.04804 -0.06236
S7 -0.00055 0.00123 0.00172
S8 0.00084 0.00385 -0.01284
S9 0.00078 0.00188 0.00046
S10 0.00018 0.00245 0.00259
S11 0.00085 -0.00097 0.00368
S12 -0.00068 -0.00351 0.00101
Cl1 0.00147 0.00017 0.00131
Cl2 -0.00079 -0.00023 0.00170
Cl3 -0.00145 0.00034 0.00006
Cl4 -0.00002 0.00056 0.00351
Cl5 0.00043 0.00022 -0.00171
Cl6 0.00060 -0.00030 -0.00199
Cl7 -0.00188 0.00084 -0.00137
Cl8 0.00084 0.00166 -0.00392
Cl9 0.00037 -0.00072 0.00032
Cl10 0.00110 -0.00021 0.00059
Cl11 -0.00085 -0.00020 0.00143
Cl12 0.00047 -0.00092 0.00015
Ca1 -0.00059 -0.00113 -0.00225
Ca2 0.00016 0.00410 0.00056
Ca3 0.00019 0.00055 -0.00348
Ca4 -0.00060 -0.00042 0.00156
Ca5 0.00225 0.00928 0.00581
Ca6 0.00358 -0.00318 0.00234
Ca7 -0.00306 0.00333 0.00256
Ca8 -0.00156 -0.00061 0.00282
Ca9 0.00094 -0.00288 -0.00634
Ca10 0.00057 -0.00203 -0.00102
Ca11 0.00267 -0.00360 0.00116
Ca12 -0.00004 0.00027 -0.00104

Al5 moved by -0.00204 -0.00226 0.01469
O1 -0.02397 -0.06660 0.09643
O2 0.00010 -0.00159 0.00525
O3 0.00213 0.00280 0.00086
O4 0.01480 0.00094 0.00818
O5 -0.00399 0.00046 0.00225
O6 -0.00137 0.00077 0.03289
O7 -0.02291 0.01549 0.04429
O8 -0.00148 0.00955 0.00348
O9 0.00144 -0.00391 0.00418
O10 0.00371 0.00559 0.01025
O11 -0.00402 0.00049 0.01055
O12 -0.00152 -0.00072 0.00527
Al1 -0.00365 0.00236 -0.00896
Al2 -0.02239 0.01446 0.00131
Al3 -0.00084 -0.00216 -0.01462
Al4 -0.03217 -0.01914 0.00299
Al5 0.02329 0.00237 -0.30254
Al6 0.02674 -0.03154 0.00357
Al7 0.01100 -0.00188 -0.01997
Al8 0.00249 0.00021 -0.00252
Al9 -0.00010 -0.00062 -0.01009
Al10 0.00163 -0.00339 -0.00269
Al11 -0.01119 0.00140 -0.02398
Al12 0.00717 0.00630 -0.00466
S1 0.00130 -0.00187 -0.00347
S2 -0.00088 0.00085 0.00334
S3 0.00310 0.00188 -0.00493
S4 0.00008 -0.00541 0.00139
S5 -0.00434 0.00331 -0.00576
S6 0.03618 0.06638 0.13386
S7 -0.00104 -0.00142 0.00144
S8 -0.00264 0.00717 0.00203
S9 0.00111 -0.00016 0.00114
S10 0.00108 -0.00056 0.00421
S11 -0.00132 -0.00174 0.00001
S12 0.00048 0.00140 0.00445
Cl1 0.00229 -0.00129 -0.00179
Cl2 -0.00056 -0.00070 0.00027
Cl3 -0.00240 0.00094 -0.00291
Cl4 0.00023 -0.00033 0.00046
Cl5 0.00052 0.00181 -0.00474
Cl6 0.00086 -0.00010 -0.00413
Cl7 -0.00237 0.00067 -0.00347
Cl8 0.00048 0.00082 -0.00374
Cl9 0.00038 0.00042 -0.00150
Cl10 0.00147 -0.00185 -0.00245
Cl11 -0.00151 -0.00147 -0.00087
Cl12 0.00106 0.00136 -0.00503
Ca1 0.00034 0.00170 0.00032
Ca2 -0.00073 -0.00059 0.00377
Ca3 -0.00010 0.00227 0.00204
Ca4 0.00008 -0.00085 0.00817
Ca5 0.00910 -0.00967 0.01030
Ca6 0.00377 -0.00214 0.00448
Ca7 -0.00285 -0.00331 0.00243
Ca8 -0.00149 -0.00263 0.00567
Ca9 -0.00914 0.00784 0.00543
Ca10 -0.00003 0.00251 0.00170
Ca11 0.00154 0.00013 0.00148
Ca12 0.00105 0.00302 0.00468

Al5 moved by 0.00204 0.00226 -0.01469
O1 0.02025 0.07564 -0.09911
O2 0.00001 0.00024 -0.00539
O3 0.00448 0.00206 -0.00891
O4 -0.01070 0.00288 -0.00874
O5 -0.00195 -0.00013 -0.00462
O6 0.00194 -0.00203 -0.03254
O7 0.01981 -0.01011 -0.03845
O8 0.00102 -0.01080 -0.00705
O9 -0.00179 0.00327 -0.00414
O10 -0.00566 -0.00617 -0.00957
O11 0.00640 -0.00175 -0.01042
O12 -0.00192 0.00318 -0.00500
Al1 -0.00215 -0.00093 0.01003
Al2 0.01783 -0.01546 -0.00192
Al3 -0.00034 0.00041 0.01459
Al4 0.03557 0.01707 -0.00007
Al5 -0.02643 -0.01734 0.29547
Al6 -0.02432 0.03026 0.00271
Al7 -0.00370 -0.00172 0.01913
Al8 -0.00040 0.00601 0.00413
Al9 0.00107 0.00271 0.00817
Al10 0.00122 -0.00301 0.00645
Al11 0.00907 -0.00114 0.02168
Al12 -0.00588 -0.00592 0.00733
S1 -0.00202 0.00427 0.00339
S2 0.00071 -0.00151 -0.00355
S3 -0.00302 -0.00250 0.00526
S4 0.00067 0.00576 -0.00220
S5 0.00241 -0.00336 0.00363
S6 -0.03370 -0.06435 -0.12837
S7 -0.00072 -0.00163 0.00008
S8 0.00160 -0.00908 -0.00100
S9 0.00069 -0.00060 -0.00199
S10 -0.00059 -0.00063 -0.00301
S11 0.00117 0.00177 0.00076
S12 -0.00154 -0.00043 -0.00279
Cl1 0.00121 0.00053 0.00293
Cl2 -0.00057 -0.00131 0.00374
Cl3 -0.00198 0.00138 0.00304
Cl4 -0.00009 0.00034 0.00525
Cl5 0.00019 0.00055 0.00102
Cl6 0.00033 -0.00154 0.00064
Cl7 -0.00099 0.00061 0.00236
Cl8 -0.00025 -0.00070 -0.00098
Cl9 0.00032 0.00082 0.00170
Cl10 0.00110 0.00009 0.00217
Cl11 -0.00044 -0.00039 0.00278
Cl12 0.00144 0.00099 0.00262
Ca1 -0.00077 0.00073 -0.00316
Ca2 -0.00053 -0.00160 -0.00309
Ca3 0.00017 0.00157 -0.00766
Ca4 -0.00111 -0.00109 -0.00446
Ca5 -0.00580 0.00727 -0.00883
Ca6 0.00270 0.00311 0.00008
Ca7 0.00173 0.00069 -0.00413
Ca8 -0.00087 -0.00133 -0.00474
Ca9 0.00474 -0.00596 -0.00945
Ca10 0.00025 -0.00215 -0.00172
Ca11 -0.00001 0.00320 -0.00178
Ca12 0.00015 -0.00070 -0.00235

Al6 moved by 0.01500 0.00000 0.00000
O1 0.11225 -0.07408 0.01622
O2 0.00203 -0.00380 -0.00098
O3 0.00045 0.00080 -0.00439
O4 -0.01271 -0.00154 -0.00397
O5 -0.00374 0.01114 -0.00126
O6 0.00865 -0.00680 -0.00133
O7 -0.00225 0.00918 0.00047
O8 0.04920 0.03054 0.01633
O9 -0.00135 -0.00084 0.00002
O10 -0.02200 -0.00202 -0.00371
O11 0.07945 0.00894 -0.04399
O12 -0.00177 0.00238 -0.00001
Al1 -0.00165 0.00231 0.00188
Al2 0.00335 -0.00189 -0.00071
Al3 0.01588 0.01337 0.01655
Al4 0.06090 -0.00646 0.00073
Al5 -0.01216 -0.02362 0.01755
Al6 -0.32700 0.04201 -0.02504
Al7 0.00054 -0.00399 0.00087
Al8 -0.01721 0.00412 -0.00444
Al9 0.03165 -0.02400 -0.02006
Al10 0.00753 -0.00553 0.00338
Al11 0.01328 0.03112 -0.01253
Al12 0.00097 0.00176 0.00193
S1 -0.00138 0.00232 0.00150
S2 -0.00047 -0.00098 -0.00087
S3 -0.00752 -0.00065 0.00721
S4 0.00014 -0.00056 -0.00426
S5 0.02499 -0.00150 0.04135
S6 0.00165 -0.00036 -0.00835
S7 0.00061 -0.00085 0.00195
S8 0.00016 -0.00055 -0.00022
S9 -0.00083 -0.00089 -0.00018
S10 -0.00169 0.00290 0.00556
S11 -0.00013 -0.00092 0.00026
S12 -0.00211 -0.00368 0.00547
Cl1 0.00177 -0.00022 0.00089
Cl2 -0.00056 -0.00106 0.00173
Cl3 -0.00250 0.00094 0.00004
Cl4 -0.00006 0.00008 0.00245
Cl5 0.00071 0.00103 -0.00156
Cl6 0.00096 -0.00051 -0.00172
Cl7 -0.00324 0.00089 -0.00204
Cl8 0.00014 0.00030 -0.00226
Cl9 0.00041 -0.00076 -0.00038
Cl10 0.00157 -0.00090 0.00010
Cl11 -0.00097 -0.00090 0.00127
Cl12 0.00155 0.00139 -0.00188
Ca1 0.00165 0.00129 -0.00166
Ca2 0.00425 -0.00016 0.00186
Ca3 -0.00017 0.00164 -0.00286
Ca4 0.00022 -0.00082 0.00240
Ca5 0.00393 -0.00193 0.00176
Ca6 0.00742 -0.00059 0.00332
Ca7 -0.00128 -0.00038 -0.00089
Ca8 -0.00680 -0.00096 0.00024
Ca9 -0.00596 0.00152 -0.00361
Ca10 0.00017 0.00009 -0.00058
Ca11 -0.00077 0.00128 0.00008
Ca12 -0.00013 0.00139 0.00035

Al6 moved by -0.01500 0.00000 0.00000
O1 -0.11128 0.06745 -0.01153
O2 -0.00195 0.00256 0.00081
O3 0.00623 0.00407 -0.00367
O4 0.01698 0.00535 0.00347
O5 -0.00221 -0.01097 -0.00113
O6 -0.00935 0.00508 0.00135
O7 -0.00064 -0.00417 0.00486
O8 -0.04967 -0.03064 -0.01934
O9 0.00099 0.00028 0.00005
O10 0.02000 0.00138 0.00428
O11 -0.08334 -0.01190 0.05017
O12 -0.00165 0.00015 0.00027
Al1 -0.00415 -0.00094 -0.00073
Al2 -0.00804 0.00107 -0.00016
Al3 -0.01722 -0.01487 -0.01642
Al4 -0.05706 0.00375 0.00224
Al5 0.01486 0.02274 -0.02370
Al6 0.32817 -0.03502 0.02216
Al7 0.00674 0.00015 -0.00143
Al8 0.01950 0.00187 0.00605
Al9 -0.03082 0.02620 0.01861
Al10 -0.00476 -0.00084 0.00037
Al11 -0.01565 -0.03083 0.01064
Al12 0.00027 -0.00148 0.00052
S1 0.00070 0.00006 -0.00159
S2 0.00031 0.00030 0.00063
S3 0.00749 0.00010 -0.00670
S4 0.00064 0.00090 0.00350
S5 -0.02640 0.00142 -0.04342
S6 -0.00152 -0.00199 0.00808
S7 -0.00238 -0.00218 -0.00042
S8 -0.00116 -0.00157 0.00128
S9 0.00265 0.00011 -0.00065
S10 0.00217 -0.00411 -0.00440
S11 -0.00005 0.00093 0.00055
S12 0.00102 0.00463 -0.00383
Cl1 0.00173 -0.00055 0.00025
Cl2 -0.00057 -0.00095 0.00229
Cl3 -0.00189 0.00139 0.00010
Cl4 0.00021 -0.00008 0.00326
Cl5 -0.00001 0.00135 -0.00215
Cl6 0.00024 -0.00114 -0.00176
Cl7 -0.00012 0.00040 0.00091
Cl8 0.00008 -0.00020 -0.00244
Cl9 0.00029 0.00200 0.00058
Cl10 0.00099 -0.00086 -0.00038
Cl11 -0.00098 -0.00097 0.00065
Cl12 0.00095 0.00097 -0.00051
Ca1 -0.00208 0.00116 -0.00118
Ca2 -0.00544 -0.00208 -0.00121
Ca3 0.00024 0.00221 -0.00278
Ca4 -0.00124 -0.00113 0.00128
Ca5 -0.00070 -0.00051 -0.00037
Ca6 -0.00089 0.00159 0.00119
Ca7 0.00019 -0.00224 -0.00086
Ca8 0.00438 -0.00303 0.00066
Ca9 0.00152 0.00034 -0.00043
Ca10 0.00004 0.00029 0.00055
Ca11 0.00227 0.00210 -0.00040
Ca12 0.00133 0.00095 0.00199

Al6 moved by -0.00318 0.01466 0.00000
O1 -0.09038 0.11257 -0.01870
O2 0.00087 -0.01150 -0.00336
O3 -0.00044 -0.00362 -0.00606
O4 0.00935 0.00026 0.00092
O5 0.01122 -0.00802 -0.00322
O6 -0.00775 -0.01290 0.00435
O7 0.00099 -0.00801 0.00455
O8 0.02367 0.11321 0.02502
O9 -0.00121 -0.00574 0.00068
O10 -0.00204 0.01275 0.00225
O11 -0.00477 0.04070 -0.00085
O12 -0.00141 -0.00654 -0.00039
Al1 -0.00147 0.00892 0.00246
Al2 -0.00584 0.00740 0.00221
Al3 0.02617 -0.00397 0.02122
Al4 -0.03243 -0.01891 0.00559
Al5 -0.00795 0.03739 -0.03467
Al6 0.10019 -0.32926 0.00710
Al7 0.00247 0.00755 0.00036
Al8 -0.00913 0.05478 -0.00613
Al9 -0.01804 -0.00898 0.01409
Al10 -0.00235 0.00427 -0.00062
Al11 0.00919 -0.00360 -0.01248
Al12 0.00255 0.01184 0.00526
S1 0.00028 -0.00155 -0.00309
S2 -0.00005 -0.00232 -0.00119
S3 0.00407 0.00342 -0.00564
S4 -0.00084 0.00117 -0.00778
S5 -0.00740 0.01692 -0.00986
S6 0.00098 -0.00133 0.01113
S7 0.00041 -0.00631 0.00687
S8 -0.00015 -0.00352 0.00068
S9 0.00021 -0.00214 0.00289
S10 0.00079 0.00108 -0.00141
S11 -0.00037 -0.00278 -0.00233
S12 -0.00051 0.00134 0.00262
Cl1 0.00168 -0.00084 0.00079
Cl2 -0.00042 -0.00123 0.00153
Cl3 -0.00205 0.00095 0.00051
Cl4 0.00008 0.00082 0.00266
Cl5 0.00035 0.00119 -0.00201
Cl6 0.00041 -0.00041 -0.00177
Cl7 -0.00176 0.00060 -0.00122
Cl8 0.00003 -0.00064 -0.00232
Cl9 0.00017 0.00142 0.00040
Cl10 0.00104 -0.00039 -0.00021
Cl11 -0.00081 -0.00130 0.00132
Cl12 0.00111 0.00088 -0.00019
Ca1 0.00055 0.00137 -0.00006
Ca2 -0.00262 -0.00189 0.00262
Ca3 -0.00002 0.00147 -0.00291
Ca4 -0.00066 -0.00149 0.00133
Ca5 0.00044 0.00185 -0.00094
Ca6 0.00278 -0.00325 -0.00093
Ca7 -0.00022 0.00019 -0.00131
Ca8 0.00117 -0.00220 0.00168
Ca9 -0.00102 -0.00357 -0.00323
Ca10 0.00096 0.00404 -0.00064
Ca11 -0.00013 0.00365 0.00080
Ca12 0.00007 0.00422 0.00166

Al6 moved by 0.00318 -0.01466 0.00000
O1 0.09456 -0.11902 0.02378
O2 -0.00081 0.01023 0.00317
O3 0.00714 0.00854 -0.00201
O4 -0.00509 0.00339 -0.00139
O5 -0.01693 0.00822 0.00079
O6 0.00721 0.01132 -0.00444
O7 -0.00394 0.01303 0.00077
O8 -0.01986 -0.10604 -0.02511
O9 0.00087 0.00517 -0.00061
O10 0.00004 -0.01327 -0.00159
O11 0.00800 -0.04182 0.00040
O12 -0.00200 0.00908 0.00065
Al1 -0.00431 -0.00758 -0.00129
Al2 0.00119 -0.00814 -0.00307
Al3 -0.02737 0.00219 -0.02126
Al4 0.03572 0.01669 -0.00266
Al5 0.01115 -0.03871 0.02902
Al6 -0.11382 0.32625 -0.00765
Al7 0.00481 -0.01140 -0.00088
Al8 0.01140 -0.04772 0.00781
Al9 0.01890 0.01073 -0.01581
Al10 0.00504 -0.01065 0.00435
Al11 -0.01167 0.00427 0.01045
Al12 -0.00137 -0.01169 -0.00288
S1 -0.00097 0.00388 0.00301
S2 -0.00011 0.00165 0.00095
S3 -0.00402 -0.00404 0.00598
S4 0.00159 -0.00082 0.00699
S5 0.00595 -0.01715 0.00897
S6 -0.00087 -0.00104 -0.01142
S7 -0.00217 0.00323 -0.00528
S8 -0.00086 0.00141 0.00036
S9 0.00161 0.00139 -0.00371
S10 -0.00030 -0.00225 0.00260
S11 0.00021 0.00281 0.00318
S12 -0.00057 -0.00042 -0.00098
Cl1 0.00182 0.00007 0.00035
Cl2 -0.00071 -0.00078 0.00249
Cl3 -0.00233 0.00138 -0.00037
Cl4 0.00007 -0.00081 0.00304
Cl5 0.00037 0.00117 -0.00171
Cl6 0.00079 -0.00122 -0.00172
Cl7 -0.00161 0.00069 0.00009
Cl8 0.00019 0.00075 -0.00239
Cl9 0.00054 -0.00019 -0.00020
Cl10 0.00153 -0.00138 -0.00006
Cl11 -0.00113 -0.00056 0.00061
Cl12 0.00139 0.00148 -0.00221
Ca1 -0.00097 0.00107 -0.00278
Ca2 0.00135 -0.00027 -0.00195
Ca3 0.00009 0.00237 -0.00272
Ca4 -0.00037 -0.00046 0.00238
Ca5 0.00279 -0.00428 0.00234
Ca6 0.00368 0.00415 0.00545
Ca7 -0.00087 -0.00280 -0.00043
Ca8 -0.00354 -0.00174 -0.00073
Ca9 -0.00343 0.00543 -0.00083
Ca10 -0.00074 -0.00366 0.00061
Ca11 0.00162 -0.00029 -0.00111
Ca12 0.00113 -0.00186 0.00065

Al6 moved by -0.00204 -0.00226 0.01469
O1 0.00463 -0.02326 0.03616
O2 0.00054 -0.00101 0.00318
O3 0.00227 0.00000 -0.00050
O4 0.00854 0.00840 0.00834
O5 -0.00190 -0.00818 0.00761
O6 -0.00020 0.01227 0.00539
O7 -0.00319 0.00570 0.00633
O8 0.00776 0.00334 0.03783
O9 -0.00007 0.00068 0.00435
O10 0.00599 -0.00428 0.00516
O11 -0.06132 -0.01920 0.07996
O12 -0.00044 0.00235 0.00461
Al1 -0.00285 0.00136 -0.00276
Al2 -0.00200 -0.00457 -0.00992
Al3 0.00631 0.01138 0.00020
Al4 -0.00237 0.00492 -0.02337
Al5 0.01418 -0.02250 -0.00316
Al6 0.02318 0.04655 -0.30678
Al7 0.00351 -0.00355 -0.00395
Al8 0.00002 0.00018 -0.01729
Al9 -0.02407 0.02858 0.00592
Al10 -0.00054 -0.00162 -0.00690
Al11 -0.01837 -0.02860 0.00665
Al12 -0.00065 -0.00510 -0.01016
S1 -0.00050 0.00072 0.00439
S2 -0.00021 0.00003 0.00038
S3 -0.00159 -0.00283 0.00666
S4 -0.00025 -0.00189 -0.00228
S5 0.03714 -0.00447 0.14303
S6 -0.00398 0.00328 -0.00398
S7 -0.00016 0.00226 0.00429
S8 -0.00046 -0.00009 0.00093
S9 0.00042 0.00072 0.00467
S10 0.00218 -0.00471 -0.00476
S11 -0.00012 -0.00228 0.00503
S12 0.00064 0.00441 -0.00419
Cl1 0.00211 -0.00063 -0.00058
Cl2 -0.00033 -0.00076 -0.00025
Cl3 -0.00160 0.00068 -0.00327
Cl4 0.00029 0.00083 0.00018
Cl5 0.00064 0.00104 -0.00463
Cl6 0.00133 0.00095 -0.00445
Cl7 -0.00339 0.00127 -0.00570
Cl8 0.00018 -0.00041 -0.00379
Cl9 0.00080 -0.00308 -0.00197
Cl10 0.00080 -0.00103 -0.00300
Cl11 -0.00160 -0.00041 -0.00003
Cl12 0.00056 0.00118 -0.00412
Ca1 -0.00097 0.00139 0.00284
Ca2 0.00686 0.00959 0.00386
Ca3 0.00028 0.00098 0.00201
Ca4 0.00061 -0.00070 0.00899
Ca5 0.00160 -0.00409 0.00405
Ca6 0.01088 -0.01041 0.00513
Ca7 -0.00029 -0.00255 0.00219
Ca8 -0.00981 0.00018 0.01194
Ca9 -0.00218 0.00158 0.00565
Ca10 -0.00010 -0.00015 0.00028
Ca11 0.00128 0.00332 0.00223
Ca12 -0.00002 0.00222 0.00135

Al6 moved by 0.00204 0.00226 -0.01469
O1 -0.01114 0.02485 -0.03382
O2 -0.00044 -0.00020 -0.00333
O3 0.00437 0.00492 -0.00753
O4 -0.00428 -0.00469 -0.00881
O5 -0.00412 0.00857 -0.00997
O6 -0.00049 -0.01398 -0.00528
O7 0.00029 -0.00069 -0.00096
O8 -0.00856 -0.00537 -0.04191
O9 -0.00029 -0.00125 -0.00427
O10 -0.00789 0.00373 -0.00446
O11 0.05682 0.01649 -0.07513
O12 -0.00298 0.00022 -0.00434
Al1 -0.00294 -0.00002 0.00386
Al2 -0.00267 0.00379 0.00906
Al3 -0.00750 -0.01309 -0.00044
Al4 0.00539 -0.00717 0.02641
Al5 -0.01128 0.02139 -0.00320
Al6 -0.00837 -0.04616 0.31943
Al7 0.00377 -0.00032 0.00336
Al8 0.00210 0.00577 0.01903
Al9 0.02481 -0.02643 -0.00791
Al10 0.00339 -0.00485 0.01069
Al11 0.01582 0.02890 -0.00877
Al12 0.00189 0.00537 0.01260
S1 -0.00017 0.00163 -0.00450
S2 0.00005 -0.00069 -0.00060
S3 0.00167 0.00226 -0.00633
S4 0.00099 0.00220 0.00151
S5 -0.04290 0.00421 -0.15482
S6 0.00401 -0.00554 0.00369
S7 -0.00160 -0.00533 -0.00278
S8 -0.00053 -0.00201 0.00014
S9 0.00139 -0.00148 -0.00554
S10 -0.00167 0.00350 0.00596
S11 -0.00006 0.00230 -0.00423
S12 -0.00172 -0.00345 0.00584
Cl1 0.00139 -0.00014 0.00172
Cl2 -0.00080 -0.00126 0.00426
Cl3 -0.00279 0.00164 0.00340
Cl4 -0.00014 -0.00083 0.00552
Cl5 0.00006 0.00133 0.00091
Cl6 -0.00014 -0.00260 0.00097
Cl7 0.00002 0.00003 0.00453
Cl8 0.00004 0.00051 -0.00092
Cl9 -0.00009 0.00434 0.00217
Cl10 0.00176 -0.00075 0.00271
Cl11 -0.00034 -0.00146 0.00194
Cl12 0.00195 0.00117 0.00172
Ca1 0.00055 0.00106 -0.00567
Ca2 -0.00814 -0.01183 -0.00322
Ca3 -0.00021 0.00287 -0.00763
Ca4 -0.00163 -0.00124 -0.00528
Ca5 0.00163 0.00161 -0.00264
Ca6 -0.00443 0.01141 -0.00062
Ca7 -0.00079 -0.00008 -0.00393
Ca8 0.00745 -0.00417 -0.01110
Ca9 -0.00229 0.00030 -0.00963
Ca10 0.00032 0.00053 -0.00030
Ca11 0.00021 0.00006 -0.00254
Ca12 0.00123 0.00012 0.00099

Al7 moved by 0.01500 0.00000 0.00000
O1 -0.00125 -0.00223 0.00193
O2 0.10922 -0.07136 -0.02358
O3 -0.01197 -0.00122 -0.00091
O4 -0.00095 -0.00020 -0.00021
O5 0.00617 -0.00646 -0.00101
O6 -0.00104 0.00986 0.00015
O7 0.04722 0.03819 -0.01893
O8 -0.00082 0.00608 0.00013
O9 -0.02274 -0.00215 0.00317
O10 -0.00209 -0.00092 0.00025
O11 0.00139 0.00026 0.00011
O12 0.12330 0.02451 0.06820
Al1 0.05737 -0.00738 0.00613
Al2 0.01553 0.01536 -0.01509
Al3 0.00474 -0.00215 0.00051
Al4 0.00292 0.00058 0.00058
Al5 -0.01555 0.00087 0.00231
Al6 -0.00187 -0.00258 0.00222
Al7 -0.37188 0.02429 0.00541
Al8 -0.01332 -0.01874 -0.01801
Al9 0.00086 0.00285 -0.00184
Al10 0.02004 0.03127 0.01374
Al11 0.00430 -0.00206 -0.00228
Al12 0.03822 -0.02840 0.02319
S1 -0.00196 0.00065 0.00366
S2 -0.00616 -0.00192 -0.01032
S3 -0.00012 -0.00103 0.00068
S4 -0.00022 0.00130 -0.00204
S5 -0.00053 0.00047 -0.00062
S6 0.00175 -0.00147 -0.00223
S7 0.00288 -0.00089 0.00531
S8 0.02481 -0.00779 -0.03906
S9 -0.00237 -0.00309 -0.00386
S10 0.00060 -0.00155 0.00092
S11 -0.00311 0.00326 -0.00526
S12 -0.00137 0.00020 0.00117
Cl1 0.00161 -0.00037 0.00067
Cl2 -0.00019 -0.00075 0.00159
Cl3 -0.00171 0.00072 -0.00028
Cl4 0.00011 0.00020 0.00260
Cl5 0.00029 0.00107 -0.00172
Cl6 0.00063 -0.00086 -0.00183
Cl7 -0.00165 0.00072 -0.00049
Cl8 -0.00130 -0.00067 -0.00207
Cl9 0.00073 0.00096 -0.00022
Cl10 0.00135 -0.00091 -0.00013
Cl11 -0.00072 -0.00112 0.00073
Cl12 0.00090 0.00205 -0.00068
Ca1 0.00102 0.00104 -0.00074
Ca2 0.00073 -0.00196 0.00050
Ca3 0.00005 0.00178 -0.00260
Ca4 -0.00088 -0.00109 0.00173
Ca5 -0.00247 -0.00135 0.00436
Ca6 0.00183 0.00051 0.00278
Ca7 0.00524 -0.00031 -0.00215
Ca8 -0.00128 -0.00195 0.00022
Ca9 -0.00308 0.00056 -0.00158
Ca10 0.00260 -0.00037 -0.00004
Ca11 -0.00430 0.00394 0.00327
Ca12 -0.00151 0.00177 0.00153

Al7 moved by -0.01500 0.00000 0.00000
O1 -0.00456 0.00319 0.00102
O2 -0.10317 0.06308 0.02097
O3 0.01866 0.00616 -0.00709
O4 0.00521 0.00397 -0.00024
O5 -0.01214 0.00680 -0.00134
O6 0.00034 -0.01173 -0.00011
O7 -0.05036 -0.03211 0.02373
O8 0.00038 -0.00742 -0.00370
O9 0.02231 0.00152 -0.00298
O10 0.00014 0.00034 0.00042
O11 0.00104 -0.00164 0.00003
O12 -0.13717 -0.02493 -0.07590
Al1 -0.06249 0.00825 -0.00506
Al2 -0.02035 -0.01593 0.01407
Al3 -0.00596 0.00040 -0.00054
Al4 0.00033 -0.00284 0.00228
Al5 0.01852 -0.00207 -0.00840
Al6 0.00433 0.00117 0.00393
Al7 0.38328 -0.01878 0.00603
Al8 0.01539 0.02507 0.01968
Al9 0.00008 -0.00071 -0.00006
Al10 -0.01729 -0.03781 -0.01022
Al11 -0.00669 0.00247 0.00020
Al12 -0.03721 0.02879 -0.02127
S1 0.00131 0.00170 -0.00377
S2 0.00586 0.00126 0.00989
S3 0.00019 0.00042 -0.00033
S4 0.00099 -0.00093 0.00125
S5 -0.00141 -0.00050 -0.00150
S6 -0.00163 -0.00087 0.00201
S7 -0.00464 -0.00215 -0.00378
S8 -0.02530 0.00563 0.03991
S9 0.00417 0.00232 0.00301
S10 -0.00011 0.00033 0.00027
S11 0.00293 -0.00324 0.00611
S12 0.00028 0.00075 0.00045
Cl1 0.00189 -0.00041 0.00046
Cl2 -0.00093 -0.00125 0.00241
Cl3 -0.00266 0.00160 0.00041
Cl4 0.00004 -0.00019 0.00310
Cl5 0.00042 0.00130 -0.00201
Cl6 0.00056 -0.00078 -0.00167
Cl7 -0.00171 0.00056 -0.00062
Cl8 0.00150 0.00076 -0.00263
Cl9 -0.00003 0.00029 0.00042
Cl10 0.00121 -0.00086 -0.00016
Cl11 -0.00123 -0.00074 0.00118
Cl12 0.00159 0.00031 -0.00172
Ca1 -0.00144 0.00138 -0.00208
Ca2 -0.00200 -0.00024 0.00017
Ca3 0.00002 0.00206 -0.00301
Ca4 -0.00016 -0.00086 0.00199
Ca5 0.00561 -0.00104 -0.00297
Ca6 0.00464 0.00046 0.00178
Ca7 -0.00622 -0.00227 0.00044
Ca8 -0.00108 -0.00202 0.00071
Ca9 -0.00135 0.00130 -0.00245
Ca10 -0.00239 0.00075 0.00002
Ca11 0.00571 -0.00058 -0.00361
Ca12 0.00272 0.00057 0.00082

Al7 moved by -0.00318 0.01466 0.00000
O1 -0.00211 -0.00983 0.00406
O2 -0.08312 0.10833 0.03047
O3 0.01006 0.00044 -0.00368
O4 -0.00264 -0.00519 0.00128
O5 -0.01041 -0.01161 -0.00463
O6 0.01327 -0.00871 0.00030
O7 0.02664 0.12661 -0.03813
O8 0.00222 -0.01159 -0.00312
O9 -0.00117 0.01421 -0.00178
O10 -0.00221 -0.00570 -0.00020
O11 0.00162 -0.00828 0.00041
O12 -0.00372 0.04169 0.00263
Al1 -0.03839 -0.01610 -0.01024
Al2 0.02612 -0.00226 -0.01844
Al3 -0.00368 0.00743 -0.00323
Al4 0.00304 0.00720 -0.00025
Al5 -0.00798 0.04936 0.00152
Al6 -0.00014 0.00873 0.00274
Al7 0.09664 -0.33926 -0.01515
Al8 -0.00457 0.03891 0.03142
Al9 0.00250 0.01235 -0.00505
Al10 0.01425 -0.00539 0.01185
Al11 -0.00398 0.00747 0.00355
Al12 -0.02252 -0.01030 -0.01351
S1 -0.00252 0.00269 0.00697
S2 0.00211 0.00490 0.00605
S3 -0.00035 -0.00205 0.00121
S4 0.00093 -0.00276 0.00291
S5 -0.00068 -0.00240 -0.00129
S6 0.00155 -0.00671 -0.00632
S7 -0.00220 -0.00093 -0.00885
S8 -0.01283 0.01707 0.02818
S9 0.00074 0.00056 -0.00268
S10 -0.00030 -0.00299 0.00390
S11 0.00056 0.00236 0.00246
S12 -0.00038 -0.00022 -0.00172
Cl1 0.00181 0.00039 0.00027
Cl2 -0.00073 -0.00085 0.00220
Cl3 -0.00241 0.00150 -0.00019
Cl4 0.00007 -0.00045 0.00289
Cl5 0.00034 0.00073 -0.00157
Cl6 0.00064 -0.00117 -0.00193
Cl7 -0.00171 0.00013 -0.00096
Cl8 0.00128 0.00193 -0.00405
Cl9 0.00033 0.00048 0.00021
Cl10 0.00151 -0.00116 0.00006
Cl11 -0.00127 -0.00033 0.00053
Cl12 0.00139 0.00156 -0.00137
Ca1 -0.00041 0.00043 -0.00315
Ca2 0.00028 0.00066 -0.00036
Ca3 0.00008 0.00194 -0.00245
Ca4 -0.00031 -0.00030 0.00233
Ca5 0.00398 -0.00190 0.00668
Ca6 0.00435 0.00314 0.00396
Ca7 -0.00288 -0.00102 0.00042
Ca8 -0.00165 -0.00097 0.00041
Ca9 -0.00365 0.00443 -0.00084
Ca10 -0.00092 -0.00416 0.00109
Ca11 0.00290 -0.00049 -0.00847
Ca12 0.00062 -0.00256 0.00062

Al7 moved by 0.00318 -0.01466 0.00000
O1 -0.00371 0.01075 -0.00108
O2 0.09267 -0.11681 -0.03377
O3 -0.00340 0.00432 -0.00434
O4 0.00691 0.00901 -0.00172
O5 0.00460 0.01209 0.00237
O6 -0.01374 0.00687 -0.00023
O7 -0.02510 -0.11266 0.03925
O8 -0.00271 0.01027 -0.00044
O9 0.00075 -0.01472 0.00185
O10 0.00029 0.00511 0.00087
O11 0.00082 0.00693 -0.00028
O12 0.00161 -0.03872 -0.00157
Al1 0.03263 0.01755 0.01130
Al2 -0.03082 0.00140 0.01758
Al3 0.00251 -0.00909 0.00320
Al4 0.00024 -0.00947 0.00309
Al5 0.01093 -0.04956 -0.00772
Al6 0.00259 -0.01014 0.00339
Al7 -0.10538 0.33323 0.02242
Al8 0.00704 -0.03294 -0.03022
Al9 -0.00161 -0.01032 0.00322
Al10 -0.01158 -0.00073 -0.00815
Al11 0.00152 -0.00707 -0.00559
Al12 0.02361 0.01017 0.01577
S1 0.00184 -0.00033 -0.00706
S2 -0.00228 -0.00560 -0.00626
S3 0.00042 0.00145 -0.00083
S4 -0.00019 0.00309 -0.00372
S5 -0.00126 0.00238 -0.00080
S6 -0.00144 0.00434 0.00604
S7 0.00043 -0.00214 0.01042
S8 0.01218 -0.01960 -0.02791
S9 0.00107 -0.00136 0.00182
S10 0.00081 0.00180 -0.00277
S11 -0.00074 -0.00231 -0.00167
S12 -0.00069 0.00121 0.00332
Cl1 0.00169 -0.00117 0.00086
Cl2 -0.00040 -0.00117 0.00181
Cl3 -0.00197 0.00083 0.00033
Cl4 0.00008 0.00045 0.00281
Cl5 0.00037 0.00164 -0.00216
Cl6 0.00056 -0.00048 -0.00156
Cl7 -0.00165 0.00115 -0.00014
Cl8 -0.00105 -0.00185 -0.00066
Cl9 0.00037 0.00077 -0.00002
Cl10 0.00105 -0.00061 -0.00035
Cl11 -0.00067 -0.00153 0.00138
Cl12 0.00111 0.00081 -0.00103
Ca1 -0.00003 0.00203 0.00034
Ca2 -0.00155 -0.00288 0.00103
Ca3 -0.00001 0.00191 -0.00316
Ca4 -0.00072 -0.00166 0.00137
Ca5 -0.00076 -0.00060 -0.00526
Ca6 0.00211 -0.00217 0.00058
Ca7 0.00182 -0.00165 -0.00217
Ca8 -0.00070 -0.00301 0.00052
Ca9 -0.00079 -0.00258 -0.00316
Ca10 0.00114 0.00454 -0.00110
Ca11 -0.00139 0.00392 0.00824
Ca12 0.00058 0.00491 0.00173

Al7 moved by -0.00204 -0.00226 0.01469
O1 -0.00402 0.00522 0.00416
O2 -0.02306 0.01787 0.04139
O3 0.00140 -0.00168 0.00336
O4 0.00674 0.00829 0.00289
O5 -0.00432 -0.00673 0.00499
O6 -0.00528 0.00583 0.00897
O7 -0.03396 -0.05612 0.06243
O8 0.00116 -0.00343 0.00137
O9 0.00242 -0.00026 0.00458
O10 -0.00061 0.00048 0.00485
O11 0.00001 -0.00009 0.00494
O12 0.04432 0.00663 0.06015
Al1 -0.00780 0.00038 -0.02539
Al2 -0.02552 -0.01637 0.01056
Al3 -0.00148 0.00196 -0.00863
Al4 0.00102 -0.00501 -0.00138
Al5 0.01229 -0.01752 -0.02468
Al6 0.00308 -0.00098 -0.00008
Al7 0.05382 0.02437 -0.32875
Al8 -0.00367 0.02165 0.00118
Al9 0.00074 0.00208 -0.01128
Al10 0.00959 0.01286 -0.00153
Al11 -0.00153 -0.00254 -0.01284
Al12 0.02112 -0.01345 0.00292
S1 0.00116 0.00298 -0.00497
S2 -0.00301 0.00144 0.00550
S3 -0.00005 0.00024 -0.00016
S4 -0.00074 0.00129 0.00363
S5 -0.00098 -0.00039 -0.00108
S6 -0.00109 -0.00284 0.00862
S7 -0.00033 -0.00513 -0.00403
S8 -0.04851 0.01623 0.16475
S9 0.00031 -0.00220 -0.00116
S10 0.00086 0.00331 0.00417
S11 -0.00177 0.00144 -0.00332
S12 -0.00037 -0.00241 0.00610
Cl1 0.00246 -0.00098 -0.00260
Cl2 -0.00105 0.00044 -0.00053
Cl3 -0.00113 -0.00030 -0.00295
Cl4 0.00021 -0.00006 0.00159
Cl5 0.00046 0.00206 -0.00457
Cl6 0.00081 -0.00080 -0.00380
Cl7 -0.00215 0.00009 -0.00282
Cl8 0.00147 0.00334 -0.00600
Cl9 0.00046 0.00136 -0.00171
Cl10 0.00081 -0.00066 -0.00137
Cl11 -0.00176 -0.00154 -0.00149
Cl12 0.00046 -0.00245 -0.00466
Ca1 -0.00169 -0.00215 -0.00075
Ca2 -0.00092 -0.00365 0.00317
Ca3 -0.00007 0.00163 0.00241
Ca4 -0.00010 0.00004 0.00774
Ca5 0.01035 0.00978 0.00246
Ca6 0.00427 0.00256 0.00518
Ca7 -0.01086 0.00467 0.00901
Ca8 -0.00135 -0.00261 0.00327
Ca9 -0.00132 0.00173 -0.00220
Ca10 -0.00095 0.00115 0.00340
Ca11 0.00848 -0.01205 0.00796
Ca12 0.00117 0.00102 0.00699

Al7 moved by 0.00204 0.00226 -0.01469
O1 -0.00178 -0.00426 -0.00123
O2 0.02279 -0.01894 -0.04091
O3 0.00525 0.00648 -0.01138
O4 -0.00252 -0.00448 -0.00338
O5 -0.00163 0.00696 -0.00740
O6 0.00457 -0.00748 -0.00895
O7 0.03250 0.06501 -0.05764
O8 -0.00160 0.00209 -0.00497
O9 -0.00282 -0.00024 -0.00456
O10 -0.00134 -0.00108 -0.00418
O11 0.00242 -0.00126 -0.00480
O12 -0.04943 -0.00453 -0.05984
Al1 0.00175 0.00102 0.02640
Al2 0.02104 0.01575 -0.01129
Al3 0.00029 -0.00363 0.00859
Al4 0.00225 0.00274 0.00429
Al5 -0.00950 0.01633 0.01861
Al6 -0.00064 -0.00043 0.00627
Al7 -0.04234 -0.03411 0.31601
Al8 0.00576 -0.01546 0.00071
Al9 0.00021 0.00008 0.00933
Al10 -0.00670 -0.01916 0.00542
Al11 -0.00079 0.00286 0.01070
Al12 -0.01996 0.01360 -0.00025
S1 -0.00187 -0.00065 0.00489
S2 0.00280 -0.00211 -0.00567
S3 0.00012 -0.00085 0.00050
S4 0.00149 -0.00095 -0.00439
S5 -0.00095 0.00037 -0.00105
S6 0.00121 0.00046 -0.00883
S7 -0.00144 0.00218 0.00562
S8 0.04402 -0.01618 -0.15244
S9 0.00149 0.00143 0.00027
S10 -0.00037 -0.00449 -0.00297
S11 0.00162 -0.00143 0.00410
S12 -0.00072 0.00338 -0.00446
Cl1 0.00104 0.00021 0.00374
Cl2 -0.00008 -0.00245 0.00454
Cl3 -0.00326 0.00263 0.00309
Cl4 -0.00006 0.00007 0.00411
Cl5 0.00025 0.00030 0.00084
Cl6 0.00039 -0.00085 0.00030
Cl7 -0.00121 0.00120 0.00172
Cl8 -0.00125 -0.00326 0.00129
Cl9 0.00024 -0.00012 0.00191
Cl10 0.00175 -0.00111 0.00109
Cl11 -0.00018 -0.00032 0.00341
Cl12 0.00204 0.00482 0.00228
Ca1 0.00125 0.00459 -0.00208
Ca2 -0.00033 0.00145 -0.00250
Ca3 0.00014 0.00220 -0.00804
Ca4 -0.00094 -0.00199 -0.00404
Ca5 -0.00710 -0.01218 -0.00105
Ca6 0.00217 -0.00162 -0.00063
Ca7 0.00978 -0.00727 -0.01065
Ca8 -0.00100 -0.00136 -0.00234
Ca9 -0.00311 0.00014 -0.00183
Ca10 0.00119 -0.00077 -0.00341
Ca11 -0.00693 0.01534 -0.00817
Ca12 0.00002 0.00134 -0.00469

Al8 moved by 0.01500 0.00000 0.00000
O1 -0.00433 0.00563 0.00159
O2 0.04095 0.01471 0.01686
O3 -0.01547 0.00190 -0.00540
O4 0.00144 0.00133 -0.00028
O5 0.10102 0.02409 -0.03099
O6 -0.00009 -0.00016 0.00019
O7 0.00035 0.00075 0.00312
O8 0.06664 -0.05032 0.02359
O9 -0.00326 -0.00255 0.00050
O10 -0.01381 -0.00387 0.00044
O11 0.00796 -0.00592 0.00046
O12 -0.00726 0.01332 0.00057
Al1 0.00854 0.01409 0.01290
Al2 -0.00211 0.00159 -0.00203
Al3 0.02731 -0.01252 0.02086
Al4 0.00639 -0.00090 0.00217
Al5 -0.00025 -0.00173 -0.00198
Al6 -0.01711 -0.01504 -0.00272
Al7 -0.01055 -0.01102 -0.00848
Al8 -0.26613 0.02432 -0.03169
Al9 0.01104 0.03161 -0.02323
Al10 0.05876 -0.02200 0.00762
Al11 -0.00002 0.00177 -0.00137
Al12 0.00531 -0.00340 0.00252
S1 -0.00005 0.00195 0.00079
S2 -0.00048 -0.00127 -0.00172
S3 -0.00087 -0.00002 0.00022
S4 -0.00045 0.00059 -0.00575
S5 0.00261 -0.00045 -0.00032
S6 0.00018 -0.00096 -0.00063
S7 0.01417 -0.00429 0.01160
S8 0.00137 -0.00117 0.00019
S9 -0.01239 0.00106 -0.00078
S10 -0.00026 -0.00227 0.00838
S11 -0.00056 0.00029 -0.00004
S12 -0.00073 -0.00026 0.00105
Cl1 0.00229 0.00013 -0.00061
Cl2 -0.00047 -0.00098 0.00162
Cl3 -0.00215 0.00102 -0.00013
Cl4 0.00002 0.00007 0.00257
Cl5 0.00041 0.00123 -0.00187
Cl6 0.00075 -0.00083 -0.00171
Cl7 -0.00190 0.00054 -0.00043
Cl8 -0.00001 0.00039 -0.00235
Cl9 0.00034 0.00062 0.00001
Cl10 0.00168 -0.00106 0.00059
Cl11 -0.00045 -0.00129 0.00175
Cl12 0.00126 0.00111 -0.00134
Ca1 0.00220 0.00090 -0.00175
Ca2 -0.00043 -0.00150 0.00036
Ca3 -0.00080 0.00195 -0.00264
Ca4 -0.00052 -0.00098 0.00205
Ca5 0.00159 -0.00089 0.00098
Ca6 0.00633 0.00009 0.00730
Ca7 -0.00020 -0.00105 -0.00054
Ca8 -0.00140 -0.00222 0.00032
Ca9 -0.00419 0.00148 -0.00176
Ca10 -0.00286 0.00076 -0.00262
Ca11 -0.00155 0.00090 0.00018
Ca12 0.00222 0.00074 0.00181

Al8 moved by -0.01500 0.00000 0.00000
O1 -0.00143 -0.00480 0.00134
O2 -0.04132 -0.01606 -0.01702
O3 0.02197 0.00298 -0.00280
O4 0.00275 0.00243 -0.00020
O5 -0.11869 -0.02790 0.03332
O6 -0.00060 -0.00160 -0.00017
O7 -0.00328 0.00436 0.00219
O8 -0.06576 0.04528 -0.02564
O9 0.00299 0.00196 -0.00045
O10 0.01186 0.00327 0.00021
O11 -0.00557 0.00458 -0.00034
O12 0.00382 -0.01098 -0.00035
Al1 -0.01460 -0.01250 -0.01157
Al2 -0.00258 -0.00244 0.00117
Al3 -0.02854 0.01040 -0.02063
Al4 -0.00317 -0.00135 0.00075
Al5 0.00303 0.00077 -0.00408
Al6 0.01960 0.01391 0.00896
Al7 0.01816 0.00706 0.00793
Al8 0.28004 -0.00961 0.02561
Al9 -0.01020 -0.02959 0.02146
Al10 -0.05651 0.01563 -0.00363
Al11 -0.00232 -0.00141 -0.00070
Al12 -0.00411 0.00378 -0.00009
S1 -0.00061 0.00041 -0.00088
S2 0.00036 0.00060 0.00151
S3 0.00094 -0.00055 0.00013
S4 0.00124 -0.00024 0.00498
S5 -0.00457 0.00040 -0.00183
S6 -0.00005 -0.00141 0.00038
S7 -0.01587 0.00089 -0.00927
S8 -0.00240 -0.00093 0.00088
S9 0.01395 -0.00185 0.00017
S10 0.00075 0.00107 -0.00723
S11 0.00038 -0.00032 0.00087
S12 -0.00036 0.00124 0.00057
Cl1 0.00123 -0.00090 0.00175
Cl2 -0.00065 -0.00104 0.00240
Cl3 -0.00223 0.00132 0.00027
Cl4 0.00013 -0.00006 0.00314
Cl5 0.00030 0.00113 -0.00185
Cl6 0.00045 -0.00080 -0.00176
Cl7 -0.00146 0.00074 -0.00067
Cl8 0.00024 -0.00029 -0.00235
Cl9 0.00035 0.00063 0.00019
Cl10 0.00089 -0.00071 -0.00087
Cl11 -0.00152 -0.00058 0.00019
Cl12 0.00124 0.00125 -0.00105
Ca1 -0.00263 0.00155 -0.00109
Ca2 -0.00082 -0.00070 0.00031
Ca3 0.00086 0.00189 -0.00300
Ca4 -0.00051 -0.00098 0.00164
Ca5 0.00163 -0.00156 0.00041
Ca6 0.00026 0.00082 -0.00285
Ca7 -0.00088 -0.00158 -0.00120
Ca8 -0.00097 -0.00176 0.00060
Ca9 -0.00024 0.00039 -0.00228
Ca10 0.00300 -0.00028 0.00253
Ca11 0.00305 0.00248 -0.00053
Ca12 -0.00098 0.00158 0.00053

Al8 moved by -0.00318 0.01466 0.00000
O1 0.00061 -0.01161 0.00302
O2 0.00679 0.08209 0.04772
O3 0.00153 0.01691 -0.00305
O4 0.00159 -0.00419 -0.00063
O5 -0.00294 0.04058 -0.00982
O6 -0.00041 -0.00715 -0.00071
O7 0.00006 -0.00913 0.00232
O8 -0.05656 0.10932 -0.03084
O9 -0.00512 -0.00713 0.00206
O10 0.00757 -0.00141 0.00256
O11 -0.00654 -0.01054 0.00471
O12 0.00994 -0.00196 0.00048
Al1 0.02404 0.00171 0.01266
Al2 -0.00042 0.01054 -0.00265
Al3 -0.03102 -0.00952 -0.02720
Al4 -0.00368 0.00648 0.00374
Al5 0.00054 0.00972 -0.00476
Al6 0.00629 0.05344 0.00970
Al7 -0.01474 0.03144 0.02208
Al8 0.07015 -0.31875 0.02948
Al9 0.01212 0.00119 -0.01002
Al10 -0.01393 -0.01852 0.00566
Al11 0.00005 0.00884 -0.00315
Al12 0.00002 0.00806 -0.00191
S1 -0.00091 -0.00197 0.00154
S2 -0.00302 -0.00169 -0.00598
S3 0.00065 -0.00092 -0.00239
S4 0.00126 0.00270 0.00725
S5 -0.00400 -0.00688 -0.01330
S6 0.00079 -0.00400 0.00127
S7 -0.00710 0.03128 -0.04183
S8 0.00174 -0.00406 -0.00514
S9 0.00213 0.00426 -0.00237
S10 -0.00011 0.00111 0.00364
S11 0.00021 -0.00245 0.00206
S12 -0.00098 -0.00188 0.00212
Cl1 0.00108 -0.00102 0.00215
Cl2 -0.00081 -0.00034 0.00258
Cl3 -0.00188 0.00059 -0.00047
Cl4 -0.00006 -0.00023 0.00350
Cl5 0.00046 0.00075 -0.00247
Cl6 0.00073 0.00006 -0.00202
Cl7 -0.00214 0.00191 -0.00155
Cl8 0.00021 0.00117 -0.00260
Cl9 0.00059 -0.00126 -0.00036
Cl10 0.00149 -0.00075 0.00070
Cl11 -0.00008 -0.00073 0.00169
Cl12 0.00106 0.00033 -0.00153
Ca1 -0.00089 -0.00022 -0.00324
Ca2 0.00171 0.00378 0.00139
Ca3 0.00033 0.00085 -0.00437
Ca4 -0.00042 -0.00064 0.00239
Ca5 0.00186 0.00196 0.00113
Ca6 0.00130 -0.00795 0.00439
Ca7 -0.00090 0.00051 0.00080
Ca8 -0.00348 -0.00144 0.00425
Ca9 -0.00168 0.00257 -0.00370
Ca10 0.00465 0.00195 -0.00173
Ca11 0.00103 -0.00300 0.00217
Ca12 -0.00075 0.00527 -0.00142

Al8 moved by 0.00318 -0.01466 0.00000
O1 -0.00642 0.01248 -0.00011
O2 -0.00479 -0.07878 -0.04310
O3 0.00506 -0.01201 -0.00500
O4 0.00260 0.00795 0.00015
O5 -0.00206 -0.03986 0.00721
O6 -0.00026 0.00541 0.00072
O7 -0.00298 0.01416 0.00297
O8 0.06365 -0.12098 0.03193
O9 0.00478 0.00657 -0.00202
O10 -0.00952 0.00074 -0.00191
O11 0.00905 0.00918 -0.00464
O12 -0.01318 0.00447 -0.00025
Al1 -0.02988 -0.00040 -0.01146
Al2 -0.00420 -0.01133 0.00178
Al3 0.02994 0.00776 0.02726
Al4 0.00695 -0.00867 -0.00080
Al5 0.00222 -0.01068 -0.00126
Al6 -0.00367 -0.05566 -0.00334
Al7 0.02201 -0.03496 -0.02210
Al8 -0.07889 0.33103 -0.03709
Al9 -0.01126 0.00117 0.00811
Al10 0.01677 0.01173 -0.00188
Al11 -0.00240 -0.00850 0.00111
Al12 0.00116 -0.00772 0.00432
S1 0.00023 0.00435 -0.00160
S2 0.00288 0.00103 0.00578
S3 -0.00057 0.00031 0.00273
S4 -0.00052 -0.00236 -0.00805
S5 0.00211 0.00701 0.01134
S6 -0.00067 0.00163 -0.00154
S7 0.00544 -0.03447 0.04251
S8 -0.00275 0.00196 0.00618
S9 -0.00035 -0.00501 0.00150
S10 0.00061 -0.00235 -0.00241
S11 -0.00038 0.00248 -0.00123
S12 -0.00011 0.00286 -0.00052
Cl1 0.00243 0.00026 -0.00102
Cl2 -0.00032 -0.00167 0.00144
Cl3 -0.00250 0.00174 0.00062
Cl4 0.00021 0.00023 0.00220
Cl5 0.00024 0.00162 -0.00124
Cl6 0.00046 -0.00172 -0.00147
Cl7 -0.00121 -0.00064 0.00047
Cl8 0.00002 -0.00107 -0.00210
Cl9 0.00011 0.00253 0.00057
Cl10 0.00108 -0.00102 -0.00097
Cl11 -0.00187 -0.00113 0.00022
Cl12 0.00144 0.00203 -0.00087
Ca1 0.00047 0.00267 0.00039
Ca2 -0.00302 -0.00603 -0.00073
Ca3 -0.00027 0.00300 -0.00126
Ca4 -0.00061 -0.00131 0.00129
Ca5 0.00136 -0.00441 0.00027
Ca6 0.00514 0.00900 0.00020
Ca7 -0.00018 -0.00315 -0.00255
Ca8 0.00117 -0.00253 -0.00337
Ca9 -0.00277 -0.00069 -0.00033
Ca10 -0.00445 -0.00160 0.00169
Ca11 0.00047 0.00637 -0.00251
Ca12 0.00197 -0.00298 0.00375

Al8 moved by -0.00204 -0.00226 0.01469
O1 -0.00362 0.00409 0.00598
O2 0.00863 0.03276 0.06347
O3 -0.00155 -0.00007 0.00136
O4 0.00335 0.00359 0.00481
O5 -0.05025 -0.02584 0.05055
O6 0.00037 0.00057 0.00369
O7 -0.00116 -0.00369 0.00760
O8 0.02040 -0.03218 0.04279
O9 -0.00464 -0.00603 0.00773
O10 -0.00003 0.00519 0.00316
O11 0.00173 0.00788 0.00249
O12 0.00336 -0.00448 0.01011
Al1 0.01526 0.01224 0.00303
Al2 -0.00170 0.00098 -0.01319
Al3 0.01645 -0.00849 0.00630
Al4 0.00327 -0.00564 -0.00906
Al5 0.00060 -0.00060 -0.00625
Al6 -0.00157 -0.01463 -0.01704
Al7 -0.00954 0.02138 -0.00057
Al8 0.00906 0.07491 -0.28694
Al9 -0.01440 -0.01814 0.00896
Al10 -0.01128 0.00875 -0.02678
Al11 -0.00268 -0.00353 -0.00369
Al12 0.00064 0.00148 -0.00971
S1 0.00175 0.00643 0.00398
S2 -0.00155 -0.00240 -0.00335
S3 -0.00083 -0.00074 0.00466
S4 -0.00112 0.00176 -0.00587
S5 -0.00008 -0.00434 0.00397
S6 -0.00005 -0.00056 0.00046
S7 0.01037 -0.04594 0.12159
S8 0.00115 -0.00385 -0.00202
S9 0.00626 -0.00302 0.00964
S10 0.00204 0.00090 -0.00497
S11 -0.00118 0.00207 0.00531
S12 -0.00042 0.00109 0.00084
Cl1 0.00332 0.00002 -0.00365
Cl2 -0.00022 -0.00045 -0.00119
Cl3 -0.00161 0.00038 -0.00231
Cl4 0.00044 0.00072 0.00010
Cl5 0.00038 0.00164 -0.00310
Cl6 0.00080 -0.00138 -0.00368
Cl7 -0.00203 -0.00104 -0.00295
Cl8 0.00018 -0.00022 -0.00413
Cl9 -0.00015 0.00180 -0.00076
Cl10 0.00042 -0.00097 -0.00337
Cl11 -0.00350 -0.00096 -0.00235
Cl12 0.00066 0.00063 -0.00320
Ca1 -0.00046 0.00148 0.00387
Ca2 0.00003 -0.00198 0.00119
Ca3 -0.00015 0.00280 0.00431
Ca4 -0.00014 -0.00050 0.00692
Ca5 0.00186 0.00000 0.00277
Ca6 0.01262 0.01157 0.00669
Ca7 -0.00067 -0.00016 0.00224
Ca8 -0.00252 -0.00122 0.00154
Ca9 -0.00212 -0.00142 0.00110
Ca10 -0.00915 -0.00606 0.00288
Ca11 0.00078 0.00307 0.00630
Ca12 0.00420 -0.00964 0.00771

Al8 moved by 0.00204 0.00226 -0.01469
O1 -0.00215 -0.00325 -0.00304
O2 -0.00773 -0.03151 -0.06235
O3 0.00816 0.00496 -0.00937
O4 0.00083 0.00017 -0.00529
O5 0.04155 0.02533 -0.05262
O6 -0.00104 -0.00228 -0.00366
O7 -0.00175 0.00879 -0.00228
O8 -0.02021 0.03014 -0.04660
O9 0.00429 0.00549 -0.00768
O10 -0.00190 -0.00584 -0.00245
O11 0.00068 -0.00926 -0.00233
O12 -0.00682 0.00708 -0.00985
Al1 -0.02108 -0.01086 -0.00199
Al2 -0.00295 -0.00183 0.01236
Al3 -0.01752 0.00670 -0.00652
Al4 -0.00003 0.00344 0.01198
Al5 0.00217 -0.00038 0.00016
Al6 0.00403 0.01347 0.02323
Al7 0.01687 -0.02520 -0.00013
Al8 -0.00405 -0.07392 0.29681
Al9 0.01511 0.02015 -0.01098
Al10 0.01429 -0.01524 0.03061
Al11 0.00035 0.00389 0.00159
Al12 0.00060 -0.00125 0.01219
S1 -0.00244 -0.00411 -0.00407
S2 0.00141 0.00173 0.00316
S3 0.00090 0.00014 -0.00432
S4 0.00184 -0.00139 0.00505
S5 -0.00185 0.00436 -0.00614
S6 0.00017 -0.00179 -0.00069
S7 -0.01372 0.04703 -0.12917
S8 -0.00215 0.00173 0.00310
S9 -0.00453 0.00226 -0.01052
S10 -0.00151 -0.00209 0.00613
S11 0.00101 -0.00207 -0.00451
S12 -0.00067 -0.00011 0.00079
Cl1 0.00020 -0.00079 0.00477
Cl2 -0.00090 -0.00157 0.00520
Cl3 -0.00277 0.00195 0.00245
Cl4 -0.00028 -0.00071 0.00560
Cl5 0.00033 0.00073 -0.00062
Cl6 0.00039 -0.00027 0.00019
Cl7 -0.00133 0.00233 0.00185
Cl8 0.00005 0.00031 -0.00058
Cl9 0.00085 -0.00055 0.00096
Cl10 0.00214 -0.00080 0.00308
Cl11 0.00155 -0.00091 0.00426
Cl12 0.00184 0.00173 0.00081
Ca1 0.00003 0.00098 -0.00668
Ca2 -0.00129 -0.00023 -0.00052
Ca3 0.00021 0.00105 -0.00992
Ca4 -0.00090 -0.00146 -0.00322
Ca5 0.00136 -0.00245 -0.00138
Ca6 -0.00619 -0.01065 -0.00217
Ca7 -0.00042 -0.00247 -0.00399
Ca8 0.00016 -0.00276 -0.00061
Ca9 -0.00232 0.00326 -0.00513
Ca10 0.00940 0.00650 -0.00295
Ca11 0.00072 0.00034 -0.00657
Ca12 -0.00299 0.01198 -0.00543

Al9 moved by 0.01500 0.00000 0.00000
O1 -0.01462 -0.00296 0.00094
O2 -0.00324 -0.00288 -0.00069
O3 -0.00247 0.01591 -0.00462
O4 0.00923 -0.00349 -0.00055
O5 0.04056 0.02442 -0.02278
O6 -0.00213 0.00468 0.00039
O7 -0.00221 0.00177 0.00281
O8 -0.02297 -0.00218 -0.00052
O9 -0.00007 0.00051 -0.00016
O10 0.11702 0.02241 0.02666
O11 0.07365 -0.05473 -0.02669
O12 0.00062 -0.00070 0.00014
Al1 0.00220 -0.00361 -0.00044
Al2 -0.00111 0.00109 -0.00016
Al3 0.05754 -0.02161 -0.00582
Al4 0.01225 0.03120 0.02787
Al5 0.00628 -0.00006 -0.00290
Al6 0.03246 -0.01307 -0.01955
Al7 0.00399 0.00024 0.00037
Al8 0.01152 0.01749 -0.01070
Al9 -0.29432 0.01889 0.00847
Al10 -0.01373 -0.01653 0.01184
Al11 -0.01798 -0.01501 0.00405
Al12 -0.00124 -0.00137 0.00009
S1 -0.00057 0.00056 -0.00029
S2 -0.00041 0.00053 0.00066
S3 0.00026 -0.00207 -0.00722
S4 -0.00439 0.00132 0.00266
S5 -0.00228 0.00089 0.00451
S6 -0.00317 -0.00186 0.00014
S7 -0.00131 -0.00283 0.00246
S8 -0.00064 -0.00140 0.00003
S9 0.00215 0.00084 -0.00199
S10 0.01613 0.00099 0.00828
S11 0.00027 0.00027 0.00082
S12 0.00155 0.00204 -0.00114
Cl1 0.00163 -0.00047 0.00057
Cl2 -0.00006 -0.00111 0.00221
Cl3 -0.00207 0.00127 -0.00007
Cl4 0.00033 0.00025 0.00274
Cl5 0.00042 0.00102 -0.00242
Cl6 0.00053 -0.00064 -0.00208
Cl7 -0.00137 0.00059 -0.00011
Cl8 -0.00015 -0.00050 -0.00270
Cl9 0.00030 0.00070 0.00021
Cl10 0.00057 -0.00114 0.00009
Cl11 -0.00082 -0.00082 0.00081
Cl12 0.00123 0.00109 -0.00106
Ca1 -0.00203 0.00112 -0.00137
Ca2 -0.00272 -0.00081 0.00009
Ca3 0.00010 0.00185 -0.00271
Ca4 -0.00083 -0.00115 0.00207
Ca5 0.00098 -0.00114 0.00040
Ca6 0.00085 0.00005 0.00196
Ca7 -0.00058 -0.00142 -0.00094
Ca8 0.00128 -0.00207 0.00058
Ca9 -0.00002 0.00089 0.00253
Ca10 0.00076 0.00011 0.00020
Ca11 0.00224 0.00102 0.00105
Ca12 0.00061 0.00159 0.00099

Al9 moved by -0.01500 0.00000 0.00000
O1 0.00883 0.00387 0.00201
O2 0.00343 0.00157 0.00054
O3 0.00908 -0.01124 -0.00341
O4 -0.00509 0.00728 0.00009
O5 -0.04711 -0.02417 0.02040
O6 0.00148 -0.00649 -0.00035
O7 -0.00067 0.00329 0.00252
O8 0.02229 0.00086 -0.00286
O9 -0.00031 -0.00111 0.00025
O10 -0.13241 -0.02688 -0.03060
O11 -0.06962 0.04932 0.02529
O12 -0.00407 0.00331 0.00013
Al1 -0.00803 0.00509 0.00160
Al2 -0.00354 -0.00191 -0.00073
Al3 -0.05931 0.01997 0.00582
Al4 -0.00906 -0.03356 -0.02511
Al5 -0.00358 -0.00092 -0.00320
Al6 -0.03001 0.01120 0.02539
Al7 0.00321 -0.00413 -0.00094
Al8 -0.00972 -0.01103 0.01210
Al9 0.30886 -0.00814 -0.00262
Al10 0.01693 0.01003 -0.00811
Al11 0.01569 0.01562 -0.00618
Al12 0.00251 0.00164 0.00236
S1 -0.00011 0.00180 0.00021
S2 0.00026 -0.00123 -0.00091
S3 -0.00020 0.00148 0.00760
S4 0.00515 -0.00101 -0.00358
S5 0.00037 -0.00089 -0.00663
S6 0.00332 -0.00047 -0.00040
S7 -0.00041 -0.00020 -0.00095
S8 -0.00034 -0.00071 0.00104
S9 -0.00039 -0.00160 0.00118
S10 -0.01590 -0.00256 -0.00827
S11 -0.00044 -0.00027 -0.00002
S12 -0.00264 -0.00110 0.00280
Cl1 0.00187 -0.00030 0.00056
Cl2 -0.00106 -0.00091 0.00178
Cl3 -0.00231 0.00105 0.00021
Cl4 -0.00018 -0.00024 0.00295
Cl5 0.00029 0.00135 -0.00130
Cl6 0.00067 -0.00100 -0.00141
Cl7 -0.00199 0.00069 -0.00100
Cl8 0.00037 0.00060 -0.00200
Cl9 0.00040 0.00055 -0.00001
Cl10 0.00200 -0.00063 -0.00035
Cl11 -0.00113 -0.00105 0.00111
Cl12 0.00127 0.00126 -0.00134
Ca1 0.00167 0.00133 -0.00144
Ca2 0.00146 -0.00140 0.00059
Ca3 -0.00004 0.00199 -0.00291
Ca4 -0.00020 -0.00081 0.00164
Ca5 0.00225 -0.00131 0.00100
Ca6 0.00563 0.00091 0.00261
Ca7 -0.00049 -0.00120 -0.00080
Ca8 -0.00364 -0.00190 0.00035
Ca9 -0.00448 0.00093 -0.00651
Ca10 -0.00056 0.00027 -0.00022
Ca11 -0.00081 0.00238 -0.00135
Ca12 0.00059 0.00075 0.00135

Al9 moved by -0.00318 0.01466 0.00000
O1 0.00511 0.00025 -0.00104
O2 -0.00451 -0.00788 -0.00243
O3 0.01589 -0.00308 -0.00462
O4 -0.00618 -0.00819 -0.00515
O5 0.00985 0.10672 -0.06182
O6 0.00276 -0.01322 -0.00215
O7 -0.00183 -0.00334 0.00272
O8 -0.00256 0.01576 -0.00314
O9 -0.00007 -0.00663 0.00078
O10 -0.00593 0.04004 0.00832
O11 -0.05973 0.11681 0.03172
O12 -0.00038 -0.01056 0.00059
Al1 -0.00406 0.00993 0.00448
Al2 -0.00106 0.00827 0.00226
Al3 -0.01730 -0.01528 -0.00293
Al4 0.01477 -0.00316 0.01051
Al5 -0.00412 0.00734 -0.00415
Al6 -0.02989 -0.01330 0.02953
Al7 0.00529 0.00933 0.00261
Al8 0.02868 0.00655 -0.01078
Al9 0.07148 -0.34444 -0.00482
Al10 -0.02024 0.03261 -0.02307
Al11 0.00181 0.05369 -0.00723
Al12 -0.00021 0.01008 0.00294
S1 -0.00075 -0.00114 -0.00176
S2 -0.00037 -0.00342 -0.00253
S3 -0.00050 0.00118 -0.00281
S4 0.00076 0.00249 -0.00051
S5 0.00026 0.00299 -0.00830
S6 0.00192 -0.00255 0.00329
S7 -0.00312 -0.00432 0.00696
S8 -0.00023 -0.00450 -0.00142
S9 0.00485 -0.00188 0.00561
S10 -0.00147 0.02299 0.03657
S11 0.00022 -0.00247 -0.00029
S12 -0.00084 -0.00656 0.01074
Cl1 0.00175 -0.00085 0.00102
Cl2 -0.00051 -0.00122 0.00178
Cl3 -0.00252 0.00070 0.00106
Cl4 0.00008 0.00089 0.00272
Cl5 0.00044 0.00106 -0.00213
Cl6 0.00058 0.00009 -0.00195
Cl7 -0.00211 0.00137 -0.00119
Cl8 0.00021 -0.00068 -0.00215
Cl9 0.00041 -0.00018 -0.00002
Cl10 0.00030 0.00017 -0.00277
Cl11 -0.00101 -0.00117 0.00144
Cl12 0.00154 0.00112 -0.00048
Ca1 -0.00223 0.00255 0.00115
Ca2 -0.00031 0.00061 0.00186
Ca3 0.00062 0.00156 -0.00264
Ca4 -0.00028 -0.00188 0.00148
Ca5 0.00380 0.00252 -0.00044
Ca6 0.00399 -0.00420 -0.00093
Ca7 -0.00197 0.00282 -0.00167
Ca8 -0.00185 -0.00184 0.00205
Ca9 -0.00189 -0.00639 -0.00922
Ca10 0.00063 0.00336 -0.00089
Ca11 0.00198 0.00476 0.00244
Ca12 0.00006 0.00377 0.00077

Al9 moved by 0.00318 -0.01466 0.00000
O1 -0.01088 0.00059 0.00399
O2 0.00466 0.00661 0.00229
O3 -0.00904 0.00787 -0.00341
O4 0.01044 0.01197 0.00474
O5 -0.01316 -0.10032 0.05373
O6 -0.00346 0.01143 0.00221
O7 -0.00106 0.00838 0.00262
O8 0.00210 -0.01701 -0.00044
O9 -0.00030 0.00604 -0.00068
O10 0.00510 -0.04032 -0.00740
O11 0.07029 -0.12889 -0.03624
O12 -0.00305 0.01309 -0.00028
Al1 -0.00180 -0.00846 -0.00331
Al2 -0.00361 -0.00912 -0.00319
Al3 0.01609 0.01317 0.00290
Al4 -0.01158 0.00117 -0.00761
Al5 0.00686 -0.00826 -0.00195
Al6 0.03240 0.01190 -0.02340
Al7 0.00198 -0.01316 -0.00319
Al8 -0.02664 -0.00040 0.01228
Al9 -0.08287 0.35183 0.01425
Al10 0.02302 -0.03862 0.02618
Al11 -0.00392 -0.05409 0.00499
Al12 0.00145 -0.00979 -0.00054
S1 0.00008 0.00351 0.00170
S2 0.00023 0.00276 0.00228
S3 0.00058 -0.00180 0.00312
S4 -0.00001 -0.00212 -0.00028
S5 -0.00220 -0.00302 0.00618
S6 -0.00180 0.00017 -0.00352
S7 0.00139 0.00130 -0.00546
S8 -0.00078 0.00239 0.00247
S9 -0.00304 0.00114 -0.00641
S10 0.00210 -0.02470 -0.03573
S11 -0.00040 0.00247 0.00112
S12 -0.00027 0.00765 -0.00922
Cl1 0.00175 0.00008 0.00011
Cl2 -0.00062 -0.00079 0.00223
Cl3 -0.00185 0.00163 -0.00095
Cl4 0.00006 -0.00089 0.00298
Cl5 0.00027 0.00131 -0.00160
Cl6 0.00062 -0.00173 -0.00155
Cl7 -0.00125 -0.00009 0.00008
Cl8 0.00000 0.00081 -0.00256
Cl9 0.00029 0.00143 0.00022
Cl10 0.00226 -0.00196 0.00250
Cl11 -0.00093 -0.00069 0.00047
Cl12 0.00095 0.00123 -0.00193
Ca1 0.00183 -0.00011 -0.00399
Ca2 -0.00096 -0.00281 -0.00118
Ca3 -0.00055 0.00228 -0.00299
Ca4 -0.00075 -0.00006 0.00224
Ca5 -0.00062 -0.00496 0.00185
Ca6 0.00249 0.00516 0.00550
Ca7 0.00092 -0.00549 -0.00003
Ca8 -0.00050 -0.00213 -0.00111
Ca9 -0.00251 0.00833 0.00522
Ca10 -0.00043 -0.00298 0.00087
Ca11 -0.00050 -0.00143 -0.00273
Ca12 0.00115 -0.00144 0.00157

Al9 moved by -0.00204 -0.00226 0.01469
O1 -0.00166 -0.00334 0.00498
O2 0.00654 0.00711 0.00778
O3 -0.00212 0.00322 0.00613
O4 0.00130 -0.00164 0.00333
O5 -0.03049 -0.07672 0.08657
O6 0.00016 -0.00245 0.00418
O7 -0.00236 0.00330 0.00693
O8 0.01229 -0.00168 0.00434
O9 -0.00079 0.00016 0.00326
O10 0.00544 0.00411 0.03981
O11 -0.02432 0.01292 0.04544
O12 -0.00328 0.01206 0.00363
Al1 -0.00419 -0.00122 -0.00939
Al2 -0.00174 -0.00002 -0.00344
Al3 -0.00754 -0.00159 -0.02615
Al4 0.01127 0.00809 0.00059
Al5 -0.00044 0.00116 -0.01184
Al6 -0.01811 0.01406 0.00886
Al7 0.00243 -0.00838 -0.01195
Al8 -0.02685 -0.01358 0.00931
Al9 0.04284 0.03796 -0.33289
Al10 0.02645 -0.03308 0.00504
Al11 0.00554 0.00264 -0.01924
Al12 0.00221 -0.00269 -0.00123
S1 -0.00044 0.00137 0.00029
S2 -0.00019 -0.00056 0.00402
S3 -0.00179 -0.00169 -0.00232
S4 -0.00135 0.00013 0.00645
S5 0.00084 -0.00313 -0.00575
S6 -0.00007 -0.00013 0.00564
S7 0.00077 0.00235 -0.00459
S8 -0.00094 -0.00325 0.00526
S9 -0.00341 0.00298 -0.00447
S10 0.00604 0.03582 0.14823
S11 -0.00014 0.00060 0.00036
S12 -0.00114 0.00546 0.00356
Cl1 0.00237 -0.00089 -0.00264
Cl2 -0.00029 -0.00101 -0.00058
Cl3 -0.00171 0.00090 -0.00125
Cl4 0.00082 0.00169 0.00025
Cl5 0.00062 0.00140 -0.00416
Cl6 0.00080 0.00008 -0.00446
Cl7 -0.00225 0.00056 -0.00343
Cl8 0.00053 -0.00358 -0.00461
Cl9 0.00041 0.00006 -0.00135
Cl10 -0.00048 -0.00027 -0.00532
Cl11 -0.00169 -0.00094 -0.00176
Cl12 0.00051 0.00155 -0.00221
Ca1 -0.00927 0.00278 0.00967
Ca2 -0.00008 0.00071 0.00305
Ca3 0.00113 0.00211 0.00408
Ca4 -0.00031 -0.00178 0.00677
Ca5 0.00067 -0.00155 0.00094
Ca6 0.00378 0.00040 0.00958
Ca7 -0.00081 -0.00069 -0.00037
Ca8 -0.00191 -0.00169 0.00486
Ca9 0.00674 -0.00964 0.00200
Ca10 -0.00020 -0.00216 0.00299
Ca11 0.00896 0.01156 0.00293
Ca12 0.00088 0.00007 0.00430

Al9 moved by 0.00204 0.00226 -0.01469
O1 -0.00412 0.00421 -0.00208
O2 -0.00642 -0.00837 -0.00794
O3 0.00868 0.00174 -0.01418
O4 0.00285 0.00531 -0.00383
O5 0.02684 0.08496 -0.09357
O6 -0.00082 0.00065 -0.00415
O7 -0.00054 0.00174 -0.00160
O8 -0.01282 0.00045 -0.00800
O9 0.00042 -0.00073 -0.00319
O10 -0.00653 -0.00443 -0.03865
O11 0.02670 -0.01420 -0.04482
O12 -0.00015 -0.00947 -0.00336
Al1 -0.00158 0.00257 0.01050
Al2 -0.00290 -0.00077 0.00258
Al3 0.00657 -0.00022 0.02600
Al4 -0.00802 -0.01031 0.00252
Al5 0.00316 -0.00209 0.00574
Al6 0.02071 -0.01567 -0.00248
Al7 0.00481 0.00449 0.01135
Al8 0.02901 0.01996 -0.00770
Al9 -0.04636 -0.04803 0.32506
Al10 -0.02363 0.02680 -0.00116
Al11 -0.00785 -0.00202 0.01698
Al12 -0.00096 0.00296 0.00370
S1 -0.00024 0.00099 -0.00039
S2 0.00003 -0.00010 -0.00424
S3 0.00190 0.00112 0.00268
S4 0.00207 0.00021 -0.00721
S5 -0.00281 0.00314 0.00366
S6 0.00021 -0.00224 -0.00584
S7 -0.00252 -0.00540 0.00609
S8 -0.00007 0.00112 -0.00418
S9 0.00524 -0.00376 0.00363
S10 -0.00451 -0.03357 -0.13775
S11 -0.00003 -0.00059 0.00044
S12 0.00003 -0.00441 -0.00192
Cl1 0.00113 0.00011 0.00377
Cl2 -0.00083 -0.00100 0.00459
Cl3 -0.00266 0.00144 0.00139
Cl4 -0.00067 -0.00168 0.00545
Cl5 0.00009 0.00097 0.00044
Cl6 0.00039 -0.00173 0.00097
Cl7 -0.00111 0.00072 0.00233
Cl8 -0.00032 0.00370 -0.00009
Cl9 0.00029 0.00119 0.00155
Cl10 0.00304 -0.00153 0.00505
Cl11 -0.00026 -0.00092 0.00367
Cl12 0.00199 0.00081 -0.00019
Ca1 0.00885 -0.00030 -0.01243
Ca2 -0.00119 -0.00294 -0.00237
Ca3 -0.00107 0.00174 -0.00970
Ca4 -0.00073 -0.00017 -0.00307
Ca5 0.00253 -0.00090 0.00046
Ca6 0.00269 0.00059 -0.00507
Ca7 -0.00026 -0.00195 -0.00136
Ca8 -0.00045 -0.00229 -0.00395
Ca9 -0.01111 0.01147 -0.00600
Ca10 0.00041 0.00255 -0.00301
Ca11 -0.00746 -0.00815 -0.00319
Ca12 0.00033 0.00227 -0.00195

Al10 moved by 0.01500 0.00000 0.00000
O1 -0.00441 -0.00015 0.00194
O2 -0.02052 -0.00307 -0.00416
O3 0.08513 0.00687 -0.06374
O4 0.00255 0.00238 0.00017
O5 0.11466 -0.06678 0.02621
O6 0.00137 -0.00382 -0.00036
O7 -0.00472 0.00005 0.00258
O8 -0.01553 -0.00275 -0.00493
O9 -0.00033 0.00891 -0.00082
O10 0.00845 -0.00665 -0.00027
O11 0.00055 0.00681 -0.00180
O12 0.04923 0.04198 0.01662
Al1 0.02816 -0.02474 -0.01626
Al2 0.00255 -0.00211 0.00036
Al3 0.01806 0.03047 -0.01144
Al4 0.00208 0.00111 0.00074
Al5 0.00287 0.00147 -0.00230
Al6 0.00734 -0.00316 0.00157
Al7 0.02221 0.01547 0.01334
Al8 0.05898 -0.00031 -0.00470
Al9 -0.01489 -0.02433 0.01854
Al10 -0.36504 0.01098 -0.05380
Al11 -0.00445 -0.00200 -0.00003
Al12 -0.01715 0.00149 -0.00387
S1 -0.00146 0.00062 0.00007
S2 -0.00283 0.00286 0.00402
S3 0.00059 -0.00314 0.00034
S4 -0.00299 -0.00261 0.00427
S5 -0.00167 0.00148 0.00135
S6 -0.00035 -0.00177 -0.00076
S7 -0.00973 -0.00481 0.01264
S8 -0.00178 -0.00242 -0.00385
S9 0.05733 0.01879 0.07493
S10 0.00224 0.00041 -0.00581
S11 0.00249 0.00023 0.00267
S12 -0.00012 0.00122 0.00015
Cl1 0.00069 -0.00068 0.00104
Cl2 -0.00065 -0.00100 0.00207
Cl3 -0.00215 0.00137 0.00011
Cl4 0.00021 -0.00014 0.00286
Cl5 0.00040 0.00099 -0.00189
Cl6 0.00041 -0.00127 -0.00252
Cl7 -0.00118 0.00038 -0.00069
Cl8 0.00040 0.00011 -0.00264
Cl9 0.00036 0.00052 0.00033
Cl10 0.00083 -0.00079 -0.00089
Cl11 0.00023 0.00040 -0.00089
Cl12 0.00119 0.00095 -0.00154
Ca1 -0.00235 0.00162 -0.00146
Ca2 -0.00172 -0.00070 0.00015
Ca3 0.00097 0.00177 -0.00220
Ca4 -0.00068 -0.00063 0.00220
Ca5 0.00282 -0.00176 0.00113
Ca6 -0.00598 0.00135 -0.00025
Ca7 -0.00233 -0.00171 -0.00064
Ca8 0.00018 -0.00144 0.00022
Ca9 -0.00071 0.00130 -0.00153
Ca10 0.00752 -0.00396 0.00367
Ca11 0.00357 0.00139 0.00096
Ca12 -0.00088 0.00299 -0.00121

Al10 moved by -0.01500 0.00000 0.00000
O1 -0.00137 0.00106 0.00100
O2 0.02060 0.00173 0.00390
O3 -0.08444 -0.00295 0.06206
O4 0.00163 0.00136 -0.00066
O5 -0.11305 0.05984 -0.02590
O6 -0.00207 0.00215 0.00039
O7 0.00190 0.00501 0.00273
O8 0.01517 0.00152 0.00133
O9 -0.00007 -0.00959 0.00088
O10 -0.01044 0.00604 0.00092
O11 0.00189 -0.00821 0.00192
O12 -0.05271 -0.03796 -0.01584
Al1 -0.03406 0.02624 0.01782
Al2 -0.00724 0.00133 -0.00123
Al3 -0.01927 -0.03232 0.01167
Al4 0.00121 -0.00334 0.00216
Al5 -0.00014 -0.00247 -0.00374
Al6 -0.00495 0.00174 0.00463
Al7 -0.01512 -0.01906 -0.01380
Al8 -0.05629 0.00613 0.00637
Al9 0.01577 0.02658 -0.02051
Al10 0.36645 -0.00975 0.04950
Al11 0.00215 0.00236 -0.00205
Al12 0.01861 -0.00148 0.00637
S1 0.00077 0.00172 -0.00015
S2 0.00266 -0.00353 -0.00427
S3 -0.00052 0.00255 0.00000
S4 0.00373 0.00294 -0.00504
S5 -0.00026 -0.00148 -0.00348
S6 0.00047 -0.00059 0.00050
S7 0.00782 0.00174 -0.01087
S8 0.00081 0.00031 0.00494
S9 -0.05589 -0.02013 -0.07818
S10 -0.00174 -0.00162 0.00700
S11 -0.00268 -0.00021 -0.00190
S12 -0.00098 -0.00025 0.00147
Cl1 0.00280 -0.00010 0.00012
Cl2 -0.00047 -0.00102 0.00195
Cl3 -0.00223 0.00096 0.00004
Cl4 -0.00006 0.00014 0.00285
Cl5 0.00031 0.00137 -0.00183
Cl6 0.00079 -0.00038 -0.00097
Cl7 -0.00218 0.00092 -0.00041
Cl8 -0.00017 -0.00001 -0.00206
Cl9 0.00034 0.00072 -0.00012
Cl10 0.00173 -0.00098 0.00062
Cl11 -0.00217 -0.00227 0.00282
Cl12 0.00131 0.00141 -0.00085
Ca1 0.00193 0.00083 -0.00139
Ca2 0.00046 -0.00151 0.00052
Ca3 -0.00090 0.00207 -0.00345
Ca4 -0.00036 -0.00132 0.00149
Ca5 0.00039 -0.00069 0.00027
Ca6 0.01238 -0.00043 0.00482
Ca7 0.00126 -0.00092 -0.00111
Ca8 -0.00253 -0.00254 0.00071
Ca9 -0.00373 0.00057 -0.00251
Ca10 -0.00724 0.00438 -0.00371
Ca11 -0.00208 0.00198 -0.00127
Ca12 0.00205 -0.00059 0.00353

Al10 moved by -0.00318 0.01466 0.00000
O1 -0.00381 -0.00474 0.00194
O2 -0.00038 0.01187 0.00130
O3 -0.00655 0.04242 0.00013
O4 0.00252 -0.00569 -0.00056
O5 -0.08439 0.09611 -0.02993
O6 0.00040 -0.01194 -0.00252
O7 -0.00648 -0.00526 0.00157
O8 0.00738 -0.00187 -0.00107
O9 0.01253 -0.00840 0.00089
O10 -0.00936 -0.01302 0.00377
O11 0.00389 -0.01134 0.00156
O12 0.03038 0.12861 0.02478
Al1 -0.02428 -0.00471 0.01617
Al2 -0.00470 0.00704 -0.00564
Al3 0.01150 -0.00723 -0.01259
Al4 0.00350 0.01073 0.00741
Al5 0.00299 0.00850 -0.00164
Al6 -0.00238 0.00681 0.00577
Al7 0.03341 -0.00061 0.01828
Al8 -0.02956 -0.01529 0.00847
Al9 -0.00902 0.03910 -0.03149
Al10 0.08110 -0.33454 -0.01654
Al11 -0.00258 0.00968 -0.00034
Al12 -0.01063 0.05121 -0.00825
S1 0.00038 0.00115 0.00255
S2 0.00044 0.00084 -0.00201
S3 -0.00085 -0.00037 -0.00272
S4 0.00069 0.00164 0.00034
S5 -0.00016 -0.00267 -0.00407
S6 0.00012 -0.00375 -0.00033
S7 -0.00014 0.00548 -0.00327
S8 -0.00292 -0.00188 -0.00759
S9 0.00447 0.01728 0.01632
S10 0.00063 -0.00106 0.00957
S11 0.00201 -0.00366 0.00870
S12 -0.00071 -0.00187 0.00073
Cl1 0.00152 0.00013 0.00036
Cl2 -0.00069 -0.00046 0.00194
Cl3 -0.00205 0.00081 -0.00040
Cl4 -0.00004 -0.00033 0.00301
Cl5 0.00054 0.00071 -0.00192
Cl6 0.00067 -0.00079 -0.00185
Cl7 -0.00181 0.00043 -0.00110
Cl8 0.00032 0.00147 -0.00269
Cl9 -0.00010 -0.00051 0.00079
Cl10 0.00171 -0.00110 0.00093
Cl11 -0.00065 0.00004 0.00061
Cl12 0.00121 0.00038 -0.00169
Ca1 0.00116 -0.00014 -0.00315
Ca2 -0.00145 0.00282 -0.00012
Ca3 -0.00027 0.00161 -0.00293
Ca4 -0.00039 -0.00025 0.00240
Ca5 0.00251 0.00104 0.00148
Ca6 0.00426 0.00117 0.00886
Ca7 -0.00163 -0.00024 0.00104
Ca8 -0.00135 -0.00096 0.00164
Ca9 -0.00345 0.00338 -0.00256
Ca10 -0.00237 -0.00338 -0.00281
Ca11 0.00011 -0.00293 -0.00044
Ca12 0.00280 -0.00150 -0.00113

Al10 moved by 0.00318 -0.01466 0.00000
O1 -0.00193 0.00566 0.00101
O2 0.00044 -0.01310 -0.00147
O3 0.01403 -0.03746 -0.00893
O4 0.00167 0.00947 0.00009
O5 0.08705 -0.10120 0.03011
O6 -0.00111 0.01023 0.00253
O7 0.00368 0.01038 0.00374
O8 -0.00774 0.00047 -0.00251
O9 -0.01272 0.00773 -0.00084
O10 0.00758 0.01264 -0.00323
O11 -0.00151 0.00996 -0.00144
O12 -0.02878 -0.11635 -0.02162
Al1 0.01835 0.00576 -0.01484
Al2 -0.00006 -0.00782 0.00471
Al3 -0.01285 0.00585 0.01265
Al4 -0.00029 -0.01311 -0.00464
Al5 -0.00023 -0.00952 -0.00440
Al6 0.00481 -0.00815 0.00040
Al7 -0.02619 -0.00327 -0.01886
Al8 0.03162 0.02156 -0.00682
Al9 0.01045 -0.03728 0.03007
Al10 -0.09399 0.32268 0.01398
Al11 0.00028 -0.00933 -0.00171
Al12 0.01208 -0.05017 0.01073
S1 -0.00104 0.00123 -0.00261
S2 -0.00061 -0.00148 0.00179
S3 0.00092 -0.00022 0.00313
S4 0.00006 -0.00134 -0.00110
S5 -0.00179 0.00263 0.00196
S6 0.00002 0.00139 0.00006
S7 -0.00160 -0.00852 0.00478
S8 0.00192 -0.00023 0.00866
S9 -0.00201 -0.01758 -0.01605
S10 -0.00016 -0.00018 -0.00842
S11 -0.00219 0.00364 -0.00783
S12 -0.00038 0.00285 0.00087
Cl1 0.00198 -0.00089 0.00078
Cl2 -0.00044 -0.00156 0.00207
Cl3 -0.00233 0.00152 0.00054
Cl4 0.00019 0.00033 0.00270
Cl5 0.00017 0.00165 -0.00179
Cl6 0.00052 -0.00087 -0.00165
Cl7 -0.00155 0.00084 -0.00001
Cl8 -0.00009 -0.00137 -0.00202
Cl9 0.00080 0.00176 -0.00058
Cl10 0.00085 -0.00067 -0.00121
Cl11 -0.00129 -0.00188 0.00130
Cl12 0.00129 0.00197 -0.00071
Ca1 -0.00159 0.00259 0.00031
Ca2 0.00019 -0.00502 0.00077
Ca3 0.00035 0.00224 -0.00269
Ca4 -0.00065 -0.00169 0.00130
Ca5 0.00071 -0.00350 -0.00007
Ca6 0.00221 -0.00014 -0.00436
Ca7 0.00055 -0.00240 -0.00278
Ca8 -0.00102 -0.00300 -0.00072
Ca9 -0.00099 -0.00150 -0.00147
Ca10 0.00258 0.00368 0.00277
Ca11 0.00138 0.00631 0.00012
Ca12 -0.00158 0.00380 0.00346

Al10 moved by -0.00204 -0.00226 0.01469
O1 -0.00279 0.00082 0.00596
O2 0.00774 -0.00458 0.00717
O3 -0.06817 -0.01093 0.09637
O4 0.00308 0.00316 0.00468
O5 0.00932 -0.02496 0.04023
O6 0.00002 0.00015 0.00381
O7 -0.00271 0.00067 0.00659
O8 0.00301 0.00338 0.00849
O9 0.00004 -0.00727 0.00962
O10 -0.00004 0.01358 0.00822
O11 -0.00100 0.00258 0.00353
O12 0.00066 -0.00358 0.03077
Al1 -0.02843 0.02983 0.00322
Al2 -0.00294 0.00016 -0.00951
Al3 -0.02278 -0.03173 0.00315
Al4 0.00096 -0.00490 -0.01218
Al5 0.00094 -0.00045 -0.00766
Al6 0.00219 -0.00360 -0.00598
Al7 0.00755 0.00748 -0.00545
Al8 0.00141 0.01144 -0.02648
Al9 0.01443 -0.02315 0.00136
Al10 0.00632 0.02145 -0.29640
Al11 -0.00131 -0.00174 -0.00490
Al12 0.00095 -0.00545 -0.01459
S1 -0.00059 0.00305 0.00324
S2 0.00211 -0.00425 -0.00469
S3 0.00012 -0.00449 0.00349
S4 0.00297 0.00291 -0.00571
S5 -0.00033 -0.00085 0.00276
S6 0.00020 -0.00063 0.00139
S7 0.00280 -0.00119 0.00146
S8 -0.00048 -0.00351 0.00069
S9 0.06816 0.03066 0.12572
S10 -0.00248 0.00252 -0.00347
S11 0.00023 0.00445 0.00364
S12 -0.00058 0.00080 0.00155
Cl1 0.00158 -0.00040 -0.00281
Cl2 -0.00036 -0.00039 -0.00092
Cl3 -0.00165 0.00028 -0.00222
Cl4 0.00038 0.00073 0.00033
Cl5 0.00043 0.00142 -0.00331
Cl6 0.00076 -0.00138 -0.00425
Cl7 -0.00153 -0.00056 -0.00279
Cl8 0.00011 -0.00027 -0.00393
Cl9 0.00038 0.00121 -0.00082
Cl10 0.00054 -0.00087 -0.00321
Cl11 -0.00127 -0.00043 -0.00292
Cl12 0.00072 0.00067 -0.00299
Ca1 -0.00061 0.00077 0.00395
Ca2 -0.00060 -0.00185 0.00164
Ca3 0.00049 0.00216 0.00376
Ca4 -0.00065 -0.00047 0.00663
Ca5 0.00142 0.00070 0.00224
Ca6 -0.00285 0.00996 0.01207
Ca7 -0.00001 0.00031 0.00225
Ca8 -0.00069 -0.00089 0.00201
Ca9 -0.00173 -0.00190 0.00031
Ca10 0.00387 -0.01059 0.00727
Ca11 0.00077 0.00279 0.00344
Ca12 -0.00012 -0.00280 0.00418

Al10 moved by 0.00204 0.00226 -0.01469
O1 -0.00299 0.00009 -0.00301
O2 -0.00757 0.00333 -0.00735
O3 0.06679 0.01493 -0.09847
O4 0.00109 0.00062 -0.00516
O5 -0.01566 0.02561 -0.04316
O6 -0.00070 -0.00181 -0.00377
O7 -0.00015 0.00445 -0.00126
O8 -0.00336 -0.00469 -0.01207
O9 -0.00048 0.00676 -0.00955
O10 -0.00193 -0.01414 -0.00747
O11 0.00343 -0.00399 -0.00337
O12 -0.00465 0.00498 -0.03081
Al1 0.02249 -0.02842 -0.00219
Al2 -0.00170 -0.00101 0.00869
Al3 0.02138 0.02992 -0.00318
Al4 0.00232 0.00266 0.01506
Al5 0.00180 -0.00057 0.00158
Al6 0.00021 0.00222 0.01217
Al7 -0.00042 -0.01139 0.00468
Al8 0.00042 -0.00526 0.02833
Al9 -0.01329 0.02512 -0.00351
Al10 0.01075 -0.02371 0.30058
Al11 -0.00100 0.00209 0.00279
Al12 0.00035 0.00546 0.01723
S1 -0.00010 -0.00070 -0.00334
S2 -0.00225 0.00357 0.00447
S3 -0.00005 0.00391 -0.00313
S4 -0.00221 -0.00258 0.00496
S5 -0.00161 0.00082 -0.00490
S6 -0.00008 -0.00173 -0.00162
S7 -0.00477 -0.00185 0.00011
S8 -0.00053 0.00138 0.00041
S9 -0.07096 -0.03347 -0.13200
S10 0.00291 -0.00367 0.00463
S11 -0.00039 -0.00448 -0.00287
S12 -0.00051 0.00018 0.00009
Cl1 0.00192 -0.00038 0.00395
Cl2 -0.00077 -0.00163 0.00493
Cl3 -0.00273 0.00205 0.00236
Cl4 -0.00023 -0.00072 0.00537
Cl5 0.00028 0.00094 -0.00042
Cl6 0.00044 -0.00026 0.00074
Cl7 -0.00184 0.00185 0.00169
Cl8 0.00011 0.00036 -0.00078
Cl9 0.00033 0.00003 0.00102
Cl10 0.00202 -0.00090 0.00292
Cl11 -0.00067 -0.00143 0.00486
Cl12 0.00178 0.00168 0.00060
Ca1 0.00016 0.00167 -0.00676
Ca2 -0.00066 -0.00035 -0.00096
Ca3 -0.00042 0.00167 -0.00939
Ca4 -0.00039 -0.00148 -0.00293
Ca5 0.00180 -0.00314 -0.00085
Ca6 0.00930 -0.00909 -0.00760
Ca7 -0.00107 -0.00293 -0.00399
Ca8 -0.00166 -0.00307 -0.00107
Ca9 -0.00269 0.00374 -0.00434
Ca10 -0.00364 0.01097 -0.00731
Ca11 0.00075 0.00060 -0.00375
Ca12 0.00132 0.00518 -0.00186

Al11 moved by 0.01500 0.00000 0.00000
O1 -0.02172 -0.00159 0.00461
O2 -0.00120 -0.00117 -0.00006
O3 0.00348 0.00335 -0.00378
O4 0.09289 0.00919 0.04994
O5 -0.00118 -0.00272 -0.00047
O6 0.09961 -0.05749 -0.03592
O7 -0.01658 -0.00058 0.00553
O8 -0.00283 -0.00233 -0.00162
O9 0.00854 -0.00715 0.00072
O10 -0.00215 0.00953 0.00127
O11 0.04748 0.02868 -0.01572
O12 -0.00186 0.00772 0.00174
Al1 -0.00243 0.00282 -0.00062
Al2 0.01396 0.03127 0.01355
Al3 0.00465 -0.00253 -0.00141
Al4 0.02973 -0.02663 0.01919
Al5 0.06129 -0.00496 -0.00591
Al6 0.01559 0.01318 -0.01029
Al7 0.00910 -0.00355 -0.00016
Al8 0.00218 0.00460 -0.00037
Al9 -0.01624 0.00024 0.00341
Al10 -0.00187 -0.00538 0.00091
Al11 -0.30860 0.02447 0.01202
Al12 -0.01454 -0.02252 -0.01441
S1 -0.00241 -0.00270 -0.00572
S2 -0.00067 -0.00112 0.00040
S3 -0.00145 0.00277 -0.00506
S4 0.00002 -0.00033 -0.00063
S5 -0.00136 -0.00066 0.00264
S6 -0.01156 -0.00052 -0.00560
S7 -0.00114 -0.00222 0.00155
S8 -0.00157 0.00025 -0.00138
S9 0.00139 0.00016 0.00005
S10 0.00187 -0.00084 -0.00112
S11 0.00223 0.00161 0.00609
S12 0.01736 0.00435 -0.01755
Cl1 0.00185 -0.00070 0.00032
Cl2 -0.00053 -0.00102 0.00183
Cl3 -0.00258 0.00127 -0.00027
Cl4 0.00022 0.00011 0.00255
Cl5 0.00045 0.00126 -0.00222
Cl6 0.00056 -0.00052 -0.00215
Cl7 -0.00146 0.00065 -0.00018
Cl8 0.00041 -0.00025 -0.00261
Cl9 0.00002 0.00044 0.00029
Cl10 0.00122 -0.00061 -0.00022
Cl11 -0.00101 -0.00074 0.00114
Cl12 0.00259 0.00099 -0.00093
Ca1 -0.00024 0.00123 -0.00093
Ca2 -0.00374 -0.00061 0.00185
Ca3 -0.00024 0.00177 -0.00261
Ca4 -0.00084 -0.00131 0.00198
Ca5 0.00443 -0.00227 -0.00061
Ca6 0.00186 -0.00008 0.00211
Ca7 -0.00168 0.00134 -0.00039
Ca8 0.00077 -0.00197 0.00070
Ca9 -0.00476 -0.00010 0.00307
Ca10 -0.00135 0.00081 0.00005
Ca11 0.00131 0.00138 0.00036
Ca12 0.00274 0.00170 0.00105

Al11 moved by -0.01500 0.00000 0.00000
O1 0.01590 0.00246 -0.00156
O2 0.00130 -0.00011 -0.00010
O3 0.00312 0.00149 -0.00426
O4 -0.09615 -0.00664 -0.05724
O5 -0.00479 0.00310 -0.00189
O6 -0.09472 0.04980 0.03247
O7 0.01375 0.00569 -0.00014
O8 0.00247 0.00106 -0.00193
O9 -0.00895 0.00657 -0.00064
O10 0.00017 -0.01025 -0.00057
O11 -0.04515 -0.02902 0.01537
O12 -0.00155 -0.00521 -0.00146
Al1 -0.00334 -0.00142 0.00175
Al2 -0.01863 -0.03215 -0.01466
Al3 -0.00586 0.00087 0.00139
Al4 -0.02652 0.02443 -0.01670
Al5 -0.05790 0.00354 -0.00050
Al6 -0.01335 -0.01442 0.01637
Al7 -0.00189 -0.00032 -0.00043
Al8 -0.00012 0.00159 0.00194
Al9 0.01742 0.00165 -0.00535
Al10 0.00473 -0.00104 0.00282
Al11 0.30758 -0.01758 -0.00158
Al12 0.01577 0.02291 0.01690
S1 0.00173 0.00504 0.00562
S2 0.00049 0.00043 -0.00063
S3 0.00151 -0.00337 0.00543
S4 0.00075 0.00064 -0.00017
S5 -0.00055 0.00063 -0.00478
S6 0.01157 -0.00181 0.00514
S7 -0.00061 -0.00083 -0.00001
S8 0.00058 -0.00233 0.00245
S9 0.00042 -0.00092 -0.00087
S10 -0.00140 -0.00036 0.00234
S11 -0.00241 -0.00160 -0.00529
S12 -0.01811 -0.00335 0.01835
Cl1 0.00165 -0.00007 0.00081
Cl2 -0.00059 -0.00100 0.00218
Cl3 -0.00182 0.00105 0.00041
Cl4 -0.00007 -0.00012 0.00314
Cl5 0.00026 0.00111 -0.00151
Cl6 0.00063 -0.00112 -0.00135
Cl7 -0.00190 0.00063 -0.00094
Cl8 -0.00018 0.00035 -0.00210
Cl9 0.00068 0.00081 -0.00009
Cl10 0.00135 -0.00117 -0.00007
Cl11 -0.00094 -0.00113 0.00077
Cl12 -0.00008 0.00137 -0.00150
Ca1 -0.00017 0.00122 -0.00190
Ca2 0.00249 -0.00160 -0.00115
Ca3 0.00031 0.00208 -0.00299
Ca4 -0.00018 -0.00064 0.00174
Ca5 -0.00113 -0.00027 0.00210
Ca6 0.00461 0.00104 0.00245
Ca7 0.00057 -0.00396 -0.00135
Ca8 -0.00313 -0.00201 0.00024
Ca9 0.00020 0.00202 -0.00704
Ca10 0.00156 -0.00042 -0.00006
Ca11 0.00018 0.00200 -0.00066
Ca12 -0.00153 0.00065 0.00130

Al11 moved by -0.00318 0.01466 0.00000
O1 -0.00345 0.01254 0.00059
O2 -0.00116 -0.00614 -0.00078
O3 0.00383 -0.00478 -0.00385
O4 -0.00975 0.04269 -0.00427
O5 -0.00193 -0.01095 0.00167
O6 -0.06955 0.08976 0.03883
O7 0.00636 0.00193 0.00212
O8 -0.00485 -0.00831 0.00000
O9 -0.00804 -0.01220 -0.00459
O10 0.01236 -0.00847 0.00132
O11 0.02072 0.10833 -0.02389
O12 0.00050 -0.00910 -0.00119
Al1 -0.00074 0.01220 -0.00414
Al2 0.00874 -0.00688 0.01133
Al3 -0.00326 0.00618 0.00497
Al4 -0.01616 -0.00801 -0.01282
Al5 -0.03225 -0.01927 -0.00718
Al6 0.02842 -0.00102 -0.01817
Al7 0.00025 0.00524 -0.00228
Al8 0.00235 0.01178 -0.00108
Al9 -0.01085 0.05227 0.00610
Al10 -0.00001 0.00629 0.00124
Al11 0.07800 -0.30133 -0.00142
Al12 -0.00500 0.03566 0.02870
S1 -0.00063 0.00273 -0.00116
S2 -0.00035 -0.00180 0.00262
S3 0.00092 0.00079 0.00245
S4 0.00057 -0.00043 -0.00257
S5 -0.00277 0.00099 0.00624
S6 0.00211 0.00441 0.00172
S7 -0.00109 -0.00376 0.00158
S8 0.00069 -0.00333 0.00360
S9 0.00153 -0.00286 -0.00001
S10 0.00101 -0.00558 -0.00764
S11 -0.00040 -0.00204 -0.00800
S12 0.00040 0.02044 -0.01064
Cl1 0.00187 -0.00068 0.00022
Cl2 -0.00043 -0.00143 0.00182
Cl3 -0.00200 0.00116 0.00019
Cl4 0.00012 0.00040 0.00277
Cl5 0.00017 0.00163 -0.00163
Cl6 0.00046 -0.00115 -0.00137
Cl7 -0.00127 0.00055 0.00047
Cl8 -0.00002 -0.00103 -0.00245
Cl9 0.00059 0.00197 -0.00024
Cl10 0.00106 -0.00027 -0.00069
Cl11 -0.00101 -0.00175 0.00050
Cl12 0.00126 0.00145 -0.00082
Ca1 -0.00156 0.00165 0.00082
Ca2 -0.00031 -0.00539 0.00037
Ca3 0.00020 0.00236 -0.00246
Ca4 -0.00066 -0.00140 0.00100
Ca5 0.00177 -0.00112 -0.00116
Ca6 0.00249 0.00246 0.00127
Ca7 0.00022 -0.00179 -0.00367
Ca8 -0.00049 -0.00330 -0.00122
Ca9 -0.00144 -0.00285 0.00298
Ca10 0.00138 0.00246 0.00108
Ca11 0.00203 0.00571 0.00008
Ca12 -0.00097 0.00241 0.00273

Al11 moved by 0.00318 -0.01466 0.00000
O1 -0.00238 -0.01157 0.00236
O2 0.00130 0.00486 0.00061
O3 0.00279 0.00965 -0.00420
O4 0.01486 -0.03884 0.00440
O5 -0.00405 0.01130 -0.00401
O6 0.07639 -0.09665 -0.04266
O7 -0.00919 0.00301 0.00323
O8 0.00450 0.00709 -0.00355
O9 0.00782 0.01178 0.00481
O10 -0.01412 0.00778 -0.00059
O11 -0.01424 -0.10101 0.02076
O12 -0.00396 0.01163 0.00148
Al1 -0.00510 -0.01093 0.00536
Al2 -0.01351 0.00640 -0.01225
Al3 0.00197 -0.00787 -0.00494
Al4 0.01935 0.00544 0.01553
Al5 0.03498 0.01837 0.00105
Al6 -0.02600 -0.00042 0.02434
Al7 0.00700 -0.00903 0.00169
Al8 -0.00027 -0.00560 0.00264
Al9 0.01196 -0.04933 -0.00810
Al10 0.00286 -0.01272 0.00247
Al11 -0.09352 0.29716 0.00742
Al12 0.00662 -0.03560 -0.02667
S1 -0.00006 -0.00041 0.00104
S2 0.00020 0.00112 -0.00290
S3 -0.00086 -0.00136 -0.00211
S4 0.00020 0.00078 0.00176
S5 0.00083 -0.00101 -0.00836
S6 -0.00197 -0.00676 -0.00194
S7 -0.00067 0.00071 -0.00003
S8 -0.00170 0.00120 -0.00255
S9 0.00028 0.00211 -0.00079
S10 -0.00054 0.00432 0.00876
S11 0.00021 0.00203 0.00882
S12 -0.00132 -0.01922 0.01121
Cl1 0.00163 -0.00010 0.00092
Cl2 -0.00070 -0.00058 0.00218
Cl3 -0.00239 0.00116 -0.00004
Cl4 0.00003 -0.00039 0.00293
Cl5 0.00054 0.00073 -0.00209
Cl6 0.00074 -0.00049 -0.00212
Cl7 -0.00209 0.00074 -0.00158
Cl8 0.00024 0.00112 -0.00227
Cl9 0.00011 -0.00073 0.00044
Cl10 0.00150 -0.00149 0.00040
Cl11 -0.00094 -0.00011 0.00141
Cl12 0.00125 0.00090 -0.00157
Ca1 0.00112 0.00079 -0.00362
Ca2 -0.00096 0.00318 0.00034
Ca3 -0.00013 0.00148 -0.00315
Ca4 -0.00037 -0.00056 0.00271
Ca5 0.00146 -0.00126 0.00255
Ca6 0.00399 -0.00151 0.00327
Ca7 -0.00130 -0.00080 0.00196
Ca8 -0.00187 -0.00068 0.00215
Ca9 -0.00299 0.00464 -0.00701
Ca10 -0.00117 -0.00206 -0.00112
Ca11 -0.00053 -0.00232 -0.00037
Ca12 0.00218 -0.00005 -0.00038

Al11 moved by -0.00204 -0.00226 0.01469
O1 -0.00162 0.00270 0.00530
O2 0.00064 0.00061 0.00524
O3 0.00164 0.00347 0.00083
O4 0.03856 0.00103 0.06213
O5 -0.00427 0.00440 0.00114
O6 -0.03437 0.02367 0.04913
O7 -0.00253 -0.00359 0.00920
O8 0.00339 0.00469 0.00083
O9 -0.00211 -0.00846 0.00727
O10 -0.00577 0.00643 0.00816
O11 -0.02437 -0.04298 0.04957
O12 -0.00023 -0.00254 0.00339
Al1 -0.00195 0.00079 -0.01184
Al2 0.00731 0.01866 0.00151
Al3 -0.00021 -0.00312 -0.01010
Al4 0.01874 -0.01683 0.00627
Al5 -0.01172 -0.00161 -0.02663
Al6 -0.01668 -0.01684 0.01266
Al7 0.00200 0.00159 -0.01129
Al8 0.00031 -0.00070 -0.00174
Al9 0.01010 -0.01179 -0.02098
Al10 0.00319 -0.00341 -0.00143
Al11 0.04580 0.03987 -0.33279
Al12 -0.00112 0.02097 0.00432
S1 -0.00161 -0.00102 -0.00333
S2 0.00176 0.00549 0.00407
S3 -0.00131 0.00151 -0.00454
S4 -0.00060 -0.00007 0.00355
S5 0.00025 0.00252 -0.00641
S6 0.00043 -0.00090 0.01094
S7 -0.00081 -0.00111 0.00097
S8 -0.00123 0.00088 0.00679
S9 0.00078 -0.00021 0.00027
S10 -0.00067 -0.00281 0.00726
S11 0.00091 -0.00290 -0.00305
S12 -0.02518 -0.01649 0.15888
Cl1 0.00236 -0.00125 -0.00184
Cl2 -0.00056 -0.00055 0.00087
Cl3 -0.00055 0.00172 -0.00442
Cl4 0.00034 -0.00076 0.00102
Cl5 0.00066 0.00183 -0.00498
Cl6 0.00093 -0.00024 -0.00433
Cl7 -0.00256 0.00051 -0.00381
Cl8 -0.00055 0.00154 -0.00294
Cl9 0.00048 0.00061 -0.00174
Cl10 0.00095 -0.00278 -0.00246
Cl11 -0.00158 -0.00164 -0.00110
Cl12 -0.00138 0.00111 -0.00443
Ca1 -0.00086 0.00212 -0.00098
Ca2 -0.00005 -0.00070 0.00682
Ca3 0.00041 0.00257 0.00219
Ca4 -0.00080 0.00004 0.00907
Ca5 -0.01018 -0.00804 0.00297
Ca6 0.00372 -0.00148 0.00510
Ca7 0.00420 -0.01307 0.00531
Ca8 -0.00167 -0.00192 0.00535
Ca9 0.00813 0.01371 0.00200
Ca10 0.00055 0.00184 0.00206
Ca11 0.00039 0.00051 0.00023
Ca12 0.00017 0.00243 0.00453

Al11 moved by 0.00204 0.00226 -0.01469
O1 -0.00420 -0.00174 -0.00239
O2 -0.00053 -0.00191 -0.00540
O3 0.00496 0.00140 -0.00887
O4 -0.03698 0.00230 -0.06377
O5 -0.00168 -0.00402 -0.00352
O6 0.03440 -0.02620 -0.04874
O7 -0.00032 0.00860 -0.00386
O8 -0.00380 -0.00594 -0.00442
O9 0.00172 0.00780 -0.00723
O10 0.00378 -0.00696 -0.00751
O11 0.02774 0.04406 -0.04961
O12 -0.00318 0.00503 -0.00313
Al1 -0.00382 0.00062 0.01291
Al2 -0.01196 -0.01945 -0.00226
Al3 -0.00095 0.00136 0.01006
Al4 -0.01558 0.01455 -0.00326
Al5 0.01429 0.00061 0.02057
Al6 0.01927 0.01562 -0.00637
Al7 0.00523 -0.00540 0.01068
Al8 0.00176 0.00689 0.00335
Al9 -0.00912 0.01369 0.01906
Al10 -0.00034 -0.00302 0.00519
Al11 -0.04537 -0.03929 0.31922
Al12 0.00238 -0.02072 -0.00168
S1 0.00093 0.00337 0.00320
S2 -0.00190 -0.00611 -0.00428
S3 0.00140 -0.00211 0.00489
S4 0.00135 0.00042 -0.00433
S5 -0.00221 -0.00260 0.00433
S6 -0.00027 -0.00147 -0.01111
S7 -0.00094 -0.00195 0.00056
S8 0.00022 -0.00299 -0.00570
S9 0.00103 -0.00055 -0.00112
S10 0.00115 0.00157 -0.00605
S11 -0.00110 0.00294 0.00385
S12 0.02245 0.01610 -0.14539
Cl1 0.00114 0.00047 0.00298
Cl2 -0.00057 -0.00146 0.00315
Cl3 -0.00385 0.00059 0.00459
Cl4 -0.00019 0.00076 0.00468
Cl5 0.00005 0.00054 0.00126
Cl6 0.00027 -0.00141 0.00084
Cl7 -0.00080 0.00077 0.00271
Cl8 0.00077 -0.00144 -0.00177
Cl9 0.00022 0.00064 0.00194
Cl10 0.00161 0.00101 0.00218
Cl11 -0.00037 -0.00022 0.00302
Cl12 0.00387 0.00125 0.00202
Ca1 0.00043 0.00032 -0.00185
Ca2 -0.00123 -0.00153 -0.00620
Ca3 -0.00034 0.00127 -0.00781
Ca4 -0.00022 -0.00200 -0.00538
Ca5 0.01335 0.00556 -0.00152
Ca6 0.00274 0.00246 -0.00055
Ca7 -0.00527 0.01041 -0.00697
Ca8 -0.00067 -0.00206 -0.00443
Ca9 -0.01252 -0.01179 -0.00600
Ca10 -0.00035 -0.00146 -0.00207
Ca11 0.00110 0.00286 -0.00054
Ca12 0.00104 -0.00009 -0.00219

Al12 moved by 0.01500 0.00000 0.00000
O1 -0.00614 -0.00209 0.00204
O2 -0.01324 -0.00435 0.00015
O3 0.00986 -0.00233 -0.00372
O4 -0.00260 0.01431 0.00061
O5 -0.00448 0.00538 -0.00119
O6 0.04344 0.02721 0.01881
O7 -0.02818 0.00036 0.00057
O8 -0.00104 -0.00131 -0.00209
O9 0.12969 0.02164 -0.03479
O10 -0.00089 0.00042 0.00065
O11 0.00334 -0.00288 -0.00020
O12 0.07830 -0.06752 0.03187
Al1 0.00954 0.03290 -0.02435
Al2 0.05843 -0.02435 0.00679
Al3 0.00080 0.00082 -0.00012
Al4 0.00626 -0.00487 0.00246
Al5 0.01503 0.01816 0.00851
Al6 0.00154 0.00136 0.00216
Al7 0.04140 -0.01765 0.02380
Al8 0.00573 0.00354 0.00155
Al9 -0.00139 -0.00019 0.00021
Al10 -0.01643 -0.01857 -0.00267
Al11 -0.01616 -0.00909 -0.00636
Al12 -0.32348 0.02954 -0.01505
S1 -0.00377 0.00247 -0.00580
S2 -0.00202 -0.00175 0.00718
S3 -0.00002 0.00012 -0.00048
S4 0.00013 -0.00054 -0.00032
S5 -0.00087 -0.00013 -0.00038
S6 -0.00065 -0.00234 -0.00150
S7 -0.00258 -0.00133 0.00223
S8 -0.00273 -0.00076 -0.00591
S9 0.00469 -0.00139 -0.00061
S10 0.00041 -0.00040 0.00006
S11 0.01461 -0.00015 -0.00784
S12 0.00156 0.00137 0.00046
Cl1 0.00211 -0.00075 0.00030
Cl2 -0.00069 -0.00136 0.00226
Cl3 -0.00228 0.00145 0.00008
Cl4 0.00010 -0.00008 0.00275
Cl5 0.00059 0.00138 -0.00207
Cl6 0.00058 -0.00077 -0.00184
Cl7 -0.00164 0.00070 -0.00047
Cl8 0.00056 0.00036 -0.00273
Cl9 -0.00019 0.00114 -0.00081
Cl10 0.00122 -0.00091 -0.00031
Cl11 -0.00117 -0.00089 0.00092
Cl12 0.00134 0.00100 -0.00153
Ca1 -0.00070 0.00156 -0.00139
Ca2 -0.00188 -0.00020 0.00127
Ca3 0.00004 0.00209 -0.00272
Ca4 -0.00040 -0.00111 0.00208
Ca5 0.00386 -0.00203 0.00092
Ca6 0.00224 0.00021 0.00221
Ca7 -0.00317 -0.00168 -0.00073
Ca8 -0.00070 -0.00263 0.00051
Ca9 -0.00257 0.00113 -0.00160
Ca10 -0.00007 0.00131 0.00635
Ca11 0.00287 0.00139 0.00021
Ca12 0.00184 0.00307 -0.00041

Al12 moved by -0.01500 0.00000 0.00000
O1 0.00044 0.00297 0.00089
O2 0.01334 0.00307 -0.00033
O3 -0.00329 0.00721 -0.00434
O4 0.00675 -0.01074 -0.00111
O5 -0.00143 -0.00514 -0.00119
O6 -0.04478 -0.02897 -0.01877
O7 0.02492 0.00463 0.00456
O8 0.00061 0.00002 -0.00148
O9 -0.14432 -0.02600 0.04008
O10 -0.00107 -0.00104 0.00000
O11 -0.00094 0.00158 0.00033
O12 -0.08030 0.06566 -0.02998
Al1 -0.01541 -0.03163 0.02561
Al2 -0.06373 0.02373 -0.00774
Al3 -0.00197 -0.00255 0.00012
Al4 -0.00301 0.00272 0.00039
Al5 -0.01255 -0.01878 -0.01434
Al6 0.00084 -0.00281 0.00402
Al7 -0.03402 0.01322 -0.02391
Al8 -0.00370 0.00266 0.00007
Al9 0.00236 0.00232 -0.00212
Al10 0.01933 0.01241 0.00646
Al11 0.01416 0.00934 0.00427
Al12 0.33941 -0.02055 0.00876
S1 0.00310 -0.00011 0.00584
S2 0.00187 0.00108 -0.00744
S3 0.00009 -0.00074 0.00085
S4 0.00063 0.00088 -0.00047
S5 -0.00106 0.00011 -0.00174
S6 0.00082 -0.00004 0.00124
S7 0.00083 -0.00169 -0.00070
S8 0.00176 -0.00133 0.00695
S9 -0.00292 0.00062 -0.00024
S10 0.00008 -0.00082 0.00113
S11 -0.01507 -0.00010 0.01002
S12 -0.00268 -0.00039 0.00119
Cl1 0.00138 -0.00001 0.00085
Cl2 -0.00043 -0.00066 0.00176
Cl3 -0.00210 0.00087 0.00005
Cl4 0.00005 0.00008 0.00295
Cl5 0.00011 0.00098 -0.00164
Cl6 0.00062 -0.00087 -0.00165
Cl7 -0.00172 0.00059 -0.00063
Cl8 -0.00034 -0.00026 -0.00198
Cl9 0.00091 0.00011 0.00101
Cl10 0.00134 -0.00086 0.00003
Cl11 -0.00077 -0.00098 0.00099
Cl12 0.00116 0.00135 -0.00087
Ca1 0.00027 0.00088 -0.00145
Ca2 0.00069 -0.00201 -0.00060
Ca3 0.00003 0.00175 -0.00291
Ca4 -0.00063 -0.00084 0.00162
Ca5 -0.00064 -0.00041 0.00050
Ca6 0.00423 0.00076 0.00234
Ca7 0.00209 -0.00094 -0.00102
Ca8 -0.00168 -0.00133 0.00041
Ca9 -0.00188 0.00073 -0.00243
Ca10 0.00034 -0.00097 -0.00641
Ca11 -0.00138 0.00199 -0.00053
Ca12 -0.00071 -0.00075 0.00272

Al12 moved by -0.00318 0.01466 0.00000
O1 -0.00812 -0.00713 0.00394
O2 0.00898 -0.00047 0.00236
O3 -0.00496 -0.00706 0.00028
O4 0.01441 -0.00362 0.00105
O5 0.00053 -0.01172 0.00035
O6 0.01765 0.12141 0.06216
O7 -0.00331 0.01893 0.00308
O8 -0.00067 -0.00653 -0.00161
O9 -0.00587 0.03937 -0.00793
O10 -0.00076 -0.00659 -0.00021
O11 0.00280 -0.01273 -0.00043
O12 -0.07938 0.14363 -0.04240
Al1 0.00988 -0.00265 -0.00733
Al2 -0.02442 -0.01297 0.00036
Al3 0.00095 0.00782 -0.00218
Al4 0.00138 0.00815 -0.00293
Al5 0.03373 0.00411 0.00693
Al6 0.00273 0.01097 0.00015
Al7 -0.03227 -0.01493 -0.02521
Al8 -0.00348 0.01017 0.00264
Al9 -0.00060 0.01095 -0.00273
Al10 0.00676 0.05070 0.00554
Al11 -0.02014 0.03311 0.02278
Al12 0.08826 -0.37538 0.00965
S1 0.00050 0.00343 0.00129
S2 -0.00027 0.00144 0.00213
S3 0.00007 -0.00346 0.00247
S4 -0.00008 -0.00181 0.00107
S5 -0.00080 -0.00306 0.00092
S6 -0.00333 -0.00231 -0.00516
S7 0.00070 -0.00188 -0.00390
S8 0.00107 0.00379 0.00845
S9 -0.00167 -0.00586 -0.00918
S10 0.00055 -0.00299 0.00123
S11 -0.00307 0.01724 -0.02254
S12 0.00147 -0.00027 -0.00667
Cl1 0.00136 0.00025 0.00043
Cl2 -0.00053 -0.00122 0.00231
Cl3 -0.00215 0.00171 -0.00024
Cl4 0.00016 -0.00032 0.00269
Cl5 0.00035 0.00105 -0.00174
Cl6 0.00068 -0.00117 -0.00215
Cl7 -0.00147 0.00013 -0.00075
Cl8 -0.00015 -0.00021 -0.00195
Cl9 0.00060 0.00043 -0.00028
Cl10 0.00136 -0.00135 -0.00034
Cl11 -0.00088 0.00086 0.00120
Cl12 0.00109 0.00194 -0.00147
Ca1 -0.00023 0.00208 -0.00181
Ca2 -0.00131 0.00076 -0.00335
Ca3 -0.00004 0.00210 -0.00262
Ca4 -0.00061 -0.00067 0.00229
Ca5 -0.00002 -0.00596 0.00164
Ca6 0.00136 0.00402 0.00500
Ca7 0.00096 -0.00461 -0.00130
Ca8 -0.00081 -0.00119 -0.00002
Ca9 -0.00200 0.00400 -0.00039
Ca10 -0.00042 -0.00583 0.00426
Ca11 0.00035 0.00327 -0.00132
Ca12 0.00314 -0.00184 0.00147

Al12 moved by 0.00318 -0.01466 0.00000
O1 0.00237 0.00806 -0.00102
O2 -0.00887 -0.00089 -0.00254
O3 0.01164 0.01193 -0.00839
O4 -0.01004 0.00732 -0.00156
O5 -0.00649 0.01198 -0.00275
O6 -0.01511 -0.11513 -0.05603
O7 0.00041 -0.01383 0.00226
O8 0.00024 0.00524 -0.00197
O9 0.00678 -0.03964 0.00769
O10 -0.00119 0.00598 0.00084
O11 -0.00039 0.01137 0.00051
O12 0.08528 -0.15360 0.04808
Al1 -0.01573 0.00429 0.00845
Al2 0.01968 0.01175 -0.00121
Al3 -0.00214 -0.00958 0.00223
Al4 0.00183 -0.01031 0.00578
Al5 -0.03100 -0.00517 -0.01289
Al6 -0.00029 -0.01237 0.00604
Al7 0.03958 0.01112 0.02468
Al8 0.00553 -0.00391 -0.00099
Al9 0.00155 -0.00881 0.00087
Al10 -0.00371 -0.05787 -0.00159
Al11 0.01786 -0.03244 -0.02438
Al12 -0.10126 0.38077 -0.02029
S1 -0.00119 -0.00103 -0.00139
S2 0.00011 -0.00214 -0.00232
S3 0.00000 0.00290 -0.00209
S4 0.00085 0.00215 -0.00188
S5 -0.00114 0.00304 -0.00302
S6 0.00348 -0.00003 0.00492
S7 -0.00247 -0.00119 0.00544
S8 -0.00208 -0.00591 -0.00740
S9 0.00351 0.00518 0.00844
S10 -0.00007 0.00177 -0.00007
S11 0.00300 -0.01774 0.02445
S12 -0.00256 0.00125 0.00827
Cl1 0.00214 -0.00103 0.00071
Cl2 -0.00060 -0.00081 0.00171
Cl3 -0.00223 0.00062 0.00039
Cl4 -0.00001 0.00032 0.00302
Cl5 0.00036 0.00133 -0.00199
Cl6 0.00051 -0.00047 -0.00133
Cl7 -0.00189 0.00116 -0.00035
Cl8 0.00037 0.00030 -0.00276
Cl9 0.00011 0.00085 0.00047
Cl10 0.00120 -0.00042 0.00006
Cl11 -0.00107 -0.00273 0.00072
Cl12 0.00141 0.00042 -0.00093
Ca1 -0.00019 0.00038 -0.00102
Ca2 0.00007 -0.00303 0.00398
Ca3 0.00011 0.00175 -0.00302
Ca4 -0.00043 -0.00129 0.00140
Ca5 0.00324 0.00351 -0.00025
Ca6 0.00515 -0.00307 -0.00049
Ca7 -0.00204 0.00197 -0.00046
Ca8 -0.00155 -0.00281 0.00093
Ca9 -0.00244 -0.00215 -0.00365
Ca10 0.00063 0.00632 -0.00427
Ca11 0.00115 0.00013 0.00101
Ca12 -0.00196 0.00424 0.00089

Al12 moved by -0.00204 -0.00226 0.01469
O1 -0.00605 -0.00335 0.00777
O2 0.00095 0.00505 0.00297
O3 0.00448 0.01149 -0.00149
O4 0.00633 -0.00319 0.00866
O5 -0.00403 0.00353 0.00307
O6 0.00747 0.03744 0.05555
O7 -0.00352 -0.00187 0.01039
O8 0.00093 0.00034 0.00290
O9 -0.05634 -0.02616 0.05711
O10 -0.00049 0.00064 0.00369
O11 0.00143 -0.00618 0.00332
O12 0.02627 -0.04372 0.04669
Al1 -0.02086 -0.01847 0.01085
Al2 -0.00806 0.01234 -0.03009
Al3 -0.00220 -0.00444 -0.00317
Al4 0.00144 0.00025 -0.00738
Al5 0.01557 0.00857 -0.00755
Al6 0.00161 0.00135 -0.00692
Al7 0.02459 -0.00728 0.00246
Al8 0.00220 -0.00088 -0.01080
Al9 -0.00015 0.00125 -0.00328
Al10 -0.00135 -0.01943 -0.01615
Al11 -0.01097 0.02111 0.00074
Al12 0.03089 0.06544 -0.33522
S1 -0.00288 0.00089 0.00789
S2 0.00149 0.00084 -0.00459
S3 -0.00101 0.00060 0.00392
S4 0.00043 0.00084 -0.00096
S5 -0.00036 0.00327 0.00268
S6 -0.00085 -0.00298 -0.00078
S7 -0.00087 -0.00445 0.00745
S8 -0.00322 0.00003 -0.00486
S9 0.00206 -0.00360 0.00681
S10 0.00041 -0.00036 0.00040
S11 -0.01296 -0.03087 0.17560
S12 -0.00028 -0.00218 -0.00219
Cl1 0.00278 -0.00189 -0.00243
Cl2 -0.00051 -0.00008 -0.00078
Cl3 -0.00155 0.00045 -0.00297
Cl4 0.00030 0.00008 0.00085
Cl5 -0.00023 0.00250 -0.00429
Cl6 0.00068 -0.00089 -0.00297
Cl7 -0.00207 0.00091 -0.00167
Cl8 0.00040 0.00093 -0.00432
Cl9 0.00188 0.00402 -0.00363
Cl10 0.00080 -0.00130 -0.00235
Cl11 -0.00167 -0.00468 -0.00258
Cl12 0.00055 0.00035 -0.00364
Ca1 -0.00043 0.00033 0.00145
Ca2 0.00709 -0.01415 0.00556
Ca3 0.00049 0.00286 0.00302
Ca4 -0.00058 -0.00127 0.00695
Ca5 0.00155 0.00089 0.00379
Ca6 0.00334 0.00136 0.00200
Ca7 -0.00081 -0.00046 0.00509
Ca8 -0.00255 -0.00535 0.00088
Ca9 -0.00175 0.00234 0.00063
Ca10 0.01033 0.01116 0.00242
Ca11 0.00082 -0.00158 0.00293
Ca12 -0.01094 0.00758 0.01060

Al12 moved by 0.00204 0.00226 -0.01469
O1 0.00029 0.00430 -0.00484
O2 -0.00082 -0.00639 -0.00309
O3 0.00211 -0.00663 -0.00653
O4 -0.00221 0.00702 -0.00913
O5 -0.00189 -0.00328 -0.00543
O6 -0.00775 -0.03792 -0.05571
O7 0.00067 0.00696 -0.00502
O8 -0.00136 -0.00162 -0.00647
O9 0.05331 0.02499 -0.05700
O10 -0.00146 -0.00122 -0.00302
O11 0.00098 0.00490 -0.00318
O12 -0.02904 0.04556 -0.04708
Al1 0.01480 0.01970 -0.00985
Al2 0.00365 -0.01326 0.02935
Al3 0.00103 0.00270 0.00315
Al4 0.00185 -0.00253 0.01029
Al5 -0.01293 -0.00963 0.00136
Al6 0.00081 -0.00281 0.01313
Al7 -0.01727 0.00340 -0.00334
Al8 -0.00015 0.00713 0.01243
Al9 0.00111 0.00087 0.00134
Al10 0.00424 0.01325 0.01987
Al11 0.00873 -0.02073 -0.00303
Al12 -0.02854 -0.06743 0.35278
S1 0.00225 0.00147 -0.00802
S2 -0.00161 -0.00149 0.00435
S3 0.00108 -0.00120 -0.00357
S4 0.00032 -0.00049 0.00018
S5 -0.00158 -0.00332 -0.00481
S6 0.00099 0.00062 0.00058
S7 -0.00089 0.00142 -0.00594
S8 0.00215 -0.00212 0.00590
S9 -0.00026 0.00284 -0.00771
S10 0.00008 -0.00084 0.00080
S11 0.01328 0.03312 -0.18837
S12 -0.00082 0.00311 0.00384
Cl1 0.00072 0.00112 0.00357
Cl2 -0.00062 -0.00193 0.00479
Cl3 -0.00283 0.00187 0.00310
Cl4 -0.00015 -0.00007 0.00486
Cl5 0.00095 -0.00014 0.00057
Cl6 0.00051 -0.00075 -0.00052
Cl7 -0.00129 0.00037 0.00056
Cl8 -0.00017 -0.00082 -0.00040
Cl9 -0.00114 -0.00273 0.00380
Cl10 0.00176 -0.00047 0.00207
Cl11 -0.00027 0.00282 0.00450
Cl12 0.00195 0.00199 0.00124
Ca1 0.00000 0.00210 -0.00429
Ca2 -0.00837 0.01198 -0.00495
Ca3 -0.00042 0.00098 -0.00864
Ca4 -0.00045 -0.00068 -0.00324
Ca5 0.00167 -0.00329 -0.00240
Ca6 0.00313 -0.00040 0.00255
Ca7 -0.00027 -0.00215 -0.00679
Ca8 0.00019 0.00138 0.00004
Ca9 -0.00268 -0.00047 -0.00468
Ca10 -0.01016 -0.01083 -0.00244
Ca11 0.00067 0.00492 -0.00324
Ca12 0.01216 -0.00525 -0.00834

S1 moved by 0.01500 0.00000 0.00000
O1 -0.00244 -0.00154 0.00034
O2 -0.00082 -0.00054 -0.00056
O3 0.00313 0.00181 -0.00361
O4 0.00058 0.00688 0.00637
O5 -0.00219 0.00031 -0.00158
O6 0.00148 -0.00018 0.00100
O7 0.00028 0.00339 -0.00868
O8 -0.00041 -0.00048 -0.00195
O9 0.00163 -0.00404 0.00757
O10 -0.00127 0.00012 0.00055
O11 0.00183 -0.00016 0.00011
O12 0.00002 0.00060 0.00113
Al1 -0.00100 0.00303 -0.00117
Al2 0.01670 -0.00075 0.02793
Al3 0.00003 -0.00053 -0.00023
Al4 0.00474 -0.00152 0.00249
Al5 -0.00092 0.00135 -0.00136
Al6 0.00017 -0.00029 0.00282
Al7 0.00198 -0.00453 0.00065
Al8 0.00132 0.00257 0.00288
Al9 0.00025 0.00059 -0.00115
Al10 0.00030 -0.00273 0.00154
Al11 -0.00322 -0.00056 -0.00273
Al12 -0.00279 0.00026 -0.00190
S1 -0.09046 -0.01120 -0.03928
S2 -0.00041 -0.00047 0.00055
S3 -0.00244 0.00003 -0.00027
S4 0.00031 0.00008 -0.00025
S5 -0.00009 0.00120 -0.00044
S6 0.00017 -0.00146 -0.00044
S7 -0.00042 0.00345 -0.00042
S8 -0.00014 -0.00073 0.00006
S9 0.00193 -0.00143 0.00025
S10 0.00027 -0.00050 0.00076
S11 0.02873 -0.00346 -0.00001
S12 -0.00033 0.00049 0.00150
Cl1 0.00024 0.00054 0.00107
Cl2 -0.00060 -0.00108 0.00222
Cl3 -0.00223 0.00118 0.00023
Cl4 0.00004 0.00004 0.00296
Cl5 -0.00062 0.00088 -0.00206
Cl6 0.00062 -0.00062 -0.00182
Cl7 -0.00160 0.00075 -0.00064
Cl8 0.00015 0.00006 -0.00230
Cl9 0.00293 -0.00062 0.00039
Cl10 0.00133 -0.00081 0.00006
Cl11 0.00136 0.00030 0.00116
Cl12 0.00131 0.00119 -0.00113
Ca1 -0.00022 0.00121 -0.00167
Ca2 0.01182 0.00557 -0.00188
Ca3 0.00015 0.00164 -0.00329
Ca4 -0.00054 -0.00100 0.00178
Ca5 0.00193 -0.00122 0.00077
Ca6 0.00220 -0.00016 0.00244
Ca7 -0.00080 -0.00115 -0.00110
Ca8 -0.00135 0.00037 -0.00027
Ca9 -0.00240 0.00082 -0.00218
Ca10 0.01239 -0.01308 -0.00315
Ca11 0.00091 0.00168 -0.00030
Ca12 0.01653 0.01442 0.01622

S1 moved by -0.01500 0.00000 0.00000
O1 -0.00332 0.00244 0.00264
O2 0.00094 -0.00073 0.00038
O3 0.00348 0.00307 -0.00444
O4 0.00350 -0.00315 -0.00687
O5 -0.00374 0.00002 -0.00078
O6 -0.00215 -0.00155 -0.00096
O7 -0.00307 0.00166 0.01396
O8 -0.00002 -0.00080 -0.00161
O9 -0.00208 0.00346 -0.00748
O10 -0.00068 -0.00072 0.00012
O11 0.00059 -0.00120 0.00002
O12 -0.00344 0.00195 -0.00084
Al1 -0.00478 -0.00169 0.00235
Al2 -0.02176 0.00002 -0.02929
Al3 -0.00120 -0.00121 0.00024
Al4 -0.00148 -0.00066 0.00037
Al5 0.00363 -0.00229 -0.00468
Al6 0.00225 -0.00112 0.00331
Al7 0.00524 0.00063 -0.00119
Al8 0.00076 0.00362 -0.00131
Al9 0.00070 0.00154 -0.00073
Al10 0.00254 -0.00370 0.00220
Al11 0.00092 0.00092 0.00067
Al12 0.00408 0.00001 0.00425
S1 0.08981 0.01420 0.04109
S2 0.00025 -0.00020 -0.00080
S3 0.00250 -0.00071 0.00067
S4 0.00045 0.00026 -0.00056
S5 -0.00185 -0.00121 -0.00165
S6 -0.00004 -0.00091 0.00017
S7 -0.00128 -0.00647 0.00199
S8 -0.00085 -0.00137 0.00098
S9 -0.00012 0.00067 -0.00107
S10 0.00022 -0.00072 0.00041
S11 -0.02854 0.00337 0.00085
S12 -0.00076 0.00048 0.00011
Cl1 0.00329 -0.00133 0.00006
Cl2 -0.00053 -0.00094 0.00178
Cl3 -0.00215 0.00115 -0.00011
Cl4 0.00011 -0.00003 0.00273
Cl5 0.00134 0.00149 -0.00167
Cl6 0.00058 -0.00102 -0.00167
Cl7 -0.00176 0.00054 -0.00046
Cl8 0.00008 0.00004 -0.00241
Cl9 -0.00225 0.00189 -0.00020
Cl10 0.00123 -0.00097 -0.00035
Cl11 -0.00334 -0.00219 0.00076
Cl12 0.00119 0.00116 -0.00128
Ca1 -0.00021 0.00123 -0.00116
Ca2 -0.01245 -0.00718 0.00218
Ca3 -0.00008 0.00221 -0.00231
Ca4 -0.00049 -0.00096 0.00194
Ca5 0.00129 -0.00122 0.00064
Ca6 0.00427 0.00113 0.00209
Ca7 -0.00028 -0.00148 -0.00063
Ca8 -0.00102 -0.00440 0.00120
Ca9 -0.00204 0.00104 -0.00183
Ca10 -0.01202 0.01293 0.00290
Ca11 0.00059 0.00170 0.00000
Ca12 -0.01603 -0.01270 -0.01470

S1 moved by -0.00318 0.01466 0.00000
O1 -0.00585 0.00295 0.00436
O2 0.00025 -0.00076 -0.00175
O3 0.00345 0.00340 -0.00492
O4 0.00891 0.00467 0.01135
O5 -0.00249 0.00203 -0.00304
O6 -0.00048 -0.00287 -0.00046
O7 -0.00138 -0.00394 0.00382
O8 -0.00065 0.00197 -0.00215
O9 -0.00431 -0.00105 -0.00686
O10 -0.00092 0.00200 0.00172
O11 0.00165 0.00054 0.00068
O12 -0.00213 0.00083 -0.00067
Al1 -0.00316 -0.00096 0.00312
Al2 -0.00802 0.01651 -0.01433
Al3 -0.00021 -0.00278 0.00001
Al4 0.00172 -0.00723 -0.00328
Al5 0.00300 0.00157 -0.00591
Al6 0.00254 -0.00327 0.00244
Al7 0.00345 -0.00001 0.00149
Al8 0.00173 0.00022 0.00524
Al9 -0.00009 -0.00129 -0.00117
Al10 0.00111 -0.00349 0.00370
Al11 -0.00450 0.00109 -0.00327
Al12 0.00261 0.00259 0.00215
S1 0.00585 -0.07155 -0.00201
S2 0.00003 -0.00052 -0.00102
S3 0.00415 0.01586 -0.00156
S4 0.00036 0.00051 -0.00038
S5 -0.00090 0.00211 -0.00050
S6 -0.00005 -0.00135 0.00069
S7 0.00348 0.00839 -0.00064
S8 -0.00052 -0.00153 0.00031
S9 -0.00099 0.00312 -0.00204
S10 0.00029 -0.00018 0.00070
S11 -0.00760 -0.00374 -0.00065
S12 -0.00021 0.00018 0.00174
Cl1 0.00185 0.00032 0.00338
Cl2 -0.00061 -0.00106 0.00228
Cl3 -0.00211 0.00104 -0.00010
Cl4 0.00001 0.00037 0.00294
Cl5 0.00069 0.00230 -0.00437
Cl6 0.00065 0.00032 -0.00218
Cl7 -0.00172 0.00130 -0.00064
Cl8 0.00012 -0.00009 -0.00225
Cl9 0.00000 -0.00093 -0.00065
Cl10 0.00133 -0.00063 0.00022
Cl11 -0.00148 -0.00011 0.00209
Cl12 0.00122 0.00114 -0.00128
Ca1 -0.00019 0.00106 -0.00167
Ca2 0.00173 0.00612 -0.00075
Ca3 0.00033 0.00076 -0.00415
Ca4 -0.00073 -0.00182 0.00245
Ca5 0.00159 -0.00058 0.00064
Ca6 0.00103 -0.00432 0.00198
Ca7 -0.00052 -0.00068 -0.00067
Ca8 0.00088 -0.00460 0.00352
Ca9 -0.00215 0.00037 -0.00239
Ca10 -0.01261 0.02394 0.00755
Ca11 0.00058 0.00155 -0.00018
Ca12 0.00994 0.01022 0.00732

S1 moved by 0.00318 -0.01466 0.00000
O1 0.00005 -0.00202 -0.00136
O2 -0.00015 -0.00051 0.00159
O3 0.00316 0.00148 -0.00312
O4 -0.00469 -0.00096 -0.01177
O5 -0.00345 -0.00170 0.00070
O6 -0.00018 0.00114 0.00048
O7 -0.00147 0.00902 0.00138
O8 0.00021 -0.00325 -0.00140
O9 0.00395 0.00054 0.00696
O10 -0.00102 -0.00260 -0.00105
O11 0.00077 -0.00191 -0.00055
O12 -0.00128 0.00176 0.00094
Al1 -0.00263 0.00231 -0.00197
Al2 0.00317 -0.01713 0.01248
Al3 -0.00096 0.00105 -0.00001
Al4 0.00152 0.00500 0.00613
Al5 -0.00026 -0.00249 -0.00014
Al6 -0.00011 0.00186 0.00370
Al7 0.00379 -0.00390 -0.00203
Al8 0.00034 0.00599 -0.00369
Al9 0.00103 0.00342 -0.00072
Al10 0.00171 -0.00297 0.00001
Al11 0.00219 -0.00072 0.00121
Al12 -0.00136 -0.00236 0.00031
S1 -0.00754 0.07474 0.00374
S2 -0.00019 -0.00015 0.00077
S3 -0.00399 -0.01612 0.00191
S4 0.00039 -0.00017 -0.00042
S5 -0.00104 -0.00215 -0.00161
S6 0.00018 -0.00102 -0.00095
S7 -0.00531 -0.01158 0.00219
S8 -0.00047 -0.00058 0.00073
S9 0.00281 -0.00388 0.00124
S10 0.00020 -0.00103 0.00048
S11 0.00738 0.00381 0.00148
S12 -0.00088 0.00079 -0.00012
Cl1 0.00163 -0.00109 -0.00225
Cl2 -0.00052 -0.00096 0.00173
Cl3 -0.00227 0.00129 0.00023
Cl4 0.00014 -0.00037 0.00276
Cl5 0.00003 0.00008 0.00063
Cl6 0.00054 -0.00197 -0.00132
Cl7 -0.00164 -0.00003 -0.00047
Cl8 0.00010 0.00020 -0.00246
Cl9 0.00070 0.00217 0.00085
Cl10 0.00123 -0.00114 -0.00050
Cl11 -0.00044 -0.00175 -0.00018
Cl12 0.00128 0.00121 -0.00112
Ca1 -0.00024 0.00138 -0.00116
Ca2 -0.00279 -0.00824 0.00132
Ca3 -0.00025 0.00309 -0.00146
Ca4 -0.00031 -0.00012 0.00126
Ca5 0.00163 -0.00186 0.00076
Ca6 0.00544 0.00529 0.00257
Ca7 -0.00056 -0.00194 -0.00106
Ca8 -0.00324 0.00064 -0.00259
Ca9 -0.00230 0.00150 -0.00164
Ca10 0.01390 -0.02511 -0.00822
Ca11 0.00092 0.00182 -0.00013
Ca12 -0.00882 -0.00776 -0.00508

S1 moved by -0.00204 -0.00226 0.01469
O1 -0.00530 0.00575 0.00060
O2 -0.00048 -0.00429 -0.00053
O3 0.00384 0.00045 -0.00486
O4 0.00956 0.01385 0.01079
O5 -0.00313 -0.00002 -0.00261
O6 -0.00053 0.00003 -0.00078
O7 -0.01269 0.00055 0.02515
O8 -0.00077 -0.00038 -0.00337
O9 0.01080 -0.00646 0.00920
O10 -0.00109 0.00132 -0.00049
O11 0.00231 0.00164 -0.00076
O12 -0.00240 -0.00096 -0.00207
Al1 -0.00252 0.00674 -0.00352
Al2 0.02003 -0.00743 0.14928
Al3 -0.00015 -0.00084 0.00030
Al4 0.00251 -0.01132 0.00658
Al5 0.00645 -0.00771 -0.00662
Al6 0.00270 -0.00312 0.00748
Al7 0.00759 0.00608 -0.00394
Al8 0.00171 0.00539 0.00421
Al9 0.00035 -0.00029 -0.00084
Al10 0.00176 -0.00064 0.00538
Al11 -0.00587 -0.00215 -0.00481
Al12 -0.00484 -0.00016 0.00884
S1 -0.02679 0.00305 -0.21037
S2 -0.00009 -0.00085 0.00210
S3 -0.00024 -0.00237 -0.00589
S4 0.00037 0.00031 0.00039
S5 -0.00169 -0.00115 -0.00442
S6 -0.00058 0.00020 0.00205
S7 -0.00230 -0.00375 -0.00410
S8 -0.00138 -0.00206 0.00328
S9 -0.00002 0.00000 -0.00402
S10 0.00016 -0.00040 0.00127
S11 -0.00038 -0.00011 -0.01073
S12 0.00003 0.00070 0.00296
Cl1 0.00055 0.00454 0.00548
Cl2 -0.00074 -0.00138 0.00353
Cl3 -0.00263 0.00147 0.00178
Cl4 -0.00008 -0.00011 0.00401
Cl5 -0.00059 -0.00377 0.00348
Cl6 0.00050 -0.00099 -0.00166
Cl7 -0.00170 0.00018 -0.00072
Cl8 0.00005 -0.00031 -0.00116
Cl9 0.00199 -0.00031 0.00080
Cl10 0.00150 -0.00048 0.00136
Cl11 -0.00003 0.00076 0.00153
Cl12 0.00168 0.00136 0.00040
Ca1 -0.00020 0.00141 -0.00325
Ca2 -0.00547 -0.00378 0.01011
Ca3 0.00118 0.00073 -0.00602
Ca4 0.00007 0.00042 -0.00115
Ca5 0.00147 -0.00135 -0.00199
Ca6 0.00371 0.00058 0.00361
Ca7 -0.00051 -0.00144 -0.00339
Ca8 -0.00247 0.00269 0.00134
Ca9 -0.00198 0.00005 -0.00399
Ca10 -0.00099 0.00194 0.01071
Ca11 0.00075 0.00259 -0.00197
Ca12 0.00701 0.00564 0.01198

S1 moved by 0.00204 0.00226 -0.01469
O1 -0.00052 -0.00478 0.00234
O2 0.00057 0.00295 0.00033
O3 0.00278 0.00440 -0.00322
O4 -0.00527 -0.00990 -0.01108
O5 -0.00280 0.00036 0.00021
O6 -0.00015 -0.00175 0.00078
O7 0.00957 0.00448 -0.01932
O8 0.00032 -0.00089 -0.00023
O9 -0.01099 0.00579 -0.00898
O10 -0.00086 -0.00190 0.00114
O11 0.00014 -0.00297 0.00087
O12 -0.00103 0.00349 0.00230
Al1 -0.00326 -0.00529 0.00464
Al2 -0.02217 0.00664 -0.14006
Al3 -0.00102 -0.00089 -0.00028
Al4 0.00078 0.00897 -0.00364
Al5 -0.00363 0.00665 0.00056
Al6 -0.00027 0.00168 -0.00127
Al7 -0.00029 -0.00984 0.00337
Al8 0.00038 0.00083 -0.00252
Al9 0.00059 0.00239 -0.00103
Al10 0.00107 -0.00577 -0.00157
Al11 0.00350 0.00248 0.00271
Al12 0.00601 0.00042 -0.00627
S1 0.02352 -0.00095 0.19965
S2 -0.00007 0.00017 -0.00233
S3 0.00028 0.00169 0.00625
S4 0.00039 0.00003 -0.00119
S5 -0.00025 0.00114 0.00231
S6 0.00070 -0.00254 -0.00229
S7 0.00058 0.00080 0.00557
S8 0.00037 -0.00007 -0.00220
S9 0.00182 -0.00075 0.00315
S10 0.00033 -0.00082 -0.00009
S11 0.00012 0.00015 0.01149
S12 -0.00111 0.00028 -0.00133
Cl1 0.00294 -0.00539 -0.00440
Cl2 -0.00038 -0.00064 0.00049
Cl3 -0.00175 0.00086 -0.00163
Cl4 0.00023 0.00011 0.00170
Cl5 0.00133 0.00623 -0.00733
Cl6 0.00070 -0.00065 -0.00182
Cl7 -0.00166 0.00111 -0.00038
Cl8 0.00018 0.00040 -0.00355
Cl9 -0.00131 0.00155 -0.00060
Cl10 0.00106 -0.00128 -0.00164
Cl11 -0.00191 -0.00261 0.00040
Cl12 0.00083 0.00100 -0.00280
Ca1 -0.00023 0.00104 0.00041
Ca2 0.00454 0.00184 -0.00952
Ca3 -0.00112 0.00311 0.00037
Ca4 -0.00110 -0.00238 0.00483
Ca5 0.00175 -0.00109 0.00337
Ca6 0.00276 0.00037 0.00091
Ca7 -0.00057 -0.00119 0.00164
Ca8 0.00011 -0.00667 -0.00044
Ca9 -0.00246 0.00180 -0.00005
Ca10 0.00120 -0.00155 -0.01069
Ca11 0.00075 0.00080 0.00165
Ca12 -0.00602 -0.00344 -0.00970

S2 moved by 0.01500 0.00000 0.00000
O1 -0.00294 0.00022 0.00190
O2 0.00390 0.00516 0.01193
O3 0.00281 -0.00496 -0.01071
O4 0.00155 0.00197 -0.00051
O5 -0.00172 0.00065 -0.00114
O6 0.00089 -0.00090 0.00011
O7 -0.00098 0.00109 0.00418
O8 -0.00077 -0.00022 -0.00165
O9 -0.00448 0.00186 -0.00513
O10 -0.00091 -0.00085 0.00059
O11 0.00162 -0.00031 -0.00031
O12 0.00055 0.00168 0.00079
Al1 0.01296 0.00037 -0.00273
Al2 0.00018 -0.00060 -0.00151
Al3 0.00143 0.00159 -0.00129
Al4 0.00207 -0.00104 0.00137
Al5 0.00039 0.00052 -0.00381
Al6 0.00082 -0.00077 0.00288
Al7 -0.00240 -0.00097 -0.00390
Al8 0.00061 -0.00002 -0.00127
Al9 0.00014 0.00068 -0.00115
Al10 -0.00131 -0.00327 0.00370
Al11 -0.00175 -0.00023 0.00069
Al12 -0.00129 -0.00048 0.00244
S1 -0.00067 0.00122 -0.00008
S2 -0.08486 -0.01620 -0.00593
S3 0.00001 -0.00032 0.00025
S4 -0.00207 0.00085 -0.00054
S5 -0.00092 0.00006 -0.00096
S6 0.00108 -0.00222 0.00059
S7 -0.00062 -0.00138 0.00184
S8 0.02733 -0.00427 0.00001
S9 0.00105 -0.00037 -0.00117
S10 0.00127 0.00066 0.00138
S11 0.00011 0.00003 0.00029
S12 -0.00018 0.00516 0.00009
Cl1 0.00174 -0.00043 0.00065
Cl2 -0.00150 -0.00066 0.00114
Cl3 -0.00358 0.00149 0.00000
Cl4 0.00009 0.00025 0.00279
Cl5 0.00036 0.00117 -0.00175
Cl6 0.00058 -0.00076 -0.00171
Cl7 -0.00163 0.00071 -0.00044
Cl8 0.00319 -0.00137 -0.00177
Cl9 0.00034 0.00062 0.00013
Cl10 0.00140 -0.00080 -0.00020
Cl11 -0.00092 -0.00091 0.00091
Cl12 0.00372 0.00252 -0.00094
Ca1 -0.00014 0.00390 -0.00237
Ca2 -0.00065 -0.00114 0.00026
Ca3 -0.00011 0.00173 -0.00269
Ca4 -0.00062 -0.00119 0.00153
Ca5 0.01262 -0.01299 -0.00223
Ca6 0.00296 0.00037 0.00221
Ca7 0.02015 0.01374 0.01654
Ca8 -0.00113 -0.00204 0.00034
Ca9 -0.00321 0.00023 -0.00183
Ca10 0.00035 0.00023 0.00008
Ca11 0.01256 0.00951 -0.00296
Ca12 0.00052 0.00143 0.00104

S2 moved by -0.01500 0.00000 0.00000
O1 -0.00284 0.00069 0.00106
O2 -0.00373 -0.00648 -0.01219
O3 0.00371 0.00986 0.00267
O4 0.00264 0.00177 0.00004
O5 -0.00422 -0.00031 -0.00122
O6 -0.00157 -0.00083 -0.00010
O7 -0.00190 0.00396 0.00113
O8 0.00033 -0.00105 -0.00191
O9 0.00403 -0.00249 0.00535
O10 -0.00105 0.00027 0.00007
O11 0.00081 -0.00105 0.00043
O12 -0.00397 0.00087 -0.00054
Al1 -0.01882 0.00120 0.00490
Al2 -0.00487 -0.00018 0.00059
Al3 -0.00260 -0.00337 0.00129
Al4 0.00120 -0.00120 0.00149
Al5 0.00236 -0.00150 -0.00223
Al6 0.00160 -0.00066 0.00327
Al7 0.00961 -0.00286 0.00341
Al8 0.00146 0.00620 0.00283
Al9 0.00081 0.00144 -0.00071
Al10 0.00418 -0.00316 0.00003
Al11 -0.00058 0.00059 -0.00276
Al12 0.00259 0.00075 0.00001
S1 0.00000 0.00113 0.00001
S2 0.08532 0.01464 0.00314
S3 0.00005 -0.00029 0.00012
S4 0.00285 -0.00041 -0.00028
S5 -0.00102 -0.00009 -0.00115
S6 -0.00096 -0.00014 -0.00085
S7 -0.00113 -0.00167 -0.00029
S8 -0.02869 0.00224 0.00101
S9 0.00076 -0.00038 0.00036
S10 -0.00078 -0.00189 -0.00023
S11 -0.00030 -0.00002 0.00054
S12 -0.00095 -0.00421 0.00151
Cl1 0.00175 -0.00034 0.00050
Cl2 0.00038 -0.00136 0.00286
Cl3 -0.00083 0.00087 0.00015
Cl4 0.00006 -0.00024 0.00291
Cl5 0.00035 0.00120 -0.00196
Cl6 0.00062 -0.00088 -0.00178
Cl7 -0.00173 0.00058 -0.00065
Cl8 -0.00294 0.00145 -0.00292
Cl9 0.00036 0.00063 0.00007
Cl10 0.00117 -0.00098 -0.00009
Cl11 -0.00102 -0.00095 0.00101
Cl12 -0.00119 -0.00014 -0.00146
Ca1 -0.00026 -0.00141 -0.00045
Ca2 -0.00062 -0.00106 0.00040
Ca3 0.00017 0.00211 -0.00295
Ca4 -0.00041 -0.00077 0.00215
Ca5 -0.00955 0.01105 0.00385
Ca6 0.00352 0.00059 0.00233
Ca7 -0.02045 -0.01565 -0.01738
Ca8 -0.00122 -0.00194 0.00058
Ca9 -0.00124 0.00162 -0.00218
Ca10 -0.00014 0.00015 -0.00012
Ca11 -0.01179 -0.00680 0.00305
Ca12 0.00068 0.00091 0.00129

S2 moved by -0.00318 0.01466 0.00000
O1 -0.00273 0.00163 0.00050
O2 0.00520 -0.00317 0.00490
O3 -0.00210 0.01044 0.00873
O4 0.00159 0.00265 -0.00170
O5 -0.00357 0.00064 -0.00058
O6 0.00014 -0.00134 -0.00134
O7 -0.00245 0.00204 0.00114
O8 0.00095 0.00103 -0.00010
O9 0.00176 -0.00297 -0.00499
O10 -0.00184 0.00252 0.00138
O11 0.00156 0.00179 -0.00117
O12 -0.00220 -0.00103 -0.00029
Al1 -0.00690 0.02131 0.03396
Al2 -0.00216 -0.00031 0.00191
Al3 -0.00094 -0.00628 -0.00308
Al4 0.00164 -0.00326 0.00146
Al5 0.00131 -0.00088 -0.00173
Al6 0.00067 -0.00283 0.00307
Al7 0.00333 0.00281 0.00280
Al8 0.00021 0.00218 -0.00122
Al9 0.00141 -0.00177 -0.00144
Al10 0.00512 -0.00138 -0.00171
Al11 -0.00180 -0.00135 0.00405
Al12 -0.00033 0.00176 0.00215
S1 -0.00040 0.00096 -0.00058
S2 0.00354 -0.08565 -0.06045
S3 0.00006 0.00009 0.00026
S4 0.00373 0.01496 -0.00131
S5 -0.00092 0.00042 -0.00088
S6 -0.00159 0.00233 -0.00174
S7 -0.00074 -0.00169 0.00167
S8 -0.00795 -0.00478 -0.00090
S9 0.00080 -0.00062 0.00142
S10 0.00016 0.00148 0.00102
S11 0.00011 -0.00033 -0.00008
S12 0.00422 0.01096 -0.00050
Cl1 0.00182 -0.00049 0.00050
Cl2 0.00000 -0.00027 -0.00043
Cl3 -0.00234 0.00252 0.00337
Cl4 0.00014 0.00119 0.00236
Cl5 0.00028 0.00110 -0.00146
Cl6 0.00053 -0.00044 -0.00155
Cl7 -0.00161 0.00094 -0.00006
Cl8 -0.00047 -0.00168 -0.00338
Cl9 0.00038 0.00051 0.00023
Cl10 0.00121 -0.00023 -0.00023
Cl11 -0.00102 -0.00100 0.00101
Cl12 0.00099 0.00224 0.00007
Ca1 0.00198 -0.00181 0.00217
Ca2 -0.00069 -0.00126 0.00017
Ca3 -0.00012 0.00116 -0.00244
Ca4 -0.00014 -0.00228 0.00020
Ca5 -0.01162 0.02265 0.00866
Ca6 0.00346 -0.00017 0.00172
Ca7 0.00927 0.00746 0.00616
Ca8 -0.00118 -0.00218 0.00006
Ca9 -0.00461 -0.00397 -0.00210
Ca10 0.00006 0.00102 -0.00007
Ca11 0.00427 0.01077 -0.00084
Ca12 0.00051 0.00184 0.00123

S2 moved by 0.00318 -0.01466 0.00000
O1 -0.00305 -0.00072 0.00244
O2 -0.00504 0.00197 -0.00501
O3 0.00876 -0.00558 -0.01694
O4 0.00260 0.00109 0.00121
O5 -0.00236 -0.00030 -0.00179
O6 -0.00083 -0.00042 0.00135
O7 -0.00044 0.00298 0.00416
O8 -0.00140 -0.00229 -0.00347
O9 -0.00213 0.00232 0.00516
O10 -0.00011 -0.00310 -0.00072
O11 0.00087 -0.00314 0.00127
O12 -0.00122 0.00359 0.00057
Al1 0.00097 -0.01944 -0.03265
Al2 -0.00252 -0.00046 -0.00281
Al3 -0.00024 0.00450 0.00310
Al4 0.00163 0.00101 0.00142
Al5 0.00145 -0.00006 -0.00428
Al6 0.00175 0.00139 0.00310
Al7 0.00388 -0.00663 -0.00337
Al8 0.00186 0.00398 0.00277
Al9 -0.00046 0.00387 -0.00043
Al10 -0.00228 -0.00508 0.00544
Al11 -0.00053 0.00172 -0.00609
Al12 0.00162 -0.00148 0.00026
S1 -0.00028 0.00140 0.00051
S2 -0.00242 0.08335 0.05934
S3 0.00001 -0.00069 0.00010
S4 -0.00304 -0.01491 0.00050
S5 -0.00101 -0.00045 -0.00124
S6 0.00170 -0.00469 0.00146
S7 -0.00101 -0.00135 -0.00011
S8 0.00697 0.00260 0.00191
S9 0.00101 -0.00013 -0.00224
S10 0.00033 -0.00268 0.00016
S11 -0.00029 0.00033 0.00090
S12 -0.00523 -0.00981 0.00211
Cl1 0.00167 -0.00028 0.00064
Cl2 -0.00112 -0.00174 0.00444
Cl3 -0.00203 -0.00017 -0.00320
Cl4 0.00001 -0.00118 0.00335
Cl5 0.00042 0.00127 -0.00226
Cl6 0.00067 -0.00120 -0.00193
Cl7 -0.00175 0.00034 -0.00104
Cl8 0.00070 0.00178 -0.00132
Cl9 0.00032 0.00074 -0.00003
Cl10 0.00135 -0.00153 -0.00005
Cl11 -0.00093 -0.00086 0.00091
Cl12 0.00148 0.00011 -0.00246
Ca1 -0.00240 0.00425 -0.00501
Ca2 -0.00057 -0.00094 0.00050
Ca3 0.00019 0.00267 -0.00319
Ca4 -0.00089 0.00032 0.00348
Ca5 0.01381 -0.02365 -0.00665
Ca6 0.00301 0.00112 0.00282
Ca7 -0.01029 -0.01019 -0.00781
Ca8 -0.00117 -0.00179 0.00086
Ca9 0.00017 0.00582 -0.00194
Ca10 0.00015 -0.00064 0.00004
Ca11 -0.00300 -0.00743 0.00063
Ca12 0.00069 0.00051 0.00110

S2 moved by -0.00204 -0.00226 0.01469
O1 -0.00264 0.00003 0.00052
O2 0.01112 0.00691 0.01095
O3 -0.00125 0.01641 0.00392
O4 0.00222 -0.00105 -0.00085
O5 -0.00286 0.00257 -0.00187
O6 -0.00163 -0.00359 -0.00190
O7 0.00224 -0.00074 0.00204
O8 0.00012 0.00211 -0.00227
O9 -0.00375 -0.00930 0.02107
O10 -0.00137 0.00126 -0.00099
O11 0.00144 -0.00058 -0.00150
O12 -0.00367 0.00064 -0.00055
Al1 -0.00913 0.02754 0.14128
Al2 -0.00716 0.00666 -0.00508
Al3 -0.00310 -0.00829 0.00531
Al4 0.00114 -0.00045 0.00133
Al5 0.00103 0.00280 0.00077
Al6 0.00063 -0.00160 0.00330
Al7 -0.00516 0.00119 0.00463
Al8 -0.00033 -0.00244 -0.00298
Al9 0.00115 -0.00067 0.00304
Al10 0.00536 -0.00450 -0.00205
Al11 -0.00046 0.00334 0.00252
Al12 0.00821 0.00374 -0.00202
S1 0.00038 0.00046 0.00223
S2 0.00939 -0.04396 -0.19823
S3 0.00010 -0.00031 0.00098
S4 0.00082 -0.00104 -0.00637
S5 -0.00098 0.00024 -0.00038
S6 -0.00076 -0.00101 -0.00347
S7 -0.00039 -0.00117 0.00305
S8 -0.00146 -0.00159 -0.01015
S9 0.00055 0.00013 0.00213
S10 -0.00041 -0.00176 -0.00287
S11 -0.00119 -0.00063 0.00290
S12 -0.00136 -0.00136 -0.00419
Cl1 0.00130 -0.00008 0.00229
Cl2 -0.00183 -0.00639 0.00786
Cl3 -0.00347 0.00630 0.00539
Cl4 0.00000 -0.00016 0.00291
Cl5 0.00016 0.00083 -0.00037
Cl6 0.00046 -0.00093 -0.00058
Cl7 -0.00146 0.00104 0.00092
Cl8 0.00188 -0.00095 -0.00167
Cl9 0.00033 0.00029 0.00127
Cl10 0.00125 -0.00133 -0.00036
Cl11 -0.00056 -0.00078 0.00258
Cl12 0.00223 0.00287 -0.00059
Ca1 -0.00149 0.00590 -0.00013
Ca2 -0.00061 -0.00026 -0.00144
Ca3 0.00062 0.00339 -0.00581
Ca4 0.00061 -0.00218 -0.00132
Ca5 0.00102 -0.00005 0.01014
Ca6 0.00344 -0.00040 0.00033
Ca7 0.00729 0.00432 0.01043
Ca8 -0.00118 -0.00183 -0.00134
Ca9 -0.00196 0.00077 -0.00073
Ca10 0.00000 0.00012 -0.00268
Ca11 -0.00544 -0.00154 0.00992
Ca12 0.00057 0.00106 -0.00131

S2 moved by 0.00204 0.00226 -0.01469
O1 -0.00315 0.00088 0.00246
O2 -0.01119 -0.00833 -0.01131
O3 0.00792 -0.01173 -0.01206
O4 0.00197 0.00485 0.00041
O5 -0.00308 -0.00227 -0.00048
O6 0.00097 0.00190 0.00197
O7 -0.00520 0.00583 0.00331
O8 -0.00056 -0.00342 -0.00129
O9 0.00345 0.00889 -0.02147
O10 -0.00057 -0.00188 0.00167
O11 0.00098 -0.00079 0.00166
O12 0.00029 0.00192 0.00084
Al1 0.00344 -0.02933 -0.14977
Al2 0.00258 -0.00757 0.00422
Al3 0.00195 0.00662 -0.00537
Al4 0.00214 -0.00180 0.00153
Al5 0.00173 -0.00380 -0.00689
Al6 0.00180 0.00019 0.00283
Al7 0.01252 -0.00508 -0.00530
Al8 0.00242 0.00869 0.00458
Al9 -0.00021 0.00282 -0.00497
Al10 -0.00255 -0.00191 0.00581
Al11 -0.00187 -0.00302 -0.00471
Al12 -0.00707 -0.00353 0.00447
S1 -0.00107 0.00191 -0.00233
S2 -0.00964 0.04684 0.20807
S3 -0.00004 -0.00029 -0.00061
S4 -0.00005 0.00145 0.00559
S5 -0.00096 -0.00027 -0.00173
S6 0.00089 -0.00136 0.00325
S7 -0.00137 -0.00188 -0.00152
S8 0.00059 -0.00055 0.01126
S9 0.00126 -0.00090 -0.00297
S10 0.00090 0.00053 0.00405
S11 0.00103 0.00065 -0.00211
S12 0.00023 0.00223 0.00586
Cl1 0.00220 -0.00069 -0.00116
Cl2 0.00067 0.00428 -0.00371
Cl3 -0.00091 -0.00388 -0.00517
Cl4 0.00015 0.00015 0.00278
Cl5 0.00055 0.00154 -0.00336
Cl6 0.00074 -0.00072 -0.00292
Cl7 -0.00190 0.00024 -0.00203
Cl8 -0.00164 0.00106 -0.00304
Cl9 0.00037 0.00096 -0.00108
Cl10 0.00131 -0.00045 0.00007
Cl11 -0.00139 -0.00108 -0.00067
Cl12 0.00027 -0.00053 -0.00183
Ca1 0.00106 -0.00346 -0.00267
Ca2 -0.00065 -0.00196 0.00212
Ca3 -0.00055 0.00046 0.00021
Ca4 -0.00164 0.00023 0.00505
Ca5 0.00221 -0.00241 -0.00876
Ca6 0.00303 0.00137 0.00423
Ca7 -0.00817 -0.00679 -0.01216
Ca8 -0.00118 -0.00215 0.00227
Ca9 -0.00247 0.00112 -0.00328
Ca10 0.00021 0.00027 0.00267
Ca11 0.00663 0.00466 -0.01018
Ca12 0.00064 0.00129 0.00366

S3 moved by 0.01500 0.00000 0.00000
O1 0.00722 0.00652 -0.01064
O2 0.00017 -0.00053 0.00023
O3 0.00317 0.00239 -0.00388
O4 -0.00082 -0.00210 0.00358
O5 -0.00278 0.00052 -0.00069
O6 0.00100 -0.00015 0.00021
O7 -0.00191 0.00320 0.00248
O8 0.00120 -0.00188 -0.00155
O9 -0.00037 -0.00059 -0.00002
O10 -0.00605 0.00009 0.00088
O11 0.00288 -0.00097 0.00093
O12 -0.00186 0.00114 0.00027
Al1 -0.00290 0.00070 0.00038
Al2 -0.00068 0.00061 0.00089
Al3 0.00002 -0.00016 0.00098
Al4 0.01994 0.00375 -0.01577
Al5 0.00093 -0.00408 -0.00051
Al6 -0.00627 0.00181 0.00071
Al7 0.00347 -0.00236 -0.00044
Al8 0.00014 0.00353 -0.00016
Al9 0.00073 0.00057 -0.00287
Al10 0.00198 -0.00400 0.00192
Al11 -0.00261 0.00077 -0.00253
Al12 0.00057 0.00016 0.00014
S1 -0.00279 0.00486 -0.00007
S2 -0.00010 -0.00031 -0.00005
S3 -0.08301 -0.00324 0.02089
S4 0.00030 0.00011 -0.00039
S5 0.02669 0.00067 0.00003
S6 -0.00014 -0.00098 -0.00137
S7 -0.00006 -0.00068 0.00138
S8 -0.00048 -0.00094 0.00054
S9 -0.00183 -0.00190 -0.00103
S10 0.00016 -0.00064 0.00068
S11 0.00041 -0.00144 0.00148
S12 -0.00044 0.00046 0.00110
Cl1 0.00178 -0.00038 0.00054
Cl2 -0.00057 -0.00102 0.00197
Cl3 -0.00222 0.00116 0.00003
Cl4 0.00002 -0.00006 0.00288
Cl5 -0.00142 0.00151 -0.00242
Cl6 -0.00026 -0.00175 -0.00077
Cl7 -0.00034 0.00003 -0.00112
Cl8 0.00011 0.00006 -0.00238
Cl9 0.00294 0.00201 -0.00040
Cl10 0.00131 -0.00091 -0.00016
Cl11 -0.00133 -0.00071 0.00065
Cl12 0.00128 0.00124 -0.00129
Ca1 -0.00017 0.00128 -0.00140
Ca2 0.01648 -0.01828 -0.00853
Ca3 0.00006 0.00228 -0.00274
Ca4 -0.00021 -0.00118 0.00210
Ca5 0.00183 -0.00144 0.00077
Ca6 0.01085 0.00814 -0.00026
Ca7 -0.00060 -0.00133 -0.00087
Ca8 0.01589 0.00099 0.01654
Ca9 -0.00250 0.00107 -0.00193
Ca10 0.00041 0.00007 -0.00006
Ca11 0.00073 0.00168 -0.00014
Ca12 0.00004 0.00066 0.00125

S3 moved by -0.01500 0.00000 0.00000
O1 -0.01302 -0.00571 0.01378
O2 -0.00005 -0.00075 -0.00040
O3 0.00344 0.00247 -0.00418
O4 0.00493 0.00595 -0.00415
O5 -0.00317 -0.00019 -0.00166
O6 -0.00169 -0.00158 -0.00018
O7 -0.00097 0.00186 0.00284
O8 -0.00164 0.00062 -0.00198
O9 0.00000 0.00003 0.00009
O10 0.00410 -0.00075 -0.00037
O11 -0.00047 -0.00040 -0.00078
O12 -0.00157 0.00141 0.00000
Al1 -0.00290 0.00068 0.00078
Al2 -0.00398 -0.00149 -0.00177
Al3 -0.00125 -0.00154 -0.00097
Al4 -0.01640 -0.00579 0.01796
Al5 0.00181 0.00311 -0.00553
Al6 0.00873 -0.00321 0.00536
Al7 0.00378 -0.00151 -0.00011
Al8 0.00194 0.00267 0.00173
Al9 0.00027 0.00157 0.00099
Al10 0.00088 -0.00243 0.00184
Al11 0.00034 -0.00041 0.00047
Al12 0.00068 0.00011 0.00228
S1 0.00215 -0.00240 0.00003
S2 -0.00006 -0.00036 -0.00020
S3 0.08242 0.00305 -0.01805
S4 0.00047 0.00023 -0.00042
S5 -0.02834 -0.00067 -0.00214
S6 0.00027 -0.00139 0.00112
S7 -0.00169 -0.00235 0.00017
S8 -0.00052 -0.00118 0.00051
S9 0.00366 0.00102 0.00019
S10 0.00032 -0.00058 0.00048
S11 -0.00059 0.00144 -0.00065
S12 -0.00066 0.00052 0.00050
Cl1 0.00172 -0.00039 0.00060
Cl2 -0.00055 -0.00099 0.00203
Cl3 -0.00215 0.00117 0.00009
Cl4 0.00013 0.00006 0.00282
Cl5 0.00214 0.00085 -0.00129
Cl6 0.00146 0.00014 -0.00275
Cl7 -0.00303 0.00125 0.00001
Cl8 0.00011 0.00004 -0.00233
Cl9 -0.00224 -0.00079 0.00061
Cl10 0.00125 -0.00086 -0.00013
Cl11 -0.00062 -0.00114 0.00127
Cl12 0.00122 0.00111 -0.00112
Ca1 -0.00026 0.00117 -0.00142
Ca2 -0.01717 0.01525 0.00865
Ca3 0.00001 0.00154 -0.00287
Ca4 -0.00083 -0.00076 0.00164
Ca5 0.00139 -0.00100 0.00064
Ca6 -0.00418 -0.00677 0.00456
Ca7 -0.00048 -0.00129 -0.00086
Ca8 -0.01892 -0.00510 -0.01655
Ca9 -0.00194 0.00079 -0.00209
Ca10 -0.00019 0.00031 0.00001
Ca11 0.00076 0.00170 -0.00016
Ca12 0.00114 0.00168 0.00106

S3 moved by -0.00318 0.01466 0.00000
O1 0.00114 -0.00340 -0.00121
O2 0.00003 0.00050 0.00043
O3 0.00267 0.00294 -0.00223
O4 -0.00039 0.00674 -0.01068
O5 -0.00202 0.00011 -0.00050
O6 -0.00102 -0.00064 -0.00054
O7 -0.00013 0.00380 0.00105
O8 -0.00130 -0.00106 -0.00114
O9 -0.00148 0.00270 -0.00099
O10 0.00034 -0.00122 0.00682
O11 0.00111 -0.00259 0.00007
O12 -0.00038 0.00377 0.00130
Al1 -0.00243 -0.00141 0.00011
Al2 -0.00250 -0.00431 0.00337
Al3 0.00060 -0.00099 -0.00199
Al4 0.00286 0.01935 -0.03033
Al5 0.00070 -0.00054 -0.00158
Al6 0.00241 0.00242 0.00155
Al7 0.00295 -0.00375 -0.00009
Al8 0.00149 0.00247 0.00049
Al9 -0.00129 0.00229 -0.00199
Al10 -0.00148 -0.00369 -0.00284
Al11 0.00215 0.00176 0.00177
Al12 0.00104 -0.00298 0.00191
S1 0.00053 0.01632 0.00047
S2 -0.00009 0.00005 -0.00009
S3 0.01363 -0.08611 0.02738
S4 0.00015 0.00009 0.00009
S5 -0.00624 -0.00457 -0.00123
S6 0.00014 -0.00148 -0.00088
S7 0.00023 0.00098 0.00084
S8 -0.00043 -0.00069 0.00049
S9 -0.00020 0.01923 0.00456
S10 0.00054 -0.00067 0.00107
S11 -0.00077 0.00289 -0.00068
S12 -0.00091 0.00032 -0.00020
Cl1 0.00127 0.00032 0.00091
Cl2 -0.00056 -0.00083 0.00196
Cl3 -0.00213 0.00108 -0.00005
Cl4 0.00018 0.00000 0.00258
Cl5 0.00079 0.00006 0.00065
Cl6 0.00025 0.00002 -0.00503
Cl7 -0.00129 -0.00025 -0.00132
Cl8 0.00011 0.00024 -0.00232
Cl9 -0.00140 -0.00005 0.00099
Cl10 0.00123 -0.00088 -0.00027
Cl11 -0.00093 0.00022 0.00076
Cl12 0.00119 0.00105 -0.00136
Ca1 -0.00024 0.00101 -0.00151
Ca2 -0.01860 0.02292 0.01009
Ca3 0.00032 0.00097 -0.00237
Ca4 -0.00053 0.00048 0.00236
Ca5 0.00150 -0.00149 0.00103
Ca6 0.00791 0.00950 -0.00065
Ca7 -0.00049 -0.00156 -0.00078
Ca8 -0.00024 0.00131 0.00104
Ca9 -0.00220 0.00163 -0.00171
Ca10 0.00257 -0.00436 0.00098
Ca11 0.00078 0.00133 -0.00023
Ca12 -0.00113 -0.00134 -0.00034

S3 moved by 0.00318 -0.01466 0.00000
O1 -0.00685 0.00440 0.00406
O2 0.00008 -0.00179 -0.00059
O3 0.00393 0.00190 -0.00581
O4 0.00458 -0.00297 0.01033
O5 -0.00392 0.00019 -0.00186
O6 0.00037 -0.00106 0.00057
O7 -0.00277 0.00127 0.00429
O8 0.00086 -0.00024 -0.00242
O9 0.00110 -0.00326 0.00109
O10 -0.00228 0.00058 -0.00622
O11 0.00132 0.00124 0.00005
O12 -0.00302 -0.00121 -0.00100
Al1 -0.00335 0.00280 0.00102
Al2 -0.00214 0.00344 -0.00428
Al3 -0.00180 -0.00070 0.00202
Al4 0.00041 -0.02107 0.03285
Al5 0.00205 -0.00050 -0.00444
Al6 -0.00003 -0.00381 0.00462
Al7 0.00430 -0.00011 -0.00048
Al8 0.00059 0.00377 0.00107
Al9 0.00227 -0.00014 0.00013
Al10 0.00430 -0.00268 0.00655
Al11 -0.00448 -0.00144 -0.00384
Al12 0.00018 0.00321 0.00049
S1 -0.00125 -0.01428 -0.00054
S2 -0.00007 -0.00072 -0.00015
S3 -0.01525 0.08534 -0.02588
S4 0.00061 0.00025 -0.00090
S5 0.00425 0.00452 -0.00085
S6 -0.00002 -0.00088 0.00061
S7 -0.00199 -0.00405 0.00072
S8 -0.00056 -0.00142 0.00057
S9 0.00200 -0.01952 -0.00525
S10 -0.00005 -0.00055 0.00009
S11 0.00060 -0.00287 0.00151
S12 -0.00018 0.00066 0.00182
Cl1 0.00223 -0.00110 0.00022
Cl2 -0.00056 -0.00119 0.00205
Cl3 -0.00225 0.00125 0.00018
Cl4 -0.00003 0.00000 0.00312
Cl5 -0.00010 0.00230 -0.00438
Cl6 0.00093 -0.00165 0.00150
Cl7 -0.00205 0.00153 0.00020
Cl8 0.00011 -0.00014 -0.00240
Cl9 0.00214 0.00131 -0.00080
Cl10 0.00133 -0.00089 -0.00002
Cl11 -0.00102 -0.00208 0.00116
Cl12 0.00131 0.00130 -0.00105
Ca1 -0.00018 0.00144 -0.00131
Ca2 0.01851 -0.02608 -0.01018
Ca3 -0.00025 0.00287 -0.00324
Ca4 -0.00050 -0.00242 0.00136
Ca5 0.00172 -0.00096 0.00038
Ca6 -0.00105 -0.00823 0.00495
Ca7 -0.00059 -0.00107 -0.00095
Ca8 -0.00193 -0.00524 -0.00002
Ca9 -0.00224 0.00023 -0.00231
Ca10 -0.00236 0.00476 -0.00099
Ca11 0.00071 0.00205 -0.00008
Ca12 0.00233 0.00369 0.00269

S3 moved by -0.00204 -0.00226 0.01469
O1 -0.02059 -0.00711 0.01489
O2 -0.00016 -0.00062 -0.00100
O3 0.00309 0.00507 -0.00511
O4 0.00704 -0.01266 0.01169
O5 -0.00178 0.00304 -0.00314
O6 -0.00047 -0.00381 -0.00041
O7 -0.00219 -0.00091 0.00259
O8 -0.00315 0.00269 -0.00354
O9 0.00053 -0.00268 -0.00121
O10 -0.00028 0.00995 0.01917
O11 0.00338 0.00048 0.00000
O12 -0.00227 0.00081 -0.00148
Al1 -0.00248 0.00067 0.00029
Al2 -0.00077 0.00886 0.00449
Al3 0.00491 -0.00769 -0.00339
Al4 -0.01884 -0.03805 0.14985
Al5 0.00282 0.00585 -0.00773
Al6 0.00915 -0.00599 0.01057
Al7 0.00425 -0.00044 -0.00035
Al8 0.00117 0.00057 0.00513
Al9 -0.00659 -0.00361 -0.00467
Al10 0.00195 -0.00592 0.00552
Al11 -0.00659 0.00101 -0.00649
Al12 -0.00009 0.00276 0.00530
S1 -0.00052 -0.00357 -0.00656
S2 -0.00001 -0.00030 0.00068
S3 0.03191 0.04588 -0.22173
S4 -0.00024 0.00097 0.00169
S5 -0.00475 0.00039 -0.01284
S6 -0.00003 -0.00180 0.00335
S7 -0.00230 -0.00245 -0.00215
S8 -0.00069 -0.00137 0.00128
S9 0.00097 0.00071 -0.00590
S10 0.00106 0.00054 0.00317
S11 -0.00016 0.00088 -0.00317
S12 0.00001 -0.00013 0.00363
Cl1 0.00192 -0.00064 -0.00010
Cl2 -0.00071 -0.00129 0.00340
Cl3 -0.00280 0.00161 0.00219
Cl4 -0.00022 -0.00084 0.00475
Cl5 -0.00062 0.00513 0.00614
Cl6 0.00151 -0.00547 0.00558
Cl7 -0.00191 0.00008 0.00039
Cl8 0.00005 0.00025 -0.00146
Cl9 0.00061 0.00355 -0.00012
Cl10 0.00166 -0.00100 0.00157
Cl11 -0.00095 -0.00204 0.00046
Cl12 0.00179 0.00124 0.00098
Ca1 0.00004 0.00131 -0.00391
Ca2 -0.00733 0.00394 0.01362
Ca3 -0.00022 0.00435 -0.00543
Ca4 0.00054 -0.00037 -0.00385
Ca5 0.00158 -0.00021 -0.00180
Ca6 0.00019 -0.00275 0.01175
Ca7 -0.00066 -0.00114 -0.00317
Ca8 0.00829 -0.00135 0.01814
Ca9 -0.00215 0.00069 -0.00478
Ca10 -0.00047 0.00121 0.00133
Ca11 0.00067 0.00103 -0.00179
Ca12 0.00193 0.00070 0.00368

S3 moved by 0.00204 0.00226 -0.01469
O1 0.01449 0.00788 -0.01170
O2 0.00026 -0.00067 0.00081
O3 0.00353 -0.00016 -0.00298
O4 -0.00277 0.01615 -0.01194
O5 -0.00414 -0.00267 0.00073
O6 -0.00020 0.00204 0.00042
O7 -0.00071 0.00592 0.00271
O8 0.00266 -0.00393 -0.00006
O9 -0.00089 0.00208 0.00124
O10 -0.00167 -0.01037 -0.01812
O11 -0.00090 -0.00182 0.00012
O12 -0.00116 0.00173 0.00171
Al1 -0.00331 0.00071 0.00088
Al2 -0.00385 -0.00956 -0.00524
Al3 -0.00601 0.00587 0.00338
Al4 0.02057 0.03286 -0.13595
Al5 -0.00006 -0.00676 0.00165
Al6 -0.00663 0.00451 -0.00424
Al7 0.00301 -0.00340 -0.00018
Al8 0.00091 0.00562 -0.00349
Al9 0.00744 0.00567 0.00276
Al10 0.00091 -0.00055 -0.00169
Al11 0.00420 -0.00064 0.00437
Al12 0.00133 -0.00246 -0.00280
S1 -0.00016 0.00604 0.00640
S2 -0.00015 -0.00037 -0.00092
S3 -0.02982 -0.04329 0.21112
S4 0.00099 -0.00061 -0.00248
S5 0.00271 -0.00043 0.01068
S6 0.00016 -0.00057 -0.00358
S7 0.00055 -0.00059 0.00369
S8 -0.00030 -0.00075 -0.00023
S9 0.00085 -0.00161 0.00499
S10 -0.00056 -0.00174 -0.00197
S11 -0.00002 -0.00087 0.00396
S12 -0.00109 0.00110 -0.00199
Cl1 0.00157 -0.00012 0.00126
Cl2 -0.00041 -0.00072 0.00063
Cl3 -0.00158 0.00072 -0.00204
Cl4 0.00038 0.00084 0.00096
Cl5 0.00133 -0.00287 -0.00999
Cl6 -0.00036 0.00389 -0.00921
Cl7 -0.00143 0.00121 -0.00149
Cl8 0.00017 -0.00015 -0.00324
Cl9 0.00008 -0.00231 0.00034
Cl10 0.00091 -0.00077 -0.00185
Cl11 -0.00099 0.00018 0.00147
Cl12 0.00071 0.00111 -0.00337
Ca1 -0.00046 0.00113 0.00106
Ca2 0.00623 -0.00634 -0.01294
Ca3 0.00028 -0.00051 -0.00022
Ca4 -0.00158 -0.00158 0.00754
Ca5 0.00164 -0.00222 0.00319
Ca6 0.00657 0.00410 -0.00734
Ca7 -0.00042 -0.00148 0.00142
Ca8 -0.01129 -0.00275 -0.01770
Ca9 -0.00229 0.00117 0.00074
Ca10 0.00069 -0.00084 -0.00138
Ca11 0.00082 0.00234 0.00148
Ca12 -0.00074 0.00163 -0.00136

S4 moved by 0.01500 0.00000 0.00000
O1 -0.00351 0.00033 0.00167
O2 -0.00058 -0.00191 0.00143
O3 0.00649 0.01103 -0.01429
O4 0.00230 0.00124 0.00003
O5 -0.00131 0.00030 -0.00111
O6 -0.00047 -0.00079 0.00021
O7 -0.00155 0.00234 0.00300
O8 -0.00174 -0.00023 0.00506
O9 -0.00055 0.00042 -0.00004
O10 0.00421 -0.00411 -0.00627
O11 0.00238 -0.00072 0.00050
O12 -0.00057 0.00212 0.00039
Al1 0.00114 -0.00215 -0.00016
Al2 -0.00188 -0.00036 -0.00050
Al3 0.02540 0.00018 -0.04132
Al4 0.00288 0.00156 0.00321
Al5 0.00112 -0.00061 -0.00340
Al6 0.00094 -0.00204 0.00220
Al7 0.00301 -0.00148 -0.00142
Al8 0.00017 0.00385 -0.00074
Al9 -0.00431 0.00043 -0.00341
Al10 -0.00193 -0.00362 0.00398
Al11 -0.00153 0.00028 -0.00206
Al12 0.00037 -0.00040 0.00115
S1 -0.00041 0.00115 -0.00006
S2 -0.00256 0.00254 0.00041
S3 -0.00005 -0.00055 -0.00049
S4 -0.09341 -0.00014 0.04443
S5 -0.00080 0.00016 -0.00078
S6 -0.00281 -0.00178 -0.00031
S7 -0.00075 -0.00160 0.00099
S8 0.00009 -0.00249 0.00158
S9 0.00097 -0.00042 -0.00164
S10 0.02734 -0.00066 0.00155
S11 -0.00004 0.00010 0.00034
S12 0.00034 0.00134 0.00175
Cl1 0.00177 -0.00042 0.00042
Cl2 -0.00214 -0.00118 0.00020
Cl3 -0.00217 0.00113 0.00000
Cl4 -0.00104 -0.00064 0.00372
Cl5 0.00037 0.00116 -0.00201
Cl6 0.00055 -0.00082 -0.00183
Cl7 -0.00166 0.00061 -0.00064
Cl8 0.00257 0.00152 -0.00285
Cl9 0.00034 0.00061 0.00003
Cl10 0.00277 -0.00156 -0.00071
Cl11 -0.00098 -0.00086 0.00077
Cl12 0.00094 0.00140 -0.00147
Ca1 0.01940 0.00363 0.01566
Ca2 -0.00079 -0.00105 0.00046
Ca3 0.00019 0.00145 -0.00220
Ca4 -0.00053 -0.00069 0.00208
Ca5 0.00183 -0.00118 0.00065
Ca6 0.00287 0.00052 0.00251
Ca7 -0.00091 -0.00170 -0.00077
Ca8 -0.00097 -0.00193 0.00063
Ca9 0.00460 0.00755 -0.00477
Ca10 0.00030 -0.00003 0.00023
Ca11 0.01374 -0.01203 -0.00728
Ca12 0.00056 0.00120 0.00129

S4 moved by -0.01500 0.00000 0.00000
O1 -0.00227 0.00059 0.00129
O2 0.00071 0.00060 -0.00161
O3 0.00001 -0.00612 0.00619
O4 0.00188 0.00251 -0.00050
O5 -0.00461 0.00004 -0.00127
O6 -0.00020 -0.00093 -0.00018
O7 -0.00135 0.00272 0.00233
O8 0.00139 -0.00104 -0.00849
O9 0.00018 -0.00100 0.00012
O10 -0.00619 0.00348 0.00682
O11 0.00007 -0.00063 -0.00040
O12 -0.00285 0.00042 -0.00012
Al1 -0.00691 0.00360 0.00127
Al2 -0.00276 -0.00046 -0.00039
Al3 -0.02684 -0.00196 0.04082
Al4 0.00042 -0.00380 -0.00035
Al5 0.00162 -0.00038 -0.00268
Al6 0.00145 0.00056 0.00394
Al7 0.00422 -0.00237 0.00088
Al8 0.00186 0.00240 0.00229
Al9 0.00523 0.00171 0.00161
Al10 0.00479 -0.00282 -0.00025
Al11 -0.00080 0.00007 -0.00001
Al12 0.00087 0.00066 0.00128
S1 -0.00027 0.00121 -0.00001
S2 0.00237 -0.00332 -0.00069
S3 0.00012 -0.00005 0.00086
S4 0.09484 -0.00006 -0.04637
S5 -0.00112 -0.00018 -0.00132
S6 0.00293 -0.00044 0.00007
S7 -0.00100 -0.00146 0.00057
S8 -0.00108 0.00040 -0.00055
S9 0.00084 -0.00034 0.00082
S10 -0.02707 -0.00056 -0.00037
S11 -0.00014 -0.00009 0.00048
S12 -0.00145 -0.00038 -0.00014
Cl1 0.00173 -0.00035 0.00073
Cl2 0.00102 -0.00082 0.00383
Cl3 -0.00221 0.00120 0.00012
Cl4 0.00119 0.00062 0.00199
Cl5 0.00034 0.00121 -0.00170
Cl6 0.00064 -0.00083 -0.00166
Cl7 -0.00170 0.00067 -0.00046
Cl8 -0.00235 -0.00140 -0.00187
Cl9 0.00036 0.00064 0.00018
Cl10 -0.00021 -0.00021 0.00044
Cl11 -0.00097 -0.00100 0.00116
Cl12 0.00157 0.00095 -0.00094
Ca1 -0.01914 -0.00103 -0.01753
Ca2 -0.00048 -0.00116 0.00020
Ca3 -0.00012 0.00240 -0.00346
Ca4 -0.00050 -0.00125 0.00162
Ca5 0.00139 -0.00126 0.00077
Ca6 0.00360 0.00044 0.00202
Ca7 -0.00014 -0.00094 -0.00094
Ca8 -0.00138 -0.00204 0.00029
Ca9 -0.00931 -0.00610 0.00100
Ca10 -0.00009 0.00042 -0.00027
Ca11 -0.01275 0.01612 0.00746
Ca12 0.00064 0.00114 0.00104

S4 moved by -0.00318 0.01466 0.00000
O1 -0.00267 0.00010 0.00327
O2 -0.00192 0.00118 -0.00339
O3 0.01085 0.00429 -0.01342
O4 0.00176 0.00301 0.00049
O5 -0.00309 -0.00141 -0.00123
O6 0.00105 0.00088 0.00139
O7 -0.00223 0.00611 0.00396
O8 0.00104 -0.00597 -0.00099
O9 0.00007 0.00163 -0.00161
O10 -0.00601 -0.00016 0.00591
O11 0.00128 -0.00106 0.00025
O12 -0.00136 0.00225 -0.00055
Al1 -0.00412 -0.00377 0.00578
Al2 -0.00150 -0.00226 -0.00061
Al3 -0.00632 0.01140 0.00842
Al4 0.00182 -0.00246 -0.00127
Al5 -0.00013 -0.00279 -0.00908
Al6 0.00054 0.00038 0.00124
Al7 0.00485 -0.00470 0.00084
Al8 0.00161 0.00559 0.00314
Al9 0.00263 0.00374 0.00010
Al10 -0.00057 -0.00222 0.00391
Al11 -0.00156 -0.00057 -0.00123
Al12 -0.00002 -0.00189 0.00147
S1 -0.00041 0.00150 0.00014
S2 0.00108 0.01427 0.00093
S3 -0.00001 -0.00034 0.00109
S4 0.02123 -0.07352 -0.01819
S5 -0.00090 -0.00022 -0.00071
S6 -0.00011 0.01914 0.00468
S7 -0.00096 -0.00178 0.00035
S8 -0.00132 0.00232 -0.00055
S9 0.00101 -0.00075 -0.00139
S10 -0.00531 -0.00523 -0.00057
S11 -0.00004 0.00035 0.00042
S12 0.00056 0.00293 0.00074
Cl1 0.00173 -0.00043 0.00067
Cl2 -0.00026 -0.00142 0.00541
Cl3 -0.00267 0.00189 0.00029
Cl4 -0.00007 0.00032 -0.00052
Cl5 0.00034 0.00135 -0.00180
Cl6 0.00071 -0.00090 -0.00191
Cl7 -0.00172 0.00065 -0.00060
Cl8 -0.00147 -0.00034 -0.00154
Cl9 0.00036 0.00081 0.00020
Cl10 0.00154 -0.00190 -0.00073
Cl11 -0.00094 -0.00104 0.00098
Cl12 0.00136 0.00220 -0.00156
Ca1 -0.00079 0.00492 -0.00097
Ca2 -0.00049 -0.00143 0.00013
Ca3 0.00002 0.00355 -0.00298
Ca4 -0.00021 -0.00177 0.00216
Ca5 0.00435 -0.00597 0.00218
Ca6 0.00319 0.00109 0.00238
Ca7 -0.00227 -0.00395 -0.00212
Ca8 -0.00129 -0.00217 0.00024
Ca9 0.00167 0.01104 -0.00371
Ca10 0.00013 -0.00007 0.00009
Ca11 -0.01461 0.02261 0.00894
Ca12 0.00059 0.00098 0.00102

S4 moved by 0.00318 -0.01466 0.00000
O1 -0.00311 0.00083 -0.00031
O2 0.00203 -0.00247 0.00316
O3 -0.00420 0.00049 0.00536
O4 0.00242 0.00077 -0.00096
O5 -0.00285 0.00173 -0.00113
O6 -0.00173 -0.00260 -0.00138
O7 -0.00066 -0.00107 0.00133
O8 -0.00144 0.00471 -0.00247
O9 -0.00043 -0.00221 0.00167
O10 0.00406 -0.00039 -0.00525
O11 0.00116 -0.00028 -0.00013
O12 -0.00207 0.00028 0.00081
Al1 -0.00172 0.00521 -0.00459
Al2 -0.00316 0.00142 -0.00026
Al3 0.00479 -0.01304 -0.00758
Al4 0.00146 0.00019 0.00412
Al5 0.00289 0.00175 0.00306
Al6 0.00187 -0.00185 0.00490
Al7 0.00241 0.00086 -0.00136
Al8 0.00045 0.00067 -0.00156
Al9 -0.00167 -0.00163 -0.00199
Al10 0.00344 -0.00419 -0.00020
Al11 -0.00077 0.00089 -0.00083
Al12 0.00126 0.00215 0.00097
S1 -0.00027 0.00086 -0.00022
S2 -0.00120 -0.01463 -0.00116
S3 0.00008 -0.00026 -0.00072
S4 -0.01856 0.07330 0.01585
S5 -0.00103 0.00020 -0.00139
S6 0.00022 -0.02195 -0.00506
S7 -0.00079 -0.00128 0.00119
S8 0.00032 -0.00444 0.00159
S9 0.00080 -0.00001 0.00058
S10 0.00579 0.00402 0.00170
S11 -0.00013 -0.00035 0.00039
S12 -0.00164 -0.00193 0.00087
Cl1 0.00177 -0.00034 0.00048
Cl2 -0.00085 -0.00058 -0.00134
Cl3 -0.00171 0.00044 -0.00014
Cl4 0.00023 -0.00031 0.00623
Cl5 0.00037 0.00102 -0.00192
Cl6 0.00049 -0.00074 -0.00158
Cl7 -0.00164 0.00063 -0.00050
Cl8 0.00166 0.00043 -0.00315
Cl9 0.00034 0.00044 0.00000
Cl10 0.00101 0.00013 0.00045
Cl11 -0.00100 -0.00082 0.00094
Cl12 0.00114 0.00016 -0.00084
Ca1 0.00016 -0.00247 -0.00196
Ca2 -0.00077 -0.00079 0.00054
Ca3 0.00005 0.00030 -0.00266
Ca4 -0.00083 -0.00019 0.00153
Ca5 -0.00113 0.00351 -0.00079
Ca6 0.00329 -0.00013 0.00215
Ca7 0.00119 0.00131 0.00036
Ca8 -0.00107 -0.00181 0.00068
Ca9 -0.00649 -0.00942 -0.00012
Ca10 0.00008 0.00047 -0.00012
Ca11 0.01509 -0.01839 -0.00859
Ca12 0.00061 0.00136 0.00131

S4 moved by -0.00204 -0.00226 0.01469
O1 -0.00283 0.00346 0.00072
O2 0.00314 -0.00648 0.00039
O3 -0.00986 -0.01259 0.01168
O4 0.00171 0.00338 -0.00087
O5 -0.00265 -0.00022 -0.00183
O6 -0.00033 -0.00096 -0.00126
O7 -0.00088 0.00154 0.00128
O8 0.00812 0.00203 0.01872
O9 0.00001 -0.00256 -0.00004
O10 -0.01063 0.00569 0.00628
O11 0.00205 0.00168 -0.00201
O12 -0.00325 -0.00164 -0.00025
Al1 -0.00442 0.01389 0.00363
Al2 -0.00281 0.00006 -0.00085
Al3 -0.03958 -0.00684 0.12984
Al4 0.00158 -0.00627 -0.00196
Al5 0.00113 -0.00195 -0.00064
Al6 -0.00241 -0.00884 -0.00017
Al7 0.00193 0.00138 0.00395
Al8 -0.00413 0.00909 -0.00449
Al9 0.00397 0.00130 0.00659
Al10 0.00682 -0.00160 -0.00323
Al11 -0.00127 -0.00194 0.00270
Al12 0.00083 0.00201 0.00085
S1 -0.00017 0.00119 0.00076
S2 0.00003 -0.00406 -0.00649
S3 0.00007 0.00024 0.00231
S4 0.05558 0.00411 -0.20181
S5 -0.00027 0.00133 0.00154
S6 0.00047 0.00223 -0.00558
S7 -0.00035 -0.00278 0.00324
S8 -0.00049 -0.00003 -0.00301
S9 0.00062 -0.00082 0.00308
S10 -0.00469 -0.00088 -0.01070
S11 -0.00019 -0.00026 0.00125
S12 -0.00185 -0.00058 -0.00218
Cl1 0.00115 0.00009 0.00264
Cl2 -0.00164 0.00289 0.01000
Cl3 -0.00204 0.00095 -0.00060
Cl4 0.00104 -0.00478 0.01071
Cl5 0.00019 0.00091 -0.00051
Cl6 0.00030 -0.00167 0.00017
Cl7 -0.00128 0.00049 0.00113
Cl8 0.00042 0.00293 -0.00261
Cl9 0.00030 0.00084 0.00097
Cl10 0.00123 -0.00140 0.00066
Cl11 -0.00046 -0.00086 0.00309
Cl12 0.00121 0.00016 -0.00185
Ca1 0.01021 0.00220 0.01799
Ca2 -0.00074 -0.00169 -0.00131
Ca3 0.00120 0.00246 -0.00839
Ca4 -0.00072 0.00155 -0.00068
Ca5 0.00153 -0.00064 0.00229
Ca6 0.00332 0.00034 -0.00043
Ca7 0.00050 -0.00198 0.00147
Ca8 -0.00093 -0.00189 -0.00196
Ca9 -0.00596 -0.00211 0.00788
Ca10 0.00001 0.00115 -0.00239
Ca11 -0.00434 0.00544 0.01138
Ca12 0.00048 0.00130 -0.00111

S4 moved by 0.00204 0.00226 -0.01469
O1 -0.00295 -0.00260 0.00226
O2 -0.00307 0.00528 -0.00055
O3 0.01675 0.01777 -0.02006
O4 0.00248 0.00037 0.00042
O5 -0.00328 0.00054 -0.00051
O6 -0.00033 -0.00076 0.00132
O7 -0.00203 0.00353 0.00409
O8 -0.00871 -0.00335 -0.02272
O9 -0.00038 0.00200 0.00014
O10 0.00884 -0.00637 -0.00571
O11 0.00037 -0.00306 0.00218
O12 -0.00014 0.00423 0.00054
Al1 -0.00134 -0.01268 -0.00260
Al2 -0.00182 -0.00088 -0.00006
Al3 0.04211 0.00489 -0.13976
Al4 0.00169 0.00409 0.00485
Al5 0.00161 0.00099 -0.00551
Al6 0.00489 0.00752 0.00635
Al7 0.00533 -0.00527 -0.00458
Al8 0.00627 -0.00296 0.00610
Al9 -0.00309 0.00082 -0.00862
Al10 -0.00404 -0.00484 0.00700
Al11 -0.00107 0.00231 -0.00484
Al12 0.00040 -0.00178 0.00157
S1 -0.00051 0.00117 -0.00083
S2 -0.00020 0.00325 0.00630
S3 0.00000 -0.00085 -0.00196
S4 -0.05915 -0.00366 0.21084
S5 -0.00167 -0.00137 -0.00368
S6 -0.00035 -0.00448 0.00542
S7 -0.00141 -0.00025 -0.00171
S8 -0.00050 -0.00208 0.00409
S9 0.00120 0.00007 -0.00393
S10 0.00528 -0.00032 0.01191
S11 0.00002 0.00028 -0.00043
S12 0.00075 0.00153 0.00380
Cl1 0.00235 -0.00086 -0.00151
Cl2 0.00051 -0.00480 -0.00584
Cl3 -0.00234 0.00138 0.00072
Cl4 -0.00084 0.00472 -0.00488
Cl5 0.00052 0.00145 -0.00323
Cl6 0.00090 0.00002 -0.00367
Cl7 -0.00208 0.00079 -0.00224
Cl8 -0.00018 -0.00282 -0.00212
Cl9 0.00041 0.00041 -0.00078
Cl10 0.00131 -0.00037 -0.00095
Cl11 -0.00149 -0.00100 -0.00118
Cl12 0.00128 0.00219 -0.00056
Ca1 -0.00998 0.00038 -0.02033
Ca2 -0.00052 -0.00052 0.00199
Ca3 -0.00113 0.00138 0.00278
Ca4 -0.00032 -0.00349 0.00441
Ca5 0.00168 -0.00179 -0.00087
Ca6 0.00315 0.00062 0.00499
Ca7 -0.00156 -0.00063 -0.00318
Ca8 -0.00143 -0.00208 0.00290
Ca9 0.00123 0.00363 -0.01178
Ca10 0.00021 -0.00078 0.00237
Ca11 0.00568 -0.00191 -0.01165
Ca12 0.00072 0.00104 0.00346

S5 moved by 0.01500 0.00000 0.00000
O1 0.00615 -0.00653 0.01329
O2 -0.00027 -0.00020 -0.00025
O3 0.00404 0.00292 -0.00441
O4 0.00380 0.00191 -0.00061
O5 -0.00312 -0.00131 -0.00282
O6 -0.00141 -0.00102 -0.00007
O7 -0.00119 0.00156 0.00262
O8 0.00071 0.00529 0.00642
O9 -0.00006 -0.00029 -0.00023
O10 0.00091 0.00001 0.00026
O11 0.00032 0.00053 -0.00840
O12 -0.00185 0.00102 -0.00016
Al1 -0.00309 0.00040 0.00075
Al2 -0.00313 -0.00021 0.00026
Al3 -0.00343 -0.00152 -0.00159
Al4 -0.00486 -0.00225 0.00407
Al5 0.00317 0.00289 -0.00569
Al6 0.02665 -0.00195 0.04738
Al7 0.00407 -0.00154 -0.00017
Al8 0.00463 0.00079 0.00184
Al9 -0.00087 0.00206 0.00090
Al10 0.00070 -0.00253 0.00252
Al11 -0.00159 -0.00178 -0.00012
Al12 0.00071 0.00032 0.00188
S1 0.00054 0.00144 -0.00060
S2 -0.00003 -0.00028 -0.00012
S3 0.02739 0.00027 0.00027
S4 0.00054 0.00028 0.00035
S5 -0.09657 0.00699 -0.05145
S6 -0.00015 -0.00130 0.00124
S7 -0.00248 -0.00091 0.00026
S8 -0.00057 -0.00116 0.00052
S9 0.00191 -0.00107 -0.00124
S10 0.00036 -0.00080 0.00016
S11 -0.00079 0.00036 0.00008
S12 -0.00044 0.00081 0.00046
Cl1 0.00175 -0.00037 0.00068
Cl2 -0.00057 -0.00101 0.00213
Cl3 -0.00217 0.00123 0.00014
Cl4 0.00014 0.00000 0.00295
Cl5 0.00236 0.00034 -0.00131
Cl6 0.00150 0.00010 -0.00205
Cl7 -0.00277 0.00010 0.00283
Cl8 0.00012 0.00003 -0.00234
Cl9 -0.00094 -0.00034 -0.00027
Cl10 0.00123 -0.00088 -0.00006
Cl11 -0.00068 -0.00146 0.00141
Cl12 0.00124 0.00113 -0.00106
Ca1 -0.00045 0.00119 -0.00154
Ca2 0.00954 0.00966 0.00481
Ca3 0.00001 0.00166 -0.00299
Ca4 -0.00107 -0.00108 0.00157
Ca5 0.00134 -0.00101 0.00053
Ca6 0.01241 -0.00805 0.00661
Ca7 -0.00046 -0.00135 -0.00089
Ca8 0.01702 -0.00739 -0.01736
Ca9 -0.00176 0.00083 -0.00205
Ca10 -0.00004 0.00015 -0.00015
Ca11 0.00092 0.00165 -0.00024
Ca12 0.00063 0.00170 0.00103

S5 moved by -0.01500 0.00000 0.00000
O1 -0.01198 0.00735 -0.01017
O2 0.00038 -0.00110 0.00007
O3 0.00256 0.00194 -0.00364
O4 0.00039 0.00186 0.00015
O5 -0.00279 0.00162 0.00046
O6 0.00073 -0.00068 0.00009
O7 -0.00171 0.00349 0.00271
O8 -0.00126 -0.00658 -0.00999
O9 -0.00030 -0.00028 0.00031
O10 -0.00285 -0.00060 0.00041
O11 0.00221 -0.00188 0.00842
O12 -0.00156 0.00153 0.00043
Al1 -0.00269 0.00098 0.00040
Al2 -0.00152 -0.00062 -0.00117
Al3 0.00228 -0.00021 0.00161
Al4 0.00813 0.00003 -0.00127
Al5 -0.00039 -0.00389 -0.00034
Al6 -0.02473 0.00057 -0.04107
Al7 0.00318 -0.00232 -0.00038
Al8 -0.00255 0.00550 -0.00024
Al9 0.00177 0.00011 -0.00276
Al10 0.00211 -0.00390 0.00120
Al11 -0.00078 0.00208 -0.00193
Al12 0.00052 -0.00008 0.00055
S1 -0.00122 0.00091 0.00054
S2 -0.00013 -0.00040 -0.00013
S3 -0.02764 -0.00091 0.00006
S4 0.00022 0.00007 -0.00116
S5 0.09553 -0.00673 0.05072
S6 0.00027 -0.00106 -0.00150
S7 0.00073 -0.00221 0.00131
S8 -0.00043 -0.00095 0.00053
S9 -0.00010 0.00032 0.00043
S10 0.00013 -0.00042 0.00100
S11 0.00063 -0.00033 0.00075
S12 -0.00065 0.00018 0.00114
Cl1 0.00174 -0.00040 0.00046
Cl2 -0.00056 -0.00100 0.00188
Cl3 -0.00221 0.00109 -0.00002
Cl4 0.00001 0.00001 0.00274
Cl5 -0.00164 0.00203 -0.00242
Cl6 -0.00030 -0.00173 -0.00145
Cl7 -0.00059 0.00121 -0.00397
Cl8 0.00011 0.00007 -0.00238
Cl9 0.00164 0.00157 0.00049
Cl10 0.00133 -0.00089 -0.00023
Cl11 -0.00126 -0.00039 0.00051
Cl12 0.00126 0.00122 -0.00135
Ca1 0.00002 0.00125 -0.00128
Ca2 -0.01106 -0.01238 -0.00447
Ca3 0.00006 0.00217 -0.00262
Ca4 0.00005 -0.00087 0.00217
Ca5 0.00188 -0.00144 0.00088
Ca6 -0.00627 0.00951 -0.00240
Ca7 -0.00062 -0.00128 -0.00084
Ca8 -0.01882 0.00317 0.01736
Ca9 -0.00268 0.00104 -0.00196
Ca10 0.00026 0.00023 0.00011
Ca11 0.00057 0.00173 -0.00006
Ca12 0.00057 0.00066 0.00128

S5 moved by -0.00318 0.01466 0.00000
O1 -0.01307 0.00120 -0.00923
O2 0.00043 0.00136 0.00170
O3 0.00343 0.00327 -0.00307
O4 0.00169 0.00190 -0.00086
O5 -0.00548 0.00203 0.00248
O6 0.00002 0.00014 -0.00168
O7 -0.00160 0.00432 0.00201
O8 0.00711 0.00061 0.00886
O9 0.00030 0.00141 -0.00097
O10 -0.00123 -0.00248 0.00000
O11 0.00224 -0.00718 -0.00012
O12 -0.00237 0.00399 0.00011
Al1 -0.00343 -0.00135 -0.00005
Al2 -0.00246 -0.00211 0.00025
Al3 -0.00335 0.00039 -0.00242
Al4 0.00506 0.00239 0.00102
Al5 0.00153 -0.00317 0.00066
Al6 -0.00587 0.01644 -0.00875
Al7 0.00400 -0.00430 -0.00097
Al8 -0.00016 -0.00342 -0.00494
Al9 0.00161 0.00409 -0.00385
Al10 0.00302 -0.00570 0.00073
Al11 -0.00172 0.00142 0.00138
Al12 0.00048 -0.00300 0.00386
S1 0.00066 0.00352 -0.00053
S2 -0.00002 0.00010 0.00021
S3 -0.00513 -0.00483 0.00000
S4 0.00051 -0.00003 0.00078
S5 0.02685 -0.05501 0.00698
S6 0.00014 -0.00131 -0.00165
S7 -0.00037 0.01010 -0.00057
S8 -0.00060 -0.00057 0.00068
S9 -0.00013 0.00120 0.00021
S10 0.00023 -0.00099 0.00118
S11 0.00048 0.00546 0.00022
S12 -0.00057 0.00029 0.00048
Cl1 0.00174 0.00015 0.00028
Cl2 -0.00057 -0.00086 0.00211
Cl3 -0.00219 0.00109 0.00018
Cl4 0.00006 -0.00017 0.00287
Cl5 0.00042 0.00055 -0.00054
Cl6 0.00000 -0.00211 -0.00178
Cl7 -0.00208 -0.00102 -0.00481
Cl8 0.00010 0.00027 -0.00223
Cl9 -0.00028 0.00327 0.00289
Cl10 0.00133 -0.00095 -0.00014
Cl11 -0.00142 0.00038 0.00039
Cl12 0.00126 0.00113 -0.00120
Ca1 -0.00029 0.00105 -0.00173
Ca2 0.00468 0.01128 0.00454
Ca3 0.00006 0.00193 -0.00251
Ca4 0.00010 0.00028 0.00177
Ca5 0.00173 -0.00166 0.00076
Ca6 -0.00615 0.01567 -0.00235
Ca7 -0.00056 -0.00159 -0.00112
Ca8 -0.00903 0.00453 0.00852
Ca9 -0.00240 0.00173 -0.00189
Ca10 -0.00205 -0.00310 0.00044
Ca11 0.00087 0.00132 -0.00051
Ca12 0.00248 -0.00335 0.00195

S5 moved by 0.00318 -0.01466 0.00000
O1 0.00730 -0.00019 0.01220
O2 -0.00032 -0.00265 -0.00186
O3 0.00317 0.00159 -0.00498
O4 0.00249 0.00189 0.00040
O5 -0.00047 -0.00169 -0.00479
O6 -0.00068 -0.00184 0.00172
O7 -0.00130 0.00075 0.00332
O8 -0.00750 -0.00197 -0.01239
O9 -0.00067 -0.00198 0.00106
O10 -0.00071 0.00187 0.00066
O11 0.00026 0.00582 0.00012
O12 -0.00105 -0.00143 0.00017
Al1 -0.00235 0.00273 0.00119
Al2 -0.00218 0.00126 -0.00117
Al3 0.00220 -0.00210 0.00245
Al4 -0.00174 -0.00464 0.00187
Al5 0.00122 0.00215 -0.00669
Al6 0.00787 -0.01755 0.01391
Al7 0.00325 0.00043 0.00040
Al8 0.00219 0.00964 0.00646
Al9 -0.00069 -0.00189 0.00196
Al10 -0.00018 -0.00074 0.00299
Al11 -0.00063 -0.00112 -0.00345
Al12 0.00076 0.00324 -0.00146
S1 -0.00133 -0.00115 0.00046
S2 -0.00014 -0.00077 -0.00045
S3 0.00521 0.00423 0.00040
S4 0.00025 0.00037 -0.00158
S5 -0.02725 0.05390 -0.00714
S6 -0.00002 -0.00105 0.00138
S7 -0.00138 -0.01294 0.00211
S8 -0.00039 -0.00154 0.00037
S9 0.00193 -0.00196 -0.00103
S10 0.00026 -0.00023 -0.00001
S11 -0.00067 -0.00550 0.00060
S12 -0.00051 0.00070 0.00113
Cl1 0.00176 -0.00092 0.00085
Cl2 -0.00056 -0.00115 0.00190
Cl3 -0.00219 0.00124 -0.00005
Cl4 0.00009 0.00018 0.00283
Cl5 0.00028 0.00183 -0.00319
Cl6 0.00119 0.00046 -0.00171
Cl7 -0.00127 0.00231 0.00367
Cl8 0.00013 -0.00017 -0.00248
Cl9 0.00098 -0.00202 -0.00272
Cl10 0.00123 -0.00082 -0.00014
Cl11 -0.00053 -0.00223 0.00152
Cl12 0.00124 0.00122 -0.00120
Ca1 -0.00014 0.00139 -0.00109
Ca2 -0.00635 -0.01376 -0.00413
Ca3 0.00002 0.00191 -0.00310
Ca4 -0.00113 -0.00222 0.00195
Ca5 0.00149 -0.00079 0.00065
Ca6 0.01183 -0.01400 0.00639
Ca7 -0.00051 -0.00104 -0.00062
Ca8 0.00670 -0.00838 -0.00773
Ca9 -0.00205 0.00014 -0.00213
Ca10 0.00226 0.00348 -0.00046
Ca11 0.00062 0.00206 0.00021
Ca12 -0.00128 0.00568 0.00041

S5 moved by -0.00204 -0.00226 0.01469
O1 0.01196 -0.00639 0.00991
O2 -0.00007 0.00095 -0.00069
O3 0.00395 0.00430 -0.00481
O4 0.00099 -0.00054 -0.00225
O5 -0.00573 0.00579 -0.00104
O6 -0.00059 -0.00508 -0.00005
O7 -0.00078 0.00054 0.00192
O8 0.00801 0.00964 0.00796
O9 -0.00026 -0.00066 -0.00141
O10 -0.00136 0.00075 -0.00028
O11 -0.00767 -0.00287 0.02323
O12 -0.00219 0.00163 -0.00134
Al1 -0.00303 -0.00041 0.00051
Al2 -0.00238 0.00224 0.00370
Al3 -0.00464 -0.00297 -0.00401
Al4 -0.00266 -0.00284 0.00913
Al5 0.00079 0.00518 -0.00698
Al6 0.04132 -0.00343 0.15672
Al7 0.00393 -0.00178 -0.00016
Al8 0.00135 -0.00772 0.00482
Al9 0.00601 -0.00568 -0.00570
Al10 0.00367 -0.00547 0.00574
Al11 0.00264 0.00846 -0.00519
Al12 0.00129 0.00271 0.00489
S1 -0.00005 0.00146 -0.00305
S2 0.00000 -0.00021 0.00055
S3 -0.00269 0.00035 -0.01143
S4 0.00060 0.00059 0.00201
S5 -0.04144 0.00343 -0.23617
S6 0.00049 -0.00186 0.00261
S7 -0.00112 -0.00166 -0.00400
S8 -0.00061 -0.00116 0.00123
S9 0.00136 -0.00075 -0.00368
S10 -0.00025 0.00077 0.00350
S11 -0.00034 -0.00063 -0.00307
S12 -0.00100 -0.00114 0.00346
Cl1 0.00172 -0.00043 0.00027
Cl2 -0.00067 -0.00120 0.00328
Cl3 -0.00267 0.00172 0.00229
Cl4 0.00013 -0.00084 0.00458
Cl5 -0.00121 0.00224 -0.00095
Cl6 -0.00020 -0.00269 -0.00042
Cl7 0.00339 -0.00350 0.01643
Cl8 0.00003 0.00027 -0.00149
Cl9 0.00009 0.00582 0.00191
Cl10 0.00148 -0.00104 0.00149
Cl11 -0.00076 -0.00169 0.00060
Cl12 0.00179 0.00133 0.00068
Ca1 0.00007 0.00135 -0.00393
Ca2 -0.00038 -0.00063 0.00857
Ca3 -0.00011 0.00326 -0.00496
Ca4 -0.00241 -0.00174 -0.00302
Ca5 0.00161 -0.00040 -0.00144
Ca6 0.00535 -0.00118 0.01195
Ca7 -0.00056 -0.00118 -0.00307
Ca8 -0.01582 0.00318 0.02287
Ca9 -0.00237 0.00090 -0.00518
Ca10 0.00018 0.00030 0.00129
Ca11 0.00058 0.00102 -0.00183
Ca12 0.00126 -0.00039 0.00349

S5 moved by 0.00204 0.00226 -0.01469
O1 -0.01750 0.00720 -0.00685
O2 0.00018 -0.00222 0.00050
O3 0.00267 0.00059 -0.00326
O4 0.00318 0.00428 0.00174
O5 -0.00024 -0.00538 -0.00133
O6 -0.00008 0.00330 0.00006
O7 -0.00211 0.00450 0.00339
O8 -0.00833 -0.01078 -0.01141
O9 -0.00011 0.00009 0.00146
O10 -0.00060 -0.00134 0.00091
O11 0.00994 0.00147 -0.02256
O12 -0.00124 0.00092 0.00158
Al1 -0.00276 0.00178 0.00065
Al2 -0.00227 -0.00305 -0.00453
Al3 0.00344 0.00122 0.00400
Al4 0.00591 0.00057 -0.00611
Al5 0.00196 -0.00611 0.00092
Al6 -0.03518 0.00225 -0.14110
Al7 0.00333 -0.00207 -0.00038
Al8 0.00072 0.01383 -0.00315
Al9 -0.00499 0.00772 0.00379
Al10 -0.00081 -0.00099 -0.00193
Al11 -0.00493 -0.00800 0.00310
Al12 -0.00005 -0.00242 -0.00239
S1 -0.00063 0.00090 0.00296
S2 -0.00016 -0.00046 -0.00079
S3 0.00288 -0.00092 0.01176
S4 0.00016 -0.00024 -0.00279
S5 0.03450 -0.00346 0.22525
S6 -0.00036 -0.00051 -0.00285
S7 -0.00064 -0.00145 0.00553
S8 -0.00038 -0.00095 -0.00018
S9 0.00045 -0.00001 0.00282
S10 0.00073 -0.00197 -0.00230
S11 0.00018 0.00068 0.00386
S12 -0.00010 0.00210 -0.00182
Cl1 0.00178 -0.00034 0.00088
Cl2 -0.00046 -0.00082 0.00074
Cl3 -0.00171 0.00060 -0.00215
Cl4 0.00002 0.00084 0.00113
Cl5 0.00196 0.00010 -0.00276
Cl6 0.00140 0.00105 -0.00306
Cl7 -0.00683 0.00491 -0.01798
Cl8 0.00019 -0.00017 -0.00321
Cl9 0.00061 -0.00461 -0.00172
Cl10 0.00109 -0.00073 -0.00176
Cl11 -0.00118 -0.00018 0.00133
Cl12 0.00071 0.00103 -0.00307
Ca1 -0.00049 0.00109 0.00108
Ca2 -0.00088 -0.00159 -0.00792
Ca3 0.00018 0.00058 -0.00069
Ca4 0.00138 -0.00021 0.00670
Ca5 0.00161 -0.00204 0.00283
Ca6 0.00097 0.00230 -0.00745
Ca7 -0.00052 -0.00144 0.00132
Ca8 0.01460 -0.00756 -0.02294
Ca9 -0.00208 0.00097 0.00113
Ca10 0.00004 0.00008 -0.00133
Ca11 0.00091 0.00235 0.00151
Ca12 -0.00006 0.00274 -0.00117

S6 moved by 0.01500 0.00000 0.00000
O1 -0.01217 0.00182 0.00233
O2 -0.00001 -0.00151 -0.00035
O3 0.00338 0.00205 -0.00412
O4 0.00667 0.00139 -0.00342
O5 -0.00255 -0.00031 -0.00086
O6 0.00614 0.00671 0.00884
O7 -0.00440 -0.00293 -0.00249
O8 -0.00073 -0.00129 -0.00153
O9 0.00130 0.00007 -0.00031
O10 0.00161 0.00291 -0.00189
O11 0.00595 -0.00323 0.00302
O12 -0.00233 0.00154 -0.00001
Al1 -0.00312 0.00120 0.00175
Al2 -0.00411 0.00091 0.00210
Al3 0.00102 -0.00217 -0.00030
Al4 0.00233 -0.00261 0.00590
Al5 0.02691 0.01726 0.03900
Al6 0.00276 0.00060 -0.00057
Al7 0.00531 -0.00006 -0.00093
Al8 0.00115 0.00387 0.00081
Al9 -0.00277 0.00225 -0.00135
Al10 0.00101 -0.00326 0.00195
Al11 -0.01271 -0.00023 -0.00232
Al12 -0.00012 -0.00351 -0.00039
S1 -0.00024 0.00109 -0.00069
S2 0.00094 -0.00180 -0.00105
S3 -0.00017 -0.00027 0.00007
S4 -0.00249 -0.00064 -0.00052
S5 -0.00117 0.00002 -0.00064
S6 -0.07121 0.01562 -0.03850
S7 -0.00092 -0.00167 0.00073
S8 -0.00222 0.00030 0.00002
S9 0.00092 -0.00033 -0.00051
S10 0.00118 -0.00153 0.00101
S11 0.00004 0.00035 0.00117
S12 0.01946 0.00243 0.00023
Cl1 0.00176 -0.00048 0.00043
Cl2 -0.00061 -0.00124 0.00202
Cl3 -0.00110 0.00152 0.00166
Cl4 -0.00018 0.00043 0.00299
Cl5 0.00031 0.00121 -0.00183
Cl6 0.00053 -0.00073 -0.00177
Cl7 -0.00164 0.00074 -0.00042
Cl8 0.00019 -0.00039 -0.00230
Cl9 0.00033 0.00059 0.00021
Cl10 0.00210 -0.00184 -0.00194
Cl11 -0.00100 -0.00091 0.00094
Cl12 0.00021 0.00229 -0.00320
Ca1 -0.00066 0.00139 -0.00123
Ca2 -0.00090 -0.00115 0.00028
Ca3 0.00056 0.00209 -0.00248
Ca4 0.00000 -0.00137 0.00132
Ca5 0.01175 -0.02448 0.01559
Ca6 0.00317 0.00052 0.00225
Ca7 -0.00148 -0.00178 -0.00051
Ca8 -0.00106 -0.00208 0.00035
Ca9 0.02111 -0.01371 -0.01975
Ca10 -0.00006 0.00023 0.00007
Ca11 0.00121 0.00285 -0.00012
Ca12 0.00083 0.00127 0.00121

S6 moved by -0.01500 0.00000 0.00000
O1 0.00641 -0.00098 0.00086
O2 0.00011 0.00024 0.00017
O3 0.00323 0.00283 -0.00394
O4 -0.00248 0.00235 0.00288
O5 -0.00338 0.00065 -0.00151
O6 -0.00681 -0.00854 -0.00893
O7 0.00144 0.00805 0.00788
O8 0.00029 -0.00001 -0.00204
O9 -0.00168 -0.00065 0.00038
O10 -0.00357 -0.00347 0.00250
O11 -0.00357 0.00192 -0.00297
O12 -0.00107 0.00102 0.00029
Al1 -0.00266 0.00017 -0.00060
Al2 -0.00047 -0.00172 -0.00300
Al3 -0.00218 0.00046 0.00033
Al4 0.00103 0.00038 -0.00302
Al5 -0.02345 -0.01802 -0.04480
Al6 -0.00041 -0.00198 0.00675
Al7 0.00193 -0.00384 0.00037
Al8 0.00092 0.00233 0.00077
Al9 0.00372 -0.00015 -0.00053
Al10 0.00183 -0.00318 0.00179
Al11 0.01042 0.00061 0.00031
Al12 0.00135 0.00377 0.00282
S1 -0.00044 0.00127 0.00062
S2 -0.00110 0.00113 0.00080
S3 0.00023 -0.00034 0.00030
S4 0.00325 0.00093 -0.00032
S5 -0.00075 -0.00005 -0.00147
S6 0.07124 -0.01836 0.03655
S7 -0.00084 -0.00138 0.00081
S8 0.00123 -0.00235 0.00101
S9 0.00089 -0.00043 -0.00032
S10 -0.00070 0.00033 0.00016
S11 -0.00021 -0.00034 -0.00036
S12 -0.02054 -0.00153 0.00147
Cl1 0.00174 -0.00029 0.00071
Cl2 -0.00052 -0.00077 0.00199
Cl3 -0.00327 0.00081 -0.00153
Cl4 0.00033 -0.00042 0.00273
Cl5 0.00040 0.00116 -0.00190
Cl6 0.00066 -0.00091 -0.00172
Cl7 -0.00172 0.00054 -0.00068
Cl8 0.00004 0.00050 -0.00242
Cl9 0.00037 0.00066 -0.00001
Cl10 0.00045 0.00008 0.00167
Cl11 -0.00094 -0.00095 0.00098
Cl12 0.00230 0.00007 0.00079
Ca1 0.00024 0.00104 -0.00160
Ca2 -0.00036 -0.00106 0.00039
Ca3 -0.00049 0.00175 -0.00316
Ca4 -0.00102 -0.00057 0.00238
Ca5 -0.00853 0.02153 -0.01378
Ca6 0.00330 0.00045 0.00229
Ca7 0.00038 -0.00082 -0.00122
Ca8 -0.00130 -0.00189 0.00057
Ca9 -0.02619 0.01627 0.01664
Ca10 0.00028 0.00015 -0.00009
Ca11 0.00029 0.00051 -0.00018
Ca12 0.00037 0.00107 0.00112

S6 moved by -0.00318 0.01466 0.00000
O1 0.00096 -0.00622 -0.00729
O2 -0.00108 0.00259 0.00087
O3 0.00377 0.00541 -0.00476
O4 0.00021 -0.00097 0.00122
O5 -0.00271 0.00221 -0.00210
O6 0.00350 -0.00354 0.00202
O7 -0.00305 0.01123 0.01366
O8 -0.00094 0.00114 -0.00368
O9 -0.00114 0.00035 0.00060
O10 0.00171 0.00128 -0.00287
O11 -0.00296 -0.00095 -0.00307
O12 -0.00014 0.00338 0.00172
Al1 -0.00218 -0.00250 0.00014
Al2 0.00225 0.00077 -0.00484
Al3 -0.00255 -0.00707 0.00447
Al4 0.00002 0.00235 0.00286
Al5 0.01187 0.04609 0.06254
Al6 0.00165 -0.00092 0.00838
Al7 0.00298 -0.00791 -0.00268
Al8 0.00124 0.00018 0.00101
Al9 0.00049 -0.00069 -0.00012
Al10 0.00093 -0.00590 0.00191
Al11 0.00189 0.00600 0.00048
Al12 -0.00034 -0.00051 -0.00062
S1 -0.00063 0.00098 0.00139
S2 -0.00131 0.00327 0.00061
S3 0.00027 -0.00057 -0.00041
S4 0.00034 0.02097 0.00611
S5 -0.00104 -0.00018 -0.00185
S6 0.03172 -0.12775 -0.06245
S7 -0.00082 -0.00092 0.00084
S8 0.00052 0.00864 -0.00085
S9 0.00089 0.00013 -0.00051
S10 -0.00066 0.00131 0.00013
S11 -0.00004 0.00009 0.00131
S12 -0.00647 -0.00399 0.00025
Cl1 0.00158 -0.00008 0.00103
Cl2 -0.00080 -0.00028 0.00244
Cl3 -0.00335 0.00050 -0.00265
Cl4 0.00019 -0.00030 0.00417
Cl5 0.00039 0.00100 -0.00194
Cl6 0.00062 -0.00111 -0.00157
Cl7 -0.00171 0.00041 -0.00071
Cl8 0.00026 0.00155 -0.00291
Cl9 0.00032 0.00047 0.00009
Cl10 0.00044 0.00035 0.00225
Cl11 -0.00085 -0.00071 0.00131
Cl12 0.00201 -0.00073 -0.00328
Ca1 -0.00154 -0.00036 -0.00312
Ca2 -0.00050 -0.00027 0.00027
Ca3 -0.00020 0.00139 -0.00413
Ca4 -0.00088 0.00064 0.00235
Ca5 -0.01993 0.04226 -0.02464
Ca6 0.00319 0.00022 0.00227
Ca7 -0.00156 -0.00103 0.00080
Ca8 -0.00121 -0.00155 0.00075
Ca9 -0.01990 0.01309 0.01234
Ca10 0.00015 -0.00042 -0.00042
Ca11 0.00354 -0.00348 0.00031
Ca12 0.00059 0.00066 0.00058

S6 moved by 0.00318 -0.01466 0.00000
O1 -0.00671 0.00700 0.01050
O2 0.00119 -0.00389 -0.00105
O3 0.00283 -0.00055 -0.00330
O4 0.00395 0.00476 -0.00167
O5 -0.00322 -0.00188 -0.00027
O6 -0.00414 0.00191 -0.00195
O7 0.00016 -0.00629 -0.00856
O8 0.00049 -0.00243 0.00010
O9 0.00079 -0.00091 -0.00053
O10 -0.00363 -0.00189 0.00350
O11 0.00536 -0.00044 0.00316
O12 -0.00329 -0.00083 -0.00147
Al1 -0.00361 0.00389 0.00103
Al2 -0.00693 -0.00163 0.00397
Al3 0.00135 0.00530 -0.00446
Al4 0.00333 -0.00455 -0.00004
Al5 -0.00967 -0.04688 -0.07005
Al6 0.00073 -0.00043 -0.00220
Al7 0.00428 0.00407 0.00215
Al8 0.00084 0.00604 0.00058
Al9 0.00047 0.00283 -0.00175
Al10 0.00191 -0.00053 0.00184
Al11 -0.00426 -0.00562 -0.00258
Al12 0.00158 0.00072 0.00304
S1 -0.00004 0.00139 -0.00148
S2 0.00116 -0.00393 -0.00086
S3 -0.00021 -0.00004 0.00079
S4 0.00044 -0.02017 -0.00672
S5 -0.00088 0.00014 -0.00025
S6 -0.03170 0.12642 0.06115
S7 -0.00094 -0.00213 0.00070
S8 -0.00154 -0.01089 0.00194
S9 0.00092 -0.00089 -0.00032
S10 0.00115 -0.00254 0.00103
S11 -0.00013 -0.00007 -0.00048
S12 0.00544 0.00500 0.00133
Cl1 0.00191 -0.00069 0.00011
Cl2 -0.00033 -0.00174 0.00158
Cl3 -0.00102 0.00184 0.00281
Cl4 -0.00005 0.00030 0.00155
Cl5 0.00031 0.00137 -0.00178
Cl6 0.00057 -0.00054 -0.00191
Cl7 -0.00164 0.00087 -0.00039
Cl8 -0.00004 -0.00144 -0.00180
Cl9 0.00038 0.00078 0.00012
Cl10 0.00212 -0.00210 -0.00252
Cl11 -0.00109 -0.00115 0.00061
Cl12 0.00050 0.00312 0.00081
Ca1 0.00111 0.00282 0.00029
Ca2 -0.00076 -0.00194 0.00040
Ca3 0.00027 0.00245 -0.00151
Ca4 -0.00014 -0.00258 0.00135
Ca5 0.02443 -0.04643 0.02767
Ca6 0.00328 0.00076 0.00228
Ca7 0.00047 -0.00164 -0.00253
Ca8 -0.00115 -0.00242 0.00017
Ca9 0.01476 -0.01100 -0.01566
Ca10 0.00006 0.00080 0.00039
Ca11 -0.00205 0.00686 -0.00062
Ca12 0.00062 0.00168 0.00176

S6 moved by -0.00204 -0.00226 0.01469
O1 -0.00105 -0.00942 0.04139
O2 -0.00034 0.00005 -0.00276
O3 0.00417 0.00175 -0.00663
O4 -0.00348 0.00335 0.00100
O5 -0.00287 -0.00079 -0.00250
O6 0.00872 0.00591 0.00241
O7 -0.00276 0.01677 0.00733
O8 0.00017 -0.00475 -0.00305
O9 -0.00041 0.00241 -0.00170
O10 -0.00506 -0.00676 -0.00062
O11 0.00634 -0.00380 -0.00172
O12 -0.00155 0.00319 -0.00154
Al1 -0.00261 -0.00058 0.00634
Al2 0.00194 -0.00386 -0.00382
Al3 -0.00054 0.00577 0.00595
Al4 0.01213 0.00448 -0.00440
Al5 0.03075 0.05804 0.12386
Al6 -0.00715 0.00865 -0.00062
Al7 0.00137 -0.00798 0.00760
Al8 0.00050 0.00472 0.00145
Al9 0.00128 0.00461 0.00531
Al10 0.00094 -0.00313 0.00322
Al11 -0.00497 0.00005 0.00932
Al12 -0.00045 -0.00452 0.00006
S1 -0.00061 0.00198 0.00210
S2 0.00065 -0.00210 -0.00357
S3 -0.00119 -0.00128 0.00343
S4 0.00068 0.00193 -0.00619
S5 0.00042 -0.00122 0.00172
S6 -0.02827 -0.05212 -0.21892
S7 -0.00080 -0.00171 0.00106
S8 -0.00028 -0.00399 -0.00432
S9 0.00092 -0.00058 -0.00047
S10 -0.00068 -0.00026 -0.00282
S11 -0.00011 0.00081 0.00185
S12 -0.00183 0.00027 -0.00643
Cl1 0.00141 0.00012 0.00194
Cl2 -0.00057 -0.00097 0.00216
Cl3 -0.00123 0.00111 0.00186
Cl4 0.00013 0.00122 0.00454
Cl5 0.00032 0.00069 0.00021
Cl6 0.00042 -0.00105 -0.00011
Cl7 -0.00119 0.00073 0.00138
Cl8 0.00018 -0.00025 -0.00250
Cl9 0.00028 0.00059 0.00109
Cl10 0.00056 0.00056 0.00189
Cl11 -0.00063 -0.00056 0.00214
Cl12 -0.00109 -0.00294 0.00884
Ca1 -0.00015 0.00013 -0.00090
Ca2 -0.00059 -0.00147 -0.00196
Ca3 0.00003 0.00098 -0.00566
Ca4 -0.00176 -0.00143 -0.00303
Ca5 0.01701 -0.02789 0.02287
Ca6 0.00309 0.00155 0.00051
Ca7 0.00064 0.00134 0.00038
Ca8 -0.00103 -0.00177 -0.00268
Ca9 -0.02114 0.01138 0.01581
Ca10 0.00011 -0.00059 -0.00131
Ca11 0.00073 0.00204 -0.00001
Ca12 0.00050 0.00057 -0.00077

S6 moved by 0.00204 0.00226 -0.01469
O1 -0.00484 0.01046 -0.03943
O2 0.00044 -0.00133 0.00259
O3 0.00244 0.00312 -0.00143
O4 0.00774 0.00039 -0.00150
O5 -0.00307 0.00112 0.00014
O6 -0.00935 -0.00764 -0.00229
O7 -0.00018 -0.01179 -0.00197
O8 -0.00062 0.00348 -0.00051
O9 0.00005 -0.00298 0.00179
O10 0.00315 0.00620 0.00128
O11 -0.00393 0.00244 0.00187
O12 -0.00187 -0.00063 0.00183
Al1 -0.00317 0.00194 -0.00519
Al2 -0.00658 0.00306 0.00292
Al3 -0.00064 -0.00747 -0.00597
Al4 -0.00889 -0.00676 0.00723
Al5 -0.03029 -0.06335 -0.13571
Al6 0.00962 -0.01010 0.00674
Al7 0.00589 0.00409 -0.00819
Al8 0.00158 0.00148 0.00012
Al9 -0.00034 -0.00247 -0.00720
Al10 0.00189 -0.00332 0.00052
Al11 0.00259 0.00032 -0.01146
Al12 0.00168 0.00474 0.00234
S1 -0.00007 0.00037 -0.00217
S2 -0.00081 0.00142 0.00332
S3 0.00126 0.00068 -0.00307
S4 0.00007 -0.00167 0.00531
S5 -0.00236 0.00120 -0.00384
S6 0.03089 0.05434 0.22487
S7 -0.00095 -0.00134 0.00049
S8 -0.00071 0.00196 0.00534
S9 0.00089 -0.00018 -0.00035
S10 0.00117 -0.00095 0.00398
S11 -0.00006 -0.00080 -0.00103
S12 0.00074 0.00073 0.00795
Cl1 0.00208 -0.00089 -0.00081
Cl2 -0.00056 -0.00104 0.00184
Cl3 -0.00315 0.00121 -0.00174
Cl4 0.00002 -0.00120 0.00118
Cl5 0.00039 0.00168 -0.00393
Cl6 0.00077 -0.00059 -0.00338
Cl7 -0.00216 0.00055 -0.00249
Cl8 0.00005 0.00036 -0.00222
Cl9 0.00042 0.00066 -0.00088
Cl10 0.00200 -0.00232 -0.00217
Cl11 -0.00131 -0.00130 -0.00022
Cl12 0.00352 0.00518 -0.01097
Ca1 -0.00028 0.00229 -0.00192
Ca2 -0.00067 -0.00073 0.00263
Ca3 0.00004 0.00285 0.00003
Ca4 0.00071 -0.00052 0.00672
Ca5 -0.01316 0.02464 -0.02118
Ca6 0.00338 -0.00060 0.00403
Ca7 -0.00172 -0.00396 -0.00208
Ca8 -0.00133 -0.00220 0.00361
Ca9 0.01601 -0.00892 -0.01947
Ca10 0.00010 0.00097 0.00129
Ca11 0.00077 0.00132 -0.00028
Ca12 0.00071 0.00177 0.00311

S7 moved by 0.01500 0.00000 0.00000
O1 -0.00288 0.00042 0.00110
O2 -0.00320 0.00142 0.00767
O3 0.00464 0.00235 -0.00396
O4 0.00231 0.00244 -0.00003
O5 0.00101 0.00699 -0.01189
O6 -0.00031 -0.00095 0.00001
O7 -0.00213 0.00289 0.00301
O8 0.00035 -0.00472 0.00163
O9 0.00121 0.00019 0.00035
O10 0.00010 -0.00008 0.00029
O11 0.00080 -0.00022 -0.00011
O12 0.00085 -0.00137 -0.00303
Al1 -0.00539 0.00023 -0.00112
Al2 -0.00280 -0.00204 -0.00191
Al3 -0.00251 -0.00067 -0.00118
Al4 0.00137 -0.00156 0.00193
Al5 0.00173 -0.00074 -0.00318
Al6 0.00271 0.00092 0.00428
Al7 0.00737 -0.00244 0.00075
Al8 0.01600 0.00005 0.01437
Al9 0.00002 -0.00135 0.00032
Al10 -0.00737 -0.00436 0.00427
Al11 -0.00143 -0.00010 -0.00105
Al12 -0.00109 0.00138 0.00117
S1 0.00007 0.00577 -0.00074
S2 0.00017 -0.00015 0.00044
S3 0.00085 0.00101 -0.00095
S4 0.00050 0.00011 0.00015
S5 -0.00257 0.00019 -0.00149
S6 0.00002 -0.00113 -0.00005
S7 -0.06074 -0.01484 -0.02017
S8 -0.00096 -0.00089 0.00068
S9 0.02462 -0.00218 0.00081
S10 0.00023 -0.00045 -0.00021
S11 0.00230 -0.00044 0.00100
S12 -0.00050 0.00061 0.00086
Cl1 0.00104 0.00010 -0.00077
Cl2 -0.00053 -0.00109 0.00220
Cl3 -0.00223 0.00126 0.00027
Cl4 0.00009 -0.00004 0.00301
Cl5 0.00040 0.00144 -0.00200
Cl6 0.00114 -0.00084 -0.00148
Cl7 -0.00213 0.00119 0.00015
Cl8 0.00011 -0.00001 -0.00233
Cl9 0.00052 0.00028 0.00012
Cl10 0.00129 -0.00091 -0.00015
Cl11 0.00180 -0.00180 0.00215
Cl12 0.00130 0.00125 -0.00106
Ca1 -0.00042 0.00136 -0.00152
Ca2 -0.00151 -0.00182 0.00061
Ca3 -0.00060 0.00210 -0.00293
Ca4 -0.00080 -0.00125 0.00142
Ca5 0.00162 -0.00136 0.00050
Ca6 0.01483 0.01070 0.00889
Ca7 -0.00058 -0.00145 -0.00109
Ca8 -0.00083 -0.00196 0.00077
Ca9 -0.00204 0.00085 -0.00217
Ca10 0.00743 0.00416 -0.00114
Ca11 0.00098 0.00189 -0.00048
Ca12 0.00377 -0.00033 0.00301

S7 moved by -0.01500 0.00000 0.00000
O1 -0.00291 0.00050 0.00185
O2 0.00319 -0.00273 -0.00794
O3 0.00197 0.00252 -0.00408
O4 0.00187 0.00132 -0.00043
O5 -0.00683 -0.00668 0.00955
O6 -0.00035 -0.00077 0.00003
O7 -0.00077 0.00214 0.00231
O8 -0.00084 0.00343 -0.00519
O9 -0.00159 -0.00077 -0.00026
O10 -0.00204 -0.00051 0.00038
O11 0.00163 -0.00112 0.00023
O12 -0.00424 0.00395 0.00335
Al1 -0.00034 0.00116 0.00225
Al2 -0.00182 0.00121 0.00101
Al3 0.00135 -0.00106 0.00119
Al4 0.00191 -0.00069 0.00093
Al5 0.00102 -0.00023 -0.00287
Al6 -0.00027 -0.00236 0.00189
Al7 -0.00015 -0.00137 -0.00126
Al8 -0.01405 0.00638 -0.01343
Al9 0.00091 0.00345 -0.00218
Al10 0.01018 -0.00206 -0.00066
Al11 -0.00090 0.00045 -0.00103
Al12 0.00232 -0.00112 0.00124
S1 -0.00078 -0.00341 0.00067
S2 -0.00034 -0.00053 -0.00069
S3 -0.00078 -0.00162 0.00133
S4 0.00026 0.00023 -0.00096
S5 0.00064 -0.00015 -0.00060
S6 0.00010 -0.00123 -0.00021
S7 0.05887 0.01173 0.02313
S8 -0.00003 -0.00122 0.00037
S9 -0.02277 0.00136 -0.00158
S10 0.00026 -0.00076 0.00138
S11 -0.00246 0.00047 -0.00016
S12 -0.00059 0.00037 0.00076
Cl1 0.00245 -0.00087 0.00190
Cl2 -0.00059 -0.00093 0.00181
Cl3 -0.00215 0.00106 -0.00014
Cl4 0.00006 0.00004 0.00269
Cl5 0.00031 0.00093 -0.00173
Cl6 0.00006 -0.00081 -0.00202
Cl7 -0.00122 0.00009 -0.00126
Cl8 0.00011 0.00011 -0.00238
Cl9 0.00017 0.00098 0.00008
Cl10 0.00127 -0.00086 -0.00014
Cl11 -0.00376 -0.00006 -0.00026
Cl12 0.00120 0.00110 -0.00134
Ca1 -0.00001 0.00109 -0.00131
Ca2 0.00024 -0.00040 0.00006
Ca3 0.00067 0.00175 -0.00268
Ca4 -0.00024 -0.00070 0.00229
Ca5 0.00160 -0.00107 0.00090
Ca6 -0.00888 -0.01037 -0.00475
Ca7 -0.00050 -0.00117 -0.00064
Ca8 -0.00151 -0.00201 0.00015
Ca9 -0.00240 0.00101 -0.00185
Ca10 -0.00648 -0.00334 0.00083
Ca11 0.00051 0.00149 0.00018
Ca12 -0.00253 0.00271 -0.00074

S7 moved by -0.00318 0.01466 0.00000
O1 -0.00427 0.00322 0.00058
O2 0.00209 -0.00521 0.00406
O3 0.00357 0.00041 -0.00462
O4 0.00262 0.00439 0.00116
O5 0.00363 0.00028 -0.01011
O6 -0.00018 0.00094 0.00108
O7 -0.00197 0.00349 0.00460
O8 -0.00476 0.00456 -0.01004
O9 -0.00003 -0.00125 0.00182
O10 -0.00119 0.00063 -0.00007
O11 0.00231 0.00145 -0.00160
O12 -0.00460 -0.00017 0.00341
Al1 -0.00336 0.00293 0.00000
Al2 -0.00333 -0.00239 -0.00590
Al3 0.00252 0.00039 0.00352
Al4 0.00255 -0.00405 0.00117
Al5 0.00159 -0.00313 -0.00327
Al6 0.00155 -0.00569 0.00598
Al7 0.00343 -0.00104 -0.00393
Al8 -0.00469 0.03619 -0.04337
Al9 -0.00072 -0.00154 0.00202
Al10 0.00004 0.00334 0.00223
Al11 -0.00179 -0.00215 -0.00109
Al12 0.00116 -0.00042 -0.00176
S1 0.00446 0.01133 0.00021
S2 0.00001 -0.00052 0.00011
S3 0.00068 0.00213 0.00002
S4 0.00028 -0.00008 -0.00183
S5 -0.00001 0.01152 0.00081
S6 -0.00007 -0.00062 -0.00025
S7 -0.00089 -0.07896 0.06160
S8 -0.00046 -0.00114 0.00099
S9 -0.00282 -0.00403 -0.00044
S10 0.00029 -0.00060 -0.00102
S11 -0.00186 0.00254 0.00173
S12 -0.00045 0.00094 0.00074
Cl1 0.00388 -0.00054 -0.00290
Cl2 -0.00044 -0.00105 0.00134
Cl3 -0.00223 0.00131 0.00005
Cl4 0.00019 -0.00019 0.00259
Cl5 0.00035 0.00202 -0.00204
Cl6 0.00068 -0.00136 -0.00103
Cl7 -0.00158 0.00120 0.00088
Cl8 0.00008 -0.00009 -0.00265
Cl9 -0.00047 0.00362 -0.00009
Cl10 0.00108 -0.00112 -0.00079
Cl11 -0.00282 -0.00251 -0.00060
Cl12 0.00127 0.00129 -0.00124
Ca1 -0.00027 0.00160 -0.00045
Ca2 -0.00317 -0.00575 0.00007
Ca3 -0.00027 0.00365 -0.00119
Ca4 -0.00095 -0.00158 0.00149
Ca5 0.00159 -0.00151 0.00071
Ca6 0.00990 0.01268 0.00370
Ca7 -0.00045 -0.00158 -0.00077
Ca8 0.00057 -0.00444 -0.00177
Ca9 -0.00221 0.00050 -0.00148
Ca10 -0.00091 0.00607 -0.00175
Ca11 0.00079 0.00243 0.00039
Ca12 0.00004 0.00767 -0.00107

S7 moved by 0.00318 -0.01466 0.00000
O1 -0.00151 -0.00230 0.00238
O2 -0.00202 0.00385 -0.00439
O3 0.00304 0.00446 -0.00346
O4 0.00156 -0.00062 -0.00161
O5 -0.00956 0.00017 0.00772
O6 -0.00049 -0.00267 -0.00104
O7 -0.00094 0.00155 0.00074
O8 0.00436 -0.00585 0.00657
O9 -0.00035 0.00064 -0.00172
O10 -0.00075 -0.00121 0.00073
O11 0.00011 -0.00279 0.00173
O12 0.00118 0.00267 -0.00312
Al1 -0.00237 -0.00152 0.00117
Al2 -0.00132 0.00158 0.00496
Al3 -0.00371 -0.00215 -0.00351
Al4 0.00073 0.00178 0.00168
Al5 0.00117 0.00215 -0.00279
Al6 0.00088 0.00427 0.00015
Al7 0.00379 -0.00275 0.00339
Al8 0.00673 -0.02980 0.04599
Al9 0.00166 0.00362 -0.00388
Al10 0.00273 -0.00976 0.00157
Al11 -0.00054 0.00250 -0.00100
Al12 0.00008 0.00072 0.00414
S1 -0.00505 -0.00880 -0.00029
S2 -0.00017 -0.00016 -0.00036
S3 -0.00061 -0.00270 0.00034
S4 0.00047 0.00043 0.00103
S5 -0.00195 -0.01172 -0.00293
S6 0.00019 -0.00175 0.00001
S7 -0.00025 0.07520 -0.06029
S8 -0.00053 -0.00099 0.00005
S9 0.00464 0.00330 -0.00038
S10 0.00020 -0.00061 0.00219
S11 0.00165 -0.00252 -0.00090
S12 -0.00064 0.00003 0.00088
Cl1 -0.00034 -0.00024 0.00400
Cl2 -0.00068 -0.00097 0.00266
Cl3 -0.00215 0.00102 0.00008
Cl4 -0.00004 0.00019 0.00311
Cl5 0.00036 0.00036 -0.00169
Cl6 0.00051 -0.00028 -0.00246
Cl7 -0.00177 0.00009 -0.00198
Cl8 0.00014 0.00019 -0.00206
Cl9 0.00116 -0.00235 0.00029
Cl10 0.00148 -0.00065 0.00050
Cl11 0.00084 0.00063 0.00250
Cl12 0.00123 0.00106 -0.00116
Ca1 -0.00016 0.00085 -0.00238
Ca2 0.00191 0.00352 0.00061
Ca3 0.00034 0.00021 -0.00442
Ca4 -0.00009 -0.00037 0.00222
Ca5 0.00163 -0.00092 0.00069
Ca6 -0.00379 -0.01188 0.00064
Ca7 -0.00063 -0.00104 -0.00096
Ca8 -0.00294 0.00044 0.00270
Ca9 -0.00223 0.00136 -0.00255
Ca10 0.00114 -0.00563 0.00167
Ca11 0.00070 0.00095 -0.00068
Ca12 0.00095 -0.00479 0.00292

S7 moved by -0.00204 -0.00226 0.01469
O1 -0.00213 -0.00111 0.00006
O2 0.00710 0.00750 0.02080
O3 0.00368 0.00249 -0.00447
O4 0.00145 0.00095 -0.00270
O5 -0.01708 -0.01297 0.01670
O6 -0.00080 -0.00077 -0.00149
O7 -0.00090 0.00574 0.00098
O8 0.00478 -0.00991 0.00339
O9 0.00057 0.00315 -0.00325
O10 -0.00169 -0.00292 -0.00043
O11 0.00092 -0.00395 -0.00006
O12 -0.00822 0.00789 0.00182
Al1 -0.00987 -0.00342 -0.00197
Al2 -0.00311 -0.00330 0.00650
Al3 -0.00389 0.00014 -0.00362
Al4 0.00096 0.00145 0.00551
Al5 0.00170 -0.00090 -0.00235
Al6 0.00208 0.00616 0.00714
Al7 0.00749 -0.01070 -0.00543
Al8 0.01032 -0.04349 0.13043
Al9 0.00241 0.00848 -0.00571
Al10 0.01469 -0.00559 0.00352
Al11 -0.00026 0.00156 -0.00057
Al12 0.00226 -0.00437 0.00794
S1 -0.00234 -0.00285 -0.00520
S2 0.00091 0.00078 0.00236
S3 0.00039 -0.00070 -0.00242
S4 0.00058 -0.00016 0.00218
S5 -0.00135 -0.00326 -0.00635
S6 0.00005 -0.00122 0.00017
S7 -0.01266 0.07087 -0.18465
S8 -0.00117 0.00015 0.00275
S9 -0.00110 0.00047 -0.00864
S10 0.00007 -0.00121 0.00387
S11 0.00028 -0.00116 -0.00444
S12 -0.00057 0.00036 0.00119
Cl1 -0.00169 -0.00296 0.00746
Cl2 -0.00083 -0.00146 0.00409
Cl3 -0.00252 0.00160 0.00144
Cl4 -0.00017 -0.00004 0.00432
Cl5 0.00039 0.00088 -0.00184
Cl6 0.00043 0.00017 -0.00137
Cl7 -0.00126 0.00215 0.00003
Cl8 0.00010 -0.00012 -0.00118
Cl9 0.00133 -0.00191 0.00016
Cl10 0.00179 -0.00062 0.00195
Cl11 0.00289 -0.00070 0.00378
Cl12 0.00159 0.00157 -0.00004
Ca1 -0.00001 0.00128 -0.00430
Ca2 0.00000 0.00071 0.00130
Ca3 0.00080 0.00018 -0.00785
Ca4 -0.00078 -0.00154 -0.00064
Ca5 0.00146 -0.00199 -0.00066
Ca6 0.00448 -0.00047 0.01219
Ca7 -0.00052 -0.00181 -0.00291
Ca8 -0.00126 -0.00226 0.00242
Ca9 -0.00225 0.00151 -0.00393
Ca10 0.00040 -0.00245 0.00918
Ca11 0.00070 0.00176 -0.00313
Ca12 -0.00061 0.00233 0.00592

S7 moved by 0.00204 0.00226 -0.01469
O1 -0.00365 0.00200 0.00286
O2 -0.00686 -0.00865 -0.02059
O3 0.00294 0.00239 -0.00362
O4 0.00273 0.00280 0.00221
O5 0.01086 0.01302 -0.01867
O6 0.00013 -0.00096 0.00149
O7 -0.00199 -0.00066 0.00432
O8 -0.00515 0.00850 -0.00689
O9 -0.00093 -0.00370 0.00328
O10 -0.00027 0.00230 0.00107
O11 0.00151 0.00256 0.00017
O12 0.00471 -0.00525 -0.00155
Al1 0.00401 0.00476 0.00313
Al2 -0.00153 0.00248 -0.00732
Al3 0.00269 -0.00188 0.00361
Al4 0.00232 -0.00368 -0.00258
Al5 0.00106 -0.00008 -0.00368
Al6 0.00036 -0.00750 -0.00090
Al7 -0.00019 0.00676 0.00487
Al8 -0.00682 0.04577 -0.11994
Al9 -0.00145 -0.00629 0.00380
Al10 -0.01170 -0.00089 0.00037
Al11 -0.00206 -0.00119 -0.00150
Al12 -0.00102 0.00462 -0.00543
S1 0.00163 0.00514 0.00515
S2 -0.00106 -0.00144 -0.00258
S3 -0.00032 0.00010 0.00276
S4 0.00018 0.00050 -0.00297
S5 -0.00058 0.00329 0.00420
S6 0.00008 -0.00115 -0.00043
S7 0.00944 -0.07038 0.17685
S8 0.00017 -0.00225 -0.00168
S9 0.00289 -0.00121 0.00770
S10 0.00042 -0.00001 -0.00267
S11 -0.00043 0.00114 0.00526
S12 -0.00052 0.00061 0.00043
Cl1 0.00524 0.00226 -0.00645
Cl2 -0.00029 -0.00055 -0.00007
Cl3 -0.00187 0.00073 -0.00130
Cl4 0.00032 0.00004 0.00139
Cl5 0.00032 0.00149 -0.00188
Cl6 0.00077 -0.00182 -0.00210
Cl7 -0.00211 -0.00087 -0.00113
Cl8 0.00013 0.00022 -0.00353
Cl9 -0.00064 0.00318 0.00004
Cl10 0.00077 -0.00115 -0.00223
Cl11 -0.00489 -0.00115 -0.00189
Cl12 0.00092 0.00078 -0.00236
Ca1 -0.00041 0.00116 0.00145
Ca2 -0.00126 -0.00291 -0.00065
Ca3 -0.00073 0.00367 0.00222
Ca4 -0.00026 -0.00040 0.00432
Ca5 0.00176 -0.00046 0.00205
Ca6 0.00200 0.00142 -0.00761
Ca7 -0.00055 -0.00082 0.00116
Ca8 -0.00110 -0.00172 -0.00152
Ca9 -0.00220 0.00037 -0.00010
Ca10 0.00004 0.00298 -0.00930
Ca11 0.00079 0.00161 0.00280
Ca12 0.00167 0.00040 -0.00388

S8 moved by 0.01500 0.00000 0.00000
O1 -0.00324 0.00082 0.00133
O2 0.00383 -0.00596 -0.00862
O3 0.00521 0.00213 -0.00474
O4 0.00301 0.00237 0.00005
O5 -0.00383 0.00031 -0.00116
O6 0.00008 -0.00339 0.00230
O7 -0.00260 0.00841 -0.00629
O8 -0.00030 -0.00154 -0.00217
O9 0.00206 0.00045 -0.00078
O10 -0.00064 -0.00051 0.00025
O11 0.00101 -0.00117 0.00029
O12 -0.00127 0.00443 0.01152
Al1 -0.00837 0.00073 0.00253
Al2 -0.00530 -0.00135 0.00127
Al3 -0.00138 -0.00049 0.00043
Al4 0.00136 -0.00129 0.00160
Al5 0.00590 -0.00083 -0.00462
Al6 0.00187 -0.00021 0.00328
Al7 0.02838 -0.00930 -0.04513
Al8 0.00293 0.00580 0.00314
Al9 0.00032 0.00130 -0.00137
Al10 0.00011 -0.00600 0.00128
Al11 -0.00224 0.00116 -0.00176
Al12 -0.00165 0.00128 -0.00166
S1 0.00001 0.00123 -0.00087
S2 0.02808 -0.00194 0.00252
S3 0.00006 -0.00023 0.00000
S4 0.00096 -0.00054 -0.00042
S5 -0.00104 -0.00013 -0.00120
S6 -0.00167 -0.00053 -0.00006
S7 -0.00134 -0.00159 0.00002
S8 -0.10156 0.01687 0.06383
S9 0.00124 -0.00014 -0.00032
S10 -0.00045 -0.00005 0.00049
S11 0.00018 -0.00016 0.00086
S12 0.00178 -0.00058 0.00094
Cl1 0.00172 -0.00038 0.00037
Cl2 -0.00006 -0.00120 0.00288
Cl3 0.00006 0.00041 0.00030
Cl4 0.00003 -0.00034 0.00296
Cl5 0.00035 0.00126 -0.00214
Cl6 0.00062 -0.00092 -0.00188
Cl7 -0.00175 0.00057 -0.00074
Cl8 0.00052 0.00363 -0.00665
Cl9 0.00034 0.00062 0.00001
Cl10 0.00112 -0.00092 -0.00007
Cl11 -0.00101 -0.00094 0.00090
Cl12 0.00009 -0.00048 -0.00233
Ca1 -0.00149 0.00087 -0.00214
Ca2 -0.00079 -0.00112 0.00052
Ca3 0.00023 0.00220 -0.00287
Ca4 -0.00009 -0.00069 0.00245
Ca5 0.01778 0.00988 0.00459
Ca6 0.00337 0.00061 0.00245
Ca7 0.01759 -0.01068 -0.02124
Ca8 -0.00119 -0.00199 0.00075
Ca9 -0.00147 0.00184 -0.00253
Ca10 -0.00016 0.00026 0.00018
Ca11 0.01187 -0.01291 0.00599
Ca12 0.00085 0.00106 0.00143

S8 moved by -0.01500 0.00000 0.00000
O1 -0.00254 0.00008 0.00163
O2 -0.00378 0.00464 0.00838
O3 0.00140 0.00274 -0.00333
O4 0.00115 0.00138 -0.00053
O5 -0.00211 0.00004 -0.00120
O6 -0.00073 0.00167 -0.00231
O7 -0.00043 -0.00340 0.01167
O8 -0.00014 0.00026 -0.00139
O9 -0.00243 -0.00103 0.00084
O10 -0.00131 -0.00008 0.00041
O11 0.00143 -0.00018 -0.00017
O12 -0.00202 -0.00188 -0.01118
Al1 0.00264 0.00067 -0.00132
Al2 0.00071 0.00053 -0.00218
Al3 0.00021 -0.00124 -0.00043
Al4 0.00192 -0.00096 0.00127
Al5 -0.00317 -0.00006 -0.00145
Al6 0.00055 -0.00122 0.00287
Al7 -0.02174 0.00543 0.04452
Al8 -0.00084 0.00039 -0.00158
Al9 0.00062 0.00080 -0.00051
Al10 0.00269 -0.00048 0.00244
Al11 -0.00010 -0.00081 -0.00028
Al12 0.00284 -0.00097 0.00410
S1 -0.00069 0.00113 0.00081
S2 -0.02794 0.00118 -0.00269
S3 0.00001 -0.00037 0.00037
S4 -0.00021 0.00088 -0.00038
S5 -0.00090 0.00011 -0.00091
S6 0.00178 -0.00189 -0.00022
S7 -0.00041 -0.00146 0.00153
S8 0.10112 -0.01961 -0.06455
S9 0.00058 -0.00061 -0.00050
S10 0.00095 -0.00114 0.00067
S11 -0.00035 0.00017 -0.00004
S12 -0.00289 0.00159 0.00065
Cl1 0.00178 -0.00039 0.00078
Cl2 -0.00107 -0.00081 0.00112
Cl3 -0.00447 0.00193 -0.00015
Cl4 0.00012 0.00036 0.00274
Cl5 0.00036 0.00111 -0.00158
Cl6 0.00058 -0.00073 -0.00160
Cl7 -0.00161 0.00071 -0.00036
Cl8 -0.00027 -0.00358 0.00197
Cl9 0.00036 0.00062 0.00019
Cl10 0.00144 -0.00085 -0.00021
Cl11 -0.00093 -0.00092 0.00102
Cl12 0.00244 0.00286 -0.00005
Ca1 0.00106 0.00160 -0.00068
Ca2 -0.00047 -0.00108 0.00015
Ca3 -0.00016 0.00164 -0.00277
Ca4 -0.00094 -0.00127 0.00122
Ca5 -0.01400 -0.01160 -0.00276
Ca6 0.00310 0.00035 0.00209
Ca7 -0.01941 0.00848 0.02054
Ca8 -0.00117 -0.00198 0.00017
Ca9 -0.00298 0.00000 -0.00148
Ca10 0.00037 0.00012 -0.00022
Ca11 -0.01035 0.01586 -0.00602
Ca12 0.00035 0.00128 0.00089

S8 moved by -0.00318 0.01466 0.00000
O1 -0.00266 0.00199 -0.00043
O2 -0.00769 0.00181 0.00967
O3 0.00306 0.00318 -0.00344
O4 0.00205 0.00221 -0.00141
O5 -0.00254 0.00155 0.00011
O6 -0.00313 0.00072 -0.00433
O7 0.00541 0.00073 -0.00642
O8 -0.00035 0.00163 -0.00123
O9 -0.00052 -0.00295 0.00071
O10 -0.00020 0.00198 0.00111
O11 0.00067 0.00212 -0.00009
O12 0.00136 -0.00488 0.00482
Al1 0.00073 0.00338 0.00052
Al2 -0.00441 0.00128 0.00080
Al3 -0.00070 -0.00391 -0.00060
Al4 0.00094 -0.00301 0.00241
Al5 -0.00009 -0.00533 0.00462
Al6 0.00157 -0.00317 0.00371
Al7 -0.00835 0.01673 0.02733
Al8 0.00052 -0.00051 -0.00297
Al9 0.00017 -0.00251 -0.00360
Al10 0.00035 -0.00377 -0.00080
Al11 0.00032 -0.00201 0.00093
Al12 0.00136 0.00483 0.00367
S1 -0.00010 0.00076 -0.00087
S2 -0.00920 -0.00435 -0.00232
S3 0.00015 0.00007 -0.00001
S4 -0.00115 0.00339 0.00089
S5 -0.00106 0.00048 -0.00107
S6 0.00175 0.00880 -0.00140
S7 -0.00062 -0.00155 0.00215
S8 0.03834 -0.07043 -0.03646
S9 0.00098 -0.00030 0.00036
S10 0.00087 0.00528 0.00089
S11 0.00000 -0.00079 0.00023
S12 -0.00121 0.00299 0.00006
Cl1 0.00177 -0.00049 0.00047
Cl2 -0.00181 -0.00055 0.00005
Cl3 -0.00256 0.00115 0.00159
Cl4 0.00017 0.00115 0.00281
Cl5 0.00034 0.00105 -0.00150
Cl6 0.00052 -0.00044 -0.00153
Cl7 -0.00156 0.00090 -0.00017
Cl8 0.00207 -0.00096 -0.00642
Cl9 0.00035 0.00043 0.00019
Cl10 0.00107 -0.00011 -0.00036
Cl11 -0.00097 -0.00092 0.00092
Cl12 0.00123 0.00347 0.00217
Ca1 -0.00079 0.00006 -0.00019
Ca2 -0.00081 -0.00110 0.00029
Ca3 0.00001 0.00087 -0.00234
Ca4 -0.00095 -0.00186 0.00019
Ca5 0.00717 0.01151 0.00431
Ca6 0.00321 -0.00028 0.00177
Ca7 -0.01256 0.00600 0.01210
Ca8 -0.00110 -0.00207 0.00021
Ca9 -0.00034 -0.00369 -0.00296
Ca10 0.00021 0.00087 -0.00019
Ca11 -0.01186 0.02674 -0.01020
Ca12 0.00056 0.00187 0.00123

S8 moved by 0.00318 -0.01466 0.00000
O1 -0.00311 -0.00110 0.00338
O2 0.00787 -0.00307 -0.00996
O3 0.00356 0.00172 -0.00463
O4 0.00212 0.00153 0.00094
O5 -0.00340 -0.00121 -0.00249
O6 0.00244 -0.00245 0.00430
O7 -0.00833 0.00422 0.01183
O8 -0.00009 -0.00290 -0.00235
O9 0.00016 0.00238 -0.00063
O10 -0.00175 -0.00258 -0.00046
O11 0.00177 -0.00349 0.00020
O12 -0.00473 0.00753 -0.00443
Al1 -0.00653 -0.00203 0.00061
Al2 -0.00018 -0.00210 -0.00172
Al3 -0.00047 0.00215 0.00063
Al4 0.00233 0.00078 0.00047
Al5 0.00280 0.00441 -0.01062
Al6 0.00085 0.00176 0.00246
Al7 0.01539 -0.02022 -0.02730
Al8 0.00156 0.00671 0.00456
Al9 0.00077 0.00463 0.00176
Al10 0.00247 -0.00272 0.00455
Al11 -0.00265 0.00239 -0.00299
Al12 -0.00015 -0.00452 -0.00128
S1 -0.00058 0.00159 0.00080
S2 0.00902 0.00374 0.00205
S3 -0.00008 -0.00067 0.00037
S4 0.00192 -0.00305 -0.00171
S5 -0.00088 -0.00051 -0.00104
S6 -0.00157 -0.01101 0.00112
S7 -0.00114 -0.00150 -0.00060
S8 -0.04027 0.06907 0.03544
S9 0.00083 -0.00045 -0.00118
S10 -0.00038 -0.00655 0.00028
S11 -0.00017 0.00080 0.00059
S12 0.00010 -0.00200 0.00155
Cl1 0.00173 -0.00028 0.00068
Cl2 0.00071 -0.00146 0.00399
Cl3 -0.00183 0.00118 -0.00145
Cl4 -0.00002 -0.00115 0.00290
Cl5 0.00037 0.00132 -0.00222
Cl6 0.00068 -0.00120 -0.00196
Cl7 -0.00180 0.00039 -0.00093
Cl8 -0.00185 0.00108 0.00171
Cl9 0.00035 0.00082 0.00001
Cl10 0.00149 -0.00167 0.00008
Cl11 -0.00098 -0.00094 0.00100
Cl12 0.00127 -0.00109 -0.00453
Ca1 0.00036 0.00237 -0.00265
Ca2 -0.00045 -0.00110 0.00038
Ca3 0.00006 0.00298 -0.00330
Ca4 -0.00009 -0.00009 0.00350
Ca5 -0.00360 -0.01376 -0.00272
Ca6 0.00326 0.00124 0.00277
Ca7 0.01128 -0.00877 -0.01355
Ca8 -0.00126 -0.00190 0.00071
Ca9 -0.00411 0.00558 -0.00107
Ca10 0.00000 -0.00049 0.00016
Ca11 0.01430 -0.02480 0.01086
Ca12 0.00064 0.00047 0.00110

S8 moved by -0.00204 -0.00226 0.01469
O1 -0.00284 -0.00180 0.00096
O2 -0.01055 0.00700 0.00659
O3 0.00426 0.00470 -0.00675
O4 0.00073 -0.00082 -0.00136
O5 -0.00254 0.00384 -0.00227
O6 0.00374 -0.00733 0.00018
O7 -0.01382 -0.01151 0.02191
O8 -0.00075 0.00115 -0.00278
O9 -0.00042 -0.00071 -0.00090
O10 -0.00116 -0.00050 -0.00146
O11 0.00204 -0.00132 -0.00205
O12 0.00923 0.00856 0.02159
Al1 0.00190 0.00096 0.00951
Al2 0.00479 0.00211 -0.00477
Al3 -0.00042 -0.00279 0.00431
Al4 0.00213 0.00060 0.00162
Al5 -0.00007 0.01336 -0.00057
Al6 0.00032 -0.00042 0.00323
Al7 -0.03581 0.01522 0.15384
Al8 0.00046 -0.00251 -0.00251
Al9 0.00005 -0.00048 0.00385
Al10 -0.00249 -0.01171 0.00051
Al11 -0.00309 0.00302 0.00514
Al12 -0.00538 0.00577 -0.00392
S1 -0.00088 0.00093 0.00285
S2 -0.00394 -0.00095 -0.01122
S3 0.00003 -0.00040 0.00100
S4 0.00156 -0.00105 -0.00413
S5 -0.00094 0.00009 -0.00030
S6 -0.00039 -0.00434 -0.00504
S7 -0.00069 -0.00101 0.00299
S8 0.07229 -0.01477 -0.24408
S9 0.00146 0.00067 0.00116
S10 0.00014 -0.00159 -0.00310
S11 0.00043 -0.00085 0.00307
S12 -0.00025 0.00193 -0.00360
Cl1 0.00150 -0.00011 0.00241
Cl2 -0.00004 -0.00189 0.00304
Cl3 -0.00417 0.00264 0.00164
Cl4 0.00013 0.00029 0.00313
Cl5 0.00031 0.00078 -0.00013
Cl6 0.00047 -0.00077 -0.00047
Cl7 -0.00136 0.00097 0.00088
Cl8 -0.00552 -0.00924 0.00944
Cl9 0.00021 0.00032 0.00127
Cl10 0.00151 -0.00130 -0.00017
Cl11 -0.00060 -0.00067 0.00242
Cl12 0.00162 0.00650 0.00277
Ca1 0.00123 0.00407 0.00086
Ca2 -0.00067 -0.00006 -0.00158
Ca3 0.00002 0.00239 -0.00554
Ca4 -0.00116 -0.00206 -0.00190
Ca5 0.00118 -0.00196 0.00932
Ca6 0.00323 -0.00035 0.00030
Ca7 -0.01914 0.00627 0.02074
Ca8 -0.00104 -0.00182 -0.00154
Ca9 -0.00287 0.00027 0.00016
Ca10 0.00007 -0.00007 -0.00214
Ca11 0.00540 -0.00832 0.01326
Ca12 0.00060 0.00110 -0.00171

S8 moved by 0.00204 0.00226 -0.01469
O1 -0.00295 0.00274 0.00202
O2 0.01079 -0.00843 -0.00687
O3 0.00235 0.00017 -0.00127
O4 0.00347 0.00461 0.00091
O5 -0.00341 -0.00355 -0.00007
O6 -0.00448 0.00570 -0.00016
O7 0.01120 0.01684 -0.01706
O8 0.00032 -0.00245 -0.00077
O9 0.00007 0.00013 0.00100
O10 -0.00079 -0.00009 0.00215
O11 0.00039 -0.00003 0.00221
O12 -0.01283 -0.00618 -0.02170
Al1 -0.00777 0.00041 -0.00850
Al2 -0.00952 -0.00295 0.00391
Al3 -0.00075 0.00107 -0.00435
Al4 0.00115 -0.00286 0.00123
Al5 0.00285 -0.01450 -0.00557
Al6 0.00212 -0.00100 0.00290
Al7 0.04646 -0.02110 -0.16539
Al8 0.00162 0.00877 0.00410
Al9 0.00090 0.00262 -0.00579
Al10 0.00536 0.00534 0.00320
Al11 0.00076 -0.00268 -0.00730
Al12 0.00668 -0.00556 0.00636
S1 0.00021 0.00143 -0.00296
S2 0.00369 0.00030 0.01101
S3 0.00004 -0.00020 -0.00064
S4 -0.00080 0.00139 0.00333
S5 -0.00099 -0.00011 -0.00181
S6 0.00050 0.00194 0.00485
S7 -0.00107 -0.00204 -0.00146
S8 -0.07573 0.01480 0.25609
S9 0.00034 -0.00144 -0.00199
S10 0.00036 0.00041 0.00429
S11 -0.00061 0.00086 -0.00227
S12 -0.00083 -0.00097 0.00523
Cl1 0.00200 -0.00067 -0.00128
Cl2 -0.00109 -0.00012 0.00095
Cl3 -0.00024 -0.00030 -0.00151
Cl4 0.00003 -0.00029 0.00256
Cl5 0.00040 0.00159 -0.00360
Cl6 0.00072 -0.00087 -0.00302
Cl7 -0.00200 0.00031 -0.00199
Cl8 0.00562 0.00915 -0.01383
Cl9 0.00049 0.00093 -0.00107
Cl10 0.00105 -0.00047 -0.00012
Cl11 -0.00135 -0.00119 -0.00051
Cl12 0.00087 -0.00407 -0.00513
Ca1 -0.00166 -0.00163 -0.00367
Ca2 -0.00059 -0.00216 0.00226
Ca3 0.00005 0.00145 -0.00006
Ca4 0.00012 0.00011 0.00561
Ca5 0.00199 -0.00051 -0.00796
Ca6 0.00325 0.00132 0.00426
Ca7 0.01699 -0.00838 -0.02177
Ca8 -0.00131 -0.00215 0.00247
Ca9 -0.00156 0.00160 -0.00417
Ca10 0.00015 0.00046 0.00212
Ca11 -0.00363 0.01127 -0.01350
Ca12 0.00061 0.00124 0.00406

S9 moved by 0.01500 0.00000 0.00000
O1 -0.00275 0.00031 0.00169
O2 0.00296 -0.00037 -0.00059
O3 -0.00210 0.00394 -0.01163
O4 0.00196 0.00100 -0.00064
O5 0.00812 -0.00367 0.01002
O6 -0.00073 -0.00080 -0.00023
O7 -0.00045 0.00291 0.00211
O8 0.00502 0.00266 -0.00523
O9 -0.00068 -0.00249 -0.00211
O10 -0.00261 -0.00098 0.00072
O11 0.00175 -0.00159 0.00036
O12 0.00020 0.00773 0.00520
Al1 -0.00351 0.00115 0.00400
Al2 -0.00315 0.00081 0.00081
Al3 0.00064 -0.00252 0.00187
Al4 0.00202 -0.00027 0.00157
Al5 0.00116 -0.00041 -0.00283
Al6 -0.00053 -0.00179 0.00218
Al7 0.00037 -0.00281 -0.00147
Al8 -0.01209 0.00153 0.00419
Al9 0.00177 0.00539 -0.00452
Al10 0.05820 0.01265 0.08457
Al11 -0.00068 0.00092 -0.00099
Al12 0.00443 -0.00167 0.00267
S1 0.00069 -0.00054 -0.00110
S2 0.00007 -0.00041 -0.00048
S3 -0.00271 -0.00198 -0.00039
S4 0.00045 0.00030 -0.00067
S5 0.00003 -0.00086 -0.00058
S6 0.00008 -0.00120 -0.00011
S7 0.02275 -0.00017 0.00218
S8 -0.00017 -0.00090 0.00117
S9 -0.11317 0.01814 -0.08916
S10 0.00001 -0.00078 0.00184
S11 -0.00166 0.00102 -0.00062
S12 -0.00060 0.00033 0.00080
Cl1 0.00283 -0.00003 0.00215
Cl2 -0.00062 -0.00103 0.00218
Cl3 -0.00221 0.00110 0.00002
Cl4 -0.00004 0.00007 0.00295
Cl5 0.00030 0.00097 -0.00187
Cl6 0.00022 -0.00012 -0.00114
Cl7 -0.00081 -0.00047 -0.00250
Cl8 0.00008 0.00003 -0.00219
Cl9 0.00044 0.00016 0.00015
Cl10 0.00140 -0.00080 0.00019
Cl11 -0.00220 -0.00003 -0.00062
Cl12 0.00124 0.00121 -0.00114
Ca1 0.00007 0.00111 -0.00173
Ca2 -0.00024 0.00010 0.00038
Ca3 0.00045 0.00160 -0.00375
Ca4 0.00016 -0.00092 0.00200
Ca5 0.00149 -0.00122 0.00069
Ca6 0.02894 -0.01406 -0.01426
Ca7 -0.00039 -0.00124 -0.00097
Ca8 -0.00169 -0.00213 0.00066
Ca9 -0.00240 0.00101 -0.00218
Ca10 0.00777 -0.02263 0.01525
Ca11 0.00040 0.00162 -0.00043
Ca12 -0.00031 0.00110 0.00152

S9 moved by -0.01500 0.00000 0.00000
O1 -0.00303 0.00059 0.00127
O2 -0.00286 -0.00088 0.00046
O3 0.00882 0.00092 0.00333
O4 0.00222 0.00276 0.00018
O5 -0.01397 0.00394 -0.01216
O6 0.00005 -0.00093 0.00025
O7 -0.00246 0.00214 0.00322
O8 -0.00550 -0.00404 0.00176
O9 0.00034 0.00191 0.00218
O10 0.00064 0.00041 -0.00007
O11 0.00067 0.00022 -0.00023
O12 -0.00370 -0.00515 -0.00491
Al1 -0.00235 0.00026 -0.00287
Al2 -0.00151 -0.00163 -0.00170
Al3 -0.00188 0.00071 -0.00186
Al4 0.00125 -0.00198 0.00129
Al5 0.00160 -0.00056 -0.00322
Al6 0.00296 0.00039 0.00398
Al7 0.00691 -0.00106 0.00092
Al8 0.01426 0.00470 -0.00268
Al9 -0.00078 -0.00324 0.00262
Al10 -0.05502 -0.01853 -0.07805
Al11 -0.00165 -0.00056 -0.00109
Al12 -0.00317 0.00199 -0.00020
S1 -0.00137 0.00291 0.00103
S2 -0.00022 -0.00027 0.00023
S3 0.00278 0.00146 0.00077
S4 0.00032 0.00005 -0.00013
S5 -0.00197 0.00082 -0.00153
S6 0.00005 -0.00117 -0.00015
S7 -0.02464 -0.00280 -0.00075
S8 -0.00083 -0.00121 -0.00012
S9 0.11374 -0.01912 0.08682
S10 0.00048 -0.00043 -0.00065
S11 0.00148 -0.00107 0.00146
S12 -0.00048 0.00064 0.00081
Cl1 0.00066 -0.00073 -0.00101
Cl2 -0.00051 -0.00098 0.00184
Cl3 -0.00217 0.00123 0.00011
Cl4 0.00019 -0.00007 0.00275
Cl5 0.00041 0.00139 -0.00186
Cl6 0.00099 -0.00153 -0.00238
Cl7 -0.00254 0.00174 0.00138
Cl8 0.00014 0.00007 -0.00252
Cl9 0.00025 0.00108 0.00006
Cl10 0.00116 -0.00097 -0.00047
Cl11 0.00024 -0.00185 0.00258
Cl12 0.00126 0.00114 -0.00127
Ca1 -0.00049 0.00134 -0.00111
Ca2 -0.00103 -0.00229 0.00028
Ca3 -0.00039 0.00223 -0.00187
Ca4 -0.00119 -0.00102 0.00171
Ca5 0.00173 -0.00122 0.00071
Ca6 -0.02161 0.01427 0.01783
Ca7 -0.00069 -0.00138 -0.00077
Ca8 -0.00067 -0.00183 0.00027
Ca9 -0.00204 0.00085 -0.00185
Ca10 -0.00749 0.02341 -0.01561
Ca11 0.00109 0.00175 0.00012
Ca12 0.00154 0.00122 0.00082

S9 moved by -0.00318 0.01466 0.00000
O1 -0.00229 0.00256 0.00033
O2 -0.00101 -0.00250 0.00032
O3 0.00537 -0.00697 -0.00116
O4 0.00165 0.00508 -0.00048
O5 -0.01246 -0.00165 -0.00928
O6 0.00006 0.00140 0.00150
O7 -0.00149 0.00359 0.00346
O8 0.00108 -0.00074 -0.00353
O9 -0.00196 0.00285 0.00348
O10 -0.00100 0.00239 -0.00348
O11 0.00099 0.00110 -0.00074
O12 0.00421 0.00203 0.00609
Al1 -0.00173 0.00281 -0.00373
Al2 -0.00075 -0.00358 -0.00138
Al3 -0.00193 0.00153 0.00456
Al4 0.00098 -0.00549 0.00444
Al5 0.00079 -0.00290 -0.00331
Al6 0.00109 -0.00237 0.00401
Al7 0.00168 -0.00135 -0.00214
Al8 0.00524 0.00839 -0.00162
Al9 0.00139 -0.00113 0.00316
Al10 0.00818 0.01479 0.02211
Al11 -0.00074 -0.00236 -0.00118
Al12 -0.00119 -0.00522 -0.00335
S1 -0.00159 0.00483 0.00093
S2 -0.00010 -0.00057 0.00043
S3 -0.00081 0.01891 0.00414
S4 0.00033 -0.00023 -0.00086
S5 -0.00186 0.00161 -0.00139
S6 0.00011 -0.00066 -0.00024
S7 -0.00767 -0.00587 0.00046
S8 -0.00033 -0.00097 0.00150
S9 0.04374 -0.09639 0.00335
S10 0.00024 -0.00079 -0.00081
S11 0.00122 0.00761 -0.00079
S12 -0.00054 0.00098 0.00084
Cl1 0.00049 -0.00107 -0.00216
Cl2 -0.00052 -0.00109 0.00169
Cl3 -0.00229 0.00137 0.00033
Cl4 0.00014 -0.00028 0.00285
Cl5 0.00020 0.00183 -0.00152
Cl6 0.00082 -0.00127 -0.00074
Cl7 -0.00245 0.00185 0.00165
Cl8 0.00008 -0.00008 -0.00247
Cl9 0.00041 0.00204 -0.00037
Cl10 0.00117 -0.00110 -0.00052
Cl11 0.00021 -0.00216 -0.00184
Cl12 0.00132 0.00133 -0.00101
Ca1 -0.00037 0.00161 -0.00088
Ca2 0.00172 -0.00576 0.00046
Ca3 -0.00017 0.00347 -0.00176
Ca4 -0.00085 -0.00136 0.00091
Ca5 0.00157 -0.00166 0.00048
Ca6 -0.01339 0.01210 0.01336
Ca7 -0.00042 -0.00171 -0.00117
Ca8 -0.00222 -0.00331 -0.00106
Ca9 -0.00216 0.00069 -0.00180
Ca10 -0.02280 0.05031 -0.03247
Ca11 0.00088 0.00240 0.00008
Ca12 -0.00025 0.00111 0.00230

S9 moved by 0.00318 -0.01466 0.00000
O1 -0.00349 -0.00163 0.00262
O2 0.00112 0.00119 -0.00049
O3 0.00130 0.01176 -0.00713
O4 0.00253 -0.00129 0.00002
O5 0.00651 0.00205 0.00693
O6 -0.00072 -0.00311 -0.00145
O7 -0.00142 0.00146 0.00188
O8 -0.00151 -0.00050 -0.00004
O9 0.00158 -0.00338 -0.00332
O10 -0.00095 -0.00299 0.00418
O11 0.00144 -0.00244 0.00087
O12 -0.00758 0.00047 -0.00578
Al1 -0.00408 -0.00133 0.00484
Al2 -0.00388 0.00273 0.00046
Al3 0.00074 -0.00334 -0.00451
Al4 0.00229 0.00319 -0.00156
Al5 0.00196 0.00191 -0.00275
Al6 0.00133 0.00091 0.00213
Al7 0.00559 -0.00249 0.00159
Al8 -0.00318 -0.00216 0.00320
Al9 -0.00045 0.00321 -0.00502
Al10 -0.00586 -0.02170 -0.01933
Al11 -0.00160 0.00269 -0.00091
Al12 0.00238 0.00546 0.00572
S1 0.00090 -0.00246 -0.00099
S2 -0.00005 -0.00012 -0.00068
S3 0.00088 -0.01995 -0.00390
S4 0.00044 0.00058 0.00004
S5 -0.00008 -0.00162 -0.00071
S6 0.00002 -0.00170 -0.00001
S7 0.00582 0.00277 0.00113
S8 -0.00066 -0.00115 -0.00044
S9 -0.04077 0.09484 -0.00056
S10 0.00024 -0.00042 0.00197
S11 -0.00136 -0.00749 0.00158
S12 -0.00055 0.00000 0.00078
Cl1 0.00298 0.00029 0.00325
Cl2 -0.00060 -0.00092 0.00231
Cl3 -0.00209 0.00095 -0.00020
Cl4 0.00001 0.00028 0.00285
Cl5 0.00050 0.00054 -0.00221
Cl6 0.00038 -0.00038 -0.00276
Cl7 -0.00090 -0.00057 -0.00276
Cl8 0.00014 0.00018 -0.00224
Cl9 0.00029 -0.00079 0.00056
Cl10 0.00139 -0.00067 0.00022
Cl11 -0.00215 0.00027 0.00378
Cl12 0.00118 0.00102 -0.00140
Ca1 -0.00005 0.00083 -0.00194
Ca2 -0.00298 0.00352 0.00022
Ca3 0.00023 0.00038 -0.00385
Ca4 -0.00019 -0.00059 0.00280
Ca5 0.00165 -0.00078 0.00093
Ca6 0.02053 -0.01129 -0.00943
Ca7 -0.00066 -0.00091 -0.00057
Ca8 -0.00014 -0.00068 0.00198
Ca9 -0.00228 0.00116 -0.00222
Ca10 0.02178 -0.04801 0.03063
Ca11 0.00061 0.00098 -0.00038
Ca12 0.00147 0.00126 0.00004

S9 moved by -0.00204 -0.00226 0.01469
O1 -0.00281 -0.00023 -0.00077
O2 -0.00205 0.00126 -0.00116
O3 -0.00472 0.00628 0.03463
O4 0.00132 0.00169 -0.00297
O5 0.01058 -0.00239 0.00300
O6 -0.00039 -0.00023 -0.00154
O7 -0.00065 0.00440 0.00089
O8 -0.00513 -0.00584 -0.00222
O9 -0.00179 0.00605 -0.00176
O10 -0.00022 -0.00747 0.00138
O11 0.00184 -0.00301 -0.00111
O12 0.00521 0.01012 0.00252
Al1 0.00403 -0.00919 -0.00374
Al2 -0.00078 -0.00273 0.00577
Al3 0.00528 0.00917 -0.00617
Al4 0.00186 0.00296 0.00832
Al5 0.00136 -0.00103 -0.00160
Al6 0.00175 0.00307 0.00874
Al7 0.00113 -0.00485 -0.00141
Al8 0.00214 0.00052 0.01031
Al9 -0.00145 0.00635 -0.00435
Al10 0.06802 0.02480 0.13197
Al11 -0.00086 0.00094 -0.00019
Al12 0.00007 -0.00757 0.00757
S1 0.00032 -0.00059 -0.00372
S2 -0.00085 0.00139 0.00256
S3 0.00002 0.00183 -0.00510
S4 -0.00083 -0.00104 0.00287
S5 -0.00182 0.00032 -0.00437
S6 -0.00004 -0.00138 -0.00021
S7 -0.00267 -0.00086 -0.00735
S8 -0.00049 -0.00031 0.00197
S9 -0.07488 -0.00685 -0.22031
S10 0.00058 -0.00113 0.00292
S11 -0.00036 -0.00208 -0.00409
S12 -0.00050 0.00042 0.00108
Cl1 0.00282 -0.00033 0.00246
Cl2 -0.00061 -0.00152 0.00406
Cl3 -0.00253 0.00170 0.00147
Cl4 -0.00013 -0.00022 0.00450
Cl5 0.00032 0.00122 -0.00167
Cl6 0.00068 0.00057 0.00028
Cl7 -0.00231 0.00200 0.00118
Cl8 0.00006 -0.00002 -0.00138
Cl9 0.00041 0.00030 -0.00004
Cl10 0.00175 -0.00078 0.00170
Cl11 -0.00370 -0.00491 0.01029
Cl12 0.00158 0.00157 -0.00002
Ca1 -0.00016 0.00148 -0.00445
Ca2 -0.00058 -0.00068 0.00049
Ca3 -0.00109 0.00151 -0.00766
Ca4 -0.00039 -0.00193 -0.00097
Ca5 0.00169 -0.00209 -0.00052
Ca6 -0.01393 0.00858 0.01909
Ca7 -0.00078 -0.00197 -0.00283
Ca8 -0.00127 -0.00311 0.00102
Ca9 -0.00217 0.00181 -0.00380
Ca10 0.01545 -0.03094 0.02409
Ca11 0.00094 0.00150 -0.00233
Ca12 0.00172 0.00345 0.00265

S9 moved by 0.00204 0.00226 -0.01469
O1 -0.00297 0.00113 0.00372
O2 0.00213 -0.00254 0.00097
O3 0.01124 -0.00126 -0.04178
O4 0.00287 0.00206 0.00250
O5 -0.01642 0.00275 -0.00539
O6 -0.00028 -0.00150 0.00156
O7 -0.00225 0.00064 0.00443
O8 0.00463 0.00452 -0.00134
O9 0.00143 -0.00662 0.00181
O10 -0.00172 0.00680 -0.00068
O11 0.00059 0.00165 0.00123
O12 -0.00865 -0.00759 -0.00234
Al1 -0.00979 0.01052 0.00493
Al2 -0.00387 0.00193 -0.00665
Al3 -0.00641 -0.01088 0.00620
Al4 0.00143 -0.00521 -0.00542
Al5 0.00140 0.00006 -0.00444
Al6 0.00067 -0.00451 -0.00258
Al7 0.00615 0.00100 0.00089
Al8 -0.00008 0.00569 -0.00867
Al9 0.00237 -0.00423 0.00248
Al10 -0.06063 -0.02927 -0.12275
Al11 -0.00147 -0.00057 -0.00188
Al12 0.00116 0.00789 -0.00509
S1 -0.00101 0.00296 0.00366
S2 0.00068 -0.00205 -0.00279
S3 0.00004 -0.00233 0.00552
S4 0.00158 0.00137 -0.00366
S5 -0.00011 -0.00035 0.00228
S6 0.00016 -0.00099 -0.00005
S7 0.00091 -0.00220 0.00898
S8 -0.00050 -0.00181 -0.00093
S9 0.07211 0.00348 0.21367
S10 -0.00009 -0.00009 -0.00175
S11 0.00018 0.00202 0.00494
S12 -0.00059 0.00056 0.00053
Cl1 0.00068 -0.00044 -0.00131
Cl2 -0.00052 -0.00049 -0.00005
Cl3 -0.00184 0.00063 -0.00134
Cl4 0.00028 0.00022 0.00120
Cl5 0.00039 0.00114 -0.00204
Cl6 0.00052 -0.00224 -0.00381
Cl7 -0.00104 -0.00072 -0.00228
Cl8 0.00017 0.00012 -0.00333
Cl9 0.00029 0.00094 0.00025
Cl10 0.00081 -0.00099 -0.00199
Cl11 0.00183 0.00317 -0.00861
Cl12 0.00092 0.00078 -0.00238
Ca1 -0.00027 0.00096 0.00162
Ca2 -0.00069 -0.00152 0.00017
Ca3 0.00117 0.00233 0.00205
Ca4 -0.00065 -0.00001 0.00468
Ca5 0.00153 -0.00035 0.00192
Ca6 0.02107 -0.00814 -0.01487
Ca7 -0.00030 -0.00066 0.00110
Ca8 -0.00109 -0.00084 -0.00011
Ca9 -0.00227 0.00005 -0.00023
Ca10 -0.01590 0.03228 -0.02442
Ca11 0.00056 0.00187 0.00203
Ca12 -0.00052 -0.00111 -0.00035

S10 moved by 0.01500 0.00000 0.00000
O1 -0.00171 0.00116 0.00113
O2 0.00095 -0.00035 -0.00065
O3 0.00676 -0.00022 -0.00242
O4 0.00148 0.00244 -0.00040
O5 -0.00902 0.00169 -0.00409
O6 -0.00035 -0.00139 -0.00015
O7 -0.00133 0.00247 0.00234
O8 0.00152 -0.00062 -0.00229
O9 -0.00003 -0.00054 -0.00007
O10 0.00555 0.00597 0.01252
O11 -0.00085 -0.00535 -0.00504
O12 -0.00218 0.00099 0.00004
Al1 -0.00463 0.00204 0.00133
Al2 -0.00259 -0.00054 -0.00022
Al3 -0.00999 0.00007 0.00064
Al4 0.00126 -0.00479 -0.00062
Al5 0.00130 -0.00044 -0.00217
Al6 -0.00070 -0.00057 0.00478
Al7 0.00399 -0.00241 0.00033
Al8 0.00057 0.00264 0.00246
Al9 0.01658 0.00284 0.00745
Al10 0.00337 -0.00236 -0.00048
Al11 0.00046 0.00130 -0.00157
Al12 0.00078 0.00048 0.00146
S1 -0.00031 0.00123 -0.00011
S2 0.00095 -0.00019 -0.00063
S3 -0.00004 -0.00002 0.00104
S4 0.02766 0.00039 -0.00166
S5 -0.00086 0.00000 -0.00153
S6 0.00100 -0.00190 -0.00106
S7 -0.00089 -0.00149 0.00061
S8 -0.00120 -0.00058 0.00038
S9 0.00067 -0.00043 -0.00011
S10 -0.07276 -0.00410 -0.00452
S11 -0.00011 -0.00005 0.00031
S12 -0.00204 0.00126 0.00054
Cl1 0.00177 -0.00036 0.00056
Cl2 0.00132 -0.00183 0.00251
Cl3 -0.00217 0.00118 0.00018
Cl4 0.00094 0.00088 0.00255
Cl5 0.00035 0.00120 -0.00176
Cl6 0.00065 -0.00080 -0.00173
Cl7 -0.00173 0.00065 -0.00054
Cl8 -0.00110 -0.00106 -0.00268
Cl9 0.00036 0.00061 0.00009
Cl10 -0.00034 -0.00111 0.00226
Cl11 -0.00099 -0.00096 0.00096
Cl12 0.00153 0.00068 -0.00075
Ca1 0.01545 -0.00228 -0.01789
Ca2 -0.00043 -0.00119 0.00037
Ca3 -0.00036 0.00188 -0.00287
Ca4 -0.00055 -0.00126 0.00173
Ca5 0.00133 -0.00129 0.00050
Ca6 0.00350 0.00051 0.00226
Ca7 -0.00045 -0.00082 -0.00106
Ca8 -0.00144 -0.00199 0.00040
Ca9 0.00626 -0.00611 0.00154
Ca10 0.00002 0.00027 -0.00002
Ca11 0.01218 0.01337 0.00460
Ca12 0.00061 0.00117 0.00123

S10 moved by -0.01500 0.00000 0.00000
O1 -0.00408 -0.00025 0.00182
O2 -0.00086 -0.00094 0.00046
O3 -0.00016 0.00513 -0.00570
O4 0.00271 0.00133 -0.00006
O5 0.00303 -0.00142 0.00192
O6 -0.00033 -0.00033 0.00017
O7 -0.00156 0.00259 0.00299
O8 -0.00198 -0.00067 -0.00130
O9 -0.00034 -0.00003 0.00014
O10 -0.00747 -0.00663 -0.01199
O11 0.00321 0.00404 0.00522
O12 -0.00124 0.00155 0.00023
Al1 -0.00114 -0.00067 -0.00016
Al2 -0.00206 -0.00030 -0.00067
Al3 0.00886 -0.00179 -0.00052
Al4 0.00200 0.00253 0.00348
Al5 0.00147 -0.00055 -0.00387
Al6 0.00317 -0.00084 0.00135
Al7 0.00328 -0.00143 -0.00088
Al8 0.00158 0.00359 -0.00088
Al9 -0.01545 -0.00046 -0.00831
Al10 -0.00061 -0.00403 0.00421
Al11 -0.00281 -0.00100 -0.00052
Al12 0.00045 -0.00022 0.00097
S1 -0.00037 0.00113 0.00004
S2 -0.00111 -0.00047 0.00038
S3 0.00011 -0.00058 -0.00068
S4 -0.02674 -0.00003 0.00088
S5 -0.00108 -0.00002 -0.00056
S6 -0.00088 -0.00046 0.00079
S7 -0.00087 -0.00157 0.00095
S8 0.00020 -0.00156 0.00065
S9 0.00115 -0.00033 -0.00071
S10 0.07282 0.00235 0.00308
S11 -0.00006 0.00006 0.00051
S12 0.00095 -0.00021 0.00105
Cl1 0.00172 -0.00041 0.00059
Cl2 -0.00246 -0.00019 0.00151
Cl3 -0.00221 0.00115 -0.00005
Cl4 -0.00080 -0.00089 0.00317
Cl5 0.00036 0.00117 -0.00196
Cl6 0.00054 -0.00084 -0.00175
Cl7 -0.00163 0.00064 -0.00055
Cl8 0.00132 0.00119 -0.00203
Cl9 0.00034 0.00064 0.00011
Cl10 0.00290 -0.00068 -0.00255
Cl11 -0.00095 -0.00090 0.00097
Cl12 0.00097 0.00166 -0.00165
Ca1 -0.01633 0.00492 0.01591
Ca2 -0.00083 -0.00102 0.00030
Ca3 0.00043 0.00196 -0.00278
Ca4 -0.00048 -0.00068 0.00196
Ca5 0.00187 -0.00116 0.00091
Ca6 0.00297 0.00045 0.00227
Ca7 -0.00062 -0.00183 -0.00065
Ca8 -0.00092 -0.00199 0.00052
Ca9 -0.01035 0.00750 -0.00527
Ca10 0.00020 0.00012 -0.00001
Ca11 -0.01041 -0.00944 -0.00455
Ca12 0.00059 0.00118 0.00110

S10 moved by -0.00318 0.01466 0.00000
O1 -0.00360 0.00064 0.00230
O2 0.00050 -0.00038 -0.00118
O3 0.00010 0.00297 -0.00674
O4 0.00336 0.00345 0.00139
O5 -0.00013 -0.00313 -0.00856
O6 -0.00138 0.00191 0.00115
O7 -0.00104 0.00468 0.00194
O8 -0.00050 -0.00310 -0.00184
O9 -0.00007 0.00140 -0.00054
O10 0.00367 -0.00370 0.00409
O11 -0.00286 0.00526 0.01238
O12 -0.00209 0.00237 -0.00105
Al1 -0.00236 -0.00113 0.00139
Al2 -0.00276 -0.00244 -0.00092
Al3 0.00065 0.00418 0.00233
Al4 0.00096 -0.00160 -0.00062
Al5 0.00210 -0.00340 -0.00350
Al6 0.00504 0.00165 -0.00053
Al7 0.00263 -0.00441 0.00298
Al8 -0.00046 0.00460 0.00191
Al9 -0.00121 0.02516 0.03600
Al10 0.00196 -0.00359 0.00556
Al11 -0.00174 -0.00507 -0.00390
Al12 0.00079 -0.00228 0.00108
S1 -0.00024 0.00161 0.00027
S2 0.00095 0.00198 -0.00063
S3 0.00002 -0.00042 0.00113
S4 -0.00544 -0.00452 -0.00114
S5 -0.00117 -0.00044 0.00033
S6 -0.00105 0.00070 0.00054
S7 -0.00073 -0.00150 0.00024
S8 0.00019 0.00491 0.00056
S9 0.00079 -0.00059 -0.00105
S10 0.01197 -0.06098 -0.05385
S11 -0.00015 0.00046 0.00060
S12 -0.00001 0.01074 -0.00052
Cl1 0.00173 -0.00040 0.00080
Cl2 -0.00049 -0.00163 0.00342
Cl3 -0.00219 0.00171 -0.00024
Cl4 -0.00051 -0.00130 0.00290
Cl5 0.00034 0.00132 -0.00169
Cl6 0.00059 -0.00106 -0.00161
Cl7 -0.00160 0.00055 -0.00036
Cl8 -0.00057 0.00281 0.00039
Cl9 0.00032 0.00088 0.00029
Cl10 0.00144 -0.00310 -0.00290
Cl11 -0.00094 -0.00098 0.00115
Cl12 0.00082 0.00240 -0.00176
Ca1 -0.00578 0.00579 0.00582
Ca2 -0.00063 -0.00156 -0.00015
Ca3 0.00042 0.00306 -0.00331
Ca4 -0.00052 -0.00087 0.00200
Ca5 -0.00067 -0.00456 0.00119
Ca6 0.00311 0.00130 0.00232
Ca7 0.00134 -0.00580 -0.00027
Ca8 -0.00108 -0.00216 -0.00007
Ca9 -0.00890 0.01411 -0.00466
Ca10 0.00004 -0.00013 -0.00016
Ca11 0.00639 0.01283 0.00450
Ca12 0.00066 0.00084 0.00083

S10 moved by 0.00318 -0.01466 0.00000
O1 -0.00217 0.00029 0.00064
O2 -0.00040 -0.00093 0.00099
O3 0.00650 0.00188 -0.00135
O4 0.00082 0.00032 -0.00187
O5 -0.00582 0.00337 0.00633
O6 0.00071 -0.00363 -0.00113
O7 -0.00185 0.00037 0.00338
O8 0.00006 0.00183 -0.00172
O9 -0.00030 -0.00198 0.00061
O10 -0.00557 0.00322 -0.00335
O11 0.00533 -0.00664 -0.01242
O12 -0.00133 0.00016 0.00130
Al1 -0.00342 0.00253 -0.00022
Al2 -0.00189 0.00162 0.00005
Al3 -0.00189 -0.00589 -0.00236
Al4 0.00232 -0.00069 0.00347
Al5 0.00066 0.00241 -0.00252
Al6 -0.00262 -0.00310 0.00669
Al7 0.00461 0.00057 -0.00350
Al8 0.00259 0.00164 -0.00035
Al9 0.00211 -0.02259 -0.03776
Al10 0.00083 -0.00278 -0.00182
Al11 -0.00059 0.00542 0.00185
Al12 0.00045 0.00254 0.00137
S1 -0.00044 0.00074 -0.00035
S2 -0.00111 -0.00266 0.00038
S3 0.00005 -0.00017 -0.00076
S4 0.00618 0.00485 0.00031
S5 -0.00076 0.00042 -0.00244
S6 0.00118 -0.00306 -0.00081
S7 -0.00103 -0.00155 0.00131
S8 -0.00117 -0.00695 0.00049
S9 0.00103 -0.00017 0.00023
S10 -0.01258 0.05994 0.05412
S11 -0.00002 -0.00045 0.00022
S12 -0.00108 -0.00992 0.00215
Cl1 0.00177 -0.00038 0.00034
Cl2 -0.00063 -0.00039 0.00060
Cl3 -0.00219 0.00062 0.00038
Cl4 0.00067 0.00130 0.00281
Cl5 0.00036 0.00105 -0.00203
Cl6 0.00060 -0.00058 -0.00188
Cl7 -0.00176 0.00073 -0.00074
Cl8 0.00079 -0.00269 -0.00506
Cl9 0.00038 0.00037 -0.00008
Cl10 0.00111 0.00133 0.00260
Cl11 -0.00101 -0.00088 0.00078
Cl12 0.00169 -0.00005 -0.00063
Ca1 0.00539 -0.00343 -0.00856
Ca2 -0.00063 -0.00065 0.00082
Ca3 -0.00035 0.00078 -0.00233
Ca4 -0.00051 -0.00109 0.00169
Ca5 0.00388 0.00212 0.00020
Ca6 0.00337 -0.00034 0.00221
Ca7 -0.00241 0.00318 -0.00148
Ca8 -0.00128 -0.00181 0.00099
Ca9 0.00522 -0.01298 0.00110
Ca10 0.00018 0.00052 0.00013
Ca11 -0.00453 -0.00919 -0.00456
Ca12 0.00054 0.00151 0.00150

S10 moved by -0.00204 -0.00226 0.01469
O1 -0.00313 0.00268 0.00078
O2 -0.00152 -0.00391 -0.00201
O3 0.00817 -0.00115 -0.00496
O4 0.00278 0.00454 -0.00061
O5 -0.00515 -0.00983 0.02417
O6 -0.00064 0.00068 -0.00138
O7 -0.00114 0.00239 0.00126
O8 -0.00259 -0.00081 -0.00228
O9 0.00003 -0.00080 -0.00081
O10 0.00993 0.00631 0.00913
O11 -0.00291 0.01257 0.00908
O12 -0.00154 -0.00204 -0.00057
Al1 -0.00321 0.00389 0.00540
Al2 -0.00276 -0.00110 -0.00048
Al3 -0.00760 0.00104 0.00713
Al4 0.00050 -0.00629 -0.00222
Al5 0.00239 -0.00181 0.00037
Al6 0.00581 -0.00204 -0.00147
Al7 0.00404 0.00194 0.00322
Al8 0.00896 0.00761 -0.00342
Al9 0.00559 0.03347 0.13746
Al10 -0.00524 0.00432 -0.00204
Al11 -0.00304 -0.00776 0.00455
Al12 0.00004 0.00098 0.00100
S1 -0.00019 0.00125 0.00066
S2 0.00038 -0.00012 -0.00321
S3 0.00015 0.00018 0.00254
S4 -0.00243 -0.00008 -0.01137
S5 -0.00137 0.00055 0.00172
S6 0.00049 -0.00171 -0.00345
S7 -0.00167 -0.00330 0.00376
S8 -0.00057 -0.00179 -0.00311
S9 0.00217 -0.00146 0.00196
S10 0.00809 -0.04408 -0.22244
S11 -0.00013 -0.00015 0.00117
S12 -0.00069 0.00025 -0.00380
Cl1 0.00127 0.00019 0.00286
Cl2 -0.00215 0.00002 0.00287
Cl3 -0.00222 0.00116 -0.00022
Cl4 -0.00076 -0.00193 0.00416
Cl5 0.00025 0.00101 -0.00058
Cl6 0.00067 -0.00164 0.00000
Cl7 -0.00147 0.00048 0.00112
Cl8 -0.00012 0.00545 -0.00015
Cl9 0.00027 0.00083 0.00095
Cl10 0.00609 -0.00498 0.01560
Cl11 -0.00043 -0.00077 0.00282
Cl12 0.00145 0.00052 -0.00161
Ca1 -0.01607 0.00620 0.02242
Ca2 -0.00073 -0.00173 -0.00140
Ca3 -0.00189 0.00118 -0.00774
Ca4 -0.00066 0.00036 -0.00030
Ca5 0.00171 -0.00129 0.00203
Ca6 0.00303 0.00042 -0.00097
Ca7 0.00014 -0.00308 0.00136
Ca8 -0.00094 -0.00193 -0.00202
Ca9 -0.00079 0.00020 0.00840
Ca10 0.00020 0.00109 -0.00217
Ca11 0.00062 0.00246 0.00796
Ca12 0.00053 0.00138 -0.00111

S10 moved by 0.00204 0.00226 -0.01469
O1 -0.00265 -0.00180 0.00219
O2 0.00164 0.00266 0.00187
O3 -0.00163 0.00607 -0.00307
O4 0.00139 -0.00080 0.00016
O5 -0.00075 0.01035 -0.02712
O6 -0.00002 -0.00242 0.00143
O7 -0.00176 0.00266 0.00410
O8 0.00219 -0.00047 -0.00127
O9 -0.00040 0.00023 0.00090
O10 -0.01203 -0.00700 -0.00856
O11 0.00538 -0.01413 -0.00906
O12 -0.00188 0.00463 0.00087
Al1 -0.00258 -0.00252 -0.00432
Al2 -0.00188 0.00029 -0.00042
Al3 0.00649 -0.00279 -0.00729
Al4 0.00279 0.00408 0.00510
Al5 0.00036 0.00085 -0.00648
Al6 -0.00342 0.00064 0.00765
Al7 0.00322 -0.00582 -0.00385
Al8 -0.00697 -0.00146 0.00501
Al9 -0.00570 -0.03467 -0.14843
Al10 0.00815 -0.01083 0.00579
Al11 0.00072 0.00817 -0.00671
Al12 0.00120 -0.00073 0.00141
S1 -0.00049 0.00111 -0.00073
S2 -0.00054 -0.00056 0.00298
S3 -0.00008 -0.00079 -0.00219
S4 0.00309 0.00041 0.01060
S5 -0.00056 -0.00058 -0.00385
S6 -0.00037 -0.00065 0.00323
S7 -0.00007 0.00027 -0.00224
S8 -0.00043 -0.00037 0.00418
S9 -0.00038 0.00072 -0.00280
S10 -0.00535 0.04610 0.23200
S11 -0.00005 0.00016 -0.00035
S12 -0.00039 0.00077 0.00543
Cl1 0.00223 -0.00096 -0.00173
Cl2 0.00099 -0.00201 0.00113
Cl3 -0.00215 0.00116 0.00035
Cl4 0.00091 0.00193 0.00153
Cl5 0.00046 0.00136 -0.00315
Cl6 0.00053 0.00000 -0.00349
Cl7 -0.00189 0.00080 -0.00223
Cl8 0.00035 -0.00529 -0.00453
Cl9 0.00043 0.00042 -0.00075
Cl10 -0.00345 0.00309 -0.01550
Cl11 -0.00152 -0.00109 -0.00091
Cl12 0.00105 0.00184 -0.00081
Ca1 0.01446 -0.00339 -0.02412
Ca2 -0.00053 -0.00047 0.00208
Ca3 0.00195 0.00266 0.00213
Ca4 -0.00038 -0.00231 0.00402
Ca5 0.00151 -0.00115 -0.00061
Ca6 0.00345 0.00055 0.00553
Ca7 -0.00122 0.00045 -0.00307
Ca8 -0.00142 -0.00204 0.00296
Ca9 -0.00352 0.00150 -0.01239
Ca10 0.00001 -0.00071 0.00215
Ca11 0.00085 0.00094 -0.00823
Ca12 0.00067 0.00095 0.00346

S11 moved by 0.01500 0.00000 0.00000
O1 -0.00183 0.00086 0.00130
O2 0.00166 -0.00002 0.00022
O3 0.00263 0.00272 -0.00425
O4 0.00309 0.00009 -0.00174
O5 -0.00317 -0.00060 -0.00120
O6 -0.00587 0.00165 0.00418
O7 0.00172 0.00291 0.00280
O8 0.00003 -0.00088 -0.00157
O9 0.00523 0.00536 -0.01359
O10 -0.00092 -0.00063 -0.00004
O11 0.00083 -0.00072 0.00000
O12 -0.00284 -0.00529 0.00791
Al1 -0.00350 -0.00314 0.00283
Al2 -0.01053 0.00125 0.00306
Al3 -0.00097 -0.00092 0.00016
Al4 0.00046 -0.00011 0.00206
Al5 0.00006 -0.00174 -0.00468
Al6 0.00118 -0.00101 0.00299
Al7 0.00063 -0.00191 -0.00243
Al8 0.00057 0.00331 -0.00038
Al9 0.00083 0.00146 -0.00089
Al10 0.00400 -0.00053 0.00297
Al11 0.00113 0.00039 0.00035
Al12 0.01562 0.00034 -0.01067
S1 0.02809 -0.00025 0.00343
S2 0.00012 -0.00009 -0.00119
S3 0.00053 -0.00089 0.00009
S4 0.00043 0.00023 -0.00049
S5 -0.00168 0.00041 -0.00135
S6 0.00018 -0.00111 -0.00013
S7 0.00151 -0.00282 0.00128
S8 -0.00023 -0.00091 0.00112
S9 -0.00066 0.00063 -0.00075
S10 0.00022 -0.00068 0.00053
S11 -0.09066 0.01668 0.02637
S12 -0.00088 0.00048 0.00077
Cl1 0.00449 -0.00136 0.00068
Cl2 -0.00055 -0.00092 0.00178
Cl3 -0.00224 0.00115 -0.00003
Cl4 0.00010 -0.00009 0.00277
Cl5 0.00085 0.00101 -0.00104
Cl6 0.00056 -0.00113 -0.00161
Cl7 -0.00183 0.00059 -0.00047
Cl8 0.00009 0.00004 -0.00240
Cl9 0.00030 0.00369 -0.00405
Cl10 0.00123 -0.00093 -0.00025
Cl11 -0.00240 -0.00208 0.00017
Cl12 0.00124 0.00118 -0.00118
Ca1 -0.00018 0.00118 -0.00123
Ca2 0.01059 -0.01688 0.00785
Ca3 0.00030 0.00218 -0.00239
Ca4 -0.00034 -0.00071 0.00166
Ca5 0.00139 -0.00113 0.00082
Ca6 0.00407 0.00134 0.00185
Ca7 -0.00026 -0.00129 -0.00073
Ca8 -0.00231 -0.00228 -0.00007
Ca9 -0.00222 0.00098 -0.00192
Ca10 0.01454 0.01091 0.00334
Ca11 0.00052 0.00167 -0.00006
Ca12 0.02504 -0.01164 -0.02258

S11 moved by -0.01500 0.00000 0.00000
O1 -0.00396 0.00005 0.00166
O2 -0.00155 -0.00126 -0.00039
O3 0.00399 0.00216 -0.00381
O4 0.00110 0.00367 0.00129
O5 -0.00278 0.00093 -0.00116
O6 0.00513 -0.00344 -0.00430
O7 -0.00461 0.00214 0.00255
O8 -0.00047 -0.00040 -0.00199
O9 -0.00555 -0.00599 0.01377
O10 -0.00102 0.00004 0.00071
O11 0.00160 -0.00065 0.00012
O12 -0.00067 0.00786 -0.00766
Al1 -0.00230 0.00450 -0.00166
Al2 0.00587 -0.00205 -0.00401
Al3 -0.00021 -0.00082 -0.00015
Al4 0.00281 -0.00214 0.00080
Al5 0.00276 0.00077 -0.00138
Al6 0.00126 -0.00040 0.00316
Al7 0.00666 -0.00193 0.00188
Al8 0.00151 0.00291 0.00193
Al9 0.00012 0.00067 -0.00099
Al10 -0.00116 -0.00595 0.00078
Al11 -0.00351 0.00001 -0.00241
Al12 -0.01407 0.00012 0.01190
S1 -0.02917 0.00268 -0.00357
S2 -0.00028 -0.00058 0.00095
S3 -0.00046 0.00029 0.00028
S4 0.00033 0.00011 -0.00031
S5 -0.00026 -0.00046 -0.00075
S6 -0.00007 -0.00126 -0.00013
S7 -0.00325 -0.00026 0.00029
S8 -0.00077 -0.00121 -0.00007
S9 0.00248 -0.00133 -0.00006
S10 0.00027 -0.00054 0.00064
S11 0.09022 -0.01604 -0.02236
S12 -0.00021 0.00050 0.00083
Cl1 -0.00095 0.00057 0.00044
Cl2 -0.00057 -0.00109 0.00223
Cl3 -0.00214 0.00118 0.00016
Cl4 0.00005 0.00009 0.00292
Cl5 -0.00014 0.00136 -0.00268
Cl6 0.00063 -0.00052 -0.00188
Cl7 -0.00153 0.00070 -0.00064
Cl8 0.00013 0.00006 -0.00231
Cl9 0.00039 -0.00240 0.00421
Cl10 0.00133 -0.00084 -0.00004
Cl11 0.00044 0.00021 0.00177
Cl12 0.00126 0.00117 -0.00123
Ca1 -0.00024 0.00126 -0.00159
Ca2 -0.01184 0.01508 -0.00745
Ca3 -0.00024 0.00167 -0.00321
Ca4 -0.00069 -0.00124 0.00206
Ca5 0.00183 -0.00132 0.00059
Ca6 0.00241 -0.00037 0.00268
Ca7 -0.00082 -0.00134 -0.00100
Ca8 -0.00006 -0.00172 0.00099
Ca9 -0.00223 0.00089 -0.00210
Ca10 -0.01493 -0.01125 -0.00378
Ca11 0.00097 0.00170 -0.00024
Ca12 -0.02284 0.01343 0.02371

S11 moved by -0.00318 0.01466 0.00000
O1 -0.00238 0.00119 0.00239
O2 -0.00090 -0.00117 -0.00119
O3 0.00450 0.00326 -0.00577
O4 0.00014 0.00265 0.00162
O5 -0.00386 0.00277 -0.00248
O6 0.00280 -0.00077 0.01048
O7 -0.00182 0.00008 0.00329
O8 0.00036 0.00183 -0.00164
O9 0.00192 -0.00625 0.00003
O10 -0.00101 0.00163 0.00077
O11 0.00089 0.00100 0.00105
O12 -0.00601 0.00621 -0.01340
Al1 -0.00350 0.00178 0.00186
Al2 0.00104 0.00334 -0.00395
Al3 -0.00091 -0.00276 0.00081
Al4 0.00187 -0.00336 0.00046
Al5 -0.00137 0.00009 -0.00480
Al6 0.00032 -0.00363 0.00020
Al7 0.00745 0.00108 0.00254
Al8 0.00144 0.00065 0.00276
Al9 0.00066 -0.00144 -0.00070
Al10 0.00108 -0.00742 0.00556
Al11 -0.00011 -0.00154 -0.00429
Al12 -0.00259 0.01790 -0.02604
S1 -0.00975 -0.00304 -0.00205
S2 -0.00010 -0.00071 -0.00058
S3 -0.00148 0.00241 0.00129
S4 0.00046 0.00053 -0.00058
S5 -0.00048 0.00548 -0.00074
S6 0.00037 -0.00105 0.00074
S7 -0.00182 0.00118 -0.00016
S8 -0.00072 -0.00192 -0.00061
S9 0.00224 0.00715 -0.00104
S10 0.00020 -0.00015 0.00051
S11 0.03559 -0.07954 0.03414
S12 -0.00071 0.00048 0.00176
Cl1 0.00126 -0.00034 0.00207
Cl2 -0.00058 -0.00114 0.00227
Cl3 -0.00215 0.00106 -0.00018
Cl4 -0.00001 0.00039 0.00300
Cl5 -0.00090 0.00164 -0.00382
Cl6 0.00070 0.00033 -0.00181
Cl7 -0.00189 0.00149 -0.00078
Cl8 0.00015 -0.00009 -0.00238
Cl9 0.00276 0.00063 -0.00495
Cl10 0.00138 -0.00065 0.00014
Cl11 -0.00080 0.00115 0.00465
Cl12 0.00122 0.00115 -0.00137
Ca1 -0.00019 0.00113 -0.00156
Ca2 -0.01657 0.02811 -0.01398
Ca3 -0.00037 0.00111 -0.00423
Ca4 -0.00051 -0.00208 0.00256
Ca5 0.00181 -0.00049 0.00071
Ca6 0.00496 -0.00403 0.00129
Ca7 -0.00077 -0.00066 -0.00055
Ca8 -0.00182 -0.00354 0.00148
Ca9 -0.00216 0.00025 -0.00238
Ca10 0.00563 0.01378 0.00213
Ca11 0.00073 0.00156 -0.00005
Ca12 -0.01568 0.01132 0.01548

S11 moved by 0.00318 -0.01466 0.00000
O1 -0.00341 -0.00030 0.00059
O2 0.00101 -0.00009 0.00102
O3 0.00212 0.00163 -0.00229
O4 0.00402 0.00110 -0.00205
O5 -0.00208 -0.00243 0.00013
O6 -0.00344 -0.00105 -0.01049
O7 -0.00109 0.00496 0.00203
O8 -0.00080 -0.00310 -0.00191
O9 -0.00220 0.00570 -0.00006
O10 -0.00094 -0.00221 -0.00009
O11 0.00155 -0.00237 -0.00091
O12 0.00262 -0.00362 0.01378
Al1 -0.00229 -0.00045 -0.00068
Al2 -0.00568 -0.00409 0.00303
Al3 -0.00026 0.00101 -0.00082
Al4 0.00142 0.00112 0.00237
Al5 0.00417 -0.00103 -0.00124
Al6 0.00210 0.00222 0.00591
Al7 -0.00018 -0.00495 -0.00306
Al8 0.00064 0.00553 -0.00121
Al9 0.00028 0.00356 -0.00119
Al10 0.00174 0.00093 -0.00184
Al11 -0.00226 0.00194 0.00221
Al12 0.00374 -0.01702 0.02763
S1 0.00905 0.00534 0.00200
S2 -0.00006 0.00004 0.00033
S3 0.00154 -0.00300 -0.00090
S4 0.00030 -0.00018 -0.00022
S5 -0.00145 -0.00544 -0.00136
S6 -0.00025 -0.00132 -0.00100
S7 0.00008 -0.00423 0.00171
S8 -0.00028 -0.00020 0.00165
S9 -0.00047 -0.00799 0.00023
S10 0.00029 -0.00107 0.00067
S11 -0.03470 0.07757 -0.03085
S12 -0.00037 0.00049 -0.00015
Cl1 0.00223 -0.00043 -0.00092
Cl2 -0.00054 -0.00087 0.00174
Cl3 -0.00223 0.00126 0.00030
Cl4 0.00016 -0.00039 0.00270
Cl5 0.00159 0.00073 0.00007
Cl6 0.00050 -0.00196 -0.00169
Cl7 -0.00147 -0.00020 -0.00033
Cl8 0.00007 0.00019 -0.00233
Cl9 -0.00202 0.00064 0.00510
Cl10 0.00119 -0.00112 -0.00043
Cl11 -0.00115 -0.00302 -0.00275
Cl12 0.00128 0.00121 -0.00104
Ca1 -0.00024 0.00131 -0.00127
Ca2 0.01433 -0.02888 0.01359
Ca3 0.00044 0.00273 -0.00139
Ca4 -0.00053 0.00012 0.00117
Ca5 0.00141 -0.00195 0.00070
Ca6 0.00152 0.00497 0.00326
Ca7 -0.00031 -0.00196 -0.00117
Ca8 -0.00054 -0.00045 -0.00056
Ca9 -0.00228 0.00161 -0.00164
Ca10 -0.00577 -0.01353 -0.00234
Ca11 0.00076 0.00181 -0.00026
Ca12 0.01717 -0.00879 -0.01349

S11 moved by -0.00204 -0.00226 0.01469
O1 -0.00176 0.00324 -0.00097
O2 -0.00021 -0.00340 -0.00106
O3 0.00243 -0.00086 -0.00417
O4 -0.00147 0.00556 -0.00204
O5 -0.00204 -0.00172 -0.00282
O6 0.00313 0.01146 0.01946
O7 0.00085 0.00378 0.00191
O8 -0.00085 -0.00102 -0.00360
O9 -0.01481 -0.00701 0.01482
O10 -0.00118 -0.00023 -0.00068
O11 0.00125 0.00207 -0.00101
O12 0.00470 -0.01340 0.01279
Al1 -0.00088 0.00740 -0.00418
Al2 0.00756 -0.00506 0.00781
Al3 0.00023 0.00039 0.00029
Al4 0.00207 -0.00369 0.00631
Al5 -0.00605 -0.00543 -0.00474
Al6 0.00122 -0.00300 0.00775
Al7 -0.00204 -0.00153 -0.00471
Al8 0.00061 0.00501 0.00581
Al9 0.00079 0.00076 -0.00106
Al10 0.00328 0.00579 0.00608
Al11 0.00387 -0.00684 -0.00457
Al12 -0.01050 -0.02917 0.19074
S1 -0.00409 0.00091 -0.01168
S2 -0.00024 -0.00084 0.00255
S3 0.00123 -0.00149 -0.00353
S4 0.00029 0.00010 0.00047
S5 -0.00125 -0.00121 -0.00461
S6 0.00075 -0.00015 0.00145
S7 -0.00057 -0.00027 -0.00374
S8 -0.00007 -0.00103 0.00333
S9 -0.00006 -0.00311 -0.00517
S10 0.00016 -0.00050 0.00138
S11 0.03343 0.04825 -0.27987
S12 -0.00100 0.00115 0.00319
Cl1 -0.00038 0.00120 0.00224
Cl2 -0.00062 -0.00142 0.00375
Cl3 -0.00244 0.00140 0.00190
Cl4 -0.00007 0.00006 0.00412
Cl5 0.00088 0.00030 -0.00075
Cl6 0.00067 -0.00056 -0.00153
Cl7 -0.00146 0.00017 -0.00058
Cl8 -0.00001 -0.00025 -0.00120
Cl9 -0.00529 -0.00870 0.01261
Cl10 0.00160 -0.00055 0.00131
Cl11 -0.00063 0.00477 0.00502
Cl12 0.00161 0.00147 0.00028
Ca1 -0.00007 0.00141 -0.00345
Ca2 0.00517 -0.01275 0.01345
Ca3 -0.00060 0.00082 -0.00653
Ca4 -0.00054 -0.00047 -0.00089
Ca5 0.00158 -0.00145 -0.00144
Ca6 0.00260 0.00005 0.00467
Ca7 -0.00049 -0.00141 -0.00373
Ca8 0.00025 0.00096 0.00261
Ca9 -0.00224 0.00009 -0.00396
Ca10 0.00023 -0.00192 0.00906
Ca11 0.00073 0.00270 -0.00211
Ca12 -0.01922 0.00922 0.02320

S11 moved by 0.00204 0.00226 -0.01469
O1 -0.00402 -0.00231 0.00389
O2 0.00031 0.00207 0.00086
O3 0.00418 0.00569 -0.00390
O4 0.00561 -0.00174 0.00155
O5 -0.00389 0.00203 0.00042
O6 -0.00372 -0.01298 -0.01910
O7 -0.00373 0.00129 0.00339
O8 0.00040 -0.00026 0.00000
O9 0.01414 0.00628 -0.01436
O10 -0.00077 -0.00036 0.00133
O11 0.00118 -0.00339 0.00112
O12 -0.00798 0.01571 -0.01227
Al1 -0.00489 -0.00593 0.00528
Al2 -0.01202 0.00417 -0.00856
Al3 -0.00139 -0.00211 -0.00026
Al4 0.00122 0.00143 -0.00338
Al5 0.00874 0.00441 -0.00129
Al6 0.00121 0.00157 -0.00153
Al7 0.00924 -0.00233 0.00413
Al8 0.00147 0.00122 -0.00415
Al9 0.00015 0.00136 -0.00081
Al10 -0.00043 -0.01212 -0.00225
Al11 -0.00616 0.00712 0.00247
Al12 0.01109 0.02718 -0.17505
S1 0.00353 0.00143 0.01157
S2 0.00007 0.00016 -0.00276
S3 -0.00116 0.00088 0.00388
S4 0.00047 0.00024 -0.00127
S5 -0.00069 0.00114 0.00248
S6 -0.00061 -0.00220 -0.00170
S7 -0.00119 -0.00275 0.00525
S8 -0.00093 -0.00108 -0.00225
S9 0.00186 0.00237 0.00427
S10 0.00033 -0.00072 -0.00021
S11 -0.03410 -0.04590 0.26746
S12 -0.00009 -0.00016 -0.00155
Cl1 0.00389 -0.00198 -0.00110
Cl2 -0.00050 -0.00060 0.00027
Cl3 -0.00194 0.00093 -0.00176
Cl4 0.00022 -0.00006 0.00159
Cl5 -0.00016 0.00207 -0.00295
Cl6 0.00053 -0.00108 -0.00195
Cl7 -0.00190 0.00111 -0.00052
Cl8 0.00023 0.00035 -0.00350
Cl9 0.00612 0.01016 -0.01276
Cl10 0.00096 -0.00121 -0.00159
Cl11 -0.00130 -0.00669 -0.00313
Cl12 0.00089 0.00089 -0.00267
Ca1 -0.00036 0.00104 0.00061
Ca2 -0.00674 0.01100 -0.01286
Ca3 0.00067 0.00303 0.00089
Ca4 -0.00049 -0.00148 0.00457
Ca5 0.00164 -0.00100 0.00283
Ca6 0.00386 0.00091 -0.00014
Ca7 -0.00058 -0.00122 0.00197
Ca8 -0.00259 -0.00492 -0.00171
Ca9 -0.00220 0.00177 -0.00008
Ca10 0.00004 0.00234 -0.00903
Ca11 0.00076 0.00068 0.00179
Ca12 0.02152 -0.00743 -0.02148

S12 moved by 0.01500 0.00000 0.00000
O1 -0.00171 0.00049 0.00133
O2 0.00057 -0.00026 0.00022
O3 0.00315 0.00318 -0.00393
O4 0.00398 0.00103 0.00878
O5 -0.00308 0.00065 -0.00142
O6 0.00272 -0.00490 -0.00978
O7 0.00027 0.00247 0.00250
O8 0.00006 -0.00039 -0.00194
O9 -0.00108 0.00032 0.00091
O10 -0.00071 -0.00111 0.00018
O11 -0.00030 0.00261 -0.00422
O12 -0.00175 0.00087 0.00020
Al1 -0.00292 -0.00056 -0.00119
Al2 -0.00365 -0.00276 -0.00232
Al3 -0.00114 -0.00086 0.00076
Al4 -0.00014 0.00122 0.00064
Al5 -0.00265 -0.00122 -0.00264
Al6 -0.00033 -0.00101 0.00401
Al7 0.00280 -0.00195 -0.00020
Al8 0.00085 0.00262 0.00082
Al9 0.00256 0.00125 -0.00122
Al10 0.00185 -0.00329 0.00189
Al11 0.01634 0.00488 -0.02178
Al12 0.00274 0.00263 0.00216
S1 -0.00013 0.00157 0.00064
S2 0.00032 0.00459 -0.00013
S3 0.00014 -0.00065 0.00071
S4 0.00128 0.00150 -0.00140
S5 -0.00087 -0.00002 -0.00149
S6 0.02004 -0.00291 0.00103
S7 -0.00083 -0.00141 0.00077
S8 0.00183 -0.00123 0.00111
S9 0.00084 -0.00039 -0.00038
S10 -0.00125 -0.00041 0.00025
S11 -0.00042 -0.00024 -0.00014
S12 -0.07383 -0.02488 0.02229
Cl1 0.00172 -0.00029 0.00072
Cl2 -0.00051 -0.00071 0.00188
Cl3 -0.00230 0.00177 -0.00215
Cl4 0.00056 -0.00007 0.00312
Cl5 0.00041 0.00113 -0.00177
Cl6 0.00063 -0.00090 -0.00161
Cl7 -0.00166 0.00057 -0.00058
Cl8 0.00028 -0.00019 -0.00235
Cl9 0.00036 0.00064 0.00005
Cl10 0.00079 -0.00041 0.00067
Cl11 -0.00094 -0.00091 0.00102
Cl12 0.00425 0.00021 0.00029
Ca1 0.00012 0.00112 -0.00127
Ca2 -0.00034 -0.00111 0.00018
Ca3 -0.00024 0.00167 -0.00319
Ca4 -0.00135 -0.00061 0.00192
Ca5 0.01366 0.00743 -0.00294
Ca6 0.00336 0.00052 0.00222
Ca7 0.00430 -0.00450 0.00134
Ca8 -0.00134 -0.00191 0.00040
Ca9 0.01222 0.01321 0.00407
Ca10 0.00025 0.00010 -0.00016
Ca11 -0.00018 0.00077 0.00005
Ca12 0.00040 0.00104 0.00108

S12 moved by -0.01500 0.00000 0.00000
O1 -0.00408 0.00041 0.00161
O2 -0.00046 -0.00103 -0.00040
O3 0.00347 0.00169 -0.00413
O4 0.00027 0.00274 -0.00925
O5 -0.00285 -0.00033 -0.00094
O6 -0.00350 0.00315 0.00978
O7 -0.00317 0.00259 0.00280
O8 -0.00051 -0.00090 -0.00163
O9 0.00073 -0.00087 -0.00083
O10 -0.00123 0.00051 0.00047
O11 0.00265 -0.00402 0.00440
O12 -0.00168 0.00169 0.00007
Al1 -0.00287 0.00193 0.00236
Al2 -0.00102 0.00191 0.00143
Al3 -0.00003 -0.00087 -0.00074
Al4 0.00339 -0.00344 0.00223
Al5 0.00545 0.00027 -0.00334
Al6 0.00280 -0.00040 0.00213
Al7 0.00445 -0.00191 -0.00033
Al8 0.00123 0.00359 0.00076
Al9 -0.00164 0.00093 -0.00066
Al10 0.00098 -0.00314 0.00186
Al11 -0.01912 -0.00456 0.02038
Al12 -0.00150 -0.00241 0.00024
S1 -0.00055 0.00080 -0.00071
S2 -0.00045 -0.00525 -0.00013
S3 -0.00007 0.00005 -0.00034
S4 -0.00051 -0.00115 0.00059
S5 -0.00107 0.00000 -0.00060
S6 -0.01996 0.00061 -0.00137
S7 -0.00092 -0.00164 0.00077
S8 -0.00283 -0.00090 -0.00008
S9 0.00096 -0.00037 -0.00045
S10 0.00174 -0.00086 0.00091
S11 0.00025 0.00025 0.00096
S12 0.07384 0.02592 -0.02223
Cl1 0.00178 -0.00048 0.00042
Cl2 -0.00061 -0.00131 0.00213
Cl3 -0.00208 0.00054 0.00232
Cl4 -0.00041 0.00007 0.00259
Cl5 0.00030 0.00124 -0.00195
Cl6 0.00057 -0.00075 -0.00187
Cl7 -0.00170 0.00071 -0.00051
Cl8 -0.00006 0.00029 -0.00236
Cl9 0.00034 0.00061 0.00016
Cl10 0.00177 -0.00135 -0.00094
Cl11 -0.00101 -0.00094 0.00090
Cl12 -0.00176 0.00215 -0.00266
Ca1 -0.00056 0.00132 -0.00155
Ca2 -0.00092 -0.00110 0.00049
Ca3 0.00030 0.00217 -0.00245
Ca4 0.00032 -0.00135 0.00176
Ca5 -0.01143 -0.01053 0.00475
Ca6 0.00311 0.00045 0.00231
Ca7 -0.00543 0.00182 -0.00299
Ca8 -0.00102 -0.00207 0.00052
Ca9 -0.01613 -0.01063 -0.00769
Ca10 -0.00004 0.00028 0.00013
Ca11 0.00168 0.00262 -0.00035
Ca12 0.00081 0.00130 0.00125

S12 moved by -0.00318 0.01466 0.00000
O1 -0.00281 -0.00078 0.00104
O2 0.00061 0.00134 0.00191
O3 0.00253 0.00523 -0.00356
O4 0.00143 -0.00397 -0.00264
O5 -0.00287 0.00246 -0.00269
O6 -0.00606 -0.00381 0.00742
O7 -0.00199 0.00105 0.00343
O8 0.00040 0.00086 -0.00222
O9 0.00013 -0.00012 0.00241
O10 -0.00319 0.00096 -0.00118
O11 0.00769 0.00385 -0.01157
O12 -0.00162 0.00257 0.00124
Al1 -0.00257 -0.00266 -0.00416
Al2 -0.00274 0.00225 -0.00216
Al3 0.00041 -0.00309 0.00016
Al4 0.00281 -0.00020 0.00392
Al5 0.00344 0.00392 -0.00137
Al6 -0.00251 -0.00063 0.00623
Al7 0.00354 -0.00271 -0.00331
Al8 0.00035 0.00068 0.00090
Al9 0.00155 -0.00575 0.00324
Al10 0.00205 -0.00541 0.00195
Al11 -0.00120 0.01973 -0.00866
Al12 0.00103 -0.00101 -0.00160
S1 -0.00038 0.00080 -0.00001
S2 0.00438 0.00992 0.00047
S3 -0.00002 -0.00041 -0.00057
S4 0.00103 0.00250 -0.00073
S5 -0.00068 -0.00015 -0.00256
S6 -0.00225 -0.00490 -0.00098
S7 -0.00077 -0.00107 0.00074
S8 -0.00204 0.00124 0.00204
S9 0.00076 0.00008 -0.00045
S10 0.00129 0.00992 0.00211
S11 -0.00003 0.00005 0.00118
S12 -0.01001 -0.05754 0.01722
Cl1 0.00170 -0.00024 0.00062
Cl2 -0.00056 -0.00021 0.00179
Cl3 -0.00055 0.00082 -0.00274
Cl4 0.00016 -0.00042 0.00349
Cl5 0.00044 0.00113 -0.00230
Cl6 0.00069 -0.00099 -0.00187
Cl7 -0.00185 0.00045 -0.00101
Cl8 -0.00073 0.00298 -0.00262
Cl9 0.00032 0.00046 -0.00010
Cl10 0.00128 -0.00016 0.00134
Cl11 -0.00094 -0.00080 0.00100
Cl12 0.00009 -0.00052 -0.00245
Ca1 0.00133 -0.00123 -0.00339
Ca2 -0.00062 -0.00047 0.00079
Ca3 -0.00043 0.00128 -0.00330
Ca4 -0.00072 0.00043 0.00300
Ca5 0.00412 0.00543 -0.00114
Ca6 0.00332 0.00013 0.00262
Ca7 -0.00240 0.00784 -0.00316
Ca8 -0.00131 -0.00164 0.00114
Ca9 0.00585 0.01235 0.00039
Ca10 -0.00002 -0.00007 -0.00013
Ca11 -0.00165 -0.00263 -0.00034
Ca12 0.00080 0.00092 0.00116

S12 moved by 0.00318 -0.01466 0.00000
O1 -0.00297 0.00167 0.00193
O2 -0.00050 -0.00263 -0.00211
O3 0.00409 -0.00036 -0.00451
O4 0.00281 0.00772 0.00228
O5 -0.00307 -0.00213 0.00032
O6 0.00536 0.00217 -0.00736
O7 -0.00091 0.00403 0.00189
O8 -0.00085 -0.00215 -0.00135
O9 -0.00049 -0.00043 -0.00235
O10 0.00122 -0.00156 0.00182
O11 -0.00520 -0.00524 0.01161
O12 -0.00181 0.00000 -0.00098
Al1 -0.00322 0.00402 0.00535
Al2 -0.00192 -0.00313 0.00126
Al3 -0.00158 0.00137 -0.00015
Al4 0.00046 -0.00198 -0.00107
Al5 -0.00065 -0.00492 -0.00470
Al6 0.00494 -0.00076 -0.00009
Al7 0.00372 -0.00118 0.00280
Al8 0.00173 0.00554 0.00069
Al9 -0.00063 0.00787 -0.00507
Al10 0.00079 -0.00103 0.00181
Al11 -0.00122 -0.01957 0.00751
Al12 0.00020 0.00121 0.00402
S1 -0.00030 0.00157 -0.00005
S2 -0.00462 -0.01076 -0.00071
S3 0.00009 -0.00020 0.00094
S4 -0.00027 -0.00217 -0.00008
S5 -0.00125 0.00012 0.00045
S6 0.00235 0.00250 0.00071
S7 -0.00099 -0.00198 0.00080
S8 0.00107 -0.00336 -0.00100
S9 0.00105 -0.00083 -0.00039
S10 -0.00077 -0.01096 -0.00093
S11 -0.00015 -0.00003 -0.00035
S12 0.00835 0.05923 -0.01741
Cl1 0.00179 -0.00052 0.00053
Cl2 -0.00056 -0.00181 0.00223
Cl3 -0.00386 0.00150 0.00291
Cl4 -0.00001 0.00042 0.00222
Cl5 0.00027 0.00124 -0.00141
Cl6 0.00051 -0.00066 -0.00162
Cl7 -0.00151 0.00083 -0.00009
Cl8 0.00096 -0.00290 -0.00209
Cl9 0.00038 0.00078 0.00030
Cl10 0.00128 -0.00162 -0.00162
Cl11 -0.00100 -0.00106 0.00092
Cl12 0.00242 0.00289 0.00005
Ca1 -0.00175 0.00370 0.00055
Ca2 -0.00064 -0.00174 -0.00013
Ca3 0.00049 0.00257 -0.00234
Ca4 -0.00031 -0.00238 0.00069
Ca5 -0.00092 -0.00787 0.00260
Ca6 0.00316 0.00084 0.00193
Ca7 0.00161 -0.01113 0.00196
Ca8 -0.00105 -0.00234 -0.00022
Ca9 -0.00990 -0.01029 -0.00421
Ca10 0.00023 0.00045 0.00011
Ca11 0.00314 0.00601 0.00002
Ca12 0.00040 0.00142 0.00117

S12 moved by -0.00204 -0.00226 0.01469
O1 -0.00349 -0.00090 0.00128
O2 -0.00017 -0.00110 -0.00260
O3 0.00428 0.00159 -0.00607
O4 0.01105 0.00257 0.01484
O5 -0.00271 -0.00189 -0.00156
O6 -0.01342 0.00705 0.01413
O7 -0.00149 0.00556 0.00060
O8 -0.00144 -0.00304 -0.00247
O9 0.00080 0.00409 -0.00077
O10 0.00132 -0.00400 -0.00070
O11 -0.00588 -0.01369 0.01237
O12 -0.00253 0.00312 -0.00119
Al1 -0.00405 -0.00099 0.00722
Al2 -0.00546 -0.00717 -0.00373
Al3 -0.00174 0.00157 0.00397
Al4 -0.00221 0.00456 -0.00217
Al5 0.00843 0.00022 0.00135
Al6 0.00657 0.00211 -0.00150
Al7 0.00413 -0.00424 0.00510
Al8 0.00141 0.00492 0.00103
Al9 -0.00196 0.01159 0.00237
Al10 0.00061 -0.00308 0.00245
Al11 -0.02097 -0.01772 0.14538
Al12 -0.00015 -0.00765 -0.00273
S1 0.00031 0.00225 0.00224
S2 -0.00152 -0.00418 -0.00556
S3 0.00032 -0.00117 0.00291
S4 0.00105 -0.00027 -0.00301
S5 -0.00136 -0.00038 0.00177
S6 -0.00354 -0.00099 -0.00751
S7 -0.00085 -0.00167 0.00116
S8 -0.00052 -0.00209 -0.00430
S9 0.00093 -0.00042 -0.00013
S10 0.00009 -0.00367 -0.00443
S11 -0.00007 0.00098 0.00288
S12 0.03434 0.03549 -0.20291
Cl1 0.00144 0.00006 0.00193
Cl2 -0.00053 -0.00122 0.00195
Cl3 -0.00595 -0.00185 0.00777
Cl4 -0.00016 0.00103 0.00326
Cl5 0.00008 0.00074 0.00015
Cl6 0.00038 -0.00087 -0.00028
Cl7 -0.00119 0.00092 0.00145
Cl8 0.00109 -0.00240 -0.00234
Cl9 0.00032 0.00043 0.00126
Cl10 0.00181 0.00067 0.00054
Cl11 -0.00066 -0.00053 0.00211
Cl12 0.00516 0.00126 0.00155
Ca1 -0.00016 0.00074 0.00049
Ca2 -0.00068 -0.00097 -0.00240
Ca3 -0.00025 0.00129 -0.00527
Ca4 0.00028 -0.00269 -0.00314
Ca5 -0.00195 -0.00578 0.01096
Ca6 0.00327 0.00098 0.00041
Ca7 -0.00146 -0.00121 0.00570
Ca8 -0.00107 -0.00196 -0.00230
Ca9 -0.00173 0.00075 0.00773
Ca10 -0.00006 -0.00057 -0.00141
Ca11 0.00130 0.00313 0.00101
Ca12 0.00065 0.00072 -0.00084

S12 moved by 0.00204 0.00226 -0.01469
O1 -0.00228 0.00182 0.00170
O2 0.00028 -0.00017 0.00246
O3 0.00232 0.00329 -0.00195
O4 -0.00703 0.00116 -0.01559
O5 -0.00323 0.00224 -0.00078
O6 0.01300 -0.00894 -0.01437
O7 -0.00141 -0.00053 0.00477
O8 0.00102 0.00179 -0.00108
O9 -0.00117 -0.00471 0.00086
O10 -0.00331 0.00346 0.00139
O11 0.00847 0.01259 -0.01252
O12 -0.00087 -0.00058 0.00148
Al1 -0.00173 0.00238 -0.00616
Al2 0.00086 0.00642 0.00286
Al3 0.00058 -0.00333 -0.00404
Al4 0.00555 -0.00686 0.00506
Al5 -0.00576 -0.00122 -0.00753
Al6 -0.00422 -0.00356 0.00769
Al7 0.00312 0.00041 -0.00573
Al8 0.00066 0.00126 0.00053
Al9 0.00294 -0.00962 -0.00434
Al10 0.00223 -0.00336 0.00127
Al11 0.02026 0.01946 -0.15907
Al12 0.00140 0.00799 0.00518
S1 -0.00100 0.00010 -0.00234
S2 0.00139 0.00359 0.00532
S3 -0.00025 0.00058 -0.00257
S4 -0.00030 0.00062 0.00223
S5 -0.00057 0.00036 -0.00391
S6 0.00371 -0.00138 0.00739
S7 -0.00090 -0.00138 0.00039
S8 -0.00050 -0.00001 0.00537
S9 0.00088 -0.00033 -0.00069
S10 0.00040 0.00240 0.00565
S11 -0.00011 -0.00099 -0.00209
S12 -0.03712 -0.03524 0.21651
Cl1 0.00206 -0.00083 -0.00080
Cl2 -0.00060 -0.00079 0.00205
Cl3 0.00151 0.00409 -0.00747
Cl4 0.00031 -0.00102 0.00243
Cl5 0.00063 0.00163 -0.00389
Cl6 0.00082 -0.00077 -0.00322
Cl7 -0.00217 0.00037 -0.00256
Cl8 -0.00086 0.00249 -0.00237
Cl9 0.00038 0.00082 -0.00107
Cl10 0.00077 -0.00243 -0.00083
Cl11 -0.00129 -0.00134 -0.00020
Cl12 -0.00262 0.00108 -0.00394
Ca1 -0.00027 0.00171 -0.00330
Ca2 -0.00058 -0.00124 0.00309
Ca3 0.00032 0.00255 -0.00033
Ca4 -0.00131 0.00074 0.00686
Ca5 0.00489 0.00318 -0.00951
Ca6 0.00321 -0.00003 0.00415
Ca7 0.00054 -0.00182 -0.00718
Ca8 -0.00129 -0.00202 0.00324
Ca9 -0.00275 0.00110 -0.01183
Ca10 0.00027 0.00096 0.00139
Ca11 0.00018 0.00024 -0.00129
Ca12 0.00055 0.00163 0.00319

Cl1 moved by 0.01500 0.00000 0.00000
O1 -0.00288 0.00036 0.00124
O2 -0.00023 -0.00080 -0.00095
O3 0.00330 0.00264 -0.00400
O4 0.00193 0.00136 -0.00091
O5 -0.00213 0.00066 -0.00194
O6 -0.00047 -0.00110 -0.00044
O7 -0.00121 0.00247 0.00210
O8 -0.00064 -0.00038 -0.00240
O9 -0.00017 0.00022 -0.00080
O10 -0.00093 -0.00050 0.00009
O11 0.00129 -0.00075 -0.00025
O12 -0.00149 0.00149 -0.00014
Al1 -0.00263 0.00037 0.00121
Al2 -0.00251 -0.00051 0.00100
Al3 -0.00047 -0.00079 0.00062
Al4 0.00162 -0.00061 0.00163
Al5 0.00138 -0.00020 -0.00243
Al6 0.00123 -0.00078 0.00344
Al7 0.00348 -0.00190 0.00043
Al8 0.00158 0.00253 0.00237
Al9 0.00035 0.00103 -0.00033
Al10 0.00036 -0.00368 0.00148
Al11 -0.00106 0.00032 -0.00038
Al12 0.00098 -0.00019 0.00226
S1 -0.00186 0.00096 -0.00153
S2 -0.00009 -0.00026 -0.00056
S3 0.00006 -0.00079 0.00029
S4 0.00040 0.00015 -0.00101
S5 -0.00096 -0.00002 -0.00109
S6 0.00008 -0.00135 -0.00049
S7 -0.00157 0.00048 -0.00257
S8 -0.00053 -0.00104 0.00027
S9 0.00199 -0.00142 0.00066
S10 0.00027 -0.00062 0.00010
S11 0.00261 0.00010 -0.00136
S12 -0.00057 0.00044 0.00049
Cl1 -0.05286 0.02147 0.00905
Cl2 0.00041 -0.00019 -0.00002
Cl3 -0.00207 0.00109 0.00006
Cl4 0.00154 -0.00123 0.00157
Cl5 0.00006 0.00073 -0.00154
Cl6 0.00107 -0.00263 -0.00107
Cl7 -0.00139 0.00048 -0.00028
Cl8 0.00017 0.00014 -0.00173
Cl9 0.00146 -0.00096 0.00015
Cl10 -0.00007 -0.00087 -0.00073
Cl11 0.01301 -0.00153 0.00352
Cl12 0.00116 0.00092 -0.00131
Ca1 -0.00101 0.00070 -0.00107
Ca2 -0.00098 -0.00103 -0.00005
Ca3 0.01629 -0.00959 -0.01407
Ca4 -0.00101 0.00010 0.00146
Ca5 0.00163 -0.00112 0.00095
Ca6 0.00180 0.00063 0.00168
Ca7 -0.00068 -0.00117 -0.00080
Ca8 -0.00044 -0.00063 0.00012
Ca9 -0.00214 0.00126 -0.00135
Ca10 0.01285 -0.00163 0.01567
Ca11 0.00140 0.00134 0.00059
Ca12 0.00932 -0.00417 -0.00690

Cl1 moved by -0.01500 0.00000 0.00000
O1 -0.00290 0.00055 0.00172
O2 0.00034 -0.00049 0.00078
O3 0.00331 0.00223 -0.00406
O4 0.00224 0.00240 0.00044
O5 -0.00381 -0.00033 -0.00043
O6 -0.00020 -0.00062 0.00047
O7 -0.00168 0.00259 0.00323
O8 0.00020 -0.00090 -0.00116
O9 -0.00020 -0.00079 0.00088
O10 -0.00102 -0.00009 0.00057
O11 0.00114 -0.00061 0.00037
O12 -0.00193 0.00106 0.00041
Al1 -0.00315 0.00101 -0.00007
Al2 -0.00211 -0.00032 -0.00188
Al3 -0.00071 -0.00094 -0.00062
Al4 0.00166 -0.00163 0.00125
Al5 0.00137 -0.00078 -0.00362
Al6 0.00120 -0.00064 0.00272
Al7 0.00377 -0.00196 -0.00099
Al8 0.00051 0.00368 -0.00078
Al9 0.00060 0.00109 -0.00156
Al10 0.00247 -0.00275 0.00227
Al11 -0.00126 0.00003 -0.00170
Al12 0.00025 0.00045 0.00015
S1 0.00119 0.00139 0.00140
S2 -0.00007 -0.00041 0.00033
S3 0.00000 0.00019 0.00007
S4 0.00036 0.00019 0.00021
S5 -0.00097 0.00000 -0.00102
S6 0.00005 -0.00101 0.00024
S7 -0.00016 -0.00353 0.00409
S8 -0.00047 -0.00107 0.00079
S9 -0.00018 0.00067 -0.00150
S10 0.00022 -0.00059 0.00108
S11 -0.00283 -0.00009 0.00221
S12 -0.00052 0.00054 0.00114
Cl1 0.05617 -0.02184 -0.00857
Cl2 -0.00154 -0.00182 0.00403
Cl3 -0.00231 0.00124 0.00007
Cl4 -0.00137 0.00122 0.00413
Cl5 0.00065 0.00162 -0.00218
Cl6 0.00012 0.00099 -0.00242
Cl7 -0.00196 0.00080 -0.00082
Cl8 0.00006 -0.00004 -0.00297
Cl9 -0.00077 0.00224 0.00006
Cl10 0.00262 -0.00089 0.00047
Cl11 -0.01485 -0.00041 -0.00155
Cl12 0.00134 0.00143 -0.00108
Ca1 0.00057 0.00174 -0.00176
Ca2 -0.00026 -0.00119 0.00073
Ca3 -0.01559 0.01276 0.00772
Ca4 -0.00002 -0.00204 0.00224
Ca5 0.00159 -0.00132 0.00045
Ca6 0.00467 0.00035 0.00285
Ca7 -0.00040 -0.00145 -0.00094
Ca8 -0.00193 -0.00336 0.00081
Ca9 -0.00229 0.00060 -0.00269
Ca10 -0.01243 0.00196 -0.01502
Ca11 0.00010 0.00203 -0.00090
Ca12 -0.00886 0.00689 0.00994

Cl1 moved by -0.00318 0.01466 0.00000
O1 -0.00317 0.00094 0.00190
O2 -0.00008 -0.00108 -0.00019
O3 0.00326 0.00211 -0.00390
O4 0.00269 0.00296 0.00122
O5 -0.00294 0.00032 -0.00117
O6 -0.00021 -0.00045 0.00081
O7 -0.00211 0.00221 0.00417
O8 -0.00014 -0.00039 -0.00145
O9 0.00002 -0.00121 0.00140
O10 -0.00092 0.00017 0.00083
O11 0.00120 -0.00029 0.00042
O12 -0.00148 0.00048 0.00044
Al1 -0.00275 0.00148 -0.00016
Al2 -0.00285 0.00025 -0.00375
Al3 -0.00048 -0.00100 -0.00067
Al4 0.00172 -0.00226 0.00085
Al5 0.00150 -0.00108 -0.00412
Al6 0.00137 -0.00112 0.00271
Al7 0.00368 -0.00115 -0.00089
Al8 0.00143 0.00269 0.00086
Al9 0.00042 0.00058 -0.00165
Al10 0.00136 -0.00266 0.00198
Al11 -0.00149 -0.00021 -0.00213
Al12 0.00018 0.00076 -0.00047
S1 0.00090 0.00213 0.00552
S2 -0.00013 -0.00047 0.00025
S3 0.00003 0.00051 0.00001
S4 0.00034 0.00013 0.00019
S5 -0.00095 0.00053 -0.00100
S6 -0.00004 -0.00086 0.00048
S7 -0.00025 -0.00198 -0.00108
S8 -0.00049 -0.00117 0.00085
S9 0.00101 -0.00075 -0.00064
S10 0.00027 -0.00061 0.00126
S11 -0.00161 -0.00018 0.00222
S12 -0.00044 0.00066 0.00136
Cl1 0.03426 -0.02698 -0.01540
Cl2 -0.00099 -0.00239 0.00312
Cl3 -0.00228 0.00139 0.00004
Cl4 -0.00123 0.00124 0.00419
Cl5 0.00066 0.00457 -0.00250
Cl6 -0.00070 0.00221 -0.00233
Cl7 -0.00156 0.00158 -0.00086
Cl8 -0.00002 -0.00031 -0.00298
Cl9 -0.00047 0.00224 0.00021
Cl10 0.00198 -0.00003 0.00274
Cl11 -0.00647 -0.00265 -0.00115
Cl12 0.00130 0.00162 -0.00111
Ca1 -0.00014 0.00231 -0.00219
Ca2 -0.00126 -0.00308 -0.00025
Ca3 -0.01363 0.01471 0.00752
Ca4 -0.00044 -0.00341 0.00230
Ca5 0.00161 -0.00140 0.00044
Ca6 0.00330 -0.00028 0.00363
Ca7 -0.00047 -0.00150 -0.00090
Ca8 -0.00123 -0.00480 0.00088
Ca9 -0.00190 0.00020 -0.00333
Ca10 -0.00542 0.00590 -0.00467
Ca11 0.00041 0.00230 -0.00063
Ca12 -0.00412 0.00661 0.00675

Cl1 moved by 0.00318 -0.01466 0.00000
O1 -0.00261 -0.00002 0.00106
O2 0.00018 -0.00021 0.00000
O3 0.00335 0.00276 -0.00417
O4 0.00149 0.00081 -0.00168
O5 -0.00299 0.00002 -0.00121
O6 -0.00046 -0.00128 -0.00078
O7 -0.00079 0.00284 0.00116
O8 -0.00030 -0.00089 -0.00212
O9 -0.00038 0.00063 -0.00132
O10 -0.00103 -0.00075 -0.00017
O11 0.00123 -0.00106 -0.00030
O12 -0.00194 0.00206 -0.00018
Al1 -0.00303 -0.00010 0.00132
Al2 -0.00180 -0.00107 0.00286
Al3 -0.00069 -0.00074 0.00068
Al4 0.00156 0.00001 0.00202
Al5 0.00126 0.00010 -0.00193
Al6 0.00106 -0.00031 0.00345
Al7 0.00358 -0.00270 0.00034
Al8 0.00065 0.00351 0.00075
Al9 0.00053 0.00153 -0.00022
Al10 0.00147 -0.00376 0.00178
Al11 -0.00084 0.00056 0.00005
Al12 0.00106 -0.00050 0.00290
S1 -0.00157 0.00023 -0.00555
S2 -0.00004 -0.00021 -0.00050
S3 0.00004 -0.00111 0.00036
S4 0.00041 0.00022 -0.00099
S5 -0.00098 -0.00055 -0.00110
S6 0.00016 -0.00150 -0.00074
S7 -0.00150 -0.00105 0.00259
S8 -0.00051 -0.00095 0.00021
S9 0.00079 0.00002 -0.00020
S10 0.00022 -0.00061 -0.00009
S11 0.00143 0.00018 -0.00140
S12 -0.00064 0.00032 0.00026
Cl1 -0.03116 0.02636 0.01706
Cl2 -0.00014 0.00039 0.00090
Cl3 -0.00209 0.00094 0.00009
Cl4 0.00139 -0.00125 0.00151
Cl5 0.00006 -0.00214 -0.00123
Cl6 0.00192 -0.00388 -0.00116
Cl7 -0.00180 -0.00030 -0.00024
Cl8 0.00025 0.00042 -0.00173
Cl9 0.00116 -0.00099 0.00000
Cl10 0.00058 -0.00174 -0.00304
Cl11 0.00455 0.00081 0.00307
Cl12 0.00120 0.00074 -0.00130
Ca1 -0.00029 0.00013 -0.00065
Ca2 0.00000 0.00088 0.00091
Ca3 0.01442 -0.01122 -0.01382
Ca4 -0.00061 0.00146 0.00141
Ca5 0.00161 -0.00104 0.00096
Ca6 0.00317 0.00122 0.00091
Ca7 -0.00061 -0.00112 -0.00084
Ca8 -0.00112 0.00083 0.00003
Ca9 -0.00254 0.00167 -0.00069
Ca10 0.00559 -0.00544 0.00457
Ca11 0.00109 0.00107 0.00032
Ca12 0.00503 -0.00423 -0.00417

Cl1 moved by -0.00204 -0.00226 0.01469
O1 -0.00312 0.00065 0.00255
O2 0.00059 0.00005 0.00255
O3 0.00269 0.00205 -0.00208
O4 0.00279 0.00301 0.00182
O5 -0.00377 -0.00157 0.00207
O6 -0.00016 0.00000 0.00174
O7 -0.00222 0.00255 0.00493
O8 0.00042 -0.00156 0.00005
O9 -0.00023 -0.00082 0.00224
O10 -0.00093 -0.00017 0.00177
O11 0.00095 -0.00067 0.00130
O12 -0.00145 0.00166 0.00202
Al1 -0.00299 0.00080 -0.00256
Al2 -0.00259 -0.00031 -0.00463
Al3 -0.00043 -0.00044 -0.00310
Al4 0.00166 -0.00204 0.00018
Al5 0.00135 -0.00119 -0.00543
Al6 0.00150 -0.00035 0.00202
Al7 0.00375 -0.00233 -0.00350
Al8 -0.00027 0.00460 -0.00365
Al9 0.00051 0.00160 -0.00407
Al10 0.00206 -0.00333 -0.00141
Al11 -0.00137 -0.00019 -0.00349
Al12 0.00036 -0.00012 -0.00177
S1 0.00022 0.00401 0.00483
S2 0.00000 -0.00038 0.00162
S3 0.00000 0.00000 -0.00045
S4 0.00023 0.00024 0.00167
S5 -0.00087 -0.00036 -0.00139
S6 -0.00006 -0.00077 0.00126
S7 -0.00218 -0.00557 0.00788
S8 -0.00070 -0.00119 0.00231
S9 0.00225 -0.00252 0.00117
S10 0.00023 -0.00038 0.00289
S11 -0.00019 0.00155 0.00235
S12 -0.00041 0.00055 0.00217
Cl1 0.01415 -0.01425 -0.06930
Cl2 -0.00219 -0.00173 0.00490
Cl3 -0.00221 0.00113 0.00022
Cl4 -0.00130 0.00173 0.00415
Cl5 0.00038 0.00112 -0.00316
Cl6 0.00044 0.00063 -0.00367
Cl7 -0.00183 0.00075 -0.00172
Cl8 0.00059 -0.00104 -0.00036
Cl9 0.00010 0.00140 -0.00111
Cl10 0.00176 0.00143 0.00410
Cl11 -0.00339 -0.00156 -0.00317
Cl12 0.00126 0.00144 -0.00088
Ca1 -0.00045 0.00096 -0.00415
Ca2 -0.00079 -0.00256 0.00241
Ca3 -0.00806 0.00828 0.00804
Ca4 -0.00029 -0.00195 0.00311
Ca5 0.00160 -0.00122 -0.00025
Ca6 0.00394 0.00180 0.00502
Ca7 -0.00083 -0.00044 -0.00218
Ca8 -0.00161 -0.00276 0.00244
Ca9 -0.00159 -0.00010 -0.00441
Ca10 0.01210 0.00078 0.03111
Ca11 0.00074 0.00222 -0.00293
Ca12 -0.01016 0.00693 0.01594

Cl1 moved by 0.00204 0.00226 -0.01469
O1 -0.00267 0.00026 0.00040
O2 -0.00048 -0.00133 -0.00272
O3 0.00391 0.00282 -0.00598
O4 0.00139 0.00076 -0.00230
O5 -0.00217 0.00189 -0.00442
O6 -0.00051 -0.00172 -0.00171
O7 -0.00068 0.00250 0.00039
O8 -0.00086 0.00027 -0.00362
O9 -0.00014 0.00026 -0.00217
O10 -0.00102 -0.00042 -0.00111
O11 0.00149 -0.00069 -0.00119
O12 -0.00197 0.00090 -0.00175
Al1 -0.00279 0.00058 0.00371
Al2 -0.00205 -0.00052 0.00375
Al3 -0.00074 -0.00129 0.00311
Al4 0.00161 -0.00020 0.00270
Al5 0.00140 0.00021 -0.00062
Al6 0.00093 -0.00107 0.00415
Al7 0.00350 -0.00153 0.00294
Al8 0.00234 0.00160 0.00524
Al9 0.00044 0.00053 0.00219
Al10 0.00078 -0.00310 0.00516
Al11 -0.00096 0.00054 0.00141
Al12 0.00088 0.00037 0.00421
S1 -0.00090 -0.00162 -0.00488
S2 -0.00016 -0.00029 -0.00186
S3 0.00007 -0.00060 0.00080
S4 0.00053 0.00010 -0.00247
S5 -0.00107 0.00033 -0.00073
S6 0.00018 -0.00160 -0.00152
S7 0.00039 0.00246 -0.00621
S8 -0.00030 -0.00092 -0.00126
S9 -0.00044 0.00175 -0.00200
S10 0.00026 -0.00084 -0.00172
S11 0.00002 -0.00153 -0.00154
S12 -0.00068 0.00043 -0.00056
Cl1 -0.01145 0.01364 0.06877
Cl2 0.00109 -0.00029 -0.00092
Cl3 -0.00217 0.00120 -0.00008
Cl4 0.00146 -0.00174 0.00155
Cl5 0.00033 0.00124 -0.00056
Cl6 0.00075 -0.00227 0.00019
Cl7 -0.00153 0.00054 0.00062
Cl8 -0.00038 0.00116 -0.00439
Cl9 0.00061 -0.00016 0.00131
Cl10 0.00080 -0.00324 -0.00442
Cl11 0.00141 -0.00028 0.00507
Cl12 0.00124 0.00092 -0.00151
Ca1 0.00003 0.00149 0.00132
Ca2 -0.00047 0.00036 -0.00171
Ca3 0.00864 -0.00489 -0.01400
Ca4 -0.00074 0.00001 0.00057
Ca5 0.00161 -0.00122 0.00164
Ca6 0.00253 -0.00084 -0.00044
Ca7 -0.00025 -0.00220 0.00044
Ca8 -0.00075 -0.00121 -0.00150
Ca9 -0.00285 0.00197 0.00039
Ca10 -0.01085 -0.00041 -0.02964
Ca11 0.00075 0.00115 0.00263
Ca12 0.01067 -0.00420 -0.01317

Cl2 moved by 0.01500 0.00000 0.00000
O1 -0.00284 0.00041 0.00136
O2 -0.00019 -0.00063 -0.00022
O3 0.00344 0.00254 -0.00422
O4 0.00204 0.00183 -0.00035
O5 -0.00301 0.00035 -0.00148
O6 -0.00031 -0.00099 0.00001
O7 -0.00157 0.00247 0.00265
O8 -0.00032 -0.00061 -0.00226
O9 -0.00008 -0.00017 -0.00028
O10 -0.00089 -0.00037 0.00026
O11 0.00119 -0.00089 -0.00013
O12 -0.00162 0.00137 0.00023
Al1 -0.00304 0.00085 0.00098
Al2 -0.00222 -0.00047 -0.00018
Al3 -0.00117 -0.00090 0.00062
Al4 0.00160 -0.00105 0.00166
Al5 0.00144 -0.00025 -0.00297
Al6 0.00122 -0.00056 0.00335
Al7 0.00399 -0.00202 -0.00073
Al8 0.00112 0.00287 0.00112
Al9 0.00097 0.00123 -0.00056
Al10 0.00133 -0.00336 0.00205
Al11 -0.00113 0.00032 -0.00100
Al12 0.00049 0.00013 0.00126
S1 -0.00037 0.00113 -0.00024
S2 -0.00102 0.00003 -0.00146
S3 0.00002 -0.00030 0.00002
S4 -0.00121 0.00013 -0.00170
S5 -0.00097 -0.00002 -0.00117
S6 0.00002 -0.00143 -0.00018
S7 -0.00085 -0.00139 0.00051
S8 0.00001 -0.00223 0.00095
S9 0.00085 -0.00035 -0.00047
S10 0.00215 -0.00013 -0.00070
S11 -0.00008 -0.00001 0.00034
S12 -0.00049 0.00050 0.00085
Cl1 0.00273 -0.00061 -0.00100
Cl2 -0.04026 -0.00479 0.00385
Cl3 -0.00247 0.00137 0.00009
Cl4 -0.00096 -0.00472 0.00352
Cl5 0.00030 0.00112 -0.00181
Cl6 0.00020 0.00038 -0.00227
Cl7 -0.00158 0.00069 -0.00050
Cl8 0.01130 0.00122 -0.00314
Cl9 0.00040 0.00073 0.00023
Cl10 0.00479 0.00180 0.00063
Cl11 -0.00152 -0.00142 0.00176
Cl12 0.00100 0.00089 -0.00128
Ca1 0.00595 -0.00359 -0.00345
Ca2 -0.00046 -0.00108 0.00040
Ca3 0.00947 0.01156 -0.01069
Ca4 -0.00041 -0.00032 0.00094
Ca5 0.00188 -0.00082 0.00067
Ca6 0.00324 0.00064 0.00234
Ca7 -0.00113 -0.00206 -0.00014
Ca8 -0.00146 -0.00221 0.00061
Ca9 -0.00145 0.00042 -0.00290
Ca10 0.00065 0.00008 0.00051
Ca11 0.01143 0.00140 0.01252
Ca12 -0.00011 0.00133 0.00118

Cl2 moved by -0.01500 0.00000 0.00000
O1 -0.00294 0.00050 0.00159
O2 0.00030 -0.00066 0.00004
O3 0.00316 0.00234 -0.00384
O4 0.00214 0.00193 -0.00012
O5 -0.00292 -0.00002 -0.00090
O6 -0.00037 -0.00073 0.00001
O7 -0.00132 0.00258 0.00267
O8 -0.00011 -0.00067 -0.00131
O9 -0.00028 -0.00040 0.00036
O10 -0.00107 -0.00022 0.00040
O11 0.00125 -0.00047 0.00024
O12 -0.00180 0.00119 0.00004
Al1 -0.00275 0.00052 0.00017
Al2 -0.00243 -0.00035 -0.00069
Al3 0.00001 -0.00083 -0.00061
Al4 0.00168 -0.00119 0.00122
Al5 0.00132 -0.00073 -0.00308
Al6 0.00121 -0.00086 0.00282
Al7 0.00326 -0.00184 0.00019
Al8 0.00095 0.00334 0.00047
Al9 -0.00002 0.00090 -0.00130
Al10 0.00151 -0.00307 0.00170
Al11 -0.00120 0.00003 -0.00107
Al12 0.00075 0.00012 0.00118
S1 -0.00031 0.00123 0.00016
S2 0.00085 -0.00070 0.00124
S3 0.00004 -0.00030 0.00033
S4 0.00195 0.00022 0.00095
S5 -0.00096 -0.00001 -0.00095
S6 0.00011 -0.00093 -0.00008
S7 -0.00091 -0.00165 0.00102
S8 -0.00100 0.00013 0.00010
S9 0.00096 -0.00041 -0.00037
S10 -0.00163 -0.00109 0.00184
S11 -0.00010 0.00002 0.00047
S12 -0.00060 0.00048 0.00076
Cl1 0.00078 -0.00017 0.00214
Cl2 0.03872 0.00330 0.00114
Cl3 -0.00192 0.00095 0.00005
Cl4 0.00107 0.00476 0.00219
Cl5 0.00042 0.00125 -0.00192
Cl6 0.00099 -0.00201 -0.00123
Cl7 -0.00178 0.00060 -0.00060
Cl8 -0.01097 -0.00105 -0.00163
Cl9 0.00030 0.00052 -0.00003
Cl10 -0.00224 -0.00362 -0.00089
Cl11 -0.00043 -0.00043 0.00015
Cl12 0.00150 0.00147 -0.00112
Ca1 -0.00572 0.00559 0.00019
Ca2 -0.00080 -0.00113 0.00028
Ca3 -0.00933 -0.00792 0.00522
Ca4 -0.00063 -0.00164 0.00276
Ca5 0.00134 -0.00162 0.00073
Ca6 0.00324 0.00032 0.00221
Ca7 0.00007 -0.00060 -0.00159
Ca8 -0.00090 -0.00176 0.00032
Ca9 -0.00301 0.00144 -0.00114
Ca10 -0.00044 0.00031 -0.00052
Ca11 -0.01028 0.00205 -0.01354
Ca12 0.00131 0.00101 0.00116

Cl2 moved by -0.00318 0.01466 0.00000
O1 -0.00287 0.00074 0.00133
O2 -0.00027 -0.00161 -0.00123
O3 0.00337 0.00108 -0.00443
O4 0.00199 0.00226 -0.00049
O5 -0.00296 -0.00015 -0.00115
O6 -0.00032 -0.00048 -0.00019
O7 -0.00141 0.00310 0.00207
O8 -0.00002 -0.00080 -0.00130
O9 0.00005 0.00024 -0.00153
O10 -0.00124 -0.00015 0.00046
O11 0.00132 -0.00029 -0.00009
O12 -0.00190 0.00092 -0.00060
Al1 -0.00292 0.00274 0.00330
Al2 -0.00219 -0.00098 0.00033
Al3 0.00015 -0.00026 -0.00086
Al4 0.00166 -0.00146 0.00169
Al5 0.00129 -0.00133 -0.00287
Al6 0.00116 -0.00098 0.00323
Al7 0.00379 -0.00170 0.00132
Al8 0.00105 0.00383 0.00139
Al9 0.00027 0.00079 -0.00108
Al10 0.00145 -0.00263 0.00254
Al11 -0.00119 -0.00029 -0.00066
Al12 0.00030 -0.00015 0.00204
S1 -0.00040 0.00113 -0.00039
S2 0.00046 0.00039 -0.00501
S3 0.00002 -0.00012 -0.00004
S4 0.00053 -0.00027 0.00363
S5 -0.00097 0.00014 -0.00120
S6 -0.00016 -0.00044 -0.00001
S7 -0.00096 -0.00161 0.00035
S8 -0.00079 -0.00040 -0.00041
S9 0.00089 -0.00047 -0.00093
S10 -0.00096 -0.00150 0.00164
S11 0.00000 -0.00011 0.00000
S12 -0.00026 0.00135 0.00076
Cl1 0.00234 -0.00156 0.00010
Cl2 0.00379 -0.05188 0.01647
Cl3 -0.00256 0.00439 0.00046
Cl4 -0.00289 0.01293 0.00245
Cl5 0.00032 0.00185 -0.00182
Cl6 0.00035 0.00104 -0.00296
Cl7 -0.00186 0.00107 -0.00079
Cl8 -0.00198 -0.00148 -0.00312
Cl9 0.00048 0.00082 0.00039
Cl10 0.00309 -0.00006 0.00073
Cl11 -0.00157 -0.00144 -0.00074
Cl12 0.00174 0.00263 -0.00065
Ca1 -0.00711 0.01304 0.00127
Ca2 -0.00056 -0.00143 0.00010
Ca3 0.00810 0.02618 -0.01787
Ca4 0.00026 -0.00478 0.00218
Ca5 0.00227 -0.00371 0.00116
Ca6 0.00350 0.00029 0.00302
Ca7 -0.00188 -0.00365 -0.00037
Ca8 -0.00141 -0.00302 0.00069
Ca9 -0.00298 -0.00056 -0.00411
Ca10 -0.00013 0.00061 0.00056
Ca11 0.00002 0.00623 -0.00025
Ca12 0.00074 0.00198 0.00147

Cl2 moved by 0.00318 -0.01466 0.00000
O1 -0.00291 0.00017 0.00163
O2 0.00038 0.00031 0.00105
O3 0.00324 0.00378 -0.00362
O4 0.00219 0.00150 0.00002
O5 -0.00297 0.00048 -0.00121
O6 -0.00035 -0.00124 0.00022
O7 -0.00149 0.00195 0.00325
O8 -0.00042 -0.00048 -0.00226
O9 -0.00042 -0.00081 0.00160
O10 -0.00071 -0.00043 0.00021
O11 0.00111 -0.00106 0.00022
O12 -0.00152 0.00163 0.00087
Al1 -0.00286 -0.00135 -0.00215
Al2 -0.00245 0.00015 -0.00121
Al3 -0.00131 -0.00146 0.00083
Al4 0.00162 -0.00079 0.00118
Al5 0.00146 0.00035 -0.00319
Al6 0.00127 -0.00044 0.00292
Al7 0.00346 -0.00216 -0.00188
Al8 0.00103 0.00239 0.00019
Al9 0.00067 0.00133 -0.00081
Al10 0.00139 -0.00380 0.00120
Al11 -0.00115 0.00063 -0.00142
Al12 0.00093 0.00041 0.00039
S1 -0.00028 0.00123 0.00031
S2 -0.00062 -0.00108 0.00472
S3 0.00005 -0.00048 0.00041
S4 0.00022 0.00062 -0.00441
S5 -0.00097 -0.00016 -0.00091
S6 0.00028 -0.00191 -0.00025
S7 -0.00079 -0.00144 0.00119
S8 -0.00020 -0.00173 0.00147
S9 0.00092 -0.00028 0.00010
S10 0.00145 0.00029 -0.00046
S11 -0.00017 0.00012 0.00081
S12 -0.00082 -0.00037 0.00086
Cl1 0.00116 0.00079 0.00103
Cl2 -0.00502 0.05110 -0.01301
Cl3 -0.00180 -0.00199 -0.00033
Cl4 0.00314 -0.01331 0.00327
Cl5 0.00039 0.00052 -0.00190
Cl6 0.00084 -0.00268 -0.00053
Cl7 -0.00150 0.00021 -0.00031
Cl8 0.00216 0.00154 -0.00159
Cl9 0.00022 0.00042 -0.00019
Cl10 -0.00053 -0.00169 -0.00101
Cl11 -0.00038 -0.00041 0.00265
Cl12 0.00076 -0.00028 -0.00176
Ca1 0.00721 -0.01081 -0.00442
Ca2 -0.00070 -0.00078 0.00057
Ca3 -0.00857 -0.02304 0.01310
Ca4 -0.00129 0.00283 0.00150
Ca5 0.00096 0.00126 0.00026
Ca6 0.00297 0.00067 0.00153
Ca7 0.00079 0.00103 -0.00135
Ca8 -0.00094 -0.00096 0.00023
Ca9 -0.00146 0.00239 0.00008
Ca10 0.00035 -0.00023 -0.00058
Ca11 0.00151 -0.00282 -0.00001
Ca12 0.00046 0.00037 0.00087

Cl2 moved by -0.00204 -0.00226 0.01469
O1 -0.00301 0.00035 0.00269
O2 0.00074 -0.00007 0.00224
O3 0.00231 0.00232 -0.00156
O4 0.00241 0.00197 0.00109
O5 -0.00303 -0.00040 0.00064
O6 -0.00010 -0.00071 0.00124
O7 -0.00175 0.00203 0.00435
O8 0.00077 -0.00070 0.00109
O9 -0.00062 -0.00135 0.00300
O10 -0.00156 0.00061 0.00256
O11 0.00091 -0.00028 0.00140
O12 -0.00133 0.00132 0.00187
Al1 -0.00274 -0.00024 -0.00378
Al2 -0.00241 0.00012 -0.00327
Al3 0.00073 -0.00014 -0.00464
Al4 0.00175 -0.00163 -0.00109
Al5 0.00125 -0.00013 -0.00478
Al6 0.00095 -0.00123 0.00063
Al7 0.00314 -0.00184 -0.00303
Al8 0.00064 0.00352 -0.00253
Al9 0.00063 0.00090 -0.00357
Al10 0.00149 -0.00333 -0.00119
Al11 -0.00134 0.00000 -0.00231
Al12 0.00093 0.00053 -0.00162
S1 -0.00011 0.00152 0.00165
S2 -0.00085 -0.00310 0.00606
S3 0.00001 -0.00038 0.00161
S4 -0.00115 0.00321 0.00729
S5 -0.00084 0.00010 0.00029
S6 0.00012 -0.00082 0.00010
S7 -0.00068 -0.00215 0.00289
S8 0.00033 -0.00274 0.00150
S9 0.00108 -0.00064 0.00171
S10 0.00060 0.00097 0.00182
S11 -0.00032 0.00025 0.00223
S12 -0.00072 0.00011 0.00071
Cl1 -0.00050 0.00052 0.00366
Cl2 0.00733 0.02338 -0.05874
Cl3 -0.00177 0.00009 -0.00135
Cl4 0.00155 -0.00260 -0.00043
Cl5 0.00042 0.00115 -0.00182
Cl6 0.00120 -0.00392 -0.00027
Cl7 -0.00162 0.00028 -0.00048
Cl8 -0.00138 -0.00020 -0.00411
Cl9 0.00034 0.00115 0.00050
Cl10 -0.00104 -0.00158 -0.00388
Cl11 0.00061 -0.00176 0.00545
Cl12 0.00082 0.00040 -0.00234
Ca1 -0.00414 0.00261 0.00816
Ca2 -0.00054 -0.00149 -0.00066
Ca3 -0.00945 -0.01771 0.01682
Ca4 -0.00106 0.00035 0.00355
Ca5 0.00131 0.00056 0.00203
Ca6 0.00276 0.00166 0.00049
Ca7 0.00025 0.00048 0.00097
Ca8 -0.00083 -0.00163 -0.00073
Ca9 -0.00271 -0.00008 0.00071
Ca10 0.00032 0.00007 -0.00304
Ca11 0.00955 0.00064 0.01980
Ca12 0.00037 -0.00029 -0.00159

Cl2 moved by 0.00204 0.00226 -0.01469
O1 -0.00277 0.00056 0.00027
O2 -0.00063 -0.00122 -0.00240
O3 0.00429 0.00255 -0.00648
O4 0.00178 0.00179 -0.00155
O5 -0.00291 0.00072 -0.00299
O6 -0.00057 -0.00101 -0.00120
O7 -0.00115 0.00303 0.00098
O8 -0.00121 -0.00058 -0.00465
O9 0.00025 0.00078 -0.00294
O10 -0.00039 -0.00121 -0.00189
O11 0.00152 -0.00107 -0.00126
O12 -0.00208 0.00123 -0.00159
Al1 -0.00305 0.00163 0.00492
Al2 -0.00223 -0.00095 0.00238
Al3 -0.00191 -0.00160 0.00463
Al4 0.00152 -0.00062 0.00395
Al5 0.00151 -0.00085 -0.00128
Al6 0.00148 -0.00018 0.00552
Al7 0.00411 -0.00202 0.00246
Al8 0.00144 0.00269 0.00410
Al9 0.00031 0.00123 0.00167
Al10 0.00135 -0.00310 0.00492
Al11 -0.00099 0.00035 0.00021
Al12 0.00030 -0.00027 0.00404
S1 -0.00057 0.00084 -0.00172
S2 0.00069 0.00250 -0.00642
S3 0.00006 -0.00022 -0.00125
S4 0.00192 -0.00293 -0.00818
S5 -0.00109 -0.00013 -0.00240
S6 0.00001 -0.00154 -0.00034
S7 -0.00108 -0.00090 -0.00134
S8 -0.00133 0.00063 -0.00043
S9 0.00073 -0.00011 -0.00254
S10 -0.00012 -0.00219 -0.00063
S11 0.00015 -0.00023 -0.00141
S12 -0.00037 0.00087 0.00092
Cl1 0.00397 -0.00129 -0.00249
Cl2 -0.00732 -0.02397 0.06320
Cl3 -0.00261 0.00223 0.00149
Cl4 -0.00141 0.00270 0.00609
Cl5 0.00029 0.00121 -0.00191
Cl6 0.00001 0.00224 -0.00320
Cl7 -0.00174 0.00099 -0.00064
Cl8 0.00161 0.00028 -0.00057
Cl9 0.00036 0.00011 -0.00031
Cl10 0.00361 -0.00017 0.00357
Cl11 -0.00253 -0.00013 -0.00346
Cl12 0.00168 0.00195 -0.00006
Ca1 0.00403 -0.00039 -0.01114
Ca2 -0.00072 -0.00072 0.00134
Ca3 0.00891 0.02023 -0.02157
Ca4 0.00002 -0.00230 0.00019
Ca5 0.00191 -0.00300 -0.00065
Ca6 0.00371 -0.00068 0.00406
Ca7 -0.00132 -0.00309 -0.00274
Ca8 -0.00153 -0.00234 0.00166
Ca9 -0.00174 0.00193 -0.00477
Ca10 -0.00011 0.00031 0.00300
Ca11 -0.00889 0.00281 -0.02109
Ca12 0.00083 0.00262 0.00392

Cl3 moved by 0.01500 0.00000 0.00000
O1 -0.00286 0.00059 0.00152
O2 -0.00011 -0.00115 -0.00108
O3 0.00349 0.00206 -0.00444
O4 0.00159 0.00199 -0.00108
O5 -0.00299 0.00015 -0.00148
O6 0.00018 -0.00088 -0.00046
O7 -0.00137 0.00302 0.00224
O8 -0.00022 -0.00080 -0.00202
O9 -0.00012 -0.00011 -0.00062
O10 -0.00119 -0.00040 0.00000
O11 0.00180 -0.00018 -0.00083
O12 -0.00184 0.00116 -0.00024
Al1 -0.00337 0.00102 0.00192
Al2 -0.00213 -0.00047 0.00027
Al3 -0.00043 -0.00052 0.00014
Al4 0.00189 -0.00136 0.00212
Al5 0.00096 -0.00134 -0.00343
Al6 0.00091 -0.00063 0.00366
Al7 0.00410 -0.00205 0.00087
Al8 0.00108 0.00343 0.00144
Al9 0.00059 0.00075 -0.00049
Al10 0.00146 -0.00306 0.00246
Al11 -0.00155 0.00029 0.00061
Al12 0.00053 0.00015 0.00186
S1 -0.00038 0.00125 -0.00048
S2 -0.00146 -0.00078 -0.00166
S3 0.00000 -0.00025 -0.00044
S4 0.00040 -0.00031 -0.00032
S5 -0.00095 -0.00001 -0.00154
S6 0.00115 -0.00214 0.00086
S7 -0.00092 -0.00158 0.00043
S8 0.00178 -0.00094 -0.00116
S9 0.00089 -0.00049 -0.00079
S10 0.00026 -0.00060 0.00055
S11 -0.00013 0.00003 0.00015
S12 -0.00067 0.00215 -0.00275
Cl1 0.00186 -0.00046 0.00055
Cl2 -0.00083 -0.00145 0.00233
Cl3 -0.05580 0.02283 0.01096
Cl4 0.00053 -0.00182 0.00353
Cl5 0.00136 0.00201 -0.00392
Cl6 0.00199 -0.00202 -0.00302
Cl7 -0.00305 0.00063 -0.00119
Cl8 0.00124 -0.00152 -0.00233
Cl9 0.00045 0.00070 0.00076
Cl10 0.00156 -0.00104 0.00013
Cl11 -0.00106 -0.00119 0.00084
Cl12 0.01515 0.00047 0.00133
Ca1 0.00053 0.00260 -0.00179
Ca2 0.00004 -0.00146 0.00109
Ca3 -0.00047 0.00298 -0.00319
Ca4 0.01521 -0.01197 -0.00878
Ca5 0.01323 -0.00342 0.01414
Ca6 0.00332 0.00082 0.00294
Ca7 0.00897 -0.00656 -0.00932
Ca8 -0.00196 -0.00250 0.00082
Ca9 -0.00363 0.00108 -0.00263
Ca10 0.00012 0.00028 0.00024
Ca11 0.00042 0.00169 -0.00057
Ca12 0.00045 0.00131 0.00125

Cl3 moved by -0.01500 0.00000 0.00000
O1 -0.00292 0.00032 0.00143
O2 0.00023 -0.00014 0.00090
O3 0.00312 0.00281 -0.00361
O4 0.00260 0.00177 0.00061
O5 -0.00295 0.00017 -0.00089
O6 -0.00086 -0.00084 0.00049
O7 -0.00152 0.00204 0.00308
O8 -0.00022 -0.00048 -0.00155
O9 -0.00024 -0.00047 0.00069
O10 -0.00076 -0.00019 0.00066
O11 0.00063 -0.00118 0.00096
O12 -0.00158 0.00139 0.00050
Al1 -0.00242 0.00036 -0.00078
Al2 -0.00252 -0.00035 -0.00115
Al3 -0.00074 -0.00121 -0.00014
Al4 0.00139 -0.00089 0.00076
Al5 0.00180 0.00035 -0.00262
Al6 0.00152 -0.00079 0.00250
Al7 0.00315 -0.00181 -0.00140
Al8 0.00100 0.00278 0.00014
Al9 0.00035 0.00138 -0.00139
Al10 0.00138 -0.00337 0.00129
Al11 -0.00079 0.00006 -0.00270
Al12 0.00071 0.00010 0.00057
S1 -0.00030 0.00111 0.00040
S2 0.00129 0.00012 0.00147
S3 0.00007 -0.00035 0.00080
S4 0.00036 0.00066 -0.00048
S5 -0.00099 -0.00002 -0.00057
S6 -0.00102 -0.00023 -0.00111
S7 -0.00084 -0.00147 0.00111
S8 -0.00274 -0.00118 0.00218
S9 0.00092 -0.00027 -0.00004
S10 0.00022 -0.00062 0.00062
S11 -0.00004 -0.00002 0.00066
S12 -0.00045 -0.00118 0.00438
Cl1 0.00163 -0.00031 0.00058
Cl2 -0.00029 -0.00055 0.00169
Cl3 0.05158 -0.02094 -0.01022
Cl4 -0.00037 0.00183 0.00217
Cl5 -0.00065 0.00035 0.00020
Cl6 -0.00081 0.00038 -0.00046
Cl7 -0.00030 0.00064 0.00006
Cl8 -0.00100 0.00159 -0.00238
Cl9 0.00025 0.00055 -0.00056
Cl10 0.00100 -0.00073 -0.00041
Cl11 -0.00088 -0.00067 0.00107
Cl12 -0.01277 0.00197 -0.00378
Ca1 -0.00094 -0.00014 -0.00105
Ca2 -0.00131 -0.00076 -0.00041
Ca3 0.00054 0.00085 -0.00243
Ca4 -0.01687 0.01070 0.01321
Ca5 -0.01021 0.00104 -0.01337
Ca6 0.00314 0.00015 0.00161
Ca7 -0.00927 0.00357 0.00688
Ca8 -0.00039 -0.00148 0.00010
Ca9 -0.00081 0.00077 -0.00139
Ca10 0.00009 0.00011 -0.00026
Ca11 0.00105 0.00169 0.00025
Ca12 0.00075 0.00103 0.00109

Cl3 moved by -0.00318 0.01466 0.00000
O1 -0.00285 0.00031 0.00166
O2 0.00067 0.00019 0.00157
O3 0.00277 0.00360 -0.00290
O4 0.00204 0.00155 -0.00020
O5 -0.00298 0.00044 -0.00086
O6 -0.00010 -0.00150 -0.00023
O7 -0.00149 0.00171 0.00333
O8 -0.00003 -0.00021 -0.00133
O9 -0.00040 -0.00112 0.00144
O10 -0.00101 0.00012 0.00074
O11 0.00110 -0.00040 0.00029
O12 -0.00152 0.00135 0.00088
Al1 -0.00270 0.00015 -0.00263
Al2 -0.00241 0.00031 -0.00120
Al3 -0.00070 -0.00164 -0.00042
Al4 0.00162 -0.00115 0.00079
Al5 0.00127 0.00047 -0.00308
Al6 0.00106 -0.00098 0.00240
Al7 0.00310 -0.00166 -0.00200
Al8 0.00088 0.00243 -0.00025
Al9 0.00055 0.00070 -0.00136
Al10 0.00161 -0.00356 0.00084
Al11 -0.00098 0.00017 -0.00082
Al12 0.00092 0.00073 0.00050
S1 -0.00032 0.00104 0.00034
S2 0.00051 0.00117 0.00553
S3 0.00004 -0.00040 0.00074
S4 0.00034 0.00099 -0.00053
S5 -0.00091 -0.00007 -0.00039
S6 0.00019 -0.00159 -0.00042
S7 -0.00077 -0.00135 0.00132
S8 -0.00172 -0.00125 0.00222
S9 0.00085 -0.00016 0.00022
S10 0.00026 -0.00006 0.00068
S11 -0.00009 -0.00010 0.00068
S12 0.00008 -0.00009 -0.00134
Cl1 0.00165 -0.00016 0.00056
Cl2 -0.00031 0.00229 0.00140
Cl3 0.03080 -0.02614 -0.01551
Cl4 -0.00123 0.00307 0.00230
Cl5 -0.00006 -0.00024 -0.00077
Cl6 -0.00067 0.00039 -0.00040
Cl7 -0.00097 0.00145 0.00227
Cl8 -0.00067 0.00161 -0.00222
Cl9 0.00018 0.00026 -0.00057
Cl10 0.00141 0.00004 -0.00045
Cl11 -0.00093 -0.00049 0.00106
Cl12 -0.00450 -0.00052 -0.00333
Ca1 -0.00026 -0.00161 -0.00098
Ca2 -0.00097 -0.00046 -0.00012
Ca3 0.00014 -0.00051 -0.00239
Ca4 -0.01527 0.01265 0.01320
Ca5 -0.00383 0.00457 -0.00422
Ca6 0.00353 -0.00025 0.00099
Ca7 -0.00449 0.00396 0.00385
Ca8 -0.00111 -0.00089 -0.00028
Ca9 -0.00217 0.00016 -0.00069
Ca10 0.00011 0.00002 -0.00026
Ca11 0.00006 -0.00027 -0.00083
Ca12 0.00067 0.00097 0.00114

Cl3 moved by 0.00318 -0.01466 0.00000
O1 -0.00293 0.00060 0.00131
O2 -0.00057 -0.00148 -0.00175
O3 0.00384 0.00127 -0.00516
O4 0.00214 0.00221 -0.00026
O5 -0.00295 -0.00011 -0.00150
O6 -0.00058 -0.00021 0.00027
O7 -0.00141 0.00335 0.00200
O8 -0.00041 -0.00108 -0.00224
O9 0.00003 0.00055 -0.00137
O10 -0.00094 -0.00072 -0.00007
O11 0.00133 -0.00097 -0.00015
O12 -0.00190 0.00120 -0.00061
Al1 -0.00309 0.00123 0.00377
Al2 -0.00223 -0.00114 0.00031
Al3 -0.00047 -0.00009 0.00042
Al4 0.00165 -0.00109 0.00208
Al5 0.00149 -0.00145 -0.00299
Al6 0.00137 -0.00043 0.00375
Al7 0.00416 -0.00220 0.00144
Al8 0.00119 0.00378 0.00183
Al9 0.00039 0.00144 -0.00052
Al10 0.00122 -0.00287 0.00290
Al11 -0.00135 0.00018 -0.00129
Al12 0.00032 -0.00048 0.00192
S1 -0.00036 0.00132 -0.00041
S2 -0.00067 -0.00185 -0.00582
S3 0.00003 -0.00020 -0.00038
S4 0.00042 -0.00065 -0.00028
S5 -0.00103 0.00004 -0.00172
S6 -0.00005 -0.00080 0.00019
S7 -0.00098 -0.00170 0.00023
S8 0.00073 -0.00085 -0.00116
S9 0.00096 -0.00060 -0.00104
S10 0.00023 -0.00116 0.00049
S11 -0.00009 0.00011 0.00014
S12 -0.00117 0.00105 0.00298
Cl1 0.00185 -0.00061 0.00058
Cl2 -0.00083 -0.00437 0.00262
Cl3 -0.03471 0.02831 0.01512
Cl4 0.00136 -0.00304 0.00340
Cl5 0.00077 0.00259 -0.00295
Cl6 0.00185 -0.00203 -0.00308
Cl7 -0.00238 -0.00017 -0.00335
Cl8 0.00090 -0.00152 -0.00249
Cl9 0.00052 0.00098 0.00078
Cl10 0.00116 -0.00182 0.00016
Cl11 -0.00102 -0.00137 0.00086
Cl12 0.00698 0.00285 0.00092
Ca1 -0.00018 0.00405 -0.00184
Ca2 -0.00029 -0.00175 0.00080
Ca3 -0.00006 0.00435 -0.00325
Ca4 0.01350 -0.01423 -0.00881
Ca5 0.00707 -0.00709 0.00566
Ca6 0.00294 0.00122 0.00355
Ca7 0.00368 -0.00662 -0.00581
Ca8 -0.00125 -0.00308 0.00121
Ca9 -0.00226 0.00173 -0.00333
Ca10 0.00010 0.00036 0.00023
Ca11 0.00144 0.00364 0.00053
Ca12 0.00053 0.00137 0.00119

Cl3 moved by -0.00204 -0.00226 0.01469
O1 -0.00310 -0.00040 0.00356
O2 0.00057 0.00047 0.00226
O3 0.00266 0.00352 -0.00221
O4 0.00302 0.00173 0.00236
O5 -0.00307 0.00000 -0.00004
O6 -0.00073 0.00004 0.00244
O7 -0.00193 0.00241 0.00452
O8 0.00013 -0.00056 -0.00050
O9 -0.00039 -0.00079 0.00236
O10 -0.00085 -0.00035 0.00159
O11 0.00043 -0.00229 0.00280
O12 -0.00118 0.00165 0.00191
Al1 -0.00271 0.00016 -0.00355
Al2 -0.00235 -0.00052 -0.00358
Al3 -0.00082 -0.00099 -0.00118
Al4 0.00172 -0.00028 -0.00170
Al5 0.00173 -0.00044 -0.00589
Al6 0.00126 -0.00025 -0.00019
Al7 0.00329 -0.00229 -0.00333
Al8 0.00086 0.00256 -0.00166
Al9 0.00030 0.00214 -0.00215
Al10 0.00142 -0.00366 -0.00043
Al11 -0.00146 0.00021 -0.00590
Al12 0.00060 -0.00028 -0.00187
S1 -0.00017 0.00106 0.00169
S2 -0.00001 0.00277 0.00503
S3 0.00001 -0.00041 0.00229
S4 0.00032 0.00033 -0.00102
S5 -0.00090 0.00013 0.00118
S6 0.00142 -0.00335 0.00141
S7 -0.00069 -0.00151 0.00215
S8 -0.00047 0.00052 0.00240
S9 0.00087 -0.00014 0.00099
S10 0.00035 -0.00098 0.00027
S11 -0.00017 -0.00025 0.00219
S12 -0.00279 -0.00298 0.00848
Cl1 0.00174 -0.00043 0.00072
Cl2 -0.00053 -0.00104 0.00069
Cl3 0.01258 -0.01156 -0.06728
Cl4 -0.00005 0.00147 0.00093
Cl5 -0.00133 0.00047 0.00106
Cl6 -0.00072 0.00089 -0.00046
Cl7 -0.00120 0.00296 0.00360
Cl8 -0.00016 0.00082 -0.00353
Cl9 0.00087 -0.00049 0.00217
Cl10 0.00113 -0.00081 -0.00133
Cl11 -0.00098 -0.00068 0.00126
Cl12 -0.00102 0.00051 -0.00536
Ca1 -0.00065 0.00043 0.00056
Ca2 -0.00065 -0.00057 -0.00248
Ca3 0.00027 0.00096 -0.00153
Ca4 -0.00941 0.00611 0.01343
Ca5 0.01126 -0.00145 0.02858
Ca6 0.00385 -0.00055 -0.00006
Ca7 -0.01018 0.00328 0.01313
Ca8 -0.00144 -0.00231 -0.00224
Ca9 -0.00146 0.00239 0.00070
Ca10 0.00012 0.00023 -0.00094
Ca11 0.00049 0.00026 0.00183
Ca12 0.00030 0.00210 -0.00016

Cl3 moved by 0.00204 0.00226 -0.01469
O1 -0.00268 0.00131 -0.00061
O2 -0.00047 -0.00176 -0.00243
O3 0.00395 0.00135 -0.00584
O4 0.00116 0.00203 -0.00283
O5 -0.00286 0.00032 -0.00232
O6 0.00007 -0.00177 -0.00241
O7 -0.00097 0.00264 0.00081
O8 -0.00057 -0.00072 -0.00306
O9 0.00002 0.00021 -0.00228
O10 -0.00110 -0.00024 -0.00092
O11 0.00200 0.00095 -0.00268
O12 -0.00224 0.00091 -0.00164
Al1 -0.00307 0.00121 0.00468
Al2 -0.00229 -0.00030 0.00269
Al3 -0.00035 -0.00074 0.00117
Al4 0.00156 -0.00197 0.00457
Al5 0.00103 -0.00054 -0.00017
Al6 0.00116 -0.00117 0.00634
Al7 0.00396 -0.00157 0.00276
Al8 0.00121 0.00364 0.00323
Al9 0.00064 -0.00003 0.00025
Al10 0.00142 -0.00278 0.00416
Al11 -0.00087 0.00016 0.00381
Al12 0.00064 0.00054 0.00429
S1 -0.00051 0.00130 -0.00176
S2 -0.00015 -0.00347 -0.00530
S3 0.00006 -0.00019 -0.00193
S4 0.00043 0.00001 0.00024
S5 -0.00103 -0.00015 -0.00329
S6 -0.00130 0.00100 -0.00165
S7 -0.00106 -0.00154 -0.00060
S8 -0.00053 -0.00264 -0.00134
S9 0.00094 -0.00062 -0.00182
S10 0.00014 -0.00023 0.00092
S11 0.00000 0.00025 -0.00137
S12 0.00174 0.00402 -0.00701
Cl1 0.00176 -0.00034 0.00041
Cl2 -0.00059 -0.00096 0.00332
Cl3 -0.01621 0.01364 0.06907
Cl4 0.00021 -0.00148 0.00476
Cl5 0.00201 0.00190 -0.00476
Cl6 0.00191 -0.00252 -0.00303
Cl7 -0.00216 -0.00163 -0.00466
Cl8 0.00038 -0.00071 -0.00117
Cl9 -0.00016 0.00172 -0.00194
Cl10 0.00143 -0.00097 0.00105
Cl11 -0.00097 -0.00118 0.00065
Cl12 0.00356 0.00182 0.00297
Ca1 0.00022 0.00201 -0.00341
Ca2 -0.00061 -0.00164 0.00315
Ca3 -0.00021 0.00288 -0.00407
Ca4 0.00786 -0.00760 -0.00939
Ca5 -0.00902 -0.00092 -0.02863
Ca6 0.00263 0.00150 0.00460
Ca7 0.00978 -0.00626 -0.01529
Ca8 -0.00092 -0.00167 0.00317
Ca9 -0.00297 -0.00051 -0.00476
Ca10 0.00009 0.00015 0.00092
Ca11 0.00099 0.00311 -0.00216
Ca12 0.00090 0.00025 0.00251

Cl4 moved by 0.01500 0.00000 0.00000
O1 -0.00276 0.00044 0.00137
O2 0.00004 -0.00063 -0.00023
O3 0.00321 0.00241 -0.00411
O4 0.00198 0.00185 -0.00045
O5 -0.00299 0.00037 -0.00158
O6 -0.00031 -0.00101 -0.00023
O7 -0.00139 0.00253 0.00254
O8 -0.00017 -0.00054 -0.00193
O9 -0.00018 -0.00027 -0.00011
O10 -0.00111 -0.00036 0.00004
O11 0.00127 -0.00081 -0.00021
O12 -0.00175 0.00126 0.00002
Al1 -0.00291 0.00071 0.00078
Al2 -0.00231 -0.00041 -0.00019
Al3 -0.00056 -0.00117 0.00031
Al4 0.00158 -0.00105 0.00179
Al5 0.00119 -0.00044 -0.00288
Al6 0.00108 -0.00073 0.00328
Al7 0.00366 -0.00192 -0.00013
Al8 0.00098 0.00296 0.00113
Al9 0.00073 0.00113 -0.00013
Al10 0.00156 -0.00331 0.00219
Al11 -0.00102 0.00025 -0.00073
Al12 0.00064 0.00022 0.00147
S1 -0.00037 0.00111 -0.00022
S2 -0.00007 -0.00026 -0.00019
S3 -0.00002 -0.00021 -0.00012
S4 -0.00073 -0.00023 0.00036
S5 -0.00090 -0.00002 -0.00099
S6 -0.00019 -0.00111 -0.00009
S7 -0.00086 -0.00140 0.00054
S8 -0.00055 -0.00097 0.00059
S9 0.00079 -0.00034 -0.00063
S10 0.00112 -0.00102 -0.00021
S11 -0.00006 -0.00007 0.00025
S12 -0.00006 0.00068 0.00067
Cl1 0.00320 -0.00141 -0.00078
Cl2 -0.00156 -0.00432 0.00288
Cl3 -0.00174 -0.00006 -0.00019
Cl4 -0.03484 -0.00481 0.02032
Cl5 -0.00004 0.00085 -0.00137
Cl6 0.00147 0.00127 -0.00620
Cl7 -0.00108 0.00008 0.00081
Cl8 0.00088 0.00117 -0.00199
Cl9 0.00044 0.00049 0.00017
Cl10 0.01525 -0.00167 0.00091
Cl11 -0.00174 -0.00096 0.00071
Cl12 0.00312 0.00865 0.00050
Ca1 0.00592 0.01049 -0.00784
Ca2 -0.00052 -0.00094 0.00021
Ca3 0.00995 -0.00393 -0.01039
Ca4 0.00299 -0.00175 0.00147
Ca5 0.00243 -0.00031 0.00123
Ca6 0.00392 0.00026 0.00219
Ca7 -0.00141 -0.00178 -0.00102
Ca8 -0.00203 -0.00257 0.00063
Ca9 -0.00404 0.00031 -0.00557
Ca10 0.00028 0.00029 0.00046
Ca11 0.00024 0.00163 -0.00057
Ca12 0.00035 0.00142 0.00145

Cl4 moved by -0.01500 0.00000 0.00000
O1 -0.00303 0.00047 0.00158
O2 0.00007 -0.00066 0.00005
O3 0.00339 0.00246 -0.00395
O4 0.00220 0.00191 -0.00002
O5 -0.00294 -0.00004 -0.00079
O6 -0.00036 -0.00071 0.00026
O7 -0.00151 0.00253 0.00278
O8 -0.00027 -0.00074 -0.00163
O9 -0.00019 -0.00030 0.00018
O10 -0.00085 -0.00023 0.00062
O11 0.00116 -0.00055 0.00032
O12 -0.00167 0.00130 0.00025
Al1 -0.00287 0.00067 0.00036
Al2 -0.00233 -0.00041 -0.00069
Al3 -0.00060 -0.00057 -0.00030
Al4 0.00169 -0.00120 0.00108
Al5 0.00157 -0.00054 -0.00317
Al6 0.00135 -0.00069 0.00289
Al7 0.00359 -0.00193 -0.00042
Al8 0.00110 0.00325 0.00046
Al9 0.00022 0.00100 -0.00174
Al10 0.00128 -0.00313 0.00156
Al11 -0.00132 0.00010 -0.00134
Al12 0.00060 0.00004 0.00097
S1 -0.00030 0.00125 0.00014
S2 -0.00009 -0.00041 -0.00005
S3 0.00009 -0.00039 0.00048
S4 0.00149 0.00056 -0.00114
S5 -0.00104 -0.00001 -0.00113
S6 0.00032 -0.00125 -0.00016
S7 -0.00090 -0.00165 0.00100
S8 -0.00045 -0.00115 0.00047
S9 0.00102 -0.00042 -0.00020
S10 -0.00063 -0.00019 0.00138
S11 -0.00011 0.00009 0.00056
S12 -0.00103 0.00029 0.00095
Cl1 0.00029 0.00064 0.00194
Cl2 0.00047 0.00229 0.00115
Cl3 -0.00264 0.00239 0.00033
Cl4 0.03541 0.00397 -0.01479
Cl5 0.00076 0.00153 -0.00237
Cl6 -0.00025 -0.00292 0.00274
Cl7 -0.00229 0.00120 -0.00192
Cl8 -0.00066 -0.00106 -0.00272
Cl9 0.00026 0.00076 0.00003
Cl10 -0.01269 -0.00001 -0.00120
Cl11 -0.00020 -0.00090 0.00120
Cl12 -0.00059 -0.00637 -0.00291
Ca1 -0.00626 -0.00771 0.00479
Ca2 -0.00074 -0.00127 0.00047
Ca3 -0.01031 0.00823 0.00523
Ca4 -0.00406 -0.00011 0.00217
Ca5 0.00079 -0.00214 0.00015
Ca6 0.00255 0.00070 0.00236
Ca7 0.00034 -0.00086 -0.00073
Ca8 -0.00034 -0.00140 0.00030
Ca9 -0.00052 0.00157 0.00149
Ca10 -0.00007 0.00010 -0.00049
Ca11 0.00124 0.00173 0.00026
Ca12 0.00086 0.00092 0.00088

Cl4 moved by -0.00318 0.01466 0.00000
O1 -0.00292 0.00022 0.00164
O2 -0.00020 -0.00016 -0.00022
O3 0.00383 0.00321 -0.00491
O4 0.00209 0.00195 -0.00010
O5 -0.00295 0.00030 -0.00182
O6 -0.00030 -0.00053 0.00041
O7 -0.00149 0.00294 0.00265
O8 -0.00068 -0.00116 -0.00316
O9 -0.00017 0.00011 -0.00026
O10 -0.00088 -0.00121 -0.00068
O11 0.00140 -0.00158 -0.00039
O12 -0.00163 0.00161 0.00012
Al1 -0.00284 -0.00011 0.00095
Al2 -0.00222 -0.00070 -0.00040
Al3 -0.00157 -0.00014 0.00251
Al4 0.00174 -0.00063 0.00220
Al5 0.00137 -0.00107 -0.00349
Al6 0.00132 0.00012 0.00400
Al7 0.00381 -0.00234 -0.00041
Al8 0.00111 0.00292 0.00141
Al9 0.00065 0.00198 0.00074
Al10 0.00125 -0.00356 0.00245
Al11 -0.00109 0.00058 -0.00179
Al12 0.00054 -0.00023 0.00117
S1 -0.00030 0.00157 -0.00004
S2 0.00016 0.00088 -0.00004
S3 -0.00001 -0.00033 -0.00060
S4 0.00000 0.00042 -0.00535
S5 -0.00099 -0.00019 -0.00193
S6 0.00053 -0.00140 0.00110
S7 -0.00092 -0.00175 0.00075
S8 -0.00083 0.00000 0.00092
S9 0.00100 -0.00065 -0.00062
S10 0.00093 -0.00164 -0.00122
S11 -0.00018 0.00039 0.00055
S12 -0.00071 0.00002 0.00178
Cl1 0.00024 0.00082 0.00258
Cl2 -0.00504 0.01200 0.00039
Cl3 -0.00405 0.00407 0.00175
Cl4 0.00336 -0.07512 0.01925
Cl5 0.00163 0.00339 -0.00455
Cl6 0.00244 -0.00260 -0.00429
Cl7 -0.00320 0.00028 -0.00297
Cl8 0.00072 0.00246 -0.00230
Cl9 0.00040 0.00144 -0.00005
Cl10 -0.00174 -0.00267 -0.00078
Cl11 -0.00050 -0.00088 0.00277
Cl12 0.00913 0.01276 0.00294
Ca1 0.00615 0.01810 -0.00917
Ca2 -0.00022 -0.00175 0.00137
Ca3 -0.00811 0.01452 0.00219
Ca4 -0.00279 0.01591 -0.00622
Ca5 0.00227 -0.00374 -0.00248
Ca6 0.00292 0.00193 0.00330
Ca7 -0.00125 -0.00472 -0.00279
Ca8 -0.00134 -0.00251 0.00171
Ca9 -0.00288 0.00604 -0.00228
Ca10 0.00016 0.00008 -0.00092
Ca11 0.00218 0.00031 0.00223
Ca12 0.00067 0.00003 0.00038

Cl4 moved by 0.00318 -0.01466 0.00000
O1 -0.00286 0.00069 0.00132
O2 0.00031 -0.00113 0.00005
O3 0.00278 0.00165 -0.00314
O4 0.00209 0.00182 -0.00036
O5 -0.00299 0.00003 -0.00054
O6 -0.00037 -0.00119 -0.00038
O7 -0.00141 0.00212 0.00268
O8 0.00024 -0.00012 -0.00040
O9 -0.00020 -0.00069 0.00034
O10 -0.00107 0.00062 0.00136
O11 0.00103 0.00023 0.00052
O12 -0.00179 0.00094 0.00015
Al1 -0.00295 0.00150 0.00020
Al2 -0.00243 -0.00012 -0.00049
Al3 0.00041 -0.00160 -0.00254
Al4 0.00154 -0.00162 0.00066
Al5 0.00139 0.00008 -0.00257
Al6 0.00111 -0.00155 0.00215
Al7 0.00344 -0.00152 -0.00014
Al8 0.00096 0.00329 0.00017
Al9 0.00029 0.00013 -0.00264
Al10 0.00158 -0.00287 0.00129
Al11 -0.00125 -0.00023 -0.00030
Al12 0.00070 0.00049 0.00126
S1 -0.00038 0.00079 -0.00003
S2 -0.00032 -0.00157 -0.00021
S3 0.00008 -0.00026 0.00097
S4 0.00076 -0.00010 0.00457
S5 -0.00095 0.00016 -0.00017
S6 -0.00041 -0.00095 -0.00135
S7 -0.00084 -0.00130 0.00080
S8 -0.00016 -0.00212 0.00013
S9 0.00081 -0.00011 -0.00021
S10 -0.00044 0.00041 0.00240
S11 0.00001 -0.00039 0.00027
S12 -0.00037 0.00097 -0.00017
Cl1 0.00325 -0.00159 -0.00144
Cl2 0.00381 -0.01363 0.00361
Cl3 -0.00030 -0.00178 -0.00163
Cl4 -0.00294 0.07535 -0.01437
Cl5 -0.00094 -0.00106 0.00087
Cl6 -0.00123 0.00101 0.00075
Cl7 -0.00014 0.00102 0.00188
Cl8 -0.00050 -0.00237 -0.00241
Cl9 0.00030 -0.00019 0.00026
Cl10 0.00430 0.00087 0.00050
Cl11 -0.00145 -0.00098 -0.00087
Cl12 -0.00685 -0.01065 -0.00542
Ca1 -0.00604 -0.01503 0.00583
Ca2 -0.00105 -0.00046 -0.00071
Ca3 0.00762 -0.01031 -0.00724
Ca4 0.00188 -0.01913 0.01080
Ca5 0.00095 0.00130 0.00393
Ca6 0.00356 -0.00098 0.00125
Ca7 0.00016 0.00210 0.00108
Ca8 -0.00102 -0.00148 -0.00079
Ca9 -0.00162 -0.00422 -0.00183
Ca10 0.00005 0.00031 0.00090
Ca11 -0.00069 0.00310 -0.00252
Ca12 0.00054 0.00232 0.00196

Cl4 moved by -0.00204 -0.00226 0.01469
O1 -0.00307 0.00003 0.00339
O2 0.00045 -0.00094 0.00133
O3 0.00206 0.00125 -0.00157
O4 0.00240 0.00197 0.00129
O5 -0.00303 -0.00051 0.00068
O6 0.00001 -0.00018 0.00147
O7 -0.00186 0.00281 0.00402
O8 0.00066 -0.00036 0.00109
O9 -0.00031 -0.00069 0.00135
O10 -0.00127 0.00049 0.00249
O11 0.00095 -0.00035 0.00177
O12 -0.00142 0.00122 0.00131
Al1 -0.00277 0.00200 -0.00116
Al2 -0.00216 -0.00044 -0.00260
Al3 0.00119 -0.00153 -0.00512
Al4 0.00203 -0.00133 -0.00161
Al5 0.00117 -0.00112 -0.00552
Al6 0.00083 -0.00111 0.00013
Al7 0.00335 -0.00188 -0.00158
Al8 0.00076 0.00375 -0.00206
Al9 0.00030 0.00076 -0.00398
Al10 0.00143 -0.00299 -0.00076
Al11 -0.00149 -0.00004 -0.00287
Al12 0.00053 -0.00002 -0.00087
S1 -0.00023 0.00124 0.00117
S2 -0.00018 -0.00104 -0.00013
S3 0.00008 -0.00058 0.00221
S4 0.00145 -0.00296 0.00759
S5 -0.00087 0.00005 0.00082
S6 0.00016 0.00017 0.00158
S7 -0.00072 -0.00173 0.00226
S8 -0.00033 -0.00126 0.00076
S9 0.00101 -0.00032 0.00132
S10 -0.00031 -0.00040 0.00227
S11 -0.00015 0.00009 0.00169
S12 -0.00034 0.00122 0.00124
Cl1 0.00048 0.00067 0.00177
Cl2 0.00095 -0.00273 -0.00108
Cl3 -0.00131 0.00051 -0.00203
Cl4 0.02275 0.03269 -0.04297
Cl5 -0.00028 -0.00040 -0.00040
Cl6 -0.00422 -0.00441 0.00731
Cl7 -0.00035 -0.00009 0.00123
Cl8 -0.00080 -0.00174 -0.00332
Cl9 0.00019 0.00019 0.00023
Cl10 -0.00144 -0.00088 -0.00354
Cl11 -0.00065 0.00041 0.00282
Cl12 0.00083 0.00087 -0.00452
Ca1 -0.00651 -0.01110 0.01007
Ca2 -0.00086 -0.00068 -0.00084
Ca3 -0.00703 0.00520 0.01005
Ca4 -0.00026 -0.01290 0.01445
Ca5 0.00159 -0.00272 0.00167
Ca6 0.00271 0.00020 -0.00040
Ca7 -0.00056 -0.00051 0.00023
Ca8 -0.00040 0.00001 -0.00149
Ca9 -0.00606 -0.00161 -0.00189
Ca10 0.00040 -0.00014 -0.00142
Ca11 0.00025 0.00321 0.00071
Ca12 0.00030 0.00066 -0.00005

Cl4 moved by 0.00204 0.00226 -0.01469
O1 -0.00271 0.00088 -0.00043
O2 -0.00035 -0.00034 -0.00150
O3 0.00456 0.00363 -0.00649
O4 0.00179 0.00179 -0.00176
O5 -0.00290 0.00083 -0.00304
O6 -0.00069 -0.00154 -0.00144
O7 -0.00104 0.00224 0.00131
O8 -0.00110 -0.00093 -0.00467
O9 -0.00006 0.00012 -0.00128
O10 -0.00068 -0.00109 -0.00183
O11 0.00148 -0.00101 -0.00164
O12 -0.00199 0.00134 -0.00104
Al1 -0.00302 -0.00064 0.00230
Al2 -0.00249 -0.00039 0.00171
Al3 -0.00238 -0.00019 0.00514
Al4 0.00125 -0.00091 0.00448
Al5 0.00159 0.00015 -0.00053
Al6 0.00160 -0.00030 0.00602
Al7 0.00391 -0.00198 0.00102
Al8 0.00132 0.00246 0.00364
Al9 0.00065 0.00137 0.00209
Al10 0.00140 -0.00344 0.00451
Al11 -0.00084 0.00039 0.00078
Al12 0.00071 0.00027 0.00330
S1 -0.00045 0.00112 -0.00125
S2 0.00002 0.00037 -0.00009
S3 -0.00001 -0.00002 -0.00184
S4 -0.00073 0.00339 -0.00853
S5 -0.00106 -0.00008 -0.00293
S6 -0.00004 -0.00255 -0.00184
S7 -0.00104 -0.00131 -0.00072
S8 -0.00066 -0.00085 0.00031
S9 0.00080 -0.00043 -0.00215
S10 0.00080 -0.00081 -0.00109
S11 -0.00002 -0.00008 -0.00087
S12 -0.00075 -0.00025 0.00039
Cl1 0.00302 -0.00144 -0.00064
Cl2 -0.00205 0.00064 0.00513
Cl3 -0.00307 0.00182 0.00216
Cl4 -0.02254 -0.03309 0.04834
Cl5 0.00099 0.00276 -0.00332
Cl6 0.00528 0.00268 -0.01056
Cl7 -0.00300 0.00136 -0.00233
Cl8 0.00104 0.00186 -0.00138
Cl9 0.00051 0.00105 -0.00003
Cl10 0.00403 -0.00091 0.00328
Cl11 -0.00130 -0.00226 -0.00090
Cl12 0.00172 0.00159 0.00215
Ca1 0.00653 0.01430 -0.01326
Ca2 -0.00041 -0.00153 0.00151
Ca3 0.00664 -0.00096 -0.01534
Ca4 -0.00069 0.01017 -0.01041
Ca5 0.00164 0.00028 -0.00030
Ca6 0.00376 0.00076 0.00494
Ca7 -0.00053 -0.00212 -0.00199
Ca8 -0.00195 -0.00397 0.00242
Ca9 0.00157 0.00347 -0.00226
Ca10 -0.00019 0.00052 0.00140
Ca11 0.00123 0.00016 -0.00105
Ca12 0.00090 0.00168 0.00240

Cl5 moved by 0.01500 0.00000 0.00000
O1 -0.00279 0.00050 0.00135
O2 0.00004 -0.00068 -0.00018
O3 0.00336 0.00237 -0.00417
O4 0.00196 0.00204 -0.00050
O5 -0.00298 0.00004 -0.00128
O6 -0.00031 -0.00077 0.00006
O7 -0.00129 0.00256 0.00252
O8 -0.00024 -0.00069 -0.00182
O9 -0.00044 -0.00020 -0.00019
O10 -0.00088 -0.00046 -0.00005
O11 0.00123 -0.00056 -0.00031
O12 -0.00169 0.00111 0.00025
Al1 -0.00292 0.00069 0.00083
Al2 -0.00230 -0.00024 -0.00012
Al3 -0.00071 -0.00075 0.00023
Al4 0.00119 -0.00139 0.00210
Al5 0.00126 -0.00059 -0.00289
Al6 0.00157 -0.00064 0.00342
Al7 0.00356 -0.00196 -0.00019
Al8 0.00109 0.00323 0.00083
Al9 0.00054 0.00116 -0.00065
Al10 0.00146 -0.00302 0.00199
Al11 -0.00107 0.00001 -0.00075
Al12 0.00086 0.00018 0.00065
S1 -0.00132 0.00131 -0.00115
S2 -0.00008 -0.00041 -0.00032
S3 -0.00174 -0.00023 -0.00108
S4 0.00039 0.00016 -0.00056
S5 0.00102 0.00050 -0.00230
S6 0.00001 -0.00115 -0.00016
S7 -0.00083 -0.00152 0.00081
S8 -0.00050 -0.00108 0.00048
S9 0.00084 -0.00055 -0.00048
S10 0.00024 -0.00062 0.00049
S11 0.00041 -0.00117 0.00083
S12 -0.00049 0.00059 0.00055
Cl1 0.00146 -0.00014 0.00059
Cl2 -0.00062 -0.00106 0.00206
Cl3 -0.00119 0.00096 -0.00153
Cl4 -0.00033 0.00122 0.00234
Cl5 -0.03960 -0.00490 -0.00294
Cl6 -0.00044 -0.00537 -0.00117
Cl7 0.00175 0.00340 0.00023
Cl8 0.00016 0.00016 -0.00222
Cl9 0.01205 0.00200 -0.00080
Cl10 0.00139 -0.00084 -0.00009
Cl11 -0.00121 -0.00120 0.00087
Cl12 0.00067 0.00067 -0.00039
Ca1 -0.00050 0.00098 -0.00127
Ca2 0.01152 -0.00101 0.01485
Ca3 0.00016 0.00254 -0.00373
Ca4 0.00909 0.00910 -0.00620
Ca5 0.00215 -0.00134 0.00120
Ca6 0.00406 0.00007 0.00148
Ca7 -0.00126 -0.00115 -0.00089
Ca8 0.00318 -0.00554 -0.00055
Ca9 -0.00223 0.00107 -0.00195
Ca10 0.00038 0.00062 -0.00004
Ca11 0.00092 0.00172 -0.00010
Ca12 0.00000 0.00028 0.00201

Cl5 moved by -0.01500 0.00000 0.00000
O1 -0.00298 0.00041 0.00161
O2 0.00007 -0.00060 0.00001
O3 0.00324 0.00250 -0.00388
O4 0.00222 0.00172 0.00003
O5 -0.00295 0.00029 -0.00108
O6 -0.00036 -0.00095 -0.00002
O7 -0.00160 0.00249 0.00281
O8 -0.00020 -0.00059 -0.00173
O9 0.00006 -0.00038 0.00028
O10 -0.00107 -0.00013 0.00071
O11 0.00120 -0.00079 0.00045
O12 -0.00172 0.00144 0.00002
Al1 -0.00287 0.00069 0.00031
Al2 -0.00233 -0.00059 -0.00077
Al3 -0.00046 -0.00099 -0.00023
Al4 0.00209 -0.00087 0.00077
Al5 0.00149 -0.00039 -0.00317
Al6 0.00085 -0.00078 0.00271
Al7 0.00369 -0.00190 -0.00037
Al8 0.00098 0.00298 0.00074
Al9 0.00041 0.00096 -0.00124
Al10 0.00138 -0.00342 0.00175
Al11 -0.00125 0.00034 -0.00134
Al12 0.00038 0.00008 0.00177
S1 0.00064 0.00105 0.00105
S2 -0.00008 -0.00026 0.00009
S3 0.00182 -0.00037 0.00138
S4 0.00036 0.00018 -0.00023
S5 -0.00298 -0.00051 0.00022
S6 0.00011 -0.00121 -0.00008
S7 -0.00092 -0.00152 0.00073
S8 -0.00049 -0.00104 0.00058
S9 0.00096 -0.00021 -0.00034
S10 0.00024 -0.00060 0.00070
S11 -0.00058 0.00117 -0.00001
S12 -0.00060 0.00039 0.00107
Cl1 0.00204 -0.00063 0.00054
Cl2 -0.00050 -0.00096 0.00196
Cl3 -0.00320 0.00138 0.00166
Cl4 0.00048 -0.00123 0.00337
Cl5 0.04065 0.00676 -0.00178
Cl6 0.00168 0.00369 -0.00233
Cl7 -0.00511 -0.00207 -0.00136
Cl8 0.00007 -0.00006 -0.00249
Cl9 -0.01150 -0.00083 0.00107
Cl10 0.00118 -0.00093 -0.00019
Cl11 -0.00074 -0.00067 0.00104
Cl12 0.00184 0.00168 -0.00199
Ca1 0.00007 0.00146 -0.00156
Ca2 -0.01238 -0.00126 -0.01340
Ca3 -0.00009 0.00131 -0.00190
Ca4 -0.01018 -0.01083 0.00974
Ca5 0.00107 -0.00110 0.00019
Ca6 0.00243 0.00089 0.00307
Ca7 0.00018 -0.00148 -0.00085
Ca8 -0.00613 0.00197 0.00187
Ca9 -0.00222 0.00080 -0.00209
Ca10 -0.00016 -0.00023 0.00002
Ca11 0.00057 0.00165 -0.00022
Ca12 0.00119 0.00209 0.00032

Cl5 moved by -0.00318 0.01466 0.00000
O1 -0.00301 -0.00022 0.00158
O2 0.00004 -0.00036 -0.00035
O3 0.00335 0.00279 -0.00415
O4 0.00187 0.00063 -0.00083
O5 -0.00285 0.00053 -0.00141
O6 -0.00039 -0.00147 -0.00067
O7 -0.00083 0.00236 0.00118
O8 -0.00033 -0.00042 -0.00194
O9 -0.00056 0.00026 -0.00117
O10 -0.00097 -0.00009 0.00081
O11 0.00119 -0.00086 0.00020
O12 -0.00182 0.00184 -0.00031
Al1 -0.00292 0.00005 0.00124
Al2 -0.00159 0.00055 0.00237
Al3 -0.00049 -0.00114 0.00021
Al4 0.00183 0.00036 0.00065
Al5 0.00132 0.00048 -0.00229
Al6 0.00098 -0.00075 0.00284
Al7 0.00353 -0.00240 0.00049
Al8 0.00108 0.00266 0.00117
Al9 0.00030 0.00088 -0.00084
Al10 0.00122 -0.00377 0.00198
Al11 -0.00111 0.00067 -0.00038
Al12 0.00076 0.00002 0.00266
S1 -0.00043 0.00220 -0.00465
S2 -0.00009 -0.00041 -0.00044
S3 0.00073 -0.00137 0.00430
S4 0.00035 0.00033 -0.00062
S5 -0.00222 -0.00094 0.00004
S6 0.00010 -0.00137 -0.00064
S7 -0.00064 -0.00065 0.00063
S8 -0.00042 -0.00117 0.00013
S9 0.00071 0.00026 -0.00030
S10 0.00026 -0.00047 0.00046
S11 -0.00037 0.00067 -0.00053
S12 -0.00061 0.00040 0.00040
Cl1 0.00137 0.00279 0.00095
Cl2 -0.00061 -0.00034 0.00206
Cl3 -0.00159 -0.00003 -0.00038
Cl4 -0.00017 0.00189 0.00167
Cl5 0.00319 -0.04977 0.01238
Cl6 -0.00226 0.01219 -0.00196
Cl7 0.00015 0.00143 0.00035
Cl8 0.00024 0.00025 -0.00205
Cl9 -0.00131 -0.00100 -0.00065
Cl10 0.00111 -0.00046 -0.00037
Cl11 -0.00049 0.00052 0.00149
Cl12 0.00066 0.00066 -0.00294
Ca1 -0.00046 0.00019 -0.00119
Ca2 -0.00145 0.00370 0.00038
Ca3 0.00084 -0.00186 -0.00247
Ca4 0.00830 0.02388 -0.01378
Ca5 0.00135 -0.00081 0.00128
Ca6 0.00248 -0.00096 0.00024
Ca7 -0.00040 -0.00049 -0.00058
Ca8 -0.00775 0.00957 0.00309
Ca9 -0.00198 0.00074 -0.00130
Ca10 0.00077 -0.00241 0.00054
Ca11 0.00083 0.00139 -0.00040
Ca12 -0.00082 -0.00118 0.00181

Cl5 moved by 0.00318 -0.01466 0.00000
O1 -0.00276 0.00114 0.00137
O2 0.00006 -0.00093 0.00018
O3 0.00326 0.00208 -0.00390
O4 0.00231 0.00315 0.00036
O5 -0.00308 -0.00021 -0.00095
O6 -0.00029 -0.00025 0.00070
O7 -0.00207 0.00270 0.00415
O8 -0.00012 -0.00087 -0.00163
O9 0.00020 -0.00083 0.00124
O10 -0.00098 -0.00051 -0.00016
O11 0.00124 -0.00049 -0.00008
O12 -0.00160 0.00072 0.00058
Al1 -0.00286 0.00133 -0.00010
Al2 -0.00307 -0.00138 -0.00326
Al3 -0.00068 -0.00060 -0.00020
Al4 0.00144 -0.00263 0.00225
Al5 0.00143 -0.00147 -0.00376
Al6 0.00145 -0.00067 0.00333
Al7 0.00372 -0.00146 -0.00105
Al8 0.00100 0.00356 0.00041
Al9 0.00065 0.00125 -0.00104
Al10 0.00161 -0.00266 0.00176
Al11 -0.00122 -0.00033 -0.00170
Al12 0.00047 0.00024 -0.00023
S1 -0.00025 0.00016 0.00462
S2 -0.00007 -0.00026 0.00020
S3 -0.00066 0.00076 -0.00397
S4 0.00041 0.00001 -0.00019
S5 0.00028 0.00091 -0.00215
S6 0.00002 -0.00099 0.00038
S7 -0.00111 -0.00241 0.00092
S8 -0.00057 -0.00094 0.00093
S9 0.00110 -0.00102 -0.00053
S10 0.00023 -0.00075 0.00071
S11 0.00019 -0.00065 0.00134
S12 -0.00048 0.00057 0.00122
Cl1 0.00212 -0.00364 0.00019
Cl2 -0.00051 -0.00167 0.00195
Cl3 -0.00279 0.00236 0.00052
Cl4 0.00032 -0.00190 0.00403
Cl5 -0.00240 0.05091 -0.01554
Cl6 0.00336 -0.01346 -0.00154
Cl7 -0.00351 -0.00017 -0.00146
Cl8 -0.00002 -0.00015 -0.00266
Cl9 0.00205 0.00228 0.00085
Cl10 0.00145 -0.00131 0.00008
Cl11 -0.00145 -0.00238 0.00044
Cl12 0.00184 0.00169 0.00054
Ca1 0.00003 0.00226 -0.00163
Ca2 0.00014 -0.00595 0.00022
Ca3 -0.00078 0.00570 -0.00313
Ca4 -0.00879 -0.02512 0.01663
Ca5 0.00187 -0.00163 0.00012
Ca6 0.00399 0.00194 0.00430
Ca7 -0.00067 -0.00214 -0.00116
Ca8 0.00489 -0.01333 -0.00185
Ca9 -0.00247 0.00113 -0.00272
Ca10 -0.00056 0.00281 -0.00059
Ca11 0.00066 0.00199 0.00010
Ca12 0.00204 0.00352 0.00051

Cl5 moved by -0.00204 -0.00226 0.01469
O1 -0.00371 -0.00025 0.00374
O2 0.00012 -0.00040 0.00131
O3 0.00286 0.00253 -0.00275
O4 0.00284 0.00179 0.00222
O5 -0.00301 0.00021 -0.00008
O6 -0.00025 -0.00039 0.00173
O7 -0.00252 0.00233 0.00534
O8 0.00006 -0.00008 -0.00027
O9 0.00028 -0.00124 0.00239
O10 -0.00091 0.00077 0.00324
O11 0.00099 -0.00084 0.00189
O12 -0.00116 0.00100 0.00164
Al1 -0.00263 0.00106 -0.00216
Al2 -0.00283 -0.00090 -0.00462
Al3 -0.00008 -0.00135 -0.00251
Al4 0.00244 0.00036 -0.00343
Al5 0.00148 -0.00077 -0.00605
Al6 0.00148 -0.00081 0.00032
Al7 0.00379 -0.00152 -0.00304
Al8 0.00102 0.00254 -0.00060
Al9 -0.00006 0.00069 -0.00344
Al10 0.00141 -0.00324 0.00038
Al11 -0.00154 0.00028 -0.00433
Al12 0.00035 0.00022 -0.00135
S1 -0.00035 -0.00158 0.00591
S2 0.00003 0.00011 0.00154
S3 -0.00032 0.00229 0.00816
S4 0.00023 0.00017 0.00100
S5 -0.00056 0.00149 0.00018
S6 0.00010 -0.00123 0.00202
S7 -0.00105 -0.00186 0.00075
S8 -0.00078 -0.00074 0.00234
S9 0.00094 -0.00011 -0.00019
S10 0.00034 -0.00043 0.00196
S11 0.00068 -0.00167 0.00141
S12 -0.00045 0.00006 0.00288
Cl1 0.00217 -0.00148 -0.00084
Cl2 -0.00049 -0.00105 0.00205
Cl3 -0.00445 0.00204 0.00313
Cl4 0.00066 -0.00309 0.00424
Cl5 0.00555 0.02307 -0.06274
Cl6 0.00196 -0.00328 -0.00497
Cl7 -0.00398 -0.00008 -0.00423
Cl8 0.00011 0.00058 -0.00194
Cl9 -0.00160 0.00037 -0.00171
Cl10 0.00133 -0.00123 -0.00007
Cl11 -0.00139 -0.00168 -0.00016
Cl12 0.00276 0.00035 0.00324
Ca1 0.00014 0.00157 -0.00260
Ca2 0.00959 -0.00175 0.02184
Ca3 -0.00052 0.00322 -0.00111
Ca4 -0.00952 -0.01904 0.02026
Ca5 0.00183 -0.00132 -0.00228
Ca6 0.00285 -0.00056 0.00501
Ca7 -0.00075 -0.00278 -0.00360
Ca8 -0.00485 -0.00074 0.00969
Ca9 -0.00265 0.00206 -0.00374
Ca10 -0.00020 0.00205 0.00129
Ca11 0.00082 0.00128 -0.00117
Ca12 0.00143 0.00302 0.00289

Cl5 moved by 0.00204 0.00226 -0.01469
O1 -0.00208 0.00116 -0.00080
O2 -0.00001 -0.00089 -0.00149
O3 0.00375 0.00234 -0.00532
O4 0.00134 0.00198 -0.00270
O5 -0.00292 0.00013 -0.00229
O6 -0.00042 -0.00134 -0.00171
O7 -0.00039 0.00273 0.00000
O8 -0.00051 -0.00120 -0.00330
O9 -0.00063 0.00066 -0.00232
O10 -0.00103 -0.00136 -0.00257
O11 0.00144 -0.00051 -0.00177
O12 -0.00226 0.00155 -0.00138
Al1 -0.00316 0.00032 0.00332
Al2 -0.00182 0.00006 0.00374
Al3 -0.00109 -0.00039 0.00253
Al4 0.00084 -0.00260 0.00631
Al5 0.00128 -0.00021 0.00001
Al6 0.00095 -0.00062 0.00586
Al7 0.00346 -0.00233 0.00249
Al8 0.00106 0.00367 0.00220
Al9 0.00100 0.00144 0.00156
Al10 0.00143 -0.00319 0.00338
Al11 -0.00080 0.00007 0.00226
Al12 0.00089 0.00004 0.00380
S1 -0.00033 0.00387 -0.00587
S2 -0.00019 -0.00079 -0.00178
S3 0.00039 -0.00282 -0.00770
S4 0.00053 0.00017 -0.00180
S5 -0.00136 -0.00152 -0.00232
S6 0.00002 -0.00113 -0.00228
S7 -0.00070 -0.00119 0.00078
S8 -0.00021 -0.00138 -0.00129
S9 0.00087 -0.00065 -0.00065
S10 0.00015 -0.00078 -0.00078
S11 -0.00085 0.00168 -0.00061
S12 -0.00063 0.00092 -0.00127
Cl1 0.00133 0.00073 0.00198
Cl2 -0.00063 -0.00096 0.00197
Cl3 0.00010 0.00029 -0.00302
Cl4 -0.00052 0.00313 0.00145
Cl5 -0.00602 -0.02215 0.05857
Cl6 -0.00075 0.00155 0.00152
Cl7 0.00061 0.00133 0.00315
Cl8 0.00011 -0.00048 -0.00276
Cl9 0.00230 0.00089 0.00187
Cl10 0.00124 -0.00053 -0.00020
Cl11 -0.00055 -0.00018 0.00207
Cl12 -0.00029 0.00204 -0.00571
Ca1 -0.00057 0.00087 -0.00023
Ca2 -0.01000 -0.00050 -0.02021
Ca3 0.00060 0.00063 -0.00455
Ca4 0.00909 0.01838 -0.01740
Ca5 0.00139 -0.00111 0.00369
Ca6 0.00363 0.00153 -0.00045
Ca7 -0.00033 0.00017 0.00187
Ca8 0.00219 -0.00302 -0.00860
Ca9 -0.00178 -0.00021 -0.00028
Ca10 0.00041 -0.00166 -0.00130
Ca11 0.00067 0.00210 0.00085
Ca12 -0.00023 -0.00069 -0.00052

Cl6 moved by 0.01500 0.00000 0.00000
O1 -0.00307 0.00056 0.00132
O2 -0.00002 -0.00072 -0.00025
O3 0.00342 0.00241 -0.00415
O4 0.00212 0.00190 -0.00033
O5 -0.00293 0.00014 -0.00132
O6 -0.00034 -0.00086 -0.00010
O7 -0.00142 0.00252 0.00253
O8 -0.00038 -0.00075 -0.00208
O9 -0.00017 -0.00026 -0.00008
O10 -0.00089 -0.00029 0.00023
O11 0.00129 -0.00055 -0.00032
O12 -0.00173 0.00118 -0.00002
Al1 -0.00290 0.00069 0.00080
Al2 -0.00231 -0.00043 -0.00026
Al3 -0.00063 -0.00080 0.00033
Al4 0.00147 -0.00134 0.00169
Al5 0.00139 -0.00049 -0.00276
Al6 0.00157 -0.00083 0.00385
Al7 0.00366 -0.00188 -0.00005
Al8 0.00119 0.00328 0.00104
Al9 0.00040 0.00103 -0.00075
Al10 0.00123 -0.00318 0.00202
Al11 -0.00120 0.00003 -0.00074
Al12 0.00060 0.00021 0.00131
S1 -0.00032 0.00124 -0.00013
S2 -0.00010 -0.00041 -0.00027
S3 -0.00083 -0.00083 0.00093
S4 0.00033 0.00027 -0.00069
S5 -0.00006 -0.00043 -0.00181
S6 -0.00001 -0.00117 -0.00031
S7 -0.00033 -0.00132 0.00071
S8 -0.00048 -0.00113 0.00039
S9 0.00052 -0.00023 -0.00037
S10 0.00030 -0.00060 0.00067
S11 -0.00012 0.00010 0.00049
S12 -0.00051 0.00059 0.00061
Cl1 0.00223 -0.00162 0.00028
Cl2 -0.00097 -0.00135 0.00251
Cl3 -0.00078 0.00017 -0.00124
Cl4 0.00092 0.00207 -0.00157
Cl5 -0.00072 -0.00191 -0.00111
Cl6 -0.03473 -0.00565 0.01487
Cl7 0.01222 -0.00042 0.00048
Cl8 0.00020 -0.00008 -0.00229
Cl9 0.00111 0.00174 0.00048
Cl10 0.00189 -0.00140 0.00118
Cl11 0.00086 0.00646 0.00254
Cl12 0.00050 0.00115 -0.00142
Ca1 -0.00103 0.00065 -0.00127
Ca2 -0.00113 -0.00109 -0.00007
Ca3 0.00359 0.00103 -0.00303
Ca4 0.00905 -0.00657 -0.00539
Ca5 0.00178 -0.00113 0.00114
Ca6 0.00216 -0.00012 -0.00087
Ca7 -0.00080 -0.00108 -0.00062
Ca8 0.00503 0.00727 -0.00590
Ca9 -0.00158 0.00071 -0.00215
Ca10 0.00090 0.00102 0.00053
Ca11 0.00085 0.00184 -0.00028
Ca12 -0.00028 0.00069 0.00106

Cl6 moved by -0.01500 0.00000 0.00000
O1 -0.00270 0.00034 0.00164
O2 0.00013 -0.00057 0.00008
O3 0.00319 0.00247 -0.00390
O4 0.00206 0.00186 -0.00014
O5 -0.00301 0.00019 -0.00104
O6 -0.00033 -0.00087 0.00013
O7 -0.00148 0.00253 0.00280
O8 -0.00006 -0.00053 -0.00148
O9 -0.00019 -0.00031 0.00015
O10 -0.00106 -0.00030 0.00044
O11 0.00114 -0.00081 0.00045
O12 -0.00169 0.00138 0.00029
Al1 -0.00288 0.00069 0.00034
Al2 -0.00233 -0.00040 -0.00063
Al3 -0.00054 -0.00093 -0.00033
Al4 0.00180 -0.00090 0.00118
Al5 0.00137 -0.00049 -0.00330
Al6 0.00085 -0.00059 0.00229
Al7 0.00359 -0.00198 -0.00051
Al8 0.00089 0.00293 0.00053
Al9 0.00054 0.00110 -0.00114
Al10 0.00161 -0.00325 0.00173
Al11 -0.00113 0.00033 -0.00135
Al12 0.00064 0.00005 0.00112
S1 -0.00036 0.00112 0.00005
S2 -0.00006 -0.00026 0.00004
S3 0.00089 0.00024 -0.00058
S4 0.00043 0.00007 -0.00010
S5 -0.00187 0.00040 -0.00029
S6 0.00013 -0.00119 0.00006
S7 -0.00142 -0.00172 0.00084
S8 -0.00052 -0.00098 0.00067
S9 0.00128 -0.00052 -0.00047
S10 0.00019 -0.00061 0.00051
S11 -0.00005 -0.00009 0.00033
S12 -0.00057 0.00039 0.00102
Cl1 0.00128 0.00085 0.00085
Cl2 -0.00017 -0.00068 0.00151
Cl3 -0.00358 0.00215 0.00136
Cl4 -0.00080 -0.00206 0.00725
Cl5 0.00140 0.00430 -0.00263
Cl6 0.03549 0.00482 -0.01826
Cl7 -0.01555 0.00162 -0.00158
Cl8 0.00002 0.00018 -0.00242
Cl9 -0.00041 -0.00050 -0.00028
Cl10 0.00068 -0.00036 -0.00146
Cl11 -0.00283 -0.00824 -0.00062
Cl12 0.00199 0.00121 -0.00098
Ca1 0.00061 0.00180 -0.00157
Ca2 -0.00012 -0.00111 0.00074
Ca3 -0.00349 0.00273 -0.00253
Ca4 -0.00969 0.00420 0.00866
Ca5 0.00144 -0.00131 0.00026
Ca6 0.00446 0.00108 0.00551
Ca7 -0.00029 -0.00154 -0.00112
Ca8 -0.00748 -0.01159 0.00706
Ca9 -0.00286 0.00115 -0.00189
Ca10 -0.00069 -0.00063 -0.00054
Ca11 0.00064 0.00154 -0.00003
Ca12 0.00148 0.00166 0.00129

Cl6 moved by -0.00318 0.01466 0.00000
O1 -0.00245 0.00093 0.00050
O2 0.00005 -0.00045 0.00014
O3 0.00321 0.00246 -0.00373
O4 0.00181 0.00279 -0.00103
O5 -0.00279 -0.00039 -0.00114
O6 -0.00033 -0.00051 0.00002
O7 -0.00129 0.00288 0.00240
O8 -0.00045 -0.00152 -0.00235
O9 -0.00034 0.00014 -0.00017
O10 -0.00097 -0.00129 -0.00095
O11 0.00136 -0.00094 -0.00079
O12 -0.00162 0.00169 0.00033
Al1 -0.00287 0.00034 0.00062
Al2 -0.00225 -0.00101 -0.00022
Al3 -0.00076 -0.00020 0.00082
Al4 0.00107 -0.00136 0.00409
Al5 0.00126 -0.00103 -0.00246
Al6 0.00145 -0.00021 0.00481
Al7 0.00358 -0.00229 -0.00036
Al8 0.00099 0.00396 0.00032
Al9 0.00066 0.00202 0.00009
Al10 0.00103 -0.00327 0.00122
Al11 -0.00087 -0.00006 -0.00052
Al12 0.00067 -0.00022 0.00108
S1 -0.00015 0.00236 0.00002
S2 -0.00002 0.00007 -0.00013
S3 -0.00071 0.00046 -0.00469
S4 0.00040 0.00007 -0.00119
S5 -0.00027 -0.00101 -0.00281
S6 0.00016 -0.00145 -0.00035
S7 -0.00101 -0.00212 0.00170
S8 -0.00060 -0.00068 0.00065
S9 0.00168 -0.00071 0.00103
S10 0.00025 -0.00084 -0.00029
S11 -0.00038 0.00107 0.00078
S12 -0.00062 0.00029 0.00076
Cl1 -0.00014 0.00256 0.00225
Cl2 0.00070 0.00119 -0.00071
Cl3 -0.00366 0.00233 0.00203
Cl4 0.00194 -0.00182 0.00035
Cl5 -0.00380 0.01352 -0.00322
Cl6 0.00281 -0.07470 0.01578
Cl7 -0.00482 -0.00106 -0.00114
Cl8 0.00015 0.00085 -0.00250
Cl9 0.00098 0.00304 0.00018
Cl10 -0.00021 -0.00128 -0.00250
Cl11 0.00695 0.01060 0.00503
Cl12 0.00170 0.00121 0.00053
Ca1 -0.00041 0.00070 -0.00016
Ca2 0.00087 -0.00254 0.00264
Ca3 -0.00238 0.01948 -0.01159
Ca4 -0.00733 0.01062 0.00566
Ca5 0.00168 -0.00130 -0.00015
Ca6 0.00238 0.00584 0.00190
Ca7 -0.00046 -0.00243 -0.00165
Ca8 0.00489 0.01439 -0.00694
Ca9 -0.00254 0.00233 -0.00095
Ca10 0.00074 -0.00231 -0.00315
Ca11 0.00115 0.00108 0.00085
Ca12 -0.00012 -0.00221 -0.00075

Cl6 moved by 0.00318 -0.01466 0.00000
O1 -0.00333 -0.00001 0.00244
O2 0.00006 -0.00084 -0.00032
O3 0.00340 0.00241 -0.00434
O4 0.00236 0.00099 0.00056
O5 -0.00315 0.00072 -0.00122
O6 -0.00034 -0.00121 0.00001
O7 -0.00161 0.00217 0.00293
O8 0.00001 0.00024 -0.00123
O9 -0.00003 -0.00071 0.00025
O10 -0.00098 0.00069 0.00160
O11 0.00108 -0.00041 0.00091
O12 -0.00180 0.00086 -0.00007
Al1 -0.00292 0.00105 0.00054
Al2 -0.00240 0.00018 -0.00068
Al3 -0.00041 -0.00154 -0.00080
Al4 0.00220 -0.00089 -0.00119
Al5 0.00149 0.00005 -0.00359
Al6 0.00098 -0.00120 0.00136
Al7 0.00367 -0.00157 -0.00019
Al8 0.00108 0.00226 0.00127
Al9 0.00028 0.00011 -0.00197
Al10 0.00181 -0.00316 0.00254
Al11 -0.00146 0.00041 -0.00156
Al12 0.00057 0.00049 0.00135
S1 -0.00053 0.00001 -0.00009
S2 -0.00014 -0.00074 -0.00012
S3 0.00077 -0.00104 0.00504
S4 0.00036 0.00027 0.00039
S5 -0.00167 0.00100 0.00069
S6 -0.00004 -0.00091 0.00009
S7 -0.00075 -0.00095 -0.00015
S8 -0.00040 -0.00143 0.00040
S9 0.00013 -0.00006 -0.00186
S10 0.00024 -0.00037 0.00145
S11 0.00021 -0.00105 0.00004
S12 -0.00046 0.00069 0.00086
Cl1 0.00361 -0.00329 -0.00109
Cl2 -0.00180 -0.00318 0.00468
Cl3 -0.00072 0.00000 -0.00189
Cl4 -0.00180 0.00177 0.00540
Cl5 0.00461 -0.01153 -0.00050
Cl6 -0.00183 0.07285 -0.01847
Cl7 0.00146 0.00237 0.00003
Cl8 0.00007 -0.00075 -0.00221
Cl9 -0.00027 -0.00178 0.00003
Cl10 0.00276 -0.00050 0.00220
Cl11 -0.00868 -0.01222 -0.00303
Cl12 0.00080 0.00115 -0.00293
Ca1 -0.00002 0.00176 -0.00267
Ca2 -0.00213 0.00030 -0.00198
Ca3 0.00233 -0.01441 0.00509
Ca4 0.00682 -0.01292 -0.00250
Ca5 0.00154 -0.00114 0.00155
Ca6 0.00416 -0.00484 0.00272
Ca7 -0.00062 -0.00021 -0.00008
Ca8 -0.00779 -0.01898 0.00837
Ca9 -0.00191 -0.00046 -0.00308
Ca10 -0.00054 0.00270 0.00308
Ca11 0.00034 0.00230 -0.00114
Ca12 0.00132 0.00454 0.00306

Cl6 moved by -0.00204 -0.00226 0.01469
O1 -0.00368 -0.00051 0.00381
O2 0.00018 -0.00018 0.00135
O3 0.00263 0.00238 -0.00198
O4 0.00273 0.00054 0.00218
O5 -0.00282 -0.00003 0.00043
O6 -0.00021 -0.00073 0.00122
O7 -0.00186 0.00234 0.00390
O8 0.00016 -0.00025 0.00002
O9 -0.00030 -0.00053 0.00123
O10 -0.00098 0.00064 0.00287
O11 0.00089 -0.00081 0.00206
O12 -0.00111 0.00182 0.00153
Al1 -0.00261 0.00050 -0.00173
Al2 -0.00204 0.00026 -0.00178
Al3 0.00000 -0.00105 -0.00312
Al4 0.00290 -0.00077 -0.00368
Al5 0.00137 -0.00016 -0.00551
Al6 0.00114 -0.00079 -0.00003
Al7 0.00355 -0.00208 -0.00240
Al8 0.00105 0.00267 -0.00115
Al9 0.00012 0.00065 -0.00394
Al10 0.00075 -0.00348 -0.00069
Al11 -0.00160 0.00053 -0.00377
Al12 0.00052 -0.00026 -0.00008
S1 -0.00044 0.00054 -0.00003
S2 -0.00005 -0.00019 0.00112
S3 0.00128 -0.00343 0.00793
S4 0.00030 -0.00001 0.00165
S5 -0.00152 0.00011 0.00060
S6 0.00004 -0.00098 0.00160
S7 -0.00069 -0.00069 0.00116
S8 -0.00063 -0.00091 0.00182
S9 0.00146 0.00080 0.00167
S10 0.00024 -0.00043 0.00248
S11 0.00010 -0.00020 0.00056
S12 -0.00041 0.00041 0.00232
Cl1 0.00262 -0.00107 -0.00155
Cl2 -0.00120 -0.00261 0.00352
Cl3 -0.00345 0.00222 0.00126
Cl4 -0.00467 -0.00350 0.01166
Cl5 0.00174 -0.00027 -0.00498
Cl6 0.02238 0.03227 -0.04754
Cl7 -0.00431 0.00073 -0.00397
Cl8 -0.00004 -0.00038 -0.00220
Cl9 -0.00055 -0.00120 -0.00093
Cl10 0.00257 -0.00155 0.00163
Cl11 -0.00162 -0.00156 -0.00237
Cl12 0.00157 0.00248 0.00062
Ca1 0.00058 0.00323 -0.00341
Ca2 -0.00109 0.00042 0.00132
Ca3 0.00027 -0.00885 0.00934
Ca4 -0.00639 0.00134 0.01377
Ca5 0.00190 -0.00157 -0.00073
Ca6 -0.00034 -0.00213 0.00305
Ca7 -0.00082 -0.00184 -0.00209
Ca8 -0.00815 -0.01535 0.01247
Ca9 -0.00267 0.00063 -0.00467
Ca10 0.00010 -0.00121 0.00115
Ca11 0.00051 0.00208 -0.00136
Ca12 0.00061 0.00198 0.00235

Cl6 moved by 0.00204 0.00226 -0.01469
O1 -0.00211 0.00142 -0.00085
O2 -0.00007 -0.00111 -0.00153
O3 0.00398 0.00250 -0.00608
O4 0.00145 0.00321 -0.00264
O5 -0.00312 0.00036 -0.00280
O6 -0.00046 -0.00100 -0.00119
O7 -0.00103 0.00271 0.00143
O8 -0.00060 -0.00103 -0.00359
O9 -0.00007 -0.00004 -0.00116
O10 -0.00097 -0.00123 -0.00220
O11 0.00154 -0.00054 -0.00194
O12 -0.00231 0.00074 -0.00126
Al1 -0.00317 0.00088 0.00288
Al2 -0.00260 -0.00107 0.00090
Al3 -0.00116 -0.00069 0.00312
Al4 0.00039 -0.00148 0.00654
Al5 0.00138 -0.00081 -0.00054
Al6 0.00129 -0.00064 0.00619
Al7 0.00371 -0.00177 0.00184
Al8 0.00103 0.00353 0.00274
Al9 0.00082 0.00147 0.00206
Al10 0.00208 -0.00296 0.00444
Al11 -0.00074 -0.00018 0.00168
Al12 0.00072 0.00052 0.00252
S1 -0.00024 0.00181 -0.00006
S2 -0.00011 -0.00048 -0.00135
S3 -0.00118 0.00275 -0.00744
S4 0.00046 0.00036 -0.00245
S5 -0.00041 -0.00014 -0.00272
S6 0.00009 -0.00139 -0.00185
S7 -0.00107 -0.00235 0.00038
S8 -0.00037 -0.00120 -0.00076
S9 0.00036 -0.00154 -0.00248
S10 0.00025 -0.00078 -0.00130
S11 -0.00027 0.00021 0.00024
S12 -0.00068 0.00057 -0.00070
Cl1 0.00088 0.00029 0.00268
Cl2 0.00008 0.00060 0.00048
Cl3 -0.00092 0.00011 -0.00112
Cl4 0.00496 0.00359 -0.00620
Cl5 -0.00105 0.00271 0.00122
Cl6 -0.02122 -0.03355 0.04436
Cl7 0.00092 0.00058 0.00284
Cl8 0.00027 0.00049 -0.00250
Cl9 0.00124 0.00243 0.00111
Cl10 -0.00002 -0.00021 -0.00191
Cl11 -0.00038 -0.00040 0.00426
Cl12 0.00093 -0.00014 -0.00302
Ca1 -0.00101 -0.00081 0.00058
Ca2 -0.00016 -0.00262 -0.00061
Ca3 -0.00029 0.01347 -0.01532
Ca4 0.00580 -0.00367 -0.01040
Ca5 0.00132 -0.00087 0.00213
Ca6 0.00688 0.00311 0.00163
Ca7 -0.00025 -0.00079 0.00034
Ca8 0.00534 0.01061 -0.01118
Ca9 -0.00177 0.00124 0.00064
Ca10 0.00010 0.00160 -0.00115
Ca11 0.00099 0.00129 0.00104
Ca12 0.00060 0.00037 0.00001

Cl7 moved by 0.01500 0.00000 0.00000
O1 -0.00212 0.00018 0.00201
O2 0.00017 -0.00049 0.00025
O3 0.00325 0.00253 -0.00403
O4 0.00202 0.00170 0.00001
O5 -0.00326 0.00042 -0.00098
O6 -0.00029 -0.00100 0.00037
O7 -0.00149 0.00243 0.00291
O8 0.00031 -0.00013 -0.00110
O9 -0.00025 -0.00048 0.00028
O10 -0.00112 -0.00013 0.00057
O11 0.00070 -0.00079 0.00158
O12 -0.00175 0.00122 0.00034
Al1 -0.00294 0.00074 0.00024
Al2 -0.00225 -0.00024 -0.00067
Al3 -0.00072 -0.00108 -0.00054
Al4 0.00186 -0.00110 0.00124
Al5 0.00124 -0.00031 -0.00372
Al6 -0.00035 -0.00112 0.00107
Al7 0.00365 -0.00195 -0.00076
Al8 0.00082 0.00258 0.00033
Al9 0.00078 0.00069 -0.00154
Al10 0.00192 -0.00324 0.00210
Al11 -0.00095 0.00065 -0.00184
Al12 0.00066 0.00035 0.00086
S1 -0.00026 0.00116 -0.00005
S2 -0.00003 -0.00026 0.00013
S3 0.00139 0.00039 0.00024
S4 0.00040 0.00013 0.00000
S5 -0.00208 -0.00066 0.00387
S6 0.00011 -0.00121 0.00037
S7 -0.00134 -0.00153 0.00114
S8 -0.00057 -0.00095 0.00086
S9 0.00178 -0.00099 -0.00104
S10 0.00019 -0.00053 0.00081
S11 -0.00024 -0.00024 0.00057
S12 -0.00052 0.00032 0.00129
Cl1 0.00203 -0.00020 0.00048
Cl2 -0.00046 -0.00117 0.00205
Cl3 -0.00356 0.00160 0.00044
Cl4 0.00069 -0.00143 0.00407
Cl5 0.00379 0.00378 -0.00333
Cl6 0.01449 -0.00099 -0.00252
Cl7 -0.05107 -0.00028 -0.01573
Cl8 0.00008 0.00018 -0.00235
Cl9 0.00035 -0.00299 0.00066
Cl10 0.00164 -0.00058 -0.00073
Cl11 -0.00067 -0.00178 0.00074
Cl12 0.00318 0.00177 0.00102
Ca1 0.00034 0.00160 -0.00177
Ca2 0.00147 -0.00262 0.00233
Ca3 -0.00144 0.00216 -0.00247
Ca4 0.02394 0.00791 0.01991
Ca5 0.00186 -0.00137 0.00012
Ca6 0.01235 -0.00451 -0.00693
Ca7 -0.00081 -0.00174 -0.00124
Ca8 -0.00495 -0.00156 -0.00034
Ca9 -0.00276 0.00132 -0.00236
Ca10 -0.00028 0.00038 -0.00003
Ca11 0.00065 0.00153 -0.00023
Ca12 0.00041 0.00195 0.00104

Cl7 moved by -0.01500 0.00000 0.00000
O1 -0.00368 0.00074 0.00094
O2 -0.00006 -0.00080 -0.00043
O3 0.00335 0.00234 -0.00403
O4 0.00217 0.00205 -0.00047
O5 -0.00267 -0.00009 -0.00139
O6 -0.00038 -0.00072 -0.00034
O7 -0.00141 0.00262 0.00242
O8 -0.00076 -0.00116 -0.00247
O9 -0.00011 -0.00009 -0.00020
O10 -0.00083 -0.00046 0.00010
O11 0.00174 -0.00056 -0.00146
O12 -0.00167 0.00133 -0.00007
Al1 -0.00285 0.00064 0.00091
Al2 -0.00240 -0.00058 -0.00021
Al3 -0.00045 -0.00066 0.00055
Al4 0.00143 -0.00114 0.00162
Al5 0.00151 -0.00067 -0.00233
Al6 0.00277 -0.00030 0.00511
Al7 0.00360 -0.00191 0.00021
Al8 0.00126 0.00363 0.00126
Al9 0.00016 0.00143 -0.00035
Al10 0.00091 -0.00319 0.00165
Al11 -0.00139 -0.00030 -0.00025
Al12 0.00058 -0.00009 0.00158
S1 -0.00042 0.00120 -0.00003
S2 -0.00013 -0.00042 -0.00036
S3 -0.00130 -0.00098 0.00015
S4 0.00036 0.00021 -0.00080
S5 0.00010 0.00064 -0.00607
S6 0.00002 -0.00116 -0.00063
S7 -0.00042 -0.00153 0.00040
S8 -0.00043 -0.00116 0.00019
S9 0.00004 0.00022 0.00020
S10 0.00030 -0.00068 0.00037
S11 0.00006 0.00025 0.00024
S12 -0.00057 0.00066 0.00033
Cl1 0.00146 -0.00057 0.00065
Cl2 -0.00067 -0.00085 0.00196
Cl3 -0.00081 0.00074 -0.00029
Cl4 -0.00052 0.00144 0.00163
Cl5 -0.00307 -0.00145 -0.00040
Cl6 -0.01328 -0.00058 -0.00099
Cl7 0.04865 0.00210 0.01530
Cl8 0.00015 -0.00008 -0.00235
Cl9 0.00032 0.00424 -0.00046
Cl10 0.00092 -0.00119 0.00044
Cl11 -0.00126 -0.00008 0.00118
Cl12 -0.00070 0.00058 -0.00344
Ca1 -0.00077 0.00085 -0.00107
Ca2 -0.00277 0.00037 -0.00163
Ca3 0.00150 0.00165 -0.00313
Ca4 -0.02606 -0.01044 -0.01742
Ca5 0.00136 -0.00107 0.00128
Ca6 -0.00602 0.00571 0.01193
Ca7 -0.00026 -0.00088 -0.00050
Ca8 0.00296 -0.00261 0.00143
Ca9 -0.00168 0.00054 -0.00167
Ca10 0.00049 0.00000 0.00000
Ca11 0.00084 0.00184 -0.00008
Ca12 0.00080 0.00040 0.00130

Cl7 moved by -0.00318 0.01466 0.00000
O1 -0.00324 0.00069 0.00118
O2 0.00018 -0.00029 0.00078
O3 0.00318 0.00246 -0.00339
O4 0.00213 0.00201 -0.00028
O5 -0.00286 -0.00046 -0.00068
O6 -0.00036 -0.00068 0.00000
O7 -0.00142 0.00279 0.00261
O8 -0.00061 -0.00169 -0.00217
O9 -0.00017 0.00017 -0.00007
O10 -0.00096 -0.00077 0.00009
O11 0.00153 -0.00082 -0.00067
O12 -0.00173 0.00190 0.00044
Al1 -0.00298 0.00019 -0.00001
Al2 -0.00235 -0.00073 -0.00021
Al3 -0.00048 -0.00041 0.00002
Al4 0.00159 -0.00111 0.00181
Al5 0.00142 -0.00072 -0.00288
Al6 0.00179 -0.00061 0.00417
Al7 0.00370 -0.00242 -0.00080
Al8 0.00099 0.00447 -0.00062
Al9 0.00035 0.00186 -0.00079
Al10 0.00105 -0.00347 0.00054
Al11 -0.00120 -0.00002 -0.00102
Al12 0.00066 -0.00042 0.00148
S1 -0.00026 0.00187 -0.00038
S2 -0.00003 -0.00004 0.00029
S3 -0.00084 -0.00147 -0.00064
S4 0.00035 0.00018 -0.00064
S5 -0.00128 -0.00164 -0.00668
S6 0.00015 -0.00138 -0.00015
S7 -0.00024 -0.00085 0.00238
S8 -0.00055 -0.00084 0.00081
S9 -0.00036 0.00073 0.00108
S10 0.00026 -0.00071 0.00037
S11 -0.00011 0.00090 0.00003
S12 -0.00062 0.00032 0.00095
Cl1 0.00153 0.00048 0.00080
Cl2 -0.00054 -0.00054 0.00171
Cl3 -0.00191 0.00188 0.00240
Cl4 -0.00060 -0.00019 0.00171
Cl5 0.00230 0.00202 -0.00168
Cl6 -0.00336 -0.00272 -0.00195
Cl7 0.00764 -0.02106 -0.01169
Cl8 0.00008 0.00049 -0.00230
Cl9 -0.00203 0.00833 -0.00199
Cl10 0.00150 -0.00077 -0.00102
Cl11 -0.00218 0.00124 0.00131
Cl12 0.00149 0.00106 -0.00066
Ca1 -0.00026 0.00055 -0.00083
Ca2 -0.00273 -0.00373 0.00456
Ca3 0.00024 0.00108 -0.00172
Ca4 0.00342 0.00520 0.00598
Ca5 0.00127 -0.00107 -0.00009
Ca6 -0.00147 0.00750 0.00938
Ca7 -0.00007 -0.00180 -0.00165
Ca8 -0.00085 0.00370 0.00125
Ca9 -0.00217 0.00165 -0.00143
Ca10 0.00019 -0.00128 -0.00053
Ca11 0.00079 0.00129 -0.00009
Ca12 0.00106 -0.00230 0.00157

Cl7 moved by 0.00318 -0.01466 0.00000
O1 -0.00255 0.00022 0.00177
O2 -0.00007 -0.00099 -0.00094
O3 0.00343 0.00241 -0.00466
O4 0.00205 0.00176 -0.00019
O5 -0.00308 0.00078 -0.00168
O6 -0.00031 -0.00104 0.00004
O7 -0.00148 0.00226 0.00272
O8 0.00016 0.00040 -0.00139
O9 -0.00019 -0.00074 0.00015
O10 -0.00099 0.00018 0.00058
O11 0.00091 -0.00054 0.00079
O12 -0.00169 0.00066 -0.00016
Al1 -0.00281 0.00119 0.00115
Al2 -0.00229 -0.00010 -0.00068
Al3 -0.00069 -0.00133 -0.00003
Al4 0.00169 -0.00113 0.00106
Al5 0.00133 -0.00026 -0.00318
Al6 0.00065 -0.00080 0.00200
Al7 0.00356 -0.00144 0.00023
Al8 0.00109 0.00175 0.00219
Al9 0.00059 0.00027 -0.00110
Al10 0.00179 -0.00296 0.00319
Al11 -0.00113 0.00037 -0.00107
Al12 0.00057 0.00068 0.00094
S1 -0.00042 0.00049 0.00031
S2 -0.00013 -0.00063 -0.00052
S3 0.00092 0.00087 0.00100
S4 0.00041 0.00016 -0.00016
S5 -0.00066 0.00164 0.00453
S6 -0.00002 -0.00098 -0.00009
S7 -0.00151 -0.00220 -0.00082
S8 -0.00044 -0.00127 0.00025
S9 0.00217 -0.00148 -0.00190
S10 0.00023 -0.00050 0.00081
S11 -0.00007 -0.00088 0.00080
S12 -0.00047 0.00066 0.00068
Cl1 0.00197 -0.00125 0.00033
Cl2 -0.00058 -0.00148 0.00230
Cl3 -0.00248 0.00045 -0.00228
Cl4 0.00075 0.00018 0.00398
Cl5 -0.00160 0.00036 -0.00206
Cl6 0.00452 0.00105 -0.00155
Cl7 -0.01116 0.02242 0.00997
Cl8 0.00015 -0.00039 -0.00240
Cl9 0.00281 -0.00729 0.00223
Cl10 0.00106 -0.00100 0.00073
Cl11 0.00020 -0.00307 0.00061
Cl12 0.00103 0.00130 -0.00171
Ca1 -0.00017 0.00190 -0.00201
Ca2 0.00149 0.00149 -0.00388
Ca3 -0.00016 0.00278 -0.00388
Ca4 -0.00435 -0.00702 -0.00218
Ca5 0.00195 -0.00138 0.00148
Ca6 0.00774 -0.00644 -0.00443
Ca7 -0.00101 -0.00083 -0.00010
Ca8 -0.00128 -0.00781 -0.00019
Ca9 -0.00227 0.00022 -0.00261
Ca10 0.00002 0.00167 0.00050
Ca11 0.00071 0.00209 -0.00022
Ca12 0.00013 0.00464 0.00075

Cl7 moved by -0.00204 -0.00226 0.01469
O1 -0.00130 -0.00124 0.00445
O2 0.00021 0.00014 0.00158
O3 0.00294 0.00265 -0.00235
O4 0.00242 0.00122 0.00105
O5 -0.00331 0.00031 0.00034
O6 -0.00038 -0.00106 0.00127
O7 -0.00169 0.00228 0.00375
O8 0.00089 0.00057 0.00078
O9 -0.00033 -0.00038 0.00106
O10 -0.00087 0.00019 0.00195
O11 -0.00026 -0.00110 0.00376
O12 -0.00137 0.00178 0.00132
Al1 -0.00281 0.00025 -0.00179
Al2 -0.00223 -0.00006 -0.00143
Al3 -0.00083 -0.00106 -0.00289
Al4 0.00098 -0.00069 -0.00102
Al5 0.00129 0.00032 -0.00574
Al6 -0.00005 -0.00163 -0.00221
Al7 0.00368 -0.00225 -0.00243
Al8 0.00120 0.00199 -0.00144
Al9 0.00088 0.00046 -0.00376
Al10 0.00125 -0.00375 -0.00031
Al11 -0.00082 0.00124 -0.00395
Al12 0.00068 -0.00001 0.00011
S1 -0.00045 0.00097 -0.00019
S2 0.00001 0.00011 0.00134
S3 -0.00062 -0.00112 0.00101
S4 0.00029 0.00011 0.00123
S5 0.00264 -0.00324 0.01632
S6 0.00017 -0.00128 0.00173
S7 -0.00021 -0.00005 0.00137
S8 -0.00066 -0.00077 0.00189
S9 -0.00096 0.00136 0.00121
S10 0.00025 -0.00041 0.00229
S11 0.00003 -0.00030 0.00038
S12 -0.00057 0.00007 0.00264
Cl1 0.00200 -0.00081 -0.00063
Cl2 -0.00053 -0.00128 0.00210
Cl3 -0.00262 0.00364 0.00408
Cl4 0.00140 -0.00186 0.00445
Cl5 0.00026 0.00169 -0.00506
Cl6 -0.00012 -0.00087 -0.00489
Cl7 -0.00944 -0.01009 -0.05795
Cl8 0.00002 0.00007 -0.00212
Cl9 0.00091 -0.00063 -0.00119
Cl10 0.00064 -0.00193 0.00102
Cl11 -0.00140 -0.00099 -0.00048
Cl12 0.00263 0.00183 0.00110
Ca1 -0.00009 0.00226 -0.00300
Ca2 0.00106 0.00353 0.00096
Ca3 0.00019 0.00353 -0.00072
Ca4 0.01025 0.00318 0.01509
Ca5 0.00120 -0.00121 -0.00172
Ca6 -0.00462 0.00641 0.02239
Ca7 0.00002 -0.00238 -0.00289
Ca8 -0.00096 -0.00312 0.00733
Ca9 -0.00228 0.00115 -0.00424
Ca10 0.00005 -0.00042 0.00155
Ca11 0.00074 0.00168 -0.00110
Ca12 0.00063 0.00100 0.00259

Cl7 moved by 0.00204 0.00226 -0.01469
O1 -0.00446 0.00214 -0.00149
O2 -0.00011 -0.00142 -0.00176
O3 0.00367 0.00223 -0.00570
O4 0.00176 0.00254 -0.00153
O5 -0.00262 0.00003 -0.00270
O6 -0.00029 -0.00067 -0.00125
O7 -0.00121 0.00277 0.00157
O8 -0.00133 -0.00184 -0.00434
O9 -0.00004 -0.00019 -0.00100
O10 -0.00108 -0.00078 -0.00130
O11 0.00268 -0.00026 -0.00362
O12 -0.00205 0.00078 -0.00105
Al1 -0.00297 0.00112 0.00294
Al2 -0.00241 -0.00076 0.00057
Al3 -0.00034 -0.00067 0.00289
Al4 0.00228 -0.00156 0.00391
Al5 0.00146 -0.00129 -0.00032
Al6 0.00248 0.00019 0.00838
Al7 0.00358 -0.00161 0.00188
Al8 0.00088 0.00421 0.00304
Al9 0.00007 0.00166 0.00188
Al10 0.00158 -0.00269 0.00405
Al11 -0.00151 -0.00088 0.00187
Al12 0.00056 0.00026 0.00234
S1 -0.00023 0.00139 0.00010
S2 -0.00017 -0.00079 -0.00158
S3 0.00068 0.00051 -0.00067
S4 0.00047 0.00023 -0.00203
S5 -0.00448 0.00310 -0.01797
S6 -0.00005 -0.00109 -0.00198
S7 -0.00155 -0.00300 0.00016
S8 -0.00033 -0.00135 -0.00084
S9 0.00275 -0.00210 -0.00203
S10 0.00023 -0.00080 -0.00111
S11 -0.00020 0.00031 0.00042
S12 -0.00052 0.00090 -0.00102
Cl1 0.00150 0.00003 0.00177
Cl2 -0.00059 -0.00073 0.00192
Cl3 -0.00177 -0.00135 -0.00399
Cl4 -0.00127 0.00188 0.00124
Cl5 0.00047 0.00069 0.00134
Cl6 0.00133 -0.00079 0.00143
Cl7 0.00696 0.01111 0.05557
Cl8 0.00021 0.00003 -0.00258
Cl9 -0.00022 0.00192 0.00137
Cl10 0.00194 0.00018 -0.00132
Cl11 -0.00054 -0.00087 0.00239
Cl12 -0.00013 0.00053 -0.00350
Ca1 -0.00034 0.00018 0.00017
Ca2 -0.00233 -0.00574 -0.00023
Ca3 -0.00012 0.00032 -0.00494
Ca4 -0.01174 -0.00533 -0.01162
Ca5 0.00202 -0.00123 0.00313
Ca6 0.01045 -0.00482 -0.01689
Ca7 -0.00110 -0.00024 0.00115
Ca8 -0.00126 -0.00091 -0.00633
Ca9 -0.00217 0.00072 0.00021
Ca10 0.00016 0.00080 -0.00155
Ca11 0.00075 0.00170 0.00079
Ca12 0.00058 0.00133 -0.00023

Cl8 moved by 0.01500 0.00000 0.00000
O1 -0.00291 0.00053 0.00144
O2 0.00072 -0.00057 0.00013
O3 0.00311 0.00260 -0.00382
O4 0.00221 0.00192 -0.00009
O5 -0.00290 0.00012 -0.00128
O6 -0.00068 -0.00054 -0.00006
O7 -0.00066 0.00295 0.00188
O8 -0.00021 -0.00064 -0.00167
O9 -0.00036 -0.00038 0.00038
O10 -0.00108 -0.00039 0.00005
O11 0.00123 -0.00084 0.00009
O12 -0.00217 0.00091 -0.00066
Al1 -0.00254 0.00013 -0.00073
Al2 -0.00271 -0.00039 -0.00042
Al3 -0.00026 -0.00116 0.00006
Al4 0.00160 -0.00104 0.00153
Al5 0.00136 -0.00123 -0.00277
Al6 0.00125 -0.00078 0.00314
Al7 0.00222 -0.00105 0.00104
Al8 0.00092 0.00317 0.00085
Al9 0.00021 0.00112 -0.00054
Al10 0.00170 -0.00295 0.00195
Al11 -0.00087 0.00011 -0.00168
Al12 0.00107 -0.00004 0.00154
S1 -0.00031 0.00120 -0.00010
S2 0.00298 -0.00026 0.00210
S3 0.00004 -0.00030 0.00012
S4 0.00286 -0.00091 0.00008
S5 -0.00096 -0.00003 -0.00114
S6 0.00014 -0.00102 -0.00002
S7 -0.00088 -0.00155 0.00075
S8 -0.00013 0.00103 -0.00477
S9 0.00088 -0.00042 -0.00048
S10 -0.00097 -0.00156 0.00005
S11 -0.00011 0.00004 0.00029
S12 -0.00038 -0.00034 0.00171
Cl1 0.00180 -0.00051 0.00105
Cl2 0.01055 -0.00076 0.00209
Cl3 -0.00107 0.00061 -0.00014
Cl4 0.00085 0.00079 0.00214
Cl5 0.00040 0.00132 -0.00184
Cl6 0.00069 -0.00076 -0.00188
Cl7 -0.00171 0.00060 -0.00066
Cl8 -0.03788 -0.00572 -0.00108
Cl9 0.00037 0.00056 -0.00009
Cl10 0.00117 -0.00321 0.00007
Cl11 -0.00093 -0.00093 0.00084
Cl12 0.00079 0.00183 -0.00137
Ca1 0.01068 0.01466 0.00334
Ca2 -0.00080 -0.00111 0.00040
Ca3 -0.00115 0.00235 -0.00292
Ca4 -0.00087 -0.00133 0.00224
Ca5 0.00022 -0.00189 0.00076
Ca6 0.00324 0.00048 0.00241
Ca7 0.00602 -0.00656 0.00195
Ca8 -0.00103 -0.00195 0.00058
Ca9 -0.00246 0.00126 -0.00178
Ca10 -0.00006 0.00022 -0.00006
Ca11 0.00697 0.00153 -0.00642
Ca12 0.00085 0.00106 0.00139

Cl8 moved by -0.01500 0.00000 0.00000
O1 -0.00287 0.00038 0.00152
O2 -0.00062 -0.00071 -0.00030
O3 0.00351 0.00227 -0.00424
O4 0.00197 0.00184 -0.00038
O5 -0.00304 0.00021 -0.00108
O6 0.00001 -0.00118 0.00008
O7 -0.00224 0.00209 0.00345
O8 -0.00023 -0.00065 -0.00191
O9 0.00000 -0.00019 -0.00032
O10 -0.00086 -0.00020 0.00061
O11 0.00120 -0.00052 0.00004
O12 -0.00124 0.00164 0.00093
Al1 -0.00324 0.00126 0.00189
Al2 -0.00193 -0.00043 -0.00046
Al3 -0.00091 -0.00058 -0.00004
Al4 0.00168 -0.00121 0.00135
Al5 0.00140 0.00026 -0.00328
Al6 0.00119 -0.00064 0.00302
Al7 0.00503 -0.00282 -0.00161
Al8 0.00116 0.00303 0.00073
Al9 0.00073 0.00101 -0.00135
Al10 0.00113 -0.00349 0.00179
Al11 -0.00146 0.00024 -0.00040
Al12 0.00017 0.00030 0.00089
S1 -0.00037 0.00116 0.00002
S2 -0.00314 -0.00039 -0.00236
S3 0.00003 -0.00030 0.00024
S4 -0.00207 0.00123 -0.00089
S5 -0.00097 0.00000 -0.00098
S6 -0.00002 -0.00135 -0.00023
S7 -0.00088 -0.00150 0.00079
S8 -0.00092 -0.00315 0.00586
S9 0.00093 -0.00034 -0.00035
S10 0.00145 0.00036 0.00116
S11 -0.00006 -0.00003 0.00053
S12 -0.00071 0.00131 -0.00008
Cl1 0.00169 -0.00026 0.00009
Cl2 -0.01172 -0.00135 0.00196
Cl3 -0.00331 0.00173 0.00027
Cl4 -0.00070 -0.00079 0.00356
Cl5 0.00031 0.00104 -0.00189
Cl6 0.00051 -0.00089 -0.00161
Cl7 -0.00164 0.00068 -0.00044
Cl8 0.03779 0.00652 -0.00273
Cl9 0.00033 0.00068 0.00029
Cl10 0.00136 0.00144 -0.00035
Cl11 -0.00102 -0.00093 0.00108
Cl12 0.00170 0.00052 -0.00103
Ca1 -0.01135 -0.01286 -0.00640
Ca2 -0.00046 -0.00110 0.00028
Ca3 0.00123 0.00152 -0.00273
Ca4 -0.00016 -0.00062 0.00146
Ca5 0.00300 -0.00057 0.00065
Ca6 0.00323 0.00048 0.00214
Ca7 -0.00712 0.00417 -0.00383
Ca8 -0.00133 -0.00203 0.00035
Ca9 -0.00197 0.00061 -0.00225
Ca10 0.00027 0.00016 0.00004
Ca11 -0.00479 0.00165 0.00551
Ca12 0.00035 0.00128 0.00095

Cl8 moved by -0.00318 0.01466 0.00000
O1 -0.00291 0.00107 0.00128
O2 0.00037 -0.00230 -0.00139
O3 0.00339 0.00083 -0.00372
O4 0.00204 0.00243 -0.00066
O5 -0.00311 -0.00081 0.00009
O6 -0.00048 -0.00032 -0.00043
O7 -0.00070 0.00360 0.00111
O8 -0.00002 -0.00069 -0.00081
O9 -0.00004 -0.00028 -0.00054
O10 -0.00043 0.00062 0.00174
O11 0.00094 0.00113 0.00081
O12 -0.00241 0.00031 -0.00119
Al1 -0.00359 0.00239 0.00220
Al2 -0.00272 -0.00073 0.00030
Al3 -0.00028 -0.00044 -0.00239
Al4 0.00156 -0.00215 0.00107
Al5 0.00137 -0.00193 -0.00257
Al6 0.00146 -0.00134 0.00255
Al7 0.00323 -0.00038 0.00289
Al8 0.00140 0.00428 0.00074
Al9 -0.00001 0.00018 -0.00487
Al10 0.00142 -0.00184 0.00177
Al11 -0.00153 -0.00094 0.00038
Al12 0.00083 -0.00002 0.00204
S1 -0.00033 0.00103 -0.00040
S2 -0.00211 -0.00240 -0.00210
S3 0.00004 -0.00011 0.00042
S4 0.00127 0.00033 0.00255
S5 -0.00099 0.00020 -0.00079
S6 -0.00039 0.00018 -0.00030
S7 -0.00093 -0.00167 0.00057
S8 0.00294 -0.00179 -0.00707
S9 0.00089 -0.00050 -0.00050
S10 -0.00060 0.00211 0.00629
S11 -0.00009 -0.00015 0.00011
S12 -0.00082 0.00357 -0.00143
Cl1 0.00182 -0.00070 -0.00068
Cl2 -0.00179 -0.00232 0.00171
Cl3 -0.00396 0.00252 0.00086
Cl4 0.00100 0.00249 0.00177
Cl5 0.00045 0.00137 -0.00129
Cl6 0.00045 -0.00006 -0.00205
Cl7 -0.00154 0.00112 -0.00042
Cl8 0.00270 -0.05528 0.00012
Cl9 0.00029 0.00059 0.00046
Cl10 -0.00208 0.00650 -0.00090
Cl11 -0.00116 -0.00107 0.00042
Cl12 0.00260 0.00542 -0.00096
Ca1 0.00766 0.02146 0.00446
Ca2 -0.00067 -0.00129 -0.00008
Ca3 0.00162 0.00171 -0.00032
Ca4 -0.00082 -0.00366 0.00046
Ca5 0.00103 -0.00272 0.00192
Ca6 0.00331 0.00022 0.00239
Ca7 -0.00591 0.01358 -0.00664
Ca8 -0.00114 -0.00266 0.00005
Ca9 -0.00100 -0.00322 -0.00319
Ca10 0.00023 0.00048 0.00060
Ca11 -0.00211 0.01002 0.00199
Ca12 0.00036 0.00202 0.00154

Cl8 moved by 0.00318 -0.01466 0.00000
O1 -0.00287 -0.00016 0.00167
O2 -0.00027 0.00102 0.00122
O3 0.00322 0.00405 -0.00433
O4 0.00214 0.00133 0.00018
O5 -0.00282 0.00114 -0.00246
O6 -0.00019 -0.00142 0.00045
O7 -0.00220 0.00145 0.00423
O8 -0.00042 -0.00059 -0.00275
O9 -0.00033 -0.00030 0.00061
O10 -0.00153 -0.00120 -0.00108
O11 0.00149 -0.00248 -0.00069
O12 -0.00101 0.00224 0.00146
Al1 -0.00220 -0.00101 -0.00105
Al2 -0.00192 -0.00009 -0.00118
Al3 -0.00089 -0.00130 0.00239
Al4 0.00172 -0.00009 0.00180
Al5 0.00139 0.00096 -0.00348
Al6 0.00097 -0.00009 0.00362
Al7 0.00403 -0.00349 -0.00347
Al8 0.00068 0.00192 0.00084
Al9 0.00095 0.00193 0.00298
Al10 0.00142 -0.00459 0.00198
Al11 -0.00081 0.00130 -0.00243
Al12 0.00041 0.00029 0.00040
S1 -0.00035 0.00133 0.00032
S2 0.00194 0.00169 0.00186
S3 0.00003 -0.00049 -0.00006
S4 -0.00053 0.00003 -0.00335
S5 -0.00094 -0.00023 -0.00133
S6 0.00051 -0.00255 0.00004
S7 -0.00082 -0.00137 0.00097
S8 -0.00393 -0.00038 0.00814
S9 0.00092 -0.00025 -0.00034
S10 0.00109 -0.00331 -0.00513
S11 -0.00008 0.00016 0.00070
S12 -0.00028 -0.00256 0.00301
Cl1 0.00168 -0.00006 0.00181
Cl2 0.00070 0.00034 0.00230
Cl3 -0.00045 -0.00019 -0.00072
Cl4 -0.00085 -0.00247 0.00394
Cl5 0.00026 0.00099 -0.00243
Cl6 0.00074 -0.00158 -0.00144
Cl7 -0.00182 0.00016 -0.00068
Cl8 -0.00137 0.05523 -0.00349
Cl9 0.00041 0.00066 -0.00026
Cl10 0.00471 -0.00847 0.00065
Cl11 -0.00079 -0.00078 0.00150
Cl12 -0.00008 -0.00300 -0.00144
Ca1 -0.00886 -0.01992 -0.00772
Ca2 -0.00059 -0.00092 0.00075
Ca3 -0.00156 0.00209 -0.00531
Ca4 -0.00022 0.00170 0.00322
Ca5 0.00220 0.00030 -0.00050
Ca6 0.00316 0.00074 0.00215
Ca7 0.00423 -0.01497 0.00419
Ca8 -0.00122 -0.00131 0.00087
Ca9 -0.00345 0.00506 -0.00082
Ca10 -0.00001 -0.00009 -0.00061
Ca11 0.00381 -0.00667 -0.00249
Ca12 0.00084 0.00033 0.00081

Cl8 moved by -0.00204 -0.00226 0.01469
O1 -0.00298 0.00003 0.00220
O2 -0.00041 0.00040 0.00154
O3 0.00326 0.00292 -0.00321
O4 0.00223 0.00172 0.00058
O5 -0.00306 0.00015 -0.00023
O6 0.00017 -0.00122 0.00087
O7 -0.00287 0.00106 0.00563
O8 -0.00009 -0.00051 -0.00118
O9 -0.00037 -0.00068 0.00122
O10 -0.00070 -0.00010 0.00118
O11 0.00086 -0.00057 0.00113
O12 -0.00078 0.00185 0.00212
Al1 -0.00248 0.00027 -0.00115
Al2 -0.00162 -0.00008 -0.00249
Al3 -0.00098 -0.00106 -0.00067
Al4 0.00170 -0.00101 0.00006
Al5 0.00130 0.00139 -0.00429
Al6 0.00126 -0.00055 0.00173
Al7 0.00420 -0.00394 -0.00485
Al8 0.00100 0.00266 -0.00103
Al9 0.00025 0.00131 -0.00270
Al10 0.00108 -0.00387 0.00019
Al11 -0.00141 0.00022 -0.00179
Al12 0.00015 0.00051 -0.00093
S1 -0.00029 0.00131 0.00125
S2 0.00028 -0.00094 0.00044
S3 0.00001 -0.00029 0.00105
S4 -0.00065 0.00103 -0.00114
S5 -0.00094 0.00009 -0.00020
S6 0.00018 -0.00196 -0.00032
S7 -0.00084 -0.00179 0.00195
S8 -0.00525 -0.00619 0.01271
S9 0.00108 -0.00044 0.00060
S10 0.00026 0.00179 0.00235
S11 -0.00013 -0.00001 0.00161
S12 -0.00053 -0.00011 0.00098
Cl1 0.00235 -0.00082 0.00273
Cl2 -0.00300 -0.00177 0.00001
Cl3 -0.00208 0.00119 -0.00118
Cl4 0.00016 -0.00038 0.00223
Cl5 0.00047 0.00146 -0.00147
Cl6 0.00067 -0.00108 -0.00154
Cl7 -0.00170 0.00063 -0.00032
Cl8 0.00669 0.01131 -0.04408
Cl9 0.00017 0.00097 0.00076
Cl10 0.00236 -0.00362 -0.00157
Cl11 -0.00088 -0.00107 0.00166
Cl12 0.00095 0.00080 -0.00246
Ca1 0.00284 0.00692 0.00627
Ca2 -0.00053 -0.00122 -0.00069
Ca3 -0.00100 0.00365 -0.00342
Ca4 -0.00056 -0.00104 0.00244
Ca5 0.00234 0.00019 0.00275
Ca6 0.00323 0.00067 0.00143
Ca7 0.00376 -0.01196 0.01054
Ca8 -0.00117 -0.00239 -0.00048
Ca9 -0.00225 0.00117 0.00026
Ca10 -0.00018 0.00027 -0.00159
Ca11 -0.00644 0.00170 0.01351
Ca12 0.00090 0.00103 -0.00100

Cl8 moved by 0.00204 0.00226 -0.01469
O1 -0.00281 0.00088 0.00076
O2 0.00052 -0.00169 -0.00171
O3 0.00335 0.00195 -0.00483
O4 0.00196 0.00205 -0.00104
O5 -0.00287 0.00018 -0.00212
O6 -0.00084 -0.00049 -0.00084
O7 -0.00001 0.00400 -0.00032
O8 -0.00035 -0.00077 -0.00238
O9 0.00000 0.00010 -0.00114
O10 -0.00124 -0.00049 -0.00051
O11 0.00157 -0.00078 -0.00100
O12 -0.00265 0.00069 -0.00184
Al1 -0.00331 0.00111 0.00227
Al2 -0.00304 -0.00074 0.00160
Al3 -0.00019 -0.00068 0.00066
Al4 0.00157 -0.00124 0.00280
Al5 0.00146 -0.00239 -0.00176
Al6 0.00117 -0.00087 0.00442
Al7 0.00305 0.00011 0.00429
Al8 0.00107 0.00355 0.00260
Al9 0.00070 0.00081 0.00079
Al10 0.00175 -0.00256 0.00354
Al11 -0.00092 0.00013 -0.00030
Al12 0.00109 -0.00025 0.00335
S1 -0.00039 0.00105 -0.00132
S2 -0.00044 0.00027 -0.00066
S3 0.00006 -0.00031 -0.00068
S4 0.00142 -0.00069 0.00035
S5 -0.00099 -0.00011 -0.00191
S6 -0.00005 -0.00040 0.00008
S7 -0.00091 -0.00126 -0.00039
S8 0.00439 0.00427 -0.01198
S9 0.00073 -0.00032 -0.00142
S10 0.00023 -0.00303 -0.00118
S11 -0.00005 0.00002 -0.00079
S12 -0.00056 0.00108 0.00065
Cl1 0.00117 0.00003 -0.00154
Cl2 0.00186 -0.00024 0.00397
Cl3 -0.00229 0.00114 0.00130
Cl4 0.00000 0.00039 0.00346
Cl5 0.00024 0.00091 -0.00225
Cl6 0.00053 -0.00056 -0.00196
Cl7 -0.00167 0.00066 -0.00079
Cl8 -0.00710 -0.01173 0.04000
Cl9 0.00053 0.00028 -0.00055
Cl10 0.00020 0.00185 0.00126
Cl11 -0.00107 -0.00079 0.00026
Cl12 0.00154 0.00154 0.00006
Ca1 -0.00320 -0.00437 -0.00895
Ca2 -0.00073 -0.00100 0.00136
Ca3 0.00106 0.00021 -0.00219
Ca4 -0.00048 -0.00091 0.00127
Ca5 0.00088 -0.00262 -0.00136
Ca6 0.00324 0.00030 0.00312
Ca7 -0.00506 0.00975 -0.01233
Ca8 -0.00119 -0.00159 0.00141
Ca9 -0.00219 0.00069 -0.00429
Ca10 0.00039 0.00012 0.00156
Ca11 0.00855 0.00149 -0.01418
Ca12 0.00031 0.00131 0.00332

Cl9 moved by 0.01500 0.00000 0.00000
O1 -0.00309 0.00058 0.00145
O2 0.00005 -0.00058 0.00004
O3 0.00336 0.00251 -0.00406
O4 0.00235 0.00200 0.00010
O5 -0.00305 0.00016 -0.00107
O6 -0.00041 -0.00130 -0.00065
O7 -0.00174 0.00248 0.00284
O8 -0.00030 -0.00089 -0.00195
O9 0.00078 -0.00032 -0.00006
O10 -0.00106 -0.00025 0.00035
O11 0.00133 -0.00074 -0.00001
O12 -0.00214 0.00197 -0.00062
Al1 -0.00299 0.00062 0.00063
Al2 -0.00248 -0.00054 -0.00179
Al3 -0.00054 -0.00091 0.00009
Al4 0.00191 -0.00134 0.00137
Al5 0.00175 -0.00042 -0.00294
Al6 0.00128 -0.00089 0.00352
Al7 0.00401 -0.00187 -0.00010
Al8 0.00103 0.00335 0.00032
Al9 0.00042 0.00111 -0.00088
Al10 0.00143 -0.00367 0.00183
Al11 -0.00150 0.00035 -0.00093
Al12 0.00007 0.00026 0.00271
S1 0.00225 0.00137 0.00205
S2 -0.00009 -0.00031 -0.00014
S3 0.00261 -0.00154 0.00062
S4 0.00037 0.00018 -0.00045
S5 -0.00225 -0.00094 -0.00166
S6 0.00004 -0.00122 -0.00020
S7 -0.00070 -0.00232 0.00168
S8 -0.00051 -0.00106 0.00039
S9 0.00100 -0.00029 -0.00032
S10 0.00025 -0.00063 0.00051
S11 -0.00011 0.00245 -0.00507
S12 -0.00054 0.00045 0.00077
Cl1 0.00286 -0.00098 0.00037
Cl2 -0.00051 -0.00087 0.00203
Cl3 -0.00208 0.00101 0.00058
Cl4 0.00017 0.00008 0.00271
Cl5 0.01218 0.00207 -0.00211
Cl6 0.00136 -0.00002 -0.00244
Cl7 -0.00165 -0.00183 -0.00036
Cl8 0.00013 0.00000 -0.00254
Cl9 -0.03711 -0.00617 0.00082
Cl10 0.00124 -0.00093 -0.00026
Cl11 -0.00142 -0.00028 0.00077
Cl12 0.00129 0.00117 -0.00134
Ca1 -0.00007 0.00126 -0.00130
Ca2 0.00475 -0.00106 -0.00513
Ca3 -0.00034 0.00157 -0.00240
Ca4 -0.00181 -0.00068 0.00184
Ca5 0.00144 -0.00119 0.00065
Ca6 0.00295 0.00077 0.00250
Ca7 -0.00028 -0.00142 -0.00066
Ca8 0.00981 0.01181 0.00572
Ca9 -0.00221 0.00094 -0.00188
Ca10 -0.00131 -0.00048 0.00000
Ca11 0.00059 0.00168 -0.00010
Ca12 0.00725 -0.00425 0.00414

Cl9 moved by -0.01500 0.00000 0.00000
O1 -0.00270 0.00033 0.00151
O2 0.00006 -0.00071 -0.00021
O3 0.00325 0.00236 -0.00399
O4 0.00183 0.00176 -0.00057
O5 -0.00288 0.00017 -0.00129
O6 -0.00026 -0.00042 0.00067
O7 -0.00116 0.00257 0.00249
O8 -0.00015 -0.00039 -0.00162
O9 -0.00113 -0.00025 0.00013
O10 -0.00089 -0.00034 0.00032
O11 0.00111 -0.00061 0.00013
O12 -0.00128 0.00058 0.00089
Al1 -0.00279 0.00076 0.00052
Al2 -0.00218 -0.00028 0.00089
Al3 -0.00062 -0.00083 -0.00009
Al4 0.00137 -0.00090 0.00148
Al5 0.00101 -0.00055 -0.00312
Al6 0.00116 -0.00054 0.00265
Al7 0.00325 -0.00199 -0.00045
Al8 0.00104 0.00286 0.00127
Al9 0.00052 0.00101 -0.00101
Al10 0.00141 -0.00276 0.00192
Al11 -0.00083 0.00000 -0.00115
Al12 0.00118 0.00000 -0.00026
S1 -0.00293 0.00096 -0.00211
S2 -0.00007 -0.00036 -0.00010
S3 -0.00257 0.00096 -0.00025
S4 0.00039 0.00016 -0.00034
S5 0.00033 0.00090 -0.00048
S6 0.00008 -0.00115 -0.00005
S7 -0.00105 -0.00073 -0.00014
S8 -0.00049 -0.00106 0.00067
S9 0.00081 -0.00046 -0.00050
S10 0.00024 -0.00058 0.00067
S11 -0.00001 -0.00243 0.00584
S12 -0.00055 0.00052 0.00085
Cl1 0.00063 0.00020 0.00077
Cl2 -0.00061 -0.00115 0.00199
Cl3 -0.00229 0.00131 -0.00045
Cl4 -0.00002 -0.00007 0.00299
Cl5 -0.01137 0.00041 -0.00166
Cl6 -0.00016 -0.00162 -0.00106
Cl7 -0.00168 0.00312 -0.00075
Cl8 0.00009 0.00010 -0.00217
Cl9 0.03810 0.00673 -0.00150
Cl10 0.00132 -0.00084 -0.00003
Cl11 -0.00051 -0.00157 0.00115
Cl12 0.00121 0.00118 -0.00106
Ca1 -0.00036 0.00119 -0.00154
Ca2 -0.00670 -0.00094 0.00639
Ca3 0.00040 0.00227 -0.00322
Ca4 0.00077 -0.00130 0.00189
Ca5 0.00178 -0.00125 0.00075
Ca6 0.00352 0.00018 0.00205
Ca7 -0.00080 -0.00121 -0.00109
Ca8 -0.01195 -0.01517 -0.00456
Ca9 -0.00223 0.00092 -0.00215
Ca10 0.00151 0.00088 -0.00003
Ca11 0.00091 0.00170 -0.00021
Ca12 -0.00602 0.00635 -0.00167

Cl9 moved by -0.00318 0.01466 0.00000
O1 -0.00257 -0.00081 0.00262
O2 0.00004 -0.00031 -0.00046
O3 0.00343 0.00300 -0.00421
O4 0.00217 0.00013 -0.00038
O5 -0.00305 0.00130 -0.00138
O6 -0.00063 -0.00231 -0.00128
O7 -0.00132 0.00210 0.00207
O8 0.00041 0.00082 -0.00080
O9 0.00063 0.00037 -0.00177
O10 -0.00101 0.00024 0.00116
O11 0.00075 -0.00111 0.00152
O12 -0.00215 0.00224 -0.00082
Al1 -0.00296 -0.00011 0.00127
Al2 -0.00313 0.00063 0.00146
Al3 -0.00075 -0.00151 -0.00046
Al4 0.00187 0.00024 -0.00093
Al5 0.00176 0.00094 -0.00296
Al6 -0.00015 -0.00015 -0.00082
Al7 0.00388 -0.00202 0.00046
Al8 0.00103 0.00116 0.00176
Al9 0.00056 0.00026 -0.00163
Al10 0.00132 -0.00428 0.00227
Al11 -0.00128 0.00145 -0.00091
Al12 0.00124 0.00000 0.00434
S1 -0.00211 -0.00066 -0.00186
S2 -0.00008 -0.00046 -0.00047
S3 0.00087 -0.00043 0.00314
S4 0.00037 0.00035 -0.00014
S5 -0.00162 0.00262 0.00453
S6 0.00003 -0.00134 -0.00017
S7 -0.00125 0.00154 -0.00154
S8 -0.00050 -0.00125 0.00022
S9 0.00043 0.00092 -0.00061
S10 0.00023 -0.00035 0.00085
S11 0.00290 0.00016 -0.00734
S12 -0.00053 0.00034 0.00060
Cl1 -0.00004 0.00101 0.00136
Cl2 -0.00047 -0.00081 0.00257
Cl3 -0.00213 0.00085 -0.00118
Cl4 -0.00007 0.00077 0.00255
Cl5 -0.00077 -0.00035 -0.00209
Cl6 0.00153 0.00165 -0.00285
Cl7 -0.00525 0.00831 -0.00129
Cl8 0.00005 0.00002 -0.00199
Cl9 0.00148 -0.05466 0.00126
Cl10 0.00141 -0.00041 -0.00001
Cl11 0.00037 0.00327 0.00114
Cl12 0.00107 0.00103 -0.00173
Ca1 -0.00018 0.00054 -0.00184
Ca2 -0.00363 0.00703 0.00257
Ca3 -0.00022 -0.00077 -0.00417
Ca4 0.00110 -0.00109 0.00436
Ca5 0.00172 -0.00096 0.00129
Ca6 0.00454 -0.00363 0.00117
Ca7 -0.00078 -0.00046 -0.00051
Ca8 0.00726 0.01948 0.00735
Ca9 -0.00215 0.00068 -0.00191
Ca10 -0.00051 -0.00133 0.00122
Ca11 0.00072 0.00152 -0.00056
Ca12 -0.00386 0.01459 -0.00403

Cl9 moved by 0.00318 -0.01466 0.00000
O1 -0.00321 0.00171 0.00034
O2 0.00007 -0.00097 0.00030
O3 0.00318 0.00187 -0.00384
O4 0.00201 0.00363 -0.00009
O5 -0.00289 -0.00098 -0.00098
O6 -0.00004 0.00058 0.00131
O7 -0.00158 0.00296 0.00326
O8 -0.00085 -0.00211 -0.00276
O9 -0.00099 -0.00094 0.00184
O10 -0.00094 -0.00084 -0.00049
O11 0.00168 -0.00025 -0.00139
O12 -0.00127 0.00033 0.00109
Al1 -0.00282 0.00149 -0.00013
Al2 -0.00151 -0.00145 -0.00234
Al3 -0.00042 -0.00023 0.00046
Al4 0.00142 -0.00248 0.00380
Al5 0.00100 -0.00192 -0.00309
Al6 0.00257 -0.00126 0.00698
Al7 0.00338 -0.00184 -0.00102
Al8 0.00104 0.00506 -0.00020
Al9 0.00039 0.00187 -0.00026
Al10 0.00152 -0.00216 0.00146
Al11 -0.00105 -0.00110 -0.00118
Al12 0.00000 0.00026 -0.00188
S1 0.00144 0.00305 0.00178
S2 -0.00008 -0.00021 0.00023
S3 -0.00078 -0.00019 -0.00278
S4 0.00039 -0.00001 -0.00065
S5 -0.00031 -0.00266 -0.00662
S6 0.00009 -0.00103 -0.00008
S7 -0.00050 -0.00462 0.00312
S8 -0.00050 -0.00086 0.00084
S9 0.00138 -0.00168 -0.00021
S10 0.00026 -0.00086 0.00033
S11 -0.00308 -0.00009 0.00814
S12 -0.00056 0.00064 0.00102
Cl1 0.00356 -0.00179 -0.00023
Cl2 -0.00065 -0.00120 0.00144
Cl3 -0.00224 0.00147 0.00133
Cl4 0.00022 -0.00078 0.00315
Cl5 0.00145 0.00268 -0.00163
Cl6 -0.00034 -0.00331 -0.00064
Cl7 0.00183 -0.00682 0.00016
Cl8 0.00017 0.00009 -0.00272
Cl9 -0.00185 0.05599 -0.00245
Cl10 0.00115 -0.00136 -0.00027
Cl11 -0.00234 -0.00519 0.00078
Cl12 0.00143 0.00133 -0.00066
Ca1 -0.00025 0.00190 -0.00099
Ca2 0.00215 -0.00920 -0.00169
Ca3 0.00029 0.00462 -0.00143
Ca4 -0.00213 -0.00082 -0.00065
Ca5 0.00150 -0.00148 0.00009
Ca6 0.00193 0.00462 0.00336
Ca7 -0.00030 -0.00217 -0.00124
Ca8 -0.00885 -0.02253 -0.00597
Ca9 -0.00229 0.00119 -0.00212
Ca10 0.00071 0.00169 -0.00126
Ca11 0.00077 0.00186 0.00025
Ca12 0.00565 -0.01347 0.00710

Cl9 moved by -0.00204 -0.00226 0.01469
O1 -0.00272 0.00061 0.00222
O2 0.00011 -0.00065 0.00076
O3 0.00300 0.00212 -0.00325
O4 0.00207 0.00259 0.00067
O5 -0.00311 -0.00012 -0.00043
O6 -0.00004 0.00024 0.00193
O7 -0.00168 0.00255 0.00382
O8 0.00022 -0.00054 -0.00079
O9 -0.00163 -0.00119 0.00289
O10 -0.00091 -0.00013 0.00095
O11 0.00092 -0.00062 0.00098
O12 -0.00067 0.00014 0.00207
Al1 -0.00261 0.00144 -0.00148
Al2 -0.00126 -0.00106 -0.00226
Al3 -0.00058 -0.00073 -0.00134
Al4 0.00149 -0.00168 0.00081
Al5 0.00089 -0.00103 -0.00475
Al6 0.00094 -0.00057 0.00151
Al7 0.00320 -0.00188 -0.00226
Al8 0.00095 0.00288 -0.00022
Al9 0.00058 0.00108 -0.00229
Al10 0.00165 -0.00224 0.00104
Al11 -0.00090 -0.00036 -0.00294
Al12 -0.00029 -0.00046 -0.00344
S1 -0.00022 0.00074 0.00052
S2 -0.00005 -0.00019 0.00113
S3 -0.00103 0.00072 -0.00053
S4 0.00031 0.00023 0.00045
S5 -0.00102 0.00247 0.00037
S6 0.00017 -0.00114 0.00089
S7 -0.00083 -0.00205 0.00100
S8 -0.00058 -0.00095 0.00177
S9 0.00100 -0.00105 -0.00062
S10 0.00024 -0.00046 0.00144
S11 -0.00466 -0.00644 0.01391
S12 -0.00060 0.00031 0.00197
Cl1 0.00188 -0.00038 -0.00070
Cl2 -0.00046 -0.00074 0.00239
Cl3 -0.00158 0.00071 0.00221
Cl4 0.00015 -0.00027 0.00304
Cl5 -0.00237 0.00032 -0.00384
Cl6 0.00070 -0.00118 -0.00240
Cl7 -0.00059 -0.00210 -0.00198
Cl8 -0.00007 0.00039 -0.00170
Cl9 0.00789 0.01262 -0.04361
Cl10 0.00126 -0.00090 0.00008
Cl11 -0.00129 -0.00129 -0.00031
Cl12 0.00135 0.00104 -0.00050
Ca1 -0.00020 0.00083 -0.00235
Ca2 -0.00823 -0.00079 0.01398
Ca3 -0.00001 0.00187 -0.00221
Ca4 -0.00154 0.00079 0.00123
Ca5 0.00132 -0.00114 -0.00088
Ca6 0.00320 0.00072 0.00451
Ca7 -0.00022 -0.00146 -0.00303
Ca8 0.00197 0.00407 0.00827
Ca9 -0.00221 0.00110 -0.00284
Ca10 0.00092 0.00155 0.00213
Ca11 0.00085 0.00159 -0.00119
Ca12 0.00494 -0.00991 0.01317

Cl9 moved by 0.00204 0.00226 -0.01469
O1 -0.00306 0.00030 0.00073
O2 0.00000 -0.00064 -0.00094
O3 0.00361 0.00275 -0.00481
O4 0.00211 0.00118 -0.00116
O5 -0.00282 0.00045 -0.00194
O6 -0.00063 -0.00196 -0.00191
O7 -0.00122 0.00251 0.00150
O8 -0.00067 -0.00074 -0.00279
O9 0.00124 0.00062 -0.00280
O10 -0.00103 -0.00046 -0.00030
O11 0.00151 -0.00073 -0.00087
O12 -0.00274 0.00240 -0.00179
Al1 -0.00317 -0.00005 0.00264
Al2 -0.00338 0.00022 0.00140
Al3 -0.00059 -0.00100 0.00135
Al4 0.00179 -0.00057 0.00208
Al5 0.00186 0.00004 -0.00129
Al6 0.00149 -0.00085 0.00467
Al7 0.00404 -0.00198 0.00172
Al8 0.00113 0.00333 0.00181
Al9 0.00037 0.00105 0.00042
Al10 0.00118 -0.00419 0.00271
Al11 -0.00143 0.00070 0.00087
Al12 0.00150 0.00069 0.00587
S1 -0.00046 0.00162 -0.00061
S2 -0.00011 -0.00049 -0.00138
S3 0.00109 -0.00132 0.00088
S4 0.00045 0.00011 -0.00125
S5 -0.00091 -0.00248 -0.00248
S6 -0.00005 -0.00122 -0.00115
S7 -0.00092 -0.00099 0.00053
S8 -0.00041 -0.00116 -0.00072
S9 0.00080 0.00029 -0.00022
S10 0.00025 -0.00075 -0.00027
S11 0.00434 0.00624 -0.01274
S12 -0.00049 0.00067 -0.00036
Cl1 0.00162 -0.00038 0.00185
Cl2 -0.00067 -0.00128 0.00162
Cl3 -0.00282 0.00164 -0.00213
Cl4 0.00000 0.00028 0.00266
Cl5 0.00310 0.00204 0.00015
Cl6 0.00049 -0.00047 -0.00108
Cl7 -0.00277 0.00338 0.00090
Cl8 0.00029 -0.00029 -0.00301
Cl9 -0.00659 -0.01081 0.04316
Cl10 0.00130 -0.00086 -0.00036
Cl11 -0.00065 -0.00056 0.00224
Cl12 0.00115 0.00132 -0.00190
Ca1 -0.00023 0.00162 -0.00048
Ca2 0.00638 -0.00124 -0.01298
Ca3 0.00007 0.00198 -0.00343
Ca4 0.00052 -0.00275 0.00246
Ca5 0.00191 -0.00131 0.00229
Ca6 0.00327 0.00025 0.00004
Ca7 -0.00086 -0.00117 0.00131
Ca8 -0.00438 -0.00814 -0.00750
Ca9 -0.00223 0.00076 -0.00118
Ca10 -0.00070 -0.00117 -0.00214
Ca11 0.00064 0.00179 0.00088
Ca12 -0.00350 0.01181 -0.01076

Cl10 moved by 0.01500 0.00000 0.00000
O1 -0.00299 0.00059 0.00147
O2 -0.00004 -0.00076 0.00019
O3 0.00353 0.00233 -0.00380
O4 0.00230 0.00198 0.00004
O5 -0.00304 -0.00039 0.00035
O6 -0.00052 -0.00077 0.00027
O7 -0.00155 0.00228 0.00282
O8 -0.00033 -0.00064 -0.00141
O9 -0.00020 -0.00039 0.00029
O10 -0.00043 0.00006 0.00090
O11 0.00092 -0.00008 0.00068
O12 -0.00158 0.00113 0.00044
Al1 -0.00284 0.00087 0.00034
Al2 -0.00235 -0.00040 -0.00081
Al3 -0.00068 -0.00076 -0.00029
Al4 0.00156 -0.00139 0.00094
Al5 0.00170 -0.00024 -0.00276
Al6 0.00150 -0.00090 0.00260
Al7 0.00369 -0.00168 -0.00071
Al8 0.00144 0.00340 0.00002
Al9 -0.00023 -0.00010 -0.00303
Al10 0.00096 -0.00287 0.00111
Al11 -0.00123 -0.00006 -0.00143
Al12 0.00056 0.00020 0.00073
S1 -0.00029 0.00124 0.00020
S2 0.00004 -0.00038 -0.00014
S3 0.00007 -0.00034 0.00056
S4 0.00186 0.00076 -0.00016
S5 -0.00101 0.00003 -0.00086
S6 0.00088 -0.00186 -0.00085
S7 -0.00086 -0.00173 0.00127
S8 -0.00066 -0.00130 0.00070
S9 0.00102 -0.00046 0.00007
S10 -0.00135 -0.00079 0.00525
S11 -0.00014 0.00009 0.00074
S12 -0.00103 0.00039 0.00126
Cl1 0.00040 0.00003 0.00093
Cl2 0.00295 0.00163 0.00052
Cl3 -0.00191 0.00135 -0.00002
Cl4 0.01402 -0.00010 0.00200
Cl5 0.00046 0.00103 -0.00182
Cl6 0.00120 -0.00221 -0.00055
Cl7 -0.00132 0.00094 -0.00112
Cl8 0.00003 -0.00345 -0.00180
Cl9 0.00031 0.00075 0.00010
Cl10 -0.04928 -0.00210 -0.01362
Cl11 0.00094 -0.00034 0.00314
Cl12 0.00158 0.00032 -0.00144
Ca1 -0.00390 0.00166 -0.00232
Ca2 -0.00072 -0.00126 0.00027
Ca3 0.02514 0.01109 0.01584
Ca4 -0.00197 -0.00076 0.00220
Ca5 0.00119 -0.00106 0.00069
Ca6 0.00270 0.00086 0.00190
Ca7 -0.00071 -0.00053 -0.00098
Ca8 -0.00064 -0.00162 0.00012
Ca9 0.00749 -0.00450 -0.01293
Ca10 0.00035 0.00005 -0.00058
Ca11 0.00268 0.00043 0.00165
Ca12 0.00032 0.00076 0.00080

Cl10 moved by -0.01500 0.00000 0.00000
O1 -0.00279 0.00032 0.00149
O2 0.00015 -0.00052 -0.00036
O3 0.00309 0.00254 -0.00426
O4 0.00188 0.00179 -0.00050
O5 -0.00290 0.00072 -0.00270
O6 -0.00015 -0.00095 -0.00024
O7 -0.00134 0.00277 0.00250
O8 -0.00012 -0.00065 -0.00216
O9 -0.00017 -0.00018 -0.00021
O10 -0.00150 -0.00065 -0.00023
O11 0.00151 -0.00128 -0.00056
O12 -0.00184 0.00142 -0.00017
Al1 -0.00294 0.00051 0.00080
Al2 -0.00230 -0.00043 -0.00008
Al3 -0.00051 -0.00097 0.00030
Al4 0.00172 -0.00085 0.00193
Al5 0.00105 -0.00074 -0.00330
Al6 0.00093 -0.00052 0.00356
Al7 0.00356 -0.00218 0.00016
Al8 0.00065 0.00281 0.00156
Al9 0.00119 0.00221 0.00112
Al10 0.00187 -0.00355 0.00263
Al11 -0.00110 0.00041 -0.00066
Al12 0.00068 0.00006 0.00170
S1 -0.00039 0.00112 -0.00028
S2 -0.00020 -0.00028 -0.00010
S3 0.00000 -0.00026 -0.00020
S4 -0.00112 -0.00043 -0.00067
S5 -0.00092 -0.00005 -0.00125
S6 -0.00077 -0.00050 0.00061
S7 -0.00089 -0.00132 0.00028
S8 -0.00034 -0.00081 0.00035
S9 0.00079 -0.00029 -0.00090
S10 0.00188 -0.00042 -0.00399
S11 -0.00004 -0.00008 0.00007
S12 -0.00005 0.00059 0.00036
Cl1 0.00309 -0.00081 0.00019
Cl2 -0.00408 -0.00361 0.00349
Cl3 -0.00247 0.00098 0.00016
Cl4 -0.01391 0.00003 0.00372
Cl5 0.00025 0.00133 -0.00190
Cl6 -0.00002 0.00057 -0.00294
Cl7 -0.00204 0.00034 0.00002
Cl8 0.00023 0.00354 -0.00290
Cl9 0.00039 0.00050 0.00011
Cl10 0.05096 -0.00022 0.01270
Cl11 -0.00287 -0.00152 -0.00120
Cl12 0.00090 0.00203 -0.00097
Ca1 0.00309 0.00099 -0.00069
Ca2 -0.00054 -0.00095 0.00040
Ca3 -0.02397 -0.00668 -0.02027
Ca4 0.00094 -0.00116 0.00148
Ca5 0.00203 -0.00138 0.00071
Ca6 0.00377 0.00011 0.00265
Ca7 -0.00037 -0.00211 -0.00076
Ca8 -0.00172 -0.00236 0.00081
Ca9 -0.01180 0.00614 0.00843
Ca10 -0.00013 0.00033 0.00056
Ca11 -0.00115 0.00298 -0.00198
Ca12 0.00087 0.00158 0.00154

Cl10 moved by -0.00318 0.01466 0.00000
O1 -0.00291 0.00016 0.00197
O2 0.00008 -0.00050 -0.00013
O3 0.00316 0.00255 -0.00408
O4 0.00225 0.00191 0.00049
O5 -0.00285 0.00036 -0.00187
O6 -0.00051 -0.00037 0.00074
O7 -0.00144 0.00320 0.00284
O8 -0.00025 -0.00095 -0.00204
O9 -0.00015 0.00004 0.00006
O10 -0.00142 -0.00106 -0.00031
O11 0.00141 -0.00168 0.00002
O12 -0.00174 0.00150 0.00011
Al1 -0.00295 0.00052 0.00077
Al2 -0.00235 -0.00081 -0.00100
Al3 -0.00047 -0.00070 0.00035
Al4 0.00175 -0.00055 0.00138
Al5 0.00111 -0.00126 -0.00419
Al6 0.00113 -0.00018 0.00312
Al7 0.00358 -0.00226 0.00000
Al8 0.00079 0.00314 0.00086
Al9 0.00038 0.00231 0.00024
Al10 0.00160 -0.00348 0.00203
Al11 -0.00088 0.00089 -0.00271
Al12 0.00060 -0.00036 0.00084
S1 -0.00027 0.00144 0.00036
S2 -0.00002 0.00034 -0.00044
S3 0.00000 -0.00029 -0.00002
S4 -0.00060 -0.00111 -0.00124
S5 -0.00095 -0.00008 -0.00126
S6 -0.00105 -0.00002 0.00149
S7 -0.00091 -0.00172 0.00089
S8 -0.00049 -0.00023 0.00018
S9 0.00097 -0.00056 -0.00043
S10 0.00038 -0.00284 -0.00477
S11 -0.00012 0.00021 0.00069
S12 0.00002 0.00134 0.00245
Cl1 0.00205 0.00038 0.00296
Cl2 0.00134 -0.00018 0.00221
Cl3 -0.00240 0.00202 0.00028
Cl4 -0.00368 -0.00192 0.00264
Cl5 0.00038 0.00165 -0.00215
Cl6 -0.00004 -0.00102 -0.00281
Cl7 -0.00146 0.00076 -0.00141
Cl8 -0.00217 0.00789 -0.00446
Cl9 0.00031 0.00106 0.00015
Cl10 0.01107 -0.02296 -0.01155
Cl11 -0.00078 -0.00106 0.00144
Cl12 0.00006 0.00328 -0.00083
Ca1 -0.00051 0.00717 -0.00078
Ca2 -0.00059 -0.00152 0.00042
Ca3 0.00370 0.00788 0.00110
Ca4 -0.00033 -0.00179 0.00292
Ca5 0.00166 -0.00262 0.00019
Ca6 0.00329 0.00121 0.00284
Ca7 -0.00006 -0.00478 -0.00049
Ca8 -0.00122 -0.00264 0.00103
Ca9 -0.00717 0.00792 0.00561
Ca10 -0.00025 0.00033 -0.00081
Ca11 -0.00118 -0.00065 0.00371
Ca12 0.00108 0.00068 0.00040

Cl10 moved by 0.00318 -0.01466 0.00000
O1 -0.00287 0.00075 0.00097
O2 0.00003 -0.00079 -0.00005
O3 0.00345 0.00231 -0.00398
O4 0.00193 0.00185 -0.00097
O5 -0.00309 -0.00003 -0.00049
O6 -0.00016 -0.00136 -0.00072
O7 -0.00146 0.00185 0.00248
O8 -0.00020 -0.00033 -0.00153
O9 -0.00022 -0.00061 0.00001
O10 -0.00053 0.00048 0.00097
O11 0.00103 0.00033 0.00010
O12 -0.00168 0.00105 0.00016
Al1 -0.00284 0.00086 0.00038
Al2 -0.00230 -0.00001 0.00013
Al3 -0.00070 -0.00104 -0.00035
Al4 0.00153 -0.00170 0.00150
Al5 0.00165 0.00028 -0.00186
Al6 0.00129 -0.00124 0.00305
Al7 0.00367 -0.00160 -0.00054
Al8 0.00130 0.00307 0.00073
Al9 0.00057 -0.00021 -0.00214
Al10 0.00123 -0.00295 0.00172
Al11 -0.00145 -0.00054 0.00064
Al12 0.00063 0.00062 0.00161
S1 -0.00041 0.00092 -0.00044
S2 -0.00015 -0.00102 0.00020
S3 0.00007 -0.00031 0.00038
S4 0.00135 0.00145 0.00044
S5 -0.00098 0.00005 -0.00085
S6 0.00118 -0.00235 -0.00174
S7 -0.00085 -0.00133 0.00065
S8 -0.00050 -0.00188 0.00086
S9 0.00084 -0.00020 -0.00040
S10 0.00011 0.00161 0.00599
S11 -0.00006 -0.00020 0.00012
S12 -0.00111 -0.00036 -0.00084
Cl1 0.00146 -0.00115 -0.00181
Cl2 -0.00246 -0.00185 0.00182
Cl3 -0.00198 0.00031 -0.00014
Cl4 0.00386 0.00194 0.00307
Cl5 0.00033 0.00072 -0.00158
Cl6 0.00123 -0.00061 -0.00068
Cl7 -0.00190 0.00053 0.00031
Cl8 0.00233 -0.00758 -0.00029
Cl9 0.00039 0.00018 0.00005
Cl10 -0.00833 0.02108 0.01188
Cl11 -0.00119 -0.00081 0.00045
Cl12 0.00247 -0.00096 -0.00158
Ca1 -0.00016 -0.00459 -0.00219
Ca2 -0.00067 -0.00069 0.00026
Ca3 -0.00374 -0.00416 -0.00681
Ca4 -0.00071 -0.00018 0.00077
Ca5 0.00155 0.00017 0.00121
Ca6 0.00318 -0.00025 0.00172
Ca7 -0.00100 0.00216 -0.00123
Ca8 -0.00114 -0.00134 -0.00010
Ca9 0.00292 -0.00613 -0.01003
Ca10 0.00046 0.00006 0.00080
Ca11 0.00266 0.00405 -0.00401
Ca12 0.00013 0.00167 0.00194

Cl10 moved by -0.00204 -0.00226 0.01469
O1 -0.00291 0.00025 0.00304
O2 0.00009 -0.00084 0.00100
O3 0.00350 0.00133 -0.00231
O4 0.00249 0.00232 0.00146
O5 -0.00373 -0.00139 0.00283
O6 -0.00027 -0.00005 0.00143
O7 -0.00179 0.00295 0.00394
O8 0.00010 -0.00078 -0.00011
O9 -0.00025 -0.00055 0.00121
O10 0.00015 0.00093 0.00308
O11 0.00049 0.00019 0.00213
O12 -0.00140 0.00102 0.00124
Al1 -0.00304 0.00154 -0.00045
Al2 -0.00228 -0.00069 -0.00276
Al3 -0.00159 -0.00046 -0.00271
Al4 0.00171 -0.00169 -0.00149
Al5 0.00100 -0.00123 -0.00538
Al6 0.00141 -0.00078 0.00033
Al7 0.00363 -0.00171 -0.00145
Al8 0.00172 0.00403 -0.00206
Al9 0.00081 -0.00151 -0.00633
Al10 0.00073 -0.00233 -0.00105
Al11 -0.00127 -0.00045 -0.00314
Al12 0.00046 -0.00005 -0.00092
S1 -0.00016 0.00154 0.00145
S2 -0.00016 -0.00053 -0.00029
S3 0.00001 -0.00043 0.00183
S4 -0.00028 -0.00044 0.00031
S5 -0.00088 0.00001 0.00058
S6 -0.00166 0.00075 0.00183
S7 -0.00088 -0.00210 0.00266
S8 -0.00040 -0.00135 0.00051
S9 0.00120 -0.00063 0.00135
S10 0.00281 -0.00243 0.01597
S11 -0.00018 0.00022 0.00178
S12 0.00024 0.00203 0.00154
Cl1 0.00135 0.00222 0.00477
Cl2 -0.00071 -0.00055 -0.00123
Cl3 -0.00193 0.00075 -0.00114
Cl4 -0.00067 -0.00010 -0.00031
Cl5 0.00038 0.00093 -0.00179
Cl6 0.00190 -0.00263 -0.00015
Cl7 -0.00236 -0.00044 0.00062
Cl8 0.00068 -0.00130 -0.00362
Cl9 0.00025 0.00064 0.00032
Cl10 -0.00508 -0.01170 -0.05618
Cl11 0.00037 -0.00029 0.00320
Cl12 0.00080 0.00110 -0.00263
Ca1 0.00015 -0.00001 0.00543
Ca2 -0.00060 -0.00107 -0.00060
Ca3 0.01053 0.00595 0.01007
Ca4 -0.00034 0.00065 0.00397
Ca5 0.00151 -0.00183 0.00225
Ca6 0.00314 0.00070 0.00004
Ca7 -0.00052 -0.00148 0.00051
Ca8 -0.00108 -0.00096 -0.00111
Ca9 -0.01036 0.00653 0.01941
Ca10 -0.00032 0.00020 -0.00246
Ca11 0.00232 0.00593 0.00043
Ca12 0.00116 0.00012 -0.00089

Cl10 moved by 0.00204 0.00226 -0.01469
O1 -0.00287 0.00066 -0.00008
O2 0.00002 -0.00044 -0.00116
O3 0.00310 0.00355 -0.00574
O4 0.00169 0.00144 -0.00193
O5 -0.00219 0.00173 -0.00522
O6 -0.00040 -0.00167 -0.00139
O7 -0.00111 0.00210 0.00139
O8 -0.00054 -0.00050 -0.00345
O9 -0.00012 -0.00002 -0.00113
O10 -0.00212 -0.00153 -0.00243
O11 0.00194 -0.00155 -0.00200
O12 -0.00201 0.00154 -0.00097
Al1 -0.00274 -0.00017 0.00158
Al2 -0.00237 -0.00013 0.00187
Al3 0.00044 -0.00128 0.00270
Al4 0.00156 -0.00055 0.00436
Al5 0.00177 0.00026 -0.00068
Al6 0.00101 -0.00064 0.00583
Al7 0.00362 -0.00215 0.00088
Al8 0.00035 0.00217 0.00364
Al9 0.00011 0.00367 0.00444
Al10 0.00211 -0.00412 0.00480
Al11 -0.00106 0.00081 0.00105
Al12 0.00078 0.00031 0.00334
S1 -0.00052 0.00083 -0.00153
S2 0.00000 -0.00014 0.00007
S3 0.00005 -0.00017 -0.00147
S4 0.00105 0.00079 -0.00109
S5 -0.00106 -0.00004 -0.00269
S6 0.00181 -0.00313 -0.00210
S7 -0.00088 -0.00094 -0.00112
S8 -0.00060 -0.00077 0.00056
S9 0.00061 -0.00012 -0.00218
S10 -0.00241 0.00131 -0.01519
S11 0.00000 -0.00021 -0.00097
S12 -0.00133 -0.00106 0.00010
Cl1 0.00216 -0.00294 -0.00358
Cl2 -0.00043 -0.00147 0.00524
Cl3 -0.00244 0.00158 0.00128
Cl4 0.00081 0.00012 0.00599
Cl5 0.00033 0.00144 -0.00195
Cl6 -0.00068 0.00098 -0.00334
Cl7 -0.00102 0.00170 -0.00171
Cl8 -0.00045 0.00136 -0.00107
Cl9 0.00045 0.00061 -0.00012
Cl10 0.00670 0.01027 0.05723
Cl11 -0.00232 -0.00157 -0.00128
Cl12 0.00169 0.00126 0.00024
Ca1 -0.00072 0.00251 -0.00834
Ca2 -0.00066 -0.00114 0.00127
Ca3 -0.01002 -0.00192 -0.01547
Ca4 -0.00070 -0.00261 -0.00023
Ca5 0.00171 -0.00061 -0.00087
Ca6 0.00333 0.00026 0.00451
Ca7 -0.00057 -0.00114 -0.00227
Ca8 -0.00127 -0.00301 0.00204
Ca9 0.00663 -0.00533 -0.02454
Ca10 0.00053 0.00018 0.00243
Ca11 -0.00082 -0.00255 -0.00078
Ca12 0.00005 0.00222 0.00322

Cl11 moved by 0.01500 0.00000 0.00000
O1 -0.00280 0.00037 0.00183
O2 0.00024 -0.00028 0.00123
O3 0.00346 0.00219 -0.00427
O4 0.00216 0.00220 0.00027
O5 -0.00375 -0.00018 -0.00056
O6 -0.00025 -0.00072 0.00036
O7 -0.00161 0.00266 0.00309
O8 0.00024 -0.00107 -0.00097
O9 -0.00013 -0.00057 0.00064
O10 -0.00096 -0.00008 0.00059
O11 0.00106 -0.00067 0.00048
O12 -0.00194 0.00120 0.00049
Al1 -0.00333 0.00087 -0.00014
Al2 -0.00204 -0.00051 -0.00147
Al3 -0.00090 -0.00099 -0.00065
Al4 0.00157 -0.00142 0.00109
Al5 0.00138 -0.00062 -0.00359
Al6 0.00122 -0.00054 0.00246
Al7 0.00389 -0.00218 -0.00109
Al8 0.00157 0.00414 -0.00157
Al9 0.00063 0.00106 -0.00165
Al10 0.00263 -0.00263 0.00183
Al11 -0.00121 0.00013 -0.00167
Al12 0.00041 0.00018 0.00048
S1 0.00202 0.00117 0.00126
S2 -0.00003 -0.00037 0.00031
S3 -0.00032 -0.00033 0.00015
S4 0.00037 0.00020 0.00013
S5 -0.00068 -0.00040 -0.00086
S6 0.00003 -0.00106 0.00023
S7 0.00191 -0.00281 0.00497
S8 -0.00054 -0.00106 0.00090
S9 -0.00030 0.00057 -0.00329
S10 0.00023 -0.00057 0.00115
S11 -0.00151 -0.00013 0.00051
S12 -0.00051 0.00052 0.00114
Cl1 0.01562 -0.00297 -0.00036
Cl2 -0.00110 -0.00174 0.00343
Cl3 -0.00228 0.00119 0.00005
Cl4 -0.00069 0.00032 0.00313
Cl5 0.00012 0.00163 -0.00226
Cl6 0.00246 0.00754 -0.00084
Cl7 -0.00138 -0.00051 -0.00113
Cl8 0.00016 -0.00013 -0.00228
Cl9 -0.00011 0.00191 -0.00009
Cl10 0.00318 -0.00026 0.00159
Cl11 -0.05288 -0.02498 -0.02081
Cl12 0.00124 0.00132 -0.00103
Ca1 -0.00011 0.00145 -0.00163
Ca2 -0.00014 -0.00108 0.00081
Ca3 0.01173 0.00506 0.00716
Ca4 0.00080 -0.00144 0.00199
Ca5 0.00163 -0.00126 0.00048
Ca6 0.00674 0.00353 0.00123
Ca7 -0.00056 -0.00128 -0.00108
Ca8 -0.00255 -0.00310 0.00136
Ca9 -0.00202 0.00062 -0.00271
Ca10 0.00440 0.00039 -0.00040
Ca11 0.00050 0.00194 -0.00082
Ca12 0.01308 0.01358 0.01036

Cl11 moved by -0.01500 0.00000 0.00000
O1 -0.00298 0.00054 0.00113
O2 -0.00013 -0.00101 -0.00139
O3 0.00316 0.00267 -0.00380
O4 0.00203 0.00157 -0.00074
O5 -0.00219 0.00050 -0.00180
O6 -0.00042 -0.00101 -0.00034
O7 -0.00129 0.00240 0.00224
O8 -0.00067 -0.00022 -0.00260
O9 -0.00023 -0.00001 -0.00056
O10 -0.00099 -0.00051 0.00007
O11 0.00138 -0.00068 -0.00036
O12 -0.00148 0.00135 -0.00022
Al1 -0.00246 0.00051 0.00128
Al2 -0.00261 -0.00031 0.00056
Al3 -0.00027 -0.00075 0.00066
Al4 0.00171 -0.00084 0.00178
Al5 0.00138 -0.00036 -0.00246
Al6 0.00121 -0.00088 0.00370
Al7 0.00337 -0.00168 0.00053
Al8 0.00050 0.00208 0.00313
Al9 0.00032 0.00107 -0.00023
Al10 0.00023 -0.00380 0.00193
Al11 -0.00113 0.00022 -0.00041
Al12 0.00082 0.00007 0.00196
S1 -0.00268 0.00121 -0.00131
S2 -0.00013 -0.00030 -0.00054
S3 0.00039 -0.00027 0.00021
S4 0.00039 0.00014 -0.00093
S5 -0.00126 0.00038 -0.00126
S6 0.00009 -0.00130 -0.00049
S7 -0.00365 -0.00027 -0.00337
S8 -0.00046 -0.00106 0.00016
S9 0.00214 -0.00132 0.00240
S10 0.00026 -0.00064 0.00003
S11 0.00134 0.00012 0.00026
S12 -0.00058 0.00045 0.00048
Cl1 -0.01224 0.00227 0.00147
Cl2 -0.00001 -0.00028 0.00060
Cl3 -0.00210 0.00114 0.00008
Cl4 0.00085 -0.00032 0.00259
Cl5 0.00059 0.00074 -0.00147
Cl6 -0.00123 -0.00925 -0.00267
Cl7 -0.00198 0.00179 0.00002
Cl8 0.00007 0.00023 -0.00243
Cl9 0.00080 -0.00067 0.00029
Cl10 -0.00063 -0.00151 -0.00188
Cl11 0.05137 0.02253 0.02254
Cl12 0.00126 0.00103 -0.00137
Ca1 -0.00031 0.00100 -0.00121
Ca2 -0.00113 -0.00113 -0.00014
Ca3 -0.01220 -0.00143 -0.01352
Ca4 -0.00183 -0.00053 0.00171
Ca5 0.00159 -0.00118 0.00091
Ca6 -0.00020 -0.00263 0.00337
Ca7 -0.00051 -0.00135 -0.00066
Ca8 0.00019 -0.00088 -0.00043
Ca9 -0.00243 0.00124 -0.00132
Ca10 -0.00472 0.00016 0.00080
Ca11 0.00099 0.00143 0.00051
Ca12 -0.01128 -0.01049 -0.00751

Cl11 moved by -0.00318 0.01466 0.00000
O1 -0.00292 0.00118 0.00122
O2 0.00008 -0.00119 -0.00049
O3 0.00338 0.00201 -0.00489
O4 0.00199 0.00289 0.00029
O5 -0.00313 0.00006 -0.00133
O6 -0.00008 0.00007 0.00169
O7 -0.00155 0.00245 0.00336
O8 -0.00014 -0.00044 -0.00200
O9 -0.00061 -0.00124 0.00121
O10 -0.00101 -0.00005 0.00016
O11 0.00129 -0.00025 -0.00010
O12 -0.00154 0.00002 0.00059
Al1 -0.00283 0.00177 0.00040
Al2 -0.00185 -0.00046 -0.00230
Al3 -0.00063 -0.00110 0.00033
Al4 0.00169 -0.00211 0.00206
Al5 0.00088 -0.00130 -0.00365
Al6 0.00125 -0.00111 0.00367
Al7 0.00338 -0.00131 -0.00066
Al8 0.00058 0.00301 0.00123
Al9 0.00055 0.00085 -0.00082
Al10 0.00247 -0.00209 0.00276
Al11 -0.00097 -0.00060 -0.00171
Al12 0.00071 0.00193 -0.00209
S1 0.00038 0.00227 0.00171
S2 -0.00007 -0.00040 -0.00007
S3 0.00032 0.00090 -0.00070
S4 0.00045 0.00007 -0.00044
S5 -0.00154 0.00126 -0.00173
S6 0.00009 -0.00098 0.00021
S7 -0.00231 -0.00300 -0.00028
S8 -0.00050 -0.00105 0.00071
S9 0.00204 -0.00159 -0.00389
S10 0.00022 -0.00067 0.00062
S11 -0.00091 0.00188 0.00626
S12 -0.00054 0.00061 0.00117
Cl1 -0.00175 -0.00169 -0.00025
Cl2 -0.00093 -0.00148 0.00074
Cl3 -0.00242 0.00154 0.00034
Cl4 0.00020 -0.00002 0.00413
Cl5 0.00014 0.00248 -0.00235
Cl6 0.00729 0.01025 0.00044
Cl7 -0.00257 0.00285 -0.00031
Cl8 0.00010 -0.00006 -0.00253
Cl9 0.00109 0.00474 0.00054
Cl10 0.00146 -0.00101 0.00022
Cl11 -0.01330 -0.03689 -0.01105
Cl12 0.00140 0.00153 -0.00079
Ca1 -0.00027 0.00218 -0.00162
Ca2 0.00028 -0.00403 0.00043
Ca3 0.00017 0.00625 -0.00152
Ca4 -0.00005 -0.00319 0.00044
Ca5 0.00169 -0.00142 0.00039
Ca6 0.00396 0.00048 0.00446
Ca7 -0.00059 -0.00169 -0.00100
Ca8 -0.00210 -0.00522 0.00149
Ca9 -0.00238 0.00081 -0.00260
Ca10 -0.00086 0.00618 0.00028
Ca11 0.00090 0.00192 0.00017
Ca12 0.00987 0.01323 0.00747

Cl11 moved by 0.00318 -0.01466 0.00000
O1 -0.00287 -0.00027 0.00175
O2 0.00002 -0.00009 0.00032
O3 0.00323 0.00286 -0.00316
O4 0.00219 0.00087 -0.00075
O5 -0.00280 0.00027 -0.00103
O6 -0.00059 -0.00179 -0.00165
O7 -0.00135 0.00260 0.00197
O8 -0.00030 -0.00083 -0.00156
O9 0.00024 0.00067 -0.00113
O10 -0.00093 -0.00053 0.00051
O11 0.00114 -0.00111 0.00023
O12 -0.00188 0.00253 -0.00031
Al1 -0.00295 -0.00038 0.00074
Al2 -0.00279 -0.00036 0.00141
Al3 -0.00054 -0.00064 -0.00033
Al4 0.00158 -0.00014 0.00079
Al5 0.00187 0.00032 -0.00242
Al6 0.00118 -0.00032 0.00246
Al7 0.00387 -0.00254 0.00010
Al8 0.00150 0.00319 0.00034
Al9 0.00039 0.00127 -0.00107
Al10 0.00037 -0.00433 0.00099
Al11 -0.00136 0.00095 -0.00038
Al12 0.00053 -0.00166 0.00452
S1 -0.00106 0.00009 -0.00179
S2 -0.00009 -0.00028 -0.00017
S3 -0.00026 -0.00151 0.00107
S4 0.00031 0.00027 -0.00035
S5 -0.00038 -0.00130 -0.00036
S6 0.00003 -0.00138 -0.00045
S7 0.00056 -0.00003 0.00182
S8 -0.00050 -0.00107 0.00035
S9 -0.00024 0.00086 0.00304
S10 0.00027 -0.00054 0.00057
S11 0.00073 -0.00186 -0.00538
S12 -0.00055 0.00036 0.00046
Cl1 0.00524 0.00089 0.00137
Cl2 -0.00019 -0.00055 0.00329
Cl3 -0.00196 0.00079 -0.00021
Cl4 -0.00006 0.00003 0.00157
Cl5 0.00057 -0.00012 -0.00137
Cl6 -0.00630 -0.01213 -0.00400
Cl7 -0.00078 -0.00160 -0.00081
Cl8 0.00013 0.00016 -0.00217
Cl9 -0.00036 -0.00344 -0.00033
Cl10 0.00112 -0.00075 -0.00048
Cl11 0.01104 0.03543 0.01230
Cl12 0.00110 0.00082 -0.00161
Ca1 -0.00015 0.00026 -0.00123
Ca2 -0.00153 0.00183 0.00024
Ca3 -0.00003 -0.00240 -0.00404
Ca4 -0.00098 0.00124 0.00329
Ca5 0.00153 -0.00102 0.00101
Ca6 0.00263 0.00012 0.00034
Ca7 -0.00049 -0.00093 -0.00074
Ca8 -0.00027 0.00125 -0.00057
Ca9 -0.00206 0.00105 -0.00144
Ca10 0.00096 -0.00578 -0.00017
Ca11 0.00059 0.00146 -0.00049
Ca12 -0.00829 -0.01075 -0.00488

Cl11 moved by -0.00204 -0.00226 0.01469
O1 -0.00290 0.00029 0.00233
O2 0.00005 0.00002 0.00177
O3 0.00248 0.00257 -0.00063
O4 0.00216 0.00226 0.00072
O5 -0.00247 -0.00078 0.00074
O6 -0.00009 -0.00002 0.00185
O7 -0.00165 0.00275 0.00379
O8 -0.00030 -0.00163 -0.00022
O9 -0.00067 -0.00023 0.00149
O10 -0.00080 -0.00065 0.00168
O11 0.00096 -0.00079 0.00104
O12 -0.00093 0.00190 0.00189
Al1 -0.00247 0.00003 -0.00221
Al2 -0.00178 -0.00086 -0.00189
Al3 -0.00002 0.00011 -0.00335
Al4 0.00162 -0.00097 0.00054
Al5 0.00100 -0.00091 -0.00481
Al6 0.00152 -0.00025 0.00222
Al7 0.00340 -0.00246 -0.00263
Al8 0.00178 0.00384 -0.00193
Al9 0.00028 0.00155 -0.00350
Al10 -0.00078 -0.00424 -0.00251
Al11 -0.00101 -0.00011 -0.00292
Al12 0.00060 0.00007 -0.00165
S1 -0.00066 0.00219 0.00024
S2 -0.00014 -0.00028 0.00142
S3 -0.00025 -0.00075 -0.00027
S4 0.00018 0.00016 0.00162
S5 -0.00048 -0.00062 -0.00136
S6 0.00005 -0.00089 0.00099
S7 0.00006 -0.00237 0.00303
S8 -0.00055 -0.00111 0.00188
S9 -0.00068 -0.00356 0.00945
S10 0.00025 -0.00042 0.00238
S11 -0.00050 0.00330 0.00400
S12 -0.00049 0.00052 0.00187
Cl1 0.00244 -0.00132 -0.00316
Cl2 0.00036 -0.00233 0.00625
Cl3 -0.00225 0.00117 0.00033
Cl4 -0.00006 0.00171 0.00469
Cl5 0.00035 0.00142 -0.00277
Cl6 0.00080 0.00044 -0.00466
Cl7 -0.00181 0.00080 -0.00191
Cl8 -0.00001 -0.00047 -0.00174
Cl9 0.00013 -0.00009 -0.00121
Cl10 0.00305 -0.00002 0.00219
Cl11 -0.01105 -0.00752 -0.04337
Cl12 0.00141 0.00156 -0.00085
Ca1 0.00051 0.00140 -0.00441
Ca2 -0.00055 -0.00173 0.00236
Ca3 0.00680 0.00332 0.00808
Ca4 -0.00042 -0.00242 0.00280
Ca5 0.00159 -0.00132 -0.00017
Ca6 0.00238 0.00193 0.00758
Ca7 -0.00060 -0.00093 -0.00195
Ca8 -0.00123 -0.00222 0.00246
Ca9 -0.00222 0.00027 -0.00388
Ca10 -0.00218 -0.00020 0.00959
Ca11 0.00014 0.00210 -0.00241
Ca12 0.00567 0.00681 0.00909

Cl11 moved by 0.00204 0.00226 -0.01469
O1 -0.00288 0.00062 0.00061
O2 0.00005 -0.00130 -0.00195
O3 0.00413 0.00231 -0.00742
O4 0.00202 0.00150 -0.00120
O5 -0.00346 0.00111 -0.00311
O6 -0.00058 -0.00171 -0.00183
O7 -0.00125 0.00230 0.00153
O8 -0.00016 0.00035 -0.00336
O9 0.00030 -0.00033 -0.00143
O10 -0.00115 0.00005 -0.00102
O11 0.00147 -0.00056 -0.00092
O12 -0.00249 0.00066 -0.00163
Al1 -0.00331 0.00134 0.00337
Al2 -0.00287 0.00003 0.00103
Al3 -0.00115 -0.00184 0.00336
Al4 0.00166 -0.00126 0.00235
Al5 0.00176 -0.00006 -0.00123
Al6 0.00091 -0.00116 0.00395
Al7 0.00386 -0.00140 0.00209
Al8 0.00030 0.00236 0.00353
Al9 0.00066 0.00058 0.00163
Al10 0.00359 -0.00222 0.00626
Al11 -0.00132 0.00047 0.00085
Al12 0.00063 0.00018 0.00410
S1 -0.00004 0.00016 -0.00034
S2 -0.00002 -0.00039 -0.00167
S3 0.00032 0.00015 0.00062
S4 0.00058 0.00018 -0.00243
S5 -0.00145 0.00059 -0.00076
S6 0.00008 -0.00148 -0.00125
S7 -0.00180 -0.00067 -0.00149
S8 -0.00045 -0.00100 -0.00083
S9 0.00240 0.00270 -0.01007
S10 0.00024 -0.00080 -0.00121
S11 0.00033 -0.00324 -0.00318
S12 -0.00059 0.00046 -0.00025
Cl1 0.00109 0.00055 0.00432
Cl2 -0.00152 0.00034 -0.00232
Cl3 -0.00213 0.00116 -0.00019
Cl4 0.00020 -0.00173 0.00098
Cl5 0.00036 0.00095 -0.00096
Cl6 0.00043 -0.00202 0.00119
Cl7 -0.00155 0.00049 0.00081
Cl8 0.00023 0.00057 -0.00296
Cl9 0.00057 0.00132 0.00142
Cl10 -0.00050 -0.00176 -0.00249
Cl11 0.01001 0.00592 0.04507
Cl12 0.00109 0.00079 -0.00155
Ca1 -0.00095 0.00104 0.00159
Ca2 -0.00071 -0.00047 -0.00168
Ca3 -0.00722 0.00034 -0.01411
Ca4 -0.00061 0.00048 0.00088
Ca5 0.00163 -0.00113 0.00157
Ca6 0.00415 -0.00120 -0.00288
Ca7 -0.00047 -0.00170 0.00021
Ca8 -0.00113 -0.00176 -0.00152
Ca9 -0.00222 0.00160 -0.00014
Ca10 0.00195 0.00071 -0.00926
Ca11 0.00137 0.00127 0.00212
Ca12 -0.00443 -0.00444 -0.00683

Cl12 moved by 0.01500 0.00000 0.00000
O1 -0.00283 0.00037 0.00125
O2 0.00016 -0.00029 0.00068
O3 0.00324 0.00253 -0.00372
O4 0.00268 0.00181 0.00107
O5 -0.00300 0.00009 -0.00078
O6 -0.00086 -0.00080 0.00058
O7 -0.00148 0.00225 0.00301
O8 -0.00019 -0.00053 -0.00150
O9 -0.00024 -0.00029 0.00057
O10 -0.00071 -0.00026 0.00074
O11 0.00063 -0.00103 0.00085
O12 -0.00162 0.00136 0.00043
Al1 -0.00247 0.00037 -0.00033
Al2 -0.00255 -0.00060 -0.00122
Al3 -0.00082 -0.00104 -0.00031
Al4 0.00122 -0.00083 0.00068
Al5 0.00180 0.00039 -0.00303
Al6 0.00151 -0.00078 0.00240
Al7 0.00329 -0.00185 -0.00112
Al8 0.00105 0.00291 0.00016
Al9 0.00045 0.00136 -0.00166
Al10 0.00135 -0.00327 0.00131
Al11 0.00017 0.00047 -0.00347
Al12 0.00070 -0.00001 0.00049
S1 -0.00028 0.00116 0.00040
S2 0.00237 -0.00007 0.00125
S3 0.00007 -0.00035 0.00073
S4 0.00006 0.00021 -0.00047
S5 -0.00098 -0.00001 -0.00051
S6 -0.00100 -0.00064 -0.00251
S7 -0.00083 -0.00149 0.00112
S8 -0.00168 -0.00132 0.00072
S9 0.00089 -0.00031 -0.00007
S10 0.00053 -0.00099 0.00077
S11 -0.00009 -0.00003 0.00077
S12 0.00245 -0.00004 0.00509
Cl1 0.00166 -0.00036 0.00057
Cl2 -0.00081 -0.00056 0.00160
Cl3 0.01184 -0.00173 -0.00075
Cl4 0.00192 0.00861 0.00399
Cl5 -0.00024 0.00045 -0.00051
Cl6 -0.00015 -0.00052 -0.00148
Cl7 0.00027 0.00130 0.00123
Cl8 -0.00033 0.00132 -0.00252
Cl9 0.00039 0.00045 0.00018
Cl10 0.00162 -0.00204 -0.00073
Cl11 -0.00098 -0.00078 0.00114
Cl12 -0.05375 -0.02358 -0.02464
Ca1 -0.00159 0.00011 -0.00050
Ca2 -0.00086 -0.00084 -0.00032
Ca3 0.00138 0.00149 -0.00270
Ca4 0.01257 0.00246 0.01364
Ca5 0.00680 -0.00139 -0.00068
Ca6 0.00345 0.00017 0.00158
Ca7 0.01231 0.01145 0.00856
Ca8 -0.00113 -0.00176 0.00026
Ca9 0.00071 0.00425 -0.00333
Ca10 0.00014 0.00015 -0.00023
Ca11 0.00119 0.00173 0.00032
Ca12 0.00056 0.00121 0.00095

Cl12 moved by -0.01500 0.00000 0.00000
O1 -0.00295 0.00054 0.00173
O2 -0.00006 -0.00100 -0.00086
O3 0.00337 0.00233 -0.00434
O4 0.00149 0.00196 -0.00155
O5 -0.00293 0.00024 -0.00158
O6 0.00020 -0.00092 -0.00055
O7 -0.00142 0.00281 0.00232
O8 -0.00025 -0.00076 -0.00207
O9 -0.00012 -0.00028 -0.00050
O10 -0.00125 -0.00033 -0.00007
O11 0.00181 -0.00031 -0.00073
O12 -0.00180 0.00120 -0.00016
Al1 -0.00331 0.00102 0.00150
Al2 -0.00209 -0.00022 0.00034
Al3 -0.00035 -0.00069 0.00031
Al4 0.00206 -0.00141 0.00219
Al5 0.00093 -0.00139 -0.00304
Al6 0.00091 -0.00063 0.00376
Al7 0.00398 -0.00200 0.00056
Al8 0.00103 0.00330 0.00143
Al9 0.00049 0.00076 -0.00023
Al10 0.00148 -0.00316 0.00243
Al11 -0.00251 -0.00012 0.00142
Al12 0.00053 0.00027 0.00194
S1 -0.00040 0.00120 -0.00048
S2 -0.00255 -0.00063 -0.00152
S3 0.00000 -0.00025 -0.00037
S4 0.00069 0.00012 -0.00033
S5 -0.00096 -0.00002 -0.00160
S6 0.00109 -0.00173 0.00232
S7 -0.00092 -0.00156 0.00042
S8 0.00067 -0.00077 0.00037
S9 0.00091 -0.00045 -0.00076
S10 -0.00004 -0.00023 0.00041
S11 -0.00008 0.00004 0.00005
S12 -0.00356 0.00104 -0.00354
Cl1 0.00184 -0.00042 0.00057
Cl2 -0.00031 -0.00146 0.00242
Cl3 -0.01608 0.00398 0.00092
Cl4 -0.00180 -0.00854 0.00174
Cl5 0.00093 0.00192 -0.00323
Cl6 0.00134 -0.00113 -0.00202
Cl7 -0.00361 -0.00001 -0.00233
Cl8 0.00057 -0.00122 -0.00218
Cl9 0.00031 0.00080 0.00002
Cl10 0.00094 0.00027 0.00045
Cl11 -0.00097 -0.00108 0.00078
Cl12 0.05581 0.02657 0.02244
Ca1 0.00116 0.00235 -0.00234
Ca2 -0.00040 -0.00137 0.00100
Ca3 -0.00132 0.00237 -0.00292
Ca4 -0.01306 -0.00420 -0.00916
Ca5 -0.00304 -0.00121 0.00163
Ca6 0.00303 0.00079 0.00297
Ca7 -0.01401 -0.01486 -0.01085
Ca8 -0.00124 -0.00221 0.00067
Ca9 -0.00521 -0.00233 -0.00075
Ca10 0.00007 0.00023 0.00021
Ca11 0.00031 0.00166 -0.00063
Ca12 0.00064 0.00114 0.00139

Cl12 moved by -0.00318 0.01466 0.00000
O1 -0.00303 0.00053 0.00068
O2 -0.00038 0.00028 0.00127
O3 0.00325 0.00344 -0.00385
O4 0.00211 0.00151 -0.00064
O5 -0.00288 0.00067 -0.00130
O6 -0.00025 -0.00165 -0.00013
O7 -0.00182 0.00117 0.00333
O8 -0.00030 -0.00026 -0.00192
O9 -0.00025 -0.00075 0.00063
O10 -0.00090 -0.00011 0.00011
O11 0.00117 -0.00070 -0.00001
O12 -0.00101 0.00152 0.00167
Al1 -0.00242 0.00003 -0.00108
Al2 -0.00214 0.00032 -0.00069
Al3 -0.00072 -0.00150 0.00066
Al4 0.00143 -0.00120 0.00176
Al5 0.00203 0.00157 -0.00240
Al6 0.00136 -0.00095 0.00322
Al7 0.00455 -0.00138 -0.00352
Al8 0.00097 0.00228 0.00024
Al9 0.00039 0.00093 -0.00043
Al10 0.00120 -0.00405 0.00133
Al11 -0.00164 0.00035 -0.00058
Al12 0.00043 0.00088 0.00064
S1 -0.00034 0.00116 0.00004
S2 0.00070 0.00095 0.00167
S3 0.00009 -0.00040 0.00012
S4 0.00067 0.00123 -0.00121
S5 -0.00101 -0.00007 -0.00104
S6 0.00137 -0.00300 -0.00376
S7 -0.00082 -0.00140 0.00112
S8 -0.00188 0.00092 0.00580
S9 0.00094 -0.00023 -0.00006
S10 -0.00030 0.00060 -0.00001
S11 -0.00008 -0.00001 0.00061
S12 -0.00213 -0.00131 -0.00043
Cl1 0.00152 0.00000 0.00086
Cl2 -0.00080 0.00030 0.00149
Cl3 -0.00587 -0.00006 -0.00079
Cl4 0.00713 0.01160 0.00536
Cl5 -0.00001 0.00073 -0.00317
Cl6 0.00073 -0.00087 -0.00049
Cl7 -0.00152 0.00050 -0.00021
Cl8 0.00083 0.00411 -0.00193
Cl9 0.00034 0.00051 -0.00008
Cl10 0.00037 0.00132 0.00009
Cl11 -0.00083 -0.00058 0.00138
Cl12 -0.01149 -0.03410 -0.01356
Ca1 -0.00114 -0.00203 -0.00032
Ca2 -0.00046 -0.00084 0.00067
Ca3 0.00055 -0.00032 -0.00425
Ca4 -0.00062 0.00316 0.00291
Ca5 0.00049 0.00495 0.00120
Ca6 0.00306 0.00036 0.00168
Ca7 0.00950 0.01130 0.00564
Ca8 -0.00124 -0.00103 0.00026
Ca9 -0.00125 0.00010 0.00080
Ca10 0.00018 -0.00002 -0.00032
Ca11 0.00162 -0.00119 -0.00009
Ca12 0.00055 0.00078 0.00103

Cl12 moved by 0.00318 -0.01466 0.00000
O1 -0.00275 0.00038 0.00228
O2 0.00049 -0.00157 -0.00145
O3 0.00336 0.00143 -0.00421
O4 0.00207 0.00226 0.00017
O5 -0.00305 -0.00035 -0.00107
O6 -0.00042 -0.00007 0.00016
O7 -0.00108 0.00388 0.00199
O8 -0.00015 -0.00102 -0.00165
O9 -0.00011 0.00018 -0.00056
O10 -0.00105 -0.00049 0.00054
O11 0.00127 -0.00066 0.00013
O12 -0.00241 0.00103 -0.00141
Al1 -0.00336 0.00134 0.00223
Al2 -0.00250 -0.00114 -0.00019
Al3 -0.00045 -0.00022 -0.00064
Al4 0.00185 -0.00104 0.00112
Al5 0.00073 -0.00256 -0.00366
Al6 0.00107 -0.00047 0.00295
Al7 0.00270 -0.00248 0.00297
Al8 0.00111 0.00393 0.00136
Al9 0.00055 0.00120 -0.00143
Al10 0.00163 -0.00238 0.00243
Al11 -0.00069 0.00000 -0.00150
Al12 0.00081 -0.00063 0.00180
S1 -0.00034 0.00121 -0.00012
S2 -0.00086 -0.00162 -0.00191
S3 -0.00002 -0.00020 0.00024
S4 0.00010 -0.00088 0.00039
S5 -0.00093 0.00004 -0.00108
S6 -0.00124 0.00061 0.00353
S7 -0.00094 -0.00165 0.00042
S8 0.00089 -0.00305 -0.00481
S9 0.00087 -0.00053 -0.00077
S10 0.00078 -0.00181 0.00117
S11 -0.00009 0.00003 0.00020
S12 0.00104 0.00228 0.00206
Cl1 0.00198 -0.00076 0.00028
Cl2 -0.00033 -0.00231 0.00252
Cl3 0.00150 0.00242 0.00094
Cl4 -0.00677 -0.01135 0.00042
Cl5 0.00072 0.00165 -0.00057
Cl6 0.00047 -0.00078 -0.00299
Cl7 -0.00186 0.00077 -0.00092
Cl8 -0.00063 -0.00405 -0.00278
Cl9 0.00037 0.00074 0.00028
Cl10 0.00218 -0.00305 -0.00036
Cl11 -0.00112 -0.00128 0.00054
Cl12 0.01431 0.03611 0.01178
Ca1 0.00072 0.00447 -0.00251
Ca2 -0.00080 -0.00137 0.00002
Ca3 -0.00048 0.00416 -0.00139
Ca4 -0.00049 -0.00511 0.00071
Ca5 0.00283 -0.00740 0.00007
Ca6 0.00340 0.00061 0.00288
Ca7 -0.01098 -0.01406 -0.00764
Ca8 -0.00112 -0.00294 0.00068
Ca9 -0.00328 0.00206 -0.00502
Ca10 0.00003 0.00040 0.00030
Ca11 -0.00014 0.00456 -0.00021
Ca12 0.00065 0.00155 0.00132

Cl12 moved by -0.00204 -0.00226 0.01469
O1 -0.00273 -0.00070 0.00512
O2 -0.00032 0.00011 0.00137
O3 0.00310 0.00261 -0.00308
O4 0.00220 0.00191 0.00188
O5 -0.00307 -0.00001 -0.00026
O6 0.00028 -0.00008 0.00179
O7 -0.00207 0.00319 0.00446
O8 0.00015 -0.00091 -0.00075
O9 -0.00027 -0.00031 0.00127
O10 -0.00132 -0.00080 0.00151
O11 0.00116 -0.00152 0.00147
O12 -0.00097 0.00163 0.00186
Al1 -0.00262 0.00041 -0.00084
Al2 -0.00196 -0.00088 -0.00307
Al3 -0.00067 0.00005 -0.00104
Al4 0.00256 -0.00015 -0.00193
Al5 0.00008 -0.00255 -0.00736
Al6 0.00047 0.00021 0.00029
Al7 0.00405 -0.00209 -0.00305
Al8 0.00091 0.00290 -0.00110
Al9 0.00062 0.00178 -0.00178
Al10 0.00113 -0.00364 0.00012
Al11 -0.00104 0.00054 -0.00383
Al12 0.00031 -0.00030 -0.00112
S1 -0.00027 0.00112 0.00148
S2 -0.00035 0.00074 0.00024
S3 -0.00006 -0.00045 0.00224
S4 0.00013 -0.00041 -0.00101
S5 -0.00081 0.00003 0.00075
S6 -0.00188 -0.00342 0.00998
S7 -0.00076 -0.00156 0.00184
S8 -0.00120 0.00178 0.00395
S9 0.00096 -0.00020 0.00070
S10 0.00072 -0.00120 0.00024
S11 -0.00006 -0.00015 0.00177
S12 0.00063 -0.00008 0.00307
Cl1 0.00169 -0.00038 0.00083
Cl2 -0.00056 -0.00075 0.00109
Cl3 -0.00149 0.00025 -0.00373
Cl4 0.00034 0.00130 -0.00014
Cl5 0.00131 -0.00021 0.00249
Cl6 0.00049 0.00083 0.00008
Cl7 0.00016 0.00155 0.00186
Cl8 -0.00009 -0.00058 -0.00364
Cl9 0.00021 0.00010 0.00071
Cl10 0.00113 -0.00070 -0.00150
Cl11 -0.00083 -0.00056 0.00130
Cl12 -0.01104 -0.00698 -0.04630
Ca1 -0.00025 0.00094 0.00058
Ca2 -0.00129 -0.00072 -0.00194
Ca3 0.00012 0.00045 -0.00188
Ca4 0.00770 0.00082 0.01428
Ca5 -0.00047 -0.00158 0.01040
Ca6 0.00320 -0.00017 0.00041
Ca7 0.00502 0.00462 0.00700
Ca8 -0.00048 -0.00182 -0.00252
Ca9 -0.00330 0.00326 0.00241
Ca10 0.00009 0.00013 -0.00088
Ca11 0.00077 0.00103 0.00181
Ca12 0.00054 0.00158 0.00007

Cl12 moved by 0.00204 0.00226 -0.01469
O1 -0.00306 0.00161 -0.00218
O2 0.00043 -0.00139 -0.00153
O3 0.00350 0.00227 -0.00497
O4 0.00199 0.00185 -0.00235
O5 -0.00287 0.00034 -0.00210
O6 -0.00096 -0.00165 -0.00176
O7 -0.00084 0.00185 0.00088
O8 -0.00059 -0.00037 -0.00281
O9 -0.00010 -0.00027 -0.00118
O10 -0.00062 0.00022 -0.00084
O11 0.00127 0.00017 -0.00134
O12 -0.00244 0.00093 -0.00158
Al1 -0.00316 0.00097 0.00196
Al2 -0.00269 0.00006 0.00218
Al3 -0.00050 -0.00179 0.00103
Al4 0.00071 -0.00210 0.00480
Al5 0.00269 0.00160 0.00130
Al6 0.00196 -0.00163 0.00586
Al7 0.00320 -0.00177 0.00248
Al8 0.00117 0.00330 0.00267
Al9 0.00032 0.00034 -0.00012
Al10 0.00171 -0.00280 0.00362
Al11 -0.00129 -0.00018 0.00173
Al12 0.00093 0.00056 0.00354
S1 -0.00041 0.00123 -0.00155
S2 0.00021 -0.00141 -0.00046
S3 0.00013 -0.00015 -0.00187
S4 0.00063 0.00076 0.00022
S5 -0.00112 -0.00005 -0.00286
S6 0.00208 0.00115 -0.01047
S7 -0.00099 -0.00149 -0.00029
S8 0.00021 -0.00393 -0.00291
S9 0.00084 -0.00055 -0.00152
S10 -0.00023 -0.00001 0.00094
S11 -0.00011 0.00016 -0.00095
S12 -0.00173 0.00106 -0.00145
Cl1 0.00181 -0.00039 0.00030
Cl2 -0.00056 -0.00127 0.00292
Cl3 -0.00292 0.00208 0.00384
Cl4 -0.00022 -0.00136 0.00581
Cl5 -0.00057 0.00255 -0.00613
Cl6 0.00071 -0.00245 -0.00354
Cl7 -0.00350 -0.00026 -0.00295
Cl8 0.00031 0.00070 -0.00107
Cl9 0.00049 0.00114 -0.00051
Cl10 0.00143 -0.00107 0.00121
Cl11 -0.00112 -0.00130 0.00061
Cl12 0.01255 0.00911 0.04410
Ca1 -0.00018 0.00150 -0.00342
Ca2 0.00002 -0.00149 0.00260
Ca3 -0.00005 0.00338 -0.00372
Ca4 -0.00820 -0.00257 -0.01014
Ca5 0.00415 -0.00099 -0.00938
Ca6 0.00327 0.00113 0.00412
Ca7 -0.00613 -0.00727 -0.00865
Ca8 -0.00187 -0.00215 0.00343
Ca9 -0.00120 -0.00121 -0.00656
Ca10 0.00012 0.00026 0.00085
Ca11 0.00073 0.00234 -0.00213
Ca12 0.00066 0.00077 0.00227

Ca1 moved by 0.01500 0.00000 0.00000
O1 -0.00293 0.00037 0.00126
O2 -0.00136 -0.00019 -0.00064
O3 0.00654 0.00344 -0.00606
O4 0.00252 0.00221 0.00015
O5 -0.00360 -0.00145 0.00289
O6 -0.00078 -0.00060 0.00024
O7 -0.00184 0.00220 0.00288
O8 -0.00216 -0.00097 -0.00533
O9 0.00003 0.00019 -0.00059
O10 0.00338 -0.00009 0.00137
O11 -0.00043 0.00139 0.00291
O12 -0.00121 0.00116 0.00059
Al1 -0.00316 -0.00052 0.00270
Al2 -0.00223 -0.00089 -0.00042
Al3 -0.00718 -0.00040 0.00832
Al4 0.00114 -0.00129 0.00109
Al5 0.00198 0.00003 -0.00230
Al6 0.00308 0.00048 0.00275
Al7 0.00486 -0.00185 -0.00160
Al8 0.00346 0.00293 0.00085
Al9 -0.00134 -0.00142 -0.01084
Al10 -0.00072 -0.00227 0.00132
Al11 -0.00119 -0.00120 -0.00192
Al12 0.00014 0.00000 0.00091
S1 -0.00034 0.00120 -0.00002
S2 -0.00003 0.00192 -0.00107
S3 0.00008 -0.00032 0.00044
S4 0.01926 0.00377 0.01270
S5 -0.00121 -0.00014 -0.00082
S6 -0.00039 -0.00263 -0.00035
S7 -0.00108 -0.00162 0.00093
S8 -0.00177 -0.00192 0.00170
S9 0.00118 -0.00048 -0.00033
S10 0.01642 -0.00297 -0.01356
S11 -0.00006 0.00004 0.00056
S12 -0.00020 0.00214 0.00116
Cl1 0.00096 -0.00048 0.00020
Cl2 0.00493 -0.00686 -0.00208
Cl3 -0.00145 0.00128 -0.00026
Cl4 0.00610 0.00739 -0.00169
Cl5 0.00007 0.00087 -0.00159
Cl6 -0.00023 -0.00120 -0.00110
Cl7 -0.00113 0.00072 -0.00034
Cl8 0.01126 0.01117 0.00402
Cl9 0.00050 0.00069 0.00015
Cl10 -0.00201 -0.00193 -0.00023
Cl11 -0.00088 -0.00097 0.00171
Cl12 -0.00013 -0.00007 -0.00162
Ca1 -0.08437 -0.02075 0.00760
Ca2 -0.00062 -0.00118 0.00015
Ca3 0.01004 0.00624 -0.00520
Ca4 -0.00062 0.00205 0.00017
Ca5 0.00191 -0.00113 0.00090
Ca6 0.00304 0.00071 0.00190
Ca7 -0.00369 0.00125 -0.00264
Ca8 -0.00107 -0.00190 0.00036
Ca9 0.00805 0.00012 -0.00409
Ca10 0.00055 0.00011 0.00000
Ca11 0.01987 0.00255 0.00060
Ca12 0.00008 0.00108 0.00117

Ca1 moved by -0.01500 0.00000 0.00000
O1 -0.00285 0.00054 0.00169
O2 0.00147 -0.00110 0.00047
O3 0.00006 0.00141 -0.00198
O4 0.00166 0.00156 -0.00062
O5 -0.00235 0.00178 -0.00524
O6 0.00011 -0.00113 -0.00021
O7 -0.00106 0.00285 0.00245
O8 0.00173 -0.00031 0.00175
O9 -0.00039 -0.00076 0.00067
O10 -0.00533 -0.00048 -0.00067
O11 0.00286 -0.00276 -0.00280
O12 -0.00221 0.00140 -0.00032
Al1 -0.00263 0.00191 -0.00155
Al2 -0.00242 0.00006 -0.00047
Al3 0.00598 -0.00133 -0.00835
Al4 0.00214 -0.00097 0.00177
Al5 0.00078 -0.00101 -0.00376
Al6 -0.00065 -0.00189 0.00341
Al7 0.00240 -0.00200 0.00104
Al8 -0.00138 0.00327 0.00073
Al9 0.00236 0.00354 0.00894
Al10 0.00356 -0.00416 0.00242
Al11 -0.00113 0.00155 -0.00016
Al12 0.00110 0.00025 0.00152
S1 -0.00034 0.00116 -0.00006
S2 -0.00015 -0.00260 0.00082
S3 -0.00001 -0.00028 -0.00007
S4 -0.01928 -0.00361 -0.01443
S5 -0.00073 0.00012 -0.00129
S6 0.00051 0.00028 0.00009
S7 -0.00067 -0.00143 0.00061
S8 0.00078 -0.00020 -0.00064
S9 0.00063 -0.00028 -0.00050
S10 -0.01536 0.00157 0.01387
S11 -0.00012 -0.00003 0.00025
S12 -0.00089 -0.00115 0.00045
Cl1 0.00254 -0.00029 0.00094
Cl2 -0.00675 0.00527 0.00650
Cl3 -0.00292 0.00104 0.00039
Cl4 -0.00608 -0.00771 0.00761
Cl5 0.00064 0.00149 -0.00213
Cl6 0.00142 -0.00045 -0.00238
Cl7 -0.00223 0.00057 -0.00077
Cl8 -0.01077 -0.01050 -0.00855
Cl9 0.00020 0.00056 0.00006
Cl10 0.00498 -0.00005 0.00013
Cl11 -0.00107 -0.00089 0.00020
Cl12 0.00262 0.00243 -0.00078
Ca1 0.08425 0.02305 -0.00954
Ca2 -0.00064 -0.00103 0.00052
Ca3 -0.00995 -0.00242 -0.00037
Ca4 -0.00043 -0.00399 0.00352
Ca5 0.00131 -0.00132 0.00050
Ca6 0.00343 0.00025 0.00264
Ca7 0.00262 -0.00390 0.00091
Ca8 -0.00128 -0.00207 0.00056
Ca9 -0.01247 0.00168 0.00003
Ca10 -0.00033 0.00027 -0.00002
Ca11 -0.01837 0.00098 -0.00097
Ca12 0.00112 0.00126 0.00116

Ca1 moved by -0.00318 0.01466 0.00000
O1 -0.00286 0.00016 0.00112
O2 0.00074 0.00137 0.00175
O3 0.00288 0.00467 -0.00312
O4 0.00194 0.00102 -0.00062
O5 -0.00285 0.00155 -0.00339
O6 -0.00012 -0.00220 -0.00062
O7 -0.00152 0.00091 0.00378
O8 0.00011 -0.00042 -0.00187
O9 -0.00066 -0.00121 0.00201
O10 -0.00195 -0.00042 -0.00064
O11 0.00147 -0.00129 -0.00045
O12 -0.00144 0.00189 0.00130
Al1 -0.00266 -0.00213 -0.00496
Al2 -0.00229 0.00084 -0.00111
Al3 -0.00023 -0.00174 0.00068
Al4 0.00164 -0.00056 0.00186
Al5 0.00119 0.00174 -0.00235
Al6 0.00088 -0.00078 0.00336
Al7 0.00319 -0.00279 -0.00353
Al8 0.00021 0.00161 0.00076
Al9 0.00078 0.00291 0.00291
Al10 0.00226 -0.00471 0.00140
Al11 -0.00115 0.00092 0.00009
Al12 0.00106 0.00107 0.00058
S1 -0.00035 0.00101 0.00011
S2 0.00253 -0.00330 0.00478
S3 0.00008 -0.00050 0.00019
S4 -0.00136 0.00358 -0.00135
S5 -0.00094 -0.00016 -0.00102
S6 0.00034 -0.00244 -0.00136
S7 -0.00070 -0.00110 0.00087
S8 -0.00058 -0.00210 0.00289
S9 0.00073 0.00001 -0.00014
S10 -0.00661 0.00376 0.00833
S11 -0.00013 -0.00010 0.00054
S12 -0.00072 -0.00235 -0.00013
Cl1 0.00141 0.00061 0.00046
Cl2 -0.00653 0.01134 0.00563
Cl3 -0.00100 -0.00140 -0.00086
Cl4 0.00742 0.01658 -0.00450
Cl5 0.00018 0.00016 -0.00177
Cl6 0.00021 -0.00139 -0.00004
Cl7 -0.00143 0.00003 0.00040
Cl8 0.01161 0.02181 0.00766
Cl9 0.00035 -0.00006 -0.00040
Cl10 0.00247 0.00519 -0.00033
Cl11 -0.00077 0.00008 0.00116
Cl12 0.00045 -0.00205 -0.00208
Ca1 -0.00388 -0.05825 -0.01148
Ca2 -0.00075 -0.00038 0.00058
Ca3 -0.00125 -0.00881 -0.00509
Ca4 -0.00075 0.00530 -0.00011
Ca5 0.00135 0.00408 0.00159
Ca6 0.00323 -0.00012 0.00143
Ca7 -0.00081 0.00906 -0.00243
Ca8 -0.00111 -0.00055 0.00018
Ca9 -0.00377 0.00358 0.00321
Ca10 0.00021 -0.00017 0.00007
Ca11 -0.00030 -0.00417 -0.00775
Ca12 0.00056 0.00080 0.00178

Ca1 moved by 0.00318 -0.01466 0.00000
O1 -0.00293 0.00073 0.00184
O2 -0.00063 -0.00262 -0.00191
O3 0.00373 0.00025 -0.00495
O4 0.00224 0.00273 0.00016
O5 -0.00309 -0.00120 0.00099
O6 -0.00055 0.00047 0.00066
O7 -0.00137 0.00413 0.00156
O8 -0.00056 -0.00086 -0.00174
O9 0.00029 0.00064 -0.00191
O10 0.00000 -0.00020 0.00127
O11 0.00096 -0.00011 0.00056
O12 -0.00198 0.00067 -0.00102
Al1 -0.00311 0.00343 0.00603
Al2 -0.00236 -0.00166 0.00021
Al3 -0.00097 0.00000 -0.00058
Al4 0.00163 -0.00166 0.00102
Al5 0.00157 -0.00270 -0.00371
Al6 0.00154 -0.00061 0.00282
Al7 0.00405 -0.00109 0.00294
Al8 0.00186 0.00456 0.00084
Al9 0.00020 -0.00076 -0.00472
Al10 0.00058 -0.00174 0.00235
Al11 -0.00117 -0.00053 -0.00221
Al12 0.00019 -0.00082 0.00184
S1 -0.00033 0.00135 -0.00019
S2 -0.00263 0.00259 -0.00492
S3 -0.00001 -0.00010 0.00016
S4 0.00224 -0.00323 0.00066
S5 -0.00099 0.00013 -0.00111
S6 -0.00020 0.00005 0.00113
S7 -0.00105 -0.00194 0.00066
S8 -0.00041 0.00000 -0.00182
S9 0.00107 -0.00076 -0.00070
S10 0.00715 -0.00490 -0.00724
S11 -0.00004 0.00011 0.00027
S12 -0.00039 0.00332 0.00178
Cl1 0.00209 -0.00138 0.00067
Cl2 0.00492 -0.01313 -0.00130
Cl3 -0.00337 0.00373 0.00098
Cl4 -0.00780 -0.01720 0.01072
Cl5 0.00053 0.00220 -0.00196
Cl6 0.00098 -0.00025 -0.00345
Cl7 -0.00193 0.00125 -0.00151
Cl8 -0.01063 -0.02081 -0.01196
Cl9 0.00035 0.00131 0.00060
Cl10 0.00034 -0.00710 0.00019
Cl11 -0.00118 -0.00194 0.00075
Cl12 0.00205 0.00440 -0.00032
Ca1 0.00323 0.06027 0.00718
Ca2 -0.00052 -0.00182 0.00010
Ca3 0.00134 0.01265 -0.00054
Ca4 -0.00030 -0.00724 0.00383
Ca5 0.00184 -0.00651 -0.00019
Ca6 0.00324 0.00108 0.00312
Ca7 -0.00023 -0.01161 0.00070
Ca8 -0.00125 -0.00343 0.00076
Ca9 -0.00063 -0.00165 -0.00728
Ca10 0.00000 0.00055 -0.00009
Ca11 0.00174 0.00744 0.00740
Ca12 0.00064 0.00154 0.00056

Ca1 moved by -0.00204 -0.00226 0.01469
O1 -0.00276 -0.00002 0.00008
O2 -0.00052 0.00048 -0.00190
O3 0.00338 0.00478 -0.00803
O4 0.00158 0.00094 -0.00180
O5 -0.00231 0.00225 -0.00640
O6 -0.00051 -0.00168 -0.00116
O7 -0.00124 0.00268 0.00135
O8 -0.00103 -0.00080 -0.00535
O9 0.00003 0.00081 -0.00191
O10 -0.00227 -0.00288 -0.00470
O11 0.00249 -0.00378 -0.00374
O12 -0.00187 0.00240 -0.00134
Al1 -0.00228 -0.00248 0.00328
Al2 -0.00223 -0.00047 0.00255
Al3 0.00129 -0.00047 0.00940
Al4 0.00183 0.00089 0.00571
Al5 0.00140 -0.00006 -0.00136
Al6 0.00071 0.00042 0.00752
Al7 0.00414 -0.00341 0.00096
Al8 0.00043 0.00147 0.00573
Al9 0.00081 0.00377 0.01157
Al10 0.00162 -0.00488 0.00711
Al11 -0.00068 0.00263 -0.00021
Al12 0.00066 -0.00038 0.00418
S1 -0.00059 0.00089 -0.00198
S2 -0.00142 0.00311 0.00094
S3 0.00003 -0.00036 -0.00236
S4 0.01335 0.00296 0.01928
S5 -0.00106 -0.00032 -0.00368
S6 0.00028 -0.00242 0.00038
S7 -0.00098 -0.00063 -0.00202
S8 -0.00098 0.00033 0.00229
S9 0.00058 0.00005 -0.00347
S10 -0.01738 0.00255 0.02268
S11 0.00009 -0.00009 -0.00167
S12 -0.00044 -0.00129 0.00251
Cl1 0.00227 -0.00122 -0.00214
Cl2 -0.00258 0.00066 0.01205
Cl3 -0.00286 0.00189 0.00225
Cl4 -0.00855 -0.01311 0.01442
Cl5 0.00057 0.00164 -0.00305
Cl6 0.00094 0.00062 -0.00389
Cl7 -0.00215 0.00124 -0.00229
Cl8 0.00128 0.00203 0.00439
Cl9 0.00044 0.00032 -0.00081
Cl10 0.00096 -0.00117 0.00680
Cl11 -0.00122 -0.00132 -0.00228
Cl12 0.00251 0.00318 0.00133
Ca1 0.02309 0.00720 -0.07278
Ca2 -0.00071 -0.00088 0.00225
Ca3 -0.00431 0.00181 0.00424
Ca4 -0.00037 -0.00629 0.00411
Ca5 0.00224 -0.00233 -0.00351
Ca6 0.00336 0.00000 0.00552
Ca7 -0.00185 -0.00210 -0.00634
Ca8 -0.00129 -0.00251 0.00296
Ca9 -0.00429 0.00537 -0.01361
Ca10 -0.00007 0.00002 0.00316
Ca11 -0.00245 -0.00410 -0.01180
Ca12 0.00085 0.00209 0.00458

Ca1 moved by 0.00204 0.00226 -0.01469
O1 -0.00301 0.00093 0.00287
O2 0.00063 -0.00176 0.00172
O3 0.00325 0.00008 0.00000
O4 0.00260 0.00282 0.00132
O5 -0.00365 -0.00191 0.00403
O6 -0.00016 -0.00004 0.00119
O7 -0.00166 0.00237 0.00398
O8 0.00059 -0.00047 0.00176
O9 -0.00039 -0.00138 0.00199
O10 0.00033 0.00230 0.00538
O11 -0.00007 0.00241 0.00385
O12 -0.00155 0.00015 0.00161
Al1 -0.00353 0.00389 -0.00214
Al2 -0.00242 -0.00035 -0.00344
Al3 -0.00254 -0.00130 -0.00943
Al4 0.00145 -0.00314 -0.00284
Al5 0.00136 -0.00092 -0.00469
Al6 0.00171 -0.00184 -0.00135
Al7 0.00311 -0.00044 -0.00151
Al8 0.00165 0.00473 -0.00414
Al9 0.00021 -0.00167 -0.01350
Al10 0.00123 -0.00154 -0.00339
Al11 -0.00164 -0.00227 -0.00187
Al12 0.00058 0.00065 -0.00174
S1 -0.00009 0.00147 0.00190
S2 0.00127 -0.00382 -0.00120
S3 0.00004 -0.00024 0.00273
S4 -0.01319 -0.00278 -0.02052
S5 -0.00088 0.00029 0.00156
S6 -0.00015 0.00005 -0.00063
S7 -0.00078 -0.00242 0.00356
S8 -0.00001 -0.00245 -0.00125
S9 0.00123 -0.00080 0.00265
S10 0.01898 -0.00412 -0.02260
S11 -0.00026 0.00010 0.00248
S12 -0.00065 0.00228 -0.00090
Cl1 0.00122 0.00045 0.00328
Cl2 0.00119 -0.00255 -0.00790
Cl3 -0.00152 0.00044 -0.00212
Cl4 0.00822 0.01235 -0.00838
Cl5 0.00014 0.00072 -0.00067
Cl6 0.00025 -0.00226 0.00041
Cl7 -0.00121 0.00005 0.00118
Cl8 -0.00111 -0.00201 -0.00920
Cl9 0.00026 0.00093 0.00102
Cl10 0.00171 -0.00065 -0.00705
Cl11 -0.00072 -0.00054 0.00417
Cl12 -0.00001 -0.00082 -0.00373
Ca1 -0.02331 -0.00340 0.07107
Ca2 -0.00056 -0.00133 -0.00158
Ca3 0.00430 0.00203 -0.00987
Ca4 -0.00068 0.00433 -0.00042
Ca5 0.00098 -0.00011 0.00492
Ca6 0.00311 0.00095 -0.00097
Ca7 0.00079 -0.00058 0.00465
Ca8 -0.00107 -0.00146 -0.00204
Ca9 -0.00015 -0.00352 0.00960
Ca10 0.00028 0.00037 -0.00317
Ca11 0.00395 0.00749 0.01158
Ca12 0.00035 0.00026 -0.00223

Ca2 moved by 0.01500 0.00000 0.00000
O1 -0.00796 0.00096 0.00190
O2 -0.00011 -0.00124 -0.00021
O3 0.00328 0.00257 -0.00401
O4 0.00441 0.00144 0.00364
O5 -0.00205 -0.00014 -0.00172
O6 -0.00060 -0.00167 -0.00247
O7 -0.00359 0.00216 0.00545
O8 -0.00253 -0.00170 -0.00437
O9 0.00349 -0.00074 -0.00013
O10 -0.00093 0.00127 0.00331
O11 0.00305 -0.00015 -0.00246
O12 -0.00258 0.00260 -0.00176
Al1 -0.00294 0.00092 0.00044
Al2 -0.00545 0.00092 -0.00887
Al3 0.00113 -0.00167 0.00016
Al4 0.00483 -0.00070 -0.00788
Al5 0.00366 -0.00080 -0.00285
Al6 0.00607 -0.00168 0.01126
Al7 0.00499 -0.00070 -0.00020
Al8 0.00124 0.00556 0.00187
Al9 -0.00162 0.00094 -0.00068
Al10 0.00033 -0.00428 0.00159
Al11 -0.00428 -0.00017 -0.00093
Al12 -0.00065 -0.00085 0.00876
S1 0.01147 0.00585 -0.00255
S2 -0.00009 -0.00040 -0.00011
S3 0.01657 -0.01527 -0.00654
S4 0.00022 0.00028 -0.00051
S5 0.00950 0.00810 0.00200
S6 -0.00021 -0.00111 -0.00011
S7 -0.00175 -0.00431 0.00086
S8 -0.00066 -0.00127 0.00043
S9 0.00130 0.00211 0.00008
S10 0.00045 -0.00057 0.00052
S11 0.01116 -0.01356 0.00610
S12 -0.00026 0.00056 0.00081
Cl1 0.00139 -0.00111 0.00025
Cl2 -0.00039 -0.00090 0.00214
Cl3 -0.00151 0.00096 0.00011
Cl4 0.00018 0.00045 0.00271
Cl5 0.01209 0.00299 0.00974
Cl6 0.00009 0.00060 -0.00207
Cl7 0.00046 -0.00105 0.00121
Cl8 -0.00006 -0.00003 -0.00229
Cl9 0.00643 -0.00120 -0.00710
Cl10 0.00120 -0.00086 -0.00012
Cl11 -0.00048 0.00010 0.00127
Cl12 0.00102 0.00130 -0.00188
Ca1 -0.00020 0.00111 -0.00151
Ca2 -0.08487 0.01612 -0.00825
Ca3 -0.00054 0.00136 -0.00279
Ca4 -0.00425 -0.00471 0.00396
Ca5 0.00135 -0.00111 0.00066
Ca6 -0.00232 -0.00059 0.00276
Ca7 -0.00023 -0.00104 -0.00092
Ca8 0.01893 0.00127 0.00006
Ca9 -0.00209 0.00064 -0.00187
Ca10 -0.00474 0.00258 -0.00048
Ca11 0.00070 0.00175 -0.00020
Ca12 0.00896 -0.00190 0.00380

Ca2 moved by -0.01500 0.00000 0.00000
O1 0.00218 -0.00007 0.00105
O2 0.00022 -0.00005 0.00004
O3 0.00333 0.00230 -0.00404
O4 -0.00026 0.00232 -0.00411
O5 -0.00388 0.00047 -0.00065
O6 -0.00007 -0.00005 0.00251
O7 0.00070 0.00290 -0.00012
O8 0.00209 0.00043 0.00082
O9 -0.00387 0.00017 0.00019
O10 -0.00101 -0.00187 -0.00265
O11 -0.00062 -0.00120 0.00258
O12 -0.00083 -0.00006 0.00205
Al1 -0.00284 0.00045 0.00070
Al2 0.00081 -0.00173 0.00803
Al3 -0.00231 -0.00007 -0.00016
Al4 -0.00157 -0.00153 0.01078
Al5 -0.00091 -0.00018 -0.00320
Al6 -0.00361 0.00029 -0.00511
Al7 0.00226 -0.00316 -0.00036
Al8 0.00085 0.00064 -0.00029
Al9 0.00256 0.00118 -0.00120
Al10 0.00251 -0.00214 0.00216
Al11 0.00195 0.00052 -0.00116
Al12 0.00192 0.00112 -0.00636
S1 -0.01281 -0.00403 0.00278
S2 -0.00007 -0.00027 -0.00013
S3 -0.01709 0.01540 0.00734
S4 0.00054 0.00007 -0.00028
S5 -0.01110 -0.00766 -0.00381
S6 0.00033 -0.00126 -0.00014
S7 0.00000 0.00127 0.00068
S8 -0.00034 -0.00084 0.00063
S9 0.00051 -0.00287 -0.00091
S10 0.00004 -0.00065 0.00066
S11 -0.01127 0.01319 -0.00508
S12 -0.00083 0.00042 0.00082
Cl1 0.00211 0.00034 0.00089
Cl2 -0.00074 -0.00111 0.00187
Cl3 -0.00287 0.00137 0.00003
Cl4 -0.00003 -0.00045 0.00300
Cl5 -0.01180 -0.00056 -0.01413
Cl6 0.00110 -0.00225 -0.00142
Cl7 -0.00378 0.00234 -0.00232
Cl8 0.00028 0.00013 -0.00242
Cl9 -0.00502 0.00223 0.00676
Cl10 0.00137 -0.00091 -0.00016
Cl11 -0.00147 -0.00196 0.00065
Cl12 0.00148 0.00105 -0.00052
Ca1 -0.00023 0.00134 -0.00133
Ca2 0.08399 -0.01861 0.00896
Ca3 0.00061 0.00248 -0.00284
Ca4 0.00323 0.00276 -0.00024
Ca5 0.00186 -0.00133 0.00073
Ca6 0.00880 0.00152 0.00176
Ca7 -0.00084 -0.00159 -0.00082
Ca8 -0.02124 -0.00507 0.00078
Ca9 -0.00235 0.00123 -0.00216
Ca10 0.00499 -0.00216 0.00043
Ca11 0.00079 0.00162 -0.00011
Ca12 -0.00776 0.00419 -0.00143

Ca2 moved by -0.00318 0.01466 0.00000
O1 -0.00173 0.00615 -0.00370
O2 0.00012 -0.00236 0.00007
O3 0.00301 0.00036 -0.00397
O4 0.00123 0.00858 -0.00067
O5 -0.00271 -0.00250 -0.00117
O6 0.00021 0.00374 0.00477
O7 -0.00178 0.00356 0.00603
O8 -0.00081 -0.00386 -0.00429
O9 -0.00221 -0.00236 0.00509
O10 -0.00117 -0.00224 -0.00374
O11 0.00200 0.00073 -0.00322
O12 -0.00051 -0.00317 0.00360
Al1 -0.00249 0.00361 -0.00120
Al2 -0.00150 -0.00361 -0.00864
Al3 -0.00061 0.00133 0.00182
Al4 0.00088 -0.00740 0.01402
Al5 -0.00019 -0.00587 -0.00354
Al6 0.00112 -0.00109 0.01207
Al7 0.00250 -0.00060 -0.00271
Al8 0.00061 0.00740 0.00038
Al9 0.00120 0.00286 0.00114
Al10 0.00205 0.00102 0.00186
Al11 -0.00003 -0.00393 -0.00123
Al12 0.00179 0.00239 -0.01295
S1 0.00325 0.00861 -0.00005
S2 -0.00012 -0.00049 0.00069
S3 -0.02050 0.02438 0.00810
S4 0.00047 -0.00016 -0.00100
S5 0.00780 0.01333 0.00273
S6 0.00008 -0.00037 -0.00038
S7 -0.00139 -0.00572 0.00172
S8 -0.00048 -0.00102 0.00159
S9 0.00199 -0.00529 -0.00062
S10 0.00012 -0.00109 -0.00011
S11 -0.01759 0.02719 -0.01043
S12 -0.00061 0.00111 0.00104
Cl1 0.00191 -0.00219 -0.00111
Cl2 -0.00057 -0.00135 0.00155
Cl3 -0.00267 0.00178 0.00063
Cl4 0.00022 -0.00070 0.00323
Cl5 -0.00205 0.00567 -0.00424
Cl6 0.00071 -0.00253 -0.00037
Cl7 -0.00361 -0.00192 0.00307
Cl8 0.00014 -0.00012 -0.00251
Cl9 -0.00083 0.00905 0.00298
Cl10 0.00115 -0.00134 -0.00020
Cl11 -0.00106 -0.00407 -0.00018
Cl12 0.00155 0.00147 -0.00059
Ca1 -0.00029 0.00195 -0.00108
Ca2 0.03415 -0.09728 0.00213
Ca3 0.00005 0.00482 -0.00168
Ca4 -0.00178 -0.00128 -0.00277
Ca5 0.00166 -0.00180 0.00018
Ca6 0.00320 0.01512 0.00304
Ca7 -0.00050 -0.00200 -0.00128
Ca8 -0.00441 -0.00858 -0.00583
Ca9 -0.00231 0.00079 -0.00209
Ca10 0.00381 0.01221 -0.00075
Ca11 0.00083 0.00244 0.00002
Ca12 -0.00331 0.00666 0.00473

Ca2 moved by 0.00318 -0.01466 0.00000
O1 -0.00405 -0.00524 0.00662
O2 -0.00001 0.00107 -0.00025
O3 0.00360 0.00451 -0.00410
O4 0.00294 -0.00480 0.00021
O5 -0.00323 0.00283 -0.00120
O6 -0.00088 -0.00548 -0.00478
O7 -0.00113 0.00149 -0.00069
O8 0.00038 0.00258 0.00074
O9 0.00187 0.00180 -0.00504
O10 -0.00077 0.00164 0.00439
O11 0.00044 -0.00209 0.00335
O12 -0.00291 0.00572 -0.00332
Al1 -0.00329 -0.00224 0.00236
Al2 -0.00317 0.00279 0.00773
Al3 -0.00057 -0.00307 -0.00181
Al4 0.00239 0.00515 -0.01111
Al5 0.00296 0.00489 -0.00250
Al6 0.00130 -0.00029 -0.00592
Al7 0.00476 -0.00326 0.00216
Al8 0.00147 -0.00120 0.00120
Al9 -0.00025 -0.00074 -0.00302
Al10 0.00080 -0.00744 0.00190
Al11 -0.00232 0.00429 -0.00085
Al12 -0.00053 -0.00219 0.01545
S1 -0.00407 -0.00636 0.00007
S2 -0.00004 -0.00018 -0.00094
S3 0.01940 -0.02402 -0.00699
S4 0.00029 0.00051 0.00020
S5 -0.00936 -0.01304 -0.00456
S6 0.00004 -0.00199 0.00012
S7 -0.00037 0.00266 -0.00019
S8 -0.00051 -0.00110 -0.00054
S9 -0.00018 0.00453 -0.00023
S10 0.00037 -0.00012 0.00129
S11 0.01841 -0.02869 0.01228
S12 -0.00048 -0.00013 0.00058
Cl1 0.00160 0.00142 0.00226
Cl2 -0.00055 -0.00067 0.00246
Cl3 -0.00170 0.00055 -0.00051
Cl4 -0.00007 0.00071 0.00247
Cl5 0.00277 -0.00327 0.00054
Cl6 0.00049 0.00090 -0.00311
Cl7 0.00022 0.00321 -0.00413
Cl8 0.00008 0.00022 -0.00220
Cl9 0.00170 -0.00788 -0.00287
Cl10 0.00141 -0.00043 -0.00008
Cl11 -0.00090 0.00222 0.00211
Cl12 0.00095 0.00089 -0.00182
Ca1 -0.00013 0.00050 -0.00175
Ca2 -0.03559 0.09554 -0.00359
Ca3 0.00001 -0.00098 -0.00396
Ca4 0.00072 -0.00075 0.00648
Ca5 0.00156 -0.00064 0.00122
Ca6 0.00330 -0.01395 0.00152
Ca7 -0.00058 -0.00063 -0.00045
Ca8 0.00201 0.00451 0.00671
Ca9 -0.00213 0.00107 -0.00194
Ca10 -0.00367 -0.01197 0.00076
Ca11 0.00066 0.00094 -0.00033
Ca12 0.00456 -0.00429 -0.00242

Ca2 moved by -0.00204 -0.00226 0.01469
O1 -0.00212 -0.00074 0.00027
O2 0.00004 -0.00035 -0.00121
O3 0.00379 0.00280 -0.00520
O4 0.00385 0.00118 -0.00604
O5 -0.00306 0.00029 -0.00201
O6 -0.00150 -0.00122 -0.00313
O7 -0.00050 0.00355 0.00023
O8 -0.00014 -0.00094 -0.00238
O9 0.00006 0.00194 -0.00278
O10 -0.00065 -0.00168 -0.00103
O11 0.00088 -0.00226 -0.00157
O12 -0.00233 0.00246 -0.00149
Al1 -0.00334 -0.00055 0.00373
Al2 -0.00611 -0.00544 0.00584
Al3 -0.00117 -0.00054 0.00222
Al4 -0.00298 0.00464 0.00510
Al5 0.00196 0.00034 0.00054
Al6 0.00192 0.00215 0.00441
Al7 0.00373 -0.00301 0.00282
Al8 0.00109 0.00308 0.00168
Al9 0.00046 0.00229 0.00158
Al10 0.00133 -0.00417 0.00311
Al11 0.00068 0.00121 0.00576
Al12 0.00159 -0.00357 0.00694
S1 -0.00510 -0.00240 0.00979
S2 -0.00014 -0.00048 -0.00206
S3 -0.00823 0.00697 0.01359
S4 0.00052 0.00002 -0.00194
S5 0.00051 0.00195 0.00758
S6 0.00005 -0.00140 -0.00240
S7 -0.00039 -0.00061 0.00158
S8 -0.00029 -0.00103 -0.00151
S9 0.00072 0.00009 -0.00028
S10 0.00026 -0.00102 -0.00109
S11 0.00842 -0.01445 0.01359
S12 -0.00074 0.00081 -0.00193
Cl1 0.00140 -0.00065 0.00278
Cl2 -0.00053 -0.00120 0.00103
Cl3 -0.00149 0.00080 -0.00277
Cl4 -0.00009 0.00104 0.00178
Cl5 0.01212 0.00329 0.01945
Cl6 0.00027 0.00143 -0.00065
Cl7 0.00018 0.00594 0.00016
Cl8 0.00019 -0.00031 -0.00342
Cl9 -0.00580 0.00043 0.01348
Cl10 0.00125 -0.00075 -0.00107
Cl11 -0.00058 -0.00042 0.00319
Cl12 0.00060 0.00130 -0.00351
Ca1 -0.00038 0.00133 0.00046
Ca2 0.00013 0.01222 -0.06839
Ca3 -0.00010 0.00127 -0.00272
Ca4 0.00014 -0.00709 0.00967
Ca5 0.00171 -0.00150 0.00358
Ca6 0.00450 -0.00128 -0.00430
Ca7 -0.00065 -0.00095 0.00225
Ca8 -0.00360 -0.00883 -0.01141
Ca9 -0.00211 0.00091 0.00011
Ca10 -0.00026 -0.00265 -0.00480
Ca11 0.00070 0.00175 0.00164
Ca12 -0.00068 0.00399 -0.00886

Ca2 moved by 0.00204 0.00226 -0.01469
O1 -0.00365 0.00162 0.00273
O2 0.00007 -0.00092 0.00105
O3 0.00282 0.00207 -0.00284
O4 0.00040 0.00257 0.00549
O5 -0.00288 0.00003 -0.00033
O6 0.00081 -0.00048 0.00317
O7 -0.00239 0.00153 0.00512
O8 -0.00030 -0.00033 -0.00114
O9 -0.00044 -0.00250 0.00287
O10 -0.00129 0.00107 0.00172
O11 0.00153 0.00087 0.00172
O12 -0.00108 0.00008 0.00180
Al1 -0.00245 0.00191 -0.00260
Al2 0.00137 0.00449 -0.00672
Al3 -0.00001 -0.00120 -0.00225
Al4 0.00615 -0.00676 -0.00228
Al5 0.00080 -0.00131 -0.00661
Al6 0.00053 -0.00353 0.00165
Al7 0.00352 -0.00086 -0.00341
Al8 0.00099 0.00310 -0.00013
Al9 0.00048 -0.00015 -0.00349
Al10 0.00151 -0.00226 0.00061
Al11 -0.00296 -0.00084 -0.00779
Al12 -0.00031 0.00376 -0.00457
S1 0.00410 0.00451 -0.00976
S2 -0.00002 -0.00019 0.00183
S3 0.00813 -0.00741 -0.01321
S4 0.00024 0.00032 0.00116
S5 -0.00245 -0.00198 -0.00972
S6 0.00008 -0.00097 0.00216
S7 -0.00137 -0.00243 -0.00005
S8 -0.00070 -0.00108 0.00258
S9 0.00109 -0.00084 -0.00054
S10 0.00023 -0.00019 0.00228
S11 -0.00831 0.01400 -0.01266
S12 -0.00036 0.00017 0.00355
Cl1 0.00210 -0.00012 -0.00166
Cl2 -0.00060 -0.00081 0.00298
Cl3 -0.00289 0.00153 0.00293
Cl4 0.00024 -0.00105 0.00392
Cl5 -0.01225 -0.00088 -0.02410
Cl6 0.00093 -0.00308 -0.00285
Cl7 -0.00357 -0.00473 -0.00129
Cl8 0.00003 0.00042 -0.00128
Cl9 0.00703 0.00063 -0.01363
Cl10 0.00131 -0.00102 0.00079
Cl11 -0.00137 -0.00144 -0.00129
Cl12 0.00190 0.00106 0.00112
Ca1 -0.00005 0.00111 -0.00331
Ca2 -0.00081 -0.01367 0.07010
Ca3 0.00017 0.00258 -0.00290
Ca4 -0.00122 0.00520 -0.00605
Ca5 0.00150 -0.00094 -0.00220
Ca6 0.00197 0.00220 0.00891
Ca7 -0.00042 -0.00169 -0.00401
Ca8 0.00126 0.00487 0.01247
Ca9 -0.00233 0.00096 -0.00415
Ca10 0.00049 0.00306 0.00480
Ca11 0.00080 0.00162 -0.00196
Ca12 0.00188 -0.00166 0.01126

Ca3 moved by 0.01500 0.00000 0.00000
O1 -0.00300 0.00053 0.00156
O2 0.00036 -0.00061 0.00018
O3 0.00298 0.00249 -0.00428
O4 0.00221 0.00204 -0.00015
O5 -0.00310 0.00030 -0.00168
O6 -0.00021 -0.00102 -0.00029
O7 -0.00162 0.00245 0.00298
O8 0.00010 -0.00055 -0.00152
O9 0.00004 -0.00052 0.00027
O10 -0.00154 -0.00036 -0.00001
O11 0.00147 -0.00088 -0.00030
O12 -0.00197 0.00133 0.00001
Al1 -0.00300 0.00074 0.00015
Al2 -0.00274 -0.00009 -0.00121
Al3 0.00011 -0.00112 -0.00036
Al4 0.00173 -0.00136 0.00161
Al5 0.00153 -0.00061 -0.00316
Al6 0.00101 -0.00081 0.00328
Al7 0.00364 -0.00188 -0.00038
Al8 0.00021 0.00323 0.00051
Al9 0.00054 0.00168 0.00028
Al10 0.00235 -0.00333 0.00245
Al11 -0.00144 0.00028 -0.00068
Al12 0.00062 0.00005 0.00167
S1 -0.00022 0.00150 0.00121
S2 -0.00022 -0.00053 0.00043
S3 0.00006 0.00000 -0.00002
S4 0.00054 0.00019 0.00081
S5 -0.00100 0.00000 -0.00121
S6 0.00058 -0.00131 -0.00007
S7 -0.00151 -0.00197 0.00139
S8 -0.00030 -0.00104 0.00054
S9 0.00133 -0.00049 -0.00153
S10 -0.00015 -0.00030 -0.00137
S11 0.00018 -0.00035 -0.00026
S12 -0.00081 -0.00004 0.00040
Cl1 0.01737 -0.01096 -0.00707
Cl2 0.00881 0.00962 -0.00451
Cl3 -0.00269 0.00116 0.00024
Cl4 0.01043 -0.00606 -0.00387
Cl5 0.00048 0.00204 -0.00228
Cl6 0.00412 -0.00242 -0.00125
Cl7 -0.00314 0.00054 -0.00062
Cl8 -0.00107 0.00141 -0.00335
Cl9 -0.00002 0.00028 -0.00005
Cl10 0.02529 0.00798 0.01460
Cl11 0.01127 0.00188 0.01057
Cl12 0.00260 0.00200 -0.00080
Ca1 0.00978 0.00207 -0.00433
Ca2 -0.00121 -0.00121 0.00010
Ca3 -0.07709 0.00075 -0.00487
Ca4 0.00024 -0.00593 0.00443
Ca5 0.00174 -0.00154 -0.00003
Ca6 0.00487 -0.00254 0.00415
Ca7 -0.00005 -0.00164 -0.00091
Ca8 -0.00127 -0.00222 0.00056
Ca9 -0.00828 0.00322 0.00145
Ca10 -0.00714 0.00156 -0.00313
Ca11 -0.00279 -0.00011 -0.00052
Ca12 0.00899 0.00249 0.00022

Ca3 moved by -0.01500 0.00000 0.00000
O1 -0.00279 0.00038 0.00140
O2 -0.00026 -0.00067 -0.00035
O3 0.00363 0.00238 -0.00378
O4 0.00197 0.00172 -0.00032
O5 -0.00283 0.00003 -0.00068
O6 -0.00046 -0.00070 0.00032
O7 -0.00128 0.00260 0.00235
O8 -0.00054 -0.00073 -0.00205
O9 -0.00041 -0.00005 -0.00020
O10 -0.00041 -0.00023 0.00068
O11 0.00096 -0.00047 0.00042
O12 -0.00145 0.00122 0.00026
Al1 -0.00279 0.00064 0.00100
Al2 -0.00190 -0.00073 0.00032
Al3 -0.00128 -0.00062 0.00037
Al4 0.00155 -0.00089 0.00125
Al5 0.00122 -0.00036 -0.00289
Al6 0.00142 -0.00061 0.00287
Al7 0.00361 -0.00198 -0.00018
Al8 0.00187 0.00298 0.00107
Al9 0.00040 0.00045 -0.00217
Al10 0.00048 -0.00310 0.00129
Al11 -0.00089 0.00007 -0.00141
Al12 0.00061 0.00021 0.00076
S1 -0.00046 0.00086 -0.00128
S2 0.00006 -0.00014 -0.00067
S3 0.00001 -0.00060 0.00039
S4 0.00022 0.00015 -0.00161
S5 -0.00094 -0.00003 -0.00091
S6 -0.00046 -0.00105 -0.00017
S7 -0.00024 -0.00108 0.00015
S8 -0.00070 -0.00107 0.00052
S9 0.00048 -0.00026 0.00070
S10 0.00064 -0.00091 0.00256
S11 -0.00036 0.00036 0.00108
S12 -0.00027 0.00102 0.00123
Cl1 -0.01450 0.01084 0.00890
Cl2 -0.01000 -0.01150 0.00837
Cl3 -0.00169 0.00117 -0.00011
Cl4 -0.00983 0.00564 0.00907
Cl5 0.00024 0.00032 -0.00144
Cl6 -0.00296 0.00087 -0.00231
Cl7 -0.00021 0.00076 -0.00050
Cl8 0.00130 -0.00133 -0.00134
Cl9 0.00072 0.00097 0.00024
Cl10 -0.02383 -0.01029 -0.01604
Cl11 -0.01267 -0.00351 -0.00791
Cl12 -0.00010 0.00036 -0.00160
Ca1 -0.01022 0.00039 0.00142
Ca2 -0.00006 -0.00100 0.00057
Ca3 0.07796 0.00296 -0.00026
Ca4 -0.00131 0.00396 -0.00071
Ca5 0.00149 -0.00090 0.00143
Ca6 0.00158 0.00349 0.00041
Ca7 -0.00104 -0.00099 -0.00083
Ca8 -0.00105 -0.00173 0.00036
Ca9 0.00385 -0.00136 -0.00550
Ca10 0.00736 -0.00119 0.00310
Ca11 0.00431 0.00349 0.00023
Ca12 -0.00779 -0.00014 0.00214

Ca3 moved by -0.00318 0.01466 0.00000
O1 -0.00298 -0.00003 0.00168
O2 0.00009 -0.00036 -0.00012
O3 0.00323 0.00297 -0.00383
O4 0.00202 0.00067 -0.00047
O5 -0.00264 0.00092 -0.00177
O6 -0.00038 -0.00175 -0.00067
O7 -0.00129 0.00181 0.00233
O8 -0.00015 0.00012 -0.00154
O9 -0.00030 -0.00044 0.00008
O10 -0.00110 0.00030 0.00096
O11 0.00107 -0.00052 0.00044
O12 -0.00157 0.00153 0.00013
Al1 -0.00272 -0.00018 -0.00027
Al2 -0.00217 0.00030 0.00088
Al3 -0.00042 -0.00113 -0.00028
Al4 0.00186 -0.00059 -0.00008
Al5 0.00152 0.00094 -0.00241
Al6 0.00098 -0.00120 0.00198
Al7 0.00349 -0.00195 -0.00056
Al8 0.00124 0.00201 0.00156
Al9 0.00039 0.00056 -0.00108
Al10 0.00107 -0.00354 0.00192
Al11 -0.00126 0.00056 -0.00043
Al12 0.00079 0.00036 0.00211
S1 -0.00064 -0.00011 -0.00171
S2 -0.00023 -0.00109 0.00108
S3 0.00039 -0.00123 0.00256
S4 -0.00012 0.00169 0.00006
S5 -0.00121 -0.00006 0.00027
S6 0.00012 -0.00165 -0.00112
S7 -0.00057 0.00032 -0.00081
S8 -0.00027 -0.00206 0.00088
S9 0.00050 0.00112 -0.00040
S10 0.00029 0.00046 0.00043
S11 0.00010 -0.00068 -0.00063
S12 -0.00073 -0.00010 0.00013
Cl1 -0.01293 0.01273 0.00930
Cl2 0.00724 0.02381 -0.01057
Cl3 -0.00104 -0.00104 -0.00111
Cl4 -0.00777 0.01218 0.00795
Cl5 0.00093 -0.00265 -0.00097
Cl6 -0.00092 0.01566 -0.01009
Cl7 -0.00112 -0.00013 0.00097
Cl8 0.00078 -0.00034 -0.00037
Cl9 0.00009 -0.00206 -0.00040
Cl10 0.00483 0.00514 0.00302
Cl11 -0.00040 0.00348 0.00164
Cl12 0.00054 -0.00133 -0.00315
Ca1 0.00191 -0.00878 -0.00183
Ca2 -0.00105 0.00169 0.00010
Ca3 0.01513 -0.07458 -0.00379
Ca4 -0.00540 0.00930 0.00375
Ca5 0.00099 0.00106 0.00193
Ca6 0.00057 -0.00342 -0.00184
Ca7 0.00000 0.00247 -0.00067
Ca8 0.00176 0.00487 -0.00330
Ca9 -0.00040 0.00073 0.00271
Ca10 0.00293 -0.00191 0.00653
Ca11 -0.00191 0.00126 -0.00672
Ca12 -0.00316 0.00387 0.00563

Ca3 moved by 0.00318 -0.01466 0.00000
O1 -0.00280 0.00095 0.00127
O2 0.00001 -0.00092 -0.00005
O3 0.00337 0.00190 -0.00423
O4 0.00216 0.00309 0.00000
O5 -0.00330 -0.00059 -0.00060
O6 -0.00029 0.00003 0.00070
O7 -0.00161 0.00324 0.00300
O8 -0.00029 -0.00141 -0.00203
O9 -0.00006 -0.00013 0.00000
O10 -0.00085 -0.00090 -0.00031
O11 0.00137 -0.00084 -0.00032
O12 -0.00185 0.00102 0.00014
Al1 -0.00307 0.00156 0.00142
Al2 -0.00247 -0.00113 -0.00176
Al3 -0.00074 -0.00061 0.00029
Al4 0.00141 -0.00166 0.00296
Al5 0.00124 -0.00192 -0.00365
Al6 0.00145 -0.00022 0.00419
Al7 0.00377 -0.00191 0.00000
Al8 0.00083 0.00420 0.00002
Al9 0.00055 0.00157 -0.00079
Al10 0.00176 -0.00290 0.00182
Al11 -0.00107 -0.00021 -0.00165
Al12 0.00045 -0.00010 0.00032
S1 -0.00004 0.00248 0.00164
S2 0.00007 0.00042 -0.00132
S3 -0.00032 0.00064 -0.00221
S4 0.00088 -0.00135 -0.00085
S5 -0.00072 0.00003 -0.00239
S6 0.00001 -0.00072 0.00087
S7 -0.00118 -0.00338 0.00235
S8 -0.00073 -0.00005 0.00018
S9 0.00130 -0.00188 -0.00042
S10 0.00020 -0.00167 0.00074
S11 -0.00028 0.00069 0.00145
S12 -0.00036 0.00107 0.00149
Cl1 0.01567 -0.01309 -0.00745
Cl2 -0.00783 -0.02506 0.01371
Cl3 -0.00334 0.00337 0.00126
Cl4 0.00841 -0.01255 -0.00270
Cl5 -0.00022 0.00502 -0.00278
Cl6 0.00224 -0.01856 0.00750
Cl7 -0.00225 0.00141 -0.00208
Cl8 -0.00054 0.00044 -0.00431
Cl9 0.00061 0.00332 0.00060
Cl10 -0.00213 -0.00679 -0.00320
Cl11 -0.00167 -0.00541 0.00016
Cl12 0.00196 0.00369 0.00078
Ca1 -0.00232 0.01121 -0.00098
Ca2 -0.00020 -0.00391 0.00060
Ca3 -0.01556 0.07892 -0.00211
Ca4 0.00444 -0.01134 -0.00008
Ca5 0.00223 -0.00350 -0.00054
Ca6 0.00592 0.00442 0.00641
Ca7 -0.00109 -0.00510 -0.00109
Ca8 -0.00414 -0.00888 0.00426
Ca9 -0.00407 0.00117 -0.00672
Ca10 -0.00271 0.00227 -0.00657
Ca11 0.00341 0.00210 0.00640
Ca12 0.00435 -0.00156 -0.00331

Ca3 moved by -0.00204 -0.00226 0.01469
O1 -0.00252 0.00110 -0.00182
O2 -0.00062 -0.00154 -0.00434
O3 0.00482 0.00327 -0.00889
O4 0.00117 0.00140 -0.00391
O5 -0.00266 0.00202 -0.00592
O6 -0.00068 -0.00220 -0.00349
O7 -0.00044 0.00252 -0.00093
O8 -0.00144 -0.00014 -0.00625
O9 0.00027 0.00070 -0.00398
O10 -0.00102 -0.00141 -0.00390
O11 0.00206 -0.00091 -0.00344
O12 -0.00270 0.00081 -0.00348
Al1 -0.00309 0.00055 0.00656
Al2 -0.00254 -0.00041 0.00525
Al3 -0.00152 -0.00140 0.00773
Al4 0.00123 -0.00068 0.00690
Al5 0.00170 0.00007 0.00192
Al6 0.00124 -0.00073 0.00802
Al7 0.00385 -0.00153 0.00510
Al8 0.00132 0.00173 0.00763
Al9 0.00057 0.00123 0.00581
Al10 0.00193 -0.00314 0.00844
Al11 -0.00092 0.00048 0.00389
Al12 0.00068 0.00033 0.00688
S1 -0.00079 -0.00013 -0.00348
S2 0.00009 0.00022 -0.00333
S3 0.00004 0.00024 -0.00268
S4 0.00104 -0.00009 -0.00617
S5 -0.00111 0.00025 -0.00336
S6 0.00030 -0.00232 -0.00297
S7 -0.00094 -0.00014 -0.00390
S8 -0.00062 -0.00044 -0.00220
S9 -0.00003 0.00026 -0.00509
S10 0.00026 -0.00132 -0.00408
S11 0.00024 -0.00116 -0.00318
S12 -0.00083 0.00011 -0.00162
Cl1 -0.00967 0.00808 0.01162
Cl2 -0.01080 -0.02309 0.01999
Cl3 -0.00265 0.00185 0.00149
Cl4 -0.00784 0.00199 0.01508
Cl5 -0.00065 0.00176 -0.00031
Cl6 0.00005 -0.01196 0.01071
Cl7 -0.00119 0.00194 0.00156
Cl8 0.00012 0.00236 -0.00273
Cl9 0.00085 -0.00019 0.00067
Cl10 0.01404 0.00435 0.01310
Cl11 0.00727 0.00148 0.01252
Cl12 0.00124 0.00001 -0.00024
Ca1 -0.00456 -0.00018 0.00542
Ca2 -0.00044 -0.00037 0.00069
Ca3 0.00821 0.01219 -0.10268
Ca4 0.00259 0.00083 -0.01059
Ca5 0.00174 -0.00107 0.00167
Ca6 0.00555 -0.00286 0.00632
Ca7 -0.00064 -0.00301 0.00016
Ca8 -0.00329 -0.00539 0.00272
Ca9 -0.00185 0.00562 0.00523
Ca10 -0.00026 0.00370 0.01117
Ca11 0.00371 -0.00181 0.00812
Ca12 0.00010 0.00615 0.00660

Ca3 moved by 0.00204 0.00226 -0.01469
O1 -0.00326 -0.00019 0.00477
O2 0.00073 0.00025 0.00416
O3 0.00178 0.00160 0.00084
O4 0.00301 0.00236 0.00344
O5 -0.00328 -0.00169 0.00355
O6 0.00001 0.00047 0.00351
O7 -0.00246 0.00253 0.00625
O8 0.00100 -0.00114 0.00268
O9 -0.00064 -0.00127 0.00406
O10 -0.00094 0.00082 0.00457
O11 0.00037 -0.00044 0.00357
O12 -0.00072 0.00173 0.00375
Al1 -0.00270 0.00084 -0.00541
Al2 -0.00211 -0.00042 -0.00614
Al3 0.00036 -0.00034 -0.00774
Al4 0.00205 -0.00157 -0.00403
Al5 0.00106 -0.00105 -0.00797
Al6 0.00118 -0.00070 -0.00186
Al7 0.00341 -0.00232 -0.00565
Al8 0.00075 0.00448 -0.00604
Al9 0.00038 0.00089 -0.00769
Al10 0.00091 -0.00329 -0.00468
Al11 -0.00141 -0.00013 -0.00597
Al12 0.00055 -0.00007 -0.00444
S1 0.00011 0.00249 0.00340
S2 -0.00026 -0.00089 0.00309
S3 0.00003 -0.00084 0.00304
S4 -0.00029 0.00044 0.00539
S5 -0.00083 -0.00027 0.00124
S6 -0.00017 -0.00004 0.00272
S7 -0.00081 -0.00291 0.00544
S8 -0.00038 -0.00168 0.00326
S9 0.00183 -0.00101 0.00424
S10 0.00023 0.00011 0.00525
S11 -0.00041 0.00117 0.00399
S12 -0.00026 0.00087 0.00324
Cl1 0.01265 -0.00838 -0.01014
Cl2 0.01029 0.02242 -0.01686
Cl3 -0.00173 0.00047 -0.00136
Cl4 0.00838 -0.00231 -0.00967
Cl5 0.00136 0.00060 -0.00341
Cl6 0.00125 0.00956 -0.01383
Cl7 -0.00216 -0.00065 -0.00266
Cl8 0.00011 -0.00226 -0.00198
Cl9 -0.00015 0.00143 -0.00047
Cl10 -0.01193 -0.00631 -0.01362
Cl11 -0.00874 -0.00316 -0.01019
Cl12 0.00126 0.00234 -0.00216
Ca1 0.00421 0.00261 -0.00827
Ca2 -0.00082 -0.00184 -0.00001
Ca3 -0.00879 -0.00916 0.09734
Ca4 -0.00364 -0.00276 0.01429
Ca5 0.00148 -0.00136 -0.00026
Ca6 0.00093 0.00381 -0.00178
Ca7 -0.00044 0.00038 -0.00190
Ca8 0.00094 0.00141 -0.00180
Ca9 -0.00263 -0.00380 -0.00928
Ca10 0.00046 -0.00323 -0.01108
Ca11 -0.00224 0.00523 -0.00848
Ca12 0.00112 -0.00380 -0.00427

Ca4 moved by 0.01500 0.00000 0.00000
O1 -0.00368 0.00083 0.00076
O2 0.00036 -0.00072 -0.00016
O3 0.00309 0.00271 -0.00372
O4 0.00241 0.00179 0.00010
O5 -0.00271 0.00008 -0.00131
O6 -0.00065 -0.00073 0.00006
O7 -0.00143 0.00238 0.00267
O8 -0.00059 -0.00083 -0.00225
O9 -0.00010 -0.00050 0.00043
O10 -0.00088 -0.00009 0.00053
O11 0.00143 -0.00076 -0.00036
O12 -0.00175 0.00124 -0.00002
Al1 -0.00289 0.00059 -0.00021
Al2 -0.00262 -0.00030 -0.00085
Al3 -0.00040 -0.00114 0.00025
Al4 0.00193 -0.00104 0.00099
Al5 0.00184 -0.00031 -0.00233
Al6 0.00195 -0.00070 0.00433
Al7 0.00327 -0.00180 0.00012
Al8 0.00103 0.00320 0.00120
Al9 0.00016 0.00124 -0.00074
Al10 0.00126 -0.00312 0.00173
Al11 -0.00150 -0.00004 -0.00142
Al12 0.00073 0.00006 0.00116
S1 -0.00036 0.00096 0.00052
S2 -0.00018 0.00003 0.00107
S3 0.00034 -0.00025 0.00131
S4 0.00036 0.00049 -0.00056
S5 -0.00153 0.00049 -0.00300
S6 0.00057 -0.00145 -0.00135
S7 -0.00116 -0.00203 0.00039
S8 -0.00007 -0.00140 -0.00012
S9 0.00158 -0.00057 -0.00022
S10 0.00021 -0.00062 0.00044
S11 0.00009 0.00005 0.00041
S12 -0.00138 0.00010 0.00144
Cl1 0.00126 -0.00041 0.00073
Cl2 -0.00046 -0.00018 0.00160
Cl3 0.01416 -0.01040 -0.00860
Cl4 0.00362 -0.00167 0.00335
Cl5 0.01002 0.01194 -0.00827
Cl6 0.00976 -0.00584 -0.00724
Cl7 0.02387 0.01031 0.01620
Cl8 -0.00024 -0.00033 -0.00250
Cl9 -0.00095 0.00200 -0.00093
Cl10 -0.00017 -0.00101 -0.00017
Cl11 0.00034 -0.00017 0.00136
Cl12 0.01379 0.00378 0.00874
Ca1 -0.00032 0.00096 -0.00130
Ca2 -0.00439 -0.00320 0.00018
Ca3 0.00083 -0.00293 -0.00028
Ca4 -0.07886 -0.00298 -0.00305
Ca5 -0.00562 0.00020 -0.00227
Ca6 -0.00290 0.00271 0.00546
Ca7 0.00790 0.00016 -0.00166
Ca8 0.00870 -0.00124 -0.00234
Ca9 -0.00055 -0.00190 -0.00028
Ca10 0.00019 -0.00005 -0.00070
Ca11 0.00016 0.00157 -0.00040
Ca12 0.00113 0.00087 0.00112

Ca4 moved by -0.01500 0.00000 0.00000
O1 -0.00211 0.00008 0.00220
O2 -0.00026 -0.00056 -0.00001
O3 0.00352 0.00216 -0.00434
O4 0.00177 0.00198 -0.00056
O5 -0.00322 0.00025 -0.00105
O6 -0.00002 -0.00100 -0.00003
O7 -0.00147 0.00268 0.00266
O8 0.00014 -0.00046 -0.00132
O9 -0.00026 -0.00008 -0.00035
O10 -0.00107 -0.00050 0.00014
O11 0.00100 -0.00059 0.00049
O12 -0.00167 0.00131 0.00029
Al1 -0.00290 0.00078 0.00136
Al2 -0.00202 -0.00053 -0.00003
Al3 -0.00077 -0.00060 -0.00024
Al4 0.00135 -0.00120 0.00188
Al5 0.00091 -0.00067 -0.00373
Al6 0.00048 -0.00072 0.00184
Al7 0.00399 -0.00206 -0.00068
Al8 0.00105 0.00301 0.00039
Al9 0.00078 0.00089 -0.00114
Al10 0.00157 -0.00332 0.00201
Al11 -0.00083 0.00040 -0.00067
Al12 0.00050 0.00020 0.00128
S1 -0.00032 0.00140 -0.00059
S2 0.00002 -0.00070 -0.00131
S3 -0.00028 -0.00035 -0.00095
S4 0.00039 -0.00014 -0.00025
S5 -0.00041 -0.00052 0.00088
S6 -0.00045 -0.00092 0.00110
S7 -0.00060 -0.00103 0.00115
S8 -0.00092 -0.00071 0.00118
S9 0.00023 -0.00019 -0.00061
S10 0.00028 -0.00060 0.00074
S11 -0.00026 -0.00005 0.00040
S12 0.00029 0.00088 0.00018
Cl1 0.00224 -0.00037 0.00041
Cl2 -0.00067 -0.00182 0.00241
Cl3 -0.01793 0.01208 0.00803
Cl4 -0.00343 0.00158 0.00242
Cl5 -0.00925 -0.00972 0.00471
Cl6 -0.00898 0.00458 0.00421
Cl7 -0.02614 -0.00848 -0.01612
Cl8 0.00047 0.00044 -0.00220
Cl9 0.00164 -0.00073 0.00111
Cl10 0.00273 -0.00078 -0.00010
Cl11 -0.00229 -0.00170 0.00056
Cl12 -0.01184 -0.00165 -0.01191
Ca1 -0.00014 0.00146 -0.00152
Ca2 0.00309 0.00099 0.00048
Ca3 -0.00072 0.00679 -0.00536
Ca4 0.07703 0.00123 0.00632
Ca5 0.00884 -0.00263 0.00368
Ca6 0.00936 -0.00175 -0.00089
Ca7 -0.00898 -0.00279 -0.00010
Ca8 -0.01105 -0.00274 0.00335
Ca9 -0.00387 0.00378 -0.00376
Ca10 0.00002 0.00044 0.00068
Ca11 0.00134 0.00181 0.00009
Ca12 0.00008 0.00147 0.00122

Ca4 moved by -0.00318 0.01466 0.00000
O1 -0.00307 0.00085 0.00143
O2 -0.00002 -0.00163 -0.00089
O3 0.00326 0.00127 -0.00428
O4 0.00197 0.00243 -0.00045
O5 -0.00309 0.00005 -0.00101
O6 -0.00008 -0.00066 -0.00010
O7 -0.00163 0.00273 0.00293
O8 -0.00001 -0.00032 -0.00119
O9 0.00002 -0.00067 0.00012
O10 -0.00104 0.00042 0.00108
O11 0.00144 0.00028 -0.00024
O12 -0.00186 0.00040 -0.00028
Al1 -0.00294 0.00213 0.00181
Al2 -0.00247 -0.00071 -0.00128
Al3 0.00011 -0.00117 -0.00156
Al4 0.00171 -0.00154 0.00109
Al5 0.00123 -0.00109 -0.00315
Al6 0.00121 -0.00120 0.00303
Al7 0.00359 -0.00130 0.00074
Al8 0.00104 0.00342 0.00124
Al9 0.00037 0.00008 -0.00196
Al10 0.00179 -0.00244 0.00258
Al11 -0.00142 -0.00027 -0.00006
Al12 0.00047 0.00042 0.00096
S1 -0.00035 0.00037 0.00111
S2 -0.00026 -0.00176 -0.00181
S3 -0.00024 0.00109 0.00073
S4 0.00066 -0.00062 0.00209
S5 -0.00095 0.00110 -0.00123
S6 -0.00043 0.00040 -0.00014
S7 -0.00109 -0.00208 0.00014
S8 -0.00030 -0.00181 -0.00051
S9 0.00081 -0.00071 -0.00147
S10 -0.00003 -0.00055 0.00193
S11 0.00013 -0.00106 0.00078
S12 -0.00001 0.00206 -0.00076
Cl1 0.00290 -0.00259 -0.00064
Cl2 0.00006 -0.00485 0.00295
Cl3 -0.01628 0.01437 0.00846
Cl4 -0.00153 0.01835 -0.00667
Cl5 0.00779 0.02512 -0.01328
Cl6 -0.00688 0.01109 0.00308
Cl7 0.00192 0.00665 0.00271
Cl8 -0.00016 -0.00263 -0.00285
Cl9 0.00091 0.00026 0.00211
Cl10 0.00179 -0.00162 0.00140
Cl11 -0.00169 -0.00341 -0.00100
Cl12 0.00186 0.00547 -0.00043
Ca1 0.00276 0.00820 -0.00528
Ca2 -0.00349 -0.00171 -0.00643
Ca3 -0.00501 0.01227 -0.00079
Ca4 0.01416 -0.07822 0.00173
Ca5 0.00443 -0.00349 0.00699
Ca6 0.00523 0.00033 0.00705
Ca7 -0.00437 0.00135 0.00356
Ca8 0.00086 -0.01190 -0.00004
Ca9 -0.00473 -0.00286 -0.00613
Ca10 -0.00049 0.00251 0.00116
Ca11 0.00034 0.00443 -0.00037
Ca12 0.00116 0.00496 0.00130

Ca4 moved by 0.00318 -0.01466 0.00000
O1 -0.00271 0.00006 0.00153
O2 0.00013 0.00034 0.00072
O3 0.00335 0.00360 -0.00377
O4 0.00222 0.00133 -0.00003
O5 -0.00284 0.00028 -0.00134
O6 -0.00059 -0.00106 0.00012
O7 -0.00127 0.00232 0.00240
O8 -0.00043 -0.00096 -0.00237
O9 -0.00038 0.00010 -0.00004
O10 -0.00090 -0.00101 -0.00042
O11 0.00099 -0.00163 0.00038
O12 -0.00156 0.00215 0.00055
Al1 -0.00285 -0.00075 -0.00066
Al2 -0.00218 -0.00011 0.00040
Al3 -0.00127 -0.00057 0.00155
Al4 0.00156 -0.00071 0.00178
Al5 0.00153 0.00011 -0.00290
Al6 0.00121 -0.00023 0.00312
Al7 0.00366 -0.00255 -0.00129
Al8 0.00104 0.00279 0.00034
Al9 0.00057 0.00204 0.00007
Al10 0.00104 -0.00399 0.00117
Al11 -0.00091 0.00062 -0.00202
Al12 0.00077 -0.00017 0.00148
S1 -0.00033 0.00199 -0.00119
S2 0.00010 0.00108 0.00157
S3 0.00031 -0.00169 -0.00037
S4 0.00010 0.00096 -0.00287
S5 -0.00098 -0.00113 -0.00087
S6 0.00056 -0.00276 -0.00012
S7 -0.00067 -0.00096 0.00140
S8 -0.00069 -0.00031 0.00156
S9 0.00099 -0.00004 0.00064
S10 0.00052 -0.00066 -0.00074
S11 -0.00031 0.00106 0.00002
S12 -0.00108 -0.00108 0.00238
Cl1 0.00060 0.00182 0.00177
Cl2 -0.00118 0.00283 0.00108
Cl3 0.01267 -0.01247 -0.00906
Cl4 0.00156 -0.01704 0.01146
Cl5 -0.00762 -0.02352 0.01042
Cl6 0.00762 -0.01237 -0.00614
Cl7 -0.00542 -0.00549 -0.00392
Cl8 0.00038 0.00272 -0.00184
Cl9 -0.00023 0.00098 -0.00192
Cl10 0.00078 -0.00015 -0.00168
Cl11 -0.00025 0.00154 0.00289
Cl12 0.00078 -0.00305 -0.00183
Ca1 -0.00318 -0.00572 0.00242
Ca2 0.00222 -0.00048 0.00711
Ca3 0.00500 -0.00834 -0.00480
Ca4 -0.01475 0.07575 0.00230
Ca5 -0.00122 0.00107 -0.00557
Ca6 0.00128 0.00060 -0.00252
Ca7 0.00331 -0.00395 -0.00529
Ca8 -0.00324 0.00794 0.00095
Ca9 0.00027 0.00468 0.00207
Ca10 0.00070 -0.00213 -0.00117
Ca11 0.00114 -0.00104 0.00004
Ca12 0.00005 -0.00262 0.00106

Ca4 moved by -0.00204 -0.00226 0.01469
O1 -0.00239 0.00232 -0.00355
O2 -0.00030 -0.00194 -0.00394
O3 0.00447 0.00219 -0.00769
O4 0.00088 0.00241 -0.00484
O5 -0.00270 0.00072 -0.00437
O6 -0.00052 -0.00201 -0.00387
O7 -0.00021 0.00257 -0.00122
O8 -0.00132 -0.00115 -0.00559
O9 0.00000 0.00062 -0.00379
O10 -0.00100 -0.00122 -0.00379
O11 0.00222 0.00033 -0.00440
O12 -0.00286 0.00078 -0.00339
Al1 -0.00329 0.00092 0.00633
Al2 -0.00246 -0.00042 0.00534
Al3 -0.00109 -0.00077 0.00548
Al4 0.00095 -0.00243 0.00921
Al5 0.00152 -0.00009 0.00327
Al6 0.00163 -0.00104 0.01002
Al7 0.00356 -0.00160 0.00544
Al8 0.00124 0.00363 0.00584
Al9 0.00075 0.00085 0.00408
Al10 0.00173 -0.00272 0.00671
Al11 -0.00095 -0.00055 0.00598
Al12 0.00085 0.00058 0.00647
S1 -0.00041 0.00192 -0.00322
S2 -0.00034 -0.00189 -0.00355
S3 0.00025 0.00002 -0.00569
S4 0.00056 0.00060 -0.00322
S5 -0.00117 -0.00043 -0.00562
S6 -0.00046 -0.00099 -0.00480
S7 -0.00123 -0.00181 -0.00168
S8 0.00000 -0.00241 -0.00311
S9 0.00095 -0.00121 -0.00323
S10 0.00018 -0.00049 -0.00175
S11 -0.00035 0.00082 -0.00231
S12 -0.00041 0.00149 -0.00386
Cl1 0.00127 0.00032 0.00200
Cl2 -0.00157 -0.00040 0.00351
Cl3 -0.01318 0.00945 0.01119
Cl4 -0.00067 -0.01067 0.01505
Cl5 -0.01057 -0.02198 0.01663
Cl6 -0.00693 0.00100 0.01019
Cl7 0.01203 0.00627 0.01347
Cl8 0.00060 -0.00077 -0.00181
Cl9 0.00045 0.00295 -0.00027
Cl10 0.00180 0.00040 0.00196
Cl11 -0.00095 -0.00207 0.00195
Cl12 0.00990 0.00349 0.01103
Ca1 -0.00230 -0.00213 0.00084
Ca2 0.00251 -0.00487 0.00893
Ca3 0.00320 0.00361 -0.01526
Ca4 0.00617 0.01036 -0.09944
Ca5 0.00121 0.00210 0.01184
Ca6 0.00358 0.00520 0.00934
Ca7 -0.00105 0.00376 0.00454
Ca8 -0.00537 -0.00337 0.00729
Ca9 -0.00010 -0.00239 0.00187
Ca10 0.00020 0.00025 0.00090
Ca11 0.00099 0.00249 0.00029
Ca12 0.00048 -0.00057 0.00226

Ca4 moved by 0.00204 0.00226 -0.01469
O1 -0.00339 -0.00141 0.00651
O2 0.00041 0.00065 0.00376
O3 0.00214 0.00268 -0.00037
O4 0.00330 0.00136 0.00437
O5 -0.00323 -0.00039 0.00200
O6 -0.00015 0.00029 0.00390
O7 -0.00268 0.00249 0.00655
O8 0.00088 -0.00013 0.00203
O9 -0.00036 -0.00119 0.00386
O10 -0.00095 0.00062 0.00445
O11 0.00022 -0.00169 0.00453
O12 -0.00056 0.00178 0.00366
Al1 -0.00250 0.00046 -0.00519
Al2 -0.00219 -0.00041 -0.00623
Al3 -0.00009 -0.00096 -0.00548
Al4 0.00233 0.00018 -0.00632
Al5 0.00123 -0.00090 -0.00933
Al6 0.00079 -0.00037 -0.00386
Al7 0.00369 -0.00226 -0.00600
Al8 0.00084 0.00258 -0.00426
Al9 0.00020 0.00128 -0.00596
Al10 0.00110 -0.00371 -0.00297
Al11 -0.00138 0.00090 -0.00807
Al12 0.00039 -0.00033 -0.00404
S1 -0.00027 0.00044 0.00314
S2 0.00017 0.00122 0.00331
S3 -0.00018 -0.00062 0.00602
S4 0.00020 -0.00026 0.00241
S5 -0.00077 0.00039 0.00352
S6 0.00059 -0.00137 0.00456
S7 -0.00053 -0.00124 0.00323
S8 -0.00099 0.00030 0.00417
S9 0.00086 0.00045 0.00240
S10 0.00030 -0.00073 0.00292
S11 0.00017 -0.00080 0.00312
S12 -0.00069 -0.00051 0.00548
Cl1 0.00222 -0.00109 -0.00086
Cl2 0.00044 -0.00161 0.00050
Cl3 0.00932 -0.00760 -0.01141
Cl4 0.00073 0.01142 -0.00970
Cl5 0.01067 0.02303 -0.01950
Cl6 0.00776 -0.00234 -0.01338
Cl7 -0.01492 -0.00479 -0.01432
Cl8 -0.00037 0.00087 -0.00289
Cl9 0.00024 -0.00170 0.00047
Cl10 0.00076 -0.00218 -0.00224
Cl11 -0.00100 0.00022 -0.00004
Cl12 -0.00792 -0.00133 -0.01388
Ca1 0.00186 0.00458 -0.00367
Ca2 -0.00375 0.00261 -0.00820
Ca3 -0.00312 0.00022 0.00964
Ca4 -0.00658 -0.01149 0.10291
Ca5 0.00202 -0.00463 -0.01056
Ca6 0.00293 -0.00420 -0.00477
Ca7 -0.00004 -0.00639 -0.00627
Ca8 0.00294 -0.00058 -0.00635
Ca9 -0.00434 0.00426 -0.00590
Ca10 0.00001 0.00013 -0.00093
Ca11 0.00050 0.00089 -0.00059
Ca12 0.00073 0.00291 0.00008

Ca5 moved by 0.01500 0.00000 0.00000
O1 -0.00325 0.00139 -0.00190
O2 0.00377 -0.00102 0.00007
O3 0.00221 0.00381 -0.00253
O4 0.00459 0.00153 0.00237
O5 -0.00293 -0.00047 -0.00116
O6 -0.00510 0.00029 0.00126
O7 0.00116 0.00246 -0.00075
O8 -0.00052 -0.00040 -0.00191
O9 -0.00048 -0.00039 0.00251
O10 0.00040 0.00014 0.00008
O11 -0.00101 -0.00293 0.00310
O12 -0.00381 0.00073 -0.00303
Al1 -0.00325 -0.00172 -0.00647
Al2 -0.00538 -0.00078 -0.00110
Al3 -0.00121 -0.00311 0.00037
Al4 -0.00071 -0.00074 0.00220
Al5 0.00534 -0.00027 0.00517
Al6 0.00353 -0.00141 0.00328
Al7 -0.00041 -0.00037 0.00830
Al8 0.00102 0.00335 0.00108
Al9 -0.00017 0.00319 -0.00166
Al10 0.00263 -0.00203 0.00204
Al11 0.00164 0.00095 -0.01259
Al12 0.00287 -0.00106 0.00129
S1 -0.00002 0.00123 -0.00013
S2 0.01110 -0.01115 -0.00089
S3 0.00025 -0.00037 0.00017
S4 0.00060 0.00303 0.00000
S5 -0.00124 0.00005 -0.00108
S6 0.01020 -0.02145 0.01339
S7 -0.00087 -0.00154 0.00062
S8 0.01507 0.00758 0.00353
S9 0.00078 -0.00044 -0.00036
S10 -0.00003 -0.00300 0.00028
S11 -0.00030 0.00017 0.00037
S12 0.01253 0.00610 -0.00030
Cl1 0.00176 -0.00038 0.00057
Cl2 -0.00029 -0.00028 0.00185
Cl3 0.00963 -0.00191 0.01183
Cl4 0.00089 0.00085 0.00307
Cl5 0.00090 0.00104 -0.00158
Cl6 0.00077 -0.00072 -0.00141
Cl7 -0.00143 0.00035 -0.00098
Cl8 -0.00128 -0.00085 -0.00194
Cl9 0.00018 0.00070 -0.00021
Cl10 0.00086 -0.00092 -0.00031
Cl11 -0.00095 -0.00084 0.00096
Cl12 0.00590 0.00111 -0.00272
Ca1 0.00008 0.00104 -0.00076
Ca2 -0.00088 -0.00111 0.00041
Ca3 0.00016 0.00131 -0.00276
Ca4 -0.00772 0.00035 0.00063
Ca5 -0.08742 0.02065 -0.02708
Ca6 0.00305 0.00057 0.00240
Ca7 0.02568 -0.00521 0.00193
Ca8 -0.00078 -0.00179 0.00040
Ca9 0.00516 -0.00076 -0.00024
Ca10 0.00006 0.00013 -0.00008
Ca11 -0.00405 0.00437 -0.00089
Ca12 0.00072 0.00096 0.00131

Ca5 moved by -0.01500 0.00000 0.00000
O1 -0.00252 -0.00048 0.00484
O2 -0.00367 -0.00026 -0.00022
O3 0.00440 0.00104 -0.00555
O4 -0.00039 0.00223 -0.00280
O5 -0.00301 0.00079 -0.00120
O6 0.00439 -0.00202 -0.00122
O7 -0.00407 0.00258 0.00606
O8 0.00008 -0.00088 -0.00166
O9 0.00012 -0.00018 -0.00244
O10 -0.00234 -0.00074 0.00059
O11 0.00341 0.00156 -0.00296
O12 0.00040 0.00182 0.00329
Al1 -0.00251 0.00309 0.00764
Al2 0.00072 -0.00005 0.00022
Al3 0.00003 0.00138 -0.00036
Al4 0.00397 -0.00150 0.00066
Al5 -0.00256 -0.00068 -0.01121
Al6 -0.00109 -0.00001 0.00288
Al7 0.00767 -0.00347 -0.00887
Al8 0.00106 0.00285 0.00050
Al9 0.00111 -0.00105 -0.00024
Al10 0.00020 -0.00440 0.00172
Al11 -0.00391 -0.00058 0.01043
Al12 -0.00163 0.00130 0.00114
S1 -0.00066 0.00113 0.00005
S2 -0.01107 0.01004 0.00050
S3 -0.00018 -0.00024 0.00019
S4 0.00016 -0.00268 -0.00079
S5 -0.00069 -0.00007 -0.00103
S6 -0.01008 0.01953 -0.01395
S7 -0.00089 -0.00150 0.00093
S8 -0.01671 -0.01034 -0.00283
S9 0.00103 -0.00031 -0.00047
S10 0.00051 0.00177 0.00089
S11 0.00013 -0.00016 0.00044
S12 -0.01256 -0.00451 0.00157
Cl1 0.00173 -0.00039 0.00057
Cl2 -0.00083 -0.00174 0.00216
Cl3 -0.01381 0.00417 -0.01121
Cl4 -0.00075 -0.00085 0.00264
Cl5 -0.00019 0.00133 -0.00214
Cl6 0.00043 -0.00093 -0.00208
Cl7 -0.00193 0.00094 -0.00012
Cl8 0.00150 0.00096 -0.00277
Cl9 0.00052 0.00055 0.00042
Cl10 0.00170 -0.00085 0.00003
Cl11 -0.00099 -0.00102 0.00096
Cl12 -0.00394 0.00137 0.00068
Ca1 -0.00052 0.00141 -0.00208
Ca2 -0.00037 -0.00110 0.00026
Ca3 -0.00009 0.00253 -0.00287
Ca4 0.00673 -0.00230 0.00305
Ca5 0.09011 -0.02303 0.02876
Ca6 0.00343 0.00040 0.00215
Ca7 -0.02661 0.00237 -0.00354
Ca8 -0.00158 -0.00219 0.00053
Ca9 -0.00957 0.00267 -0.00380
Ca10 0.00015 0.00026 0.00005
Ca11 0.00557 -0.00096 0.00060
Ca12 0.00048 0.00138 0.00103

Ca5 moved by -0.00318 0.01466 0.00000
O1 -0.00303 -0.00135 0.00770
O2 -0.00158 -0.00339 -0.00511
O3 0.00448 -0.00257 -0.00705
O4 0.00166 0.00370 0.00218
O5 -0.00305 -0.00183 -0.00115
O6 0.00162 0.00487 0.00429
O7 -0.00218 0.00973 0.00186
O8 -0.00018 -0.00334 -0.00174
O9 0.00056 0.00342 -0.00481
O10 -0.00178 -0.00340 0.00081
O11 0.00245 -0.00296 0.00128
O12 -0.00236 0.00134 -0.00321
Al1 -0.00283 0.00488 0.01410
Al2 -0.00148 -0.00469 0.00005
Al3 -0.00008 0.00521 -0.00043
Al4 0.00374 0.00049 -0.00187
Al5 -0.00034 -0.01119 -0.01499
Al6 0.00002 0.00235 0.00055
Al7 0.00431 -0.00294 0.00873
Al8 0.00137 0.00630 0.00249
Al9 0.00070 0.00436 -0.00053
Al10 0.00064 -0.00131 0.00401
Al11 -0.00273 -0.00012 -0.00552
Al12 -0.00064 -0.00453 0.00241
S1 -0.00040 0.00180 -0.00005
S2 -0.01368 0.02177 0.00246
S3 -0.00023 -0.00060 0.00111
S4 0.00038 -0.00516 -0.00062
S5 -0.00070 -0.00042 -0.00026
S6 -0.02525 0.04351 -0.02713
S7 -0.00102 -0.00184 -0.00003
S8 0.00650 0.01186 0.00280
S9 0.00093 -0.00080 -0.00136
S10 0.00024 -0.00345 0.00007
S11 0.00005 0.00072 0.00032
S12 0.00559 0.00790 -0.00096
Cl1 0.00184 -0.00055 0.00056
Cl2 -0.00023 -0.00356 0.00350
Cl3 -0.00685 0.00718 -0.00213
Cl4 0.00080 -0.00251 0.00106
Cl5 0.00012 0.00160 -0.00198
Cl6 0.00065 -0.00090 -0.00216
Cl7 -0.00188 0.00083 -0.00045
Cl8 -0.00023 -0.00141 -0.00138
Cl9 0.00041 0.00088 0.00030
Cl10 0.00153 -0.00223 -0.00090
Cl11 -0.00102 -0.00115 0.00082
Cl12 0.00005 0.00738 -0.00017
Ca1 -0.00018 0.00658 -0.00183
Ca2 -0.00047 -0.00166 -0.00004
Ca3 -0.00031 0.00426 -0.00237
Ca4 0.00241 -0.00327 0.00533
Ca5 0.04212 -0.10141 0.02409
Ca6 0.00327 0.00132 0.00252
Ca7 -0.01002 -0.00994 -0.00662
Ca8 -0.00136 -0.00241 0.00022
Ca9 -0.00693 0.00802 0.00038
Ca10 0.00005 -0.00003 0.00031
Ca11 0.00391 0.01360 -0.00060
Ca12 0.00063 0.00105 0.00112

Ca5 moved by 0.00318 -0.01466 0.00000
O1 -0.00273 0.00224 -0.00474
O2 0.00171 0.00212 0.00497
O3 0.00212 0.00743 -0.00101
O4 0.00251 0.00006 -0.00266
O5 -0.00288 0.00216 -0.00121
O6 -0.00226 -0.00660 -0.00425
O7 -0.00073 -0.00467 0.00346
O8 -0.00026 0.00207 -0.00182
O9 -0.00093 -0.00401 0.00493
O10 -0.00018 0.00281 -0.00014
O11 -0.00002 0.00162 -0.00118
O12 -0.00106 0.00121 0.00347
Al1 -0.00292 -0.00357 -0.01303
Al2 -0.00318 0.00388 -0.00093
Al3 -0.00109 -0.00695 0.00040
Al4 -0.00045 -0.00273 0.00472
Al5 0.00309 0.01019 0.00890
Al6 0.00239 -0.00378 0.00562
Al7 0.00290 -0.00091 -0.00929
Al8 0.00070 -0.00011 -0.00092
Al9 0.00026 -0.00226 -0.00137
Al10 0.00220 -0.00512 -0.00027
Al11 0.00039 0.00049 0.00350
Al12 0.00190 0.00479 0.00000
S1 -0.00027 0.00055 -0.00002
S2 0.01453 -0.02394 -0.00327
S3 0.00030 0.00000 -0.00074
S4 0.00038 0.00551 -0.00016
S5 -0.00123 0.00039 -0.00185
S6 0.02403 -0.04411 0.02524
S7 -0.00073 -0.00120 0.00158
S8 -0.00775 -0.01416 -0.00191
S9 0.00087 0.00004 0.00054
S10 0.00025 0.00225 0.00112
S11 -0.00023 -0.00071 0.00050
S12 -0.00663 -0.00695 0.00251
Cl1 0.00166 -0.00022 0.00057
Cl2 -0.00090 0.00155 0.00050
Cl3 0.00247 -0.00482 0.00224
Cl4 -0.00063 0.00251 0.00460
Cl5 0.00058 0.00076 -0.00174
Cl6 0.00055 -0.00073 -0.00133
Cl7 -0.00148 0.00046 -0.00065
Cl8 0.00046 0.00150 -0.00333
Cl9 0.00029 0.00037 -0.00009
Cl10 0.00103 0.00047 0.00062
Cl11 -0.00093 -0.00071 0.00109
Cl12 0.00231 -0.00498 -0.00216
Ca1 -0.00023 -0.00413 -0.00100
Ca2 -0.00079 -0.00055 0.00070
Ca3 0.00037 -0.00043 -0.00323
Ca4 -0.00342 0.00125 -0.00167
Ca5 -0.03822 0.09901 -0.02029
Ca6 0.00321 -0.00037 0.00202
Ca7 0.00901 0.00744 0.00497
Ca8 -0.00100 -0.00157 0.00070
Ca9 0.00242 -0.00616 -0.00441
Ca10 0.00017 0.00042 -0.00033
Ca11 -0.00250 -0.01039 0.00029
Ca12 0.00057 0.00131 0.00121

Ca5 moved by -0.00204 -0.00226 0.01469
O1 -0.00313 0.00278 -0.00193
O2 0.00008 -0.00188 -0.00038
O3 0.00324 0.00294 -0.00408
O4 0.00247 0.00302 -0.00364
O5 -0.00292 0.00064 -0.00192
O6 -0.00195 -0.00252 -0.00279
O7 -0.00318 -0.00049 -0.00268
O8 -0.00057 0.00017 -0.00277
O9 0.00098 -0.00188 -0.00132
O10 -0.00057 0.00128 -0.00069
O11 0.00101 0.00127 -0.00167
O12 -0.00214 0.00000 0.00010
Al1 -0.00440 0.00372 0.00023
Al2 -0.00480 0.00065 0.00671
Al3 -0.00050 -0.00304 0.00080
Al4 0.00108 -0.00363 0.00593
Al5 0.00695 -0.00263 0.00723
Al6 0.00204 -0.00248 0.00673
Al7 0.00775 0.00468 0.00023
Al8 0.00127 0.00306 0.00268
Al9 0.00025 -0.00101 -0.00087
Al10 0.00175 -0.00284 0.00327
Al11 -0.00268 -0.00203 0.00335
Al12 0.00064 0.00203 0.00430
S1 -0.00032 0.00103 -0.00270
S2 -0.00276 0.00495 0.00969
S3 0.00011 0.00010 -0.00240
S4 0.00028 0.00198 0.00138
S5 -0.00114 0.00005 -0.00334
S6 0.01619 -0.02711 0.02191
S7 -0.00105 -0.00150 -0.00047
S8 -0.00067 -0.00026 0.00945
S9 0.00091 -0.00053 -0.00154
S10 0.00009 0.00068 0.00208
S11 0.00004 -0.00010 -0.00169
S12 -0.00722 -0.00416 0.01052
Cl1 0.00197 -0.00057 -0.00037
Cl2 -0.00069 -0.00029 0.00321
Cl3 0.01049 -0.00132 0.02934
Cl4 0.00035 -0.00287 0.00368
Cl5 0.00080 0.00183 -0.00471
Cl6 0.00100 -0.00159 -0.00323
Cl7 -0.00226 -0.00025 -0.00315
Cl8 0.00046 0.00166 -0.00031
Cl9 0.00032 0.00116 -0.00138
Cl10 0.00130 -0.00119 0.00149
Cl11 -0.00118 -0.00127 0.00003
Cl12 -0.00074 0.00064 0.00891
Ca1 -0.00007 0.00137 -0.00553
Ca2 -0.00064 -0.00155 0.00319
Ca3 -0.00065 0.00274 -0.00186
Ca4 -0.00267 0.00485 0.01326
Ca5 -0.01698 0.02623 -0.08524
Ca6 0.00303 0.00087 0.00454
Ca7 0.00053 -0.00578 -0.01447
Ca8 -0.00119 -0.00185 0.00367
Ca9 -0.00191 0.00036 -0.01062
Ca10 0.00006 0.00057 0.00147
Ca11 0.00065 -0.00160 -0.00488
Ca12 0.00088 0.00091 0.00324

Ca5 moved by 0.00204 0.00226 -0.01469
O1 -0.00263 -0.00189 0.00487
O2 0.00002 0.00060 0.00016
O3 0.00337 0.00191 -0.00401
O4 0.00169 0.00071 0.00318
O5 -0.00301 -0.00032 -0.00046
O6 0.00129 0.00078 0.00279
O7 0.00036 0.00559 0.00808
O8 0.00013 -0.00145 -0.00081
O9 -0.00137 0.00134 0.00137
O10 -0.00138 -0.00188 0.00134
O11 0.00140 -0.00262 0.00176
O12 -0.00128 0.00257 0.00013
Al1 -0.00137 -0.00237 0.00102
Al2 0.00020 -0.00149 -0.00766
Al3 -0.00068 0.00131 -0.00077
Al4 0.00219 0.00142 -0.00304
Al5 -0.00434 0.00177 -0.01332
Al6 0.00038 0.00106 -0.00053
Al7 -0.00057 -0.00864 -0.00068
Al8 0.00081 0.00315 -0.00107
Al9 0.00070 0.00314 -0.00100
Al10 0.00108 -0.00359 0.00051
Al11 0.00043 0.00243 -0.00538
Al12 0.00060 -0.00178 -0.00184
S1 -0.00036 0.00133 0.00263
S2 0.00260 -0.00564 -0.00989
S3 -0.00004 -0.00070 0.00275
S4 0.00048 -0.00165 -0.00216
S5 -0.00080 -0.00008 0.00121
S6 -0.01673 0.02562 -0.02248
S7 -0.00070 -0.00154 0.00200
S8 -0.00030 -0.00183 -0.00836
S9 0.00089 -0.00023 0.00070
S10 0.00040 -0.00190 -0.00090
S11 -0.00021 0.00011 0.00250
S12 0.00642 0.00529 -0.00892
Cl1 0.00152 -0.00020 0.00151
Cl2 -0.00044 -0.00172 0.00082
Cl3 -0.01392 0.00356 -0.02778
Cl4 -0.00020 0.00284 0.00204
Cl5 -0.00008 0.00054 0.00097
Cl6 0.00020 -0.00006 -0.00027
Cl7 -0.00111 0.00153 0.00203
Cl8 -0.00023 -0.00155 -0.00437
Cl9 0.00038 0.00009 0.00157
Cl10 0.00126 -0.00059 -0.00176
Cl11 -0.00077 -0.00059 0.00189
Cl12 0.00284 0.00185 -0.01092
Ca1 -0.00036 0.00108 0.00266
Ca2 -0.00061 -0.00066 -0.00250
Ca3 0.00072 0.00110 -0.00377
Ca4 0.00162 -0.00671 -0.00941
Ca5 0.02008 -0.02986 0.08508
Ca6 0.00345 0.00010 0.00002
Ca7 -0.00165 0.00313 0.01258
Ca8 -0.00118 -0.00212 -0.00273
Ca9 -0.00252 0.00151 0.00654
Ca10 0.00015 -0.00019 -0.00148
Ca11 0.00084 0.00501 0.00451
Ca12 0.00032 0.00142 -0.00089

Ca6 moved by 0.01500 0.00000 0.00000
O1 -0.00748 0.00092 0.00085
O2 -0.00145 -0.00149 -0.00336
O3 0.00182 0.00233 0.00045
O4 0.00286 0.00053 0.00150
O5 0.00205 0.00019 -0.00274
O6 -0.00011 -0.00020 -0.00013
O7 -0.00157 0.00226 0.00250
O8 -0.00366 -0.00135 -0.00450
O9 -0.00086 0.00072 0.00057
O10 -0.00062 -0.00044 0.00265
O11 0.00297 -0.00051 -0.00276
O12 0.00180 0.00256 0.00135
Al1 -0.00033 -0.00019 -0.00055
Al2 -0.00122 0.00050 -0.00001
Al3 0.00224 0.00036 -0.00097
Al4 0.00414 0.00091 -0.00521
Al5 0.00157 -0.00080 -0.00250
Al6 0.00538 -0.00029 0.01155
Al7 0.00223 -0.00108 0.00073
Al8 0.00408 0.00181 0.01063
Al9 -0.00192 0.00131 -0.00068
Al10 -0.00775 -0.00416 -0.00574
Al11 -0.00254 -0.00089 -0.00089
Al12 -0.00038 -0.00202 0.00085
S1 -0.00137 -0.00130 -0.00008
S2 -0.00036 -0.00017 0.00007
S3 0.00742 0.00572 -0.00097
S4 0.00001 0.00004 -0.00039
S5 0.00856 -0.00742 0.00152
S6 0.00000 -0.00124 -0.00029
S7 0.01126 0.00837 0.00537
S8 -0.00036 -0.00105 0.00053
S9 0.02574 -0.01190 -0.01614
S10 0.00051 -0.00068 0.00040
S11 0.00074 0.00194 0.00018
S12 -0.00042 0.00060 0.00087
Cl1 0.00031 -0.00064 0.00106
Cl2 -0.00056 -0.00074 0.00156
Cl3 -0.00210 0.00149 0.00075
Cl4 0.00076 -0.00018 0.00239
Cl5 0.00116 0.00059 -0.00224
Cl6 -0.00062 -0.00199 -0.00579
Cl7 0.00759 -0.00218 -0.00755
Cl8 0.00012 0.00013 -0.00235
Cl9 0.00007 0.00190 0.00022
Cl10 0.00074 -0.00094 -0.00032
Cl11 0.00246 0.00053 0.00075
Cl12 0.00146 0.00105 -0.00123
Ca1 -0.00041 0.00118 -0.00132
Ca2 -0.00619 -0.00234 0.00065
Ca3 0.00170 -0.00045 -0.00059
Ca4 -0.00662 -0.00028 0.00145
Ca5 0.00142 -0.00123 0.00046
Ca6 -0.06681 0.00994 0.02099
Ca7 -0.00030 -0.00147 -0.00108
Ca8 0.00888 -0.00099 -0.00037
Ca9 -0.00211 0.00105 -0.00183
Ca10 0.00700 -0.00338 0.00080
Ca11 0.00088 0.00161 0.00005
Ca12 -0.00178 0.00347 -0.00110

Ca6 moved by -0.01500 0.00000 0.00000
O1 0.00170 -0.00002 0.00214
O2 0.00155 0.00020 0.00320
O3 0.00481 0.00253 -0.00851
O4 0.00132 0.00324 -0.00198
O5 -0.00799 0.00016 0.00038
O6 -0.00056 -0.00152 0.00016
O7 -0.00133 0.00279 0.00283
O8 0.00322 0.00007 0.00092
O9 0.00050 -0.00129 -0.00049
O10 -0.00133 -0.00015 -0.00200
O11 -0.00053 -0.00084 0.00287
O12 -0.00523 -0.00003 -0.00111
Al1 -0.00546 0.00157 0.00169
Al2 -0.00342 -0.00133 -0.00088
Al3 -0.00341 -0.00209 0.00099
Al4 -0.00090 -0.00317 0.00807
Al5 0.00119 -0.00017 -0.00355
Al6 -0.00292 -0.00116 -0.00538
Al7 0.00504 -0.00277 -0.00128
Al8 -0.00199 0.00442 -0.00902
Al9 0.00286 0.00082 -0.00120
Al10 0.01061 -0.00229 0.00951
Al11 0.00021 0.00124 -0.00119
Al12 0.00161 0.00229 0.00158
S1 0.00070 0.00366 0.00000
S2 0.00020 -0.00050 -0.00031
S3 -0.00760 -0.00670 0.00154
S4 0.00075 0.00030 -0.00042
S5 -0.01013 0.00693 -0.00336
S6 0.00013 -0.00113 0.00004
S7 -0.01245 -0.01080 -0.00342
S8 -0.00063 -0.00106 0.00052
S9 -0.02481 0.01186 0.01623
S10 -0.00002 -0.00053 0.00078
S11 -0.00092 -0.00194 0.00065
S12 -0.00067 0.00038 0.00074
Cl1 0.00318 -0.00015 0.00009
Cl2 -0.00056 -0.00128 0.00245
Cl3 -0.00228 0.00084 -0.00062
Cl4 -0.00061 0.00018 0.00332
Cl5 -0.00046 0.00178 -0.00148
Cl6 0.00167 0.00033 0.00226
Cl7 -0.01078 0.00326 0.00610
Cl8 0.00011 -0.00002 -0.00236
Cl9 0.00064 -0.00065 -0.00002
Cl10 0.00182 -0.00083 0.00004
Cl11 -0.00447 -0.00235 0.00115
Cl12 0.00104 0.00131 -0.00117
Ca1 -0.00002 0.00127 -0.00151
Ca2 0.00493 0.00017 0.00000
Ca3 -0.00160 0.00432 -0.00503
Ca4 0.00563 -0.00167 0.00227
Ca5 0.00180 -0.00121 0.00094
Ca6 0.07351 -0.00930 -0.01786
Ca7 -0.00078 -0.00115 -0.00066
Ca8 -0.01126 -0.00306 0.00128
Ca9 -0.00234 0.00082 -0.00220
Ca10 -0.00679 0.00382 -0.00082
Ca11 0.00061 0.00176 -0.00036
Ca12 0.00295 -0.00113 0.00342

Ca6 moved by -0.00318 0.01466 0.00000
O1 -0.00214 -0.00300 0.00766
O2 -0.00011 -0.00194 -0.00381
O3 0.00450 0.00320 -0.00896
O4 0.00274 -0.00162 0.00151
O5 -0.00432 0.00534 -0.00467
O6 -0.00060 -0.00351 -0.00040
O7 -0.00158 0.00002 0.00262
O8 0.00154 0.00653 -0.00039
O9 0.00037 -0.00270 -0.00042
O10 -0.00104 0.00370 0.00307
O11 -0.00023 0.00014 0.00450
O12 -0.00263 -0.00168 -0.00249
Al1 -0.00295 0.00259 0.00325
Al2 -0.00264 0.00349 0.00010
Al3 -0.00120 -0.00506 0.00098
Al4 0.00079 0.00030 -0.00836
Al5 0.00172 0.00331 -0.00513
Al6 -0.00072 -0.00475 -0.01033
Al7 0.00395 0.00055 0.00201
Al8 0.00002 -0.00516 0.00842
Al9 0.00056 -0.00375 -0.00189
Al10 0.00423 -0.00218 0.01326
Al11 -0.00142 0.00227 -0.00282
Al12 0.00056 0.00407 0.00268
S1 -0.00075 -0.00324 -0.00078
S2 -0.00013 -0.00104 -0.00116
S3 0.00556 0.00865 -0.00023
S4 0.00050 0.00082 -0.00044
S5 -0.01115 0.01410 -0.00230
S6 0.00011 -0.00143 0.00095
S7 0.00707 0.01106 0.00265
S8 -0.00040 -0.00179 -0.00040
S9 -0.01859 0.01092 0.01101
S10 0.00022 0.00023 0.00070
S11 0.00058 -0.00472 -0.00053
S12 -0.00053 0.00012 0.00125
Cl1 0.00219 -0.00106 0.00169
Cl2 -0.00041 -0.00122 0.00327
Cl3 -0.00188 0.00043 -0.00116
Cl4 -0.00028 0.00145 0.00285
Cl5 -0.00021 -0.00023 -0.00311
Cl6 0.00025 0.00464 -0.00280
Cl7 -0.00851 0.00703 0.00652
Cl8 0.00011 -0.00022 -0.00221
Cl9 0.00070 -0.00371 -0.00027
Cl10 0.00176 -0.00006 0.00029
Cl11 0.00125 -0.00022 0.00302
Cl12 0.00091 0.00102 -0.00192
Ca1 0.00006 0.00068 -0.00196
Ca2 -0.00049 0.01337 0.00059
Ca3 -0.00327 -0.00215 -0.00773
Ca4 0.00296 -0.00077 0.00699
Ca5 0.00173 -0.00036 0.00129
Ca6 0.02741 -0.07379 -0.02156
Ca7 -0.00079 -0.00011 -0.00009
Ca8 -0.00361 0.00029 0.00526
Ca9 -0.00212 0.00007 -0.00228
Ca10 -0.00368 0.00778 0.00041
Ca11 0.00042 0.00149 -0.00030
Ca12 0.00364 0.01182 0.00210

Ca6 moved by 0.00318 -0.01466 0.00000
O1 -0.00365 0.00392 -0.00470
O2 0.00021 0.00066 0.00365
O3 0.00211 0.00166 0.00092
O4 0.00145 0.00539 -0.00198
O5 -0.00161 -0.00501 0.00233
O6 -0.00007 0.00178 0.00042
O7 -0.00131 0.00503 0.00270
O8 -0.00199 -0.00783 -0.00320
O9 -0.00073 0.00214 0.00050
O10 -0.00092 -0.00429 -0.00242
O11 0.00267 -0.00150 -0.00440
O12 -0.00079 0.00424 0.00276
Al1 -0.00284 -0.00122 -0.00211
Al2 -0.00201 -0.00432 -0.00097
Al3 0.00004 0.00333 -0.00097
Al4 0.00248 -0.00258 0.01123
Al5 0.00104 -0.00429 -0.00092
Al6 0.00317 0.00329 0.01654
Al7 0.00331 -0.00441 -0.00256
Al8 0.00203 0.01139 -0.00687
Al9 0.00039 0.00590 0.00000
Al10 -0.00139 -0.00427 -0.00949
Al11 -0.00091 -0.00192 0.00075
Al12 0.00068 -0.00382 -0.00022
S1 0.00008 0.00560 0.00068
S2 -0.00003 0.00037 0.00093
S3 -0.00584 -0.00961 0.00083
S4 0.00026 -0.00047 -0.00036
S5 0.00998 -0.01489 0.00062
S6 0.00001 -0.00093 -0.00120
S7 -0.00850 -0.01390 -0.00094
S8 -0.00060 -0.00032 0.00146
S9 0.01980 -0.01150 -0.01134
S10 0.00027 -0.00145 0.00048
S11 -0.00075 0.00473 0.00133
S12 -0.00055 0.00086 0.00036
Cl1 0.00131 0.00029 -0.00055
Cl2 -0.00071 -0.00079 0.00075
Cl3 -0.00250 0.00189 0.00129
Cl4 0.00044 -0.00144 0.00285
Cl5 0.00093 0.00259 -0.00060
Cl6 0.00093 -0.00628 -0.00072
Cl7 0.00537 -0.00589 -0.00798
Cl8 0.00011 0.00032 -0.00250
Cl9 0.00000 0.00495 0.00048
Cl10 0.00080 -0.00170 -0.00058
Cl11 -0.00329 -0.00127 -0.00128
Cl12 0.00159 0.00134 -0.00049
Ca1 -0.00048 0.00176 -0.00087
Ca2 -0.00079 -0.01578 0.00008
Ca3 0.00332 0.00595 0.00209
Ca4 -0.00399 -0.00115 -0.00328
Ca5 0.00148 -0.00209 0.00012
Ca6 -0.02113 0.07539 0.02527
Ca7 -0.00028 -0.00252 -0.00165
Ca8 0.00127 -0.00424 -0.00437
Ca9 -0.00232 0.00179 -0.00174
Ca10 0.00381 -0.00737 -0.00040
Ca11 0.00107 0.00189 -0.00001
Ca12 -0.00238 -0.00939 0.00024

Ca6 moved by -0.00204 -0.00226 0.01469
O1 -0.00212 0.00193 -0.00075
O2 -0.00024 -0.00207 -0.00111
O3 0.00501 0.00196 -0.00755
O4 0.00174 0.00325 -0.00168
O5 -0.00486 -0.00113 -0.00748
O6 -0.00034 -0.00084 -0.00074
O7 -0.00124 0.00241 0.00176
O8 -0.00065 -0.00031 -0.00381
O9 0.00015 -0.00142 -0.00086
O10 -0.00040 0.00015 -0.00280
O11 0.00115 0.00103 -0.00196
O12 -0.00309 -0.00158 -0.00182
Al1 -0.00378 0.00223 0.00419
Al2 -0.00271 -0.00060 -0.00032
Al3 -0.00178 -0.00115 0.00484
Al4 0.00032 -0.00460 0.00652
Al5 0.00136 -0.00107 -0.00060
Al6 0.00187 -0.00315 0.00624
Al7 0.00431 -0.00066 0.00244
Al8 0.00572 0.00782 0.00352
Al9 0.00054 -0.00155 0.00596
Al10 -0.00001 0.00294 0.01185
Al11 -0.00106 -0.00101 0.00184
Al12 0.00073 0.00261 0.00118
S1 0.00007 0.00202 0.00141
S2 -0.00008 -0.00081 -0.00203
S3 -0.00460 -0.00623 0.00925
S4 0.00066 0.00026 -0.00304
S5 0.00356 -0.00453 0.00856
S6 0.00005 -0.00114 -0.00202
S7 0.00260 -0.00208 0.01102
S8 -0.00036 -0.00140 -0.00135
S9 -0.01646 0.00816 0.01681
S10 0.00020 -0.00067 -0.00264
S11 -0.00074 -0.00067 0.00277
S12 -0.00061 0.00086 -0.00109
Cl1 0.00135 0.00099 0.00314
Cl2 -0.00052 -0.00026 0.00023
Cl3 -0.00160 0.00008 -0.00227
Cl4 -0.00007 0.00081 0.00041
Cl5 -0.00047 -0.00070 0.00067
Cl6 -0.00229 -0.00255 -0.00084
Cl7 -0.01108 0.00473 0.01813
Cl8 0.00024 0.00023 -0.00318
Cl9 0.00056 0.00003 0.00224
Cl10 0.00093 -0.00052 -0.00239
Cl11 -0.00299 0.00067 0.00595
Cl12 0.00059 0.00048 -0.00314
Ca1 -0.00059 0.00039 0.00170
Ca2 0.00078 -0.00225 -0.00615
Ca3 0.00209 -0.00077 0.00130
Ca4 0.00307 0.00432 0.00943
Ca5 0.00174 -0.00108 0.00297
Ca6 0.03053 -0.00879 -0.06415
Ca7 -0.00066 -0.00075 0.00148
Ca8 -0.00441 0.00221 -0.01106
Ca9 -0.00211 0.00085 0.00095
Ca10 0.00140 0.00261 -0.00830
Ca11 0.00096 0.00170 0.00199
Ca12 -0.00237 -0.00137 -0.00562

Ca6 moved by 0.00204 0.00226 -0.01469
O1 -0.00365 -0.00103 0.00376
O2 0.00033 0.00079 0.00098
O3 0.00162 0.00289 -0.00048
O4 0.00246 0.00051 0.00123
O5 -0.00111 0.00140 0.00502
O6 -0.00033 -0.00088 0.00078
O7 -0.00167 0.00264 0.00358
O8 0.00021 -0.00097 0.00027
O9 -0.00051 0.00085 0.00095
O10 -0.00153 -0.00073 0.00347
O11 0.00127 -0.00236 0.00211
O12 -0.00032 0.00412 0.00211
Al1 -0.00201 -0.00085 -0.00308
Al2 -0.00194 -0.00023 -0.00058
Al3 0.00060 -0.00058 -0.00486
Al4 0.00291 0.00230 -0.00370
Al5 0.00140 0.00010 -0.00548
Al6 0.00059 0.00169 -0.00016
Al7 0.00296 -0.00320 -0.00302
Al8 -0.00350 -0.00153 -0.00202
Al9 0.00039 0.00362 -0.00779
Al10 0.00273 -0.00923 -0.00807
Al11 -0.00127 0.00135 -0.00394
Al12 0.00050 -0.00236 0.00124
S1 -0.00075 0.00034 -0.00150
S2 -0.00008 0.00014 0.00181
S3 0.00441 0.00530 -0.00876
S4 0.00010 0.00008 0.00225
S5 -0.00535 0.00434 -0.01064
S6 0.00008 -0.00122 0.00179
S7 -0.00435 -0.00096 -0.00952
S8 -0.00064 -0.00071 0.00242
S9 0.01758 -0.00843 -0.01726
S10 0.00029 -0.00054 0.00381
S11 0.00056 0.00067 -0.00196
S12 -0.00048 0.00011 0.00272
Cl1 0.00215 -0.00178 -0.00203
Cl2 -0.00060 -0.00176 0.00379
Cl3 -0.00278 0.00225 0.00242
Cl4 0.00022 -0.00081 0.00531
Cl5 0.00119 0.00308 -0.00441
Cl6 0.00347 0.00091 -0.00274
Cl7 0.00836 -0.00405 -0.02016
Cl8 -0.00002 -0.00013 -0.00152
Cl9 0.00013 0.00123 -0.00205
Cl10 0.00163 -0.00125 0.00211
Cl11 0.00098 -0.00236 -0.00419
Cl12 0.00191 0.00188 0.00076
Ca1 0.00016 0.00206 -0.00455
Ca2 -0.00204 0.00008 0.00686
Ca3 -0.00203 0.00464 -0.00693
Ca4 -0.00414 -0.00633 -0.00579
Ca5 0.00148 -0.00136 -0.00158
Ca6 -0.02378 0.01018 0.06934
Ca7 -0.00042 -0.00188 -0.00323
Ca8 0.00206 -0.00620 0.01206
Ca9 -0.00233 0.00101 -0.00500
Ca10 -0.00121 -0.00226 0.00833
Ca11 0.00054 0.00168 -0.00231
Ca12 0.00359 0.00371 0.00802

Ca7 moved by 0.01500 0.00000 0.00000
O1 -0.00274 0.00002 0.00209
O2 -0.00502 -0.00033 -0.00061
O3 0.00497 0.00039 -0.00636
O4 0.00103 0.00185 -0.00140
O5 -0.00297 0.00070 -0.00094
O6 0.00187 -0.00223 -0.00028
O7 -0.00436 0.00071 0.00600
O8 -0.00032 -0.00060 -0.00191
O9 0.00049 0.00070 -0.00331
O10 -0.00110 -0.00037 0.00043
O11 0.00212 0.00065 -0.00146
O12 0.00085 0.00214 0.00409
Al1 -0.00235 0.00339 0.01075
Al2 0.00004 -0.00068 -0.00001
Al3 -0.00034 0.00040 0.00009
Al4 0.00233 -0.00127 0.00152
Al5 0.00069 0.00193 -0.00510
Al6 0.00047 -0.00054 0.00326
Al7 0.00942 -0.00311 -0.01021
Al8 0.00138 0.00281 0.00067
Al9 0.00043 -0.00043 -0.00146
Al10 -0.00037 -0.00473 0.00193
Al11 -0.00230 0.00071 0.00374
Al12 -0.00201 0.00110 0.00072
S1 -0.00060 0.00114 -0.00005
S2 0.01977 0.01370 0.01238
S3 -0.00003 -0.00026 0.00006
S4 0.00000 -0.00168 0.00031
S5 -0.00089 -0.00002 -0.00107
S6 -0.00087 -0.00243 0.00077
S7 -0.00092 -0.00144 0.00079
S8 0.01845 -0.00947 -0.01713
S9 0.00105 -0.00022 -0.00061
S10 0.00033 0.00133 0.00159
S11 0.00019 -0.00017 0.00047
S12 0.00431 -0.00049 0.00029
Cl1 0.00161 -0.00035 0.00026
Cl2 -0.00116 -0.00249 0.00249
Cl3 0.00652 -0.00085 -0.00883
Cl4 -0.00080 -0.00091 0.00257
Cl5 -0.00036 0.00117 -0.00218
Cl6 0.00034 -0.00080 -0.00207
Cl7 -0.00195 0.00107 0.00004
Cl8 0.00670 -0.00380 0.00251
Cl9 0.00061 0.00043 0.00043
Cl10 0.00112 -0.00044 -0.00007
Cl11 -0.00100 -0.00099 0.00088
Cl12 0.01474 0.01490 0.00865
Ca1 -0.00335 0.00026 -0.00335
Ca2 -0.00033 -0.00100 0.00027
Ca3 0.00053 0.00259 -0.00275
Ca4 0.00791 -0.00307 0.00219
Ca5 0.02768 -0.00519 0.00477
Ca6 0.00347 0.00027 0.00215
Ca7 -0.10875 -0.00594 -0.00479
Ca8 -0.00168 -0.00215 0.00058
Ca9 -0.00478 0.00303 -0.00485
Ca10 0.00023 0.00022 0.00030
Ca11 0.00932 -0.00063 -0.00055
Ca12 0.00036 0.00147 0.00131

Ca7 moved by -0.01500 0.00000 0.00000
O1 -0.00304 0.00088 0.00087
O2 0.00513 -0.00097 0.00039
O3 0.00164 0.00451 -0.00167
O4 0.00314 0.00190 0.00092
O5 -0.00297 -0.00036 -0.00142
O6 -0.00252 0.00050 0.00031
O7 0.00144 0.00434 -0.00066
O8 -0.00012 -0.00069 -0.00165
O9 -0.00086 -0.00128 0.00341
O10 -0.00086 -0.00022 0.00023
O11 0.00032 -0.00200 0.00157
O12 -0.00426 0.00043 -0.00378
Al1 -0.00351 -0.00203 -0.00964
Al2 -0.00468 -0.00014 -0.00088
Al3 -0.00083 -0.00214 -0.00009
Al4 0.00096 -0.00098 0.00135
Al5 0.00206 -0.00290 -0.00097
Al6 0.00195 -0.00088 0.00290
Al7 -0.00205 -0.00078 0.00961
Al8 0.00070 0.00340 0.00092
Al9 0.00052 0.00254 -0.00042
Al10 0.00321 -0.00172 0.00181
Al11 -0.00006 -0.00036 -0.00578
Al12 0.00325 -0.00083 0.00171
S1 -0.00008 0.00121 -0.00002
S2 -0.02083 -0.01512 -0.01352
S3 0.00009 -0.00034 0.00030
S4 0.00077 0.00203 -0.00111
S5 -0.00104 0.00000 -0.00104
S6 0.00100 0.00004 -0.00100
S7 -0.00084 -0.00161 0.00075
S8 -0.01855 0.00690 0.01712
S9 0.00076 -0.00053 -0.00021
S10 0.00016 -0.00253 -0.00042
S11 -0.00037 0.00018 0.00035
S12 -0.00542 0.00150 0.00128
Cl1 0.00189 -0.00042 0.00088
Cl2 0.00004 0.00050 0.00151
Cl3 -0.01172 0.00357 0.00968
Cl4 0.00095 0.00092 0.00313
Cl5 0.00107 0.00120 -0.00155
Cl6 0.00085 -0.00085 -0.00142
Cl7 -0.00140 0.00021 -0.00115
Cl8 -0.00643 0.00371 -0.00717
Cl9 0.00009 0.00081 -0.00023
Cl10 0.00145 -0.00133 -0.00021
Cl11 -0.00095 -0.00087 0.00104
Cl12 -0.01158 -0.01178 -0.01051
Ca1 0.00295 0.00222 0.00053
Ca2 -0.00093 -0.00121 0.00040
Ca3 -0.00047 0.00125 -0.00288
Ca4 -0.00897 0.00113 0.00151
Ca5 -0.02461 0.00296 -0.00348
Ca6 0.00300 0.00069 0.00239
Ca7 0.10797 0.00337 0.00387
Ca8 -0.00068 -0.00183 0.00034
Ca9 0.00031 -0.00118 0.00083
Ca10 -0.00002 0.00017 -0.00032
Ca11 -0.00784 0.00395 0.00025
Ca12 0.00084 0.00087 0.00103

Ca7 moved by -0.00318 0.01466 0.00000
O1 -0.00301 0.00013 0.00273
O2 0.00023 -0.00278 -0.00329
O3 0.00358 0.00061 -0.00546
O4 0.00413 0.00304 0.00414
O5 -0.00298 -0.00121 -0.00166
O6 -0.00286 0.00276 0.00322
O7 -0.00033 0.00690 -0.00056
O8 -0.00062 -0.00238 -0.00247
O9 0.00052 0.00230 -0.00205
O10 -0.00058 -0.00262 -0.00022
O11 -0.00022 -0.00460 0.00294
O12 -0.00301 0.00131 -0.00282
Al1 -0.00385 0.00245 0.00643
Al2 -0.00370 -0.00372 -0.00034
Al3 -0.00087 0.00174 0.00139
Al4 0.00109 0.00052 0.00029
Al5 0.00288 -0.00534 -0.00506
Al6 0.00228 0.00095 0.00219
Al7 0.00338 -0.00117 0.00801
Al8 0.00123 0.00506 0.00231
Al9 0.00037 0.00551 0.00041
Al10 0.00140 -0.00190 0.00358
Al11 0.00166 0.00015 -0.01343
Al12 0.00081 -0.00345 0.00160
S1 -0.00013 0.00185 -0.00004
S2 0.00995 0.00859 0.00649
S3 0.00003 -0.00056 0.00034
S4 0.00009 -0.00215 -0.00168
S5 -0.00102 -0.00029 -0.00097
S6 -0.00022 -0.00071 0.00230
S7 -0.00101 -0.00185 0.00020
S8 -0.01367 0.00608 0.01087
S9 0.00094 -0.00079 -0.00108
S10 0.00072 -0.00540 -0.00198
S11 -0.00012 0.00070 0.00041
S12 -0.00482 0.00988 0.00189
Cl1 0.00192 -0.00055 0.00150
Cl2 -0.00114 -0.00318 0.00320
Cl3 -0.00921 0.00586 0.00686
Cl4 -0.00019 -0.00330 0.00311
Cl5 0.00067 0.00205 -0.00311
Cl6 0.00087 -0.00188 -0.00233
Cl7 -0.00204 -0.00002 -0.00189
Cl8 -0.00621 0.01334 -0.01257
Cl9 0.00019 0.00149 0.00000
Cl10 0.00209 -0.00429 -0.00073
Cl11 -0.00094 -0.00129 0.00130
Cl12 0.01151 0.01390 0.00699
Ca1 0.00295 0.01226 0.00026
Ca2 -0.00042 -0.00176 0.00066
Ca3 -0.00039 0.00549 -0.00398
Ca4 -0.00086 0.00242 0.00749
Ca5 -0.00767 -0.00989 -0.00658
Ca6 0.00303 0.00170 0.00302
Ca7 0.01757 -0.06858 -0.02432
Ca8 -0.00118 -0.00234 0.00129
Ca9 0.00047 0.01156 -0.00204
Ca10 -0.00012 -0.00001 -0.00039
Ca11 -0.00414 0.00693 0.00315
Ca12 0.00094 0.00048 0.00050

Ca7 moved by 0.00318 -0.01466 0.00000
O1 -0.00278 0.00078 0.00023
O2 -0.00012 0.00147 0.00306
O3 0.00304 0.00423 -0.00261
O4 0.00007 0.00072 -0.00458
O5 -0.00296 0.00152 -0.00070
O6 0.00217 -0.00446 -0.00317
O7 -0.00257 -0.00182 0.00588
O8 0.00018 0.00109 -0.00110
O9 -0.00088 -0.00285 0.00211
O10 -0.00137 0.00202 0.00089
O11 0.00266 0.00324 -0.00280
O12 -0.00041 0.00125 0.00308
Al1 -0.00195 -0.00106 -0.00522
Al2 -0.00095 0.00287 -0.00054
Al3 -0.00030 -0.00346 -0.00140
Al4 0.00219 -0.00275 0.00257
Al5 -0.00012 0.00434 -0.00100
Al6 0.00015 -0.00236 0.00396
Al7 0.00390 -0.00271 -0.00853
Al8 0.00085 0.00117 -0.00071
Al9 0.00056 -0.00338 -0.00231
Al10 0.00143 -0.00453 0.00017
Al11 -0.00400 0.00024 0.01129
Al12 0.00042 0.00369 0.00084
S1 -0.00055 0.00051 -0.00004
S2 -0.01016 -0.00917 -0.00679
S3 0.00004 -0.00004 0.00003
S4 0.00067 0.00248 0.00090
S5 -0.00092 0.00027 -0.00114
S6 0.00033 -0.00165 -0.00255
S7 -0.00075 -0.00120 0.00133
S8 0.01288 -0.00811 -0.01003
S9 0.00087 0.00004 0.00024
S10 -0.00023 0.00419 0.00318
S11 -0.00005 -0.00069 0.00040
S12 0.00343 -0.00817 -0.00078
Cl1 0.00158 -0.00022 -0.00037
Cl2 0.00003 0.00117 0.00081
Cl3 0.00455 -0.00350 -0.00650
Cl4 0.00034 0.00332 0.00259
Cl5 0.00004 0.00031 -0.00061
Cl6 0.00032 0.00025 -0.00116
Cl7 -0.00132 0.00131 0.00079
Cl8 0.00707 -0.01453 0.00859
Cl9 0.00051 -0.00025 0.00020
Cl10 0.00047 0.00251 0.00044
Cl11 -0.00101 -0.00057 0.00061
Cl12 -0.00862 -0.01138 -0.00916
Ca1 -0.00341 -0.00991 -0.00309
Ca2 -0.00084 -0.00045 0.00001
Ca3 0.00046 -0.00165 -0.00163
Ca4 -0.00017 -0.00439 -0.00381
Ca5 0.01081 0.00736 0.00800
Ca6 0.00344 -0.00073 0.00152
Ca7 -0.01926 0.06622 0.02219
Ca8 -0.00118 -0.00163 -0.00036
Ca9 -0.00486 -0.00960 -0.00199
Ca10 0.00033 0.00040 0.00038
Ca11 0.00570 -0.00354 -0.00351
Ca12 0.00026 0.00187 0.00185

Ca7 moved by -0.00204 -0.00226 0.01469
O1 -0.00262 0.00177 -0.00022
O2 0.00121 -0.00288 -0.00361
O3 0.00343 0.00044 -0.00551
O4 0.00102 0.00267 -0.00319
O5 -0.00286 -0.00043 -0.00216
O6 -0.00005 -0.00013 -0.00318
O7 0.00008 0.00419 -0.00102
O8 -0.00046 -0.00102 -0.00273
O9 -0.00041 0.00016 -0.00305
O10 -0.00113 0.00003 -0.00057
O11 0.00201 0.00133 -0.00210
O12 -0.00309 0.00003 -0.00411
Al1 -0.00213 0.00317 0.00577
Al2 -0.00260 -0.00093 0.00407
Al3 0.00008 -0.00015 0.00003
Al4 0.00172 -0.00243 0.00473
Al5 -0.00027 -0.00390 0.00012
Al6 0.00116 -0.00144 0.00618
Al7 0.00146 -0.00085 0.00994
Al8 0.00128 0.00461 0.00402
Al9 0.00042 -0.00021 -0.00071
Al10 0.00195 -0.00120 0.00506
Al11 -0.00096 -0.00259 0.00586
Al12 0.00118 0.00012 0.00712
S1 -0.00056 0.00123 -0.00257
S2 0.01147 0.00640 0.01193
S3 0.00004 -0.00018 -0.00211
S4 0.00057 -0.00039 0.00183
S5 -0.00100 -0.00022 -0.00331
S6 0.00060 0.00069 0.00089
S7 -0.00107 -0.00144 -0.00121
S8 -0.02152 0.00741 0.02116
S9 0.00078 -0.00066 -0.00231
S10 -0.00004 0.00037 0.00309
S11 0.00000 0.00027 -0.00238
S12 0.00131 -0.00267 0.00698
Cl1 0.00182 -0.00038 -0.00083
Cl2 0.00035 0.00024 0.00380
Cl3 -0.01093 0.00410 0.01439
Cl4 0.00012 -0.00130 0.00365
Cl5 0.00040 0.00134 -0.00431
Cl6 0.00084 -0.00140 -0.00289
Cl7 -0.00194 -0.00019 -0.00264
Cl8 0.00296 -0.00646 0.00960
Cl9 0.00054 0.00093 -0.00203
Cl10 0.00108 -0.00009 0.00137
Cl11 -0.00117 -0.00104 -0.00022
Cl12 0.00697 0.00568 0.00637
Ca1 -0.00190 -0.00226 -0.00739
Ca2 -0.00076 -0.00145 0.00336
Ca3 -0.00003 0.00145 -0.00159
Ca4 -0.00267 0.00313 0.00686
Ca5 0.00132 -0.00444 -0.01281
Ca6 0.00302 0.00107 0.00462
Ca7 0.01054 -0.01420 -0.06398
Ca8 -0.00107 -0.00124 0.00377
Ca9 -0.00431 -0.00081 -0.00826
Ca10 0.00022 0.00017 0.00204
Ca11 0.00287 0.00550 -0.00964
Ca12 0.00077 0.00051 0.00400

Ca7 moved by 0.00204 0.00226 -0.01469
O1 -0.00316 -0.00086 0.00317
O2 -0.00111 0.00158 0.00338
O3 0.00319 0.00443 -0.00256
O4 0.00316 0.00109 0.00271
O5 -0.00307 0.00076 -0.00021
O6 -0.00062 -0.00161 0.00322
O7 -0.00299 0.00087 0.00634
O8 0.00002 -0.00027 -0.00085
O9 0.00006 -0.00072 0.00312
O10 -0.00082 -0.00062 0.00123
O11 0.00044 -0.00269 0.00221
O12 -0.00034 0.00254 0.00438
Al1 -0.00370 -0.00181 -0.00458
Al2 -0.00205 0.00011 -0.00494
Al3 -0.00124 -0.00158 -0.00002
Al4 0.00157 0.00019 -0.00185
Al5 0.00306 0.00294 -0.00618
Al6 0.00126 0.00002 -0.00001
Al7 0.00587 -0.00305 -0.01048
Al8 0.00081 0.00161 -0.00242
Al9 0.00052 0.00233 -0.00117
Al10 0.00088 -0.00524 -0.00130
Al11 -0.00141 0.00301 -0.00792
Al12 0.00006 0.00012 -0.00472
S1 -0.00012 0.00113 0.00248
S2 -0.01176 -0.00718 -0.01212
S3 0.00003 -0.00042 0.00246
S4 0.00019 0.00072 -0.00262
S5 -0.00094 0.00019 0.00119
S6 -0.00049 -0.00307 -0.00115
S7 -0.00068 -0.00161 0.00274
S8 0.02156 -0.01002 -0.02081
S9 0.00103 -0.00009 0.00147
S10 0.00053 -0.00158 -0.00191
S11 -0.00017 -0.00026 0.00319
S12 -0.00255 0.00398 -0.00560
Cl1 0.00168 -0.00039 0.00197
Cl2 -0.00146 -0.00223 0.00022
Cl3 0.00590 -0.00145 -0.01385
Cl4 0.00003 0.00131 0.00206
Cl5 0.00030 0.00102 0.00059
Cl6 0.00035 -0.00025 -0.00059
Cl7 -0.00142 0.00146 0.00154
Cl8 -0.00253 0.00618 -0.01421
Cl9 0.00016 0.00032 0.00221
Cl10 0.00149 -0.00168 -0.00165
Cl11 -0.00077 -0.00081 0.00213
Cl12 -0.00448 -0.00335 -0.00888
Ca1 0.00149 0.00472 0.00454
Ca2 -0.00050 -0.00076 -0.00268
Ca3 0.00009 0.00238 -0.00404
Ca4 0.00161 -0.00507 -0.00319
Ca5 0.00195 0.00197 0.01425
Ca6 0.00345 -0.00010 -0.00007
Ca7 -0.01195 0.01194 0.06274
Ca8 -0.00128 -0.00272 -0.00283
Ca9 -0.00014 0.00266 0.00425
Ca10 -0.00001 0.00021 -0.00206
Ca11 -0.00138 -0.00211 0.00931
Ca12 0.00044 0.00182 -0.00166

Ca8 moved by 0.01500 0.00000 0.00000
O1 0.00230 0.00012 0.00149
O2 0.00023 -0.00013 0.00040
O3 0.00359 0.00239 -0.00426
O4 0.00083 0.00378 -0.00286
O5 -0.00438 0.00074 -0.00043
O6 -0.00036 -0.00107 0.00064
O7 -0.00084 0.00273 0.00219
O8 0.00254 0.00079 0.00123
O9 -0.00102 -0.00004 -0.00006
O10 -0.00096 -0.00187 -0.00313
O11 -0.00101 -0.00137 0.00375
O12 -0.00195 0.00110 0.00036
Al1 -0.00323 0.00047 0.00063
Al2 -0.00207 -0.00125 0.00093
Al3 -0.00268 -0.00019 -0.00033
Al4 -0.00174 -0.00393 0.01074
Al5 0.00062 -0.00027 -0.00341
Al6 -0.00439 0.00049 -0.00632
Al7 0.00353 -0.00244 -0.00055
Al8 0.00082 0.00068 -0.00098
Al9 0.00293 0.00090 -0.00137
Al10 0.00277 -0.00309 0.00258
Al11 0.00079 0.00131 -0.00110
Al12 0.00111 0.00061 -0.00004
S1 -0.00050 0.00326 -0.00106
S2 -0.00003 -0.00033 -0.00011
S3 0.01783 0.00443 0.01378
S4 0.00058 0.00010 -0.00013
S5 0.01661 -0.00406 -0.01428
S6 0.00018 -0.00119 0.00004
S7 -0.00054 0.00034 0.00102
S8 -0.00051 -0.00098 0.00068
S9 0.00040 -0.00156 -0.00076
S10 -0.00002 -0.00056 0.00081
S11 -0.00122 -0.00089 0.00156
S12 -0.00071 0.00032 0.00087
Cl1 0.00250 -0.00028 0.00025
Cl2 -0.00084 -0.00131 0.00228
Cl3 -0.00298 0.00107 -0.00032
Cl4 -0.00077 -0.00035 0.00347
Cl5 0.00532 -0.00446 -0.00584
Cl6 0.00692 0.00719 -0.00667
Cl7 -0.00583 0.00010 -0.00113
Cl8 0.00026 0.00012 -0.00231
Cl9 0.01111 0.01095 0.00640
Cl10 0.00182 -0.00081 0.00004
Cl11 -0.00234 -0.00216 0.00053
Cl12 0.00131 0.00113 -0.00049
Ca1 -0.00011 0.00132 -0.00150
Ca2 0.01945 -0.00012 0.00085
Ca3 -0.00007 0.00491 -0.00452
Ca4 0.00935 0.00327 -0.00039
Ca5 0.00201 -0.00132 0.00074
Ca6 0.01330 0.00019 0.00033
Ca7 -0.00104 -0.00142 -0.00085
Ca8 -0.08516 -0.02399 0.00960
Ca9 -0.00239 0.00115 -0.00233
Ca10 0.00049 0.00021 0.00020
Ca11 0.00075 0.00163 -0.00033
Ca12 -0.00256 0.00364 -0.00054

Ca8 moved by -0.01500 0.00000 0.00000
O1 -0.00808 0.00081 0.00144
O2 -0.00012 -0.00116 -0.00057
O3 0.00302 0.00248 -0.00380
O4 0.00334 -0.00002 0.00239
O5 -0.00155 -0.00040 -0.00193
O6 -0.00030 -0.00065 -0.00061
O7 -0.00206 0.00233 0.00314
O8 -0.00299 -0.00208 -0.00482
O9 0.00065 -0.00053 0.00014
O10 -0.00101 0.00128 0.00378
O11 0.00345 0.00000 -0.00361
O12 -0.00147 0.00146 -0.00009
Al1 -0.00256 0.00091 0.00052
Al2 -0.00256 0.00042 -0.00182
Al3 0.00151 -0.00154 0.00034
Al4 0.00507 0.00168 -0.00782
Al5 0.00213 -0.00072 -0.00264
Al6 0.00678 -0.00191 0.01250
Al7 0.00372 -0.00142 -0.00001
Al8 0.00125 0.00553 0.00257
Al9 -0.00199 0.00122 -0.00052
Al10 0.00007 -0.00334 0.00117
Al11 -0.00311 -0.00095 -0.00098
Al12 0.00013 -0.00035 0.00247
S1 -0.00017 -0.00089 0.00098
S2 -0.00013 -0.00034 -0.00013
S3 -0.01698 -0.00485 -0.01250
S4 0.00018 0.00024 -0.00067
S5 -0.01923 0.00427 0.01307
S6 -0.00006 -0.00117 -0.00029
S7 -0.00122 -0.00340 0.00052
S8 -0.00048 -0.00114 0.00038
S9 0.00141 0.00079 -0.00007
S10 0.00050 -0.00065 0.00037
S11 0.00104 0.00091 -0.00075
S12 -0.00038 0.00065 0.00075
Cl1 0.00100 -0.00049 0.00089
Cl2 -0.00028 -0.00071 0.00173
Cl3 -0.00141 0.00126 0.00046
Cl4 0.00092 0.00035 0.00223
Cl5 -0.00399 0.00645 0.00174
Cl6 -0.00559 -0.00850 0.00295
Cl7 0.00207 0.00138 -0.00015
Cl8 -0.00004 -0.00002 -0.00240
Cl9 -0.01066 -0.01025 -0.00638
Cl10 0.00074 -0.00096 -0.00032
Cl11 0.00040 0.00031 0.00140
Cl12 0.00120 0.00122 -0.00191
Ca1 -0.00032 0.00113 -0.00133
Ca2 -0.02072 -0.00225 -0.00011
Ca3 0.00015 -0.00108 -0.00109
Ca4 -0.01040 -0.00520 0.00404
Ca5 0.00121 -0.00112 0.00067
Ca6 -0.00684 0.00083 0.00424
Ca7 -0.00004 -0.00120 -0.00089
Ca8 0.08261 0.02006 -0.00962
Ca9 -0.00205 0.00071 -0.00170
Ca10 -0.00028 0.00017 -0.00023
Ca11 0.00075 0.00175 0.00002
Ca12 0.00375 -0.00126 0.00287

Ca8 moved by -0.00318 0.01466 0.00000
O1 -0.00429 0.00223 0.00105
O2 -0.00012 -0.00166 -0.00060
O3 0.00337 0.00176 -0.00458
O4 0.00267 0.00418 0.00046
O5 -0.00285 -0.00011 -0.00159
O6 -0.00027 0.00037 0.00102
O7 -0.00223 0.00257 0.00446
O8 -0.00076 -0.00115 -0.00292
O9 0.00032 -0.00163 0.00256
O10 -0.00092 0.00007 0.00073
O11 0.00204 -0.00015 -0.00206
O12 -0.00143 -0.00046 0.00041
Al1 -0.00270 0.00239 0.00011
Al2 -0.00258 -0.00204 -0.00617
Al3 -0.00002 -0.00094 0.00050
Al4 0.00101 -0.00208 0.00146
Al5 0.00152 -0.00191 -0.00381
Al6 0.00339 -0.00097 0.00734
Al7 0.00368 -0.00079 -0.00068
Al8 0.00086 0.00409 0.00199
Al9 -0.00013 0.00121 -0.00056
Al10 0.00167 -0.00211 0.00307
Al11 -0.00156 -0.00136 -0.00117
Al12 -0.00011 0.00071 -0.00185
S1 0.00200 -0.00136 0.00480
S2 -0.00014 -0.00055 0.00000
S3 -0.00074 0.00262 -0.00094
S4 0.00039 0.00002 -0.00038
S5 -0.00997 0.00617 0.00736
S6 -0.00006 -0.00077 0.00011
S7 -0.00092 -0.00435 0.00006
S8 -0.00050 -0.00116 0.00065
S9 0.00086 -0.00147 -0.00171
S10 0.00030 -0.00079 0.00058
S11 -0.00012 -0.00141 0.00281
S12 -0.00043 0.00089 0.00090
Cl1 0.00292 -0.00293 -0.00034
Cl2 -0.00072 -0.00202 0.00211
Cl3 -0.00252 0.00217 -0.00009
Cl4 -0.00032 -0.00057 0.00453
Cl5 -0.00408 0.01289 0.00105
Cl6 0.00876 0.01651 -0.00978
Cl7 -0.00045 0.00671 -0.00064
Cl8 0.00012 -0.00063 -0.00286
Cl9 0.01086 0.02178 0.01013
Cl10 0.00153 -0.00147 0.00081
Cl11 -0.00177 -0.00413 0.00014
Cl12 0.00146 0.00219 -0.00100
Ca1 -0.00015 0.00266 -0.00169
Ca2 -0.00176 -0.00716 -0.00705
Ca3 -0.00017 0.00811 -0.00483
Ca4 -0.00188 -0.01163 -0.00047
Ca5 0.00172 -0.00157 0.00080
Ca6 0.00210 0.00300 0.00743
Ca7 -0.00059 -0.00168 -0.00022
Ca8 -0.00482 -0.06201 -0.00899
Ca9 -0.00219 0.00034 -0.00285
Ca10 -0.00009 0.00544 0.00080
Ca11 0.00063 0.00238 0.00011
Ca12 0.00018 0.01158 -0.00051

Ca8 moved by 0.00318 -0.01466 0.00000
O1 -0.00150 -0.00136 0.00194
O2 0.00023 0.00038 0.00042
O3 0.00324 0.00312 -0.00348
O4 0.00151 -0.00047 -0.00092
O5 -0.00309 0.00047 -0.00078
O6 -0.00040 -0.00212 -0.00100
O7 -0.00066 0.00246 0.00084
O8 0.00032 -0.00010 -0.00063
O9 -0.00070 0.00106 -0.00252
O10 -0.00104 -0.00064 -0.00002
O11 0.00038 -0.00121 0.00222
O12 -0.00199 0.00301 -0.00015
Al1 -0.00309 -0.00102 0.00104
Al2 -0.00206 0.00126 0.00537
Al3 -0.00114 -0.00082 -0.00051
Al4 0.00229 -0.00011 0.00131
Al5 0.00124 0.00096 -0.00225
Al6 -0.00099 -0.00044 -0.00126
Al7 0.00357 -0.00307 0.00013
Al8 0.00122 0.00207 -0.00038
Al9 0.00107 0.00089 -0.00135
Al10 0.00117 -0.00434 0.00070
Al11 -0.00077 0.00174 -0.00093
Al12 0.00136 -0.00044 0.00431
S1 -0.00273 0.00374 -0.00497
S2 -0.00002 -0.00013 -0.00024
S3 0.00069 -0.00326 0.00120
S4 0.00037 0.00033 -0.00041
S5 0.00795 -0.00627 -0.00934
S6 0.00018 -0.00160 -0.00035
S7 -0.00082 0.00132 0.00145
S8 -0.00049 -0.00095 0.00041
S9 0.00093 0.00073 0.00086
S10 0.00019 -0.00042 0.00061
S11 -0.00005 0.00142 -0.00201
S12 -0.00066 0.00008 0.00073
Cl1 0.00057 0.00216 0.00148
Cl2 -0.00040 0.00001 0.00191
Cl3 -0.00186 0.00016 0.00023
Cl4 0.00047 0.00057 0.00117
Cl5 0.00523 -0.01074 -0.00508
Cl6 -0.00703 -0.01754 0.00578
Cl7 -0.00315 -0.00529 -0.00060
Cl8 0.00010 0.00074 -0.00184
Cl9 -0.01091 -0.02146 -0.01037
Cl10 0.00104 -0.00030 -0.00108
Cl11 -0.00018 0.00228 0.00178
Cl12 0.00105 0.00017 -0.00139
Ca1 -0.00028 -0.00022 -0.00115
Ca2 0.00056 0.00505 0.00777
Ca3 0.00026 -0.00428 -0.00080
Ca4 0.00083 0.00969 0.00417
Ca5 0.00150 -0.00086 0.00060
Ca6 0.00434 -0.00210 -0.00284
Ca7 -0.00049 -0.00094 -0.00152
Ca8 0.00272 0.05850 0.01136
Ca9 -0.00225 0.00152 -0.00119
Ca10 0.00033 -0.00507 -0.00083
Ca11 0.00086 0.00100 -0.00042
Ca12 0.00098 -0.00932 0.00284

Ca8 moved by -0.00204 -0.00226 0.01469
O1 -0.00357 0.00267 -0.00411
O2 -0.00005 -0.00151 -0.00162
O3 0.00368 0.00181 -0.00543
O4 0.00126 0.00374 -0.00306
O5 -0.00226 -0.00131 -0.00289
O6 -0.00014 0.00007 -0.00164
O7 -0.00095 0.00364 0.00085
O8 -0.00185 -0.00355 -0.00586
O9 -0.00043 0.00052 -0.00155
O10 -0.00126 -0.00195 -0.00303
O11 0.00276 -0.00023 -0.00491
O12 -0.00210 0.00096 -0.00103
Al1 -0.00309 0.00088 0.00353
Al2 -0.00230 -0.00194 0.00196
Al3 -0.00023 0.00047 0.00437
Al4 0.00339 -0.00200 0.01030
Al5 0.00124 -0.00273 0.00197
Al6 0.00157 0.00032 0.01570
Al7 0.00339 -0.00213 0.00258
Al8 0.00096 0.00714 0.00254
Al9 0.00026 0.00267 0.00373
Al10 0.00091 -0.00228 0.00325
Al11 -0.00121 -0.00141 0.00366
Al12 0.00069 -0.00051 0.00226
S1 -0.00140 0.00414 0.00063
S2 -0.00019 -0.00073 -0.00202
S3 0.01369 0.00258 0.01913
S4 0.00051 0.00002 -0.00289
S5 -0.02016 0.00440 0.02168
S6 -0.00005 -0.00098 -0.00331
S7 -0.00062 -0.00358 0.00252
S8 -0.00021 -0.00124 -0.00151
S9 0.00118 -0.00149 0.00021
S10 0.00022 -0.00113 -0.00203
S11 -0.00041 0.00129 0.00208
S12 -0.00059 0.00112 -0.00189
Cl1 0.00111 0.00034 0.00274
Cl2 -0.00035 -0.00054 0.00081
Cl3 -0.00165 0.00036 -0.00260
Cl4 0.00044 0.00143 0.00075
Cl5 -0.00077 0.00244 0.00755
Cl6 -0.00778 -0.01343 0.00965
Cl7 -0.00214 0.00039 0.00630
Cl8 0.00020 -0.00024 -0.00327
Cl9 0.00189 0.00329 0.00727
Cl10 0.00082 -0.00031 -0.00186
Cl11 0.00025 0.00099 0.00346
Cl12 0.00100 0.00078 -0.00438
Ca1 -0.00034 0.00068 0.00108
Ca2 -0.00420 -0.00671 -0.01161
Ca3 0.00019 -0.00330 -0.00051
Ca4 -0.00472 -0.00114 0.00885
Ca5 0.00147 -0.00141 0.00383
Ca6 0.00090 0.00480 -0.00915
Ca7 -0.00033 -0.00039 0.00247
Ca8 0.02290 0.00217 -0.06977
Ca9 -0.00217 0.00055 0.00117
Ca10 0.00067 -0.00085 -0.00425
Ca11 0.00070 0.00193 0.00175
Ca12 -0.00071 0.00048 -0.00446

Ca8 moved by 0.00204 0.00226 -0.01469
O1 -0.00222 -0.00177 0.00703
O2 0.00016 0.00023 0.00145
O3 0.00293 0.00306 -0.00262
O4 0.00291 0.00002 0.00260
O5 -0.00367 0.00164 0.00054
O6 -0.00053 -0.00179 0.00167
O7 -0.00195 0.00142 0.00448
O8 0.00141 0.00225 0.00229
O9 0.00006 -0.00109 0.00162
O10 -0.00071 0.00135 0.00371
O11 -0.00032 -0.00114 0.00505
O12 -0.00132 0.00159 0.00130
Al1 -0.00269 0.00049 -0.00239
Al2 -0.00234 0.00111 -0.00284
Al3 -0.00093 -0.00220 -0.00436
Al4 -0.00002 -0.00021 -0.00743
Al5 0.00151 0.00173 -0.00800
Al6 0.00078 -0.00169 -0.00949
Al7 0.00386 -0.00173 -0.00314
Al8 0.00111 -0.00093 -0.00096
Al9 0.00068 -0.00055 -0.00562
Al10 0.00193 -0.00416 0.00049
Al11 -0.00113 0.00177 -0.00574
Al12 0.00054 0.00076 0.00017
S1 0.00071 -0.00175 -0.00069
S2 0.00003 0.00006 0.00179
S3 -0.01303 -0.00303 -0.01835
S4 0.00025 0.00032 0.00209
S5 0.01714 -0.00403 -0.02281
S6 0.00017 -0.00139 0.00305
S7 -0.00113 0.00052 -0.00097
S8 -0.00079 -0.00087 0.00257
S9 0.00063 0.00074 -0.00104
S10 0.00027 -0.00008 0.00321
S11 0.00024 -0.00127 -0.00125
S12 -0.00049 -0.00015 0.00351
Cl1 0.00240 -0.00111 -0.00160
Cl2 -0.00078 -0.00148 0.00320
Cl3 -0.00272 0.00197 0.00274
Cl4 -0.00029 -0.00144 0.00495
Cl5 0.00173 -0.00020 -0.01143
Cl6 0.00946 0.01255 -0.01348
Cl7 -0.00132 0.00095 -0.00745
Cl8 0.00002 0.00034 -0.00144
Cl9 -0.00115 -0.00198 -0.00697
Cl10 0.00174 -0.00146 0.00158
Cl11 -0.00220 -0.00286 -0.00154
Cl12 0.00149 0.00158 0.00200
Ca1 -0.00009 0.00177 -0.00391
Ca2 0.00293 0.00449 0.01220
Ca3 -0.00011 0.00715 -0.00510
Ca4 0.00377 -0.00080 -0.00514
Ca5 0.00176 -0.00104 -0.00243
Ca6 0.00557 -0.00383 0.01368
Ca7 -0.00075 -0.00225 -0.00422
Ca8 -0.02546 -0.00752 0.06975
Ca9 -0.00227 0.00133 -0.00521
Ca10 -0.00046 0.00123 0.00421
Ca11 0.00079 0.00145 -0.00206
Ca12 0.00189 0.00191 0.00675

Ca9 moved by 0.01500 0.00000 0.00000
O1 -0.00277 -0.00080 0.00587
O2 0.00058 -0.00074 0.00019
O3 0.00055 0.00137 -0.00249
O4 -0.00062 0.00200 -0.00250
O5 -0.00239 0.00129 -0.00447
O6 0.00454 -0.00046 -0.00065
O7 -0.00216 0.00536 0.00495
O8 0.00142 -0.00089 0.00041
O9 -0.00050 -0.00071 -0.00035
O10 -0.00536 -0.00127 -0.00023
O11 0.00433 -0.00094 -0.00396
O12 -0.00158 0.00168 0.00014
Al1 -0.00239 0.00260 0.00020
Al2 -0.00045 0.00012 -0.00074
Al3 0.00455 0.00024 -0.00649
Al4 0.00441 -0.00087 0.00051
Al5 -0.00279 -0.00463 -0.01135
Al6 -0.00253 -0.00028 0.00268
Al7 0.00276 -0.00358 0.00026
Al8 -0.00093 0.00324 0.00064
Al9 0.00270 0.00187 0.00860
Al10 0.00292 -0.00415 0.00244
Al11 -0.00366 0.00044 0.00919
Al12 0.00027 0.00027 0.00166
S1 -0.00052 0.00122 0.00018
S2 -0.00107 -0.00300 -0.00040
S3 -0.00024 -0.00034 0.00021
S4 0.00748 0.00604 -0.00234
S5 -0.00050 -0.00009 -0.00115
S6 0.02407 -0.01414 -0.01819
S7 -0.00070 -0.00148 0.00078
S8 0.00025 0.00104 0.00028
S9 0.00072 -0.00035 -0.00038
S10 0.00837 -0.00581 0.00219
S11 -0.00008 0.00006 0.00040
S12 0.01332 0.01127 0.00482
Cl1 0.00182 -0.00004 0.00128
Cl2 0.00022 -0.00161 0.00153
Cl3 -0.00360 0.00091 0.00060
Cl4 -0.00163 -0.00102 -0.00144
Cl5 0.00035 0.00144 -0.00227
Cl6 0.00124 -0.00101 -0.00215
Cl7 -0.00222 0.00057 -0.00069
Cl8 -0.00014 0.00125 -0.00224
Cl9 0.00036 0.00070 0.00012
Cl10 0.01085 -0.00386 -0.00776
Cl11 -0.00077 -0.00105 0.00097
Cl12 0.00425 0.00284 -0.00159
Ca1 0.01006 0.00189 -0.00200
Ca2 -0.00050 -0.00117 0.00045
Ca3 -0.00606 0.00248 -0.00318
Ca4 0.00113 -0.00319 0.00391
Ca5 0.00898 -0.00444 0.00155
Ca6 0.00335 0.00061 0.00242
Ca7 -0.00307 0.00087 -0.00301
Ca8 -0.00135 -0.00199 0.00049
Ca9 -0.07114 0.00829 0.02128
Ca10 -0.00013 0.00018 -0.00029
Ca11 -0.00486 0.00083 0.00018
Ca12 0.00085 0.00099 0.00091

Ca9 moved by -0.01500 0.00000 0.00000
O1 -0.00303 0.00171 -0.00289
O2 -0.00047 -0.00055 -0.00037
O3 0.00606 0.00352 -0.00559
O4 0.00481 0.00177 0.00202
O5 -0.00354 -0.00096 0.00212
O6 -0.00520 -0.00125 0.00071
O7 -0.00075 -0.00031 0.00038
O8 -0.00186 -0.00039 -0.00397
O9 0.00013 0.00014 0.00042
O10 0.00340 0.00067 0.00090
O11 -0.00191 -0.00042 0.00408
O12 -0.00184 0.00088 0.00013
Al1 -0.00339 -0.00123 0.00095
Al2 -0.00419 -0.00094 -0.00014
Al3 -0.00569 -0.00193 0.00650
Al4 -0.00112 -0.00138 0.00235
Al5 0.00560 0.00363 0.00525
Al6 0.00495 -0.00113 0.00348
Al7 0.00449 -0.00028 -0.00082
Al8 0.00301 0.00297 0.00094
Al9 -0.00176 0.00027 -0.01050
Al10 -0.00009 -0.00229 0.00132
Al11 0.00131 -0.00008 -0.01129
Al12 0.00096 -0.00003 0.00076
S1 -0.00016 0.00114 -0.00026
S2 0.00090 0.00232 0.00017
S3 0.00031 -0.00026 0.00015
S4 -0.00643 -0.00532 0.00131
S5 -0.00143 0.00007 -0.00096
S6 -0.02324 0.01107 0.01704
S7 -0.00106 -0.00157 0.00077
S8 -0.00125 -0.00314 0.00076
S9 0.00109 -0.00040 -0.00045
S10 -0.00824 0.00502 -0.00125
S11 -0.00009 -0.00005 0.00042
S12 -0.01503 -0.01101 -0.00361
Cl1 0.00168 -0.00073 -0.00014
Cl2 -0.00134 -0.00040 0.00248
Cl3 -0.00078 0.00143 -0.00047
Cl4 0.00189 0.00103 0.00715
Cl5 0.00036 0.00093 -0.00145
Cl6 -0.00004 -0.00063 -0.00135
Cl7 -0.00114 0.00071 -0.00041
Cl8 0.00036 -0.00115 -0.00247
Cl9 0.00034 0.00055 0.00008
Cl10 -0.00844 0.00229 0.00783
Cl11 -0.00118 -0.00082 0.00095
Cl12 -0.00168 -0.00052 -0.00079
Ca1 -0.01046 0.00064 -0.00081
Ca2 -0.00076 -0.00104 0.00022
Ca3 0.00608 0.00136 -0.00247
Ca4 -0.00219 0.00121 -0.00021
Ca5 -0.00575 0.00194 -0.00015
Ca6 0.00312 0.00036 0.00212
Ca7 0.00202 -0.00348 0.00129
Ca8 -0.00101 -0.00198 0.00044
Ca9 0.06660 -0.00599 -0.02392
Ca10 0.00034 0.00020 0.00026
Ca11 0.00635 0.00250 -0.00046
Ca12 0.00035 0.00136 0.00142

Ca9 moved by -0.00318 0.01466 0.00000
O1 -0.00299 0.00368 -0.00377
O2 0.00056 -0.00347 -0.00032
O3 0.00321 -0.00174 -0.00082
O4 0.00182 0.00267 -0.00427
O5 -0.00377 -0.00138 0.00354
O6 -0.00103 -0.00320 -0.00402
O7 -0.00085 -0.00081 0.00083
O8 0.00051 0.00110 0.00150
O9 -0.00020 -0.00250 -0.00013
O10 0.00089 0.00574 0.00524
O11 0.00020 0.00640 0.00057
O12 -0.00222 -0.00129 -0.00038
Al1 -0.00347 0.00555 0.00090
Al2 -0.00289 0.00153 0.00196
Al3 -0.00103 -0.00376 -0.00968
Al4 0.00000 -0.00618 0.00280
Al5 0.00247 0.00422 0.00622
Al6 0.00258 -0.00518 0.00322
Al7 0.00345 0.00185 0.00087
Al8 0.00199 0.00482 -0.00117
Al9 -0.00001 -0.00649 -0.01466
Al10 0.00145 -0.00050 -0.00063
Al11 -0.00168 -0.00384 0.00877
Al12 0.00088 0.00321 0.00303
S1 -0.00041 0.00058 -0.00106
S2 -0.00055 -0.00481 -0.00109
S3 0.00023 0.00044 0.00007
S4 0.00575 0.01080 -0.00026
S5 -0.00117 0.00077 -0.00097
S6 -0.01928 0.01026 0.01276
S7 -0.00100 -0.00198 0.00126
S8 0.00024 -0.00594 -0.00063
S9 0.00102 -0.00060 0.00044
S10 -0.00853 0.01303 0.00031
S11 -0.00005 -0.00068 -0.00053
S12 0.00792 0.01186 0.00341
Cl1 0.00206 -0.00112 -0.00067
Cl2 -0.00123 -0.00246 0.00078
Cl3 -0.00174 0.00047 0.00130
Cl4 -0.00016 0.00521 0.00192
Cl5 0.00048 0.00097 -0.00065
Cl6 0.00024 0.00056 -0.00178
Cl7 -0.00119 0.00145 -0.00013
Cl8 0.00049 -0.00427 -0.00272
Cl9 0.00036 0.00036 0.00023
Cl10 -0.00607 0.00572 0.00778
Cl11 -0.00132 -0.00109 0.00022
Cl12 0.00387 0.00039 0.00158
Ca1 -0.00316 0.00353 0.00344
Ca2 -0.00095 -0.00130 0.00022
Ca3 0.00355 0.00205 0.00231
Ca4 -0.00363 -0.00486 -0.00295
Ca5 -0.00159 0.00617 0.00073
Ca6 0.00332 -0.00038 0.00205
Ca7 0.00203 0.00921 -0.00016
Ca8 -0.00093 -0.00253 0.00002
Ca9 0.01943 -0.07217 -0.02914
Ca10 0.00028 0.00107 0.00065
Ca11 0.00144 0.01650 -0.00025
Ca12 0.00032 0.00238 0.00195

Ca9 moved by 0.00318 -0.01466 0.00000
O1 -0.00280 -0.00276 0.00673
O2 -0.00046 0.00218 0.00016
O3 0.00341 0.00662 -0.00726
O4 0.00236 0.00110 0.00378
O5 -0.00216 0.00170 -0.00588
O6 0.00037 0.00147 0.00404
O7 -0.00206 0.00584 0.00450
O8 -0.00095 -0.00237 -0.00506
O9 -0.00017 0.00192 0.00021
O10 -0.00283 -0.00632 -0.00454
O11 0.00222 -0.00773 -0.00047
O12 -0.00119 0.00384 0.00066
Al1 -0.00231 -0.00418 0.00024
Al2 -0.00176 -0.00235 -0.00284
Al3 -0.00016 0.00206 0.00969
Al4 0.00328 0.00392 0.00006
Al5 0.00032 -0.00521 -0.01229
Al6 -0.00016 0.00375 0.00295
Al7 0.00381 -0.00570 -0.00145
Al8 0.00009 0.00139 0.00275
Al9 0.00097 0.00858 0.01272
Al10 0.00138 -0.00593 0.00437
Al11 -0.00066 0.00420 -0.01083
Al12 0.00035 -0.00295 -0.00060
S1 -0.00027 0.00178 0.00098
S2 0.00039 0.00414 0.00087
S3 -0.00016 -0.00104 0.00030
S4 -0.00465 -0.01015 -0.00075
S5 -0.00077 -0.00080 -0.00115
S6 0.02003 -0.01282 -0.01360
S7 -0.00076 -0.00107 0.00029
S8 -0.00124 0.00382 0.00171
S9 0.00079 -0.00015 -0.00126
S10 0.00830 -0.01348 0.00048
S11 -0.00013 0.00069 0.00134
S12 -0.00936 -0.01111 -0.00196
Cl1 0.00144 0.00035 0.00181
Cl2 0.00009 0.00045 0.00321
Cl3 -0.00264 0.00186 -0.00117
Cl4 0.00033 -0.00521 0.00381
Cl5 0.00022 0.00140 -0.00308
Cl6 0.00095 -0.00221 -0.00170
Cl7 -0.00218 -0.00018 -0.00097
Cl8 -0.00026 0.00438 -0.00199
Cl9 0.00034 0.00089 -0.00003
Cl10 0.00842 -0.00738 -0.00772
Cl11 -0.00063 -0.00077 0.00170
Cl12 -0.00130 0.00167 -0.00386
Ca1 0.00271 -0.00111 -0.00624
Ca2 -0.00031 -0.00091 0.00046
Ca3 -0.00349 0.00176 -0.00795
Ca4 0.00262 0.00295 0.00668
Ca5 0.00488 -0.00864 0.00063
Ca6 0.00315 0.00134 0.00250
Ca7 -0.00316 -0.01192 -0.00158
Ca8 -0.00144 -0.00144 0.00092
Ca9 -0.02372 0.07350 0.02604
Ca10 -0.00006 -0.00068 -0.00067
Ca11 0.00006 -0.01292 -0.00007
Ca12 0.00088 -0.00004 0.00039

Ca9 moved by -0.00204 -0.00226 0.01469
O1 -0.00189 0.00098 -0.00243
O2 -0.00021 -0.00009 -0.00077
O3 0.00384 0.00406 -0.00592
O4 0.00203 0.00053 -0.00171
O5 -0.00316 0.00191 -0.00277
O6 -0.00223 -0.00340 -0.00196
O7 -0.00082 -0.00002 0.00037
O8 -0.00066 0.00094 -0.00474
O9 -0.00009 -0.00040 -0.00090
O10 -0.00068 0.00017 -0.00209
O11 -0.00105 -0.00086 -0.00562
O12 -0.00195 0.00118 -0.00064
Al1 -0.00282 -0.00081 0.00104
Al2 -0.00307 0.00047 0.00266
Al3 -0.00240 -0.00414 0.00519
Al4 0.00065 -0.00101 0.00614
Al5 0.00199 0.00382 0.00508
Al6 0.00010 -0.00164 0.01028
Al7 0.00423 -0.00097 -0.00047
Al8 0.00148 0.00119 0.00403
Al9 0.00454 -0.00413 0.00322
Al10 0.00164 -0.00392 0.00450
Al11 0.00423 0.00676 0.00137
Al12 0.00104 0.00135 0.00385
S1 -0.00047 0.00085 -0.00198
S2 0.00033 0.00075 0.00138
S3 0.00013 -0.00009 -0.00252
S4 -0.00429 -0.00467 0.00888
S5 -0.00106 -0.00001 -0.00420
S6 -0.01836 0.00905 0.01732
S7 -0.00105 -0.00096 -0.00117
S8 -0.00125 -0.00172 0.00268
S9 0.00076 -0.00017 -0.00234
S10 0.00340 -0.00381 0.01081
S11 0.00000 -0.00025 -0.00144
S12 0.00150 0.00040 0.01084
Cl1 0.00235 -0.00152 -0.00186
Cl2 -0.00145 -0.00297 0.00455
Cl3 -0.00263 0.00251 0.00263
Cl4 -0.00305 -0.00161 0.00331
Cl5 0.00040 0.00190 -0.00359
Cl6 0.00041 0.00004 -0.00419
Cl7 -0.00200 0.00104 -0.00279
Cl8 0.00032 -0.00063 -0.00018
Cl9 0.00048 0.00079 -0.00072
Cl10 -0.01006 0.00452 0.02189
Cl11 -0.00164 -0.00162 -0.00101
Cl12 -0.00089 0.00357 0.00323
Ca1 -0.00352 0.00559 -0.01324
Ca2 -0.00046 -0.00111 0.00248
Ca3 0.00394 0.00730 0.00506
Ca4 0.00139 -0.00375 0.00579
Ca5 0.00262 0.00097 -0.00739
Ca6 0.00338 0.00037 0.00525
Ca7 -0.00330 -0.00393 -0.00738
Ca8 -0.00150 -0.00280 0.00355
Ca9 0.02812 -0.01215 -0.07069
Ca10 0.00024 0.00031 0.00230
Ca11 0.00198 0.00008 -0.00657
Ca12 0.00049 0.00173 0.00358

Ca9 moved by 0.00204 0.00226 -0.01469
O1 -0.00392 -0.00005 0.00537
O2 0.00032 -0.00121 0.00059
O3 0.00277 0.00082 -0.00218
O4 0.00216 0.00325 0.00120
O5 -0.00276 -0.00159 0.00038
O6 0.00156 0.00168 0.00196
O7 -0.00208 0.00505 0.00493
O8 0.00020 -0.00224 0.00117
O9 -0.00028 -0.00018 0.00096
O10 -0.00127 -0.00078 0.00272
O11 0.00356 -0.00048 0.00583
O12 -0.00147 0.00137 0.00090
Al1 -0.00296 0.00218 0.00012
Al2 -0.00158 -0.00129 -0.00351
Al3 0.00129 0.00244 -0.00513
Al4 0.00262 -0.00124 -0.00324
Al5 0.00083 -0.00482 -0.01110
Al6 0.00238 0.00022 -0.00418
Al7 0.00303 -0.00287 -0.00008
Al8 0.00060 0.00504 -0.00243
Al9 -0.00371 0.00636 -0.00507
Al10 0.00119 -0.00251 -0.00073
Al11 -0.00666 -0.00654 -0.00340
Al12 0.00019 -0.00109 -0.00139
S1 -0.00021 0.00151 0.00189
S2 -0.00049 -0.00144 -0.00160
S3 -0.00006 -0.00051 0.00286
S4 0.00531 0.00530 -0.00979
S5 -0.00088 -0.00001 0.00208
S6 0.01922 -0.01199 -0.01801
S7 -0.00071 -0.00209 0.00270
S8 0.00026 -0.00039 -0.00162
S9 0.00105 -0.00059 0.00149
S10 -0.00305 0.00275 -0.00969
S11 -0.00017 0.00026 0.00224
S12 -0.00256 0.00060 -0.00916
Cl1 0.00115 0.00074 0.00298
Cl2 0.00032 0.00095 -0.00052
Cl3 -0.00175 -0.00017 -0.00247
Cl4 0.00320 0.00160 0.00246
Cl5 0.00031 0.00047 -0.00014
Cl6 0.00077 -0.00168 0.00068
Cl7 -0.00135 0.00024 0.00167
Cl8 -0.00010 0.00072 -0.00452
Cl9 0.00022 0.00047 0.00091
Cl10 0.01191 -0.00564 -0.02111
Cl11 -0.00031 -0.00025 0.00292
Cl12 0.00344 -0.00135 -0.00550
Ca1 0.00308 -0.00313 0.01033
Ca2 -0.00080 -0.00110 -0.00180
Ca3 -0.00383 -0.00339 -0.01062
Ca4 -0.00241 0.00178 -0.00208
Ca5 0.00062 -0.00338 0.00873
Ca6 0.00309 0.00060 -0.00069
Ca7 0.00221 0.00132 0.00559
Ca8 -0.00086 -0.00118 -0.00260
Ca9 -0.03280 0.01355 0.06593
Ca10 -0.00003 0.00007 -0.00231
Ca11 -0.00050 0.00325 0.00624
Ca12 0.00071 0.00061 -0.00123

Ca10 moved by 0.01500 0.00000 0.00000
O1 -0.00349 0.00060 0.00173
O2 0.00114 0.00008 0.00294
O3 0.00436 0.00232 -0.00726
O4 0.00398 0.00291 0.00170
O5 -0.00686 -0.00128 0.00162
O6 -0.00085 -0.00248 -0.00329
O7 -0.00317 0.00268 0.00459
O8 0.00166 -0.00154 -0.00087
O9 0.00392 -0.00040 -0.00086
O10 -0.00136 0.00038 -0.00015
O11 0.00131 -0.00112 0.00013
O12 -0.00497 0.00269 -0.00195
Al1 -0.00532 0.00101 0.00084
Al2 -0.00632 -0.00112 -0.00803
Al3 -0.00191 -0.00201 0.00098
Al4 0.00159 -0.00310 0.00103
Al5 0.00344 -0.00052 -0.00289
Al6 0.00128 0.00017 0.00302
Al7 0.00612 -0.00244 -0.00109
Al8 -0.00190 0.00711 -0.00843
Al9 0.00113 0.00175 -0.00105
Al10 0.00878 -0.00417 0.00657
Al11 -0.00262 0.00116 -0.00063
Al12 0.00041 -0.00045 0.01158
S1 0.01177 -0.00950 -0.00106
S2 0.00016 -0.00033 -0.00019
S3 0.00034 0.00229 0.00002
S4 0.00057 0.00024 -0.00047
S5 -0.00111 -0.00224 -0.00135
S6 -0.00011 -0.00117 -0.00014
S7 0.00568 -0.00126 0.00211
S8 -0.00076 -0.00100 0.00046
S9 0.00849 -0.02169 0.01352
S10 0.00016 -0.00070 0.00066
S11 0.01498 0.00936 0.00412
S12 -0.00040 0.00039 0.00065
Cl1 0.01428 -0.00325 0.01334
Cl2 -0.00001 -0.00114 0.00229
Cl3 -0.00218 0.00118 0.00009
Cl4 0.00025 0.00010 0.00319
Cl5 0.00063 0.00192 -0.00202
Cl6 0.00140 0.00000 -0.00151
Cl7 -0.00206 0.00065 -0.00066
Cl8 -0.00005 0.00014 -0.00266
Cl9 -0.00106 -0.00031 0.00059
Cl10 0.00152 -0.00120 -0.00059
Cl11 0.00385 -0.00094 -0.00068
Cl12 0.00129 0.00126 -0.00119
Ca1 0.00023 0.00142 -0.00150
Ca2 -0.00551 0.00165 -0.00031
Ca3 -0.00724 0.00324 -0.00397
Ca4 -0.00044 -0.00157 0.00187
Ca5 0.00156 -0.00129 0.00064
Ca6 0.01012 -0.00188 0.00422
Ca7 -0.00041 -0.00152 -0.00076
Ca8 -0.00079 -0.00212 0.00108
Ca9 -0.00245 0.00106 -0.00189
Ca10 -0.08138 0.02731 -0.03164
Ca11 0.00047 0.00167 -0.00014
Ca12 0.02787 -0.00300 0.00364

Ca10 moved by -0.01500 0.00000 0.00000
O1 -0.00230 0.00032 0.00123
O2 -0.00105 -0.00138 -0.00315
O3 0.00224 0.00255 -0.00078
O4 0.00021 0.00085 -0.00218
O5 0.00097 0.00162 -0.00398
O6 0.00017 0.00076 0.00332
O7 0.00027 0.00236 0.00074
O8 -0.00212 0.00028 -0.00272
O9 -0.00428 -0.00015 0.00096
O10 -0.00059 -0.00097 0.00082
O11 0.00113 -0.00023 0.00000
O12 0.00157 -0.00013 0.00222
Al1 -0.00044 0.00038 0.00029
Al2 0.00168 0.00027 0.00712
Al3 0.00076 0.00028 -0.00098
Al4 0.00168 0.00085 0.00184
Al5 -0.00068 -0.00046 -0.00317
Al6 0.00115 -0.00160 0.00315
Al7 0.00113 -0.00141 0.00055
Al8 0.00396 -0.00093 0.01010
Al9 -0.00019 0.00038 -0.00083
Al10 -0.00597 -0.00230 -0.00286
Al11 0.00029 -0.00082 -0.00145
Al12 0.00082 0.00071 -0.00912
S1 -0.01264 0.01231 0.00113
S2 -0.00032 -0.00035 -0.00004
S3 -0.00026 -0.00289 0.00033
S4 0.00018 0.00011 -0.00033
S5 -0.00082 0.00224 -0.00076
S6 0.00023 -0.00119 -0.00011
S7 -0.00822 -0.00219 -0.00033
S8 -0.00023 -0.00111 0.00060
S9 -0.00677 0.02060 -0.01411
S10 0.00033 -0.00051 0.00052
S11 -0.01450 -0.00870 -0.00296
S12 -0.00069 0.00059 0.00097
Cl1 -0.01099 0.00254 -0.01273
Cl2 -0.00111 -0.00088 0.00173
Cl3 -0.00220 0.00115 0.00005
Cl4 -0.00010 -0.00009 0.00251
Cl5 0.00008 0.00045 -0.00170
Cl6 -0.00020 -0.00165 -0.00199
Cl7 -0.00129 0.00064 -0.00044
Cl8 0.00028 -0.00004 -0.00205
Cl9 0.00176 0.00154 -0.00039
Cl10 0.00104 -0.00057 0.00030
Cl11 -0.00527 -0.00105 0.00225
Cl12 0.00121 0.00109 -0.00121
Ca1 -0.00065 0.00102 -0.00133
Ca2 0.00422 -0.00389 0.00096
Ca3 0.00727 0.00061 -0.00163
Ca4 -0.00060 -0.00038 0.00183
Ca5 0.00166 -0.00115 0.00076
Ca6 -0.00367 0.00279 0.00035
Ca7 -0.00066 -0.00111 -0.00098
Ca8 -0.00156 -0.00186 -0.00014
Ca9 -0.00199 0.00081 -0.00214
Ca10 0.08192 -0.02732 0.03155
Ca11 0.00102 0.00170 -0.00017
Ca12 -0.02683 0.00555 -0.00142

Ca10 moved by -0.00318 0.01466 0.00000
O1 -0.00211 -0.00254 0.00098
O2 0.00013 0.00237 0.00185
O3 0.00158 0.00376 0.00253
O4 0.00061 -0.00228 -0.00414
O5 -0.00011 -0.00209 0.00271
O6 -0.00052 -0.00233 -0.00271
O7 0.00076 0.00417 -0.00275
O8 -0.00120 -0.00361 -0.00043
O9 -0.00187 0.00483 -0.00526
O10 -0.00076 -0.00320 0.00083
O11 0.00101 -0.00304 0.00015
O12 -0.00044 0.00865 0.00151
Al1 -0.00222 -0.00527 -0.00009
Al2 -0.00088 0.00060 0.01516
Al3 0.00013 0.00188 -0.00333
Al4 0.00163 0.00491 0.00202
Al5 0.00107 0.00178 -0.00036
Al6 0.00110 0.00293 0.00334
Al7 0.00256 -0.00630 0.00010
Al8 0.00215 0.00415 -0.00317
Al9 0.00026 0.00408 -0.00279
Al10 -0.00419 -0.00747 -0.01110
Al11 -0.00025 0.00236 0.00098
Al12 0.00177 -0.00558 0.00924
S1 -0.01617 0.02604 0.00383
S2 -0.00009 0.00050 -0.00004
S3 -0.00014 -0.00543 0.00050
S4 0.00012 -0.00016 0.00049
S5 -0.00098 -0.00284 -0.00141
S6 0.00014 -0.00179 -0.00099
S7 0.00130 0.00502 -0.00064
S8 -0.00038 -0.00037 0.00039
S9 -0.02256 0.04739 -0.03029
S10 0.00033 -0.00090 0.00143
S11 0.00776 0.01419 0.00158
S12 -0.00066 0.00023 0.00002
Cl1 -0.00268 0.00550 -0.00100
Cl2 -0.00079 -0.00058 0.00186
Cl3 -0.00211 0.00101 0.00009
Cl4 0.00013 -0.00012 0.00245
Cl5 0.00071 -0.00150 -0.00030
Cl6 0.00123 -0.00332 -0.00342
Cl7 -0.00141 -0.00080 -0.00133
Cl8 0.00017 0.00033 -0.00217
Cl9 -0.00002 -0.00083 0.00101
Cl10 0.00109 -0.00072 -0.00005
Cl11 -0.00175 0.00504 0.00172
Cl12 0.00120 0.00094 -0.00130
Ca1 -0.00038 0.00081 -0.00164
Ca2 0.00276 0.01098 -0.00012
Ca3 0.00290 -0.00012 0.00083
Ca4 -0.00077 0.00143 0.00221
Ca5 0.00155 -0.00145 0.00105
Ca6 -0.00170 0.00779 0.00485
Ca7 -0.00054 -0.00147 -0.00094
Ca8 -0.00125 0.00329 0.00011
Ca9 -0.00218 0.00178 -0.00179
Ca10 0.04377 -0.10612 0.02264
Ca11 0.00090 0.00113 -0.00049
Ca12 -0.00970 -0.00762 -0.00444

Ca10 moved by 0.00318 -0.01466 0.00000
O1 -0.00367 0.00346 0.00197
O2 -0.00002 -0.00365 -0.00201
O3 0.00503 0.00113 -0.01063
O4 0.00357 0.00602 0.00364
O5 -0.00582 0.00241 -0.00504
O6 -0.00015 0.00061 0.00275
O7 -0.00364 0.00087 0.00804
O8 0.00077 0.00233 -0.00315
O9 0.00148 -0.00538 0.00533
O10 -0.00119 0.00259 -0.00017
O11 0.00143 0.00168 -0.00004
O12 -0.00300 -0.00612 -0.00127
Al1 -0.00358 0.00666 0.00124
Al2 -0.00377 -0.00141 -0.01594
Al3 -0.00130 -0.00363 0.00334
Al4 0.00163 -0.00716 0.00087
Al5 0.00167 -0.00275 -0.00569
Al6 0.00132 -0.00435 0.00284
Al7 0.00471 0.00242 -0.00064
Al8 -0.00011 0.00208 0.00472
Al9 0.00069 -0.00194 0.00091
Al10 0.00708 0.00096 0.01491
Al11 -0.00207 -0.00201 -0.00305
Al12 -0.00054 0.00584 -0.00684
S1 0.01443 -0.02212 -0.00328
S2 -0.00006 -0.00117 -0.00020
S3 0.00022 0.00484 -0.00016
S4 0.00064 0.00050 -0.00130
S5 -0.00096 0.00281 -0.00072
S6 -0.00001 -0.00058 0.00073
S7 -0.00308 -0.00808 0.00224
S8 -0.00062 -0.00174 0.00065
S9 0.02568 -0.05014 0.03133
S10 0.00016 -0.00032 -0.00026
S11 -0.00764 -0.01399 -0.00061
S12 -0.00043 0.00075 0.00159
Cl1 0.00619 -0.00630 0.00219
Cl2 -0.00033 -0.00143 0.00213
Cl3 -0.00227 0.00132 0.00004
Cl4 0.00002 0.00011 0.00325
Cl5 0.00000 0.00385 -0.00341
Cl6 -0.00005 0.00169 -0.00003
Cl7 -0.00195 0.00207 0.00023
Cl8 0.00005 -0.00022 -0.00254
Cl9 0.00071 0.00209 -0.00081
Cl10 0.00147 -0.00106 -0.00025
Cl11 -0.00005 -0.00695 0.00013
Cl12 0.00130 0.00141 -0.00109
Ca1 -0.00004 0.00164 -0.00118
Ca2 -0.00393 -0.01303 0.00079
Ca3 -0.00286 0.00404 -0.00641
Ca4 -0.00025 -0.00337 0.00147
Ca5 0.00167 -0.00099 0.00035
Ca6 0.00825 -0.00683 -0.00031
Ca7 -0.00054 -0.00116 -0.00080
Ca8 -0.00113 -0.00728 0.00082
Ca9 -0.00226 0.00009 -0.00224
Ca10 -0.04426 0.10680 -0.02537
Ca11 0.00059 0.00224 0.00019
Ca12 0.01083 0.00984 0.00670

Ca10 moved by -0.00204 -0.00226 0.01469
O1 -0.00290 0.00090 0.00097
O2 0.00108 -0.00107 -0.00307
O3 0.00401 0.00392 -0.00800
O4 0.00247 0.00099 -0.00033
O5 -0.00391 0.00211 -0.00423
O6 -0.00100 -0.00190 -0.00014
O7 -0.00068 0.00095 0.00216
O8 0.00003 0.00144 -0.00346
O9 -0.00089 -0.00419 -0.00492
O10 -0.00117 0.00058 -0.00090
O11 0.00142 -0.00012 -0.00079
O12 -0.00344 -0.00110 -0.00198
Al1 -0.00366 -0.00018 0.00796
Al2 -0.00694 0.00815 0.00094
Al3 -0.00117 -0.00293 0.00397
Al4 0.00149 -0.00195 0.00187
Al5 0.00141 0.00025 -0.00155
Al6 0.00067 -0.00217 0.00314
Al7 0.00333 -0.00007 0.00337
Al8 -0.00120 -0.00002 0.00517
Al9 0.00060 -0.00035 0.00225
Al10 0.00467 -0.00445 0.01053
Al11 -0.00100 0.00079 0.00081
Al12 0.00678 0.00678 0.00235
S1 -0.00301 0.00658 0.01099
S2 -0.00002 -0.00050 -0.00279
S3 -0.00002 0.00104 0.00164
S4 0.00063 0.00037 -0.00284
S5 -0.00107 0.00123 0.00040
S6 0.00016 -0.00148 -0.00133
S7 -0.00346 -0.00459 0.00963
S8 -0.00027 -0.00130 -0.00156
S9 0.01878 -0.03315 0.02417
S10 0.00024 -0.00069 -0.00173
S11 -0.00029 -0.00072 0.00962
S12 -0.00069 0.00039 -0.00048
Cl1 0.01482 -0.00216 0.03013
Cl2 -0.00012 -0.00037 -0.00085
Cl3 -0.00196 0.00099 -0.00087
Cl4 0.00050 -0.00080 0.00139
Cl5 0.00023 0.00202 -0.00070
Cl6 0.00089 -0.00357 -0.00077
Cl7 -0.00167 0.00034 0.00105
Cl8 0.00008 0.00059 -0.00382
Cl9 0.00066 0.00224 0.00220
Cl10 0.00072 -0.00178 -0.00274
Cl11 -0.00201 -0.00183 0.01026
Cl12 0.00104 0.00084 -0.00213
Ca1 -0.00025 0.00133 0.00181
Ca2 -0.00077 -0.00429 -0.00445
Ca3 -0.00223 0.00788 0.00836
Ca4 -0.00117 -0.00022 0.00277
Ca5 0.00156 -0.00087 0.00217
Ca6 0.00362 0.00032 -0.00654
Ca7 -0.00026 -0.00157 0.00117
Ca8 -0.00102 -0.00192 -0.00363
Ca9 -0.00246 0.00138 0.00029
Ca10 -0.02374 0.02999 -0.08693
Ca11 0.00071 0.00125 0.00267
Ca12 0.00188 -0.00330 -0.01270

Ca10 moved by 0.00204 0.00226 -0.01469
O1 -0.00289 0.00002 0.00200
O2 -0.00094 -0.00020 0.00289
O3 0.00258 0.00098 -0.00004
O4 0.00173 0.00277 -0.00010
O5 -0.00200 -0.00178 0.00191
O6 0.00032 0.00017 0.00020
O7 -0.00221 0.00408 0.00320
O8 -0.00047 -0.00271 -0.00010
O9 0.00050 0.00352 0.00492
O10 -0.00078 -0.00117 0.00158
O11 0.00101 -0.00124 0.00093
O12 0.00002 0.00364 0.00229
Al1 -0.00212 0.00152 -0.00675
Al2 0.00222 -0.00882 -0.00189
Al3 0.00000 0.00118 -0.00399
Al4 0.00178 -0.00030 0.00098
Al5 0.00134 -0.00123 -0.00453
Al6 0.00176 0.00074 0.00300
Al7 0.00390 -0.00377 -0.00394
Al8 0.00321 0.00617 -0.00361
Al9 0.00034 0.00248 -0.00416
Al10 -0.00180 -0.00204 -0.00684
Al11 -0.00133 -0.00043 -0.00292
Al12 -0.00542 -0.00644 0.00000
S1 0.00233 -0.00420 -0.01110
S2 -0.00014 -0.00017 0.00255
S3 0.00009 -0.00163 -0.00130
S4 0.00012 -0.00002 0.00206
S5 -0.00086 -0.00125 -0.00252
S6 -0.00003 -0.00089 0.00109
S7 0.00148 0.00141 -0.00803
S8 -0.00072 -0.00081 0.00262
S9 -0.01629 0.03137 -0.02466
S10 0.00025 -0.00052 0.00292
S11 0.00009 0.00069 -0.00884
S12 -0.00040 0.00058 0.00211
Cl1 -0.01233 0.00143 -0.03046
Cl2 -0.00101 -0.00165 0.00488
Cl3 -0.00242 0.00133 0.00100
Cl4 -0.00035 0.00081 0.00432
Cl5 0.00049 0.00033 -0.00303
Cl6 0.00031 0.00195 -0.00274
Cl7 -0.00169 0.00095 -0.00216
Cl8 0.00014 -0.00049 -0.00089
Cl9 0.00004 -0.00101 -0.00202
Cl10 0.00185 0.00002 0.00247
Cl11 0.00044 -0.00016 -0.00870
Cl12 0.00147 0.00151 -0.00026
Ca1 -0.00017 0.00111 -0.00465
Ca2 -0.00049 0.00205 0.00519
Ca3 0.00231 -0.00412 -0.01413
Ca4 0.00014 -0.00173 0.00093
Ca5 0.00166 -0.00157 -0.00077
Ca6 0.00284 0.00063 0.01114
Ca7 -0.00082 -0.00105 -0.00291
Ca8 -0.00133 -0.00206 0.00460
Ca9 -0.00198 0.00048 -0.00433
Ca10 0.02411 -0.02825 0.08840
Ca11 0.00077 0.00213 -0.00299
Ca12 -0.00063 0.00567 0.01517

Ca11 moved by 0.01500 0.00000 0.00000
O1 -0.00282 0.00073 0.00152
O2 0.00415 -0.00105 0.00146
O3 -0.00028 0.00295 -0.00099
O4 0.00198 0.00146 -0.00035
O5 -0.00243 0.00115 -0.00413
O6 -0.00089 -0.00064 -0.00046
O7 0.00086 0.00359 0.00046
O8 0.00149 -0.00022 0.00109
O9 -0.00077 -0.00174 0.00330
O10 -0.00489 -0.00007 -0.00040
O11 0.00254 -0.00235 -0.00225
O12 -0.00339 0.00078 -0.00202
Al1 -0.00210 0.00002 -0.00936
Al2 -0.00377 0.00062 -0.00081
Al3 0.00476 -0.00190 -0.00769
Al4 0.00186 -0.00106 0.00158
Al5 0.00079 -0.00257 -0.00263
Al6 -0.00031 -0.00194 0.00323
Al7 -0.00138 -0.00083 0.00709
Al8 -0.00126 0.00290 0.00048
Al9 0.00197 0.00266 0.00790
Al10 0.00425 -0.00325 0.00227
Al11 -0.00060 0.00161 -0.00111
Al12 0.00275 0.00018 0.00161
S1 -0.00018 0.00104 -0.00004
S2 0.01246 0.00632 -0.00378
S3 0.00002 -0.00027 0.00010
S4 0.01389 -0.01247 -0.00576
S5 -0.00079 0.00016 -0.00117
S6 0.00052 0.00179 0.00038
S7 -0.00064 -0.00143 0.00077
S8 0.01057 -0.01184 0.00491
S9 0.00056 -0.00031 -0.00026
S10 0.01135 0.00717 0.00312
S11 -0.00031 -0.00006 0.00035
S12 -0.00147 -0.00217 0.00085
Cl1 0.00240 -0.00059 0.00062
Cl2 0.01047 0.00054 0.01348
Cl3 -0.00250 0.00039 -0.00035
Cl4 -0.00042 0.00136 0.00249
Cl5 0.00053 0.00131 -0.00174
Cl6 0.00070 -0.00039 -0.00191
Cl7 -0.00177 0.00066 -0.00057
Cl8 0.00563 -0.00160 -0.00918
Cl9 0.00019 0.00057 0.00018
Cl10 0.00318 -0.00244 0.00149
Cl11 -0.00122 -0.00082 0.00031
Cl12 0.00169 0.00218 -0.00096
Ca1 0.01889 0.00424 -0.00150
Ca2 -0.00068 -0.00103 0.00029
Ca3 -0.00352 -0.00157 -0.00082
Ca4 -0.00111 -0.00151 0.00194
Ca5 -0.00322 0.00101 0.00029
Ca6 0.00337 0.00018 0.00246
Ca7 0.00805 -0.00446 0.00200
Ca8 -0.00118 -0.00210 0.00040
Ca9 -0.00783 0.00044 -0.00160
Ca10 -0.00016 0.00029 -0.00007
Ca11 -0.08089 0.01299 -0.00760
Ca12 0.00091 0.00142 0.00110

Ca11 moved by -0.01500 0.00000 0.00000
O1 -0.00297 0.00018 0.00144
O2 -0.00402 -0.00022 -0.00165
O3 0.00689 0.00193 -0.00705
O4 0.00220 0.00230 -0.00012
O5 -0.00350 -0.00083 0.00177
O6 0.00021 -0.00107 0.00048
O7 -0.00374 0.00146 0.00487
O8 -0.00193 -0.00106 -0.00464
O9 0.00039 0.00116 -0.00322
O10 0.00294 -0.00052 0.00103
O11 -0.00011 0.00101 0.00238
O12 -0.00004 0.00176 0.00228
Al1 -0.00369 0.00136 0.01044
Al2 -0.00088 -0.00144 -0.00008
Al3 -0.00589 0.00012 0.00769
Al4 0.00142 -0.00117 0.00130
Al5 0.00196 0.00158 -0.00341
Al6 0.00274 0.00051 0.00293
Al7 0.00862 -0.00305 -0.00761
Al8 0.00334 0.00332 0.00111
Al9 -0.00108 -0.00055 -0.00978
Al10 -0.00140 -0.00318 0.00147
Al11 -0.00173 -0.00126 -0.00098
Al12 -0.00150 0.00008 0.00084
S1 -0.00050 0.00132 -0.00004
S2 -0.01189 -0.00641 0.00321
S3 0.00005 -0.00033 0.00026
S4 -0.01260 0.01218 0.00457
S5 -0.00115 -0.00018 -0.00094
S6 -0.00040 -0.00414 -0.00063
S7 -0.00111 -0.00162 0.00077
S8 -0.01165 0.01009 -0.00404
S9 0.00125 -0.00045 -0.00057
S10 -0.01124 -0.00890 -0.00227
S11 0.00014 0.00007 0.00047
S12 0.00038 0.00314 0.00078
Cl1 0.00110 -0.00018 0.00052
Cl2 -0.01123 -0.00263 -0.00886
Cl3 -0.00188 0.00194 0.00048
Cl4 0.00058 -0.00135 0.00321
Cl5 0.00018 0.00106 -0.00199
Cl6 0.00049 -0.00126 -0.00158
Cl7 -0.00159 0.00062 -0.00054
Cl8 -0.00613 0.00191 0.00503
Cl9 0.00051 0.00068 0.00002
Cl10 -0.00065 0.00066 -0.00177
Cl11 -0.00073 -0.00104 0.00161
Cl12 0.00081 0.00018 -0.00144
Ca1 -0.01936 -0.00195 -0.00124
Ca2 -0.00058 -0.00118 0.00038
Ca3 0.00358 0.00542 -0.00483
Ca4 0.00007 -0.00044 0.00176
Ca5 0.00640 -0.00347 0.00113
Ca6 0.00310 0.00078 0.00208
Ca7 -0.00912 0.00189 -0.00376
Ca8 -0.00118 -0.00187 0.00053
Ca9 0.00338 0.00146 -0.00241
Ca10 0.00038 0.00010 0.00004
Ca11 0.08206 -0.00941 0.00727
Ca12 0.00029 0.00093 0.00125

Ca11 moved by -0.00318 0.01466 0.00000
O1 -0.00302 -0.00146 0.00158
O2 -0.00183 0.00481 0.00413
O3 0.00436 0.01008 -0.00609
O4 0.00202 -0.00029 -0.00014
O5 -0.00251 0.00329 -0.00426
O6 0.00048 -0.00373 0.00081
O7 -0.00355 -0.00126 0.00686
O8 -0.00168 0.00002 -0.00615
O9 -0.00028 -0.00113 0.00272
O10 -0.00071 -0.00323 -0.00486
O11 0.00178 -0.00397 -0.00138
O12 0.00064 0.00412 0.00552
Al1 -0.00223 -0.00641 -0.00623
Al2 -0.00125 0.00149 -0.00243
Al3 -0.00255 -0.00295 0.01268
Al4 0.00193 0.00202 0.00312
Al5 0.00195 0.00531 -0.00376
Al6 0.00114 0.00143 0.00490
Al7 0.00691 -0.00390 -0.01550
Al8 0.00075 -0.00170 0.00136
Al9 -0.00053 0.00366 0.00739
Al10 0.00054 -0.00789 0.00211
Al11 -0.00159 0.00382 -0.00164
Al12 -0.00013 0.00163 -0.00192
S1 -0.00038 0.00107 0.00083
S2 0.00540 0.00919 0.00025
S3 0.00003 -0.00067 -0.00051
S4 -0.01567 0.01985 0.00481
S5 -0.00104 -0.00043 -0.00175
S6 0.00111 -0.00672 -0.00046
S7 -0.00073 -0.00077 0.00100
S8 -0.01739 0.02472 -0.00914
S9 0.00092 0.00030 -0.00053
S10 0.00883 0.01098 0.00426
S11 -0.00006 -0.00011 0.00141
S12 -0.00125 -0.00346 0.00143
Cl1 0.00127 0.00020 0.00113
Cl2 -0.00317 0.00310 -0.00080
Cl3 -0.00213 -0.00063 -0.00157
Cl4 0.00013 -0.00170 0.00422
Cl5 0.00035 0.00087 -0.00233
Cl6 0.00072 -0.00150 -0.00139
Cl7 -0.00181 0.00020 -0.00065
Cl8 -0.00127 0.00879 0.00057
Cl9 0.00037 0.00047 -0.00004
Cl10 -0.00036 -0.00318 0.00314
Cl11 -0.00067 -0.00068 0.00159
Cl12 0.00119 -0.00190 -0.00234
Ca1 -0.00347 -0.00503 -0.00790
Ca2 -0.00055 -0.00036 0.00054
Ca3 -0.00096 0.00189 -0.00712
Ca4 -0.00051 0.00185 0.00304
Ca5 0.00527 0.01094 -0.00023
Ca6 0.00313 0.00033 0.00220
Ca7 -0.00463 0.00410 0.00275
Ca8 -0.00124 -0.00129 0.00081
Ca9 -0.00187 0.01547 -0.00157
Ca10 0.00015 -0.00039 -0.00053
Ca11 0.02904 -0.08977 0.00530
Ca12 0.00063 0.00050 0.00075

Ca11 moved by 0.00318 -0.01466 0.00000
O1 -0.00276 0.00237 0.00138
O2 0.00193 -0.00608 -0.00432
O3 0.00224 -0.00523 -0.00193
O4 0.00216 0.00405 -0.00032
O5 -0.00343 -0.00297 0.00189
O6 -0.00115 0.00202 -0.00078
O7 0.00065 0.00631 -0.00151
O8 0.00125 -0.00130 0.00261
O9 -0.00008 0.00056 -0.00266
O10 -0.00125 0.00264 0.00551
O11 0.00066 0.00262 0.00151
O12 -0.00404 -0.00157 -0.00521
Al1 -0.00358 0.00781 0.00741
Al2 -0.00338 -0.00232 0.00153
Al3 0.00143 0.00116 -0.01273
Al4 0.00136 -0.00426 -0.00026
Al5 0.00079 -0.00630 -0.00231
Al6 0.00129 -0.00286 0.00125
Al7 0.00037 0.00003 0.01487
Al8 0.00132 0.00792 0.00022
Al9 0.00145 -0.00156 -0.00926
Al10 0.00231 0.00145 0.00161
Al11 -0.00075 -0.00347 -0.00045
Al12 0.00136 -0.00136 0.00435
S1 -0.00030 0.00129 -0.00090
S2 -0.00537 -0.00977 -0.00058
S3 0.00004 0.00007 0.00087
S4 0.01747 -0.02040 -0.00629
S5 -0.00089 0.00040 -0.00035
S6 -0.00099 0.00437 0.00023
S7 -0.00102 -0.00229 0.00055
S8 0.01544 -0.02538 0.00926
S9 0.00089 -0.00106 -0.00029
S10 -0.00868 -0.01248 -0.00335
S11 -0.00012 0.00012 -0.00059
S12 0.00017 0.00445 0.00020
Cl1 0.00222 -0.00097 0.00001
Cl2 0.00205 -0.00514 0.00481
Cl3 -0.00227 0.00295 0.00169
Cl4 0.00002 0.00168 0.00147
Cl5 0.00036 0.00151 -0.00139
Cl6 0.00047 -0.00015 -0.00211
Cl7 -0.00155 0.00108 -0.00046
Cl8 0.00133 -0.00862 -0.00519
Cl9 0.00033 0.00079 0.00025
Cl10 0.00295 0.00141 -0.00347
Cl11 -0.00127 -0.00119 0.00034
Cl12 0.00131 0.00425 -0.00007
Ca1 0.00308 0.00756 0.00513
Ca2 -0.00070 -0.00185 0.00014
Ca3 0.00105 0.00202 0.00149
Ca4 -0.00052 -0.00380 0.00068
Ca5 -0.00198 -0.01323 0.00161
Ca6 0.00334 0.00064 0.00234
Ca7 0.00349 -0.00674 -0.00447
Ca8 -0.00112 -0.00269 0.00011
Ca9 -0.00261 -0.01381 -0.00247
Ca10 0.00006 0.00077 0.00050
Ca11 -0.02739 0.09273 -0.00370
Ca12 0.00057 0.00184 0.00158

Ca11 moved by -0.00204 -0.00226 0.01469
O1 -0.00272 0.00081 0.00040
O2 0.00133 0.00035 -0.00769
O3 0.00462 0.00104 -0.00600
O4 0.00191 0.00231 -0.00128
O5 -0.00389 -0.00095 -0.00288
O6 -0.00083 -0.00018 -0.00102
O7 -0.00117 0.00471 0.00066
O8 -0.00027 -0.00235 -0.00352
O9 0.00063 0.00152 -0.00233
O10 -0.00069 -0.00093 -0.00039
O11 0.00110 -0.00082 -0.00050
O12 -0.00316 0.00177 -0.00257
Al1 -0.00919 -0.00232 0.00632
Al2 -0.00277 -0.00195 0.00281
Al3 -0.00243 0.00186 0.00253
Al4 0.00137 -0.00114 0.00359
Al5 0.00149 -0.00233 -0.00152
Al6 0.00171 0.00017 0.00536
Al7 0.00727 -0.00936 0.00816
Al8 0.00181 0.00626 0.00758
Al9 0.00152 0.00322 0.00000
Al10 0.00216 -0.00254 0.00552
Al11 -0.00070 -0.00029 -0.00042
Al12 0.00074 -0.00119 0.00462
S1 -0.00051 0.00116 -0.00202
S2 -0.00575 -0.00413 0.00980
S3 0.00005 -0.00032 -0.00135
S4 -0.00645 0.00630 0.01123
S5 -0.00107 -0.00036 -0.00267
S6 -0.00015 -0.00036 0.00005
S7 -0.00126 -0.00119 -0.00220
S8 0.00591 -0.01213 0.01389
S9 0.00069 -0.00032 -0.00262
S10 0.00148 0.00173 0.00912
S11 0.00003 0.00015 -0.00166
S12 -0.00009 0.00140 0.00187
Cl1 0.00244 -0.00076 -0.00227
Cl2 0.01118 0.00070 0.02366
Cl3 -0.00255 0.00080 0.00222
Cl4 -0.00026 0.00233 0.00388
Cl5 0.00038 0.00097 -0.00285
Cl6 0.00044 0.00018 -0.00284
Cl7 -0.00172 0.00076 -0.00148
Cl8 -0.00681 0.00008 0.01178
Cl9 0.00043 0.00026 -0.00098
Cl10 0.00300 0.00402 0.00059
Cl11 -0.00163 -0.00080 -0.00136
Cl12 0.00165 0.00164 0.00100
Ca1 -0.00218 -0.00577 -0.01318
Ca2 -0.00067 -0.00106 0.00214
Ca3 0.00044 -0.00415 0.00478
Ca4 -0.00066 -0.00158 0.00202
Ca5 0.00113 -0.00408 -0.00398
Ca6 0.00343 0.00045 0.00442
Ca7 -0.00175 0.00164 -0.01097
Ca8 -0.00135 -0.00185 0.00235
Ca9 -0.00101 -0.00124 -0.00855
Ca10 0.00017 -0.00007 0.00287
Ca11 0.00263 0.01641 -0.06844
Ca12 0.00054 0.00148 0.00434

Ca11 moved by 0.00204 0.00226 -0.01469
O1 -0.00306 0.00011 0.00253
O2 -0.00125 -0.00169 0.00765
O3 0.00198 0.00386 -0.00209
O4 0.00227 0.00144 0.00079
O5 -0.00202 0.00132 0.00050
O6 0.00015 -0.00155 0.00102
O7 -0.00170 0.00032 0.00464
O8 -0.00019 0.00110 -0.00008
O9 -0.00102 -0.00211 0.00239
O10 -0.00126 0.00033 0.00099
O11 0.00135 -0.00054 0.00059
O12 -0.00025 0.00076 0.00282
Al1 0.00358 0.00377 -0.00517
Al2 -0.00187 0.00115 -0.00367
Al3 0.00130 -0.00365 -0.00243
Al4 0.00191 -0.00109 -0.00068
Al5 0.00126 0.00134 -0.00449
Al6 0.00071 -0.00160 0.00083
Al7 -0.00015 0.00569 -0.00875
Al8 0.00025 -0.00013 -0.00606
Al9 -0.00061 -0.00112 -0.00177
Al10 0.00066 -0.00390 -0.00175
Al11 -0.00163 0.00065 -0.00164
Al12 0.00051 0.00146 -0.00216
S1 -0.00017 0.00119 0.00193
S2 0.00591 0.00369 -0.01011
S3 0.00002 -0.00028 0.00169
S4 0.00735 -0.00609 -0.01204
S5 -0.00086 0.00033 0.00055
S6 0.00028 -0.00201 -0.00031
S7 -0.00049 -0.00185 0.00375
S8 -0.00715 0.01042 -0.01297
S9 0.00112 -0.00043 0.00178
S10 -0.00097 -0.00295 -0.00792
S11 -0.00021 -0.00015 0.00246
S12 -0.00100 -0.00043 -0.00024
Cl1 0.00106 -0.00002 0.00339
Cl2 -0.01148 -0.00279 -0.01869
Cl3 -0.00183 0.00152 -0.00207
Cl4 0.00040 -0.00232 0.00183
Cl5 0.00033 0.00139 -0.00088
Cl6 0.00075 -0.00182 -0.00065
Cl7 -0.00164 0.00053 0.00037
Cl8 0.00646 0.00021 -0.01610
Cl9 0.00027 0.00098 0.00118
Cl10 -0.00041 -0.00572 -0.00085
Cl11 -0.00032 -0.00107 0.00327
Cl12 0.00085 0.00071 -0.00339
Ca1 0.00173 0.00819 0.01022
Ca2 -0.00059 -0.00114 -0.00146
Ca3 -0.00033 0.00794 -0.01033
Ca4 -0.00038 -0.00037 0.00168
Ca5 0.00208 0.00161 0.00536
Ca6 0.00304 0.00050 0.00014
Ca7 0.00068 -0.00426 0.00917
Ca8 -0.00101 -0.00213 -0.00141
Ca9 -0.00342 0.00314 0.00445
Ca10 0.00005 0.00046 -0.00288
Ca11 -0.00165 -0.01376 0.06702
Ca12 0.00066 0.00087 -0.00199

Ca12 moved by 0.01500 0.00000 0.00000
O1 -0.00168 0.00005 0.00114
O2 -0.00036 -0.00102 -0.00147
O3 0.00301 0.00218 -0.00350
O4 -0.00055 0.00043 -0.00307
O5 -0.00144 0.00075 -0.00281
O6 0.00044 0.00119 0.00419
O7 0.00090 0.00288 -0.00025
O8 -0.00074 0.00003 -0.00217
O9 -0.00509 -0.00058 0.00099
O10 -0.00085 -0.00050 0.00027
O11 0.00087 -0.00025 0.00025
O12 0.00019 -0.00116 0.00248
Al1 -0.00197 0.00101 0.00063
Al2 0.00290 -0.00122 0.00917
Al3 -0.00030 -0.00053 0.00007
Al4 0.00154 0.00088 0.00226
Al5 -0.00131 -0.00042 -0.00292
Al6 0.00049 -0.00140 0.00223
Al7 0.00151 -0.00237 -0.00005
Al8 0.00265 0.00206 0.00451
Al9 0.00048 0.00051 -0.00074
Al10 -0.00004 -0.00130 0.00123
Al11 0.00096 -0.00097 -0.00136
Al12 0.00186 0.00302 -0.00993
S1 0.01635 0.01464 0.01131
S2 -0.00016 -0.00045 -0.00018
S3 -0.00052 -0.00219 0.00118
S4 0.00034 0.00016 -0.00053
S5 -0.00094 0.00191 -0.00008
S6 0.00029 -0.00115 -0.00020
S7 0.00228 -0.00131 0.00010
S8 -0.00025 -0.00105 0.00055
S9 -0.00002 -0.00144 0.00042
S10 0.00025 -0.00054 0.00053
S11 0.02329 -0.01133 -0.01826
S12 -0.00075 0.00065 0.00086
Cl1 0.01124 -0.00331 -0.00957
Cl2 -0.00127 -0.00102 0.00167
Cl3 -0.00234 0.00120 -0.00026
Cl4 -0.00018 0.00001 0.00251
Cl5 -0.00024 -0.00042 -0.00133
Cl6 -0.00028 -0.00175 -0.00201
Cl7 -0.00188 0.00108 -0.00049
Cl8 0.00037 -0.00014 -0.00205
Cl9 0.00696 -0.00270 0.00478
Cl10 0.00101 -0.00046 0.00045
Cl11 0.01088 0.01065 0.00939
Cl12 0.00121 0.00112 -0.00127
Ca1 -0.00074 0.00107 -0.00126
Ca2 0.00774 -0.00329 -0.00015
Ca3 0.00844 -0.00010 -0.00247
Ca4 0.00001 -0.00029 0.00190
Ca5 0.00173 -0.00117 0.00101
Ca6 0.00089 0.00306 -0.00071
Ca7 -0.00078 -0.00102 -0.00068
Ca8 -0.00435 -0.00309 -0.00148
Ca9 -0.00197 0.00070 -0.00212
Ca10 0.02754 -0.00449 0.00442
Ca11 0.00105 0.00178 -0.00016
Ca12 -0.10865 0.00144 0.00306

Ca12 moved by -0.01500 0.00000 0.00000
O1 -0.00410 0.00085 0.00181
O2 0.00047 -0.00026 0.00131
O3 0.00361 0.00269 -0.00456
O4 0.00472 0.00335 0.00262
O5 -0.00451 -0.00042 0.00045
O6 -0.00110 -0.00293 -0.00419
O7 -0.00379 0.00218 0.00555
O8 0.00031 -0.00133 -0.00139
O9 0.00472 -0.00001 -0.00090
O10 -0.00110 -0.00009 0.00039
O11 0.00156 -0.00111 -0.00013
O12 -0.00362 0.00374 -0.00223
Al1 -0.00382 0.00036 0.00052
Al2 -0.00745 0.00042 -0.01002
Al3 -0.00088 -0.00121 -0.00006
Al4 0.00175 -0.00312 0.00063
Al5 0.00407 -0.00055 -0.00312
Al6 0.00194 0.00000 0.00392
Al7 0.00575 -0.00150 -0.00050
Al8 -0.00055 0.00415 -0.00297
Al9 0.00047 0.00162 -0.00114
Al10 0.00289 -0.00514 0.00252
Al11 -0.00331 0.00133 -0.00072
Al12 -0.00070 -0.00275 0.01242
S1 -0.01622 -0.01163 -0.01058
S2 0.00000 -0.00023 -0.00006
S3 0.00058 0.00158 -0.00082
S4 0.00042 0.00019 -0.00027
S5 -0.00100 -0.00195 -0.00203
S6 -0.00017 -0.00122 -0.00006
S7 -0.00402 -0.00174 0.00149
S8 -0.00075 -0.00107 0.00050
S9 0.00183 0.00072 -0.00128
S10 0.00024 -0.00067 0.00065
S11 -0.02459 0.01192 0.02025
S12 -0.00034 0.00033 0.00076
Cl1 -0.00695 0.00213 0.01000
Cl2 0.00015 -0.00099 0.00234
Cl3 -0.00204 0.00112 0.00039
Cl4 0.00033 -0.00001 0.00319
Cl5 0.00095 0.00277 -0.00238
Cl6 0.00147 0.00010 -0.00148
Cl7 -0.00149 0.00022 -0.00061
Cl8 -0.00014 0.00024 -0.00266
Cl9 -0.00631 0.00414 -0.00464
Cl10 0.00155 -0.00131 -0.00073
Cl11 -0.01347 -0.01322 -0.00799
Cl12 0.00129 0.00124 -0.00113
Ca1 0.00031 0.00138 -0.00157
Ca2 -0.00898 0.00114 0.00082
Ca3 -0.00835 0.00394 -0.00315
Ca4 -0.00104 -0.00165 0.00180
Ca5 0.00149 -0.00127 0.00039
Ca6 0.00561 -0.00209 0.00525
Ca7 -0.00030 -0.00161 -0.00105
Ca8 0.00196 -0.00091 0.00240
Ca9 -0.00247 0.00116 -0.00190
Ca10 -0.02716 0.00467 -0.00434
Ca11 0.00044 0.00159 -0.00015
Ca12 0.10983 0.00076 -0.00159

Ca12 moved by -0.00318 0.01466 0.00000
O1 -0.00265 -0.00106 0.00067
O2 0.00115 0.00237 0.00454
O3 0.00319 0.00331 -0.00279
O4 0.00201 0.00014 -0.00188
O5 -0.00517 -0.00246 0.00291
O6 -0.00076 -0.00222 -0.00276
O7 -0.00071 0.00387 0.00037
O8 0.00070 -0.00449 0.00002
O9 0.00098 0.00327 -0.00500
O10 -0.00103 -0.00208 -0.00028
O11 0.00120 -0.00245 -0.00043
O12 -0.00373 0.00594 -0.00039
Al1 -0.00463 -0.00285 0.00059
Al2 -0.00395 -0.00011 0.00573
Al3 -0.00151 0.00008 -0.00108
Al4 0.00145 0.00119 0.00301
Al5 0.00207 0.00043 -0.00103
Al6 0.00159 0.00252 0.00482
Al7 0.00466 -0.00543 -0.00096
Al8 0.00031 0.00732 -0.01020
Al9 0.00088 0.00387 -0.00161
Al10 0.00346 -0.00589 -0.00207
Al11 -0.00111 0.00175 0.00055
Al12 0.00221 -0.00310 0.00982
S1 0.00950 0.01022 0.00588
S2 0.00019 0.00041 -0.00007
S3 -0.00035 -0.00251 -0.00098
S4 0.00041 -0.00001 -0.00027
S5 -0.00046 -0.00483 -0.00344
S6 0.00011 -0.00167 -0.00077
S7 -0.00292 0.00404 0.00282
S8 -0.00066 -0.00038 0.00054
S9 0.00104 -0.00024 0.00166
S10 0.00024 -0.00096 0.00076
S11 -0.01755 0.00982 0.01236
S12 -0.00063 0.00017 0.00029
Cl1 -0.00543 0.00442 0.00797
Cl2 -0.00025 -0.00016 0.00078
Cl3 -0.00202 0.00099 0.00105
Cl4 0.00038 -0.00110 0.00228
Cl5 -0.00041 -0.00102 -0.00063
Cl6 0.00031 -0.00411 -0.00148
Cl7 -0.00088 -0.00275 -0.00113
Cl8 -0.00005 0.00092 -0.00245
Cl9 -0.00656 0.01489 -0.01085
Cl10 0.00094 -0.00156 -0.00146
Cl11 0.00802 0.01100 0.00849
Cl12 0.00129 0.00081 -0.00083
Ca1 -0.00019 0.00086 -0.00061
Ca2 -0.00541 0.00418 0.00361
Ca3 -0.00046 0.00535 0.00273
Ca4 -0.00093 0.00261 0.00062
Ca5 0.00138 -0.00141 0.00032
Ca6 0.00595 0.01099 0.00238
Ca7 -0.00019 -0.00201 -0.00162
Ca8 0.00190 0.00926 0.00218
Ca9 -0.00246 0.00215 -0.00128
Ca10 -0.00982 -0.00842 -0.00749
Ca11 0.00092 0.00105 0.00009
Ca12 0.02444 -0.06492 -0.02407

Ca12 moved by 0.00318 -0.01466 0.00000
O1 -0.00314 0.00198 0.00227
O2 -0.00106 -0.00368 -0.00476
O3 0.00342 0.00156 -0.00528
O4 0.00218 0.00366 0.00144
O5 -0.00075 0.00281 -0.00531
O6 0.00010 0.00050 0.00280
O7 -0.00219 0.00118 0.00498
O8 -0.00114 0.00321 -0.00359
O9 -0.00135 -0.00387 0.00511
O10 -0.00091 0.00149 0.00094
O11 0.00123 0.00111 0.00054
O12 0.00031 -0.00341 0.00066
Al1 -0.00114 0.00426 0.00056
Al2 -0.00069 -0.00070 -0.00670
Al3 0.00035 -0.00182 0.00109
Al4 0.00184 -0.00347 -0.00013
Al5 0.00069 -0.00142 -0.00503
Al6 0.00085 -0.00395 0.00136
Al7 0.00259 0.00160 0.00040
Al8 0.00180 -0.00119 0.01184
Al9 0.00006 -0.00175 -0.00026
Al10 -0.00065 -0.00053 0.00584
Al11 -0.00123 -0.00142 -0.00265
Al12 -0.00098 0.00340 -0.00743
S1 -0.01011 -0.00794 -0.00588
S2 -0.00035 -0.00108 -0.00016
S3 0.00042 0.00193 0.00132
S4 0.00035 0.00035 -0.00053
S5 -0.00147 0.00480 0.00131
S6 0.00001 -0.00069 0.00052
S7 0.00140 -0.00769 -0.00080
S8 -0.00034 -0.00173 0.00051
S9 0.00077 -0.00052 -0.00249
S10 0.00025 -0.00025 0.00041
S11 0.01708 -0.00989 -0.01127
S12 -0.00046 0.00080 0.00134
Cl1 0.00922 -0.00523 -0.00708
Cl2 -0.00087 -0.00185 0.00323
Cl3 -0.00236 0.00134 -0.00091
Cl4 -0.00022 0.00109 0.00342
Cl5 0.00110 0.00338 -0.00309
Cl6 0.00088 0.00245 -0.00200
Cl7 -0.00248 0.00404 0.00003
Cl8 0.00027 -0.00081 -0.00227
Cl9 0.00662 -0.01238 0.01031
Cl10 0.00162 -0.00022 0.00117
Cl11 -0.01034 -0.01302 -0.00680
Cl12 0.00121 0.00154 -0.00157
Ca1 -0.00024 0.00158 -0.00222
Ca2 0.00408 -0.00641 -0.00289
Ca3 0.00053 -0.00149 -0.00833
Ca4 -0.00011 -0.00455 0.00307
Ca5 0.00184 -0.00103 0.00107
Ca6 0.00046 -0.01011 0.00216
Ca7 -0.00088 -0.00062 -0.00013
Ca8 -0.00423 -0.01314 -0.00126
Ca9 -0.00199 -0.00028 -0.00275
Ca10 0.01011 0.00891 0.00744
Ca11 0.00057 0.00233 -0.00040
Ca12 -0.02252 0.06688 0.02680

Ca12 moved by -0.00204 -0.00226 0.01469
O1 -0.00295 -0.00062 0.00074
O2 -0.00070 -0.00089 -0.00350
O3 0.00397 0.00346 -0.00571
O4 0.00214 0.00001 -0.00187
O5 -0.00192 0.00237 -0.00409
O6 -0.00049 -0.00316 -0.00378
O7 -0.00127 0.00174 -0.00045
O8 -0.00098 0.00106 -0.00388
O9 0.00096 0.00076 -0.00365
O10 -0.00108 -0.00036 -0.00070
O11 0.00155 -0.00104 -0.00093
O12 -0.00176 0.00262 -0.00357
Al1 -0.00266 -0.00019 0.00487
Al2 -0.00211 0.00165 0.00493
Al3 -0.00047 -0.00151 0.00319
Al4 0.00196 0.00066 0.00147
Al5 0.00203 0.00166 0.00056
Al6 0.00047 -0.00076 0.00307
Al7 0.00418 -0.00179 0.00561
Al8 0.00152 0.00015 0.00813
Al9 0.00023 0.00028 0.00215
Al10 -0.00098 -0.00595 0.00486
Al11 -0.00167 0.00165 0.00234
Al12 -0.00142 0.00013 0.01102
S1 0.01060 0.00710 0.01160
S2 -0.00023 -0.00040 -0.00260
S3 0.00028 -0.00113 0.00249
S4 0.00051 0.00009 -0.00268
S5 -0.00117 0.00115 0.00157
S6 0.00006 -0.00170 -0.00204
S7 0.00084 -0.00423 0.00566
S8 -0.00025 -0.00104 -0.00230
S9 0.00139 0.00100 0.00086
S10 0.00031 -0.00088 -0.00175
S11 -0.02465 0.01031 0.02281
S12 -0.00058 0.00049 -0.00114
Cl1 -0.00658 0.00285 0.01483
Cl2 -0.00048 -0.00083 -0.00046
Cl3 -0.00211 0.00118 -0.00136
Cl4 0.00035 -0.00056 0.00170
Cl5 0.00139 0.00261 -0.00020
Cl6 0.00068 -0.00210 -0.00089
Cl7 -0.00190 0.00147 0.00097
Cl8 0.00031 0.00036 -0.00445
Cl9 0.00297 -0.00564 0.01247
Cl10 0.00101 -0.00170 -0.00228
Cl11 0.00430 0.00329 0.00878
Cl12 0.00104 0.00105 -0.00240
Ca1 -0.00013 0.00191 0.00193
Ca2 0.00125 0.00258 -0.00914
Ca3 -0.00224 0.00601 0.00225
Ca4 -0.00059 -0.00152 0.00313
Ca5 0.00176 -0.00122 0.00278
Ca6 0.00100 -0.00112 -0.00431
Ca7 -0.00042 -0.00190 0.00196
Ca8 -0.00279 -0.00558 -0.00561
Ca9 -0.00248 0.00151 0.00037
Ca10 -0.00053 -0.00272 -0.01399
Ca11 0.00060 0.00134 0.00289
Ca12 0.01792 -0.01394 -0.06226

Ca12 moved by 0.00204 0.00226 -0.01469
O1 -0.00284 0.00152 0.00222
O2 0.00080 -0.00039 0.00333
O3 0.00265 0.00142 -0.00234
O4 0.00204 0.00377 0.00143
O5 -0.00402 -0.00203 0.00173
O6 -0.00016 0.00143 0.00381
O7 -0.00165 0.00329 0.00579
O8 0.00055 -0.00235 0.00033
O9 -0.00133 -0.00136 0.00377
O10 -0.00087 -0.00023 0.00137
O11 0.00088 -0.00031 0.00106
O12 -0.00164 -0.00006 0.00383
Al1 -0.00313 0.00158 -0.00374
Al2 -0.00248 -0.00245 -0.00589
Al3 -0.00071 -0.00023 -0.00320
Al4 0.00132 -0.00293 0.00139
Al5 0.00072 -0.00262 -0.00662
Al6 0.00195 -0.00066 0.00308
Al7 0.00309 -0.00206 -0.00615
Al8 0.00058 0.00602 -0.00657
Al9 0.00071 0.00184 -0.00405
Al10 0.00380 -0.00051 -0.00110
Al11 -0.00067 -0.00130 -0.00444
Al12 0.00257 0.00019 -0.00859
S1 -0.01114 -0.00464 -0.01170
S2 0.00007 -0.00028 0.00237
S3 -0.00021 0.00054 -0.00213
S4 0.00025 0.00026 0.00189
S5 -0.00076 -0.00117 -0.00369
S6 0.00007 -0.00067 0.00179
S7 -0.00244 0.00084 -0.00384
S8 -0.00075 -0.00108 0.00336
S9 0.00043 -0.00174 -0.00168
S10 0.00018 -0.00033 0.00294
S11 0.02343 -0.00979 -0.02138
S12 -0.00051 0.00049 0.00277
Cl1 0.01073 -0.00396 -0.01411
Cl2 -0.00064 -0.00118 0.00447
Cl3 -0.00227 0.00115 0.00149
Cl4 -0.00020 0.00056 0.00400
Cl5 -0.00070 -0.00026 -0.00353
Cl6 0.00052 0.00044 -0.00261
Cl7 -0.00146 -0.00019 -0.00208
Cl8 -0.00009 -0.00026 -0.00024
Cl9 -0.00250 0.00730 -0.01239
Cl10 0.00154 -0.00006 0.00199
Cl11 -0.00624 -0.00513 -0.00677
Cl12 0.00146 0.00130 0.00000
Ca1 -0.00031 0.00052 -0.00477
Ca2 -0.00251 -0.00481 0.00983
Ca3 0.00233 -0.00217 -0.00785
Ca4 -0.00044 -0.00041 0.00058
Ca5 0.00146 -0.00122 -0.00139
Ca6 0.00547 0.00209 0.00884
Ca7 -0.00067 -0.00072 -0.00371
Ca8 0.00042 0.00159 0.00655
Ca9 -0.00196 0.00035 -0.00440
Ca10 0.00068 0.00315 0.01392
Ca11 0.00090 0.00204 -0.00321
Ca12 -0.01633 0.01590 0.06418
```

### The modes' shifts

Each relaxed mode's eigenvector was applied to the two cells' dynamical matrices, which gives its frequency in each to first order and keeps the modes paired. The bulk modulus from the two cells is 0.8759/0.02400 = 36.5 GPa. For the highest mode the slope is (805.49 − 795.51)/0.8759 = 11.39 cm⁻¹ per GPa, and its Grüneisen parameter, the modulus times the slope over the frequency, is 36.5 × 11.39/800.5 = 0.52. An error bar is half the difference between the slopes from squeezing and from stretching, so it holds both the noise and the curvature.

| cm⁻¹ | Symmetry | Squeezed | Stretched | Slope (cm⁻¹ per GPa) | Grüneisen parameter | Kinetic energy and motion |
| --- | --- | --- | --- | --- | --- | --- |
| 40.43 | A | 42.01 | 39.31 | 3.09 ± 0.48 | 2.79 | Cl 53%, Ca 19% |
| 40.92 | A | 42.80 | 39.66 | 3.59 ± 0.64 | 3.20 | Cl 66%, Ca 24% |
| 48.43 | A | 48.17 | 48.81 | -0.74 ± 0.16 | -0.56 | Ca 39%, Cl 39%, S 22% |
| 50.57 | A | 50.06 | 51.18 | -1.28 ± 0.15 | -0.92 | Cl 38%, Ca 23%, S 16% |
| 53.48 | A | 53.78 | 53.32 | 0.53 ± 0.15 | 0.36 | Cl 59%, Ca 26% |
| 59.31 | A | 59.76 | 59.18 | 0.67 ± 0.34 | 0.41 | Cl 39%, Ca 25% |
| 61.92 | A | 62.81 | 61.40 | 1.61 ± 0.39 | 0.95 | Cl 41%, Ca 28%, S 25% |
| 64.66 | A | 65.72 | 63.88 | 2.10 ± 0.28 | 1.19 | Cl 59%, Ca 15% |
| 71.21 | A | 71.15 | 71.43 | -0.32 ± 0.20 | -0.16 | Cl 45%, Ca 34% |
| 73.02 | A | 75.51 | 71.04 | 5.10 ± 0.50 | 2.55 | Cl 69%, Ca 19% |
| 75.13 | A | 75.52 | 74.89 | 0.72 ± 0.15 | 0.35 | Ca 37%, S 28%, Cl 22% |
| 76.40 | A | 77.89 | 75.22 | 3.05 ± 0.30 | 1.45 | Cl 49%, Ca 26% |
| 78.91 | A | 81.10 | 77.08 | 4.59 ± 0.32 | 2.12 | Cl 53%, Ca 25%, S 17% |
| 79.90 | A | 81.14 | 78.92 | 2.53 ± 0.25 | 1.16 | Cl 36%, Ca 32%, S 22% |
| 82.20 | A | 83.69 | 81.01 | 3.06 ± 0.29 | 1.36 | Ca 35%, S 31%, Cl 30% |
| 82.70 | A | 84.11 | 81.54 | 2.93 ± 0.24 | 1.29 | Cl 38%, Ca 35%, S 18% |
| 87.11 | A | 88.04 | 86.39 | 1.89 ± 0.21 | 0.79 | Ca 51%, Cl 24%, S 20% |
| 88.67 | A | 89.59 | 88.00 | 1.81 ± 0.26 | 0.74 | Cl 41%, Ca 39%, S 16% |
| 91.88 | A | 93.14 | 90.82 | 2.65 ± 0.19 | 1.05 | Ca 45%, Cl 27%, S 23% |
| 94.17 | A | 96.38 | 92.33 | 4.62 ± 0.33 | 1.79 | Cl 48%, Ca 34%, S 17% |
| 97.17 | A | 98.05 | 96.41 | 1.87 ± 0.10 | 0.70 | Ca 42%, Cl 28%, S 26% |
| 98.67 | A | 100.39 | 97.16 | 3.69 ± 0.17 | 1.36 | Cl 40%, Ca 34%, S 20% |
| 101.52 | A | 103.14 | 100.07 | 3.50 ± 0.13 | 1.26 | Ca 44%, Cl 38%, S 16% |
| 102.74 | A | 103.87 | 101.75 | 2.42 ± 0.12 | 0.86 | Cl 38%, Ca 33%, S 19% |
| 104.66 | A | 105.69 | 103.78 | 2.19 ± 0.14 | 0.76 | Cl 47%, Ca 27%, S 15% |
| 107.91 | A | 108.98 | 106.97 | 2.29 ± 0.12 | 0.78 | Ca 38%, Cl 35%, S 19% |
| 110.37 | A | 111.66 | 109.24 | 2.76 ± 0.14 | 0.91 | Cl 61%, Ca 31% |
| 112.56 | A | 114.20 | 111.07 | 3.58 ± 0.11 | 1.16 | Cl 52%, Ca 37% |
| 113.47 | A | 114.15 | 112.88 | 1.45 ± 0.08 | 0.47 | Cl 37%, Ca 33%, S 21% |
| 116.75 | A | 117.88 | 115.69 | 2.50 ± 0.04 | 0.78 | Cl 52%, Ca 27% |
| 119.67 | A | 120.41 | 118.97 | 1.63 ± 0.03 | 0.50 | Cl 47%, Ca 25%, S 20% |
| 122.37 | A | 123.46 | 121.37 | 2.39 ± 0.06 | 0.71 | Cl 41%, Ca 35%, S 20% |
| 124.52 | A | 126.24 | 122.94 | 3.78 ± 0.10 | 1.11 | Cl 53%, Ca 34% |
| 125.88 | A | 127.18 | 124.67 | 2.87 ± 0.07 | 0.83 | Cl 53%, Ca 29% |
| 129.22 | A | 131.05 | 127.54 | 4.01 ± 0.12 | 1.13 | Cl 53%, S 25% |
| 129.92 | A | 131.41 | 128.47 | 3.36 ± 0.02 | 0.94 | Cl 55%, Ca 22%, S 17% |
| 130.78 | A | 131.94 | 129.70 | 2.55 ± 0.04 | 0.71 | Cl 44%, Ca 31%, S 16% |
| 133.65 | A | 135.27 | 132.12 | 3.60 ± 0.04 | 0.98 | Cl 42%, Ca 28%, S 22% |
| 135.02 | A | 135.78 | 134.33 | 1.65 ± 0.05 | 0.45 | Cl 45%, S 24%, Ca 23% |
| 135.64 | A | 136.52 | 134.81 | 1.96 ± 0.02 | 0.53 | Cl 38%, Ca 28%, S 27% |
| 136.43 | A | 137.93 | 135.02 | 3.32 ± 0.05 | 0.89 | Cl 41%, Ca 26%, S 21% |
| 138.39 | A | 139.49 | 137.36 | 2.43 ± 0.05 | 0.64 | S 36%, Cl 27%, Ca 24% |
| 142.86 | A | 144.32 | 141.52 | 3.20 ± 0.09 | 0.82 | S 31%, Cl 29%, Ca 24% |
| 143.26 | A | 144.44 | 142.19 | 2.56 ± 0.08 | 0.65 | Cl 37%, S 31%, Ca 22% |
| 147.53 | A | 148.79 | 146.36 | 2.77 ± 0.05 | 0.68 | Ca 38%, Cl 28%, S 27% |
| 148.41 | A | 149.77 | 147.08 | 3.06 ± 0.02 | 0.75 | S 35%, Cl 26%, Ca 24% |
| 151.77 | A | 153.10 | 150.48 | 2.99 ± 0.01 | 0.72 | Ca 34%, Cl 29%, S 25% |
| 152.69 | A | 154.14 | 151.27 | 3.28 ± 0.02 | 0.78 | Cl 46%, Ca 25%, S 22% |
| 156.92 | A | 158.55 | 155.32 | 3.69 ± 0.04 | 0.86 | S 36%, Ca 31%, Cl 24% |
| 157.66 | A | 159.05 | 156.34 | 3.09 ± 0.03 | 0.71 | S 38%, Cl 28%, Ca 19% |
| 160.79 | A | 162.00 | 159.64 | 2.69 ± 0.01 | 0.61 | S 33%, Cl 24%, Ca 22% |
| 162.47 | A | 163.70 | 161.31 | 2.74 ± 0.04 | 0.62 | S 27%, Ca 24%, Al 21% |
| 163.94 | A | 165.79 | 162.16 | 4.14 ± 0.01 | 0.92 | S 32%, Cl 29%, Ca 28% |
| 165.83 | A | 167.46 | 164.26 | 3.65 ± 0.02 | 0.80 | S 43%, Cl 26%, Ca 19% |
| 167.10 | A | 169.05 | 165.21 | 4.38 ± 0.02 | 0.96 | Cl 44%, Ca 18%, Al 15% |
| 168.16 | A | 170.50 | 165.85 | 5.30 ± 0.08 | 1.15 | Cl 49%, Ca 27%, S 16% |
| 170.82 | A | 172.22 | 169.45 | 3.16 ± 0.03 | 0.68 | Cl 29%, Ca 21%, Al 20% |
| 172.60 | A | 173.68 | 171.55 | 2.43 ± 0.01 | 0.51 | S 32%, Ca 24%, Al 21% |
| 174.49 | A | 176.17 | 172.85 | 3.79 ± 0.03 | 0.79 | Cl 28%, Ca 22%, S 21% |
| 176.81 | A | 178.45 | 175.23 | 3.68 ± 0.02 | 0.76 | Cl 31%, S 26%, Ca 16% |
| 178.94 | A | 181.27 | 176.67 | 5.25 ± 0.04 | 1.07 | Cl 30%, S 29%, Ca 26% |
| 180.72 | A | 182.84 | 178.65 | 4.78 ± 0.03 | 0.97 | Cl 30%, S 29%, Ca 23% |
| 183.21 | A | 185.43 | 181.05 | 5.00 ± 0.04 | 1.00 | Cl 43%, Ca 30%, S 19% |
| 186.27 | A | 188.13 | 184.47 | 4.17 ± 0.02 | 0.82 | S 41%, Ca 25%, Cl 16% |
| 187.51 | A | 189.21 | 185.86 | 3.82 ± 0.01 | 0.74 | S 31%, Ca 28%, Cl 23% |
| 188.56 | A | 190.10 | 187.03 | 3.50 ± 0.05 | 0.68 | Cl 26%, S 26%, Al 21% |
| 190.80 | A | 192.23 | 189.42 | 3.21 ± 0.01 | 0.61 | S 29%, Ca 25%, Cl 19% |
| 191.54 | A | 193.35 | 189.78 | 4.08 ± 0.04 | 0.78 | S 31%, Ca 29%, Cl 20% |
| 193.79 | A | 195.61 | 192.00 | 4.11 ± 0.05 | 0.77 | Ca 36%, Cl 26%, S 22% |
| 196.26 | A | 198.19 | 194.36 | 4.38 ± 0.06 | 0.81 | Cl 34%, S 27%, Ca 27% |
| 198.00 | A | 199.66 | 196.35 | 3.78 ± 0.06 | 0.70 | Cl 33%, S 31%, Ca 18% |
| 199.66 | A | 201.33 | 198.01 | 3.79 ± 0.05 | 0.69 | S 39%, Cl 33%, Ca 17% |
| 201.95 | A | 204.50 | 199.45 | 5.77 ± 0.07 | 1.04 | S 46%, Cl 26%, Ca 17% |
| 203.20 | A | 205.44 | 200.93 | 5.14 ± 0.14 | 0.92 | Cl 34%, S 26%, Ca 25% |
| 203.97 | A | 205.33 | 202.63 | 3.09 ± 0.04 | 0.55 | Cl 25%, S 25%, Al 21% |
| 206.34 | A | 208.20 | 204.49 | 4.23 ± 0.07 | 0.75 | Ca 26%, S 24%, Cl 22% |
| 208.90 | A | 211.17 | 206.66 | 5.15 ± 0.07 | 0.90 | S 36%, Ca 31%, Cl 16% |
| 210.32 | A | 212.94 | 207.72 | 5.96 ± 0.09 | 1.03 | Cl 33%, Ca 26%, S 17% |
| 210.95 | A | 212.47 | 209.46 | 3.44 ± 0.04 | 0.59 | S 30%, Al 25%, Ca 20% |
| 213.53 | A | 213.86 | 213.22 | 0.73 ± 0.02 | 0.12 | Al 43%, O 23%, S 17% |
| 216.45 | A | 218.31 | 214.55 | 4.29 ± 0.12 | 0.72 | S 32%, Cl 28%, Ca 26% |
| 218.63 | A | 220.76 | 216.50 | 4.87 ± 0.11 | 0.81 | Ca 32%, Cl 27%, S 26% |
| 221.71 | A | 224.30 | 219.12 | 5.91 ± 0.11 | 0.97 | Ca 34%, Cl 30%, S 23% |
| 228.57 | A | 231.39 | 225.72 | 6.47 ± 0.16 | 1.03 | Ca 34%, S 27%, Cl 25% |
| 230.46 | A | 233.37 | 227.48 | 6.73 ± 0.20 | 1.07 | Ca 33%, S 30%, Cl 24% |
| 233.02 | A | 235.85 | 230.18 | 6.47 ± 0.14 | 1.01 | Ca 40%, S 21%, Cl 17% |
| 233.42 | A | 236.93 | 229.87 | 8.07 ± 0.20 | 1.26 | Ca 41%, Cl 24%, S 22% |
| 235.95 | A | 238.16 | 233.72 | 5.08 ± 0.11 | 0.79 | Ca 34%, Al 21%, Cl 17% |
| 237.69 | A | 240.08 | 235.29 | 5.47 ± 0.13 | 0.84 | Ca 31%, S 28%, Cl 20% |
| 238.86 | A | 242.53 | 235.13 | 8.45 ± 0.24 | 1.29 | Ca 42%, S 26%, Cl 25% |
| 239.60 | A | 242.19 | 237.00 | 5.92 ± 0.12 | 0.90 | S 37%, Ca 31% |
| 243.26 | A | 247.92 | 238.48 | 10.78 ± 0.33 | 1.62 | Cl 40%, Ca 38% |
| 245.96 | A | 248.65 | 243.18 | 6.25 ± 0.22 | 0.93 | Ca 50%, Cl 20% |
| 247.97 | A | 251.07 | 244.83 | 7.12 ± 0.18 | 1.05 | Ca 32%, S 25%, Cl 23% |
| 250.74 | A | 253.28 | 248.12 | 5.90 ± 0.19 | 0.86 | Ca 34%, S 22%, Cl 20% |
| 253.14 | A | 256.29 | 249.97 | 7.21 ± 0.16 | 1.04 | S 37%, Ca 30%, Cl 19% |
| 254.10 | A | 257.96 | 250.13 | 8.94 ± 0.29 | 1.28 | Ca 49%, Cl 23%, S 15% |
| 255.96 | A | 259.72 | 252.17 | 8.63 ± 0.20 | 1.23 | Ca 35%, S 30%, Cl 23% |
| 257.45 | A | 260.65 | 254.21 | 7.36 ± 0.19 | 1.04 | S 29%, Ca 28%, Cl 27% |
| 259.31 | A | 262.33 | 256.26 | 6.94 ± 0.15 | 0.98 | Ca 41%, S 27% |
| 260.66 | A | 264.69 | 256.54 | 9.30 ± 0.29 | 1.30 | Ca 46%, Cl 25%, S 20% |
| 262.86 | A | 264.94 | 260.73 | 4.82 ± 0.15 | 0.67 | Ca 35%, S 29% |
| 263.58 | A | 266.23 | 260.95 | 6.03 ± 0.10 | 0.84 | S 32%, Ca 28%, O 17% |
| 265.64 | A | 267.08 | 264.18 | 3.32 ± 0.08 | 0.46 | Al 32%, Ca 24%, O 23% |
| 268.98 | A | 271.19 | 266.74 | 5.08 ± 0.14 | 0.69 | Ca 36%, O 24%, S 17% |
| 269.89 | A | 271.97 | 267.81 | 4.75 ± 0.08 | 0.64 | S 36%, Ca 28%, O 18% |
| 271.07 | A | 273.99 | 268.15 | 6.66 ± 0.13 | 0.90 | Ca 46%, S 19% |
| 273.43 | A | 276.85 | 269.99 | 7.83 ± 0.16 | 1.04 | Ca 31%, Cl 26%, S 24% |
| 276.67 | A | 279.66 | 273.60 | 6.91 ± 0.23 | 0.91 | Ca 44%, S 22%, Cl 16% |
| 278.46 | A | 280.52 | 276.40 | 4.70 ± 0.09 | 0.62 | O 33%, Ca 21%, Al 17% |
| 285.15 | A | 286.64 | 283.69 | 3.36 ± 0.05 | 0.43 | S 31%, O 26%, Ca 24% |
| 289.38 | A | 291.64 | 287.13 | 5.15 ± 0.08 | 0.65 | S 33%, Ca 33%, Al 19% |
| 290.63 | A | 292.94 | 288.33 | 5.26 ± 0.09 | 0.66 | S 33%, Ca 29%, O 16% |
| 295.86 | A | 295.89 | 295.83 | 0.07 ± 0.01 | 0.01 | Al 62%, O 23% |
| 298.80 | A | 299.30 | 298.30 | 1.14 ± 0.02 | 0.14 | Al 51%, O 20% |
| 299.36 | A | 301.23 | 297.49 | 4.26 ± 0.08 | 0.52 | Ca 30%, Al 22%, O 19% |
| 310.23 | A | 311.67 | 308.76 | 3.32 ± 0.09 | 0.39 | Ca 31%, S 29%, O 27% |
| 318.74 | A | 320.15 | 317.32 | 3.23 ± 0.06 | 0.37 | S 31%, Ca 30%, O 27% |
| 319.59 | A | 319.80 | 319.38 | 0.47 ± 0.01 | 0.05 | O 46%, Al 38% |
| 322.57 | A | 323.07 | 322.06 | 1.16 ± 0.04 | 0.13 | Al 34%, O 31%, S 24% |
| 326.08 | A | 326.54 | 325.64 | 1.03 ± 0.02 | 0.12 | O 60%, S 22% |
| 330.43 | A | 330.72 | 330.13 | 0.67 ± 0.03 | 0.07 | O 52%, S 24%, Al 15% |
| 331.02 | A | 331.68 | 330.37 | 1.49 ± 0.02 | 0.16 | O 56%, S 20%, Al 15% |
| 340.39 | A | 341.11 | 339.69 | 1.63 ± 0.02 | 0.17 | O 45%, Al 32%, S 18% |
| 345.23 | A | 345.72 | 344.76 | 1.10 ± 0.01 | 0.12 | Al 49%, O 39% |
| 347.09 | A | 347.86 | 346.33 | 1.74 ± 0.03 | 0.18 | Al 35%, O 30%, S 26% |
| 349.12 | A | 349.63 | 348.61 | 1.16 ± 0.02 | 0.12 | O 43%, Al 39% |
| 365.87 | A | 366.57 | 365.17 | 1.60 ± 0.04 | 0.16 | O 51%, S 25%, Al 20% |
| 369.00 | A | 369.78 | 368.23 | 1.76 ± 0.03 | 0.17 | O 45%, Al 27%, S 24% |
| 372.37 | A | 373.43 | 371.32 | 2.41 ± 0.04 | 0.24 | O 40%, S 31%, Al 24% |
| 380.40 | A | 381.60 | 379.19 | 2.74 ± 0.06 | 0.26 | O 41%, Al 30%, S 28% |
| 412.21 | A | 413.57 | 410.85 | 3.10 ± 0.06 | 0.27 | O 45%, S 31%, Al 21% |
| 424.73 | A | 426.52 | 422.90 | 4.13 ± 0.13 | 0.36 | Al 49%, S 31%, O 19% |
| 431.09 | A | 432.11 | 430.00 | 2.41 ± 0.12 | 0.20 | Al 51%, S 31%, O 18% |
| 436.92 | A | 438.26 | 435.53 | 3.11 ± 0.12 | 0.26 | Al 61%, S 24% |
| 441.43 | A | 442.95 | 439.85 | 3.54 ± 0.14 | 0.29 | Al 53%, S 28%, O 19% |
| 451.14 | A | 452.94 | 449.28 | 4.19 ± 0.14 | 0.34 | Al 45%, S 31%, O 24% |
| 466.77 | A | 468.81 | 464.72 | 4.66 ± 0.11 | 0.36 | Al 51%, O 29%, S 20% |
| 467.92 | A | 469.66 | 466.13 | 4.03 ± 0.14 | 0.31 | Al 55%, S 30% |
| 489.67 | A | 491.47 | 487.77 | 4.22 ± 0.19 | 0.31 | Al 56%, S 28%, O 16% |
| 501.71 | A | 503.95 | 499.38 | 5.22 ± 0.20 | 0.38 | Al 58%, S 33% |
| 518.77 | A | 521.66 | 515.80 | 6.69 ± 0.21 | 0.47 | Al 72%, S 24% |
| 545.87 | A | 548.22 | 543.44 | 5.45 ± 0.20 | 0.36 | Al 76% |
| 549.73 | A | 552.12 | 547.27 | 5.54 ± 0.19 | 0.37 | Al 76%, S 17% |
| 553.60 | A | 556.52 | 550.65 | 6.71 ± 0.16 | 0.44 | Al 82% |
| 555.03 | A | 557.43 | 552.57 | 5.54 ± 0.19 | 0.36 | Al 77% |
| 559.68 | A | 561.69 | 557.63 | 4.64 ± 0.14 | 0.30 | Al 82% |
| 565.83 | A | 568.06 | 563.54 | 5.16 ± 0.17 | 0.33 | Al 78% |
| 567.32 | A | 569.97 | 564.59 | 6.14 ± 0.21 | 0.39 | Al 69%, S 23% |
| 573.06 | A | 575.46 | 570.57 | 5.58 ± 0.20 | 0.36 | Al 77% |
| 581.07 | A | 584.16 | 577.90 | 7.15 ± 0.23 | 0.45 | Al 73%, S 18% |
| 597.25 | A | 599.86 | 594.49 | 6.13 ± 0.30 | 0.37 | Al 73%, S 18% |
| 607.54 | A | 610.21 | 604.73 | 6.25 ± 0.28 | 0.38 | Al 66%, S 25% |
| 646.53 | A | 651.31 | 641.72 | 10.94 ± 0.24 | 0.62 | O 69%, Al 30%; stretches Al–O |
| 652.87 | A | 658.06 | 647.63 | 11.91 ± 0.28 | 0.67 | O 74%, Al 25%; stretches Al–O |
| 655.24 | A | 659.85 | 650.59 | 10.57 ± 0.26 | 0.59 | O 70%, Al 29%; stretches Al–O |
| 668.59 | A | 673.33 | 663.80 | 10.88 ± 0.27 | 0.59 | O 75%, Al 24%; stretches Al–O |
| 672.51 | A | 677.10 | 667.86 | 10.54 ± 0.26 | 0.57 | O 74%, Al 26%; stretches Al–O |
| 675.86 | A | 680.94 | 670.72 | 11.67 ± 0.29 | 0.63 | O 73%, Al 26%; stretches Al–O |
| 678.61 | A | 683.45 | 673.69 | 11.14 ± 0.31 | 0.60 | O 74%, Al 25%; stretches Al–O |
| 688.27 | A | 693.00 | 683.46 | 10.90 ± 0.29 | 0.58 | O 74%, Al 25%; stretches Al–O |
| 692.39 | A | 697.55 | 687.19 | 11.84 ± 0.27 | 0.62 | O 76%, Al 23%; stretches Al–O |
| 696.83 | A | 701.75 | 691.87 | 11.28 ± 0.24 | 0.59 | O 73%, Al 26%; stretches Al–O |
| 701.83 | A | 706.95 | 696.66 | 11.75 ± 0.29 | 0.61 | O 72%, Al 27%; stretches Al–O |
| 704.82 | A | 710.15 | 699.44 | 12.23 ± 0.28 | 0.63 | O 77%, Al 23%; stretches Al–O |
| 719.02 | A | 724.07 | 713.92 | 11.59 ± 0.27 | 0.59 | O 77%, Al 23%; stretches Al–O |
| 730.27 | A | 734.65 | 725.84 | 10.05 ± 0.25 | 0.50 | O 82%, Al 18%; stretches Al–O |
| 734.26 | A | 738.85 | 729.61 | 10.55 ± 0.26 | 0.52 | O 80%, Al 20%; stretches Al–O |
| 734.70 | A | 739.35 | 730.00 | 10.67 ± 0.27 | 0.53 | O 81%, Al 19%; stretches Al–O |
| 748.01 | A | 752.77 | 743.20 | 10.93 ± 0.25 | 0.53 | O 78%, Al 21%; stretches Al–O |
| 755.60 | A | 760.29 | 750.82 | 10.82 ± 0.30 | 0.52 | O 80%, Al 19%; stretches Al–O |
| 760.98 | A | 765.43 | 756.50 | 10.20 ± 0.22 | 0.49 | O 75%, Al 25%; stretches Al–O |
| 768.62 | A | 772.78 | 764.40 | 9.57 ± 0.24 | 0.45 | O 73%, Al 26%; stretches Al–O |
| 773.25 | A | 778.09 | 768.37 | 11.09 ± 0.26 | 0.52 | O 76%, Al 23%; stretches Al–O |
| 784.26 | A | 788.92 | 779.55 | 10.70 ± 0.26 | 0.50 | O 69%, Al 30%; stretches Al–O |
| 793.15 | A | 798.02 | 788.20 | 11.21 ± 0.30 | 0.52 | O 69%, Al 30%; stretches Al–O |
| 800.53 | A | 805.49 | 795.51 | 11.39 ± 0.30 | 0.52 | O 75%, Al 25%; stretches Al–O |

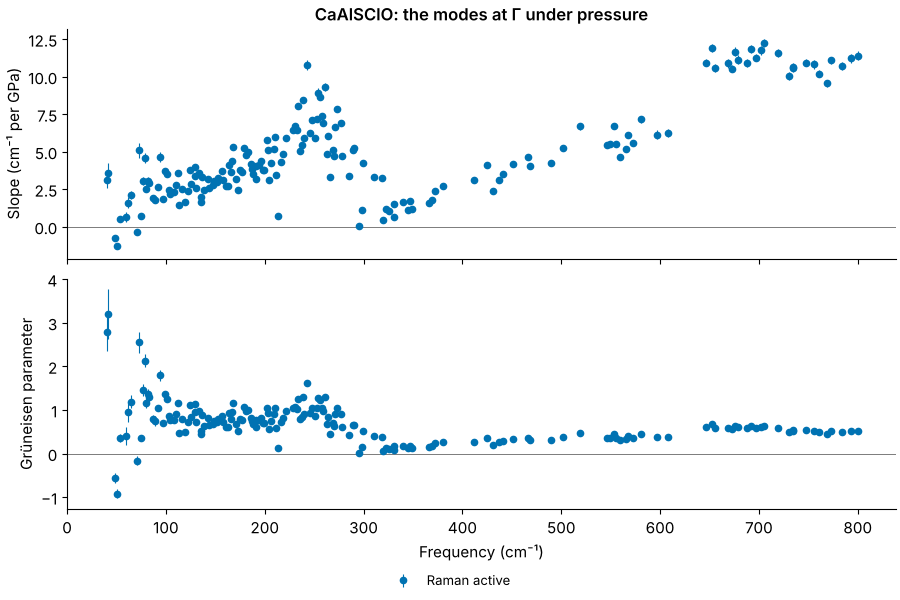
The slope with pressure (top) and the Grüneisen parameter (bottom) of each mode at Γ of polymorph S2 of CaAlSClO. An error bar is half the difference between the slopes from squeezing and from stretching.

The error bars are numerical, and rounded up. They leave out the functional's own error, which is usually the larger, and all effects of temperature.


```
Our DFT code, r²SCAN+rVV10, the forces in the squeezed cell: 60 atoms (P1 at rest), 3×2×2 k-points, 500 eV, 4 s (median of 361 runs) on one NVIDIA GB200 GPU
Our DFT code, r²SCAN+rVV10, the forces in the stretched cell: 60 atoms (P1 at rest), 3×2×2 k-points, 500 eV, 5 s (median of 361 runs) on one NVIDIA GB200 GPU
```

## Optical properties of CaAlSClO in polymorph S2

It is one ordered structure, in space group P1.

#### Set-up

The cell has 60 atoms, and these vectors in Å, which fix the axes x, y and z and all fractional coordinates: a₁ = (7.3821, 0.0029, 0.0009); a₂ = (-2.4108, 11.1074, -0.0010); a₃ = (-2.1485, -2.3699, 15.3386). The ground state is that of r²SCAN+rVV10 in VASP, at 600 eV on a 3×2×1 mesh, with 384 valence electrons.

```
       N       E                     dE             d eps       ncg     rms          rms(c)
DAV:   1    -0.607805458364E+03   -0.60781E+03   -0.13353E+01  2865   0.117E+01    0.697E+00
DAV:   2    -0.607805998676E+03   -0.54031E-03   -0.85597E-01  3315   0.435E+00    0.510E+00
DAV:   3    -0.607776995976E+03    0.29003E-01   -0.14822E-01  3360   0.149E+00    0.342E+00
DAV:   4    -0.607777113623E+03   -0.11765E-03   -0.35457E-02  3330   0.655E-01    0.282E-01
DAV:   5    -0.607777098521E+03    0.15102E-04   -0.29729E-03  3195   0.238E-01    0.206E-01
DAV:   6    -0.607777114948E+03   -0.16427E-04   -0.82740E-04  3405   0.976E-02    0.147E-01
DAV:   7    -0.607777107470E+03    0.74779E-05   -0.18733E-04  2745   0.574E-02    0.604E-02
DAV:   8    -0.607777125847E+03   -0.18377E-04   -0.90274E-05  2490   0.271E-02    0.206E-02
DAV:   9    -0.607777118919E+03    0.69279E-05   -0.12591E-05  1800   0.291E-02
   1 F= -.60777712E+03 E0= -.60777712E+03  d E =-.401114E-14
```

Its density was then held while many empty bands were found on other meshes. ε₂ is the sum of the squared dipoles of all the vertical transitions at each energy, integrated by tetrahedra, and ε₁ follows from it by the Kramers–Kronig relation. This treats electrons and holes as independent, so it has no excitons, no local fields and no transitions that need a phonon. These are the optical run's main settings.

```
ENCUT = 600
NBANDS = 539
ISMEAR = -5
SIGMA = 0.03
METAGGA = R2SCAN
LUSE_VDW = True
BPARAM = 11.95
CPARAM = 0.0093
ICHARG = 11
LOPTICS = True
OMEGAMAX = 120
NEDOS = 12001
CSHIFT = 1e-06
```

#### Convergence

On the 2×2×2 mesh VASP's real part begins with the static tensor:

```
  frequency dependent      REAL DIELECTRIC FUNCTION (independent particle, no local field effects) density-density
     E(ev)        X           Y           Z          XY          YZ          ZX
    0.000000    3.516086    3.408155    3.515726   -0.019114    0.011199    0.013655
```

On the 4×2×2 mesh VASP's real part begins with the static tensor:

```
  frequency dependent      REAL DIELECTRIC FUNCTION (independent particle, no local field effects) density-density
     E(ev)        X           Y           Z          XY          YZ          ZX
    0.000000    3.463825    3.409830    3.516494   -0.019471    0.011632    0.013814
```

| Mesh | Distinct points | Bands | Complete to (eV) | Least direct gap (eV) | ε₁(0) along x | Along y | Along z | Mean |
| --- | --- | --- | --- | --- | --- | --- | --- | --- |
| 2×2×2 | 8 | 540 | 20.71 | 3.559 | 3.516 | 3.408 | 3.516 | 3.480 |
| 4×2×2 | 12 | 540 | 20.7 | 3.559 | 3.464 | 3.410 | 3.517 | 3.463 |

A run is complete up to its top band's lowest level, measured from the valence top. VASP rounds the number of bands up to suit its processors, so two meshes can have unlike numbers. The finer mesh is the one used from here on. As a check, the static limit was also summed directly from the dipoles at the mesh's points, as ε = 1 + (8π e²/V) Σ w r²/ΔE, where r² is the squared dipole as a mean over x, y and z, with e² = 14.400 eV Å, V = 1257.81 Å³ and w each point's weight with its spins. That gives 3.464, against 3.463 from VASP. Up to 18 eV, where both runs are complete, this sum is 3.325 on the coarser mesh and 3.304 on the finer. The table shows how this sum and the oscillator strengths build up with the transitions' energy.

| Up to (eV) | ε₁(0) so far | Electrons' worth of strength |
| --- | --- | --- |
| 4 | 1.008 | 0.11 |
| 5 | 1.085 | 1.60 |
| 6 | 1.281 | 7.18 |
| 7 | 1.663 | 22.05 |
| 8 | 2.069 | 42.82 |
| 9 | 2.379 | 63.13 |
| 10 | 2.599 | 81.15 |
| 11 | 2.753 | 96.64 |
| 12 | 2.883 | 112.25 |
| 14 | 3.097 | 144.92 |
| 16 | 3.230 | 171.94 |
| 18 | 3.304 | 191.14 |
| 20 | 3.343 | 203.92 |
| 22 | 3.366 | 213.01 |
| 24 | 3.377 | 218.68 |
| 26 | 3.388 | 224.60 |
| 28 | 3.433 | 255.24 |
| 30 | 3.453 | 269.77 |
| all | 3.464 | 281.53 |

A complete set of bands would give about the cell's 384 electrons, so 102 are missing, all in transitions above 20.7 eV. One electron's strength at the energy ΔE adds (4π e² ħ²/mV)/ΔE² = 1.10 eV²/ΔE² to the static permittivity. So the permittivity here is too low, by at most 102 × 1.10/20.7² = 0.26, and by less as far as those transitions lie higher.

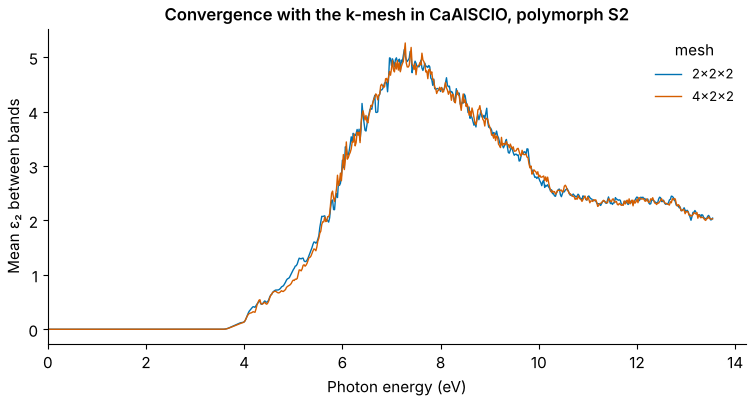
The mean ε₂ of transitions between bands on each k-mesh, as calculated, with no shift and no further smoothing.

#### The gap

The band edges were sought on the finer mesh and in a further run at the held density, at Γ and at the band edges' own points. These are VASP's levels in eV round the gap, where the edges and the least direct gap lie.

```
 k-point     2 :       0.0000    0.5000    0.0000
  band No.  band energies     occupation
    191       3.2443      2.00000
    192       3.2720      2.00000
    193       7.1850      0.00000
    194       7.2834      0.00000
 k-point     1 :       0.0000    0.0000    0.0000
  band No.  band energies     occupation
    191       3.2463      2.00000
    192       3.2622      2.00000
    193       6.8212      0.00000
    194       7.3207      0.00000
```

So r²SCAN+rVV10 has the valence top at (0, 0.5, 0) and the conduction bottom at Γ, and its gap is 6.8212 − 3.2720 = 3.549 eV. The least direct gap is 3.559 eV, at Γ.

A semilocal functional tends to make gaps too narrow, so the levels were calculated again in the hybrid HSE06. A gap needs fewer k-points than a spectrum does. It was run at 500 eV on a 2×2×1 mesh, with the band edges' own points added at no weight where the mesh lacks them. r²SCAN was run first with the same settings and no rVV10, to give the starting orbitals and a gap to compare with.

```
 k-point     3 :       0.0000    0.5000    0.0000
  band No.  band energies     occupation
    191       3.2615      2.00000
    192       3.2887      2.00000
    193       7.2408      0.00000
    194       7.3368      0.00000
 k-point     1 :       0.0000    0.0000    0.0000
  band No.  band energies     occupation
    191       3.2636      2.00000
    192       3.2793      2.00000
    193       6.8987      0.00000
    194       7.3658      0.00000
```

Its gap is 6.8987 − 3.2887 = 3.610 eV, and its least direct gap among these few points 3.619 eV. The hybrid then took these settings and cycles.

```
ENCUT = 500
NBANDS = 255
GGA = PE
LHFCALC = True
HFSCREEN = 0.20787
PRECFOCK = Fast
```

```
       N       E                     dE             d eps       ncg     rms          rms(c)
DAV:   1    -0.465890517004E+03   -0.46589E+03   -0.60866E+00  2880   0.872E+00    0.137E+01
DAV:   2    -0.465973021860E+03   -0.82505E-01   -0.66378E-01  3885   0.301E+00    0.196E+01
DAV:   3    -0.465968240604E+03    0.47813E-02   -0.32163E-02  3675   0.650E-01    0.158E+01
DAV:   4    -0.465965460655E+03    0.27799E-02   -0.61705E-03  2610   0.210E-01    0.120E+01
DAV:   5    -0.465964013385E+03    0.14473E-02   -0.12021E-03  1860   0.132E-01    0.899E+00
DAV:   6    -0.465963214204E+03    0.79918E-03   -0.10916E-03  1800   0.151E-01    0.674E+00
DAV:   7    -0.465962811539E+03    0.40267E-03   -0.99229E-04  1800   0.137E-01
   1 F= -.46596281E+03 E0= -.46596281E+03  d E =-.693847E-11
```

These are its levels at every point that was run.

```
 k-point     1 :       0.0000    0.0000    0.0000
  band No.  band energies     occupation
    191       2.8077      2.00000
    192       2.8189      2.00000
    193       7.0092      0.00000
    194       7.7224      0.00000
 k-point     2 :       0.5000    0.0000    0.0000
  band No.  band energies     occupation
    191       2.7262      2.00000
    192       2.7298      2.00000
    193       7.7600      0.00000
    194       7.8100      0.00000
 k-point     3 :       0.0000    0.5000    0.0000
  band No.  band energies     occupation
    191       2.8066      2.00000
    192       2.8318      2.00000
    193       7.5052      0.00000
    194       7.5452      0.00000
 k-point     4 :       0.5000    0.5000    0.0000
  band No.  band energies     occupation
    191       2.6974      2.00000
    192       2.7090      2.00000
    193       7.6782      0.00000
    194       7.8281      0.00000
```

The valence top lies at (0, 0.5, 0) and the conduction bottom at Γ, so the gap is 7.0092 − 2.8318 = 4.177 eV. Among these points the least direct gap is 4.190 eV, at Γ. At the same settings the hybrid thus changes the gap by +0.567 eV. Those settings, with no rVV10, a lower cutoff and fewer points, take the gap from r²SCAN+rVV10's 3.549 to 3.610 eV, which no error bar here covers. Against the gap of the spectrum's own bands, HSE06's lies 4.1774 − 3.5492 = 0.6282 eV higher. Moving all their empty levels up by that puts their least direct gap at 3.559 + 0.628 = 4.19 eV.

For an error bar both were run again on a 2×1×1 mesh. First r²SCAN, then HSE06:

```
 k-point     3 :       0.0000    0.5000    0.0000
  band No.  band energies     occupation
    191       3.2656      2.00000
    192       3.2928      2.00000
    193       7.2413      0.00000
    194       7.3374      0.00000
 k-point     1 :       0.0000    0.0000    0.0000
  band No.  band energies     occupation
    191       3.2682      2.00000
    192       3.2841      2.00000
    193       6.8994      0.00000
    194       7.3662      0.00000
```

```
 k-point     3 :       0.0000    0.5000    0.0000
  band No.  band energies     occupation
    191       2.8121      2.00000
    192       2.8378      2.00000
    193       7.5060      0.00000
    194       7.5463      0.00000
 k-point     1 :       0.0000    0.0000    0.0000
  band No.  band energies     occupation
    191       2.8078      2.00000
    192       2.8186      2.00000
    193       7.0125      0.00000
    194       7.7237      0.00000
```

Here the gaps are 6.8994 − 3.2928 = 3.607 eV and 7.0125 − 2.8378 = 4.175 eV, so the hybrid's change is +0.568 eV. HSE06's gaps on the two meshes differ by |4.1774 − 4.1747| = 0.0027 eV.

Spin–orbit coupling was left out, since no p, d or f shell of arsenic or a heavier element makes up 5% of either band edge.

#### Which transitions are allowed

A transition's oscillator strength along an axis is f = ΔE |r|² / (ħ²/2m), with r the dipole between its two states, read from VASP's file WAVEDER. It is added up over degenerate levels, for one spin. ħ²/2m is 3.810 eV Å². Here and below, physical constants are CODATA's. V1 is the highest filled band and C1 the lowest empty one. Here a transition counts as allowed if f reaches 0.05 along some axis, as forbidden if it stays under 0.001, and as weak in between. These are the lowest at the points of the further run, among those from at most the 11 highest filled bands to at most the 7 lowest empty ones, with r²SCAN+rVV10's own energies.

At Γ:

| ΔE (eV) | From | To | r² along x, y, z (Å²) | f along x | f along y | f along z | Kind |
| --- | --- | --- | --- | --- | --- | --- | --- |
| 3.559 | V1 (S p 84%) | C1 (O s 27%, Al s 25%, Ca s 18% and S s 13%) | 0.0866, 0.1321, 0.0075 | 0.0809 | 0.1234 | 0.0070 | allowed |
| 3.575 | V2 (S p 84%) | C1 (O s 27%, Al s 25%, Ca s 18% and S s 13%) | 0.0757, 0.1033, 0.0022 | 0.0711 | 0.0969 | 0.0021 | allowed |
| 3.734 | V3 (S p 82% and Ca d 11%) | C1 (O s 27%, Al s 25%, Ca s 18% and S s 13%) | 0.0000, 0.1669, 0.0030 | 0.0001 | 0.1636 | 0.0030 | allowed |
| 3.766 | V4 (S p 84% and Ca d 10%) | C1 (O s 27%, Al s 25%, Ca s 18% and S s 13%) | 0.0010, 0.0003, 0.0059 | 0.0010 | 0.0003 | 0.0058 | weak |
| 3.842 | V5 (S p 83% and Ca d 10%) | C1 (O s 27%, Al s 25%, Ca s 18% and S s 13%) | 0.1491, 0.0337, 0.0138 | 0.1504 | 0.0340 | 0.0139 | allowed |
| 3.902 | V6 (S p 84%) | C1 (O s 27%, Al s 25%, Ca s 18% and S s 13%) | 0.3586, 0.0736, 0.0055 | 0.3673 | 0.0754 | 0.0056 | allowed |
| 4.051 | V7 (S p 82% and Ca d 11%) | C1 (O s 27%, Al s 25%, Ca s 18% and S s 13%) | 0.1376, 0.0067, 0.0005 | 0.1463 | 0.0072 | 0.0006 | allowed |
| 4.059 | V1 (S p 84%) | C2 (Ca d 86%) | 0.0051, 0.0007, 0.0012 | 0.0054 | 0.0007 | 0.0013 | weak |
| 4.074 | V2 (S p 84%) | C2 (Ca d 86%) | 0.0076, 0.0019, 0.0014 | 0.0082 | 0.0020 | 0.0015 | weak |
| 4.080 | V8 (S p 83% and Ca d 11%) | C1 (O s 27%, Al s 25%, Ca s 18% and S s 13%) | 0.0000, 0.0009, 0.0006 | 0.0000 | 0.0009 | 0.0007 | forbidden |
| 4.089 | V1 (S p 84%) | C3 (Ca d 86%) | 0.0016, 0.0282, 0.0014 | 0.0018 | 0.0302 | 0.0015 | weak |
| 4.105 | V2 (S p 84%) | C3 (Ca d 86%) | 0.0030, 0.0113, 0.0021 | 0.0032 | 0.0122 | 0.0023 | weak |

At (0, 0.5, 0):

| ΔE (eV) | From | To | r² along x, y, z (Å²) | f along x | f along y | f along z | Kind |
| --- | --- | --- | --- | --- | --- | --- | --- |
| 3.913 | V1 (S p 83%) | C1 (Ca d 72%) | 0.0174, 0.0000, 0.0069 | 0.0179 | 0.0000 | 0.0071 | weak |
| 3.941 | V2 (S p 83%) | C1 (Ca d 72%) | 0.0631, 0.0002, 0.0023 | 0.0652 | 0.0002 | 0.0023 | allowed |
| 4.011 | V1 (S p 83%) | C2 (Ca d 62%) | 0.0833, 0.0003, 0.0002 | 0.0877 | 0.0003 | 0.0002 | allowed |
| 4.036 | V1 (S p 83%) | C3 (Ca d 49%, O s 13% and Al s 13%) | 0.0254, 0.0059, 0.0021 | 0.0269 | 0.0063 | 0.0023 | weak |
| 4.039 | V2 (S p 83%) | C2 (Ca d 62%) | 0.0081, 0.0000, 0.0002 | 0.0086 | 0.0000 | 0.0002 | weak |
| 4.064 | V2 (S p 83%) | C3 (Ca d 49%, O s 13% and Al s 13%) | 0.0502, 0.0010, 0.0000 | 0.0535 | 0.0011 | 0.0000 | allowed |
| 4.076 | V1 (S p 83%) | C4 (Ca d 42%, Al s 17% and O s 14%) | 0.0165, 0.0005, 0.0007 | 0.0176 | 0.0006 | 0.0008 | weak |
| 4.104 | V2 (S p 83%) | C4 (Ca d 42%, Al s 17% and O s 14%) | 0.0153, 0.0007, 0.0033 | 0.0164 | 0.0008 | 0.0035 | weak |
| 4.148 | V3 (S p 80% and Ca d 13%) | C1 (Ca d 72%) | 0.0004, 0.0044, 0.0038 | 0.0004 | 0.0048 | 0.0042 | weak |
| 4.176 | V4 (S p 81% and Ca d 13%) | C1 (Ca d 72%) | 0.0453, 0.0129, 0.0100 | 0.0496 | 0.0141 | 0.0109 | weak |
| 4.202 | V5 (S p 81% and Ca d 12%) | C1 (Ca d 72%) | 0.0078, 0.0078, 0.0066 | 0.0086 | 0.0086 | 0.0072 | weak |
| 4.212 | V1 (S p 83%) | C5 (Ca d 69%) | 0.0205, 0.0005, 0.0003 | 0.0227 | 0.0005 | 0.0004 | weak |

The lowest transition, at Γ, goes from S p 84% to O s 27%, Al s 25%, Ca s 18% and S s 13%. It is allowed, with f = 0.123 along y.

#### The spectrum

These are rows of VASP's imaginary part, every 0.1 eV and then every 0.5, on the 4×2×2 mesh, from just under the gap, before any shift.

```
  frequency dependent IMAGINARY DIELECTRIC FUNCTION (independent particle, no local field effects) density-density
     E(ev)      X         Y         Z        XY        YZ        ZX
    3.300000    0.000000    0.000000    0.000000    0.000000    0.000000    0.000000
    3.400000    0.000000    0.000000    0.000000    0.000000    0.000000    0.000000
    3.500000    0.000000    0.000000    0.000000    0.000000    0.000000    0.000000
    3.600000    0.001831    0.002973    0.000210    0.001907   -0.000516   -0.000245
    3.700000    0.027863    0.046117    0.002722    0.028524   -0.006704   -0.003214
    3.800000    0.064115    0.113280    0.006828    0.062528   -0.013971   -0.006164
    3.900000    0.097180    0.192161    0.013031    0.080136   -0.015689   -0.007856
    4.000000    0.118644    0.260249    0.025721    0.031808   -0.009605   -0.001737
    4.100000    0.339843    0.459993    0.067448   -0.013028   -0.005144    0.035213
    4.200000    0.340295    0.535819    0.078430   -0.046397    0.022265   -0.007948
    4.300000    0.535002    0.930473    0.134458   -0.186107    0.009274   -0.019355
    4.400000    0.673904    0.674557    0.101615   -0.164667    0.062727   -0.010603
    4.500000    0.834663    0.570386    0.147670   -0.045628   -0.000534    0.023630
    4.600000    1.196737    0.660627    0.213284    0.013206   -0.010212    0.042503
    4.700000    1.170906    0.588696    0.242408   -0.005654   -0.016426    0.039992
    4.800000    1.117594    0.651193    0.312619   -0.051891    0.001481    0.043948
    4.900000    1.139286    0.832157    0.428858   -0.027313   -0.005363    0.033327
    5.000000    1.298375    0.970669    0.458129   -0.008265   -0.001351    0.019463
    5.100000    1.408797    1.127322    0.500875    0.010819   -0.048649    0.052147
    5.200000    1.561749    1.376460    0.574280    0.012808   -0.076380    0.045290
    5.300000    1.508643    1.586152    0.696067    0.003605   -0.005641    0.071689
    5.400000    1.693249    1.759590    0.873276    0.004679    0.017620    0.088128
    5.500000    1.962899    1.730900    1.197745    0.069051   -0.049350    0.152133
    5.600000    2.106790    1.923038    1.838785    0.062332    0.001818    0.111429
    5.700000    2.221468    2.167243    1.846706    0.189176   -0.078800    0.165806
    5.800000    2.457275    2.453288    2.745178    0.025227   -0.119536   -0.023698
    5.900000    2.628780    2.630869    3.421731   -0.111899   -0.080045    0.073318
    6.000000    2.554787    2.733724    3.581268   -0.031726   -0.275644   -0.166258
    6.100000    2.508483    2.720874    3.753089   -0.038815   -0.066818    0.001178
    6.200000    3.076383    2.897064    4.495597    0.015468    0.116271    0.257008
    6.300000    3.052161    3.208908    4.706642   -0.025908   -0.269016   -0.407919
    6.400000    3.215345    2.972430    5.202357    0.125640   -0.163113   -0.052551
    6.500000    3.211927    3.246444    5.017273    0.267367    0.181296   -0.156956
    6.600000    3.290845    3.859239    5.153855    0.148831    0.504460   -0.024647
    6.700000    3.657254    3.676891    5.585504    0.122761   -0.044281   -0.085097
    6.800000    3.688752    4.275293    5.507213    0.151790    0.463670   -0.144883
    6.900000    3.833203    4.097179    5.817276    0.154085   -0.107347    0.211246
    7.000000    4.117670    3.892964    6.544207    0.172612   -0.201392    0.025862
    7.100000    4.090725    4.574151    5.513195   -0.217337    0.181484    0.296935
    7.200000    4.524158    4.331767    5.588369   -0.132952    0.020805    0.031329
    7.300000    4.203984    4.778426    5.459656   -0.147450   -0.227599    0.017380
    7.400000    4.704348    4.926235    5.940689   -0.012151    0.063242    0.258841
    7.500000    4.298534    4.412808    5.256653   -0.033856   -0.017017    0.235609
    7.600000    4.819164    4.388189    5.445056    0.032520   -0.017494    0.208174
    7.700000    4.665680    4.522564    5.028744   -0.287916   -0.001763    0.287243
    7.800000    4.863444    4.442343    4.936093   -0.234611    0.129374    0.081166
    7.900000    4.508526    4.152615    4.766924   -0.366656    0.073350    0.225035
    8.000000    4.373168    3.916424    4.813513   -0.275265    0.033388    0.119303
    8.100000    4.321309    4.065069    5.114336   -0.334484   -0.075402   -0.197050
    8.200000    4.244525    4.018586    4.938982   -0.314277    0.036247    0.007906
    8.300000    4.276827    3.749085    4.561243   -0.213114   -0.009360   -0.148519
    8.400000    4.088096    3.892762    4.398067   -0.343858    0.069323   -0.092967
    8.500000    4.421255    3.905635    4.632398   -0.288522    0.172211   -0.048023
    8.600000    4.078392    3.566117    4.379221   -0.194987    0.229166    0.062872
    8.700000    3.972734    3.576665    4.073033   -0.361575    0.041719    0.218623
    8.800000    4.361020    3.631024    4.439453   -0.249179    0.072790    0.187885
    8.900000    3.780386    3.275507    4.004622   -0.226389    0.177758    0.152980
    9.000000    3.717994    3.311792    4.227365    0.000375    0.328738   -0.021612
    9.100000    3.814822    3.248780    3.944058   -0.148438    0.196633    0.005554
    9.200000    3.490975    3.042596    3.600444   -0.062317    0.265820   -0.127344
    9.300000    3.557941    3.086362    3.609962   -0.071665    0.165792   -0.367927
    9.400000    3.460804    3.120699    3.332465   -0.074854    0.281388   -0.023402
    9.500000    3.383180    3.044556    3.278432   -0.137256    0.202816   -0.027692
    9.600000    3.404747    3.106900    3.294860    0.040117    0.230364    0.078094
    9.700000    3.388171    3.042312    3.214580    0.008814    0.283516   -0.072370
    9.800000    3.056341    2.932333    3.138381   -0.053861    0.132304    0.078930
    9.900000    2.989012    2.781982    3.038235   -0.201232    0.079101   -0.020739
   10.000000    2.820491    2.736373    2.737942   -0.039314    0.009594   -0.094088
   10.100000    2.872248    2.775202    2.852234   -0.064301    0.126399    0.115103
   10.200000    2.772777    2.574713    2.762214   -0.020137    0.020137   -0.036081
   10.300000    2.624369    2.348575    2.502108   -0.065783    0.001926    0.054579
   10.400000    2.692671    2.449829    2.658783   -0.069417   -0.050308   -0.094528
   10.500000    2.550765    2.502527    2.581110   -0.040034   -0.039072   -0.006679
   10.600000    2.623764    2.561564    2.456093   -0.032464   -0.029505    0.011049
   10.700000    2.440758    2.537233    2.305754    0.010028   -0.042533    0.072834
   10.800000    2.427429    2.559961    2.459571   -0.044467   -0.015481    0.019988
   10.900000    2.432188    2.575442    2.207802   -0.083568   -0.095991   -0.020325
   11.000000    2.527216    2.516389    2.316577   -0.177277   -0.026539   -0.091945
   11.100000    2.204399    2.399554    2.410747   -0.032538   -0.039868   -0.046486
   11.200000    2.275387    2.312095    2.134279    0.012561   -0.045210   -0.018722
   11.300000    2.397766    2.378374    2.289804   -0.062627   -0.122138   -0.084641
   11.400000    2.320109    2.416937    2.213440    0.011185   -0.170143   -0.037551
   11.500000    2.441158    2.431548    2.244565    0.032122   -0.094030    0.069964
   11.600000    2.377869    2.343979    2.116422    0.048317   -0.062923   -0.021267
   11.700000    2.249558    2.237781    2.378730   -0.029241   -0.044919    0.013289
   11.800000    2.272073    2.577504    2.333781    0.070643    0.026912    0.149618
   11.900000    2.370158    2.503011    2.337592    0.036455   -0.013311    0.095955
   12.000000    2.383648    2.524890    2.316377    0.023600    0.041471    0.003811
   12.100000    2.311032    2.531021    2.297001    0.028814   -0.051748    0.099012
   12.200000    2.408526    2.505912    2.320006    0.057399   -0.062559    0.117405
   12.300000    2.332658    2.586215    2.182262   -0.031729   -0.017629    0.012637
   12.400000    2.330376    2.397008    2.101365    0.002270   -0.008654    0.028271
   12.500000    2.451692    2.571514    2.244838   -0.028515    0.000773   -0.016440
   12.600000    2.313325    2.462686    2.187611   -0.038719    0.055619    0.060255
   12.700000    2.348574    2.445932    2.152512   -0.027118   -0.002462   -0.027921
   12.800000    2.430944    2.333843    2.163924    0.026273   -0.039907   -0.055990
   12.900000    2.292747    2.265525    1.974742    0.043519   -0.052854   -0.082774
   13.000000    2.256974    2.329484    1.936452    0.085952   -0.113052   -0.027058
   13.100000    2.221337    2.152745    1.866266    0.044386   -0.042408   -0.055108
   13.200000    2.254141    2.228158    1.798120    0.044522   -0.077924   -0.013880
   13.300000    2.190717    2.237750    1.752621    0.037584   -0.007430    0.004270
   13.400000    2.121406    2.225931    1.657634    0.168754   -0.070768   -0.025995
   13.500000    2.180255    2.175047    1.703524    0.056969   -0.038642   -0.048194
   14.000000    2.084120    2.167499    1.514415    0.101707   -0.018145   -0.055989
   14.500000    1.930569    2.000466    1.498362    0.141264   -0.052245   -0.058565
   15.000000    1.692382    1.726694    1.291845    0.073351   -0.008377   -0.039938
   15.500000    1.408266    1.506722    1.135138    0.059985   -0.021397    0.040054
   16.000000    1.267775    1.243268    1.096230   -0.001929    0.049497   -0.023125
   16.500000    1.147320    1.200557    0.950824   -0.008611    0.036638   -0.054005
   17.000000    1.038615    1.072836    0.851383    0.040161   -0.014586    0.032260
   17.500000    0.889295    0.991124    0.770756   -0.002099   -0.028271   -0.035901
   18.000000    0.799267    0.856496    0.661437    0.011234   -0.000201    0.020585
   18.500000    0.690412    0.739965    0.581877   -0.010830   -0.019543    0.008460
   19.000000    0.588974    0.578323    0.489385    0.006095    0.002627   -0.008761
   19.500000    0.529285    0.541190    0.441872    0.002605    0.015824    0.007381
   20.000000    0.521598    0.491554    0.407481    0.009009   -0.011139   -0.001684
   20.500000    0.471241    0.437423    0.415659   -0.008242   -0.001883    0.005285
```

Every transition under 30 eV was moved up by the 0.628 eV that brings the gap to HSE06's, with its dipole kept, and ε₁ was found again. That takes the mean static permittivity from 3.46 to 3.30, with principal values from 3.24 to 3.35.

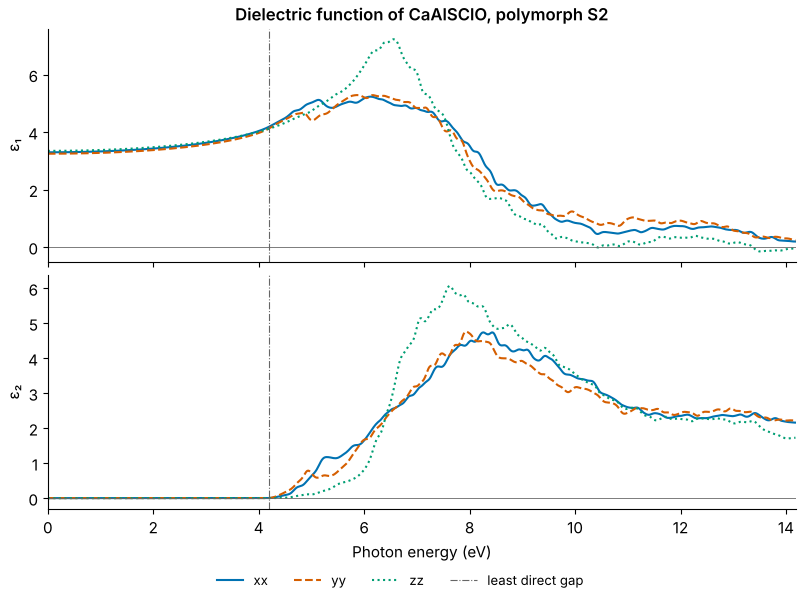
The real (top) and imaginary (bottom) diagonal parts of the dielectric tensor from independent transitions in r²SCAN+rVV10, moved up by 0.63 eV to HSE06's gap, smoothed by 0.05 eV.

The table gives the tensor that results, in the axes above, each value as a mean over 0.02 eV. The complex index is n + ik = √ε, the absorption coefficient is α = 4πk/λ, and the reflectance face on is |(√ε − 1)/(√ε + 1)|². In the table n, k and α are those of the mean of the tensor's diagonal, and R is the mean over its three principal polarisations.

| Energy (eV) | ε₁ xx | ε₁ yy | ε₁ zz | ε₁ xy | ε₁ xz | ε₁ yz | ε₂ xx | ε₂ yy | ε₂ zz | ε₂ xy | ε₂ xz | ε₂ yz | n | k | α (1/µm) | R (%) |
| --- | --- | --- | --- | --- | --- | --- | --- | --- | --- | --- | --- | --- | --- | --- | --- | --- |
| 0.0 | 3.30 | 3.25 | 3.35 | -0.02 | 0.01 | 0.01 | 0.00 | 0.00 | 0.00 | 0.00 | 0.00 | 0.00 | 1.815 | 0.000 | 0.00 | 8.4 |
| 0.5 | 3.30 | 3.25 | 3.35 | -0.02 | 0.01 | 0.01 | 0.00 | 0.00 | 0.00 | 0.00 | 0.00 | 0.00 | 1.817 | 0.000 | 0.00 | 8.4 |
| 1.0 | 3.33 | 3.28 | 3.38 | -0.02 | 0.01 | 0.01 | 0.00 | 0.00 | 0.00 | 0.00 | 0.00 | 0.00 | 1.824 | 0.000 | 0.00 | 8.5 |
| 1.5 | 3.37 | 3.31 | 3.41 | -0.02 | 0.01 | 0.01 | 0.00 | 0.00 | 0.00 | 0.00 | 0.00 | 0.00 | 1.834 | 0.000 | 0.00 | 8.7 |
| 2.0 | 3.43 | 3.37 | 3.47 | -0.02 | 0.01 | 0.01 | 0.00 | 0.00 | 0.00 | 0.00 | 0.00 | 0.00 | 1.850 | 0.000 | 0.00 | 8.9 |
| 2.5 | 3.51 | 3.45 | 3.55 | -0.02 | 0.01 | 0.01 | 0.00 | 0.00 | 0.00 | 0.00 | 0.00 | 0.00 | 1.872 | 0.000 | 0.00 | 9.2 |
| 3.0 | 3.62 | 3.56 | 3.66 | -0.02 | 0.02 | 0.01 | 0.00 | 0.00 | 0.00 | 0.00 | 0.00 | 0.00 | 1.902 | 0.000 | 0.00 | 9.7 |
| 3.2 | 3.68 | 3.62 | 3.71 | -0.02 | 0.02 | 0.01 | 0.00 | 0.00 | 0.00 | 0.00 | 0.00 | 0.00 | 1.916 | 0.000 | 0.00 | 9.9 |
| 3.3 | 3.72 | 3.65 | 3.74 | -0.02 | 0.02 | 0.01 | 0.00 | 0.00 | 0.00 | 0.00 | 0.00 | 0.00 | 1.925 | 0.000 | 0.00 | 10.0 |
| 3.4 | 3.75 | 3.69 | 3.78 | -0.02 | 0.02 | 0.01 | 0.00 | 0.00 | 0.00 | 0.00 | 0.00 | 0.00 | 1.933 | 0.000 | 0.00 | 10.1 |
| 3.5 | 3.79 | 3.72 | 3.81 | -0.02 | 0.02 | 0.01 | 0.00 | 0.00 | 0.00 | 0.00 | 0.00 | 0.00 | 1.942 | 0.000 | 0.00 | 10.3 |
| 3.6 | 3.83 | 3.76 | 3.84 | -0.02 | 0.02 | 0.01 | 0.00 | 0.00 | 0.00 | 0.00 | 0.00 | 0.00 | 1.952 | 0.000 | 0.00 | 10.4 |
| 3.7 | 3.87 | 3.81 | 3.88 | -0.02 | 0.02 | 0.01 | 0.00 | 0.00 | 0.00 | 0.00 | 0.00 | 0.00 | 1.963 | 0.000 | 0.00 | 10.6 |
| 3.8 | 3.92 | 3.85 | 3.92 | -0.02 | 0.02 | 0.01 | 0.00 | 0.00 | 0.00 | 0.00 | 0.00 | 0.00 | 1.975 | 0.000 | 0.00 | 10.7 |
| 3.9 | 3.97 | 3.91 | 3.96 | -0.02 | 0.02 | 0.01 | 0.00 | 0.00 | 0.00 | 0.00 | 0.00 | 0.00 | 1.987 | 0.000 | 0.00 | 10.9 |
| 4.0 | 4.03 | 3.97 | 4.01 | -0.02 | 0.02 | 0.01 | 0.00 | 0.00 | 0.00 | 0.00 | 0.00 | 0.00 | 2.001 | 0.000 | 0.00 | 11.1 |
| 4.1 | 4.10 | 4.04 | 4.06 | -0.02 | 0.02 | 0.01 | 0.00 | 0.00 | 0.00 | 0.00 | 0.00 | 0.00 | 2.017 | 0.000 | 0.00 | 11.4 |
| 4.2 | 4.19 | 4.13 | 4.12 | -0.01 | 0.02 | 0.01 | 0.00 | 0.00 | 0.00 | 0.00 | 0.00 | 0.00 | 2.035 | 0.000 | 0.00 | 11.6 |
| 4.3 | 4.29 | 4.24 | 4.18 | 0.00 | 0.02 | 0.01 | 0.02 | 0.03 | 0.00 | 0.02 | 0.00 | 0.00 | 2.058 | 0.004 | 0.17 | 12.0 |
| 4.4 | 4.38 | 4.35 | 4.25 | -0.01 | 0.03 | 0.01 | 0.05 | 0.09 | 0.01 | 0.05 | -0.01 | -0.01 | 2.080 | 0.012 | 0.55 | 12.3 |
| 4.5 | 4.48 | 4.44 | 4.32 | -0.05 | 0.03 | 0.02 | 0.09 | 0.17 | 0.01 | 0.08 | -0.01 | -0.02 | 2.101 | 0.021 | 0.97 | 12.6 |
| 4.6 | 4.62 | 4.53 | 4.41 | -0.12 | 0.05 | 0.03 | 0.11 | 0.24 | 0.02 | 0.05 | 0.00 | -0.01 | 2.125 | 0.029 | 1.34 | 13.0 |
| 4.7 | 4.76 | 4.65 | 4.49 | -0.13 | 0.04 | 0.03 | 0.31 | 0.40 | 0.06 | 0.00 | 0.04 | -0.01 | 2.154 | 0.060 | 2.84 | 13.4 |
| 4.8 | 4.78 | 4.64 | 4.56 | -0.13 | 0.01 | 0.03 | 0.34 | 0.53 | 0.08 | -0.04 | 0.00 | 0.02 | 2.160 | 0.073 | 3.57 | 13.5 |
| 4.9 | 4.98 | 4.70 | 4.65 | -0.15 | 0.03 | 0.04 | 0.46 | 0.83 | 0.12 | -0.15 | -0.01 | 0.01 | 2.188 | 0.108 | 5.34 | 14.0 |
| 5.0 | 5.02 | 4.39 | 4.73 | 0.01 | 0.06 | 0.01 | 0.62 | 0.68 | 0.09 | -0.18 | -0.01 | 0.06 | 2.173 | 0.107 | 5.42 | 13.8 |
| 5.1 | 5.10 | 4.51 | 4.87 | 0.10 | 0.07 | -0.03 | 0.77 | 0.52 | 0.13 | -0.08 | 0.02 | 0.01 | 2.199 | 0.108 | 5.57 | 14.2 |
| 5.2 | 5.07 | 4.62 | 4.98 | 0.05 | 0.05 | -0.02 | 1.15 | 0.64 | 0.20 | 0.01 | 0.04 | 0.00 | 2.216 | 0.150 | 7.88 | 14.6 |
| 5.3 | 4.87 | 4.61 | 5.08 | -0.03 | 0.05 | 0.00 | 1.17 | 0.63 | 0.23 | 0.02 | 0.04 | -0.02 | 2.209 | 0.154 | 8.25 | 14.5 |
| 5.4 | 4.82 | 4.80 | 5.23 | -0.01 | 0.04 | 0.00 | 1.15 | 0.67 | 0.29 | -0.04 | 0.05 | 0.01 | 2.230 | 0.157 | 8.61 | 14.8 |
| 5.5 | 4.90 | 4.99 | 5.34 | 0.01 | 0.02 | -0.01 | 1.14 | 0.79 | 0.41 | -0.02 | 0.04 | 0.01 | 2.260 | 0.172 | 9.60 | 15.2 |
| 5.6 | 5.00 | 5.10 | 5.44 | 0.05 | 0.03 | 0.01 | 1.24 | 0.92 | 0.45 | -0.03 | 0.02 | -0.01 | 2.284 | 0.190 | 10.78 | 15.6 |
| 5.7 | 5.07 | 5.22 | 5.59 | 0.03 | 0.07 | -0.01 | 1.33 | 0.97 | 0.48 | -0.01 | 0.03 | -0.05 | 2.310 | 0.201 | 11.60 | 16.0 |
| 5.8 | 5.03 | 5.30 | 5.78 | -0.01 | 0.01 | -0.02 | 1.51 | 1.22 | 0.55 | -0.01 | 0.07 | -0.03 | 2.329 | 0.235 | 13.80 | 16.5 |
| 5.9 | 5.04 | 5.31 | 6.04 | 0.01 | 0.03 | 0.05 | 1.48 | 1.47 | 0.65 | -0.01 | 0.07 | -0.02 | 2.352 | 0.255 | 15.23 | 16.8 |
| 6.0 | 5.18 | 5.22 | 6.32 | 0.04 | 0.04 | -0.01 | 1.63 | 1.69 | 0.80 | -0.01 | 0.08 | 0.03 | 2.378 | 0.289 | 17.57 | 17.3 |
| 6.1 | 5.26 | 5.23 | 6.65 | 0.06 | 0.02 | 0.00 | 1.84 | 1.59 | 1.03 | 0.04 | 0.13 | -0.07 | 2.410 | 0.308 | 19.05 | 17.8 |
| 6.2 | 5.21 | 5.26 | 6.96 | 0.03 | -0.06 | 0.04 | 2.07 | 1.99 | 1.56 | 0.06 | 0.12 | -0.03 | 2.441 | 0.384 | 24.13 | 18.6 |
| 6.3 | 5.09 | 5.27 | 6.80 | 0.07 | -0.05 | -0.04 | 2.17 | 2.06 | 1.72 | 0.10 | 0.16 | 0.00 | 2.426 | 0.409 | 26.09 | 18.5 |
| 6.4 | 5.08 | 5.35 | 7.32 | -0.12 | -0.17 | 0.03 | 2.46 | 2.31 | 2.48 | 0.08 | 0.02 | -0.09 | 2.481 | 0.488 | 31.63 | 19.6 |
| 6.5 | 5.05 | 5.26 | 7.36 | -0.10 | -0.09 | -0.09 | 2.57 | 2.44 | 2.60 | -0.05 | 0.01 | 0.04 | 2.479 | 0.511 | 33.65 | 19.7 |
| 6.6 | 4.89 | 5.11 | 7.28 | -0.08 | -0.19 | 0.06 | 2.53 | 2.51 | 3.32 | 0.05 | -0.16 | -0.25 | 2.466 | 0.565 | 37.81 | 19.8 |
| 6.7 | 4.81 | 5.21 | 6.87 | -0.01 | 0.06 | 0.21 | 2.69 | 2.88 | 4.36 | -0.04 | -0.03 | 0.00 | 2.466 | 0.671 | 45.55 | 20.6 |
| 6.8 | 5.02 | 5.06 | 6.46 | 0.00 | 0.02 | 0.14 | 2.75 | 2.88 | 4.24 | 0.09 | 0.07 | 0.12 | 2.442 | 0.673 | 46.41 | 20.4 |
| 6.9 | 4.81 | 5.10 | 6.07 | 0.02 | -0.13 | -0.10 | 2.82 | 3.09 | 4.31 | 0.04 | -0.17 | -0.06 | 2.414 | 0.706 | 49.38 | 20.4 |
| 7.0 | 4.95 | 4.85 | 6.35 | 0.15 | 0.01 | 0.25 | 3.04 | 3.01 | 4.88 | 0.19 | -0.18 | -0.36 | 2.438 | 0.747 | 53.01 | 21.0 |
| 7.1 | 4.77 | 4.77 | 5.30 | 0.00 | 0.06 | 0.36 | 3.15 | 3.32 | 5.22 | 0.27 | -0.14 | 0.05 | 2.371 | 0.821 | 59.11 | 21.1 |
| 7.2 | 4.62 | 4.94 | 5.38 | -0.15 | 0.10 | 0.29 | 3.35 | 3.71 | 5.14 | 0.18 | 0.00 | 0.37 | 2.388 | 0.852 | 62.15 | 21.6 |
| 7.3 | 4.74 | 4.40 | 5.04 | -0.20 | 0.08 | -0.01 | 3.63 | 3.72 | 5.56 | 0.13 | -0.10 | 0.04 | 2.358 | 0.912 | 67.48 | 22.0 |
| 7.4 | 4.38 | 4.64 | 4.82 | -0.21 | 0.24 | 0.19 | 3.83 | 3.98 | 5.43 | 0.17 | -0.23 | 0.38 | 2.345 | 0.941 | 70.57 | 22.3 |
| 7.5 | 4.39 | 4.07 | 4.72 | -0.21 | 0.30 | -0.21 | 3.70 | 4.18 | 5.77 | 0.07 | 0.12 | 0.12 | 2.315 | 0.982 | 74.63 | 22.4 |
| 7.6 | 4.34 | 3.96 | 4.18 | -0.30 | 0.05 | -0.15 | 4.09 | 3.96 | 6.04 | 0.04 | 0.14 | 0.01 | 2.284 | 1.028 | 79.19 | 22.8 |
| 7.7 | 4.07 | 4.08 | 3.43 | -0.37 | 0.29 | 0.05 | 4.21 | 4.49 | 5.79 | -0.08 | 0.07 | 0.20 | 2.241 | 1.078 | 84.10 | 23.2 |
| 7.8 | 3.90 | 3.73 | 3.09 | -0.24 | -0.03 | -0.08 | 4.40 | 4.23 | 5.76 | -0.13 | 0.21 | -0.13 | 2.186 | 1.098 | 86.78 | 23.1 |
| 7.9 | 3.60 | 3.59 | 2.81 | -0.02 | 0.13 | -0.07 | 4.33 | 5.06 | 6.17 | -0.18 | -0.04 | -0.11 | 2.180 | 1.190 | 95.31 | 24.4 |
| 8.0 | 3.61 | 3.14 | 2.80 | -0.14 | 0.15 | 0.18 | 4.58 | 4.74 | 5.49 | -0.03 | 0.17 | -0.02 | 2.128 | 1.160 | 94.04 | 23.6 |
| 8.1 | 3.30 | 2.73 | 2.35 | -0.19 | 0.05 | 0.04 | 4.41 | 4.45 | 5.66 | -0.11 | 0.20 | -0.07 | 2.047 | 1.182 | 97.01 | 23.4 |
| 8.2 | 3.26 | 2.65 | 2.20 | -0.21 | 0.11 | 0.19 | 4.67 | 4.49 | 5.49 | -0.03 | 0.13 | 0.00 | 2.035 | 1.200 | 99.70 | 23.7 |
| 8.3 | 2.79 | 2.42 | 1.59 | -0.39 | -0.08 | 0.06 | 4.72 | 4.41 | 5.52 | -0.23 | 0.35 | 0.00 | 1.956 | 1.248 | 104.98 | 24.1 |
| 8.4 | 2.75 | 2.12 | 1.67 | -0.25 | -0.26 | 0.12 | 4.72 | 4.53 | 5.07 | -0.25 | 0.24 | 0.12 | 1.927 | 1.239 | 105.48 | 23.8 |
| 8.5 | 2.08 | 1.94 | 1.65 | -0.23 | -0.10 | 0.07 | 4.56 | 4.08 | 4.87 | -0.30 | 0.14 | 0.14 | 1.840 | 1.224 | 105.41 | 23.0 |
| 8.6 | 2.25 | 2.01 | 1.68 | -0.04 | -0.32 | -0.04 | 4.37 | 4.02 | 4.88 | -0.35 | 0.18 | 0.08 | 1.847 | 1.198 | 104.40 | 22.6 |
| 8.7 | 2.06 | 1.97 | 1.74 | -0.03 | -0.35 | -0.01 | 4.49 | 3.95 | 4.81 | -0.26 | -0.17 | 0.01 | 1.836 | 1.202 | 106.00 | 22.6 |
| 8.8 | 2.00 | 1.78 | 1.28 | -0.10 | 0.00 | 0.09 | 4.21 | 3.87 | 4.98 | -0.20 | -0.23 | 0.02 | 1.782 | 1.221 | 108.89 | 22.7 |
| 8.9 | 1.95 | 1.70 | 1.02 | 0.06 | -0.13 | 0.03 | 4.23 | 3.80 | 4.68 | -0.19 | -0.12 | -0.06 | 1.742 | 1.216 | 109.71 | 22.6 |
| 9.0 | 1.72 | 1.57 | 0.92 | -0.10 | 0.01 | 0.22 | 4.18 | 3.96 | 4.75 | -0.26 | -0.07 | 0.06 | 1.721 | 1.248 | 113.87 | 23.2 |
| 9.1 | 1.61 | 1.46 | 0.94 | 0.08 | 0.06 | 0.17 | 4.35 | 3.84 | 4.50 | -0.25 | -0.08 | 0.13 | 1.700 | 1.245 | 114.80 | 23.1 |
| 9.2 | 1.44 | 1.23 | 0.83 | -0.02 | 0.10 | 0.05 | 3.91 | 3.75 | 4.32 | -0.14 | 0.02 | 0.21 | 1.632 | 1.224 | 114.10 | 22.5 |
| 9.3 | 1.44 | 1.21 | 0.62 | -0.02 | 0.03 | 0.03 | 3.89 | 3.65 | 4.27 | -0.25 | 0.15 | 0.04 | 1.608 | 1.224 | 115.34 | 22.5 |
| 9.4 | 1.56 | 1.32 | 0.82 | 0.15 | 0.01 | 0.05 | 4.08 | 3.56 | 4.48 | -0.30 | 0.14 | 0.09 | 1.652 | 1.223 | 116.48 | 22.5 |
| 9.5 | 1.18 | 1.07 | 0.48 | 0.18 | -0.14 | 0.15 | 4.00 | 3.31 | 4.22 | -0.16 | 0.29 | 0.10 | 1.559 | 1.233 | 118.68 | 22.7 |
| 9.6 | 0.92 | 1.05 | 0.40 | 0.24 | -0.21 | 0.21 | 3.92 | 3.36 | 4.14 | -0.07 | 0.10 | 0.31 | 1.529 | 1.245 | 121.17 | 23.0 |
| 9.7 | 0.90 | 1.13 | 0.34 | 0.17 | -0.25 | -0.09 | 3.76 | 3.23 | 3.63 | -0.11 | -0.02 | 0.18 | 1.486 | 1.191 | 117.05 | 21.9 |
| 9.8 | 0.91 | 0.98 | 0.25 | 0.08 | -0.18 | 0.07 | 3.50 | 3.11 | 3.76 | -0.07 | -0.14 | 0.24 | 1.457 | 1.186 | 117.82 | 21.7 |
| 9.9 | 0.91 | 1.24 | 0.22 | 0.08 | -0.07 | -0.03 | 3.52 | 2.99 | 3.69 | -0.05 | -0.24 | 0.17 | 1.463 | 1.162 | 116.56 | 21.2 |
| 10.0 | 0.85 | 1.20 | 0.14 | 0.11 | 0.07 | -0.03 | 3.44 | 3.26 | 3.47 | -0.12 | -0.02 | 0.27 | 1.449 | 1.171 | 118.68 | 21.5 |
| 10.1 | 0.85 | 1.06 | 0.11 | 0.08 | -0.02 | -0.02 | 3.40 | 3.18 | 3.42 | -0.09 | -0.03 | 0.15 | 1.428 | 1.168 | 119.56 | 21.5 |
| 10.2 | 0.74 | 1.02 | 0.14 | 0.21 | 0.09 | -0.14 | 3.37 | 3.19 | 3.40 | -0.01 | -0.03 | 0.30 | 1.417 | 1.172 | 121.19 | 21.6 |
| 10.3 | 0.70 | 0.89 | 0.11 | 0.03 | -0.02 | -0.13 | 3.35 | 3.11 | 3.29 | 0.11 | -0.06 | 0.20 | 1.390 | 1.169 | 122.05 | 21.6 |
| 10.4 | 0.37 | 0.85 | -0.01 | -0.06 | 0.04 | -0.19 | 3.21 | 3.02 | 3.24 | 0.00 | 0.01 | 0.13 | 1.339 | 1.179 | 124.32 | 22.1 |
| 10.5 | 0.53 | 0.73 | 0.10 | 0.04 | -0.06 | -0.22 | 2.95 | 2.78 | 2.86 | -0.21 | -0.04 | 0.08 | 1.295 | 1.105 | 117.59 | 20.3 |
| 10.6 | 0.51 | 0.88 | 0.01 | 0.16 | -0.04 | -0.23 | 2.96 | 2.74 | 2.93 | -0.08 | -0.05 | 0.03 | 1.299 | 1.107 | 118.89 | 20.5 |
| 10.7 | 0.49 | 0.84 | 0.13 | 0.05 | 0.05 | -0.12 | 2.87 | 2.74 | 2.80 | 0.02 | 0.03 | 0.06 | 1.290 | 1.086 | 117.74 | 19.9 |
| 10.8 | 0.46 | 0.75 | 0.07 | 0.07 | -0.06 | -0.22 | 2.79 | 2.70 | 2.80 | -0.12 | 0.01 | 0.08 | 1.270 | 1.088 | 119.10 | 20.0 |
| 10.9 | 0.53 | 0.82 | 0.07 | 0.05 | -0.02 | -0.15 | 2.65 | 2.36 | 2.58 | -0.04 | 0.01 | -0.05 | 1.235 | 1.025 | 113.20 | 18.5 |
| 11.0 | 0.60 | 0.99 | 0.23 | 0.07 | -0.06 | -0.23 | 2.56 | 2.48 | 2.56 | -0.06 | -0.06 | 0.05 | 1.267 | 0.999 | 111.38 | 17.8 |
| 11.1 | 0.58 | 1.03 | 0.19 | 0.15 | 0.05 | -0.15 | 2.54 | 2.52 | 2.55 | -0.11 | -0.03 | -0.02 | 1.266 | 1.002 | 112.73 | 17.9 |
| 11.2 | 0.53 | 0.94 | 0.04 | 0.09 | 0.04 | -0.17 | 2.63 | 2.57 | 2.54 | -0.04 | 0.02 | -0.01 | 1.252 | 1.031 | 117.05 | 18.8 |
| 11.3 | 0.56 | 0.91 | 0.09 | 0.09 | -0.02 | -0.12 | 2.42 | 2.60 | 2.34 | 0.01 | 0.09 | -0.05 | 1.231 | 0.998 | 114.29 | 18.0 |
| 11.4 | 0.64 | 0.93 | 0.21 | 0.02 | -0.09 | -0.11 | 2.32 | 2.51 | 2.36 | -0.01 | 0.05 | -0.04 | 1.237 | 0.969 | 111.94 | 17.0 |
| 11.5 | 0.65 | 0.94 | 0.21 | 0.02 | -0.06 | -0.16 | 2.44 | 2.46 | 2.19 | -0.03 | 0.00 | -0.03 | 1.232 | 0.959 | 111.80 | 16.9 |
| 11.6 | 0.64 | 0.79 | 0.37 | 0.06 | -0.08 | -0.08 | 2.36 | 2.55 | 2.24 | -0.13 | -0.05 | -0.02 | 1.236 | 0.964 | 113.28 | 16.7 |
| 11.7 | 0.60 | 0.86 | 0.39 | 0.16 | -0.01 | -0.10 | 2.34 | 2.42 | 2.31 | -0.09 | -0.04 | -0.05 | 1.235 | 0.954 | 113.18 | 16.5 |
| 11.8 | 0.71 | 0.76 | 0.23 | 0.18 | 0.00 | -0.11 | 2.31 | 2.48 | 2.26 | -0.06 | -0.05 | -0.05 | 1.222 | 0.962 | 115.10 | 16.9 |
| 11.9 | 0.77 | 0.90 | 0.36 | 0.07 | -0.01 | -0.09 | 2.33 | 2.35 | 2.28 | -0.02 | -0.08 | -0.12 | 1.244 | 0.933 | 112.54 | 15.9 |
| 12.0 | 0.72 | 0.92 | 0.31 | 0.16 | 0.10 | -0.08 | 2.32 | 2.39 | 2.27 | 0.01 | -0.09 | -0.16 | 1.238 | 0.941 | 114.41 | 16.2 |
| 12.1 | 0.74 | 0.83 | 0.34 | 0.13 | 0.06 | 0.01 | 2.36 | 2.44 | 2.25 | 0.04 | 0.06 | -0.09 | 1.239 | 0.948 | 116.25 | 16.4 |
| 12.2 | 0.65 | 0.81 | 0.29 | 0.07 | -0.01 | 0.02 | 2.37 | 2.52 | 2.15 | 0.04 | -0.02 | -0.09 | 1.226 | 0.957 | 118.34 | 16.7 |
| 12.3 | 0.65 | 0.74 | 0.44 | 0.07 | 0.09 | -0.03 | 2.25 | 2.32 | 2.28 | -0.03 | -0.04 | -0.03 | 1.221 | 0.937 | 116.76 | 16.0 |
| 12.4 | 0.65 | 0.96 | 0.35 | 0.11 | 0.10 | 0.08 | 2.28 | 2.46 | 2.25 | 0.06 | 0.12 | -0.06 | 1.240 | 0.940 | 118.13 | 16.2 |
| 12.5 | 0.71 | 0.83 | 0.30 | 0.10 | 0.00 | 0.01 | 2.26 | 2.45 | 2.27 | -0.02 | 0.09 | -0.04 | 1.229 | 0.947 | 120.04 | 16.4 |
| 12.6 | 0.73 | 0.82 | 0.31 | 0.08 | -0.01 | 0.03 | 2.33 | 2.42 | 2.24 | 0.02 | 0.01 | 0.00 | 1.232 | 0.947 | 120.89 | 16.4 |
| 12.7 | 0.67 | 0.77 | 0.24 | 0.10 | 0.02 | -0.10 | 2.34 | 2.56 | 2.31 | 0.00 | 0.06 | 0.02 | 1.230 | 0.977 | 125.70 | 17.2 |
| 12.8 | 0.65 | 0.67 | 0.23 | 0.03 | -0.04 | -0.02 | 2.40 | 2.48 | 2.19 | 0.07 | 0.10 | -0.08 | 1.209 | 0.974 | 126.33 | 17.2 |
| 12.9 | 0.62 | 0.80 | 0.12 | 0.04 | -0.11 | 0.02 | 2.37 | 2.52 | 2.22 | -0.03 | 0.03 | -0.02 | 1.213 | 0.979 | 127.99 | 17.5 |
| 13.0 | 0.61 | 0.51 | 0.13 | 0.06 | -0.08 | 0.03 | 2.31 | 2.55 | 2.09 | 0.00 | 0.02 | 0.00 | 1.177 | 0.985 | 129.74 | 17.7 |
| 13.1 | 0.59 | 0.59 | 0.19 | 0.06 | -0.08 | -0.05 | 2.34 | 2.57 | 2.16 | -0.01 | 0.01 | 0.01 | 1.196 | 0.986 | 130.90 | 17.6 |
| 13.2 | 0.43 | 0.51 | 0.10 | 0.08 | -0.05 | 0.00 | 2.30 | 2.46 | 2.20 | -0.08 | 0.04 | 0.01 | 1.161 | 0.999 | 133.71 | 18.2 |
| 13.3 | 0.54 | 0.49 | 0.11 | 0.13 | -0.10 | -0.05 | 2.32 | 2.46 | 2.18 | -0.02 | -0.04 | -0.02 | 1.168 | 0.992 | 133.72 | 18.0 |
| 13.4 | 0.46 | 0.30 | -0.07 | 0.12 | -0.04 | -0.05 | 2.52 | 2.44 | 2.24 | 0.03 | -0.09 | -0.03 | 1.148 | 1.044 | 141.78 | 19.8 |
| 13.5 | 0.29 | 0.33 | -0.18 | 0.13 | -0.02 | -0.05 | 2.37 | 2.32 | 2.05 | 0.02 | -0.05 | -0.03 | 1.095 | 1.026 | 140.38 | 19.9 |
| 13.6 | 0.27 | 0.35 | -0.14 | 0.11 | -0.01 | -0.07 | 2.24 | 2.31 | 1.91 | 0.10 | -0.01 | -0.06 | 1.077 | 0.999 | 137.74 | 19.3 |
| 13.7 | 0.37 | 0.26 | -0.14 | 0.05 | -0.03 | -0.03 | 2.20 | 2.25 | 1.85 | 0.05 | -0.05 | -0.04 | 1.065 | 0.986 | 136.97 | 19.0 |
| 13.8 | 0.28 | 0.37 | -0.10 | 0.11 | -0.03 | 0.01 | 2.33 | 2.25 | 1.83 | 0.01 | 0.00 | -0.09 | 1.080 | 0.989 | 138.37 | 18.9 |
| 13.9 | 0.22 | 0.34 | -0.14 | 0.01 | -0.01 | 0.02 | 2.19 | 2.29 | 1.77 | 0.17 | -0.01 | 0.00 | 1.056 | 0.987 | 139.08 | 19.2 |
| 14.0 | 0.18 | 0.31 | -0.09 | 0.13 | -0.03 | -0.04 | 2.18 | 2.17 | 1.71 | 0.05 | 0.01 | -0.03 | 1.039 | 0.973 | 138.06 | 19.0 |
| 14.1 | 0.20 | 0.25 | -0.05 | 0.05 | -0.05 | -0.02 | 2.17 | 2.23 | 1.74 | 0.06 | -0.05 | -0.01 | 1.046 | 0.980 | 140.02 | 19.0 |
| 14.5 | 0.11 | 0.18 | -0.02 | 0.05 | -0.01 | -0.01 | 2.03 | 2.12 | 1.50 | 0.11 | -0.04 | -0.04 | 0.994 | 0.947 | 139.14 | 18.6 |
| 15.0 | -0.01 | -0.07 | -0.07 | 0.04 | 0.01 | 0.00 | 1.99 | 1.99 | 1.56 | 0.16 | 0.01 | 0.01 | 0.947 | 0.975 | 148.28 | 20.2 |
| 15.5 | -0.23 | -0.18 | -0.09 | -0.06 | 0.02 | 0.00 | 1.72 | 1.68 | 1.40 | 0.10 | -0.04 | -0.02 | 0.850 | 0.943 | 148.11 | 21.1 |
| 16.0 | -0.28 | -0.18 | -0.16 | -0.02 | -0.01 | 0.08 | 1.47 | 1.46 | 1.20 | 0.02 | 0.00 | -0.05 | 0.770 | 0.895 | 145.10 | 21.7 |
| 16.5 | -0.18 | -0.14 | -0.10 | 0.02 | 0.04 | 0.02 | 1.21 | 1.31 | 1.08 | 0.01 | -0.01 | 0.05 | 0.732 | 0.822 | 137.39 | 20.4 |
| 17.0 | -0.11 | -0.14 | -0.04 | 0.00 | 0.01 | -0.02 | 1.16 | 1.19 | 0.94 | 0.00 | -0.03 | 0.00 | 0.710 | 0.773 | 133.23 | 19.4 |
| 17.5 | -0.11 | -0.11 | -0.03 | 0.04 | 0.01 | -0.01 | 1.02 | 1.12 | 0.89 | 0.03 | -0.02 | -0.02 | 0.682 | 0.738 | 130.89 | 19.2 |
| 18.0 | -0.08 | -0.08 | 0.01 | -0.01 | -0.01 | -0.01 | 0.90 | 1.01 | 0.78 | 0.03 | 0.00 | -0.01 | 0.650 | 0.687 | 125.40 | 18.6 |
| 18.5 | -0.06 | -0.06 | 0.06 | -0.02 | 0.02 | -0.01 | 0.87 | 0.84 | 0.69 | -0.01 | 0.01 | -0.01 | 0.623 | 0.640 | 119.92 | 18.1 |
| 19.0 | -0.06 | -0.04 | 0.11 | -0.03 | 0.02 | -0.02 | 0.67 | 0.75 | 0.59 | -0.03 | 0.01 | -0.01 | 0.581 | 0.577 | 111.20 | 18.0 |
| 19.5 | 0.02 | -0.02 | 0.15 | 0.00 | 0.00 | 0.00 | 0.59 | 0.61 | 0.52 | -0.02 | 0.02 | 0.01 | 0.558 | 0.514 | 101.60 | 17.0 |
| 20.0 | 0.10 | 0.07 | 0.21 | -0.01 | 0.02 | 0.00 | 0.54 | 0.56 | 0.47 | 0.00 | 0.01 | -0.01 | 0.577 | 0.454 | 92.08 | 14.3 |
| 20.5 | 0.16 | 0.15 | 0.29 | 0.02 | -0.01 | 0.00 | 0.52 | 0.49 | 0.41 | -0.02 | 0.00 | -0.01 | 0.597 | 0.396 | 82.36 | 11.8 |
| 21.0 | 0.18 | 0.16 | 0.35 | 0.00 | 0.00 | 0.00 | 0.47 | 0.44 | 0.39 | 0.00 | 0.00 | -0.01 | 0.601 | 0.361 | 76.78 | 11.0 |

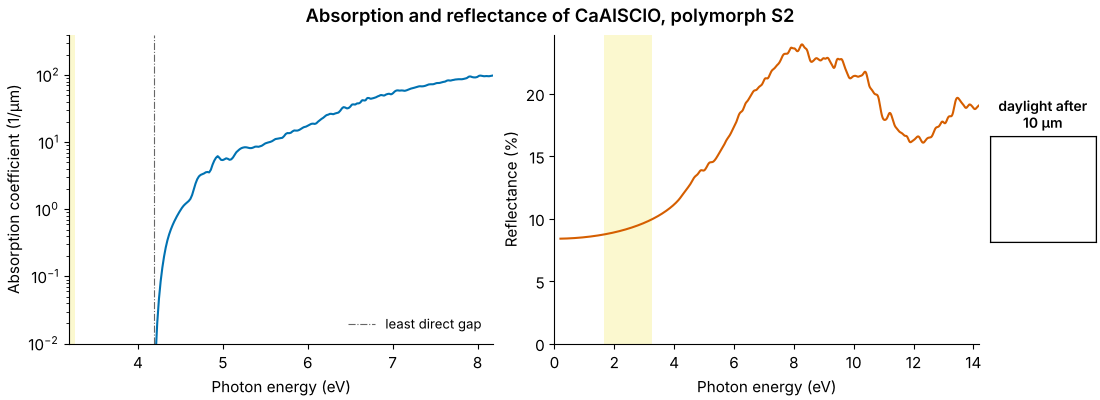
The absorption coefficient of the mean permittivity (left), and the reflectance face on as a mean over polarisations, smoothed by 0.05 eV (middle), moved up by 0.63 eV to HSE06's gap. Yellow marks the visible range. The square is the colour of daylight after 10 µm of the crystal, with no loss to reflection.

Daylight that has passed 10 µm of the crystal has the CIELAB coordinates L* 100, a* 0, b* 0, which is colourless. With no shift it has L* 100, a* 0, b* 0, which is colourless. Daylight and the eye are the CIE's standards, D65 and the observer of 1931. Excitons, which are left out, absorb below the gap, and so could colour it.

These are the most prominent peaks of the mean ε₂ between bands below 14 eV, after smoothing by 0.1 eV. The shares are those of the transitions within 0.25 eV of each, by the shells on which they start and end.

| Energy (eV) | ε₂ | Largest shares |
| --- | --- | --- |
| 7.94 | 4.92 | S p → Ca d 33% and Cl p → Ca d 27% |

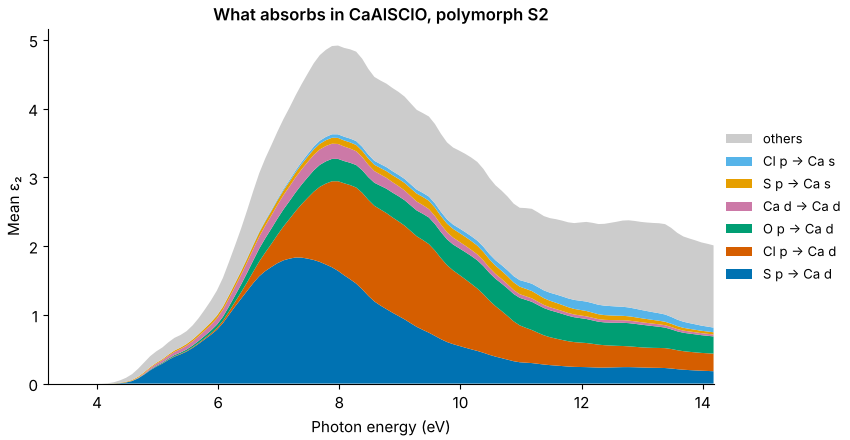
The mean ε₂, moved up by 0.63 eV to HSE06's gap, smoothed by 0.1 eV and split by the shells on which its transitions start and end. The shares are those at the coarser mesh's points, by the states' weights in the atoms' spheres.

#### Energy loss and films

A fast electron loses energy in proportion to −Im(1/ε), which peaks at a plasmon, where ε₁ passes through zero. A peak at which ε₁ stays far from zero comes from transitions between bands, and the main plasmon can lie above the range shown. Local fields, which are left out, move such peaks, and transitions above 30 eV count here only by their static part. The curve is highest near the end of its range, and isn't reliable there, since local fields can damp such a rise strongly and the calculated bands are running out.

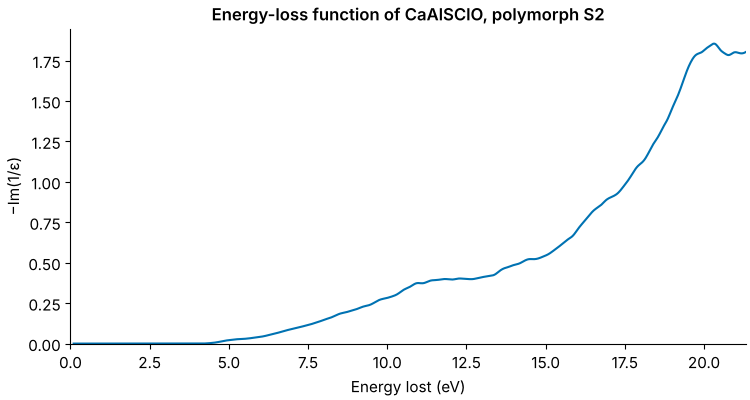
The loss function of the mean permittivity, as fast electrons would see it at small angles, moved up by 0.63 eV to HSE06's gap, smoothed by 0.1 eV.

A free-standing film of thickness d passes the share |(1 − r²) e^(iδ) / (1 − r² e^(2iδ))|² of the light, with r = (√ε − 1)/(√ε + 1) and δ = 2π √ε d/λ. The table gives it in %, for the mean permittivity.

| Wavelength (nm) | 50 nm | 200 nm | 1000 nm |
| --- | --- | --- | --- |
| 193 | 12.3 | 0.1 | 0.0 |
| 248 | 67.2 | 23.0 | 0.3 |
| 355 | 66.8 | 86.4 | 98.2 |
| 405 | 67.9 | 94.2 | 69.3 |
| 486 | 71.7 | 69.4 | 78.5 |
| 589 | 76.8 | 81.4 | 78.2 |
| 656 | 79.7 | 94.1 | 73.6 |
| 1064 | 90.3 | 77.9 | 71.9 |
| 1550 | 95.0 | 71.4 | 75.8 |
| 2500 | 98.0 | 79.9 | 71.8 |

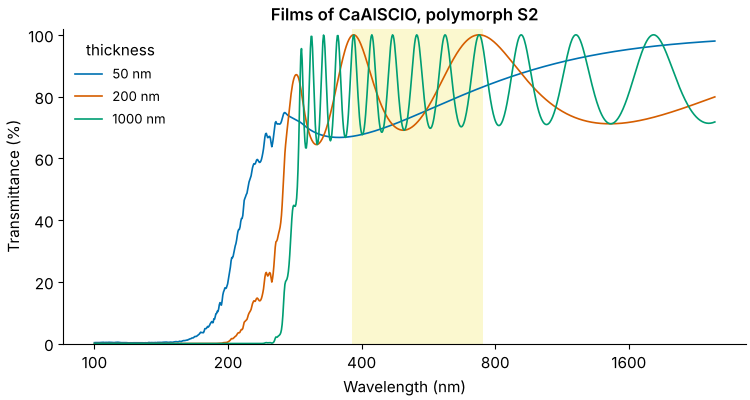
The transmittance of free-standing films of fine grains, with their interference fringes, moved up by 0.63 eV to HSE06's gap. Yellow marks the visible range.

#### Refractive index

Under the gap the principal indices are the roots of the tensor's eigenvalues, and the birefringence is the greatest less the least. The lattice's part, which lowers the index in the infrared, is left out.

| Wavelength (nm) | Least | Middle | Greatest | Mean | Birefringence |
| --- | --- | --- | --- | --- | --- |
| 355 | 1.926 | 1.945 | 1.953 | 1.942 | 0.027 |
| 405 | 1.890 | 1.909 | 1.919 | 1.906 | 0.029 |
| 486 | 1.859 | 1.877 | 1.889 | 1.875 | 0.030 |
| 589 | 1.838 | 1.856 | 1.869 | 1.854 | 0.031 |
| 656 | 1.830 | 1.848 | 1.861 | 1.846 | 0.031 |
| 1064 | 1.811 | 1.828 | 1.841 | 1.827 | 0.030 |
| 1550 | 1.805 | 1.822 | 1.835 | 1.821 | 0.030 |
| 2500 | 1.802 | 1.819 | 1.832 | 1.817 | 0.030 |
| 5000 | 1.800 | 1.817 | 1.830 | 1.816 | 0.030 |

The Abbe number is (n₅₈₉ − 1)/(n₄₈₆ − n₆₅₆) = 0.8543/0.02850 = 30. Infrared phonons and excitons, which are missing, would both lower it.

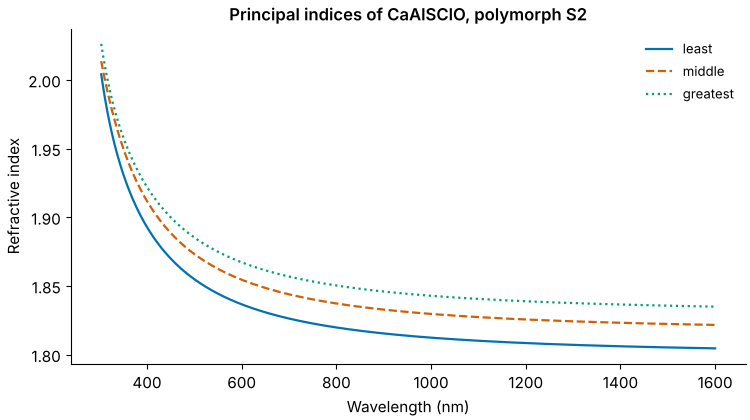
The three principal refractive indices where the crystal doesn't absorb by direct transitions, moved up by 0.63 eV to HSE06's gap. The lattice's part is left out.

Up to 3.14 eV the mean permittivity fits Sellmeier's form n² = 1.8034 + 1.4926 λ²/(λ² − 0.03023), with λ in µm, and misses by 1.1e-04 as a root mean square. From it come the group index, n − λ dn/dλ, and the dispersion of the group velocity, λ³/(2πc²) d²n/dλ². The lattice's part, which turns the dispersion negative in the infrared, is left out.

| Wavelength (nm) | Index | Group index | Dispersion (fs²/mm) |
| --- | --- | --- | --- |
| 405 | 1.906 | 2.123 | 590 |
| 486 | 1.875 | 2.009 | 405 |
| 589 | 1.854 | 1.938 | 293 |
| 656 | 1.846 | 1.912 | 249 |
| 1064 | 1.827 | 1.850 | 134 |
| 1550 | 1.821 | 1.831 | 88 |
| 2500 | 1.817 | 1.821 | 54 |

#### Excitons

The gap is indirect, so this is the exciton between the two band edges, and not the one that light makes directly. The band structure's run gave the edges' curvatures along x, y and z, as inverse masses in units of the free electron's: 0.693, 0.367, 0.000 for holes and 2.341, 2.194, 1.606 for electrons. Their means are 0.353 and 2.047, so the reduced mass is μ = 1/(0.353 + 2.047) = 0.417. With the electronic permittivity ε = 3.30, the hydrogen model binds an exciton by 13.606 eV × μ/ε² = 522 meV, at a radius of 0.529 Å × ε/μ = 4.2 Å. That radius is under 8 Å, the least at which the model is trusted here, so the number only says that the exciton is tightly bound.

#### Error bars

Each value was found again from the coarser mesh's spectrum, and with the gap raised by its own error bar. Its error bar is the root of the sum of the two changes' squares. That covers the sampling of the Brillouin zone alone, and not along a₂ and a₃, where both meshes have the same count. The last column has each value with r²SCAN+rVV10's own gap, and so shows how much it hangs on the functional. Neither covers excitons, local fields or the lattice's motion.

|  | Finer mesh | Coarser mesh | Gap raised by its error bar | ± | With no shift |
| --- | --- | --- | --- | --- | --- |
| Mean electronic permittivity after the shift | 3.296 | 3.311 | 3.295 | 0.015 | 3.463 |
| Least principal permittivity | 3.239 | 3.240 | 3.238 | 0.002 | 3.401 |
| Greatest principal permittivity | 3.349 | 3.356 | 3.348 | 0.007 | 3.520 |
| Mean index at 589 nm | 1.8543 | 1.8589 | 1.8540 | 0.0046 | 1.9112 |
| Birefringence at 589 nm without local fields | 0.0306 | 0.0339 | 0.0306 | 0.0033 | 0.0312 |
| Abbe number | 30.0 | 29.6 | 30.0 | 0.3 | 23.9 |
| Energy at which absorption first reaches 1 per µm (eV) | 4.507 | 4.486 | 4.510 | 0.021 | 3.920 |
| Absorption 0.5 eV above the least direct gap (1/µm) | 2.59 | 2.67 | 2.59 | 0.08 | 2.24 |
| Absorption 1 eV above the least direct gap (1/µm) | 7.65 | 7.62 | 7.65 | 0.03 | 6.66 |
| Reflectance at 589 nm (%) | 8.96 | 9.03 | 8.95 | 0.07 | 9.80 |

The error bar of HSE06's gaps is the 0.0027 eV between its two meshes, and covers the mesh alone.

#### Limits

The shift rests on HSE06. Another hybrid can give another gap, which the error bars don't cover.

The exciton's radius is too small for the hydrogen model, so its binding is only a rough size.

Local fields differ between the axes, so they can change the birefringence by far more than its error bar here. A self-consistent response to a field includes them, and this spectrum doesn't.



Further known sources of error: the limited number of empty bands.

## Carrier masses, polarons and mobility of CaAlSClO (S2)

The bands are VASP's, in r²SCAN, with a Hubbard U where the polymorph has one.

The values are those of state S2, which stands for the polymorph.

### The bands

The cell, in Å, is the one relaxed in r²SCAN+rVV10, with 60 atoms. Tensors below are in its Cartesian frame, directions in square brackets are the nearest short multiples of its vectors, within 8°, and k-points are fractions of its reciprocal vectors.

```
    7.3821     0.0029     0.0009
   -2.4108    11.1074    -0.0010
   -2.1485    -2.3699    15.3386
```

The density was found in r²SCAN without spin–orbit coupling, in VASP, with plane waves to 500 eV on a 4×3×2 mesh. rVV10, which serves the forces, is left out.

VASP printed these iterations, with the energy, its change and the residuals:

```
       N       E                     dE             d eps       ncg     rms          rms(c)
DAV:   1    -0.619198103723E+03   -0.61920E+03   -0.13293E+01  9930   0.108E+01    0.715E+00
DAV:   2    -0.619181984774E+03    0.16119E-01   -0.71634E-01 11865   0.425E+00    0.508E+00
DAV:   3    -0.619159159221E+03    0.22826E-01   -0.24382E-01 11970   0.161E+00    0.231E+00
DAV:   4    -0.619159142063E+03    0.17158E-04   -0.53569E-02 11475   0.916E-01    0.621E-01
DAV:   5    -0.619158778625E+03    0.36344E-03   -0.39697E-03 11025   0.189E-01    0.222E-01
DAV:   6    -0.619158959759E+03   -0.18113E-03   -0.45523E-03 11100   0.206E-01    0.130E-01
DAV:   7    -0.619158818236E+03    0.14152E-03   -0.12201E-03  9030   0.127E-01    0.408E-02
DAV:   8    -0.619158790704E+03    0.27531E-04   -0.12672E-04  6690   0.403E-02    0.964E-03
DAV:   9    -0.619158794980E+03   -0.42757E-05   -0.39608E-05  6090   0.408E-02
   1 F= -.61915879E+03 E0= -.61915879E+03  d E =-.619001E-18
```

Transport needs the bands' slopes within a few kT of each edge, which a uniform mesh smooths over where a valley is narrow. So the levels were found on a 6×4×4 mesh, and its spacing was then halved, up to three times, wherever a band bends sharply near an edge. That gave 72 distinct k-points, 52 of them on the uniform mesh. 12 valence and 14 conduction bands come within 1.2 eV of the edges, and BoltzTraP2 fitted each by a Fourier series that reaches 113 Å in real space.

These are the levels in eV that VASP returned at those k-points, beginning with the nearest to either edge. V1 is the highest valence level and C1 the lowest conduction level.

| k | V3 | V2 | V1 | C1 | C2 | C3 |
| --- | --- | --- | --- | --- | --- | --- |
| (0, 0.5, 0) | 3.0500 | 3.2598 | 3.2872 | 7.2406 | 7.3367 | 7.3691 |
| (0, 0.5, 0.25) | 3.0501 | 3.2600 | 3.2872 | 7.2335 | 7.3243 | 7.3826 |
| (0, 0.5, 0.5) | 3.0503 | 3.2601 | 3.2872 | 7.2246 | 7.3206 | 7.3953 |
| (0, 0, 0) | 3.1007 | 3.2619 | 3.2778 | 6.8985 | 7.3657 | 7.3956 |
| (0, 0, 0.125) | 3.1007 | 3.2619 | 3.2777 | 6.9134 | 7.3617 | 7.3916 |
| (0, 0, 0.25) | 3.1007 | 3.2618 | 3.2775 | 6.9520 | 7.3530 | 7.3826 |
| (0, 0, 0.5) | 3.1008 | 3.2617 | 3.2773 | 7.0155 | 7.3420 | 7.3703 |
| (0, 0, 0.375) | 3.1008 | 3.2617 | 3.2773 | 6.9955 | 7.3452 | 7.3740 |
| (0, 0.125, 0.125) | 3.0918 | 3.2568 | 3.2728 | 6.9575 | 7.3446 | 7.3869 |
| (0, 0.125, 0.25) | 3.0919 | 3.2566 | 3.2728 | 6.9957 | 7.3325 | 7.3869 |
| (0, 0.125, 0) | 3.0919 | 3.2567 | 3.2727 | 6.9393 | 7.3473 | 7.3880 |
| (0, 0.125, −0.375) | 3.0923 | 3.2562 | 3.2726 | 7.0236 | 7.3132 | 7.3888 |
| (0, 0.125, −0.25) | 3.0922 | 3.2563 | 3.2726 | 6.9822 | 7.3225 | 7.3921 |
| (0, 0.125, −0.125) | 3.0920 | 3.2565 | 3.2726 | 6.9488 | 7.3366 | 7.3918 |
| (0, 0.25, 0.5) | 3.0710 | 3.2519 | 3.2713 | 7.1325 | 7.2741 | 7.3840 |
| (0, 0.25, −0.25) | 3.0708 | 3.2516 | 3.2713 | 7.0800 | 7.2838 | 7.3800 |
| (0, 0.25, 0) | 3.0705 | 3.2520 | 3.2712 | 7.0499 | 7.3085 | 7.3720 |
| (0, 0.25, 0.25) | 3.0708 | 3.2522 | 3.2712 | 7.0976 | 7.2939 | 7.3816 |
| (0.083, 0, 0) | 3.0796 | 3.2472 | 3.2661 | 6.9440 | 7.3780 | 7.3986 |
| (0.083, 0, 0.125) | 3.0797 | 3.2472 | 3.2661 | 6.9649 | 7.3751 | 7.3911 |
| (0.083, 0, 0.25) | 3.0796 | 3.2472 | 3.2660 | 7.0050 | 7.3609 | 7.3899 |
| (0.083, 0, −0.125) | 3.0796 | 3.2470 | 3.2660 | 6.9512 | 7.3681 | 7.4070 |
| (0.083, 0, −0.25) | 3.0795 | 3.2469 | 3.2658 | 6.9834 | 7.3557 | 7.4065 |
| (0.083, 0, −0.375) | 3.0794 | 3.2469 | 3.2656 | 7.0256 | 7.3466 | 7.4000 |
| (0.083, −0.125, −0.25) | 3.0774 | 3.2445 | 3.2647 | 7.0102 | 7.3581 | 7.3985 |
| (0.083, −0.125, −0.125) | 3.0777 | 3.2447 | 3.2647 | 6.9770 | 7.3632 | 7.4047 |
| (0.083, −0.125, 0) | 3.0779 | 3.2448 | 3.2646 | 6.9660 | 7.3632 | 7.4051 |
| (0.083, −0.125, −0.375) | 3.0774 | 3.2444 | 3.2646 | 7.0493 | 7.3516 | 7.3905 |
| (0.083, −0.125, 0.125) | 3.0781 | 3.2448 | 3.2644 | 6.9818 | 7.3569 | 7.3996 |
| (0.083, −0.125, 0.25) | 3.0780 | 3.2447 | 3.2643 | 7.0179 | 7.3489 | 7.3920 |
| (0.167, 0.5, 0) | 2.9810 | 3.2086 | 3.2417 | 7.2978 | 7.3469 | 7.4371 |
| (0.167, 0.5, −0.25) | 2.9811 | 3.2089 | 3.2417 | 7.2905 | 7.3704 | 7.4268 |
| (0.167, 0.5, 0.25) | 2.9808 | 3.2091 | 3.2413 | 7.2776 | 7.3573 | 7.4577 |
| (0.167, 0.5, 0.5) | 2.9810 | 3.2095 | 3.2413 | 7.2744 | 7.3741 | 7.4456 |
| (0.167, 0, 0) | 3.0161 | 3.2187 | 3.2408 | 7.0673 | 7.3984 | 7.4199 |
| (0.167, 0, 0.25) | 3.0159 | 3.2188 | 3.2406 | 7.1257 | 7.3704 | 7.4328 |
| (0.167, 0, −0.25) | 3.0159 | 3.2183 | 3.2406 | 7.0905 | 7.3776 | 7.4317 |
| (0.167, 0, 0.5) | 3.0156 | 3.2185 | 3.2404 | 7.1527 | 7.3594 | 7.4338 |
| (0.167, 0.25, −0.25) | 2.9850 | 3.2085 | 3.2400 | 7.2439 | 7.3276 | 7.3917 |
| (0.167, 0.25, 0) | 2.9848 | 3.2091 | 3.2397 | 7.2343 | 7.3401 | 7.3856 |
| (0.167, 0.25, 0.5) | 2.9847 | 3.2092 | 3.2397 | 7.2748 | 7.3053 | 7.4166 |
| (0.167, 0.25, 0.25) | 2.9845 | 3.2098 | 3.2394 | 7.2634 | 7.3156 | 7.4145 |
| (0.167, −0.25, 0.5) | 3.0081 | 3.2064 | 3.2325 | 7.2095 | 7.3622 | 7.4076 |
| (0.167, −0.25, −0.25) | 3.0083 | 3.2070 | 3.2322 | 7.1691 | 7.3646 | 7.4167 |
| (0.167, −0.25, 0.25) | 3.0085 | 3.2065 | 3.2321 | 7.1817 | 7.3572 | 7.4087 |
| (0.167, −0.25, 0) | 3.0087 | 3.2071 | 3.2318 | 7.1433 | 7.3630 | 7.4167 |
| (0.333, 0.25, −0.25) | 2.7571 | 3.1844 | 3.2084 | 7.3828 | 7.4241 | 7.5312 |
| (0.333, 0.25, 0.5) | 2.7576 | 3.1848 | 3.2082 | 7.3699 | 7.4344 | 7.5271 |
| (0.333, 0.25, 0) | 2.7562 | 3.1847 | 3.2080 | 7.3717 | 7.4237 | 7.5438 |
| (0.333, 0.25, 0.25) | 2.7568 | 3.1852 | 3.2078 | 7.3600 | 7.4332 | 7.5380 |
| (0.333, 0, −0.25) | 2.8169 | 3.1872 | 3.2017 | 7.3903 | 7.4275 | 7.4676 |
| (0.333, 0, 0) | 2.8173 | 3.1875 | 3.2016 | 7.3864 | 7.4211 | 7.4979 |
| (0.333, 0, 0.25) | 2.8184 | 3.1873 | 3.2016 | 7.3982 | 7.4122 | 7.5250 |
| (0.333, 0, 0.5) | 2.8180 | 3.1870 | 3.2016 | 7.4048 | 7.4108 | 7.4938 |
| (0.333, −0.25, 0.5) | 2.8049 | 3.1819 | 3.2015 | 7.3952 | 7.4376 | 7.4569 |
| (0.333, −0.25, 0.25) | 2.8046 | 3.1815 | 3.2014 | 7.3729 | 7.4494 | 7.4793 |
| (0.333, −0.25, 0) | 2.8042 | 3.1827 | 3.2006 | 7.3623 | 7.4357 | 7.4958 |
| (0.333, −0.25, −0.25) | 2.8045 | 3.1832 | 3.2006 | 7.3822 | 7.4201 | 7.4789 |
| (0.5, 0.25, −0.25) | 2.6813 | 3.1808 | 3.1994 | 7.4098 | 7.4694 | 7.5377 |
| (0.5, 0.25, 0.5) | 2.6803 | 3.1814 | 3.1992 | 7.4290 | 7.4534 | 7.5141 |
| (0.5, 0.25, 0) | 2.6813 | 3.1813 | 3.1989 | 7.3922 | 7.4786 | 7.5500 |
| (0.5, 0.25, 0.25) | 2.6804 | 3.1820 | 3.1987 | 7.4021 | 7.4701 | 7.5259 |
| (0.5, 0, 0) | 2.7538 | 3.1808 | 3.1904 | 7.4316 | 7.4859 | 7.5291 |
| (0.5, 0, 0.25) | 2.7529 | 3.1807 | 3.1904 | 7.4313 | 7.4748 | 7.5411 |
| (0.5, 0, 0.5) | 2.7518 | 3.1807 | 3.1903 | 7.4336 | 7.4630 | 7.5536 |
| (0.333, 0.5, 0) | 2.7832 | 3.1646 | 3.1844 | 7.3599 | 7.4337 | 7.5254 |
| (0.333, 0.5, −0.25) | 2.7838 | 3.1654 | 3.1843 | 7.3714 | 7.4395 | 7.5106 |
| (0.333, 0.5, 0.25) | 2.7832 | 3.1660 | 3.1834 | 7.3625 | 7.4234 | 7.5242 |
| (0.333, 0.5, 0.5) | 2.7837 | 3.1667 | 3.1833 | 7.3772 | 7.4246 | 7.5097 |
| (0.5, 0.5, 0) | 2.7185 | 3.1537 | 3.1654 | 7.3636 | 7.4913 | 7.5435 |
| (0.5, 0.5, 0.25) | 2.7200 | 3.1551 | 3.1647 | 7.3804 | 7.4706 | 7.5363 |
| (0.5, 0.5, 0.5) | 2.7213 | 3.1567 | 3.1637 | 7.4161 | 7.4316 | 7.5295 |

BoltzTraP2 returned 3.2871 eV for the valence band's top and 6.8985 eV for the conduction band's bottom. Their difference is a gap of 3.611 eV, against 3.549 eV in the run that relaxed the cell, which had rVV10 and other settings. A semilocal gap is too narrow, and a hybrid functional widens it by mixing in exact exchange. In separate runs in our DFT code, the dielectric-dependent hybrid of r²SCAN made this state's gap 2.013 eV wider than r²SCAN did, so for transport the two sides were moved that much further apart. That matters only for carriers that heat excites across it, and leaves the masses as they are.

A series can swing between its points, so 32 further k-points beside the edges were calculated and kept out of the fit:

| k | V1 calculated | V1 fitted | C1 calculated | C1 fitted |
| --- | --- | --- | --- | --- |
| (0.005, −0.018, −0.011) | 3.2777 | 3.2777 | 6.8994 | 6.8995 |
| (−0.026, −0.013, 0.028) | 3.2763 | 3.2763 | 6.9042 | 6.9045 |
| (−0.016, 0.048, −0.071) | 3.2767 | 3.2766 | 6.9095 | 6.9091 |
| (−0.068, 0.088, 0.057) | 3.2695 | 3.2695 | 6.9407 | 6.9403 |
| (0.005, −0.018, 0.239) | 3.2774 | 3.2774 | 6.9485 | 6.9483 |
| (−0.026, −0.013, 0.278) | 3.2759 | 3.2759 | 6.9630 | 6.9632 |
| (−0.016, 0.048, 0.179) | 3.2767 | 3.2766 | 6.9347 | 6.9347 |
| (−0.068, 0.088, 0.307) | 3.2694 | 3.2694 | 7.0047 | 7.0044 |
| (0.005, −0.018, 0.489) | 3.2771 | 3.2772 | 7.0160 | 7.0159 |
| (−0.026, −0.013, −0.472) | 3.2758 | 3.2759 | 7.0199 | 7.0194 |
| (−0.016, 0.048, 0.429) | 3.2764 | 3.2764 | 7.0142 | 7.0140 |
| (−0.068, 0.088, −0.443) | 3.2691 | 3.2685 | 7.0459 | 7.0442 |
| (0.005, 0.232, −0.011) | 3.2706 | 3.2707 | 7.0323 | 7.0329 |
| (−0.026, 0.237, 0.028) | 3.2690 | 3.2696 | 7.0326 | 7.0319 |
| (−0.016, 0.298, −0.071) | 3.2730 | 3.2730 | 7.1000 | 7.0963 |
| (−0.068, 0.338, 0.057) | 3.2654 | 3.2666 | 7.1521 | 7.1446 |
| (0.005, 0.482, −0.011) | 3.2871 | 3.2870 | 7.2405 | 7.2395 |
| (−0.026, 0.487, 0.028) | 3.2855 | 3.2854 | 7.2419 | 7.2403 |
| (−0.016, −0.452, −0.071) | 3.2860 | 3.2856 | 7.2366 | 7.2350 |
| (−0.068, −0.412, 0.057) | 3.2778 | 3.2761 | 7.2447 | 7.2374 |
| (0.005, 0.482, 0.239) | 3.2870 | 3.2870 | 7.2327 | 7.2346 |
| (−0.026, 0.487, 0.278) | 3.2855 | 3.2854 | 7.2328 | 7.2340 |
| (−0.016, −0.452, 0.179) | 3.2860 | 3.2857 | 7.2404 | 7.2281 |
| (−0.068, −0.412, 0.307) | 3.2777 | 3.2761 | 7.2460 | 7.2333 |
| (0.005, 0.482, 0.489) | 3.2870 | 3.2870 | 7.2247 | 7.2246 |
| (−0.026, 0.487, −0.472) | 3.2855 | 3.2854 | 7.2261 | 7.2250 |
| (−0.016, −0.452, 0.429) | 3.2860 | 3.2857 | 7.2282 | 7.2231 |
| (−0.068, −0.412, −0.443) | 3.2776 | 3.2759 | 7.2334 | 7.2392 |
| (0.171, −0.018, −0.011) | 3.2405 | 3.2395 | 7.0713 | 7.0718 |
| (0.14, −0.013, 0.028) | 3.2500 | 3.2494 | 7.0225 | 7.0209 |
| (0.15, 0.048, −0.071) | 3.2424 | 3.2447 | 7.0520 | 7.0535 |
| (0.099, 0.088, 0.057) | 3.2564 | 3.2586 | 7.0028 | 7.0058 |

Over all the bands, weighted by how near each level is to its edge, the root mean square miss is 1.3 meV. The series doesn't overshoot the calculated edges.

### Valleys and band edges

A valley is a minimum of a band's distance from the gap. Minima with a barrier of under 15 meV between them count as one valley, which is placed at a point of symmetry if it holds one, and its depth is that of its lowest point. These lie within 0.3 eV of their edge. Copies are those that symmetry makes, less any that are joined in that way, and more copies or bands hold more carriers at the same energy.

| Carriers | k | Depth (eV) | Copies | Bands |
| --- | --- | --- | --- | --- |
| holes | (0, 0.5, 0) | 0.000 | 1 | 1 |
| holes | (0, 0, 0) | 0.025 | 1 | 1 |
| holes | (0, 0, 0.5) | 0.186 | 1 | 1 |
| holes | (0, 0, 0) | 0.218 | 1 | 1 |
| holes | (0, 0.5, 0.5) | 0.289 | 1 | 1 |
| electrons | (0, 0, 0) | 0.000 | 1 | 1 |

The highest valence band is 0.12 eV wide among the calculated points, and the lowest conduction band 0.54 eV.

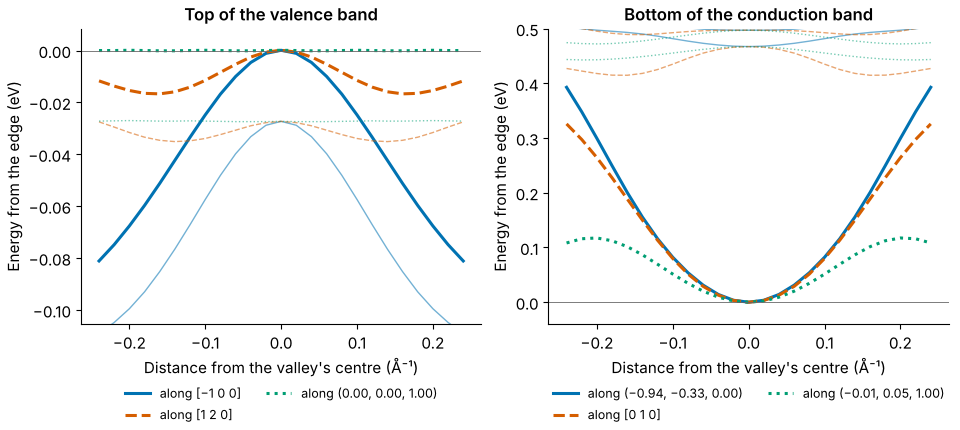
The interpolated bands of CaAlSClO (S2) near each edge, in r²SCAN, along the three principal axes of that side's conductivity. Thick lines are the band at the edge, and thin ones any of the next three that come into view. The two panels have their own scales.

The band at the holes' edge, in eV from that edge, through k = (0, 0.5, 0):

| Distance (Å⁻¹) | Along [−1 0 0] | Along [1 2 0] | Along (0.00, 0.00, 1.00) |
| --- | --- | --- | --- |
| −0.24 | −0.0811 | −0.0117 | 0.0000 |
| −0.22 | −0.0748 | −0.0137 | 0.0000 |
| −0.20 | −0.0676 | −0.0154 | 0.0001 |
| −0.18 | −0.0597 | −0.0165 | 0.0000 |
| −0.16 | −0.0512 | −0.0167 | −0.0001 |
| −0.14 | −0.0423 | −0.0159 | −0.0001 |
| −0.12 | −0.0334 | −0.0141 | 0.0000 |
| −0.10 | −0.0248 | −0.0115 | 0.0001 |
| −0.08 | −0.0168 | −0.0084 | 0.0000 |
| −0.06 | −0.0100 | −0.0053 | −0.0001 |
| −0.04 | −0.0046 | −0.0025 | −0.0001 |
| −0.02 | −0.0011 | −0.0006 | 0.0000 |
| 0.00 | 0.0001 | 0.0001 | 0.0001 |
| 0.02 | −0.0011 | −0.0006 | 0.0000 |
| 0.04 | −0.0046 | −0.0025 | −0.0001 |
| 0.06 | −0.0100 | −0.0053 | −0.0001 |
| 0.08 | −0.0168 | −0.0084 | 0.0000 |
| 0.10 | −0.0248 | −0.0115 | 0.0001 |
| 0.12 | −0.0334 | −0.0141 | 0.0000 |
| 0.14 | −0.0423 | −0.0159 | −0.0001 |
| 0.16 | −0.0512 | −0.0167 | −0.0001 |
| 0.18 | −0.0597 | −0.0165 | 0.0000 |
| 0.20 | −0.0676 | −0.0154 | 0.0001 |
| 0.22 | −0.0748 | −0.0137 | 0.0000 |
| 0.24 | −0.0811 | −0.0117 | 0.0000 |

Its rise is its mean move away from the gap at ±0.04 Å⁻¹, and a parabola has m/mₑ = 3.81 eV Å² × k² over that rise. These masses are the fitted series' at this one point, and the next section's average over all the warm carriers.

| Along | Rise (meV) | Mass (mₑ) |
| --- | --- | --- |
| [−1 0 0] | 4.70 | 1.3 |
| [1 2 0] | 2.60 | 2.3 |
| (0.00, 0.00, 1.00) | 0.20 | flat |

The band at the electrons' edge, in eV from that edge, through k = (0, 0, 0):

| Distance (Å⁻¹) | Along (−0.94, −0.33, 0.00) | Along [0 1 0] | Along (−0.01, 0.05, 1.00) |
| --- | --- | --- | --- |
| −0.24 | 0.3928 | 0.3259 | 0.1083 |
| −0.22 | 0.3480 | 0.2974 | 0.1160 |
| −0.20 | 0.2994 | 0.2642 | 0.1174 |
| −0.18 | 0.2494 | 0.2274 | 0.1123 |
| −0.16 | 0.2006 | 0.1887 | 0.1015 |
| −0.14 | 0.1556 | 0.1500 | 0.0866 |
| −0.12 | 0.1159 | 0.1132 | 0.0693 |
| −0.10 | 0.0821 | 0.0799 | 0.0514 |
| −0.08 | 0.0539 | 0.0515 | 0.0346 |
| −0.06 | 0.0312 | 0.0290 | 0.0202 |
| −0.04 | 0.0142 | 0.0129 | 0.0092 |
| −0.02 | 0.0036 | 0.0032 | 0.0023 |
| 0.00 | 0.0000 | 0.0000 | 0.0000 |
| 0.02 | 0.0036 | 0.0032 | 0.0023 |
| 0.04 | 0.0142 | 0.0129 | 0.0092 |
| 0.06 | 0.0312 | 0.0290 | 0.0202 |
| 0.08 | 0.0539 | 0.0515 | 0.0346 |
| 0.10 | 0.0821 | 0.0799 | 0.0514 |
| 0.12 | 0.1159 | 0.1132 | 0.0693 |
| 0.14 | 0.1556 | 0.1500 | 0.0866 |
| 0.16 | 0.2006 | 0.1887 | 0.1015 |
| 0.18 | 0.2494 | 0.2274 | 0.1123 |
| 0.20 | 0.2994 | 0.2642 | 0.1174 |
| 0.22 | 0.3480 | 0.2974 | 0.1160 |
| 0.24 | 0.3928 | 0.3259 | 0.1083 |

Its rises and masses are found in the same way.

| Along | Rise (meV) | Mass (mₑ) |
| --- | --- | --- |
| (−0.94, −0.33, 0.00) | 14.20 | 0.43 |
| [0 1 0] | 12.90 | 0.47 |
| (−0.01, 0.05, 1.00) | 9.20 | 0.66 |

### Effective masses

The mass that counts for conduction averages over every valley and band that the carriers occupy. With one time τ between collisions, σ = ne²τ/m, so the calculated σ/τ and n give the tensor 1/m without any knowledge of τ.

For holes at 300 K, BoltzTraP2 returned these densities and conductivities, with σ/τ in 10¹⁶ S/(m s):

| Fermi level into the band (eV) | Holes per cm³ | xx | xy | xz | yy | yz | zz |
| --- | --- | --- | --- | --- | --- | --- | --- |
| −0.270 | 1.16×10¹⁶ | 0.0118 | 0.0001 | 0.0000 | 0.0012 | 0.0000 | 0.0000 |
| −0.250 | 2.51×10¹⁶ | 0.0255 | 0.0002 | 0.0000 | 0.0026 | 0.0000 | 0.0000 |
| −0.230 | 5.43×10¹⁶ | 0.0553 | 0.0004 | 0.0000 | 0.0057 | 0.0000 | 0.0000 |
| −0.210 | 1.18×10¹⁷ | 0.1200 | 0.0009 | 0.0000 | 0.0124 | 0.0000 | 0.0000 |
| −0.190 | 2.55×10¹⁷ | 0.2600 | 0.0020 | 0.0000 | 0.0270 | 0.0000 | 0.0000 |
| −0.170 | 5.53×10¹⁷ | 0.5635 | 0.0044 | 0.0001 | 0.0584 | 0.0000 | 0.0001 |
| −0.150 | 1.20×10¹⁸ | 1.2205 | 0.0095 | 0.0001 | 0.1264 | −0.0001 | 0.0002 |
| −0.130 | 2.59×10¹⁸ | 2.6406 | 0.0205 | 0.0003 | 0.2733 | −0.0002 | 0.0004 |
| −0.110 | 5.60×10¹⁸ | 5.7005 | 0.0441 | 0.0006 | 0.5889 | −0.0005 | 0.0010 |
| −0.090 | 1.21×10¹⁹ | 12.2487 | 0.0945 | 0.0013 | 1.2608 | −0.0010 | 0.0021 |
| −0.070 | 2.58×10¹⁹ | 26.0585 | 0.1996 | 0.0027 | 2.6619 | −0.0022 | 0.0044 |
| −0.050 | 5.46×10¹⁹ | 54.3148 | 0.4096 | 0.0057 | 5.4661 | −0.0045 | 0.0092 |

Between those rows, the 1.0×10¹⁷ holes per cm³ of a net doping of 10¹⁷ have this σ/τ, in the same unit:

```
    0.101930     0.000792     0.000011
    0.000792     0.010565    -0.000009
    0.000011    -0.000009     0.000017
```

Dividing by ne²/mₑ = 0.2818, also in that unit, gives 1/m in 1/mₑ:

```
    0.36172     0.00281     0.00004
    0.00281     0.03749    -0.00003
    0.00004    -0.00003     0.00006
```

Its principal masses are 2.8 along [1 0 0], 27 along [1 2 0] and over 30 along (0.00, 0.00, 1.00). The conductivity mass of grains side by side is their harmonic mean, 7.51 mₑ. The Fermi level lies 0.214 eV from the edge, inside the gap, where one parabolic band of free electrons would hold 6.32×10¹⁵ per cm³. The density-of-states mass is therefore (1.00×10¹⁷/6.32×10¹⁵)^(2/3) = 6.30 mₑ.

With four different tenths of the k-points left out of the fit, though never the two at the edges, the conductivity mass is 7.558, 7.550, 7.516 and 7.541. Its largest change, 0.044 mₑ, is taken as the error from the sampling.

For electrons at 300 K, BoltzTraP2 returned these densities and conductivities, with σ/τ in 10¹⁶ S/(m s):

| Fermi level into the band (eV) | Electrons per cm³ | xx | xy | xz | yy | yz | zz |
| --- | --- | --- | --- | --- | --- | --- | --- |
| −0.170 | 1.40×10¹⁶ | 0.0845 | 0.0016 | 0.0005 | 0.0804 | −0.0017 | 0.0448 |
| −0.150 | 3.03×10¹⁶ | 0.1830 | 0.0035 | 0.0011 | 0.1743 | −0.0038 | 0.0971 |
| −0.130 | 6.56×10¹⁶ | 0.3963 | 0.0077 | 0.0024 | 0.3773 | −0.0082 | 0.2102 |
| −0.110 | 1.42×10¹⁷ | 0.8568 | 0.0166 | 0.0051 | 0.8158 | −0.0177 | 0.4542 |
| −0.090 | 3.06×10¹⁷ | 1.8469 | 0.0357 | 0.0111 | 1.7585 | −0.0382 | 0.9782 |
| −0.070 | 6.56×10¹⁷ | 3.9556 | 0.0761 | 0.0237 | 3.7665 | −0.0819 | 2.0911 |
| −0.050 | 1.39×10¹⁸ | 8.3624 | 0.1600 | 0.0505 | 7.9635 | −0.1738 | 4.4032 |
| −0.030 | 2.87×10¹⁸ | 17.2402 | 0.3259 | 0.1051 | 16.4209 | −0.3604 | 9.0045 |
| −0.010 | 5.67×10¹⁸ | 34.0239 | 0.6294 | 0.2107 | 32.4135 | −0.7183 | 17.4930 |
| +0.010 | 1.06×10¹⁹ | 62.9318 | 1.1265 | 0.3965 | 59.9488 | −1.3449 | 31.4534 |
| +0.030 | 1.82×10¹⁹ | 107.5480 | 1.8501 | 0.6821 | 102.3390 | −2.3189 | 51.3110 |
| +0.050 | 2.90×10¹⁹ | 169.6930 | 2.8214 | 1.0526 | 160.9610 | −3.6413 | 75.4726 |
| +0.070 | 4.32×10¹⁹ | 249.6280 | 4.1031 | 1.4460 | 235.3030 | −5.1956 | 100.5800 |
| +0.090 | 6.08×10¹⁹ | 346.7160 | 5.8346 | 1.7649 | 323.5650 | −6.7572 | 122.5610 |
| +0.110 | 8.19×10¹⁹ | 459.4170 | 8.2068 | 1.9104 | 422.6900 | −8.0483 | 138.0190 |

Between those rows, the 1.0×10¹⁷ electrons per cm³ of a net doping of 10¹⁷ have this σ/τ, in the same unit:

```
    0.6037     0.0117     0.0036
    0.0117     0.5748    -0.0125
    0.0036    -0.0125     0.3201
```

Dividing by ne²/mₑ = 0.2818, also in that unit, gives 1/m in 1/mₑ:

```
    2.142     0.041     0.013
    0.041     2.040    -0.044
    0.013    -0.044     1.136
```

Its principal masses are 0.46 along (0.94, 0.33, 0.00), 0.49 along [0 1 0] and 0.88 along (−0.01, 0.05, 1.00). The conductivity mass of grains side by side is their harmonic mean, 0.564 mₑ. The Fermi level lies 0.119 eV from the edge, inside the gap, where one parabolic band of free electrons would hold 2.50×10¹⁷ per cm³. The density-of-states mass is therefore (1.00×10¹⁷/2.50×10¹⁷)^(2/3) = 0.543 mₑ.

With four different tenths of the k-points left out of the fit, though never the two at the edges, the conductivity mass is 0.5570, 0.5630, 0.5615 and 0.5595. Its largest change, 0.0070 mₑ, is taken as the error from the sampling. BoltzTraP2's four fits and sums, for both carriers, took 10 s on 4 CPUs (AMD EPYC).

Hotter carriers reach further from the edge, where a band is no longer a parabola and other valleys begin:

| Carriers | T (K) | Lightest | Middle | Heaviest | Conductivity mass | Density-of-states mass |
| --- | --- | --- | --- | --- | --- | --- |
| holes | 300 | 2.76 | 26.7 | over 30 | 7.51 | 6.30 |
| holes | 600 | 5.08 | over 30 | over 30 | 13.7 | 5.58 |
| holes | 900 | 6.09 | over 30 | over 30 | 16.4 | 4.86 |
| electrons | 300 | 0.464 | 0.493 | 0.882 | 0.564 | 0.543 |
| electrons | 600 | 0.511 | 0.573 | 1.44 | 0.682 | 0.589 |
| electrons | 900 | 0.629 | 0.779 | 2.46 | 0.915 | 0.660 |

### Polarons

A carrier in a polar crystal polarises the ions round it, and drags that cloud along. The coupling comes from the gap between the electronic permittivity ε∞ and the static one ε₀, which were calculated with the infrared response:

```
    3.252    -0.019     0.008
   -0.019     3.198    -0.002
    0.008    -0.002     3.131
```

```
    7.766    -0.223     0.207
   -0.223     7.310    -0.595
    0.207    -0.595     7.024
```

For long waves along x, y and z the longitudinal modes are the zeros of ε(ω), and each contributes a part of 1/ε∞ − 1/ε₀, here divided by three for the mean over the directions. The strongest are:

| Wave along | Energy (meV) | Frequency (THz) | Part of 1/ε∞ − 1/ε₀ |
| --- | --- | --- | --- |
| z | 37.9 | 9.16 | 0.0173 |
| z | 102.9 | 24.89 | 0.0097 |
| y | 90.5 | 21.88 | 0.0087 |
| x | 43.9 | 10.61 | 0.0072 |
| x | 89.4 | 21.63 | 0.0065 |
| x | 41.4 | 10.01 | 0.0047 |
| y | 34.8 | 8.41 | 0.0040 |
| x | 38.0 | 9.19 | 0.0038 |
| y | 43.4 | 10.50 | 0.0033 |
| z | 58.8 | 14.22 | 0.0031 |
| x | 38.8 | 9.38 | 0.0031 |
| y | 38.9 | 9.40 | 0.0028 |
| y | 36.3 | 8.79 | 0.0027 |
| z | 38.5 | 9.32 | 0.0026 |
| x | 34.8 | 8.42 | 0.0026 |
| y | 34.0 | 8.22 | 0.0022 |
| x | 96.3 | 23.29 | 0.0020 |
| y | 37.3 | 9.03 | 0.0020 |
| y | 82.4 | 19.92 | 0.0020 |
| x | 91.2 | 22.06 | 0.0017 |
| y | 10.4 | 2.52 | 0.0015 |
| x | 36.6 | 8.85 | 0.0014 |
| y | 40.7 | 9.85 | 0.0014 |
| x | 5.1 | 1.24 | 0.0013 |
| y | 26.3 | 6.35 | 0.0012 |
| y | 42.4 | 10.26 | 0.0012 |
| x | 9.6 | 2.32 | 0.0011 |
| x | 40.9 | 9.88 | 0.0011 |
| z | 70.6 | 17.08 | 0.0011 |
| y | 33.2 | 8.03 | 0.0011 |

All of them add up to 0.1772. They are replaced by the one phonon that a slow carrier would absorb as often, which is 34.3 meV at 300 K.

For holes, with their conductivity mass at 300 K, Fröhlich's coupling is α = (1/ε∞ − 1/ε₀) √(m Ry/ħω) = 0.1772 × √(7.51 × 13.606/0.0343) = 9.68. Feynman's model ties the carrier by a spring to a second particle that stands for the cloud, and chooses its two frequencies v and w, in units of ω, to make the energy least. At 0 K they are 11.60 and 1.23, which binds the polaron by 440 meV. At 300 K the free energy is least for 15.90 and 2.32. The length √(ħ/mω) is 5.4 Å, so the radius is 5.4 × √(3v/(2(v² − w²))) = 1.7 Å. That is under 5 Å, no more than a few bonds, so the continuum fails: its binding isn't to be believed, and its mass and mobility aren't given. Such a carrier is likely to trap itself on one site and move by hopping.

For electrons, with their conductivity mass at 300 K, Fröhlich's coupling is α = (1/ε∞ − 1/ε₀) √(m Ry/ħω) = 0.1772 × √(0.564 × 13.606/0.0343) = 2.65. Feynman's model ties the carrier by a spring to a second particle that stands for the cloud, and chooses its two frequencies v and w, in units of ω, to make the energy least. At 0 K they are 3.35 and 2.62, which binds the polaron by 94.4 meV. At 300 K the free energy is least for 6.41 and 4.59. The length √(ħ/mω) is 19.9 Å, so the radius is 19.9 × √(3v/(2(v² − w²))) = 14 Å. That spans many atoms, so the continuum applies. The mass rises by a factor of about (v/w)² = 1.95, and Hellwarth and Biaggio's formula gives a mobility of 14 cm²/(V s).

| Carriers | T (K) | Phonon (meV) | α | v | w | Radius (Å) | Mobility (cm²/(V s)) |
| --- | --- | --- | --- | --- | --- | --- | --- |
| holes | 300 | 34.3 | 9.68 | 15.90 | 2.32 | 1.7 | none |
| holes | 600 | 35.8 | 9.47 | 19.42 | 5.43 | 1.5 | none |
| holes | 900 | 36.0 | 9.45 | 24.15 | 9.23 | 1.4 | none |
| electrons | 300 | 34.3 | 2.65 | 6.41 | 4.59 | 14 | 14 |
| electrons | 600 | 35.8 | 2.59 | 11.00 | 8.64 | 12 | 9.1 |
| electrons | 900 | 36.0 | 2.59 | 15.81 | 13.00 | 10 | 7.6 |

The model takes one round, parabolic band, with its mass at 300 K in every row, and one phonon, and leaves out the short-range pull of the lattice, which can trap a carrier even where the radius is large. Unlike the Boltzmann solver below, it allows for a collision that only deflects a carrier slightly, and doesn't follow hot carriers into other parts of the bands.

### Deformation potentials

A sound wave scatters a carrier by moving its level. So the cell was stretched and sheared by 1% in each of the six ways, which takes 6 distinct runs, and every level was followed on a 3×3×3 mesh, without spin–orbit coupling. The atoms shift with each strain, as they would in a sound wave, by the linear response of the potential PET-MAD, at most 0.181 Å here. Without rVV10 the cell isn't quite at rest, so a strain can lower the energy. A periodic cell has no vacuum to measure from, so levels are measured from the mean electrostatic potential at the atoms' cores. The table has the highest valence and lowest conduction levels on that mesh.

For the unstrained cell VASP printed:

```
       N       E                     dE             d eps       ncg     rms          rms(c)
DAV:   1    -0.619196603044E+03   -0.61920E+03   -0.13287E+01  9900   0.108E+01    0.715E+00
DAV:   2    -0.619181189046E+03    0.15414E-01   -0.71945E-01 11880   0.424E+00    0.509E+00
DAV:   3    -0.619158382560E+03    0.22806E-01   -0.24521E-01 12180   0.161E+00    0.230E+00
DAV:   4    -0.619158233992E+03    0.14857E-03   -0.54783E-02 11370   0.922E-01    0.630E-01
DAV:   5    -0.619157851081E+03    0.38291E-03   -0.42150E-03 11145   0.194E-01    0.223E-01
DAV:   6    -0.619158015674E+03   -0.16459E-03   -0.45855E-03 11100   0.209E-01    0.129E-01
DAV:   7    -0.619157884923E+03    0.13075E-03   -0.11572E-03  9105   0.124E-01    0.436E-02
DAV:   8    -0.619157857219E+03    0.27704E-04   -0.11963E-04  6555   0.392E-02    0.104E-02
DAV:   9    -0.619157861683E+03   -0.44640E-05   -0.39892E-05  6090   0.415E-02
   1 F= -.61915786E+03 E0= -.61915786E+03  d E =-.330251E-15
```

Its potentials at the cores, in eV, are O −121.2654, O −121.5879, O −121.2282, O −121.5260, O −121.3829, O −121.5340, O −121.6317, O −121.4033, O −121.6923, O −121.4198, O −121.5374, O −121.5991, Al −79.5601, Al −79.6088, Al −79.5092, Al −79.5006, Al −79.2580, Al −79.4281, Al −79.5251, Al −79.6022, Al −79.4481, Al −79.2050, Al −79.5249, Al −79.4669, S −139.4031, S −139.3661, S −139.0836, S −139.1108, S −139.2457, S −138.8595, S −139.2354, S −139.4066, S −138.8708, S −139.2845, S −139.4102, S −139.2362, Cl −149.7370, Cl −149.5656, Cl −149.6822, Cl −150.0024, Cl −149.5600, Cl −150.0316, Cl −149.5787, Cl −149.4196, Cl −149.4259, Cl −149.5932, Cl −149.9464, Cl −149.9217, Ca −99.9515, Ca −99.5681, Ca −100.1707, Ca −100.1354, Ca −99.4627, Ca −99.6916, Ca −99.8024, Ca −99.9612, Ca −99.7288, Ca −99.5097, Ca −99.6363 and Ca −99.8584. A shift in the table is the change in a level less the change in their mean.

| Strain | Energy change (meV) | Core potential (eV) | Valence top (eV) | Conduction bottom (eV) | Top's shift (meV) | Bottom's shift (meV) |
| --- | --- | --- | --- | --- | --- | --- |
| none | 0.0 | −117.9316 | 3.2780 | 6.8985 | 0.0 | 0.0 |
| +xx | −7.4 | −118.0294 | 3.1873 | 6.7595 | +7.1 | −41.2 |
| +yy | −14.4 | −118.0278 | 3.1989 | 6.7604 | +17.0 | −42.0 |
| +zz | 8.3 | −118.0267 | 3.1766 | 6.7931 | −6.3 | −10.3 |
| +yz | 6.2 | −117.9299 | 3.2844 | 6.9003 | +4.6 | 0.0 |
| +xz | 5.9 | −117.9323 | 3.2790 | 6.8963 | +1.7 | −1.5 |
| +xy | 11.5 | −117.9341 | 3.2791 | 6.9023 | +3.5 | +6.2 |

A deformation potential is the size of a level's shift over the strain. AMSET takes each level's own. To sum them up, each level counts by exp(−ΔE/30 meV), where ΔE is its distance from the edge. These levels have 81% of the weight at the holes' edge, with their potentials in eV:

| Level | k | ΔE (meV) | Weight | xx | yy | zz | yz | xz | xy |
| --- | --- | --- | --- | --- | --- | --- | --- | --- | --- |
| V1 | (0, 0, 0) | 0 | 0.065 | 0.71 | 1.22 | 0.63 | 0.46 | 0.05 | 0.35 |
| V1 | (0, 0, 0.333) | 0 | 0.064 | 0.70 | 1.23 | 0.64 | 0.45 | 0.05 | 0.35 |
| V1 | (0, 0, −0.333) | 0 | 0.064 | 0.70 | 1.23 | 0.64 | 0.45 | 0.05 | 0.35 |
| V1 | (0, 0.333, −0.333) | 1 | 0.064 | 0.11 | 1.75 | 0.67 | 0.43 | 0.23 | 0.10 |
| V1 | (0, −0.333, 0.333) | 1 | 0.064 | 0.11 | 1.75 | 0.67 | 0.43 | 0.23 | 0.10 |
| V1 | (0, 0.333, 0) | 1 | 0.064 | 0.11 | 1.77 | 0.65 | 0.43 | 0.24 | 0.11 |
| V1 | (0, 0.333, 0.333) | 1 | 0.064 | 0.15 | 1.77 | 0.67 | 0.43 | 0.24 | 0.10 |
| V1 | (0, −0.333, 0) | 1 | 0.064 | 0.11 | 1.77 | 0.65 | 0.43 | 0.24 | 0.11 |
| V1 | (0, −0.333, −0.333) | 1 | 0.064 | 0.15 | 1.77 | 0.67 | 0.43 | 0.24 | 0.10 |
| V2 | (0, 0, 0) | 16 | 0.038 | 1.43 | 0.30 | 0.65 | 0.59 | 0.35 | 0.52 |
| V2 | (0, 0, 0.333) | 16 | 0.038 | 1.44 | 0.30 | 0.65 | 0.60 | 0.35 | 0.52 |
| V2 | (0, 0, −0.333) | 16 | 0.038 | 1.44 | 0.30 | 0.65 | 0.60 | 0.35 | 0.52 |
| V2 | (0, 0.333, 0.333) | 23 | 0.030 | 0.67 | 0.63 | 0.76 | 0.59 | 0.11 | 0.26 |
| V2 | (0, −0.333, −0.333) | 23 | 0.030 | 0.67 | 0.63 | 0.76 | 0.59 | 0.11 | 0.26 |
| V2 | (0, 0.333, 0) | 24 | 0.030 | 0.62 | 0.65 | 0.76 | 0.59 | 0.11 | 0.25 |
| V2 | (0, 0.333, −0.333) | 24 | 0.030 | 0.59 | 0.66 | 0.77 | 0.58 | 0.11 | 0.25 |

The mean over all the levels is:

```
    0.68     0.23     0.19
    0.23     1.31     0.47
    0.19     0.47     0.74
```

These levels have 100% of the weight at the electrons' edge, with their potentials in eV:

| Level | k | ΔE (meV) | Weight | xx | yy | zz | yz | xz | xy |
| --- | --- | --- | --- | --- | --- | --- | --- | --- | --- |
| C1 | (0, 0, 0) | 0 | 0.890 | 4.12 | 4.20 | 1.03 | 0.00 | 0.15 | 0.62 |
| C1 | (0, 0, 0.333) | 84 | 0.055 | 4.71 | 4.70 | 1.41 | 0.07 | 0.11 | 0.60 |
| C1 | (0, 0, −0.333) | 84 | 0.055 | 4.71 | 4.70 | 1.41 | 0.07 | 0.11 | 0.60 |

The mean over all the levels is:

```
    4.19     0.62     0.15
    0.62     4.25     0.01
    0.15     0.01     1.07
```

### Mobility from the Boltzmann equation

AMSET 0.6.0 sums each state's rate of scattering into all the others, weighted by the overlaps of their orbitals (from the strained runs' mesh, without spin–orbit coupling), and then solves the Boltzmann equation with each state's own time. It counts polar optical phonons, from the permittivities and the one effective phonon above; sound waves, from the deformation potentials and the elastic constants; their piezoelectric fields; and ionised dopants, screened by the carriers. The carriers aren't allowed to screen the phonons' fields. To shorten its table of energies, AMSET is given a gap of 25 kT at most, which shows in the Fermi levels that it prints and lets heat excite too many carriers. That can spoil the conductivity and the Seebeck coefficient of the lightest doping, of which only the mobility is used. The elastic constants from the calculation of the elasticity, in GPa, were:

```
   96.4    23.7    15.6     1.7    -2.6    -3.0
   23.7    91.7    19.6     1.9     1.7     0.6
   15.6    19.6    53.0     0.3     0.0     1.6
    1.7     1.9     0.3    13.6    -0.6    -0.1
   -2.6     1.7     0.0    -0.6    11.3     1.4
   -3.0     0.6     1.6    -0.1     1.4    28.8
```

The piezoelectric constants from the calculation of the infrared response, in C/m², with rows for x, y and z and columns for the strains xx, yy, zz, yz, xz and xy, were:

```
   -0.189     0.068    -0.033     0.006    -0.003    -0.032
   -0.047     0.164     0.042     0.002     0.005     0.063
    0.035    -0.037    -0.015     0.039    -0.056    -0.009
```

For electrons at 300 K the rates were summed on a 23×15×11 mesh. Its first doping is so light that it stands for the pure crystal, and a negative one means electrons. AMSET printed:

```
DOS parameters:
  ├── emin: -0.12 eV
  ├── emax: 1.38 eV
  ├── dos weight: 2
  └── n points: 348
Generating tetrahedral DOS:
  └── time: 0.2535 s
Intrinsic DOS Fermi level: 0.3231 eV
Calculated Fermi levels:
  conc [cm⁻³]    temp [K]    E_fermi [eV]
-------------  ----------  --------------
    -1.00e+15         300          0.4132
    -3.00e+17         300          0.5601
    -1.00e+18         300          0.5918
    -3.00e+18         300          0.6218
    -1.00e+19         300          0.6586
    -3.00e+19         300          0.7016
    -1.00e+20         300          0.7742
    -3.00e+20         300          0.8959
Calculated Fermi–Dirac cut-offs:
  ├── min: 0.618 eV
  └── max: 1.135 eV
Scattering mechanisms to be calculated: ADP, IMP, PIE, POP
Initializing deformation potential interpolator
Inverse screening length (β) and impurity concentration (Nᵢᵢ):
  conc [cm⁻³]    temp [K]    β² [a₀⁻²]    Nᵢᵢ [cm⁻³]
-------------  ----------  -----------  ------------
    -1.00e+15         300     2.83e-07      1.00e+15
    -3.00e+17         300     7.91e-05      3.00e+17
    -1.00e+18         300     2.58e-04      1.00e+18
    -3.00e+18         300     7.29e-04      3.00e+18
    -1.00e+19         300     2.04e-03      1.00e+19
    -3.00e+19         300     4.44e-03      3.00e+19
    -1.00e+20         300     8.71e-03      1.00e+20
    -3.00e+20         300     1.45e-02      3.00e+20
Initializing POP scattering
  ├── average N_po: 0.3612
  ├── ω_po: 52.11 2π THz
  └── ħω: 0.0343 eV
Forking 16 processes to calculate scattering
  └── time: 0.6988 s
Scattering information:
  └── # ir k-points: 1898
Calculating rates for spin-up band 1
  ├── # k-points within Fermi–Dirac cut-offs: 0
  └── time: 0.0012 s
Calculating rates for spin-up band 2
  ├── # k-points within Fermi–Dirac cut-offs: 3763
  └── time: 821.7087 s
Calculating rates for spin-up band 3
  ├── # k-points within Fermi–Dirac cut-offs: 2725
  └── time: 769.2002 s
Calculating rates for spin-up band 4
  ├── # k-points within Fermi–Dirac cut-offs: 1517
  └── time: 488.8939 s
Calculating rates for spin-up band 5
  ├── # k-points within Fermi–Dirac cut-offs: 86
  └── time: 31.6165 s
Calculating rates for spin-up band 6
  ├── # k-points within Fermi–Dirac cut-offs: 0
  └── time: 0.0007 s
Calculating rates for spin-up band 7
  ├── # k-points within Fermi–Dirac cut-offs: 0
  └── time: 0.0005 s
Interpolating missing scattering rates
  └── time: 0.0553 s
Filling scattering rates [s⁻¹] outside FD cutoffs with:
  conc [cm⁻³]    temp [K]       ADP       IMP       PIE       POP
-------------  ----------  --------  --------  --------  --------
    -1.00e+15         300  6.85e+12  3.21e+11  1.36e+12  4.55e+14
    -3.00e+17         300  6.85e+12  6.08e+12  1.36e+12  4.54e+14
    -1.00e+18         300  6.85e+12  1.14e+13  1.36e+12  4.54e+14
    -3.00e+18         300  6.85e+12  2.02e+13  1.36e+12  4.54e+14
    -1.00e+19         300  6.85e+12  3.68e+13  1.36e+12  4.54e+14
    -3.00e+19         300  6.85e+12  6.40e+13  1.36e+12  4.53e+14
    -1.00e+20         300  6.85e+12  1.23e+14  1.36e+12  4.51e+14
    -3.00e+20         300  6.85e+12  2.29e+14  1.36e+12  4.47e+14
Calculating conductivity, Seebeck, and electronic thermal conductivity
  └── time: 0.1764 s
Calculating overall mobility
  └── time: 0.1743 s
Average conductivity (σ), Seebeck (S) and mobility (μ) results:
  conc [cm⁻³]    temp [K]    σ [S/m]    S [µV/K]    μ [cm²/Vs]
-------------  ----------  ---------  ----------  ------------
    -1.00e+15         300   2.78e-01   -9.46e+02          16.8
    -3.00e+17         300   7.29e+01   -4.67e+02          15.2
    -1.00e+18         300   2.28e+02   -3.68e+02          14.2
    -3.00e+18         300   6.30e+02   -2.79e+02          13.1
    -1.00e+19         300   1.84e+03   -1.88e+02          11.5
    -3.00e+19         300   4.52e+03   -1.18e+02           9.4
    -1.00e+20         300   1.09e+04   -5.63e+01           6.8
    -3.00e+20         300   2.13e+04   -5.28e+00           4.4
```

Without the dopants' scattering, the mobility that it returned for the pure crystal is, in cm²/(V s):

```
   20.24     0.42    -0.46
    0.42    18.85    -0.04
   -0.46    -0.04    11.65
```

Its mean is 16.9, and a coarser mesh of 19×13×9 gives 18.5. Single entries are less sure, and any that symmetry forbids come from the mesh. By how much the mobility falls as each cause's rates rise, the scattering is 98% by polar optical phonons, 1% by sound waves' deformation of the bands and 1% by sound waves' piezoelectric fields. With a mass of 0.564 mₑ the time between collisions is τ = μm/e = 5.4 fs. The thermal speed √(3kT/m) is 1.6 Å/fs, so the free path is 8.4 Å. AMSET's two meshes together took 3061 s on 16 CPUs (AMD EPYC).

| Electrons per cm³ | Fermi level into the band (eV) | μ xx | μ yy | μ zz | Mean μ | Mean without the dopants' scattering |
| --- | --- | --- | --- | --- | --- | --- |
| 3×10¹⁷ | −0.086 | 18.2 | 16.9 | 10.4 | 15.2 | 16.7 |
| 10¹⁸ | −0.054 | 17.0 | 15.9 | 9.70 | 14.2 | 16.4 |
| 3×10¹⁸ | −0.025 | 15.8 | 14.8 | 8.81 | 13.1 | 15.5 |
| 10¹⁹ | +0.012 | 14.0 | 13.1 | 7.30 | 11.5 | 13.5 |
| 3×10¹⁹ | +0.055 | 11.9 | 11.1 | 5.21 | 9.39 | 11.1 |
| 10²⁰ | +0.128 | 9.58 | 8.53 | 2.31 | 6.81 | 8.53 |
| 3×10²⁰ | +0.250 | 7.60 | 5.14 | 0.573 | 4.44 | 5.84 |

For electrons at 600 K the rates were summed on a 21×13×9 mesh. Its first doping is so light that it stands for the pure crystal, and a negative one means electrons. AMSET printed:

```
Average conductivity (σ), Seebeck (S) and mobility (μ) results:
  conc [cm⁻³]    temp [K]    σ [S/m]    S [µV/K]    μ [cm²/Vs]
-------------  ----------  ---------  ----------  ------------
    -1.00e+15         600   9.30e-02   -1.04e+03           4.8
    -3.00e+17         600   2.25e+01   -5.70e+02           4.7
    -1.00e+18         600   7.35e+01   -4.68e+02           4.6
    -3.00e+18         600   2.14e+02   -3.75e+02           4.4
    -1.00e+19         600   6.71e+02   -2.75e+02           4.2
    -3.00e+19         600   1.82e+03   -1.88e+02           3.8
    -1.00e+20         600   4.88e+03   -9.84e+01           3.0
    -3.00e+20         600   9.51e+03   -2.14e+01           2.0
```

Without the dopants' scattering, the mobility that it returned for the pure crystal is, in cm²/(V s):

```
    6.37     0.02    -0.02
    0.02     5.67    -0.01
   -0.02    -0.01     2.41
```

Its mean is 4.82, and a coarser mesh of 15×11×7 gives 5.12. By how much the mobility falls as each cause's rates rise, the scattering is 98% by polar optical phonons, 2% by sound waves' deformation of the bands and under 1% by sound waves' piezoelectric fields. With a mass of 0.682 mₑ the time between collisions is τ = μm/e = 1.9 fs. The thermal speed √(3kT/m) is 2.0 Å/fs, so the free path is 3.7 Å. That is only a few atomic spacings, so band transport is doubtful here. AMSET's two meshes together took 6591 s on 16 CPUs (Intel Xeon).

| Electrons per cm³ | Fermi level into the band (eV) | μ xx | μ yy | μ zz | Mean μ | Mean without the dopants' scattering |
| --- | --- | --- | --- | --- | --- | --- |
| 3×10¹⁷ | −0.237 | 6.22 | 5.53 | 2.32 | 4.69 | 4.81 |
| 10¹⁸ | −0.174 | 6.10 | 5.42 | 2.25 | 4.59 | 4.79 |
| 3×10¹⁸ | −0.117 | 5.94 | 5.25 | 2.15 | 4.45 | 4.72 |
| 10¹⁹ | −0.051 | 5.66 | 4.97 | 1.94 | 4.19 | 4.54 |
| 3×10¹⁹ | +0.015 | 5.25 | 4.52 | 1.58 | 3.79 | 4.15 |
| 10²⁰ | +0.106 | 4.56 | 3.66 | 0.914 | 3.04 | 3.40 |
| 3×10²⁰ | +0.225 | 3.45 | 2.17 | 0.313 | 1.98 | 2.26 |

For electrons at 900 K the rates were summed on a 15×11×7 mesh. Its first doping is so light that it stands for the pure crystal, and a negative one means electrons. AMSET printed:

```
Average conductivity (σ), Seebeck (S) and mobility (μ) results:
  conc [cm⁻³]    temp [K]    σ [S/m]    S [µV/K]    μ [cm²/Vs]
-------------  ----------  ---------  ----------  ------------
    -1.00e+15         900   5.27e-02   -1.07e+03           2.2
    -3.00e+17         900   1.04e+01   -6.23e+02           2.2
    -1.00e+18         900   3.43e+01   -5.20e+02           2.1
    -3.00e+18         900   1.01e+02   -4.26e+02           2.1
    -1.00e+19         900   3.23e+02   -3.24e+02           2.0
    -3.00e+19         900   8.99e+02   -2.32e+02           1.9
    -1.00e+20         900   2.48e+03   -1.35e+02           1.6
    -3.00e+20         900   5.00e+03   -5.33e+01           1.0
    -1.00e+21         900   6.45e+03    1.26e+01           0.4
```

Without the dopants' scattering, the mobility that it returned for the pure crystal is, in cm²/(V s):

```
    3.25     0.00    -0.02
    0.00     2.52    -0.01
   -0.02    -0.01     0.83
```

Its mean is 2.20, and a coarser mesh of 13×9×7 gives 2.25. By how much the mobility falls as each cause's rates rise, the scattering is 98% by polar optical phonons, 2% by sound waves' deformation of the bands and under 1% by sound waves' piezoelectric fields. With a mass of 0.915 mₑ the time between collisions is τ = μm/e = 1.1 fs. The thermal speed √(3kT/m) is 2.1 Å/fs, so the free path is 2.4 Å. That is no more than an atomic spacing, so the Boltzmann equation has failed here, and the value shows only that the mobility is low. AMSET's two meshes together took 3410 s on 16 CPUs (AMD EPYC).

| Electrons per cm³ | Fermi level into the band (eV) | μ xx | μ yy | μ zz | Mean μ | Mean without the dopants' scattering |
| --- | --- | --- | --- | --- | --- | --- |
| 3×10¹⁷ | −0.417 | 3.21 | 2.48 | 0.816 | 2.17 | 2.20 |
| 10¹⁸ | −0.324 | 3.18 | 2.45 | 0.800 | 2.14 | 2.19 |
| 3×10¹⁸ | −0.238 | 3.12 | 2.41 | 0.775 | 2.10 | 2.18 |
| 10¹⁹ | −0.142 | 3.02 | 2.31 | 0.724 | 2.02 | 2.13 |
| 3×10¹⁹ | −0.052 | 2.84 | 2.15 | 0.629 | 1.87 | 2.00 |
| 10²⁰ | +0.059 | 2.46 | 1.76 | 0.429 | 1.55 | 1.68 |
| 3×10²⁰ | +0.182 | 1.81 | 1.11 | 0.196 | 1.04 | 1.14 |
| 10²¹ | +0.340 | 0.827 | 0.331 | 0.0506 | 0.403 | 0.443 |

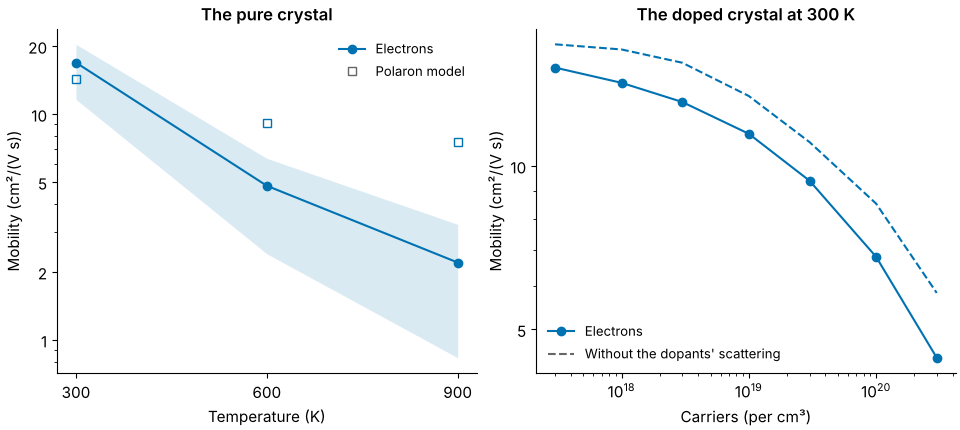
The mobility of electrons in CaAlSClO (S2), from the Boltzmann equation with calculated scattering rates. Lines are means over the three directions, and the shading on the left runs from the worst direction to the best. Open squares are the polaron model's values, which count polar phonons alone and keep the mass at 300 K. On the right each carrier comes from one singly charged dopant. The free path is too short for the Boltzmann equation for electrons at 900 K.

### Rates of scattering

A carrier can emit a polar phonon only once it has that much energy, so that rate steps up there. Dopants scatter slow carriers most.

At 300 K AMSET returned these rates for electrons, per ps, averaged over the states in each range of energy. The dopants' are for 10¹⁹ per cm³.

| Energy from the edge (eV) | States | Deformation | Dopants | Piezoelectric | Polar phonons |
| --- | --- | --- | --- | --- | --- |
| 0.005 | 3 | 0.537 | 46.7 | 1.63 | 104 |
| 0.016 | 10 | 1.11 | 61.9 | 1.81 | 101 |
| 0.025 | 8 | 1.29 | 51.7 | 1.12 | 98.6 |
| 0.034 | 10 | 1.97 | 45.2 | 1.12 | 102 |
| 0.046 | 12 | 2.26 | 40.0 | 0.869 | 214 |
| 0.052 | 20 | 2.53 | 37.1 | 0.831 | 270 |
| 0.065 | 12 | 3.01 | 29.7 | 0.771 | 277 |
| 0.073 | 24 | 3.40 | 30.1 | 0.740 | 307 |
| 0.082 | 18 | 3.62 | 28.2 | 0.731 | 321 |
| 0.092 | 12 | 4.76 | 29.9 | 0.745 | 329 |
| 0.102 | 32 | 4.51 | 26.0 | 0.688 | 328 |
| 0.111 | 28 | 5.71 | 35.7 | 0.831 | 327 |
| 0.121 | 32 | 6.64 | 42.0 | 1.16 | 329 |
| 0.130 | 42 | 6.65 | 33.6 | 0.885 | 345 |
| 0.142 | 38 | 7.08 | 27.4 | 0.827 | 369 |
| 0.151 | 22 | 6.96 | 26.9 | 0.784 | 425 |
| 0.160 | 22 | 6.74 | 21.3 | 0.692 | 419 |
| 0.170 | 46 | 6.87 | 18.7 | 0.624 | 395 |
| 0.180 | 38 | 6.89 | 15.1 | 0.558 | 368 |
| 0.191 | 42 | 6.62 | 14.9 | 0.546 | 373 |
| 0.198 | 34 | 7.07 | 13.4 | 0.525 | 371 |
| 0.208 | 38 | 7.00 | 13.0 | 0.528 | 371 |
| 0.218 | 40 | 6.58 | 11.8 | 0.488 | 364 |
| 0.227 | 24 | 5.93 | 10.7 | 0.457 | 353 |

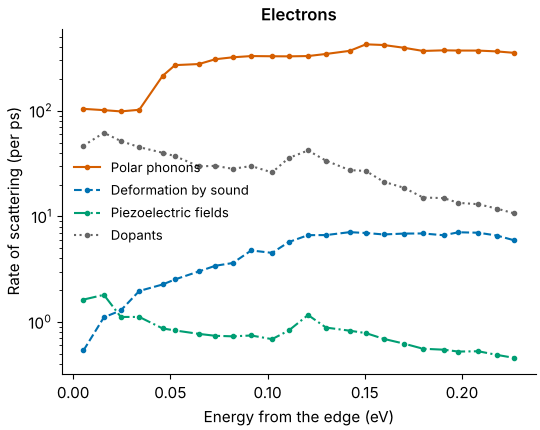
The rates at which electrons in CaAlSClO (S2) are scattered at 300 K, by cause, averaged over the states at each energy. The dopants' rate is for the doping that the table gives.

### The undoped crystal, and its dopants

A band holds carriers as N = 2(m kT/2πħ²)^(3/2) levels at its edge would, with m the density-of-states mass above. Heat then excites nᵢ = √(N_c N_v) exp(−E_g/2kT) of each kind. The gap is 3.611 + 2.013 = 5.624 eV, with the correction from the dielectric-dependent hybrid of r²SCAN, and is kept at its value for atoms at rest. Hybrids differ in how much exact exchange they mix in, and so in the gap. In the calculation of this polymorph's optics, HSE06 widens it by 4.177 − 3.549 = 0.628 eV. That would multiply nᵢ at 300 K by exp((2.013 − 0.628) eV/2kT), which is about 4.3×10¹¹, and shows how uncertain nᵢ is.

| T (K) | N_c (per cm³) | N_v (per cm³) | E_g/2kT | nᵢ (per cm³) | Fermi level above the valence top (eV) |
| --- | --- | --- | --- | --- | --- |
| 300 | 1.00×10¹⁹ | 3.97×10²⁰ | 108.78 | 3.61×10⁻²⁸ | 2.860 |
| 600 | 3.21×10¹⁹ | 9.36×10²⁰ | 54.39 | 4.15×10⁻⁴ | 2.899 |
| 900 | 6.99×10¹⁹ | 1.40×10²¹ | 36.26 | 55900 | 2.928 |

A singly charged acceptor that kept the band's shape would hold one of its holes as a hydrogen atom does. With the mean static permittivity of 7.366, it is bound by 13.606 eV × 7.51/7.366² = 1880 meV, at a radius of 0.529 Å × 7.366/7.51 = 0.52 Å. That is under 5 Å, too small for this picture, so the real level depends on the dopant and is likely to be deep.

A singly charged donor that kept the band's shape would hold one of its electrons as a hydrogen atom does. With the mean static permittivity of 7.366, it is bound by 13.606 eV × 0.564/7.366² = 141 meV, at a radius of 0.529 Å × 7.366/0.564 = 6.9 Å.

Doping fills the band, which moves the absorption edge up once the Fermi level is inside it, and the free carriers reflect light below their plasma energy ħ√((σ/τ)/(ε_vac ε∞)), where ε_vac is the vacuum's permittivity. Carriers with a mass over 3 are left out. With a mean ε∞ of 3.19, at 300 K:

| Carriers | Per cm³ | Fermi level into the band (eV) | Mean σ/τ (10¹⁶ S/(m s)) | Plasma energy (eV) |
| --- | --- | --- | --- | --- |
| electrons | 10¹⁸ | −0.059 | 4.99 | 0.0276 |
| electrons | 10¹⁹ | +0.008 | 48.8 | 0.0865 |
| electrons | 10²⁰ | +0.125 | 400 | 0.248 |
| electrons | 10²¹ | +0.407 | 841 | 0.359 |

### The Hall effect

With one kind of carrier alone, a Hall measurement gives n/r in place of the carriers' density n. With one time between collisions, the factor r is 1 for a single parabolic band, and departs from it where bands are warped or where light and heavy carriers conduct together. The sums were taken on a mesh of 75×45×33. For each carrier, S is the sum of v²(−∂f/∂E) along an axis, in 1/mₑ, and A is that of the slopes times the band's curvature in the plane of two axes, in 1/mₑ². For a field along axis 3, r₃ = A₁₂/(S₁S₂), and likewise for the others. None is given where the carriers would have to move along an axis with a mass over 3, since they would hop. A time that changes with energy would raise r.

For electrons, axes 1, 2 and 3 lie along (−0.94, −0.33, 0.00), [0 1 0] and (−0.02, 0.05, 1.00).

| T (K) | Per cm³ | S₁ | S₂ | S₃ | A₂₃ | A₁₃ | A₁₂ | r₁ | r₂ | r₃ |
| --- | --- | --- | --- | --- | --- | --- | --- | --- | --- | --- |
| 300 | 10¹⁷ | 2.157 | 2.027 | 1.134 | 2.343 | 2.479 | 4.373 | 1.02 | 1.01 | 1.00 |
| 300 | 10¹⁹ | 2.130 | 2.007 | 1.060 | 2.178 | 2.292 | 4.275 | 1.02 | 1.02 | 1.00 |
| 300 | 10²⁰ | 1.967 | 1.778 | 0.5127 | 0.9880 | 1.063 | 3.508 | 1.08 | 1.05 | 1.00 |
| 600 | 10¹⁷ | 1.952 | 1.750 | 0.6962 | 1.394 | 1.480 | 3.545 | 1.14 | 1.09 | 1.04 |
| 600 | 10¹⁹ | 1.932 | 1.723 | 0.6551 | 1.305 | 1.387 | 3.466 | 1.16 | 1.10 | 1.04 |
| 600 | 10²⁰ | 1.762 | 1.471 | 0.3768 | 0.7100 | 0.7736 | 2.796 | 1.28 | 1.16 | 1.08 |
| 900 | 10¹⁷ | 1.575 | 1.298 | 0.4072 | 0.7859 | 0.8452 | 2.496 | 1.49 | 1.32 | 1.22 |
| 900 | 10¹⁹ | 1.556 | 1.273 | 0.3884 | 0.7459 | 0.8034 | 2.437 | 1.51 | 1.33 | 1.23 |
| 900 | 10²⁰ | 1.388 | 1.067 | 0.2583 | 0.4727 | 0.5189 | 1.958 | 1.72 | 1.45 | 1.33 |

### Limits

A mass's error bar is its largest change when a tenth of the k-points is left out of the fit. An error bar on a value with calculated scattering is its change on a coarser mesh. That covers the sampling alone, and not the functional or the model. The electrons' coupling to polar phonons is α = 2.7, and AMSET's rates are only of the first order in it, so their mobility from the Boltzmann equation is rough. At 900 K the electrons' free path is no more than an atomic spacing, so the Boltzmann equation fails there, with all that rests on it. No Boltzmann mobility is given for holes. The holes' conductivity mass is over 3 electron masses, so they would go only about an atomic spacing between collisions, and band transport doesn't describe them. Scattering by optical phonons' short-range forces, by other defects and by grain boundaries is left out, which makes a mobility too high. AMSET counts each collision with a polar phonon in full, though most only deflect a carrier slightly, which makes it too low. These mobilities are of carriers that stay in their bands. One that traps itself on a site hops in every direction, and its band's mobility then doesn't apply. AMSET can't tell whether that happens. Whether the crystal can be doped is a question for its defects.

Further known sources of error: the mesh of k-points or wave vectors.

## The gap against temperature of CaAlSClO in polymorph S2

Structure: S2 (P1), 60 atoms

Atoms move even at 0 K, and that moves the band edges. The shift is found here by freezing the motion. In a supercell every phonon is given its root mean square amplitude at a temperature, with a random sign, and DFT gives the levels of that one arrangement. Each pattern of signs is calculated forward and reversed, which cancels every term that is odd in the displacements, and several patterns show how much is left of the cross terms between modes. The same signs serve at every temperature. Freezing the atoms is sound between levels that lie far more than a phonon's energy apart, and is rough for closer ones.

The levels are from VASP with r²SCAN+rVV10 at a cutoff of 500 eV. The density is summed at the one wave vector (¼, ¼, ¼) of the supercell, which can split degenerate levels a little, and the wave vectors of the band edges are added with no weight. The weighted point alone sets the Fermi level, so the occupations that VASP prints at the others mean nothing, and the edges are found by counting bands. Only differences from the same supercell at rest are used. A single edge's shift is measured from the cell's mean electrostatic potential, and only the gap's is free of that reference.

### The supercells and their phonons

A displaced supercell samples only the phonons whose waves fit it, so it should be wide in every direction. Among the multiples of the cell of its size, the roundest was taken, and a smaller one to show how much the size matters.

| Supercell | Atoms | Rows, in the cell's vectors | Lengths (Å) | Volume (Å³) |
| --- | --- | --- | --- | --- |
| Main | 120 | −1 −1 0; −2 0 0; 0 0 −1 | 12.17, 14.76, 15.67 | 2516 |
| Small | 60 | 1 0 0; 0 1 0; 0 0 1 | 7.38, 11.37, 15.67 | 1258 |

The phonons come from PET-MAD, a potential learned from r²SCAN, which is the one meant here unless another is named, by displacements of 0.02 Å at DFT's lattice. Its atoms were first relaxed, and moved by at most 0.060 Å. The modes are then laid on DFT's own positions. The main supercell has 357 modes besides the translations, all real. Their frequencies in THz are:

```
1.25 1.29 1.41 1.48 1.49 1.58 1.59 1.63 1.73 1.77 1.85 1.91 1.94 1.97 2.00 2.07
2.10 2.11 2.13 2.18 2.19 2.23 2.24 2.29 2.31 2.37 2.41 2.43 2.44 2.47 2.49 2.57
2.59 2.60 2.63 2.65 2.70 2.73 2.75 2.82 2.83 2.84 2.87 2.90 2.95 2.98 3.03 3.04
3.06 3.10 3.11 3.16 3.23 3.27 3.28 3.32 3.32 3.34 3.38 3.40 3.45 3.48 3.55 3.59
3.65 3.66 3.70 3.71 3.73 3.80 3.82 3.90 3.90 3.93 3.94 4.00 4.01 4.02 4.05 4.05
4.06 4.07 4.09 4.13 4.17 4.23 4.25 4.27 4.29 4.36 4.39 4.45 4.45 4.46 4.54 4.58
4.60 4.61 4.67 4.67 4.72 4.73 4.74 4.83 4.83 4.87 4.91 4.95 4.95 5.03 5.04 5.04
5.09 5.12 5.14 5.19 5.20 5.21 5.29 5.30 5.32 5.34 5.38 5.39 5.40 5.46 5.47 5.50
5.52 5.57 5.63 5.63 5.67 5.69 5.74 5.74 5.79 5.82 5.86 5.87 5.90 5.91 5.93 5.98
5.99 6.01 6.05 6.05 6.08 6.16 6.16 6.23 6.25 6.26 6.32 6.34 6.36 6.41 6.43 6.48
6.52 6.53 6.54 6.62 6.62 6.68 6.69 6.72 6.80 6.84 6.88 6.90 6.91 6.93 6.96 7.02
7.03 7.03 7.05 7.09 7.12 7.13 7.16 7.20 7.21 7.23 7.29 7.32 7.34 7.35 7.41 7.42
7.50 7.51 7.56 7.58 7.58 7.59 7.61 7.65 7.68 7.71 7.76 7.82 7.83 7.83 7.84 7.90
7.92 8.03 8.03 8.06 8.10 8.13 8.17 8.21 8.21 8.24 8.26 8.36 8.39 8.44 8.45 8.50
8.52 8.56 8.59 8.61 8.74 8.74 8.78 8.83 8.98 9.02 9.06 9.06 9.33 9.55 9.63 9.67
9.68 9.69 9.74 9.76 9.81 9.95 9.99 10.10 10.24 10.30 10.31 10.43 10.51 10.55 10.56 10.66
10.77 10.80 11.02 11.04 11.09 11.25 11.51 11.61 11.77 11.99 12.29 12.31 12.82 12.92 13.02 13.21
13.23 13.35 13.62 13.89 14.08 14.19 14.27 14.78 14.85 15.02 15.22 15.32 15.58 15.67 15.71 15.81
16.48 16.50 16.59 16.64 16.66 16.68 16.76 16.80 16.87 16.91 17.10 17.16 17.18 17.22 17.38 17.39
17.68 17.94 18.13 18.15 18.53 19.35 19.45 19.48 19.53 19.61 19.75 19.96 20.01 20.18 20.21 20.23
20.30 20.35 20.40 20.54 20.64 20.66 20.77 20.93 21.02 21.07 21.15 21.19 21.56 21.57 21.66 21.73
21.89 21.99 22.00 22.04 22.22 22.39 22.51 22.62 22.71 22.80 22.81 23.01 23.08 23.14 23.20 23.42
23.45 23.69 23.73 23.81 24.16
```

A mode of angular frequency ω has the mean square amplitude σ² = (ħ/2ω) coth(ħω/2kT), in coordinates weighted by the square root of the mass. Summed over the modes, that gives each element's root mean square displacement along one axis, in pm:

| T (K) | O | Al | S | Cl | Ca |
| --- | --- | --- | --- | --- | --- |
| 0 | 5.3 | 4.5 | 5.4 | 6.3 | 5.4 |
| 75 | 5.6 | 4.8 | 6.0 | 7.7 | 6.4 |
| 150 | 6.3 | 5.5 | 7.3 | 10.0 | 8.1 |
| 300 | 7.9 | 7.0 | 9.8 | 13.7 | 11.0 |
| 600 | 10.7 | 9.6 | 13.7 | 19.2 | 15.4 |

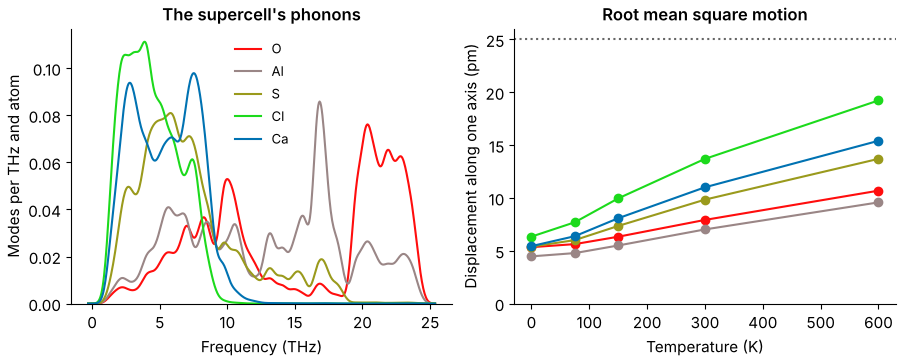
The phonons from which the supercell of 120 atoms is displaced, divided among the elements by their shares of each mode's kinetic energy (left), and each element's harmonic motion (right). Temperatures at which any element passes the dotted line aren't used.

Harmonic motion is taken as a guide only up to 25 pm, and the supercells are displaced as at 0, 300 and 600 K.

### The main supercell, of 120 atoms

At rest its 768 electrons fill 384 bands. VASP's settings, its cycles and its levels round the gap were:

```
ENCUT = 500
EDIFF = 3.6e-05
NBANDS = 492
ISMEAR = 0
SIGMA = 0.02
METAGGA = R2SCAN
LUSE_VDW = True
BPARAM = 11.95
CPARAM = 0.0093
ISYM = -1
```

```
       N       E                     dE             d eps       ncg     rms          rms(c)
DAV:   1    -0.121548529687E+04   -0.12155E+04   -0.27554E+01  3990   0.112E+01    0.104E+01
DAV:   2    -0.121546539787E+04    0.19899E-01   -0.17571E+00  5010   0.469E+00    0.724E+00
DAV:   3    -0.121539952243E+04    0.65875E-01   -0.43227E-01  5085   0.161E+00    0.404E+00
DAV:   4    -0.121540138607E+04   -0.18636E-02   -0.85514E-02  5130   0.797E-01    0.756E-01
DAV:   5    -0.121540098443E+04    0.40164E-03   -0.65570E-03  4725   0.199E-01    0.264E-01
DAV:   6    -0.121540124171E+04   -0.25728E-03   -0.64915E-03  4800   0.188E-01    0.194E-01
DAV:   7    -0.121540099127E+04    0.25044E-03   -0.97363E-04  4095   0.788E-02    0.943E-02
DAV:   8    -0.121540095213E+04    0.39141E-04   -0.63068E-04  4395   0.506E-02    0.241E-02
DAV:   9    -0.121540093811E+04    0.14019E-04   -0.32180E-05  2610   0.233E-02    0.144E-02
DAV:  10    -0.121540094345E+04   -0.53467E-05   -0.13514E-05  2430   0.139E-02    0.629E-03
DAV:  11    -0.121540094353E+04   -0.77947E-07   -0.75949E-06  2355   0.119E-02    0.505E-03
DAV:  12    -0.121540094372E+04   -0.18314E-06   -0.34129E-06  2295   0.860E-03
   1 F= -.12154009E+04 E0= -.12154009E+04  d E =-.216785E-27
```

```
 k-point     2 :      -0.5000    0.0000    0.0000
  band No.  band energies     occupation
    379       3.0095      2.00000
    380       3.0374      2.00000
    381       3.1662      2.00000
    382       3.1756      2.00000
    383       3.2451      2.00000
    384       3.2729      2.00000
    385       7.1858      0.00000
    386       7.2841      0.00000
    387       7.3087      0.00000
    388       7.3485      0.00000
    389       7.3826      0.00000
    390       7.4410      0.00000
 k-point     3 :       0.0000    0.0000    0.0000
  band No.  band energies     occupation
    379       3.0559      2.00000
    380       3.0877      2.00000
    381       3.1385      2.00000
    382       3.1506      2.00000
    383       3.2471      2.00000
    384       3.2631      2.00000
    385       6.8212      0.00000
    386       7.3124      0.00000
    387       7.3216      0.00000
    388       7.3522      0.00000
    389       7.4432      0.00000
    390       7.4551      0.00000
```

In the supercell's zone the valence edge lies at (−0.5, 0, 0), and the conduction edge at Γ. The gap at rest is 6.8212 − 3.2729 = 3.5483 eV, the energy is −1215.4009 eV, and the root mean square force 0.006 eV/Å.

Vibrations mix levels that are closer than a phonon's energy, which here reaches 100 meV. So each edge is followed as the mean of a group of levels, cut off at the widest spacing that starts within 100 meV of the edge and ends beyond 35 meV. That is the mean of 2 levels within 0.028 eV for the valence edge, at 3.2590 eV, and one level for the conduction edge, at 6.8212 eV. Their separation at rest is 3.5622 eV, and its change is taken as the gap's shift.

#### Main supercell at 0 K

Pattern 1, forward: 12 cycles, energy −1212.0352 eV, root mean square force 0.630 eV/Å.

```
 k-point     2 :      -0.5000    0.0000    0.0000
  band No.  band energies     occupation
    379       3.0530      2.00000
    380       3.1340      2.00000
    381       3.1796      2.00000
    382       3.2800      2.00000
    383       3.3606      2.00000
    384       3.4082      2.00000
    385       7.0748      0.00000
    386       7.1507      0.00000
    387       7.2072      0.00000
    388       7.2931      0.00000
    389       7.3323      0.00000
    390       7.3855      0.00000
 k-point     3 :       0.0000    0.0000    0.0000
  band No.  band energies     occupation
    379       3.0564      2.00000
    380       3.1526      2.00000
    381       3.1625      2.00000
    382       3.2853      2.00000
    383       3.3508      2.00000
    384       3.4138      2.00000
    385       6.6765      0.00000
    386       7.2396      0.00000
    387       7.2966      0.00000
    388       7.3269      0.00000
    389       7.3651      0.00000
    390       7.4057      0.00000
```

Pattern 1, reversed: 12 cycles, energy −1211.9863 eV, root mean square force 0.650 eV/Å.

```
 k-point     2 :      -0.5000    0.0000    0.0000
  band No.  band energies     occupation
    379       2.9805      2.00000
    380       3.0541      2.00000
    381       3.0756      2.00000
    382       3.1929      2.00000
    383       3.2276      2.00000
    384       3.3087      1.99950
    385       7.1635      0.00000
    386       7.2576      0.00000
    387       7.2893      0.00000
    388       7.3233      0.00000
    389       7.3642      0.00000
    390       7.4313      0.00000
 k-point     3 :       0.0000    0.0000    0.0000
  band No.  band energies     occupation
    379       2.9947      2.00000
    380       3.0576      2.00000
    381       3.1175      2.00000
    382       3.2031      2.00000
    383       3.2216      2.00000
    384       3.2676      2.00000
    385       6.8179      0.00000
    386       7.2499      0.00000
    387       7.2980      0.00000
    388       7.3439      0.00000
    389       7.3909      0.00000
    390       7.4464      0.00000
```

Pattern 2, forward: 12 cycles, energy −1211.9804 eV, root mean square force 0.666 eV/Å.

```
 k-point     2 :      -0.5000    0.0000    0.0000
  band No.  band energies     occupation
    379       3.0264      2.00000
    380       3.0645      2.00000
    381       3.1282      2.00000
    382       3.2153      2.00000
    383       3.2212      2.00000
    384       3.2880      2.00000
    385       7.0902      0.00000
    386       7.1829      0.00000
    387       7.2342      0.00000
    388       7.3165      0.00000
    389       7.3454      0.00000
    390       7.4093      0.00000
 k-point     3 :       0.0000    0.0000    0.0000
  band No.  band energies     occupation
    379       3.0861      2.00000
    380       3.1029      2.00000
    381       3.1212      2.00000
    382       3.1896      2.00000
    383       3.2080      2.00000
    384       3.2700      2.00000
    385       6.7232      0.00000
    386       7.2199      0.00000
    387       7.2649      0.00000
    388       7.3787      0.00000
    389       7.4079      0.00000
    390       7.4217      0.00000
```

Pattern 2, reversed: 12 cycles, energy −1212.0792 eV, root mean square force 0.608 eV/Å.

```
 k-point     2 :      -0.5000    0.0000    0.0000
  band No.  band energies     occupation
    379       3.0649      2.00000
    380       3.0844      2.00000
    381       3.1501      2.00000
    382       3.1872      2.00000
    383       3.3339      2.00000
    384       3.3549      2.00000
    385       7.0788      0.00000
    386       7.1921      0.00000
    387       7.2567      0.00000
    388       7.2744      0.00000
    389       7.3069      0.00000
    390       7.3660      0.00000
 k-point     3 :       0.0000    0.0000    0.0000
  band No.  band energies     occupation
    379       3.0741      2.00000
    380       3.1339      2.00000
    381       3.1468      2.00000
    382       3.1897      2.00000
    383       3.3155      2.00000
    384       3.3588      2.00000
    385       6.7412      0.00000
    386       7.2265      0.00000
    387       7.2686      0.00000
    388       7.2938      0.00000
    389       7.3500      0.00000
    390       7.3583      0.00000
```

Pattern 3, forward: 12 cycles, energy −1212.1085 eV, root mean square force 0.607 eV/Å.

```
 k-point     2 :      -0.5000    0.0000    0.0000
  band No.  band energies     occupation
    379       2.9030      2.00000
    380       3.0950      2.00000
    381       3.1213      2.00000
    382       3.1849      2.00000
    383       3.2562      2.00000
    384       3.4977      2.00000
    385       7.0759      0.00000
    386       7.1151      0.00000
    387       7.2462      0.00000
    388       7.2887      0.00000
    389       7.3127      0.00000
    390       7.3303      0.00000
 k-point     3 :       0.0000    0.0000    0.0000
  band No.  band energies     occupation
    379       2.8985      2.00000
    380       3.0870      2.00000
    381       3.1249      2.00000
    382       3.1673      2.00000
    383       3.2710      2.00000
    384       3.4873      2.00000
    385       6.7398      0.00000
    386       7.1057      0.00000
    387       7.2494      0.00000
    388       7.3325      0.00000
    389       7.3672      0.00000
    390       7.3755      0.00000
```

Pattern 3, reversed: 12 cycles, energy −1211.9300 eV, root mean square force 0.657 eV/Å.

```
 k-point     2 :      -0.5000    0.0000    0.0000
  band No.  band energies     occupation
    379       3.0315      2.00000
    380       3.0988      2.00000
    381       3.2424      2.00000
    382       3.3195      2.00000
    383       3.3864      2.00000
    384       3.5944      2.00000
    385       7.0938      0.00000
    386       7.1573      0.00000
    387       7.2033      0.00000
    388       7.2757      0.00000
    389       7.3163      0.00000
    390       7.3512      0.00000
 k-point     3 :       0.0000    0.0000    0.0000
  band No.  band energies     occupation
    379       3.0328      2.00000
    380       3.1207      2.00000
    381       3.2887      2.00000
    382       3.3211      2.00000
    383       3.3572      2.00000
    384       3.5761      2.00000
    385       6.7130      0.00000
    386       7.1993      0.00000
    387       7.2037      0.00000
    388       7.3126      0.00000
    389       7.3582      0.00000
    390       7.4001      0.00000
```

| Pattern | Separation, forward (eV) | Reversed (eV) | Their mean (eV) | Less that at rest (meV) | Valence edge's shift (meV) | Conduction edge's shift (meV) |
| --- | --- | --- | --- | --- | --- | --- |
| 1 | 3.2921 | 3.5497 | 3.4209 | −141.3 | +67.3 | −74.0 |
| 2 | 3.4686 | 3.3968 | 3.4327 | −129.5 | +40.5 | −89.0 |
| 3 | 3.3628 | 3.2226 | 3.2927 | −269.5 | +174.7 | −94.8 |

The mean shift of the gap is −180.1 meV, with a standard error of 44.8 meV over the 3 patterns.

#### Main supercell at 300 K

Pattern 1, forward: 12 cycles, energy −1209.6361 eV, root mean square force 0.700 eV/Å.

```
 k-point     2 :      -0.5000    0.0000    0.0000
  band No.  band energies     occupation
    379       3.0878      2.00000
    380       3.1820      2.00000
    381       3.2217      2.00000
    382       3.3117      2.00000
    383       3.4136      2.00000
    384       3.6150      2.00000
    385       6.9962      0.00000
    386       7.0664      0.00000
    387       7.1517      0.00000
    388       7.2630      0.00000
    389       7.2902      0.00000
    390       7.3203      0.00000
 k-point     3 :       0.0000    0.0000    0.0000
  band No.  band energies     occupation
    379       3.0928      2.00000
    380       3.1862      2.00000
    381       3.2053      2.00000
    382       3.3212      2.00000
    383       3.4260      2.00000
    384       3.6058      2.00000
    385       6.6043      0.00000
    386       7.1709      0.00000
    387       7.2447      0.00000
    388       7.2914      0.00000
    389       7.3233      0.00000
    390       7.3489      0.00000
```

Pattern 1, reversed: 12 cycles, energy −1209.5904 eV, root mean square force 0.728 eV/Å.

```
 k-point     2 :      -0.5000    0.0000    0.0000
  band No.  band energies     occupation
    379       3.0041      2.00000
    380       3.0634      2.00000
    381       3.1264      2.00000
    382       3.2266      2.00000
    383       3.3023      2.00000
    384       3.3558      2.00000
    385       7.1356      0.00000
    386       7.2106      0.00000
    387       7.2641      0.00000
    388       7.3025      0.00000
    389       7.3568      0.00000
    390       7.4074      0.00000
 k-point     3 :       0.0000    0.0000    0.0000
  band No.  band energies     occupation
    379       2.9732      2.00000
    380       3.0547      2.00000
    381       3.1579      2.00000
    382       3.2784      2.00000
    383       3.2886      2.00000
    384       3.3029      2.00000
    385       6.7792      0.00000
    386       7.2134      0.00000
    387       7.2806      0.00000
    388       7.3112      0.00000
    389       7.3470      0.00000
    390       7.4193      0.00000
```

Pattern 2, forward: 12 cycles, energy −1209.6555 eV, root mean square force 0.721 eV/Å.

```
 k-point     2 :      -0.5000    0.0000    0.0000
  band No.  band energies     occupation
    379       3.0767      2.00000
    380       3.1007      2.00000
    381       3.1395      2.00000
    382       3.2187      2.00000
    383       3.2782      2.00000
    384       3.3432      2.00000
    385       7.0121      0.00000
    386       7.1422      0.00000
    387       7.1706      0.00000
    388       7.2660      0.00000
    389       7.3543      0.00000
    390       7.3677      0.00000
 k-point     3 :       0.0000    0.0000    0.0000
  band No.  band energies     occupation
    379       3.0897      2.00000
    380       3.0958      2.00000
    381       3.1522      2.00000
    382       3.2055      2.00000
    383       3.2603      2.00000
    384       3.3450      2.00000
    385       6.6722      0.00000
    386       7.1433      0.00000
    387       7.2240      0.00000
    388       7.3205      0.00000
    389       7.3462      0.00000
    390       7.3842      0.00000
```

Pattern 2, reversed: 12 cycles, energy −1209.7150 eV, root mean square force 0.672 eV/Å.

```
 k-point     2 :      -0.5000    0.0000    0.0000
  band No.  band energies     occupation
    379       3.1223      2.00000
    380       3.1387      2.00000
    381       3.1754      2.00000
    382       3.1907      2.00000
    383       3.3840      2.00000
    384       3.4438      2.00000
    385       7.0002      0.00000
    386       7.1425      0.00000
    387       7.2021      0.00000
    388       7.2145      0.00000
    389       7.2947      0.00000
    390       7.3169      0.00000
 k-point     3 :       0.0000    0.0000    0.0000
  band No.  band energies     occupation
    379       3.1229      2.00000
    380       3.1659      2.00000
    381       3.1774      2.00000
    382       3.2602      2.00000
    383       3.3378      2.00000
    384       3.4513      1.99996
    385       6.6852      0.00000
    386       7.1566      0.00000
    387       7.2069      0.00000
    388       7.2426      0.00000
    389       7.3118      0.00000
    390       7.3280      0.00000
```

Pattern 3, forward: 12 cycles, energy −1209.8736 eV, root mean square force 0.667 eV/Å.

```
 k-point     2 :      -0.5000    0.0000    0.0000
  band No.  band energies     occupation
    379       2.9496      2.00000
    380       3.0628      2.00000
    381       3.1777      2.00000
    382       3.2325      2.00000
    383       3.3760      2.00000
    384       3.5653      2.00000
    385       7.0124      0.00000
    386       7.0351      0.00000
    387       7.1887      0.00000
    388       7.2175      0.00000
    389       7.2946      0.00000
    390       7.3114      0.00000
 k-point     3 :       0.0000    0.0000    0.0000
  band No.  band energies     occupation
    379       2.9328      2.00000
    380       3.0439      2.00000
    381       3.1955      2.00000
    382       3.2074      2.00000
    383       3.3871      2.00000
    384       3.5444      2.00000
    385       6.6707      0.00000
    386       7.0345      0.00000
    387       7.1852      0.00000
    388       7.2719      0.00000
    389       7.3174      0.00000
    390       7.3512      0.00000
```

Pattern 3, reversed: 12 cycles, energy −1209.4525 eV, root mean square force 0.729 eV/Å.

```
 k-point     2 :      -0.5000    0.0000    0.0000
  band No.  band energies     occupation
    379       3.0891      2.00000
    380       3.1762      2.00000
    381       3.3486      2.00000
    382       3.4337      2.00000
    383       3.5065      2.00000
    384       3.7164      2.00000
    385       7.0248      0.00000
    386       7.0478      0.00000
    387       7.1468      0.00000
    388       7.2206      0.00000
    389       7.2526      0.00000
    390       7.3405      0.00000
 k-point     3 :       0.0000    0.0000    0.0000
  band No.  band energies     occupation
    379       3.0944      2.00000
    380       3.1757      2.00000
    381       3.3820      2.00000
    382       3.4318      2.00000
    383       3.4880      2.00000
    384       3.6901      2.00000
    385       6.6488      0.00000
    386       7.0831      0.00000
    387       7.1517      0.00000
    388       7.2579      0.00000
    389       7.3116      0.00000
    390       7.3435      0.00000
```

| Pattern | Separation, forward (eV) | Reversed (eV) | Their mean (eV) | Less that at rest (meV) | Valence edge's shift (meV) | Conduction edge's shift (meV) |
| --- | --- | --- | --- | --- | --- | --- |
| 1 | 3.0900 | 3.4502 | 3.2701 | −292.1 | +162.7 | −129.4 |
| 2 | 3.3615 | 3.2713 | 3.3164 | −245.8 | +103.3 | −142.5 |
| 3 | 3.2001 | 3.0373 | 3.1187 | −443.5 | +282.1 | −161.5 |

The mean shift of the gap is −327.1 meV, with a standard error of 59.7 meV over the 3 patterns.

#### Main supercell at 600 K

Pattern 1, forward: 12 cycles, energy −1205.2896 eV, root mean square force 0.884 eV/Å.

```
 k-point     2 :      -0.5000    0.0000    0.0000
  band No.  band energies     occupation
    379       3.1304      2.00000
    380       3.2311      2.00000
    381       3.2593      2.00000
    382       3.3626      2.00000
    383       3.4852      2.00000
    384       3.8137      2.00000
    385       6.8758      0.00000
    386       6.9494      0.00000
    387       7.0716      0.00000
    388       7.1801      0.00000
    389       7.2139      0.00000
    390       7.2617      0.00000
 k-point     3 :       0.0000    0.0000    0.0000
  band No.  band energies     occupation
    379       3.1355      2.00000
    380       3.2266      2.00000
    381       3.2522      2.00000
    382       3.3714      2.00000
    383       3.5108      2.00000
    384       3.7978      2.00000
    385       6.4934      0.00000
    386       7.0849      0.00000
    387       7.1426      0.00000
    388       7.2177      0.00000
    389       7.2712      0.00000
    390       7.2852      0.00000
```

Pattern 1, reversed: 12 cycles, energy −1205.2317 eV, root mean square force 0.927 eV/Å.

```
 k-point     2 :      -0.5000    0.0000    0.0000
  band No.  band energies     occupation
    379       3.0724      2.00000
    380       3.0887      2.00000
    381       3.2229      2.00000
    382       3.2780      2.00000
    383       3.3961      2.00000
    384       3.4194      2.00000
    385       7.0659      0.00000
    386       7.1357      0.00000
    387       7.2091      0.00000
    388       7.2790      0.00000
    389       7.3505      0.00000
    390       7.3590      0.00000
 k-point     3 :       0.0000    0.0000    0.0000
  band No.  band energies     occupation
    379       3.0544      2.00000
    380       3.0696      2.00000
    381       3.2278      2.00000
    382       3.3065      2.00000
    383       3.3824      2.00000
    384       3.3962      2.00000
    385       6.7073      0.00000
    386       7.1722      0.00000
    387       7.2093      0.00000
    388       7.2729      0.00000
    389       7.3071      0.00000
    390       7.3641      0.00000
```

Pattern 2, forward: 12 cycles, energy −1205.4736 eV, root mean square force 0.891 eV/Å.

```
 k-point     2 :      -0.5000    0.0000    0.0000
  band No.  band energies     occupation
    379       3.1253      2.00000
    380       3.1681      2.00000
    381       3.1909      2.00000
    382       3.2319      2.00000
    383       3.3306      2.00000
    384       3.4434      2.00000
    385       6.8738      0.00000
    386       7.0468      0.00000
    387       7.0554      0.00000
    388       7.1750      0.00000
    389       7.2480      0.00000
    390       7.3361      0.00000
 k-point     3 :       0.0000    0.0000    0.0000
  band No.  band energies     occupation
    379       3.0982      2.00000
    380       3.1291      2.00000
    381       3.2103      2.00000
    382       3.2463      2.00000
    383       3.3058      2.00000
    384       3.4513      2.00000
    385       6.5651      0.00000
    386       7.0347      0.00000
    387       7.1369      0.00000
    388       7.2090      0.00000
    389       7.2447      0.00000
    390       7.2835      0.00000
```

Pattern 2, reversed: 12 cycles, energy −1205.5068 eV, root mean square force 0.833 eV/Å.

```
 k-point     2 :      -0.5000    0.0000    0.0000
  band No.  band energies     occupation
    379       3.1601      2.00000
    380       3.1886      2.00000
    381       3.2156      2.00000
    382       3.2384      2.00000
    383       3.4664      2.00000
    384       3.5418      2.00000
    385       6.8693      0.00000
    386       7.0532      0.00000
    387       7.0972      0.00000
    388       7.1347      0.00000
    389       7.1867      0.00000
    390       7.2456      0.00000
 k-point     3 :       0.0000    0.0000    0.0000
  band No.  band energies     occupation
    379       3.1779      2.00000
    380       3.1881      2.00000
    381       3.2336      2.00000
    382       3.3075      2.00000
    383       3.4256      2.00000
    384       3.5527      2.00000
    385       6.5909      0.00000
    386       7.0125      0.00000
    387       7.1262      0.00000
    388       7.1489      0.00000
    389       7.1992      0.00000
    390       7.2450      0.00000
```

Pattern 3, forward: 12 cycles, energy −1205.9326 eV, root mean square force 0.819 eV/Å.

```
 k-point     2 :      -0.5000    0.0000    0.0000
  band No.  band energies     occupation
    379       3.0332      2.00000
    380       3.0532      2.00000
    381       3.2446      2.00000
    382       3.3024      2.00000
    383       3.5186      2.00000
    384       3.6795      2.00000
    385       6.8244      0.00000
    386       6.9292      0.00000
    387       7.0869      0.00000
    388       7.1188      0.00000
    389       7.2085      0.00000
    390       7.2911      0.00000
 k-point     3 :       0.0000    0.0000    0.0000
  band No.  band energies     occupation
    379       2.9945      2.00000
    380       3.0309      2.00000
    381       3.2536      2.00000
    382       3.2927      2.00000
    383       3.5266      2.00000
    384       3.6488      2.00000
    385       6.5407      0.00000
    386       6.9030      0.00000
    387       7.0937      0.00000
    388       7.1564      0.00000
    389       7.2294      0.00000
    390       7.2992      0.00000
```

Pattern 3, reversed: 12 cycles, energy −1204.9486 eV, root mean square force 0.918 eV/Å.

```
 k-point     2 :      -0.5000    0.0000    0.0000
  band No.  band energies     occupation
    379       3.2453      2.00000
    380       3.2974      2.00000
    381       3.4692      2.00000
    382       3.5697      2.00000
    383       3.6382      2.00000
    384       3.8583      2.00000
    385       6.8658      0.00000
    386       6.9594      0.00000
    387       7.0503      0.00000
    388       7.1155      0.00000
    389       7.1639      0.00000
    390       7.2890      0.00000
 k-point     3 :       0.0000    0.0000    0.0000
  band No.  band energies     occupation
    379       3.2615      2.00000
    380       3.2793      2.00000
    381       3.4934      2.00000
    382       3.5675      2.00000
    383       3.6272      2.00000
    384       3.8260      2.00000
    385       6.5420      0.00000
    386       6.9365      0.00000
    387       7.0764      0.00000
    388       7.1869      0.00000
    389       7.2216      0.00000
    390       7.2446      0.00000
```

| Pattern | Separation, forward (eV) | Reversed (eV) | Their mean (eV) | Less that at rest (meV) | Valence edge's shift (meV) | Conduction edge's shift (meV) |
| --- | --- | --- | --- | --- | --- | --- |
| 1 | 2.8440 | 3.2995 | 3.0718 | −490.5 | +269.6 | −220.8 |
| 2 | 3.1781 | 3.0868 | 3.1325 | −429.7 | +186.5 | −243.2 |
| 3 | 2.9417 | 2.7938 | 2.8677 | −694.5 | +414.6 | −279.9 |

The mean shift of the gap is −538.2 meV, with a standard error of 80.1 meV over the 3 patterns.

### The small supercell, of 60 atoms

At rest its 384 electrons fill 192 bands. VASP's settings, its cycles and its levels round the gap were:

```
ENCUT = 500
EDIFF = 1.8e-05
NBANDS = 246
ISMEAR = 0
SIGMA = 0.02
METAGGA = R2SCAN
LUSE_VDW = True
BPARAM = 11.95
CPARAM = 0.0093
ISYM = -1
```

```
       N       E                     dE             d eps       ncg     rms          rms(c)
DAV:   1    -0.607793571175E+03   -0.60779E+03   -0.13156E+01  2070   0.108E+01    0.708E+00
DAV:   2    -0.607797669731E+03   -0.40986E-02   -0.90064E-01  2565   0.410E+00    0.507E+00
DAV:   3    -0.607769329882E+03    0.28340E-01   -0.24493E-01  2580   0.161E+00    0.268E+00
DAV:   4    -0.607770157910E+03   -0.82803E-03   -0.49561E-02  2445   0.894E-01    0.668E-01
DAV:   5    -0.607769812040E+03    0.34587E-03   -0.37708E-03  2460   0.190E-01    0.212E-01
DAV:   6    -0.607770000052E+03   -0.18801E-03   -0.46444E-03  2520   0.209E-01    0.140E-01
DAV:   7    -0.607769835770E+03    0.16428E-03   -0.10270E-03  2310   0.108E-01    0.511E-02
DAV:   8    -0.607769814940E+03    0.20830E-04   -0.23252E-04  2310   0.368E-02    0.142E-02
DAV:   9    -0.607769806805E+03    0.81351E-05   -0.12182E-05  1305   0.208E-02    0.821E-03
DAV:  10    -0.607769811391E+03   -0.45855E-05   -0.83384E-06  1305   0.125E-02    0.553E-03
DAV:  11    -0.607769811569E+03   -0.17830E-06   -0.39675E-06  1290   0.123E-02    0.453E-03
DAV:  12    -0.607769811748E+03   -0.17878E-06   -0.13879E-06  1230   0.800E-03
   1 F= -.60776981E+03 E0= -.60776981E+03  d E =-.125862E-39
```

```
 k-point     2 :       0.0000   -0.5000    0.0000
  band No.  band energies     occupation
    187       2.8721      2.00000
    188       2.9809      2.00000
    189       3.0058      2.00000
    190       3.0337      2.00000
    191       3.2420      2.00000
    192       3.2699      2.00000
    193       7.1854      0.00000
    194       7.2836      0.00000
    195       7.3083      0.00000
    196       7.3479      0.00000
    197       7.4845      0.00000
    198       7.5090      0.00000
 k-point     3 :       0.0000    0.0000    0.0000
  band No.  band energies     occupation
    187       2.9164      2.00000
    188       2.9771      2.00000
    189       3.0524      2.00000
    190       3.0840      2.00000
    191       3.2440      2.00000
    192       3.2601      2.00000
    193       6.8208      0.00000
    194       7.3212      0.00000
    195       7.3517      0.00000
    196       7.4549      0.00000
    197       7.4840      0.00000
    198       7.5604      0.00000
```

In the supercell's zone the valence edge lies at (0, −0.5, 0), and the conduction edge at Γ. The gap at rest is 6.8208 − 3.2699 = 3.5509 eV, the energy is −607.7698 eV, and the root mean square force 0.007 eV/Å.

Vibrations mix levels that are closer than a phonon's energy, which here reaches 100 meV. So each edge is followed as the mean of a group of levels, cut off at the widest spacing that starts within 100 meV of the edge and ends beyond 35 meV. That is the mean of 2 levels within 0.028 eV for the valence edge, at 3.2559 eV, and one level for the conduction edge, at 6.8208 eV. Their separation at rest is 3.5649 eV, and its change is taken as the gap's shift.

#### Small supercell at 300 K

Pattern 1, forward: 12 cycles, energy −604.8819 eV, root mean square force 0.698 eV/Å.

```
 k-point     2 :       0.0000   -0.5000    0.0000
  band No.  band energies     occupation
    187       2.9330      2.00000
    188       2.9720      2.00000
    189       3.0966      2.00000
    190       3.2813      2.00000
    191       3.3199      2.00000
    192       3.4440      2.00000
    193       7.0878      0.00000
    194       7.1852      0.00000
    195       7.3049      0.00000
    196       7.3368      0.00000
    197       7.4204      0.00000
    198       7.5589      0.00000
 k-point     3 :       0.0000    0.0000    0.0000
  band No.  band energies     occupation
    187       2.9023      2.00000
    188       3.0060      2.00000
    189       3.0984      2.00000
    190       3.2616      2.00000
    191       3.3242      2.00000
    192       3.4707      2.00000
    193       6.7516      0.00000
    194       7.2332      0.00000
    195       7.3185      0.00000
    196       7.3897      0.00000
    197       7.4948      0.00000
    198       7.5084      0.00000
```

Pattern 1, reversed: 12 cycles, energy −604.9294 eV, root mean square force 0.707 eV/Å.

```
 k-point     2 :       0.0000   -0.5000    0.0000
  band No.  band energies     occupation
    187       2.8276      2.00000
    188       2.8358      2.00000
    189       2.9914      2.00000
    190       3.0885      2.00000
    191       3.2030      1.99636
    192       3.2217      1.88676
    193       7.0113      0.00000
    194       7.0764      0.00000
    195       7.2081      0.00000
    196       7.3241      0.00000
    197       7.3564      0.00000
    198       7.4557      0.00000
 k-point     3 :       0.0000    0.0000    0.0000
  band No.  band energies     occupation
    187       2.8341      2.00000
    188       2.9731      2.00000
    189       3.0732      2.00000
    190       3.0936      2.00000
    191       3.1158      2.00000
    192       3.2500      0.67693
    193       6.5978      0.00000
    194       7.2391      0.00000
    195       7.2760      0.00000
    196       7.3842      0.00000
    197       7.4453      0.00000
    198       7.4961      0.00000
```

Pattern 2, forward: 12 cycles, energy −604.9445 eV, root mean square force 0.671 eV/Å.

```
 k-point     2 :       0.0000   -0.5000    0.0000
  band No.  band energies     occupation
    187       3.0856      2.00000
    188       3.1072      2.00000
    189       3.2497      2.00000
    190       3.3075      2.00000
    191       3.3477      2.00000
    192       3.4026      2.00000
    193       7.1359      0.00000
    194       7.2787      0.00000
    195       7.3088      0.00000
    196       7.3672      0.00000
    197       7.3934      0.00000
    198       7.4796      0.00000
 k-point     3 :       0.0000    0.0000    0.0000
  band No.  band energies     occupation
    187       3.0768      2.00000
    188       3.0962      2.00000
    189       3.2667      2.00000
    190       3.3250      2.00000
    191       3.3494      2.00000
    192       3.4097      2.00000
    193       6.7859      0.00000
    194       7.2643      0.00000
    195       7.3213      0.00000
    196       7.3908      0.00000
    197       7.4729      0.00000
    198       7.5816      0.00000
```

Pattern 2, reversed: 12 cycles, energy −604.9554 eV, root mean square force 0.683 eV/Å.

```
 k-point     2 :       0.0000   -0.5000    0.0000
  band No.  band energies     occupation
    187       2.7980      2.00000
    188       2.8928      2.00000
    189       2.9480      2.00000
    190       2.9581      2.00000
    191       3.2188      2.00000
    192       3.2992      1.99919
    193       6.9300      0.00000
    194       7.0810      0.00000
    195       7.1316      0.00000
    196       7.2878      0.00000
    197       7.3684      0.00000
    198       7.4103      0.00000
 k-point     3 :       0.0000    0.0000    0.0000
  band No.  band energies     occupation
    187       2.7955      2.00000
    188       2.9189      2.00000
    189       2.9553      2.00000
    190       2.9800      2.00000
    191       3.2046      2.00000
    192       3.3536      0.61655
    193       6.5688      0.00000
    194       7.1674      0.00000
    195       7.2531      0.00000
    196       7.3771      0.00000
    197       7.4353      0.00000
    198       7.4653      0.00000
```

| Pattern | Separation, forward (eV) | Reversed (eV) | Their mean (eV) | Less that at rest (meV) | Valence edge's shift (meV) | Conduction edge's shift (meV) |
| --- | --- | --- | --- | --- | --- | --- |
| 1 | 3.3697 | 3.3855 | 3.3776 | −187.3 | +41.2 | −146.1 |
| 2 | 3.4107 | 3.3098 | 3.3603 | −204.6 | +61.1 | −143.4 |

The mean shift of the gap is −195.9 meV, with a standard error of 8.6 meV over the 2 patterns.

### Wider groups of levels

Displacements also make the edge's levels repel those a little further out. That narrows the gap in the real crystal too, but a supercell holds only a few of those levels, and one that happens to lie close can push far too hard. In a flat band the outermost level is also just that of the site which the displacements favour most. The mean of a wider group, cut off at the widest spacing between 0.15 and 0.35 eV from the edge, has none of these effects among its own levels, real or not, though it keeps those with deeper ones, and may take in other bands that move differently. Its difference from the edge's own shift is counted as an error. In the main supercell the wide groups have 4 and 1 of the valence and conduction levels, whose means lie 3.6063 eV apart at rest. In the small supercell the wide groups have 2 and 1 of the valence and conduction levels, whose means lie 3.5649 eV apart at rest.

| Supercell | T (K) | Pattern | Separation, forward (eV) | Reversed (eV) | Their mean less that at rest (meV) |
| --- | --- | --- | --- | --- | --- |
| Main | 0 | 1 | 3.3694 | 3.6167 | −113.2 |
| Main | 0 | 2 | 3.5100 | 3.4847 | −108.9 |
| Main | 0 | 3 | 3.4748 | 3.3273 | −205.2 |
| Main | 300 | 1 | 3.2138 | 3.5264 | −236.1 |
| Main | 300 | 2 | 3.4273 | 3.3867 | −199.2 |
| Main | 300 | 3 | 3.3328 | 3.1475 | −366.1 |
| Main | 600 | 1 | 3.0132 | 3.3782 | −410.6 |
| Main | 600 | 2 | 3.2659 | 3.2254 | −360.6 |
| Main | 600 | 3 | 3.1044 | 2.9082 | −600.0 |
| Small | 300 | 1 | 3.3697 | 3.3855 | −187.3 |
| Small | 300 | 2 | 3.4107 | 3.3098 | −204.6 |

### The amplitudes against DFT's forces

The displaced supercells also test the amplitudes. DFT's forces F do the work W = −F·u against the displacements u, which for harmonic motion is twice the energy E above rest. So 2E − W/2 is the quadratic part of DFT's energy, which should equal the potential's harmonic energy, and W/2 − E is the quartic part.

| T (K) | Pattern | Potential's harmonic energy (eV) | E, mean of the pair (eV) | W, mean of the pair (eV) | Quadratic part (eV) | Quartic part (eV) |
| --- | --- | --- | --- | --- | --- | --- |
| 0 | 1 | 3.359 | 3.390 | 6.837 | 3.362 | 0.028 |
| 0 | 2 | 3.359 | 3.371 | 6.774 | 3.355 | 0.016 |
| 0 | 3 | 3.359 | 3.382 | 6.784 | 3.371 | 0.010 |
| 300 | 1 | 5.688 | 5.788 | 11.768 | 5.691 | 0.096 |
| 300 | 2 | 5.688 | 5.716 | 11.490 | 5.686 | 0.029 |
| 300 | 3 | 5.688 | 5.738 | 11.540 | 5.706 | 0.032 |
| 600 | 1 | 9.813 | 10.140 | 20.934 | 9.814 | 0.327 |
| 600 | 2 | 9.813 | 9.911 | 20.025 | 9.809 | 0.102 |
| 600 | 3 | 9.813 | 9.960 | 20.163 | 9.839 | 0.121 |

The mean work over twice the potential's mean harmonic energy is r = 1.012 at 0 K, r = 1.020 at 300 K and r = 1.038 at 600 K. A ratio above 1, from either part, means that DFT's own amplitudes would be smaller. Their squares, and with them the shift, go as 1/√r at 0 K and nearer to 1/r when warm.

### Polar waves longer than the supercell

A periodic supercell holds no wave longer than itself, and so misses the long-range field of those longitudinal optical phonons, which binds a free electron and a free hole. That part is added by Fröhlich's model, to lowest order, over a sphere of wave vectors with the volume of the supercell's zone. Its radius is q = (6π²/2516)^(1/3) = 0.2866 Å⁻¹. A phonon of energy ħω and strength s moves an edge of mass m into the gap by s (e²k/π) [(n + 1) arctan(q/k) + (n/2) ln|(q − k)/(q + k)|], where k = √(2mω/ħ), n is its Bose occupation and e² = 14.400 eV Å. The second term, for absorption, works against the first, so this part need not grow on warming. Its singularity at q = k is rounded off over a tenth of k.

The phonons and strengths are the poles of the inverse of the direction-averaged permittivity, from this structure's Born charges, modes at Γ and electronic permittivity, ε∞ = 3.194. Those three are taken from the calculation of the permittivity and Born charges, by perturbation theory and finite displacements. The strengths add up to 0.1758, which is 1/ε∞ less the inverse of the static permittivity. The bands' curvatures are second differences of VASP's r²SCAN levels in the relaxed structure, at each edge and 0.05 Å⁻¹ to either side of it:

| Inverse mass (1/mₑ) | Along x | Along y | Along z |
| --- | --- | --- | --- |
| Holes | 0.693 | 0.367 | 0.000 |
| Electrons | 2.341 | 2.194 | 1.606 |

The masses are the inverses of these, and are capped at 50 electron masses. An inverse mass under 0.1 means that the level moves by under 1 meV over that step, or the wrong way, so it shows little more than that the band is flat there. The formula is averaged over 400 directions d, along each of which the inverse mass is the sum of d²/m over x, y and z.

| Phonon (meV) | Strength s | Hole at 0 K (meV) | Electron at 0 K (meV) | Hole at 300 K (meV) | Electron at 300 K (meV) | Hole at 600 K (meV) | Electron at 600 K (meV) |
| --- | --- | --- | --- | --- | --- | --- | --- |
| 5.04 | 0.0008 | 0.3 | 0.1 | 1.6 | 0.8 | 2.9 | 1.5 |
| 5.09 | 0.0014 | 0.6 | 0.3 | 2.7 | 1.3 | 5.0 | 2.5 |
| 6.01 | 0.0003 | 0.1 | 0.0 | 0.4 | 0.2 | 0.8 | 0.4 |
| 7.40 | 0.0016 | 0.8 | 0.3 | 2.3 | 1.2 | 4.1 | 2.3 |
| 7.70 | 0.0007 | 0.4 | 0.2 | 1.0 | 0.6 | 1.8 | 1.0 |
| 8.03 | 0.0005 | 0.2 | 0.1 | 0.6 | 0.3 | 1.1 | 0.6 |
| 9.08 | 0.0005 | 0.3 | 0.1 | 0.6 | 0.4 | 1.1 | 0.6 |
| 9.34 | 0.0005 | 0.3 | 0.1 | 0.6 | 0.3 | 1.1 | 0.6 |
| 9.51 | 0.0010 | 0.5 | 0.2 | 1.3 | 0.7 | 2.2 | 1.3 |
| 9.96 | 0.0011 | 0.6 | 0.3 | 1.4 | 0.8 | 2.3 | 1.4 |
| 10.21 | 0.0002 | 0.1 | 0.0 | 0.2 | 0.1 | 0.4 | 0.2 |
| 10.32 | 0.0023 | 1.3 | 0.6 | 2.8 | 1.6 | 4.6 | 2.8 |
| 10.81 | 0.0002 | 0.1 | 0.0 | 0.2 | 0.1 | 0.4 | 0.2 |
| 11.01 | 0.0003 | 0.2 | 0.1 | 0.4 | 0.2 | 0.6 | 0.4 |
| 11.42 | 0.0006 | 0.4 | 0.2 | 0.7 | 0.4 | 1.2 | 0.7 |
| 11.71 | 0.0007 | 0.4 | 0.2 | 0.8 | 0.5 | 1.3 | 0.8 |
| 12.08 | 0.0006 | 0.4 | 0.2 | 0.7 | 0.4 | 1.1 | 0.7 |
| 12.25 | 0.0003 | 0.2 | 0.1 | 0.4 | 0.2 | 0.6 | 0.4 |
| 12.62 | 0.0008 | 0.5 | 0.2 | 0.8 | 0.5 | 1.3 | 0.9 |
| 12.74 | 0.0001 | 0.1 | 0.0 | 0.1 | 0.1 | 0.2 | 0.1 |
| 13.02 | 0.0009 | 0.5 | 0.2 | 1.0 | 0.6 | 1.5 | 1.0 |
| 13.41 | 0.0006 | 0.4 | 0.2 | 0.7 | 0.4 | 1.0 | 0.7 |
| 13.70 | 0.0005 | 0.3 | 0.1 | 0.5 | 0.3 | 0.8 | 0.5 |
| 14.10 | 0.0007 | 0.4 | 0.2 | 0.8 | 0.4 | 1.2 | 0.8 |
| 14.49 | 0.0002 | 0.1 | 0.1 | 0.2 | 0.1 | 0.4 | 0.3 |
| 16.16 | 0.0003 | 0.2 | 0.1 | 0.3 | 0.2 | 0.4 | 0.3 |
| 16.30 | 0.0016 | 1.0 | 0.5 | 1.6 | 0.9 | 2.3 | 1.6 |
| 16.60 | 0.0005 | 0.3 | 0.2 | 0.5 | 0.3 | 0.7 | 0.5 |
| 16.76 | 0.0002 | 0.2 | 0.1 | 0.2 | 0.1 | 0.4 | 0.2 |
| 16.96 | 0.0008 | 0.5 | 0.3 | 0.8 | 0.5 | 1.2 | 0.8 |
| 17.19 | 0.0007 | 0.5 | 0.2 | 0.7 | 0.4 | 1.0 | 0.7 |
| 17.75 | 0.0001 | 0.1 | 0.0 | 0.1 | 0.1 | 0.2 | 0.1 |
| 17.80 | 0.0013 | 0.9 | 0.4 | 1.2 | 0.8 | 1.8 | 1.3 |
| 18.31 | 0.0003 | 0.2 | 0.1 | 0.3 | 0.2 | 0.4 | 0.3 |
| 18.43 | 0.0005 | 0.4 | 0.2 | 0.5 | 0.3 | 0.7 | 0.5 |
| 19.56 | 0.0002 | 0.1 | 0.1 | 0.2 | 0.1 | 0.2 | 0.2 |
| 19.97 | 0.0003 | 0.2 | 0.1 | 0.3 | 0.2 | 0.4 | 0.3 |
| 20.19 | 0.0005 | 0.4 | 0.2 | 0.5 | 0.3 | 0.7 | 0.5 |
| 20.35 | 0.0004 | 0.3 | 0.1 | 0.4 | 0.2 | 0.5 | 0.4 |
| 20.93 | 0.0010 | 0.7 | 0.3 | 0.9 | 0.5 | 1.2 | 0.9 |
| 21.20 | 0.0003 | 0.2 | 0.1 | 0.3 | 0.2 | 0.4 | 0.3 |
| 21.41 | 0.0001 | 0.1 | 0.0 | 0.1 | 0.1 | 0.2 | 0.1 |
| 21.64 | 0.0001 | 0.1 | 0.0 | 0.1 | 0.1 | 0.1 | 0.1 |
| 21.95 | 0.0003 | 0.2 | 0.1 | 0.3 | 0.2 | 0.3 | 0.2 |
| 22.21 | 0.0003 | 0.2 | 0.1 | 0.3 | 0.2 | 0.4 | 0.3 |
| 22.42 | 0.0001 | 0.1 | 0.0 | 0.1 | 0.1 | 0.1 | 0.1 |
| 22.73 | 0.0001 | 0.1 | 0.0 | 0.1 | 0.1 | 0.2 | 0.1 |
| 23.27 | 0.0002 | 0.1 | 0.1 | 0.1 | 0.1 | 0.2 | 0.1 |
| 23.42 | 0.0004 | 0.3 | 0.1 | 0.3 | 0.2 | 0.4 | 0.3 |
| 23.81 | 0.0005 | 0.4 | 0.2 | 0.5 | 0.3 | 0.6 | 0.5 |
| 24.39 | 0.0003 | 0.2 | 0.1 | 0.3 | 0.2 | 0.3 | 0.3 |
| 24.66 | 0.0008 | 0.6 | 0.3 | 0.7 | 0.4 | 0.9 | 0.6 |
| 24.80 | 0.0006 | 0.5 | 0.2 | 0.6 | 0.3 | 0.7 | 0.5 |
| 25.06 | 0.0002 | 0.1 | 0.1 | 0.2 | 0.1 | 0.2 | 0.2 |
| 25.34 | 0.0005 | 0.4 | 0.2 | 0.4 | 0.3 | 0.6 | 0.4 |
| 25.61 | 0.0002 | 0.2 | 0.1 | 0.2 | 0.1 | 0.3 | 0.2 |
| 25.96 | 0.0003 | 0.2 | 0.1 | 0.3 | 0.2 | 0.3 | 0.3 |
| 26.11 | 0.0001 | 0.1 | 0.0 | 0.1 | 0.1 | 0.1 | 0.1 |
| 26.26 | 0.0012 | 0.9 | 0.4 | 1.1 | 0.7 | 1.3 | 1.0 |
| 26.49 | 0.0002 | 0.2 | 0.1 | 0.2 | 0.1 | 0.2 | 0.2 |
| 27.26 | 0.0011 | 0.9 | 0.4 | 1.0 | 0.6 | 1.2 | 0.9 |
| 27.51 | 0.0003 | 0.2 | 0.1 | 0.2 | 0.1 | 0.3 | 0.2 |
| 28.38 | 0.0002 | 0.1 | 0.1 | 0.1 | 0.1 | 0.2 | 0.1 |
| 28.60 | 0.0001 | 0.1 | 0.0 | 0.1 | 0.1 | 0.1 | 0.1 |
| 29.16 | 0.0005 | 0.4 | 0.2 | 0.4 | 0.3 | 0.5 | 0.4 |
| 29.32 | 0.0003 | 0.3 | 0.1 | 0.3 | 0.2 | 0.4 | 0.3 |
| 29.54 | 0.0002 | 0.2 | 0.1 | 0.2 | 0.1 | 0.2 | 0.2 |
| 29.94 | 0.0009 | 0.7 | 0.3 | 0.8 | 0.5 | 0.9 | 0.7 |
| 30.44 | 0.0005 | 0.4 | 0.2 | 0.5 | 0.3 | 0.5 | 0.4 |
| 30.63 | 0.0011 | 0.8 | 0.4 | 0.9 | 0.6 | 1.1 | 0.8 |
| 30.92 | 0.0018 | 1.5 | 0.7 | 1.6 | 1.0 | 1.9 | 1.5 |
| 31.13 | 0.0005 | 0.4 | 0.2 | 0.4 | 0.3 | 0.5 | 0.4 |
| 31.46 | 0.0001 | 0.1 | 0.1 | 0.1 | 0.1 | 0.1 | 0.1 |
| 31.71 | 0.0005 | 0.4 | 0.2 | 0.4 | 0.3 | 0.5 | 0.4 |
| 31.82 | 0.0016 | 1.3 | 0.6 | 1.4 | 0.9 | 1.6 | 1.3 |
| 31.96 | 0.0009 | 0.7 | 0.3 | 0.7 | 0.5 | 0.9 | 0.7 |
| 32.16 | 0.0002 | 0.1 | 0.1 | 0.1 | 0.1 | 0.2 | 0.1 |
| 32.34 | 0.0001 | 0.1 | 0.1 | 0.1 | 0.1 | 0.1 | 0.1 |
| 32.88 | 0.0002 | 0.2 | 0.1 | 0.2 | 0.1 | 0.2 | 0.2 |
| 33.25 | 0.0010 | 0.8 | 0.4 | 0.9 | 0.5 | 1.0 | 0.8 |
| 33.42 | 0.0003 | 0.2 | 0.1 | 0.2 | 0.2 | 0.3 | 0.2 |
| 33.54 | 0.0005 | 0.4 | 0.2 | 0.4 | 0.2 | 0.5 | 0.4 |
| 33.79 | 0.0009 | 0.7 | 0.4 | 0.8 | 0.5 | 0.9 | 0.7 |
| 34.17 | 0.0013 | 1.1 | 0.5 | 1.1 | 0.7 | 1.3 | 1.0 |
| 34.51 | 0.0002 | 0.2 | 0.1 | 0.2 | 0.1 | 0.2 | 0.1 |
| 35.13 | 0.0084 | 6.8 | 3.5 | 7.3 | 4.5 | 8.1 | 6.4 |
| 35.44 | 0.0026 | 2.2 | 1.1 | 2.3 | 1.4 | 2.5 | 2.0 |
| 35.98 | 0.0003 | 0.2 | 0.1 | 0.3 | 0.2 | 0.3 | 0.2 |
| 36.58 | 0.0063 | 5.2 | 2.7 | 5.5 | 3.3 | 6.0 | 4.8 |
| 36.73 | 0.0028 | 2.3 | 1.2 | 2.5 | 1.5 | 2.7 | 2.1 |
| 37.69 | 0.0151 | 12.5 | 6.4 | 13.1 | 8.0 | 14.3 | 11.3 |
| 38.80 | 0.0101 | 8.4 | 4.3 | 8.7 | 5.3 | 9.4 | 7.5 |
| 39.54 | 0.0003 | 0.3 | 0.1 | 0.3 | 0.2 | 0.3 | 0.2 |
| 39.69 | 0.0016 | 1.3 | 0.7 | 1.4 | 0.9 | 1.5 | 1.2 |
| 40.04 | 0.0009 | 0.8 | 0.4 | 0.8 | 0.5 | 0.8 | 0.7 |
| 40.74 | 0.0060 | 5.0 | 2.6 | 5.2 | 3.2 | 5.5 | 4.4 |
| 41.00 | 0.0005 | 0.4 | 0.2 | 0.4 | 0.3 | 0.5 | 0.4 |
| 41.14 | 0.0051 | 4.3 | 2.3 | 4.4 | 2.7 | 4.7 | 3.7 |
| 42.31 | 0.0021 | 1.8 | 0.9 | 1.8 | 1.1 | 1.9 | 1.5 |
| 42.86 | 0.0007 | 0.6 | 0.3 | 0.6 | 0.3 | 0.6 | 0.5 |
| 43.19 | 0.0018 | 1.6 | 0.8 | 1.6 | 1.0 | 1.7 | 1.3 |
| 43.46 | 0.0080 | 6.9 | 3.6 | 7.0 | 4.3 | 7.3 | 5.8 |
| 45.76 | 0.0003 | 0.2 | 0.1 | 0.2 | 0.1 | 0.2 | 0.2 |
| 46.22 | 0.0011 | 1.0 | 0.5 | 1.0 | 0.6 | 1.0 | 0.8 |
| 47.21 | 0.0009 | 0.8 | 0.4 | 0.8 | 0.5 | 0.8 | 0.7 |
| 54.76 | 0.0003 | 0.3 | 0.1 | 0.3 | 0.2 | 0.3 | 0.2 |
| 57.98 | 0.0002 | 0.2 | 0.1 | 0.2 | 0.1 | 0.2 | 0.1 |
| 58.21 | 0.0029 | 2.7 | 1.5 | 2.7 | 1.6 | 2.6 | 2.0 |
| 60.72 | 0.0001 | 0.1 | 0.1 | 0.1 | 0.1 | 0.1 | 0.1 |
| 62.32 | 0.0011 | 1.1 | 0.6 | 1.0 | 0.6 | 1.0 | 0.8 |
| 67.70 | 0.0001 | 0.1 | 0.1 | 0.1 | 0.1 | 0.1 | 0.1 |
| 68.90 | 0.0006 | 0.5 | 0.3 | 0.5 | 0.3 | 0.5 | 0.4 |
| 69.44 | 0.0003 | 0.3 | 0.2 | 0.3 | 0.2 | 0.3 | 0.2 |
| 70.40 | 0.0005 | 0.5 | 0.3 | 0.5 | 0.3 | 0.5 | 0.4 |
| 74.12 | 0.0004 | 0.4 | 0.2 | 0.4 | 0.2 | 0.4 | 0.3 |
| 75.37 | 0.0003 | 0.3 | 0.2 | 0.3 | 0.2 | 0.2 | 0.2 |
| 80.46 | 0.0006 | 0.6 | 0.3 | 0.6 | 0.3 | 0.5 | 0.4 |
| 81.07 | 0.0002 | 0.2 | 0.1 | 0.2 | 0.1 | 0.1 | 0.1 |
| 81.88 | 0.0028 | 2.8 | 1.6 | 2.8 | 1.7 | 2.6 | 1.9 |
| 83.00 | 0.0003 | 0.3 | 0.2 | 0.3 | 0.2 | 0.3 | 0.2 |
| 83.76 | 0.0003 | 0.3 | 0.2 | 0.3 | 0.2 | 0.3 | 0.2 |
| 83.99 | 0.0020 | 2.0 | 1.2 | 2.0 | 1.2 | 1.9 | 1.4 |
| 84.20 | 0.0012 | 1.2 | 0.7 | 1.2 | 0.7 | 1.1 | 0.8 |
| 85.54 | 0.0007 | 0.7 | 0.4 | 0.7 | 0.4 | 0.7 | 0.5 |
| 85.99 | 0.0007 | 0.7 | 0.4 | 0.7 | 0.4 | 0.6 | 0.5 |
| 86.59 | 0.0007 | 0.7 | 0.4 | 0.7 | 0.4 | 0.7 | 0.5 |
| 87.26 | 0.0003 | 0.3 | 0.2 | 0.3 | 0.2 | 0.3 | 0.2 |
| 88.48 | 0.0097 | 9.7 | 5.8 | 9.6 | 5.9 | 9.0 | 6.6 |
| 89.36 | 0.0044 | 4.4 | 2.6 | 4.3 | 2.7 | 4.1 | 3.0 |
| 90.61 | 0.0009 | 0.9 | 0.5 | 0.9 | 0.5 | 0.8 | 0.6 |
| 91.07 | 0.0002 | 0.2 | 0.1 | 0.2 | 0.1 | 0.2 | 0.1 |
| 91.12 | 0.0006 | 0.6 | 0.3 | 0.6 | 0.3 | 0.5 | 0.4 |
| 92.77 | 0.0003 | 0.3 | 0.2 | 0.3 | 0.2 | 0.2 | 0.2 |
| 93.72 | 0.0003 | 0.3 | 0.2 | 0.3 | 0.2 | 0.2 | 0.2 |
| 94.37 | 0.0001 | 0.1 | 0.1 | 0.1 | 0.1 | 0.1 | 0.1 |
| 95.65 | 0.0013 | 1.4 | 0.8 | 1.4 | 0.8 | 1.3 | 0.9 |
| 96.09 | 0.0028 | 2.9 | 1.7 | 2.8 | 1.8 | 2.7 | 1.9 |
| 97.27 | 0.0002 | 0.2 | 0.1 | 0.2 | 0.1 | 0.2 | 0.2 |
| 98.39 | 0.0002 | 0.3 | 0.2 | 0.3 | 0.2 | 0.2 | 0.2 |
| 100.69 | 0.0144 | 14.8 | 9.0 | 14.6 | 9.1 | 13.7 | 9.9 |
| Sum | 0.1758 | 147.2 | 78.6 | 167.6 | 101.4 | 193.6 | 141.0 |

Both edges move into the gap, so its shift is minus their sum. A band isn't parabolic over the whole sphere, so the sum is repeated with every mass halved and doubled, and the larger change is its error bar.

| T (K) | Shift of the gap (meV) | With the masses halved | Doubled | Error bar |
| --- | --- | --- | --- | --- |
| 0 | −225.9 | −180.8 | −273.3 | 47.5 |
| 300 | −269.0 | −223.6 | −307.5 | 45.4 |
| 600 | −334.6 | −293.7 | −352.2 | 40.9 |

Fröhlich's coupling constant, the sum of s e²k/2ħω averaged over directions, is 6.75 for holes and 2.42 for electrons with these masses. The carriers' calculation uses its own bands' thermally averaged masses and one effective phonon, so its constants differ.

### Thermal expansion

The supercells keep the static lattice. In the calculation of compression and biaxial strain, VASP's relaxations under pressure changed this polymorph's gap by dE/d ln V = −3.71 eV. The calculation of thermal expansion and heat capacity works to first order in the phonons' Grüneisen tensors, in the structure search's learned potential, which isn't PET-MAD. It gave the volume's expansion coefficient, in 10⁻⁶/K, as 20.1 at 100 K, 29.2 at 200 K, 33.0 at 300 K, 34.9 at 400 K and 36.7 at 600 K. That is joined by straight lines from zero at 0 K and integrated. This leaves out the expansion by zero-point motion, and takes the cell to swell in the shape in which it shrinks under pressure.

| T (K) | ΔV/V | Shift of the gap (meV) |
| --- | --- | --- |
| 300 | 0.00658 | −3.71 eV × 0.00658 = −24.4 |
| 600 | 0.01714 | −3.71 eV × 0.01714 = −63.5 |

### Error bars and the sum

The sampling error is the standard error over the patterns. The error from the choice of levels is the difference from the wide groups' mean shifts, of −142.4 meV at 0 K, −267.2 meV at 300 K and −457.0 meV at 600 K. The error from the size is the difference between the two supercells' wide groups at 300 K, |−267.2 − (−195.9)| = 71.2 meV, or that difference's standard error of 51.3 meV if it is more. It includes the smaller supercell's sampling noise and its coarser sum over the electrons' wave vectors, and tests no direction in which the two are equally long. At another temperature it is multiplied by the ratio of the wide groups' shifts, capped at 2. The error from the amplitudes is the shift times |1/√r − 1| at 0 K, and times |1/r − 1| above.

| T (K) | Sampling (meV) | Choice of levels (meV) | Supercell's size, by the wider groups (meV) | Amplitudes (meV) | In quadrature (meV) | DFT's restoring work over the harmonic one |
| --- | --- | --- | --- | --- | --- | --- |
| 0 | 44.8 | 37.7 | 38.0 | 1.1 | 69.8 | 1.01 |
| 300 | 59.7 | 60.0 | 71.2 | 6.3 | 110.8 | 1.02 |
| 600 | 80.1 | 81.2 | 121.8 | 19.8 | 168.0 | 1.04 |

The parts add up as follows, and their bars in quadrature.

| T (K) | In the supercell (meV) | By longer polar waves (meV) | By expansion (meV) | In all (meV) |
| --- | --- | --- | --- | --- |
| 0 | −180 ± 70 | −226 ± 47 | 0 | −406 ± 84 |
| 300 | −327 ± 111 | −269 ± 45 | −24 | −620 ± 120 |
| 600 | −538 ± 168 | −335 ± 41 | −64 | −937 ± 173 |

Between 300 and 600 K the slope is (−937 − (−620))/300 = −1.057 meV/K. The patterns' own slopes in the supercell are −0.661, −0.613 and −0.837 meV/K, with a standard error of 0.068. The errors from the levels, the size and the amplitudes change between those temperatures by 0.071, 0.169 and 0.045 meV/K, and all four in quadrature give ±0.200 meV/K.

If one phonon of energy E did it all, the supercell's shift would be A coth(E/2kT). A least-squares fit to the three temperatures gives A = −187.4 meV and E = 36.9 meV, and misses by at most 21.3 meV. Fitted one at a time, the patterns give 31.4, 32.5 and 43.7 meV, a standard error of 3.9. Fitted in the same way, the wider groups of levels give 33.9. The supercell's mean phonon has 37.6 meV.

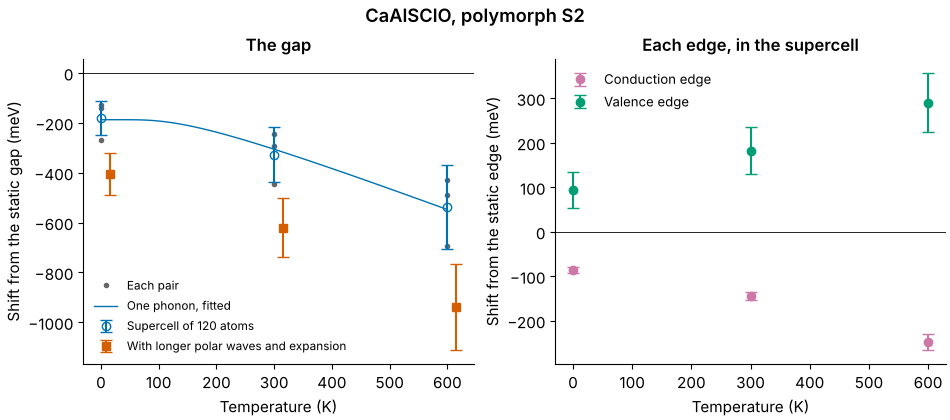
The gap's shift from its value with the atoms at rest, with its error bars (left), and each edge's shift in the main supercell, with its standard error (right). Points of one temperature are set a little apart.

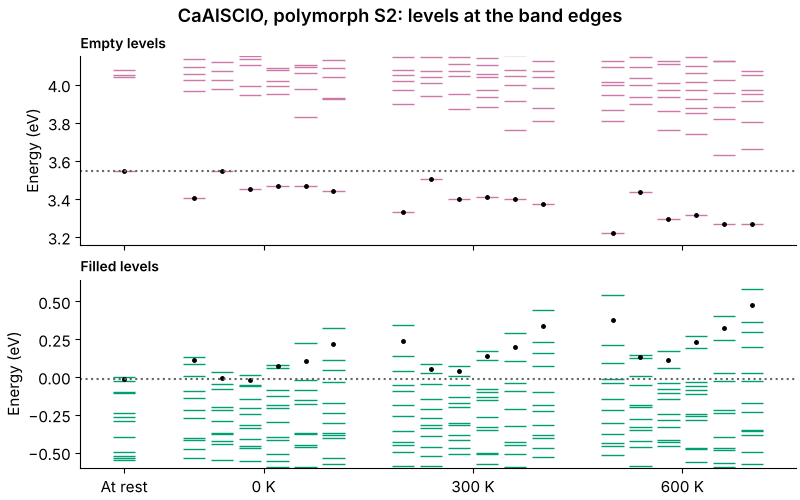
The levels at each band edge's wave vector in the main supercell, at rest and in each displaced arrangement that is used, measured from the highest filled level at rest. Black dots are the means that stand for the edges, and the dotted lines are those at rest.

### Limits

No bar covers the functional's error in the coupling, or the error of the expansion's part. Self-trapping and spin–orbit coupling are left out. Each edge is followed at one wave vector, and another may pass it.

Fröhlich's coupling constant is 6.8 for holes, from the masses at the very edges and summed over all polar phonons (thermally averaged masses and one effective phonon, as used for mobility, give other values). The longer polar waves are taken only to lowest order, which no bar covers.

The longer polar waves' part is for a free electron and a free hole, and would be smaller for a bound pair. Its bar is from halving and doubling the masses.

The expansion by zero-point motion is left out.

### Wall time and hardware

Phonons by finite displacements in PET-MAD, supercells of 120 and 60 atoms: 1055 s of wall time on 16 virtual x86-64 CPUs (Intel(R) Xeon(R) Processor), loading included
